# Simulated properties of ZnFeNiI6, polymorph F3 (part 2 of 4)

The nominal charges in ZnFeNiI6 are Zn +2, Fe +2, Ni +2 and I -1. A structure search gave the polymorphs and their orderings their names. “The learned potential” is the interatomic potential of that search. Our DFT code, like VASP, is a plane-wave DFT code. These logs supplement a report on the compound, whose other calculations supply the inputs that aren't derived here.

F3-15, an ordering of polymorph F3, as relaxed in r²SCAN+rVV10 with no U, in fractional coordinates:
P1; a 8.002, b 8.003, c 21.516, α 87.4, β 87.4, γ 61.2
Zn 0.739 0.735 0.443
Zn 0.480 0.477 0.545
Zn 0.239 0.235 0.443
Zn 0.980 0.978 0.544
Fe 0.439 0.937 0.149
Fe 0.133 0.632 0.839
Fe 0.938 0.938 0.149
Fe 0.633 0.633 0.839
Ni 0.633 0.132 0.839
Ni 0.439 0.437 0.149
Ni 0.133 0.132 0.839
Ni 0.939 0.437 0.149
I 0.263 0.270 0.220
I 0.608 0.116 0.075
I 0.428 0.925 0.379
I 0.298 0.288 0.910
I 0.467 0.977 0.767
I 0.477 0.466 0.766
I 0.107 0.116 0.076
I 0.658 0.155 0.608
I 0.667 0.665 0.557
I 0.428 0.425 0.431
I 0.290 0.798 0.913
I 0.269 0.758 0.224
I 0.771 0.758 0.222
I 0.116 0.604 0.078
I 0.927 0.423 0.380
I 0.789 0.799 0.913
I 0.975 0.465 0.765
I 0.969 0.977 0.768
I 0.616 0.604 0.078
I 0.158 0.657 0.608
I 0.167 0.165 0.557
I 0.929 0.924 0.430
I 0.799 0.287 0.910
I 0.761 0.270 0.221
Zn has 4 I at 2.59–2.62 Å; Fe has 6 I at 2.79–2.86 Å; Ni has 6 I at 2.75–2.80 Å.
By those neighbours, the Zn polyhedra share corners with one another and form sheets; the Fe polyhedra share edges with one another and form chains; the Ni polyhedra share edges with one another and form chains. All the bonds between cations and anions together form sheets.

F3-7, an ordering of polymorph F3, as relaxed in r²SCAN+rVV10 with no U, in fractional coordinates:
Cm; a 13.814, b 8.129, c 21.497, α 90.0, β 93.3, γ 90.0
Zn 4b 0.515 0.749 0.445
Zn 4b 0.274 0.250 0.546
Fe 2a 0.866 0.000 0.838
Fe 4b 0.312 0.249 0.148
Fe 2a 0.561 0.000 0.149
Ni 2a 0.061 0.000 0.149
Ni 4b 0.616 0.250 0.839
Ni 2a 0.366 0.000 0.838
I 4b 0.486 0.255 0.221
I 2a 0.890 0.000 0.076
I 2a 0.077 0.000 0.381
I 4b 0.457 0.245 0.910
I 2a 0.030 0.000 0.766
I 4b 0.275 0.245 0.767
I 4b 0.637 0.255 0.076
I 2a 0.846 0.000 0.610
I 4b 0.588 0.750 0.559
I 4b 0.326 0.250 0.432
I 2a 0.205 0.000 0.909
I 2a 0.233 0.000 0.222
I 2a 0.389 0.000 0.072
I 2a 0.575 0.000 0.381
I 2a 0.528 0.000 0.768
I 2a 0.348 0.000 0.609
I 2a 0.704 0.000 0.911
I 2a 0.736 0.000 0.226
Zn has 4 I at 2.59–2.62 Å; Fe has 6 I at 2.79–2.87 Å; Ni has 6 I at 2.75–2.80 Å.
By those neighbours, the Zn polyhedra share corners with one another and form sheets; the Fe polyhedra share edges with one another and form isolated groups and sheets; the Ni polyhedra share edges with one another and form isolated groups and sheets. All the bonds between cations and anions together form sheets.

A calculation below may use another cell or other axes, or relax the structure again.

## Vibrations at the zone centre, in DFT: polymorph F3 of ZnFeNiI6

Polymorph F3 of ZnFeNiI6 has several orderings, and each that is calculated stands for those nearest to it. At 300 K, ordering F3-15 (P1) stands for 76% and ordering F3-7 (Cm) stands for 23% of the polymorph. Orderings that stand for the other 1% weren't taken further.

### Ordering F3-15 (P1)

#### The relaxed cell

A calculation with spin can converge on a state that isn't the lowest. With a U, here 3.44 eV on Fe and 4.02 eV on Ni, several fillings of a partly filled shell can each be self-consistent too. No separate search for a lower state is on record from before this relaxation. The relaxed cell has a net moment of 24.00 μB, with parallel moments on 4 Fe and 4 Ni.

Frequencies are curvatures of the energy at its minimum, and a low one moves a lot with a small error in the structure. So the cell and the atoms were relaxed again with the settings that give the forces: r²SCAN+rVV10 with a Hubbard U of 3.44 eV on Fe and 4.02 eV on Ni in our DFT code, with projector-augmented waves up to 500 eV and a mesh of 4×4×2 k-points through Γ. All the runs here are without spin–orbit coupling. Our DFT code's steps follow, between which the energy can also shift slightly as the basis follows the cell. The aim was forces under 0.004 eV/Å and stresses under 0.01 GPa.

| Step | Energy above the lowest (meV/atom) | Largest force component (eV/Å) | Pressure (GPa) |
| --- | --- | --- | --- |
| 1 | 2.802 | 0.2784 | 0.689 |
| 2 | 0.389 | 0.0798 | 0.088 |
| 3 | 0.082 | 0.0100 | 0.000 |
| 4 | 0.075 | 0.0062 | -0.003 |
| 5 | 0.067 | 0.0069 | -0.003 |
| 6 | 0.061 | 0.0016 | -0.001 |
| 7 | 0.000 | 0.0016 | 0.000 |

The volume went from 33.488 to 33.691 Å³ per atom. The total energy at rest is -6534.6526 eV per atom, which compares only with runs of the same build and settings and the same U. The space group is P1 and the point group 1. The gap on this mesh is 1.92 eV. The primitive cell that it returned, averaged over that symmetry, has these vectors, as rows in Å. They fix the Cartesian axes x, y and z of every tensor below:

```
 8.0423   0.0057  -0.0023
 3.8825   7.0514  -0.0025
 0.9779   0.5797  21.3955
```

| Atom | Fractional coordinates in the primitive cell | Moment (μB) |
| --- | --- | --- |
| Fe1 | 0.43829 0.93616 0.15160 | 3.67 |
| Fe2 | 0.13240 0.63021 0.83661 | 3.67 |
| Fe3 | 0.93842 0.93672 0.15101 | 3.67 |
| Fe4 | 0.63250 0.63069 0.83714 | 3.67 |
| Ni1 | 0.63245 0.13060 0.83662 | 1.63 |
| Ni2 | 0.43837 0.43622 0.15116 | 1.63 |
| Ni3 | 0.13240 0.13021 0.83695 | 1.63 |
| Ni4 | 0.93837 0.43656 0.15155 | 1.63 |
| Zn1 | 0.74152 0.73917 0.44544 | 0.00 |
| Zn2 | 0.48345 0.48146 0.54277 | 0.00 |
| Zn3 | 0.24155 0.23960 0.44556 | 0.00 |
| Zn4 | 0.98380 0.98147 0.54257 | 0.00 |
| I1 | 0.26152 0.27118 0.22427 | 0.11 |
| I2 | 0.60530 0.11504 0.07589 | 0.10 |
| I3 | 0.42737 0.92593 0.38335 | 0.00 |
| I4 | 0.29776 0.28409 0.90975 | 0.11 |
| I5 | 0.46626 0.97573 0.76288 | 0.11 |
| I6 | 0.47816 0.46468 0.76212 | 0.09 |
| I7 | 0.10537 0.11543 0.07639 | 0.09 |
| I8 | 0.65852 0.15607 0.60407 | 0.00 |
| I9 | 0.66851 0.66631 0.55966 | 0.00 |
| I10 | 0.42877 0.42768 0.42857 | 0.00 |
| I11 | 0.28718 0.79651 0.91254 | 0.10 |
| I12 | 0.27069 0.75690 0.22720 | 0.09 |
| I13 | 0.77197 0.75833 0.22601 | 0.09 |
| I14 | 0.11571 0.60232 0.07756 | 0.11 |
| I15 | 0.92627 0.42391 0.38407 | 0.00 |
| I16 | 0.78727 0.79688 0.91206 | 0.10 |
| I17 | 0.97711 0.46345 0.76089 | 0.09 |
| I18 | 0.96751 0.97686 0.76400 | 0.11 |
| I19 | 0.61563 0.60194 0.07818 | 0.11 |
| I20 | 0.15917 0.65778 0.60487 | 0.00 |
| I21 | 0.16855 0.16644 0.55971 | 0.00 |
| I22 | 0.92965 0.92647 0.42843 | 0.00 |
| I23 | 0.79784 0.28448 0.91036 | 0.11 |
| I24 | 0.76000 0.26983 0.22535 | 0.11 |

The spins are collinear and parallel, with 24.0 μB in the cell: parallel moments on 4 Fe and 4 Ni; the magnetic calculations found this polymorph's lowest order in another arrangement of its atoms, so it isn't used here.

The U is the same as in the magnetic calculations, where it is calculated by linear response. A U belongs to its program's projectors, so this one is our DFT code's alone.

#### Displaced cells and force constants

Each atom that symmetry doesn't relate to an earlier one was moved by 0.015 Å, in as many directions as its site's symmetry needs, and in both senses unless symmetry turns one into the other. That takes 216 cells, where there would be 216 without symmetry. Our DFT code returned these energies in eV (at zero smearing) and forces along x, y and z in eV/Å, with the shifts in Å:

```
at rest; energy -235247.493348
Fe1 -0.00152 -0.00020 -0.00014
Fe2 -0.00072 -0.00033 -0.00014
Fe3 0.00080 0.00009 0.00013
Fe4 0.00046 0.00070 -0.00012
Ni1 -0.00031 0.00002 -0.00043
Ni2 -0.00028 0.00012 0.00029
Ni3 0.00013 0.00028 0.00100
Ni4 -0.00045 -0.00016 -0.00049
Zn1 0.00012 -0.00008 -0.00158
Zn2 0.00022 -0.00004 0.00142
Zn3 0.00007 0.00015 -0.00152
Zn4 0.00013 0.00015 0.00141
I1 -0.00028 0.00027 0.00065
I2 -0.00085 -0.00008 -0.00049
I3 0.00033 0.00016 0.00044
I4 0.00042 0.00006 0.00006
I5 -0.00040 -0.00004 -0.00030
I6 0.00090 -0.00025 -0.00036
I7 -0.00038 -0.00050 0.00000
I8 0.00051 0.00033 -0.00040
I9 -0.00048 -0.00003 0.00088
I10 -0.00020 -0.00036 -0.00078
I11 -0.00072 -0.00040 -0.00010
I12 0.00066 0.00046 -0.00034
I13 0.00104 -0.00038 0.00060
I14 0.00052 -0.00017 -0.00056
I15 0.00051 0.00027 0.00042
I16 -0.00078 -0.00022 0.00062
I17 0.00049 0.00049 0.00021
I18 -0.00038 0.00005 -0.00063
I19 0.00042 0.00016 -0.00019
I20 0.00036 0.00019 -0.00051
I21 -0.00022 -0.00039 0.00073
I22 -0.00038 -0.00005 -0.00078
I23 0.00037 -0.00042 0.00067
I24 -0.00011 0.00014 0.00033

Fe1 moved by 0.01500 0.00001 0.00000; energy -235247.492855
Fe1 -0.06412 -0.00262 0.00693
Fe2 -0.00038 -0.00028 -0.00017
Fe3 0.01858 0.00039 0.00020
Fe4 0.00009 0.00067 -0.00015
Ni1 -0.00027 0.00027 -0.00058
Ni2 -0.00041 0.00942 0.00703
Ni3 0.00017 -0.00001 0.00105
Ni4 0.00044 -0.00835 -0.00469
Zn1 0.00004 0.00035 -0.00130
Zn2 0.00011 -0.00014 0.00117
Zn3 0.00074 0.00006 -0.00148
Zn4 0.00002 0.00011 0.00137
I1 0.00264 -0.00071 0.00065
I2 0.01211 0.00673 -0.01546
I3 0.00018 -0.00002 0.00038
I4 0.00048 0.00006 0.00008
I5 -0.00041 -0.00004 -0.00029
I6 0.00089 -0.00023 -0.00049
I7 0.00709 -0.00498 0.00927
I8 0.00053 0.00030 -0.00030
I9 -0.00044 -0.00006 0.00088
I10 -0.00027 -0.00023 -0.00066
I11 -0.00076 -0.00038 -0.00016
I12 0.01254 0.00646 -0.01404
I13 0.00952 -0.00575 0.01088
I14 -0.00062 -0.00031 -0.00069
I15 0.00020 0.00039 -0.00003
I16 -0.00074 -0.00024 0.00070
I17 0.00048 0.00047 0.00039
I18 -0.00036 0.00005 -0.00061
I19 0.00331 -0.00072 -0.00018
I20 0.00035 0.00023 -0.00046
I21 -0.00026 -0.00035 0.00058
I22 -0.00025 -0.00013 -0.00074
I23 0.00003 -0.00040 0.00070
I24 -0.00126 -0.00001 0.00019

Fe1 moved by -0.01500 -0.00001 0.00000; energy -235247.492901
Fe1 0.06105 0.00222 -0.00723
Fe2 -0.00106 -0.00038 -0.00010
Fe3 -0.01698 -0.00020 0.00006
Fe4 0.00082 0.00073 -0.00009
Ni1 -0.00035 -0.00023 -0.00029
Ni2 -0.00015 -0.00918 -0.00646
Ni3 0.00010 0.00057 0.00094
Ni4 -0.00135 0.00803 0.00370
Zn1 0.00020 -0.00051 -0.00185
Zn2 0.00033 0.00006 0.00166
Zn3 -0.00060 0.00025 -0.00157
Zn4 0.00025 0.00019 0.00144
I1 -0.00318 0.00114 0.00057
I2 -0.01312 -0.00636 0.01374
I3 0.00048 0.00034 0.00050
I4 0.00036 0.00006 0.00004
I5 -0.00039 -0.00005 -0.00031
I6 0.00091 -0.00027 -0.00022
I7 -0.00846 0.00442 -0.00985
I8 0.00049 0.00037 -0.00049
I9 -0.00052 -0.00001 0.00089
I10 -0.00013 -0.00050 -0.00091
I11 -0.00068 -0.00042 -0.00004
I12 -0.01192 -0.00607 0.01410
I13 -0.00681 0.00454 -0.00910
I14 0.00167 -0.00002 -0.00044
I15 0.00083 0.00015 0.00088
I16 -0.00081 -0.00020 0.00055
I17 0.00051 0.00052 0.00003
I18 -0.00040 0.00005 -0.00065
I19 -0.00250 0.00116 -0.00013
I20 0.00037 0.00016 -0.00056
I21 -0.00018 -0.00043 0.00087
I22 -0.00050 0.00003 -0.00082
I23 0.00072 -0.00045 0.00065
I24 0.00103 0.00028 0.00048

Fe1 moved by 0.00723 0.01314 0.00000; energy -235247.492845
Fe1 -0.03379 -0.05686 0.00627
Fe2 -0.00053 -0.00006 -0.00018
Fe3 0.00951 -0.00484 0.00745
Fe4 0.00025 0.00082 -0.00006
Ni1 -0.00011 -0.00008 -0.00059
Ni2 0.00720 0.01407 0.00127
Ni3 -0.00003 -0.00009 0.00095
Ni4 -0.00705 0.00446 -0.00455
Zn1 0.00033 0.00052 -0.00155
Zn2 0.00013 -0.00012 0.00134
Zn3 0.00042 -0.00012 -0.00129
Zn4 0.00000 0.00011 0.00116
I1 -0.00050 0.01206 0.01177
I2 0.01160 0.00864 -0.01611
I3 0.00010 0.00013 0.00040
I4 0.00046 0.00009 0.00016
I5 -0.00040 -0.00004 -0.00028
I6 0.00090 -0.00024 -0.00033
I7 -0.00012 0.00249 -0.00060
I8 0.00049 0.00036 -0.00029
I9 -0.00046 -0.00009 0.00076
I10 -0.00020 -0.00021 -0.00071
I11 -0.00071 -0.00042 -0.00016
I12 0.01188 0.00851 -0.01462
I13 0.00121 0.00266 0.00002
I14 -0.00012 -0.00104 -0.00083
I15 0.00044 -0.00001 0.00000
I16 -0.00079 -0.00023 0.00062
I17 0.00047 0.00048 0.00040
I18 -0.00036 0.00004 -0.00075
I19 0.00048 0.01066 0.00992
I20 0.00037 0.00017 -0.00044
I21 -0.00023 -0.00034 0.00073
I22 -0.00029 -0.00017 -0.00066
I23 0.00021 -0.00056 0.00074
I24 -0.00075 -0.00075 0.00005

Fe1 moved by -0.00723 -0.01314 0.00000; energy -235247.492872
Fe1 0.03074 0.05643 -0.00655
Fe2 -0.00090 -0.00060 -0.00009
Fe3 -0.00791 0.00502 -0.00718
Fe4 0.00066 0.00058 -0.00018
Ni1 -0.00052 0.00012 -0.00028
Ni2 -0.00776 -0.01383 -0.00070
Ni3 0.00030 0.00065 0.00104
Ni4 0.00614 -0.00478 0.00356
Zn1 -0.00009 -0.00069 -0.00161
Zn2 0.00031 0.00005 0.00150
Zn3 -0.00029 0.00043 -0.00176
Zn4 0.00026 0.00020 0.00165
I1 -0.00016 -0.01068 -0.00983
I2 -0.01247 -0.00839 0.01433
I3 0.00056 0.00019 0.00048
I4 0.00039 0.00003 -0.00004
I5 -0.00040 -0.00005 -0.00031
I6 0.00089 -0.00026 -0.00038
I7 -0.00055 -0.00356 0.00067
I8 0.00053 0.00031 -0.00050
I9 -0.00050 0.00002 0.00101
I10 -0.00019 -0.00052 -0.00085
I11 -0.00074 -0.00038 -0.00004
I12 -0.01139 -0.00800 0.01472
I13 0.00078 -0.00334 0.00110
I14 0.00117 0.00070 -0.00029
I15 0.00059 0.00054 0.00085
I16 -0.00076 -0.00021 0.00063
I17 0.00052 0.00051 0.00002
I18 -0.00039 0.00007 -0.00051
I19 0.00045 -0.01114 -0.01093
I20 0.00034 0.00022 -0.00057
I21 -0.00021 -0.00044 0.00072
I22 -0.00046 0.00007 -0.00091
I23 0.00054 -0.00029 0.00061
I24 0.00052 0.00104 0.00062

Fe1 moved by 0.00068 0.00041 0.01498; energy -235247.492909
Fe1 0.00260 0.00137 -0.05849
Fe2 -0.00068 -0.00030 0.00058
Fe3 0.00164 0.00823 -0.01246
Fe4 0.00055 0.00055 0.00068
Ni1 -0.00014 0.00011 0.00031
Ni2 0.00600 -0.00351 -0.01110
Ni3 -0.00005 0.00041 0.00172
Ni4 -0.00522 -0.00310 -0.00970
Zn1 0.00048 -0.00020 -0.00043
Zn2 0.00003 -0.00012 0.00247
Zn3 0.00015 0.00054 -0.00038
Zn4 -0.00003 0.00003 0.00246
I1 -0.00054 0.01099 0.01383
I2 -0.01159 -0.00667 0.01586
I3 0.00005 -0.00002 0.00017
I4 0.00042 0.00006 -0.00018
I5 -0.00040 -0.00007 -0.00057
I6 0.00086 -0.00023 -0.00077
I7 0.00707 -0.00563 0.01302
I8 0.00069 0.00044 -0.00083
I9 -0.00028 0.00012 0.00022
I10 -0.00034 -0.00057 -0.00140
I11 -0.00076 -0.00043 -0.00037
I12 -0.01021 -0.00618 0.01599
I13 0.00922 -0.00589 0.01398
I14 0.00055 -0.00014 0.00229
I15 0.00032 0.00016 0.00008
I16 -0.00080 -0.00021 0.00038
I17 0.00049 0.00051 -0.00022
I18 -0.00038 0.00001 -0.00102
I19 0.00015 0.01013 0.01269
I20 0.00054 0.00030 -0.00093
I21 0.00001 -0.00030 0.00006
I22 -0.00062 -0.00008 -0.00140
I23 0.00034 -0.00049 0.00023
I24 -0.00013 0.00016 0.00326

Fe1 moved by -0.00068 -0.00041 -0.01498; energy -235247.492916
Fe1 -0.00566 -0.00178 0.05821
Fe2 -0.00075 -0.00036 -0.00086
Fe3 -0.00004 -0.00804 0.01273
Fe4 0.00037 0.00084 -0.00092
Ni1 -0.00048 -0.00007 -0.00117
Ni2 -0.00657 0.00375 0.01167
Ni3 0.00032 0.00015 0.00028
Ni4 0.00431 0.00277 0.00871
Zn1 -0.00024 0.00003 -0.00272
Zn2 0.00040 0.00004 0.00037
Zn3 -0.00002 -0.00022 -0.00266
Zn4 0.00029 0.00028 0.00035
I1 -0.00004 -0.00990 -0.01229
I2 0.01034 0.00679 -0.01705
I3 0.00061 0.00034 0.00071
I4 0.00042 0.00006 0.00030
I5 -0.00040 -0.00001 -0.00002
I6 0.00093 -0.00027 0.00007
I7 -0.00829 0.00492 -0.01328
I8 0.00032 0.00022 0.00004
I9 -0.00068 -0.00019 0.00155
I10 -0.00006 -0.00016 -0.00017
I11 -0.00068 -0.00038 0.00018
I12 0.01107 0.00683 -0.01647
I13 -0.00669 0.00485 -0.01254
I14 0.00050 -0.00019 -0.00340
I15 0.00071 0.00038 0.00077
I16 -0.00075 -0.00022 0.00087
I17 0.00050 0.00048 0.00064
I18 -0.00038 0.00009 -0.00024
I19 0.00070 -0.01035 -0.01331
I20 0.00018 0.00009 -0.00008
I21 -0.00045 -0.00049 0.00140
I22 -0.00013 -0.00003 -0.00016
I23 0.00040 -0.00036 0.00111
I24 -0.00010 0.00011 -0.00261

Fe2 moved by 0.01500 0.00001 0.00000; energy -235247.492871
Fe1 -0.00118 -0.00018 -0.00012
Fe2 -0.06278 -0.00267 -0.00712
Fe3 0.00044 0.00007 0.00019
Fe4 0.01821 0.00099 -0.00019
Ni1 0.00059 -0.00816 0.00377
Ni2 -0.00025 -0.00013 0.00010
Ni3 0.00000 0.00955 -0.00574
Ni4 -0.00042 0.00009 -0.00022
Zn1 0.00001 -0.00013 -0.00154
Zn2 0.00014 0.00039 0.00115
Zn3 -0.00005 0.00006 -0.00128
Zn4 0.00081 0.00006 0.00136
I1 -0.00048 0.00028 0.00063
I2 -0.00086 0.00008 -0.00015
I3 0.00035 0.00013 0.00034
I4 0.00330 -0.00083 0.00002
I5 -0.00154 -0.00019 -0.00015
I6 0.00931 -0.00559 -0.01063
I7 -0.00030 -0.00067 -0.00037
I8 0.00019 0.00045 0.00006
I9 -0.00035 -0.00011 0.00084
I10 -0.00015 -0.00039 -0.00078
I11 0.01192 0.00626 0.01462
I12 0.00065 0.00056 -0.00035
I13 0.00104 -0.00049 0.00057
I14 0.00058 -0.00017 -0.00057
I15 0.00050 0.00030 0.00038
I16 0.00640 -0.00457 -0.00846
I17 0.01231 0.00645 0.01387
I18 0.00255 -0.00094 -0.00064
I19 0.00026 0.00019 -0.00022
I20 0.00021 0.00001 -0.00045
I21 -0.00029 -0.00026 0.00060
I22 -0.00041 -0.00001 -0.00064
I23 -0.00080 -0.00057 0.00080
I24 0.00010 0.00014 0.00031

Fe2 moved by -0.01500 -0.00001 0.00000; energy -235247.492893
Fe1 -0.00186 -0.00022 -0.00016
Fe2 0.06131 0.00203 0.00685
Fe3 0.00116 0.00012 0.00007
Fe4 -0.01730 0.00041 -0.00005
Ni1 -0.00121 0.00820 -0.00463
Ni2 -0.00030 0.00037 0.00047
Ni3 0.00027 -0.00899 0.00774
Ni4 -0.00049 -0.00041 -0.00077
Zn1 0.00022 -0.00004 -0.00161
Zn2 0.00030 -0.00047 0.00169
Zn3 0.00019 0.00025 -0.00177
Zn4 -0.00054 0.00025 0.00146
I1 -0.00009 0.00027 0.00067
I2 -0.00085 -0.00024 -0.00083
I3 0.00031 0.00019 0.00055
I4 -0.00247 0.00106 0.00002
I5 0.00074 0.00010 -0.00044
I6 -0.00689 0.00464 0.00933
I7 -0.00046 -0.00033 0.00036
I8 0.00082 0.00021 -0.00085
I9 -0.00061 0.00004 0.00093
I10 -0.00025 -0.00034 -0.00079
I11 -0.01267 -0.00653 -0.01407
I12 0.00067 0.00036 -0.00034
I13 0.00103 -0.00027 0.00063
I14 0.00047 -0.00016 -0.00056
I15 0.00052 0.00024 0.00047
I16 -0.00855 0.00456 0.01027
I17 -0.01202 -0.00599 -0.01419
I18 -0.00328 0.00093 -0.00055
I19 0.00057 0.00014 -0.00016
I20 0.00051 0.00037 -0.00056
I21 -0.00015 -0.00052 0.00086
I22 -0.00034 -0.00010 -0.00092
I23 0.00155 -0.00028 0.00055
I24 -0.00032 0.00014 0.00035

Fe2 moved by 0.00723 0.01314 0.00000; energy -235247.492849
Fe1 -0.00132 0.00006 -0.00012
Fe2 -0.03266 -0.05726 -0.00594
Fe3 0.00060 0.00021 0.00001
Fe4 0.00914 -0.00419 -0.00741
Ni1 -0.00690 0.00463 0.00360
Ni2 -0.00043 -0.00017 0.00031
Ni3 0.00764 0.01421 -0.00001
Ni4 -0.00026 -0.00018 -0.00021
Zn1 -0.00001 -0.00013 -0.00133
Zn2 0.00043 0.00057 0.00139
Zn3 -0.00003 0.00008 -0.00144
Zn4 0.00049 -0.00012 0.00118
I1 -0.00039 0.00033 0.00060
I2 -0.00079 -0.00010 -0.00014
I3 0.00031 0.00018 0.00033
I4 0.00042 0.01073 -0.01030
I5 -0.00103 -0.00092 -0.00001
I6 0.00106 0.00277 0.00022
I7 -0.00038 -0.00065 -0.00009
I8 0.00043 0.00006 0.00003
I9 -0.00040 -0.00015 0.00076
I10 -0.00018 -0.00042 -0.00066
I11 0.01144 0.00811 0.01524
I12 0.00072 0.00042 -0.00035
I13 0.00096 -0.00054 0.00059
I14 0.00055 -0.00016 -0.00057
I15 0.00053 0.00025 0.00037
I16 -0.00055 0.00272 0.00121
I17 0.01165 0.00850 0.01445
I18 -0.00062 0.01202 -0.01188
I19 0.00032 0.00026 -0.00048
I20 0.00013 0.00016 -0.00047
I21 -0.00022 -0.00023 0.00066
I22 -0.00039 0.00000 -0.00079
I23 -0.00028 -0.00133 0.00095
I24 0.00000 0.00030 0.00031

Fe2 moved by -0.00723 -0.01314 0.00000; energy -235247.492868
Fe1 -0.00173 -0.00046 -0.00017
Fe2 0.03123 0.05657 0.00566
Fe3 0.00100 -0.00002 0.00025
Fe4 -0.00823 0.00559 0.00717
Ni1 0.00628 -0.00459 -0.00447
Ni2 -0.00013 0.00041 0.00026
Ni3 -0.00737 -0.01365 0.00200
Ni4 -0.00064 -0.00015 -0.00078
Zn1 0.00024 -0.00003 -0.00183
Zn2 0.00001 -0.00064 0.00145
Zn3 0.00016 0.00023 -0.00161
Zn4 -0.00022 0.00043 0.00163
I1 -0.00018 0.00022 0.00070
I2 -0.00092 -0.00005 -0.00084
I3 0.00035 0.00014 0.00056
I4 0.00052 -0.01144 0.01105
I5 0.00023 0.00085 -0.00058
I6 0.00064 -0.00319 -0.00084
I7 -0.00039 -0.00034 0.00009
I8 0.00058 0.00061 -0.00082
I9 -0.00056 0.00008 0.00101
I10 -0.00022 -0.00031 -0.00090
I11 -0.01205 -0.00850 -0.01465
I12 0.00060 0.00050 -0.00034
I13 0.00112 -0.00022 0.00061
I14 0.00050 -0.00017 -0.00056
I15 0.00050 0.00029 0.00048
I16 -0.00092 -0.00323 -0.00005
I17 -0.01148 -0.00793 -0.01481
I18 -0.00024 -0.01106 0.00998
I19 0.00052 0.00006 0.00009
I20 0.00058 0.00022 -0.00054
I21 -0.00022 -0.00055 0.00080
I22 -0.00036 -0.00010 -0.00077
I23 0.00104 0.00047 0.00040
I24 -0.00022 -0.00002 0.00036

Fe2 moved by 0.00068 0.00041 0.01498; energy -235247.492897
Fe1 -0.00154 -0.00023 0.00058
Fe2 -0.01061 -0.00495 -0.05940
Fe3 0.00071 0.00016 0.00093
Fe4 0.00123 -0.00769 -0.01320
Ni1 0.00408 0.00274 -0.00913
Ni2 -0.00018 0.00007 0.00103
Ni3 -0.00568 0.00531 -0.01083
Ni4 -0.00052 -0.00018 0.00028
Zn1 0.00027 0.00002 -0.00051
Zn2 -0.00013 0.00014 0.00254
Zn3 0.00023 0.00023 -0.00046
Zn4 0.00011 -0.00025 0.00252
I1 -0.00029 0.00038 0.00029
I2 -0.00082 -0.00010 -0.00072
I3 0.00015 0.00006 -0.00002
I4 0.00088 -0.00998 0.01257
I5 -0.00049 -0.00012 0.00266
I6 -0.00633 0.00487 0.01224
I7 -0.00038 -0.00052 -0.00020
I8 0.00068 0.00044 -0.00069
I9 -0.00022 -0.00002 0.00026
I10 -0.00039 -0.00053 -0.00144
I11 0.01189 0.00733 0.01821
I12 0.00062 0.00041 -0.00071
I13 0.00112 -0.00044 0.00022
I14 0.00052 -0.00014 -0.00097
I15 0.00033 0.00016 0.00001
I16 -0.00798 0.00495 0.01325
I17 0.01224 0.00767 0.01799
I18 0.00005 -0.00967 0.01174
I19 0.00040 0.00016 -0.00039
I20 0.00061 0.00035 -0.00077
I21 -0.00008 -0.00016 0.00010
I22 -0.00061 -0.00014 -0.00144
I23 0.00026 -0.00052 0.00352
I24 -0.00010 0.00017 -0.00007

Fe2 moved by -0.00068 -0.00041 -0.01498; energy -235247.492902
Fe1 -0.00151 -0.00018 -0.00087
Fe2 0.00916 0.00428 0.05910
Fe3 0.00089 0.00003 -0.00067
Fe4 -0.00032 0.00909 0.01296
Ni1 -0.00470 -0.00270 0.00826
Ni2 -0.00037 0.00017 -0.00045
Ni3 0.00595 -0.00475 0.01282
Ni4 -0.00039 -0.00015 -0.00127
Zn1 -0.00004 -0.00019 -0.00264
Zn2 0.00058 -0.00021 0.00029
Zn3 -0.00010 0.00007 -0.00259
Zn4 0.00016 0.00056 0.00029
I1 -0.00027 0.00017 0.00101
I2 -0.00089 -0.00006 -0.00026
I3 0.00051 0.00027 0.00091
I4 -0.00003 0.00965 -0.01228
I5 -0.00031 0.00003 -0.00323
I6 0.00850 -0.00558 -0.01314
I7 -0.00038 -0.00047 0.00020
I8 0.00034 0.00023 -0.00010
I9 -0.00074 -0.00005 0.00151
I10 -0.00001 -0.00020 -0.00013
I11 -0.01267 -0.00773 -0.01802
I12 0.00069 0.00051 0.00003
I13 0.00096 -0.00032 0.00099
I14 0.00053 -0.00019 -0.00016
I15 0.00069 0.00038 0.00084
I16 0.00606 -0.00517 -0.01181
I17 -0.01191 -0.00708 -0.01796
I18 -0.00081 0.01022 -0.01317
I19 0.00043 0.00016 0.00000
I20 0.00010 0.00003 -0.00025
I21 -0.00036 -0.00062 0.00135
I22 -0.00014 0.00003 -0.00012
I23 0.00050 -0.00033 -0.00219
I24 -0.00012 0.00010 0.00074

Fe3 moved by 0.01500 0.00001 0.00000; energy -235247.492878
Fe1 0.01626 -0.00006 -0.00011
Fe2 -0.00108 -0.00036 -0.00021
Fe3 -0.06342 -0.00509 0.01060
Fe4 0.00079 0.00074 -0.00020
Ni1 -0.00028 -0.00026 -0.00042
Ni2 0.00068 -0.00801 -0.00392
Ni3 0.00017 0.00053 0.00081
Ni4 -0.00061 0.00925 0.00623
Zn1 0.00019 -0.00049 -0.00203
Zn2 0.00035 0.00006 0.00149
Zn3 -0.00067 0.00024 -0.00174
Zn4 0.00027 0.00021 0.00127
I1 -0.00146 0.00011 0.00056
I2 0.00668 -0.00458 0.00882
I3 0.00047 0.00038 0.00054
I4 0.00010 0.00009 0.00010
I5 -0.00038 -0.00004 -0.00026
I6 0.00088 -0.00028 -0.00015
I7 0.01386 0.00720 -0.01604
I8 0.00046 0.00035 -0.00042
I9 -0.00055 -0.00003 0.00097
I10 -0.00010 -0.00046 -0.00080
I11 -0.00068 -0.00041 0.00000
I12 0.00797 -0.00387 0.00889
I13 0.01424 0.00674 -0.01479
I14 0.00342 -0.00099 -0.00054
I15 0.00098 0.00016 0.00085
I16 -0.00081 -0.00019 0.00058
I17 0.00048 0.00051 0.00010
I18 -0.00039 0.00006 -0.00061
I19 -0.00072 0.00002 -0.00031
I20 0.00035 0.00014 -0.00049
I21 -0.00021 -0.00046 0.00099
I22 -0.00046 0.00003 -0.00071
I23 0.00045 -0.00043 0.00073
I24 0.00281 -0.00084 0.00021

Fe3 moved by -0.01500 -0.00001 0.00000; energy -235247.492854
Fe1 -0.01931 -0.00035 -0.00018
Fe2 -0.00035 -0.00030 -0.00006
Fe3 0.06505 0.00525 -0.01032
Fe4 0.00012 0.00066 -0.00004
Ni1 -0.00035 0.00030 -0.00044
Ni2 -0.00124 0.00825 0.00449
Ni3 0.00010 0.00003 0.00119
Ni4 -0.00030 -0.00957 -0.00722
Zn1 0.00004 0.00033 -0.00112
Zn2 0.00009 -0.00014 0.00135
Zn3 0.00081 0.00006 -0.00131
Zn4 0.00000 0.00009 0.00155
I1 0.00089 0.00043 0.00074
I2 -0.00900 0.00484 -0.01037
I3 0.00019 -0.00006 0.00034
I4 0.00075 0.00003 0.00001
I5 -0.00042 -0.00004 -0.00033
I6 0.00091 -0.00022 -0.00056
I7 -0.01387 -0.00762 0.01524
I8 0.00056 0.00031 -0.00038
I9 -0.00041 -0.00004 0.00080
I10 -0.00029 -0.00027 -0.00077
I11 -0.00076 -0.00039 -0.00020
I12 -0.00608 0.00439 -0.00903
I13 -0.01290 -0.00808 0.01679
I14 -0.00240 0.00077 -0.00052
I15 0.00005 0.00038 -0.00001
I16 -0.00074 -0.00025 0.00066
I17 0.00050 0.00047 0.00032
I18 -0.00037 0.00005 -0.00066
I19 0.00156 0.00031 -0.00007
I20 0.00037 0.00025 -0.00052
I21 -0.00023 -0.00032 0.00046
I22 -0.00029 -0.00014 -0.00086
I23 0.00030 -0.00042 0.00063
I24 -0.00301 0.00100 0.00039

Fe3 moved by 0.00723 0.01314 0.00000; energy -235247.492852
Fe1 0.00732 -0.00521 0.00713
Fe2 -0.00092 -0.00022 -0.00012
Fe3 -0.03468 -0.05695 0.00982
Fe4 0.00063 0.00097 -0.00021
Ni1 -0.00047 -0.00034 -0.00052
Ni2 -0.00679 0.00476 -0.00379
Ni3 0.00034 0.00018 0.00081
Ni4 0.00694 0.01389 0.00042
Zn1 -0.00016 0.00012 -0.00205
Zn2 0.00037 0.00003 0.00146
Zn3 -0.00025 -0.00046 -0.00176
Zn4 0.00025 0.00025 0.00124
I1 -0.00097 -0.00062 0.00041
I2 -0.00054 0.00287 -0.00104
I3 0.00050 0.00056 0.00078
I4 0.00028 -0.00006 0.00013
I5 -0.00039 -0.00005 -0.00040
I6 0.00087 -0.00027 -0.00014
I7 0.01345 0.00899 -0.01669
I8 0.00045 0.00035 -0.00037
I9 -0.00052 -0.00010 0.00098
I10 -0.00023 -0.00024 -0.00078
I11 -0.00073 -0.00040 -0.00008
I12 0.00086 0.00350 -0.00106
I13 0.01378 0.00851 -0.01538
I14 0.00057 0.01022 0.00949
I15 0.00081 0.00024 0.00060
I16 -0.00076 -0.00023 0.00058
I17 0.00050 0.00050 0.00026
I18 -0.00038 0.00007 -0.00060
I19 -0.00022 -0.00072 -0.00045
I20 0.00035 0.00014 -0.00051
I21 -0.00027 -0.00037 0.00100
I22 -0.00034 -0.00016 -0.00069
I23 0.00042 -0.00040 0.00081
I24 -0.00005 0.01070 0.01072

Fe3 moved by -0.00723 -0.01314 0.00000; energy -235247.492837
Fe1 -0.01036 0.00480 -0.00742
Fe2 -0.00052 -0.00044 -0.00015
Fe3 0.03627 0.05718 -0.00954
Fe4 0.00028 0.00043 -0.00003
Ni1 -0.00015 0.00038 -0.00034
Ni2 0.00623 -0.00452 0.00436
Ni3 -0.00007 0.00039 0.00119
Ni4 -0.00785 -0.01421 -0.00141
Zn1 0.00039 -0.00028 -0.00110
Zn2 0.00007 -0.00010 0.00137
Zn3 0.00038 0.00077 -0.00129
Zn4 0.00002 0.00006 0.00157
I1 0.00039 0.00117 0.00089
I2 -0.00109 -0.00311 0.00014
I3 0.00017 -0.00024 0.00010
I4 0.00057 0.00018 -0.00002
I5 -0.00041 -0.00003 -0.00019
I6 0.00092 -0.00023 -0.00057
I7 -0.01332 -0.00954 0.01584
I8 0.00056 0.00032 -0.00042
I9 -0.00044 0.00003 0.00079
I10 -0.00017 -0.00049 -0.00078
I11 -0.00071 -0.00041 -0.00011
I12 0.00038 -0.00250 0.00030
I13 -0.01259 -0.00970 0.01743
I14 0.00058 -0.01135 -0.01123
I15 0.00022 0.00030 0.00024
I16 -0.00080 -0.00020 0.00066
I17 0.00049 0.00049 0.00016
I18 -0.00037 0.00004 -0.00066
I19 0.00107 0.00104 0.00007
I20 0.00037 0.00025 -0.00050
I21 -0.00017 -0.00041 0.00045
I22 -0.00041 0.00005 -0.00087
I23 0.00033 -0.00045 0.00054
I24 -0.00026 -0.00964 -0.00945

Fe3 moved by 0.00068 0.00041 0.01498; energy -235247.492911
Fe1 -0.00065 0.00795 -0.01274
Fe2 -0.00068 -0.00050 0.00066
Fe3 0.00816 0.00345 -0.05892
Fe4 0.00053 0.00075 0.00057
Ni1 -0.00054 0.00012 0.00028
Ni2 -0.00506 -0.00282 -0.00905
Ni3 0.00035 0.00040 0.00170
Ni4 0.00590 -0.00376 -0.01190
Zn1 0.00002 -0.00015 -0.00055
Zn2 0.00014 -0.00008 0.00244
Zn3 0.00017 0.00023 -0.00063
Zn4 0.00007 0.00011 0.00256
I1 -0.00027 0.00031 0.00348
I2 0.00652 -0.00516 0.01251
I3 0.00029 0.00007 0.00031
I4 0.00039 0.00000 -0.00035
I5 -0.00040 -0.00009 -0.00069
I6 0.00090 -0.00024 -0.00077
I7 -0.01208 -0.00767 0.01682
I8 0.00069 0.00041 -0.00085
I9 -0.00028 0.00008 0.00037
I10 -0.00044 -0.00051 -0.00138
I11 -0.00074 -0.00040 -0.00036
I12 0.00794 -0.00464 0.01276
I13 -0.01114 -0.00787 0.01766
I14 0.00026 0.00959 0.01223
I15 0.00040 0.00028 0.00029
I16 -0.00081 -0.00024 0.00039
I17 0.00045 0.00052 -0.00021
I18 -0.00038 0.00003 -0.00089
I19 0.00043 0.00018 0.00270
I20 0.00051 0.00031 -0.00097
I21 -0.00003 -0.00028 0.00010
I22 -0.00056 -0.00016 -0.00147
I23 0.00037 -0.00042 0.00042
I24 -0.00045 0.01017 0.01346

Fe3 moved by -0.00068 -0.00041 -0.01498; energy -235247.492906
Fe1 -0.00240 -0.00836 0.01246
Fe2 -0.00076 -0.00017 -0.00094
Fe3 -0.00654 -0.00326 0.05916
Fe4 0.00038 0.00065 -0.00081
Ni1 -0.00009 -0.00008 -0.00115
Ni2 0.00450 0.00305 0.00962
Ni3 -0.00008 0.00016 0.00030
Ni4 -0.00680 0.00344 0.01090
Zn1 0.00021 -0.00002 -0.00261
Zn2 0.00029 0.00000 0.00039
Zn3 -0.00003 0.00008 -0.00242
Zn4 0.00021 0.00020 0.00026
I1 -0.00031 0.00023 -0.00220
I2 -0.00868 0.00527 -0.01374
I3 0.00037 0.00025 0.00058
I4 0.00046 0.00012 0.00045
I5 -0.00040 0.00000 0.00010
I6 0.00090 -0.00026 0.00006
I7 0.01179 0.00696 -0.01703
I8 0.00033 0.00025 0.00006
I9 -0.00068 -0.00015 0.00140
I10 0.00004 -0.00022 -0.00019
I11 -0.00070 -0.00040 0.00016
I12 -0.00618 0.00528 -0.01318
I13 0.01274 0.00682 -0.01624
I14 0.00081 -0.01046 -0.01360
I15 0.00063 0.00026 0.00055
I16 -0.00075 -0.00020 0.00086
I17 0.00054 0.00047 0.00063
I18 -0.00037 0.00008 -0.00037
I19 0.00041 0.00014 -0.00307
I20 0.00021 0.00008 -0.00004
I21 -0.00041 -0.00050 0.00135
I22 -0.00019 0.00006 -0.00010
I23 0.00038 -0.00043 0.00093
I24 0.00020 -0.00935 -0.01254

Fe4 moved by 0.01500 0.00001 0.00000; energy -235247.492876
Fe1 -0.00189 -0.00023 -0.00003
Fe2 0.01704 -0.00019 -0.00018
Fe3 0.00113 0.00011 0.00019
Fe4 -0.06330 -0.00446 -0.01059
Ni1 -0.00046 0.00941 -0.00714
Ni2 -0.00025 0.00037 0.00060
Ni3 0.00110 -0.00784 0.00521
Ni4 -0.00042 -0.00040 -0.00064
Zn1 0.00024 -0.00002 -0.00144
Zn2 0.00030 -0.00044 0.00187
Zn3 0.00020 0.00025 -0.00160
Zn4 -0.00061 0.00025 0.00162
I1 -0.00007 0.00028 0.00061
I2 -0.00078 -0.00026 -0.00088
I3 0.00028 0.00018 0.00047
I4 -0.00075 -0.00009 0.00018
I5 0.00252 -0.00103 -0.00017
I6 0.01408 0.00686 0.01503
I7 -0.00039 -0.00035 0.00031
I8 0.00097 0.00023 -0.00082
I9 -0.00056 0.00005 0.00081
I10 -0.00027 -0.00036 -0.00086
I11 0.00649 -0.00473 -0.00920
I12 0.00067 0.00035 -0.00040
I13 0.00103 -0.00028 0.00058
I14 0.00036 -0.00015 -0.00061
I15 0.00050 0.00022 0.00040
I16 0.01318 0.00735 0.01646
I17 0.00777 -0.00382 -0.00903
I18 -0.00155 -0.00011 -0.00054
I19 0.00047 0.00016 -0.00022
I20 0.00050 0.00042 -0.00061
I21 -0.00012 -0.00049 0.00075
I22 -0.00037 -0.00012 -0.00105
I23 0.00326 -0.00125 0.00064
I24 -0.00030 0.00015 0.00029

Fe4 moved by -0.01500 -0.00001 0.00000; energy -235247.492862
Fe1 -0.00116 -0.00017 -0.00025
Fe2 -0.01847 -0.00047 -0.00009
Fe3 0.00047 0.00008 0.00007
Fe4 0.06424 0.00585 0.01033
Ni1 -0.00016 -0.00936 0.00628
Ni2 -0.00031 -0.00014 -0.00003
Ni3 -0.00083 0.00840 -0.00322
Ni4 -0.00049 0.00008 -0.00035
Zn1 -0.00001 -0.00015 -0.00172
Zn2 0.00014 0.00037 0.00096
Zn3 -0.00007 0.00006 -0.00145
Zn4 0.00088 0.00006 0.00119
I1 -0.00050 0.00027 0.00069
I2 -0.00093 0.00010 -0.00009
I3 0.00038 0.00014 0.00042
I4 0.00160 0.00021 -0.00007
I5 -0.00330 0.00083 -0.00035
I6 -0.01303 -0.00794 -0.01654
I7 -0.00037 -0.00065 -0.00031
I8 0.00004 0.00044 0.00004
I9 -0.00040 -0.00012 0.00096
I10 -0.00012 -0.00037 -0.00070
I11 -0.00854 0.00435 0.00956
I12 0.00065 0.00057 -0.00029
I13 0.00104 -0.00048 0.00062
I14 0.00069 -0.00018 -0.00052
I15 0.00053 0.00032 0.00045
I16 -0.01399 -0.00722 -0.01442
I17 -0.00620 0.00440 0.00890
I18 0.00079 0.00021 -0.00072
I19 0.00037 0.00017 -0.00017
I20 0.00022 -0.00003 -0.00041
I21 -0.00032 -0.00029 0.00071
I22 -0.00038 0.00002 -0.00051
I23 -0.00253 0.00051 0.00064
I24 0.00008 0.00012 0.00037

Fe4 moved by 0.00723 0.01314 0.00000; energy -235247.492856
Fe1 -0.00172 -0.00009 -0.00022
Fe2 0.00810 -0.00529 -0.00739
Fe3 0.00100 0.00035 0.00020
Fe4 -0.03478 -0.05666 -0.00929
Ni1 0.00710 0.01405 -0.00137
Ni2 -0.00009 0.00010 0.00061
Ni3 -0.00637 0.00491 0.00505
Ni4 -0.00060 -0.00045 -0.00043
Zn1 0.00023 0.00000 -0.00141
Zn2 -0.00006 0.00016 0.00190
Zn3 0.00022 0.00023 -0.00157
Zn4 -0.00018 -0.00046 0.00165
I1 -0.00016 0.00044 0.00061
I2 -0.00086 -0.00024 -0.00060
I3 0.00027 0.00017 0.00041
I4 -0.00023 -0.00085 0.00032
I5 -0.00036 0.01068 -0.01081
I6 0.01362 0.00863 0.01562
I7 -0.00032 -0.00052 0.00032
I8 0.00081 0.00030 -0.00057
I9 -0.00044 -0.00014 0.00079
I10 -0.00024 -0.00043 -0.00087
I11 -0.00043 0.00249 0.00045
I12 0.00059 0.00030 -0.00037
I13 0.00111 -0.00042 0.00057
I14 0.00042 -0.00006 -0.00088
I15 0.00050 0.00021 0.00044
I16 0.01280 0.00908 0.01709
I17 0.00069 0.00351 0.00093
I18 -0.00106 -0.00083 -0.00039
I19 0.00044 0.00016 -0.00022
I20 0.00052 0.00059 -0.00085
I21 -0.00025 -0.00026 0.00073
I22 -0.00043 -0.00003 -0.00106
I23 0.00037 0.01015 -0.00964
I24 -0.00022 0.00020 0.00027

Fe4 moved by -0.00723 -0.01314 0.00000; energy -235247.492831
Fe1 -0.00132 -0.00032 -0.00007
Fe2 -0.00954 0.00463 0.00711
Fe3 0.00060 -0.00016 0.00007
Fe4 0.03569 0.05809 0.00903
Ni1 -0.00773 -0.01401 0.00051
Ni2 -0.00047 0.00013 -0.00004
Ni3 0.00664 -0.00435 -0.00305
Ni4 -0.00031 0.00012 -0.00056
Zn1 0.00000 -0.00016 -0.00174
Zn2 0.00050 -0.00024 0.00094
Zn3 -0.00008 0.00008 -0.00148
Zn4 0.00045 0.00077 0.00117
I1 -0.00040 0.00010 0.00069
I2 -0.00085 0.00008 -0.00038
I3 0.00039 0.00015 0.00047
I4 0.00109 0.00096 -0.00021
I5 -0.00054 -0.00998 0.00961
I6 -0.01272 -0.00956 -0.01717
I7 -0.00044 -0.00047 -0.00033
I8 0.00021 0.00037 -0.00021
I9 -0.00052 0.00007 0.00098
I10 -0.00016 -0.00030 -0.00069
I11 -0.00093 -0.00337 -0.00073
I12 0.00073 0.00062 -0.00031
I13 0.00097 -0.00034 0.00063
I14 0.00062 -0.00027 -0.00025
I15 0.00052 0.00033 0.00041
I16 -0.01346 -0.00909 -0.01501
I17 0.00022 -0.00245 -0.00043
I18 0.00029 0.00094 -0.00087
I19 0.00039 0.00017 -0.00017
I20 0.00019 -0.00021 -0.00016
I21 -0.00019 -0.00052 0.00073
I22 -0.00032 -0.00007 -0.00050
I23 0.00048 -0.01181 0.01161
I24 -0.00001 0.00008 0.00040

Fe4 moved by 0.00068 0.00041 0.01498; energy -235247.492888
Fe1 -0.00157 -0.00012 0.00066
Fe2 0.00003 -0.00875 -0.01322
Fe3 0.00074 0.00005 0.00083
Fe4 -0.01305 -0.00593 -0.06055
Ni1 -0.00620 0.00504 -0.01227
Ni2 -0.00040 0.00007 0.00103
Ni3 0.00454 0.00301 -0.00783
Ni4 -0.00031 -0.00018 0.00025
Zn1 0.00021 -0.00003 -0.00041
Zn2 0.00030 0.00001 0.00250
Zn3 0.00016 0.00021 -0.00051
Zn4 -0.00003 0.00005 0.00233
I1 -0.00027 0.00031 0.00026
I2 -0.00086 -0.00010 -0.00070
I3 0.00015 0.00009 -0.00002
I4 0.00031 -0.00004 0.00294
I5 0.00011 -0.00914 0.01206
I6 0.01413 0.00790 0.01837
I7 -0.00034 -0.00051 -0.00020
I8 0.00067 0.00031 -0.00056
I9 -0.00030 0.00007 0.00019
I10 -0.00041 -0.00049 -0.00131
I11 -0.00782 0.00469 0.01248
I12 0.00075 0.00040 -0.00073
I13 0.00099 -0.00043 0.00024
I14 0.00051 -0.00017 -0.00077
I15 0.00035 0.00014 -0.00003
I16 0.01303 0.00824 0.01959
I17 -0.00592 0.00527 0.01259
I18 -0.00051 -0.00004 0.00222
I19 0.00041 0.00019 -0.00056
I20 0.00042 0.00032 -0.00067
I21 0.00003 -0.00024 0.00013
I22 -0.00057 -0.00017 -0.00144
I23 0.00083 -0.01026 0.01312
I24 -0.00013 0.00025 -0.00003

Fe4 moved by -0.00068 -0.00041 -0.01498; energy -235247.492890
Fe1 -0.00148 -0.00029 -0.00094
Fe2 -0.00147 0.00810 0.01294
Fe3 0.00086 0.00014 -0.00057
Fe4 0.01397 0.00733 0.06032
Ni1 0.00557 -0.00500 0.01141
Ni2 -0.00017 0.00016 -0.00046
Ni3 -0.00427 -0.00245 0.00983
Ni4 -0.00059 -0.00014 -0.00124
Zn1 0.00003 -0.00013 -0.00275
Zn2 0.00014 -0.00009 0.00033
Zn3 -0.00002 0.00010 -0.00254
Zn4 0.00030 0.00026 0.00048
I1 -0.00030 0.00024 0.00104
I2 -0.00085 -0.00006 -0.00028
I3 0.00051 0.00023 0.00091
I4 0.00054 0.00016 -0.00285
I5 -0.00092 0.00951 -0.01284
I6 -0.01304 -0.00882 -0.01946
I7 -0.00042 -0.00048 0.00020
I8 0.00035 0.00035 -0.00023
I9 -0.00066 -0.00014 0.00158
I10 0.00001 -0.00024 -0.00026
I11 0.00600 -0.00527 -0.01249
I12 0.00057 0.00052 0.00004
I13 0.00108 -0.00033 0.00096
I14 0.00054 -0.00017 -0.00035
I15 0.00067 0.00040 0.00088
I16 -0.01389 -0.00825 -0.01797
I17 0.00728 -0.00450 -0.01237
I18 -0.00025 0.00014 -0.00346
I19 0.00042 0.00014 0.00017
I20 0.00030 0.00007 -0.00035
I21 -0.00046 -0.00054 0.00132
I22 -0.00018 0.00006 -0.00012
I23 -0.00008 0.00896 -0.01160
I24 -0.00009 0.00003 0.00069

Ni1 moved by 0.01500 0.00001 0.00000; energy -235247.492853
Fe1 -0.00148 0.00001 0.00002
Fe2 0.00018 -0.00835 0.00444
Fe3 0.00083 -0.00011 -0.00009
Fe4 0.00031 0.00926 -0.00623
Ni1 -0.06568 0.00010 -0.00084
Ni2 -0.00064 0.00011 0.00025
Ni3 0.01520 0.00030 0.00104
Ni4 -0.00015 -0.00016 -0.00052
Zn1 -0.00001 -0.00018 -0.00144
Zn2 0.00088 -0.00013 0.00127
Zn3 -0.00005 0.00010 -0.00159
Zn4 0.00007 0.00058 0.00104
I1 -0.00029 0.00018 0.00064
I2 -0.00091 -0.00009 -0.00045
I3 0.00034 0.00020 0.00044
I4 0.01015 -0.00249 -0.00719
I5 0.00931 0.00217 0.00713
I6 0.00604 -0.00053 0.00006
I7 -0.00049 -0.00047 -0.00003
I8 0.00036 0.00015 -0.00032
I9 -0.00056 0.00007 0.00082
I10 -0.00022 -0.00031 -0.00059
I11 -0.00181 -0.00027 -0.00022
I12 0.00085 0.00046 -0.00034
I13 0.00087 -0.00039 0.00062
I14 0.00060 -0.00007 -0.00017
I15 0.00055 0.00025 0.00037
I16 0.00427 -0.00037 0.00108
I17 -0.00056 0.00063 0.00011
I18 0.01048 -0.00334 -0.00878
I19 0.00051 0.00008 -0.00053
I20 0.00007 0.00026 0.00004
I21 -0.00012 -0.00047 0.00074
I22 -0.00031 -0.00007 -0.00072
I23 0.01156 0.00264 0.00957
I24 -0.00012 0.00023 0.00037

Ni1 moved by -0.01500 -0.00001 0.00000; energy -235247.492862
Fe1 -0.00157 -0.00041 -0.00030
Fe2 -0.00162 0.00769 -0.00471
Fe3 0.00077 0.00030 0.00035
Fe4 0.00060 -0.00786 0.00599
Ni1 0.06501 -0.00006 -0.00005
Ni2 0.00008 0.00013 0.00033
Ni3 -0.01493 0.00026 0.00096
Ni4 -0.00076 -0.00017 -0.00047
Zn1 0.00024 0.00001 -0.00172
Zn2 -0.00044 0.00005 0.00156
Zn3 0.00019 0.00021 -0.00146
Zn4 0.00020 -0.00028 0.00177
I1 -0.00028 0.00036 0.00066
I2 -0.00080 -0.00007 -0.00053
I3 0.00033 0.00012 0.00045
I4 -0.01011 0.00307 0.00796
I5 -0.01088 -0.00271 -0.00836
I6 -0.00423 -0.00005 -0.00073
I7 -0.00027 -0.00052 0.00002
I8 0.00066 0.00052 -0.00047
I9 -0.00040 -0.00014 0.00095
I10 -0.00018 -0.00042 -0.00098
I11 0.00036 -0.00052 0.00002
I12 0.00047 0.00046 -0.00035
I13 0.00121 -0.00037 0.00058
I14 0.00045 -0.00026 -0.00095
I15 0.00048 0.00029 0.00048
I16 -0.00583 0.00001 0.00014
I17 0.00156 0.00035 0.00032
I18 -0.01041 0.00298 0.00685
I19 0.00033 0.00024 0.00014
I20 0.00065 0.00013 -0.00105
I21 -0.00032 -0.00031 0.00071
I22 -0.00044 -0.00003 -0.00084
I23 -0.01002 -0.00302 -0.00756
I24 -0.00010 0.00004 0.00030

Ni1 moved by 0.00723 0.01314 0.00000; energy -235247.492884
Fe1 -0.00128 -0.00032 0.00001
Fe2 -0.00745 0.00436 0.00455
Fe3 0.00057 -0.00023 0.00013
Fe4 0.00860 0.01433 0.00070
Ni1 -0.03173 -0.05303 -0.00337
Ni2 -0.00044 0.00027 0.00000
Ni3 0.00741 -0.00333 -0.00396
Ni4 -0.00032 0.00013 -0.00053
Zn1 0.00002 -0.00016 -0.00169
Zn2 0.00054 -0.00031 0.00101
Zn3 -0.00009 0.00008 -0.00139
Zn4 0.00040 0.00080 0.00124
I1 -0.00039 0.00011 0.00066
I2 -0.00089 -0.00007 -0.00046
I3 0.00038 0.00014 0.00045
I4 0.00286 0.00478 0.00026
I5 0.00656 0.00684 0.00698
I6 0.00239 0.00880 -0.00787
I7 -0.00041 -0.00033 -0.00042
I8 0.00027 0.00029 -0.00031
I9 -0.00051 0.00009 0.00093
I10 -0.00017 -0.00029 -0.00071
I11 -0.00115 -0.00144 -0.00033
I12 0.00074 0.00065 -0.00033
I13 0.00097 -0.00034 0.00061
I14 0.00071 -0.00021 -0.00018
I15 0.00051 0.00032 0.00038
I16 0.00094 0.00714 -0.00567
I17 0.00008 -0.00052 -0.00002
I18 0.00197 0.00489 -0.00045
I19 0.00031 0.00005 -0.00016
I20 0.00031 -0.00015 0.00006
I21 -0.00017 -0.00052 0.00067
I22 -0.00033 -0.00010 -0.00057
I23 0.00883 0.00721 0.00940
I24 -0.00001 0.00006 0.00037

Ni1 moved by -0.00723 -0.01314 0.00000; energy -235247.492888
Fe1 -0.00176 -0.00008 -0.00029
Fe2 0.00602 -0.00502 -0.00483
Fe3 0.00103 0.00042 0.00014
Fe4 -0.00769 -0.01293 -0.00094
Ni1 0.03108 0.05301 0.00250
Ni2 -0.00011 -0.00003 0.00057
Ni3 -0.00714 0.00389 0.00596
Ni4 -0.00059 -0.00045 -0.00046
Zn1 0.00022 -0.00001 -0.00146
Zn2 -0.00010 0.00024 0.00183
Zn3 0.00022 0.00023 -0.00166
Zn4 -0.00013 -0.00049 0.00157
I1 -0.00018 0.00044 0.00064
I2 -0.00082 -0.00009 -0.00051
I3 0.00028 0.00018 0.00044
I4 -0.00194 -0.00471 -0.00018
I5 -0.00812 -0.00734 -0.00819
I6 -0.00060 -0.00843 0.00655
I7 -0.00035 -0.00066 0.00041
I8 0.00075 0.00038 -0.00048
I9 -0.00045 -0.00016 0.00084
I10 -0.00023 -0.00044 -0.00086
I11 -0.00028 0.00063 0.00013
I12 0.00058 0.00027 -0.00035
I13 0.00111 -0.00043 0.00059
I14 0.00034 -0.00012 -0.00094
I15 0.00051 0.00022 0.00047
I16 -0.00248 -0.00840 0.00750
I17 0.00090 0.00151 0.00044
I18 -0.00280 -0.00473 -0.00078
I19 0.00052 0.00028 -0.00023
I20 0.00041 0.00053 -0.00107
I21 -0.00027 -0.00026 0.00078
I22 -0.00042 -0.00001 -0.00100
I23 -0.00729 -0.00765 -0.00741
I24 -0.00021 0.00021 0.00030

Ni1 moved by 0.00068 0.00041 0.01498; energy -235247.492882
Fe1 -0.00166 -0.00030 0.00061
Fe2 0.00329 0.00186 -0.00880
Fe3 0.00081 -0.00003 0.00084
Fe4 -0.00601 0.00400 -0.01189
Ni1 -0.00372 -0.00477 -0.06149
Ni2 -0.00031 0.00023 0.00095
Ni3 0.00101 -0.00550 -0.00897
Ni4 -0.00041 -0.00013 0.00010
Zn1 0.00027 -0.00001 -0.00062
Zn2 0.00019 -0.00036 0.00242
Zn3 0.00020 0.00026 -0.00057
Zn4 -0.00017 0.00028 0.00240
I1 -0.00021 0.00025 0.00033
I2 -0.00081 -0.00008 -0.00093
I3 0.00017 0.00007 0.00006
I4 -0.00640 0.00445 0.01411
I5 0.00690 0.00401 0.01450
I6 0.00214 -0.00652 0.01314
I7 -0.00035 -0.00050 -0.00014
I8 0.00078 0.00049 -0.00075
I9 -0.00036 0.00015 0.00033
I10 -0.00041 -0.00044 -0.00137
I11 -0.00074 -0.00040 0.00256
I12 0.00069 0.00045 -0.00073
I13 0.00105 -0.00031 0.00026
I14 0.00051 -0.00013 -0.00072
I15 0.00035 0.00017 0.00002
I16 0.00051 -0.00632 0.01405
I17 0.00048 0.00050 0.00292
I18 -0.00699 0.00427 0.01326
I19 0.00043 0.00020 -0.00035
I20 0.00051 0.00028 -0.00072
I21 0.00000 -0.00038 0.00018
I22 -0.00055 -0.00020 -0.00138
I23 0.00897 0.00435 0.01638
I24 -0.00017 0.00013 0.00001

Ni1 moved by -0.00068 -0.00041 -0.01498; energy -235247.492895
Fe1 -0.00139 -0.00011 -0.00090
Fe2 -0.00473 -0.00252 0.00852
Fe3 0.00080 0.00021 -0.00058
Fe4 0.00692 -0.00260 0.01165
Ni1 0.00306 0.00479 0.06061
Ni2 -0.00025 0.00002 -0.00038
Ni3 -0.00074 0.00606 0.01097
Ni4 -0.00050 -0.00019 -0.00109
Zn1 -0.00003 -0.00015 -0.00254
Zn2 0.00025 0.00029 0.00041
Zn3 -0.00007 0.00005 -0.00247
Zn4 0.00045 0.00003 0.00041
I1 -0.00035 0.00030 0.00097
I2 -0.00090 -0.00008 -0.00005
I3 0.00049 0.00025 0.00082
I4 0.00679 -0.00408 -0.01368
I5 -0.00828 -0.00443 -0.01552
I6 -0.00034 0.00651 -0.01416
I7 -0.00041 -0.00049 0.00014
I8 0.00024 0.00018 -0.00003
I9 -0.00060 -0.00022 0.00144
I10 0.00001 -0.00028 -0.00019
I11 -0.00071 -0.00040 -0.00277
I12 0.00062 0.00046 0.00005
I13 0.00103 -0.00045 0.00094
I14 0.00054 -0.00020 -0.00040
I15 0.00068 0.00037 0.00083
I16 -0.00206 0.00540 -0.01248
I17 0.00051 0.00049 -0.00249
I18 0.00670 -0.00442 -0.01484
I19 0.00040 0.00013 -0.00003
I20 0.00021 0.00010 -0.00030
I21 -0.00044 -0.00040 0.00128
I22 -0.00021 0.00009 -0.00019
I23 -0.00762 -0.00485 -0.01460
I24 -0.00005 0.00015 0.00066

Ni2 moved by 0.01500 0.00001 0.00000; energy -235247.492842
Fe1 -0.00166 0.00842 0.00593
Fe2 -0.00069 -0.00051 -0.00004
Fe3 0.00176 -0.00786 -0.00448
Fe4 0.00049 0.00090 -0.00024
Ni1 -0.00067 0.00003 -0.00045
Ni2 -0.06719 -0.00244 0.00412
Ni3 0.00044 0.00026 0.00099
Ni4 0.01458 -0.00015 -0.00070
Zn1 -0.00059 0.00004 -0.00170
Zn2 0.00034 0.00001 0.00138
Zn3 0.00015 -0.00027 -0.00186
Zn4 0.00025 0.00025 0.00157
I1 0.01124 0.00351 -0.00859
I2 0.00427 -0.00021 -0.00097
I3 0.00076 0.00014 0.00080
I4 0.00044 0.00007 0.00002
I5 -0.00042 -0.00002 -0.00044
I6 0.00090 -0.00025 -0.00035
I7 -0.00145 -0.00035 0.00014
I8 0.00051 0.00029 -0.00042
I9 -0.00046 -0.00009 0.00108
I10 -0.00030 -0.00028 -0.00076
I11 -0.00080 -0.00038 -0.00011
I12 0.00574 0.00026 -0.00093
I13 -0.00004 -0.00026 0.00075
I14 0.00992 -0.00255 0.00633
I15 0.00060 0.00049 0.00047
I16 -0.00096 -0.00026 0.00066
I17 0.00051 0.00049 0.00023
I18 -0.00040 0.00003 -0.00047
I19 0.01273 0.00383 -0.00977
I20 0.00033 0.00022 -0.00056
I21 -0.00028 -0.00037 0.00076
I22 -0.00030 -0.00016 -0.00085
I23 0.00039 -0.00043 0.00073
I24 0.00985 -0.00239 0.00776

Ni2 moved by -0.01500 -0.00001 0.00000; energy -235247.492850
Fe1 -0.00139 -0.00883 -0.00621
Fe2 -0.00074 -0.00015 -0.00024
Fe3 -0.00016 0.00805 0.00474
Fe4 0.00043 0.00050 0.00000
Ni1 0.00005 0.00001 -0.00042
Ni2 0.06665 0.00267 -0.00356
Ni3 -0.00017 0.00030 0.00101
Ni4 -0.01549 -0.00017 -0.00029
Zn1 0.00082 -0.00020 -0.00145
Zn2 0.00010 -0.00009 0.00145
Zn3 -0.00002 0.00058 -0.00119
Zn4 0.00002 0.00006 0.00124
I1 -0.01265 -0.00347 0.01061
I2 -0.00599 0.00012 0.00003
I3 -0.00010 0.00018 0.00008
I4 0.00040 0.00005 0.00009
I5 -0.00038 -0.00007 -0.00015
I6 0.00090 -0.00025 -0.00035
I7 0.00068 -0.00063 -0.00014
I8 0.00050 0.00037 -0.00037
I9 -0.00050 0.00002 0.00069
I10 -0.00010 -0.00045 -0.00080
I11 -0.00064 -0.00042 -0.00009
I12 -0.00441 0.00059 0.00021
I13 0.00212 -0.00051 0.00044
I14 -0.00966 0.00266 -0.00809
I15 0.00043 0.00005 0.00037
I16 -0.00059 -0.00018 0.00059
I17 0.00048 0.00049 0.00019
I18 -0.00035 0.00008 -0.00079
I19 -0.01106 -0.00301 0.00868
I20 0.00039 0.00017 -0.00045
I21 -0.00016 -0.00041 0.00070
I22 -0.00045 0.00006 -0.00071
I23 0.00036 -0.00042 0.00062
I24 -0.00931 0.00222 -0.00647

Ni2 moved by 0.00723 0.01314 0.00000; energy -235247.492870
Fe1 0.00655 0.01342 -0.00102
Fe2 -0.00092 -0.00058 -0.00012
Fe3 -0.00586 0.00482 -0.00457
Fe4 0.00069 0.00066 -0.00023
Ni1 -0.00050 0.00018 -0.00035
Ni2 -0.03475 -0.05354 0.00618
Ni3 0.00029 0.00057 0.00099
Ni4 0.00682 -0.00377 0.00440
Zn1 -0.00009 -0.00082 -0.00168
Zn2 0.00032 0.00004 0.00141
Zn3 -0.00030 0.00048 -0.00183
Zn4 0.00027 0.00022 0.00160
I1 0.00856 0.00804 -0.00846
I2 0.00091 0.00767 0.00606
I3 0.00053 0.00017 0.00042
I4 0.00042 0.00004 0.00002
I5 -0.00039 -0.00003 -0.00029
I6 0.00090 -0.00026 -0.00036
I7 -0.00078 -0.00152 0.00026
I8 0.00052 0.00029 -0.00047
I9 -0.00052 0.00002 0.00107
I10 -0.00018 -0.00050 -0.00078
I11 -0.00074 -0.00038 -0.00005
I12 0.00256 0.00826 0.00630
I13 0.00060 -0.00140 0.00087
I14 0.00296 0.00455 -0.00080
I15 0.00068 0.00071 0.00084
I16 -0.00089 -0.00055 0.00060
I17 0.00051 0.00046 0.00005
I18 -0.00041 0.00005 -0.00048
I19 0.00994 0.00846 -0.00959
I20 0.00033 0.00022 -0.00054
I21 -0.00022 -0.00045 0.00075
I22 -0.00045 0.00007 -0.00087
I23 0.00039 -0.00047 0.00069
I24 0.00227 0.00488 0.00000

Ni2 moved by -0.00723 -0.01314 0.00000; energy -235247.492871
Fe1 -0.00960 -0.01383 0.00074
Fe2 -0.00051 -0.00007 -0.00016
Fe3 0.00746 -0.00463 0.00483
Fe4 0.00022 0.00075 -0.00002
Ni1 -0.00013 -0.00014 -0.00051
Ni2 0.03420 0.05381 -0.00560
Ni3 -0.00002 -0.00001 0.00101
Ni4 -0.00773 0.00345 -0.00539
Zn1 0.00032 0.00066 -0.00148
Zn2 0.00012 -0.00011 0.00143
Zn3 0.00043 -0.00018 -0.00121
Zn4 0.00000 0.00009 0.00122
I1 -0.00996 -0.00793 0.01045
I2 -0.00261 -0.00867 -0.00762
I3 0.00014 0.00015 0.00046
I4 0.00043 0.00008 0.00010
I5 -0.00041 -0.00006 -0.00030
I6 0.00090 -0.00024 -0.00035
I7 0.00003 0.00052 -0.00026
I8 0.00050 0.00037 -0.00032
I9 -0.00044 -0.00010 0.00070
I10 -0.00022 -0.00023 -0.00079
I11 -0.00070 -0.00042 -0.00015
I12 -0.00125 -0.00654 -0.00642
I13 0.00147 0.00065 0.00033
I14 -0.00184 -0.00493 -0.00030
I15 0.00035 -0.00017 0.00000
I16 -0.00066 0.00011 0.00064
I17 0.00048 0.00053 0.00037
I18 -0.00035 0.00006 -0.00078
I19 -0.00828 -0.00771 0.00853
I20 0.00039 0.00017 -0.00047
I21 -0.00022 -0.00033 0.00071
I22 -0.00030 -0.00018 -0.00069
I23 0.00036 -0.00038 0.00066
I24 -0.00256 -0.00456 0.00064

Ni2 moved by 0.00068 0.00041 0.01498; energy -235247.492892
Fe1 0.00546 -0.00211 -0.01160
Fe2 -0.00091 -0.00021 0.00061
Fe3 -0.00358 -0.00233 -0.00924
Fe4 0.00078 0.00090 0.00060
Ni1 -0.00037 -0.00028 0.00024
Ni2 0.00042 0.00299 -0.06116
Ni3 0.00017 0.00029 0.00157
Ni4 0.00017 0.00543 -0.01023
Zn1 0.00019 -0.00007 -0.00076
Zn2 0.00015 -0.00007 0.00246
Zn3 -0.00002 0.00013 -0.00061
Zn4 0.00008 0.00012 0.00236
I1 -0.00856 -0.00433 0.01585
I2 -0.00171 0.00632 0.01314
I3 0.00026 0.00016 0.00038
I4 0.00039 0.00004 -0.00011
I5 -0.00043 -0.00004 -0.00067
I6 0.00087 -0.00025 -0.00061
I7 -0.00045 -0.00054 0.00271
I8 0.00065 0.00044 -0.00081
I9 -0.00030 0.00007 0.00032
I10 -0.00038 -0.00048 -0.00140
I11 -0.00074 -0.00037 -0.00031
I12 -0.00025 0.00674 0.01347
I13 0.00098 -0.00042 0.00326
I14 0.00735 -0.00398 0.01335
I15 0.00047 0.00021 0.00040
I16 -0.00085 -0.00024 0.00017
I17 0.00047 0.00046 -0.00018
I18 -0.00035 0.00006 -0.00098
I19 -0.00718 -0.00407 0.01459
I20 0.00052 0.00027 -0.00093
I21 -0.00004 -0.00028 0.00025
I22 -0.00061 -0.00019 -0.00132
I23 0.00041 -0.00046 0.00050
I24 0.00695 -0.00390 0.01473

Ni2 moved by -0.00068 -0.00041 -0.01498; energy -235247.492884
Fe1 -0.00851 0.00170 0.01132
Fe2 -0.00053 -0.00044 -0.00089
Fe3 0.00518 0.00252 0.00950
Fe4 0.00013 0.00050 -0.00084
Ni1 -0.00026 0.00031 -0.00110
Ni2 -0.00096 -0.00272 0.06171
Ni3 0.00010 0.00027 0.00043
Ni4 -0.00108 -0.00575 0.00924
Zn1 0.00004 -0.00010 -0.00240
Zn2 0.00029 0.00000 0.00038
Zn3 0.00015 0.00018 -0.00244
Zn4 0.00019 0.00019 0.00045
I1 0.00754 0.00461 -0.01426
I2 0.00000 -0.00706 -0.01451
I3 0.00041 0.00016 0.00051
I4 0.00046 0.00008 0.00023
I5 -0.00037 -0.00004 0.00007
I6 0.00092 -0.00025 -0.00009
I7 -0.00031 -0.00045 -0.00270
I8 0.00036 0.00023 0.00002
I9 -0.00066 -0.00014 0.00145
I10 -0.00002 -0.00025 -0.00017
I11 -0.00070 -0.00044 0.00011
I12 0.00156 -0.00525 -0.01376
I13 0.00110 -0.00034 -0.00208
I14 -0.00683 0.00395 -0.01486
I15 0.00056 0.00033 0.00045
I16 -0.00070 -0.00020 0.00107
I17 0.00052 0.00053 0.00060
I18 -0.00040 0.00005 -0.00028
I19 0.00845 0.00465 -0.01526
I20 0.00020 0.00012 -0.00008
I21 -0.00041 -0.00050 0.00121
I22 -0.00014 0.00008 -0.00024
I23 0.00033 -0.00039 0.00086
I24 -0.00664 0.00387 -0.01366

Ni3 moved by 0.01500 0.00001 0.00000; energy -235247.492844
Fe1 -0.00149 -0.00041 -0.00032
Fe2 -0.00085 0.00832 -0.00618
Fe3 0.00084 0.00030 0.00034
Fe4 0.00142 -0.00725 0.00446
Ni1 0.01476 0.00003 -0.00024
Ni2 0.00003 0.00012 0.00030
Ni3 -0.06725 -0.00231 -0.00282
Ni4 -0.00082 -0.00017 -0.00049
Zn1 0.00024 0.00000 -0.00174
Zn2 -0.00048 0.00008 0.00154
Zn3 0.00018 0.00021 -0.00149
Zn4 0.00022 -0.00027 0.00174
I1 -0.00029 0.00037 0.00067
I2 -0.00098 -0.00007 -0.00053
I3 0.00033 0.00012 0.00046
I4 0.01278 0.00375 0.00978
I5 0.00961 -0.00261 -0.00778
I6 -0.00019 -0.00013 -0.00051
I7 -0.00044 -0.00051 0.00001
I8 0.00060 0.00055 -0.00044
I9 -0.00040 -0.00015 0.00096
I10 -0.00018 -0.00042 -0.00098
I11 0.00433 -0.00054 0.00040
I12 0.00049 0.00046 -0.00034
I13 0.00124 -0.00037 0.00059
I14 0.00062 -0.00025 -0.00093
I15 0.00048 0.00030 0.00049
I16 -0.00187 -0.00007 0.00049
I17 0.00557 0.00030 0.00079
I18 0.01125 0.00335 0.00869
I19 0.00049 0.00026 0.00016
I20 0.00079 0.00017 -0.00086
I21 -0.00032 -0.00031 0.00071
I22 -0.00043 -0.00003 -0.00081
I23 0.00985 -0.00287 -0.00642
I24 -0.00011 0.00004 0.00031

Ni3 moved by -0.01500 -0.00001 0.00000; energy -235247.492840
Fe1 -0.00156 0.00000 0.00004
Fe2 -0.00059 -0.00898 0.00590
Fe3 0.00076 -0.00012 -0.00007
Fe4 -0.00051 0.00865 -0.00471
Ni1 -0.01538 0.00001 -0.00062
Ni2 -0.00059 0.00011 0.00027
Ni3 0.06755 0.00286 0.00481
Ni4 -0.00009 -0.00015 -0.00050
Zn1 -0.00001 -0.00017 -0.00141
Zn2 0.00092 -0.00015 0.00129
Zn3 -0.00004 0.00010 -0.00156
Zn4 0.00005 0.00058 0.00107
I1 -0.00028 0.00018 0.00063
I2 -0.00073 -0.00010 -0.00045
I3 0.00033 0.00020 0.00042
I4 -0.01109 -0.00312 -0.00896
I5 -0.00964 0.00208 0.00656
I6 0.00198 -0.00038 -0.00020
I7 -0.00032 -0.00049 -0.00002
I8 0.00042 0.00012 -0.00035
I9 -0.00055 0.00008 0.00081
I10 -0.00022 -0.00031 -0.00059
I11 -0.00579 -0.00019 -0.00063
I12 0.00082 0.00046 -0.00035
I13 0.00084 -0.00039 0.00062
I14 0.00043 -0.00009 -0.00019
I15 0.00054 0.00024 0.00036
I16 0.00031 -0.00035 0.00076
I17 -0.00457 0.00062 -0.00034
I18 -0.01285 -0.00376 -0.01067
I19 0.00035 0.00007 -0.00055
I20 -0.00008 0.00021 -0.00015
I21 -0.00012 -0.00047 0.00075
I22 -0.00032 -0.00008 -0.00075
I23 -0.00990 0.00247 0.00841
I24 -0.00011 0.00023 0.00036

Ni3 moved by 0.00723 0.01314 0.00000; energy -235247.492877
Fe1 -0.00176 -0.00053 -0.00010
Fe2 0.00734 0.01330 0.00074
Fe3 0.00104 -0.00003 0.00033
Fe4 -0.00619 0.00541 0.00458
Ni1 0.00697 -0.00360 -0.00531
Ni2 -0.00015 0.00042 0.00029
Ni3 -0.03460 -0.05300 -0.00547
Ni4 -0.00061 -0.00001 -0.00074
Zn1 0.00025 -0.00001 -0.00177
Zn2 0.00002 -0.00077 0.00152
Zn3 0.00017 0.00022 -0.00152
Zn4 -0.00023 0.00048 0.00171
I1 -0.00018 0.00020 0.00067
I2 -0.00089 0.00008 -0.00094
I3 0.00034 0.00012 0.00052
I4 0.01001 0.00834 0.00962
I5 0.00197 0.00470 0.00004
I6 0.00046 -0.00127 -0.00063
I7 -0.00042 -0.00049 0.00000
I8 0.00067 0.00077 -0.00081
I9 -0.00055 0.00009 0.00098
I10 -0.00024 -0.00030 -0.00097
I11 0.00104 0.00682 -0.00627
I12 0.00059 0.00051 -0.00035
I13 0.00113 -0.00019 0.00059
I14 0.00041 -0.00029 -0.00054
I15 0.00048 0.00029 0.00045
I16 -0.00119 -0.00126 0.00037
I17 0.00239 0.00819 -0.00639
I18 0.00857 0.00788 0.00856
I19 0.00059 0.00012 0.00015
I20 0.00055 0.00020 -0.00049
I21 -0.00020 -0.00053 0.00073
I22 -0.00038 -0.00012 -0.00080
I23 0.00280 0.00429 0.00092
I24 -0.00021 -0.00002 0.00032

Ni3 moved by -0.00723 -0.01314 0.00000; energy -235247.492867
Fe1 -0.00129 0.00012 -0.00019
Fe2 -0.00877 -0.01396 -0.00101
Fe3 0.00056 0.00022 -0.00007
Fe4 0.00710 -0.00401 -0.00482
Ni1 -0.00760 0.00364 0.00445
Ni2 -0.00041 -0.00018 0.00028
Ni3 0.03488 0.05358 0.00747
Ni4 -0.00029 -0.00031 -0.00025
Zn1 -0.00001 -0.00015 -0.00138
Zn2 0.00042 0.00070 0.00132
Zn3 -0.00003 0.00009 -0.00153
Zn4 0.00050 -0.00018 0.00110
I1 -0.00038 0.00035 0.00063
I2 -0.00082 -0.00024 -0.00004
I3 0.00032 0.00020 0.00036
I4 -0.00833 -0.00778 -0.00882
I5 -0.00284 -0.00474 -0.00061
I6 0.00133 0.00078 -0.00007
I7 -0.00034 -0.00050 -0.00001
I8 0.00034 -0.00011 0.00002
I9 -0.00040 -0.00016 0.00079
I10 -0.00016 -0.00043 -0.00060
I11 -0.00248 -0.00843 0.00665
I12 0.00073 0.00041 -0.00034
I13 0.00095 -0.00057 0.00061
I14 0.00064 -0.00004 -0.00059
I15 0.00054 0.00025 0.00039
I16 -0.00035 0.00082 0.00087
I17 -0.00140 -0.00641 0.00624
I18 -0.01018 -0.00821 -0.01051
I19 0.00024 0.00020 -0.00054
I20 0.00016 0.00019 -0.00053
I21 -0.00024 -0.00025 0.00073
I22 -0.00038 0.00001 -0.00077
I23 -0.00198 -0.00519 0.00040
I24 -0.00001 0.00030 0.00035

Ni3 moved by 0.00068 0.00041 0.01498; energy -235247.492893
Fe1 -0.00147 -0.00030 0.00057
Fe2 -0.00721 0.00292 -0.01188
Fe3 0.00062 -0.00002 0.00086
Fe4 0.00449 0.00290 -0.00892
Ni1 0.00042 -0.00577 -0.01040
Ni2 -0.00028 0.00012 0.00086
Ni3 -0.00683 -0.00673 -0.06117
Ni4 -0.00044 -0.00003 0.00017
Zn1 0.00020 -0.00004 -0.00065
Zn2 0.00009 -0.00009 0.00224
Zn3 0.00014 0.00020 -0.00050
Zn4 0.00021 0.00017 0.00235
I1 -0.00035 0.00025 0.00033
I2 -0.00082 -0.00009 -0.00064
I3 0.00019 0.00006 0.00003
I4 0.00991 0.00535 0.01636
I5 -0.00628 0.00389 0.01334
I6 0.00087 -0.00026 0.00228
I7 -0.00033 -0.00049 -0.00041
I8 0.00057 0.00043 -0.00045
I9 -0.00024 0.00010 0.00036
I10 -0.00038 -0.00047 -0.00137
I11 0.00054 -0.00635 0.01326
I12 0.00068 0.00053 -0.00068
I13 0.00107 -0.00039 0.00022
I14 0.00054 -0.00013 -0.00073
I15 0.00035 0.00020 0.00002
I16 -0.00079 -0.00022 0.00331
I17 0.00182 -0.00477 0.01326
I18 0.00876 0.00511 0.01540
I19 0.00041 0.00020 -0.00033
I20 0.00047 0.00019 -0.00059
I21 -0.00005 -0.00028 0.00012
I22 -0.00056 -0.00016 -0.00126
I23 -0.00625 0.00386 0.01463
I24 -0.00004 0.00012 0.00001

Ni3 moved by -0.00068 -0.00041 -0.01498; energy -235247.492863
Fe1 -0.00157 -0.00011 -0.00086
Fe2 0.00577 -0.00357 0.01161
Fe3 0.00098 0.00021 -0.00059
Fe4 -0.00358 -0.00150 0.00868
Ni1 -0.00104 0.00581 0.00953
Ni2 -0.00028 0.00011 -0.00029
Ni3 0.00711 0.00730 0.06319
Ni4 -0.00047 -0.00029 -0.00116
Zn1 0.00004 -0.00012 -0.00250
Zn2 0.00035 0.00001 0.00059
Zn3 -0.00001 0.00011 -0.00256
Zn4 0.00006 0.00013 0.00047
I1 -0.00022 0.00029 0.00097
I2 -0.00089 -0.00008 -0.00033
I3 0.00047 0.00027 0.00086
I4 -0.00843 -0.00486 -0.01582
I5 0.00593 -0.00424 -0.01426
I6 0.00093 -0.00024 -0.00297
I7 -0.00043 -0.00050 0.00040
I8 0.00045 0.00023 -0.00035
I9 -0.00071 -0.00017 0.00141
I10 -0.00002 -0.00026 -0.00020
I11 -0.00198 0.00507 -0.01314
I12 0.00064 0.00039 0.00000
I13 0.00101 -0.00037 0.00098
I14 0.00051 -0.00020 -0.00039
I15 0.00068 0.00034 0.00083
I16 -0.00076 -0.00022 -0.00208
I17 -0.00084 0.00623 -0.01317
I18 -0.01016 -0.00537 -0.01710
I19 0.00042 0.00013 -0.00005
I20 0.00025 0.00020 -0.00043
I21 -0.00039 -0.00050 0.00134
I22 -0.00019 0.00005 -0.00031
I23 0.00654 -0.00445 -0.01296
I24 -0.00018 0.00016 0.00065

Ni4 moved by 0.01500 0.00001 0.00000; energy -235247.492854
Fe1 -0.00063 -0.00822 -0.00474
Fe2 -0.00068 -0.00013 -0.00022
Fe3 0.00065 0.00863 0.00627
Fe4 0.00049 0.00052 0.00002
Ni1 -0.00001 0.00001 -0.00040
Ni2 0.01476 0.00014 0.00023
Ni3 -0.00023 0.00030 0.00103
Ni4 -0.06541 -0.00013 0.00002
Zn1 0.00078 -0.00017 -0.00144
Zn2 0.00010 -0.00008 0.00148
Zn3 0.00000 0.00059 -0.00115
Zn4 0.00001 0.00005 0.00127
I1 0.01052 -0.00308 0.00873
I2 -0.00191 0.00005 -0.00036
I3 0.00004 0.00023 -0.00010
I4 0.00044 0.00004 0.00009
I5 -0.00042 -0.00007 -0.00016
I6 0.00091 -0.00025 -0.00036
I7 0.00473 -0.00062 -0.00045
I8 0.00051 0.00037 -0.00038
I9 -0.00050 0.00002 0.00069
I10 -0.00009 -0.00045 -0.00080
I11 -0.00093 -0.00046 -0.00008
I12 -0.00040 0.00060 -0.00024
I13 0.00619 -0.00066 0.00018
I14 0.01173 0.00291 -0.00937
I15 0.00036 0.00008 0.00035
I16 -0.00087 -0.00020 0.00059
I17 0.00049 0.00049 0.00019
I18 -0.00039 0.00008 -0.00080
I19 0.01006 -0.00231 0.00685
I20 0.00039 0.00017 -0.00045
I21 -0.00016 -0.00041 0.00066
I22 -0.00046 0.00005 -0.00072
I23 0.00039 -0.00042 0.00061
I24 0.00955 0.00232 -0.00705

Ni4 moved by -0.01500 -0.00001 0.00000; energy -235247.492868
Fe1 -0.00242 0.00781 0.00445
Fe2 -0.00075 -0.00053 -0.00006
Fe3 0.00095 -0.00844 -0.00600
Fe4 0.00042 0.00088 -0.00027
Ni1 -0.00062 0.00004 -0.00046
Ni2 -0.01532 0.00010 0.00034
Ni3 0.00050 0.00026 0.00097
Ni4 0.06446 -0.00019 -0.00099
Zn1 -0.00054 0.00001 -0.00172
Zn2 0.00034 0.00001 0.00135
Zn3 0.00014 -0.00028 -0.00189
Zn4 0.00026 0.00026 0.00155
I1 -0.01026 0.00316 -0.00677
I2 0.00020 -0.00020 -0.00061
I3 0.00062 0.00010 0.00098
I4 0.00041 0.00007 0.00003
I5 -0.00037 -0.00002 -0.00044
I6 0.00088 -0.00025 -0.00035
I7 -0.00551 -0.00029 0.00048
I8 0.00051 0.00029 -0.00041
I9 -0.00046 -0.00009 0.00108
I10 -0.00030 -0.00028 -0.00077
I11 -0.00052 -0.00035 -0.00012
I12 0.00172 0.00031 -0.00045
I13 -0.00409 -0.00018 0.00098
I14 -0.00989 -0.00277 0.00758
I15 0.00066 0.00045 0.00050
I16 -0.00069 -0.00024 0.00066
I17 0.00050 0.00050 0.00023
I18 -0.00036 0.00003 -0.00047
I19 -0.01002 0.00309 -0.00788
I20 0.00032 0.00021 -0.00056
I21 -0.00029 -0.00037 0.00079
I22 -0.00029 -0.00016 -0.00084
I23 0.00035 -0.00043 0.00074
I24 -0.01054 -0.00250 0.00836

Ni4 moved by 0.00723 0.01314 0.00000; energy -235247.492878
Fe1 -0.00827 0.00450 -0.00483
Fe2 -0.00048 -0.00037 -0.00019
Fe3 0.00896 0.01372 -0.00070
Fe4 0.00026 0.00045 -0.00005
Ni1 -0.00016 0.00030 -0.00040
Ni2 0.00698 -0.00349 0.00526
Ni3 -0.00005 0.00045 0.00112
Ni4 -0.03171 -0.05367 0.00192
Zn1 0.00044 -0.00036 -0.00117
Zn2 0.00006 -0.00010 0.00129
Zn3 0.00033 0.00080 -0.00136
Zn4 0.00003 0.00007 0.00152
I1 0.00207 0.00511 0.00047
I2 -0.00127 -0.00110 -0.00025
I3 0.00028 -0.00018 -0.00013
I4 0.00043 0.00001 0.00005
I5 -0.00043 -0.00004 -0.00017
I6 0.00091 -0.00028 -0.00053
I7 0.00135 0.00740 0.00667
I8 0.00055 0.00031 -0.00039
I9 -0.00045 0.00004 0.00081
I10 -0.00015 -0.00049 -0.00073
I11 -0.00085 -0.00075 -0.00014
I12 0.00025 -0.00056 -0.00012
I13 0.00255 0.00881 0.00818
I14 0.00897 0.00753 -0.00918
I15 0.00027 0.00023 0.00034
I16 -0.00080 -0.00019 0.00064
I17 0.00050 0.00048 0.00018
I18 -0.00037 0.00007 -0.00064
I19 0.00288 0.00489 -0.00040
I20 0.00036 0.00024 -0.00047
I21 -0.00018 -0.00043 0.00051
I22 -0.00040 0.00007 -0.00082
I23 0.00036 -0.00045 0.00061
I24 0.00679 0.00700 -0.00689

Ni4 moved by -0.00723 -0.01314 0.00000; energy -235247.492889
Fe1 0.00523 -0.00490 0.00455
Fe2 -0.00095 -0.00029 -0.00008
Fe3 -0.00736 -0.01353 0.00096
Fe4 0.00065 0.00096 -0.00019
Ni1 -0.00046 -0.00026 -0.00047
Ni2 -0.00754 0.00372 -0.00469
Ni3 0.00032 0.00011 0.00088
Ni4 0.03078 0.05331 -0.00289
Zn1 -0.00021 0.00019 -0.00198
Zn2 0.00038 0.00003 0.00155
Zn3 -0.00019 -0.00049 -0.00169
Zn4 0.00023 0.00024 0.00130
I1 -0.00271 -0.00451 0.00080
I2 -0.00043 0.00093 -0.00072
I3 0.00039 0.00050 0.00101
I4 0.00041 0.00011 0.00007
I5 -0.00037 -0.00004 -0.00042
I6 0.00089 -0.00022 -0.00018
I7 -0.00211 -0.00924 -0.00727
I8 0.00046 0.00035 -0.00040
I9 -0.00051 -0.00010 0.00096
I10 -0.00025 -0.00024 -0.00084
I11 -0.00059 -0.00005 -0.00006
I12 0.00106 0.00148 -0.00057
I13 -0.00047 -0.00870 -0.00637
I14 -0.00714 -0.00745 0.00741
I15 0.00075 0.00031 0.00051
I16 -0.00075 -0.00024 0.00060
I17 0.00049 0.00051 0.00024
I18 -0.00039 0.00004 -0.00062
I19 -0.00197 -0.00461 0.00004
I20 0.00036 0.00014 -0.00055
I21 -0.00026 -0.00035 0.00094
I22 -0.00035 -0.00017 -0.00074
I23 0.00038 -0.00040 0.00074
I24 -0.00777 -0.00713 0.00817

Ni4 moved by 0.00068 0.00041 0.01498; energy -235247.492884
Fe1 -0.00589 -0.00262 -0.00938
Fe2 -0.00043 -0.00015 0.00062
Fe3 0.00776 -0.00188 -0.01134
Fe4 0.00030 0.00084 0.00063
Ni1 -0.00032 0.00000 0.00016
Ni2 0.00020 0.00570 -0.00944
Ni3 0.00012 0.00000 0.00168
Ni4 -0.00295 0.00063 -0.06129
Zn1 0.00021 0.00022 -0.00053
Zn2 0.00007 -0.00015 0.00238
Zn3 0.00039 0.00009 -0.00048
Zn4 -0.00003 0.00007 0.00237
I1 0.00756 -0.00408 0.01533
I2 -0.00092 -0.00012 0.00219
I3 0.00016 0.00005 0.00016
I4 0.00046 0.00003 -0.00011
I5 -0.00037 -0.00004 -0.00066
I6 0.00088 -0.00028 -0.00075
I7 -0.00126 0.00606 0.01371
I8 0.00068 0.00043 -0.00078
I9 -0.00027 0.00005 0.00027
I10 -0.00042 -0.00039 -0.00134
I11 -0.00080 -0.00042 -0.00059
I12 0.00059 0.00041 0.00240
I13 0.00020 0.00701 0.01493
I14 -0.00636 -0.00397 0.01375
I15 0.00022 0.00010 0.00005
I16 -0.00079 -0.00019 0.00043
I17 0.00046 0.00050 -0.00007
I18 -0.00041 0.00005 -0.00100
I19 0.00743 -0.00377 0.01383
I20 0.00052 0.00029 -0.00092
I21 -0.00004 -0.00025 0.00011
I22 -0.00050 -0.00023 -0.00134
I23 0.00033 -0.00045 0.00048
I24 -0.00677 -0.00358 0.01453

Ni4 moved by -0.00068 -0.00041 -0.01498; energy -235247.492899
Fe1 0.00285 0.00222 0.00909
Fe2 -0.00100 -0.00051 -0.00089
Fe3 -0.00616 0.00206 0.01160
Fe4 0.00061 0.00056 -0.00087
Ni1 -0.00031 0.00004 -0.00103
Ni2 -0.00076 -0.00547 0.01001
Ni3 0.00015 0.00055 0.00032
Ni4 0.00201 -0.00097 0.06031
Zn1 0.00002 -0.00038 -0.00262
Zn2 0.00037 0.00007 0.00046
Zn3 -0.00025 0.00021 -0.00256
Zn4 0.00030 0.00023 0.00044
I1 -0.00758 0.00433 -0.01364
I2 -0.00079 -0.00004 -0.00316
I3 0.00051 0.00027 0.00073
I4 0.00038 0.00009 0.00023
I5 -0.00043 -0.00004 0.00007
I6 0.00091 -0.00022 0.00004
I7 0.00050 -0.00763 -0.01411
I8 0.00034 0.00023 -0.00001
I9 -0.00069 -0.00012 0.00150
I10 0.00002 -0.00034 -0.00023
I11 -0.00064 -0.00039 0.00039
I12 0.00073 0.00051 -0.00309
I13 0.00188 -0.00719 -0.01334
I14 0.00783 0.00389 -0.01517
I15 0.00081 0.00044 0.00079
I16 -0.00076 -0.00025 0.00082
I17 0.00053 0.00049 0.00048
I18 -0.00034 0.00005 -0.00026
I19 -0.00714 0.00440 -0.01461
I20 0.00020 0.00010 -0.00010
I21 -0.00040 -0.00053 0.00134
I22 -0.00025 0.00012 -0.00022
I23 0.00041 -0.00040 0.00087
I24 0.00615 0.00361 -0.01358

Zn1 moved by 0.01500 0.00001 0.00000; energy -235247.492734
Fe1 -0.00160 0.00008 0.00022
Fe2 -0.00083 -0.00041 0.00002
Fe3 0.00087 -0.00026 0.00005
Fe4 0.00058 0.00076 -0.00004
Ni1 -0.00044 -0.00003 -0.00027
Ni2 -0.00099 0.00027 0.00039
Ni3 0.00026 0.00036 0.00107
Ni4 0.00021 -0.00015 -0.00043
Zn1 -0.08218 -0.00844 0.00489
Zn2 0.00415 0.00221 -0.00082
Zn3 0.00281 -0.00862 -0.00678
Zn4 0.00407 0.00244 0.01177
I1 -0.00022 0.00040 0.00002
I2 -0.00076 -0.00010 -0.00048
I3 0.02684 -0.01394 0.02233
I4 0.00045 0.00006 0.00006
I5 -0.00040 -0.00003 -0.00033
I6 0.00086 -0.00028 -0.00055
I7 -0.00045 -0.00052 -0.00005
I8 0.00085 -0.00111 -0.00161
I9 0.00495 0.00303 -0.01489
I10 -0.00015 0.00066 -0.00040
I11 -0.00072 -0.00042 -0.00020
I12 0.00070 0.00037 -0.00051
I13 0.00098 -0.00034 0.00059
I14 0.00051 -0.00008 -0.00085
I15 0.00039 -0.00097 0.00033
I16 -0.00078 -0.00021 0.00057
I17 0.00052 0.00050 0.00020
I18 -0.00037 0.00005 -0.00071
I19 0.00042 0.00015 -0.00009
I20 -0.00038 0.00110 -0.00174
I21 -0.00260 -0.00096 0.00102
I22 0.04210 0.02477 -0.01398
I23 0.00035 -0.00042 0.00058
I24 0.00000 0.00008 0.00063

Zn1 moved by -0.01500 -0.00001 0.00000; energy -235247.492738
Fe1 -0.00144 -0.00049 -0.00050
Fe2 -0.00061 -0.00025 -0.00030
Fe3 0.00072 0.00045 0.00022
Fe4 0.00033 0.00064 -0.00020
Ni1 -0.00019 0.00007 -0.00059
Ni2 0.00043 -0.00003 0.00018
Ni3 0.00001 0.00020 0.00093
Ni4 -0.00111 -0.00017 -0.00056
Zn1 0.08086 0.00499 -0.00665
Zn2 -0.00370 -0.00230 0.00370
Zn3 -0.00273 0.00892 0.00373
Zn4 -0.00378 -0.00211 -0.00894
I1 -0.00035 0.00014 0.00129
I2 -0.00095 -0.00006 -0.00050
I3 -0.02734 0.01537 -0.02261
I4 0.00040 0.00006 0.00005
I5 -0.00040 -0.00005 -0.00026
I6 0.00093 -0.00022 -0.00016
I7 -0.00031 -0.00047 0.00005
I8 0.00016 0.00177 0.00081
I9 -0.00571 -0.00312 0.01667
I10 -0.00024 -0.00140 -0.00118
I11 -0.00072 -0.00038 0.00000
I12 0.00062 0.00055 -0.00018
I13 0.00110 -0.00042 0.00061
I14 0.00054 -0.00025 -0.00027
I15 0.00058 0.00186 0.00073
I16 -0.00077 -0.00023 0.00067
I17 0.00047 0.00049 0.00022
I18 -0.00039 0.00006 -0.00056
I19 0.00042 0.00017 -0.00030
I20 0.00109 -0.00071 0.00072
I21 0.00217 0.00018 0.00044
I22 -0.04025 -0.02302 0.01192
I23 0.00040 -0.00043 0.00077
I24 -0.00022 0.00020 0.00004

Zn1 moved by 0.00723 0.01314 0.00000; energy -235247.492727
Fe1 -0.00119 0.00033 -0.00009
Fe2 -0.00081 -0.00040 0.00003
Fe3 0.00048 0.00032 0.00004
Fe4 0.00057 0.00078 -0.00004
Ni1 -0.00046 -0.00003 -0.00029
Ni2 -0.00052 -0.00061 0.00037
Ni3 0.00027 0.00035 0.00107
Ni4 -0.00022 -0.00039 -0.00019
Zn1 -0.04684 -0.06899 0.00499
Zn2 0.00407 0.00232 -0.00084
Zn3 -0.00639 0.00688 -0.00674
Zn4 0.00402 0.00254 0.01172
I1 -0.00007 0.00034 0.00002
I2 -0.00080 -0.00014 -0.00078
I3 -0.00115 0.00080 0.00002
I4 0.00044 0.00008 0.00006
I5 -0.00038 -0.00002 -0.00030
I6 0.00086 -0.00028 -0.00055
I7 -0.00043 -0.00055 -0.00005
I8 0.00096 -0.00076 -0.00161
I9 0.00486 0.00322 -0.01495
I10 0.00072 -0.00082 -0.00040
I11 -0.00073 -0.00043 -0.00020
I12 0.00065 0.00056 -0.00003
I13 0.00107 -0.00038 0.00060
I14 0.00055 -0.00007 -0.00054
I15 0.00125 0.03100 0.02258
I16 -0.00077 -0.00023 0.00057
I17 0.00050 0.00049 0.00016
I18 -0.00037 0.00005 -0.00071
I19 0.00040 0.00019 -0.00009
I20 -0.00074 0.00117 -0.00171
I21 -0.00184 -0.00222 0.00104
I22 0.04187 0.02511 -0.01393
I23 0.00036 -0.00042 0.00058
I24 -0.00019 0.00020 0.00019

Zn1 moved by -0.00723 -0.01314 0.00000; energy -235247.492735
Fe1 -0.00186 -0.00074 -0.00019
Fe2 -0.00063 -0.00026 -0.00031
Fe3 0.00112 -0.00013 0.00022
Fe4 0.00034 0.00062 -0.00020
Ni1 -0.00017 0.00007 -0.00057
Ni2 -0.00004 0.00084 0.00021
Ni3 0.00000 0.00021 0.00093
Ni4 -0.00069 0.00007 -0.00080
Zn1 0.04347 0.06912 -0.00672
Zn2 -0.00364 -0.00238 0.00372
Zn3 0.00649 -0.00661 0.00369
Zn4 -0.00371 -0.00222 -0.00890
I1 -0.00050 0.00020 0.00128
I2 -0.00091 -0.00003 -0.00020
I3 0.00209 -0.00070 0.00107
I4 0.00041 0.00004 0.00005
I5 -0.00041 -0.00007 -0.00029
I6 0.00093 -0.00022 -0.00016
I7 -0.00033 -0.00045 0.00004
I8 0.00006 0.00142 0.00081
I9 -0.00574 -0.00310 0.01673
I10 -0.00112 0.00009 -0.00118
I11 -0.00071 -0.00038 0.00000
I12 0.00066 0.00036 -0.00065
I13 0.00100 -0.00038 0.00061
I14 0.00050 -0.00026 -0.00058
I15 0.00018 -0.03209 -0.02292
I16 -0.00078 -0.00021 0.00068
I17 0.00049 0.00050 0.00025
I18 -0.00038 0.00006 -0.00056
I19 0.00044 0.00014 -0.00029
I20 0.00146 -0.00078 0.00070
I21 0.00141 0.00145 0.00043
I22 -0.03975 -0.02384 0.01187
I23 0.00039 -0.00043 0.00076
I24 -0.00003 0.00008 0.00047

Zn1 moved by 0.00068 0.00041 0.01498; energy -235247.492621
Fe1 -0.00125 -0.00029 0.00100
Fe2 -0.00069 -0.00007 0.00093
Fe3 0.00034 -0.00020 0.00118
Fe4 0.00060 0.00082 0.00104
Ni1 -0.00018 -0.00019 0.00054
Ni2 -0.00044 0.00005 0.00112
Ni3 -0.00002 0.00015 0.00193
Ni4 -0.00028 0.00022 0.00055
Zn1 0.00313 0.00176 -0.09623
Zn2 -0.00989 -0.00598 -0.00523
Zn3 -0.00524 -0.00302 -0.01216
Zn4 0.00263 0.00163 -0.00448
I1 -0.00031 0.00027 0.00031
I2 -0.00081 0.00000 -0.00107
I3 0.02306 -0.01113 0.02051
I4 0.00043 0.00004 -0.00052
I5 -0.00040 -0.00008 -0.00080
I6 0.00087 -0.00022 -0.00086
I7 -0.00036 -0.00051 -0.00043
I8 0.00075 0.00221 0.00061
I9 -0.01101 -0.00621 0.06033
I10 0.00316 0.00162 0.00296
I11 -0.00075 -0.00040 -0.00064
I12 0.00073 0.00047 -0.00070
I13 0.00108 -0.00040 0.00000
I14 0.00061 -0.00017 -0.00113
I15 0.00183 0.02570 0.02018
I16 -0.00082 -0.00021 0.00014
I17 0.00046 0.00050 -0.00032
I18 -0.00037 0.00005 -0.00101
I19 0.00034 0.00013 -0.00066
I20 0.00215 -0.00053 0.00047
I21 -0.00050 -0.00055 0.00542
I22 -0.00914 -0.00520 0.00680
I23 0.00037 -0.00045 0.00019
I24 -0.00008 0.00019 0.00000

Zn1 moved by -0.00068 -0.00041 -0.01498; energy -235247.492684
Fe1 -0.00181 -0.00011 -0.00129
Fe2 -0.00075 -0.00059 -0.00121
Fe3 0.00127 0.00039 -0.00092
Fe4 0.00031 0.00058 -0.00129
Ni1 -0.00045 0.00023 -0.00140
Ni2 -0.00013 0.00018 -0.00055
Ni3 0.00029 0.00041 0.00006
Ni4 -0.00062 -0.00055 -0.00154
Zn1 -0.00057 -0.00057 0.08968
Zn2 0.01030 0.00590 0.00805
Zn3 0.00541 0.00335 0.00911
Zn4 -0.00236 -0.00132 0.00730
I1 -0.00025 0.00027 0.00099
I2 -0.00090 -0.00016 0.00010
I3 -0.02313 0.01194 -0.01982
I4 0.00042 0.00008 0.00063
I5 -0.00040 -0.00001 0.00021
I6 0.00093 -0.00028 0.00015
I7 -0.00040 -0.00048 0.00042
I8 0.00027 -0.00154 -0.00140
I9 0.00871 0.00535 -0.05492
I10 -0.00356 -0.00234 -0.00452
I11 -0.00069 -0.00040 0.00044
I12 0.00058 0.00044 0.00001
I13 0.00100 -0.00036 0.00120
I14 0.00044 -0.00016 0.00000
I15 -0.00075 -0.02603 -0.01951
I16 -0.00073 -0.00022 0.00110
I17 0.00053 0.00048 0.00074
I18 -0.00038 0.00006 -0.00025
I19 0.00050 0.00019 0.00028
I20 -0.00143 0.00092 -0.00148
I21 0.00006 -0.00023 -0.00397
I22 0.00805 0.00490 -0.00823
I23 0.00037 -0.00041 0.00116
I24 -0.00015 0.00009 0.00066

Zn2 moved by 0.01500 0.00001 0.00000; energy -235247.492735
Fe1 -0.00164 -0.00025 -0.00032
Fe2 -0.00080 -0.00004 -0.00050
Fe3 0.00093 0.00019 0.00005
Fe4 0.00053 0.00034 -0.00004
Ni1 0.00034 0.00003 -0.00049
Ni2 -0.00016 0.00017 0.00021
Ni3 -0.00057 0.00043 0.00089
Ni4 -0.00058 -0.00027 -0.00064
Zn1 0.00405 0.00217 -0.01193
Zn2 -0.08216 -0.00844 -0.00504
Zn3 0.00401 0.00241 0.00073
Zn4 0.00288 -0.00862 0.00666
I1 -0.00033 0.00025 0.00084
I2 -0.00088 -0.00008 -0.00039
I3 0.00065 -0.00128 0.00166
I4 0.00043 0.00005 -0.00005
I5 -0.00029 -0.00010 -0.00059
I6 0.00083 -0.00021 -0.00035
I7 -0.00036 -0.00050 0.00000
I8 0.00039 -0.00094 -0.00028
I9 0.04203 0.02488 0.01401
I10 0.00525 0.00269 0.01508
I11 -0.00063 -0.00042 -0.00010
I12 0.00066 0.00049 -0.00031
I13 0.00104 -0.00038 0.00068
I14 0.00053 -0.00019 -0.00047
I15 -0.00023 0.00120 0.00165
I16 -0.00084 -0.00024 0.00068
I17 0.00053 0.00040 0.00038
I18 -0.00031 0.00018 -0.00001
I19 0.00042 0.00017 -0.00014
I20 0.02690 -0.01390 -0.02242
I21 -0.00017 0.00063 0.00034
I22 -0.00276 -0.00061 -0.00108
I23 0.00036 -0.00034 0.00096
I24 -0.00006 0.00013 0.00033

Zn2 moved by -0.01500 -0.00001 0.00000; energy -235247.492736
Fe1 -0.00141 -0.00016 0.00004
Fe2 -0.00064 -0.00062 0.00022
Fe3 0.00067 -0.00001 0.00022
Fe4 0.00038 0.00106 -0.00021
Ni1 -0.00097 0.00001 -0.00037
Ni2 -0.00040 0.00007 0.00036
Ni3 0.00084 0.00013 0.00110
Ni4 -0.00033 -0.00005 -0.00035
Zn1 -0.00380 -0.00230 0.00877
Zn2 0.08105 0.00509 0.00648
Zn3 -0.00387 -0.00212 -0.00381
Zn4 -0.00267 0.00892 -0.00385
I1 -0.00023 0.00029 0.00046
I2 -0.00083 -0.00009 -0.00059
I3 0.00001 0.00160 -0.00077
I4 0.00042 0.00007 0.00016
I5 -0.00050 0.00001 0.00000
I6 0.00096 -0.00029 -0.00036
I7 -0.00040 -0.00050 0.00000
I8 0.00057 0.00196 -0.00071
I9 -0.04039 -0.02309 -0.01175
I10 -0.00545 -0.00343 -0.01666
I11 -0.00082 -0.00038 -0.00009
I12 0.00065 0.00043 -0.00038
I13 0.00104 -0.00038 0.00052
I14 0.00052 -0.00014 -0.00065
I15 0.00126 -0.00066 -0.00079
I16 -0.00071 -0.00020 0.00057
I17 0.00046 0.00059 0.00004
I18 -0.00044 -0.00008 -0.00126
I19 0.00042 0.00015 -0.00025
I20 -0.02735 0.01539 0.02257
I21 -0.00027 -0.00142 0.00113
I22 0.00202 0.00051 -0.00049
I23 0.00038 -0.00051 0.00039
I24 -0.00016 0.00014 0.00034

Zn2 moved by 0.00723 0.01314 0.00000; energy -235247.492728
Fe1 -0.00167 -0.00026 -0.00029
Fe2 -0.00038 0.00021 -0.00019
Fe3 0.00095 0.00016 0.00005
Fe4 0.00013 0.00092 -0.00003
Ni1 -0.00007 -0.00020 -0.00073
Ni2 -0.00018 0.00019 0.00021
Ni3 -0.00010 -0.00044 0.00092
Ni4 -0.00055 -0.00025 -0.00066
Zn1 0.00400 0.00226 -0.01191
Zn2 -0.04682 -0.06897 -0.00509
Zn3 0.00392 0.00251 0.00074
Zn4 -0.00632 0.00687 0.00663
I1 -0.00033 0.00025 0.00084
I2 -0.00087 -0.00007 -0.00040
I3 0.00077 -0.00092 0.00167
I4 0.00040 0.00009 -0.00005
I5 -0.00048 0.00001 -0.00016
I6 0.00093 -0.00025 -0.00035
I7 -0.00037 -0.00047 -0.00001
I8 0.00119 0.03104 -0.02252
I9 0.04185 0.02525 0.01398
I10 0.00514 0.00286 0.01505
I11 -0.00066 -0.00046 0.00020
I12 0.00068 0.00051 -0.00034
I13 0.00104 -0.00037 0.00068
I14 0.00051 -0.00019 -0.00046
I15 -0.00058 0.00127 0.00163
I16 -0.00082 -0.00027 0.00068
I17 0.00049 0.00060 -0.00011
I18 -0.00016 0.00012 -0.00001
I19 0.00043 0.00015 -0.00014
I20 -0.00108 0.00080 -0.00010
I21 0.00070 -0.00085 0.00034
I22 -0.00201 -0.00187 -0.00109
I23 0.00040 -0.00033 0.00065
I24 -0.00008 0.00013 0.00036

Zn2 moved by -0.00723 -0.01314 0.00000; energy -235247.492733
Fe1 -0.00138 -0.00014 0.00001
Fe2 -0.00105 -0.00087 -0.00009
Fe3 0.00065 0.00003 0.00021
Fe4 0.00078 0.00048 -0.00021
Ni1 -0.00055 0.00025 -0.00013
Ni2 -0.00038 0.00004 0.00036
Ni3 0.00037 0.00100 0.00107
Ni4 -0.00035 -0.00007 -0.00033
Zn1 -0.00373 -0.00242 0.00874
Zn2 0.04365 0.06919 0.00650
Zn3 -0.00380 -0.00218 -0.00383
Zn4 0.00655 -0.00661 -0.00382
I1 -0.00024 0.00029 0.00046
I2 -0.00084 -0.00009 -0.00057
I3 -0.00011 0.00124 -0.00078
I4 0.00044 0.00003 0.00016
I5 -0.00032 -0.00010 -0.00043
I6 0.00086 -0.00025 -0.00036
I7 -0.00039 -0.00052 0.00000
I8 0.00022 -0.03199 0.02292
I9 -0.03993 -0.02394 -0.01172
I10 -0.00546 -0.00341 -0.01664
I11 -0.00078 -0.00035 -0.00039
I12 0.00064 0.00041 -0.00034
I13 0.00104 -0.00039 0.00053
I14 0.00053 -0.00014 -0.00066
I15 0.00160 -0.00073 -0.00078
I16 -0.00073 -0.00017 0.00057
I17 0.00050 0.00039 0.00052
I18 -0.00059 -0.00001 -0.00126
I19 0.00040 0.00017 -0.00024
I20 0.00207 -0.00064 -0.00111
I21 -0.00115 0.00007 0.00113
I22 0.00127 0.00178 -0.00048
I23 0.00035 -0.00052 0.00069
I24 -0.00014 0.00015 0.00030

Zn2 moved by 0.00068 0.00041 0.01498; energy -235247.492672
Fe1 -0.00177 -0.00016 0.00091
Fe2 -0.00098 -0.00019 0.00098
Fe3 0.00088 0.00011 0.00115
Fe4 0.00091 0.00099 0.00094
Ni1 -0.00043 -0.00038 0.00058
Ni2 -0.00031 0.00013 0.00132
Ni3 0.00023 0.00030 0.00181
Ni4 -0.00040 -0.00035 0.00046
Zn1 -0.00190 -0.00130 -0.00871
Zn2 -0.00838 -0.00521 -0.09040
Zn3 0.01058 0.00644 -0.00788
Zn4 0.00525 0.00321 -0.00859
I1 -0.00033 0.00030 0.00021
I2 -0.00082 -0.00009 -0.00099
I3 0.00015 -0.00190 0.00156
I4 0.00051 0.00008 -0.00042
I5 -0.00043 -0.00010 -0.00063
I6 0.00085 -0.00023 -0.00095
I7 -0.00036 -0.00050 -0.00062
I8 -0.00072 -0.02399 0.01810
I9 0.01298 0.00790 0.00985
I10 0.00973 0.00538 0.05701
I11 -0.00077 -0.00048 -0.00069
I12 0.00072 0.00048 -0.00087
I13 0.00104 -0.00039 0.00022
I14 0.00052 -0.00014 -0.00104
I15 -0.00135 0.00109 0.00158
I16 -0.00080 -0.00020 0.00018
I17 0.00042 0.00048 -0.00016
I18 -0.00033 0.00007 -0.00088
I19 0.00043 0.00019 -0.00062
I20 -0.02148 0.01105 0.01837
I21 -0.00351 -0.00234 0.00441
I22 -0.00035 -0.00002 0.00388
I23 0.00029 -0.00042 0.00013
I24 -0.00006 0.00017 -0.00017

Zn2 moved by -0.00068 -0.00041 -0.01498; energy -235247.492609
Fe1 -0.00127 -0.00024 -0.00119
Fe2 -0.00046 -0.00047 -0.00126
Fe3 0.00072 0.00008 -0.00089
Fe4 0.00001 0.00041 -0.00118
Ni1 -0.00019 0.00041 -0.00144
Ni2 -0.00025 0.00011 -0.00075
Ni3 0.00003 0.00025 0.00018
Ni4 -0.00051 0.00003 -0.00145
Zn1 0.00213 0.00114 0.00555
Zn2 0.01102 0.00641 0.09719
Zn3 -0.01047 -0.00614 0.00484
Zn4 -0.00494 -0.00288 0.01141
I1 -0.00024 0.00025 0.00110
I2 -0.00089 -0.00007 0.00001
I3 0.00051 0.00222 -0.00068
I4 0.00034 0.00004 0.00054
I5 -0.00037 0.00001 0.00004
I6 0.00094 -0.00027 0.00025
I7 -0.00040 -0.00050 0.00061
I8 0.00175 0.02396 -0.01879
I9 -0.01415 -0.00810 -0.00825
I10 -0.01153 -0.00693 -0.06257
I11 -0.00068 -0.00033 0.00049
I12 0.00060 0.00044 0.00019
I13 0.00104 -0.00037 0.00099
I14 0.00053 -0.00019 -0.00009
I15 0.00238 -0.00055 -0.00073
I16 -0.00075 -0.00024 0.00107
I17 0.00057 0.00051 0.00058
I18 -0.00043 0.00004 -0.00037
I19 0.00041 0.00014 0.00023
I20 0.02158 -0.01030 -0.01927
I21 0.00308 0.00156 -0.00296
I22 -0.00040 -0.00009 -0.00544
I23 0.00045 -0.00043 0.00122
I24 -0.00016 0.00011 0.00084

Zn3 moved by 0.01500 0.00001 0.00000; energy -235247.492727
Fe1 -0.00085 -0.00016 -0.00009
Fe2 -0.00084 -0.00037 0.00003
Fe3 0.00006 0.00014 0.00027
Fe4 0.00059 0.00080 -0.00004
Ni1 -0.00043 -0.00009 -0.00029
Ni2 -0.00019 -0.00035 0.00021
Ni3 0.00024 0.00034 0.00107
Ni4 -0.00052 0.00018 -0.00018
Zn1 0.00286 -0.00896 -0.00680
Zn2 0.00418 0.00222 0.01173
Zn3 -0.08314 -0.00807 0.00496
Zn4 0.00407 0.00241 -0.00085
I1 -0.00024 0.00030 0.00063
I2 -0.00089 0.00001 -0.00078
I3 0.00017 -0.00129 0.00012
I4 0.00042 0.00007 0.00001
I5 -0.00035 -0.00005 -0.00029
I6 0.00089 -0.00025 -0.00043
I7 -0.00036 -0.00052 0.00009
I8 -0.00023 0.00126 -0.00161
I9 -0.00287 -0.00058 0.00120
I10 0.04236 0.02464 -0.01396
I11 -0.00075 -0.00039 -0.00020
I12 0.00069 0.00046 -0.00003
I13 0.00121 -0.00023 -0.00007
I14 0.00062 -0.00018 -0.00055
I15 0.02786 -0.01392 0.02271
I16 -0.00076 -0.00022 0.00062
I17 0.00050 0.00052 0.00017
I18 -0.00043 0.00004 -0.00082
I19 0.00034 0.00014 -0.00024
I20 0.00068 -0.00125 -0.00172
I21 0.00522 0.00273 -0.01522
I22 -0.00033 0.00097 -0.00040
I23 0.00038 -0.00045 0.00058
I24 -0.00018 0.00013 0.00017

Zn3 moved by -0.01500 -0.00001 0.00000; energy -235247.492732
Fe1 -0.00219 -0.00024 -0.00020
Fe2 -0.00060 -0.00029 -0.00031
Fe3 0.00154 0.00005 0.00000
Fe4 0.00032 0.00060 -0.00020
Ni1 -0.00019 0.00013 -0.00057
Ni2 -0.00037 0.00058 0.00037
Ni3 0.00002 0.00023 0.00093
Ni4 -0.00038 -0.00050 -0.00081
Zn1 -0.00268 0.00879 0.00365
Zn2 -0.00371 -0.00226 -0.00888
Zn3 0.08179 0.00507 -0.00658
Zn4 -0.00379 -0.00211 0.00370
I1 -0.00032 0.00024 0.00067
I2 -0.00083 -0.00017 -0.00019
I3 0.00043 0.00196 0.00098
I4 0.00043 0.00005 0.00010
I5 -0.00045 -0.00004 -0.00030
I6 0.00090 -0.00025 -0.00028
I7 -0.00040 -0.00047 -0.00010
I8 0.00125 -0.00059 0.00082
I9 0.00192 0.00051 0.00058
I10 -0.04017 -0.02351 0.01190
I11 -0.00069 -0.00041 0.00000
I12 0.00063 0.00045 -0.00065
I13 0.00087 -0.00053 0.00127
I14 0.00043 -0.00016 -0.00058
I15 -0.02807 0.01559 -0.02305
I16 -0.00079 -0.00022 0.00063
I17 0.00049 0.00046 0.00024
I18 -0.00033 0.00007 -0.00044
I19 0.00049 0.00019 -0.00015
I20 0.00004 0.00163 0.00070
I21 -0.00546 -0.00353 0.01669
I22 -0.00043 -0.00108 -0.00118
I23 0.00037 -0.00040 0.00076
I24 -0.00004 0.00015 0.00049

Zn3 moved by 0.00723 0.01314 0.00000; energy -235247.492732
Fe1 -0.00128 -0.00041 0.00023
Fe2 -0.00086 -0.00038 0.00002
Fe3 0.00052 -0.00054 0.00027
Fe4 0.00060 0.00077 -0.00004
Ni1 -0.00042 -0.00008 -0.00027
Ni2 -0.00061 0.00043 0.00023
Ni3 0.00024 0.00035 0.00107
Ni4 -0.00011 0.00044 -0.00042
Zn1 -0.00625 0.00659 -0.00683
Zn2 0.00412 0.00230 0.01178
Zn3 -0.04723 -0.06824 0.00492
Zn4 0.00401 0.00252 -0.00085
I1 -0.00027 0.00023 0.00062
I2 -0.00081 0.00001 -0.00047
I3 0.00084 0.03033 0.02250
I4 0.00043 0.00005 0.00001
I5 -0.00037 -0.00005 -0.00033
I6 0.00090 -0.00025 -0.00043
I7 -0.00039 -0.00048 0.00009
I8 -0.00060 0.00134 -0.00161
I9 -0.00213 -0.00185 0.00118
I10 0.04223 0.02505 -0.01403
I11 -0.00074 -0.00039 -0.00020
I12 0.00063 0.00043 -0.00054
I13 0.00118 -0.00038 -0.00007
I14 0.00060 -0.00024 -0.00086
I15 -0.00065 0.00073 0.00034
I16 -0.00077 -0.00019 0.00062
I17 0.00051 0.00054 0.00021
I18 -0.00042 0.00004 -0.00082
I19 0.00036 0.00011 -0.00024
I20 0.00080 -0.00090 -0.00174
I21 0.00511 0.00292 -0.01518
I22 0.00054 -0.00051 -0.00040
I23 0.00037 -0.00046 0.00058
I24 -0.00009 0.00018 0.00063

Zn3 moved by -0.00723 -0.01314 0.00000; energy -235247.492734
Fe1 -0.00176 0.00001 -0.00051
Fe2 -0.00058 -0.00028 -0.00029
Fe3 0.00108 0.00073 -0.00001
Fe4 0.00031 0.00063 -0.00021
Ni1 -0.00021 0.00012 -0.00059
Ni2 0.00005 -0.00019 0.00034
Ni3 0.00003 0.00021 0.00093
Ni4 -0.00080 -0.00076 -0.00057
Zn1 0.00645 -0.00679 0.00368
Zn2 -0.00365 -0.00236 -0.00894
Zn3 0.04373 0.06877 -0.00657
Zn4 -0.00376 -0.00220 0.00370
I1 -0.00030 0.00032 0.00068
I2 -0.00090 -0.00017 -0.00050
I3 0.00023 -0.03157 -0.02279
I4 0.00041 0.00007 0.00010
I5 -0.00043 -0.00004 -0.00026
I6 0.00089 -0.00026 -0.00028
I7 -0.00037 -0.00051 -0.00010
I8 0.00161 -0.00067 0.00082
I9 0.00118 0.00179 0.00060
I10 -0.03974 -0.02439 0.01196
I11 -0.00070 -0.00042 0.00000
I12 0.00069 0.00049 -0.00015
I13 0.00090 -0.00038 0.00127
I14 0.00045 -0.00010 -0.00027
I15 0.00196 -0.00042 0.00072
I16 -0.00078 -0.00024 0.00063
I17 0.00048 0.00045 0.00021
I18 -0.00033 0.00007 -0.00044
I19 0.00047 0.00021 -0.00014
I20 -0.00008 0.00128 0.00072
I21 -0.00547 -0.00351 0.01665
I22 -0.00130 0.00041 -0.00118
I23 0.00038 -0.00040 0.00077
I24 -0.00014 0.00010 0.00004

Zn3 moved by 0.00068 0.00041 0.01498; energy -235247.492620
Fe1 -0.00145 0.00003 0.00100
Fe2 -0.00048 -0.00037 0.00093
Fe3 0.00056 -0.00007 0.00105
Fe4 0.00039 0.00069 0.00090
Ni1 -0.00038 0.00020 0.00052
Ni2 -0.00062 -0.00005 0.00121
Ni3 0.00017 0.00027 0.00203
Ni4 -0.00008 -0.00015 0.00054
Zn1 -0.00522 -0.00319 -0.01221
Zn2 0.00272 0.00146 -0.00445
Zn3 0.00304 0.00191 -0.09644
Zn4 -0.00993 -0.00585 -0.00526
I1 -0.00030 0.00031 0.00006
I2 -0.00076 -0.00010 -0.00107
I3 0.00147 0.02562 0.02061
I4 0.00042 0.00003 -0.00037
I5 -0.00044 -0.00007 -0.00080
I6 0.00090 -0.00024 -0.00075
I7 -0.00042 -0.00054 -0.00049
I8 0.00227 -0.00037 0.00061
I9 -0.00075 -0.00021 0.00559
I10 -0.00896 -0.00559 0.00676
I11 -0.00076 -0.00038 -0.00064
I12 0.00073 0.00048 -0.00070
I13 0.00102 -0.00041 0.00026
I14 0.00055 -0.00008 -0.00113
I15 0.02354 -0.01086 0.02028
I16 -0.00080 -0.00021 0.00000
I17 0.00044 0.00048 -0.00033
I18 -0.00034 0.00002 -0.00109
I19 0.00039 0.00018 -0.00060
I20 0.00059 0.00211 0.00047
I21 -0.01080 -0.00670 0.06034
I22 0.00298 0.00194 0.00297
I23 0.00038 -0.00046 0.00019
I24 -0.00007 0.00017 0.00000

Zn3 moved by -0.00068 -0.00041 -0.01498; energy -235247.492681
Fe1 -0.00160 -0.00044 -0.00129
Fe2 -0.00096 -0.00029 -0.00120
Fe3 0.00104 0.00026 -0.00079
Fe4 0.00052 0.00071 -0.00115
Ni1 -0.00024 -0.00016 -0.00139
Ni2 0.00007 0.00029 -0.00065
Ni3 0.00009 0.00029 -0.00004
Ni4 -0.00083 -0.00017 -0.00153
Zn1 0.00550 0.00305 0.00906
Zn2 -0.00228 -0.00153 0.00729
Zn3 -0.00058 -0.00020 0.09000
Zn4 0.01018 0.00614 0.00806
I1 -0.00027 0.00023 0.00125
I2 -0.00096 -0.00006 0.00010
I3 -0.00074 -0.02619 -0.01993
I4 0.00043 0.00009 0.00048
I5 -0.00036 -0.00001 0.00021
I6 0.00090 -0.00026 0.00004
I7 -0.00033 -0.00045 0.00049
I8 -0.00125 0.00103 -0.00140
I9 -0.00021 0.00013 -0.00382
I10 0.00822 0.00465 -0.00819
I11 -0.00068 -0.00042 0.00044
I12 0.00059 0.00044 0.00001
I13 0.00106 -0.00035 0.00094
I14 0.00050 -0.00026 0.00000
I15 -0.02325 0.01187 -0.01961
I16 -0.00075 -0.00023 0.00125
I17 0.00055 0.00051 0.00074
I18 -0.00041 0.00008 -0.00017
I19 0.00044 0.00015 0.00021
I20 0.00013 -0.00172 -0.00148
I21 0.00903 0.00512 -0.05523
I22 -0.00373 -0.00204 -0.00453
I23 0.00036 -0.00039 0.00116
I24 -0.00015 0.00010 0.00066

Zn4 moved by 0.01500 0.00001 0.00000; energy -235247.492728
Fe1 -0.00164 -0.00029 -0.00030
Fe2 -0.00005 -0.00029 -0.00019
Fe3 0.00093 0.00015 0.00005
Fe4 -0.00029 0.00075 -0.00025
Ni1 -0.00038 0.00036 -0.00075
Ni2 -0.00016 0.00021 0.00022
Ni3 0.00022 -0.00018 0.00108
Ni4 -0.00057 -0.00021 -0.00066
Zn1 0.00404 0.00216 0.00067
Zn2 0.00297 -0.00891 0.00664
Zn3 0.00401 0.00244 -0.01184
Zn4 -0.08298 -0.00806 -0.00506
I1 -0.00027 0.00027 0.00073
I2 -0.00086 -0.00010 -0.00040
I3 -0.00040 0.00106 0.00167
I4 0.00035 0.00004 0.00010
I5 -0.00047 -0.00005 -0.00014
I6 0.00107 -0.00010 0.00032
I7 -0.00039 -0.00048 0.00006
I8 0.02776 -0.01386 -0.02264
I9 -0.00043 0.00099 0.00050
I10 -0.00258 -0.00092 -0.00109
I11 -0.00075 -0.00031 0.00020
I12 0.00068 0.00046 -0.00034
I13 0.00101 -0.00040 0.00079
I14 0.00050 -0.00016 -0.00046
I15 0.00085 -0.00117 0.00163
I16 -0.00076 -0.00024 0.00053
I17 0.00052 0.00050 -0.00011
I18 -0.00034 0.00008 -0.00061
I19 0.00045 0.00016 -0.00020
I20 0.00020 -0.00122 -0.00019
I21 0.04233 0.02454 0.01391
I22 0.00507 0.00310 0.01511
I23 0.00047 -0.00044 0.00066
I24 -0.00011 0.00015 0.00037

Zn4 moved by -0.01500 -0.00001 0.00000; energy -235247.492732
Fe1 -0.00141 -0.00012 0.00001
Fe2 -0.00139 -0.00037 -0.00008
Fe3 0.00067 0.00004 0.00021
Fe4 0.00120 0.00065 0.00001
Ni1 -0.00024 -0.00032 -0.00011
Ni2 -0.00040 0.00003 0.00035
Ni3 0.00005 0.00074 0.00092
Ni4 -0.00033 -0.00011 -0.00033
Zn1 -0.00380 -0.00234 -0.00386
Zn2 -0.00258 0.00882 -0.00380
Zn3 -0.00385 -0.00210 0.00878
Zn4 0.08176 0.00506 0.00645
I1 -0.00029 0.00027 0.00058
I2 -0.00085 -0.00006 -0.00057
I3 0.00106 -0.00074 -0.00078
I4 0.00050 0.00008 0.00001
I5 -0.00033 -0.00003 -0.00045
I6 0.00073 -0.00040 -0.00103
I7 -0.00038 -0.00051 -0.00006
I8 -0.02796 0.01566 0.02303
I9 -0.00053 -0.00106 0.00128
I10 0.00219 0.00019 -0.00048
I11 -0.00070 -0.00049 -0.00039
I12 0.00064 0.00046 -0.00035
I13 0.00107 -0.00036 0.00041
I14 0.00055 -0.00017 -0.00066
I15 0.00017 0.00170 -0.00078
I16 -0.00080 -0.00019 0.00072
I17 0.00047 0.00049 0.00052
I18 -0.00042 0.00002 -0.00065
I19 0.00039 0.00017 -0.00019
I20 0.00046 0.00196 -0.00103
I21 -0.04017 -0.02346 -0.01196
I22 -0.00562 -0.00323 -0.01669
I23 0.00028 -0.00042 0.00069
I24 -0.00011 0.00013 0.00030

Zn4 moved by 0.00723 0.01314 0.00000; energy -235247.492733
Fe1 -0.00162 -0.00027 -0.00032
Fe2 -0.00048 -0.00054 -0.00051
Fe3 0.00092 0.00018 0.00005
Fe4 0.00018 0.00006 -0.00026
Ni1 0.00003 0.00062 -0.00050
Ni2 -0.00014 0.00018 0.00022
Ni3 -0.00020 0.00059 0.00106
Ni4 -0.00060 -0.00022 -0.00064
Zn1 0.00399 0.00230 0.00066
Zn2 -0.00615 0.00664 0.00666
Zn3 0.00396 0.00253 -0.01188
Zn4 -0.04711 -0.06817 -0.00507
I1 -0.00028 0.00027 0.00073
I2 -0.00087 -0.00011 -0.00038
I3 -0.00078 0.00114 0.00166
I4 0.00037 0.00001 0.00010
I5 -0.00038 -0.00001 -0.00059
I6 0.00103 -0.00024 0.00032
I7 -0.00037 -0.00050 0.00006
I8 -0.00070 0.00082 -0.00028
I9 0.00044 -0.00049 0.00050
I10 -0.00183 -0.00219 -0.00108
I11 -0.00068 -0.00032 -0.00011
I12 0.00067 0.00046 -0.00030
I13 0.00101 -0.00041 0.00080
I14 0.00051 -0.00016 -0.00048
I15 0.00096 -0.00083 0.00164
I16 -0.00078 -0.00021 0.00053
I17 0.00046 0.00046 0.00040
I18 -0.00036 0.00001 -0.00061
I19 0.00043 0.00018 -0.00020
I20 0.00089 0.03032 -0.02258
I21 0.04215 0.02492 0.01395
I22 0.00498 0.00330 0.01515
I23 0.00045 -0.00049 0.00097
I24 -0.00010 0.00016 0.00034

Zn4 moved by -0.00723 -0.01314 0.00000; energy -235247.492735
Fe1 -0.00143 -0.00014 0.00004
Fe2 -0.00095 -0.00012 0.00023
Fe3 0.00068 0.00000 0.00021
Fe4 0.00073 0.00134 0.00002
Ni1 -0.00066 -0.00058 -0.00036
Ni2 -0.00042 0.00006 0.00035
Ni3 0.00046 -0.00003 0.00094
Ni4 -0.00031 -0.00010 -0.00035
Zn1 -0.00377 -0.00244 -0.00386
Zn2 0.00655 -0.00675 -0.00383
Zn3 -0.00379 -0.00221 0.00883
Zn4 0.04375 0.06871 0.00648
I1 -0.00029 0.00027 0.00057
I2 -0.00084 -0.00005 -0.00059
I3 0.00144 -0.00082 -0.00076
I4 0.00048 0.00011 0.00001
I5 -0.00042 -0.00008 0.00000
I6 0.00076 -0.00025 -0.00103
I7 -0.00039 -0.00049 -0.00006
I8 0.00200 -0.00038 -0.00071
I9 -0.00140 0.00042 0.00128
I10 0.00144 0.00147 -0.00050
I11 -0.00076 -0.00049 -0.00009
I12 0.00065 0.00046 -0.00038
I13 0.00107 -0.00035 0.00041
I14 0.00054 -0.00018 -0.00065
I15 0.00006 0.00137 -0.00079
I16 -0.00077 -0.00023 0.00072
I17 0.00052 0.00053 0.00001
I18 -0.00039 0.00010 -0.00066
I19 0.00040 0.00014 -0.00019
I20 0.00023 -0.03150 0.02274
I21 -0.03971 -0.02431 -0.01200
I22 -0.00565 -0.00322 -0.01673
I23 0.00030 -0.00036 0.00038
I24 -0.00012 0.00011 0.00033

Zn4 moved by 0.00068 0.00041 0.01498; energy -235247.492671
Fe1 -0.00156 -0.00047 0.00091
Fe2 -0.00074 -0.00057 0.00098
Fe3 0.00067 -0.00001 0.00129
Fe4 0.00064 0.00084 0.00078
Ni1 -0.00067 0.00006 0.00057
Ni2 -0.00011 0.00025 0.00122
Ni3 0.00046 0.00044 0.00192
Ni4 -0.00060 0.00004 0.00047
Zn1 0.01068 0.00612 -0.00796
Zn2 0.00537 0.00297 -0.00858
Zn3 -0.00197 -0.00104 -0.00868
Zn4 -0.00850 -0.00494 -0.09051
I1 -0.00029 0.00027 0.00028
I2 -0.00083 -0.00007 -0.00099
I3 -0.00157 0.00100 0.00156
I4 0.00044 0.00004 -0.00033
I5 -0.00045 -0.00008 -0.00063
I6 0.00093 -0.00021 -0.00061
I7 -0.00034 -0.00049 -0.00045
I8 -0.02153 0.01102 0.01822
I9 -0.00377 -0.00198 0.00459
I10 -0.00016 -0.00036 0.00388
I11 -0.00083 -0.00037 -0.00069
I12 0.00070 0.00045 -0.00087
I13 0.00106 -0.00042 0.00012
I14 0.00053 -0.00016 -0.00104
I15 0.00033 -0.00176 0.00158
I16 -0.00073 -0.00017 0.00010
I17 0.00042 0.00047 -0.00016
I18 -0.00036 0.00002 -0.00122
I19 0.00041 0.00017 -0.00078
I20 -0.00073 -0.02428 0.01850
I21 0.01336 0.00767 0.00973
I22 0.00948 0.00590 0.05684
I23 0.00036 -0.00053 0.00014
I24 -0.00011 0.00018 -0.00017

Zn4 moved by -0.00068 -0.00041 -0.01498; energy -235247.492609
Fe1 -0.00148 0.00006 -0.00119
Fe2 -0.00070 -0.00010 -0.00125
Fe3 0.00093 0.00020 -0.00102
Fe4 0.00027 0.00056 -0.00102
Ni1 0.00004 -0.00002 -0.00143
Ni2 -0.00045 -0.00001 -0.00065
Ni3 -0.00019 0.00012 0.00008
Ni4 -0.00031 -0.00036 -0.00145
Zn1 -0.01047 -0.00630 0.00482
Zn2 -0.00490 -0.00302 0.01142
Zn3 0.00210 0.00135 0.00562
Zn4 0.01095 0.00658 0.09727
I1 -0.00028 0.00027 0.00102
I2 -0.00088 -0.00009 0.00001
I3 0.00223 -0.00068 -0.00068
I4 0.00040 0.00008 0.00044
I5 -0.00035 -0.00001 0.00004
I6 0.00086 -0.00028 -0.00009
I7 -0.00042 -0.00050 0.00044
I8 0.02194 -0.01000 -0.01891
I9 0.00282 0.00192 -0.00283
I10 -0.00024 -0.00037 -0.00545
I11 -0.00062 -0.00043 0.00050
I12 0.00062 0.00047 0.00019
I13 0.00101 -0.00034 0.00109
I14 0.00052 -0.00017 -0.00009
I15 0.00070 0.00230 -0.00074
I16 -0.00082 -0.00027 0.00115
I17 0.00056 0.00052 0.00057
I18 -0.00040 0.00009 -0.00004
I19 0.00042 0.00015 0.00040
I20 0.00148 0.02394 -0.01939
I21 -0.01401 -0.00858 -0.00845
I22 -0.01163 -0.00684 -0.06239
I23 0.00039 -0.00033 0.00121
I24 -0.00011 0.00010 0.00084

I1 moved by 0.01500 0.00001 0.00000; energy -235247.492929
Fe1 0.00137 -0.00196 -0.00045
Fe2 -0.00091 -0.00034 -0.00014
Fe3 -0.00038 -0.00004 0.00022
Fe4 0.00067 0.00072 -0.00012
Ni1 -0.00032 -0.00010 -0.00036
Ni2 0.01209 0.00438 -0.00880
Ni3 0.00013 0.00039 0.00093
Ni4 0.00953 -0.00292 0.00635
Zn1 0.00019 0.00012 -0.00162
Zn2 0.00017 -0.00006 0.00137
Zn3 0.00011 0.00015 -0.00154
Zn4 0.00015 0.00015 0.00140
I1 -0.05555 0.00035 0.00438
I2 0.00233 -0.00341 -0.00699
I3 0.00006 -0.00025 0.00093
I4 0.00045 0.00006 0.00006
I5 -0.00044 -0.00004 -0.00030
I6 0.00090 -0.00023 -0.00029
I7 0.00322 0.00298 0.00676
I8 0.00051 0.00033 -0.00038
I9 -0.00042 -0.00006 0.00076
I10 -0.00020 -0.00038 -0.00084
I11 -0.00074 -0.00038 0.00010
I12 0.00430 0.01021 0.00052
I13 0.00461 -0.00876 0.00013
I14 -0.00260 -0.00023 -0.00047
I15 0.00147 -0.00082 -0.00152
I16 -0.00083 -0.00024 0.00042
I17 0.00050 0.00047 0.00016
I18 -0.00035 0.00006 -0.00063
I19 -0.00029 0.00026 -0.00039
I20 0.00036 0.00019 -0.00050
I21 -0.00022 -0.00040 0.00076
I22 -0.00039 -0.00006 -0.00077
I23 0.00040 -0.00044 0.00068
I24 0.02013 0.00028 0.00018

I1 moved by -0.01500 -0.00001 0.00000; energy -235247.492938
Fe1 -0.00444 0.00163 0.00021
Fe2 -0.00052 -0.00032 -0.00014
Fe3 0.00198 0.00022 0.00006
Fe4 0.00024 0.00068 -0.00013
Ni1 -0.00031 0.00014 -0.00050
Ni2 -0.01180 -0.00363 0.00865
Ni3 0.00014 0.00016 0.00107
Ni4 -0.01126 0.00305 -0.00802
Zn1 0.00006 -0.00030 -0.00154
Zn2 0.00027 -0.00001 0.00146
Zn3 0.00003 0.00016 -0.00151
Zn4 0.00012 0.00015 0.00141
I1 0.05497 -0.00080 -0.00163
I2 -0.00405 0.00322 0.00598
I3 0.00059 0.00059 -0.00008
I4 0.00040 0.00005 0.00006
I5 -0.00036 -0.00004 -0.00030
I6 0.00090 -0.00027 -0.00039
I7 -0.00401 -0.00402 -0.00682
I8 0.00051 0.00033 -0.00041
I9 -0.00054 0.00000 0.00101
I10 -0.00020 -0.00035 -0.00072
I11 -0.00072 -0.00042 -0.00031
I12 -0.00296 -0.00928 -0.00124
I13 -0.00251 0.00802 0.00105
I14 0.00366 -0.00019 -0.00057
I15 -0.00046 0.00139 0.00241
I16 -0.00073 -0.00020 0.00080
I17 0.00049 0.00052 0.00027
I18 -0.00041 0.00006 -0.00064
I19 0.00113 0.00006 -0.00002
I20 0.00036 0.00019 -0.00051
I21 -0.00022 -0.00038 0.00069
I22 -0.00036 -0.00004 -0.00079
I23 0.00035 -0.00042 0.00068
I24 -0.02032 0.00003 0.00045

I1 moved by 0.00723 0.01314 0.00000; energy -235247.492913
Fe1 -0.00090 0.01034 0.00826
Fe2 -0.00081 -0.00028 -0.00005
Fe3 0.00009 -0.00078 0.00024
Fe4 0.00056 0.00088 -0.00010
Ni1 -0.00040 -0.00015 -0.00041
Ni2 0.00896 0.00857 -0.00851
Ni3 0.00021 0.00022 0.00095
Ni4 0.00184 0.00469 -0.00075
Zn1 0.00026 0.00003 -0.00161
Zn2 0.00018 -0.00006 0.00142
Zn3 0.00011 0.00009 -0.00150
Zn4 0.00014 0.00015 0.00141
I1 -0.02684 -0.05150 0.00245
I2 -0.00263 -0.00228 0.00022
I3 -0.00006 0.00130 -0.00111
I4 0.00043 0.00009 0.00006
I5 -0.00042 -0.00002 -0.00036
I6 0.00093 -0.00025 -0.00030
I7 0.00465 0.00084 0.00703
I8 0.00051 0.00034 -0.00040
I9 -0.00046 0.00000 0.00075
I10 -0.00022 -0.00035 -0.00086
I11 -0.00073 -0.00039 -0.00012
I12 0.01104 0.01904 -0.00042
I13 -0.00469 0.00690 0.00001
I14 -0.00114 0.00497 -0.00829
I15 0.00010 0.00002 0.00065
I16 -0.00082 -0.00024 0.00042
I17 0.00048 0.00047 0.00021
I18 -0.00036 0.00008 -0.00065
I19 0.00017 -0.00055 -0.00032
I20 0.00037 0.00019 -0.00050
I21 -0.00023 -0.00037 0.00075
I22 -0.00039 -0.00007 -0.00078
I23 0.00039 -0.00047 0.00086
I24 0.00966 -0.00143 0.00136

I1 moved by -0.00723 -0.01314 0.00000; energy -235247.492911
Fe1 -0.00208 -0.01157 -0.00917
Fe2 -0.00063 -0.00038 -0.00023
Fe3 0.00151 0.00097 0.00004
Fe4 0.00035 0.00053 -0.00015
Ni1 -0.00023 0.00020 -0.00045
Ni2 -0.00867 -0.00788 0.00838
Ni3 0.00006 0.00034 0.00105
Ni4 -0.00271 -0.00505 -0.00021
Zn1 -0.00003 -0.00018 -0.00155
Zn2 0.00026 -0.00001 0.00141
Zn3 0.00003 0.00021 -0.00155
Zn4 0.00013 0.00015 0.00141
I1 0.02538 0.05238 0.00029
I2 0.00086 0.00214 -0.00110
I3 0.00074 -0.00100 0.00203
I4 0.00041 0.00002 0.00007
I5 -0.00038 -0.00006 -0.00024
I6 0.00088 -0.00025 -0.00039
I7 -0.00546 -0.00182 -0.00709
I8 0.00051 0.00032 -0.00039
I9 -0.00050 -0.00007 0.00102
I10 -0.00018 -0.00038 -0.00070
I11 -0.00073 -0.00041 -0.00009
I12 -0.00964 -0.01806 -0.00033
I13 0.00674 -0.00765 0.00116
I14 0.00217 -0.00530 0.00709
I15 0.00094 0.00050 0.00016
I16 -0.00074 -0.00020 0.00081
I17 0.00052 0.00052 0.00022
I18 -0.00039 0.00004 -0.00062
I19 0.00066 0.00085 -0.00007
I20 0.00035 0.00020 -0.00051
I21 -0.00021 -0.00041 0.00070
I22 -0.00036 -0.00004 -0.00079
I23 0.00035 -0.00040 0.00050
I24 -0.00990 0.00173 -0.00070

I1 moved by 0.00068 0.00041 0.01498; energy -235247.492851
Fe1 -0.00139 0.01209 0.01275
Fe2 -0.00075 -0.00037 -0.00050
Fe3 0.00065 -0.00015 0.00300
Fe4 0.00043 0.00069 -0.00051
Ni1 -0.00032 0.00002 -0.00076
Ni2 -0.00898 -0.00486 0.01527
Ni3 0.00015 0.00029 0.00067
Ni4 0.00741 -0.00440 0.01380
Zn1 -0.00052 -0.00045 -0.00188
Zn2 0.00041 0.00007 0.00095
Zn3 0.00005 0.00013 -0.00212
Zn4 0.00021 0.00020 0.00103
I1 0.00026 -0.00173 -0.06678
I2 -0.00729 0.00326 0.00759
I3 0.00094 -0.00207 0.00324
I4 0.00043 0.00005 0.00010
I5 -0.00041 -0.00005 -0.00013
I6 0.00097 -0.00023 -0.00012
I7 0.00693 0.00355 0.00931
I8 0.00043 0.00026 -0.00023
I9 -0.00062 -0.00011 0.00155
I10 -0.00023 -0.00038 -0.00079
I11 -0.00076 -0.00038 0.00011
I12 0.00185 0.00077 -0.00335
I13 0.00056 -0.00054 -0.00165
I14 0.00052 -0.00875 0.00917
I15 -0.00144 0.00199 0.00364
I16 -0.00078 -0.00019 0.00077
I17 0.00050 0.00051 0.00043
I18 -0.00038 0.00008 -0.00052
I19 0.00025 0.00009 -0.00211
I20 0.00026 0.00016 -0.00033
I21 -0.00029 -0.00043 0.00085
I22 -0.00029 0.00000 -0.00061
I23 0.00039 -0.00047 0.00092
I24 0.00085 0.00135 -0.00278

I1 moved by -0.00068 -0.00041 -0.01498; energy -235247.492825
Fe1 -0.00166 -0.01308 -0.01322
Fe2 -0.00069 -0.00029 0.00021
Fe3 0.00095 0.00035 -0.00271
Fe4 0.00048 0.00072 0.00026
Ni1 -0.00030 0.00002 -0.00012
Ni2 0.00889 0.00537 -0.01494
Ni3 0.00011 0.00027 0.00132
Ni4 -0.00886 0.00438 -0.01513
Zn1 0.00073 0.00027 -0.00128
Zn2 0.00003 -0.00014 0.00187
Zn3 0.00009 0.00018 -0.00093
Zn4 0.00006 0.00011 0.00178
I1 -0.00067 0.00233 0.06935
I2 0.00568 -0.00350 -0.00869
I3 -0.00025 0.00230 -0.00227
I4 0.00043 0.00004 0.00004
I5 -0.00041 0.00000 -0.00048
I6 0.00089 -0.00027 -0.00051
I7 -0.00794 -0.00466 -0.00950
I8 0.00058 0.00041 -0.00056
I9 -0.00035 0.00004 0.00024
I10 -0.00017 -0.00035 -0.00077
I11 -0.00074 -0.00042 -0.00036
I12 -0.00047 0.00013 0.00255
I13 0.00158 -0.00023 0.00277
I14 0.00054 0.00859 -0.01053
I15 0.00239 -0.00138 -0.00268
I16 -0.00083 -0.00024 0.00040
I17 0.00054 0.00048 0.00006
I18 -0.00039 0.00006 -0.00077
I19 0.00061 0.00022 0.00173
I20 0.00046 0.00022 -0.00067
I21 -0.00015 -0.00035 0.00061
I22 -0.00046 -0.00010 -0.00095
I23 0.00037 -0.00041 0.00046
I24 -0.00108 -0.00103 0.00342

I2 moved by 0.01500 0.00001 0.00000; energy -235247.492883
Fe1 0.01074 0.00632 -0.01152
Fe2 -0.00072 -0.00025 -0.00011
Fe3 0.00894 -0.00411 0.00779
Fe4 0.00053 0.00065 -0.00013
Ni1 -0.00037 0.00001 -0.00038
Ni2 0.00486 -0.00069 -0.00078
Ni3 0.00001 0.00031 0.00104
Ni4 -0.00151 -0.00006 -0.00052
Zn1 0.00021 -0.00007 -0.00153
Zn2 0.00019 -0.00004 0.00145
Zn3 0.00004 0.00022 -0.00142
Zn4 0.00013 0.00014 0.00143
I1 0.00291 -0.00347 -0.00585
I2 -0.06111 -0.00253 0.00357
I3 0.00029 0.00015 0.00046
I4 0.00139 -0.00049 0.00157
I5 -0.00041 -0.00004 -0.00032
I6 0.00092 -0.00025 -0.00032
I7 0.02173 -0.00045 -0.00025
I8 0.00051 0.00034 -0.00041
I9 -0.00047 -0.00003 0.00083
I10 -0.00015 -0.00038 -0.00080
I11 -0.00082 -0.00041 -0.00013
I12 0.00089 0.00066 -0.00044
I13 -0.00108 -0.00080 0.00111
I14 0.00411 -0.00864 -0.00102
I15 0.00061 0.00016 0.00034
I16 -0.00092 -0.00026 0.00053
I17 0.00063 0.00049 0.00020
I18 -0.00039 0.00008 -0.00063
I19 0.00401 0.00986 0.00041
I20 0.00037 0.00019 -0.00051
I21 -0.00021 -0.00040 0.00073
I22 -0.00039 -0.00002 -0.00080
I23 0.00134 0.00001 -0.00074
I24 0.00317 0.00379 0.00716

I2 moved by -0.01500 -0.00001 0.00000; energy -235247.492909
Fe1 -0.01449 -0.00728 0.01199
Fe2 -0.00072 -0.00041 -0.00017
Fe3 -0.00672 0.00389 -0.00693
Fe4 0.00038 0.00075 -0.00012
Ni1 -0.00026 0.00003 -0.00048
Ni2 -0.00540 0.00092 0.00136
Ni3 0.00026 0.00025 0.00096
Ni4 0.00060 -0.00027 -0.00048
Zn1 0.00002 -0.00009 -0.00162
Zn2 0.00025 -0.00003 0.00139
Zn3 0.00010 0.00009 -0.00162
Zn4 0.00014 0.00017 0.00138
I1 -0.00348 0.00406 0.00723
I2 0.05942 0.00317 -0.00590
I3 0.00037 0.00017 0.00042
I4 -0.00054 0.00060 -0.00147
I5 -0.00039 -0.00002 -0.00029
I6 0.00092 -0.00025 -0.00033
I7 -0.02253 -0.00057 0.00034
I8 0.00050 0.00033 -0.00038
I9 -0.00049 -0.00004 0.00094
I10 -0.00025 -0.00035 -0.00077
I11 -0.00066 -0.00039 -0.00010
I12 0.00046 0.00027 -0.00030
I13 0.00320 0.00008 -0.00001
I14 -0.00305 0.00830 -0.00012
I15 0.00041 0.00038 0.00050
I16 -0.00068 -0.00018 0.00067
I17 0.00040 0.00050 0.00026
I18 -0.00037 0.00005 -0.00065
I19 -0.00317 -0.00952 -0.00079
I20 0.00035 0.00019 -0.00050
I21 -0.00022 -0.00038 0.00072
I22 -0.00036 -0.00008 -0.00076
I23 -0.00058 -0.00087 0.00207
I24 -0.00340 -0.00345 -0.00642

I2 moved by 0.00723 0.01314 0.00000; energy -235247.492915
Fe1 0.00988 0.00824 -0.01174
Fe2 -0.00058 -0.00040 -0.00015
Fe3 0.00043 0.00345 -0.00085
Fe4 0.00034 0.00060 -0.00014
Ni1 -0.00035 0.00003 -0.00041
Ni2 0.00204 0.00840 0.00573
Ni3 0.00009 0.00045 0.00101
Ni4 -0.00085 -0.00119 -0.00052
Zn1 0.00015 -0.00012 -0.00148
Zn2 0.00021 -0.00003 0.00143
Zn3 0.00013 0.00023 -0.00149
Zn4 0.00012 0.00013 0.00143
I1 -0.00163 -0.00216 0.00062
I2 -0.03204 -0.04773 0.00583
I3 0.00031 0.00012 0.00047
I4 0.00030 -0.00007 -0.00001
I5 -0.00040 -0.00006 -0.00032
I6 0.00091 -0.00025 -0.00033
I7 0.01032 -0.00201 0.00038
I8 0.00051 0.00033 -0.00040
I9 -0.00049 -0.00003 0.00090
I10 -0.00017 -0.00039 -0.00080
I11 -0.00078 -0.00048 -0.00011
I12 0.00095 0.00053 -0.00051
I13 -0.00026 0.00356 -0.00490
I14 -0.00512 0.00710 -0.00090
I15 0.00047 0.00041 0.00033
I16 -0.00082 0.00097 0.00224
I17 0.00055 0.00064 0.00020
I18 -0.00039 0.00004 -0.00062
I19 0.01058 0.01854 -0.00044
I20 0.00036 0.00020 -0.00051
I21 -0.00022 -0.00039 0.00068
I22 -0.00036 0.00000 -0.00079
I23 0.00138 -0.00008 -0.00074
I24 0.00440 0.00144 0.00692

I2 moved by -0.00723 -0.01314 0.00000; energy -235247.492930
Fe1 -0.01376 -0.00903 0.01223
Fe2 -0.00086 -0.00026 -0.00013
Fe3 0.00114 -0.00321 0.00110
Fe4 0.00057 0.00080 -0.00011
Ni1 -0.00028 0.00001 -0.00046
Ni2 -0.00260 -0.00732 -0.00454
Ni3 0.00018 0.00011 0.00099
Ni4 -0.00006 0.00087 -0.00048
Zn1 0.00008 -0.00004 -0.00167
Zn2 0.00023 -0.00004 0.00141
Zn3 0.00000 0.00008 -0.00155
Zn4 0.00015 0.00018 0.00139
I1 0.00108 0.00269 0.00065
I2 0.03101 0.04708 -0.00816
I3 0.00035 0.00020 0.00041
I4 0.00056 0.00017 0.00015
I5 -0.00041 0.00000 -0.00029
I6 0.00092 -0.00025 -0.00033
I7 -0.01112 0.00099 -0.00031
I8 0.00050 0.00033 -0.00039
I9 -0.00047 -0.00004 0.00087
I10 -0.00022 -0.00034 -0.00077
I11 -0.00069 -0.00032 -0.00011
I12 0.00040 0.00042 -0.00022
I13 0.00242 -0.00434 0.00609
I14 0.00619 -0.00746 -0.00024
I15 0.00055 0.00013 0.00052
I16 -0.00076 -0.00143 -0.00107
I17 0.00046 0.00035 0.00025
I18 -0.00037 0.00008 -0.00066
I19 -0.00970 -0.01817 0.00006
I20 0.00036 0.00019 -0.00051
I21 -0.00022 -0.00039 0.00077
I22 -0.00039 -0.00010 -0.00077
I23 -0.00061 -0.00080 0.00208
I24 -0.00463 -0.00115 -0.00619

I2 moved by 0.00068 0.00041 0.01498; energy -235247.492844
Fe1 -0.01562 -0.00922 0.01660
Fe2 -0.00038 -0.00012 -0.00038
Fe3 0.01087 -0.00601 0.01328
Fe4 0.00006 0.00079 -0.00032
Ni1 -0.00028 0.00003 -0.00087
Ni2 -0.00056 0.00871 0.01421
Ni3 0.00009 -0.00020 0.00087
Ni4 -0.00038 0.00002 0.00216
Zn1 0.00013 -0.00042 -0.00214
Zn2 0.00032 0.00001 0.00092
Zn3 -0.00023 0.00033 -0.00209
Zn4 0.00022 0.00022 0.00091
I1 -0.00680 0.00449 0.00887
I2 0.00101 0.00373 -0.06717
I3 0.00043 0.00021 0.00049
I4 0.00194 -0.00067 0.00226
I5 -0.00044 -0.00003 -0.00025
I6 0.00092 -0.00021 -0.00025
I7 0.00033 0.00001 -0.00269
I8 0.00042 0.00028 -0.00020
I9 -0.00061 -0.00006 0.00122
I10 -0.00006 -0.00034 -0.00050
I11 -0.00078 -0.00042 -0.00025
I12 0.00068 0.00037 -0.00177
I13 0.00150 -0.00688 0.00744
I14 0.00004 -0.00060 -0.00309
I15 0.00072 0.00038 0.00097
I16 -0.00078 0.00135 0.00261
I17 0.00054 0.00049 0.00074
I18 -0.00034 0.00005 -0.00059
I19 0.00168 0.00056 -0.00308
I20 0.00027 0.00014 -0.00030
I21 -0.00031 -0.00050 0.00107
I22 -0.00029 0.00005 -0.00050
I23 -0.00088 -0.00099 0.00243
I24 0.00656 0.00443 0.00939

I2 moved by -0.00068 -0.00041 -0.01498; energy -235247.492865
Fe1 0.01201 0.00847 -0.01668
Fe2 -0.00107 -0.00055 0.00011
Fe3 -0.00877 0.00593 -0.01280
Fe4 0.00086 0.00061 0.00007
Ni1 -0.00035 0.00001 0.00001
Ni2 -0.00001 -0.00788 -0.01329
Ni3 0.00018 0.00077 0.00113
Ni4 -0.00053 -0.00033 -0.00316
Zn1 0.00011 0.00026 -0.00100
Zn2 0.00012 -0.00008 0.00192
Zn3 0.00036 -0.00002 -0.00094
Zn4 0.00005 0.00009 0.00191
I1 0.00607 -0.00383 -0.00737
I2 -0.00272 -0.00389 0.06511
I3 0.00023 0.00011 0.00039
I4 -0.00115 0.00079 -0.00222
I5 -0.00037 -0.00003 -0.00036
I6 0.00092 -0.00029 -0.00040
I7 -0.00115 -0.00102 0.00277
I8 0.00059 0.00039 -0.00059
I9 -0.00034 -0.00001 0.00054
I10 -0.00034 -0.00039 -0.00107
I11 -0.00071 -0.00039 0.00001
I12 0.00069 0.00055 0.00102
I13 0.00063 0.00598 -0.00614
I14 0.00105 0.00023 0.00197
I15 0.00030 0.00016 -0.00014
I16 -0.00083 -0.00185 -0.00151
I17 0.00050 0.00050 -0.00028
I18 -0.00043 0.00008 -0.00069
I19 -0.00084 -0.00027 0.00270
I20 0.00045 0.00024 -0.00071
I21 -0.00013 -0.00028 0.00038
I22 -0.00046 -0.00016 -0.00107
I23 0.00169 0.00013 -0.00113
I24 -0.00663 -0.00402 -0.00848

I3 moved by 0.01500 0.00001 0.00000; energy -235247.492942
Fe1 -0.00167 -0.00038 -0.00041
Fe2 -0.00070 -0.00036 -0.00032
Fe3 0.00094 0.00020 0.00008
Fe4 0.00041 0.00066 -0.00030
Ni1 -0.00031 0.00007 -0.00059
Ni2 0.00015 0.00011 0.00019
Ni3 0.00014 0.00029 0.00086
Ni4 -0.00074 -0.00006 -0.00066
Zn1 0.02780 -0.01744 0.02137
Zn2 0.00054 0.00028 0.00122
Zn3 -0.00006 0.00048 -0.00047
Zn4 -0.00059 -0.00071 -0.00045
I1 -0.00054 -0.00005 0.00127
I2 -0.00090 -0.00008 -0.00039
I3 -0.05462 0.02503 -0.02553
I4 0.00042 0.00006 0.00014
I5 -0.00040 -0.00004 -0.00022
I6 0.00091 -0.00025 -0.00024
I7 -0.00036 -0.00045 0.00002
I8 0.00046 0.00030 -0.00022
I9 0.00020 -0.00159 0.00311
I10 0.00317 0.00508 -0.00015
I11 -0.00072 -0.00040 -0.00001
I12 0.00150 0.00132 0.00133
I13 0.00194 -0.00151 -0.00125
I14 0.00062 -0.00027 -0.00037
I15 0.00626 -0.01145 0.00042
I16 -0.00077 -0.00022 0.00069
I17 0.00050 0.00048 0.00030
I18 -0.00038 0.00006 -0.00056
I19 0.00041 0.00016 -0.00020
I20 0.00032 0.00016 -0.00021
I21 0.00077 -0.00098 -0.00201
I22 0.01517 0.00175 0.00244
I23 0.00037 -0.00043 0.00076
I24 -0.00023 0.00015 0.00036

I3 moved by -0.01500 -0.00001 0.00000; energy -235247.492939
Fe1 -0.00138 -0.00003 0.00013
Fe2 -0.00074 -0.00030 0.00004
Fe3 0.00066 -0.00002 0.00018
Fe4 0.00050 0.00074 0.00006
Ni1 -0.00032 -0.00003 -0.00027
Ni2 -0.00072 0.00014 0.00038
Ni3 0.00013 0.00027 0.00114
Ni4 -0.00017 -0.00026 -0.00033
Zn1 -0.02639 0.01609 -0.02330
Zn2 -0.00010 -0.00036 0.00163
Zn3 0.00021 -0.00041 -0.00270
Zn4 0.00087 0.00101 0.00324
I1 -0.00001 0.00058 0.00005
I2 -0.00081 -0.00009 -0.00059
I3 0.05402 -0.02323 0.02526
I4 0.00042 0.00006 -0.00003
I5 -0.00040 -0.00005 -0.00037
I6 0.00088 -0.00025 -0.00046
I7 -0.00040 -0.00054 -0.00002
I8 0.00056 0.00036 -0.00057
I9 -0.00117 0.00152 -0.00136
I10 -0.00358 -0.00582 -0.00142
I11 -0.00073 -0.00041 -0.00019
I12 -0.00019 -0.00043 -0.00206
I13 0.00015 0.00073 0.00242
I14 0.00043 -0.00007 -0.00076
I15 -0.00523 0.01201 0.00045
I16 -0.00078 -0.00022 0.00055
I17 0.00049 0.00051 0.00011
I18 -0.00038 0.00005 -0.00070
I19 0.00042 0.00016 -0.00019
I20 0.00040 0.00022 -0.00080
I21 -0.00118 0.00019 0.00345
I22 -0.01586 -0.00186 -0.00386
I23 0.00037 -0.00043 0.00059
I24 0.00001 0.00013 0.00031

I3 moved by 0.00723 0.01314 0.00000; energy -235247.492941
Fe1 -0.00176 -0.00023 -0.00042
Fe2 -0.00074 -0.00031 -0.00031
Fe3 0.00106 0.00044 0.00002
Fe4 0.00045 0.00068 -0.00027
Ni1 -0.00027 0.00001 -0.00059
Ni2 -0.00009 0.00013 0.00024
Ni3 0.00010 0.00027 0.00084
Ni4 -0.00053 -0.00048 -0.00066
Zn1 0.00025 -0.00029 -0.00061
Zn2 -0.00089 -0.00027 -0.00043
Zn3 -0.00168 0.03291 0.02156
Zn4 0.00057 0.00028 0.00121
I1 -0.00078 0.00148 -0.00101
I2 -0.00089 -0.00011 -0.00040
I3 -0.00435 -0.06006 -0.02590
I4 0.00042 0.00007 0.00012
I5 -0.00040 -0.00004 -0.00022
I6 0.00090 -0.00025 -0.00028
I7 -0.00038 -0.00050 0.00000
I8 0.00046 0.00030 -0.00022
I9 -0.00052 0.00112 -0.00186
I10 0.00877 0.01226 0.00245
I11 -0.00071 -0.00041 -0.00001
I12 0.00174 0.00098 0.00142
I13 0.00062 -0.00044 0.00127
I14 0.00048 -0.00004 -0.00035
I15 -0.00699 0.01099 0.00043
I16 -0.00077 -0.00022 0.00071
I17 0.00050 0.00050 0.00030
I18 -0.00038 0.00006 -0.00053
I19 0.00047 0.00016 -0.00018
I20 0.00031 0.00017 -0.00021
I21 -0.00126 0.00096 0.00297
I22 0.00607 0.00027 -0.00016
I23 0.00037 -0.00042 0.00076
I24 -0.00016 0.00002 0.00036

I3 moved by -0.00723 -0.01314 0.00000; energy -235247.492939
Fe1 -0.00129 -0.00017 0.00014
Fe2 -0.00070 -0.00035 0.00004
Fe3 0.00054 -0.00025 0.00025
Fe4 0.00046 0.00072 0.00003
Ni1 -0.00035 0.00003 -0.00027
Ni2 -0.00047 0.00011 0.00033
Ni3 0.00017 0.00029 0.00116
Ni4 -0.00037 0.00016 -0.00033
Zn1 -0.00021 0.00025 -0.00266
Zn2 0.00133 0.00020 0.00324
Zn3 0.00134 -0.03099 -0.02337
Zn4 -0.00031 0.00002 0.00161
I1 0.00021 -0.00093 0.00228
I2 -0.00082 -0.00005 -0.00058
I3 0.00569 0.05857 0.02562
I4 0.00042 0.00005 -0.00001
I5 -0.00040 -0.00005 -0.00037
I6 0.00089 -0.00025 -0.00043
I7 -0.00038 -0.00049 -0.00001
I8 0.00056 0.00036 -0.00057
I9 -0.00043 -0.00117 0.00362
I10 -0.00914 -0.01293 -0.00387
I11 -0.00073 -0.00040 -0.00019
I12 -0.00044 -0.00006 -0.00214
I13 0.00145 -0.00030 -0.00005
I14 0.00056 -0.00029 -0.00078
I15 0.00804 -0.01046 0.00043
I16 -0.00078 -0.00022 0.00053
I17 0.00049 0.00049 0.00011
I18 -0.00038 0.00004 -0.00073
I19 0.00037 0.00017 -0.00020
I20 0.00041 0.00022 -0.00080
I21 0.00082 -0.00175 -0.00153
I22 -0.00684 -0.00038 -0.00140
I23 0.00038 -0.00043 0.00059
I24 -0.00006 0.00025 0.00031

I3 moved by 0.00068 0.00041 0.01498; energy -235247.492879
Fe1 -0.00159 -0.00022 -0.00043
Fe2 -0.00082 -0.00040 -0.00061
Fe3 0.00091 0.00044 -0.00002
Fe4 0.00048 0.00065 -0.00059
Ni1 -0.00032 0.00003 -0.00082
Ni2 0.00009 -0.00009 0.00020
Ni3 0.00015 0.00036 0.00057
Ni4 -0.00100 -0.00051 -0.00075
Zn1 0.02385 -0.01385 0.01873
Zn2 0.00140 0.00069 0.00241
Zn3 -0.00046 0.02775 0.01889
Zn4 0.00134 0.00084 0.00240
I1 0.00020 -0.00173 0.00336
I2 -0.00084 -0.00005 -0.00042
I3 -0.02726 -0.01658 -0.06135
I4 0.00043 0.00006 0.00027
I5 -0.00040 -0.00003 -0.00010
I6 0.00090 -0.00026 -0.00017
I7 -0.00041 -0.00041 0.00008
I8 0.00021 0.00016 -0.00077
I9 0.00114 -0.00406 0.00774
I10 0.00072 0.00184 -0.00113
I11 -0.00070 -0.00041 0.00013
I12 0.00227 0.00162 0.00227
I13 -0.00063 0.00117 0.00359
I14 0.00043 -0.00021 -0.00001
I15 0.00047 0.00023 -0.00091
I16 -0.00076 -0.00021 0.00086
I17 0.00053 0.00051 0.00047
I18 -0.00039 0.00006 -0.00046
I19 0.00048 0.00009 -0.00012
I20 0.00018 0.00009 -0.00086
I21 -0.00297 0.00298 0.00760
I22 0.00202 -0.00030 -0.00114
I23 0.00036 -0.00042 0.00086
I24 -0.00004 0.00018 0.00023

I3 moved by -0.00068 -0.00041 -0.01498; energy -235247.492868
Fe1 -0.00145 -0.00018 0.00014
Fe2 -0.00061 -0.00025 0.00034
Fe3 0.00069 -0.00026 0.00028
Fe4 0.00043 0.00075 0.00036
Ni1 -0.00031 0.00001 -0.00004
Ni2 -0.00066 0.00034 0.00036
Ni3 0.00012 0.00020 0.00143
Ni4 0.00011 0.00020 -0.00024
Zn1 -0.02273 0.01311 -0.02168
Zn2 -0.00097 -0.00077 0.00045
Zn3 0.00053 -0.02638 -0.02173
Zn4 -0.00108 -0.00053 0.00043
I1 -0.00078 0.00236 -0.00215
I2 -0.00087 -0.00011 -0.00054
I3 0.02711 0.01643 0.06183
I4 0.00041 0.00005 -0.00016
I5 -0.00040 -0.00005 -0.00050
I6 0.00089 -0.00024 -0.00053
I7 -0.00036 -0.00059 -0.00008
I8 0.00081 0.00051 -0.00003
I9 -0.00207 0.00390 -0.00580
I10 -0.00111 -0.00256 -0.00048
I11 -0.00074 -0.00039 -0.00034
I12 -0.00102 -0.00075 -0.00307
I13 0.00277 -0.00199 -0.00249
I14 0.00062 -0.00013 -0.00113
I15 0.00057 0.00032 0.00179
I16 -0.00079 -0.00023 0.00037
I17 0.00046 0.00048 -0.00005
I18 -0.00037 0.00005 -0.00080
I19 0.00036 0.00023 -0.00027
I20 0.00054 0.00030 -0.00016
I21 0.00246 -0.00369 -0.00597
I22 -0.00276 0.00020 -0.00047
I23 0.00038 -0.00044 0.00048
I24 -0.00018 0.00010 0.00045

I4 moved by 0.01500 0.00001 0.00000; energy -235247.492938
Fe1 -0.00146 -0.00020 -0.00015
Fe2 0.00218 -0.00200 0.00024
Fe3 0.00047 0.00011 0.00011
Fe4 -0.00072 0.00059 -0.00018
Ni1 0.01022 -0.00304 -0.00776
Ni2 -0.00026 0.00010 0.00025
Ni3 0.01164 0.00393 0.00917
Ni4 -0.00044 -0.00016 -0.00046
Zn1 0.00014 -0.00008 -0.00157
Zn2 0.00022 -0.00006 0.00150
Zn3 0.00007 0.00017 -0.00153
Zn4 0.00006 0.00013 0.00143
I1 -0.00026 0.00028 0.00065
I2 0.00010 -0.00076 0.00106
I3 0.00033 0.00016 0.00045
I4 -0.05506 -0.00029 -0.00063
I5 -0.00349 0.00000 -0.00032
I6 0.00451 0.00328 -0.00718
I7 0.00049 0.00006 -0.00123
I8 0.00054 0.00031 -0.00036
I9 -0.00053 -0.00002 0.00089
I10 -0.00019 -0.00036 -0.00077
I11 0.00286 0.00931 -0.00108
I12 0.00063 0.00048 -0.00040
I13 0.00103 -0.00041 0.00063
I14 0.00040 -0.00024 -0.00065
I15 0.00051 0.00027 0.00042
I16 0.00283 -0.00873 0.00115
I17 0.00371 -0.00270 0.00661
I18 -0.00112 0.00016 -0.00048
I19 0.00034 0.00015 -0.00022
I20 0.00035 0.00025 -0.00057
I21 -0.00021 -0.00042 0.00072
I22 -0.00038 -0.00005 -0.00081
I23 0.02055 -0.00037 0.00069
I24 -0.00009 0.00015 0.00035

I4 moved by -0.01500 -0.00001 0.00000; energy -235247.492925
Fe1 -0.00158 -0.00021 -0.00014
Fe2 -0.00360 0.00126 -0.00047
Fe3 0.00113 0.00009 0.00015
Fe4 0.00163 0.00081 -0.00006
Ni1 -0.01003 0.00263 0.00622
Ni2 -0.00030 0.00013 0.00032
Ni3 -0.01223 -0.00388 -0.00790
Ni4 -0.00047 -0.00017 -0.00053
Zn1 0.00009 -0.00008 -0.00158
Zn2 0.00022 -0.00001 0.00133
Zn3 0.00007 0.00014 -0.00152
Zn4 0.00021 0.00018 0.00138
I1 -0.00031 0.00028 0.00065
I2 -0.00181 0.00059 -0.00198
I3 0.00033 0.00016 0.00043
I4 0.05594 0.00140 0.00216
I5 0.00269 0.00000 -0.00019
I6 -0.00268 -0.00373 0.00643
I7 -0.00128 -0.00107 0.00128
I8 0.00048 0.00036 -0.00043
I9 -0.00043 -0.00004 0.00088
I10 -0.00020 -0.00037 -0.00079
I11 -0.00433 -0.01012 0.00085
I12 0.00070 0.00043 -0.00031
I13 0.00107 -0.00035 0.00055
I14 0.00065 -0.00013 -0.00050
I15 0.00051 0.00027 0.00042
I16 -0.00441 0.00828 0.00007
I17 -0.00271 0.00372 -0.00623
I18 0.00035 -0.00005 -0.00081
I19 0.00050 0.00016 -0.00017
I20 0.00037 0.00013 -0.00044
I21 -0.00023 -0.00036 0.00073
I22 -0.00037 -0.00005 -0.00075
I23 -0.01982 -0.00053 0.00063
I24 -0.00013 0.00013 0.00032

I4 moved by 0.00723 0.01314 0.00000; energy -235247.492914
Fe1 -0.00150 -0.00017 -0.00014
Fe2 -0.00020 0.01083 -0.00917
Fe3 0.00068 -0.00004 0.00007
Fe4 -0.00024 -0.00018 -0.00020
Ni1 0.00212 0.00476 -0.00011
Ni2 -0.00026 0.00009 0.00025
Ni3 0.00847 0.00834 0.00893
Ni4 -0.00046 -0.00020 -0.00050
Zn1 0.00013 -0.00006 -0.00159
Zn2 0.00021 -0.00001 0.00148
Zn3 0.00007 0.00015 -0.00156
Zn4 0.00008 0.00011 0.00140
I1 -0.00027 0.00031 0.00065
I2 -0.00088 -0.00026 -0.00038
I3 0.00033 0.00017 0.00045
I4 -0.02660 -0.05160 0.00135
I5 -0.00192 0.00513 0.00734
I6 0.00600 0.00109 -0.00748
I7 0.00039 -0.00009 -0.00107
I8 0.00056 0.00027 -0.00044
I9 -0.00050 -0.00009 0.00090
I10 -0.00019 -0.00036 -0.00076
I11 0.00949 0.01803 -0.00019
I12 0.00067 0.00045 -0.00034
I13 0.00101 -0.00042 0.00063
I14 0.00045 0.00072 0.00051
I15 0.00052 0.00027 0.00044
I16 -0.00652 0.00715 0.00126
I17 -0.00116 -0.00168 -0.00040
I18 -0.00064 -0.00065 -0.00051
I19 0.00038 0.00010 -0.00022
I20 0.00035 0.00022 -0.00047
I21 -0.00024 -0.00037 0.00074
I22 -0.00037 -0.00005 -0.00080
I23 0.01018 -0.00205 -0.00041
I24 -0.00011 0.00012 0.00032

I4 moved by -0.00723 -0.01314 0.00000; energy -235247.492906
Fe1 -0.00155 -0.00024 -0.00014
Fe2 -0.00131 -0.01068 0.00826
Fe3 0.00093 0.00022 0.00019
Fe4 0.00115 0.00158 -0.00003
Ni1 -0.00278 -0.00468 -0.00073
Ni2 -0.00030 0.00015 0.00032
Ni3 -0.00905 -0.00824 -0.00763
Ni4 -0.00045 -0.00012 -0.00049
Zn1 0.00011 -0.00010 -0.00157
Zn2 0.00023 -0.00006 0.00136
Zn3 0.00006 0.00016 -0.00149
Zn4 0.00019 0.00020 0.00141
I1 -0.00030 0.00024 0.00065
I2 -0.00086 0.00011 -0.00060
I3 0.00033 0.00015 0.00044
I4 0.02834 0.05140 0.00018
I5 0.00115 -0.00521 -0.00801
I6 -0.00416 -0.00160 0.00672
I7 -0.00118 -0.00091 0.00110
I8 0.00045 0.00039 -0.00035
I9 -0.00046 0.00002 0.00087
I10 -0.00021 -0.00037 -0.00081
I11 -0.01101 -0.01886 -0.00007
I12 0.00065 0.00047 -0.00036
I13 0.00108 -0.00034 0.00055
I14 0.00060 -0.00105 -0.00161
I15 0.00051 0.00027 0.00040
I16 0.00500 -0.00760 -0.00004
I17 0.00221 0.00264 0.00092
I18 -0.00011 0.00078 -0.00076
I19 0.00046 0.00022 -0.00017
I20 0.00036 0.00017 -0.00054
I21 -0.00020 -0.00041 0.00072
I22 -0.00038 -0.00005 -0.00076
I23 -0.00942 0.00118 0.00175
I24 -0.00012 0.00017 0.00035

I4 moved by 0.00068 0.00041 0.01498; energy -235247.492849
Fe1 -0.00150 -0.00010 -0.00039
Fe2 -0.00059 -0.01197 0.01228
Fe3 0.00083 0.00016 -0.00028
Fe4 0.00052 0.00091 0.00277
Ni1 -0.00725 0.00436 0.01335
Ni2 -0.00032 0.00009 0.00012
Ni3 0.00981 0.00583 0.01685
Ni4 -0.00042 -0.00019 -0.00066
Zn1 0.00012 -0.00008 -0.00216
Zn2 0.00012 -0.00010 0.00094
Zn3 0.00002 0.00013 -0.00195
Zn4 0.00018 0.00018 0.00101
I1 -0.00029 0.00028 0.00070
I2 0.00070 -0.00106 0.00183
I3 0.00041 0.00019 0.00065
I4 -0.00345 -0.00006 -0.06638
I5 -0.00060 0.00875 0.00977
I6 -0.00586 -0.00401 0.00813
I7 -0.00169 -0.00126 0.00173
I8 0.00050 0.00036 -0.00032
I9 -0.00056 -0.00008 0.00122
I10 -0.00010 -0.00030 -0.00055
I11 -0.00102 0.00110 -0.00304
I12 0.00083 0.00038 -0.00018
I13 0.00090 -0.00048 0.00079
I14 0.00049 0.00129 0.00117
I15 0.00058 0.00033 0.00063
I16 -0.00037 -0.00012 -0.00183
I17 0.00688 -0.00306 0.00848
I18 -0.00024 0.00008 -0.00255
I19 0.00041 0.00013 -0.00032
I20 0.00037 0.00018 -0.00043
I21 -0.00030 -0.00044 0.00098
I22 -0.00031 -0.00001 -0.00053
I23 0.00134 -0.00173 -0.00237
I24 -0.00013 0.00035 0.00056

I4 moved by -0.00068 -0.00041 -0.01498; energy -235247.492840
Fe1 -0.00155 -0.00030 0.00010
Fe2 -0.00083 0.01180 -0.01269
Fe3 0.00078 0.00003 0.00053
Fe4 0.00039 0.00049 -0.00298
Ni1 0.00709 -0.00459 -0.01449
Ni2 -0.00025 0.00015 0.00045
Ni3 -0.01017 -0.00565 -0.01523
Ni4 -0.00048 -0.00013 -0.00033
Zn1 0.00011 -0.00009 -0.00100
Zn2 0.00033 0.00003 0.00188
Zn3 0.00012 0.00018 -0.00111
Zn4 0.00009 0.00013 0.00179
I1 -0.00029 0.00030 0.00063
I2 -0.00240 0.00085 -0.00266
I3 0.00025 0.00014 0.00023
I4 0.00446 0.00031 0.06776
I5 -0.00021 -0.00903 -0.01062
I6 0.00787 0.00360 -0.00897
I7 0.00082 0.00023 -0.00159
I8 0.00051 0.00031 -0.00046
I9 -0.00040 0.00001 0.00056
I10 -0.00030 -0.00042 -0.00101
I11 -0.00048 -0.00187 0.00275
I12 0.00055 0.00055 -0.00057
I13 0.00124 -0.00028 0.00035
I14 0.00057 -0.00159 -0.00224
I15 0.00045 0.00021 0.00022
I16 -0.00123 -0.00029 0.00298
I17 -0.00600 0.00413 -0.00819
I18 -0.00053 0.00006 0.00129
I19 0.00044 0.00016 -0.00009
I20 0.00035 0.00020 -0.00057
I21 -0.00014 -0.00034 0.00049
I22 -0.00044 -0.00009 -0.00102
I23 -0.00059 0.00083 0.00371
I24 -0.00011 -0.00003 0.00013

I5 moved by 0.01500 0.00001 0.00000; energy -235247.492947
Fe1 -0.00153 -0.00020 -0.00014
Fe2 -0.00186 -0.00042 -0.00018
Fe3 0.00082 0.00010 0.00014
Fe4 0.00336 -0.00075 0.00028
Ni1 0.01017 0.00307 0.00696
Ni2 -0.00030 0.00014 0.00025
Ni3 0.00937 -0.00205 -0.00516
Ni4 -0.00048 -0.00019 -0.00046
Zn1 0.00012 -0.00006 -0.00157
Zn2 0.00033 -0.00019 0.00138
Zn3 0.00012 0.00016 -0.00156
Zn4 0.00007 0.00022 0.00136
I1 -0.00032 0.00028 0.00065
I2 -0.00087 -0.00007 -0.00052
I3 0.00033 0.00016 0.00045
I4 -0.00267 -0.00003 -0.00002
I5 -0.05303 -0.00133 0.00022
I6 0.00450 0.00949 -0.00130
I7 -0.00039 -0.00050 0.00005
I8 0.00140 0.00106 -0.00206
I9 -0.00041 0.00002 0.00091
I10 -0.00024 -0.00036 -0.00083
I11 0.00247 0.00287 -0.00642
I12 0.00067 0.00048 -0.00032
I13 0.00105 -0.00041 0.00056
I14 0.00069 -0.00017 -0.00057
I15 0.00052 0.00025 0.00045
I16 0.00239 -0.00334 0.00695
I17 0.00415 -0.00803 0.00078
I18 0.01990 0.00010 -0.00068
I19 0.00039 0.00016 -0.00020
I20 0.00024 0.00020 -0.00058
I21 -0.00018 -0.00038 0.00083
I22 -0.00038 -0.00007 -0.00080
I23 -0.00031 -0.00036 0.00084
I24 -0.00008 0.00014 0.00033

I5 moved by -0.01500 -0.00001 0.00000; energy -235247.492959
Fe1 -0.00152 -0.00020 -0.00014
Fe2 0.00042 -0.00024 -0.00011
Fe3 0.00079 0.00009 0.00013
Fe4 -0.00246 0.00223 -0.00055
Ni1 -0.01001 -0.00258 -0.00717
Ni2 -0.00026 0.00010 0.00032
Ni3 -0.00988 0.00305 0.00781
Ni4 -0.00043 -0.00014 -0.00053
Zn1 0.00011 -0.00010 -0.00158
Zn2 0.00011 0.00011 0.00145
Zn3 0.00001 0.00015 -0.00148
Zn4 0.00020 0.00009 0.00145
I1 -0.00025 0.00028 0.00066
I2 -0.00086 -0.00009 -0.00043
I3 0.00033 0.00016 0.00044
I4 0.00351 0.00006 0.00006
I5 0.05224 0.00036 -0.00215
I6 -0.00267 -0.00998 0.00065
I7 -0.00039 -0.00049 -0.00002
I8 -0.00038 -0.00038 0.00123
I9 -0.00055 -0.00009 0.00086
I10 -0.00016 -0.00037 -0.00074
I11 -0.00395 -0.00371 0.00624
I12 0.00067 0.00044 -0.00039
I13 0.00106 -0.00036 0.00061
I14 0.00036 -0.00018 -0.00057
I15 0.00051 0.00029 0.00040
I16 -0.00397 0.00286 -0.00569
I17 -0.00312 0.00904 -0.00032
I18 -0.02067 0.00005 -0.00055
I19 0.00045 0.00015 -0.00019
I20 0.00048 0.00018 -0.00043
I21 -0.00026 -0.00040 0.00063
I22 -0.00038 -0.00004 -0.00076
I23 0.00106 -0.00051 0.00054
I24 -0.00014 0.00015 0.00034

I5 moved by 0.00723 0.01314 0.00000; energy -235247.492926
Fe1 -0.00152 -0.00020 -0.00017
Fe2 -0.00139 -0.00119 -0.00020
Fe3 0.00081 0.00009 0.00010
Fe4 0.00107 0.01037 -0.00806
Ni1 0.00707 0.00752 0.00673
Ni2 -0.00027 0.00013 0.00027
Ni3 0.00274 0.00489 0.00136
Ni4 -0.00049 -0.00016 -0.00048
Zn1 0.00013 -0.00006 -0.00160
Zn2 0.00022 -0.00002 0.00135
Zn3 0.00009 0.00015 -0.00157
Zn4 0.00009 0.00023 0.00135
I1 -0.00030 0.00030 0.00064
I2 -0.00088 -0.00010 -0.00049
I3 0.00033 0.00017 0.00045
I4 -0.00108 0.00520 0.00773
I5 -0.02689 -0.04914 0.00171
I6 0.01115 0.01823 -0.00044
I7 -0.00038 -0.00052 0.00002
I8 0.00150 0.00065 -0.00190
I9 -0.00046 -0.00003 0.00095
I10 -0.00020 -0.00037 -0.00078
I11 0.00394 0.00071 -0.00669
I12 0.00069 0.00045 -0.00031
I13 0.00103 -0.00041 0.00061
I14 0.00060 -0.00006 -0.00056
I15 0.00051 0.00027 0.00045
I16 -0.00251 -0.00231 -0.00005
I17 -0.00529 0.00792 0.00094
I18 0.00950 -0.00157 -0.00174
I19 0.00040 0.00014 -0.00016
I20 0.00031 0.00007 -0.00058
I21 -0.00016 -0.00035 0.00079
I22 -0.00038 -0.00007 -0.00080
I23 0.00010 -0.00110 0.00081
I24 -0.00010 0.00016 0.00035

I5 moved by -0.00723 -0.01314 0.00000; energy -235247.492933
Fe1 -0.00153 -0.00021 -0.00011
Fe2 -0.00004 0.00053 -0.00009
Fe3 0.00079 0.00010 0.00017
Fe4 -0.00008 -0.00975 0.00842
Ni1 -0.00693 -0.00704 -0.00696
Ni2 -0.00029 0.00011 0.00030
Ni3 -0.00244 -0.00435 0.00062
Ni4 -0.00042 -0.00016 -0.00051
Zn1 0.00011 -0.00011 -0.00154
Zn2 0.00022 -0.00005 0.00148
Zn3 0.00005 0.00016 -0.00148
Zn4 0.00018 0.00008 0.00146
I1 -0.00026 0.00026 0.00067
I2 -0.00084 -0.00006 -0.00047
I3 0.00033 0.00015 0.00043
I4 0.00190 -0.00508 -0.00754
I5 0.02529 0.04937 -0.00364
I6 -0.00929 -0.01872 -0.00019
I7 -0.00039 -0.00047 0.00000
I8 -0.00047 0.00001 0.00108
I9 -0.00050 -0.00004 0.00082
I10 -0.00020 -0.00036 -0.00079
I11 -0.00542 -0.00150 0.00654
I12 0.00064 0.00047 -0.00039
I13 0.00106 -0.00035 0.00058
I14 0.00045 -0.00029 -0.00057
I15 0.00051 0.00027 0.00039
I16 0.00090 0.00189 0.00119
I17 0.00624 -0.00692 -0.00049
I18 -0.01028 0.00170 0.00049
I19 0.00043 0.00017 -0.00023
I20 0.00041 0.00031 -0.00042
I21 -0.00028 -0.00043 0.00067
I22 -0.00037 -0.00003 -0.00076
I23 0.00064 0.00022 0.00056
I24 -0.00013 0.00012 0.00032

I5 moved by 0.00068 0.00041 0.01498; energy -235247.492877
Fe1 -0.00152 -0.00019 -0.00041
Fe2 -0.00063 -0.00011 0.00278
Fe3 0.00084 -0.00005 -0.00025
Fe4 0.00065 -0.01096 0.01247
Ni1 0.00825 0.00489 0.01473
Ni2 -0.00043 0.00021 -0.00008
Ni3 -0.00687 0.00478 0.01496
Ni4 -0.00031 -0.00009 -0.00086
Zn1 0.00008 -0.00006 -0.00207
Zn2 -0.00006 0.00028 0.00108
Zn3 0.00007 0.00012 -0.00203
Zn4 0.00029 -0.00026 0.00108
I1 -0.00029 0.00022 0.00084
I2 -0.00090 -0.00009 -0.00041
I3 0.00041 0.00020 0.00063
I4 0.00021 0.00911 0.01039
I5 -0.00175 0.00074 -0.06279
I6 0.00071 0.00136 -0.00331
I7 -0.00040 -0.00049 0.00008
I8 -0.00102 -0.00049 0.00183
I9 -0.00061 -0.00030 0.00110
I10 -0.00007 -0.00035 -0.00053
I11 -0.00725 -0.00398 0.00807
I12 0.00072 0.00050 -0.00019
I13 0.00101 -0.00035 0.00075
I14 0.00053 -0.00020 -0.00010
I15 0.00060 0.00032 0.00066
I16 0.00570 -0.00382 0.00893
I17 0.00101 0.00058 -0.00251
I18 0.00068 -0.00123 -0.00381
I19 0.00043 0.00015 -0.00015
I20 0.00033 0.00018 -0.00062
I21 -0.00051 -0.00039 0.00099
I22 -0.00030 0.00005 -0.00051
I23 0.00054 -0.00041 -0.00119
I24 -0.00012 0.00014 0.00047

I5 moved by -0.00068 -0.00041 -0.01498; energy -235247.492893
Fe1 -0.00153 -0.00022 0.00014
Fe2 -0.00081 -0.00055 -0.00308
Fe3 0.00076 0.00023 0.00053
Fe4 0.00025 0.01187 -0.01256
Ni1 -0.00828 -0.00451 -0.01521
Ni2 -0.00013 0.00003 0.00066
Ni3 0.00668 -0.00397 -0.01268
Ni4 -0.00059 -0.00023 -0.00012
Zn1 0.00015 -0.00010 -0.00107
Zn2 0.00052 -0.00036 0.00175
Zn3 0.00006 0.00020 -0.00101
Zn4 -0.00002 0.00058 0.00174
I1 -0.00029 0.00035 0.00048
I2 -0.00086 -0.00008 -0.00052
I3 0.00025 0.00011 0.00024
I4 0.00065 -0.00879 -0.01001
I5 0.00075 -0.00097 0.06080
I6 0.00114 -0.00189 0.00270
I7 -0.00042 -0.00051 -0.00002
I8 0.00209 0.00119 -0.00269
I9 -0.00035 0.00023 0.00066
I10 -0.00033 -0.00038 -0.00105
I11 0.00560 0.00309 -0.00812
I12 0.00065 0.00043 -0.00056
I13 0.00113 -0.00041 0.00038
I14 0.00054 -0.00016 -0.00105
I15 0.00042 0.00022 0.00017
I16 -0.00714 0.00331 -0.00755
I17 0.00002 0.00039 0.00301
I18 -0.00145 0.00138 0.00255
I19 0.00043 0.00015 -0.00026
I20 0.00039 0.00021 -0.00038
I21 0.00008 -0.00039 0.00045
I22 -0.00045 -0.00016 -0.00105
I23 0.00023 -0.00046 0.00252
I24 -0.00012 0.00017 0.00020

I6 moved by 0.01500 0.00001 0.00000; energy -235247.492906
Fe1 -0.00153 -0.00019 -0.00018
Fe2 0.00706 -0.00434 -0.00752
Fe3 0.00078 0.00007 0.00013
Fe4 0.01438 0.00858 0.01305
Ni1 0.00481 -0.00108 0.00060
Ni2 -0.00028 0.00012 0.00026
Ni3 -0.00095 0.00038 0.00101
Ni4 -0.00044 -0.00015 -0.00051
Zn1 0.00008 -0.00010 -0.00160
Zn2 0.00016 0.00004 0.00138
Zn3 0.00007 0.00016 -0.00152
Zn4 0.00031 0.00021 0.00143
I1 -0.00029 0.00031 0.00070
I2 -0.00087 -0.00008 -0.00047
I3 0.00034 0.00016 0.00045
I4 0.00404 0.00385 -0.00706
I5 0.00319 0.00966 -0.00094
I6 -0.05985 -0.00296 -0.00793
I7 -0.00029 -0.00051 0.00003
I8 0.00008 0.00004 -0.00069
I9 -0.00047 -0.00006 0.00097
I10 -0.00019 -0.00038 -0.00081
I11 -0.00288 -0.00077 -0.00069
I12 0.00065 0.00047 -0.00035
I13 0.00109 -0.00038 0.00058
I14 0.00052 -0.00018 -0.00054
I15 0.00051 0.00028 0.00043
I16 -0.00059 -0.00001 0.00064
I17 0.02287 0.00058 0.00064
I18 0.00316 -0.00842 -0.00017
I19 0.00041 0.00014 -0.00021
I20 0.00126 -0.00077 0.00121
I21 -0.00023 -0.00038 0.00073
I22 -0.00034 -0.00005 -0.00065
I23 0.00355 -0.00435 0.00729
I24 -0.00011 0.00012 0.00032

I6 moved by -0.01500 -0.00001 0.00000; energy -235247.492879
Fe1 -0.00151 -0.00021 -0.00010
Fe2 -0.00914 0.00411 0.00784
Fe3 0.00082 0.00011 0.00013
Fe4 -0.01273 -0.00658 -0.01251
Ni1 -0.00546 0.00113 -0.00146
Ni2 -0.00028 0.00012 0.00031
Ni3 0.00122 0.00019 0.00098
Ni4 -0.00046 -0.00017 -0.00048
Zn1 0.00015 -0.00006 -0.00155
Zn2 0.00028 -0.00011 0.00146
Zn3 0.00007 0.00015 -0.00152
Zn4 -0.00003 0.00008 0.00138
I1 -0.00029 0.00026 0.00061
I2 -0.00087 -0.00009 -0.00048
I3 0.00032 0.00016 0.00043
I4 -0.00317 -0.00379 0.00730
I5 -0.00399 -0.00976 0.00035
I6 0.06164 0.00152 0.00580
I7 -0.00051 -0.00049 0.00000
I8 0.00092 0.00065 -0.00007
I9 -0.00049 -0.00001 0.00079
I10 -0.00021 -0.00035 -0.00076
I11 0.00140 -0.00009 0.00039
I12 0.00070 0.00046 -0.00037
I13 0.00102 -0.00038 0.00058
I14 0.00053 -0.00017 -0.00060
I15 0.00051 0.00026 0.00042
I16 -0.00102 -0.00043 0.00051
I17 -0.02183 0.00045 -0.00014
I18 -0.00394 0.00852 -0.00113
I19 0.00043 0.00017 -0.00019
I20 -0.00055 0.00118 -0.00225
I21 -0.00021 -0.00039 0.00073
I22 -0.00041 -0.00005 -0.00091
I23 -0.00280 0.00344 -0.00587
I24 -0.00012 0.00017 0.00036

I6 moved by 0.00723 0.01314 0.00000; energy -235247.492920
Fe1 -0.00151 -0.00020 -0.00014
Fe2 -0.00128 0.00305 0.00078
Fe3 0.00077 0.00008 0.00015
Fe4 0.01392 0.01009 0.01333
Ni1 0.00194 0.00778 -0.00556
Ni2 -0.00028 0.00011 0.00028
Ni3 -0.00027 -0.00076 0.00102
Ni4 -0.00044 -0.00019 -0.00053
Zn1 0.00008 -0.00011 -0.00156
Zn2 0.00023 -0.00002 0.00141
Zn3 0.00007 0.00016 -0.00152
Zn4 0.00035 0.00012 0.00144
I1 -0.00027 0.00028 0.00070
I2 -0.00088 -0.00009 -0.00043
I3 0.00034 0.00016 0.00044
I4 0.00524 0.00155 -0.00682
I5 0.00982 0.01840 0.00008
I6 -0.03073 -0.04841 -0.01036
I7 -0.00035 -0.00036 0.00002
I8 -0.00001 0.00182 0.00173
I9 -0.00049 -0.00002 0.00096
I10 -0.00021 -0.00036 -0.00082
I11 -0.00219 0.00352 0.00532
I12 0.00066 0.00048 -0.00040
I13 0.00108 -0.00035 0.00057
I14 0.00051 -0.00018 -0.00058
I15 0.00051 0.00028 0.00042
I16 -0.00051 -0.00023 0.00073
I17 0.01136 -0.00101 -0.00017
I18 -0.00605 0.00731 -0.00032
I19 0.00043 0.00014 -0.00023
I20 -0.00019 0.00017 -0.00108
I21 -0.00022 -0.00040 0.00072
I22 -0.00038 0.00001 -0.00065
I23 -0.00091 -0.00293 0.00073
I24 -0.00013 0.00012 0.00034

I6 moved by -0.00723 -0.01314 0.00000; energy -235247.492913
Fe1 -0.00154 -0.00021 -0.00014
Fe2 -0.00013 -0.00376 -0.00108
Fe3 0.00083 0.00011 0.00012
Fe4 -0.01212 -0.00827 -0.01276
Ni1 -0.00257 -0.00862 0.00534
Ni2 -0.00028 0.00013 0.00029
Ni3 0.00055 0.00131 0.00097
Ni4 -0.00046 -0.00013 -0.00046
Zn1 0.00016 -0.00005 -0.00159
Zn2 0.00022 -0.00005 0.00142
Zn3 0.00007 0.00015 -0.00153
Zn4 -0.00009 0.00020 0.00137
I1 -0.00031 0.00029 0.00062
I2 -0.00087 -0.00008 -0.00051
I3 0.00033 0.00016 0.00045
I4 -0.00441 -0.00144 0.00703
I5 -0.01065 -0.01851 -0.00066
I6 0.03171 0.04843 0.00821
I7 -0.00045 -0.00063 0.00002
I8 0.00104 -0.00118 -0.00256
I9 -0.00047 -0.00005 0.00081
I10 -0.00019 -0.00037 -0.00075
I11 0.00066 -0.00430 -0.00553
I12 0.00069 0.00044 -0.00033
I13 0.00104 -0.00040 0.00058
I14 0.00054 -0.00017 -0.00056
I15 0.00051 0.00026 0.00043
I16 -0.00107 -0.00021 0.00045
I17 -0.01033 0.00202 0.00067
I18 0.00529 -0.00718 -0.00097
I19 0.00042 0.00016 -0.00017
I20 0.00092 0.00018 0.00010
I21 -0.00021 -0.00038 0.00074
I22 -0.00037 -0.00012 -0.00091
I23 0.00163 0.00210 0.00056
I24 -0.00010 0.00018 0.00034

I6 moved by 0.00068 0.00041 0.01498; energy -235247.492820
Fe1 -0.00166 -0.00010 -0.00056
Fe2 -0.01067 0.00586 0.01271
Fe3 0.00100 0.00022 -0.00029
Fe4 0.01743 0.01148 0.01878
Ni1 0.00032 -0.00845 0.01343
Ni2 -0.00028 0.00011 0.00003
Ni3 -0.00006 0.00002 0.00363
Ni4 -0.00046 -0.00036 -0.00088
Zn1 -0.00008 -0.00020 -0.00206
Zn2 0.00023 -0.00003 0.00081
Zn3 -0.00001 0.00011 -0.00191
Zn4 0.00081 0.00055 0.00111
I1 -0.00024 0.00031 0.00085
I2 -0.00088 -0.00008 -0.00039
I3 0.00044 0.00018 0.00062
I4 -0.00616 -0.00417 0.00869
I5 -0.00096 0.00126 -0.00327
I6 -0.00888 -0.00871 -0.06972
I7 -0.00043 -0.00050 0.00051
I8 -0.00015 0.00310 0.00313
I9 -0.00046 -0.00001 0.00090
I10 -0.00013 -0.00032 -0.00067
I11 -0.00142 0.00622 0.00700
I12 0.00067 0.00041 -0.00017
I13 0.00105 -0.00037 0.00072
I14 0.00053 -0.00019 -0.00050
I15 0.00059 0.00035 0.00059
I16 -0.00077 -0.00011 -0.00083
I17 0.00171 -0.00023 -0.00259
I18 0.00000 0.00043 -0.00279
I19 0.00042 0.00014 -0.00015
I20 0.00218 -0.00158 0.00257
I21 -0.00030 -0.00044 0.00091
I22 -0.00024 0.00004 -0.00008
I23 0.00703 -0.00510 0.00936
I24 -0.00017 0.00017 0.00053

I6 moved by -0.00068 -0.00041 -0.01498; energy -235247.492835
Fe1 -0.00139 -0.00031 0.00029
Fe2 0.00879 -0.00628 -0.01283
Fe3 0.00060 -0.00003 0.00057
Fe4 -0.01573 -0.00959 -0.01866
Ni1 -0.00094 0.00797 -0.01402
Ni2 -0.00028 0.00013 0.00055
Ni3 0.00033 0.00053 -0.00165
Ni4 -0.00045 0.00004 -0.00010
Zn1 0.00032 0.00004 -0.00108
Zn2 0.00021 -0.00004 0.00203
Zn3 0.00015 0.00020 -0.00113
Zn4 -0.00057 -0.00025 0.00171
I1 -0.00034 0.00026 0.00047
I2 -0.00088 -0.00009 -0.00054
I3 0.00022 0.00014 0.00026
I4 0.00688 0.00417 -0.00837
I5 0.00016 -0.00132 0.00270
I6 0.01046 0.00809 0.06793
I7 -0.00039 -0.00050 -0.00045
I8 0.00118 -0.00255 -0.00405
I9 -0.00050 -0.00005 0.00086
I10 -0.00027 -0.00041 -0.00090
I11 -0.00008 -0.00686 -0.00708
I12 0.00070 0.00052 -0.00057
I13 0.00108 -0.00038 0.00042
I14 0.00053 -0.00017 -0.00065
I15 0.00044 0.00018 0.00025
I16 -0.00084 -0.00033 0.00199
I17 -0.00068 0.00124 0.00310
I18 -0.00079 -0.00028 0.00152
I19 0.00043 0.00016 -0.00026
I20 -0.00153 0.00203 -0.00369
I21 -0.00014 -0.00034 0.00054
I22 -0.00051 -0.00014 -0.00151
I23 -0.00612 0.00411 -0.00779
I24 -0.00007 0.00013 0.00015

I7 moved by 0.01500 0.00001 0.00000; energy -235247.492879
Fe1 0.00656 -0.00444 0.00759
Fe2 -0.00064 -0.00037 -0.00014
Fe3 0.01430 0.00745 -0.01228
Fe4 0.00044 0.00077 -0.00009
Ni1 -0.00042 0.00005 -0.00040
Ni2 -0.00134 0.00023 0.00025
Ni3 0.00007 0.00027 0.00105
Ni4 0.00468 -0.00101 -0.00158
Zn1 0.00005 -0.00010 -0.00155
Zn2 0.00024 -0.00004 0.00144
Zn3 0.00009 0.00014 -0.00157
Zn4 0.00013 0.00016 0.00145
I1 0.00333 0.00409 0.00791
I2 0.02127 -0.00005 -0.00072
I3 0.00035 0.00015 0.00042
I4 0.00132 0.00046 -0.00126
I5 -0.00041 -0.00002 -0.00029
I6 0.00102 -0.00025 -0.00037
I7 -0.06208 -0.00404 0.00457
I8 0.00051 0.00033 -0.00041
I9 -0.00047 -0.00003 0.00089
I10 -0.00026 -0.00036 -0.00081
I11 -0.00085 -0.00044 -0.00019
I12 -0.00135 0.00017 0.00012
I13 0.00128 -0.00018 0.00049
I14 0.00413 0.00955 0.00006
I15 0.00049 0.00034 0.00047
I16 -0.00086 -0.00023 0.00060
I17 0.00051 0.00050 0.00022
I18 -0.00039 0.00005 -0.00066
I19 0.00404 -0.00835 -0.00067
I20 0.00036 0.00019 -0.00053
I21 -0.00021 -0.00038 0.00069
I22 -0.00037 -0.00008 -0.00080
I23 0.00134 -0.00097 0.00219
I24 0.00312 -0.00356 -0.00611

I7 moved by -0.01500 -0.00001 0.00000; energy -235247.492891
Fe1 -0.00900 0.00363 -0.00728
Fe2 -0.00079 -0.00029 -0.00013
Fe3 -0.01344 -0.00786 0.01334
Fe4 0.00046 0.00063 -0.00016
Ni1 -0.00020 -0.00001 -0.00047
Ni2 0.00078 -0.00001 0.00031
Ni3 0.00020 0.00028 0.00094
Ni4 -0.00556 0.00068 0.00060
Zn1 0.00018 -0.00006 -0.00160
Zn2 0.00020 -0.00003 0.00140
Zn3 0.00005 0.00018 -0.00148
Zn4 0.00014 0.00014 0.00136
I1 -0.00391 -0.00348 -0.00650
I2 -0.02300 -0.00015 -0.00018
I3 0.00031 0.00017 0.00046
I4 -0.00046 -0.00035 0.00136
I5 -0.00039 -0.00004 -0.00032
I6 0.00081 -0.00025 -0.00030
I7 0.06136 0.00389 -0.00594
I8 0.00050 0.00034 -0.00038
I9 -0.00049 -0.00004 0.00087
I10 -0.00014 -0.00037 -0.00076
I11 -0.00063 -0.00036 -0.00004
I12 0.00269 0.00081 -0.00091
I13 0.00086 -0.00059 0.00062
I14 -0.00308 -0.00988 -0.00117
I15 0.00053 0.00020 0.00038
I16 -0.00073 -0.00021 0.00061
I17 0.00051 0.00050 0.00023
I18 -0.00037 0.00008 -0.00062
I19 -0.00319 0.00867 0.00026
I20 0.00036 0.00019 -0.00048
I21 -0.00023 -0.00040 0.00076
I22 -0.00038 -0.00002 -0.00076
I23 -0.00060 0.00011 -0.00085
I24 -0.00335 0.00390 0.00684

I7 moved by 0.00723 0.01314 0.00000; energy -235247.492901
Fe1 -0.00191 0.00317 -0.00115
Fe2 -0.00083 -0.00042 -0.00016
Fe3 0.01353 0.00927 -0.01251
Fe4 0.00058 0.00064 -0.00012
Ni1 -0.00035 0.00019 -0.00042
Ni2 -0.00067 -0.00091 0.00025
Ni3 0.00010 0.00028 0.00103
Ni4 0.00187 0.00825 0.00507
Zn1 0.00006 -0.00013 -0.00158
Zn2 0.00023 -0.00001 0.00143
Zn3 0.00005 0.00017 -0.00159
Zn4 0.00015 0.00015 0.00143
I1 0.00455 0.00174 0.00763
I2 0.00985 -0.00159 -0.00008
I3 0.00038 0.00013 0.00051
I4 0.00136 0.00038 -0.00126
I5 -0.00041 -0.00005 -0.00029
I6 0.00096 -0.00011 -0.00035
I7 -0.03321 -0.04907 0.00678
I8 0.00051 0.00034 -0.00041
I9 -0.00048 -0.00003 0.00090
I10 -0.00022 -0.00042 -0.00080
I11 -0.00076 0.00078 0.00149
I12 -0.00062 0.00440 -0.00577
I13 0.00134 -0.00038 0.00046
I14 0.01069 0.01825 -0.00079
I15 0.00051 0.00031 0.00038
I16 -0.00084 -0.00029 0.00060
I17 0.00052 0.00049 0.00024
I18 -0.00038 0.00004 -0.00065
I19 -0.00526 0.00747 -0.00051
I20 0.00036 0.00020 -0.00051
I21 -0.00021 -0.00039 0.00071
I22 -0.00040 -0.00003 -0.00079
I23 0.00024 -0.00056 0.00059
I24 -0.00128 -0.00225 0.00023

I7 moved by -0.00723 -0.01314 0.00000; energy -235247.492920
Fe1 -0.00117 -0.00353 0.00085
Fe2 -0.00061 -0.00024 -0.00012
Fe3 -0.01282 -0.00949 0.01359
Fe4 0.00033 0.00077 -0.00012
Ni1 -0.00028 -0.00015 -0.00044
Ni2 0.00011 0.00115 0.00031
Ni3 0.00017 0.00028 0.00097
Ni4 -0.00277 -0.00773 -0.00543
Zn1 0.00017 -0.00003 -0.00157
Zn2 0.00021 -0.00006 0.00141
Zn3 0.00009 0.00014 -0.00146
Zn4 0.00012 0.00016 0.00138
I1 -0.00511 -0.00119 -0.00625
I2 -0.01160 0.00141 -0.00082
I3 0.00028 0.00019 0.00037
I4 -0.00049 -0.00029 0.00136
I5 -0.00039 -0.00002 -0.00032
I6 0.00087 -0.00039 -0.00031
I7 0.03320 0.04763 -0.00819
I8 0.00051 0.00033 -0.00038
I9 -0.00048 -0.00004 0.00086
I10 -0.00018 -0.00031 -0.00077
I11 -0.00071 -0.00160 -0.00176
I12 0.00202 -0.00350 0.00508
I13 0.00078 -0.00038 0.00069
I14 -0.00961 -0.01854 -0.00031
I15 0.00052 0.00023 0.00046
I16 -0.00075 -0.00014 0.00060
I17 0.00051 0.00050 0.00023
I18 -0.00038 0.00009 -0.00062
I19 0.00610 -0.00716 0.00011
I20 0.00036 0.00019 -0.00050
I21 -0.00023 -0.00039 0.00075
I22 -0.00035 -0.00007 -0.00078
I23 0.00051 -0.00032 0.00078
I24 0.00108 0.00251 0.00037

I7 moved by 0.00068 0.00041 0.01498; energy -235247.492850
Fe1 0.00850 -0.00633 0.01304
Fe2 -0.00107 -0.00024 -0.00032
Fe3 -0.01425 -0.00950 0.01734
Fe4 0.00076 0.00090 -0.00034
Ni1 -0.00034 -0.00043 -0.00056
Ni2 -0.00019 0.00030 0.00297
Ni3 0.00015 0.00027 0.00059
Ni4 -0.00069 0.00856 0.01351
Zn1 0.00007 -0.00011 -0.00199
Zn2 0.00022 -0.00004 0.00081
Zn3 0.00017 0.00022 -0.00202
Zn4 0.00019 0.00019 0.00096
I1 0.00683 0.00481 0.01018
I2 -0.00017 0.00041 -0.00318
I3 0.00035 0.00015 0.00052
I4 -0.00075 -0.00046 0.00169
I5 -0.00037 -0.00004 -0.00026
I6 0.00094 -0.00026 0.00015
I7 0.00189 0.00353 -0.06683
I8 0.00044 0.00027 -0.00018
I9 -0.00055 -0.00007 0.00115
I10 -0.00011 -0.00031 -0.00044
I11 -0.00070 0.00115 0.00187
I12 0.00110 -0.00583 0.00626
I13 0.00105 -0.00051 -0.00085
I14 0.00173 0.00020 -0.00345
I15 0.00050 0.00030 0.00050
I16 -0.00084 -0.00023 0.00046
I17 0.00052 0.00053 0.00031
I18 -0.00042 0.00006 -0.00060
I19 -0.00005 -0.00028 -0.00270
I20 0.00027 0.00016 -0.00028
I21 -0.00032 -0.00045 0.00097
I22 -0.00029 0.00000 -0.00052
I23 0.00191 -0.00116 0.00290
I24 -0.00648 0.00424 0.00833

I7 moved by -0.00068 -0.00041 -0.01498; energy -235247.492856
Fe1 -0.01105 0.00565 -0.01311
Fe2 -0.00035 -0.00042 0.00005
Fe3 0.01528 0.00933 -0.01688
Fe4 0.00014 0.00050 0.00010
Ni1 -0.00028 0.00048 -0.00031
Ni2 -0.00038 -0.00006 -0.00241
Ni3 0.00012 0.00028 0.00141
Ni4 -0.00022 -0.00829 -0.01416
Zn1 0.00017 -0.00005 -0.00115
Zn2 0.00022 -0.00003 0.00203
Zn3 -0.00003 0.00010 -0.00102
Zn4 0.00008 0.00012 0.00186
I1 -0.00724 -0.00412 -0.00862
I2 -0.00159 -0.00059 0.00228
I3 0.00031 0.00017 0.00036
I4 0.00165 0.00058 -0.00162
I5 -0.00045 -0.00002 -0.00035
I6 0.00091 -0.00025 -0.00081
I7 -0.00265 -0.00452 0.06576
I8 0.00058 0.00040 -0.00062
I9 -0.00041 0.00001 0.00062
I10 -0.00029 -0.00042 -0.00113
I11 -0.00079 -0.00202 -0.00221
I12 0.00026 0.00662 -0.00684
I13 0.00109 -0.00025 0.00198
I14 -0.00069 -0.00057 0.00234
I15 0.00052 0.00024 0.00034
I16 -0.00077 -0.00020 0.00073
I17 0.00052 0.00045 0.00016
I18 -0.00034 0.00007 -0.00069
I19 0.00093 0.00057 0.00232
I20 0.00045 0.00022 -0.00073
I21 -0.00011 -0.00033 0.00048
I22 -0.00047 -0.00010 -0.00105
I23 -0.00122 0.00031 -0.00162
I24 0.00610 -0.00384 -0.00748

I8 moved by 0.01500 0.00001 0.00000; energy -235247.492939
Fe1 -0.00150 -0.00024 0.00004
Fe2 -0.00103 -0.00024 0.00004
Fe3 0.00075 0.00006 0.00032
Fe4 0.00092 0.00079 0.00001
Ni1 -0.00046 -0.00017 -0.00015
Ni2 -0.00028 0.00013 0.00043
Ni3 0.00022 0.00042 0.00105
Ni4 -0.00045 -0.00011 -0.00033
Zn1 0.00045 0.00024 -0.00137
Zn2 0.00013 0.00049 0.00021
Zn3 -0.00067 -0.00070 0.00031
Zn4 0.02861 -0.01735 -0.02180
I1 -0.00028 0.00027 0.00058
I2 -0.00085 -0.00008 -0.00058
I3 0.00028 0.00013 0.00015
I4 0.00046 0.00010 0.00005
I5 0.00048 0.00058 -0.00189
I6 0.00049 -0.00063 -0.00100
I7 -0.00037 -0.00050 -0.00008
I8 -0.05525 0.02522 0.02578
I9 0.00291 0.00547 0.00028
I10 0.00076 -0.00097 0.00198
I11 -0.00063 -0.00050 -0.00031
I12 0.00066 0.00045 -0.00043
I13 0.00105 -0.00038 0.00049
I14 0.00053 -0.00016 -0.00065
I15 0.00046 0.00024 0.00025
I16 -0.00080 -0.00022 0.00062
I17 0.00037 0.00050 0.00018
I18 0.00058 -0.00096 0.00130
I19 0.00042 0.00016 -0.00028
I20 0.00611 -0.01152 -0.00052
I21 0.01540 0.00142 -0.00236
I22 0.00032 -0.00167 -0.00315
I23 0.00033 -0.00043 0.00058
I24 -0.00011 0.00014 0.00026

I8 moved by -0.01500 -0.00001 0.00000; energy -235247.492930
Fe1 -0.00154 -0.00017 -0.00033
Fe2 -0.00041 -0.00042 -0.00032
Fe3 0.00085 0.00013 -0.00005
Fe4 -0.00001 0.00062 -0.00026
Ni1 -0.00016 0.00021 -0.00072
Ni2 -0.00028 0.00011 0.00014
Ni3 0.00005 0.00014 0.00095
Ni4 -0.00045 -0.00021 -0.00066
Zn1 -0.00023 -0.00041 -0.00179
Zn2 0.00032 -0.00080 0.00275
Zn3 0.00081 0.00100 -0.00333
Zn4 -0.02711 0.01645 0.02336
I1 -0.00028 0.00027 0.00073
I2 -0.00086 -0.00008 -0.00040
I3 0.00038 0.00019 0.00074
I4 0.00039 0.00001 0.00006
I5 -0.00130 -0.00069 0.00134
I6 0.00132 0.00011 0.00027
I7 -0.00039 -0.00049 0.00007
I8 0.05498 -0.02305 -0.02538
I9 -0.00388 -0.00555 0.00149
I10 -0.00113 0.00023 -0.00354
I11 -0.00082 -0.00030 0.00011
I12 0.00065 0.00047 -0.00025
I13 0.00103 -0.00038 0.00071
I14 0.00052 -0.00017 -0.00047
I15 0.00057 0.00030 0.00060
I16 -0.00075 -0.00022 0.00062
I17 0.00062 0.00048 0.00024
I18 -0.00133 0.00105 -0.00253
I19 0.00042 0.00016 -0.00010
I20 -0.00538 0.01193 -0.00051
I21 -0.01579 -0.00220 0.00367
I22 -0.00109 0.00156 0.00161
I23 0.00042 -0.00043 0.00077
I24 -0.00011 0.00014 0.00041

I8 moved by 0.00723 0.01314 0.00000; energy -235247.492939
Fe1 -0.00154 -0.00018 0.00004
Fe2 -0.00076 -0.00062 0.00004
Fe3 0.00079 0.00008 0.00029
Fe4 0.00059 0.00076 -0.00007
Ni1 -0.00055 -0.00003 -0.00015
Ni2 -0.00031 0.00011 0.00045
Ni3 0.00037 0.00068 0.00109
Ni4 -0.00042 -0.00018 -0.00033
Zn1 -0.00098 -0.00032 0.00025
Zn2 -0.00136 0.03332 -0.02167
Zn3 0.00052 0.00030 -0.00132
Zn4 0.00055 -0.00021 0.00018
I1 -0.00028 0.00028 0.00055
I2 -0.00085 -0.00008 -0.00057
I3 0.00028 0.00013 0.00015
I4 0.00042 0.00003 0.00007
I5 0.00065 0.00024 -0.00182
I6 0.00042 0.00122 0.00180
I7 -0.00038 -0.00049 -0.00009
I8 -0.00454 -0.06048 0.02538
I9 0.00856 0.01268 -0.00220
I10 -0.00129 0.00104 -0.00318
I11 -0.00077 -0.00026 -0.00030
I12 0.00066 0.00046 -0.00044
I13 0.00104 -0.00038 0.00052
I14 0.00053 -0.00016 -0.00065
I15 0.00046 0.00024 0.00025
I16 -0.00073 -0.00021 0.00060
I17 0.00044 0.00039 0.00018
I18 -0.00088 -0.00012 -0.00122
I19 0.00042 0.00017 -0.00026
I20 -0.00715 0.01091 -0.00051
I21 0.00630 -0.00007 0.00013
I22 -0.00044 0.00108 0.00198
I23 0.00037 -0.00047 0.00058
I24 -0.00011 0.00015 0.00026

I8 moved by -0.00723 -0.01314 0.00000; energy -235247.492930
Fe1 -0.00150 -0.00023 -0.00033
Fe2 -0.00067 -0.00004 -0.00032
Fe3 0.00081 0.00011 -0.00003
Fe4 0.00032 0.00065 -0.00017
Ni1 -0.00008 0.00006 -0.00071
Ni2 -0.00025 0.00013 0.00012
Ni3 -0.00009 -0.00012 0.00090
Ni4 -0.00049 -0.00014 -0.00066
Zn1 0.00121 0.00016 -0.00338
Zn2 0.00133 -0.03173 0.02325
Zn3 -0.00039 0.00000 -0.00174
Zn4 -0.00049 0.00064 0.00276
I1 -0.00028 0.00026 0.00075
I2 -0.00086 -0.00008 -0.00040
I3 0.00038 0.00019 0.00074
I4 0.00043 0.00009 0.00004
I5 -0.00147 -0.00032 0.00126
I6 0.00136 -0.00171 -0.00247
I7 -0.00038 -0.00050 0.00009
I8 0.00625 0.05928 -0.02499
I9 -0.00949 -0.01271 0.00383
I10 0.00089 -0.00178 0.00163
I11 -0.00068 -0.00054 0.00010
I12 0.00065 0.00046 -0.00025
I13 0.00104 -0.00038 0.00068
I14 0.00052 -0.00017 -0.00047
I15 0.00057 0.00030 0.00060
I16 -0.00082 -0.00023 0.00064
I17 0.00055 0.00060 0.00024
I18 0.00012 0.00025 -0.00006
I19 0.00042 0.00016 -0.00012
I20 0.00789 -0.01054 -0.00052
I21 -0.00675 -0.00071 0.00133
I22 -0.00030 -0.00116 -0.00354
I23 0.00038 -0.00038 0.00077
I24 -0.00011 0.00013 0.00041

I8 moved by 0.00068 0.00041 0.01498; energy -235247.492915
Fe1 -0.00143 -0.00013 -0.00058
Fe2 -0.00027 -0.00010 -0.00045
Fe3 0.00078 0.00013 -0.00032
Fe4 0.00004 0.00074 -0.00026
Ni1 -0.00025 0.00007 -0.00078
Ni2 -0.00031 0.00005 -0.00012
Ni3 0.00010 -0.00016 0.00097
Ni4 -0.00044 -0.00017 -0.00087
Zn1 -0.00111 -0.00080 -0.00045
Zn2 0.00041 -0.02460 0.01978
Zn3 -0.00116 -0.00058 -0.00040
Zn4 -0.02141 0.01221 0.01989
I1 -0.00027 0.00026 0.00081
I2 -0.00087 -0.00008 -0.00029
I3 0.00050 0.00026 0.00005
I4 0.00046 -0.00001 0.00013
I5 -0.00201 -0.00082 0.00200
I6 0.00055 0.00245 0.00329
I7 -0.00039 -0.00051 0.00022
I8 0.02380 0.01365 -0.05884
I9 -0.00061 -0.00101 0.00030
I10 0.00251 -0.00369 0.00608
I11 -0.00064 -0.00034 0.00046
I12 0.00062 0.00044 -0.00009
I13 0.00103 -0.00037 0.00077
I14 0.00053 -0.00017 -0.00038
I15 0.00080 0.00044 0.00003
I16 -0.00082 -0.00015 0.00072
I17 0.00040 0.00044 0.00010
I18 0.00162 -0.00136 0.00266
I19 0.00041 0.00016 0.00002
I20 0.00032 0.00016 -0.00187
I21 -0.00113 -0.00004 0.00015
I22 -0.00197 0.00392 0.00606
I23 0.00032 -0.00044 0.00070
I24 -0.00012 0.00013 0.00052

I8 moved by -0.00068 -0.00041 -0.01498; energy -235247.492925
Fe1 -0.00162 -0.00027 0.00029
Fe2 -0.00116 -0.00056 0.00017
Fe3 0.00082 0.00006 0.00057
Fe4 0.00086 0.00067 0.00002
Ni1 -0.00038 -0.00003 -0.00008
Ni2 -0.00025 0.00018 0.00069
Ni3 0.00018 0.00070 0.00103
Ni4 -0.00047 -0.00016 -0.00013
Zn1 0.00135 0.00063 -0.00273
Zn2 0.00002 0.02539 -0.01703
Zn3 0.00128 0.00089 -0.00268
Zn4 0.02244 -0.01234 -0.01716
I1 -0.00030 0.00028 0.00049
I2 -0.00084 -0.00008 -0.00068
I3 0.00016 0.00006 0.00084
I4 0.00039 0.00013 -0.00001
I5 0.00115 0.00070 -0.00251
I6 0.00123 -0.00285 -0.00387
I7 -0.00037 -0.00049 -0.00022
I8 -0.02350 -0.01341 0.05821
I9 -0.00035 0.00092 0.00152
I10 -0.00297 0.00304 -0.00782
I11 -0.00081 -0.00046 -0.00065
I12 0.00069 0.00047 -0.00059
I13 0.00105 -0.00040 0.00043
I14 0.00052 -0.00016 -0.00075
I15 0.00022 0.00010 0.00083
I16 -0.00073 -0.00028 0.00053
I17 0.00059 0.00055 0.00031
I18 -0.00230 0.00142 -0.00381
I19 0.00042 0.00016 -0.00040
I20 0.00040 0.00023 0.00083
I21 0.00068 -0.00074 0.00135
I22 0.00126 -0.00411 -0.00779
I23 0.00042 -0.00042 0.00065
I24 -0.00010 0.00015 0.00015

I9 moved by 0.01500 0.00001 0.00000; energy -235247.492766
Fe1 -0.00148 -0.00021 0.00005
Fe2 -0.00059 -0.00030 0.00011
Fe3 0.00073 0.00009 0.00033
Fe4 0.00037 0.00079 0.00006
Ni1 -0.00039 0.00004 -0.00031
Ni2 -0.00026 0.00006 0.00047
Ni3 0.00021 0.00015 0.00123
Ni4 -0.00047 -0.00012 -0.00029
Zn1 0.00539 0.00304 -0.01185
Zn2 0.04017 0.02302 0.01223
Zn3 -0.00233 -0.00041 -0.00167
Zn4 0.00018 0.00118 -0.00192
I1 -0.00022 0.00026 0.00052
I2 -0.00085 -0.00009 -0.00062
I3 0.00103 -0.00028 0.00204
I4 0.00037 0.00007 -0.00002
I5 -0.00033 -0.00007 -0.00043
I6 0.00091 -0.00027 -0.00033
I7 -0.00037 -0.00050 -0.00007
I8 0.00390 0.00878 -0.00091
I9 -0.07663 -0.03065 0.00716
I10 0.00453 0.00263 0.00119
I11 -0.00074 -0.00038 -0.00019
I12 0.00065 0.00045 -0.00042
I13 0.00105 -0.00040 0.00053
I14 0.00052 -0.00016 -0.00065
I15 0.00144 -0.00148 -0.00230
I16 -0.00077 -0.00025 0.00053
I17 0.00050 0.00058 -0.00010
I18 -0.00039 0.00005 -0.00072
I19 0.00042 0.00017 -0.00029
I20 0.01583 -0.00097 -0.00215
I21 0.00296 -0.00751 0.00135
I22 0.00438 0.00297 -0.00332
I23 0.00043 -0.00043 0.00054
I24 -0.00015 0.00015 0.00021

I9 moved by -0.01500 -0.00001 0.00000; energy -235247.492767
Fe1 -0.00157 -0.00020 -0.00034
Fe2 -0.00084 -0.00036 -0.00039
Fe3 0.00087 0.00010 -0.00007
Fe4 0.00054 0.00061 -0.00031
Ni1 -0.00023 0.00001 -0.00055
Ni2 -0.00030 0.00017 0.00010
Ni3 0.00006 0.00041 0.00076
Ni4 -0.00043 -0.00020 -0.00071
Zn1 -0.00527 -0.00319 0.00857
Zn2 -0.04225 -0.02500 -0.00990
Zn3 0.00246 0.00073 -0.00137
Zn4 0.00008 -0.00087 0.00474
I1 -0.00034 0.00028 0.00079
I2 -0.00086 -0.00007 -0.00035
I3 -0.00034 0.00057 -0.00112
I4 0.00048 0.00006 0.00014
I5 -0.00047 -0.00002 -0.00016
I6 0.00088 -0.00023 -0.00038
I7 -0.00039 -0.00050 0.00006
I8 -0.00289 -0.00811 0.00012
I9 0.07832 0.03246 -0.00486
I10 -0.00498 -0.00340 -0.00280
I11 -0.00071 -0.00043 0.00000
I12 0.00066 0.00047 -0.00026
I13 0.00103 -0.00036 0.00067
I14 0.00053 -0.00017 -0.00047
I15 -0.00044 0.00202 0.00316
I16 -0.00078 -0.00019 0.00072
I17 0.00049 0.00041 0.00052
I18 -0.00036 0.00006 -0.00054
I19 0.00041 0.00016 -0.00009
I20 -0.01513 0.00136 0.00127
I21 -0.00340 0.00673 0.00010
I22 -0.00506 -0.00301 0.00171
I23 0.00032 -0.00042 0.00080
I24 -0.00007 0.00012 0.00046

I9 moved by 0.00723 0.01314 0.00000; energy -235247.492769
Fe1 -0.00153 -0.00025 0.00009
Fe2 -0.00073 -0.00040 0.00000
Fe3 0.00077 0.00003 0.00034
Fe4 0.00049 0.00060 0.00006
Ni1 -0.00026 0.00010 -0.00022
Ni2 -0.00031 0.00018 0.00047
Ni3 0.00007 0.00039 0.00123
Ni4 -0.00042 -0.00010 -0.00032
Zn1 0.00536 0.00304 -0.01180
Zn2 0.03964 0.02392 0.01221
Zn3 -0.00156 -0.00168 -0.00168
Zn4 0.00105 -0.00031 -0.00192
I1 -0.00028 0.00031 0.00052
I2 -0.00085 -0.00008 -0.00058
I3 -0.00071 0.00184 -0.00226
I4 0.00041 0.00000 -0.00002
I5 -0.00032 -0.00008 -0.00059
I6 0.00088 -0.00023 -0.00033
I7 -0.00037 -0.00050 -0.00007
I8 0.00696 0.01444 -0.00191
I9 -0.06400 -0.05211 0.00697
I10 0.00469 0.00232 0.00118
I11 -0.00070 -0.00036 -0.00023
I12 0.00066 0.00042 -0.00048
I13 0.00103 -0.00037 0.00053
I14 0.00052 -0.00015 -0.00069
I15 0.00044 0.00114 0.00210
I16 -0.00080 -0.00020 0.00053
I17 0.00050 0.00057 0.00006
I18 -0.00039 0.00004 -0.00071
I19 0.00042 0.00017 -0.00029
I20 0.00940 -0.00091 -0.00105
I21 -0.00490 0.00584 0.00136
I22 0.00457 0.00266 -0.00332
I23 0.00039 -0.00045 0.00059
I24 -0.00012 0.00014 0.00026

I9 moved by -0.00723 -0.01314 0.00000; energy -235247.492763
Fe1 -0.00152 -0.00016 -0.00038
Fe2 -0.00071 -0.00027 -0.00028
Fe3 0.00083 0.00016 -0.00007
Fe4 0.00042 0.00080 -0.00031
Ni1 -0.00036 -0.00006 -0.00065
Ni2 -0.00024 0.00006 0.00010
Ni3 0.00020 0.00017 0.00077
Ni4 -0.00049 -0.00022 -0.00067
Zn1 -0.00517 -0.00332 0.00852
Zn2 -0.04209 -0.02529 -0.00988
Zn3 0.00170 0.00198 -0.00136
Zn4 -0.00079 0.00061 0.00474
I1 -0.00028 0.00023 0.00078
I2 -0.00086 -0.00008 -0.00040
I3 0.00136 -0.00154 0.00316
I4 0.00044 0.00012 0.00014
I5 -0.00048 -0.00001 0.00000
I6 0.00091 -0.00027 -0.00038
I7 -0.00039 -0.00050 0.00006
I8 -0.00595 -0.01378 0.00126
I9 0.06595 0.05343 -0.00467
I10 -0.00514 -0.00308 -0.00279
I11 -0.00074 -0.00045 0.00004
I12 0.00066 0.00050 -0.00020
I13 0.00105 -0.00039 0.00068
I14 0.00053 -0.00018 -0.00043
I15 0.00058 -0.00057 -0.00122
I16 -0.00075 -0.00024 0.00072
I17 0.00049 0.00042 0.00036
I18 -0.00036 0.00007 -0.00055
I19 0.00041 0.00016 -0.00009
I20 -0.00868 0.00129 0.00004
I21 0.00447 -0.00662 0.00009
I22 -0.00523 -0.00272 0.00170
I23 0.00035 -0.00040 0.00076
I24 -0.00010 0.00014 0.00041

I9 moved by 0.00068 0.00041 0.01498; energy -235247.492733
Fe1 -0.00153 -0.00034 -0.00080
Fe2 -0.00076 -0.00046 -0.00075
Fe3 0.00088 0.00015 -0.00038
Fe4 0.00038 0.00063 -0.00081
Ni1 -0.00038 0.00011 -0.00098
Ni2 -0.00009 0.00022 -0.00029
Ni3 0.00021 0.00035 0.00048
Ni4 -0.00064 -0.00014 -0.00109
Zn1 -0.01462 -0.00886 0.05458
Zn2 0.01562 0.00904 0.01049
Zn3 0.00025 0.00025 0.00316
Zn4 -0.00023 -0.00006 0.00496
I1 -0.00041 0.00019 0.00131
I2 -0.00091 -0.00004 -0.00015
I3 0.00252 -0.00411 0.00710
I4 0.00043 0.00007 0.00039
I5 -0.00037 0.00002 -0.00009
I6 0.00099 -0.00022 -0.00034
I7 -0.00037 -0.00048 0.00026
I8 0.00022 -0.00205 -0.00099
I9 0.00043 0.00028 -0.08240
I10 0.00260 0.00129 -0.00013
I11 -0.00070 -0.00041 0.00020
I12 0.00065 0.00050 -0.00006
I13 0.00106 -0.00035 0.00072
I14 0.00054 -0.00023 -0.00024
I15 -0.00219 0.00446 0.00726
I16 -0.00076 -0.00023 0.00090
I17 0.00058 0.00048 0.00047
I18 -0.00039 0.00005 -0.00047
I19 0.00040 0.00014 0.00004
I20 -0.00202 0.00114 -0.00105
I21 0.00037 -0.00005 -0.00243
I22 -0.00207 -0.00105 -0.00040
I23 0.00037 -0.00041 0.00094
I24 -0.00007 0.00011 0.00059

I9 moved by -0.00068 -0.00041 -0.01498; energy -235247.492688
Fe1 -0.00152 -0.00006 0.00051
Fe2 -0.00068 -0.00021 0.00047
Fe3 0.00072 0.00004 0.00064
Fe4 0.00053 0.00076 0.00055
Ni1 -0.00025 -0.00006 0.00011
Ni2 -0.00048 0.00001 0.00085
Ni3 0.00007 0.00022 0.00151
Ni4 -0.00026 -0.00019 0.00010
Zn1 0.01623 0.00951 -0.06137
Zn2 -0.01514 -0.00909 -0.00739
Zn3 -0.00012 0.00006 -0.00620
Zn4 0.00049 0.00037 -0.00210
I1 -0.00016 0.00035 -0.00001
I2 -0.00080 -0.00013 -0.00082
I3 -0.00193 0.00453 -0.00639
I4 0.00042 0.00005 -0.00027
I5 -0.00043 -0.00010 -0.00049
I6 0.00080 -0.00028 -0.00037
I7 -0.00039 -0.00051 -0.00026
I8 0.00082 0.00277 0.00014
I9 -0.00280 -0.00118 0.08802
I10 -0.00303 -0.00204 -0.00149
I11 -0.00074 -0.00040 -0.00039
I12 0.00067 0.00042 -0.00061
I13 0.00101 -0.00041 0.00049
I14 0.00050 -0.00010 -0.00088
I15 0.00327 -0.00403 -0.00659
I16 -0.00079 -0.00021 0.00035
I17 0.00042 0.00050 -0.00004
I18 -0.00037 0.00005 -0.00079
I19 0.00043 0.00018 -0.00042
I20 0.00280 -0.00076 -0.00002
I21 -0.00081 -0.00073 0.00387
I22 0.00130 0.00093 -0.00119
I23 0.00037 -0.00044 0.00041
I24 -0.00015 0.00016 0.00008

I10 moved by 0.01500 0.00001 0.00000; energy -235247.492769
Fe1 -0.00159 -0.00017 -0.00028
Fe2 -0.00067 -0.00033 -0.00033
Fe3 0.00090 0.00001 -0.00011
Fe4 0.00038 0.00070 -0.00032
Ni1 -0.00033 0.00006 -0.00064
Ni2 -0.00038 0.00020 0.00011
Ni3 0.00016 0.00022 0.00082
Ni4 -0.00035 -0.00016 -0.00071
Zn1 0.00016 0.00095 0.00175
Zn2 0.00551 0.00307 0.01177
Zn3 0.04007 0.02329 -0.01242
Zn4 -0.00225 -0.00040 0.00156
I1 -0.00028 0.00025 0.00062
I2 -0.00081 -0.00008 -0.00036
I3 0.00370 0.00854 0.00098
I4 0.00043 0.00007 0.00016
I5 -0.00044 -0.00003 -0.00017
I6 0.00091 -0.00027 -0.00029
I7 -0.00044 -0.00049 0.00008
I8 0.00144 -0.00143 0.00234
I9 0.00431 0.00299 0.00343
I10 -0.07653 -0.03101 -0.00699
I11 -0.00071 -0.00042 0.00004
I12 0.00072 0.00044 -0.00018
I13 0.00103 -0.00038 0.00068
I14 0.00052 -0.00015 -0.00048
I15 0.01608 -0.00086 0.00192
I16 -0.00077 -0.00022 0.00070
I17 0.00049 0.00049 0.00029
I18 -0.00032 0.00004 -0.00050
I19 0.00043 0.00013 -0.00011
I20 0.00107 -0.00025 -0.00213
I21 0.00447 0.00259 -0.00122
I22 0.00281 -0.00715 -0.00142
I23 0.00037 -0.00042 0.00076
I24 -0.00007 0.00018 0.00063

I10 moved by -0.01500 -0.00001 0.00000; energy -235247.492762
Fe1 -0.00146 -0.00023 0.00000
Fe2 -0.00076 -0.00033 0.00006
Fe3 0.00071 0.00018 0.00038
Fe4 0.00053 0.00070 0.00008
Ni1 -0.00029 -0.00002 -0.00022
Ni2 -0.00018 0.00004 0.00046
Ni3 0.00011 0.00034 0.00118
Ni4 -0.00056 -0.00016 -0.00027
Zn1 0.00007 -0.00111 -0.00491
Zn2 -0.00519 -0.00313 -0.00881
Zn3 -0.04246 -0.02489 0.00988
Zn4 0.00252 0.00072 0.00124
I1 -0.00028 0.00029 0.00068
I2 -0.00090 -0.00008 -0.00062
I3 -0.00304 -0.00821 -0.00010
I4 0.00042 0.00005 -0.00005
I5 -0.00036 -0.00006 -0.00042
I6 0.00088 -0.00023 -0.00043
I7 -0.00032 -0.00051 -0.00009
I8 -0.00045 0.00210 -0.00315
I9 -0.00520 -0.00300 -0.00161
I10 0.07875 0.03217 0.00489
I11 -0.00073 -0.00039 -0.00024
I12 0.00060 0.00048 -0.00050
I13 0.00105 -0.00038 0.00052
I14 0.00053 -0.00018 -0.00065
I15 -0.01506 0.00140 -0.00121
I16 -0.00078 -0.00022 0.00055
I17 0.00050 0.00050 0.00013
I18 -0.00044 0.00007 -0.00077
I19 0.00041 0.00019 -0.00028
I20 -0.00032 0.00061 0.00108
I21 -0.00496 -0.00341 0.00272
I22 -0.00355 0.00705 -0.00014
I23 0.00038 -0.00043 0.00059
I24 -0.00015 0.00009 0.00003

I10 moved by 0.00723 0.01314 0.00000; energy -235247.492766
Fe1 -0.00144 -0.00009 -0.00040
Fe2 -0.00072 -0.00037 -0.00037
Fe3 0.00076 0.00023 -0.00011
Fe4 0.00043 0.00063 -0.00033
Ni1 -0.00027 0.00009 -0.00061
Ni2 -0.00026 -0.00002 0.00011
Ni3 0.00010 0.00034 0.00082
Ni4 -0.00047 -0.00025 -0.00062
Zn1 0.00104 -0.00054 0.00175
Zn2 0.00546 0.00306 0.01165
Zn3 0.03959 0.02423 -0.01246
Zn4 -0.00150 -0.00168 0.00155
I1 -0.00030 0.00029 0.00062
I2 -0.00085 -0.00010 -0.00040
I3 0.00672 0.01416 0.00208
I4 0.00043 0.00007 0.00016
I5 -0.00041 -0.00004 -0.00022
I6 0.00089 -0.00024 -0.00028
I7 -0.00040 -0.00055 0.00008
I8 0.00043 0.00120 -0.00207
I9 0.00449 0.00268 0.00343
I10 -0.06381 -0.05246 -0.00681
I11 -0.00071 -0.00041 0.00000
I12 0.00070 0.00047 -0.00004
I13 0.00104 -0.00039 0.00069
I14 0.00055 -0.00012 -0.00043
I15 0.00960 -0.00083 0.00093
I16 -0.00077 -0.00022 0.00070
I17 0.00049 0.00046 0.00034
I18 -0.00038 0.00009 -0.00050
I19 0.00039 0.00019 -0.00011
I20 -0.00067 0.00187 0.00219
I21 0.00466 0.00230 -0.00123
I22 -0.00508 0.00619 -0.00140
I23 0.00036 -0.00041 0.00080
I24 -0.00009 0.00020 0.00048

I10 moved by -0.00723 -0.01314 0.00000; energy -235247.492765
Fe1 -0.00161 -0.00031 0.00012
Fe2 -0.00072 -0.00029 0.00010
Fe3 0.00084 -0.00004 0.00038
Fe4 0.00049 0.00077 0.00008
Ni1 -0.00035 -0.00004 -0.00025
Ni2 -0.00031 0.00026 0.00047
Ni3 0.00017 0.00022 0.00118
Ni4 -0.00043 -0.00008 -0.00037
Zn1 -0.00081 0.00037 -0.00491
Zn2 -0.00506 -0.00325 -0.00870
Zn3 -0.04236 -0.02522 0.00992
Zn4 0.00177 0.00198 0.00125
I1 -0.00027 0.00025 0.00067
I2 -0.00086 -0.00007 -0.00058
I3 -0.00607 -0.01386 -0.00133
I4 0.00042 0.00005 -0.00005
I5 -0.00039 -0.00004 -0.00037
I6 0.00091 -0.00026 -0.00043
I7 -0.00036 -0.00045 -0.00010
I8 0.00058 -0.00050 0.00124
I9 -0.00537 -0.00271 -0.00161
I10 0.06635 0.05316 0.00471
I11 -0.00073 -0.00040 -0.00019
I12 0.00061 0.00045 -0.00065
I13 0.00104 -0.00037 0.00052
I14 0.00050 -0.00021 -0.00070
I15 -0.00857 0.00136 -0.00008
I16 -0.00078 -0.00022 0.00055
I17 0.00049 0.00053 0.00007
I18 -0.00038 0.00001 -0.00076
I19 0.00044 0.00014 -0.00028
I20 0.00138 -0.00151 -0.00322
I21 -0.00516 -0.00311 0.00273
I22 0.00433 -0.00629 -0.00016
I23 0.00038 -0.00044 0.00054
I24 -0.00013 0.00008 0.00019

I10 moved by 0.00068 0.00041 0.01498; energy -235247.492674
Fe1 -0.00140 -0.00019 -0.00077
Fe2 -0.00071 -0.00019 -0.00081
Fe3 0.00079 0.00011 -0.00048
Fe4 0.00037 0.00064 -0.00065
Ni1 -0.00012 0.00000 -0.00104
Ni2 -0.00026 0.00011 -0.00034
Ni3 -0.00006 0.00018 0.00042
Ni4 -0.00046 -0.00009 -0.00106
Zn1 0.00053 0.00017 0.00232
Zn2 0.01714 0.00994 0.06284
Zn3 -0.01022 -0.00599 0.00595
Zn4 -0.00029 -0.00008 0.00609
I1 -0.00034 0.00021 0.00064
I2 -0.00087 -0.00008 -0.00019
I3 0.00127 0.00412 0.00009
I4 0.00043 0.00009 0.00029
I5 -0.00044 -0.00002 -0.00003
I6 0.00087 -0.00028 -0.00024
I7 -0.00040 -0.00051 0.00035
I8 0.00332 -0.00401 0.00667
I9 0.00180 0.00131 0.00161
I10 -0.01137 -0.00676 -0.08916
I11 -0.00066 -0.00045 0.00027
I12 0.00060 0.00036 -0.00002
I13 0.00104 -0.00037 0.00079
I14 0.00052 -0.00017 -0.00028
I15 0.00430 -0.00076 0.00002
I16 -0.00078 -0.00024 0.00090
I17 0.00050 0.00045 0.00049
I18 -0.00025 0.00013 0.00004
I19 0.00042 0.00015 0.00006
I20 -0.00193 0.00465 0.00643
I21 -0.00243 -0.00171 0.00118
I22 -0.00104 -0.00046 -0.00400
I23 0.00035 -0.00035 0.00100
I24 -0.00020 0.00012 0.00060

I10 moved by -0.00068 -0.00041 -0.01498; energy -235247.492720
Fe1 -0.00165 -0.00022 0.00049
Fe2 -0.00072 -0.00046 0.00054
Fe3 0.00082 0.00008 0.00074
Fe4 0.00054 0.00076 0.00041
Ni1 -0.00050 0.00004 0.00018
Ni2 -0.00030 0.00013 0.00092
Ni3 0.00033 0.00038 0.00158
Ni4 -0.00044 -0.00024 0.00007
Zn1 -0.00031 -0.00034 -0.00552
Zn2 -0.01527 -0.00917 -0.05604
Zn3 0.01052 0.00640 -0.00921
Zn4 0.00056 0.00039 -0.00329
I1 -0.00023 0.00033 0.00066
I2 -0.00084 -0.00008 -0.00078
I3 -0.00060 -0.00377 0.00084
I4 0.00041 0.00003 -0.00018
I5 -0.00036 -0.00006 -0.00056
I6 0.00092 -0.00023 -0.00047
I7 -0.00036 -0.00049 -0.00036
I8 -0.00225 0.00457 -0.00727
I9 -0.00277 -0.00138 0.00019
I10 0.00938 0.00510 0.08336
I11 -0.00078 -0.00035 -0.00047
I12 0.00072 0.00057 -0.00069
I13 0.00104 -0.00039 0.00041
I14 0.00053 -0.00016 -0.00084
I15 -0.00324 0.00131 0.00088
I16 -0.00077 -0.00020 0.00034
I17 0.00048 0.00054 -0.00008
I18 -0.00051 -0.00003 -0.00130
I19 0.00041 0.00017 -0.00045
I20 0.00258 -0.00416 -0.00726
I21 0.00198 0.00092 0.00031
I22 0.00029 0.00036 0.00246
I23 0.00039 -0.00050 0.00034
I24 -0.00001 0.00015 0.00005

I11 moved by 0.01500 0.00001 0.00000; energy -235247.492895
Fe1 -0.00156 -0.00016 -0.00018
Fe2 0.01123 0.00604 0.01105
Fe3 0.00084 0.00007 0.00011
Fe4 0.00828 -0.00335 -0.00757
Ni1 -0.00140 0.00011 -0.00040
Ni2 -0.00036 0.00014 0.00026
Ni3 0.00521 -0.00049 0.00204
Ni4 -0.00066 -0.00019 -0.00056
Zn1 0.00011 -0.00009 -0.00161
Zn2 0.00032 -0.00002 0.00137
Zn3 0.00004 0.00015 -0.00156
Zn4 0.00011 0.00022 0.00130
I1 -0.00030 0.00029 0.00065
I2 -0.00096 -0.00009 -0.00050
I3 0.00034 0.00017 0.00046
I4 0.00401 0.00981 -0.00064
I5 0.00281 0.00358 -0.00704
I6 -0.00123 -0.00067 -0.00086
I7 -0.00052 -0.00048 0.00006
I8 0.00061 0.00023 -0.00031
I9 -0.00050 0.00000 0.00091
I10 -0.00019 -0.00036 -0.00072
I11 -0.05963 -0.00303 -0.00398
I12 0.00071 0.00046 -0.00035
I13 0.00105 -0.00037 0.00059
I14 0.00133 0.00036 -0.00165
I15 0.00052 0.00027 0.00043
I16 0.02153 -0.00016 0.00084
I17 0.00073 0.00069 0.00029
I18 0.00278 -0.00366 0.00579
I19 0.00120 -0.00033 0.00078
I20 0.00032 0.00018 -0.00052
I21 -0.00017 -0.00041 0.00075
I22 -0.00037 -0.00006 -0.00078
I23 0.00396 -0.00895 0.00120
I24 -0.00017 0.00014 0.00038

I11 moved by -0.01500 -0.00001 0.00000; energy -235247.492917
Fe1 -0.00148 -0.00024 -0.00010
Fe2 -0.01336 -0.00725 -0.01207
Fe3 0.00076 0.00012 0.00016
Fe4 -0.00675 0.00435 0.00675
Ni1 0.00077 -0.00009 -0.00045
Ni2 -0.00020 0.00010 0.00031
Ni3 -0.00492 0.00104 -0.00005
Ni4 -0.00025 -0.00012 -0.00043
Zn1 0.00012 -0.00007 -0.00155
Zn2 0.00012 -0.00005 0.00147
Zn3 0.00010 0.00016 -0.00149
Zn4 0.00017 0.00009 0.00151
I1 -0.00027 0.00027 0.00067
I2 -0.00080 -0.00008 -0.00044
I3 0.00033 0.00015 0.00042
I4 -0.00316 -0.00967 0.00076
I5 -0.00362 -0.00360 0.00636
I6 0.00306 0.00021 0.00026
I7 -0.00029 -0.00054 -0.00003
I8 0.00041 0.00044 -0.00048
I9 -0.00046 -0.00007 0.00086
I10 -0.00021 -0.00037 -0.00084
I11 0.05821 0.00309 0.00515
I12 0.00065 0.00047 -0.00038
I13 0.00108 -0.00039 0.00057
I14 -0.00029 -0.00073 0.00054
I15 0.00051 0.00027 0.00042
I16 -0.02311 -0.00030 0.00030
I17 0.00029 0.00030 0.00019
I18 -0.00354 0.00382 -0.00714
I19 -0.00034 0.00062 -0.00116
I20 0.00040 0.00020 -0.00049
I21 -0.00027 -0.00037 0.00071
I22 -0.00038 -0.00004 -0.00078
I23 -0.00320 0.00809 0.00016
I24 -0.00006 0.00016 0.00030

I11 moved by 0.00723 0.01314 0.00000; energy -235247.492920
Fe1 -0.00152 -0.00021 -0.00018
Fe2 0.01039 0.00790 0.01127
Fe3 0.00081 0.00009 0.00012
Fe4 0.00009 0.00399 0.00084
Ni1 -0.00073 -0.00103 -0.00039
Ni2 -0.00030 0.00014 0.00030
Ni3 0.00242 0.00804 -0.00401
Ni4 -0.00060 -0.00051 -0.00053
Zn1 0.00010 -0.00010 -0.00159
Zn2 0.00025 -0.00007 0.00133
Zn3 0.00006 0.00016 -0.00153
Zn4 0.00020 0.00023 0.00138
I1 -0.00028 0.00029 0.00067
I2 -0.00092 -0.00016 -0.00050
I3 0.00034 0.00016 0.00045
I4 0.01067 0.01854 0.00028
I5 0.00404 0.00121 -0.00678
I6 -0.00040 0.00360 0.00503
I7 -0.00049 0.00074 0.00141
I8 0.00047 0.00047 -0.00030
I9 -0.00046 0.00001 0.00089
I10 -0.00021 -0.00036 -0.00080
I11 -0.03141 -0.04709 -0.00660
I12 0.00068 0.00049 -0.00035
I13 0.00105 -0.00042 0.00055
I14 0.00154 0.00038 -0.00183
I15 0.00051 0.00027 0.00042
I16 0.01003 -0.00174 0.00008
I17 0.00079 0.00055 0.00037
I18 -0.00170 -0.00239 -0.00058
I19 0.00028 0.00015 -0.00031
I20 0.00034 0.00015 -0.00054
I21 -0.00019 -0.00041 0.00074
I22 -0.00037 -0.00005 -0.00074
I23 -0.00531 0.00687 0.00106
I24 -0.00016 0.00013 0.00038

I11 moved by -0.00723 -0.01314 0.00000; energy -235247.492941
Fe1 -0.00153 -0.00019 -0.00010
Fe2 -0.01266 -0.00895 -0.01231
Fe3 0.00079 0.00010 0.00015
Fe4 0.00079 -0.00253 -0.00106
Ni1 0.00010 0.00107 -0.00046
Ni2 -0.00026 0.00010 0.00027
Ni3 -0.00214 -0.00665 0.00540
Ni4 -0.00030 0.00018 -0.00046
Zn1 0.00013 -0.00006 -0.00156
Zn2 0.00019 0.00000 0.00150
Zn3 0.00008 0.00015 -0.00152
Zn4 0.00007 0.00008 0.00143
I1 -0.00029 0.00027 0.00065
I2 -0.00083 0.00000 -0.00044
I3 0.00033 0.00016 0.00044
I4 -0.00978 -0.01837 -0.00018
I5 -0.00484 -0.00128 0.00612
I6 0.00227 -0.00412 -0.00573
I7 -0.00031 -0.00171 -0.00134
I8 0.00055 0.00020 -0.00048
I9 -0.00050 -0.00008 0.00088
I10 -0.00019 -0.00037 -0.00077
I11 0.03071 0.04577 0.00775
I12 0.00067 0.00044 -0.00037
I13 0.00106 -0.00034 0.00061
I14 -0.00050 -0.00074 0.00072
I15 0.00051 0.00027 0.00043
I16 -0.01162 0.00129 0.00108
I17 0.00024 0.00046 0.00010
I18 0.00097 0.00248 -0.00064
I19 0.00055 0.00017 -0.00011
I20 0.00038 0.00023 -0.00047
I21 -0.00025 -0.00037 0.00072
I22 -0.00038 -0.00005 -0.00083
I23 0.00608 -0.00775 0.00030
I24 -0.00007 0.00017 0.00030

I11 moved by 0.00068 0.00041 0.01498; energy -235247.492854
Fe1 -0.00159 -0.00024 -0.00041
Fe2 0.01396 0.00906 0.01761
Fe3 0.00091 0.00006 -0.00013
Fe4 -0.00847 0.00641 0.01236
Ni1 -0.00047 -0.00021 0.00225
Ni2 -0.00029 0.00018 0.00008
Ni3 0.00088 -0.00691 0.01412
Ni4 -0.00044 -0.00023 -0.00100
Zn1 0.00001 -0.00014 -0.00212
Zn2 0.00022 0.00030 0.00080
Zn3 -0.00003 0.00009 -0.00207
Zn4 0.00044 -0.00001 0.00079
I1 -0.00008 0.00016 0.00090
I2 -0.00090 -0.00009 -0.00060
I3 0.00042 0.00021 0.00067
I4 -0.00014 0.00141 -0.00282
I5 -0.00641 -0.00388 0.00768
I6 0.00028 0.00624 0.00663
I7 -0.00050 0.00147 0.00211
I8 0.00030 0.00022 0.00019
I9 -0.00057 -0.00014 0.00120
I10 -0.00006 -0.00033 -0.00042
I11 -0.00791 -0.00753 -0.06498
I12 0.00067 0.00047 -0.00030
I13 0.00106 -0.00016 0.00079
I14 -0.00095 -0.00106 0.00126
I15 0.00061 0.00033 0.00062
I16 0.00048 -0.00099 -0.00219
I17 0.00055 0.00060 -0.00115
I18 0.00607 -0.00441 0.00774
I19 0.00179 -0.00065 0.00139
I20 0.00025 0.00013 -0.00044
I21 -0.00036 -0.00042 0.00104
I22 -0.00028 0.00006 -0.00042
I23 0.00086 -0.00006 -0.00175
I24 -0.00032 0.00004 0.00056

I11 moved by -0.00068 -0.00041 -0.01498; energy -235247.492853
Fe1 -0.00146 -0.00017 0.00013
Fe2 -0.01615 -0.01018 -0.01825
Fe3 0.00070 0.00013 0.00039
Fe4 0.00982 -0.00524 -0.01277
Ni1 -0.00015 0.00025 -0.00310
Ni2 -0.00027 0.00006 0.00049
Ni3 -0.00062 0.00798 -0.01241
Ni4 -0.00046 -0.00009 0.00000
Zn1 0.00022 -0.00002 -0.00105
Zn2 0.00022 -0.00037 0.00202
Zn3 0.00017 0.00022 -0.00100
Zn4 -0.00017 0.00032 0.00201
I1 -0.00049 0.00041 0.00043
I2 -0.00086 -0.00008 -0.00033
I3 0.00024 0.00011 0.00022
I4 0.00098 -0.00132 0.00293
I5 0.00574 0.00391 -0.00847
I6 0.00157 -0.00690 -0.00745
I7 -0.00032 -0.00239 -0.00197
I8 0.00071 0.00045 -0.00097
I9 -0.00039 0.00007 0.00058
I10 -0.00034 -0.00040 -0.00114
I11 0.00675 0.00690 0.06595
I12 0.00069 0.00046 -0.00044
I13 0.00108 -0.00059 0.00036
I14 0.00196 0.00067 -0.00233
I15 0.00042 0.00021 0.00022
I16 -0.00208 0.00054 0.00334
I17 0.00048 0.00039 0.00162
I18 -0.00700 0.00464 -0.00923
I19 -0.00089 0.00091 -0.00173
I20 0.00046 0.00025 -0.00056
I21 -0.00008 -0.00036 0.00043
I22 -0.00047 -0.00016 -0.00114
I23 -0.00008 -0.00083 0.00309
I24 0.00007 0.00026 0.00012

I12 moved by 0.01500 0.00001 0.00000; energy -235247.492920
Fe1 0.01106 0.00662 -0.01191
Fe2 -0.00073 -0.00025 -0.00017
Fe3 0.00753 -0.00330 0.00669
Fe4 0.00047 0.00062 -0.00003
Ni1 -0.00012 0.00001 -0.00041
Ni2 0.00479 -0.00050 -0.00084
Ni3 -0.00003 0.00029 0.00102
Ni4 -0.00152 -0.00003 -0.00052
Zn1 0.00015 -0.00011 -0.00150
Zn2 0.00023 -0.00002 0.00148
Zn3 0.00010 0.00011 -0.00145
Zn4 0.00016 0.00015 0.00144
I1 0.00334 0.01009 0.00138
I2 -0.00066 0.00011 -0.00050
I3 0.00118 0.00095 0.00204
I4 0.00039 0.00008 0.00021
I5 -0.00040 -0.00001 -0.00027
I6 0.00089 -0.00025 -0.00034
I7 -0.00242 -0.00091 0.00057
I8 0.00051 0.00034 -0.00043
I9 -0.00048 -0.00003 0.00088
I10 -0.00014 -0.00035 -0.00085
I11 -0.00071 -0.00041 -0.00013
I12 -0.05780 -0.00417 0.00355
I13 0.02339 -0.00031 0.00037
I14 0.00381 0.00337 0.00611
I15 0.00039 0.00028 0.00051
I16 -0.00081 -0.00021 0.00058
I17 0.00054 0.00050 0.00021
I18 -0.00038 0.00005 -0.00070
I19 0.00366 -0.00355 -0.00661
I20 0.00037 0.00019 -0.00052
I21 -0.00023 -0.00038 0.00074
I22 -0.00037 -0.00005 -0.00086
I23 0.00035 -0.00046 0.00052
I24 0.00351 -0.00846 -0.00024

I12 moved by -0.01500 -0.00001 0.00000; energy -235247.492900
Fe1 -0.01341 -0.00648 0.01090
Fe2 -0.00071 -0.00041 -0.00010
Fe3 -0.00652 0.00388 -0.00699
Fe4 0.00044 0.00078 -0.00021
Ni1 -0.00050 0.00003 -0.00046
Ni2 -0.00537 0.00074 0.00140
Ni3 0.00030 0.00027 0.00097
Ni4 0.00061 -0.00028 -0.00046
Zn1 0.00008 -0.00005 -0.00165
Zn2 0.00022 -0.00005 0.00136
Zn3 0.00004 0.00020 -0.00159
Zn4 0.00011 0.00016 0.00137
I1 -0.00391 -0.00957 -0.00008
I2 -0.00109 -0.00028 -0.00043
I3 -0.00051 -0.00061 -0.00113
I4 0.00047 0.00001 -0.00007
I5 -0.00041 -0.00005 -0.00034
I6 0.00095 -0.00025 -0.00032
I7 0.00162 -0.00012 -0.00046
I8 0.00050 0.00033 -0.00036
I9 -0.00048 -0.00004 0.00090
I10 -0.00025 -0.00038 -0.00072
I11 -0.00078 -0.00040 -0.00011
I12 0.05908 0.00426 -0.00289
I13 -0.02130 -0.00043 0.00073
I14 -0.00275 -0.00377 -0.00731
I15 0.00064 0.00026 0.00033
I16 -0.00079 -0.00023 0.00061
I17 0.00049 0.00049 0.00025
I18 -0.00039 0.00009 -0.00058
I19 -0.00281 0.00382 0.00615
I20 0.00035 0.00019 -0.00048
I21 -0.00021 -0.00040 0.00072
I22 -0.00038 -0.00005 -0.00070
I23 0.00040 -0.00041 0.00085
I24 -0.00375 0.00873 0.00091

I12 moved by 0.00723 0.01314 0.00000; energy -235247.492944
Fe1 0.01027 0.00839 -0.01212
Fe2 -0.00064 -0.00038 -0.00020
Fe3 0.00059 0.00333 -0.00088
Fe4 0.00036 0.00055 -0.00012
Ni1 -0.00022 0.00020 -0.00043
Ni2 0.00202 0.00689 0.00451
Ni3 0.00005 0.00033 0.00107
Ni4 -0.00084 -0.00119 -0.00053
Zn1 0.00005 0.00005 -0.00153
Zn2 0.00025 0.00001 0.00146
Zn3 0.00009 0.00010 -0.00147
Zn4 0.00015 0.00015 0.00142
I1 0.00996 0.01883 0.00049
I2 -0.00060 -0.00004 -0.00057
I3 0.00152 0.00064 0.00223
I4 0.00043 0.00004 0.00006
I5 -0.00038 -0.00004 -0.00026
I6 0.00091 -0.00024 -0.00038
I7 -0.00168 0.00343 -0.00532
I8 0.00050 0.00035 -0.00042
I9 -0.00049 -0.00007 0.00092
I10 -0.00018 -0.00033 -0.00090
I11 -0.00073 -0.00038 -0.00012
I12 -0.03155 -0.04494 0.00564
I13 0.01189 -0.00189 0.00109
I14 0.00501 0.00107 0.00587
I15 0.00046 0.00017 0.00051
I16 -0.00079 -0.00025 0.00077
I17 0.00053 0.00052 0.00023
I18 -0.00040 0.00004 -0.00064
I19 -0.00083 -0.00218 -0.00022
I20 0.00036 0.00019 -0.00052
I21 -0.00023 -0.00038 0.00074
I22 -0.00030 -0.00001 -0.00081
I23 0.00033 -0.00047 0.00051
I24 -0.00586 0.00754 -0.00007

I12 moved by -0.00723 -0.01314 0.00000; energy -235247.492922
Fe1 -0.01250 -0.00840 0.01108
Fe2 -0.00080 -0.00028 -0.00008
Fe3 0.00105 -0.00319 0.00116
Fe4 0.00055 0.00085 -0.00012
Ni1 -0.00041 -0.00016 -0.00043
Ni2 -0.00258 -0.00747 -0.00453
Ni3 0.00022 0.00022 0.00093
Ni4 -0.00006 0.00087 -0.00045
Zn1 0.00018 -0.00022 -0.00162
Zn2 0.00019 -0.00008 0.00137
Zn3 0.00005 0.00021 -0.00158
Zn4 0.00012 0.00016 0.00140
I1 -0.01057 -0.01834 0.00080
I2 -0.00115 -0.00015 -0.00036
I3 -0.00083 -0.00032 -0.00131
I4 0.00042 0.00006 0.00007
I5 -0.00042 -0.00003 -0.00035
I6 0.00092 -0.00027 -0.00029
I7 0.00084 -0.00441 0.00532
I8 0.00052 0.00032 -0.00037
I9 -0.00047 0.00000 0.00085
I10 -0.00021 -0.00040 -0.00066
I11 -0.00074 -0.00043 -0.00011
I12 0.03215 0.04636 -0.00499
I13 -0.00977 0.00115 0.00004
I14 -0.00396 -0.00141 -0.00706
I15 0.00057 0.00037 0.00034
I16 -0.00079 -0.00018 0.00043
I17 0.00049 0.00047 0.00023
I18 -0.00036 0.00009 -0.00064
I19 0.00164 0.00252 -0.00012
I20 0.00036 0.00019 -0.00049
I21 -0.00021 -0.00040 0.00072
I22 -0.00045 -0.00009 -0.00076
I23 0.00041 -0.00040 0.00085
I24 0.00561 -0.00724 0.00074

I12 moved by 0.00068 0.00041 0.01498; energy -235247.492887
Fe1 -0.01456 -0.00856 0.01616
Fe2 -0.00072 -0.00034 -0.00052
Fe3 0.00972 -0.00548 0.01291
Fe4 0.00041 0.00069 -0.00050
Ni1 -0.00030 0.00003 -0.00082
Ni2 -0.00062 0.00760 0.01366
Ni3 0.00013 0.00027 0.00066
Ni4 -0.00039 0.00001 0.00225
Zn1 -0.00005 0.00038 -0.00193
Zn2 0.00026 -0.00006 0.00088
Zn3 0.00039 -0.00024 -0.00188
Zn4 0.00014 0.00020 0.00087
I1 0.00104 0.00060 -0.00231
I2 -0.00092 -0.00021 -0.00185
I3 0.00212 0.00132 0.00316
I4 0.00039 0.00008 0.00027
I5 -0.00037 0.00000 -0.00012
I6 0.00094 -0.00029 -0.00012
I7 0.00001 -0.00678 0.00650
I8 0.00041 0.00028 -0.00013
I9 -0.00056 -0.00015 0.00117
I10 -0.00003 -0.00010 -0.00046
I11 -0.00073 -0.00040 -0.00005
I12 0.00103 0.00317 -0.06110
I13 0.00170 0.00027 -0.00226
I14 0.00706 0.00397 0.00821
I15 0.00053 0.00028 0.00032
I16 -0.00079 -0.00026 0.00080
I17 0.00053 0.00049 0.00039
I18 -0.00041 0.00010 -0.00046
I19 -0.00587 0.00423 0.00765
I20 0.00028 0.00014 -0.00030
I21 -0.00037 -0.00040 0.00102
I22 -0.00006 -0.00005 -0.00051
I23 0.00043 -0.00042 0.00091
I24 -0.00074 -0.00037 -0.00248

I12 moved by -0.00068 -0.00041 -0.01498; energy -235247.492891
Fe1 0.01206 0.00849 -0.01664
Fe2 -0.00071 -0.00032 0.00023
Fe3 -0.00861 0.00594 -0.01288
Fe4 0.00050 0.00071 0.00025
Ni1 -0.00033 0.00000 -0.00005
Ni2 0.00007 -0.00794 -0.01343
Ni3 0.00014 0.00028 0.00133
Ni4 -0.00052 -0.00033 -0.00322
Zn1 0.00028 -0.00053 -0.00122
Zn2 0.00018 -0.00002 0.00194
Zn3 -0.00024 0.00054 -0.00117
Zn4 0.00013 0.00011 0.00193
I1 -0.00160 -0.00002 0.00361
I2 -0.00084 0.00004 0.00093
I3 -0.00139 -0.00095 -0.00218
I4 0.00047 0.00001 -0.00013
I5 -0.00044 -0.00006 -0.00049
I6 0.00091 -0.00021 -0.00052
I7 -0.00082 0.00592 -0.00660
I8 0.00060 0.00039 -0.00065
I9 -0.00040 0.00008 0.00061
I10 -0.00036 -0.00063 -0.00109
I11 -0.00076 -0.00040 -0.00019
I12 0.00022 -0.00230 0.06163
I13 0.00044 -0.00102 0.00338
I14 -0.00617 -0.00444 -0.00958
I15 0.00049 0.00026 0.00052
I16 -0.00081 -0.00017 0.00038
I17 0.00050 0.00050 0.00008
I18 -0.00035 0.00004 -0.00083
I19 0.00686 -0.00401 -0.00822
I20 0.00044 0.00024 -0.00071
I21 -0.00008 -0.00038 0.00044
I22 -0.00068 -0.00005 -0.00104
I23 0.00033 -0.00046 0.00046
I24 0.00048 0.00068 0.00312

I13 moved by 0.01500 0.00001 0.00000; energy -235247.492908
Fe1 0.00631 -0.00424 0.00726
Fe2 -0.00071 -0.00042 -0.00005
Fe3 0.01474 0.00798 -0.01306
Fe4 0.00045 0.00078 -0.00017
Ni1 -0.00048 0.00003 -0.00041
Ni2 -0.00136 0.00023 0.00028
Ni3 0.00033 0.00027 0.00101
Ni4 0.00467 -0.00125 -0.00154
Zn1 0.00005 0.00000 -0.00153
Zn2 0.00022 -0.00003 0.00142
Zn3 0.00024 0.00022 -0.00155
Zn4 0.00010 0.00013 0.00143
I1 0.00326 -0.00820 0.00020
I2 -0.00301 -0.00046 0.00010
I3 0.00122 -0.00080 -0.00126
I4 0.00040 0.00002 -0.00010
I5 -0.00040 -0.00005 -0.00036
I6 0.00095 -0.00025 -0.00034
I7 -0.00020 -0.00029 -0.00002
I8 0.00052 0.00033 -0.00040
I9 -0.00047 -0.00005 0.00091
I10 -0.00021 -0.00036 -0.00078
I11 -0.00075 -0.00039 -0.00013
I12 0.02303 0.00054 -0.00077
I13 -0.05970 -0.00307 0.00819
I14 0.00371 -0.00407 -0.00715
I15 0.00009 -0.00002 0.00071
I16 -0.00076 -0.00023 0.00059
I17 0.00048 0.00049 0.00022
I18 -0.00038 0.00009 -0.00060
I19 0.00403 0.00391 0.00690
I20 0.00036 0.00020 -0.00051
I21 -0.00019 -0.00039 0.00060
I22 -0.00036 -0.00007 -0.00087
I23 0.00033 -0.00040 0.00084
I24 0.00348 0.00984 0.00095

I13 moved by -0.01500 -0.00001 0.00000; energy -235247.492877
Fe1 -0.01001 0.00426 -0.00814
Fe2 -0.00073 -0.00024 -0.00022
Fe3 -0.01240 -0.00720 0.01254
Fe4 0.00046 0.00062 -0.00008
Ni1 -0.00014 0.00001 -0.00045
Ni2 0.00081 0.00002 0.00031
Ni3 -0.00006 0.00028 0.00098
Ni4 -0.00561 0.00095 0.00054
Zn1 0.00018 -0.00015 -0.00162
Zn2 0.00022 -0.00004 0.00142
Zn3 -0.00010 0.00009 -0.00150
Zn4 0.00017 0.00017 0.00138
I1 -0.00385 0.00875 0.00114
I2 0.00127 0.00023 -0.00098
I3 -0.00057 0.00114 0.00218
I4 0.00045 0.00008 0.00023
I5 -0.00040 -0.00002 -0.00025
I6 0.00088 -0.00025 -0.00033
I7 -0.00062 -0.00071 0.00010
I8 0.00050 0.00034 -0.00039
I9 -0.00049 -0.00002 0.00086
I10 -0.00019 -0.00037 -0.00079
I11 -0.00072 -0.00041 -0.00010
I12 -0.02166 0.00043 0.00001
I13 0.06177 0.00137 -0.00556
I14 -0.00265 0.00368 0.00596
I15 0.00092 0.00058 0.00010
I16 -0.00082 -0.00021 0.00062
I17 0.00054 0.00050 0.00023
I18 -0.00038 0.00004 -0.00068
I19 -0.00318 -0.00365 -0.00740
I20 0.00036 0.00018 -0.00050
I21 -0.00025 -0.00038 0.00086
I22 -0.00039 -0.00003 -0.00069
I23 0.00041 -0.00047 0.00053
I24 -0.00371 -0.00957 -0.00030

I13 moved by 0.00723 0.01314 0.00000; energy -235247.492918
Fe1 -0.00208 0.00320 -0.00107
Fe2 -0.00081 -0.00048 -0.00014
Fe3 0.01428 0.00949 -0.01334
Fe4 0.00054 0.00065 -0.00019
Ni1 -0.00040 0.00007 -0.00037
Ni2 -0.00069 -0.00092 0.00027
Ni3 0.00024 0.00047 0.00099
Ni4 0.00181 0.00774 0.00468
Zn1 0.00012 -0.00007 -0.00157
Zn2 0.00022 -0.00003 0.00141
Zn3 0.00028 0.00012 -0.00156
Zn4 0.00010 0.00012 0.00139
I1 -0.00594 0.00752 0.00033
I2 -0.00231 0.00392 -0.00597
I3 -0.00021 0.00015 0.00101
I4 0.00039 0.00002 -0.00010
I5 -0.00042 -0.00006 -0.00030
I6 0.00094 -0.00023 -0.00033
I7 -0.00012 -0.00049 -0.00011
I8 0.00051 0.00033 -0.00039
I9 -0.00049 -0.00003 0.00092
I10 -0.00020 -0.00037 -0.00077
I11 -0.00074 -0.00044 0.00006
I12 0.01150 -0.00105 0.00004
I13 -0.03057 -0.04874 0.01071
I14 -0.00074 -0.00262 -0.00060
I15 0.00000 0.00176 -0.00170
I16 -0.00079 -0.00019 0.00060
I17 0.00050 0.00051 0.00018
I18 -0.00036 0.00006 -0.00059
I19 0.00522 0.00164 0.00667
I20 0.00036 0.00020 -0.00050
I21 -0.00022 -0.00033 0.00060
I22 -0.00038 -0.00003 -0.00085
I23 0.00038 -0.00044 0.00068
I24 0.01011 0.01856 -0.00008

I13 moved by -0.00723 -0.01314 0.00000; energy -235247.492913
Fe1 -0.00093 -0.00366 0.00081
Fe2 -0.00063 -0.00018 -0.00014
Fe3 -0.01179 -0.00889 0.01279
Fe4 0.00037 0.00075 -0.00006
Ni1 -0.00022 -0.00004 -0.00050
Ni2 0.00014 0.00116 0.00031
Ni3 0.00003 0.00009 0.00100
Ni4 -0.00272 -0.00894 -0.00631
Zn1 0.00011 -0.00010 -0.00158
Zn2 0.00022 -0.00004 0.00142
Zn3 -0.00015 0.00020 -0.00148
Zn4 0.00017 0.00018 0.00142
I1 0.00536 -0.00695 0.00099
I2 0.00052 -0.00406 0.00500
I3 0.00089 0.00015 -0.00016
I4 0.00046 0.00008 0.00023
I5 -0.00038 0.00000 -0.00030
I6 0.00089 -0.00027 -0.00034
I7 -0.00068 -0.00052 0.00016
I8 0.00050 0.00034 -0.00040
I9 -0.00047 -0.00004 0.00085
I10 -0.00019 -0.00036 -0.00079
I11 -0.00073 -0.00036 -0.00029
I12 -0.01015 0.00199 -0.00080
I13 0.03184 0.04852 -0.00805
I14 0.00177 0.00231 -0.00047
I15 0.00104 -0.00124 0.00259
I16 -0.00080 -0.00024 0.00061
I17 0.00052 0.00048 0.00027
I18 -0.00040 0.00007 -0.00069
I19 -0.00439 -0.00133 -0.00713
I20 0.00036 0.00019 -0.00051
I21 -0.00021 -0.00046 0.00085
I22 -0.00036 -0.00007 -0.00071
I23 0.00037 -0.00043 0.00068
I24 -0.01036 -0.01831 0.00073

I13 moved by 0.00068 0.00041 0.01498; energy -235247.492854
Fe1 0.00844 -0.00620 0.01293
Fe2 -0.00075 -0.00033 -0.00052
Fe3 -0.01384 -0.00923 0.01718
Fe4 0.00043 0.00068 -0.00049
Ni1 -0.00030 0.00002 -0.00078
Ni2 -0.00017 0.00032 0.00295
Ni3 0.00013 0.00028 0.00062
Ni4 -0.00062 0.00828 0.01339
Zn1 0.00011 -0.00008 -0.00218
Zn2 0.00030 0.00001 0.00102
Zn3 -0.00060 -0.00025 -0.00183
Zn4 0.00033 0.00027 0.00091
I1 -0.00082 -0.00013 -0.00153
I2 -0.00042 -0.00646 0.00625
I3 -0.00152 0.00193 0.00354
I4 0.00047 0.00007 0.00028
I5 -0.00044 0.00000 -0.00012
I6 0.00093 -0.00025 -0.00017
I7 -0.00043 -0.00060 -0.00139
I8 0.00040 0.00031 -0.00022
I9 -0.00055 -0.00008 0.00100
I10 -0.00012 -0.00031 -0.00060
I11 -0.00074 -0.00045 0.00010
I12 0.00152 0.00112 -0.00321
I13 0.00506 0.00499 -0.06681
I14 -0.00583 0.00398 0.00747
I15 0.00113 -0.00253 0.00396
I16 -0.00079 -0.00022 0.00065
I17 0.00054 0.00046 0.00044
I18 -0.00035 0.00010 -0.00046
I19 0.00736 0.00456 0.00901
I20 0.00028 0.00011 -0.00032
I21 -0.00036 -0.00048 0.00143
I22 -0.00040 -0.00007 -0.00077
I23 0.00033 -0.00040 0.00090
I24 0.00129 0.00060 -0.00263

I13 moved by -0.00068 -0.00041 -0.01498; energy -235247.492830
Fe1 -0.01199 0.00608 -0.01342
Fe2 -0.00069 -0.00033 0.00024
Fe3 0.01602 0.00978 -0.01711
Fe4 0.00048 0.00072 0.00024
Ni1 -0.00033 0.00002 -0.00010
Ni2 -0.00039 -0.00008 -0.00236
Ni3 0.00014 0.00028 0.00137
Ni4 -0.00028 -0.00920 -0.01472
Zn1 0.00013 -0.00008 -0.00098
Zn2 0.00014 -0.00008 0.00181
Zn3 0.00072 0.00054 -0.00122
Zn4 -0.00005 0.00004 0.00189
I1 0.00022 0.00071 0.00284
I2 -0.00134 0.00644 -0.00733
I3 0.00212 -0.00154 -0.00255
I4 0.00038 0.00003 -0.00013
I5 -0.00038 -0.00006 -0.00049
I6 0.00092 -0.00025 -0.00047
I7 -0.00039 -0.00040 0.00145
I8 0.00061 0.00036 -0.00057
I9 -0.00041 0.00001 0.00077
I10 -0.00028 -0.00042 -0.00097
I11 -0.00076 -0.00035 -0.00034
I12 -0.00015 -0.00017 0.00244
I13 -0.00290 -0.00570 0.06907
I14 0.00704 -0.00444 -0.00879
I15 -0.00008 0.00297 -0.00300
I16 -0.00081 -0.00022 0.00053
I17 0.00050 0.00053 0.00004
I18 -0.00042 0.00004 -0.00082
I19 -0.00668 -0.00438 -0.00965
I20 0.00043 0.00027 -0.00068
I21 -0.00009 -0.00031 0.00004
I22 -0.00035 -0.00003 -0.00079
I23 0.00042 -0.00048 0.00048
I24 -0.00151 -0.00028 0.00327

I14 moved by 0.01500 0.00001 0.00000; energy -235247.492951
Fe1 -0.00267 -0.00031 -0.00007
Fe2 -0.00066 -0.00033 -0.00015
Fe3 0.00372 -0.00154 -0.00024
Fe4 0.00029 0.00068 -0.00013
Ni1 -0.00024 0.00019 -0.00045
Ni2 0.00990 -0.00275 0.00734
Ni3 0.00023 0.00009 0.00101
Ni4 0.00995 0.00285 -0.00785
Zn1 0.00011 -0.00004 -0.00149
Zn2 0.00022 -0.00005 0.00141
Zn3 0.00016 0.00019 -0.00150
Zn4 0.00011 0.00015 0.00141
I1 -0.00342 0.00015 0.00072
I2 0.00273 -0.00850 -0.00093
I3 0.00042 0.00007 0.00034
I4 0.00030 0.00004 0.00003
I5 -0.00023 -0.00004 -0.00032
I6 0.00090 -0.00026 -0.00034
I7 0.00322 0.00913 0.00079
I8 0.00051 0.00033 -0.00039
I9 -0.00048 -0.00004 0.00090
I10 -0.00020 -0.00033 -0.00079
I11 0.00008 0.00033 -0.00164
I12 0.00394 0.00378 0.00607
I13 0.00422 -0.00356 -0.00586
I14 -0.05347 -0.00002 0.00017
I15 0.00047 0.00029 0.00047
I16 -0.00002 -0.00080 0.00193
I17 0.00049 0.00051 0.00022
I18 -0.00041 0.00006 -0.00064
I19 0.02050 0.00023 -0.00022
I20 0.00036 0.00020 -0.00051
I21 -0.00022 -0.00039 0.00069
I22 -0.00032 -0.00006 -0.00078
I23 0.00029 -0.00044 0.00067
I24 -0.00078 0.00021 0.00014

I14 moved by -0.01500 -0.00001 0.00000; energy -235247.492935
Fe1 -0.00038 -0.00010 -0.00022
Fe2 -0.00078 -0.00033 -0.00013
Fe3 -0.00210 0.00166 0.00047
Fe4 0.00062 0.00072 -0.00011
Ni1 -0.00039 -0.00015 -0.00041
Ni2 -0.00968 0.00254 -0.00610
Ni3 0.00004 0.00046 0.00098
Ni4 -0.01166 -0.00365 0.00755
Zn1 0.00013 -0.00012 -0.00166
Zn2 0.00022 -0.00002 0.00143
Zn3 -0.00003 0.00012 -0.00154
Zn4 0.00016 0.00016 0.00140
I1 0.00285 0.00047 0.00049
I2 -0.00446 0.00832 -0.00003
I3 0.00024 0.00026 0.00054
I4 0.00055 0.00008 0.00009
I5 -0.00057 -0.00004 -0.00029
I6 0.00091 -0.00024 -0.00035
I7 -0.00400 -0.01013 -0.00076
I8 0.00050 0.00033 -0.00040
I9 -0.00048 -0.00003 0.00086
I10 -0.00019 -0.00040 -0.00078
I11 -0.00153 -0.00111 0.00139
I12 -0.00260 -0.00282 -0.00670
I13 -0.00213 0.00283 0.00710
I14 0.05453 0.00054 -0.00264
I15 0.00056 0.00025 0.00037
I16 -0.00155 0.00038 -0.00073
I17 0.00051 0.00048 0.00022
I18 -0.00035 0.00006 -0.00063
I19 -0.01966 0.00006 -0.00012
I20 0.00036 0.00019 -0.00051
I21 -0.00022 -0.00039 0.00077
I22 -0.00043 -0.00004 -0.00078
I23 0.00046 -0.00042 0.00069
I24 0.00055 0.00007 0.00054

I14 moved by 0.00723 0.01314 0.00000; energy -235247.492919
Fe1 -0.00220 -0.00106 -0.00006
Fe2 -0.00069 -0.00032 -0.00012
Fe3 0.00139 0.01092 0.00879
Fe4 0.00039 0.00079 -0.00013
Ni1 -0.00019 0.00001 -0.00041
Ni2 0.00214 0.00486 -0.00002
Ni3 0.00011 0.00010 0.00104
Ni4 0.00685 0.00730 -0.00761
Zn1 0.00018 -0.00001 -0.00154
Zn2 0.00020 -0.00006 0.00143
Zn3 0.00011 0.00011 -0.00143
Zn4 0.00012 0.00016 0.00142
I1 -0.00180 0.00534 -0.00700
I2 -0.00653 0.00722 -0.00104
I3 0.00029 0.00029 0.00036
I4 0.00032 0.00095 0.00127
I5 -0.00032 0.00008 -0.00033
I6 0.00090 -0.00026 -0.00035
I7 0.00981 0.01784 0.00002
I8 0.00051 0.00034 -0.00039
I9 -0.00048 -0.00003 0.00084
I10 -0.00019 -0.00031 -0.00079
I11 0.00015 0.00025 -0.00164
I12 0.00538 0.00156 0.00633
I13 -0.00078 -0.00253 0.00126
I14 -0.02534 -0.05137 -0.00158
I15 0.00049 0.00023 0.00045
I16 -0.00082 -0.00028 0.00058
I17 0.00048 0.00049 0.00021
I18 -0.00040 0.00004 -0.00063
I19 0.01017 -0.00141 0.00079
I20 0.00036 0.00019 -0.00051
I21 -0.00023 -0.00039 0.00074
I22 -0.00035 -0.00008 -0.00079
I23 0.00033 -0.00049 0.00066
I24 -0.00037 -0.00049 0.00020

I14 moved by -0.00723 -0.01314 0.00000; energy -235247.492916
Fe1 -0.00085 0.00065 -0.00024
Fe2 -0.00074 -0.00033 -0.00016
Fe3 0.00014 -0.00995 -0.00791
Fe4 0.00052 0.00062 -0.00011
Ni1 -0.00043 0.00002 -0.00045
Ni2 -0.00273 -0.00459 0.00058
Ni3 0.00016 0.00045 0.00095
Ni4 -0.00855 -0.00806 0.00729
Zn1 0.00005 -0.00016 -0.00161
Zn2 0.00024 -0.00001 0.00140
Zn3 0.00003 0.00020 -0.00161
Zn4 0.00014 0.00015 0.00140
I1 0.00126 -0.00479 0.00837
I2 0.00484 -0.00739 0.00009
I3 0.00037 0.00003 0.00052
I4 0.00053 -0.00085 -0.00117
I5 -0.00048 -0.00015 -0.00028
I6 0.00091 -0.00024 -0.00034
I7 -0.01065 -0.01887 0.00005
I8 0.00050 0.00033 -0.00039
I9 -0.00048 -0.00004 0.00093
I10 -0.00021 -0.00042 -0.00078
I11 -0.00159 -0.00105 0.00139
I12 -0.00402 -0.00066 -0.00696
I13 0.00292 0.00175 -0.00016
I14 0.02716 0.05075 -0.00088
I15 0.00053 0.00031 0.00039
I16 -0.00074 -0.00016 0.00064
I17 0.00052 0.00049 0.00022
I18 -0.00036 0.00008 -0.00065
I19 -0.00932 0.00171 -0.00117
I20 0.00035 0.00019 -0.00050
I21 -0.00021 -0.00039 0.00071
I22 -0.00040 -0.00003 -0.00077
I23 0.00042 -0.00037 0.00070
I24 0.00014 0.00079 0.00048

I14 moved by 0.00068 0.00041 0.01498; energy -235247.492844
Fe1 -0.00170 -0.00047 0.00271
Fe2 -0.00072 -0.00033 -0.00054
Fe3 0.00090 0.01248 0.01308
Fe4 0.00040 0.00037 -0.00032
Ni1 0.00008 0.00024 -0.00061
Ni2 0.00756 -0.00422 0.01455
Ni3 -0.00023 0.00049 0.00084
Ni4 -0.00856 -0.00475 0.01413
Zn1 -0.00017 0.00010 -0.00212
Zn2 0.00031 0.00003 0.00094
Zn3 0.00009 -0.00019 -0.00207
Zn4 0.00023 0.00020 0.00093
I1 -0.00036 -0.00847 0.01063
I2 -0.00138 -0.00023 -0.00301
I3 0.00053 0.00029 0.00098
I4 0.00036 0.00130 0.00175
I5 -0.00040 -0.00001 0.00016
I6 0.00096 -0.00028 -0.00024
I7 0.00062 -0.00021 -0.00283
I8 0.00042 0.00028 -0.00020
I9 -0.00056 -0.00014 0.00121
I10 -0.00012 -0.00026 -0.00052
I11 -0.00177 -0.00119 0.00161
I12 0.00770 0.00432 0.00865
I13 -0.00550 0.00299 0.00881
I14 -0.00062 -0.00296 -0.06684
I15 0.00061 0.00033 0.00045
I16 0.00016 -0.00088 0.00213
I17 0.00052 0.00047 0.00031
I18 -0.00039 0.00011 -0.00059
I19 0.00130 0.00127 -0.00325
I20 0.00028 0.00014 -0.00031
I21 -0.00035 -0.00042 0.00105
I22 -0.00024 -0.00003 -0.00051
I23 0.00036 -0.00047 0.00058
I24 -0.00029 0.00009 -0.00155

I14 moved by -0.00068 -0.00041 -0.01498; energy -235247.492867
Fe1 -0.00135 0.00006 -0.00301
Fe2 -0.00072 -0.00032 0.00027
Fe3 0.00071 -0.01171 -0.01262
Fe4 0.00051 0.00105 0.00008
Ni1 -0.00071 -0.00021 -0.00025
Ni2 -0.00759 0.00415 -0.01363
Ni3 0.00051 0.00005 0.00116
Ni4 0.00720 0.00417 -0.01487
Zn1 0.00040 -0.00026 -0.00102
Zn2 0.00013 -0.00010 0.00190
Zn3 0.00005 0.00050 -0.00097
Zn4 0.00004 0.00011 0.00189
I1 -0.00022 0.00883 -0.00907
I2 -0.00038 0.00008 0.00210
I3 0.00013 0.00002 -0.00011
I4 0.00051 -0.00126 -0.00168
I5 -0.00041 -0.00004 -0.00078
I6 0.00090 -0.00022 -0.00040
I7 -0.00144 -0.00076 0.00293
I8 0.00059 0.00039 -0.00059
I9 -0.00039 0.00007 0.00055
I10 -0.00028 -0.00048 -0.00106
I11 0.00031 0.00042 -0.00194
I12 -0.00616 -0.00330 -0.00915
I13 0.00749 -0.00368 -0.00749
I14 0.00158 0.00260 0.06444
I15 0.00041 0.00021 0.00038
I16 -0.00181 0.00048 -0.00103
I17 0.00052 0.00052 0.00017
I18 -0.00038 0.00002 -0.00070
I19 -0.00046 -0.00097 0.00287
I20 0.00044 0.00024 -0.00070
I21 -0.00009 -0.00036 0.00039
I22 -0.00051 -0.00008 -0.00106
I23 0.00040 -0.00042 0.00080
I24 0.00004 0.00021 0.00219

I15 moved by 0.01500 0.00001 0.00000; energy -235247.492938
Fe1 -0.00184 -0.00011 -0.00032
Fe2 -0.00073 -0.00031 -0.00032
Fe3 0.00126 0.00018 0.00000
Fe4 0.00044 0.00069 -0.00028
Ni1 -0.00028 0.00000 -0.00060
Ni2 -0.00019 0.00026 0.00023
Ni3 0.00010 0.00026 0.00084
Ni4 -0.00061 -0.00035 -0.00078
Zn1 0.00003 0.00049 -0.00035
Zn2 -0.00052 -0.00088 -0.00041
Zn3 0.02865 -0.01734 0.02170
Zn4 0.00047 0.00048 0.00120
I1 0.00069 -0.00074 -0.00130
I2 -0.00076 -0.00018 -0.00028
I3 0.00608 -0.01156 0.00046
I4 0.00043 0.00007 0.00012
I5 -0.00040 -0.00005 -0.00021
I6 0.00090 -0.00025 -0.00028
I7 -0.00040 -0.00049 -0.00001
I8 0.00046 0.00030 -0.00010
I9 0.00047 -0.00063 -0.00188
I10 0.01539 0.00144 0.00230
I11 -0.00072 -0.00041 0.00000
I12 0.00053 0.00047 -0.00031
I13 0.00063 -0.00075 0.00124
I14 0.00048 -0.00017 -0.00046
I15 -0.05535 0.02510 -0.02582
I16 -0.00077 -0.00022 0.00072
I17 0.00050 0.00049 0.00029
I18 -0.00037 0.00006 -0.00053
I19 0.00045 0.00021 -0.00018
I20 0.00031 0.00016 -0.00033
I21 0.00049 -0.00200 0.00311
I22 0.00302 0.00546 -0.00018
I23 0.00037 -0.00042 0.00076
I24 0.00078 0.00077 0.00195

I15 moved by -0.01500 -0.00001 0.00000; energy -235247.492929
Fe1 -0.00121 -0.00029 0.00004
Fe2 -0.00071 -0.00035 0.00004
Fe3 0.00033 0.00001 0.00027
Fe4 0.00047 0.00071 0.00004
Ni1 -0.00035 0.00004 -0.00027
Ni2 -0.00037 -0.00002 0.00034
Ni3 0.00017 0.00030 0.00116
Ni4 -0.00030 0.00003 -0.00021
Zn1 0.00022 -0.00089 -0.00293
Zn2 0.00096 0.00080 0.00322
Zn3 -0.02728 0.01644 -0.02350
Zn4 -0.00021 -0.00017 0.00162
I1 -0.00124 0.00127 0.00256
I2 -0.00096 0.00002 -0.00069
I3 -0.00541 0.01190 0.00045
I4 0.00042 0.00005 -0.00001
I5 -0.00040 -0.00004 -0.00039
I6 0.00090 -0.00025 -0.00043
I7 -0.00036 -0.00050 0.00000
I8 0.00056 0.00037 -0.00069
I9 -0.00141 0.00056 0.00364
I10 -0.01574 -0.00217 -0.00373
I11 -0.00073 -0.00040 -0.00020
I12 0.00079 0.00045 -0.00037
I13 0.00146 -0.00003 -0.00002
I14 0.00057 -0.00017 -0.00066
I15 0.05508 -0.02306 0.02548
I16 -0.00078 -0.00021 0.00052
I17 0.00048 0.00049 0.00013
I18 -0.00038 0.00005 -0.00073
I19 0.00039 0.00012 -0.00020
I20 0.00041 0.00023 -0.00069
I21 -0.00094 0.00123 -0.00167
I22 -0.00378 -0.00557 -0.00139
I23 0.00038 -0.00044 0.00059
I24 -0.00102 -0.00051 -0.00132

I15 moved by 0.00723 0.01314 0.00000; energy -235247.492938
Fe1 -0.00157 -0.00049 -0.00032
Fe2 -0.00069 -0.00036 -0.00032
Fe3 0.00093 0.00015 0.00008
Fe4 0.00040 0.00067 -0.00031
Ni1 -0.00031 0.00007 -0.00060
Ni2 -0.00005 0.00052 0.00019
Ni3 0.00014 0.00028 0.00085
Ni4 -0.00069 -0.00021 -0.00078
Zn1 -0.00142 0.03331 0.02154
Zn2 0.00067 0.00011 0.00121
Zn3 0.00052 -0.00024 -0.00027
Zn4 -0.00096 -0.00009 -0.00042
I1 -0.00079 0.00009 0.00124
I2 -0.00090 0.00006 -0.00029
I3 -0.00717 0.01088 0.00044
I4 0.00042 0.00006 0.00014
I5 -0.00041 -0.00003 -0.00021
I6 0.00091 -0.00025 -0.00024
I7 -0.00033 -0.00049 0.00002
I8 0.00045 0.00030 -0.00010
I9 -0.00156 0.00137 0.00329
I10 0.00631 -0.00005 -0.00018
I11 -0.00072 -0.00040 -0.00001
I12 0.00061 0.00036 -0.00031
I13 0.00057 0.00109 -0.00156
I14 0.00052 -0.00021 -0.00046
I15 -0.00464 -0.06055 -0.02542
I16 -0.00077 -0.00022 0.00069
I17 0.00050 0.00049 0.00030
I18 -0.00038 0.00006 -0.00056
I19 0.00041 0.00014 -0.00021
I20 0.00030 0.00017 -0.00033
I21 -0.00029 0.00074 -0.00204
I22 0.00867 0.01267 0.00230
I23 0.00038 -0.00043 0.00076
I24 0.00095 0.00042 0.00187

I15 moved by -0.00723 -0.01314 0.00000; energy -235247.492930
Fe1 -0.00147 0.00009 0.00004
Fe2 -0.00074 -0.00030 0.00005
Fe3 0.00067 0.00004 0.00019
Fe4 0.00051 0.00073 0.00006
Ni1 -0.00031 -0.00003 -0.00026
Ni2 -0.00051 -0.00029 0.00039
Ni3 0.00013 0.00028 0.00114
Ni4 -0.00022 -0.00012 -0.00021
Zn1 0.00119 -0.03181 -0.02344
Zn2 -0.00024 -0.00019 0.00163
Zn3 -0.00060 0.00067 -0.00290
Zn4 0.00123 0.00041 0.00321
I1 0.00021 0.00047 0.00008
I2 -0.00081 -0.00022 -0.00068
I3 0.00785 -0.01057 0.00046
I4 0.00043 0.00006 -0.00003
I5 -0.00039 -0.00005 -0.00038
I6 0.00089 -0.00025 -0.00047
I7 -0.00043 -0.00051 -0.00002
I8 0.00056 0.00037 -0.00069
I9 0.00060 -0.00145 -0.00154
I10 -0.00672 -0.00069 -0.00139
I11 -0.00073 -0.00040 -0.00019
I12 0.00071 0.00057 -0.00037
I13 0.00150 -0.00184 0.00272
I14 0.00053 -0.00012 -0.00066
I15 0.00636 0.05922 0.02508
I16 -0.00078 -0.00022 0.00055
I17 0.00049 0.00050 0.00012
I18 -0.00038 0.00005 -0.00070
I19 0.00042 0.00019 -0.00018
I20 0.00042 0.00021 -0.00069
I21 -0.00014 -0.00150 0.00348
I22 -0.00939 -0.01272 -0.00373
I23 0.00037 -0.00043 0.00059
I24 -0.00119 -0.00014 -0.00124

I15 moved by 0.00068 0.00041 0.01498; energy -235247.492878
Fe1 -0.00198 -0.00044 -0.00047
Fe2 -0.00076 -0.00037 -0.00055
Fe3 0.00124 0.00007 -0.00002
Fe4 0.00043 0.00072 -0.00058
Ni1 -0.00037 0.00000 -0.00084
Ni2 -0.00022 0.00058 0.00024
Ni3 0.00020 0.00028 0.00058
Ni4 -0.00054 -0.00023 -0.00088
Zn1 -0.00017 0.02751 0.01840
Zn2 0.00142 0.00065 0.00245
Zn3 0.02424 -0.01345 0.01855
Zn4 0.00131 0.00088 0.00244
I1 -0.00219 0.00157 0.00377
I2 -0.00093 -0.00014 0.00007
I3 0.00027 0.00014 -0.00089
I4 0.00042 0.00009 0.00026
I5 -0.00037 -0.00002 -0.00005
I6 0.00090 -0.00026 -0.00018
I7 -0.00034 -0.00056 0.00008
I8 0.00033 0.00023 -0.00077
I9 -0.00324 0.00342 0.00792
I10 0.00205 -0.00058 -0.00118
I11 -0.00072 -0.00041 0.00011
I12 0.00074 0.00051 -0.00044
I13 0.00132 -0.00291 0.00403
I14 0.00057 -0.00016 -0.00052
I15 -0.02738 -0.01578 -0.06152
I16 -0.00075 -0.00023 0.00086
I17 0.00051 0.00050 0.00041
I18 -0.00038 0.00006 -0.00047
I19 0.00038 0.00024 -0.00012
I20 0.00006 0.00002 -0.00088
I21 0.00148 -0.00448 0.00775
I22 0.00052 0.00203 -0.00119
I23 0.00037 -0.00041 0.00087
I24 0.00158 0.00095 0.00276

I15 moved by -0.00068 -0.00041 -0.01498; energy -235247.492867
Fe1 -0.00105 0.00004 0.00019
Fe2 -0.00067 -0.00029 0.00029
Fe3 0.00035 0.00012 0.00029
Fe4 0.00048 0.00068 0.00034
Ni1 -0.00026 0.00004 -0.00002
Ni2 -0.00034 -0.00036 0.00033
Ni3 0.00007 0.00028 0.00142
Ni4 -0.00037 -0.00010 -0.00011
Zn1 0.00034 -0.02664 -0.02137
Zn2 -0.00099 -0.00072 0.00041
Zn3 -0.02322 0.01321 -0.02142
Zn4 -0.00104 -0.00058 0.00039
I1 0.00170 -0.00107 -0.00258
I2 -0.00078 -0.00002 -0.00106
I3 0.00041 0.00018 0.00181
I4 0.00043 0.00003 -0.00015
I5 -0.00043 -0.00006 -0.00055
I6 0.00089 -0.00025 -0.00053
I7 -0.00042 -0.00043 -0.00009
I8 0.00069 0.00044 -0.00003
I9 0.00222 -0.00342 -0.00598
I10 -0.00243 -0.00015 -0.00043
I11 -0.00073 -0.00039 -0.00031
I12 0.00058 0.00041 -0.00024
I13 0.00075 0.00224 -0.00294
I14 0.00048 -0.00018 -0.00060
I15 0.02758 0.01583 0.06201
I16 -0.00080 -0.00021 0.00038
I17 0.00048 0.00049 0.00000
I18 -0.00037 0.00005 -0.00080
I19 0.00046 0.00009 -0.00026
I20 0.00065 0.00037 -0.00014
I21 -0.00188 0.00360 -0.00611
I22 -0.00127 -0.00213 -0.00042
I23 0.00038 -0.00044 0.00048
I24 -0.00187 -0.00070 -0.00219

I16 moved by 0.01500 0.00001 0.00000; energy -235247.492883
Fe1 -0.00149 -0.00024 -0.00016
Fe2 0.00706 -0.00444 -0.00769
Fe3 0.00077 0.00014 0.00010
Fe4 0.01367 0.00792 0.01214
Ni1 0.00475 -0.00081 0.00063
Ni2 -0.00046 0.00009 0.00022
Ni3 -0.00096 0.00039 0.00103
Ni4 -0.00054 -0.00014 -0.00051
Zn1 0.00011 -0.00007 -0.00162
Zn2 0.00015 -0.00005 0.00139
Zn3 0.00009 0.00015 -0.00155
Zn4 0.00015 0.00014 0.00145
I1 -0.00034 0.00027 0.00069
I2 -0.00098 -0.00007 -0.00046
I3 0.00034 0.00016 0.00045
I4 0.00404 -0.00851 0.00060
I5 0.00277 -0.00371 0.00605
I6 0.00114 -0.00004 -0.00026
I7 -0.00047 -0.00051 -0.00002
I8 0.00049 0.00040 -0.00044
I9 -0.00047 -0.00006 0.00090
I10 -0.00019 -0.00036 -0.00079
I11 0.02158 -0.00035 0.00013
I12 0.00066 0.00048 -0.00034
I13 0.00109 -0.00038 0.00060
I14 0.00130 -0.00066 0.00041
I15 0.00052 0.00028 0.00045
I16 -0.06117 -0.00389 -0.00397
I17 -0.00151 0.00019 -0.00026
I18 0.00317 0.00384 -0.00780
I19 0.00116 0.00064 -0.00118
I20 0.00038 0.00018 -0.00048
I21 -0.00028 -0.00038 0.00075
I22 -0.00037 -0.00004 -0.00075
I23 0.00397 0.00933 -0.00003
I24 -0.00013 0.00015 0.00033

I16 moved by -0.01500 -0.00001 0.00000; energy -235247.492907
Fe1 -0.00156 -0.00017 -0.00012
Fe2 -0.00789 0.00337 0.00684
Fe3 0.00084 0.00005 0.00016
Fe4 -0.01350 -0.00711 -0.01317
Ni1 -0.00535 0.00084 -0.00150
Ni2 -0.00010 0.00015 0.00035
Ni3 0.00122 0.00015 0.00098
Ni4 -0.00036 -0.00018 -0.00048
Zn1 0.00012 -0.00009 -0.00153
Zn2 0.00029 -0.00002 0.00144
Zn3 0.00005 0.00016 -0.00150
Zn4 0.00012 0.00017 0.00136
I1 -0.00023 0.00030 0.00063
I2 -0.00076 -0.00012 -0.00051
I3 0.00032 0.00016 0.00043
I4 -0.00318 0.00863 -0.00045
I5 -0.00358 0.00369 -0.00671
I6 0.00072 -0.00046 -0.00036
I7 -0.00033 -0.00049 0.00006
I8 0.00053 0.00027 -0.00035
I9 -0.00049 0.00000 0.00087
I10 -0.00021 -0.00037 -0.00077
I11 -0.02305 -0.00049 -0.00041
I12 0.00069 0.00045 -0.00038
I13 0.00103 -0.00037 0.00057
I14 -0.00024 0.00029 -0.00152
I15 0.00051 0.00027 0.00040
I16 0.05966 0.00437 0.00659
I17 0.00253 0.00085 0.00078
I18 -0.00394 -0.00367 0.00642
I19 -0.00032 -0.00035 0.00080
I20 0.00034 0.00021 -0.00053
I21 -0.00016 -0.00040 0.00071
I22 -0.00038 -0.00006 -0.00081
I23 -0.00322 -0.01017 0.00137
I24 -0.00010 0.00014 0.00035

I16 moved by 0.00723 0.01314 0.00000; energy -235247.492910
Fe1 -0.00152 -0.00021 -0.00015
Fe2 -0.00113 0.00299 0.00084
Fe3 0.00081 0.00009 0.00010
Fe4 0.01294 0.00969 0.01236
Ni1 0.00195 0.00790 -0.00557
Ni2 -0.00040 -0.00021 0.00025
Ni3 -0.00027 -0.00077 0.00104
Ni4 -0.00048 -0.00014 -0.00047
Zn1 0.00013 -0.00009 -0.00160
Zn2 0.00017 -0.00009 0.00142
Zn3 0.00008 0.00018 -0.00153
Zn4 0.00012 0.00017 0.00148
I1 -0.00033 0.00027 0.00069
I2 -0.00097 0.00116 0.00094
I3 0.00033 0.00016 0.00046
I4 -0.00531 0.00739 0.00042
I5 -0.00156 -0.00244 -0.00019
I6 0.00119 -0.00027 -0.00022
I7 -0.00045 -0.00057 -0.00001
I8 0.00050 0.00037 -0.00036
I9 -0.00050 -0.00001 0.00089
I10 -0.00020 -0.00036 -0.00081
I11 0.01009 -0.00192 -0.00065
I12 0.00068 0.00043 -0.00040
I13 0.00107 -0.00035 0.00058
I14 0.00038 -0.00018 -0.00069
I15 0.00051 0.00028 0.00043
I16 -0.03309 -0.04784 -0.00655
I17 -0.00079 0.00433 0.00551
I18 0.00438 0.00148 -0.00751
I19 0.00135 0.00067 -0.00134
I20 0.00041 0.00016 -0.00057
I21 -0.00024 -0.00044 0.00074
I22 -0.00037 -0.00005 -0.00076
I23 0.01063 0.01808 0.00091
I24 -0.00010 0.00016 0.00035

I16 moved by -0.00723 -0.01314 0.00000; energy -235247.492927
Fe1 -0.00152 -0.00019 -0.00013
Fe2 -0.00034 -0.00359 -0.00110
Fe3 0.00079 0.00011 0.00016
Fe4 -0.01291 -0.00870 -0.01342
Ni1 -0.00257 -0.00703 0.00410
Ni2 -0.00015 0.00044 0.00033
Ni3 0.00053 0.00133 0.00097
Ni4 -0.00043 -0.00018 -0.00051
Zn1 0.00011 -0.00007 -0.00156
Zn2 0.00027 0.00001 0.00141
Zn3 0.00006 0.00013 -0.00152
Zn4 0.00015 0.00014 0.00134
I1 -0.00024 0.00030 0.00062
I2 -0.00079 -0.00130 -0.00184
I3 0.00033 0.00016 0.00043
I4 0.00615 -0.00730 -0.00029
I5 0.00079 0.00233 -0.00034
I6 0.00063 -0.00025 -0.00043
I7 -0.00036 -0.00042 0.00005
I8 0.00051 0.00029 -0.00043
I9 -0.00046 -0.00006 0.00088
I10 -0.00020 -0.00037 -0.00076
I11 -0.01156 0.00110 0.00038
I12 0.00068 0.00049 -0.00033
I13 0.00105 -0.00041 0.00057
I14 0.00066 -0.00017 -0.00046
I15 0.00051 0.00027 0.00042
I16 0.03235 0.04694 0.00918
I17 0.00185 -0.00336 -0.00509
I18 -0.00512 -0.00136 0.00617
I19 -0.00052 -0.00037 0.00097
I20 0.00031 0.00022 -0.00044
I21 -0.00020 -0.00034 0.00072
I22 -0.00038 -0.00005 -0.00080
I23 -0.00986 -0.01889 0.00042
I24 -0.00013 0.00014 0.00033

I16 moved by 0.00068 0.00041 0.01498; energy -235247.492862
Fe1 -0.00145 -0.00025 -0.00039
Fe2 -0.00964 0.00540 0.01239
Fe3 0.00076 0.00007 -0.00010
Fe4 0.01629 0.01078 0.01830
Ni1 0.00039 -0.00729 0.01276
Ni2 -0.00026 0.00006 -0.00018
Ni3 -0.00005 0.00004 0.00371
Ni4 -0.00049 -0.00011 -0.00069
Zn1 0.00006 -0.00011 -0.00206
Zn2 0.00027 -0.00001 0.00097
Zn3 0.00007 0.00015 -0.00216
Zn4 0.00004 0.00010 0.00088
I1 -0.00049 0.00017 0.00087
I2 -0.00096 0.00191 0.00163
I3 0.00041 0.00022 0.00068
I4 0.00090 0.00044 -0.00234
I5 0.00590 -0.00436 0.00787
I6 0.00098 -0.00011 -0.00172
I7 -0.00042 -0.00050 -0.00011
I8 0.00051 0.00031 -0.00030
I9 -0.00058 -0.00009 0.00117
I10 -0.00012 -0.00032 -0.00050
I11 0.00055 -0.00116 -0.00290
I12 0.00066 0.00068 -0.00016
I13 0.00106 -0.00037 0.00064
I14 0.00191 -0.00098 0.00103
I15 0.00061 0.00031 0.00066
I16 -0.00877 -0.00781 -0.06458
I17 -0.00010 0.00679 0.00694
I18 -0.00679 -0.00400 0.00776
I19 -0.00094 -0.00066 0.00145
I20 0.00034 0.00020 -0.00041
I21 -0.00032 -0.00045 0.00109
I22 -0.00026 0.00002 -0.00051
I23 -0.00016 0.00092 -0.00222
I24 0.00008 0.00002 0.00056

I16 moved by -0.00068 -0.00041 -0.01498; energy -235247.492840
Fe1 -0.00159 -0.00016 0.00010
Fe2 0.00864 -0.00630 -0.01283
Fe3 0.00084 0.00012 0.00037
Fe4 -0.01617 -0.00987 -0.01890
Ni1 -0.00102 0.00784 -0.01391
Ni2 -0.00030 0.00017 0.00074
Ni3 0.00032 0.00052 -0.00170
Ni4 -0.00042 -0.00020 -0.00030
Zn1 0.00017 -0.00005 -0.00110
Zn2 0.00017 -0.00006 0.00185
Zn3 0.00007 0.00016 -0.00090
Zn4 0.00023 0.00021 0.00192
I1 -0.00010 0.00040 0.00046
I2 -0.00080 -0.00200 -0.00248
I3 0.00026 0.00010 0.00021
I4 -0.00002 -0.00036 0.00246
I5 -0.00687 0.00442 -0.00867
I6 0.00088 -0.00039 0.00109
I7 -0.00039 -0.00050 0.00016
I8 0.00050 0.00036 -0.00048
I9 -0.00039 0.00002 0.00061
I10 -0.00027 -0.00041 -0.00106
I11 -0.00203 0.00034 0.00263
I12 0.00070 0.00026 -0.00057
I13 0.00107 -0.00039 0.00051
I14 -0.00079 0.00058 -0.00210
I15 0.00042 0.00024 0.00019
I16 0.00750 0.00755 0.06696
I17 0.00115 -0.00595 -0.00664
I18 0.00617 0.00423 -0.00923
I19 0.00173 0.00092 -0.00179
I20 0.00038 0.00018 -0.00059
I21 -0.00013 -0.00033 0.00037
I22 -0.00049 -0.00012 -0.00104
I23 0.00089 -0.00181 0.00355
I24 -0.00031 0.00028 0.00012

I17 moved by 0.01500 0.00001 0.00000; energy -235247.492918
Fe1 -0.00154 -0.00022 -0.00015
Fe2 0.01179 0.00645 0.01159
Fe3 0.00079 0.00010 0.00009
Fe4 0.00715 -0.00269 -0.00667
Ni1 -0.00137 0.00014 -0.00041
Ni2 -0.00027 0.00013 0.00026
Ni3 0.00519 -0.00033 0.00211
Ni4 -0.00045 -0.00016 -0.00053
Zn1 0.00014 -0.00008 -0.00161
Zn2 0.00026 -0.00006 0.00134
Zn3 0.00008 0.00017 -0.00158
Zn4 0.00016 0.00010 0.00134
I1 -0.00028 0.00026 0.00064
I2 -0.00076 -0.00009 -0.00045
I3 0.00034 0.00016 0.00048
I4 0.00364 -0.00367 0.00650
I5 0.00322 -0.00863 0.00028
I6 0.02326 -0.00017 -0.00013
I7 -0.00040 -0.00049 0.00002
I8 0.00038 0.00034 -0.00048
I9 -0.00047 -0.00003 0.00096
I10 -0.00020 -0.00036 -0.00077
I11 -0.00052 -0.00021 -0.00008
I12 0.00070 0.00046 -0.00036
I13 0.00103 -0.00038 0.00059
I14 0.00051 -0.00019 -0.00057
I15 0.00052 0.00027 0.00044
I16 -0.00282 -0.00063 0.00005
I17 -0.05793 -0.00412 -0.00358
I18 0.00324 0.00987 -0.00138
I19 0.00041 0.00015 -0.00017
I20 0.00122 0.00099 -0.00213
I21 -0.00016 -0.00037 0.00079
I22 -0.00039 -0.00004 -0.00079
I23 0.00365 0.00315 -0.00602
I24 -0.00012 0.00017 0.00038

I17 moved by -0.01500 -0.00001 0.00000; energy -235247.492902
Fe1 -0.00151 -0.00018 -0.00013
Fe2 -0.01253 -0.00657 -0.01113
Fe3 0.00081 0.00009 0.00018
Fe4 -0.00683 0.00449 0.00699
Ni1 0.00075 -0.00009 -0.00047
Ni2 -0.00029 0.00011 0.00031
Ni3 -0.00494 0.00090 -0.00011
Ni4 -0.00045 -0.00016 -0.00046
Zn1 0.00009 -0.00008 -0.00154
Zn2 0.00018 -0.00001 0.00149
Zn3 0.00006 0.00014 -0.00147
Zn4 0.00011 0.00020 0.00148
I1 -0.00030 0.00031 0.00068
I2 -0.00100 -0.00008 -0.00048
I3 0.00033 0.00016 0.00040
I4 -0.00279 0.00374 -0.00630
I5 -0.00403 0.00855 -0.00088
I6 -0.02145 -0.00031 -0.00047
I7 -0.00041 -0.00050 0.00002
I8 0.00064 0.00033 -0.00031
I9 -0.00049 -0.00004 0.00080
I10 -0.00019 -0.00037 -0.00079
I11 -0.00096 -0.00060 -0.00017
I12 0.00066 0.00046 -0.00038
I13 0.00110 -0.00038 0.00056
I14 0.00054 -0.00017 -0.00057
I15 0.00050 0.00027 0.00041
I16 0.00123 0.00016 0.00108
I17 0.05887 0.00428 0.00265
I18 -0.00399 -0.00978 0.00012
I19 0.00043 0.00015 -0.00023
I20 -0.00049 -0.00059 0.00108
I21 -0.00028 -0.00041 0.00067
I22 -0.00037 -0.00006 -0.00077
I23 -0.00290 -0.00407 0.00745
I24 -0.00012 0.00013 0.00029

I17 moved by 0.00723 0.01314 0.00000; energy -235247.492945
Fe1 -0.00155 -0.00022 -0.00013
Fe2 0.01100 0.00822 0.01179
Fe3 0.00081 0.00010 0.00013
Fe4 0.00024 0.00392 0.00089
Ni1 -0.00070 -0.00101 -0.00039
Ni2 -0.00027 0.00009 0.00025
Ni3 0.00243 0.00695 -0.00319
Ni4 -0.00045 -0.00017 -0.00050
Zn1 0.00013 -0.00008 -0.00159
Zn2 0.00015 0.00010 0.00137
Zn3 0.00010 0.00020 -0.00157
Zn4 0.00015 0.00009 0.00135
I1 -0.00031 0.00025 0.00067
I2 -0.00082 0.00006 -0.00047
I3 0.00032 0.00017 0.00047
I4 -0.00084 -0.00233 0.00010
I5 -0.00615 0.00736 0.00009
I6 0.01176 -0.00176 -0.00084
I7 -0.00040 -0.00050 0.00006
I8 0.00045 0.00023 -0.00048
I9 -0.00040 0.00000 0.00091
I10 -0.00021 -0.00040 -0.00082
I11 -0.00047 -0.00037 -0.00002
I12 0.00069 0.00049 -0.00037
I13 0.00105 -0.00036 0.00055
I14 0.00053 -0.00019 -0.00060
I15 0.00051 0.00027 0.00043
I16 -0.00209 0.00361 0.00585
I17 -0.03168 -0.04470 -0.00558
I18 0.00987 0.01861 -0.00051
I19 0.00041 0.00015 -0.00021
I20 0.00156 0.00068 -0.00231
I21 -0.00021 -0.00036 0.00085
I22 -0.00038 -0.00005 -0.00079
I23 0.00486 0.00080 -0.00577
I24 -0.00010 0.00014 0.00037

I17 moved by -0.00723 -0.01314 0.00000; energy -235247.492924
Fe1 -0.00149 -0.00019 -0.00015
Fe2 -0.01162 -0.00849 -0.01132
Fe3 0.00079 0.00009 0.00013
Fe4 0.00070 -0.00256 -0.00115
Ni1 0.00008 0.00105 -0.00048
Ni2 -0.00029 0.00015 0.00033
Ni3 -0.00216 -0.00721 0.00578
Ni4 -0.00045 -0.00015 -0.00049
Zn1 0.00010 -0.00008 -0.00157
Zn2 0.00028 -0.00017 0.00146
Zn3 0.00004 0.00011 -0.00148
Zn4 0.00012 0.00021 0.00146
I1 -0.00027 0.00032 0.00065
I2 -0.00093 -0.00022 -0.00047
I3 0.00034 0.00015 0.00041
I4 0.00166 0.00246 -0.00003
I5 0.00534 -0.00742 -0.00069
I6 -0.00993 0.00127 0.00022
I7 -0.00041 -0.00050 -0.00001
I8 0.00056 0.00044 -0.00031
I9 -0.00055 -0.00007 0.00086
I10 -0.00019 -0.00033 -0.00075
I11 -0.00101 -0.00043 -0.00023
I12 0.00066 0.00044 -0.00037
I13 0.00108 -0.00040 0.00060
I14 0.00052 -0.00017 -0.00055
I15 0.00051 0.00027 0.00041
I16 0.00046 -0.00403 -0.00463
I17 0.03195 0.04616 0.00467
I18 -0.01066 -0.01856 -0.00074
I19 0.00043 0.00015 -0.00019
I20 -0.00082 -0.00029 0.00126
I21 -0.00023 -0.00042 0.00060
I22 -0.00037 -0.00006 -0.00077
I23 -0.00412 -0.00167 0.00719
I24 -0.00014 0.00016 0.00030

I17 moved by 0.00068 0.00041 0.01498; energy -235247.492883
Fe1 -0.00134 -0.00008 -0.00058
Fe2 0.01438 0.00933 0.01784
Fe3 0.00069 0.00021 -0.00028
Fe4 -0.00850 0.00651 0.01252
Ni1 -0.00046 -0.00021 0.00228
Ni2 -0.00027 -0.00007 -0.00010
Ni3 0.00094 -0.00728 0.01443
Ni4 -0.00047 -0.00018 -0.00076
Zn1 0.00011 -0.00012 -0.00210
Zn2 0.00039 -0.00048 0.00106
Zn3 0.00003 0.00018 -0.00206
Zn4 -0.00017 0.00054 0.00105
I1 -0.00035 0.00030 0.00085
I2 -0.00090 -0.00008 0.00004
I3 0.00042 0.00021 0.00070
I4 0.00700 -0.00451 0.00852
I5 0.00006 0.00043 -0.00305
I6 0.00233 -0.00097 -0.00317
I7 -0.00040 -0.00049 0.00010
I8 0.00047 0.00031 -0.00050
I9 -0.00078 -0.00003 0.00115
I10 -0.00012 -0.00025 -0.00051
I11 -0.00070 -0.00027 -0.00151
I12 0.00066 0.00047 -0.00021
I13 0.00106 -0.00043 0.00077
I14 0.00053 -0.00019 -0.00051
I15 0.00060 0.00032 0.00062
I16 -0.00143 0.00628 0.00746
I17 -0.00556 -0.00529 -0.06224
I18 -0.00086 0.00151 -0.00364
I19 0.00042 0.00014 -0.00013
I20 -0.00126 -0.00086 0.00195
I21 -0.00038 -0.00065 0.00105
I22 -0.00023 -0.00004 -0.00049
I23 -0.00584 -0.00442 0.00892
I24 -0.00007 0.00017 0.00053

I17 moved by -0.00068 -0.00041 -0.01498; energy -235247.492881
Fe1 -0.00170 -0.00032 0.00030
Fe2 -0.01507 -0.00952 -0.01775
Fe3 0.00091 -0.00002 0.00056
Fe4 0.00898 -0.00487 -0.01259
Ni1 -0.00016 0.00024 -0.00316
Ni2 -0.00029 0.00031 0.00068
Ni3 -0.00067 0.00733 -0.01215
Ni4 -0.00043 -0.00014 -0.00022
Zn1 0.00012 -0.00004 -0.00104
Zn2 0.00005 0.00042 0.00178
Zn3 0.00010 0.00013 -0.00098
Zn4 0.00046 -0.00024 0.00177
I1 -0.00023 0.00027 0.00047
I2 -0.00086 -0.00009 -0.00098
I3 0.00024 0.00010 0.00017
I4 -0.00599 0.00450 -0.00819
I5 -0.00090 -0.00048 0.00247
I6 -0.00048 0.00049 0.00255
I7 -0.00041 -0.00050 -0.00005
I8 0.00054 0.00035 -0.00028
I9 -0.00017 -0.00004 0.00060
I10 -0.00028 -0.00048 -0.00107
I11 -0.00080 -0.00054 0.00125
I12 0.00070 0.00046 -0.00053
I13 0.00108 -0.00032 0.00037
I14 0.00053 -0.00018 -0.00064
I15 0.00043 0.00022 0.00022
I16 -0.00018 -0.00657 -0.00611
I17 0.00622 0.00607 0.06138
I18 0.00011 -0.00137 0.00238
I19 0.00042 0.00016 -0.00028
I20 0.00204 0.00128 -0.00304
I21 -0.00006 -0.00013 0.00039
I22 -0.00052 -0.00007 -0.00108
I23 0.00646 0.00345 -0.00737
I24 -0.00017 0.00013 0.00014

I18 moved by 0.01500 0.00001 0.00000; energy -235247.492927
Fe1 -0.00151 -0.00020 -0.00014
Fe2 0.00218 -0.00210 0.00017
Fe3 0.00079 0.00009 0.00013
Fe4 -0.00071 0.00058 -0.00020
Ni1 0.00972 -0.00277 -0.00735
Ni2 -0.00031 0.00010 0.00032
Ni3 0.01261 0.00462 0.01018
Ni4 -0.00047 -0.00014 -0.00053
Zn1 0.00012 -0.00008 -0.00157
Zn2 0.00029 0.00017 0.00146
Zn3 0.00002 0.00013 -0.00148
Zn4 0.00017 0.00015 0.00143
I1 -0.00026 0.00028 0.00065
I2 -0.00087 -0.00009 -0.00044
I3 0.00033 0.00016 0.00043
I4 -0.00031 0.00015 0.00026
I5 0.01990 0.00010 -0.00016
I6 0.00447 -0.00864 0.00013
I7 -0.00040 -0.00049 -0.00004
I8 0.00146 -0.00075 0.00153
I9 -0.00049 -0.00004 0.00087
I10 -0.00014 -0.00039 -0.00066
I11 0.00242 -0.00369 0.00638
I12 0.00067 0.00043 -0.00038
I13 0.00105 -0.00036 0.00063
I14 0.00049 -0.00017 -0.00056
I15 0.00052 0.00027 0.00042
I16 0.00276 0.00321 -0.00611
I17 0.00413 0.01024 -0.00066
I18 -0.05574 0.00011 -0.00437
I19 0.00058 0.00016 -0.00020
I20 0.00009 -0.00022 -0.00100
I21 -0.00022 -0.00041 0.00079
I22 -0.00038 -0.00007 -0.00082
I23 -0.00281 -0.00049 0.00058
I24 -0.00015 0.00015 0.00033

I18 moved by -0.01500 -0.00001 0.00000; energy -235247.492938
Fe1 -0.00154 -0.00021 -0.00014
Fe2 -0.00364 0.00152 -0.00049
Fe3 0.00081 0.00009 0.00014
Fe4 0.00163 0.00083 -0.00005
Ni1 -0.01117 0.00328 0.00717
Ni2 -0.00025 0.00014 0.00026
Ni3 -0.01149 -0.00354 -0.00745
Ni4 -0.00044 -0.00018 -0.00046
Zn1 0.00011 -0.00008 -0.00158
Zn2 0.00016 -0.00025 0.00138
Zn3 0.00012 0.00018 -0.00156
Zn4 0.00009 0.00016 0.00139
I1 -0.00031 0.00028 0.00065
I2 -0.00085 -0.00007 -0.00052
I3 0.00033 0.00016 0.00045
I4 0.00116 -0.00004 -0.00012
I5 -0.02067 -0.00014 -0.00041
I6 -0.00265 0.00816 -0.00081
I7 -0.00038 -0.00051 0.00005
I8 -0.00045 0.00144 -0.00236
I9 -0.00046 -0.00002 0.00090
I10 -0.00026 -0.00033 -0.00091
I11 -0.00388 0.00285 -0.00654
I12 0.00066 0.00049 -0.00032
I13 0.00104 -0.00040 0.00056
I14 0.00056 -0.00017 -0.00057
I15 0.00051 0.00027 0.00043
I16 -0.00434 -0.00369 0.00741
I17 -0.00312 -0.00925 0.00112
I18 0.05496 -0.00100 0.00166
I19 0.00026 0.00015 -0.00019
I20 0.00062 0.00062 0.00002
I21 -0.00022 -0.00037 0.00067
I22 -0.00037 -0.00004 -0.00075
I23 0.00356 -0.00045 0.00068
I24 -0.00007 0.00014 0.00034

I18 moved by 0.00723 0.01314 0.00000; energy -235247.492908
Fe1 -0.00151 -0.00021 -0.00018
Fe2 -0.00011 0.01037 -0.00867
Fe3 0.00080 0.00010 0.00011
Fe4 -0.00025 -0.00017 -0.00022
Ni1 0.00198 0.00487 -0.00018
Ni2 -0.00032 0.00012 0.00030
Ni3 0.00948 0.00880 0.00989
Ni4 -0.00044 -0.00015 -0.00051
Zn1 0.00012 -0.00008 -0.00158
Zn2 0.00036 0.00008 0.00145
Zn3 0.00003 0.00013 -0.00153
Zn4 0.00018 0.00009 0.00139
I1 -0.00027 0.00030 0.00067
I2 -0.00086 -0.00011 -0.00047
I3 0.00033 0.00017 0.00044
I4 0.00016 -0.00067 0.00019
I5 0.00940 -0.00162 -0.00133
I6 -0.00483 0.00703 0.00025
I7 -0.00041 -0.00052 -0.00001
I8 0.00010 0.00009 -0.00063
I9 -0.00049 -0.00005 0.00088
I10 -0.00018 -0.00033 -0.00065
I11 -0.00250 -0.00260 -0.00080
I12 0.00065 0.00043 -0.00034
I13 0.00107 -0.00039 0.00063
I14 0.00051 -0.00019 -0.00053
I15 0.00052 0.00027 0.00042
I16 0.00420 0.00107 -0.00637
I17 0.01087 0.01907 0.00028
I18 -0.02700 -0.05202 -0.00253
I19 0.00049 0.00027 -0.00019
I20 -0.00003 0.00134 0.00105
I21 -0.00024 -0.00037 0.00081
I22 -0.00039 -0.00004 -0.00081
I23 -0.00130 0.00476 0.00848
I24 -0.00013 0.00016 0.00031

I18 moved by -0.00723 -0.01314 0.00000; energy -235247.492912
Fe1 -0.00153 -0.00019 -0.00010
Fe2 -0.00126 -0.01186 0.00903
Fe3 0.00080 0.00009 0.00016
Fe4 0.00116 0.00157 -0.00004
Ni1 -0.00257 -0.00487 -0.00071
Ni2 -0.00025 0.00012 0.00027
Ni3 -0.00836 -0.00779 -0.00718
Ni4 -0.00047 -0.00018 -0.00048
Zn1 0.00011 -0.00008 -0.00157
Zn2 0.00007 -0.00013 0.00139
Zn3 0.00011 0.00018 -0.00152
Zn4 0.00009 0.00021 0.00143
I1 -0.00030 0.00026 0.00064
I2 -0.00086 -0.00005 -0.00049
I3 0.00033 0.00015 0.00044
I4 0.00068 0.00077 -0.00006
I5 -0.01021 0.00156 0.00074
I6 0.00659 -0.00752 -0.00092
I7 -0.00037 -0.00048 0.00002
I8 0.00093 0.00055 -0.00013
I9 -0.00047 -0.00002 0.00089
I10 -0.00022 -0.00040 -0.00092
I11 0.00099 0.00183 0.00051
I12 0.00068 0.00049 -0.00036
I13 0.00102 -0.00037 0.00055
I14 0.00055 -0.00016 -0.00060
I15 0.00050 0.00027 0.00042
I16 -0.00580 -0.00149 0.00767
I17 -0.00979 -0.01803 0.00020
I18 0.02534 0.05247 -0.00018
I19 0.00034 0.00005 -0.00020
I20 0.00077 -0.00097 -0.00210
I21 -0.00020 -0.00041 0.00065
I22 -0.00036 -0.00007 -0.00076
I23 0.00202 -0.00561 -0.00705
I24 -0.00009 0.00012 0.00036

I18 moved by 0.00068 0.00041 0.01498; energy -235247.492822
Fe1 -0.00151 -0.00035 -0.00053
Fe2 -0.00065 -0.01273 0.01246
Fe3 0.00083 0.00012 -0.00013
Fe4 0.00049 0.00090 0.00269
Ni1 -0.00795 0.00470 0.01377
Ni2 -0.00012 0.00020 -0.00007
Ni3 0.01077 0.00640 0.01738
Ni4 -0.00062 -0.00008 -0.00086
Zn1 0.00004 -0.00012 -0.00194
Zn2 0.00084 0.00034 0.00113
Zn3 -0.00012 0.00004 -0.00196
Zn4 0.00016 0.00017 0.00082
I1 -0.00029 0.00027 0.00079
I2 -0.00087 -0.00008 -0.00041
I3 0.00040 0.00023 0.00060
I4 0.00055 0.00008 -0.00186
I5 0.00047 -0.00131 -0.00346
I6 0.00130 -0.00018 -0.00248
I7 -0.00044 -0.00051 0.00008
I8 0.00240 -0.00139 0.00280
I9 -0.00056 -0.00008 0.00105
I10 -0.00006 -0.00029 -0.00013
I11 0.00583 -0.00409 0.00844
I12 0.00063 0.00049 -0.00019
I13 0.00112 -0.00035 0.00074
I14 0.00053 -0.00018 -0.00052
I15 0.00061 0.00030 0.00058
I16 -0.00768 -0.00401 0.00921
I17 0.00021 0.00187 -0.00275
I18 -0.00596 -0.00128 -0.06953
I19 0.00042 0.00013 0.00024
I20 -0.00026 0.00238 0.00227
I21 -0.00019 -0.00038 0.00072
I22 -0.00031 -0.00002 -0.00067
I23 0.00012 0.00873 0.01121
I24 -0.00012 0.00009 0.00052

I18 moved by -0.00068 -0.00041 -0.01498; energy -235247.492848
Fe1 -0.00154 -0.00005 0.00026
Fe2 -0.00080 0.01157 -0.01261
Fe3 0.00078 0.00007 0.00040
Fe4 0.00042 0.00051 -0.00296
Ni1 0.00687 -0.00440 -0.01436
Ni2 -0.00044 0.00004 0.00065
Ni3 -0.00985 -0.00547 -0.01500
Ni4 -0.00029 -0.00024 -0.00012
Zn1 0.00019 -0.00004 -0.00120
Zn2 -0.00043 -0.00042 0.00171
Zn3 0.00026 0.00027 -0.00107
Zn4 0.00011 0.00014 0.00200
I1 -0.00029 0.00030 0.00053
I2 -0.00089 -0.00010 -0.00051
I3 0.00026 0.00008 0.00027
I4 0.00031 0.00002 0.00198
I5 -0.00129 0.00127 0.00289
I6 0.00055 -0.00034 0.00185
I7 -0.00039 -0.00049 -0.00001
I8 -0.00147 0.00213 -0.00370
I9 -0.00039 0.00001 0.00072
I10 -0.00034 -0.00044 -0.00146
I11 -0.00717 0.00321 -0.00850
I12 0.00075 0.00043 -0.00057
I13 0.00103 -0.00041 0.00038
I14 0.00053 -0.00019 -0.00063
I15 0.00041 0.00024 0.00026
I16 0.00592 0.00348 -0.00784
I17 0.00084 -0.00091 0.00328
I18 0.00509 0.00128 0.06700
I19 0.00043 0.00017 -0.00065
I20 0.00100 -0.00209 -0.00338
I21 -0.00025 -0.00040 0.00073
I22 -0.00044 -0.00009 -0.00090
I23 0.00063 -0.00939 -0.00959
I24 -0.00012 0.00022 0.00016

I19 moved by 0.01500 0.00001 0.00000; energy -235247.492938
Fe1 0.00139 -0.00182 -0.00052
Fe2 -0.00087 -0.00036 -0.00015
Fe3 -0.00034 -0.00002 0.00019
Fe4 0.00051 0.00070 -0.00013
Ni1 -0.00022 -0.00015 -0.00042
Ni2 0.01120 0.00372 -0.00784
Ni3 0.00020 0.00044 0.00098
Ni4 0.00999 -0.00314 0.00674
Zn1 0.00012 -0.00010 -0.00166
Zn2 0.00022 -0.00002 0.00143
Zn3 -0.00001 0.00013 -0.00154
Zn4 0.00016 0.00015 0.00140
I1 -0.00100 0.00038 0.00050
I2 0.00273 0.00953 0.00035
I3 0.00033 0.00022 0.00050
I4 0.00035 0.00005 0.00005
I5 -0.00043 -0.00004 -0.00030
I6 0.00090 -0.00024 -0.00034
I7 0.00323 -0.00896 -0.00043
I8 0.00051 0.00033 -0.00040
I9 -0.00048 -0.00003 0.00087
I10 -0.00019 -0.00040 -0.00078
I11 0.00003 -0.00097 0.00119
I12 0.00390 -0.00272 -0.00675
I13 0.00465 0.00314 0.00740
I14 0.02060 -0.00012 -0.00057
I15 0.00054 0.00024 0.00038
I16 -0.00004 0.00045 -0.00079
I17 0.00050 0.00048 0.00022
I18 -0.00022 0.00006 -0.00065
I19 -0.05506 -0.00044 0.00059
I20 0.00036 0.00019 -0.00051
I21 -0.00022 -0.00039 0.00076
I22 -0.00043 -0.00004 -0.00079
I23 0.00025 -0.00046 0.00064
I24 -0.00315 0.00018 0.00036

I19 moved by -0.01500 -0.00001 0.00000; energy -235247.492925
Fe1 -0.00442 0.00134 0.00020
Fe2 -0.00056 -0.00030 -0.00013
Fe3 0.00194 0.00020 0.00007
Fe4 0.00040 0.00070 -0.00012
Ni1 -0.00040 0.00019 -0.00045
Ni2 -0.01260 -0.00399 0.00913
Ni3 0.00006 0.00011 0.00101
Ni4 -0.01009 0.00237 -0.00706
Zn1 0.00011 -0.00006 -0.00149
Zn2 0.00022 -0.00005 0.00141
Zn3 0.00014 0.00018 -0.00150
Zn4 0.00011 0.00015 0.00141
I1 0.00042 0.00017 0.00083
I2 -0.00446 -0.00971 -0.00129
I3 0.00034 0.00010 0.00038
I4 0.00050 0.00006 0.00007
I5 -0.00037 -0.00004 -0.00030
I6 0.00091 -0.00026 -0.00034
I7 -0.00402 0.00795 0.00045
I8 0.00051 0.00034 -0.00039
I9 -0.00048 -0.00004 0.00090
I10 -0.00021 -0.00033 -0.00079
I11 -0.00150 0.00019 -0.00144
I12 -0.00256 0.00368 0.00609
I13 -0.00255 -0.00385 -0.00616
I14 -0.01956 -0.00026 -0.00052
I15 0.00048 0.00030 0.00046
I16 -0.00152 -0.00087 0.00199
I17 0.00050 0.00050 0.00021
I18 -0.00054 0.00006 -0.00062
I19 0.05594 0.00165 -0.00237
I20 0.00036 0.00020 -0.00051
I21 -0.00022 -0.00039 0.00070
I22 -0.00032 -0.00006 -0.00077
I23 0.00050 -0.00040 0.00072
I24 0.00293 0.00018 0.00022

I19 moved by 0.00723 0.01314 0.00000; energy -235247.492913
Fe1 -0.00099 0.01079 0.00871
Fe2 -0.00077 -0.00025 -0.00015
Fe3 0.00012 -0.00076 0.00020
Fe4 0.00047 0.00070 -0.00010
Ni1 -0.00034 -0.00014 -0.00039
Ni2 0.00803 0.00819 -0.00759
Ni3 0.00025 0.00027 0.00102
Ni4 0.00201 0.00458 -0.00081
Zn1 0.00011 -0.00006 -0.00164
Zn2 0.00023 -0.00004 0.00145
Zn3 0.00001 0.00010 -0.00152
Zn4 0.00014 0.00018 0.00141
I1 -0.00054 -0.00041 0.00052
I2 0.00931 0.01822 -0.00042
I3 0.00033 0.00019 0.00041
I4 0.00038 0.00000 0.00004
I5 -0.00041 -0.00005 -0.00029
I6 0.00089 -0.00025 -0.00035
I7 -0.00608 0.00684 -0.00055
I8 0.00051 0.00034 -0.00040
I9 -0.00047 -0.00003 0.00086
I10 -0.00022 -0.00034 -0.00079
I11 -0.00077 -0.00046 -0.00014
I12 -0.00097 -0.00167 0.00026
I13 0.00610 0.00097 0.00769
I14 0.01029 -0.00174 0.00044
I15 0.00057 0.00021 0.00047
I16 0.00002 0.00039 -0.00079
I17 0.00050 0.00048 0.00021
I18 -0.00030 0.00017 -0.00066
I19 -0.02682 -0.05182 -0.00116
I20 0.00036 0.00019 -0.00052
I21 -0.00022 -0.00039 0.00075
I22 -0.00039 -0.00011 -0.00079
I23 0.00027 0.00047 0.00189
I24 -0.00160 0.00526 -0.00725

I19 moved by -0.00723 -0.01314 0.00000; energy -235247.492902
Fe1 -0.00213 -0.01040 -0.00837
Fe2 -0.00066 -0.00040 -0.00013
Fe3 0.00148 0.00095 0.00005
Fe4 0.00043 0.00070 -0.00014
Ni1 -0.00028 0.00018 -0.00048
Ni2 -0.00942 -0.00840 0.00886
Ni3 0.00002 0.00028 0.00098
Ni4 -0.00294 -0.00487 -0.00019
Zn1 0.00013 -0.00011 -0.00151
Zn2 0.00021 -0.00003 0.00139
Zn3 0.00012 0.00021 -0.00153
Zn4 0.00013 0.00013 0.00140
I1 -0.00003 0.00098 0.00079
I2 -0.01110 -0.01842 -0.00049
I3 0.00033 0.00013 0.00047
I4 0.00047 0.00011 0.00008
I5 -0.00038 -0.00002 -0.00031
I6 0.00092 -0.00025 -0.00034
I7 0.00534 -0.00784 0.00058
I8 0.00051 0.00033 -0.00039
I9 -0.00049 -0.00004 0.00091
I10 -0.00018 -0.00039 -0.00078
I11 -0.00068 -0.00035 -0.00007
I12 0.00235 0.00257 -0.00104
I13 -0.00398 -0.00174 -0.00643
I14 -0.00922 0.00139 -0.00157
I15 0.00046 0.00033 0.00038
I16 -0.00156 -0.00082 0.00198
I17 0.00050 0.00050 0.00022
I18 -0.00046 -0.00005 -0.00062
I19 0.02847 0.05187 -0.00059
I20 0.00036 0.00019 -0.00049
I21 -0.00022 -0.00039 0.00071
I22 -0.00036 0.00000 -0.00077
I23 0.00048 -0.00134 -0.00056
I24 0.00141 -0.00499 0.00799

I19 moved by 0.00068 0.00041 0.01498; energy -235247.492848
Fe1 -0.00143 0.01225 0.01289
Fe2 -0.00075 -0.00063 -0.00032
Fe3 0.00062 -0.00017 0.00302
Fe4 0.00043 0.00069 -0.00048
Ni1 -0.00064 0.00023 -0.00058
Ni2 -0.00908 -0.00489 0.01538
Ni3 0.00049 0.00047 0.00084
Ni4 0.00756 -0.00455 0.01389
Zn1 0.00022 -0.00002 -0.00205
Zn2 0.00027 -0.00001 0.00099
Zn3 0.00002 0.00012 -0.00192
Zn4 0.00013 0.00015 0.00082
I1 -0.00050 0.00024 -0.00127
I2 0.00014 0.00020 -0.00331
I3 0.00032 0.00018 0.00051
I4 0.00041 0.00003 -0.00004
I5 -0.00041 0.00002 -0.00025
I6 0.00092 -0.00028 -0.00026
I7 -0.00091 -0.00062 -0.00248
I8 0.00042 0.00030 -0.00019
I9 -0.00058 -0.00009 0.00111
I10 -0.00012 -0.00031 -0.00054
I11 0.00022 -0.00105 0.00141
I12 -0.00571 0.00377 0.00767
I13 0.00854 0.00377 0.01003
I14 0.00138 0.00091 -0.00361
I15 0.00053 0.00024 0.00049
I16 -0.00173 -0.00094 0.00216
I17 0.00055 0.00046 0.00031
I18 -0.00038 0.00008 -0.00021
I19 -0.00074 -0.00265 -0.06673
I20 0.00030 0.00013 -0.00029
I21 -0.00028 -0.00043 0.00098
I22 -0.00029 -0.00001 -0.00045
I23 0.00031 0.00083 0.00239
I24 -0.00021 -0.00844 0.01011

I19 moved by -0.00068 -0.00041 -0.01498; energy -235247.492860
Fe1 -0.00160 -0.01208 -0.01298
Fe2 -0.00068 -0.00002 0.00005
Fe3 0.00098 0.00035 -0.00278
Fe4 0.00048 0.00072 0.00025
Ni1 0.00003 -0.00020 -0.00028
Ni2 0.00805 0.00486 -0.01457
Ni3 -0.00024 0.00007 0.00116
Ni4 -0.00793 0.00392 -0.01453
Zn1 0.00001 -0.00014 -0.00109
Zn2 0.00016 -0.00007 0.00185
Zn3 0.00012 0.00019 -0.00112
Zn4 0.00014 0.00015 0.00200
I1 -0.00008 0.00033 0.00257
I2 -0.00191 -0.00035 0.00243
I3 0.00034 0.00014 0.00036
I4 0.00045 0.00007 0.00019
I5 -0.00040 -0.00007 -0.00036
I6 0.00094 -0.00022 -0.00038
I7 0.00009 -0.00036 0.00257
I8 0.00059 0.00036 -0.00061
I9 -0.00038 0.00003 0.00065
I10 -0.00028 -0.00042 -0.00104
I11 -0.00176 0.00028 -0.00173
I12 0.00693 -0.00278 -0.00824
I13 -0.00622 -0.00442 -0.00864
I14 -0.00032 -0.00129 0.00250
I15 0.00049 0.00030 0.00034
I16 0.00016 0.00053 -0.00105
I17 0.00049 0.00053 0.00017
I18 -0.00039 0.00006 -0.00110
I19 0.00148 0.00295 0.06505
I20 0.00043 0.00025 -0.00072
I21 -0.00016 -0.00035 0.00047
I22 -0.00046 -0.00010 -0.00112
I23 0.00045 -0.00177 -0.00109
I24 -0.00003 0.00855 -0.00921

I20 moved by 0.01500 0.00001 0.00000; energy -235247.492942
Fe1 -0.00154 -0.00018 0.00003
Fe2 -0.00087 -0.00051 0.00013
Fe3 0.00079 0.00009 0.00028
Fe4 0.00059 0.00081 -0.00007
Ni1 -0.00060 0.00012 -0.00027
Ni2 -0.00031 0.00010 0.00044
Ni3 0.00057 0.00027 0.00109
Ni4 -0.00042 -0.00018 -0.00033
Zn1 -0.00061 -0.00093 0.00028
Zn2 0.02793 -0.01738 -0.02154
Zn3 0.00038 0.00048 -0.00132
Zn4 0.00001 0.00053 0.00033
I1 -0.00028 0.00028 0.00055
I2 -0.00085 -0.00008 -0.00057
I3 0.00029 0.00013 0.00027
I4 0.00042 0.00006 0.00007
I5 -0.00052 -0.00003 -0.00033
I6 0.00180 -0.00139 0.00151
I7 -0.00038 -0.00050 -0.00009
I8 0.00625 -0.01139 -0.00039
I9 0.01503 0.00176 -0.00236
I10 0.00049 -0.00192 -0.00302
I11 -0.00076 -0.00039 -0.00020
I12 0.00067 0.00046 -0.00042
I13 0.00104 -0.00038 0.00052
I14 0.00053 -0.00016 -0.00064
I15 0.00047 0.00023 0.00013
I16 -0.00075 -0.00017 0.00060
I17 0.00134 0.00137 -0.00148
I18 -0.00064 -0.00026 -0.00125
I19 0.00042 0.00016 -0.00026
I20 -0.05461 0.02500 0.02556
I21 0.00315 0.00506 0.00008
I22 0.00061 -0.00063 0.00196
I23 0.00047 -0.00053 0.00048
I24 -0.00011 0.00014 0.00025

I20 moved by -0.01500 -0.00001 0.00000; energy -235247.492938
Fe1 -0.00151 -0.00023 -0.00032
Fe2 -0.00057 -0.00015 -0.00041
Fe3 0.00081 0.00010 -0.00002
Fe4 0.00032 0.00059 -0.00017
Ni1 -0.00003 -0.00008 -0.00059
Ni2 -0.00025 0.00014 0.00012
Ni3 -0.00030 0.00030 0.00090
Ni4 -0.00049 -0.00014 -0.00066
Zn1 0.00085 0.00077 -0.00341
Zn2 -0.02632 0.01612 0.02315
Zn3 -0.00026 -0.00017 -0.00173
Zn4 0.00028 -0.00045 0.00261
I1 -0.00029 0.00026 0.00075
I2 -0.00086 -0.00008 -0.00040
I3 0.00037 0.00019 0.00062
I4 0.00043 0.00006 0.00005
I5 -0.00028 -0.00005 -0.00027
I6 0.00000 0.00087 -0.00218
I7 -0.00038 -0.00049 0.00008
I8 -0.00524 0.01208 -0.00042
I9 -0.01593 -0.00183 0.00398
I10 -0.00090 0.00119 0.00147
I11 -0.00068 -0.00041 0.00001
I12 0.00065 0.00046 -0.00026
I13 0.00104 -0.00038 0.00068
I14 0.00052 -0.00017 -0.00048
I15 0.00056 0.00031 0.00072
I16 -0.00080 -0.00026 0.00065
I17 -0.00036 -0.00040 0.00194
I18 -0.00011 0.00036 -0.00003
I19 0.00042 0.00016 -0.00013
I20 0.05407 -0.02314 -0.02541
I21 -0.00360 -0.00585 0.00138
I22 -0.00134 0.00053 -0.00351
I23 0.00028 -0.00033 0.00087
I24 -0.00011 0.00014 0.00042

I20 moved by 0.00723 0.01314 0.00000; energy -235247.492942
Fe1 -0.00150 -0.00023 0.00003
Fe2 -0.00095 -0.00036 0.00014
Fe3 0.00075 0.00006 0.00031
Fe4 0.00072 0.00104 -0.00001
Ni1 -0.00039 -0.00030 -0.00027
Ni2 -0.00027 0.00012 0.00042
Ni3 0.00033 0.00029 0.00104
Ni4 -0.00045 -0.00011 -0.00033
Zn1 0.00055 0.00004 -0.00138
Zn2 0.00039 -0.00027 0.00043
Zn3 -0.00104 -0.00008 0.00033
Zn4 -0.00160 0.03287 -0.02170
I1 -0.00028 0.00027 0.00058
I2 -0.00085 -0.00008 -0.00058
I3 0.00028 0.00014 0.00026
I4 0.00048 0.00006 0.00005
I5 -0.00045 -0.00016 -0.00032
I6 0.00047 -0.00032 -0.00103
I7 -0.00038 -0.00050 -0.00007
I8 -0.00699 0.01105 -0.00040
I9 0.00596 0.00029 0.00025
I10 -0.00024 0.00079 0.00196
I11 -0.00075 -0.00043 -0.00019
I12 0.00066 0.00046 -0.00042
I13 0.00105 -0.00038 0.00050
I14 0.00053 -0.00016 -0.00064
I15 0.00046 0.00025 0.00013
I16 -0.00078 -0.00022 0.00062
I17 0.00159 0.00102 -0.00157
I18 -0.00088 0.00126 0.00103
I19 0.00041 0.00017 -0.00027
I20 -0.00439 -0.05996 0.02593
I21 0.00875 0.01223 -0.00252
I22 -0.00140 0.00130 -0.00302
I23 0.00033 -0.00030 0.00046
I24 -0.00012 0.00015 0.00025

I20 moved by -0.00723 -0.01314 0.00000; energy -235247.492938
Fe1 -0.00155 -0.00017 -0.00032
Fe2 -0.00049 -0.00030 -0.00042
Fe3 0.00085 0.00013 -0.00005
Fe4 0.00020 0.00035 -0.00024
Ni1 -0.00023 0.00034 -0.00060
Ni2 -0.00029 0.00012 0.00014
Ni3 -0.00006 0.00028 0.00096
Ni4 -0.00045 -0.00021 -0.00066
Zn1 -0.00032 -0.00021 -0.00179
Zn2 -0.00015 0.00032 0.00252
Zn3 0.00117 0.00040 -0.00335
Zn4 0.00139 -0.03095 0.02328
I1 -0.00028 0.00027 0.00073
I2 -0.00086 -0.00008 -0.00040
I3 0.00038 0.00018 0.00062
I4 0.00037 0.00006 0.00007
I5 -0.00035 0.00007 -0.00028
I6 0.00131 -0.00016 0.00030
I7 -0.00039 -0.00050 0.00007
I8 0.00803 -0.01039 -0.00041
I9 -0.00693 -0.00037 0.00152
I10 -0.00015 -0.00150 -0.00352
I11 -0.00069 -0.00037 0.00000
I12 0.00065 0.00046 -0.00026
I13 0.00103 -0.00038 0.00071
I14 0.00052 -0.00017 -0.00048
I15 0.00057 0.00029 0.00072
I16 -0.00077 -0.00022 0.00063
I17 -0.00062 -0.00004 0.00203
I18 0.00011 -0.00114 -0.00226
I19 0.00042 0.00016 -0.00011
I20 0.00578 0.05853 -0.02578
I21 -0.00916 -0.01295 0.00384
I22 0.00065 -0.00141 0.00148
I23 0.00041 -0.00055 0.00089
I24 -0.00010 0.00013 0.00042

I20 moved by 0.00068 0.00041 0.01498; energy -235247.492913
Fe1 -0.00147 -0.00016 -0.00056
Fe2 -0.00067 -0.00033 -0.00038
Fe3 0.00081 0.00008 -0.00033
Fe4 0.00037 0.00037 -0.00026
Ni1 0.00023 0.00037 -0.00066
Ni2 -0.00034 0.00011 -0.00013
Ni3 -0.00021 0.00050 0.00093
Ni4 -0.00040 -0.00014 -0.00090
Zn1 -0.00112 -0.00080 -0.00048
Zn2 -0.02102 0.01217 0.02014
Zn3 -0.00116 -0.00058 -0.00042
Zn4 0.00052 -0.02446 0.02025
I1 -0.00028 0.00028 0.00082
I2 -0.00086 -0.00007 -0.00028
I3 0.00062 0.00033 0.00006
I4 0.00036 0.00013 0.00013
I5 -0.00048 -0.00009 -0.00042
I6 0.00267 -0.00194 0.00284
I7 -0.00041 -0.00049 0.00023
I8 0.00046 0.00032 -0.00176
I9 -0.00152 0.00035 0.00035
I10 -0.00176 0.00355 0.00595
I11 -0.00074 -0.00043 -0.00005
I12 0.00064 0.00045 -0.00015
I13 0.00104 -0.00038 0.00077
I14 0.00053 -0.00018 -0.00038
I15 0.00069 0.00037 0.00003
I16 -0.00075 -0.00031 0.00071
I17 -0.00108 -0.00064 0.00274
I18 -0.00092 0.00220 0.00224
I19 0.00042 0.00014 0.00002
I20 0.02359 0.01435 -0.05900
I21 -0.00039 -0.00149 0.00020
I22 0.00230 -0.00330 0.00597
I23 0.00047 -0.00039 0.00122
I24 -0.00014 0.00012 0.00058

I20 moved by -0.00068 -0.00041 -0.01498; energy -235247.492926
Fe1 -0.00157 -0.00024 0.00027
Fe2 -0.00076 -0.00034 0.00011
Fe3 0.00079 0.00011 0.00059
Fe4 0.00054 0.00102 0.00002
Ni1 -0.00084 -0.00032 -0.00020
Ni2 -0.00022 0.00013 0.00070
Ni3 0.00047 0.00007 0.00107
Ni4 -0.00051 -0.00018 -0.00009
Zn1 0.00135 0.00064 -0.00270
Zn2 0.02223 -0.01269 -0.01742
Zn3 0.00130 0.00089 -0.00265
Zn4 -0.00026 0.02566 -0.01755
I1 -0.00029 0.00027 0.00049
I2 -0.00085 -0.00008 -0.00069
I3 0.00004 -0.00001 0.00083
I4 0.00048 -0.00002 -0.00002
I5 -0.00032 0.00001 -0.00019
I6 -0.00081 0.00138 -0.00343
I7 -0.00036 -0.00050 -0.00023
I8 0.00057 0.00036 0.00094
I9 0.00055 -0.00041 0.00147
I10 0.00140 -0.00437 -0.00769
I11 -0.00071 -0.00037 -0.00016
I12 0.00068 0.00046 -0.00054
I13 0.00104 -0.00038 0.00043
I14 0.00052 -0.00016 -0.00074
I15 0.00034 0.00017 0.00082
I16 -0.00081 -0.00013 0.00053
I17 0.00201 0.00159 -0.00223
I18 0.00015 -0.00201 -0.00340
I19 0.00042 0.00018 -0.00040
I20 -0.02358 -0.01438 0.05821
I21 -0.00005 0.00070 0.00131
I22 -0.00311 0.00327 -0.00770
I23 0.00027 -0.00047 0.00015
I24 -0.00008 0.00016 0.00009

I21 moved by 0.01500 0.00001 0.00000; energy -235247.492769
Fe1 -0.00156 -0.00020 0.00009
Fe2 -0.00078 -0.00030 0.00000
Fe3 0.00081 0.00003 0.00033
Fe4 0.00055 0.00062 0.00012
Ni1 -0.00021 0.00002 -0.00021
Ni2 -0.00034 0.00015 0.00047
Ni3 0.00004 0.00036 0.00117
Ni4 -0.00039 -0.00015 -0.00032
Zn1 -0.00227 -0.00062 -0.00173
Zn2 0.00026 0.00099 -0.00191
Zn3 0.00535 0.00326 -0.01185
Zn4 0.04013 0.02323 0.01233
I1 -0.00029 0.00026 0.00058
I2 -0.00085 -0.00008 -0.00058
I3 0.00130 -0.00156 -0.00227
I4 0.00043 0.00003 -0.00003
I5 -0.00036 0.00000 -0.00059
I6 0.00088 -0.00025 -0.00044
I7 -0.00037 -0.00049 -0.00011
I8 0.01611 -0.00081 -0.00192
I9 0.00270 -0.00713 0.00152
I10 0.00456 0.00267 -0.00332
I11 -0.00068 -0.00040 -0.00023
I12 0.00065 0.00046 -0.00048
I13 0.00107 -0.00040 0.00047
I14 0.00053 -0.00017 -0.00069
I15 0.00124 -0.00022 0.00210
I16 -0.00083 -0.00021 0.00053
I17 0.00055 0.00048 0.00004
I18 -0.00038 0.00003 -0.00060
I19 0.00042 0.00017 -0.00025
I20 0.00373 0.00857 -0.00106
I21 -0.07654 -0.03097 0.00685
I22 0.00429 0.00291 0.00115
I23 0.00037 -0.00041 0.00059
I24 -0.00011 0.00013 0.00026

I21 moved by -0.01500 -0.00001 0.00000; energy -235247.492762
Fe1 -0.00148 -0.00021 -0.00038
Fe2 -0.00065 -0.00036 -0.00028
Fe3 0.00079 0.00016 -0.00007
Fe4 0.00036 0.00078 -0.00037
Ni1 -0.00041 0.00002 -0.00065
Ni2 -0.00022 0.00009 0.00010
Ni3 0.00023 0.00020 0.00082
Ni4 -0.00052 -0.00017 -0.00067
Zn1 0.00250 0.00047 -0.00141
Zn2 0.00017 -0.00106 0.00475
Zn3 -0.00533 -0.00294 0.00867
Zn4 -0.04238 -0.02483 -0.01003
I1 -0.00028 0.00028 0.00072
I2 -0.00086 -0.00008 -0.00040
I3 -0.00066 0.00188 0.00317
I4 0.00041 0.00009 0.00014
I5 -0.00044 -0.00009 0.00000
I6 0.00091 -0.00025 -0.00027
I7 -0.00039 -0.00050 0.00010
I8 -0.01510 0.00147 0.00126
I9 -0.00366 0.00706 0.00025
I10 -0.00488 -0.00334 0.00170
I11 -0.00077 -0.00041 0.00004
I12 0.00067 0.00046 -0.00020
I13 0.00101 -0.00036 0.00074
I14 0.00052 -0.00016 -0.00043
I15 -0.00019 0.00073 -0.00122
I16 -0.00072 -0.00023 0.00072
I17 0.00044 0.00051 0.00037
I18 -0.00038 0.00007 -0.00066
I19 0.00042 0.00016 -0.00013
I20 -0.00302 -0.00818 0.00005
I21 0.07873 0.03208 -0.00485
I22 -0.00509 -0.00306 -0.00276
I23 0.00038 -0.00044 0.00076
I24 -0.00011 0.00014 0.00041

I21 moved by 0.00723 0.01314 0.00000; energy -235247.492766
Fe1 -0.00150 -0.00017 0.00005
Fe2 -0.00063 -0.00022 0.00012
Fe3 0.00075 0.00012 0.00033
Fe4 0.00042 0.00083 0.00012
Ni1 -0.00033 -0.00007 -0.00031
Ni2 -0.00029 0.00006 0.00047
Ni3 0.00016 0.00014 0.00118
Ni4 -0.00044 -0.00019 -0.00029
Zn1 -0.00152 -0.00191 -0.00172
Zn2 0.00114 -0.00050 -0.00191
Zn3 0.00536 0.00330 -0.01189
Zn4 0.03959 0.02414 0.01235
I1 -0.00030 0.00029 0.00058
I2 -0.00086 -0.00007 -0.00062
I3 0.00029 0.00098 0.00205
I4 0.00040 0.00008 -0.00003
I5 -0.00038 0.00002 -0.00044
I6 0.00089 -0.00026 -0.00044
I7 -0.00037 -0.00050 -0.00011
I8 0.00962 -0.00077 -0.00091
I9 -0.00518 0.00621 0.00151
I10 0.00475 0.00236 -0.00333
I11 -0.00072 -0.00042 -0.00019
I12 0.00066 0.00046 -0.00042
I13 0.00105 -0.00032 0.00046
I14 0.00052 -0.00016 -0.00065
I15 -0.00056 0.00193 -0.00230
I16 -0.00080 -0.00027 0.00053
I17 0.00054 0.00051 -0.00010
I18 -0.00040 0.00007 -0.00060
I19 0.00042 0.00017 -0.00025
I20 0.00675 0.01419 -0.00216
I21 -0.06378 -0.05239 0.00703
I22 0.00449 0.00264 0.00116
I23 0.00040 -0.00038 0.00054
I24 -0.00012 0.00012 0.00020

I21 moved by -0.00723 -0.01314 0.00000; energy -235247.492766
Fe1 -0.00154 -0.00023 -0.00034
Fe2 -0.00080 -0.00044 -0.00040
Fe3 0.00086 0.00007 -0.00007
Fe4 0.00049 0.00057 -0.00037
Ni1 -0.00029 0.00011 -0.00056
Ni2 -0.00027 0.00018 0.00010
Ni3 0.00011 0.00042 0.00082
Ni4 -0.00047 -0.00013 -0.00071
Zn1 0.00177 0.00174 -0.00142
Zn2 -0.00070 0.00042 0.00475
Zn3 -0.00527 -0.00310 0.00872
Zn4 -0.04221 -0.02513 -0.01005
I1 -0.00027 0.00025 0.00072
I2 -0.00085 -0.00009 -0.00035
I3 0.00037 -0.00063 -0.00113
I4 0.00045 0.00004 0.00014
I5 -0.00042 -0.00010 -0.00015
I6 0.00090 -0.00024 -0.00027
I7 -0.00039 -0.00050 0.00010
I8 -0.00860 0.00143 0.00012
I9 0.00423 -0.00627 0.00026
I10 -0.00506 -0.00305 0.00170
I11 -0.00073 -0.00039 0.00000
I12 0.00066 0.00046 -0.00026
I13 0.00103 -0.00044 0.00075
I14 0.00052 -0.00017 -0.00047
I15 0.00158 -0.00141 0.00316
I16 -0.00075 -0.00017 0.00072
I17 0.00045 0.00048 0.00052
I18 -0.00036 0.00004 -0.00065
I19 0.00042 0.00016 -0.00013
I20 -0.00604 -0.01382 0.00128
I21 0.06626 0.05303 -0.00503
I22 -0.00530 -0.00277 -0.00276
I23 0.00034 -0.00047 0.00081
I24 -0.00010 0.00015 0.00047

I21 moved by 0.00068 0.00041 0.01498; energy -235247.492728
Fe1 -0.00167 -0.00012 -0.00080
Fe2 -0.00085 -0.00034 -0.00075
Fe3 0.00106 0.00026 -0.00050
Fe4 0.00048 0.00069 -0.00070
Ni1 -0.00030 -0.00006 -0.00097
Ni2 -0.00025 0.00012 -0.00019
Ni3 0.00011 0.00029 0.00039
Ni4 -0.00051 -0.00037 -0.00109
Zn1 0.00028 0.00003 0.00309
Zn2 -0.00015 -0.00026 0.00495
Zn3 -0.01484 -0.00861 0.05479
Zn4 0.01559 0.00934 0.01052
I1 -0.00025 0.00028 0.00077
I2 -0.00085 -0.00014 -0.00015
I3 -0.00234 0.00414 0.00712
I4 0.00042 0.00007 0.00030
I5 -0.00029 -0.00003 -0.00004
I6 0.00089 -0.00026 -0.00018
I7 -0.00041 -0.00050 0.00024
I8 -0.00171 0.00123 -0.00098
I9 0.00009 0.00032 -0.00228
I10 -0.00188 -0.00137 -0.00039
I11 -0.00070 -0.00040 0.00020
I12 0.00067 0.00047 -0.00005
I13 0.00091 -0.00045 0.00129
I14 0.00048 -0.00013 -0.00024
I15 0.00286 -0.00411 0.00724
I16 -0.00076 -0.00022 0.00099
I17 0.00056 0.00060 0.00052
I18 -0.00032 0.00011 -0.00064
I19 0.00044 0.00017 0.00006
I20 0.00003 -0.00236 -0.00104
I21 0.00051 0.00025 -0.08287
I22 0.00240 0.00159 -0.00014
I23 0.00037 -0.00041 0.00093
I24 -0.00009 0.00015 0.00060

I21 moved by -0.00068 -0.00041 -0.01498; energy -235247.492688
Fe1 -0.00138 -0.00029 0.00051
Fe2 -0.00059 -0.00032 0.00047
Fe3 0.00053 -0.00007 0.00076
Fe4 0.00044 0.00071 0.00045
Ni1 -0.00033 0.00009 0.00011
Ni2 -0.00031 0.00011 0.00075
Ni3 0.00016 0.00027 0.00159
Ni4 -0.00039 0.00005 0.00010
Zn1 -0.00005 -0.00019 -0.00624
Zn2 0.00058 0.00018 -0.00207
Zn3 0.01635 0.00974 -0.06148
Zn4 -0.01529 -0.00902 -0.00744
I1 -0.00032 0.00026 0.00054
I2 -0.00086 -0.00003 -0.00082
I3 0.00305 -0.00393 -0.00641
I4 0.00043 0.00005 -0.00018
I5 -0.00050 -0.00006 -0.00054
I6 0.00090 -0.00024 -0.00053
I7 -0.00035 -0.00049 -0.00024
I8 0.00279 -0.00057 0.00013
I9 -0.00105 -0.00039 0.00402
I10 0.00146 0.00062 -0.00120
I11 -0.00074 -0.00040 -0.00039
I12 0.00065 0.00045 -0.00063
I13 0.00116 -0.00031 -0.00009
I14 0.00057 -0.00020 -0.00088
I15 -0.00191 0.00475 -0.00658
I16 -0.00079 -0.00022 0.00027
I17 0.00043 0.00040 -0.00009
I18 -0.00044 0.00000 -0.00062
I19 0.00039 0.00016 -0.00044
I20 0.00072 0.00280 -0.00003
I21 -0.00237 -0.00187 0.08818
I22 -0.00318 -0.00172 -0.00147
I23 0.00037 -0.00044 0.00041
I24 -0.00013 0.00013 0.00007

I22 moved by 0.01500 0.00001 0.00000; energy -235247.492767
Fe1 -0.00140 -0.00018 -0.00040
Fe2 -0.00076 -0.00032 -0.00037
Fe3 0.00071 0.00018 -0.00005
Fe4 0.00046 0.00064 -0.00031
Ni1 -0.00024 0.00003 -0.00060
Ni2 -0.00020 -0.00001 0.00005
Ni3 0.00008 0.00031 0.00082
Ni4 -0.00054 -0.00014 -0.00062
Zn1 0.04003 0.02291 -0.01247
Zn2 -0.00217 -0.00059 0.00156
Zn3 0.00011 0.00118 0.00180
Zn4 0.00542 0.00329 0.01168
I1 -0.00030 0.00027 0.00074
I2 -0.00087 -0.00006 -0.00040
I3 0.01584 -0.00101 0.00209
I4 0.00042 0.00007 0.00012
I5 -0.00040 -0.00005 -0.00022
I6 0.00093 -0.00027 -0.00022
I7 -0.00037 -0.00053 0.00008
I8 0.00122 -0.00015 -0.00205
I9 0.00422 0.00294 -0.00108
I10 0.00299 -0.00748 -0.00140
I11 -0.00072 -0.00040 0.00000
I12 0.00066 0.00054 -0.00004
I13 0.00105 -0.00040 0.00058
I14 0.00058 -0.00017 -0.00043
I15 0.00391 0.00872 0.00094
I16 -0.00077 -0.00022 0.00074
I17 0.00048 0.00049 0.00035
I18 -0.00038 0.00004 -0.00056
I19 0.00036 0.00017 -0.00011
I20 0.00132 -0.00151 0.00219
I21 0.00451 0.00264 0.00325
I22 -0.07654 -0.03061 -0.00690
I23 0.00038 -0.00043 0.00080
I24 -0.00004 0.00012 0.00046

I22 moved by -0.01500 -0.00001 0.00000; energy -235247.492765
Fe1 -0.00165 -0.00023 0.00012
Fe2 -0.00068 -0.00034 0.00010
Fe3 0.00088 0.00001 0.00032
Fe4 0.00045 0.00076 0.00007
Ni1 -0.00038 0.00001 -0.00026
Ni2 -0.00036 0.00025 0.00053
Ni3 0.00019 0.00025 0.00118
Ni4 -0.00037 -0.00018 -0.00037
Zn1 -0.04232 -0.02497 0.00983
Zn2 0.00261 0.00052 0.00126
Zn3 0.00001 -0.00087 -0.00485
Zn4 -0.00527 -0.00297 -0.00874
I1 -0.00027 0.00028 0.00056
I2 -0.00084 -0.00010 -0.00058
I3 -0.01519 0.00134 -0.00134
I4 0.00042 0.00005 -0.00001
I5 -0.00040 -0.00004 -0.00037
I6 0.00086 -0.00023 -0.00049
I7 -0.00039 -0.00047 -0.00009
I8 -0.00018 0.00079 0.00123
I9 -0.00523 -0.00305 0.00289
I10 -0.00338 0.00675 -0.00016
I11 -0.00073 -0.00040 -0.00019
I12 0.00065 0.00038 -0.00065
I13 0.00102 -0.00036 0.00062
I14 0.00047 -0.00016 -0.00070
I15 -0.00289 -0.00817 -0.00009
I16 -0.00078 -0.00022 0.00051
I17 0.00050 0.00050 0.00006
I18 -0.00037 0.00006 -0.00070
I19 0.00047 0.00016 -0.00028
I20 -0.00063 0.00190 -0.00322
I21 -0.00487 -0.00337 -0.00174
I22 0.07844 0.03239 0.00480
I23 0.00037 -0.00042 0.00054
I24 -0.00018 0.00016 0.00020

I22 moved by 0.00723 0.01314 0.00000; energy -235247.492770
Fe1 -0.00153 -0.00027 -0.00028
Fe2 -0.00070 -0.00030 -0.00033
Fe3 0.00083 -0.00001 -0.00005
Fe4 0.00040 0.00072 -0.00031
Ni1 -0.00030 -0.00001 -0.00064
Ni2 -0.00034 0.00023 0.00005
Ni3 0.00013 0.00022 0.00082
Ni4 -0.00040 -0.00008 -0.00071
Zn1 0.03945 0.02378 -0.01244
Zn2 -0.00142 -0.00186 0.00158
Zn3 0.00098 -0.00031 0.00181
Zn4 0.00546 0.00334 0.01179
I1 -0.00030 0.00026 0.00074
I2 -0.00083 -0.00003 -0.00036
I3 0.00940 -0.00095 0.00099
I4 0.00042 0.00006 0.00012
I5 -0.00041 -0.00006 -0.00017
I6 0.00091 -0.00019 -0.00021
I7 -0.00040 -0.00047 0.00009
I8 -0.00057 0.00199 0.00234
I9 0.00438 0.00265 -0.00107
I10 -0.00488 0.00587 -0.00142
I11 -0.00073 -0.00039 0.00004
I12 0.00066 0.00054 -0.00019
I13 0.00102 -0.00036 0.00057
I14 0.00054 -0.00019 -0.00048
I15 0.00697 0.01438 0.00194
I16 -0.00076 -0.00022 0.00073
I17 0.00049 0.00049 0.00029
I18 -0.00039 0.00007 -0.00057
I19 0.00040 0.00011 -0.00011
I20 0.00031 0.00102 -0.00212
I21 0.00470 0.00234 0.00325
I22 -0.06385 -0.05204 -0.00707
I23 0.00037 -0.00042 0.00076
I24 -0.00003 0.00011 0.00063

I22 moved by -0.00723 -0.01314 0.00000; energy -235247.492764
Fe1 -0.00151 -0.00014 0.00000
Fe2 -0.00074 -0.00036 0.00006
Fe3 0.00077 0.00020 0.00032
Fe4 0.00051 0.00068 0.00007
Ni1 -0.00033 0.00005 -0.00022
Ni2 -0.00022 0.00000 0.00052
Ni3 0.00014 0.00034 0.00118
Ni4 -0.00051 -0.00024 -0.00027
Zn1 -0.04209 -0.02522 0.00979
Zn2 0.00187 0.00179 0.00125
Zn3 -0.00085 0.00061 -0.00486
Zn4 -0.00523 -0.00314 -0.00885
I1 -0.00027 0.00028 0.00057
I2 -0.00088 -0.00013 -0.00062
I3 -0.00873 0.00126 -0.00011
I4 0.00042 0.00006 -0.00001
I5 -0.00039 -0.00003 -0.00043
I6 0.00088 -0.00031 -0.00050
I7 -0.00036 -0.00052 -0.00009
I8 0.00158 -0.00135 -0.00314
I9 -0.00540 -0.00274 0.00289
I10 0.00449 -0.00659 -0.00015
I11 -0.00072 -0.00041 -0.00024
I12 0.00065 0.00038 -0.00049
I13 0.00105 -0.00040 0.00063
I14 0.00050 -0.00014 -0.00065
I15 -0.00595 -0.01384 -0.00122
I16 -0.00079 -0.00022 0.00051
I17 0.00049 0.00049 0.00012
I18 -0.00036 0.00004 -0.00070
I19 0.00043 0.00022 -0.00028
I20 0.00039 -0.00060 0.00107
I21 -0.00505 -0.00308 -0.00175
I22 0.06601 0.05333 0.00496
I23 0.00037 -0.00043 0.00059
I24 -0.00019 0.00017 0.00003

I22 moved by 0.00068 0.00041 0.01498; energy -235247.492676
Fe1 -0.00148 -0.00008 -0.00078
Fe2 -0.00058 -0.00042 -0.00082
Fe3 0.00087 0.00016 -0.00057
Fe4 0.00018 0.00053 -0.00077
Ni1 -0.00025 0.00023 -0.00104
Ni2 -0.00035 0.00005 -0.00026
Ni3 0.00010 0.00028 0.00052
Ni4 -0.00039 -0.00024 -0.00107
Zn1 -0.01020 -0.00612 0.00594
Zn2 -0.00020 -0.00029 0.00610
Zn3 0.00048 0.00040 0.00238
Zn4 0.01708 0.01023 0.06265
I1 -0.00027 0.00027 0.00083
I2 -0.00088 -0.00007 -0.00019
I3 0.00425 -0.00093 0.00008
I4 0.00039 0.00005 0.00031
I5 -0.00042 -0.00005 -0.00002
I6 0.00103 -0.00018 0.00036
I7 -0.00040 -0.00049 0.00027
I8 -0.00192 0.00488 0.00665
I9 -0.00270 -0.00134 0.00133
I10 -0.00088 -0.00075 -0.00400
I11 -0.00072 -0.00035 0.00026
I12 0.00058 0.00048 -0.00007
I13 0.00095 -0.00041 0.00061
I14 0.00053 -0.00018 -0.00028
I15 0.00143 0.00408 0.00001
I16 -0.00074 -0.00022 0.00089
I17 0.00048 0.00048 0.00051
I18 -0.00041 0.00005 -0.00051
I19 0.00041 0.00015 0.00015
I20 0.00315 -0.00396 0.00644
I21 0.00202 0.00095 0.00145
I22 -0.01144 -0.00679 -0.08892
I23 0.00041 -0.00046 0.00101
I24 -0.00013 0.00008 0.00056

I22 moved by -0.00068 -0.00041 -0.01498; energy -235247.492721
Fe1 -0.00157 -0.00033 0.00050
Fe2 -0.00086 -0.00024 0.00055
Fe3 0.00073 0.00003 0.00084
Fe4 0.00073 0.00087 0.00054
Ni1 -0.00038 -0.00019 0.00019
Ni2 -0.00021 0.00019 0.00084
Ni3 0.00017 0.00028 0.00149
Ni4 -0.00052 -0.00008 0.00008
Zn1 0.01059 0.00606 -0.00931
Zn2 0.00063 0.00022 -0.00328
Zn3 -0.00036 -0.00010 -0.00548
Zn4 -0.01539 -0.00907 -0.05588
I1 -0.00029 0.00027 0.00047
I2 -0.00083 -0.00009 -0.00079
I3 -0.00356 0.00126 0.00085
I4 0.00045 0.00006 -0.00019
I5 -0.00038 -0.00003 -0.00058
I6 0.00077 -0.00032 -0.00107
I7 -0.00036 -0.00050 -0.00028
I8 0.00286 -0.00411 -0.00725
I9 0.00173 0.00126 0.00047
I10 0.00048 0.00003 0.00245
I11 -0.00072 -0.00045 -0.00046
I12 0.00074 0.00044 -0.00063
I13 0.00113 -0.00035 0.00059
I14 0.00052 -0.00015 -0.00084
I15 -0.00039 -0.00352 0.00088
I16 -0.00081 -0.00022 0.00035
I17 0.00051 0.00050 -0.00010
I18 -0.00034 0.00006 -0.00075
I19 0.00043 0.00017 -0.00054
I20 -0.00238 0.00424 -0.00727
I21 -0.00247 -0.00173 0.00005
I22 0.00911 0.00574 0.08313
I23 0.00033 -0.00039 0.00034
I24 -0.00009 0.00020 0.00010

I23 moved by 0.01500 0.00001 0.00000; energy -235247.492949
Fe1 -0.00187 -0.00019 -0.00016
Fe2 -0.00190 -0.00044 -0.00020
Fe3 0.00087 0.00010 0.00012
Fe4 0.00336 -0.00098 0.00026
Ni1 0.01007 0.00305 0.00695
Ni2 -0.00027 0.00012 0.00033
Ni3 0.01041 -0.00265 -0.00612
Ni4 -0.00043 -0.00018 -0.00054
Zn1 0.00009 -0.00009 -0.00158
Zn2 0.00021 0.00000 0.00133
Zn3 0.00007 0.00015 -0.00152
Zn4 0.00023 0.00019 0.00138
I1 -0.00026 0.00029 0.00067
I2 0.00009 0.00052 -0.00181
I3 0.00033 0.00016 0.00043
I4 0.02061 0.00012 0.00006
I5 -0.00109 0.00003 -0.00011
I6 0.00408 -0.00344 0.00612
I7 0.00058 -0.00119 0.00156
I8 0.00046 0.00035 -0.00044
I9 -0.00043 -0.00004 0.00088
I10 -0.00020 -0.00037 -0.00080
I11 0.00286 -0.00886 0.00044
I12 0.00064 0.00042 -0.00030
I13 0.00100 -0.00036 0.00055
I14 0.00044 -0.00018 -0.00059
I15 0.00051 0.00027 0.00042
I16 0.00282 0.00952 -0.00033
I17 0.00376 0.00382 -0.00623
I18 -0.00357 -0.00004 -0.00067
I19 0.00029 0.00009 -0.00027
I20 0.00045 0.00010 -0.00041
I21 -0.00022 -0.00036 0.00073
I22 -0.00037 -0.00005 -0.00074
I23 -0.05355 -0.00002 0.00021
I24 -0.00009 0.00014 0.00034

I23 moved by -0.01500 -0.00001 0.00000; energy -235247.492938
Fe1 -0.00118 -0.00020 -0.00013
Fe2 0.00046 -0.00022 -0.00007
Fe3 0.00073 0.00009 0.00014
Fe4 -0.00243 0.00230 -0.00046
Ni1 -0.01151 -0.00349 -0.00850
Ni2 -0.00030 0.00011 0.00025
Ni3 -0.00934 0.00276 0.00745
Ni4 -0.00047 -0.00014 -0.00045
Zn1 0.00014 -0.00008 -0.00158
Zn2 0.00023 -0.00007 0.00150
Zn3 0.00006 0.00016 -0.00153
Zn4 0.00004 0.00012 0.00142
I1 -0.00031 0.00027 0.00064
I2 -0.00182 -0.00070 0.00088
I3 0.00033 0.00016 0.00045
I4 -0.01976 -0.00004 0.00001
I5 0.00028 -0.00011 -0.00050
I6 -0.00227 0.00298 -0.00687
I7 -0.00134 0.00018 -0.00151
I8 0.00055 0.00032 -0.00035
I9 -0.00054 -0.00003 0.00089
I10 -0.00019 -0.00036 -0.00076
I11 -0.00433 0.00805 -0.00066
I12 0.00068 0.00049 -0.00040
I13 0.00108 -0.00041 0.00064
I14 0.00061 -0.00016 -0.00054
I15 0.00052 0.00027 0.00043
I16 -0.00439 -0.00996 0.00154
I17 -0.00275 -0.00279 0.00660
I18 0.00281 0.00023 -0.00050
I19 0.00054 0.00020 -0.00014
I20 0.00026 0.00029 -0.00060
I21 -0.00022 -0.00043 0.00073
I22 -0.00038 -0.00005 -0.00082
I23 0.05429 0.00012 0.00250
I24 -0.00014 0.00014 0.00033

I23 moved by 0.00723 0.01314 0.00000; energy -235247.492918
Fe1 -0.00166 -0.00035 -0.00020
Fe2 -0.00142 -0.00121 -0.00022
Fe3 0.00083 0.00013 0.00014
Fe4 0.00103 0.01172 -0.00896
Ni1 0.00697 0.00743 0.00671
Ni2 -0.00028 0.00009 0.00028
Ni3 0.00254 0.00501 0.00132
Ni4 -0.00044 -0.00019 -0.00053
Zn1 0.00011 -0.00008 -0.00159
Zn2 0.00029 0.00004 0.00137
Zn3 0.00005 0.00013 -0.00155
Zn4 0.00017 0.00011 0.00131
I1 -0.00028 0.00025 0.00063
I2 -0.00002 0.00036 -0.00163
I3 0.00033 0.00016 0.00044
I4 0.01024 -0.00157 -0.00101
I5 -0.00067 -0.00069 -0.00017
I6 -0.00095 -0.00245 -0.00100
I7 -0.00040 -0.00068 0.00011
I8 0.00048 0.00029 -0.00042
I9 -0.00046 -0.00006 0.00090
I10 -0.00019 -0.00036 -0.00073
I11 -0.00644 0.00693 0.00054
I12 0.00063 0.00042 -0.00030
I13 0.00105 -0.00039 0.00061
I14 0.00048 -0.00023 -0.00059
I15 0.00052 0.00027 0.00043
I16 0.00944 0.01825 0.00055
I17 0.00524 0.00158 -0.00650
I18 -0.00192 0.00519 0.00708
I19 0.00033 0.00106 0.00090
I20 0.00032 0.00032 -0.00042
I21 -0.00021 -0.00034 0.00074
I22 -0.00038 -0.00005 -0.00079
I23 -0.02524 -0.05127 0.00223
I24 -0.00010 0.00017 0.00034

I23 moved by -0.00723 -0.01314 0.00000; energy -235247.492923
Fe1 -0.00138 -0.00006 -0.00008
Fe2 -0.00002 0.00055 -0.00004
Fe3 0.00077 0.00006 0.00013
Fe4 -0.00019 -0.00951 0.00810
Ni1 -0.00839 -0.00784 -0.00825
Ni2 -0.00028 0.00015 0.00029
Ni3 -0.00231 -0.00442 0.00070
Ni4 -0.00047 -0.00013 -0.00046
Zn1 0.00013 -0.00009 -0.00156
Zn2 0.00016 -0.00011 0.00146
Zn3 0.00009 0.00018 -0.00150
Zn4 0.00010 0.00020 0.00150
I1 -0.00029 0.00030 0.00067
I2 -0.00172 -0.00052 0.00069
I3 0.00033 0.00016 0.00044
I4 -0.00937 0.00166 0.00112
I5 -0.00013 0.00063 -0.00044
I6 0.00281 0.00193 0.00040
I7 -0.00039 -0.00030 -0.00012
I8 0.00053 0.00037 -0.00036
I9 -0.00050 -0.00001 0.00087
I10 -0.00020 -0.00037 -0.00084
I11 0.00503 -0.00774 -0.00076
I12 0.00070 0.00050 -0.00040
I13 0.00104 -0.00037 0.00058
I14 0.00057 -0.00011 -0.00054
I15 0.00051 0.00027 0.00041
I16 -0.01107 -0.01872 0.00063
I17 -0.00422 -0.00061 0.00687
I18 0.00119 -0.00508 -0.00842
I19 0.00050 -0.00073 -0.00127
I20 0.00040 0.00006 -0.00059
I21 -0.00023 -0.00044 0.00072
I22 -0.00037 -0.00006 -0.00077
I23 0.02683 0.05008 0.00050
I24 -0.00012 0.00011 0.00033

I23 moved by 0.00068 0.00041 0.01498; energy -235247.492860
Fe1 -0.00151 -0.00015 -0.00060
Fe2 -0.00065 -0.00012 0.00271
Fe3 0.00086 0.00022 -0.00013
Fe4 0.00058 -0.01089 0.01225
Ni1 0.00850 0.00505 0.01481
Ni2 -0.00022 0.00010 0.00010
Ni3 -0.00666 0.00459 0.01467
Ni4 -0.00052 -0.00021 -0.00069
Zn1 0.00002 -0.00013 -0.00206
Zn2 0.00051 -0.00021 0.00086
Zn3 -0.00002 0.00010 -0.00201
Zn4 0.00013 0.00050 0.00085
I1 -0.00029 0.00049 0.00089
I2 -0.00226 -0.00090 0.00137
I3 0.00042 0.00021 0.00063
I4 0.00140 -0.00126 -0.00298
I5 -0.00030 0.00000 -0.00214
I6 0.00745 -0.00387 0.00812
I7 0.00117 -0.00149 0.00235
I8 0.00041 0.00028 -0.00036
I9 -0.00061 -0.00006 0.00116
I10 -0.00011 -0.00026 -0.00046
I11 -0.00032 -0.00028 -0.00256
I12 0.00051 0.00036 -0.00013
I13 0.00122 -0.00046 0.00077
I14 0.00051 -0.00020 -0.00069
I15 0.00060 0.00032 0.00062
I16 -0.00107 0.00131 -0.00233
I17 -0.00586 -0.00301 0.00830
I18 -0.00059 0.00900 0.00963
I19 0.00037 0.00163 0.00157
I20 0.00017 0.00006 0.00005
I21 -0.00030 -0.00050 0.00100
I22 -0.00025 -0.00003 -0.00045
I23 -0.00316 -0.00032 -0.06549
I24 -0.00012 0.00014 0.00038

I23 moved by -0.00068 -0.00041 -0.01498; energy -235247.492833
Fe1 -0.00153 -0.00026 0.00030
Fe2 -0.00079 -0.00054 -0.00296
Fe3 0.00075 -0.00003 0.00039
Fe4 0.00034 0.01279 -0.01262
Ni1 -0.00974 -0.00537 -0.01606
Ni2 -0.00034 0.00014 0.00047
Ni3 0.00738 -0.00429 -0.01296
Ni4 -0.00039 -0.00012 -0.00030
Zn1 0.00021 -0.00003 -0.00111
Zn2 -0.00007 0.00014 0.00196
Zn3 0.00016 0.00021 -0.00106
Zn4 0.00015 -0.00019 0.00195
I1 -0.00029 0.00009 0.00044
I2 0.00044 0.00070 -0.00221
I3 0.00025 0.00011 0.00026
I4 -0.00054 0.00134 0.00309
I5 -0.00052 -0.00006 0.00157
I6 -0.00576 0.00345 -0.00896
I7 -0.00193 0.00045 -0.00219
I8 0.00061 0.00039 -0.00042
I9 -0.00035 -0.00001 0.00062
I10 -0.00028 -0.00046 -0.00110
I11 -0.00117 -0.00051 0.00229
I12 0.00085 0.00056 -0.00061
I13 0.00092 -0.00030 0.00036
I14 0.00055 -0.00017 -0.00046
I15 0.00043 0.00022 0.00023
I16 -0.00054 -0.00171 0.00346
I17 0.00705 0.00409 -0.00803
I18 -0.00017 -0.00909 -0.01116
I19 0.00048 -0.00127 -0.00190
I20 0.00055 0.00032 -0.00105
I21 -0.00014 -0.00029 0.00046
I22 -0.00050 -0.00008 -0.00111
I23 0.00407 -0.00040 0.06810
I24 -0.00012 0.00017 0.00030

I24 moved by 0.01500 0.00001 0.00000; energy -235247.492951
Fe1 -0.00267 -0.00030 -0.00009
Fe2 -0.00051 -0.00032 -0.00013
Fe3 0.00370 -0.00135 -0.00027
Fe4 0.00026 0.00069 -0.00013
Ni1 -0.00032 0.00014 -0.00050
Ni2 0.00891 -0.00217 0.00639
Ni3 0.00013 0.00017 0.00107
Ni4 0.00999 0.00285 -0.00783
Zn1 0.00022 -0.00023 -0.00154
Zn2 0.00027 -0.00003 0.00146
Zn3 0.00000 0.00022 -0.00148
Zn4 0.00014 0.00017 0.00140
I1 0.01993 0.00032 0.00069
I2 0.00240 0.00324 0.00587
I3 0.00021 0.00017 0.00052
I4 0.00045 0.00005 0.00005
I5 -0.00037 -0.00004 -0.00030
I6 0.00091 -0.00027 -0.00040
I7 0.00284 -0.00366 -0.00636
I8 0.00051 0.00034 -0.00040
I9 -0.00052 -0.00003 0.00093
I10 -0.00016 -0.00036 -0.00088
I11 -0.00078 -0.00042 -0.00029
I12 0.00432 -0.00806 -0.00091
I13 0.00465 0.00935 0.00154
I14 -0.00013 -0.00010 -0.00072
I15 0.00142 0.00101 0.00210
I16 -0.00079 -0.00020 0.00081
I17 0.00050 0.00051 0.00027
I18 -0.00042 0.00006 -0.00063
I19 -0.00262 0.00009 -0.00013
I20 0.00036 0.00018 -0.00053
I21 -0.00022 -0.00041 0.00075
I22 -0.00030 0.00000 -0.00081
I23 0.00040 -0.00043 0.00068
I24 -0.05272 -0.00117 -0.00018

I24 moved by -0.01500 -0.00001 0.00000; energy -235247.492955
Fe1 -0.00038 -0.00011 -0.00018
Fe2 -0.00093 -0.00034 -0.00014
Fe3 -0.00211 0.00161 0.00056
Fe4 0.00065 0.00072 -0.00012
Ni1 -0.00030 -0.00010 -0.00037
Ni2 -0.01025 0.00285 -0.00647
Ni3 0.00014 0.00039 0.00093
Ni4 -0.01011 -0.00272 0.00619
Zn1 0.00001 0.00006 -0.00161
Zn2 0.00017 -0.00004 0.00137
Zn3 0.00014 0.00009 -0.00157
Zn4 0.00014 0.00014 0.00141
I1 -0.02052 0.00027 0.00058
I2 -0.00415 -0.00344 -0.00687
I3 0.00045 0.00015 0.00036
I4 0.00040 0.00006 0.00007
I5 -0.00043 -0.00003 -0.00030
I6 0.00091 -0.00023 -0.00028
I7 -0.00363 0.00262 0.00634
I8 0.00051 0.00033 -0.00039
I9 -0.00044 -0.00004 0.00085
I10 -0.00024 -0.00037 -0.00068
I11 -0.00069 -0.00038 0.00007
I12 -0.00296 0.00900 0.00018
I13 -0.00253 -0.01010 -0.00039
I14 0.00119 -0.00025 -0.00043
I15 -0.00038 -0.00044 -0.00122
I16 -0.00078 -0.00024 0.00040
I17 0.00051 0.00047 0.00018
I18 -0.00034 0.00007 -0.00064
I19 0.00346 0.00015 -0.00018
I20 0.00036 0.00021 -0.00048
I21 -0.00022 -0.00038 0.00071
I22 -0.00045 -0.00011 -0.00075
I23 0.00035 -0.00044 0.00068
I24 0.05250 0.00056 0.00218

I24 moved by 0.00723 0.01314 0.00000; energy -235247.492932
Fe1 -0.00220 -0.00107 -0.00007
Fe2 -0.00062 -0.00016 -0.00011
Fe3 0.00142 0.00961 0.00794
Fe4 0.00037 0.00075 -0.00003
Ni1 -0.00023 -0.00004 -0.00048
Ni2 0.00233 0.00473 -0.00008
Ni3 0.00005 0.00011 0.00102
Ni4 0.00688 0.00730 -0.00761
Zn1 0.00012 -0.00007 -0.00151
Zn2 0.00024 -0.00004 0.00146
Zn3 0.00002 0.00023 -0.00147
Zn4 0.00014 0.00018 0.00144
I1 0.00957 -0.00134 0.00176
I2 0.00387 0.00109 0.00615
I3 0.00028 0.00004 0.00052
I4 0.00044 0.00002 0.00023
I5 -0.00039 -0.00002 -0.00032
I6 0.00089 -0.00028 -0.00035
I7 -0.00211 -0.00259 0.00066
I8 0.00051 0.00034 -0.00041
I9 -0.00049 -0.00004 0.00089
I10 -0.00014 -0.00032 -0.00085
I11 -0.00077 -0.00042 -0.00030
I12 -0.00512 0.00788 -0.00106
I13 0.01129 0.01808 0.00068
I14 0.00027 -0.00082 -0.00069
I15 0.00152 0.00059 0.00194
I16 -0.00078 -0.00021 0.00059
I17 0.00052 0.00049 0.00026
I18 -0.00039 0.00008 -0.00070
I19 -0.00107 0.00527 -0.00780
I20 0.00036 0.00019 -0.00054
I21 -0.00022 -0.00041 0.00075
I22 -0.00036 -0.00005 -0.00084
I23 0.00038 -0.00040 0.00067
I24 -0.02660 -0.04871 -0.00174

I24 moved by -0.00723 -0.01314 0.00000; energy -235247.492931
Fe1 -0.00084 0.00067 -0.00020
Fe2 -0.00082 -0.00050 -0.00017
Fe3 0.00025 -0.01020 -0.00828
Fe4 0.00054 0.00065 -0.00021
Ni1 -0.00039 0.00008 -0.00039
Ni2 -0.00286 -0.00452 0.00067
Ni3 0.00022 0.00045 0.00098
Ni4 -0.00702 -0.00719 0.00598
Zn1 0.00012 -0.00010 -0.00164
Zn2 0.00020 -0.00003 0.00137
Zn3 0.00011 0.00008 -0.00158
Zn4 0.00013 0.00013 0.00137
I1 -0.01016 0.00191 -0.00046
I2 -0.00562 -0.00123 -0.00718
I3 0.00038 0.00028 0.00036
I4 0.00040 0.00009 -0.00011
I5 -0.00041 -0.00006 -0.00028
I6 0.00092 -0.00022 -0.00034
I7 0.00128 0.00161 -0.00057
I8 0.00050 0.00033 -0.00038
I9 -0.00048 -0.00003 0.00089
I10 -0.00025 -0.00041 -0.00072
I11 -0.00069 -0.00038 0.00008
I12 0.00641 -0.00695 0.00035
I13 -0.00914 -0.01883 0.00045
I14 0.00078 0.00047 -0.00045
I15 -0.00048 -0.00005 -0.00106
I16 -0.00078 -0.00023 0.00064
I17 0.00048 0.00050 0.00017
I18 -0.00036 0.00004 -0.00057
I19 0.00188 -0.00494 0.00734
I20 0.00036 0.00019 -0.00047
I21 -0.00022 -0.00037 0.00071
I22 -0.00039 -0.00006 -0.00071
I23 0.00036 -0.00046 0.00068
I24 0.02559 0.04929 0.00373

I24 moved by 0.00068 0.00041 0.01498; energy -235247.492889
Fe1 -0.00173 -0.00048 0.00282
Fe2 -0.00073 -0.00034 -0.00054
Fe3 0.00081 0.01161 0.01295
Fe4 0.00041 0.00065 -0.00048
Ni1 -0.00028 0.00004 -0.00077
Ni2 0.00694 -0.00394 0.01428
Ni3 0.00011 0.00027 0.00068
Ni4 -0.00739 -0.00407 0.01349
Zn1 0.00042 -0.00041 -0.00191
Zn2 0.00022 0.00000 0.00090
Zn3 -0.00010 0.00060 -0.00186
Zn4 0.00017 0.00014 0.00090
I1 0.00049 0.00149 -0.00244
I2 0.00604 0.00374 0.00835
I3 0.00035 0.00017 0.00033
I4 0.00044 0.00002 0.00029
I5 -0.00041 -0.00002 -0.00017
I6 0.00090 -0.00024 -0.00013
I7 -0.00674 0.00277 0.00787
I8 0.00043 0.00029 -0.00020
I9 -0.00061 -0.00005 0.00115
I10 0.00011 -0.00036 -0.00052
I11 -0.00071 -0.00037 0.00008
I12 0.00006 0.00028 -0.00320
I13 0.00211 -0.00030 -0.00237
I14 0.00031 -0.00024 -0.00241
I15 0.00224 0.00120 0.00295
I16 -0.00081 -0.00020 0.00082
I17 0.00056 0.00051 0.00044
I18 -0.00039 0.00004 -0.00047
I19 0.00037 -0.00832 0.00935
I20 0.00027 0.00014 -0.00025
I21 -0.00030 -0.00050 0.00101
I22 -0.00024 0.00022 -0.00056
I23 0.00038 -0.00043 0.00073
I24 -0.00372 -0.00390 -0.06109

I24 moved by -0.00068 -0.00041 -0.01498; energy -235247.492872
Fe1 -0.00132 0.00007 -0.00308
Fe2 -0.00071 -0.00032 0.00026
Fe3 0.00078 -0.01200 -0.01289
Fe4 0.00050 0.00075 0.00023
Ni1 -0.00035 0.00000 -0.00010
Ni2 -0.00803 0.00448 -0.01406
Ni3 0.00016 0.00029 0.00131
Ni4 0.00692 0.00401 -0.01472
Zn1 -0.00018 0.00024 -0.00125
Zn2 0.00022 -0.00007 0.00192
Zn3 0.00023 -0.00027 -0.00120
Zn4 0.00010 0.00017 0.00190
I1 -0.00107 -0.00091 0.00374
I2 -0.00799 -0.00401 -0.00952
I3 0.00031 0.00015 0.00055
I4 0.00042 0.00007 -0.00015
I5 -0.00041 -0.00004 -0.00044
I6 0.00095 -0.00026 -0.00051
I7 0.00608 -0.00384 -0.00799
I8 0.00058 0.00038 -0.00058
I9 -0.00035 -0.00002 0.00062
I10 -0.00050 -0.00037 -0.00103
I11 -0.00078 -0.00043 -0.00033
I12 0.00131 0.00062 0.00243
I13 0.00003 -0.00047 0.00348
I14 0.00076 -0.00012 0.00130
I15 -0.00115 -0.00062 -0.00201
I16 -0.00079 -0.00024 0.00036
I17 0.00048 0.00048 0.00004
I18 -0.00038 0.00010 -0.00082
I19 0.00047 0.00882 -0.00997
I20 0.00045 0.00024 -0.00075
I21 -0.00015 -0.00028 0.00046
I22 -0.00051 -0.00032 -0.00099
I23 0.00038 -0.00045 0.00065
I24 0.00353 0.00418 0.06315
```

The force constants are Φ(iα, jβ) = −ΔF(jβ)/Δu(iα), with the forces at rest taken off. In the first cell the force on Fe1 changes by -0.06260 eV/Å along its shift, so its spring that way is 0.06260/0.015 = 4.173 eV/Å² from this one sense. The two senses are averaged, and symmetry supplies the other atoms.

An exact Φ is symmetric, and each row sums to zero over the atoms, since moving the whole crystal costs nothing. The raw one is asymmetric by 0.00028 eV/Å² in root mean square and 0.0024 at most, and its sums miss zero by up to 0.0002. Both faults were taken out. That repair, weighted by the masses and applied to a mode's eigenvector, measures the mode's noise, which is taken as no less than the root-mean-square asymmetry divided by the mode's mean mass, weighted by the squared displacements. For the lowest mode its size is 2.66e-06 eV/Å²/amu, which is worth 521.47 × √2.66e-06 = 0.9 cm⁻¹. A mode whose frequency is under its own noise can't be told from zero.

Each site's own block of Φ gives the springs that hold it when all other atoms stand still, and the frequencies at which it would rattle alone:

| Site | Atoms | Principal springs (eV/Å²) | Lone frequencies (cm⁻¹) |
| --- | --- | --- | --- |
| Fe1 | 1 | 3.55 4.08 4.69 | 131 141 151 |
| Fe2 | 1 | 3.55 4.11 4.65 | 131 141 150 |
| Fe3 | 1 | 3.41 3.91 5.10 | 129 138 158 |
| Fe4 | 1 | 3.41 3.94 5.07 | 129 139 157 |
| Ni1 | 1 | 3.84 4.26 4.36 | 133 141 142 |
| Ni2 | 1 | 3.74 4.11 4.72 | 132 138 148 |
| Ni3 | 1 | 3.68 4.14 4.76 | 131 139 149 |
| Ni4 | 1 | 3.90 4.23 4.33 | 134 140 142 |
| Zn1 | 1 | 4.73 5.45 6.49 | 140 151 164 |
| Zn2 | 1 | 4.73 5.46 6.50 | 140 151 164 |
| Zn3 | 1 | 4.73 5.48 6.51 | 140 151 164 |
| Zn4 | 1 | 4.72 5.47 6.51 | 140 151 165 |
| I1 | 1 | 3.64 3.98 4.60 | 88 92 99 |
| I2 | 1 | 3.37 3.85 4.74 | 85 91 101 |
| I3 | 1 | 1.25 5.43 6.35 | 52 108 117 |
| I4 | 1 | 3.67 3.90 4.50 | 89 91 98 |
| I5 | 1 | 3.49 3.67 4.20 | 87 89 95 |
| I6 | 1 | 3.42 3.81 4.99 | 86 90 103 |
| I7 | 1 | 3.37 3.90 4.83 | 85 91 102 |
| I8 | 1 | 1.30 5.43 6.40 | 53 108 117 |
| I9 | 1 | 1.61 5.49 6.63 | 59 108 119 |
| I10 | 1 | 1.62 5.51 6.65 | 59 109 119 |
| I11 | 1 | 3.27 3.77 4.66 | 84 90 100 |
| I12 | 1 | 3.17 3.78 4.39 | 82 90 97 |
| I13 | 1 | 3.43 3.81 5.00 | 86 90 103 |
| I14 | 1 | 3.59 3.87 4.41 | 88 91 97 |
| I15 | 1 | 1.30 5.45 6.40 | 53 108 117 |
| I16 | 1 | 3.27 3.81 4.77 | 84 90 101 |
| I17 | 1 | 3.16 3.78 4.37 | 82 90 97 |
| I18 | 1 | 3.64 4.00 4.60 | 88 93 99 |
| I19 | 1 | 3.66 3.92 4.42 | 89 92 97 |
| I20 | 1 | 1.25 5.44 6.35 | 52 108 117 |
| I21 | 1 | 1.62 5.50 6.64 | 59 109 119 |
| I22 | 1 | 1.61 5.49 6.64 | 59 108 119 |
| I23 | 1 | 3.59 3.84 4.48 | 88 91 98 |
| I24 | 1 | 3.49 3.65 4.21 | 86 88 95 |

#### The modes

Dividing Φ by the square roots of the two masses gives the dynamical matrix, whose eigenvalues are the squared frequencies. Three are the crystal's rigid translations, which leaves 105 optical modes. The matrix was first split by the point group's representations, so that each mode has a label however close two frequencies lie. By symmetry the optical modes are 105A, allowed in both Raman and infrared spectra.

For the highest mode the eigenvalue is 0.1622 eV/Å²/amu, and 521.47 × √0.1622 = 210.0 cm⁻¹. These are transverse frequencies, without the field of a long polar wave. The number of atoms that take part is the inverse of the sum of the squares of their shares of the kinetic energy.

| Mode | cm⁻¹ | THz | Symmetry | Allowed in | Atoms taking part | Kinetic energy and motion |
| --- | --- | --- | --- | --- | --- | --- |
| 1 | 10.2 | 0.31 | A | Raman and infrared | 22.6 | I 80% |
| 2 | 13.4 | 0.40 | A | Raman and infrared | 21.9 | I 81% |
| 3 | 14.3 | 0.43 | A | Raman and infrared | 21.8 | I 81% |
| 4 | 14.7 | 0.44 | A | Raman and infrared | 22.4 | I 81% |
| 5 | 25.1 | 0.75 | A | Raman and infrared | 29.1 | I 82% |
| 6 | 25.4 | 0.76 | A | Raman and infrared | 21.7 | I 79%, Zn 15% |
| 7 | 32.5 | 0.98 | A | Raman and infrared | 8.4 | I 86% |
| 8 | 37.7 | 1.13 | A | Raman and infrared | 11.9 | I 75%, Zn 25% |
| 9 | 41.6 | 1.25 | A | Raman and infrared | 10.5 | I 84% |
| 10 | 41.7 | 1.25 | A | Raman and infrared | 6.6 | I 91% |
| 11 | 43.8 | 1.31 | A | Raman and infrared | 5.5 | I 98% |
| 12 | 43.9 | 1.32 | A | Raman and infrared | 5.6 | I 97% |
| 13 | 46.3 | 1.39 | A | Raman and infrared | 7.6 | I 66%, Zn 34% |
| 14 | 46.3 | 1.39 | A | Raman and infrared | 7.6 | I 66%, Zn 34% |
| 15 | 46.9 | 1.41 | A | Raman and infrared | 9.8 | I 79%, Zn 21% |
| 16 | 58.9 | 1.77 | A | Raman and infrared | 7.0 | I 70%, Zn 30% |
| 17 | 58.9 | 1.77 | A | Raman and infrared | 7.0 | I 70%, Zn 30% |
| 18 | 63.0 | 1.89 | A | Raman and infrared | 10.8 | I 88% |
| 19 | 63.1 | 1.89 | A | Raman and infrared | 9.2 | I 87% |
| 20 | 63.9 | 1.92 | A | Raman and infrared | 11.1 | I 98% |
| 21 | 64.7 | 1.94 | A | Raman and infrared | 9.9 | I 96% |
| 22 | 64.8 | 1.94 | A | Raman and infrared | 10.8 | I 97% |
| 23 | 65.0 | 1.95 | A | Raman and infrared | 8.7 | I 97% |
| 24 | 66.1 | 1.98 | A | Raman and infrared | 13.1 | I 85% |
| 25 | 66.3 | 1.99 | A | Raman and infrared | 13.3 | I 94% |
| 26 | 66.7 | 2.00 | A | Raman and infrared | 10.6 | I 86% |
| 27 | 67.2 | 2.02 | A | Raman and infrared | 14.0 | I 88% |
| 28 | 67.5 | 2.02 | A | Raman and infrared | 17.4 | I 81% |
| 29 | 68.1 | 2.04 | A | Raman and infrared | 27.4 | I 77% |
| 30 | 68.4 | 2.05 | A | Raman and infrared | 14.5 | I 81% |
| 31 | 68.8 | 2.06 | A | Raman and infrared | 16.0 | I 79% |
| 32 | 69.2 | 2.07 | A | Raman and infrared | 15.2 | I 82% |
| 33 | 69.4 | 2.08 | A | Raman and infrared | 15.3 | I 79%, Fe 18% |
| 34 | 69.7 | 2.09 | A | Raman and infrared | 9.3 | I 83% |
| 35 | 69.9 | 2.09 | A | Raman and infrared | 10.5 | I 84% |
| 36 | 70.2 | 2.10 | A | Raman and infrared | 27.4 | I 79% |
| 37 | 70.3 | 2.11 | A | Raman and infrared | 13.2 | I 85% |
| 38 | 70.9 | 2.13 | A | Raman and infrared | 6.0 | I 86% |
| 39 | 71.0 | 2.13 | A | Raman and infrared | 7.6 | I 86% |
| 40 | 71.8 | 2.15 | A | Raman and infrared | 7.9 | I 93% |
| 41 | 72.1 | 2.16 | A | Raman and infrared | 13.2 | I 92% |
| 42 | 72.4 | 2.17 | A | Raman and infrared | 6.3 | I 93% |
| 43 | 75.9 | 2.28 | A | Raman and infrared | 11.6 | I 82%, Zn 18% |
| 44 | 78.9 | 2.37 | A | Raman and infrared | 11.3 | I 99% |
| 45 | 80.2 | 2.41 | A | Raman and infrared | 12.0 | I 99% |
| 46 | 80.5 | 2.41 | A | Raman and infrared | 11.5 | I 99% |
| 47 | 81.9 | 2.45 | A | Raman and infrared | 13.3 | I 99% |
| 48 | 84.7 | 2.54 | A | Raman and infrared | 5.3 | I 91% |
| 49 | 84.8 | 2.54 | A | Raman and infrared | 5.5 | I 91% |
| 50 | 86.0 | 2.58 | A | Raman and infrared | 11.8 | I 99% |
| 51 | 87.6 | 2.63 | A | Raman and infrared | 11.5 | I 99% |
| 52 | 99.3 | 2.98 | A | Raman and infrared | 21.4 | I 76% |
| 53 | 100.0 | 3.00 | A | Raman and infrared | 21.1 | I 76% |
| 54 | 100.6 | 3.02 | A | Raman and infrared | 21.9 | I 75%, Fe 18% |
| 55 | 101.2 | 3.04 | A | Raman and infrared | 21.7 | I 75%, Fe 18% |
| 56 | 102.5 | 3.07 | A | Raman and infrared | 17.5 | I 77% |
| 57 | 103.1 | 3.09 | A | Raman and infrared | 17.4 | I 78% |
| 58 | 116.3 | 3.49 | A | Raman and infrared | 15.4 | I 100% |
| 59 | 116.5 | 3.49 | A | Raman and infrared | 12.8 | I 100% |
| 60 | 117.0 | 3.51 | A | Raman and infrared | 12.7 | I 100% |
| 61 | 117.2 | 3.51 | A | Raman and infrared | 15.3 | I 100% |
| 62 | 118.8 | 3.56 | A | Raman and infrared | 19.1 | I 99% |
| 63 | 120.2 | 3.60 | A | Raman and infrared | 14.8 | I 99% |
| 64 | 121.0 | 3.63 | A | Raman and infrared | 14.6 | I 99% |
| 65 | 122.4 | 3.67 | A | Raman and infrared | 11.9 | I 98% |
| 66 | 122.8 | 3.68 | A | Raman and infrared | 11.8 | I 98% |
| 67 | 124.4 | 3.73 | A | Raman and infrared | 4.0 | Ni 40%, Fe 32%, I 28%; stretches Ni–I |
| 68 | 125.6 | 3.77 | A | Raman and infrared | 4.2 | Ni 37%, Fe 35%, I 28%; stretches Ni–I |
| 69 | 128.5 | 3.85 | A | Raman and infrared | 4.6 | Ni 45%, Fe 30%, I 25%; stretches Ni–I |
| 70 | 129.7 | 3.89 | A | Raman and infrared | 4.8 | Ni 45%, Fe 30%, I 25%; stretches Ni–I |
| 71 | 131.1 | 3.93 | A | Raman and infrared | 8.3 | I 96% |
| 72 | 131.8 | 3.95 | A | Raman and infrared | 10.3 | I 85% |
| 73 | 131.8 | 3.95 | A | Raman and infrared | 7.8 | I 94% |
| 74 | 132.0 | 3.96 | A | Raman and infrared | 9.4 | I 37%, Fe 34%, Ni 28%; stretches Ni–I |
| 75 | 132.4 | 3.97 | A | Raman and infrared | 6.7 | Fe 39%, Ni 31%, I 30%; stretches Ni–I |
| 76 | 133.3 | 3.99 | A | Raman and infrared | 3.6 | Ni 72%, I 25%; stretches Ni–I |
| 77 | 133.6 | 4.01 | A | Raman and infrared | 4.5 | Ni 61%, I 25%; stretches Ni–I |
| 78 | 134.0 | 4.02 | A | Raman and infrared | 8.9 | Ni 42%, Fe 35%, I 23%; stretches Ni–I |
| 79 | 134.2 | 4.02 | A | Raman and infrared | 8.0 | Fe 40%, Ni 35%, I 24%; stretches Ni–I |
| 80 | 137.5 | 4.12 | A | Raman and infrared | 4.9 | Ni 39%, Fe 32%, I 29%; stretches Ni–I |
| 81 | 138.2 | 4.14 | A | Raman and infrared | 5.2 | Ni 40%, Fe 31%, I 29%; stretches Ni–I |
| 82 | 139.1 | 4.17 | A | Raman and infrared | 4.1 | Ni 61%, I 25%; stretches Ni–I |
| 83 | 139.7 | 4.19 | A | Raman and infrared | 4.4 | Ni 61%, I 26%; stretches Ni–I |
| 84 | 141.1 | 4.23 | A | Raman and infrared | 4.9 | Fe 55%, I 30%, Ni 15% |
| 85 | 141.5 | 4.24 | A | Raman and infrared | 5.2 | Fe 54%, I 32% |
| 86 | 153.4 | 4.60 | A | Raman and infrared | 7.6 | Zn 61%, I 39%; stretches Zn–I |
| 87 | 154.0 | 4.62 | A | Raman and infrared | 7.7 | Zn 60%, I 40%; stretches Zn–I |
| 88 | 167.9 | 5.03 | A | Raman and infrared | 6.1 | Zn 58%, I 42%; stretches Zn–I |
| 89 | 167.9 | 5.03 | A | Raman and infrared | 6.1 | Zn 58%, I 42%; stretches Zn–I |
| 90 | 174.3 | 5.22 | A | Raman and infrared | 12.6 | Ni 40%, Zn 23%, Fe 21%; stretches Ni–I |
| 91 | 175.3 | 5.25 | A | Raman and infrared | 10.8 | Zn 49%, I 21%, Ni 20%; stretches Zn–I |
| 92 | 175.8 | 5.27 | A | Raman and infrared | 9.3 | Zn 58%, I 33%; stretches Zn–I |
| 93 | 176.4 | 5.29 | A | Raman and infrared | 11.0 | Zn 51%, I 21%, Ni 16%; stretches Zn–I |
| 94 | 177.3 | 5.32 | A | Raman and infrared | 13.4 | Ni 40%, Zn 23%, Fe 23%; stretches Ni–I |
| 95 | 179.9 | 5.39 | A | Raman and infrared | 8.0 | Ni 42%, Fe 35%; stretches Ni–I |
| 96 | 180.2 | 5.40 | A | Raman and infrared | 8.5 | Ni 43%, Fe 28%, I 16%; stretches Ni–I |
| 97 | 184.3 | 5.52 | A | Raman and infrared | 10.9 | Fe 43%, Zn 24%, I 18% |
| 98 | 184.6 | 5.53 | A | Raman and infrared | 13.1 | Fe 42%, Zn 23%, I 18% |
| 99 | 185.8 | 5.57 | A | Raman and infrared | 11.5 | Fe 49%, Ni 22%, I 17% |
| 100 | 187.8 | 5.63 | A | Raman and infrared | 7.6 | Zn 70%, I 27%; stretches Zn–I |
| 101 | 192.4 | 5.77 | A | Raman and infrared | 10.4 | Fe 52%, I 19% |
| 102 | 194.4 | 5.83 | A | Raman and infrared | 5.0 | Zn 71%, I 27%; stretches Zn–I |
| 103 | 194.5 | 5.83 | A | Raman and infrared | 5.3 | Zn 69%, I 27%; stretches Zn–I |
| 104 | 196.7 | 5.90 | A | Raman and infrared | 9.7 | Fe 57%, Ni 23%, I 19% |
| 105 | 210.0 | 6.30 | A | Raman and infrared | 7.2 | Zn 72%, I 23%; stretches Zn–I |

The eigenvectors of the lowest and highest modes follow, weighted by mass and of unit length, with one partner of any degenerate set:

| Atom | 10 cm⁻¹ (A) | 13 cm⁻¹ (A) | 14 cm⁻¹ (A) | 197 cm⁻¹ (A) | 210 cm⁻¹ (A) |
| --- | --- | --- | --- | --- | --- |
| Fe1 | -0.078 -0.045 -0.005 | 0.133 0.080 0.002 | 0.038 -0.065 0.000 | -0.010 -0.123 0.326 | -0.007 -0.018 0.080 |
| Fe2 | -0.080 -0.046 0.005 | -0.131 -0.079 0.001 | 0.048 -0.083 0.000 | -0.013 -0.101 -0.306 | 0.007 0.017 0.078 |
| Fe3 | -0.071 -0.041 0.004 | 0.129 0.078 -0.003 | 0.040 -0.069 -0.001 | -0.163 -0.159 0.371 | -0.026 -0.026 0.083 |
| Fe4 | -0.073 -0.042 -0.004 | -0.127 -0.076 -0.004 | 0.051 -0.087 0.001 | -0.145 -0.135 -0.344 | 0.025 0.024 0.082 |
| Ni1 | -0.079 -0.046 0.006 | -0.132 -0.080 0.001 | 0.050 -0.085 0.000 | -0.007 0.071 -0.239 | 0.000 -0.011 0.064 |
| Ni2 | -0.075 -0.044 0.004 | 0.133 0.080 -0.002 | 0.040 -0.070 0.001 | -0.023 0.035 0.220 | -0.007 0.004 0.062 |
| Ni3 | -0.077 -0.045 -0.004 | -0.131 -0.079 -0.004 | 0.051 -0.089 -0.001 | -0.025 0.022 -0.214 | 0.007 -0.003 0.061 |
| Ni4 | -0.078 -0.046 -0.006 | 0.135 0.081 0.003 | 0.039 -0.067 0.000 | -0.009 0.093 0.250 | 0.000 0.012 0.065 |
| Zn1 | 0.158 0.093 -0.005 | 0.004 0.002 0.005 | -0.089 0.153 0.000 | 0.013 0.014 0.009 | 0.122 0.075 -0.397 |
| Zn2 | 0.158 0.094 0.005 | -0.006 -0.003 0.004 | -0.087 0.150 0.000 | 0.033 0.025 0.059 | -0.123 -0.075 -0.399 |
| Zn3 | 0.159 0.092 -0.006 | 0.003 0.003 0.005 | -0.089 0.152 0.000 | -0.030 -0.024 -0.017 | 0.125 0.072 -0.401 |
| Zn4 | 0.159 0.092 0.005 | -0.005 -0.004 0.005 | -0.086 0.148 0.000 | -0.033 -0.024 -0.037 | -0.126 -0.073 -0.401 |
| I1 | -0.113 -0.065 -0.018 | 0.204 0.121 0.010 | 0.044 -0.082 0.001 | 0.003 -0.005 -0.071 | 0.001 -0.001 -0.021 |
| I2 | -0.111 -0.065 0.000 | 0.183 0.110 -0.005 | 0.060 -0.103 0.000 | 0.021 0.025 -0.110 | 0.005 0.005 -0.026 |
| I3 | 0.220 0.128 -0.010 | 0.012 0.008 0.005 | -0.120 0.212 -0.004 | -0.006 0.018 0.007 | 0.040 0.025 0.072 |
| I4 | -0.123 -0.072 0.002 | -0.188 -0.116 -0.002 | 0.079 -0.135 -0.001 | 0.002 -0.006 0.074 | -0.001 0.001 -0.020 |
| I5 | -0.107 -0.064 -0.016 | -0.196 -0.119 -0.013 | 0.079 -0.133 0.000 | 0.002 -0.009 0.065 | 0.000 0.002 -0.020 |
| I6 | -0.117 -0.070 0.021 | -0.200 -0.121 0.009 | 0.064 -0.103 0.001 | 0.040 0.037 0.140 | -0.007 -0.007 -0.031 |
| I7 | -0.118 -0.068 -0.003 | 0.188 0.112 -0.002 | 0.063 -0.109 -0.001 | 0.044 0.039 -0.150 | 0.007 0.007 -0.031 |
| I8 | 0.218 0.127 0.002 | -0.016 -0.010 -0.002 | -0.121 0.204 -0.004 | -0.002 0.006 -0.004 | -0.041 -0.023 0.069 |
| I9 | 0.223 0.131 -0.005 | -0.007 -0.005 0.003 | -0.139 0.238 0.000 | -0.023 -0.014 -0.006 | 0.036 0.021 0.215 |
| I10 | 0.223 0.131 0.006 | 0.004 0.003 0.002 | -0.140 0.239 0.000 | 0.002 0.002 -0.032 | -0.036 -0.022 0.217 |
| I11 | -0.113 -0.067 -0.001 | -0.187 -0.110 -0.005 | 0.075 -0.128 0.000 | 0.019 0.025 0.100 | -0.005 -0.005 -0.026 |
| I12 | -0.105 -0.058 0.019 | 0.198 0.119 -0.012 | 0.062 -0.107 0.000 | 0.020 0.026 -0.104 | 0.004 0.005 -0.026 |
| I13 | -0.115 -0.068 -0.021 | 0.204 0.124 0.011 | 0.048 -0.077 -0.001 | 0.044 0.040 -0.153 | 0.008 0.007 -0.032 |
| I14 | -0.109 -0.063 -0.001 | 0.180 0.109 0.002 | 0.060 -0.104 0.000 | 0.002 -0.008 -0.068 | 0.001 -0.001 -0.019 |
| I15 | 0.217 0.127 -0.002 | 0.013 0.008 0.000 | -0.125 0.209 0.004 | 0.011 -0.016 0.004 | 0.041 0.023 0.069 |
| I16 | -0.120 -0.070 0.004 | -0.191 -0.112 -0.002 | 0.079 -0.135 0.001 | 0.040 0.037 0.135 | -0.007 -0.006 -0.030 |
| I17 | -0.108 -0.060 -0.019 | -0.194 -0.116 -0.013 | 0.079 -0.135 0.000 | 0.018 0.024 0.098 | -0.004 -0.005 -0.026 |
| I18 | -0.115 -0.067 0.019 | -0.200 -0.120 0.007 | 0.060 -0.109 -0.001 | 0.003 -0.005 0.071 | -0.001 0.001 -0.021 |
| I19 | -0.120 -0.071 -0.001 | 0.188 0.114 0.001 | 0.063 -0.108 0.001 | 0.003 -0.006 -0.072 | 0.001 -0.001 -0.021 |
| I20 | 0.219 0.128 0.010 | -0.014 -0.009 0.003 | -0.118 0.206 0.004 | 0.007 -0.004 -0.006 | -0.041 -0.025 0.072 |
| I21 | 0.224 0.129 -0.006 | -0.008 -0.004 0.003 | -0.138 0.236 0.000 | 0.020 0.012 0.007 | 0.036 0.021 0.217 |
| I22 | 0.224 0.129 0.005 | 0.005 0.002 0.003 | -0.138 0.237 0.000 | 0.002 0.001 0.021 | -0.035 -0.020 0.217 |
| I23 | -0.112 -0.064 0.000 | -0.181 -0.111 -0.003 | 0.075 -0.129 0.000 | 0.003 -0.009 0.069 | -0.001 0.001 -0.019 |
| I24 | -0.105 -0.063 0.016 | 0.200 0.120 -0.011 | 0.062 -0.105 0.000 | 0.001 -0.010 -0.066 | 0.000 -0.002 -0.020 |

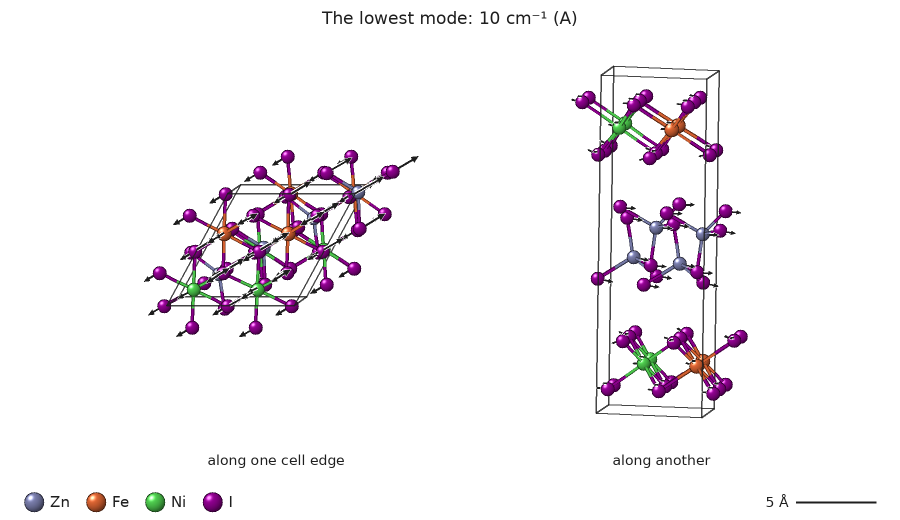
The lowest mode of ordering F3-15 (P1), at 10 cm⁻¹ (A). Its kinetic energy and motion: I 80%. The arrows give the atoms' displacements, much enlarged and seen along two edges of the cell. Those under 15% of the largest are left out.

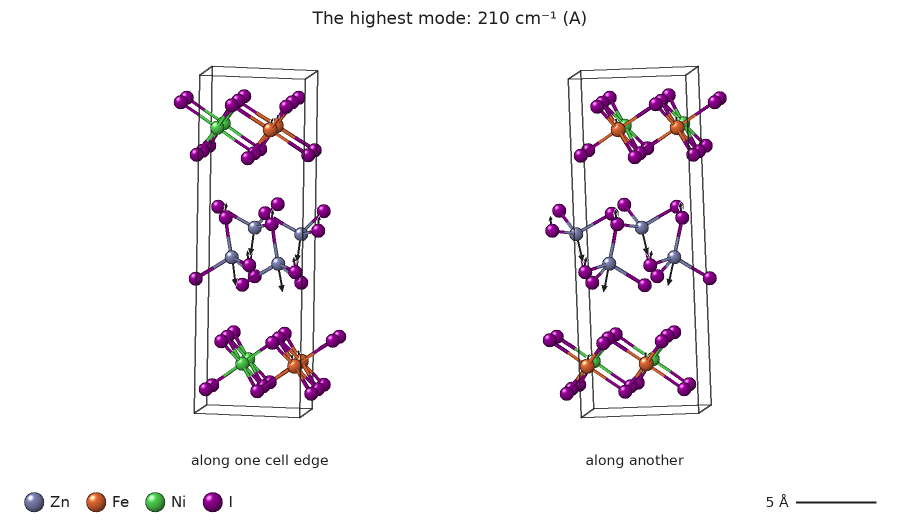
The highest mode of ordering F3-15 (P1), at 210 cm⁻¹ (A). Its kinetic energy and motion: Zn 72%, I 23%; stretches Zn–I. The arrows give the atoms' displacements, much enlarged and seen along two edges of the cell. Those under 15% of the largest are left out.

#### Convergence and error bars

To test the settings, a mode was frozen in, by 0.03 Å for the atom that moves most, in both senses. The table has its normal coordinate Q in Å √amu, and the returned forces projected on it, in eV/(Å √amu). The frequency is 521.47 times the root of (F₋ − F₊)/2Q.

| Mode | k-mesh | Cutoff (eV) | Q | F₊ | F₋ | cm⁻¹ |
| --- | --- | --- | --- | --- | --- | --- |
| 132 cm⁻¹ (A) | 4×4×2 | 500 | 0.49883 | -0.031968 | 0.032042 | 132.09 |
| 132 cm⁻¹ (A) | 6×6×2 | 500 | 0.49883 | -0.031970 | 0.032045 | 132.09 |
| 132 cm⁻¹ (A) | 4×4×2 | 650 | 0.49883 | -0.031979 | 0.032059 | 132.12 |
| 210 cm⁻¹ (A) | 4×4×2 | 500 | 0.56911 | -0.092447 | 0.092464 | 210.18 |
| 210 cm⁻¹ (A) | 6×6×2 | 500 | 0.56911 | -0.092446 | 0.092463 | 210.18 |
| 210 cm⁻¹ (A) | 4×4×2 | 650 | 0.56911 | -0.092444 | 0.092460 | 210.18 |

So the mode at 132 cm⁻¹ (A) moves by 0.00 for the finer mesh, 0.03 for the higher cutoff, 0.08 for freezing the mode in place of single atoms and 0.01 for the noise in the force constants, which add in quadrature to ±0.1 cm⁻¹.

So the mode at 210 cm⁻¹ (A) moves by 0.00 for the finer mesh, 0.00 for the higher cutoff, 0.17 for freezing the mode in place of single atoms and 0.01 for the noise in the force constants, which add in quadrature to ±0.2 cm⁻¹.

The error bars are numerical, and rounded up. They leave out the functional's own error, which is usually the larger, and all effects of temperature.

#### Against the learned potential

The search kept no frequencies for this cell, so they can't be compared.

### Ordering F3-7 (Cm)

#### The relaxed cell

A calculation with spin can converge on a state that isn't the lowest. With a U, here 3.44 eV on Fe and 4.02 eV on Ni, several fillings of a partly filled shell can each be self-consistent too. No separate search for a lower state is on record from before this relaxation. The relaxed cell has a net moment of 24.00 μB, with parallel moments on 4 Fe and 4 Ni.

Frequencies are curvatures of the energy at its minimum, and a low one moves a lot with a small error in the structure. So the cell and the atoms were relaxed again with the settings that give the forces: r²SCAN+rVV10 with a Hubbard U of 3.44 eV on Fe and 4.02 eV on Ni in our DFT code, with projector-augmented waves up to 500 eV and a mesh of 4×4×2 k-points through Γ. All the runs here are without spin–orbit coupling. Our DFT code's steps follow, between which the energy can also shift slightly as the basis follows the cell. The aim was forces under 0.004 eV/Å and stresses under 0.01 GPa.

| Step | Energy above the lowest (meV/atom) | Largest force component (eV/Å) | Pressure (GPa) |
| --- | --- | --- | --- |
| 1 | 2.869 | 0.2980 | 0.679 |
| 2 | 0.328 | 0.0357 | -0.041 |
| 3 | 0.137 | 0.0269 | -0.008 |
| 4 | 0.099 | 0.0642 | -0.010 |
| 5 | 0.070 | 0.0072 | -0.005 |
| 6 | 0.065 | 0.0017 | -0.001 |
| 7 | 0.059 | 0.0033 | 0.000 |
| 8 | 0.060 | 0.0041 | 0.003 |
| 9 | 0.060 | 0.0009 | 0.000 |
| 10 | 0.000 | 0.0009 | 0.002 |

The volume went from 33.472 to 33.677 Å³ per atom. The total energy at rest is -6534.6522 eV per atom, which compares only with runs of the same build and settings and the same U. The space group is Cm and the point group m. The gap on this mesh is 1.86 eV. The primitive cell that it returned, averaged over that symmetry, has these vectors, as rows in Å. They fix the Cartesian axes x, y and z of every tensor below:

```
 6.9314  -4.0869  -0.0064
 6.9314   4.0869  -0.0064
-1.2613   0.0000  21.4000
```

The conventional cell, to whose axes a, b and c the modes' labels refer, is:

```
13.8628   0.0000  -0.0128
 0.0000   8.1737   0.0000
-1.2613   0.0000  21.4000
```

| Atom | Fractional coordinates in the primitive cell | Moment (μB) |
| --- | --- | --- |
| Fe1 | 0.86834 0.86834 0.83614 | 3.67 |
| Fe2 | 0.06440 0.56416 0.15078 | 3.67 |
| Fe3 | 0.56472 0.56472 0.15114 | 3.68 |
| Fe4 | 0.56416 0.06440 0.15078 | 3.67 |
| Ni1 | 0.06441 0.06441 0.15108 | 1.63 |
| Ni2 | 0.36841 0.86824 0.83667 | 1.63 |
| Ni3 | 0.36815 0.36815 0.83617 | 1.62 |
| Ni4 | 0.86824 0.36841 0.83667 | 1.63 |
| Zn1 | 0.75867 0.25853 0.44676 | 0.00 |
| Zn2 | 0.01750 0.51762 0.54390 | 0.00 |
| Zn3 | 0.25853 0.75867 0.44676 | 0.00 |
| Zn4 | 0.51762 0.01750 0.54390 | 0.00 |
| I1 | 0.23244 0.74419 0.22544 | 0.09 |
| I2 | 0.89375 0.89375 0.07562 | 0.09 |
| I3 | 0.07330 0.07330 0.38527 | 0.00 |
| I4 | 0.21598 0.70447 0.90934 | 0.10 |
| I5 | 0.03048 0.03048 0.76189 | 0.12 |
| I6 | 0.03129 0.51997 0.76358 | 0.10 |
| I7 | 0.38435 0.89625 0.07601 | 0.09 |
| I8 | 0.84248 0.84248 0.60606 | 0.00 |
| I9 | 0.83292 0.33299 0.56092 | 0.00 |
| I10 | 0.07034 0.57127 0.42977 | 0.00 |
| I11 | 0.20760 0.20760 0.90881 | 0.13 |
| I12 | 0.23582 0.23582 0.22667 | 0.08 |
| I13 | 0.74419 0.23244 0.22544 | 0.09 |
| I14 | 0.39260 0.39260 0.07377 | 0.08 |
| I15 | 0.57175 0.57175 0.38451 | 0.00 |
| I16 | 0.70447 0.21598 0.90934 | 0.10 |
| I17 | 0.52972 0.52972 0.76382 | 0.13 |
| I18 | 0.51997 0.03129 0.76358 | 0.10 |
| I19 | 0.89625 0.38435 0.07601 | 0.09 |
| I20 | 0.34361 0.34361 0.60533 | 0.00 |
| I21 | 0.33299 0.83292 0.56092 | 0.00 |
| I22 | 0.57127 0.07034 0.42977 | 0.00 |
| I23 | 0.70689 0.70689 0.91093 | 0.12 |
| I24 | 0.73705 0.73705 0.22876 | 0.08 |

The spins are collinear and parallel, with 24.0 μB in the cell: parallel moments on 4 Fe and 4 Ni; the magnetic calculations found this polymorph's lowest order in another arrangement of its atoms, so it isn't used here.

The U is the same as in the magnetic calculations, where it is calculated by linear response. A U belongs to its program's projectors, so this one is our DFT code's alone.

#### Displaced cells and force constants

Each atom that symmetry doesn't relate to an earlier one was moved by 0.015 Å, in as many directions as its site's symmetry needs, and in both senses unless symmetry turns one into the other. That takes 124 cells, where there would be 216 without symmetry. Our DFT code returned these energies in eV (at zero smearing) and forces along x, y and z in eV/Å, with the shifts in Å:

```
at rest; energy -235247.479567
Fe1 -0.00021 0.00000 0.00057
Fe2 0.00046 0.00047 -0.00020
Fe3 -0.00024 0.00000 -0.00029
Fe4 0.00046 -0.00047 -0.00020
Ni1 0.00090 0.00000 -0.00009
Ni2 -0.00003 0.00021 -0.00009
Ni3 0.00000 0.00000 0.00005
Ni4 -0.00003 -0.00021 -0.00009
Zn1 0.00043 -0.00020 -0.00011
Zn2 0.00036 -0.00023 0.00014
Zn3 0.00043 0.00020 -0.00011
Zn4 0.00036 0.00023 0.00014
I1 -0.00045 -0.00011 0.00047
I2 -0.00003 0.00000 0.00021
I3 -0.00045 0.00000 -0.00057
I4 0.00004 -0.00053 0.00008
I5 -0.00034 0.00000 -0.00076
I6 -0.00013 0.00003 -0.00026
I7 -0.00046 0.00018 -0.00025
I8 0.00022 0.00000 0.00071
I9 -0.00034 -0.00054 -0.00006
I10 -0.00004 0.00009 0.00010
I11 0.00031 0.00000 -0.00033
I12 -0.00017 0.00000 0.00063
I13 -0.00045 0.00011 0.00047
I14 0.00053 0.00000 -0.00009
I15 -0.00023 0.00000 -0.00089
I16 0.00004 0.00053 0.00008
I17 -0.00005 0.00000 0.00002
I18 -0.00013 -0.00003 -0.00026
I19 -0.00046 -0.00018 -0.00025
I20 -0.00039 0.00000 0.00036
I21 -0.00034 0.00054 -0.00006
I22 -0.00004 -0.00009 0.00010
I23 0.00031 0.00000 0.00015
I24 0.00015 0.00000 0.00069

Fe1 moved by 0.01292 -0.00762 -0.00001; energy -235247.479081
Fe1 -0.05624 0.03194 0.00585
Fe2 0.00016 0.00063 -0.00023
Fe3 0.00007 -0.00014 -0.00029
Fe4 0.00036 -0.00067 -0.00004
Ni1 0.00106 0.00015 -0.00035
Ni2 0.01333 -0.00775 0.00047
Ni3 -0.00343 -0.00742 -0.00411
Ni4 0.00445 0.00774 0.00636
Zn1 0.00029 -0.00022 -0.00034
Zn2 0.00084 -0.00062 0.00019
Zn3 0.00032 0.00021 -0.00014
Zn4 0.00050 0.00062 0.00040
I1 -0.00050 -0.00021 0.00050
I2 -0.00001 0.00000 0.00019
I3 -0.00044 0.00003 -0.00053
I4 0.00570 -0.01027 0.01092
I5 0.01434 -0.00092 -0.01545
I6 0.00187 -0.00215 -0.00018
I7 -0.00053 0.00029 -0.00021
I8 0.00001 -0.00008 0.00065
I9 -0.00033 -0.00040 0.00005
I10 -0.00005 0.00015 -0.00004
I11 -0.00067 0.00044 -0.00047
I12 0.00000 -0.00009 0.00064
I13 -0.00060 0.00021 0.00047
I14 0.00058 0.00008 -0.00044
I15 -0.00022 -0.00003 -0.00080
I16 0.00196 -0.00177 0.00001
I17 -0.00100 0.00045 -0.00013
I18 0.00532 -0.00948 0.01020
I19 -0.00047 -0.00033 0.00004
I20 -0.00057 0.00021 -0.00006
I21 -0.00027 0.00041 -0.00002
I22 -0.00001 -0.00014 0.00009
I23 0.01403 -0.00096 -0.01393
I24 0.00018 0.00007 0.00069

Fe1 moved by -0.01292 0.00762 0.00001; energy -235247.479086
Fe1 0.05581 -0.03196 -0.00468
Fe2 0.00077 0.00031 -0.00017
Fe3 -0.00055 0.00014 -0.00029
Fe4 0.00057 -0.00027 -0.00036
Ni1 0.00075 -0.00015 0.00017
Ni2 -0.01339 0.00817 -0.00066
Ni3 0.00344 0.00742 0.00421
Ni4 -0.00452 -0.00815 -0.00654
Zn1 0.00056 -0.00018 0.00011
Zn2 -0.00013 0.00017 0.00009
Zn3 0.00053 0.00018 -0.00009
Zn4 0.00022 -0.00017 -0.00013
I1 -0.00039 -0.00002 0.00044
I2 -0.00005 0.00000 0.00022
I3 -0.00046 -0.00003 -0.00061
I4 -0.00528 0.00846 -0.01012
I5 -0.01411 0.00100 0.01317
I6 -0.00208 0.00232 -0.00026
I7 -0.00039 0.00008 -0.00030
I8 0.00044 0.00008 0.00078
I9 -0.00035 -0.00067 -0.00017
I10 -0.00003 0.00004 0.00023
I11 0.00129 -0.00045 -0.00020
I12 -0.00034 0.00009 0.00062
I13 -0.00030 0.00002 0.00047
I14 0.00048 -0.00008 0.00027
I15 -0.00023 0.00003 -0.00099
I16 -0.00193 0.00272 0.00008
I17 0.00091 -0.00044 0.00016
I18 -0.00592 0.01019 -0.01135
I19 -0.00045 -0.00004 -0.00055
I20 -0.00020 -0.00022 0.00078
I21 -0.00040 0.00066 -0.00010
I22 -0.00006 -0.00005 0.00010
I23 -0.01433 0.00087 0.01500
I24 0.00012 -0.00007 0.00069

Fe1 moved by -0.00088 0.00000 0.01497; energy -235247.479131
Fe1 0.00967 0.00000 -0.05824
Fe2 0.00046 0.00036 0.00060
Fe3 -0.00019 0.00000 0.00044
Fe4 0.00046 -0.00036 0.00060
Ni1 0.00099 0.00000 0.00069
Ni2 0.00260 0.00739 -0.01134
Ni3 -0.00519 0.00000 -0.00819
Ni4 0.00260 -0.00739 -0.01134
Zn1 0.00025 -0.00019 0.00090
Zn2 0.00057 0.00011 0.00121
Zn3 0.00025 0.00019 0.00090
Zn4 0.00057 -0.00011 0.00121
I1 -0.00049 -0.00002 0.00010
I2 -0.00006 0.00000 -0.00023
I3 -0.00025 0.00000 -0.00096
I4 0.00462 -0.00926 0.01239
I5 -0.01413 0.00000 0.01637
I6 0.00434 0.00845 0.01189
I7 -0.00044 0.00017 -0.00045
I8 -0.00008 0.00000 0.00049
I9 -0.00055 -0.00066 -0.00066
I10 0.00020 0.00005 -0.00053
I11 0.00048 0.00000 0.00216
I12 -0.00022 0.00000 0.00020
I13 -0.00049 0.00002 0.00010
I14 0.00049 0.00000 -0.00033
I15 -0.00003 0.00000 -0.00134
I16 0.00462 0.00926 0.01239
I17 0.00010 0.00000 0.00260
I18 0.00434 -0.00845 0.01189
I19 -0.00044 -0.00017 -0.00045
I20 -0.00057 0.00000 0.00010
I21 -0.00055 0.00066 -0.00066
I22 0.00020 -0.00005 -0.00053
I23 -0.01434 0.00000 0.01774
I24 0.00020 0.00000 0.00030

Fe1 moved by 0.00088 0.00000 -0.01497; energy -235247.479114
Fe1 -0.01009 0.00000 0.05938
Fe2 0.00046 0.00058 -0.00100
Fe3 -0.00029 0.00000 -0.00102
Fe4 0.00046 -0.00058 -0.00100
Ni1 0.00082 0.00000 -0.00088
Ni2 -0.00266 -0.00698 0.01115
Ni3 0.00519 0.00000 0.00829
Ni4 -0.00266 0.00698 0.01115
Zn1 0.00060 -0.00021 -0.00113
Zn2 0.00014 -0.00058 -0.00093
Zn3 0.00060 0.00021 -0.00113
Zn4 0.00014 0.00058 -0.00093
I1 -0.00041 -0.00021 0.00084
I2 0.00000 0.00000 0.00064
I3 -0.00065 0.00000 -0.00018
I4 -0.00433 0.00782 -0.01205
I5 0.01420 0.00000 -0.01825
I6 -0.00481 -0.00877 -0.01256
I7 -0.00048 0.00020 -0.00005
I8 0.00053 0.00000 0.00093
I9 -0.00012 -0.00042 0.00053
I10 -0.00027 0.00014 0.00073
I11 0.00014 0.00000 -0.00284
I12 -0.00013 0.00000 0.00106
I13 -0.00041 0.00021 0.00084
I14 0.00057 0.00000 0.00015
I15 -0.00042 0.00000 -0.00045
I16 -0.00433 -0.00782 -0.01205
I17 -0.00019 0.00000 -0.00255
I18 -0.00481 0.00877 -0.01256
I19 -0.00048 -0.00020 -0.00005
I20 -0.00020 0.00000 0.00063
I21 -0.00012 0.00042 0.00053
I22 -0.00027 -0.00014 0.00073
I23 0.01418 0.00000 -0.01706
I24 0.00011 0.00000 0.00108

Fe2 moved by 0.01292 -0.00762 -0.00001; energy -235247.479092
Fe1 -0.00052 0.00015 0.00061
Fe2 -0.05711 0.02825 -0.00876
Fe3 0.01538 -0.00904 0.00013
Fe4 -0.00311 -0.00827 0.00426
Ni1 0.00556 0.00817 -0.00654
Ni2 0.00028 0.00004 -0.00005
Ni3 -0.00009 -0.00026 0.00000
Ni4 0.00013 -0.00001 0.00006
Zn1 -0.00016 0.00027 0.00006
Zn2 0.00050 -0.00025 0.00022
Zn3 0.00026 -0.00021 0.00029
Zn4 0.00052 0.00025 0.00002
I1 0.01482 -0.00047 0.01594
I2 0.00243 -0.00208 0.00018
I3 -0.00009 -0.00030 -0.00098
I4 0.00001 -0.00050 0.00012
I5 -0.00034 0.00003 -0.00062
I6 -0.00013 0.00004 -0.00027
I7 -0.00146 0.00080 -0.00034
I8 0.00019 -0.00004 0.00072
I9 -0.00036 -0.00060 -0.00031
I10 -0.00007 0.00022 0.00005
I11 0.00033 -0.00002 -0.00037
I12 0.00228 -0.00203 0.00061
I13 -0.00148 0.00073 0.00035
I14 0.00509 -0.00838 -0.01041
I15 0.00000 0.00012 -0.00095
I16 -0.00025 0.00073 0.00006
I17 -0.00003 -0.00001 0.00000
I18 -0.00015 -0.00004 -0.00044
I19 0.01408 -0.00080 0.01435
I20 -0.00041 0.00004 0.00041
I21 -0.00038 0.00058 -0.00012
I22 -0.00001 -0.00023 0.00014
I23 0.00030 -0.00001 0.00007
I24 0.00400 -0.00688 -0.00847

Fe2 moved by -0.01292 0.00762 0.00001; energy -235247.479087
Fe1 0.00010 -0.00015 0.00054
Fe2 0.05801 -0.02728 0.00838
Fe3 -0.01586 0.00904 -0.00070
Fe4 0.00404 0.00733 -0.00466
Ni1 -0.00375 -0.00817 0.00636
Ni2 -0.00035 0.00037 -0.00014
Ni3 0.00010 0.00026 0.00010
Ni4 -0.00020 -0.00040 -0.00025
Zn1 0.00101 -0.00067 -0.00029
Zn2 0.00021 -0.00021 0.00006
Zn3 0.00059 0.00061 -0.00052
Zn4 0.00019 0.00021 0.00026
I1 -0.01479 0.00035 -0.01422
I2 -0.00253 0.00197 0.00031
I3 -0.00082 0.00030 -0.00017
I4 0.00006 -0.00056 0.00005
I5 -0.00034 -0.00003 -0.00089
I6 -0.00012 0.00002 -0.00024
I7 0.00054 -0.00044 -0.00016
I8 0.00025 0.00004 0.00071
I9 -0.00031 -0.00047 0.00018
I10 0.00000 -0.00003 0.00014
I11 0.00029 0.00002 -0.00029
I12 -0.00259 0.00214 0.00058
I13 0.00059 -0.00050 0.00059
I14 -0.00371 0.00771 0.00963
I15 -0.00045 -0.00012 -0.00084
I16 0.00033 0.00033 0.00011
I17 -0.00007 0.00001 0.00004
I18 -0.00010 -0.00002 -0.00007
I19 -0.01592 0.00032 -0.01563
I20 -0.00036 -0.00004 0.00032
I21 -0.00029 0.00049 0.00000
I22 -0.00006 0.00005 0.00005
I23 0.00031 0.00001 0.00023
I24 -0.00401 0.00752 0.01043

Fe2 moved by 0.01292 0.00762 -0.00001; energy -235247.479070
Fe1 -0.00031 0.00019 0.00051
Fe2 -0.05938 -0.03116 -0.00748
Fe3 0.00493 -0.00866 -0.00735
Fe4 -0.00290 0.00696 0.00405
Ni1 0.01447 0.00823 -0.00076
Ni2 0.00026 0.00038 -0.00005
Ni3 -0.00031 -0.00022 0.00010
Ni4 0.00009 -0.00039 0.00006
Zn1 -0.00015 -0.00056 0.00008
Zn2 0.00050 -0.00021 0.00023
Zn3 0.00026 0.00052 0.00030
Zn4 0.00051 0.00021 0.00005
I1 0.01550 0.00122 0.01658
I2 0.00631 0.00995 -0.01102
I3 -0.00022 -0.00017 -0.00071
I4 0.00004 -0.00054 0.00013
I5 -0.00033 0.00001 -0.00079
I6 -0.00013 0.00004 -0.00027
I7 -0.00136 -0.00032 -0.00019
I8 0.00020 -0.00004 0.00074
I9 -0.00036 -0.00049 -0.00031
I10 -0.00006 -0.00002 0.00004
I11 0.00032 -0.00002 -0.00044
I12 0.00565 0.00874 -0.00976
I13 -0.00138 -0.00039 0.00051
I14 0.00215 0.00215 0.00048
I15 0.00013 0.00023 -0.00121
I16 -0.00017 0.00051 0.00003
I17 -0.00005 -0.00002 0.00014
I18 -0.00016 -0.00003 -0.00045
I19 0.01470 0.00126 0.01495
I20 -0.00042 0.00004 0.00036
I21 -0.00039 0.00050 -0.00013
I22 0.00000 0.00003 0.00012
I23 0.00027 -0.00001 0.00015
I24 0.00176 0.00212 0.00127

Fe2 moved by -0.01292 -0.00762 0.00001; energy -235247.479051
Fe1 -0.00011 -0.00019 0.00064
Fe2 0.06029 0.03208 0.00708
Fe3 -0.00540 0.00866 0.00677
Fe4 0.00382 -0.00790 -0.00445
Ni1 -0.01267 -0.00823 0.00057
Ni2 -0.00033 0.00003 -0.00014
Ni3 0.00031 0.00022 0.00000
Ni4 -0.00016 -0.00002 -0.00025
Zn1 0.00100 0.00017 -0.00031
Zn2 0.00021 -0.00025 0.00005
Zn3 0.00059 -0.00012 -0.00053
Zn4 0.00020 0.00025 0.00023
I1 -0.01542 -0.00152 -0.01482
I2 -0.00602 -0.00921 0.01077
I3 -0.00069 0.00017 -0.00044
I4 0.00003 -0.00052 0.00004
I5 -0.00035 -0.00001 -0.00073
I6 -0.00012 0.00002 -0.00024
I7 0.00043 0.00069 -0.00031
I8 0.00025 0.00004 0.00068
I9 -0.00031 -0.00058 0.00019
I10 -0.00001 0.00021 0.00015
I11 0.00030 0.00002 -0.00022
I12 -0.00634 -0.00945 0.01167
I13 0.00049 0.00060 0.00043
I14 -0.00114 -0.00203 -0.00056
I15 -0.00058 -0.00022 -0.00058
I16 0.00024 0.00056 0.00014
I17 -0.00005 0.00002 -0.00011
I18 -0.00009 -0.00003 -0.00006
I19 -0.01659 -0.00154 -0.01628
I20 -0.00035 -0.00004 0.00036
I21 -0.00028 0.00057 0.00001
I22 -0.00007 -0.00022 0.00007
I23 0.00034 0.00001 0.00016
I24 -0.00141 -0.00223 0.00002

Fe2 moved by -0.00088 0.00000 0.01497; energy -235247.479114
Fe1 -0.00012 0.00018 0.00138
Fe2 -0.00477 0.00187 -0.06053
Fe3 -0.00565 -0.00628 -0.01346
Fe4 0.00574 -0.00025 -0.00993
Ni1 -0.00303 0.00601 -0.01160
Ni2 -0.00008 0.00020 0.00052
Ni3 0.00019 -0.00021 0.00077
Ni4 -0.00034 -0.00020 0.00060
Zn1 0.00033 -0.00020 0.00082
Zn2 0.00044 -0.00022 0.00133
Zn3 0.00054 0.00020 0.00095
Zn4 0.00044 0.00022 0.00123
I1 0.01336 0.00016 0.01688
I2 -0.00499 -0.00927 0.01346
I3 -0.00037 -0.00007 -0.00072
I4 0.00008 -0.00053 -0.00012
I5 -0.00032 -0.00003 -0.00116
I6 -0.00010 0.00005 -0.00052
I7 -0.00048 0.00021 0.00293
I8 0.00002 -0.00002 0.00022
I9 -0.00057 -0.00054 -0.00071
I10 0.00020 0.00009 -0.00060
I11 0.00029 -0.00005 -0.00055
I12 -0.00529 -0.00960 0.01432
I13 -0.00047 0.00013 0.00358
I14 -0.00336 0.00849 0.01377
I15 -0.00016 0.00005 -0.00104
I16 0.00011 0.00057 -0.00034
I17 -0.00004 0.00003 -0.00035
I18 -0.00013 -0.00005 -0.00065
I19 0.01281 0.00007 0.01611
I20 -0.00059 0.00002 -0.00012
I21 -0.00058 0.00054 -0.00060
I22 0.00026 -0.00009 -0.00053
I23 0.00031 0.00003 -0.00008
I24 -0.00366 0.00849 0.01473

Fe2 moved by 0.00088 0.00000 -0.01497; energy -235247.479121
Fe1 -0.00030 -0.00017 -0.00023
Fe2 0.00569 -0.00092 0.06012
Fe3 0.00517 0.00628 0.01288
Fe4 -0.00481 -0.00069 0.00952
Ni1 0.00484 -0.00601 0.01142
Ni2 0.00001 0.00021 -0.00072
Ni3 -0.00018 0.00021 -0.00068
Ni4 0.00027 -0.00022 -0.00079
Zn1 0.00052 -0.00019 -0.00105
Zn2 0.00027 -0.00023 -0.00105
Zn3 0.00031 0.00019 -0.00117
Zn4 0.00028 0.00023 -0.00095
I1 -0.01373 -0.00038 -0.01575
I2 0.00522 0.00977 -0.01331
I3 -0.00054 0.00007 -0.00042
I4 0.00000 -0.00053 0.00029
I5 -0.00035 0.00002 -0.00036
I6 -0.00015 0.00001 0.00001
I7 -0.00045 0.00016 -0.00342
I8 0.00042 0.00002 0.00120
I9 -0.00010 -0.00054 0.00058
I10 -0.00027 0.00010 0.00079
I11 0.00033 0.00005 -0.00011
I12 0.00466 0.00908 -0.01278
I13 -0.00042 0.00010 -0.00266
I14 0.00469 -0.00898 -0.01424
I15 -0.00030 -0.00005 -0.00075
I16 -0.00004 0.00049 0.00050
I17 -0.00006 -0.00002 0.00039
I18 -0.00012 -0.00001 0.00014
I19 -0.01426 -0.00044 -0.01680
I20 -0.00018 -0.00002 0.00084
I21 -0.00010 0.00054 0.00048
I22 -0.00033 -0.00010 0.00072
I23 0.00031 -0.00003 0.00038
I24 0.00370 -0.00800 -0.01305

Fe3 moved by 0.01292 -0.00762 -0.00001; energy -235247.479095
Fe1 0.00010 -0.00014 0.00063
Fe2 0.01608 -0.00858 -0.00074
Fe3 -0.05468 0.03079 -0.00701
Fe4 0.00564 0.00820 -0.00775
Ni1 -0.00244 -0.00745 0.00397
Ni2 -0.00038 0.00042 -0.00005
Ni3 0.00015 0.00020 0.00022
Ni4 -0.00015 -0.00046 -0.00014
Zn1 0.00096 -0.00063 -0.00014
Zn2 0.00022 -0.00020 0.00024
Zn3 0.00062 0.00062 -0.00034
Zn4 0.00021 0.00020 0.00041
I1 0.00402 -0.00866 -0.00945
I2 -0.00104 0.00044 0.00046
I3 -0.00068 0.00024 -0.00011
I4 0.00008 -0.00055 -0.00001
I5 -0.00037 -0.00001 -0.00095
I6 -0.00011 0.00002 -0.00028
I7 0.00126 -0.00236 0.00039
I8 0.00022 0.00003 0.00064
I9 -0.00035 -0.00048 0.00007
I10 0.00004 -0.00005 0.00002
I11 0.00008 0.00014 -0.00037
I12 -0.00118 0.00046 0.00090
I13 0.00133 -0.00228 0.00095
I14 0.01363 -0.00106 0.01417
I15 -0.00044 -0.00009 -0.00087
I16 0.00009 0.00050 0.00007
I17 -0.00006 0.00000 0.00000
I18 -0.00012 -0.00001 -0.00013
I19 0.00415 -0.00880 -0.01028
I20 -0.00039 -0.00003 0.00024
I21 -0.00032 0.00049 -0.00007
I22 -0.00003 0.00006 -0.00005
I23 0.00031 0.00002 0.00021
I24 0.01355 -0.00100 0.01514

Fe3 moved by -0.01292 0.00762 0.00001; energy -235247.479101
Fe1 -0.00052 0.00014 0.00051
Fe2 -0.01515 0.00952 0.00034
Fe3 0.05423 -0.03081 0.00643
Fe4 -0.00471 -0.00914 0.00735
Ni1 0.00424 0.00745 -0.00415
Ni2 0.00031 0.00000 -0.00014
Ni3 -0.00015 -0.00019 -0.00012
Ni4 0.00009 0.00005 -0.00005
Zn1 -0.00011 0.00024 -0.00009
Zn2 0.00049 -0.00026 0.00004
Zn3 0.00024 -0.00022 0.00012
Zn4 0.00050 0.00026 -0.00014
I1 -0.00523 0.00915 0.01099
I2 0.00098 -0.00045 -0.00005
I3 -0.00022 -0.00025 -0.00104
I4 -0.00001 -0.00052 0.00018
I5 -0.00031 0.00001 -0.00056
I6 -0.00014 0.00004 -0.00023
I7 -0.00222 0.00261 -0.00082
I8 0.00022 -0.00003 0.00079
I9 -0.00033 -0.00060 -0.00020
I10 -0.00011 0.00024 0.00018
I11 0.00054 -0.00014 -0.00030
I12 0.00083 -0.00046 0.00035
I13 -0.00219 0.00262 -0.00009
I14 -0.01344 0.00098 -0.01510
I15 -0.00001 0.00009 -0.00092
I16 -0.00002 0.00056 0.00010
I17 -0.00005 0.00000 0.00004
I18 -0.00013 -0.00005 -0.00038
I19 -0.00477 0.00774 0.00920
I20 -0.00038 0.00003 0.00048
I21 -0.00035 0.00058 -0.00005
I22 -0.00004 -0.00025 0.00024
I23 0.00030 -0.00002 0.00009
I24 -0.01240 0.00108 -0.01301

Fe3 moved by -0.00088 0.00000 0.01497; energy -235247.479123
Fe1 -0.00023 0.00000 0.00129
Fe2 -0.00411 -0.00627 -0.01332
Fe3 -0.00435 0.00000 -0.05931
Fe4 -0.00411 0.00627 -0.01332
Ni1 0.00644 0.00000 -0.00978
Ni2 0.00002 0.00041 0.00062
Ni3 -0.00017 0.00000 0.00080
Ni4 0.00002 -0.00041 0.00062
Zn1 0.00015 -0.00047 0.00108
Zn2 0.00057 -0.00020 0.00125
Zn3 0.00015 0.00047 0.00108
Zn4 0.00057 0.00020 0.00125
I1 -0.00494 0.00908 0.01418
I2 0.00003 0.00000 0.00345
I3 -0.00021 0.00000 -0.00095
I4 0.00004 -0.00053 -0.00016
I5 -0.00035 0.00000 -0.00117
I6 -0.00011 0.00007 -0.00066
I7 -0.00450 -0.00827 0.01307
I8 0.00000 0.00000 0.00026
I9 -0.00060 -0.00050 -0.00077
I10 0.00021 -0.00001 -0.00055
I11 0.00035 0.00000 -0.00075
I12 -0.00008 0.00000 0.00394
I13 -0.00494 -0.00908 0.01418
I14 0.01278 0.00000 0.01675
I15 0.00011 0.00000 -0.00121
I16 0.00004 0.00053 -0.00016
I17 -0.00004 0.00000 -0.00024
I18 -0.00011 -0.00007 -0.00066
I19 -0.00450 0.00827 0.01307
I20 -0.00061 0.00000 -0.00010
I21 -0.00060 0.00050 -0.00077
I22 0.00021 0.00001 -0.00055
I23 0.00034 0.00000 -0.00010
I24 0.01253 0.00000 0.01761

Fe3 moved by 0.00088 0.00000 -0.01497; energy -235247.479131
Fe1 -0.00019 0.00000 -0.00015
Fe2 0.00503 0.00721 0.01292
Fe3 0.00390 0.00000 0.05874
Fe4 0.00503 -0.00721 0.01292
Ni1 -0.00463 0.00000 0.00959
Ni2 -0.00008 0.00001 -0.00081
Ni3 0.00017 0.00000 -0.00070
Ni4 -0.00008 -0.00001 -0.00081
Zn1 0.00070 0.00006 -0.00131
Zn2 0.00015 -0.00026 -0.00097
Zn3 0.00070 -0.00006 -0.00131
Zn4 0.00015 0.00026 -0.00097
I1 0.00378 -0.00883 -0.01299
I2 -0.00010 0.00000 -0.00302
I3 -0.00069 0.00000 -0.00019
I4 0.00004 -0.00053 0.00033
I5 -0.00033 0.00000 -0.00035
I6 -0.00014 -0.00001 0.00015
I7 0.00384 0.00911 -0.01384
I8 0.00044 0.00000 0.00116
I9 -0.00007 -0.00057 0.00064
I10 -0.00028 0.00020 0.00075
I11 0.00027 0.00000 0.00008
I12 -0.00026 0.00000 -0.00270
I13 0.00378 0.00883 -0.01299
I14 -0.01227 0.00000 -0.01716
I15 -0.00056 0.00000 -0.00058
I16 0.00004 0.00053 0.00033
I17 -0.00006 0.00000 0.00027
I18 -0.00014 0.00001 0.00015
I19 0.00384 -0.00911 -0.01384
I20 -0.00016 0.00000 0.00083
I21 -0.00007 0.00057 0.00064
I22 -0.00028 -0.00020 0.00075
I23 0.00027 0.00000 0.00040
I24 -0.01169 0.00000 -0.01599

Ni1 moved by 0.01292 -0.00762 -0.00001; energy -235247.479106
Fe1 -0.00006 0.00015 0.00066
Fe2 0.00474 0.00799 -0.00639
Fe3 -0.00358 -0.00745 0.00430
Fe4 0.01442 -0.00806 0.00029
Ni1 -0.05386 0.03124 -0.00185
Ni2 -0.00010 -0.00002 -0.00021
Ni3 0.00026 -0.00017 0.00002
Ni4 -0.00035 -0.00003 -0.00012
Zn1 0.00060 0.00021 -0.00049
Zn2 0.00019 -0.00026 0.00029
Zn3 0.00099 -0.00023 -0.00026
Zn4 0.00021 0.00025 0.00008
I1 0.00394 -0.00291 0.00081
I2 0.01044 -0.00278 0.00869
I3 -0.00068 -0.00008 -0.00050
I4 0.00003 -0.00048 0.00010
I5 -0.00035 0.00001 -0.00074
I6 -0.00013 0.00006 -0.00008
I7 0.00580 -0.00692 -0.00774
I8 0.00024 -0.00004 0.00065
I9 -0.00028 -0.00058 0.00001
I10 -0.00006 0.00023 0.00003
I11 0.00032 -0.00001 -0.00027
I12 0.01023 -0.00276 0.00898
I13 0.00555 -0.00689 -0.00689
I14 -0.00041 0.00061 -0.00023
I15 -0.00047 0.00025 -0.00032
I16 0.00005 0.00051 0.00006
I17 -0.00008 -0.00002 -0.00012
I18 -0.00011 -0.00003 -0.00025
I19 0.00387 -0.00300 0.00018
I20 -0.00036 0.00004 0.00035
I21 -0.00032 0.00060 0.00015
I22 0.00001 -0.00022 0.00011
I23 0.00008 0.00017 0.00016
I24 -0.00076 0.00063 0.00055

Ni1 moved by -0.01292 0.00762 0.00001; energy -235247.479082
Fe1 -0.00037 -0.00015 0.00049
Fe2 -0.00381 -0.00705 0.00599
Fe3 0.00310 0.00745 -0.00488
Fe4 -0.01349 0.00712 -0.00070
Ni1 0.05570 -0.03127 0.00168
Ni2 0.00004 0.00043 0.00002
Ni3 -0.00026 0.00017 0.00007
Ni4 0.00028 -0.00038 -0.00007
Zn1 0.00025 -0.00061 0.00027
Zn2 0.00052 -0.00020 -0.00001
Zn3 -0.00014 0.00063 0.00004
Zn4 0.00050 0.00021 0.00020
I1 -0.00481 0.00277 0.00009
I2 -0.01138 0.00276 -0.00894
I3 -0.00022 0.00008 -0.00064
I4 0.00005 -0.00058 0.00007
I5 -0.00033 -0.00001 -0.00078
I6 -0.00012 0.00000 -0.00043
I7 -0.00629 0.00654 0.00662
I8 0.00020 0.00004 0.00077
I9 -0.00039 -0.00049 -0.00013
I10 -0.00001 -0.00004 0.00016
I11 0.00030 0.00001 -0.00039
I12 -0.00972 0.00278 -0.00708
I13 -0.00688 0.00789 0.00846
I14 0.00146 -0.00062 0.00006
I15 0.00002 -0.00025 -0.00147
I16 0.00003 0.00055 0.00011
I17 -0.00002 0.00002 0.00016
I18 -0.00014 -0.00002 -0.00026
I19 -0.00482 0.00256 -0.00065
I20 -0.00041 -0.00004 0.00038
I21 -0.00035 0.00048 -0.00027
I22 -0.00008 0.00003 0.00008
I23 0.00054 -0.00017 0.00014
I24 0.00107 -0.00062 0.00083

Ni1 moved by -0.00088 0.00000 0.01497; energy -235247.479110
Fe1 -0.00052 0.00000 0.00134
Fe2 -0.00429 0.00564 -0.01176
Fe3 0.00469 0.00000 -0.01001
Fe4 -0.00429 -0.00564 -0.01176
Ni1 0.00256 0.00000 -0.06069
Ni2 0.00009 -0.00002 0.00058
Ni3 0.00003 0.00000 0.00065
Ni4 0.00009 0.00002 0.00058
Zn1 0.00017 0.00000 0.00099
Zn2 0.00055 -0.00025 0.00115
Zn3 0.00017 0.00000 0.00099
Zn4 0.00055 0.00025 0.00115
I1 -0.00397 -0.00753 0.01524
I2 0.00784 0.00000 0.01496
I3 -0.00010 0.00000 -0.00096
I4 0.00002 -0.00057 -0.00009
I5 -0.00033 0.00000 -0.00102
I6 -0.00009 0.00001 -0.00064
I7 -0.00344 0.00671 0.01376
I8 0.00002 0.00000 0.00028
I9 -0.00058 -0.00056 -0.00071
I10 0.00018 0.00018 -0.00049
I11 0.00035 0.00000 -0.00051
I12 0.00740 0.00000 0.01526
I13 -0.00397 0.00753 0.01524
I14 0.00075 0.00000 0.00284
I15 -0.00001 0.00000 -0.00121
I16 0.00002 0.00057 -0.00009
I17 -0.00008 0.00000 -0.00033
I18 -0.00009 -0.00001 -0.00064
I19 -0.00344 -0.00671 0.01376
I20 -0.00059 0.00000 -0.00004
I21 -0.00058 0.00056 -0.00071
I22 0.00018 -0.00018 -0.00049
I23 0.00035 0.00000 -0.00033
I24 0.00037 0.00000 0.00367

Ni1 moved by 0.00088 0.00000 -0.01497; energy -235247.479115
Fe1 0.00010 0.00000 -0.00019
Fe2 0.00522 -0.00470 0.01136
Fe3 -0.00517 0.00000 0.00943
Fe4 0.00522 0.00470 0.01136
Ni1 -0.00072 0.00000 0.06051
Ni2 -0.00015 0.00043 -0.00077
Ni3 -0.00003 0.00000 -0.00055
Ni4 -0.00015 -0.00043 -0.00077
Zn1 0.00068 -0.00039 -0.00121
Zn2 0.00016 -0.00021 -0.00088
Zn3 0.00068 0.00039 -0.00121
Zn4 0.00016 0.00021 -0.00088
I1 0.00277 0.00678 -0.01391
I2 -0.00840 0.00000 -0.01484
I3 -0.00080 0.00000 -0.00019
I4 0.00005 -0.00049 0.00025
I5 -0.00035 0.00000 -0.00050
I6 -0.00016 0.00004 0.00013
I7 0.00282 -0.00687 -0.01467
I8 0.00043 0.00000 0.00115
I9 -0.00010 -0.00051 0.00059
I10 -0.00025 0.00001 0.00068
I11 0.00027 0.00000 -0.00015
I12 -0.00727 0.00000 -0.01371
I13 0.00277 -0.00678 -0.01391
I14 0.00031 0.00000 -0.00300
I15 -0.00044 0.00000 -0.00057
I16 0.00005 0.00049 0.00025
I17 -0.00002 0.00000 0.00036
I18 -0.00016 -0.00004 0.00013
I19 0.00282 0.00687 -0.01467
I20 -0.00018 0.00000 0.00077
I21 -0.00010 0.00051 0.00059
I22 -0.00025 -0.00001 0.00068
I23 0.00026 0.00000 0.00062
I24 -0.00007 0.00000 -0.00230

Ni2 moved by 0.01292 -0.00762 -0.00001; energy -235247.479086
Fe1 0.01340 -0.00754 0.00000
Fe2 0.00077 0.00028 -0.00022
Fe3 -0.00061 0.00017 -0.00037
Fe4 0.00061 -0.00025 -0.00045
Ni1 0.00083 -0.00024 0.00012
Ni2 -0.05827 0.02710 0.00816
Ni3 0.00445 0.00684 0.00499
Ni4 -0.00340 -0.00753 -0.00505
Zn1 0.00058 -0.00019 0.00005
Zn2 -0.00021 0.00029 0.00001
Zn3 0.00054 0.00019 -0.00017
Zn4 0.00022 -0.00022 -0.00021
I1 -0.00040 -0.00001 0.00047
I2 -0.00016 0.00006 0.00022
I3 -0.00047 -0.00004 -0.00058
I4 0.01250 -0.00282 -0.00949
I5 0.00472 -0.00434 0.00510
I6 -0.00112 0.00059 -0.00017
I7 -0.00049 0.00017 -0.00025
I8 0.00041 0.00009 0.00074
I9 -0.00033 -0.00067 -0.00013
I10 -0.00004 0.00002 0.00030
I11 0.00476 -0.00286 -0.00048
I12 -0.00033 0.00009 0.00065
I13 -0.00027 0.00000 0.00049
I14 0.00056 -0.00016 0.00037
I15 -0.00024 0.00004 -0.00095
I16 -0.00096 0.00110 0.00015
I17 0.00447 -0.00276 -0.00015
I18 0.01344 -0.00214 -0.01088
I19 -0.00037 -0.00005 -0.00059
I20 -0.00003 -0.00033 0.00081
I21 -0.00038 0.00066 -0.00003
I22 -0.00008 -0.00004 0.00013
I23 0.00581 -0.00542 0.00672
I24 0.00012 -0.00008 0.00072

Ni2 moved by -0.01292 0.00762 0.00001; energy -235247.479090
Fe1 -0.01382 0.00754 0.00115
Fe2 0.00016 0.00066 -0.00018
Fe3 0.00013 -0.00017 -0.00021
Fe4 0.00032 -0.00069 0.00005
Ni1 0.00098 0.00023 -0.00030
Ni2 0.05820 -0.02667 -0.00834
Ni3 -0.00444 -0.00684 -0.00489
Ni4 0.00333 0.00712 0.00486
Zn1 0.00027 -0.00021 -0.00027
Zn2 0.00092 -0.00075 0.00027
Zn3 0.00031 0.00020 -0.00005
Zn4 0.00049 0.00067 0.00049
I1 -0.00049 -0.00021 0.00047
I2 0.00010 -0.00006 0.00019
I3 -0.00043 0.00004 -0.00056
I4 -0.01341 0.00170 0.01038
I5 -0.00578 0.00502 -0.00715
I6 0.00088 -0.00052 -0.00034
I7 -0.00043 0.00020 -0.00026
I8 0.00004 -0.00009 0.00069
I9 -0.00034 -0.00040 0.00001
I10 -0.00003 0.00016 -0.00011
I11 -0.00419 0.00280 -0.00021
I12 -0.00002 -0.00009 0.00061
I13 -0.00063 0.00023 0.00045
I14 0.00050 0.00016 -0.00054
I15 -0.00021 -0.00004 -0.00083
I16 0.00103 -0.00005 0.00001
I17 -0.00453 0.00282 0.00022
I18 -0.01271 0.00214 0.00964
I19 -0.00055 -0.00031 0.00008
I20 -0.00074 0.00032 -0.00007
I21 -0.00029 0.00042 -0.00009
I22 0.00001 -0.00015 0.00006
I23 -0.00481 0.00473 -0.00588
I24 0.00018 0.00008 0.00067

Ni2 moved by 0.01292 0.00762 -0.00001; energy -235247.479064
Fe1 0.00402 -0.00753 0.00675
Fe2 0.00077 0.00062 -0.00022
Fe3 -0.00033 0.00021 -0.00015
Fe4 0.00060 -0.00063 -0.00046
Ni1 0.00059 -0.00018 -0.00012
Ni2 -0.06028 -0.03008 0.00598
Ni3 0.01287 0.00761 0.00000
Ni4 -0.00335 0.00703 -0.00493
Zn1 0.00058 -0.00021 0.00002
Zn2 -0.00020 -0.00068 -0.00002
Zn3 0.00055 0.00021 -0.00020
Zn4 0.00023 0.00062 -0.00024
I1 -0.00041 -0.00019 0.00047
I2 -0.00001 0.00012 0.00060
I3 -0.00047 -0.00004 -0.00062
I4 0.01253 0.00259 -0.00963
I5 0.00403 0.00265 -0.00121
I6 -0.00110 -0.00051 -0.00031
I7 -0.00051 0.00016 -0.00025
I8 0.00058 0.00027 0.00109
I9 -0.00032 -0.00041 -0.00011
I10 -0.00005 0.00015 0.00031
I11 0.00730 0.00678 0.00706
I12 -0.00022 0.00008 0.00067
I13 -0.00027 0.00021 0.00050
I14 0.00045 -0.00009 -0.00001
I15 -0.00025 0.00004 -0.00090
I16 -0.00093 -0.00002 0.00001
I17 0.00650 0.00564 0.00659
I18 0.01351 0.00304 -0.01105
I19 -0.00040 -0.00023 -0.00061
I20 -0.00019 -0.00014 0.00045
I21 -0.00037 0.00042 -0.00002
I22 -0.00008 -0.00014 0.00014
I23 0.00462 0.00274 -0.00028
I24 0.00001 -0.00008 0.00070

Ni2 moved by -0.01292 -0.00762 0.00001; energy -235247.479061
Fe1 -0.00445 0.00753 -0.00561
Fe2 0.00015 0.00032 -0.00018
Fe3 -0.00014 -0.00021 -0.00043
Fe4 0.00032 -0.00031 0.00006
Ni1 0.00121 0.00018 -0.00006
Ni2 0.06020 0.03048 -0.00616
Ni3 -0.01287 -0.00761 0.00010
Ni4 0.00328 -0.00744 0.00474
Zn1 0.00027 -0.00019 -0.00024
Zn2 0.00092 0.00022 0.00030
Zn3 0.00030 0.00019 -0.00003
Zn4 0.00048 -0.00016 0.00052
I1 -0.00048 -0.00003 0.00046
I2 -0.00005 -0.00012 -0.00018
I3 -0.00043 0.00004 -0.00053
I4 -0.01349 -0.00364 0.01055
I5 -0.00468 -0.00270 -0.00028
I6 0.00085 0.00056 -0.00020
I7 -0.00041 0.00021 -0.00025
I8 -0.00014 -0.00027 0.00034
I9 -0.00035 -0.00067 -0.00001
I10 -0.00002 0.00004 -0.00012
I11 -0.00626 -0.00601 -0.00712
I12 -0.00013 -0.00008 0.00059
I13 -0.00063 0.00002 0.00044
I14 0.00061 0.00009 -0.00016
I15 -0.00020 -0.00004 -0.00089
I16 0.00101 0.00109 0.00016
I17 -0.00700 -0.00639 -0.00714
I18 -0.01273 -0.00312 0.00978
I19 -0.00052 -0.00014 0.00010
I20 -0.00058 0.00014 0.00027
I21 -0.00030 0.00065 -0.00011
I22 0.00001 -0.00005 0.00005
I23 -0.00404 -0.00268 0.00055
I24 0.00029 0.00008 0.00068

Ni2 moved by -0.00088 0.00000 0.01497; energy -235247.479098
Fe1 0.00323 0.00630 -0.01063
Fe2 0.00049 0.00047 0.00042
Fe3 -0.00022 -0.00010 0.00042
Fe4 0.00064 -0.00047 0.00052
Ni1 0.00083 0.00010 0.00057
Ni2 0.01224 -0.00182 -0.06185
Ni3 0.00206 -0.00549 -0.00946
Ni4 -0.00549 -0.00032 -0.00912
Zn1 0.00033 -0.00020 0.00075
Zn2 0.00051 -0.00021 0.00092
Zn3 0.00034 0.00020 0.00087
Zn4 0.00028 0.00021 0.00104
I1 -0.00038 -0.00009 0.00015
I2 -0.00005 0.00003 0.00002
I3 -0.00028 0.00002 -0.00095
I4 -0.01162 -0.00081 0.01700
I5 0.00138 -0.00477 0.01190
I6 -0.00008 0.00004 0.00210
I7 -0.00049 0.00016 -0.00066
I8 0.00013 -0.00006 0.00065
I9 -0.00059 -0.00054 -0.00055
I10 0.00016 0.00009 -0.00046
I11 0.00381 0.00627 0.01307
I12 -0.00023 -0.00007 0.00028
I13 -0.00047 0.00009 0.00011
I14 0.00050 -0.00003 -0.00024
I15 -0.00006 -0.00002 -0.00129
I16 0.00008 0.00055 0.00246
I17 0.00303 0.00568 0.01314
I18 -0.01125 -0.00034 0.01639
I19 -0.00050 -0.00015 -0.00038
I20 -0.00049 0.00006 0.00033
I21 -0.00052 0.00054 -0.00065
I22 0.00017 -0.00009 -0.00035
I23 0.00241 -0.00529 0.01312
I24 0.00010 0.00006 0.00034

Ni2 moved by 0.00088 0.00000 -0.01497; energy -235247.479100
Fe1 -0.00365 -0.00630 0.01177
Fe2 0.00043 0.00047 -0.00083
Fe3 -0.00026 0.00010 -0.00100
Fe4 0.00029 -0.00047 -0.00092
Ni1 0.00097 -0.00010 -0.00076
Ni2 -0.01233 0.00224 0.06169
Ni3 -0.00206 0.00549 0.00956
Ni4 0.00542 -0.00009 0.00893
Zn1 0.00052 -0.00019 -0.00097
Zn2 0.00020 -0.00025 -0.00064
Zn3 0.00051 0.00020 -0.00110
Zn4 0.00043 0.00025 -0.00076
I1 -0.00051 -0.00013 0.00079
I2 0.00000 -0.00003 0.00040
I3 -0.00062 -0.00002 -0.00019
I4 0.01091 -0.00025 -0.01638
I5 -0.00227 0.00516 -0.01372
I6 -0.00017 0.00001 -0.00260
I7 -0.00043 0.00021 0.00015
I8 0.00032 0.00006 0.00077
I9 -0.00008 -0.00053 0.00043
I10 -0.00023 0.00010 0.00065
I11 -0.00296 -0.00585 -0.01344
I12 -0.00012 0.00007 0.00097
I13 -0.00043 0.00013 0.00083
I14 0.00055 0.00003 0.00007
I15 -0.00039 0.00002 -0.00050
I16 0.00000 0.00051 -0.00231
I17 -0.00337 -0.00611 -0.01340
I18 0.01181 0.00029 -0.01737
I19 -0.00042 -0.00022 -0.00013
I20 -0.00028 -0.00005 0.00039
I21 -0.00015 0.00053 0.00053
I22 -0.00024 -0.00010 0.00054
I23 -0.00157 0.00490 -0.01252
I24 0.00020 -0.00006 0.00104

Ni3 moved by 0.01292 -0.00762 -0.00001; energy -235247.479086
Fe1 -0.00365 -0.00742 -0.00410
Fe2 0.00040 0.00027 0.00006
Fe3 -0.00009 0.00019 -0.00043
Fe4 0.00012 -0.00031 -0.00017
Ni1 0.00116 -0.00017 -0.00005
Ni2 0.00437 0.00697 0.00474
Ni3 -0.05539 0.03240 0.00062
Ni4 0.01288 -0.00774 -0.00034
Zn1 0.00031 -0.00018 0.00000
Zn2 0.00049 0.00016 0.00053
Zn3 0.00026 0.00018 -0.00024
Zn4 0.00087 -0.00017 0.00030
I1 -0.00061 -0.00003 0.00044
I2 0.00008 0.00007 -0.00021
I3 -0.00043 -0.00004 -0.00053
I4 0.00451 -0.00340 -0.00014
I5 -0.00113 0.00068 -0.00056
I6 0.00675 -0.00715 0.00680
I7 -0.00040 0.00006 0.00010
I8 0.00003 0.00022 0.00018
I9 -0.00029 -0.00065 -0.00010
I10 0.00002 0.00005 0.00003
I11 0.01007 -0.00265 -0.00772
I12 -0.00014 0.00009 0.00059
I13 -0.00049 0.00004 0.00046
I14 0.00048 0.00001 -0.00013
I15 -0.00020 0.00004 -0.00090
I16 0.00733 -0.00698 0.00758
I17 0.01004 -0.00267 -0.00737
I18 0.00440 -0.00287 -0.00039
I19 -0.00055 -0.00012 -0.00027
I20 -0.00061 -0.00008 0.00028
I21 -0.00035 0.00066 -0.00001
I22 -0.00003 -0.00004 -0.00010
I23 -0.00051 0.00066 0.00036
I24 0.00031 -0.00010 0.00067

Ni3 moved by -0.01292 0.00762 0.00001; energy -235247.479085
Fe1 0.00322 0.00742 0.00525
Fe2 0.00053 0.00067 -0.00046
Fe3 -0.00038 -0.00019 -0.00015
Fe4 0.00081 -0.00063 -0.00023
Ni1 0.00064 0.00017 -0.00013
Ni2 -0.00443 -0.00656 -0.00493
Ni3 0.05543 -0.03242 -0.00054
Ni4 -0.01295 0.00733 0.00015
Zn1 0.00054 -0.00021 -0.00022
Zn2 0.00022 -0.00062 -0.00025
Zn3 0.00059 0.00021 0.00001
Zn4 -0.00016 0.00063 -0.00002
I1 -0.00029 -0.00019 0.00050
I2 -0.00014 -0.00007 0.00062
I3 -0.00047 0.00004 -0.00062
I4 -0.00447 0.00226 0.00028
I5 0.00046 -0.00067 -0.00096
I6 -0.00747 0.00802 -0.00797
I7 -0.00052 0.00031 -0.00061
I8 0.00042 -0.00022 0.00124
I9 -0.00038 -0.00042 -0.00003
I10 -0.00009 0.00014 0.00017
I11 -0.01036 0.00263 0.00770
I12 -0.00021 -0.00009 0.00067
I13 -0.00040 0.00019 0.00047
I14 0.00057 -0.00001 -0.00005
I15 -0.00025 -0.00004 -0.00089
I16 -0.00679 0.00725 -0.00678
I17 -0.00925 0.00268 0.00679
I18 -0.00461 0.00289 -0.00009
I19 -0.00037 -0.00024 -0.00024
I20 -0.00016 0.00008 0.00045
I21 -0.00032 0.00041 -0.00012
I22 -0.00005 -0.00015 0.00030
I23 0.00112 -0.00068 -0.00006
I24 -0.00001 0.00010 0.00071

Ni3 moved by -0.00088 0.00000 0.01497; energy -235247.479105
Fe1 -0.00480 0.00000 -0.00763
Fe2 0.00048 0.00058 0.00051
Fe3 -0.00005 0.00000 0.00048
Fe4 0.00048 -0.00058 0.00051
Ni1 0.00086 0.00000 0.00050
Ni2 0.00220 -0.00519 -0.00960
Ni3 0.00443 0.00000 -0.06143
Ni4 0.00220 0.00519 -0.00960
Zn1 0.00027 -0.00022 0.00080
Zn2 0.00054 -0.00050 0.00109
Zn3 0.00027 0.00022 0.00080
Zn4 0.00054 0.00050 0.00109
I1 -0.00049 -0.00017 0.00014
I2 -0.00006 0.00000 0.00003
I3 -0.00027 0.00000 -0.00096
I4 0.00340 0.00631 0.01373
I5 -0.00026 0.00000 0.00166
I6 0.00314 -0.00656 0.01321
I7 -0.00047 0.00016 -0.00040
I8 0.00005 0.00000 0.00053
I9 -0.00052 -0.00043 -0.00059
I10 0.00018 0.00013 -0.00047
I11 -0.00917 0.00000 0.01453
I12 -0.00013 0.00000 0.00027
I13 -0.00049 0.00017 0.00014
I14 0.00046 0.00000 -0.00055
I15 -0.00005 0.00000 -0.00125
I16 0.00340 -0.00631 0.01373
I17 -0.00828 0.00000 0.01411
I18 0.00314 0.00656 0.01321
I19 -0.00047 -0.00016 -0.00040
I20 -0.00069 0.00000 0.00002
I21 -0.00052 0.00043 -0.00059
I22 0.00018 -0.00013 -0.00047
I23 0.00039 0.00000 0.00252
I24 0.00011 0.00000 0.00029

Ni3 moved by 0.00088 0.00000 -0.01497; energy -235247.479104
Fe1 0.00438 0.00000 0.00878
Fe2 0.00044 0.00036 -0.00091
Fe3 -0.00042 0.00000 -0.00106
Fe4 0.00044 -0.00036 -0.00091
Ni1 0.00095 0.00000 -0.00069
Ni2 -0.00226 0.00560 0.00941
Ni3 -0.00438 0.00000 0.06150
Ni4 -0.00226 -0.00560 0.00941
Zn1 0.00058 -0.00018 -0.00102
Zn2 0.00017 0.00005 -0.00082
Zn3 0.00058 0.00018 -0.00102
Zn4 0.00017 -0.00005 -0.00082
I1 -0.00041 -0.00006 0.00080
I2 0.00000 0.00000 0.00039
I3 -0.00063 0.00000 -0.00019
I4 -0.00307 -0.00694 -0.01325
I5 -0.00042 0.00000 -0.00317
I6 -0.00365 0.00705 -0.01403
I7 -0.00045 0.00020 -0.00010
I8 0.00039 0.00000 0.00089
I9 -0.00015 -0.00064 0.00047
I10 -0.00025 0.00005 0.00066
I11 0.00910 0.00000 -0.01477
I12 -0.00022 0.00000 0.00098
I13 -0.00041 0.00006 0.00080
I14 0.00059 0.00000 0.00037
I15 -0.00040 0.00000 -0.00053
I16 -0.00307 0.00694 -0.01325
I17 0.00884 0.00000 -0.01449
I18 -0.00365 -0.00705 -0.01403
I19 -0.00045 -0.00020 -0.00010
I20 -0.00008 0.00000 0.00071
I21 -0.00015 0.00064 0.00047
I22 -0.00025 -0.00005 0.00066
I23 0.00022 0.00000 -0.00224
I24 0.00019 0.00000 0.00109

Zn1 moved by 0.01292 -0.00762 -0.00001; energy -235247.478960
Fe1 -0.00032 0.00002 0.00041
Fe2 -0.00015 0.00090 -0.00031
Fe3 0.00038 -0.00030 -0.00035
Fe4 0.00027 -0.00084 -0.00011
Ni1 0.00103 0.00031 -0.00040
Ni2 0.00012 0.00022 -0.00016
Ni3 -0.00015 -0.00004 -0.00009
Ni4 0.00009 -0.00021 -0.00016
Zn1 -0.07231 0.03728 -0.00503
Zn2 0.00489 -0.00028 0.00242
Zn3 -0.00167 -0.00888 0.00510
Zn4 0.00487 0.00014 -0.01018
I1 -0.00026 -0.00004 0.00114
I2 0.00005 -0.00006 0.00020
I3 0.01637 -0.02781 -0.02409
I4 0.00005 -0.00054 0.00008
I5 -0.00033 0.00002 -0.00072
I6 -0.00019 0.00004 -0.00007
I7 -0.00054 0.00020 -0.00020
I8 -0.00022 -0.00139 0.00192
I9 0.00581 -0.00051 0.01583
I10 0.00053 0.00095 -0.00030
I11 0.00031 -0.00002 -0.00025
I12 -0.00023 -0.00004 0.00077
I13 -0.00043 0.00013 0.00049
I14 0.00056 0.00008 0.00021
I15 -0.00122 -0.00150 -0.00033
I16 0.00004 0.00054 0.00013
I17 -0.00002 -0.00003 0.00002
I18 -0.00013 -0.00002 -0.00018
I19 -0.00047 -0.00021 -0.00034
I20 -0.00054 0.00117 0.00158
I21 -0.00268 0.00129 -0.00036
I22 0.04604 -0.00054 0.01271
I23 0.00029 0.00002 0.00025
I24 0.00017 -0.00003 0.00037

Zn1 moved by -0.01292 0.00762 0.00001; energy -235247.478938
Fe1 -0.00010 -0.00002 0.00074
Fe2 0.00108 0.00004 -0.00009
Fe3 -0.00085 0.00030 -0.00022
Fe4 0.00065 -0.00010 -0.00029
Ni1 0.00078 -0.00031 0.00022
Ni2 -0.00019 0.00020 -0.00003
Ni3 0.00015 0.00004 0.00019
Ni4 -0.00015 -0.00020 -0.00003
Zn1 0.07612 -0.03558 0.00622
Zn2 -0.00418 -0.00016 -0.00211
Zn3 0.00258 0.00926 -0.00533
Zn4 -0.00419 0.00030 0.01046
I1 -0.00064 -0.00018 -0.00020
I2 -0.00011 0.00006 0.00021
I3 -0.01679 0.02621 0.02175
I4 0.00002 -0.00052 0.00009
I5 -0.00035 -0.00002 -0.00080
I6 -0.00006 0.00002 -0.00044
I7 -0.00038 0.00017 -0.00030
I8 0.00067 0.00140 -0.00050
I9 -0.00664 -0.00045 -0.01593
I10 -0.00059 -0.00076 0.00048
I11 0.00031 0.00002 -0.00042
I12 -0.00012 0.00004 0.00049
I13 -0.00047 0.00010 0.00045
I14 0.00049 -0.00008 -0.00038
I15 0.00065 0.00117 -0.00125
I16 0.00004 0.00052 0.00003
I17 -0.00008 0.00003 0.00002
I18 -0.00012 -0.00004 -0.00033
I19 -0.00045 -0.00015 -0.00016
I20 -0.00022 -0.00117 -0.00086
I21 0.00200 -0.00021 0.00024
I22 -0.04928 0.00007 -0.01301
I23 0.00032 -0.00002 0.00005
I24 0.00013 0.00003 0.00101

Zn1 moved by 0.01292 0.00762 -0.00001; energy -235247.478962
Fe1 -0.00035 0.00003 0.00042
Fe2 -0.00009 0.00007 -0.00031
Fe3 -0.00013 -0.00029 -0.00065
Fe4 0.00033 -0.00011 -0.00011
Ni1 0.00152 0.00034 -0.00018
Ni2 0.00012 0.00020 -0.00017
Ni3 -0.00013 -0.00003 -0.00010
Ni4 0.00009 -0.00020 -0.00016
Zn1 -0.07190 -0.03699 -0.00501
Zn2 0.00491 -0.00018 0.00241
Zn3 -0.00162 0.00918 0.00514
Zn4 0.00486 0.00027 -0.01023
I1 -0.00036 -0.00021 0.00113
I2 0.00002 -0.00008 0.00051
I3 -0.00130 0.00128 -0.00029
I4 0.00006 -0.00051 0.00008
I5 -0.00031 0.00003 -0.00075
I6 -0.00018 0.00004 -0.00007
I7 -0.00054 0.00017 -0.00021
I8 0.00006 -0.00116 0.00194
I9 0.00580 -0.00051 0.01578
I10 0.00053 -0.00077 -0.00030
I11 0.00030 -0.00002 -0.00024
I12 -0.00014 0.00004 0.00032
I13 -0.00049 0.00006 0.00049
I14 0.00061 0.00005 -0.00009
I15 0.01597 0.02728 -0.02411
I16 0.00004 0.00052 0.00013
I17 -0.00004 -0.00002 0.00005
I18 -0.00012 -0.00002 -0.00018
I19 -0.00047 -0.00017 -0.00035
I20 -0.00081 0.00142 0.00158
I21 -0.00269 -0.00019 -0.00034
I22 0.04608 0.00045 0.01276
I23 0.00030 0.00002 0.00025
I24 0.00012 0.00005 0.00085

Zn1 moved by -0.01292 -0.00762 0.00001; energy -235247.478946
Fe1 -0.00008 -0.00003 0.00073
Fe2 0.00101 0.00087 -0.00009
Fe3 -0.00035 0.00029 0.00007
Fe4 0.00060 -0.00084 -0.00029
Ni1 0.00029 -0.00033 -0.00001
Ni2 -0.00019 0.00021 -0.00002
Ni3 0.00013 0.00003 0.00020
Ni4 -0.00015 -0.00021 -0.00003
Zn1 0.07576 0.03456 0.00617
Zn2 -0.00419 -0.00030 -0.00209
Zn3 0.00253 -0.00877 -0.00537
Zn4 -0.00419 0.00020 0.01051
I1 -0.00053 -0.00002 -0.00019
I2 -0.00007 0.00008 -0.00010
I3 0.00026 -0.00094 -0.00065
I4 0.00002 -0.00055 0.00009
I5 -0.00036 -0.00003 -0.00077
I6 -0.00007 0.00002 -0.00044
I7 -0.00038 0.00019 -0.00030
I8 0.00039 0.00116 -0.00052
I9 -0.00663 -0.00068 -0.01589
I10 -0.00059 0.00095 0.00047
I11 0.00033 0.00002 -0.00042
I12 -0.00020 -0.00004 0.00094
I13 -0.00041 0.00016 0.00045
I14 0.00044 -0.00005 -0.00008
I15 -0.01597 -0.02573 0.02115
I16 0.00004 0.00054 0.00003
I17 -0.00006 0.00002 -0.00002
I18 -0.00013 -0.00003 -0.00033
I19 -0.00045 -0.00019 -0.00016
I20 0.00005 -0.00142 -0.00086
I21 0.00200 0.00126 0.00023
I22 -0.04933 -0.00036 -0.01306
I23 0.00031 -0.00002 0.00005
I24 0.00018 -0.00005 0.00053

Zn1 moved by -0.00088 0.00000 0.01497; energy -235247.478861
Fe1 -0.00035 0.00019 0.00159
Fe2 0.00072 0.00049 0.00076
Fe3 -0.00041 -0.00018 0.00091
Fe4 0.00095 -0.00048 0.00088
Ni1 0.00057 0.00020 0.00100
Ni2 0.00012 0.00018 0.00078
Ni3 0.00000 -0.00023 0.00097
Ni4 -0.00013 -0.00018 0.00089
Zn1 -0.00248 -0.00020 -0.09481
Zn2 0.01202 -0.00020 -0.00655
Zn3 0.00660 0.00016 -0.01081
Zn4 -0.00258 0.00022 -0.00565
I1 -0.00041 -0.00009 0.00011
I2 -0.00012 -0.00005 -0.00043
I3 -0.01465 0.02145 0.01942
I4 0.00004 -0.00055 -0.00049
I5 -0.00032 0.00002 -0.00123
I6 -0.00015 0.00008 -0.00072
I7 -0.00045 0.00016 -0.00070
I8 -0.00094 -0.00151 0.00168
I9 0.01194 -0.00049 0.05916
I10 -0.00394 0.00009 0.00385
I11 0.00031 0.00001 -0.00077
I12 -0.00024 0.00000 0.00024
I13 -0.00045 0.00007 -0.00015
I14 0.00042 0.00004 -0.00072
I15 -0.01417 -0.02148 0.01941
I16 0.00006 0.00056 -0.00033
I17 -0.00004 -0.00003 -0.00043
I18 -0.00013 -0.00004 -0.00062
I19 -0.00038 -0.00016 -0.00075
I20 -0.00154 0.00148 0.00136
I21 0.00001 0.00054 0.00464
I22 0.00975 -0.00006 0.00754
I23 0.00031 -0.00001 -0.00034
I24 0.00008 0.00000 0.00029

Zn1 moved by 0.00088 0.00000 -0.01497; energy -235247.478881
Fe1 -0.00008 -0.00019 -0.00044
Fe2 0.00021 0.00045 -0.00115
Fe3 -0.00007 0.00019 -0.00149
Fe4 -0.00003 -0.00046 -0.00128
Ni1 0.00123 -0.00021 -0.00119
Ni2 -0.00019 0.00023 -0.00097
Ni3 0.00000 0.00023 -0.00087
Ni4 0.00006 -0.00023 -0.00108
Zn1 0.00061 -0.00022 0.09125
Zn2 -0.01128 -0.00026 0.00681
Zn3 -0.00579 0.00023 0.01059
Zn4 0.00329 0.00023 0.00593
I1 -0.00048 -0.00013 0.00083
I2 0.00006 0.00005 0.00084
I3 0.01415 -0.02224 -0.02076
I4 0.00004 -0.00051 0.00065
I5 -0.00036 -0.00002 -0.00029
I6 -0.00010 -0.00002 0.00021
I7 -0.00047 0.00021 0.00019
I8 0.00138 0.00151 -0.00025
I9 -0.01106 -0.00059 -0.05567
I10 0.00387 0.00010 -0.00366
I11 0.00032 -0.00001 0.00011
I12 -0.00011 0.00000 0.00102
I13 -0.00044 0.00016 0.00109
I14 0.00063 -0.00005 0.00055
I15 0.01412 0.02229 -0.02141
I16 0.00001 0.00050 0.00050
I17 -0.00006 0.00003 0.00047
I18 -0.00012 -0.00002 0.00011
I19 -0.00054 -0.00020 0.00025
I20 0.00076 -0.00147 -0.00063
I21 -0.00068 0.00053 -0.00477
I22 -0.00941 -0.00012 -0.00722
I23 0.00030 0.00001 0.00064
I24 0.00023 0.00000 0.00109

Zn2 moved by 0.01292 -0.00762 -0.00001; energy -235247.478958
Fe1 0.00034 -0.00030 0.00062
Fe2 0.00061 0.00045 -0.00012
Fe3 -0.00040 -0.00001 -0.00013
Fe4 0.00062 -0.00045 -0.00013
Ni1 0.00076 0.00002 0.00008
Ni2 -0.00061 0.00070 -0.00001
Ni3 0.00009 0.00032 0.00036
Ni4 -0.00018 -0.00063 -0.00018
Zn1 0.00496 -0.00025 0.01019
Zn2 -0.07252 0.03720 0.00520
Zn3 0.00495 0.00015 -0.00240
Zn4 -0.00177 -0.00882 -0.00507
I1 -0.00047 -0.00011 0.00027
I2 -0.00006 0.00002 0.00010
I3 -0.00089 -0.00141 -0.00177
I4 0.00004 -0.00057 0.00019
I5 -0.00028 -0.00007 -0.00046
I6 -0.00007 0.00004 -0.00026
I7 -0.00043 0.00016 -0.00025
I8 -0.00079 -0.00144 0.00021
I9 0.04589 -0.00103 -0.01278
I10 0.00606 0.00015 -0.01583
I11 0.00037 -0.00006 -0.00031
I12 -0.00016 0.00001 0.00060
I13 -0.00044 0.00010 0.00039
I14 0.00051 -0.00002 -0.00018
I15 -0.00040 0.00114 -0.00211
I16 -0.00003 0.00055 0.00004
I17 -0.00009 -0.00003 -0.00013
I18 0.00012 0.00000 -0.00089
I19 -0.00045 -0.00017 -0.00031
I20 0.01638 -0.02778 0.02377
I21 0.00023 0.00140 0.00033
I22 -0.00238 0.00064 0.00040
I23 0.00032 0.00009 -0.00013
I24 0.00019 -0.00001 0.00070

Zn2 moved by -0.01292 0.00762 0.00001; energy -235247.478938
Fe1 -0.00076 0.00030 0.00053
Fe2 0.00032 0.00049 -0.00028
Fe3 -0.00008 0.00001 -0.00045
Fe4 0.00030 -0.00050 -0.00028
Ni1 0.00104 -0.00002 -0.00026
Ni2 0.00055 -0.00028 -0.00018
Ni3 -0.00009 -0.00032 -0.00026
Ni4 0.00011 0.00021 -0.00001
Zn1 -0.00414 -0.00016 -0.01043
Zn2 0.07620 -0.03557 -0.00635
Zn3 -0.00410 0.00026 0.00214
Zn4 0.00253 0.00925 0.00535
I1 -0.00042 -0.00011 0.00067
I2 0.00000 -0.00002 0.00031
I3 -0.00001 0.00141 0.00063
I4 0.00003 -0.00050 -0.00002
I5 -0.00040 0.00007 -0.00106
I6 -0.00018 0.00002 -0.00025
I7 -0.00049 0.00020 -0.00025
I8 0.00111 0.00111 0.00101
I9 -0.04975 -0.00032 0.01315
I10 -0.00629 0.00015 0.01600
I11 0.00025 0.00006 -0.00035
I12 -0.00019 -0.00001 0.00066
I13 -0.00046 0.00012 0.00055
I14 0.00054 0.00002 0.00000
I15 -0.00004 -0.00114 0.00033
I16 0.00010 0.00051 0.00013
I17 -0.00001 0.00003 0.00017
I18 -0.00037 -0.00006 0.00037
I19 -0.00047 -0.00020 -0.00020
I20 -0.01667 0.02618 -0.02186
I21 -0.00089 -0.00032 -0.00044
I22 0.00230 -0.00082 -0.00022
I23 0.00029 -0.00009 0.00043
I24 0.00012 0.00001 0.00069

Zn2 moved by 0.01292 0.00762 -0.00001; energy -235247.478959
Fe1 -0.00013 -0.00030 0.00094
Fe2 0.00061 0.00049 -0.00012
Fe3 -0.00036 -0.00001 -0.00010
Fe4 0.00062 -0.00049 -0.00012
Ni1 0.00073 0.00002 0.00006
Ni2 -0.00057 -0.00028 0.00002
Ni3 0.00056 0.00033 0.00010
Ni4 -0.00014 0.00021 -0.00016
Zn1 0.00496 -0.00012 0.01022
Zn2 -0.07216 -0.03705 0.00518
Zn3 0.00497 0.00025 -0.00239
Zn4 -0.00173 0.00920 -0.00510
I1 -0.00048 -0.00012 0.00026
I2 -0.00004 0.00002 0.00011
I3 -0.00063 -0.00117 -0.00178
I4 0.00004 -0.00052 0.00019
I5 -0.00036 0.00004 -0.00094
I6 -0.00013 -0.00003 -0.00027
I7 -0.00044 0.00019 -0.00025
I8 0.01650 0.02735 0.02394
I9 0.04587 -0.00007 -0.01281
I10 0.00607 0.00012 -0.01586
I11 0.00034 -0.00009 -0.00061
I12 -0.00014 0.00001 0.00063
I13 -0.00044 0.00011 0.00039
I14 0.00050 -0.00002 -0.00019
I15 -0.00069 0.00139 -0.00210
I16 -0.00003 0.00052 0.00004
I17 0.00002 0.00008 0.00030
I18 0.00003 -0.00009 -0.00090
I19 -0.00045 -0.00019 -0.00031
I20 -0.00127 0.00128 0.00009
I21 0.00023 -0.00032 0.00033
I22 -0.00239 -0.00083 0.00039
I23 0.00037 0.00006 0.00016
I24 0.00017 -0.00001 0.00066

Zn2 moved by -0.01292 -0.00762 0.00001; energy -235247.478946
Fe1 -0.00029 0.00030 0.00020
Fe2 0.00031 0.00045 -0.00029
Fe3 -0.00012 0.00001 -0.00048
Fe4 0.00030 -0.00045 -0.00028
Ni1 0.00107 -0.00002 -0.00024
Ni2 0.00051 0.00069 -0.00021
Ni3 -0.00056 -0.00033 -0.00001
Ni4 0.00008 -0.00062 -0.00003
Zn1 -0.00414 -0.00026 -0.01046
Zn2 0.07588 0.03455 -0.00631
Zn3 -0.00412 0.00013 0.00213
Zn4 0.00249 -0.00873 0.00538
I1 -0.00041 -0.00010 0.00068
I2 -0.00001 -0.00002 0.00030
I3 -0.00027 0.00117 0.00064
I4 0.00003 -0.00054 -0.00002
I5 -0.00032 -0.00004 -0.00057
I6 -0.00012 0.00008 -0.00024
I7 -0.00049 0.00017 -0.00025
I8 -0.01560 -0.02579 -0.02134
I9 -0.04973 -0.00073 0.01318
I10 -0.00630 -0.00005 0.01603
I11 0.00029 0.00009 -0.00005
I12 -0.00021 -0.00001 0.00063
I13 -0.00045 0.00012 0.00055
I14 0.00056 0.00002 0.00002
I15 0.00024 -0.00140 0.00032
I16 0.00010 0.00054 0.00013
I17 -0.00012 -0.00008 -0.00027
I18 -0.00028 0.00003 0.00038
I19 -0.00047 -0.00017 -0.00019
I20 0.00037 -0.00095 0.00042
I21 -0.00089 0.00139 -0.00044
I22 0.00230 0.00064 -0.00021
I23 0.00025 -0.00006 0.00014
I24 0.00014 0.00001 0.00073

Zn2 moved by -0.00088 0.00000 0.01497; energy -235247.478871
Fe1 -0.00005 0.00023 0.00164
Fe2 0.00055 0.00049 0.00099
Fe3 -0.00001 0.00017 0.00082
Fe4 0.00033 -0.00050 0.00087
Ni1 0.00097 -0.00020 0.00092
Ni2 -0.00016 0.00018 0.00067
Ni3 0.00030 -0.00026 0.00101
Ni4 -0.00045 -0.00018 0.00079
Zn1 0.00273 -0.00021 -0.00735
Zn2 0.01077 -0.00029 -0.09172
Zn3 -0.01186 0.00025 -0.00645
Zn4 -0.00558 0.00026 -0.00980
I1 -0.00046 -0.00007 0.00000
I2 -0.00005 0.00001 -0.00033
I3 0.00075 0.00166 0.00060
I4 -0.00004 -0.00056 -0.00039
I5 -0.00027 0.00001 -0.00107
I6 -0.00011 0.00007 -0.00082
I7 -0.00048 0.00017 -0.00087
I8 0.01357 0.02047 0.01953
I9 -0.01645 -0.00055 0.00904
I10 -0.01150 0.00000 0.05787
I11 0.00036 0.00007 -0.00082
I12 -0.00023 0.00000 0.00005
I13 -0.00044 0.00010 0.00007
I14 0.00049 -0.00001 -0.00063
I15 0.00099 -0.00170 0.00024
I16 0.00004 0.00056 -0.00030
I17 0.00000 -0.00002 -0.00027
I18 -0.00018 -0.00004 -0.00049
I19 -0.00049 -0.00016 -0.00072
I20 0.01310 -0.02034 0.01881
I21 0.00348 0.00054 0.00362
I22 -0.00005 -0.00008 0.00476
I23 0.00036 -0.00007 -0.00039
I24 0.00008 -0.00001 0.00011

Zn2 moved by 0.00088 0.00000 -0.01497; energy -235247.478847
Fe1 -0.00037 -0.00022 -0.00049
Fe2 0.00037 0.00045 -0.00139
Fe3 -0.00047 -0.00017 -0.00140
Fe4 0.00059 -0.00045 -0.00128
Ni1 0.00084 0.00020 -0.00110
Ni2 0.00010 0.00023 -0.00086
Ni3 -0.00029 0.00025 -0.00091
Ni4 0.00038 -0.00023 -0.00098
Zn1 -0.00187 -0.00018 0.00712
Zn2 -0.01259 -0.00019 0.09599
Zn3 0.01275 0.00015 0.00623
Zn4 0.00626 0.00020 0.01008
I1 -0.00044 -0.00016 0.00093
I2 -0.00001 -0.00001 0.00075
I3 -0.00166 -0.00166 -0.00175
I4 0.00011 -0.00051 0.00055
I5 -0.00040 -0.00001 -0.00045
I6 -0.00014 -0.00001 0.00031
I7 -0.00044 0.00020 0.00037
I8 -0.01278 -0.01985 -0.01800
I9 0.01601 -0.00052 -0.00935
I10 0.01305 0.00020 -0.06169
I11 0.00026 -0.00006 0.00016
I12 -0.00012 0.00000 0.00121
I13 -0.00046 0.00012 0.00087
I14 0.00057 0.00001 0.00046
I15 -0.00144 0.00170 -0.00203
I16 0.00004 0.00050 0.00046
I17 -0.00011 0.00002 0.00030
I18 -0.00007 -0.00002 -0.00002
I19 -0.00043 -0.00020 0.00021
I20 -0.01353 0.01974 -0.01800
I21 -0.00416 0.00053 -0.00375
I22 -0.00002 -0.00011 -0.00456
I23 0.00026 0.00006 0.00069
I24 0.00022 0.00001 0.00127

I1 moved by 0.01292 -0.00762 -0.00001; energy -235247.479114
Fe1 -0.00028 -0.00003 0.00048
Fe2 0.01487 0.00011 0.01185
Fe3 0.00502 -0.00846 -0.00863
Fe4 -0.00052 0.00002 -0.00028
Ni1 0.00487 -0.00357 0.00084
Ni2 0.00005 0.00028 -0.00006
Ni3 -0.00016 0.00002 0.00002
Ni4 0.00013 -0.00030 -0.00008
Zn1 0.00062 -0.00021 -0.00008
Zn2 0.00032 -0.00023 0.00011
Zn3 0.00039 0.00029 -0.00018
Zn4 0.00036 0.00023 0.00015
I1 -0.05202 0.02997 -0.00512
I2 0.00077 -0.00524 0.00713
I3 -0.00097 -0.00010 -0.00103
I4 0.00008 -0.00054 0.00014
I5 -0.00038 0.00001 -0.00073
I6 -0.00011 0.00003 -0.00028
I7 0.00517 0.00120 -0.00724
I8 0.00022 0.00001 0.00071
I9 -0.00031 -0.00056 0.00007
I10 -0.00004 0.00007 0.00019
I11 0.00029 0.00007 -0.00048
I12 0.00787 0.00690 -0.00028
I13 -0.00230 -0.00861 0.00104
I14 -0.00187 0.00205 -0.00075
I15 -0.00004 -0.00127 0.00075
I16 -0.00002 0.00056 0.00022
I17 -0.00006 -0.00001 0.00006
I18 -0.00012 -0.00002 -0.00026
I19 -0.00112 -0.00062 0.00010
I20 -0.00038 -0.00001 0.00036
I21 -0.00034 0.00052 -0.00011
I22 -0.00005 -0.00008 0.00009
I23 0.00032 0.00000 0.00013
I24 0.01976 -0.01245 0.00114

I1 moved by -0.01292 0.00762 0.00001; energy -235247.479124
Fe1 -0.00013 0.00003 0.00066
Fe2 -0.01492 0.00073 -0.01303
Fe3 -0.00516 0.00776 0.00744
Fe4 0.00143 -0.00096 -0.00011
Ni1 -0.00304 0.00354 -0.00105
Ni2 -0.00012 0.00014 -0.00013
Ni3 0.00016 -0.00003 0.00007
Ni4 -0.00020 -0.00012 -0.00010
Zn1 0.00023 -0.00017 -0.00014
Zn2 0.00040 -0.00023 0.00017
Zn3 0.00045 0.00010 -0.00005
Zn4 0.00035 0.00023 0.00013
I1 0.05173 -0.02940 0.00756
I2 -0.00081 0.00522 -0.00686
I3 0.00007 0.00008 -0.00014
I4 0.00002 -0.00054 0.00002
I5 -0.00032 -0.00001 -0.00076
I6 -0.00016 0.00001 -0.00022
I7 -0.00594 -0.00084 0.00667
I8 0.00022 -0.00001 0.00071
I9 -0.00036 -0.00052 -0.00020
I10 -0.00003 0.00012 0.00000
I11 0.00033 -0.00006 -0.00016
I12 -0.00820 -0.00682 0.00162
I13 0.00129 0.00888 -0.00010
I14 0.00302 -0.00187 0.00075
I15 -0.00042 0.00124 -0.00251
I16 0.00011 0.00053 -0.00006
I17 -0.00004 0.00001 -0.00005
I18 -0.00015 -0.00001 -0.00024
I19 0.00013 0.00024 -0.00056
I20 -0.00039 0.00001 0.00035
I21 -0.00033 0.00056 -0.00003
I22 -0.00002 -0.00011 0.00010
I23 0.00032 0.00000 0.00015
I24 -0.01951 0.01227 0.00010

I1 moved by 0.01292 0.00762 -0.00001; energy -235247.479141
Fe1 -0.00042 0.00002 0.00057
Fe2 0.01549 0.00205 0.01217
Fe3 0.00106 0.00328 0.00057
Fe4 -0.00062 -0.00106 -0.00032
Ni1 0.00777 0.00707 -0.00662
Ni2 0.00011 0.00009 -0.00006
Ni3 -0.00007 -0.00005 -0.00003
Ni4 0.00013 -0.00008 -0.00004
Zn1 0.00064 -0.00040 -0.00005
Zn2 0.00030 -0.00023 0.00016
Zn3 0.00040 0.00023 -0.00016
Zn4 0.00037 0.00023 0.00016
I1 -0.04980 -0.02652 -0.00771
I2 -0.00240 -0.00228 0.00080
I3 -0.00026 0.00160 0.00148
I4 0.00009 -0.00049 0.00018
I5 -0.00036 0.00001 -0.00067
I6 -0.00010 0.00000 -0.00028
I7 0.00564 -0.00175 -0.00716
I8 0.00022 0.00001 0.00071
I9 -0.00031 -0.00046 0.00009
I10 -0.00003 0.00010 0.00017
I11 0.00031 0.00004 -0.00032
I12 0.01802 0.01145 0.00069
I13 -0.00291 0.00988 0.00110
I14 0.00084 0.00642 0.00515
I15 -0.00068 0.00029 -0.00158
I16 -0.00006 0.00058 0.00018
I17 -0.00009 0.00000 0.00000
I18 -0.00013 0.00000 -0.00029
I19 -0.00202 -0.00131 0.00047
I20 -0.00039 -0.00001 0.00034
I21 -0.00035 0.00055 -0.00013
I22 -0.00006 -0.00008 0.00009
I23 0.00030 -0.00004 -0.00009
I24 0.00935 -0.00912 0.00043

I1 moved by -0.01292 -0.00762 0.00001; energy -235247.479155
Fe1 -0.00001 -0.00002 0.00058
Fe2 -0.01551 -0.00094 -0.01337
Fe3 -0.00153 -0.00323 -0.00115
Fe4 0.00154 0.00015 -0.00008
Ni1 -0.00549 -0.00625 0.00574
Ni2 -0.00017 0.00032 -0.00013
Ni3 0.00008 0.00005 0.00013
Ni4 -0.00020 -0.00033 -0.00015
Zn1 0.00020 -0.00001 -0.00017
Zn2 0.00042 -0.00022 0.00013
Zn3 0.00045 0.00017 -0.00007
Zn4 0.00034 0.00022 0.00012
I1 0.04938 0.02524 0.01020
I2 0.00233 0.00220 -0.00052
I3 -0.00065 -0.00157 -0.00258
I4 0.00001 -0.00060 -0.00002
I5 -0.00034 -0.00001 -0.00082
I6 -0.00017 0.00004 -0.00023
I7 -0.00649 0.00209 0.00663
I8 0.00022 -0.00001 0.00071
I9 -0.00037 -0.00060 -0.00022
I10 -0.00004 0.00009 0.00002
I11 0.00031 -0.00004 -0.00031
I12 -0.01833 -0.01137 0.00075
I13 0.00196 -0.00966 -0.00018
I14 0.00033 -0.00640 -0.00519
I15 0.00024 -0.00026 -0.00024
I16 0.00015 0.00051 -0.00002
I17 -0.00001 0.00000 0.00000
I18 -0.00014 -0.00004 -0.00021
I19 0.00100 0.00099 -0.00094
I20 -0.00039 0.00001 0.00037
I21 -0.00032 0.00053 0.00000
I22 -0.00001 -0.00010 0.00011
I23 0.00033 0.00004 0.00035
I24 -0.00912 0.00903 0.00075

I1 moved by -0.00088 0.00000 0.01497; energy -235247.479071
Fe1 -0.00017 -0.00003 0.00020
Fe2 0.01696 0.00103 0.01622
Fe3 -0.00591 0.01047 0.01311
Fe4 0.00049 -0.00062 0.00293
Ni1 -0.00353 -0.00773 0.01424
Ni2 -0.00004 0.00022 -0.00042
Ni3 -0.00001 0.00002 -0.00028
Ni4 -0.00002 -0.00022 -0.00046
Zn1 0.00119 -0.00020 -0.00043
Zn2 0.00012 -0.00023 -0.00035
Zn3 0.00045 0.00019 -0.00073
Zn4 0.00027 0.00023 -0.00028
I1 -0.00549 -0.00256 -0.06695
I2 0.00336 -0.00666 0.00825
I3 0.00032 0.00271 0.00297
I4 0.00004 -0.00054 0.00012
I5 -0.00034 0.00003 -0.00056
I6 -0.00018 0.00001 -0.00006
I7 -0.00849 -0.00002 0.00877
I8 0.00033 0.00003 0.00090
I9 -0.00016 -0.00053 0.00065
I10 -0.00001 0.00010 0.00010
I11 0.00033 -0.00005 -0.00011
I12 -0.00164 0.00026 -0.00240
I13 0.00012 0.00017 -0.00185
I14 0.00364 0.00530 0.00683
I15 0.00036 -0.00243 0.00217
I16 0.00000 0.00055 0.00028
I17 -0.00003 -0.00003 0.00017
I18 -0.00014 -0.00001 -0.00011
I19 -0.00024 -0.00004 -0.00178
I20 -0.00027 -0.00003 0.00054
I21 -0.00025 0.00054 0.00006
I22 -0.00015 -0.00010 0.00029
I23 0.00034 0.00004 0.00036
I24 -0.00122 0.00011 -0.00240

I1 moved by 0.00088 0.00000 -0.01497; energy -235247.479050
Fe1 -0.00024 0.00003 0.00094
Fe2 -0.01666 -0.00010 -0.01678
Fe3 0.00573 -0.01098 -0.01390
Fe4 0.00044 -0.00031 -0.00332
Ni1 0.00564 0.00827 -0.01477
Ni2 -0.00003 0.00020 0.00022
Ni3 0.00001 -0.00002 0.00037
Ni4 -0.00005 -0.00020 0.00027
Zn1 -0.00032 -0.00020 0.00020
Zn2 0.00059 -0.00022 0.00061
Zn3 0.00040 0.00020 0.00050
Zn4 0.00045 0.00022 0.00055
I1 0.00444 0.00229 0.06904
I2 -0.00349 0.00681 -0.00809
I3 -0.00118 -0.00261 -0.00399
I4 0.00005 -0.00055 0.00004
I5 -0.00036 -0.00003 -0.00092
I6 -0.00009 0.00003 -0.00043
I7 0.00782 0.00041 -0.00947
I8 0.00011 -0.00003 0.00053
I9 -0.00051 -0.00054 -0.00076
I10 -0.00007 0.00009 0.00010
I11 0.00029 0.00005 -0.00052
I12 0.00127 -0.00025 0.00369
I13 -0.00105 0.00001 0.00274
I14 -0.00255 -0.00546 -0.00707
I15 -0.00078 0.00234 -0.00385
I16 0.00009 0.00054 -0.00012
I17 -0.00007 0.00003 -0.00017
I18 -0.00013 -0.00002 -0.00039
I19 -0.00063 -0.00032 0.00128
I20 -0.00050 0.00003 0.00018
I21 -0.00042 0.00053 -0.00019
I22 0.00007 -0.00009 -0.00009
I23 0.00030 -0.00004 -0.00008
I24 0.00141 -0.00008 0.00365

I2 moved by 0.01292 -0.00762 -0.00001; energy -235247.479148
Fe1 -0.00019 0.00000 0.00055
Fe2 0.00257 -0.00216 0.00033
Fe3 -0.00124 0.00045 -0.00030
Fe4 0.00682 -0.00905 -0.00875
Ni1 0.01226 -0.00275 0.00790
Ni2 -0.00014 0.00030 -0.00014
Ni3 0.00011 0.00007 0.00003
Ni4 -0.00004 -0.00036 -0.00010
Zn1 0.00053 -0.00022 -0.00016
Zn2 0.00032 -0.00022 0.00012
Zn3 0.00044 0.00025 -0.00021
Zn4 0.00034 0.00022 0.00012
I1 0.00060 -0.00447 0.00692
I2 -0.04724 0.02984 -0.00002
I3 -0.00049 0.00002 -0.00060
I4 0.00042 -0.00139 -0.00118
I5 -0.00035 0.00000 -0.00075
I6 -0.00015 0.00003 -0.00025
I7 0.01775 -0.01048 -0.00021
I8 0.00023 0.00000 0.00072
I9 -0.00033 -0.00054 -0.00001
I10 0.00000 0.00006 0.00011
I11 0.00023 0.00003 -0.00030
I12 -0.00060 0.00040 0.00100
I13 -0.00316 0.00109 -0.00020
I14 -0.00059 -0.00930 0.00020
I15 -0.00021 -0.00013 -0.00079
I16 -0.00005 0.00057 0.00011
I17 0.00008 -0.00006 0.00003
I18 -0.00015 -0.00002 -0.00025
I19 0.00759 0.00626 -0.00101
I20 -0.00038 0.00000 0.00036
I21 -0.00034 0.00053 -0.00007
I22 -0.00003 -0.00006 0.00011
I23 0.00132 0.00002 0.00152
I24 0.00407 0.00105 -0.00483

I2 moved by -0.01292 0.00762 0.00001; energy -235247.479149
Fe1 -0.00023 0.00000 0.00060
Fe2 -0.00163 0.00317 -0.00077
Fe3 0.00077 -0.00044 -0.00029
Fe4 -0.00627 0.00883 0.00901
Ni1 -0.00955 0.00277 -0.00740
Ni2 0.00007 0.00011 -0.00005
Ni3 -0.00010 -0.00007 0.00007
Ni4 -0.00003 -0.00005 -0.00009
Zn1 0.00032 -0.00018 -0.00006
Zn2 0.00039 -0.00024 0.00016
Zn3 0.00040 0.00015 -0.00001
Zn4 0.00037 0.00024 0.00016
I1 -0.00153 0.00424 -0.00594
I2 0.04666 -0.03051 -0.00090
I3 -0.00041 -0.00003 -0.00054
I4 -0.00033 0.00031 0.00131
I5 -0.00033 0.00000 -0.00077
I6 -0.00012 0.00002 -0.00026
I7 -0.01859 0.01084 -0.00023
I8 0.00021 0.00000 0.00070
I9 -0.00035 -0.00053 -0.00013
I10 -0.00007 0.00013 0.00008
I11 0.00040 -0.00003 -0.00034
I12 0.00025 -0.00041 0.00028
I13 0.00223 -0.00092 0.00105
I14 0.00165 0.00929 -0.00034
I15 -0.00024 0.00013 -0.00100
I16 0.00014 0.00049 0.00005
I17 -0.00018 0.00007 -0.00002
I18 -0.00011 -0.00003 -0.00025
I19 -0.00850 -0.00664 0.00054
I20 -0.00039 0.00000 0.00036
I21 -0.00034 0.00054 -0.00007
I22 -0.00004 -0.00013 0.00008
I23 -0.00072 -0.00003 -0.00126
I24 -0.00379 -0.00107 0.00625

I2 moved by -0.00088 0.00000 0.01497; energy -235247.479095
Fe1 -0.00030 0.00000 0.00013
Fe2 -0.00630 -0.01065 0.01321
Fe3 0.00013 0.00000 0.00296
Fe4 -0.00630 0.01065 0.01321
Ni1 0.01065 0.00000 0.01499
Ni2 0.00026 0.00052 -0.00025
Ni3 -0.00051 0.00000 -0.00018
Ni4 0.00026 -0.00052 -0.00025
Zn1 0.00065 0.00008 -0.00077
Zn2 0.00022 -0.00022 -0.00039
Zn3 0.00065 -0.00008 -0.00077
Zn4 0.00022 0.00022 -0.00039
I1 0.00405 -0.00626 0.00860
I2 0.00372 0.00000 -0.06311
I3 -0.00061 0.00000 -0.00050
I4 -0.00056 0.00058 0.00179
I5 -0.00033 0.00000 -0.00065
I6 -0.00015 -0.00003 -0.00019
I7 -0.00195 0.00001 -0.00305
I8 0.00033 0.00000 0.00092
I9 -0.00019 -0.00058 0.00031
I10 -0.00017 0.00013 0.00041
I11 0.00034 0.00000 -0.00045
I12 0.00012 0.00000 -0.00124
I13 0.00405 0.00626 0.00860
I14 -0.00015 0.00000 -0.00318
I15 -0.00051 0.00000 -0.00028
I16 -0.00056 -0.00058 0.00179
I17 -0.00008 0.00000 0.00048
I18 -0.00015 0.00003 -0.00019
I19 -0.00195 -0.00001 -0.00305
I20 -0.00027 0.00000 0.00057
I21 -0.00019 0.00058 0.00031
I22 -0.00017 -0.00013 0.00041
I23 0.00152 0.00000 0.00168
I24 -0.00575 0.00000 0.00852

I2 moved by 0.00088 0.00000 -0.01497; energy -235247.479097
Fe1 -0.00011 0.00000 0.00103
Fe2 0.00690 0.01104 -0.01342
Fe3 -0.00059 0.00000 -0.00354
Fe4 0.00690 -0.01104 -0.01342
Ni1 -0.00831 0.00000 -0.01493
Ni2 -0.00034 -0.00012 0.00006
Ni3 0.00053 0.00000 0.00028
Ni4 -0.00034 0.00012 0.00006
Zn1 0.00020 -0.00046 0.00056
Zn2 0.00049 -0.00024 0.00068
Zn3 0.00020 0.00046 0.00056
Zn4 0.00049 0.00024 0.00068
I1 -0.00491 0.00588 -0.00746
I2 -0.00370 0.00000 0.06226
I3 -0.00028 0.00000 -0.00065
I4 0.00068 -0.00171 -0.00170
I5 -0.00037 0.00000 -0.00084
I6 -0.00012 0.00006 -0.00031
I7 0.00109 0.00035 0.00256
I8 0.00011 0.00000 0.00049
I9 -0.00048 -0.00050 -0.00045
I10 0.00010 0.00006 -0.00022
I11 0.00029 0.00000 -0.00018
I12 -0.00043 0.00000 0.00267
I13 -0.00491 -0.00588 -0.00746
I14 0.00138 0.00000 0.00322
I15 0.00006 0.00000 -0.00151
I16 0.00068 0.00171 -0.00170
I17 -0.00002 0.00000 -0.00049
I18 -0.00012 -0.00006 -0.00031
I19 0.00109 -0.00035 0.00256
I20 -0.00051 0.00000 0.00015
I21 -0.00048 0.00050 -0.00045
I22 0.00010 -0.00006 -0.00022
I23 -0.00093 0.00000 -0.00146
I24 0.00569 0.00000 -0.00712

I3 moved by 0.01292 -0.00762 -0.00001; energy -235247.479151
Fe1 -0.00020 0.00003 0.00075
Fe2 0.00090 0.00029 -0.00007
Fe3 -0.00047 0.00024 -0.00009
Fe4 0.00063 -0.00042 -0.00015
Ni1 0.00067 -0.00008 0.00020
Ni2 -0.00003 0.00021 0.00004
Ni3 0.00003 -0.00004 0.00021
Ni4 -0.00008 -0.00021 0.00006
Zn1 0.01573 -0.02817 -0.02213
Zn2 0.00081 -0.00012 0.00036
Zn3 0.00076 0.00099 -0.00149
Zn4 -0.00071 -0.00011 0.00195
I1 -0.00098 -0.00030 -0.00026
I2 -0.00007 0.00002 0.00009
I3 -0.03536 0.04799 0.02444
I4 0.00004 -0.00054 0.00000
I5 -0.00034 0.00000 -0.00084
I6 -0.00012 0.00003 -0.00036
I7 -0.00041 0.00020 -0.00027
I8 0.00016 -0.00001 0.00053
I9 -0.00054 -0.00229 -0.00246
I10 0.00574 0.00311 -0.00053
I11 0.00031 0.00000 -0.00041
I12 0.00084 0.00017 -0.00083
I13 -0.00020 -0.00130 0.00246
I14 0.00054 -0.00013 -0.00030
I15 -0.00127 -0.01312 -0.00089
I16 0.00004 0.00053 0.00002
I17 -0.00005 -0.00001 -0.00006
I18 -0.00012 -0.00003 -0.00032
I19 -0.00048 -0.00017 -0.00025
I20 -0.00045 0.00000 0.00007
I21 0.00016 -0.00045 0.00269
I22 0.01419 -0.00641 -0.00288
I23 0.00031 0.00000 0.00006
I24 0.00005 0.00006 0.00065

I3 moved by -0.01292 0.00762 0.00001; energy -235247.479156
Fe1 -0.00022 -0.00003 0.00040
Fe2 0.00002 0.00064 -0.00033
Fe3 0.00000 -0.00025 -0.00048
Fe4 0.00030 -0.00052 -0.00025
Ni1 0.00114 0.00008 -0.00038
Ni2 -0.00003 0.00020 -0.00023
Ni3 -0.00002 0.00004 -0.00011
Ni4 0.00001 -0.00021 -0.00025
Zn1 -0.01532 0.02944 0.02316
Zn2 -0.00009 -0.00034 -0.00007
Zn3 0.00020 -0.00038 0.00114
Zn4 0.00142 0.00058 -0.00170
I1 0.00009 0.00010 0.00122
I2 0.00001 -0.00002 0.00032
I3 0.03481 -0.04994 -0.02678
I4 0.00004 -0.00053 0.00017
I5 -0.00034 0.00000 -0.00068
I6 -0.00013 0.00002 -0.00015
I7 -0.00051 0.00016 -0.00024
I8 0.00028 0.00001 0.00089
I9 -0.00012 0.00121 0.00231
I10 -0.00579 -0.00293 0.00072
I11 0.00031 0.00000 -0.00026
I12 -0.00117 -0.00016 0.00205
I13 -0.00069 0.00154 -0.00156
I14 0.00051 0.00013 0.00013
I15 0.00080 0.01310 -0.00089
I16 0.00003 0.00053 0.00015
I17 -0.00005 0.00001 0.00010
I18 -0.00013 -0.00003 -0.00019
I19 -0.00045 -0.00020 -0.00026
I20 -0.00032 0.00001 0.00066
I21 -0.00085 0.00154 -0.00283
I22 -0.01430 0.00625 0.00322
I23 0.00031 0.00000 0.00024
I24 0.00026 -0.00006 0.00074

I3 moved by -0.00088 0.00000 0.01497; energy -235247.479078
Fe1 -0.00017 0.00000 0.00018
Fe2 0.00013 0.00074 -0.00038
Fe3 0.00030 0.00000 -0.00065
Fe4 0.00013 -0.00074 -0.00038
Ni1 0.00100 0.00000 -0.00049
Ni2 -0.00007 0.00017 -0.00048
Ni3 0.00005 0.00000 -0.00034
Ni4 -0.00007 -0.00017 -0.00048
Zn1 -0.01351 0.02397 0.02011
Zn2 -0.00102 -0.00025 0.00117
Zn3 -0.01351 -0.02397 0.02011
Zn4 -0.00102 0.00025 0.00117
I1 0.00046 0.00223 0.00390
I2 -0.00006 0.00000 0.00028
I3 0.03204 0.00000 -0.06290
I4 0.00003 -0.00051 0.00029
I5 -0.00034 0.00000 -0.00058
I6 -0.00012 0.00002 -0.00009
I7 -0.00048 0.00010 -0.00016
I8 0.00056 0.00000 0.00035
I9 0.00029 0.00384 0.00695
I10 -0.00194 -0.00128 -0.00029
I11 0.00031 0.00000 -0.00015
I12 -0.00185 0.00000 0.00284
I13 0.00046 -0.00223 0.00390
I14 0.00065 0.00000 0.00049
I15 -0.00016 0.00000 -0.00224
I16 0.00003 0.00051 0.00029
I17 -0.00007 0.00000 0.00024
I18 -0.00012 -0.00002 -0.00009
I19 -0.00048 -0.00010 -0.00016
I20 -0.00018 0.00000 -0.00001
I21 0.00029 -0.00384 0.00695
I22 -0.00194 0.00128 -0.00029
I23 0.00031 0.00000 0.00033
I24 0.00004 0.00000 0.00061

I3 moved by 0.00088 0.00000 -0.01497; energy -235247.479097
Fe1 -0.00025 0.00000 0.00097
Fe2 0.00080 0.00019 -0.00003
Fe3 -0.00080 0.00000 0.00007
Fe4 0.00080 -0.00019 -0.00003
Ni1 0.00080 0.00000 0.00031
Ni2 0.00000 0.00024 0.00030
Ni3 -0.00005 0.00000 0.00044
Ni4 0.00000 -0.00024 0.00030
Zn1 0.01388 -0.02342 -0.02015
Zn2 0.00174 -0.00020 -0.00087
Zn3 0.01388 0.02342 -0.02015
Zn4 0.00174 0.00020 -0.00087
I1 -0.00139 -0.00254 -0.00308
I2 0.00000 0.00000 0.00013
I3 -0.03198 0.00000 0.06138
I4 0.00005 -0.00055 -0.00012
I5 -0.00033 0.00000 -0.00094
I6 -0.00013 0.00004 -0.00042
I7 -0.00045 0.00027 -0.00035
I8 -0.00012 0.00000 0.00108
I9 -0.00094 -0.00481 -0.00690
I10 0.00186 0.00146 0.00044
I11 0.00031 0.00000 -0.00051
I12 0.00157 0.00000 -0.00167
I13 -0.00139 0.00254 -0.00308
I14 0.00040 0.00000 -0.00068
I15 -0.00031 0.00000 0.00048
I16 0.00005 0.00055 -0.00012
I17 -0.00003 0.00000 -0.00020
I18 -0.00013 -0.00004 -0.00042
I19 -0.00045 -0.00027 -0.00035
I20 -0.00059 0.00000 0.00073
I21 -0.00094 0.00481 -0.00690
I22 0.00186 -0.00146 0.00044
I23 0.00030 0.00000 -0.00004
I24 0.00027 0.00000 0.00078

I4 moved by 0.01292 -0.00762 -0.00001; energy -235247.479127
Fe1 0.00544 -0.00844 0.00880
Fe2 0.00045 0.00051 -0.00017
Fe3 -0.00019 -0.00001 -0.00029
Fe4 0.00026 -0.00043 -0.00013
Ni1 0.00088 0.00003 -0.00008
Ni2 0.01320 -0.00242 -0.00931
Ni3 0.00451 -0.00279 -0.00027
Ni4 -0.00101 0.00034 -0.00010
Zn1 0.00044 -0.00021 -0.00010
Zn2 0.00037 -0.00025 0.00009
Zn3 0.00042 0.00021 -0.00008
Zn4 0.00029 0.00024 0.00015
I1 -0.00044 -0.00013 0.00045
I2 0.00039 -0.00080 -0.00087
I3 -0.00045 0.00000 -0.00059
I4 -0.05127 0.02941 0.00069
I5 -0.00286 0.00100 -0.00005
I6 0.00506 0.00149 0.00716
I7 0.00049 0.00025 0.00093
I8 0.00023 -0.00002 0.00067
I9 -0.00038 -0.00050 -0.00008
I10 -0.00002 0.00010 0.00007
I11 0.00791 0.00647 0.00070
I12 -0.00019 0.00003 0.00067
I13 -0.00051 0.00012 0.00042
I14 0.00046 0.00015 -0.00019
I15 -0.00022 -0.00001 -0.00090
I16 -0.00135 -0.00892 -0.00057
I17 0.00122 -0.00538 -0.00763
I18 -0.00071 0.00049 -0.00036
I19 -0.00050 -0.00016 -0.00022
I20 -0.00037 0.00008 0.00039
I21 -0.00035 0.00051 -0.00008
I22 -0.00003 -0.00009 0.00011
I23 0.01872 -0.01088 0.00011
I24 0.00013 0.00001 0.00066

I4 moved by -0.01292 0.00762 0.00001; energy -235247.479118
Fe1 -0.00621 0.00917 -0.00828
Fe2 0.00048 0.00043 -0.00024
Fe3 -0.00028 0.00001 -0.00029
Fe4 0.00066 -0.00052 -0.00027
Ni1 0.00092 -0.00003 -0.00010
Ni2 -0.01227 0.00287 0.00838
Ni3 -0.00450 0.00283 0.00039
Ni4 0.00095 -0.00075 -0.00007
Zn1 0.00041 -0.00019 -0.00013
Zn2 0.00034 -0.00020 0.00019
Zn3 0.00043 0.00019 -0.00015
Zn4 0.00042 0.00021 0.00012
I1 -0.00048 -0.00009 0.00047
I2 -0.00043 0.00081 0.00129
I3 -0.00046 0.00000 -0.00055
I4 0.05073 -0.03119 0.00091
I5 0.00213 -0.00105 -0.00136
I6 -0.00534 -0.00148 -0.00775
I7 -0.00138 0.00013 -0.00139
I8 0.00021 0.00002 0.00075
I9 -0.00029 -0.00057 -0.00005
I10 -0.00005 0.00009 0.00013
I11 -0.00730 -0.00650 -0.00135
I12 -0.00017 -0.00003 0.00062
I13 -0.00040 0.00009 0.00051
I14 0.00063 -0.00013 0.00004
I15 -0.00023 0.00001 -0.00088
I16 0.00140 0.00998 0.00073
I17 -0.00133 0.00536 0.00756
I18 0.00043 -0.00052 -0.00013
I19 -0.00040 -0.00022 -0.00026
I20 -0.00040 -0.00008 0.00033
I21 -0.00033 0.00056 -0.00005
I22 -0.00004 -0.00009 0.00008
I23 -0.01800 0.01088 0.00012
I24 0.00015 -0.00001 0.00069

I4 moved by 0.01292 0.00762 -0.00001; energy -235247.479143
Fe1 0.00142 0.00277 0.00020
Fe2 0.00046 0.00048 -0.00017
Fe3 -0.00018 0.00003 -0.00029
Fe4 0.00016 -0.00065 -0.00017
Ni1 0.00092 0.00000 -0.00013
Ni2 0.01372 0.00294 -0.00957
Ni3 0.00681 0.00675 0.00629
Ni4 -0.00102 -0.00080 -0.00013
Zn1 0.00044 -0.00018 -0.00012
Zn2 0.00036 -0.00020 0.00006
Zn3 0.00043 0.00019 -0.00011
Zn4 0.00029 0.00021 0.00012
I1 -0.00043 -0.00009 0.00046
I2 -0.00014 -0.00001 0.00025
I3 -0.00045 0.00001 -0.00057
I4 -0.04935 -0.02720 0.00287
I5 0.00073 0.00454 -0.00712
I6 0.00485 -0.00117 0.00684
I7 0.00066 0.00015 0.00112
I8 0.00025 -0.00005 0.00076
I9 -0.00038 -0.00057 -0.00007
I10 -0.00003 0.00009 0.00008
I11 0.01764 0.01026 -0.00039
I12 -0.00016 0.00001 0.00063
I13 -0.00049 0.00012 0.00041
I14 0.00104 0.00109 -0.00158
I15 -0.00023 0.00000 -0.00090
I16 -0.00125 0.00989 -0.00042
I17 -0.00266 -0.00156 0.00015
I18 -0.00067 -0.00051 -0.00044
I19 -0.00052 -0.00023 -0.00023
I20 -0.00037 0.00004 0.00032
I21 -0.00034 0.00057 -0.00006
I22 -0.00003 -0.00009 0.00012
I23 0.00841 -0.00674 0.00105
I24 0.00014 -0.00004 0.00072

I4 moved by -0.01292 -0.00762 0.00001; energy -235247.479150
Fe1 -0.00182 -0.00285 0.00099
Fe2 0.00046 0.00046 -0.00024
Fe3 -0.00030 -0.00003 -0.00029
Fe4 0.00076 -0.00028 -0.00023
Ni1 0.00088 0.00000 -0.00006
Ni2 -0.01275 -0.00254 0.00863
Ni3 -0.00727 -0.00753 -0.00685
Ni4 0.00096 0.00038 -0.00005
Zn1 0.00041 -0.00021 -0.00011
Zn2 0.00036 -0.00025 0.00022
Zn3 0.00042 0.00021 -0.00012
Zn4 0.00042 0.00025 0.00016
I1 -0.00047 -0.00012 0.00046
I2 0.00010 -0.00001 0.00013
I3 -0.00045 -0.00001 -0.00057
I4 0.04885 0.02694 -0.00129
I5 -0.00142 -0.00451 0.00554
I6 -0.00514 0.00126 -0.00742
I7 -0.00156 0.00022 -0.00157
I8 0.00020 0.00005 0.00066
I9 -0.00029 -0.00050 -0.00006
I10 -0.00004 0.00009 0.00011
I11 -0.01700 -0.01027 -0.00029
I12 -0.00020 -0.00001 0.00064
I13 -0.00041 0.00009 0.00051
I14 0.00000 -0.00111 0.00148
I15 -0.00023 0.00000 -0.00088
I16 0.00136 -0.00883 0.00058
I17 0.00253 0.00163 -0.00004
I18 0.00042 0.00046 -0.00007
I19 -0.00039 -0.00015 -0.00026
I20 -0.00040 -0.00004 0.00040
I21 -0.00033 0.00050 -0.00007
I22 -0.00004 -0.00009 0.00007
I23 -0.00779 0.00675 -0.00076
I24 0.00018 0.00004 0.00064

I4 moved by -0.00088 0.00000 0.01497; energy -235247.479074
Fe1 0.00550 -0.00992 0.01287
Fe2 0.00051 0.00048 -0.00041
Fe3 -0.00031 0.00008 -0.00054
Fe4 0.00043 -0.00043 -0.00064
Ni1 0.00090 -0.00005 -0.00026
Ni2 -0.01211 0.00005 0.01633
Ni3 0.00353 0.00688 0.01343
Ni4 0.00002 -0.00008 0.00230
Zn1 0.00042 -0.00019 -0.00068
Zn2 0.00047 -0.00023 -0.00033
Zn3 0.00048 0.00019 -0.00053
Zn4 0.00031 0.00022 -0.00025
I1 -0.00041 -0.00009 0.00050
I2 -0.00076 0.00128 0.00191
I3 -0.00054 0.00002 -0.00037
I4 0.00395 0.00173 -0.06548
I5 -0.00380 -0.00579 0.00740
I6 0.00753 0.00022 0.00920
I7 0.00121 0.00015 0.00157
I8 0.00023 0.00001 0.00078
I9 -0.00024 -0.00054 0.00026
I10 -0.00015 0.00010 0.00033
I11 0.00010 -0.00189 -0.00323
I12 -0.00026 0.00020 0.00091
I13 -0.00034 0.00014 0.00071
I14 -0.00030 -0.00160 0.00226
I15 -0.00031 -0.00002 -0.00069
I16 -0.00014 0.00045 -0.00301
I17 -0.00433 0.00807 0.00997
I18 0.00009 -0.00032 -0.00303
I19 -0.00049 -0.00023 -0.00037
I20 -0.00039 0.00004 0.00043
I21 -0.00024 0.00054 0.00017
I22 -0.00011 -0.00009 0.00033
I23 -0.00044 0.00089 -0.00270
I24 0.00001 -0.00025 0.00084

I4 moved by 0.00088 0.00000 -0.01497; energy -235247.479067
Fe1 -0.00616 0.01029 -0.01171
Fe2 0.00041 0.00046 0.00000
Fe3 -0.00016 -0.00008 -0.00004
Fe4 0.00049 -0.00051 0.00022
Ni1 0.00091 0.00004 0.00007
Ni2 0.01281 0.00037 -0.01692
Ni3 -0.00378 -0.00732 -0.01361
Ni4 -0.00010 -0.00035 -0.00247
Zn1 0.00043 -0.00019 0.00045
Zn2 0.00023 -0.00022 0.00059
Zn3 0.00037 0.00019 0.00030
Zn4 0.00040 0.00023 0.00051
I1 -0.00057 -0.00014 0.00046
I2 0.00067 -0.00122 -0.00156
I3 -0.00036 -0.00002 -0.00077
I4 -0.00418 -0.00257 0.06673
I5 0.00345 0.00592 -0.00904
I6 -0.00790 -0.00005 -0.00992
I7 -0.00199 0.00022 -0.00202
I8 0.00023 -0.00001 0.00065
I9 -0.00044 -0.00054 -0.00039
I10 0.00008 0.00009 -0.00013
I11 0.00059 0.00189 0.00255
I12 -0.00008 -0.00020 0.00049
I13 -0.00064 0.00009 0.00026
I14 0.00152 0.00153 -0.00218
I15 -0.00014 0.00002 -0.00110
I16 0.00015 0.00050 0.00317
I17 0.00428 -0.00828 -0.01017
I18 -0.00030 0.00015 0.00258
I19 -0.00035 -0.00013 -0.00015
I20 -0.00038 -0.00004 0.00030
I21 -0.00043 0.00054 -0.00030
I22 0.00003 -0.00010 -0.00013
I23 0.00083 -0.00084 0.00289
I24 0.00009 0.00025 0.00039

I5 moved by 0.01292 -0.00762 -0.00001; energy -235247.479133
Fe1 0.01356 -0.00101 -0.01046
Fe2 0.00045 0.00049 -0.00018
Fe3 -0.00026 -0.00001 -0.00030
Fe4 0.00047 -0.00047 -0.00020
Ni1 0.00090 0.00001 -0.00008
Ni2 0.00556 -0.00456 0.00459
Ni3 -0.00079 0.00067 0.00007
Ni4 0.00417 -0.00314 -0.00081
Zn1 0.00043 -0.00019 -0.00011
Zn2 0.00038 -0.00035 0.00019
Zn3 0.00046 0.00018 -0.00008
Zn4 0.00036 0.00025 0.00020
I1 -0.00048 -0.00009 0.00045
I2 -0.00003 0.00000 0.00022
I3 -0.00045 0.00000 -0.00057
I4 -0.00228 0.00078 0.00012
I5 -0.05341 0.02289 0.00352
I6 0.00797 0.00674 0.00051
I7 -0.00045 0.00020 -0.00028
I8 0.00147 0.00024 0.00251
I9 -0.00026 -0.00053 -0.00009
I10 -0.00006 0.00011 0.00013
I11 0.00529 0.00148 0.00705
I12 -0.00017 0.00002 0.00061
I13 -0.00046 0.00008 0.00049
I14 0.00063 -0.00007 -0.00008
I15 -0.00023 -0.00001 -0.00091
I16 0.00098 -0.00422 -0.00631
I17 -0.00132 -0.00887 -0.00078
I18 0.01844 -0.01095 -0.00039
I19 -0.00045 -0.00019 -0.00023
I20 -0.00050 0.00008 0.00043
I21 -0.00032 0.00052 -0.00016
I22 -0.00004 -0.00010 0.00010
I23 0.00026 0.00004 0.00013
I24 0.00017 -0.00001 0.00068

I5 moved by -0.01292 0.00762 0.00001; energy -235247.479142
Fe1 -0.01489 0.00091 0.01235
Fe2 0.00047 0.00045 -0.00023
Fe3 -0.00021 0.00001 -0.00028
Fe4 0.00045 -0.00047 -0.00020
Ni1 0.00090 -0.00001 -0.00010
Ni2 -0.00523 0.00429 -0.00422
Ni3 0.00080 -0.00068 0.00002
Ni4 -0.00424 0.00272 0.00063
Zn1 0.00042 -0.00021 -0.00012
Zn2 0.00033 -0.00010 0.00009
Zn3 0.00039 0.00021 -0.00014
Zn4 0.00035 0.00021 0.00008
I1 -0.00043 -0.00012 0.00047
I2 -0.00001 0.00000 0.00017
I3 -0.00045 0.00000 -0.00057
I4 0.00238 -0.00181 -0.00002
I5 0.05311 -0.02215 -0.00641
I6 -0.00824 -0.00668 -0.00098
I7 -0.00045 0.00018 -0.00021
I8 -0.00105 -0.00025 -0.00112
I9 -0.00042 -0.00054 -0.00004
I10 -0.00001 0.00007 0.00006
I11 -0.00466 -0.00146 -0.00763
I12 -0.00020 -0.00002 0.00068
I13 -0.00045 0.00013 0.00043
I14 0.00044 0.00007 -0.00005
I15 -0.00022 0.00001 -0.00087
I16 -0.00087 0.00535 0.00651
I17 0.00123 0.00888 0.00080
I18 -0.01862 0.01084 -0.00008
I19 -0.00045 -0.00018 -0.00026
I20 -0.00028 -0.00008 0.00029
I21 -0.00036 0.00055 0.00003
I22 -0.00003 -0.00009 0.00009
I23 0.00039 -0.00005 0.00014
I24 0.00012 0.00001 0.00067

I5 moved by -0.00088 0.00000 0.01497; energy -235247.479074
Fe1 -0.01818 0.00000 0.01785
Fe2 0.00053 0.00031 -0.00059
Fe3 -0.00047 0.00000 -0.00071
Fe4 0.00053 -0.00031 -0.00059
Ni1 0.00092 0.00000 -0.00034
Ni2 0.00305 -0.00643 0.01291
Ni3 0.00029 0.00000 0.00246
Ni4 0.00305 0.00643 0.01291
Zn1 0.00045 -0.00023 -0.00058
Zn2 0.00042 -0.00070 -0.00017
Zn3 0.00045 0.00023 -0.00058
Zn4 0.00042 0.00070 -0.00017
I1 -0.00042 -0.00006 0.00064
I2 0.00000 0.00000 0.00026
I3 -0.00054 0.00000 -0.00040
I4 -0.00323 -0.00770 0.00842
I5 0.00921 0.00000 -0.06481
I6 -0.00064 -0.00150 -0.00313
I7 -0.00046 0.00019 -0.00019
I8 0.00225 0.00000 0.00326
I9 -0.00008 -0.00040 0.00019
I10 -0.00015 0.00015 0.00036
I11 0.00853 0.00000 0.00909
I12 -0.00024 0.00000 0.00084
I13 -0.00042 0.00006 0.00064
I14 0.00056 0.00000 0.00044
I15 -0.00032 0.00000 -0.00066
I16 -0.00323 0.00770 0.00842
I17 -0.00103 0.00000 -0.00269
I18 -0.00064 0.00150 -0.00313
I19 -0.00046 -0.00019 -0.00019
I20 -0.00036 0.00000 0.00022
I21 -0.00008 0.00040 0.00019
I22 -0.00015 -0.00015 0.00036
I23 0.00029 0.00000 -0.00138
I24 0.00016 0.00000 0.00083

I5 moved by 0.00088 0.00000 -0.01497; energy -235247.479103
Fe1 0.01689 0.00000 -0.01636
Fe2 0.00040 0.00063 0.00020
Fe3 -0.00001 0.00000 0.00014
Fe4 0.00040 -0.00063 0.00020
Ni1 0.00088 0.00000 0.00017
Ni2 -0.00288 0.00642 -0.01284
Ni3 -0.00028 0.00000 -0.00239
Ni4 -0.00288 -0.00642 -0.01284
Zn1 0.00040 -0.00016 0.00037
Zn2 0.00028 0.00026 0.00045
Zn3 0.00040 0.00016 0.00037
Zn4 0.00028 -0.00026 0.00045
I1 -0.00049 -0.00015 0.00028
I2 -0.00003 0.00000 0.00012
I3 -0.00036 0.00000 -0.00075
I4 0.00325 0.00645 -0.00807
I5 -0.00947 0.00000 0.06197
I6 0.00036 0.00153 0.00266
I7 -0.00044 0.00018 -0.00030
I8 -0.00188 0.00000 -0.00192
I9 -0.00059 -0.00067 -0.00034
I10 0.00009 0.00003 -0.00017
I11 -0.00770 0.00000 -0.00951
I12 -0.00013 0.00000 0.00044
I13 -0.00049 0.00015 0.00028
I14 0.00052 0.00000 -0.00058
I15 -0.00013 0.00000 -0.00113
I16 0.00325 -0.00645 -0.00807
I17 0.00093 0.00000 0.00271
I18 0.00036 -0.00153 0.00266
I19 -0.00044 -0.00018 -0.00030
I20 -0.00041 0.00000 0.00050
I21 -0.00059 0.00067 -0.00034
I22 0.00009 -0.00003 -0.00017
I23 0.00035 0.00000 0.00161
I24 0.00013 0.00000 0.00052

I6 moved by 0.01292 -0.00762 -0.00001; energy -235247.479146
Fe1 0.00133 -0.00299 0.00020
Fe2 0.00046 0.00048 -0.00019
Fe3 -0.00022 0.00000 -0.00029
Fe4 0.00043 -0.00048 -0.00022
Ni1 0.00090 0.00003 -0.00006
Ni2 -0.00103 0.00077 -0.00013
Ni3 0.00744 -0.00784 0.00720
Ni4 0.01282 -0.00286 -0.00905
Zn1 0.00036 -0.00019 -0.00016
Zn2 0.00040 -0.00025 0.00013
Zn3 0.00043 0.00020 -0.00012
Zn4 0.00055 0.00036 0.00010
I1 -0.00043 -0.00009 0.00043
I2 -0.00004 0.00000 0.00021
I3 -0.00045 0.00000 -0.00056
I4 0.00506 0.00067 0.00723
I5 0.00779 0.00676 0.00007
I6 -0.04811 0.02863 0.00283
I7 -0.00034 0.00011 -0.00024
I8 -0.00024 -0.00017 0.00116
I9 -0.00033 -0.00056 -0.00011
I10 -0.00004 0.00008 0.00013
I11 -0.00237 0.00163 -0.00024
I12 -0.00021 0.00002 0.00064
I13 -0.00043 0.00009 0.00046
I14 0.00052 0.00000 -0.00011
I15 -0.00022 0.00000 -0.00088
I16 -0.00051 0.00100 -0.00013
I17 0.01734 -0.01027 -0.00013
I18 -0.00143 -0.00928 -0.00070
I19 -0.00046 -0.00018 -0.00020
I20 -0.00004 -0.00153 -0.00173
I21 -0.00035 0.00054 -0.00006
I22 0.00000 -0.00015 -0.00004
I23 0.00129 -0.00450 -0.00615
I24 0.00015 -0.00002 0.00071

I6 moved by -0.01292 0.00762 0.00001; energy -235247.479150
Fe1 -0.00177 0.00291 0.00090
Fe2 0.00047 0.00047 -0.00021
Fe3 -0.00026 0.00000 -0.00028
Fe4 0.00050 -0.00047 -0.00018
Ni1 0.00090 -0.00003 -0.00013
Ni2 0.00096 -0.00036 -0.00007
Ni3 -0.00695 0.00704 -0.00643
Ni4 -0.01393 0.00243 0.00963
Zn1 0.00049 -0.00020 -0.00006
Zn2 0.00031 -0.00022 0.00015
Zn3 0.00042 0.00020 -0.00011
Zn4 0.00016 0.00011 0.00018
I1 -0.00047 -0.00012 0.00049
I2 -0.00001 0.00000 0.00020
I3 -0.00046 0.00000 -0.00058
I4 -0.00495 -0.00171 -0.00699
I5 -0.00847 -0.00675 -0.00157
I6 0.04841 -0.02774 -0.00481
I7 -0.00057 0.00027 -0.00024
I8 0.00069 0.00014 0.00029
I9 -0.00034 -0.00051 -0.00003
I10 -0.00002 0.00011 0.00006
I11 0.00303 -0.00156 -0.00050
I12 -0.00015 -0.00002 0.00063
I13 -0.00047 0.00012 0.00046
I14 0.00053 0.00000 -0.00003
I15 -0.00023 0.00000 -0.00090
I16 0.00059 0.00005 0.00030
I17 -0.01749 0.01027 0.00019
I18 0.00116 0.00923 0.00020
I19 -0.00045 -0.00020 -0.00027
I20 -0.00073 0.00150 0.00240
I21 -0.00032 0.00053 -0.00008
I22 -0.00007 -0.00004 0.00024
I23 -0.00066 0.00452 0.00650
I24 0.00016 0.00002 0.00065

I6 moved by 0.01292 0.00762 -0.00001; energy -235247.479121
Fe1 0.00601 0.00949 0.00957
Fe2 0.00047 0.00047 -0.00017
Fe3 -0.00024 -0.00001 -0.00025
Fe4 0.00044 -0.00046 -0.00020
Ni1 0.00092 0.00000 -0.00007
Ni2 -0.00102 -0.00031 -0.00012
Ni3 0.00442 0.00305 -0.00024
Ni4 0.01229 0.00238 -0.00877
Zn1 0.00037 -0.00020 -0.00011
Zn2 0.00037 -0.00031 0.00017
Zn3 0.00042 0.00019 -0.00011
Zn4 0.00056 0.00025 0.00011
I1 -0.00044 -0.00012 0.00042
I2 -0.00004 -0.00001 0.00016
I3 -0.00044 -0.00001 -0.00057
I4 0.00524 -0.00207 0.00754
I5 0.01810 0.01093 -0.00083
I6 -0.05011 -0.03198 0.00076
I7 -0.00036 0.00024 -0.00025
I8 0.00052 0.00129 -0.00099
I9 -0.00033 -0.00051 -0.00013
I10 -0.00004 0.00011 0.00012
I11 0.00146 0.00540 -0.00791
I12 -0.00019 0.00003 0.00066
I13 -0.00043 0.00012 0.00045
I14 0.00053 -0.00001 -0.00008
I15 -0.00022 0.00001 -0.00090
I16 -0.00051 0.00003 -0.00005
I17 0.00754 -0.00646 0.00098
I18 -0.00149 0.00933 -0.00085
I19 -0.00048 -0.00019 -0.00023
I20 -0.00087 -0.00005 0.00053
I21 -0.00035 0.00053 -0.00007
I22 0.00000 -0.00008 -0.00005
I23 -0.00224 -0.00107 0.00078
I24 0.00013 -0.00002 0.00067

I6 moved by -0.01292 -0.00762 0.00001; energy -235247.479123
Fe1 -0.00606 -0.00875 -0.00779
Fe2 0.00046 0.00047 -0.00023
Fe3 -0.00024 0.00001 -0.00032
Fe4 0.00049 -0.00048 -0.00020
Ni1 0.00088 0.00000 -0.00011
Ni2 0.00094 0.00073 -0.00008
Ni3 -0.00442 -0.00300 0.00032
Ni4 -0.01336 -0.00275 0.00933
Zn1 0.00048 -0.00020 -0.00011
Zn2 0.00034 -0.00014 0.00011
Zn3 0.00043 0.00020 -0.00011
Zn4 0.00015 0.00019 0.00017
I1 -0.00047 -0.00009 0.00050
I2 0.00000 0.00001 0.00023
I3 -0.00046 0.00001 -0.00057
I4 -0.00513 0.00095 -0.00729
I5 -0.01891 -0.01094 -0.00061
I6 0.05046 0.03128 -0.00275
I7 -0.00055 0.00013 -0.00023
I8 -0.00008 -0.00126 0.00237
I9 -0.00034 -0.00056 0.00000
I10 -0.00003 0.00007 0.00007
I11 -0.00082 -0.00542 0.00735
I12 -0.00018 -0.00003 0.00062
I13 -0.00048 0.00010 0.00047
I14 0.00054 0.00001 -0.00005
I15 -0.00023 0.00000 -0.00089
I16 0.00062 0.00106 0.00020
I17 -0.00764 0.00645 -0.00096
I18 0.00126 -0.00939 0.00035
I19 -0.00043 -0.00019 -0.00025
I20 0.00010 0.00008 0.00022
I21 -0.00032 0.00054 -0.00007
I22 -0.00007 -0.00011 0.00024
I23 0.00291 0.00101 -0.00059
I24 0.00016 0.00002 0.00068

I6 moved by -0.00088 0.00000 0.01497; energy -235247.479054
Fe1 0.00593 0.01058 0.01288
Fe2 0.00044 0.00046 -0.00047
Fe3 -0.00018 0.00015 -0.00069
Fe4 0.00024 -0.00046 -0.00060
Ni1 0.00101 -0.00016 -0.00047
Ni2 0.00005 0.00006 0.00225
Ni3 0.00394 -0.00747 0.01383
Ni4 -0.01330 -0.00007 0.01690
Zn1 0.00063 -0.00019 -0.00055
Zn2 0.00034 -0.00024 -0.00044
Zn3 0.00051 0.00019 -0.00046
Zn4 -0.00038 0.00022 -0.00014
I1 -0.00053 -0.00011 0.00066
I2 -0.00002 -0.00002 0.00019
I3 -0.00055 0.00003 -0.00042
I4 0.00775 -0.00067 0.00974
I5 -0.00079 -0.00073 -0.00359
I6 0.00617 -0.00191 -0.06810
I7 -0.00036 0.00017 0.00020
I8 -0.00045 -0.00224 0.00356
I9 -0.00036 -0.00053 -0.00006
I10 -0.00011 0.00010 0.00021
I11 -0.00401 -0.00843 0.01004
I12 -0.00012 0.00006 0.00090
I13 -0.00052 0.00014 0.00062
I14 0.00064 0.00003 0.00007
I15 -0.00032 -0.00003 -0.00074
I16 0.00034 0.00064 -0.00274
I17 -0.00025 0.00186 -0.00298
I18 -0.00023 -0.00011 -0.00320
I19 -0.00043 -0.00020 -0.00022
I20 -0.00125 0.00253 0.00362
I21 -0.00025 0.00053 0.00009
I22 -0.00018 -0.00009 0.00075
I23 -0.00347 0.00599 0.00854
I24 0.00008 -0.00009 0.00080

I6 moved by 0.00088 0.00000 -0.01497; energy -235247.479067
Fe1 -0.00610 -0.01021 -0.01173
Fe2 0.00048 0.00048 0.00007
Fe3 -0.00029 -0.00015 0.00012
Fe4 0.00068 -0.00048 0.00021
Ni1 0.00080 0.00016 0.00029
Ni2 -0.00013 0.00035 -0.00246
Ni3 -0.00367 0.00703 -0.01345
Ni4 0.01243 -0.00035 -0.01668
Zn1 0.00020 -0.00019 0.00035
Zn2 0.00037 -0.00021 0.00071
Zn3 0.00034 0.00019 0.00025
Zn4 0.00112 0.00023 0.00041
I1 -0.00046 -0.00012 0.00029
I2 -0.00003 0.00002 0.00008
I3 -0.00035 -0.00004 -0.00073
I4 -0.00756 -0.00028 -0.00937
I5 0.00035 0.00078 0.00219
I6 -0.00615 0.00220 0.06653
I7 -0.00049 0.00019 -0.00072
I8 0.00093 0.00234 -0.00225
I9 -0.00031 -0.00054 -0.00008
I10 0.00004 0.00009 -0.00001
I11 0.00459 0.00822 -0.01046
I12 -0.00021 -0.00006 0.00049
I13 -0.00046 0.00008 0.00033
I14 0.00061 -0.00003 -0.00008
I15 -0.00013 0.00003 -0.00106
I16 -0.00029 0.00029 0.00284
I17 0.00008 -0.00186 0.00303
I18 0.00006 -0.00006 0.00268
I19 -0.00041 -0.00016 -0.00030
I20 0.00051 -0.00263 -0.00302
I21 -0.00042 0.00054 -0.00022
I22 0.00011 -0.00010 -0.00057
I23 0.00374 -0.00586 -0.00812
I24 0.00003 0.00009 0.00043

I7 moved by 0.01292 -0.00762 -0.00001; energy -235247.479138
Fe1 -0.00028 0.00013 0.00060
Fe2 -0.00047 0.00117 -0.00026
Fe3 0.00117 -0.00303 0.00061
Fe4 0.01640 -0.00186 0.01286
Ni1 0.00703 -0.00583 -0.00553
Ni2 -0.00004 0.00022 -0.00016
Ni3 0.00006 -0.00030 0.00007
Ni4 -0.00003 -0.00011 -0.00008
Zn1 0.00037 -0.00017 -0.00004
Zn2 0.00038 -0.00024 0.00013
Zn3 0.00032 0.00015 -0.00005
Zn4 0.00039 0.00024 0.00012
I1 0.00560 0.00174 -0.00640
I2 0.01808 -0.01136 -0.00006
I3 -0.00041 0.00008 -0.00054
I4 0.00110 -0.00031 0.00152
I5 -0.00035 0.00000 -0.00077
I6 -0.00001 -0.00006 -0.00019
I7 -0.05178 0.02404 -0.00864
I8 0.00022 0.00000 0.00072
I9 -0.00033 -0.00054 -0.00007
I10 -0.00007 0.00014 0.00010
I11 0.00018 0.00003 -0.00022
I12 -0.00237 0.00207 0.00124
I13 -0.00194 0.00119 0.00115
I14 0.00967 0.00888 -0.00005
I15 -0.00018 -0.00004 -0.00100
I16 -0.00004 0.00063 -0.00001
I17 -0.00006 0.00002 -0.00001
I18 -0.00016 0.00000 -0.00027
I19 -0.00278 -0.01010 0.00037
I20 -0.00039 0.00000 0.00038
I21 -0.00034 0.00054 -0.00010
I22 -0.00006 -0.00013 0.00010
I23 0.00076 -0.00096 -0.00124
I24 0.00037 -0.00622 0.00569

I7 moved by -0.01292 0.00762 0.00001; energy -235247.479151
Fe1 -0.00014 -0.00014 0.00054
Fe2 0.00138 -0.00020 -0.00015
Fe3 -0.00165 0.00306 -0.00118
Fe4 -0.01455 0.00108 -0.01247
Ni1 -0.00569 0.00662 0.00604
Ni2 -0.00003 0.00020 -0.00003
Ni3 -0.00005 0.00031 0.00003
Ni4 -0.00003 -0.00030 -0.00011
Zn1 0.00048 -0.00022 -0.00019
Zn2 0.00033 -0.00021 0.00016
Zn3 0.00053 0.00024 -0.00018
Zn4 0.00032 0.00021 0.00016
I1 -0.00658 -0.00200 0.00737
I2 -0.01816 0.01146 0.00028
I3 -0.00049 -0.00008 -0.00060
I4 -0.00103 -0.00079 -0.00140
I5 -0.00035 0.00000 -0.00072
I6 -0.00026 0.00010 -0.00032
I7 0.05039 -0.02462 0.00666
I8 0.00022 0.00000 0.00070
I9 -0.00034 -0.00054 -0.00007
I10 0.00000 0.00005 0.00009
I11 0.00045 -0.00004 -0.00040
I12 0.00206 -0.00216 0.00016
I13 0.00116 -0.00093 -0.00024
I14 -0.00854 -0.00900 0.00010
I15 -0.00027 0.00004 -0.00079
I16 0.00013 0.00045 0.00018
I17 -0.00004 -0.00002 0.00001
I18 -0.00011 -0.00003 -0.00023
I19 0.00195 0.00975 -0.00085
I20 -0.00039 0.00001 0.00034
I21 -0.00033 0.00053 -0.00003
I22 -0.00001 -0.00005 0.00009
I23 -0.00013 0.00095 0.00148
I24 -0.00021 0.00627 -0.00443

I7 moved by 0.01292 0.00762 -0.00001; energy -235247.479106
Fe1 -0.00016 0.00008 0.00060
Fe2 -0.00044 0.00000 -0.00026
Fe3 0.00441 0.00736 -0.00774
Fe4 0.01599 -0.00008 0.01261
Ni1 0.00493 0.00330 0.00090
Ni2 -0.00009 0.00019 -0.00014
Ni3 -0.00006 -0.00011 0.00003
Ni4 0.00000 -0.00028 -0.00014
Zn1 0.00034 -0.00021 -0.00010
Zn2 0.00038 -0.00022 0.00012
Zn3 0.00040 0.00021 -0.00005
Zn4 0.00037 0.00022 0.00011
I1 0.00465 -0.00138 -0.00635
I2 0.00803 -0.00658 -0.00062
I3 -0.00042 -0.00005 -0.00063
I4 0.00108 -0.00043 0.00146
I5 -0.00034 0.00000 -0.00075
I6 -0.00003 0.00007 -0.00021
I7 -0.05482 -0.02774 -0.00599
I8 0.00022 0.00000 0.00073
I9 -0.00033 -0.00054 -0.00008
I10 -0.00008 0.00006 0.00011
I11 0.00075 0.00089 -0.00163
I12 0.00068 0.00483 0.00736
I13 -0.00053 0.00018 0.00057
I14 0.01984 0.01137 0.00031
I15 -0.00020 0.00001 -0.00089
I16 -0.00001 0.00052 0.00007
I17 -0.00006 -0.00001 -0.00001
I18 -0.00015 -0.00001 -0.00024
I19 -0.00175 0.00890 0.00022
I20 -0.00038 0.00000 0.00037
I21 -0.00033 0.00053 -0.00005
I22 -0.00005 -0.00007 0.00011
I23 0.00024 0.00000 0.00021
I24 -0.00204 -0.00103 -0.00002

I7 moved by -0.01292 -0.00762 0.00001; energy -235247.479116
Fe1 -0.00027 -0.00012 0.00055
Fe2 0.00135 0.00093 -0.00016
Fe3 -0.00520 -0.00804 0.00776
Fe4 -0.01408 -0.00098 -0.01222
Ni1 -0.00315 -0.00330 -0.00107
Ni2 0.00001 0.00022 -0.00003
Ni3 0.00006 0.00017 0.00006
Ni4 -0.00003 -0.00013 -0.00006
Zn1 0.00049 -0.00019 -0.00013
Zn2 0.00034 -0.00024 0.00016
Zn3 0.00048 0.00019 -0.00017
Zn4 0.00034 0.00024 0.00018
I1 -0.00606 0.00095 0.00745
I2 -0.00807 0.00686 0.00109
I3 -0.00048 0.00001 -0.00051
I4 -0.00101 -0.00067 -0.00136
I5 -0.00036 0.00000 -0.00073
I6 -0.00024 -0.00004 -0.00031
I7 0.05286 0.02911 0.00427
I8 0.00022 0.00000 0.00069
I9 -0.00034 -0.00053 -0.00006
I10 0.00001 0.00012 0.00008
I11 -0.00013 -0.00088 0.00097
I12 -0.00107 -0.00504 -0.00608
I13 0.00018 -0.00026 0.00014
I14 -0.01887 -0.01222 -0.00044
I15 -0.00025 0.00002 -0.00090
I16 0.00011 0.00055 0.00012
I17 -0.00005 0.00001 0.00002
I18 -0.00011 -0.00003 -0.00025
I19 0.00129 -0.00898 -0.00081
I20 -0.00039 0.00000 0.00035
I21 -0.00034 0.00054 -0.00007
I22 -0.00002 -0.00012 0.00008
I23 0.00040 0.00001 0.00005
I24 0.00240 0.00188 0.00135

I7 moved by -0.00088 0.00000 0.01497; energy -235247.479070
Fe1 -0.00002 0.00024 0.00039
Fe2 0.00051 0.00062 0.00297
Fe3 -0.00588 -0.01056 0.01320
Fe4 0.01748 -0.00106 0.01653
Ni1 -0.00352 0.00783 0.01423
Ni2 -0.00002 0.00020 -0.00049
Ni3 0.00019 -0.00035 -0.00009
Ni4 -0.00043 -0.00019 -0.00024
Zn1 0.00049 -0.00020 -0.00054
Zn2 0.00035 -0.00023 -0.00047
Zn3 0.00032 0.00020 -0.00062
Zn4 0.00029 0.00023 -0.00032
I1 -0.00873 0.00012 0.00969
I2 -0.00135 -0.00020 -0.00281
I3 -0.00046 0.00003 -0.00048
I4 0.00140 -0.00037 0.00183
I5 -0.00036 0.00005 -0.00069
I6 -0.00014 0.00001 0.00020
I7 -0.00391 0.00240 -0.06665
I8 0.00031 0.00002 0.00094
I9 -0.00026 -0.00054 0.00020
I10 -0.00013 0.00009 0.00045
I11 -0.00041 -0.00128 0.00157
I12 0.00321 0.00657 0.00869
I13 -0.00029 -0.00004 -0.00105
I14 -0.00057 -0.00011 -0.00294
I15 -0.00024 -0.00002 -0.00080
I16 0.00007 0.00055 -0.00004
I17 -0.00007 -0.00005 0.00004
I18 -0.00011 0.00000 -0.00020
I19 0.00012 -0.00030 -0.00284
I20 -0.00029 -0.00002 0.00058
I21 -0.00021 0.00053 0.00018
I22 -0.00014 -0.00009 0.00037
I23 -0.00029 0.00119 0.00182
I24 0.00310 -0.00525 0.00738

I7 moved by 0.00088 0.00000 -0.01497; energy -235247.479082
Fe1 -0.00041 -0.00025 0.00076
Fe2 0.00041 0.00033 -0.00339
Fe3 0.00511 0.01006 -0.01355
Fe4 -0.01593 0.00011 -0.01677
Ni1 0.00501 -0.00730 -0.01407
Ni2 -0.00005 0.00022 0.00031
Ni3 -0.00019 0.00036 0.00019
Ni4 0.00038 -0.00023 0.00005
Zn1 0.00036 -0.00019 0.00034
Zn2 0.00036 -0.00023 0.00076
Zn3 0.00052 0.00019 0.00041
Zn4 0.00043 0.00023 0.00061
I1 0.00759 -0.00031 -0.00854
I2 0.00132 0.00021 0.00320
I3 -0.00044 -0.00003 -0.00067
I4 -0.00136 -0.00072 -0.00174
I5 -0.00034 -0.00005 -0.00081
I6 -0.00013 0.00003 -0.00071
I7 0.00305 -0.00206 0.06499
I8 0.00013 -0.00002 0.00048
I9 -0.00042 -0.00054 -0.00034
I10 0.00007 0.00010 -0.00026
I11 0.00106 0.00133 -0.00228
I12 -0.00347 -0.00642 -0.00720
I13 -0.00065 0.00025 0.00197
I14 0.00172 0.00013 0.00289
I15 -0.00021 0.00002 -0.00100
I16 0.00003 0.00054 0.00020
I17 -0.00003 0.00005 -0.00003
I18 -0.00017 -0.00004 -0.00030
I19 -0.00102 -0.00010 0.00239
I20 -0.00049 0.00002 0.00013
I21 -0.00046 0.00054 -0.00032
I22 0.00007 -0.00010 -0.00018
I23 0.00096 -0.00124 -0.00162
I24 -0.00281 0.00511 -0.00591

I8 moved by 0.01292 -0.00762 -0.00001; energy -235247.479164
Fe1 -0.00043 -0.00008 0.00030
Fe2 0.00046 0.00047 -0.00037
Fe3 -0.00024 0.00003 -0.00048
Fe4 0.00041 -0.00047 -0.00039
Ni1 0.00092 -0.00004 -0.00027
Ni2 0.00013 0.00027 -0.00014
Ni3 -0.00019 0.00022 -0.00011
Ni4 0.00034 -0.00045 -0.00019
Zn1 0.00087 -0.00008 -0.00033
Zn2 0.00049 0.00035 0.00131
Zn3 -0.00064 -0.00015 -0.00194
Zn4 0.01516 -0.02728 0.02203
I1 -0.00045 -0.00011 0.00055
I2 -0.00002 0.00000 0.00030
I3 -0.00051 0.00000 -0.00028
I4 0.00008 -0.00050 0.00009
I5 0.00093 0.00026 0.00112
I6 -0.00054 -0.00003 0.00029
I7 -0.00046 0.00018 -0.00018
I8 -0.03434 0.04749 -0.02443
I9 0.00538 0.00245 0.00058
I10 0.00050 -0.00089 -0.00263
I11 0.00035 -0.00013 -0.00014
I12 -0.00017 -0.00001 0.00073
I13 -0.00044 0.00012 0.00058
I14 0.00054 0.00000 0.00001
I15 -0.00028 -0.00001 -0.00071
I16 0.00003 0.00053 0.00008
I17 -0.00016 0.00008 0.00003
I18 0.00012 -0.00138 -0.00200
I19 -0.00046 -0.00019 -0.00016
I20 -0.00142 -0.01312 0.00034
I21 0.01381 -0.00574 0.00301
I22 -0.00022 -0.00180 0.00237
I23 0.00028 0.00002 0.00024
I24 0.00016 0.00000 0.00078

I8 moved by -0.01292 0.00762 0.00001; energy -235247.479152
Fe1 0.00001 0.00008 0.00084
Fe2 0.00047 0.00047 -0.00004
Fe3 -0.00024 -0.00003 -0.00010
Fe4 0.00051 -0.00047 -0.00002
Ni1 0.00088 0.00004 0.00008
Ni2 -0.00020 0.00015 -0.00005
Ni3 0.00020 -0.00022 0.00021
Ni4 -0.00041 0.00002 -0.00001
Zn1 -0.00002 -0.00032 0.00009
Zn2 0.00032 -0.00060 -0.00090
Zn3 0.00149 0.00056 0.00174
Zn4 -0.01486 0.02937 -0.02299
I1 -0.00044 -0.00011 0.00039
I2 -0.00004 0.00000 0.00011
I3 -0.00039 0.00001 -0.00086
I4 0.00000 -0.00056 0.00007
I5 -0.00159 -0.00024 -0.00259
I6 0.00028 0.00011 -0.00082
I7 -0.00046 0.00018 -0.00033
I8 0.03512 -0.04941 0.02703
I9 -0.00604 -0.00352 -0.00070
I10 -0.00058 0.00110 0.00283
I11 0.00027 0.00013 -0.00052
I12 -0.00018 0.00001 0.00053
I13 -0.00045 0.00011 0.00036
I14 0.00052 0.00000 -0.00018
I15 -0.00017 0.00001 -0.00107
I16 0.00004 0.00053 0.00009
I17 0.00005 -0.00008 0.00000
I18 -0.00037 0.00135 0.00152
I19 -0.00046 -0.00018 -0.00034
I20 0.00064 0.01310 0.00037
I21 -0.01453 0.00685 -0.00328
I22 0.00016 0.00160 -0.00216
I23 0.00034 -0.00002 0.00006
I24 0.00014 0.00000 0.00060

I8 moved by -0.00088 0.00000 0.01497; energy -235247.479152
Fe1 -0.00027 0.00000 0.00037
Fe2 0.00049 0.00049 -0.00068
Fe3 -0.00032 0.00000 -0.00074
Fe4 0.00049 -0.00049 -0.00068
Ni1 0.00083 0.00000 -0.00052
Ni2 0.00018 0.00055 -0.00013
Ni3 -0.00061 0.00000 -0.00016
Ni4 0.00018 -0.00055 -0.00013
Zn1 0.00187 -0.00019 0.00099
Zn2 0.01252 0.02104 0.01880
Zn3 0.00187 0.00019 0.00099
Zn4 0.01252 -0.02104 0.01880
I1 -0.00045 -0.00012 0.00065
I2 -0.00002 0.00000 0.00042
I3 -0.00066 0.00000 -0.00097
I4 0.00004 -0.00044 0.00015
I5 0.00172 0.00000 0.00187
I6 -0.00085 -0.00213 0.00269
I7 -0.00045 0.00020 -0.00003
I8 -0.02686 0.00000 -0.05760
I9 0.00029 0.00028 -0.00061
I10 -0.00068 0.00426 0.00686
I11 0.00021 0.00000 0.00017
I12 -0.00013 0.00000 0.00091
I13 -0.00045 0.00012 0.00065
I14 0.00054 0.00000 0.00014
I15 -0.00057 0.00000 -0.00127
I16 0.00004 0.00044 0.00015
I17 0.00003 0.00000 -0.00012
I18 -0.00085 0.00213 0.00269
I19 -0.00045 -0.00020 -0.00003
I20 -0.00033 0.00000 -0.00103
I21 0.00029 -0.00028 -0.00061
I22 -0.00068 -0.00426 0.00686
I23 0.00035 0.00000 0.00019
I24 0.00018 0.00000 0.00092

I8 moved by 0.00088 0.00000 -0.01497; energy -235247.479131
Fe1 -0.00015 0.00000 0.00078
Fe2 0.00044 0.00045 0.00027
Fe3 -0.00015 0.00000 0.00015
Fe4 0.00044 -0.00045 0.00027
Ni1 0.00097 0.00000 0.00033
Ni2 -0.00024 -0.00013 -0.00005
Ni3 0.00060 0.00000 0.00026
Ni4 -0.00024 0.00013 -0.00005
Zn1 -0.00101 -0.00020 -0.00124
Zn2 -0.01224 -0.02227 -0.01863
Zn3 -0.00101 0.00020 -0.00124
Zn4 -0.01224 0.02227 -0.01863
I1 -0.00045 -0.00011 0.00030
I2 -0.00004 0.00000 0.00000
I3 -0.00025 0.00000 -0.00017
I4 0.00003 -0.00062 0.00002
I5 -0.00232 0.00000 -0.00330
I6 0.00057 0.00211 -0.00311
I7 -0.00047 0.00017 -0.00048
I8 0.02813 0.00000 0.05924
I9 -0.00095 -0.00134 0.00053
I10 0.00062 -0.00417 -0.00684
I11 0.00041 0.00000 -0.00082
I12 -0.00022 0.00000 0.00035
I13 -0.00045 0.00011 0.00030
I14 0.00052 0.00000 -0.00031
I15 0.00012 0.00000 -0.00051
I16 0.00003 0.00062 0.00002
I17 -0.00013 0.00000 0.00015
I18 0.00057 -0.00211 -0.00311
I19 -0.00047 -0.00017 -0.00048
I20 -0.00045 0.00000 0.00173
I21 -0.00095 0.00134 0.00053
I22 0.00062 0.00417 -0.00684
I23 0.00026 0.00000 0.00011
I24 0.00013 0.00000 0.00047

I9 moved by 0.01292 -0.00762 -0.00001; energy -235247.478977
Fe1 -0.00025 0.00005 0.00044
Fe2 0.00044 0.00041 -0.00041
Fe3 -0.00027 0.00003 -0.00054
Fe4 0.00042 -0.00043 -0.00041
Ni1 0.00097 -0.00002 -0.00028
Ni2 -0.00002 0.00008 -0.00031
Ni3 0.00009 -0.00004 -0.00016
Ni4 -0.00007 -0.00010 -0.00026
Zn1 0.00667 -0.00030 0.01002
Zn2 0.04975 -0.00041 -0.01131
Zn3 -0.00191 0.00094 0.00005
Zn4 0.00093 0.00108 0.00347
I1 -0.00044 -0.00015 0.00062
I2 -0.00002 -0.00001 0.00035
I3 -0.00009 -0.00075 -0.00221
I4 -0.00001 -0.00049 0.00016
I5 -0.00029 -0.00006 -0.00061
I6 -0.00012 0.00000 -0.00028
I7 -0.00046 0.00019 -0.00018
I8 0.00743 0.00551 0.00126
I9 -0.08491 0.01177 -0.00549
I10 0.00558 0.00028 -0.00190
I11 0.00032 0.00002 -0.00026
I12 -0.00018 0.00000 0.00071
I13 -0.00045 0.00010 0.00054
I14 0.00054 0.00000 0.00001
I15 -0.00024 -0.00198 0.00182
I16 0.00003 0.00050 0.00016
I17 0.00001 0.00005 0.00030
I18 -0.00014 -0.00002 -0.00018
I19 -0.00045 -0.00018 -0.00015
I20 0.01240 -0.00887 0.00200
I21 -0.00122 -0.00728 -0.00070
I22 0.00551 0.00008 0.00256
I23 0.00035 -0.00003 0.00028
I24 0.00014 0.00001 0.00083

I9 moved by -0.01292 0.00762 0.00001; energy -235247.478991
Fe1 -0.00017 -0.00006 0.00070
Fe2 0.00048 0.00053 0.00000
Fe3 -0.00021 -0.00003 -0.00005
Fe4 0.00051 -0.00051 0.00001
Ni1 0.00084 0.00002 0.00009
Ni2 -0.00004 0.00033 0.00012
Ni3 -0.00008 0.00005 0.00025
Ni4 0.00001 -0.00032 0.00007
Zn1 -0.00573 -0.00017 -0.01038
Zn2 -0.04589 0.00031 0.01107
Zn3 0.00276 -0.00055 -0.00027
Zn4 -0.00020 -0.00063 -0.00319
I1 -0.00046 -0.00007 0.00033
I2 -0.00003 0.00001 0.00006
I3 -0.00083 0.00078 0.00110
I4 0.00008 -0.00057 0.00000
I5 -0.00038 0.00006 -0.00091
I6 -0.00013 0.00005 -0.00023
I7 -0.00046 0.00018 -0.00032
I8 -0.00698 -0.00552 0.00017
I9 0.08101 -0.01312 0.00591
I10 -0.00558 -0.00008 0.00205
I11 0.00030 -0.00002 -0.00041
I12 -0.00017 0.00000 0.00055
I13 -0.00044 0.00012 0.00039
I14 0.00052 0.00000 -0.00019
I15 -0.00019 0.00196 -0.00359
I16 0.00005 0.00056 0.00000
I17 -0.00011 -0.00005 -0.00026
I18 -0.00011 -0.00003 -0.00033
I19 -0.00047 -0.00018 -0.00036
I20 -0.01316 0.00887 -0.00114
I21 0.00054 0.00836 0.00057
I22 -0.00567 -0.00028 -0.00242
I23 0.00026 0.00003 0.00003
I24 0.00016 -0.00001 0.00055

I9 moved by 0.01292 0.00762 -0.00001; energy -235247.478969
Fe1 -0.00009 0.00004 0.00033
Fe2 0.00043 0.00052 -0.00041
Fe3 -0.00020 0.00001 -0.00050
Fe4 0.00041 -0.00051 -0.00041
Ni1 0.00090 -0.00003 -0.00031
Ni2 -0.00003 0.00035 -0.00032
Ni3 -0.00006 -0.00005 -0.00007
Ni4 -0.00007 -0.00033 -0.00026
Zn1 0.00670 -0.00011 0.01007
Zn2 0.04973 -0.00008 -0.01133
Zn3 -0.00193 -0.00053 0.00004
Zn4 0.00092 -0.00062 0.00347
I1 -0.00041 -0.00006 0.00063
I2 -0.00002 0.00000 0.00031
I3 -0.00051 0.00198 0.00216
I4 -0.00001 -0.00056 0.00017
I5 -0.00028 -0.00005 -0.00047
I6 -0.00012 0.00005 -0.00027
I7 -0.00046 0.00019 -0.00018
I8 0.01291 0.00883 0.00248
I9 -0.08485 -0.01274 -0.00569
I10 0.00560 -0.00008 -0.00191
I11 0.00036 0.00003 -0.00021
I12 -0.00019 -0.00001 0.00077
I13 -0.00045 0.00013 0.00054
I14 0.00053 0.00001 0.00006
I15 0.00014 0.00069 -0.00246
I16 0.00003 0.00056 0.00016
I17 0.00000 0.00005 0.00015
I18 -0.00014 -0.00003 -0.00018
I19 -0.00045 -0.00019 -0.00014
I20 0.00687 -0.00555 0.00087
I21 -0.00123 0.00838 -0.00069
I22 0.00551 -0.00025 0.00257
I23 0.00031 -0.00002 0.00023
I24 0.00015 0.00000 0.00078

I9 moved by -0.01292 -0.00762 0.00001; energy -235247.479000
Fe1 -0.00033 -0.00004 0.00081
Fe2 0.00049 0.00042 0.00000
Fe3 -0.00027 -0.00002 -0.00008
Fe4 0.00052 -0.00043 0.00001
Ni1 0.00090 0.00003 0.00013
Ni2 -0.00004 0.00006 0.00013
Ni3 0.00006 0.00006 0.00016
Ni4 0.00001 -0.00008 0.00007
Zn1 -0.00576 -0.00021 -0.01043
Zn2 -0.04587 -0.00073 0.01109
Zn3 0.00277 0.00093 -0.00026
Zn4 -0.00020 0.00109 -0.00319
I1 -0.00048 -0.00016 0.00032
I2 -0.00003 0.00000 0.00011
I3 -0.00037 -0.00197 -0.00329
I4 0.00008 -0.00050 0.00000
I5 -0.00040 0.00005 -0.00105
I6 -0.00013 0.00000 -0.00023
I7 -0.00046 0.00018 -0.00032
I8 -0.01245 -0.00882 -0.00091
I9 0.08094 0.01194 0.00611
I10 -0.00561 0.00026 0.00206
I11 0.00026 -0.00003 -0.00045
I12 -0.00016 0.00001 0.00049
I13 -0.00045 0.00009 0.00040
I14 0.00052 -0.00001 -0.00023
I15 -0.00060 -0.00073 0.00070
I16 0.00005 0.00050 0.00000
I17 -0.00010 -0.00005 -0.00011
I18 -0.00011 -0.00002 -0.00033
I19 -0.00047 -0.00018 -0.00036
I20 -0.00763 0.00556 -0.00015
I21 0.00056 -0.00731 0.00056
I22 -0.00567 0.00008 -0.00243
I23 0.00030 0.00002 0.00007
I24 0.00015 0.00000 0.00061

I9 moved by -0.00088 0.00000 0.01497; energy -235247.478939
Fe1 -0.00012 -0.00008 -0.00001
Fe2 0.00018 0.00047 -0.00085
Fe3 -0.00017 -0.00014 -0.00098
Fe4 0.00039 -0.00046 -0.00073
Ni1 0.00106 0.00014 -0.00072
Ni2 -0.00011 0.00023 -0.00058
Ni3 0.00001 0.00010 -0.00047
Ni4 0.00001 -0.00022 -0.00068
Zn1 0.01765 -0.00024 0.05589
Zn2 -0.01795 -0.00026 0.00935
Zn3 0.00025 0.00018 0.00456
Zn4 0.00077 0.00023 0.00365
I1 -0.00032 -0.00012 0.00118
I2 0.00000 -0.00006 0.00057
I3 -0.00023 0.00495 0.00624
I4 0.00003 -0.00052 0.00041
I5 -0.00042 -0.00007 -0.00051
I6 -0.00019 0.00001 -0.00024
I7 -0.00049 0.00019 0.00002
I8 0.00171 0.00195 0.00017
I9 -0.00068 -0.00074 -0.08332
I10 -0.00331 0.00009 0.00077
I11 0.00031 0.00000 -0.00010
I12 -0.00019 -0.00002 0.00092
I13 -0.00048 0.00012 0.00059
I14 0.00057 0.00005 0.00028
I15 0.00007 -0.00476 0.00575
I16 0.00003 0.00051 0.00032
I17 -0.00012 0.00005 0.00022
I18 -0.00012 -0.00002 -0.00010
I19 -0.00044 -0.00019 0.00000
I20 0.00098 -0.00183 -0.00022
I21 -0.00101 0.00053 -0.00323
I22 0.00188 -0.00009 0.00046
I23 0.00030 0.00000 0.00042
I24 0.00015 0.00002 0.00099

I9 moved by 0.00088 0.00000 -0.01497; energy -235247.478921
Fe1 -0.00029 0.00007 0.00115
Fe2 0.00075 0.00047 0.00044
Fe3 -0.00031 0.00014 0.00039
Fe4 0.00054 -0.00048 0.00033
Ni1 0.00074 -0.00014 0.00053
Ni2 0.00004 0.00019 0.00038
Ni3 0.00000 -0.00009 0.00056
Ni4 -0.00008 -0.00019 0.00048
Zn1 -0.01840 -0.00015 -0.05971
Zn2 0.01864 -0.00020 -0.00880
Zn3 0.00060 0.00021 -0.00478
Zn4 -0.00005 0.00023 -0.00332
I1 -0.00057 -0.00011 -0.00024
I2 -0.00006 0.00006 -0.00015
I3 -0.00066 -0.00508 -0.00756
I4 0.00005 -0.00054 -0.00023
I5 -0.00027 0.00006 -0.00100
I6 -0.00006 0.00005 -0.00026
I7 -0.00043 0.00017 -0.00052
I8 -0.00132 -0.00199 0.00120
I9 0.00164 -0.00033 0.08700
I10 0.00329 0.00009 -0.00062
I11 0.00031 0.00000 -0.00057
I12 -0.00016 0.00002 0.00034
I13 -0.00041 0.00010 0.00035
I14 0.00048 -0.00006 -0.00045
I15 -0.00051 0.00488 -0.00772
I16 0.00004 0.00055 -0.00015
I17 0.00001 -0.00004 -0.00017
I18 -0.00013 -0.00004 -0.00041
I19 -0.00048 -0.00017 -0.00050
I20 -0.00181 0.00187 0.00089
I21 0.00033 0.00055 0.00309
I22 -0.00191 -0.00010 -0.00029
I23 0.00031 0.00000 -0.00012
I24 0.00016 -0.00002 0.00040

I10 moved by 0.01292 -0.00762 -0.00001; energy -235247.478978
Fe1 -0.00023 0.00003 0.00080
Fe2 0.00043 0.00060 0.00000
Fe3 -0.00011 -0.00005 -0.00001
Fe4 0.00049 -0.00061 0.00006
Ni1 0.00083 0.00006 0.00005
Ni2 -0.00004 0.00014 0.00008
Ni3 0.00007 -0.00003 0.00022
Ni4 -0.00008 -0.00015 0.00008
Zn1 0.00099 0.00066 -0.00345
Zn2 0.00656 -0.00030 -0.01001
Zn3 0.04971 -0.00002 0.01123
Zn4 -0.00199 0.00096 -0.00001
I1 -0.00046 -0.00013 0.00049
I2 0.00001 -0.00003 0.00006
I3 0.00680 0.00553 -0.00109
I4 0.00005 -0.00053 -0.00002
I5 -0.00036 0.00002 -0.00089
I6 -0.00013 0.00002 -0.00032
I7 -0.00050 0.00021 -0.00034
I8 0.00020 -0.00198 -0.00201
I9 0.00521 -0.00035 -0.00255
I10 -0.08437 0.01236 0.00578
I11 0.00031 -0.00001 -0.00045
I12 -0.00013 -0.00005 0.00048
I13 -0.00046 0.00012 0.00037
I14 0.00052 0.00002 -0.00019
I15 0.01245 -0.00882 -0.00269
I16 0.00004 0.00054 0.00002
I17 -0.00006 -0.00001 -0.00005
I18 -0.00010 -0.00006 -0.00038
I19 -0.00047 -0.00021 -0.00035
I20 -0.00002 -0.00074 0.00199
I21 0.00529 0.00071 0.00193
I22 -0.00093 -0.00793 0.00072
I23 0.00031 0.00000 0.00006
I24 0.00019 0.00003 0.00038

I10 moved by -0.01292 0.00762 0.00001; energy -235247.478993
Fe1 -0.00019 -0.00003 0.00035
Fe2 0.00050 0.00034 -0.00040
Fe3 -0.00037 0.00005 -0.00056
Fe4 0.00043 -0.00033 -0.00046
Ni1 0.00097 -0.00006 -0.00023
Ni2 -0.00003 0.00028 -0.00026
Ni3 -0.00006 0.00003 -0.00012
Ni4 0.00001 -0.00026 -0.00027
Zn1 -0.00013 -0.00106 0.00322
Zn2 -0.00576 -0.00023 0.01041
Zn3 -0.04571 0.00077 -0.01095
Zn4 0.00270 -0.00051 0.00028
I1 -0.00043 -0.00009 0.00044
I2 -0.00007 0.00003 0.00036
I3 -0.00770 -0.00554 -0.00006
I4 0.00003 -0.00053 0.00018
I5 -0.00032 -0.00002 -0.00063
I6 -0.00012 0.00004 -0.00019
I7 -0.00042 0.00015 -0.00016
I8 0.00027 0.00197 0.00342
I9 -0.00597 -0.00073 0.00248
I10 0.08106 -0.01244 -0.00612
I11 0.00032 0.00001 -0.00021
I12 -0.00022 0.00005 0.00077
I13 -0.00044 0.00011 0.00057
I14 0.00054 -0.00002 0.00001
I15 -0.01288 0.00881 0.00076
I16 0.00003 0.00052 0.00014
I17 -0.00004 0.00001 0.00008
I18 -0.00015 0.00000 -0.00013
I19 -0.00045 -0.00015 -0.00016
I20 -0.00076 0.00078 -0.00130
I21 -0.00590 0.00037 -0.00201
I22 0.00086 0.00775 -0.00053
I23 0.00031 0.00000 0.00023
I24 0.00011 -0.00003 0.00100

I10 moved by 0.01292 0.00762 -0.00001; energy -235247.478979
Fe1 -0.00017 0.00002 0.00076
Fe2 0.00044 0.00036 0.00000
Fe3 -0.00028 -0.00006 -0.00013
Fe4 0.00050 -0.00034 0.00006
Ni1 0.00099 0.00005 0.00015
Ni2 -0.00005 0.00027 0.00007
Ni3 0.00001 -0.00004 0.00025
Ni4 -0.00008 -0.00025 0.00008
Zn1 0.00099 -0.00105 -0.00346
Zn2 0.00661 -0.00014 -0.01010
Zn3 0.04964 0.00033 0.01119
Zn4 -0.00199 -0.00050 -0.00003
I1 -0.00046 -0.00009 0.00050
I2 -0.00003 -0.00002 0.00011
I3 0.01231 0.00884 -0.00222
I4 0.00005 -0.00054 -0.00002
I5 -0.00034 0.00001 -0.00083
I6 -0.00013 0.00005 -0.00032
I7 -0.00050 0.00014 -0.00034
I8 0.00060 0.00070 0.00230
I9 0.00521 -0.00069 -0.00255
I10 -0.08435 -0.01216 0.00594
I11 0.00031 0.00000 -0.00041
I12 -0.00013 -0.00004 0.00031
I13 -0.00046 0.00011 0.00037
I14 0.00056 0.00002 -0.00023
I15 0.00698 -0.00551 -0.00145
I16 0.00004 0.00054 0.00002
I17 -0.00007 -0.00003 -0.00010
I18 -0.00008 0.00001 -0.00038
I19 -0.00047 -0.00015 -0.00035
I20 -0.00046 0.00200 -0.00239
I21 0.00528 0.00036 0.00192
I22 -0.00092 0.00773 0.00074
I23 0.00030 0.00001 0.00002
I24 0.00019 0.00005 0.00053

I10 moved by -0.01292 -0.00762 0.00001; energy -235247.478992
Fe1 -0.00025 -0.00003 0.00039
Fe2 0.00049 0.00059 -0.00040
Fe3 -0.00019 0.00006 -0.00044
Fe4 0.00043 -0.00060 -0.00046
Ni1 0.00081 -0.00005 -0.00033
Ni2 -0.00002 0.00015 -0.00026
Ni3 0.00000 0.00004 -0.00015
Ni4 0.00001 -0.00016 -0.00027
Zn1 -0.00013 0.00066 0.00323
Zn2 -0.00581 -0.00025 0.01051
Zn3 -0.04566 -0.00030 -0.01092
Zn4 0.00270 0.00096 0.00030
I1 -0.00043 -0.00013 0.00044
I2 -0.00003 0.00002 0.00031
I3 -0.01321 -0.00884 0.00094
I4 0.00003 -0.00052 0.00018
I5 -0.00033 -0.00001 -0.00069
I6 -0.00012 0.00001 -0.00019
I7 -0.00042 0.00022 -0.00016
I8 -0.00016 -0.00074 -0.00090
I9 -0.00598 -0.00038 0.00248
I10 0.08107 0.01263 -0.00628
I11 0.00031 0.00000 -0.00026
I12 -0.00022 0.00004 0.00094
I13 -0.00043 0.00012 0.00056
I14 0.00049 -0.00002 0.00006
I15 -0.00742 0.00551 -0.00034
I16 0.00003 0.00053 0.00014
I17 -0.00003 0.00003 0.00014
I18 -0.00017 -0.00007 -0.00013
I19 -0.00045 -0.00022 -0.00016
I20 -0.00029 -0.00198 0.00310
I21 -0.00589 0.00071 -0.00200
I22 0.00085 -0.00792 -0.00054
I23 0.00031 -0.00001 0.00028
I24 0.00011 -0.00005 0.00085

I10 moved by -0.00088 0.00000 0.01497; energy -235247.478907
Fe1 -0.00029 0.00012 -0.00007
Fe2 0.00041 0.00046 -0.00091
Fe3 -0.00037 -0.00006 -0.00096
Fe4 0.00050 -0.00045 -0.00084
Ni1 0.00087 0.00007 -0.00069
Ni2 0.00021 0.00022 -0.00065
Ni3 -0.00016 -0.00013 -0.00053
Ni4 0.00002 -0.00022 -0.00055
Zn1 -0.00005 -0.00020 0.00382
Zn2 -0.01932 -0.00026 0.06152
Zn3 0.01201 0.00015 0.00728
Zn4 0.00088 0.00024 0.00482
I1 -0.00034 -0.00013 0.00047
I2 -0.00001 0.00000 0.00053
I3 -0.00328 -0.00288 -0.00097
I4 0.00001 -0.00051 0.00031
I5 -0.00032 -0.00003 -0.00049
I6 -0.00009 0.00002 -0.00015
I7 -0.00044 0.00019 0.00011
I8 -0.00005 0.00501 0.00768
I9 -0.00301 -0.00054 0.00069
I10 0.01347 0.00026 -0.08821
I11 0.00031 0.00006 -0.00003
I12 -0.00009 0.00003 0.00093
I13 -0.00046 0.00012 0.00067
I14 0.00056 0.00000 0.00024
I15 -0.00314 0.00299 -0.00123
I16 0.00006 0.00052 0.00033
I17 -0.00002 0.00002 0.00027
I18 -0.00029 -0.00002 0.00040
I19 -0.00045 -0.00019 0.00003
I20 -0.00058 -0.00516 0.00743
I21 0.00219 0.00053 0.00036
I22 0.00075 -0.00011 -0.00314
I23 0.00030 -0.00006 0.00048
I24 0.00025 -0.00006 0.00104

I10 moved by 0.00088 0.00000 -0.01497; energy -235247.478926
Fe1 -0.00013 -0.00012 0.00122
Fe2 0.00052 0.00048 0.00052
Fe3 -0.00010 0.00006 0.00039
Fe4 0.00042 -0.00049 0.00044
Ni1 0.00094 -0.00008 0.00051
Ni2 -0.00028 0.00019 0.00046
Ni3 0.00016 0.00012 0.00064
Ni4 -0.00008 -0.00019 0.00036
Zn1 0.00092 -0.00020 -0.00409
Zn2 0.01838 -0.00020 -0.05726
Zn3 -0.01135 0.00025 -0.00772
Zn4 -0.00016 0.00022 -0.00456
I1 -0.00056 -0.00009 0.00046
I2 -0.00005 0.00000 -0.00012
I3 0.00235 0.00287 -0.00013
I4 0.00006 -0.00055 -0.00015
I5 -0.00036 0.00003 -0.00103
I6 -0.00016 0.00004 -0.00037
I7 -0.00048 0.00018 -0.00062
I8 0.00051 -0.00489 -0.00607
I9 0.00234 -0.00053 -0.00078
I10 -0.01169 -0.00006 0.08416
I11 0.00032 -0.00006 -0.00064
I12 -0.00026 -0.00004 0.00031
I13 -0.00043 0.00011 0.00027
I14 0.00050 0.00000 -0.00041
I15 0.00267 -0.00298 -0.00050
I16 0.00001 0.00055 -0.00016
I17 -0.00008 -0.00002 -0.00023
I18 0.00004 -0.00004 -0.00092
I19 -0.00047 -0.00017 -0.00053
I20 -0.00017 0.00504 -0.00652
I21 -0.00284 0.00054 -0.00045
I22 -0.00083 -0.00008 0.00336
I23 0.00031 0.00006 -0.00019
I24 0.00005 0.00006 0.00032

I11 moved by 0.01292 -0.00762 -0.00001; energy -235247.479160
Fe1 -0.00119 0.00044 0.00067
Fe2 0.00049 0.00047 -0.00020
Fe3 -0.00047 0.00013 -0.00027
Fe4 0.00047 -0.00047 -0.00025
Ni1 0.00091 -0.00001 -0.00006
Ni2 0.00456 -0.00243 0.00001
Ni3 0.01068 -0.00263 -0.00758
Ni4 0.00643 -0.00639 0.00599
Zn1 0.00043 -0.00021 -0.00012
Zn2 0.00044 -0.00025 0.00015
Zn3 0.00040 0.00021 -0.00011
Zn4 0.00035 0.00027 0.00021
I1 -0.00047 -0.00007 0.00050
I2 -0.00011 0.00003 0.00023
I3 -0.00045 0.00000 -0.00057
I4 0.00757 0.00580 0.00112
I5 0.00461 0.00144 0.00647
I6 -0.00298 0.00135 0.00001
I7 -0.00057 0.00026 -0.00023
I8 0.00026 -0.00014 0.00062
I9 -0.00032 -0.00051 -0.00007
I10 -0.00003 0.00009 0.00006
I11 -0.04779 0.02638 0.00109
I12 -0.00016 -0.00001 0.00064
I13 -0.00043 0.00011 0.00045
I14 0.00154 0.00003 0.00115
I15 -0.00023 0.00000 -0.00088
I16 0.01744 -0.00958 0.00005
I17 -0.00086 0.00035 0.00000
I18 0.00114 -0.00521 -0.00802
I19 -0.00005 -0.00110 -0.00150
I20 -0.00042 0.00003 0.00041
I21 -0.00029 0.00050 -0.00007
I22 -0.00004 -0.00010 0.00013
I23 -0.00098 -0.00881 -0.00071
I24 0.00012 -0.00001 0.00064

I11 moved by -0.01292 0.00762 0.00001; energy -235247.479152
Fe1 0.00077 -0.00045 0.00049
Fe2 0.00043 0.00048 -0.00021
Fe3 -0.00001 -0.00014 -0.00031
Fe4 0.00046 -0.00047 -0.00016
Ni1 0.00089 0.00001 -0.00013
Ni2 -0.00460 0.00288 -0.00019
Ni3 -0.00976 0.00264 0.00701
Ni4 -0.00693 0.00675 -0.00680
Zn1 0.00042 -0.00019 -0.00011
Zn2 0.00027 -0.00021 0.00013
Zn3 0.00045 0.00019 -0.00011
Zn4 0.00036 0.00019 0.00006
I1 -0.00042 -0.00014 0.00042
I2 0.00006 -0.00003 0.00018
I3 -0.00045 0.00000 -0.00057
I4 -0.00748 -0.00688 -0.00098
I5 -0.00530 -0.00147 -0.00806
I6 0.00268 -0.00136 -0.00041
I7 -0.00034 0.00014 -0.00027
I8 0.00018 0.00013 0.00079
I9 -0.00035 -0.00057 -0.00007
I10 -0.00004 0.00010 0.00014
I11 0.04794 -0.02713 -0.00039
I12 -0.00020 0.00001 0.00063
I13 -0.00047 0.00010 0.00047
I14 -0.00048 -0.00003 -0.00126
I15 -0.00022 0.00000 -0.00090
I16 -0.01734 0.01068 0.00007
I17 0.00076 -0.00034 0.00001
I18 -0.00142 0.00512 0.00744
I19 -0.00087 0.00075 0.00105
I20 -0.00036 -0.00003 0.00030
I21 -0.00038 0.00057 -0.00007
I22 -0.00003 -0.00009 0.00007
I23 0.00158 0.00879 0.00099
I24 0.00019 0.00001 0.00073

I11 moved by -0.00088 0.00000 0.01497; energy -235247.479053
Fe1 -0.00030 0.00000 0.00307
Fe2 0.00037 0.00040 -0.00043
Fe3 -0.00027 0.00000 -0.00072
Fe4 0.00037 -0.00040 -0.00043
Ni1 0.00097 0.00000 -0.00027
Ni2 0.00351 0.00695 0.01305
Ni3 -0.00928 0.00000 0.01448
Ni4 0.00351 -0.00695 0.01305
Zn1 0.00053 -0.00019 -0.00055
Zn2 0.00020 -0.00052 -0.00037
Zn3 0.00053 0.00019 -0.00055
Zn4 0.00020 0.00052 -0.00037
I1 -0.00054 0.00005 0.00066
I2 0.00001 0.00000 0.00007
I3 -0.00054 0.00000 -0.00039
I4 -0.00025 -0.00215 -0.00283
I5 0.00773 0.00000 0.00841
I6 -0.00436 -0.00772 0.00988
I7 -0.00119 -0.00124 0.00173
I8 0.00044 0.00000 0.00124
I9 -0.00022 -0.00049 0.00018
I10 -0.00015 0.00014 0.00040
I11 0.00427 0.00000 -0.06781
I12 -0.00018 0.00000 0.00069
I13 -0.00054 -0.00005 0.00066
I14 0.00201 0.00000 0.00162
I15 -0.00031 0.00000 -0.00072
I16 -0.00025 0.00215 -0.00283
I17 0.00004 0.00000 -0.00214
I18 -0.00436 0.00772 0.00988
I19 -0.00119 0.00124 0.00173
I20 -0.00028 0.00000 0.00037
I21 -0.00022 0.00049 0.00018
I22 -0.00015 -0.00014 0.00040
I23 -0.00046 0.00000 -0.00225
I24 0.00035 0.00000 0.00092

I11 moved by 0.00088 0.00000 -0.01497; energy -235247.479057
Fe1 -0.00013 0.00000 -0.00189
Fe2 0.00055 0.00054 0.00002
Fe3 -0.00021 0.00000 0.00013
Fe4 0.00055 -0.00054 0.00002
Ni1 0.00083 0.00000 0.00008
Ni2 -0.00380 -0.00696 -0.01348
Ni3 0.00996 0.00000 -0.01476
Ni4 -0.00380 0.00696 -0.01348
Zn1 0.00032 -0.00020 0.00031
Zn2 0.00051 0.00007 0.00064
Zn3 0.00032 0.00020 0.00031
Zn4 0.00051 -0.00007 0.00064
I1 -0.00036 -0.00026 0.00026
I2 -0.00005 0.00000 0.00034
I3 -0.00036 0.00000 -0.00074
I4 0.00034 0.00107 0.00295
I5 -0.00860 0.00000 -0.01013
I6 0.00420 0.00797 -0.01061
I7 0.00024 0.00156 -0.00212
I8 0.00001 0.00000 0.00019
I9 -0.00045 -0.00058 -0.00031
I10 0.00008 0.00005 -0.00020
I11 -0.00386 0.00000 0.06854
I12 -0.00018 0.00000 0.00059
I13 -0.00036 0.00026 0.00026
I14 -0.00090 0.00000 -0.00169
I15 -0.00014 0.00000 -0.00105
I16 0.00034 -0.00107 0.00295
I17 -0.00015 0.00000 0.00216
I18 0.00420 -0.00797 -0.01061
I19 0.00024 -0.00156 -0.00212
I20 -0.00049 0.00000 0.00036
I21 -0.00045 0.00058 -0.00031
I22 0.00008 -0.00005 -0.00020
I23 0.00106 0.00000 0.00251
I24 -0.00003 0.00000 0.00045

I12 moved by 0.01292 -0.00762 -0.00001; energy -235247.479160
Fe1 -0.00004 -0.00009 0.00055
Fe2 0.00261 -0.00213 0.00039
Fe3 -0.00124 0.00046 -0.00026
Fe4 0.00692 -0.00944 -0.00921
Ni1 0.01044 -0.00278 0.00649
Ni2 -0.00019 0.00030 -0.00011
Ni3 0.00004 0.00010 0.00009
Ni4 -0.00008 -0.00030 -0.00018
Zn1 0.00041 -0.00017 -0.00017
Zn2 0.00037 -0.00021 0.00009
Zn3 0.00042 0.00009 -0.00016
Zn4 0.00039 0.00021 0.00009
I1 0.00763 0.00642 -0.00045
I2 -0.00045 0.00041 0.00053
I3 0.00054 0.00016 -0.00197
I4 0.00004 -0.00050 -0.00008
I5 -0.00033 0.00002 -0.00080
I6 -0.00016 0.00004 -0.00024
I7 -0.00298 0.00123 -0.00077
I8 0.00022 -0.00001 0.00075
I9 -0.00034 -0.00054 -0.00007
I10 0.00004 0.00009 0.00015
I11 0.00034 -0.00001 -0.00032
I12 -0.04563 0.02915 0.00414
I13 0.01777 -0.01062 0.00037
I14 0.00454 0.00107 -0.00564
I15 -0.00032 0.00006 -0.00099
I16 0.00006 0.00052 0.00009
I17 -0.00003 -0.00001 0.00002
I18 -0.00014 -0.00005 -0.00019
I19 0.00064 -0.00448 0.00597
I20 -0.00038 0.00000 0.00038
I21 -0.00035 0.00055 -0.00008
I22 -0.00001 -0.00010 0.00019
I23 0.00027 0.00000 0.00033
I24 -0.00101 -0.00943 0.00108

I12 moved by -0.01292 0.00762 0.00001; energy -235247.479164
Fe1 -0.00038 0.00009 0.00060
Fe2 -0.00170 0.00300 -0.00076
Fe3 0.00076 -0.00046 -0.00030
Fe4 -0.00564 0.00779 0.00816
Ni1 -0.00951 0.00277 -0.00732
Ni2 0.00012 0.00011 -0.00008
Ni3 -0.00003 -0.00009 0.00000
Ni4 0.00001 -0.00011 -0.00001
Zn1 0.00044 -0.00023 -0.00006
Zn2 0.00034 -0.00024 0.00019
Zn3 0.00044 0.00031 -0.00006
Zn4 0.00032 0.00025 0.00018
I1 -0.00855 -0.00663 0.00136
I2 0.00040 -0.00040 -0.00014
I3 -0.00146 -0.00017 0.00086
I4 0.00005 -0.00056 0.00024
I5 -0.00035 -0.00002 -0.00072
I6 -0.00010 0.00001 -0.00026
I7 0.00210 -0.00082 0.00035
I8 0.00022 0.00001 0.00067
I9 -0.00033 -0.00053 -0.00006
I10 -0.00011 0.00010 0.00004
I11 0.00029 0.00001 -0.00032
I12 0.04581 -0.02846 -0.00154
I13 -0.01873 0.01083 0.00051
I14 -0.00344 -0.00106 0.00544
I15 -0.00013 -0.00006 -0.00080
I16 0.00003 0.00055 0.00007
I17 -0.00007 0.00001 0.00000
I18 -0.00013 -0.00001 -0.00031
I19 -0.00152 0.00413 -0.00651
I20 -0.00039 0.00000 0.00034
I21 -0.00032 0.00052 -0.00004
I22 -0.00006 -0.00009 0.00001
I23 0.00035 0.00000 -0.00003
I24 0.00130 0.00944 0.00028

I12 moved by -0.00088 0.00000 0.01497; energy -235247.479135
Fe1 -0.00013 0.00000 0.00016
Fe2 -0.00587 -0.01001 0.01314
Fe3 0.00015 0.00000 0.00305
Fe4 -0.00587 0.01001 0.01314
Ni1 0.00928 0.00000 0.01437
Ni2 -0.00005 0.00025 -0.00045
Ni3 -0.00001 0.00000 -0.00030
Ni4 -0.00005 -0.00025 -0.00045
Zn1 0.00027 -0.00062 -0.00047
Zn2 0.00036 -0.00020 -0.00045
Zn3 0.00027 0.00062 -0.00047
Zn4 0.00036 0.00020 -0.00045
I1 -0.00193 0.00024 -0.00240
I2 0.00036 0.00000 -0.00182
I3 -0.00219 0.00000 0.00172
I4 0.00008 -0.00056 0.00030
I5 -0.00039 0.00000 -0.00057
I6 -0.00012 0.00004 -0.00004
I7 0.00381 0.00608 0.00747
I8 0.00033 0.00000 0.00100
I9 -0.00021 -0.00048 0.00021
I10 -0.00032 -0.00006 0.00039
I11 0.00032 0.00000 -0.00026
I12 0.00630 0.00000 -0.05778
I13 -0.00193 -0.00024 -0.00240
I14 -0.00525 0.00000 0.00773
I15 -0.00024 0.00000 -0.00102
I16 0.00008 0.00056 0.00030
I17 -0.00005 0.00000 0.00013
I18 -0.00012 -0.00004 -0.00004
I19 0.00381 -0.00608 0.00747
I20 -0.00028 0.00000 0.00059
I21 -0.00021 0.00048 0.00021
I22 -0.00032 0.00006 0.00039
I23 0.00029 0.00000 0.00040
I24 -0.00050 0.00000 -0.00282

I12 moved by 0.00088 0.00000 -0.01497; energy -235247.479108
Fe1 -0.00027 0.00000 0.00099
Fe2 0.00713 0.01150 -0.01376
Fe3 -0.00064 0.00000 -0.00363
Fe4 0.00713 -0.01150 -0.01376
Ni1 -0.00800 0.00000 -0.01479
Ni2 -0.00003 0.00017 0.00025
Ni3 0.00003 0.00000 0.00039
Ni4 -0.00003 -0.00017 0.00025
Zn1 0.00057 0.00021 0.00024
Zn2 0.00036 -0.00026 0.00072
Zn3 0.00057 -0.00021 0.00024
Zn4 0.00036 0.00026 0.00072
I1 0.00097 -0.00045 0.00333
I2 -0.00043 0.00000 0.00206
I3 0.00122 0.00000 -0.00278
I4 0.00002 -0.00052 -0.00014
I5 -0.00031 0.00000 -0.00092
I6 -0.00015 -0.00001 -0.00046
I7 -0.00476 -0.00587 -0.00816
I8 0.00011 0.00000 0.00043
I9 -0.00046 -0.00059 -0.00035
I10 0.00024 0.00025 -0.00018
I11 0.00030 0.00000 -0.00037
I12 -0.00667 0.00000 0.06042
I13 0.00097 0.00045 0.00333
I14 0.00666 0.00000 -0.00792
I15 -0.00021 0.00000 -0.00077
I16 0.00002 0.00052 -0.00014
I17 -0.00005 0.00000 -0.00012
I18 -0.00015 0.00001 -0.00046
I19 -0.00476 0.00587 -0.00816
I20 -0.00049 0.00000 0.00013
I21 -0.00046 0.00059 -0.00035
I22 0.00024 -0.00025 -0.00018
I23 0.00035 0.00000 -0.00012
I24 0.00063 0.00000 0.00399

I14 moved by 0.01292 -0.00762 -0.00001; energy -235247.479161
Fe1 -0.00006 0.00001 0.00056
Fe2 0.00501 -0.00665 -0.00758
Fe3 0.01375 -0.00099 0.01169
Fe4 0.00173 -0.00320 0.00086
Ni1 -0.00002 0.00064 0.00005
Ni2 -0.00010 0.00013 -0.00009
Ni3 0.00000 0.00011 0.00002
Ni4 -0.00017 -0.00020 -0.00018
Zn1 0.00034 -0.00009 -0.00019
Zn2 0.00038 -0.00024 0.00010
Zn3 0.00049 0.00012 -0.00009
Zn4 0.00034 0.00024 0.00009
I1 -0.00393 -0.00004 0.00067
I2 -0.00123 -0.00885 -0.00063
I3 -0.00039 -0.00021 -0.00047
I4 -0.00010 -0.00052 0.00008
I5 -0.00024 -0.00006 -0.00076
I6 -0.00015 0.00004 -0.00026
I7 0.00768 0.00730 -0.00065
I8 0.00023 0.00000 0.00072
I9 -0.00034 -0.00055 -0.00011
I10 -0.00006 0.00015 0.00013
I11 0.00133 0.00001 0.00098
I12 0.00400 0.00062 -0.00413
I13 0.00083 -0.00438 0.00593
I14 -0.04848 0.02560 -0.00428
I15 -0.00024 0.00007 -0.00096
I16 0.00069 -0.00050 -0.00148
I17 -0.00005 0.00000 0.00002
I18 -0.00013 -0.00003 -0.00022
I19 0.01990 -0.01053 -0.00060
I20 -0.00038 0.00000 0.00039
I21 -0.00032 0.00054 0.00000
I22 -0.00001 -0.00015 0.00012
I23 0.00023 0.00004 0.00022
I24 -0.00049 0.00158 0.00005

I14 moved by -0.01292 0.00762 0.00001; energy -235247.479146
Fe1 -0.00036 0.00000 0.00059
Fe2 -0.00436 0.00827 0.00780
Fe3 -0.01333 0.00107 -0.01150
Fe4 -0.00084 0.00227 -0.00123
Ni1 0.00184 -0.00062 -0.00024
Ni2 0.00004 0.00029 -0.00010
Ni3 0.00001 -0.00012 0.00007
Ni4 0.00010 -0.00021 0.00000
Zn1 0.00052 -0.00030 -0.00003
Zn2 0.00033 -0.00022 0.00018
Zn3 0.00035 0.00027 -0.00013
Zn4 0.00038 0.00021 0.00019
I1 0.00320 -0.00025 0.00011
I2 0.00116 0.00873 0.00088
I3 -0.00051 0.00022 -0.00067
I4 0.00019 -0.00056 0.00010
I5 -0.00046 0.00006 -0.00073
I6 -0.00012 0.00000 -0.00024
I7 -0.00842 -0.00700 0.00014
I8 0.00021 0.00000 0.00070
I9 -0.00033 -0.00052 -0.00002
I10 -0.00001 0.00004 0.00006
I11 -0.00072 -0.00001 -0.00165
I12 -0.00432 -0.00055 0.00561
I13 -0.00194 0.00462 -0.00492
I14 0.04915 -0.02599 0.00282
I15 -0.00021 -0.00009 -0.00082
I16 -0.00060 0.00157 0.00160
I17 -0.00005 0.00000 -0.00001
I18 -0.00014 -0.00001 -0.00029
I19 -0.02106 0.01022 0.00023
I20 -0.00040 0.00000 0.00033
I21 -0.00035 0.00053 -0.00014
I22 -0.00006 -0.00003 0.00008
I23 0.00041 -0.00004 0.00005
I24 0.00071 -0.00186 0.00119

I14 moved by -0.00088 0.00000 0.01497; energy -235247.479081
Fe1 -0.00055 0.00000 0.00033
Fe2 -0.00541 0.01123 0.01380
Fe3 0.01614 0.00000 0.01698
Fe4 -0.00541 -0.01123 0.01380
Ni1 0.00080 0.00000 0.00282
Ni2 0.00022 -0.00012 -0.00025
Ni3 -0.00001 0.00000 -0.00039
Ni4 0.00022 0.00012 -0.00025
Zn1 0.00054 -0.00046 -0.00069
Zn2 0.00026 -0.00024 -0.00041
Zn3 0.00054 0.00046 -0.00069
Zn4 0.00026 0.00024 -0.00041
I1 0.00219 0.00563 0.00766
I2 0.00031 0.00000 -0.00303
I3 -0.00067 0.00000 -0.00001
I4 -0.00088 -0.00194 0.00225
I5 -0.00036 0.00000 -0.00027
I6 -0.00017 0.00005 -0.00018
I7 -0.00118 0.00008 -0.00332
I8 0.00033 0.00000 0.00094
I9 -0.00020 -0.00050 0.00028
I10 -0.00019 0.00006 0.00041
I11 0.00163 0.00000 0.00130
I12 -0.00682 0.00000 0.00863
I13 0.00219 -0.00563 0.00766
I14 -0.00023 0.00000 -0.06511
I15 -0.00032 0.00000 -0.00086
I16 -0.00088 0.00194 0.00225
I17 0.00000 0.00000 0.00004
I18 -0.00017 -0.00005 -0.00018
I19 -0.00118 -0.00008 -0.00332
I20 -0.00028 0.00000 0.00058
I21 -0.00020 0.00050 0.00028
I22 -0.00019 -0.00006 0.00041
I23 0.00036 0.00000 0.00004
I24 -0.00069 0.00000 -0.00112

I14 moved by 0.00088 0.00000 -0.01497; energy -235247.479086
Fe1 0.00019 0.00000 0.00083
Fe2 0.00601 -0.00978 -0.01397
Fe3 -0.01596 0.00000 -0.01734
Fe4 0.00601 0.00978 -0.01397
Ni1 0.00100 0.00000 -0.00300
Ni2 -0.00033 0.00058 0.00004
Ni3 0.00004 0.00000 0.00051
Ni4 -0.00033 -0.00058 0.00004
Zn1 0.00027 0.00009 0.00050
Zn2 0.00047 -0.00021 0.00070
Zn3 0.00027 -0.00009 0.00050
Zn4 0.00047 0.00021 0.00070
I1 -0.00329 -0.00581 -0.00640
I2 -0.00041 0.00000 0.00296
I3 -0.00021 0.00000 -0.00114
I4 0.00103 0.00091 -0.00220
I5 -0.00033 0.00000 -0.00125
I6 -0.00010 -0.00002 -0.00031
I7 0.00053 0.00018 0.00270
I8 0.00011 0.00000 0.00048
I9 -0.00048 -0.00058 -0.00043
I10 0.00011 0.00014 -0.00022
I11 -0.00105 0.00000 -0.00199
I12 0.00640 0.00000 -0.00669
I13 -0.00329 0.00581 -0.00640
I14 0.00193 0.00000 0.06440
I15 -0.00011 0.00000 -0.00096
I16 0.00103 -0.00091 -0.00220
I17 -0.00010 0.00000 -0.00005
I18 -0.00010 0.00002 -0.00031
I19 0.00053 -0.00018 0.00270
I20 -0.00050 0.00000 0.00014
I21 -0.00048 0.00058 -0.00043
I22 0.00011 -0.00014 -0.00022
I23 0.00028 0.00000 0.00027
I24 0.00029 0.00000 0.00203

I15 moved by 0.01292 -0.00762 -0.00001; energy -235247.479160
Fe1 -0.00021 -0.00003 0.00074
Fe2 0.00065 0.00053 -0.00015
Fe3 -0.00046 -0.00009 -0.00001
Fe4 0.00085 -0.00064 -0.00009
Ni1 0.00066 0.00025 0.00008
Ni2 -0.00008 0.00020 0.00006
Ni3 0.00003 0.00004 0.00020
Ni4 -0.00003 -0.00020 0.00004
Zn1 0.00059 0.00034 -0.00126
Zn2 -0.00071 -0.00059 0.00197
Zn3 0.01514 -0.02727 -0.02198
Zn4 0.00079 0.00034 0.00035
I1 -0.00032 -0.00144 0.00216
I2 -0.00001 -0.00012 -0.00002
I3 -0.00149 -0.01312 -0.00056
I4 0.00004 -0.00054 0.00002
I5 -0.00034 -0.00001 -0.00084
I6 -0.00012 0.00003 -0.00032
I7 -0.00046 0.00018 -0.00026
I8 0.00017 -0.00001 0.00042
I9 0.00020 -0.00153 0.00266
I10 0.01409 -0.00617 -0.00302
I11 0.00031 0.00000 -0.00041
I12 -0.00027 0.00006 0.00060
I13 -0.00082 -0.00012 -0.00027
I14 0.00048 0.00001 -0.00019
I15 -0.03441 0.04762 0.02424
I16 0.00004 0.00053 0.00000
I17 -0.00005 0.00000 -0.00005
I18 -0.00012 -0.00004 -0.00036
I19 -0.00041 -0.00016 -0.00027
I20 -0.00044 0.00000 0.00019
I21 -0.00053 -0.00115 -0.00229
I22 0.00568 0.00289 -0.00056
I23 0.00031 0.00000 0.00007
I24 0.00128 0.00019 -0.00091

I15 moved by -0.01292 0.00762 0.00001; energy -235247.479160
Fe1 -0.00021 0.00003 0.00040
Fe2 0.00027 0.00042 -0.00024
Fe3 -0.00002 0.00009 -0.00056
Fe4 0.00007 -0.00031 -0.00031
Ni1 0.00115 -0.00025 -0.00027
Ni2 0.00001 0.00021 -0.00024
Ni3 -0.00003 -0.00004 -0.00010
Ni4 -0.00003 -0.00022 -0.00022
Zn1 0.00037 -0.00053 0.00090
Zn2 0.00142 0.00014 -0.00172
Zn3 -0.01470 0.02929 0.02299
Zn4 -0.00007 0.00011 -0.00007
I1 -0.00057 0.00123 -0.00125
I2 -0.00004 0.00012 0.00043
I3 0.00058 0.01310 -0.00057
I4 0.00003 -0.00053 0.00014
I5 -0.00034 0.00001 -0.00068
I6 -0.00013 0.00003 -0.00019
I7 -0.00046 0.00018 -0.00025
I8 0.00028 0.00001 0.00101
I9 -0.00089 0.00047 -0.00280
I10 -0.01422 0.00640 0.00336
I11 0.00031 0.00000 -0.00026
I12 -0.00008 -0.00006 0.00067
I13 -0.00007 0.00037 0.00122
I14 0.00057 -0.00001 0.00001
I15 0.03430 -0.04952 -0.02720
I16 0.00004 0.00053 0.00016
I17 -0.00005 0.00000 0.00009
I18 -0.00013 -0.00002 -0.00016
I19 -0.00051 -0.00021 -0.00023
I20 -0.00033 0.00000 0.00054
I21 -0.00013 0.00221 0.00215
I22 -0.00574 -0.00307 0.00074
I23 0.00031 0.00000 0.00023
I24 -0.00096 -0.00017 0.00225

I15 moved by -0.00088 0.00000 0.01497; energy -235247.479075
Fe1 -0.00010 0.00000 0.00013
Fe2 0.00023 0.00022 -0.00037
Fe3 -0.00019 0.00000 -0.00062
Fe4 0.00023 -0.00022 -0.00037
Ni1 0.00158 0.00000 -0.00039
Ni2 -0.00007 0.00026 -0.00050
Ni3 -0.00001 0.00000 -0.00032
Ni4 -0.00007 -0.00026 -0.00050
Zn1 -0.01315 -0.02434 0.02045
Zn2 -0.00103 -0.00020 0.00113
Zn3 -0.01315 0.02434 0.02045
Zn4 -0.00103 0.00020 0.00113
I1 0.00008 -0.00231 0.00343
I2 0.00009 0.00000 0.00079
I3 -0.00039 0.00000 -0.00192
I4 0.00003 -0.00053 0.00029
I5 -0.00036 0.00000 -0.00052
I6 -0.00012 0.00001 -0.00009
I7 -0.00049 0.00028 -0.00015
I8 0.00043 0.00000 0.00036
I9 0.00032 -0.00482 0.00678
I10 -0.00204 0.00157 -0.00024
I11 0.00032 0.00000 -0.00016
I12 -0.00028 0.00000 0.00055
I13 0.00008 0.00231 0.00343
I14 0.00052 0.00000 0.00000
I15 0.03233 0.00000 -0.06300
I16 0.00003 0.00053 0.00029
I17 -0.00005 0.00000 0.00019
I18 -0.00012 -0.00001 -0.00009
I19 -0.00049 -0.00028 -0.00015
I20 -0.00004 0.00000 -0.00001
I21 0.00032 0.00482 0.00678
I22 -0.00204 -0.00157 -0.00024
I23 0.00030 0.00000 0.00036
I24 -0.00165 0.00000 0.00307

I15 moved by 0.00088 0.00000 -0.01497; energy -235247.479104
Fe1 -0.00032 0.00000 0.00103
Fe2 0.00070 0.00074 -0.00004
Fe3 -0.00028 0.00000 0.00004
Fe4 0.00070 -0.00074 -0.00004
Ni1 0.00020 0.00000 0.00020
Ni2 0.00000 0.00015 0.00031
Ni3 0.00001 0.00000 0.00042
Ni4 0.00000 -0.00015 0.00031
Zn1 0.01352 0.02299 -0.02046
Zn2 0.00175 -0.00026 -0.00083
Zn3 0.01352 -0.02299 -0.02046
Zn4 0.00175 0.00026 -0.00083
I1 -0.00100 0.00216 -0.00259
I2 -0.00015 0.00000 -0.00039
I3 -0.00053 0.00000 0.00080
I4 0.00005 -0.00053 -0.00013
I5 -0.00031 0.00000 -0.00100
I6 -0.00013 0.00004 -0.00043
I7 -0.00043 0.00008 -0.00035
I8 0.00001 0.00000 0.00106
I9 -0.00097 0.00365 -0.00674
I10 0.00195 -0.00137 0.00038
I11 0.00030 0.00000 -0.00050
I12 -0.00007 0.00000 0.00072
I13 -0.00100 -0.00216 -0.00259
I14 0.00054 0.00000 -0.00017
I15 -0.03184 0.00000 0.06079
I16 0.00005 0.00053 -0.00013
I17 -0.00005 0.00000 -0.00016
I18 -0.00013 -0.00004 -0.00043
I19 -0.00043 -0.00008 -0.00035
I20 -0.00073 0.00000 0.00072
I21 -0.00097 -0.00365 -0.00674
I22 0.00195 0.00137 0.00038
I23 0.00031 0.00000 -0.00006
I24 0.00203 0.00000 -0.00178

I17 moved by 0.01292 -0.00762 -0.00001; energy -235247.479161
Fe1 -0.00116 0.00045 0.00064
Fe2 0.00048 0.00046 -0.00020
Fe3 -0.00024 0.00000 -0.00028
Fe4 0.00046 -0.00045 -0.00018
Ni1 0.00087 -0.00002 -0.00012
Ni2 0.00462 -0.00231 -0.00007
Ni3 0.00920 -0.00267 -0.00646
Ni4 0.00675 -0.00689 0.00635
Zn1 0.00046 -0.00022 -0.00008
Zn2 0.00035 -0.00018 0.00020
Zn3 0.00043 0.00021 -0.00012
Zn4 0.00039 0.00008 0.00018
I1 -0.00046 -0.00013 0.00049
I2 0.00010 -0.00006 0.00020
I3 -0.00045 -0.00001 -0.00059
I4 0.00144 -0.00568 -0.00754
I5 -0.00159 -0.00885 -0.00165
I6 0.01730 -0.01023 -0.00014
I7 -0.00046 0.00020 -0.00023
I8 0.00012 0.00008 0.00077
I9 -0.00031 -0.00054 -0.00015
I10 -0.00004 0.00009 0.00011
I11 -0.00050 0.00034 -0.00028
I12 -0.00016 -0.00001 0.00063
I13 -0.00048 0.00012 0.00046
I14 0.00051 0.00001 -0.00003
I15 -0.00022 0.00000 -0.00089
I16 -0.00264 0.00196 0.00016
I17 -0.04754 0.02589 -0.00184
I18 0.00744 0.00639 0.00086
I19 -0.00047 -0.00018 -0.00028
I20 0.00073 0.00022 0.00201
I21 -0.00025 0.00054 -0.00010
I22 -0.00006 -0.00007 0.00013
I23 0.00522 0.00146 0.00739
I24 0.00017 0.00002 0.00065

I17 moved by -0.01292 0.00762 0.00001; energy -235247.479162
Fe1 0.00074 -0.00045 0.00050
Fe2 0.00045 0.00048 -0.00020
Fe3 -0.00023 0.00000 -0.00029
Fe4 0.00047 -0.00049 -0.00023
Ni1 0.00093 0.00002 -0.00006
Ni2 -0.00472 0.00269 -0.00012
Ni3 -0.01009 0.00268 0.00720
Ni4 -0.00640 0.00572 -0.00593
Zn1 0.00039 -0.00018 -0.00014
Zn2 0.00036 -0.00028 0.00009
Zn3 0.00042 0.00019 -0.00011
Zn4 0.00033 0.00038 0.00010
I1 -0.00044 -0.00009 0.00043
I2 -0.00015 0.00007 0.00022
I3 -0.00045 0.00001 -0.00055
I4 -0.00134 0.00465 0.00777
I5 0.00093 0.00887 0.00015
I6 -0.01755 0.01024 -0.00031
I7 -0.00045 0.00017 -0.00025
I8 0.00033 -0.00008 0.00064
I9 -0.00036 -0.00053 0.00001
I10 -0.00003 0.00010 0.00008
I11 0.00112 -0.00035 -0.00035
I12 -0.00020 0.00001 0.00064
I13 -0.00042 0.00009 0.00046
I14 0.00054 -0.00001 -0.00011
I15 -0.00023 0.00000 -0.00089
I16 0.00276 -0.00084 -0.00010
I17 0.04787 -0.02518 0.00053
I18 -0.00771 -0.00643 -0.00135
I19 -0.00045 -0.00019 -0.00020
I20 -0.00152 -0.00023 -0.00134
I21 -0.00042 0.00053 -0.00004
I22 -0.00001 -0.00012 0.00006
I23 -0.00460 -0.00143 -0.00703
I24 0.00014 -0.00002 0.00071

I17 moved by -0.00088 0.00000 0.01497; energy -235247.479085
Fe1 -0.00031 0.00000 0.00312
Fe2 0.00052 0.00062 -0.00057
Fe3 -0.00026 0.00000 -0.00054
Fe4 0.00052 -0.00062 -0.00057
Ni1 0.00074 0.00000 -0.00044
Ni2 0.00358 0.00721 0.01332
Ni3 -0.00917 0.00000 0.01452
Ni4 0.00358 -0.00721 0.01332
Zn1 0.00044 -0.00016 -0.00055
Zn2 0.00043 0.00019 -0.00014
Zn3 0.00044 0.00016 -0.00055
Zn4 0.00043 -0.00019 -0.00014
I1 -0.00042 -0.00016 0.00063
I2 -0.00001 0.00000 0.00068
I3 -0.00054 0.00000 -0.00036
I4 -0.00429 0.00734 0.01026
I5 -0.00115 0.00000 -0.00340
I6 -0.00053 0.00169 -0.00325
I7 -0.00047 0.00018 -0.00021
I8 0.00025 0.00000 0.00056
I9 -0.00010 -0.00068 0.00013
I10 -0.00014 0.00004 0.00034
I11 0.00036 0.00000 -0.00248
I12 -0.00017 0.00000 0.00077
I13 -0.00042 0.00016 0.00063
I14 0.00055 0.00000 -0.00003
I15 -0.00030 0.00000 -0.00072
I16 -0.00429 -0.00734 0.01026
I17 0.00190 0.00000 -0.06462
I18 -0.00053 -0.00169 -0.00325
I19 -0.00047 -0.00018 -0.00021
I20 0.00144 0.00000 0.00268
I21 -0.00010 0.00068 0.00013
I22 -0.00014 -0.00004 0.00034
I23 0.00849 0.00000 0.00945
I24 0.00011 0.00000 0.00086

I17 moved by 0.00088 0.00000 -0.01497; energy -235247.479092
Fe1 -0.00011 0.00000 -0.00200
Fe2 0.00040 0.00032 0.00017
Fe3 -0.00022 0.00000 -0.00003
Fe4 0.00040 -0.00032 0.00017
Ni1 0.00106 0.00000 0.00026
Ni2 -0.00341 -0.00638 -0.01326
Ni3 0.00852 0.00000 -0.01406
Ni4 -0.00341 0.00638 -0.01326
Zn1 0.00041 -0.00023 0.00034
Zn2 0.00027 -0.00066 0.00042
Zn3 0.00041 0.00023 0.00034
Zn4 0.00027 0.00066 0.00042
I1 -0.00048 -0.00005 0.00028
I2 -0.00004 0.00000 -0.00028
I3 -0.00036 0.00000 -0.00079
I4 0.00428 -0.00821 -0.00987
I5 0.00049 0.00000 0.00193
I6 0.00026 -0.00164 0.00279
I7 -0.00045 0.00019 -0.00028
I8 0.00020 0.00000 0.00086
I9 -0.00057 -0.00039 -0.00029
I10 0.00007 0.00015 -0.00015
I11 0.00027 0.00000 0.00183
I12 -0.00019 0.00000 0.00050
I13 -0.00048 0.00005 0.00028
I14 0.00050 0.00000 -0.00012
I15 -0.00015 0.00000 -0.00107
I16 0.00428 0.00821 -0.00987
I17 -0.00175 0.00000 0.06314
I18 0.00026 0.00164 0.00279
I19 -0.00045 -0.00019 -0.00028
I20 -0.00228 0.00000 -0.00205
I21 -0.00057 0.00039 -0.00029
I22 0.00007 -0.00015 -0.00015
I23 -0.00769 0.00000 -0.00896
I24 0.00020 0.00000 0.00049

I20 moved by 0.01292 -0.00762 -0.00001; energy -235247.479151
Fe1 -0.00040 0.00021 0.00040
Fe2 0.00041 0.00047 -0.00039
Fe3 -0.00025 -0.00003 -0.00049
Fe4 0.00046 -0.00046 -0.00037
Ni1 0.00093 0.00004 -0.00027
Ni2 0.00038 -0.00002 -0.00019
Ni3 -0.00022 -0.00008 -0.00023
Ni4 0.00010 -0.00016 -0.00015
Zn1 -0.00063 -0.00055 -0.00191
Zn2 0.01562 -0.02814 0.02210
Zn3 0.00090 0.00030 -0.00033
Zn4 0.00063 0.00098 0.00149
I1 -0.00044 -0.00012 0.00058
I2 -0.00002 0.00000 0.00031
I3 -0.00052 0.00000 -0.00040
I4 0.00002 -0.00051 0.00007
I5 -0.00045 0.00008 -0.00074
I6 0.00027 -0.00139 -0.00228
I7 -0.00046 0.00018 -0.00016
I8 -0.00081 -0.01312 0.00069
I9 0.01391 -0.00687 0.00285
I10 -0.00025 -0.00167 0.00251
I11 0.00028 0.00003 -0.00024
I12 -0.00017 0.00000 0.00072
I13 -0.00045 0.00011 0.00055
I14 0.00054 0.00000 0.00001
I15 -0.00028 0.00000 -0.00060
I16 0.00008 0.00055 0.00009
I17 0.00109 0.00023 0.00171
I18 -0.00066 -0.00004 0.00024
I19 -0.00046 -0.00019 -0.00018
I20 -0.03553 0.04784 -0.02445
I21 0.00543 0.00356 0.00054
I22 0.00046 -0.00107 -0.00265
I23 0.00035 -0.00014 0.00034
I24 0.00016 -0.00001 0.00079

I20 moved by -0.01292 0.00762 0.00001; energy -235247.479155
Fe1 -0.00002 -0.00022 0.00075
Fe2 0.00051 0.00047 -0.00001
Fe3 -0.00023 0.00003 -0.00009
Fe4 0.00047 -0.00048 -0.00003
Ni1 0.00088 -0.00004 0.00008
Ni2 -0.00044 0.00043 -0.00001
Ni3 0.00023 0.00008 0.00032
Ni4 -0.00017 -0.00025 -0.00004
Zn1 0.00149 0.00016 0.00171
Zn2 -0.01535 0.02936 -0.02308
Zn3 -0.00004 0.00009 0.00010
Zn4 0.00020 -0.00031 -0.00109
I1 -0.00045 -0.00010 0.00036
I2 -0.00004 0.00000 0.00011
I3 -0.00039 0.00000 -0.00074
I4 0.00006 -0.00055 0.00010
I5 -0.00023 -0.00008 -0.00078
I6 -0.00052 0.00147 0.00181
I7 -0.00046 0.00018 -0.00034
I8 0.00124 0.01310 0.00072
I9 -0.01462 0.00582 -0.00312
I10 0.00019 0.00185 -0.00230
I11 0.00034 -0.00003 -0.00042
I12 -0.00018 0.00000 0.00054
I13 -0.00044 0.00011 0.00039
I14 0.00052 0.00000 -0.00018
I15 -0.00017 0.00000 -0.00119
I16 -0.00001 0.00051 0.00007
I17 -0.00117 -0.00022 -0.00163
I18 0.00041 0.00000 -0.00077
I19 -0.00046 -0.00018 -0.00033
I20 0.03512 -0.04980 0.02636
I21 -0.00609 -0.00249 -0.00066
I22 -0.00055 0.00090 0.00285
I23 0.00027 0.00014 -0.00004
I24 0.00015 0.00001 0.00059

I20 moved by -0.00088 0.00000 0.01497; energy -235247.479148
Fe1 -0.00069 0.00000 0.00029
Fe2 0.00049 0.00043 -0.00067
Fe3 -0.00038 0.00000 -0.00075
Fe4 0.00049 -0.00043 -0.00067
Ni1 0.00088 0.00000 -0.00049
Ni2 0.00026 -0.00014 -0.00010
Ni3 -0.00008 0.00000 -0.00028
Ni4 0.00026 0.00014 -0.00010
Zn1 0.00186 -0.00019 0.00102
Zn2 0.01274 -0.02143 0.01846
Zn3 0.00186 0.00019 0.00102
Zn4 0.01274 0.02143 0.01846
I1 -0.00045 -0.00013 0.00064
I2 -0.00003 0.00000 0.00042
I3 -0.00079 0.00000 -0.00097
I4 0.00003 -0.00060 0.00015
I5 -0.00025 0.00000 -0.00089
I6 -0.00125 0.00230 0.00311
I7 -0.00045 0.00018 -0.00003
I8 0.00027 0.00000 -0.00068
I9 0.00019 -0.00126 -0.00065
I10 -0.00067 -0.00415 0.00696
I11 0.00038 0.00000 -0.00033
I12 -0.00015 0.00000 0.00085
I13 -0.00045 0.00013 0.00064
I14 0.00055 0.00000 0.00013
I15 -0.00043 0.00000 -0.00129
I16 0.00003 0.00060 0.00015
I17 0.00185 0.00000 0.00242
I18 -0.00125 -0.00230 0.00311
I19 -0.00045 -0.00018 -0.00003
I20 -0.02704 0.00000 -0.05789
I21 0.00019 0.00126 -0.00065
I22 -0.00067 0.00415 0.00696
I23 0.00022 0.00000 0.00068
I24 0.00020 0.00000 0.00097

I20 moved by 0.00088 0.00000 -0.01497; energy -235247.479136
Fe1 0.00025 0.00000 0.00086
Fe2 0.00044 0.00051 0.00026
Fe3 -0.00010 0.00000 0.00017
Fe4 0.00044 -0.00051 0.00026
Ni1 0.00092 0.00000 0.00030
Ni2 -0.00032 0.00053 -0.00008
Ni3 0.00009 0.00000 0.00038
Ni4 -0.00032 -0.00053 -0.00008
Zn1 -0.00100 -0.00021 -0.00127
Zn2 -0.01246 0.02172 -0.01827
Zn3 -0.00100 0.00021 -0.00127
Zn4 -0.01246 -0.02172 -0.01827
I1 -0.00045 -0.00009 0.00030
I2 -0.00003 0.00000 0.00000
I3 -0.00011 0.00000 -0.00017
I4 0.00004 -0.00046 0.00002
I5 -0.00043 0.00000 -0.00063
I6 0.00096 -0.00216 -0.00350
I7 -0.00047 0.00019 -0.00047
I8 0.00017 0.00000 0.00207
I9 -0.00085 0.00018 0.00057
I10 0.00061 0.00443 -0.00694
I11 0.00025 0.00000 -0.00034
I12 -0.00020 0.00000 0.00042
I13 -0.00045 0.00009 0.00030
I14 0.00051 0.00000 -0.00030
I15 -0.00003 0.00000 -0.00049
I16 0.00004 0.00046 0.00002
I17 -0.00188 0.00000 -0.00231
I18 0.00096 0.00216 -0.00350
I19 -0.00047 -0.00019 -0.00047
I20 0.02711 0.00000 0.05877
I21 -0.00085 -0.00018 0.00057
I22 0.00061 -0.00443 -0.00694
I23 0.00040 0.00000 -0.00037
I24 0.00010 0.00000 0.00041

I23 moved by 0.01292 -0.00762 -0.00001; energy -235247.479141
Fe1 0.01443 -0.00086 -0.01128
Fe2 0.00045 0.00044 -0.00021
Fe3 -0.00024 0.00002 -0.00026
Fe4 0.00044 -0.00044 -0.00019
Ni1 0.00067 0.00017 -0.00006
Ni2 0.00528 -0.00416 0.00425
Ni3 -0.00081 0.00067 0.00008
Ni4 0.00409 -0.00326 -0.00074
Zn1 0.00040 -0.00019 -0.00010
Zn2 0.00035 -0.00017 0.00022
Zn3 0.00042 0.00019 -0.00012
Zn4 0.00044 0.00020 0.00016
I1 -0.00046 -0.00010 0.00045
I2 0.00101 0.00003 0.00133
I3 -0.00045 0.00000 -0.00056
I4 0.01843 -0.01129 -0.00018
I5 -0.00042 0.00005 -0.00077
I6 0.00069 -0.00476 -0.00671
I7 0.00001 -0.00072 -0.00136
I8 0.00019 0.00002 0.00075
I9 -0.00029 -0.00057 -0.00007
I10 -0.00004 0.00009 0.00012
I11 -0.00100 -0.00883 -0.00107
I12 -0.00022 0.00000 0.00062
I13 -0.00048 0.00013 0.00049
I14 0.00046 0.00004 -0.00004
I15 -0.00022 0.00000 -0.00089
I16 0.00808 0.00716 0.00077
I17 0.00487 0.00145 0.00725
I18 -0.00257 0.00124 -0.00011
I19 -0.00054 -0.00020 -0.00018
I20 -0.00035 -0.00014 0.00028
I21 -0.00032 0.00057 -0.00007
I22 -0.00003 -0.00010 0.00006
I23 -0.05243 0.02334 0.00748
I24 0.00016 -0.00002 0.00067

I23 moved by -0.01292 0.00762 0.00001; energy -235247.479133
Fe1 -0.01395 0.00096 0.01169
Fe2 0.00048 0.00050 -0.00019
Fe3 -0.00024 -0.00002 -0.00032
Fe4 0.00049 -0.00050 -0.00022
Ni1 0.00113 -0.00018 -0.00012
Ni2 -0.00575 0.00527 -0.00501
Ni3 0.00082 -0.00067 0.00003
Ni4 -0.00415 0.00286 0.00054
Zn1 0.00045 -0.00021 -0.00012
Zn2 0.00036 -0.00028 0.00006
Zn3 0.00043 0.00021 -0.00011
Zn4 0.00027 0.00026 0.00012
I1 -0.00045 -0.00011 0.00047
I2 -0.00103 -0.00002 -0.00090
I3 -0.00045 0.00000 -0.00058
I4 -0.01840 0.01026 0.00032
I5 -0.00029 -0.00003 -0.00072
I6 -0.00098 0.00475 0.00616
I7 -0.00092 0.00112 0.00090
I8 0.00025 -0.00002 0.00067
I9 -0.00038 -0.00050 -0.00006
I10 -0.00003 0.00010 0.00007
I11 0.00160 0.00881 0.00041
I12 -0.00014 0.00000 0.00067
I13 -0.00043 0.00008 0.00043
I14 0.00061 -0.00004 -0.00010
I15 -0.00023 0.00000 -0.00089
I16 -0.00798 -0.00611 -0.00064
I17 -0.00498 -0.00147 -0.00730
I18 0.00229 -0.00133 -0.00034
I19 -0.00035 -0.00015 -0.00033
I20 -0.00043 0.00014 0.00044
I21 -0.00035 0.00050 -0.00006
I22 -0.00004 -0.00009 0.00013
I23 0.05267 -0.02411 -0.00580
I24 0.00013 0.00002 0.00068

I23 moved by -0.00088 0.00000 0.01497; energy -235247.479070
Fe1 -0.01749 0.00000 0.01760
Fe2 0.00041 0.00056 -0.00043
Fe3 -0.00017 0.00000 -0.00054
Fe4 0.00041 -0.00056 -0.00043
Ni1 0.00093 0.00000 -0.00058
Ni2 0.00294 -0.00612 0.01267
Ni3 0.00030 0.00000 0.00245
Ni4 0.00294 0.00612 0.01267
Zn1 0.00054 -0.00020 -0.00060
Zn2 0.00019 0.00006 -0.00042
Zn3 0.00054 0.00020 -0.00060
Zn4 0.00019 -0.00006 -0.00042
I1 -0.00056 -0.00030 0.00068
I2 0.00156 0.00000 0.00187
I3 -0.00055 0.00000 -0.00039
I4 -0.00033 0.00095 -0.00272
I5 -0.00036 0.00000 -0.00222
I6 -0.00330 0.00703 0.00801
I7 -0.00124 0.00168 0.00151
I8 0.00033 0.00000 0.00075
I9 -0.00022 -0.00058 0.00021
I10 -0.00016 0.00005 0.00043
I11 -0.00062 0.00000 -0.00274
I12 0.00004 0.00000 0.00087
I13 -0.00056 0.00030 0.00068
I14 0.00056 0.00000 -0.00021
I15 -0.00032 0.00000 -0.00068
I16 -0.00033 -0.00095 -0.00272
I17 0.00790 0.00000 0.00913
I18 -0.00330 -0.00703 0.00801
I19 -0.00124 -0.00168 0.00151
I20 -0.00016 0.00000 0.00091
I21 -0.00022 0.00058 0.00021
I22 -0.00016 -0.00005 0.00043
I23 0.01136 0.00000 -0.06562
I24 0.00014 0.00000 0.00075

I23 moved by 0.00088 0.00000 -0.01497; energy -235247.479060
Fe1 0.01794 0.00000 -0.01680
Fe2 0.00051 0.00039 0.00003
Fe3 -0.00030 0.00000 -0.00005
Fe4 0.00051 -0.00039 0.00003
Ni1 0.00087 0.00000 0.00038
Ni2 -0.00324 0.00696 -0.01310
Ni3 -0.00030 0.00000 -0.00233
Ni4 -0.00324 -0.00696 -0.01310
Zn1 0.00031 -0.00020 0.00036
Zn2 0.00052 -0.00052 0.00069
Zn3 0.00031 0.00020 0.00036
Zn4 0.00052 0.00052 0.00069
I1 -0.00036 0.00008 0.00026
I2 -0.00153 0.00000 -0.00142
I3 -0.00035 0.00000 -0.00075
I4 0.00043 -0.00203 0.00285
I5 -0.00035 0.00000 0.00076
I6 0.00311 -0.00717 -0.00871
I7 0.00031 -0.00125 -0.00192
I8 0.00011 0.00000 0.00068
I9 -0.00045 -0.00050 -0.00034
I10 0.00009 0.00014 -0.00023
I11 0.00124 0.00000 0.00210
I12 -0.00040 0.00000 0.00042
I13 -0.00036 -0.00008 0.00026
I14 0.00051 0.00000 0.00008
I15 -0.00013 0.00000 -0.00109
I16 0.00043 0.00203 0.00285
I17 -0.00821 0.00000 -0.00934
I18 0.00311 0.00717 -0.00871
I19 0.00031 0.00125 -0.00192
I20 -0.00061 0.00000 -0.00019
I21 -0.00045 0.00050 -0.00034
I22 0.00009 -0.00014 -0.00023
I23 -0.01110 0.00000 0.06716
I24 0.00015 0.00000 0.00060

I24 moved by 0.01292 -0.00762 -0.00001; energy -235247.479169
Fe1 -0.00028 0.00015 0.00060
Fe2 0.00497 -0.00655 -0.00759
Fe3 0.01228 -0.00106 0.01054
Fe4 0.00178 -0.00309 0.00085
Ni1 -0.00003 0.00059 0.00004
Ni2 0.00005 0.00007 -0.00018
Ni3 0.00012 -0.00021 -0.00001
Ni4 -0.00014 -0.00006 -0.00006
Zn1 0.00053 -0.00034 -0.00020
Zn2 0.00035 -0.00025 0.00009
Zn3 0.00045 0.00025 -0.00026
Zn4 0.00036 0.00024 0.00009
I1 0.02043 -0.01065 -0.00012
I2 0.00397 0.00051 -0.00458
I3 -0.00060 0.00015 -0.00067
I4 0.00004 -0.00051 0.00019
I5 -0.00034 -0.00002 -0.00069
I6 -0.00012 -0.00001 -0.00019
I7 0.00101 -0.00425 0.00493
I8 0.00023 0.00000 0.00073
I9 -0.00034 -0.00052 -0.00002
I10 0.00001 0.00006 0.00021
I11 0.00026 0.00001 -0.00016
I12 -0.00149 -0.00890 0.00012
I13 0.00756 0.00731 -0.00008
I14 -0.00003 0.00186 -0.00067
I15 0.00086 0.00010 -0.00235
I16 -0.00003 0.00062 -0.00009
I17 -0.00005 0.00003 -0.00003
I18 -0.00017 0.00001 -0.00029
I19 -0.00392 -0.00015 0.00012
I20 -0.00038 -0.00001 0.00039
I21 -0.00034 0.00053 -0.00007
I22 0.00003 -0.00008 0.00016
I23 0.00034 -0.00002 0.00007
I24 -0.04738 0.02418 -0.00081

I24 moved by -0.01292 0.00762 0.00001; energy -235247.479166
Fe1 -0.00014 -0.00014 0.00055
Fe2 -0.00377 0.00685 0.00659
Fe3 -0.01365 0.00099 -0.01186
Fe4 -0.00084 0.00214 -0.00130
Ni1 0.00181 -0.00062 -0.00021
Ni2 -0.00011 0.00034 -0.00001
Ni3 -0.00011 0.00019 0.00011
Ni4 0.00006 -0.00035 -0.00012
Zn1 0.00033 -0.00006 -0.00001
Zn2 0.00036 -0.00021 0.00019
Zn3 0.00039 0.00015 0.00003
Zn4 0.00035 0.00022 0.00019
I1 -0.02108 0.01035 0.00093
I2 -0.00404 -0.00059 0.00477
I3 -0.00030 -0.00014 -0.00047
I4 0.00006 -0.00057 -0.00002
I5 -0.00036 0.00002 -0.00080
I6 -0.00015 0.00004 -0.00031
I7 -0.00173 0.00459 -0.00548
I8 0.00021 0.00000 0.00069
I9 -0.00033 -0.00056 -0.00010
I10 -0.00008 0.00012 -0.00001
I11 0.00036 -0.00001 -0.00048
I12 0.00118 0.00901 0.00130
I13 -0.00864 -0.00703 0.00102
I14 0.00117 -0.00160 0.00066
I15 -0.00132 -0.00013 0.00059
I16 0.00012 0.00047 0.00024
I17 -0.00005 -0.00003 0.00003
I18 -0.00010 -0.00004 -0.00022
I19 0.00285 -0.00013 -0.00046
I20 -0.00039 0.00001 0.00033
I21 -0.00033 0.00054 -0.00006
I22 -0.00011 -0.00011 0.00003
I23 0.00030 0.00002 0.00020
I24 0.04809 -0.02376 0.00347

I24 moved by -0.00088 0.00000 0.01497; energy -235247.479131
Fe1 -0.00023 0.00000 0.00017
Fe2 -0.00466 0.01025 0.01346
Fe3 0.01486 0.00000 0.01659
Fe4 -0.00466 -0.01025 0.01346
Ni1 0.00080 0.00000 0.00288
Ni2 0.00000 0.00020 -0.00044
Ni3 -0.00004 0.00000 -0.00036
Ni4 0.00000 -0.00020 -0.00044
Zn1 0.00034 0.00027 -0.00052
Zn2 0.00034 -0.00027 -0.00045
Zn3 0.00034 -0.00027 -0.00052
Zn4 0.00034 0.00027 -0.00045
I1 -0.00147 -0.00027 -0.00255
I2 -0.00660 0.00000 0.00746
I3 -0.00050 0.00000 -0.00066
I4 0.00006 -0.00049 0.00029
I5 -0.00035 0.00000 -0.00059
I6 -0.00013 -0.00003 -0.00005
I7 0.00231 -0.00540 0.00633
I8 0.00032 0.00000 0.00094
I9 -0.00020 -0.00059 0.00024
I10 -0.00031 0.00024 0.00045
I11 0.00026 0.00000 -0.00009
I12 0.00032 0.00000 -0.00235
I13 -0.00147 0.00027 -0.00255
I14 0.00048 0.00000 -0.00137
I15 -0.00217 0.00000 0.00159
I16 0.00006 0.00049 0.00029
I17 -0.00009 0.00000 0.00018
I18 -0.00013 0.00003 -0.00005
I19 0.00231 0.00540 0.00633
I20 -0.00027 0.00000 0.00065
I21 -0.00020 0.00059 0.00024
I22 -0.00031 -0.00024 0.00045
I23 0.00031 0.00000 0.00020
I24 0.00034 0.00000 -0.05878

I24 moved by 0.00088 0.00000 -0.01497; energy -235247.479107
Fe1 -0.00017 0.00000 0.00097
Fe2 0.00589 -0.00983 -0.01413
Fe3 -0.01600 0.00000 -0.01739
Fe4 0.00589 0.00983 -0.01413
Ni1 0.00101 0.00000 -0.00305
Ni2 -0.00009 0.00023 0.00024
Ni3 0.00005 0.00000 0.00045
Ni4 -0.00009 -0.00023 0.00024
Zn1 0.00049 -0.00064 0.00031
Zn2 0.00039 -0.00019 0.00071
Zn3 0.00049 0.00064 0.00031
Zn4 0.00039 0.00019 0.00071
I1 0.00042 0.00002 0.00352
I2 0.00671 0.00000 -0.00749
I3 -0.00039 0.00000 -0.00049
I4 0.00004 -0.00059 -0.00014
I5 -0.00035 0.00000 -0.00091
I6 -0.00015 0.00006 -0.00044
I7 -0.00316 0.00586 -0.00703
I8 0.00012 0.00000 0.00049
I9 -0.00047 -0.00048 -0.00037
I10 0.00023 -0.00005 -0.00023
I11 0.00037 0.00000 -0.00053
I12 -0.00062 0.00000 0.00382
I13 0.00042 -0.00002 0.00352
I14 0.00092 0.00000 0.00147
I15 0.00165 0.00000 -0.00330
I16 0.00004 0.00059 -0.00014
I17 -0.00001 0.00000 -0.00018
I18 -0.00015 -0.00006 -0.00044
I19 -0.00316 -0.00586 -0.00703
I20 -0.00050 0.00000 0.00008
I21 -0.00047 0.00048 -0.00037
I22 0.00023 0.00005 -0.00023
I23 0.00032 0.00000 0.00009
I24 -0.00028 0.00000 0.06113
```

The force constants are Φ(iα, jβ) = −ΔF(jβ)/Δu(iα), with the forces at rest taken off. In the first cell the force on Fe1 changes by -0.06449 eV/Å along its shift, so its spring that way is 0.06449/0.015 = 4.299 eV/Å² from this one sense. The two senses are averaged, and symmetry supplies the other atoms.

An exact Φ is symmetric, and each row sums to zero over the atoms, since moving the whole crystal costs nothing. The raw one is asymmetric by 0.0045 eV/Å² in root mean square and 0.067 at most, and its sums miss zero by up to 0.0005. Both faults were taken out. That repair, weighted by the masses and applied to a mode's eigenvector, measures the mode's noise, which is taken as no less than the root-mean-square asymmetry divided by the mode's mean mass, weighted by the squared displacements. For the lowest mode its size is 4.28e-05 eV/Å²/amu, which is worth 521.47 × √4.28e-05 = 3.4 cm⁻¹. A mode whose frequency is under its own noise can't be told from zero.

Each site's own block of Φ gives the springs that hold it when all other atoms stand still, and the frequencies at which it would rattle alone:

| Site | Atoms | Principal springs (eV/Å²) | Lone frequencies (cm⁻¹) |
| --- | --- | --- | --- |
| Fe1 | 1 | 3.66 4.19 4.58 | 134 143 149 |
| Fe2 | 2 | 3.57 3.97 4.97 | 132 139 156 |
| Fe3 | 1 | 3.56 4.04 4.63 | 132 140 150 |
| Ni1 | 1 | 3.98 4.10 4.32 | 136 138 141 |
| Ni2 | 2 | 3.55 3.93 4.94 | 128 135 151 |
| Ni3 | 1 | 4.09 4.25 4.30 | 138 140 141 |
| Zn1 | 2 | 4.74 5.48 6.49 | 140 151 164 |
| Zn2 | 2 | 4.74 5.49 6.50 | 140 151 164 |
| I1 | 2 | 3.40 3.83 4.92 | 85 91 103 |
| I2 | 1 | 3.63 3.96 4.19 | 88 92 95 |
| I3 | 1 | 1.29 5.46 6.43 | 53 108 117 |
| I4 | 2 | 3.65 3.95 4.44 | 88 92 98 |
| I5 | 1 | 2.96 3.78 4.55 | 80 90 99 |
| I6 | 2 | 3.65 4.01 4.55 | 88 93 99 |
| I7 | 2 | 3.33 3.85 4.76 | 85 91 101 |
| I8 | 1 | 1.25 5.46 6.36 | 52 108 117 |
| I9 | 2 | 1.63 5.49 6.64 | 59 108 119 |
| I10 | 2 | 1.63 5.49 6.64 | 59 108 119 |
| I11 | 1 | 3.51 3.70 4.55 | 87 89 99 |
| I12 | 1 | 3.44 3.78 4.03 | 86 90 93 |
| I14 | 1 | 3.38 3.66 4.46 | 85 89 98 |
| I15 | 1 | 1.24 5.44 6.38 | 51 108 117 |
| I17 | 1 | 3.35 3.68 4.29 | 85 89 96 |
| I20 | 1 | 1.30 5.44 6.41 | 53 108 117 |
| I23 | 1 | 3.11 3.70 4.77 | 82 89 101 |
| I24 | 1 | 3.15 3.61 4.10 | 82 88 94 |

#### The modes

Dividing Φ by the square roots of the two masses gives the dynamical matrix, whose eigenvalues are the squared frequencies. Three are the crystal's rigid translations, which leaves 105 optical modes. The matrix was first split by the point group's representations, so that each mode has a label however close two frequencies lie. By symmetry the optical modes are 60A′ + 45A″, allowed in both Raman and infrared spectra.

For the highest mode the eigenvalue is 0.1623 eV/Å²/amu, and 521.47 × √0.1623 = 210.1 cm⁻¹. These are transverse frequencies, without the field of a long polar wave. The number of atoms that take part is the inverse of the sum of the squares of their shares of the kinetic energy.

| Mode | cm⁻¹ | THz | Symmetry | Allowed in | Atoms taking part | Kinetic energy and motion |
| --- | --- | --- | --- | --- | --- | --- |
| 1 | 10.1 | 0.30 | A′ | Raman and infrared | 22.6 | I 80% |
| 2 | 13.5 | 0.40 | A′ | Raman and infrared | 21.9 | I 81% |
| 3 | 14.2 | 0.43 | A″ | Raman and infrared | 21.7 | I 81% |
| 4 | 14.7 | 0.44 | A″ | Raman and infrared | 21.9 | I 81% |
| 5 | 25.2 | 0.75 | A′ | Raman and infrared | 28.2 | I 82% |
| 6 | 25.5 | 0.76 | A′ | Raman and infrared | 21.4 | I 79% |
| 7 | 32.5 | 0.98 | A″ | Raman and infrared | 8.4 | I 86% |
| 8 | 37.6 | 1.13 | A″ | Raman and infrared | 11.9 | I 75%, Zn 25% |
| 9 | 41.6 | 1.25 | A′ | Raman and infrared | 7.9 | I 86% |
| 10 | 41.7 | 1.25 | A′ | Raman and infrared | 6.7 | I 88% |
| 11 | 43.7 | 1.31 | A′ | Raman and infrared | 3.3 | I 98% |
| 12 | 44.1 | 1.32 | A′ | Raman and infrared | 3.2 | I 98% |
| 13 | 46.2 | 1.38 | A″ | Raman and infrared | 7.4 | I 66%, Zn 34% |
| 14 | 46.3 | 1.39 | A″ | Raman and infrared | 7.3 | I 66%, Zn 34% |
| 15 | 46.8 | 1.40 | A″ | Raman and infrared | 9.8 | I 79%, Zn 21% |
| 16 | 53.2 | 1.60 | A″ | Raman and infrared | 6.3 | I 99% |
| 17 | 58.9 | 1.76 | A″ | Raman and infrared | 8.3 | I 70%, Zn 30% |
| 18 | 58.9 | 1.77 | A″ | Raman and infrared | 8.5 | I 70%, Zn 30% |
| 19 | 62.0 | 1.86 | A″ | Raman and infrared | 4.6 | I 99% |
| 20 | 63.1 | 1.89 | A′ | Raman and infrared | 10.9 | I 87% |
| 21 | 63.3 | 1.90 | A′ | Raman and infrared | 9.1 | I 86% |
| 22 | 63.6 | 1.91 | A′ | Raman and infrared | 9.3 | I 93% |
| 23 | 64.7 | 1.94 | A′ | Raman and infrared | 5.7 | I 81% |
| 24 | 65.1 | 1.95 | A″ | Raman and infrared | 12.3 | I 82% |
| 25 | 65.4 | 1.96 | A′ | Raman and infrared | 9.4 | I 96% |
| 26 | 65.6 | 1.97 | A″ | Raman and infrared | 11.1 | I 96% |
| 27 | 66.8 | 2.00 | A″ | Raman and infrared | 9.1 | I 77%, Fe 22% |
| 28 | 67.1 | 2.01 | A′ | Raman and infrared | 12.0 | I 87% |
| 29 | 67.4 | 2.02 | A″ | Raman and infrared | 7.6 | I 94% |
| 30 | 67.5 | 2.02 | A′ | Raman and infrared | 8.6 | I 82% |
| 31 | 67.9 | 2.04 | A′ | Raman and infrared | 14.1 | I 88% |
| 32 | 68.2 | 2.04 | A″ | Raman and infrared | 10.0 | I 79%, Fe 20% |
| 33 | 69.2 | 2.07 | A′ | Raman and infrared | 25.5 | I 78% |
| 34 | 69.4 | 2.08 | A′ | Raman and infrared | 9.9 | I 80% |
| 35 | 69.9 | 2.10 | A″ | Raman and infrared | 7.3 | I 84%, Ni 15% |
| 36 | 70.3 | 2.11 | A′ | Raman and infrared | 7.0 | I 94% |
| 37 | 70.7 | 2.12 | A″ | Raman and infrared | 6.7 | I 97% |
| 38 | 71.7 | 2.15 | A″ | Raman and infrared | 10.2 | I 82% |
| 39 | 71.8 | 2.15 | A′ | Raman and infrared | 8.6 | I 77% |
| 40 | 73.2 | 2.19 | A″ | Raman and infrared | 11.1 | I 94% |
| 41 | 73.3 | 2.20 | A′ | Raman and infrared | 6.5 | I 81%, Ni 16% |
| 42 | 74.0 | 2.22 | A″ | Raman and infrared | 13.5 | I 84% |
| 43 | 75.9 | 2.28 | A′ | Raman and infrared | 11.7 | I 82%, Zn 18% |
| 44 | 78.2 | 2.34 | A′ | Raman and infrared | 7.7 | I 98% |
| 45 | 79.2 | 2.37 | A″ | Raman and infrared | 5.5 | I 99% |
| 46 | 80.2 | 2.41 | A′ | Raman and infrared | 6.8 | I 99% |
| 47 | 82.8 | 2.48 | A″ | Raman and infrared | 7.0 | I 99% |
| 48 | 84.2 | 2.52 | A′ | Raman and infrared | 11.3 | I 99% |
| 49 | 84.8 | 2.54 | A′ | Raman and infrared | 7.7 | I 91% |
| 50 | 85.0 | 2.55 | A′ | Raman and infrared | 9.2 | I 92% |
| 51 | 86.6 | 2.60 | A′ | Raman and infrared | 9.8 | I 99% |
| 52 | 94.5 | 2.83 | A′ | Raman and infrared | 9.4 | I 73%, Fe 24% |
| 53 | 97.6 | 2.92 | A′ | Raman and infrared | 11.2 | I 72%, Fe 17% |
| 54 | 98.1 | 2.94 | A″ | Raman and infrared | 8.3 | I 75%, Fe 23% |
| 55 | 103.2 | 3.09 | A′ | Raman and infrared | 11.4 | I 78% |
| 56 | 105.9 | 3.18 | A″ | Raman and infrared | 9.3 | I 83% |
| 57 | 106.8 | 3.20 | A′ | Raman and infrared | 8.1 | I 78% |
| 58 | 114.4 | 3.43 | A′ | Raman and infrared | 6.5 | I 100% |
| 59 | 117.0 | 3.51 | A″ | Raman and infrared | 8.3 | I 96% |
| 60 | 117.0 | 3.51 | A′ | Raman and infrared | 17.5 | I 100% |
| 61 | 117.6 | 3.53 | A′ | Raman and infrared | 21.8 | I 100% |
| 62 | 118.5 | 3.55 | A′ | Raman and infrared | 8.3 | I 100% |
| 63 | 118.5 | 3.55 | A″ | Raman and infrared | 3.2 | Ni 76%, I 24%; stretches Ni–I |
| 64 | 120.4 | 3.61 | A′ | Raman and infrared | 13.0 | I 99% |
| 65 | 121.0 | 3.63 | A″ | Raman and infrared | 8.1 | I 99% |
| 66 | 121.0 | 3.63 | A′ | Raman and infrared | 18.8 | I 100% |
| 67 | 123.3 | 3.70 | A′ | Raman and infrared | 6.5 | I 100% |
| 68 | 127.7 | 3.83 | A″ | Raman and infrared | 3.1 | Ni 79%, I 20%; stretches Ni–I |
| 69 | 128.2 | 3.84 | A″ | Raman and infrared | 3.9 | Fe 73%, I 26% |
| 70 | 128.6 | 3.85 | A′ | Raman and infrared | 3.9 | Fe 71%, I 23% |
| 71 | 130.9 | 3.92 | A′ | Raman and infrared | 5.6 | Ni 71%, I 22%; stretches Ni–I |
| 72 | 131.2 | 3.93 | A′ | Raman and infrared | 8.7 | I 95% |
| 73 | 131.8 | 3.95 | A″ | Raman and infrared | 6.5 | I 95% |
| 74 | 131.8 | 3.95 | A″ | Raman and infrared | 6.5 | I 95% |
| 75 | 132.1 | 3.96 | A′ | Raman and infrared | 4.2 | Ni 45%, Fe 29%, I 26%; stretches Ni–I |
| 76 | 133.3 | 4.00 | A″ | Raman and infrared | 3.0 | Ni 55%, Fe 24%, I 21%; stretches Ni–I |
| 77 | 134.5 | 4.03 | A′ | Raman and infrared | 7.7 | Ni 54%, I 31%; stretches Ni–I |
| 78 | 134.8 | 4.04 | A′ | Raman and infrared | 6.3 | Ni 38%, I 34%, Fe 28%; stretches Ni–I |
| 79 | 135.2 | 4.05 | A′ | Raman and infrared | 5.5 | I 34%, Ni 33%, Fe 33%; stretches Ni–I |
| 80 | 137.0 | 4.11 | A″ | Raman and infrared | 2.5 | Ni 64%, I 20%, Fe 16%; stretches Ni–I |
| 81 | 138.2 | 4.14 | A″ | Raman and infrared | 4.1 | Fe 63%, I 31% |
| 82 | 140.6 | 4.21 | A″ | Raman and infrared | 5.1 | Fe 63%, I 27% |
| 83 | 140.8 | 4.22 | A′ | Raman and infrared | 6.0 | Ni 63%, I 25%; stretches Ni–I |
| 84 | 142.0 | 4.26 | A′ | Raman and infrared | 7.8 | Fe 43%, I 37%, Ni 21% |
| 85 | 142.3 | 4.26 | A″ | Raman and infrared | 4.9 | Ni 42%, Fe 35%, I 23%; stretches Ni–I |
| 86 | 153.5 | 4.60 | A″ | Raman and infrared | 7.6 | Zn 61%, I 39%; stretches Zn–I |
| 87 | 154.2 | 4.62 | A″ | Raman and infrared | 7.7 | Zn 60%, I 40%; stretches Zn–I |
| 88 | 168.1 | 5.04 | A″ | Raman and infrared | 8.1 | Zn 58%, I 42%; stretches Zn–I |
| 89 | 168.2 | 5.04 | A″ | Raman and infrared | 8.2 | Zn 58%, I 42%; stretches Zn–I |
| 90 | 172.4 | 5.17 | A′ | Raman and infrared | 4.9 | Ni 77%; stretches Ni–I |
| 91 | 175.5 | 5.26 | A′ | Raman and infrared | 7.4 | Zn 64%, I 31%; stretches Zn–I |
| 92 | 176.0 | 5.28 | A′ | Raman and infrared | 9.1 | Zn 62%, I 26%; stretches Zn–I |
| 93 | 176.2 | 5.28 | A′ | Raman and infrared | 9.8 | Zn 54%, I 23%; stretches Zn–I |
| 94 | 178.4 | 5.35 | A′ | Raman and infrared | 8.5 | Ni 35%, Fe 29%, Zn 19%; stretches Ni–I |
| 95 | 179.2 | 5.37 | A′ | Raman and infrared | 6.0 | Fe 51%, Ni 28%; stretches Ni–I |
| 96 | 181.6 | 5.44 | A″ | Raman and infrared | 5.2 | Ni 60%, Fe 28%; stretches Ni–I |
| 97 | 182.9 | 5.48 | A′ | Raman and infrared | 15.0 | Zn 42%, Fe 24%, I 22%; stretches Zn–I |
| 98 | 185.1 | 5.55 | A′ | Raman and infrared | 6.5 | Fe 67%, I 15% |
| 99 | 187.9 | 5.63 | A′ | Raman and infrared | 7.7 | Zn 70%, I 27%; stretches Zn–I |
| 100 | 188.7 | 5.66 | A′ | Raman and infrared | 11.5 | Ni 35%, Zn 24%, I 21%; stretches Ni–I |
| 101 | 188.8 | 5.66 | A″ | Raman and infrared | 5.5 | Fe 68%, Ni 17% |
| 102 | 194.3 | 5.83 | A″ | Raman and infrared | 5.0 | Zn 72%, I 27%; stretches Zn–I |
| 103 | 194.5 | 5.83 | A″ | Raman and infrared | 5.0 | Zn 72%, I 27%; stretches Zn–I |
| 104 | 197.4 | 5.92 | A′ | Raman and infrared | 7.6 | Fe 61%, I 19%, Ni 16% |
| 105 | 210.1 | 6.30 | A′ | Raman and infrared | 7.3 | Zn 71%, I 23%; stretches Zn–I |

The eigenvectors of the lowest and highest modes follow, weighted by mass and of unit length, with one partner of any degenerate set:

| Atom | 10 cm⁻¹ (A′) | 13 cm⁻¹ (A′) | 14 cm⁻¹ (A″) | 197 cm⁻¹ (A′) | 210 cm⁻¹ (A′) |
| --- | --- | --- | --- | --- | --- |
| Fe1 | -0.073 0.000 -0.005 | -0.163 0.000 -0.001 | 0.000 0.126 0.000 | -0.034 0.000 0.153 | 0.009 0.000 -0.053 |
| Fe2 | -0.101 0.000 -0.004 | 0.139 0.000 0.002 | -0.001 0.041 -0.001 | -0.152 -0.080 -0.398 | -0.029 -0.012 -0.104 |
| Fe3 | -0.108 0.000 0.006 | 0.143 0.000 -0.002 | 0.000 0.037 0.000 | -0.098 0.000 -0.444 | -0.023 0.000 -0.112 |
| Fe4 | -0.101 0.000 -0.004 | 0.139 0.000 0.002 | 0.001 0.041 0.001 | -0.152 0.080 -0.398 | -0.029 0.012 -0.104 |
| Ni1 | -0.109 0.000 0.006 | 0.145 0.000 -0.003 | 0.000 0.038 0.000 | 0.054 0.000 -0.327 | 0.006 0.000 -0.089 |
| Ni2 | -0.069 0.000 0.003 | -0.162 0.001 0.005 | -0.001 0.133 0.001 | -0.028 -0.011 0.136 | 0.009 0.004 -0.046 |
| Ni3 | -0.072 0.000 -0.005 | -0.164 0.000 -0.001 | 0.000 0.130 0.000 | 0.010 0.000 0.124 | -0.005 0.000 -0.043 |
| Ni4 | -0.069 0.000 0.003 | -0.162 -0.001 0.005 | 0.001 0.133 -0.001 | -0.028 0.011 0.136 | 0.009 -0.004 -0.046 |
| Zn1 | 0.183 -0.001 0.005 | 0.028 0.001 -0.005 | 0.000 -0.175 0.000 | -0.081 -0.006 -0.054 | 0.142 -0.002 0.397 |
| Zn2 | 0.181 -0.001 -0.006 | 0.017 -0.001 -0.005 | 0.000 -0.159 0.000 | 0.076 -0.002 -0.065 | -0.143 0.002 0.398 |
| Zn3 | 0.183 0.001 0.005 | 0.028 -0.001 -0.005 | 0.000 -0.175 0.000 | -0.081 0.006 -0.054 | 0.142 0.002 0.397 |
| Zn4 | 0.181 0.001 -0.006 | 0.017 0.001 -0.005 | 0.000 -0.159 0.000 | 0.076 0.002 -0.065 | -0.143 -0.002 0.398 |
| I1 | -0.163 -0.001 0.021 | 0.222 0.001 -0.009 | -0.006 0.032 0.000 | 0.045 0.013 0.152 | 0.009 0.002 0.037 |
| I2 | -0.152 0.000 0.001 | 0.193 0.000 0.000 | 0.000 0.066 0.000 | -0.005 0.000 0.082 | -0.001 0.000 0.027 |
| I3 | 0.253 0.000 0.003 | 0.046 0.000 -0.001 | 0.000 -0.241 0.000 | 0.000 0.000 -0.006 | 0.047 0.000 -0.070 |
| I4 | -0.113 0.000 -0.002 | -0.236 0.003 0.003 | -0.001 0.200 0.002 | 0.004 0.004 -0.050 | -0.001 -0.001 0.016 |
| I5 | -0.094 0.000 0.017 | -0.239 0.000 0.016 | 0.000 0.206 0.000 | 0.018 0.000 -0.051 | -0.004 0.000 0.018 |
| I6 | -0.103 0.000 -0.019 | -0.247 0.001 -0.009 | 0.004 0.170 -0.001 | 0.004 -0.004 -0.047 | -0.001 0.001 0.017 |
| I7 | -0.164 -0.001 0.003 | 0.199 0.000 -0.001 | -0.003 0.073 0.002 | 0.045 -0.013 0.149 | 0.009 -0.002 0.037 |
| I8 | 0.249 0.000 -0.009 | 0.014 0.000 -0.003 | 0.000 -0.220 0.000 | 0.003 0.000 0.001 | -0.048 0.000 -0.072 |
| I9 | 0.255 -0.001 0.005 | 0.024 0.001 -0.003 | 0.000 -0.261 0.000 | -0.034 0.000 0.043 | 0.041 0.000 -0.215 |
| I10 | 0.258 -0.001 -0.006 | 0.039 -0.001 -0.002 | 0.000 -0.265 0.000 | 0.034 -0.001 0.047 | -0.041 0.000 -0.216 |
| I11 | -0.101 0.000 -0.001 | -0.227 0.000 0.003 | 0.000 0.192 0.000 | 0.001 0.000 -0.043 | -0.001 0.000 0.013 |
| I12 | -0.152 0.000 -0.017 | 0.217 0.000 0.006 | 0.000 0.060 0.000 | -0.007 0.000 0.082 | -0.002 0.000 0.027 |
| I13 | -0.163 0.001 0.021 | 0.222 -0.001 -0.009 | 0.006 0.032 0.000 | 0.045 -0.013 0.152 | 0.009 -0.002 0.037 |
| I14 | -0.154 0.000 -0.001 | 0.193 0.000 0.004 | 0.000 0.061 0.000 | 0.033 0.000 0.150 | 0.008 0.000 0.038 |
| I15 | 0.256 0.000 0.011 | 0.046 0.000 -0.004 | 0.000 -0.241 0.000 | 0.003 0.000 -0.009 | 0.048 0.000 -0.073 |
| I16 | -0.113 0.000 -0.002 | -0.236 -0.003 0.003 | 0.001 0.200 -0.002 | 0.004 -0.004 -0.050 | -0.001 0.001 0.016 |
| I17 | -0.095 0.000 0.014 | -0.242 0.000 0.016 | 0.000 0.204 0.000 | 0.001 0.000 -0.039 | 0.000 0.000 0.014 |
| I18 | -0.103 0.000 -0.019 | -0.247 -0.001 -0.009 | -0.004 0.170 0.001 | 0.004 0.004 -0.047 | -0.001 -0.001 0.017 |
| I19 | -0.164 0.001 0.003 | 0.199 0.000 -0.001 | 0.003 0.073 -0.002 | 0.045 0.013 0.149 | 0.009 0.002 0.037 |
| I20 | 0.248 0.000 -0.003 | 0.012 0.000 0.003 | 0.000 -0.219 0.000 | 0.001 0.000 -0.001 | -0.047 0.000 -0.069 |
| I21 | 0.255 0.001 0.005 | 0.024 -0.001 -0.003 | 0.000 -0.261 0.000 | -0.034 0.000 0.043 | 0.041 0.000 -0.215 |
| I22 | 0.258 0.001 -0.006 | 0.039 0.001 -0.002 | 0.000 -0.265 0.000 | 0.034 0.001 0.047 | -0.041 0.000 -0.216 |
| I23 | -0.104 0.000 0.000 | -0.232 0.000 0.005 | 0.000 0.191 0.000 | 0.018 0.000 -0.053 | -0.005 0.000 0.017 |
| I24 | -0.149 0.000 -0.019 | 0.217 0.000 0.009 | 0.000 0.066 0.000 | 0.032 0.000 0.145 | 0.007 0.000 0.038 |

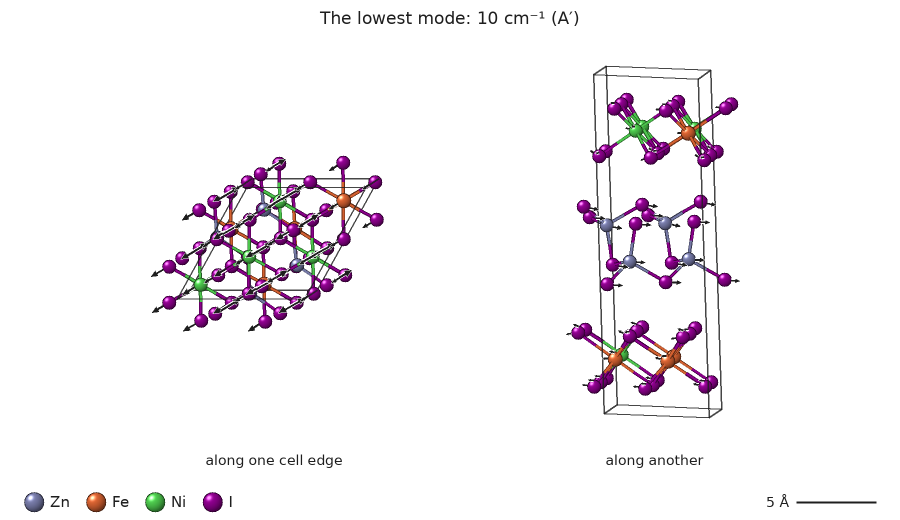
The lowest mode of ordering F3-7 (Cm), at 10 cm⁻¹ (A′). Its kinetic energy and motion: I 80%. The arrows give the atoms' displacements, much enlarged and seen along two edges of the cell. Those under 15% of the largest are left out.

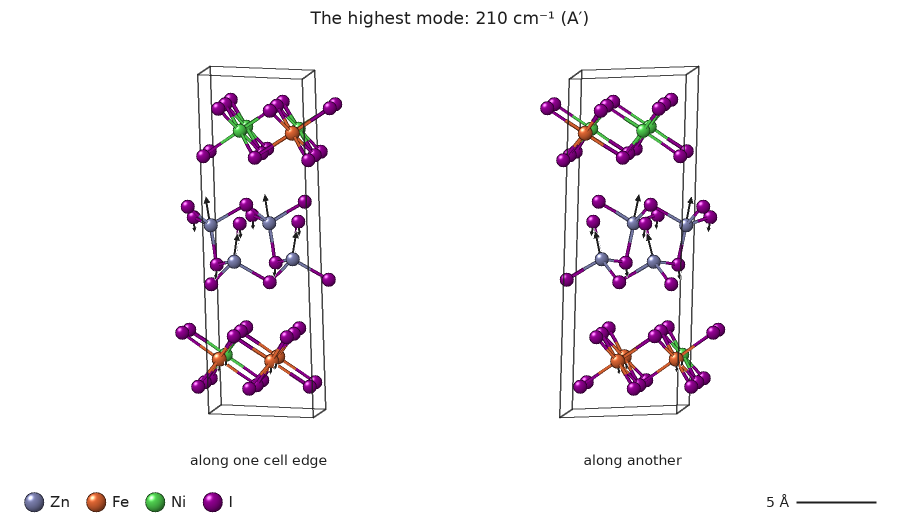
The highest mode of ordering F3-7 (Cm), at 210 cm⁻¹ (A′). Its kinetic energy and motion: Zn 71%, I 23%; stretches Zn–I. The arrows give the atoms' displacements, much enlarged and seen along two edges of the cell. Those under 15% of the largest are left out.

#### Convergence and error bars

To test the settings, a mode was frozen in, by 0.03 Å for the atom that moves most, in both senses. The table has its normal coordinate Q in Å √amu, and the returned forces projected on it, in eV/(Å √amu). The frequency is 521.47 times the root of (F₋ − F₊)/2Q.

| Mode | k-mesh | Cutoff (eV) | Q | F₊ | F₋ | cm⁻¹ |
| --- | --- | --- | --- | --- | --- | --- |
| 132 cm⁻¹ (A′) | 4×4×2 | 500 | 0.34435 | -0.022308 | 0.021891 | 132.11 |
| 132 cm⁻¹ (A′) | 6×6×2 | 500 | 0.34435 | -0.022309 | 0.021891 | 132.11 |
| 132 cm⁻¹ (A′) | 4×4×2 | 650 | 0.34435 | -0.022325 | 0.021900 | 132.15 |
| 210 cm⁻¹ (A′) | 4×4×2 | 500 | 0.57400 | -0.093315 | 0.093247 | 210.22 |
| 210 cm⁻¹ (A′) | 6×6×2 | 500 | 0.57400 | -0.093314 | 0.093246 | 210.22 |
| 210 cm⁻¹ (A′) | 4×4×2 | 650 | 0.57400 | -0.093311 | 0.093245 | 210.22 |

So the mode at 132 cm⁻¹ (A′) moves by 0.00 for the finer mesh, 0.04 for the higher cutoff, 0.05 for freezing the mode in place of single atoms and 0.07 for the noise in the force constants, which add in quadrature to ±0.1 cm⁻¹.

So the mode at 210 cm⁻¹ (A′) moves by 0.00 for the finer mesh, 0.00 for the higher cutoff, 0.17 for freezing the mode in place of single atoms and 0.04 for the noise in the force constants, which add in quadrature to ±0.2 cm⁻¹.

The error bars are numerical, and rounded up. They leave out the functional's own error, which is usually the larger, and all effects of temperature.

#### Against the learned potential

The search kept no frequencies for this cell, so they can't be compared.

```
Our DFT code, r²SCAN+rVV10+U with spin, a relaxation of the cell and the atoms: 36 atoms (P1 at rest), 4×4×2 k-points, 500 eV, 23.7 min on one NVIDIA GB200 GPU
Our DFT code, r²SCAN+rVV10+U with spin, the forces and stress at rest: 36 atoms (P1 at rest), 4×4×2 k-points, 500 eV, 31 s on one NVIDIA GB200 GPU
Our DFT code, r²SCAN+rVV10+U with spin, the forces of a displaced cell: 36 atoms (P1 at rest), 4×4×2 k-points, 500 eV, 32 s (median of 216 runs) on one NVIDIA GB200 GPU
Our DFT code, r²SCAN+rVV10+U with spin, the forces of a frozen mode: 36 atoms (P1 at rest), 4×4×2 k-points, 500 eV, 34 s (median of 4 runs) on one NVIDIA GB200 GPU
Our DFT code, r²SCAN+rVV10+U with spin, the forces of a frozen mode: 36 atoms (P1 at rest), 6×6×2 k-points, 500 eV, 60 s (median of 4 runs) on one NVIDIA GB200 GPU
Our DFT code, r²SCAN+rVV10+U with spin, the forces of a frozen mode: 36 atoms (P1 at rest), 4×4×2 k-points, 650 eV, 52 s (median of 4 runs) on one NVIDIA GB200 GPU
Our DFT code, r²SCAN+rVV10+U with spin, a relaxation of the cell and the atoms: 36 atoms (Cm at rest), 4×4×2 k-points, 500 eV, 23.2 min on one NVIDIA GB200 GPU
Our DFT code, r²SCAN+rVV10+U with spin, the forces and stress at rest: 36 atoms (Cm at rest), 4×4×2 k-points, 500 eV, 19 s on one NVIDIA GB200 GPU
Our DFT code, r²SCAN+rVV10+U with spin, the forces of a displaced cell: 36 atoms (Cm at rest), 4×4×2 k-points, 500 eV, 24 s (median of 124 runs) on one NVIDIA GB200 GPU
Our DFT code, r²SCAN+rVV10+U with spin, the forces of a frozen mode: 36 atoms (Cm at rest), 4×4×2 k-points, 500 eV, 23 s (median of 4 runs) on one NVIDIA GB200 GPU
Our DFT code, r²SCAN+rVV10+U with spin, the forces of a frozen mode: 36 atoms (Cm at rest), 6×6×2 k-points, 500 eV, 38 s (median of 4 runs) on one NVIDIA GB200 GPU
Our DFT code, r²SCAN+rVV10+U with spin, the forces of a frozen mode: 36 atoms (Cm at rest), 4×4×2 k-points, 650 eV, 32 s (median of 4 runs) on one NVIDIA GB200 GPU
```

### Limits

Only Γ was calculated, so these modes say nothing of distortions that enlarge the cell. They are harmonic, at 0 K.

## Permittivity and Born charges: polymorph F3 of ZnFeNiI6

Polymorph F3 of ZnFeNiI6 has several orderings, and each that is calculated stands for those nearest to it. At 300 K, ordering F3-15 (P1) stands for 76% and ordering F3-7 (Cm) stands for 23% of the polymorph. Orderings that stand for the other 1% weren't taken further.

### Ordering F3-15 (P1)

#### The electrons' response

A steady field polarises the electrons while the nuclei stay where they are. Density-functional perturbation theory gives that response, local fields included, here in HSE06 in our DFT code, starting from a mesh of 3×3×1 k-points. The cell is the one that was relaxed for the vibrations, in r²SCAN+rVV10 with a Hubbard U of 3.44 eV on Fe and 4.02 eV on Ni, and the axes are its Cartesian ones. The gap in this run is 2.40 eV. Our DFT code warns that this mesh is coarse for a field, which can put ε∞ off by several percent.

It printed the following, with the sites numbered from 0 in the order Fe1, Fe2, Fe3, Fe4, Ni1, Ni2, Ni3, Ni4, Zn1, Zn2, Zn3, Zn4, I1, I2, I3, I4, I5, I6, I7, I8, I9, I10, I11, I12, I13, I14, I15, I16, I17, I18, I19, I20, I21, I22, I23, I24.

```
  ε∞ (high-frequency dielectric tensor):
        4.974412     0.040737    -0.004156
        0.040737     4.923029    -0.002552
       -0.004156    -0.002552     3.887523
  Born effective charges Z* (e; rows j = field, columns β = displacement):
    site 0:
         2.70694    0.17930   -0.12811
         0.21353    2.66481   -0.16341
        -0.06272   -0.07524    1.16471
    site 1:
         2.69871    0.17888    0.12892
         0.21247    2.65757    0.16932
         0.06346    0.07499    1.16156
    site 2:
         2.72846    0.19485   -0.10867
         0.23349    2.65983   -0.15200
        -0.12981   -0.10878    1.14271
    site 3:
         2.72296    0.19443    0.10896
         0.23317    2.65241    0.15727
         0.13083    0.10896    1.13946
    site 4:
         2.30637    0.01474   -0.05096
        -0.00782    2.16299   -0.09760
        -0.05588   -0.06579    1.01723
    site 5:
         2.31911    0.02687    0.08338
         0.00318    2.16878    0.10793
        -0.01129    0.02261    1.00888
    site 6:
         2.30981    0.02771   -0.08384
         0.00353    2.15545   -0.11392
         0.01072   -0.02484    0.99847
    site 7:
         2.31600    0.01509    0.05155
        -0.00765    2.17668    0.09176
         0.05401    0.06364    1.02753
    site 8:
         2.12725   -0.02602   -0.32742
        -0.01872    2.15243   -0.19806
         0.19535    0.11027    1.64574
    site 9:
         2.12820   -0.02631    0.32440
        -0.02036    2.15126    0.19154
        -0.19531   -0.10925    1.64679
    site 10:
         2.13414   -0.02568   -0.32892
        -0.03356    2.17068   -0.19104
         0.18978    0.11687    1.64587
    site 11:
         2.13433   -0.02461    0.32957
        -0.03115    2.17226    0.19588
        -0.19000   -0.11814    1.64445
    site 12:
        -1.21409   -0.04827   -0.01432
        -0.04143   -1.11233    0.06544
        -0.00024    0.02967   -0.51675
    site 13:
        -1.30202   -0.07229    0.03595
        -0.07249   -1.28999   -0.04128
         0.03446    0.00213   -0.56998
    site 14:
        -0.96773    0.51310   -0.16797
         0.51129   -1.53489   -0.10405
        -0.25818   -0.15165   -0.69926
    site 15:
        -1.21504   -0.03345    0.01644
        -0.03275   -1.11749   -0.05969
         0.00397   -0.03094   -0.49414
    site 16:
        -1.23812   -0.03136    0.00663
        -0.03876   -1.13852   -0.06467
         0.00050   -0.03546   -0.52114
    site 17:
        -1.28427   -0.07717   -0.03802
        -0.09195   -1.26259    0.03546
        -0.03019    0.00871   -0.55721
    site 18:
        -1.28386   -0.06412    0.03571
        -0.07144   -1.27550   -0.04064
         0.03342   -0.00022   -0.53323
    site 19:
        -0.96833    0.50943    0.16714
         0.51026   -1.52799    0.09193
         0.26564    0.15919   -0.68430
    site 20:
        -1.16115   -0.47489    0.26048
        -0.47600   -0.63387    0.15337
         0.31622    0.18616   -0.95956
    site 21:
        -1.15773   -0.47561   -0.25852
        -0.47369   -0.64172   -0.15016
        -0.31658   -0.18788   -0.95532
    site 22:
        -1.29993   -0.07643   -0.03627
        -0.07681   -1.29421    0.03467
        -0.03858    0.00819   -0.60012
    site 23:
        -1.28533   -0.07246    0.03278
        -0.07069   -1.28130   -0.03787
         0.04249   -0.00951   -0.56217
    site 24:
        -1.27822   -0.07765    0.03944
        -0.09274   -1.25418   -0.03725
         0.03047   -0.00871   -0.55653
    site 25:
        -1.24031   -0.03202   -0.01405
        -0.03774   -1.15209    0.06845
         0.00059    0.02146   -0.53801
    site 26:
        -0.96781    0.50883   -0.16649
         0.50871   -1.52523   -0.09321
        -0.26658   -0.15877   -0.68249
    site 27:
        -1.28091   -0.06768   -0.03669
        -0.07516   -1.27894    0.03527
        -0.03529    0.01161   -0.56262
    site 28:
        -1.29134   -0.07238   -0.03231
        -0.06992   -1.29007    0.03543
        -0.04177    0.01021   -0.56376
    site 29:
        -1.21514   -0.04792    0.01449
        -0.04117   -1.10946   -0.06197
         0.00043   -0.02913   -0.51188
    site 30:
        -1.21879   -0.02967   -0.01596
        -0.03025   -1.13671    0.06509
        -0.00087    0.02193   -0.50207
    site 31:
        -0.96751    0.51254    0.16818
         0.50989   -1.53265    0.10605
         0.25946    0.15152   -0.70144
    site 32:
        -1.15884   -0.47598    0.25562
        -0.47249   -0.64498    0.15136
         0.31783    0.18859   -0.95720
    site 33:
        -1.16181   -0.47514   -0.25593
        -0.47470   -0.63685   -0.15355
        -0.31780   -0.18706   -0.95897
    site 34:
        -1.23764   -0.03678    0.01163
        -0.04093   -1.13281   -0.06325
         0.00129   -0.03131   -0.53098
    site 35:
        -1.23634   -0.03189   -0.00684
        -0.03915   -1.14077    0.06740
         0.00018    0.03596   -0.52428
  Z* charge neutrality: 4.129e-4 e pre-enforcement
```

The principal values of the electronic permittivity ε∞ are 3.888, 4.901 and 4.997, with a mean of 4.595. Their square roots, 1.972, 2.214 and 2.235, are the refractive indices well below the gap and above the vibrations.

The log of the vibrations tells of the spins and the U.

With spin, this code has no perturbation theory for an electric field in r²SCAN, so that is in the hybrid HSE06, without a U, on the same structure and in the same spin order.

#### Born charges

A Born charge Z*(αβ) is the dipole along α that appears for each Å that the atom moves along β, which is also the force along β in a field along α. The charges have to sum to zero over the cell. Our DFT code's raw ones missed that by 0.00041 e, which it took off itself. The printed tensors come to the following in e, for one atom of each site:

| Site | Atoms | Mean | Principal values of the symmetric part |
| --- | --- | --- | --- |
| Fe1 | 1 | 2.179 | 1.15 2.49 2.90 |
| Fe2 | 1 | 2.173 | 1.15 2.48 2.89 |
| Fe3 | 1 | 2.177 | 1.13 2.48 2.93 |
| Fe4 | 1 | 2.172 | 1.12 2.47 2.92 |
| Ni1 | 1 | 1.829 | 1.01 2.17 2.31 |
| Ni2 | 1 | 1.832 | 1.00 2.17 2.32 |
| Ni3 | 1 | 1.821 | 0.99 2.16 2.31 |
| Ni4 | 1 | 1.840 | 1.02 2.18 2.32 |
| Zn1 | 1 | 1.975 | 1.63 2.13 2.17 |
| Zn2 | 1 | 1.975 | 1.63 2.13 2.17 |
| Zn3 | 1 | 1.984 | 1.63 2.13 2.19 |
| Zn4 | 1 | 1.984 | 1.63 2.13 2.19 |
| I1 | 1 | -0.948 | -1.23 -1.10 -0.51 |
| I2 | 1 | -1.054 | -1.37 -1.23 -0.57 |
| I3 | 1 | -1.067 | -1.84 -0.93 -0.43 |
| I4 | 1 | -0.942 | -1.23 -1.11 -0.49 |
| I5 | 1 | -0.966 | -1.25 -1.13 -0.52 |
| I6 | 1 | -1.035 | -1.36 -1.19 -0.55 |
| I7 | 1 | -1.031 | -1.35 -1.21 -0.53 |
| I8 | 1 | -1.060 | -1.83 -0.93 -0.43 |
| I9 | 1 | -0.918 | -1.61 -0.79 -0.35 |
| I10 | 1 | -0.918 | -1.61 -0.79 -0.36 |
| I11 | 1 | -1.065 | -1.37 -1.22 -0.60 |
| I12 | 1 | -1.043 | -1.36 -1.21 -0.56 |
| I13 | 1 | -1.030 | -1.35 -1.18 -0.55 |
| I14 | 1 | -0.977 | -1.25 -1.14 -0.53 |
| I15 | 1 | -1.059 | -1.83 -0.93 -0.42 |
| I16 | 1 | -1.041 | -1.35 -1.21 -0.56 |
| I17 | 1 | -1.048 | -1.36 -1.22 -0.56 |
| I18 | 1 | -0.945 | -1.23 -1.10 -0.51 |
| I19 | 1 | -0.953 | -1.23 -1.13 -0.50 |
| I20 | 1 | -1.067 | -1.83 -0.93 -0.43 |
| I21 | 1 | -0.920 | -1.61 -0.79 -0.36 |
| I22 | 1 | -0.919 | -1.61 -0.79 -0.36 |
| I23 | 1 | -0.967 | -1.25 -1.12 -0.53 |
| I24 | 1 | -0.967 | -1.25 -1.13 -0.52 |

The mean Born charges are +2.18 on Fe (nominally +2), +1.83 on Ni (nominally +2), +1.98 on Zn (nominally +2) and -1.00 on I (nominally -1). A Born charge differs from the ion's own charge because electrons shift along the bonds as their lengths change. The nominal charges are only those assumed for the formula, and needn't be the ions' own.

#### The lattice's part

In a slow field the ions move too, along the modes that were calculated for the vibrations at Γ. A mode with the mass-weighted eigenvector e has the dipole p(α) = Σ Z*(αβ) e(β)/√m, summed over the atoms, and adds 4π(e²/4πε₀) p(α) p(β)/(V ω²) to the permittivity, where e²/4πε₀ = 14.400 eV Å.

For the mode that adds most, at 132 cm⁻¹ (A), |p|² is 0.33714 e²/amu, ω² is 0.06409 eV/Å²/amu and V is 1212.87 Å³. So it adds 4π × 14.400 × 0.33714/(1212.87 × 0.06409) = 0.785 to the trace, or 0.262 to the mean. All the real modes that carry a dipole follow.

| cm⁻¹ | Symmetry | Dipole p (e/√amu) | Δε xx | yy | zz | yz | xz | xy | Mean |
| --- | --- | --- | --- | --- | --- | --- | --- | --- | --- |
| 10.2 | A | 0.0009 0.0005 0.0000 | 0.000 | 0.000 | 0.000 | 0.000 | 0.000 | 0.000 | 0.000 |
| 13.4 | A | 0.0029 0.0018 0.0004 | 0.002 | 0.001 | 0.000 | 0.000 | 0.000 | 0.001 | 0.001 |
| 14.3 | A | 0.0037 -0.0058 0.0000 | 0.003 | 0.007 | 0.000 | 0.000 | 0.000 | -0.004 | 0.003 |
| 14.7 | A | -0.0013 0.0030 0.0002 | 0.000 | 0.002 | 0.000 | 0.000 | 0.000 | -0.001 | 0.001 |
| 25.1 | A | 0.0201 0.0121 0.0016 | 0.026 | 0.009 | 0.000 | 0.001 | 0.002 | 0.016 | 0.012 |
| 25.4 | A | -0.0003 -0.0002 0.0030 | 0.000 | 0.000 | 0.001 | 0.000 | 0.000 | 0.000 | 0.000 |
| 32.5 | A | -0.0001 0.0003 0.0001 | 0.000 | 0.000 | 0.000 | 0.000 | 0.000 | 0.000 | 0.000 |
| 37.7 | A | -0.0001 0.0003 -0.0002 | 0.000 | 0.000 | 0.000 | 0.000 | 0.000 | 0.000 | 0.000 |
| 41.6 | A | 0.0320 0.0171 0.0034 | 0.024 | 0.007 | 0.000 | 0.001 | 0.003 | 0.013 | 0.010 |
| 41.7 | A | -0.0095 -0.0051 0.0145 | 0.002 | 0.001 | 0.005 | -0.002 | -0.003 | 0.001 | 0.003 |
| 43.8 | A | 0.0000 0.0023 0.0005 | 0.000 | 0.000 | 0.000 | 0.000 | 0.000 | 0.000 | 0.000 |
| 43.9 | A | -0.0068 -0.0092 -0.0001 | 0.001 | 0.002 | 0.000 | 0.000 | 0.000 | 0.001 | 0.001 |
| 46.3 | A | -0.0119 0.0180 -0.0001 | 0.003 | 0.006 | 0.000 | 0.000 | 0.000 | -0.004 | 0.003 |
| 46.3 | A | -0.0011 0.0048 -0.0005 | 0.000 | 0.000 | 0.000 | 0.000 | 0.000 | 0.000 | 0.000 |
| 46.9 | A | -0.0667 0.1132 0.0000 | 0.082 | 0.236 | 0.000 | 0.000 | 0.000 | -0.139 | 0.106 |
| 58.9 | A | -0.0047 -0.0050 0.0001 | 0.000 | 0.000 | 0.000 | 0.000 | 0.000 | 0.000 | 0.000 |
| 58.9 | A | 0.0002 -0.0003 0.0018 | 0.000 | 0.000 | 0.000 | 0.000 | 0.000 | 0.000 | 0.000 |
| 63.0 | A | 0.0027 0.0045 0.0001 | 0.000 | 0.000 | 0.000 | 0.000 | 0.000 | 0.000 | 0.000 |
| 63.1 | A | 0.0017 0.0002 0.0012 | 0.000 | 0.000 | 0.000 | 0.000 | 0.000 | 0.000 | 0.000 |
| 63.9 | A | 0.0017 0.0009 -0.0006 | 0.000 | 0.000 | 0.000 | 0.000 | 0.000 | 0.000 | 0.000 |
| 64.7 | A | 0.0088 0.0058 0.0021 | 0.001 | 0.000 | 0.000 | 0.000 | 0.000 | 0.000 | 0.000 |
| 64.8 | A | 0.0037 0.0055 -0.0008 | 0.000 | 0.000 | 0.000 | 0.000 | 0.000 | 0.000 | 0.000 |
| 65.0 | A | 0.0121 0.0146 -0.0017 | 0.001 | 0.002 | 0.000 | 0.000 | 0.000 | 0.002 | 0.001 |
| 66.1 | A | 0.0152 0.0168 0.0049 | 0.002 | 0.003 | 0.000 | 0.001 | 0.001 | 0.002 | 0.002 |
| 66.3 | A | 0.0016 -0.0070 -0.0012 | 0.000 | 0.000 | 0.000 | 0.000 | 0.000 | 0.000 | 0.000 |
| 66.7 | A | -0.0387 -0.0444 0.0072 | 0.014 | 0.018 | 0.000 | -0.003 | -0.003 | 0.016 | 0.011 |
| 67.2 | A | 0.0543 0.0427 0.0046 | 0.027 | 0.016 | 0.000 | 0.002 | 0.002 | 0.021 | 0.014 |
| 67.5 | A | 0.0116 0.0041 -0.0090 | 0.001 | 0.000 | 0.001 | 0.000 | -0.001 | 0.000 | 0.001 |
| 68.1 | A | 0.0553 0.0302 -0.0005 | 0.027 | 0.008 | 0.000 | 0.000 | 0.000 | 0.015 | 0.012 |
| 68.4 | A | 0.0097 0.0207 -0.0045 | 0.001 | 0.004 | 0.000 | -0.001 | 0.000 | 0.002 | 0.002 |
| 68.8 | A | -0.0346 -0.0090 0.0003 | 0.010 | 0.001 | 0.000 | 0.000 | 0.000 | 0.003 | 0.004 |
| 69.2 | A | -0.0038 -0.0009 0.0044 | 0.000 | 0.000 | 0.000 | 0.000 | 0.000 | 0.000 | 0.000 |
| 69.4 | A | 0.0089 0.0091 0.0049 | 0.001 | 0.001 | 0.000 | 0.000 | 0.000 | 0.001 | 0.001 |
| 69.7 | A | 0.0112 0.0015 -0.0049 | 0.001 | 0.000 | 0.000 | 0.000 | 0.000 | 0.000 | 0.000 |
| 69.9 | A | -0.0170 0.0037 -0.0092 | 0.002 | 0.000 | 0.001 | 0.000 | 0.001 | -0.001 | 0.001 |
| 70.2 | A | 0.1070 0.0669 -0.0021 | 0.094 | 0.037 | 0.000 | -0.001 | -0.002 | 0.059 | 0.044 |
| 70.3 | A | -0.0129 -0.0124 -0.0137 | 0.001 | 0.001 | 0.002 | 0.001 | 0.001 | 0.001 | 0.001 |
| 70.9 | A | 0.0216 0.0100 0.0039 | 0.004 | 0.001 | 0.000 | 0.000 | 0.001 | 0.002 | 0.002 |
| 71.0 | A | 0.0127 0.0086 -0.0101 | 0.001 | 0.001 | 0.001 | -0.001 | -0.001 | 0.001 | 0.001 |
| 71.8 | A | 0.0140 0.0086 0.0048 | 0.002 | 0.001 | 0.000 | 0.000 | 0.001 | 0.001 | 0.001 |
| 72.1 | A | 0.0006 0.0077 -0.0038 | 0.000 | 0.000 | 0.000 | 0.000 | 0.000 | 0.000 | 0.000 |
| 72.4 | A | -0.0069 -0.0058 -0.0016 | 0.000 | 0.000 | 0.000 | 0.000 | 0.000 | 0.000 | 0.000 |
| 75.9 | A | -0.0004 -0.0005 0.0166 | 0.000 | 0.000 | 0.002 | 0.000 | 0.000 | 0.000 | 0.001 |
| 78.9 | A | -0.0047 0.0066 0.0005 | 0.000 | 0.000 | 0.000 | 0.000 | 0.000 | 0.000 | 0.000 |
| 80.2 | A | 0.0012 0.0039 -0.0023 | 0.000 | 0.000 | 0.000 | 0.000 | 0.000 | 0.000 | 0.000 |
| 80.5 | A | -0.0049 -0.0016 -0.0001 | 0.000 | 0.000 | 0.000 | 0.000 | 0.000 | 0.000 | 0.000 |
| 81.9 | A | 0.0009 0.0066 -0.0003 | 0.000 | 0.000 | 0.000 | 0.000 | 0.000 | 0.000 | 0.000 |
| 84.7 | A | -0.0006 -0.0068 0.0002 | 0.000 | 0.000 | 0.000 | 0.000 | 0.000 | 0.000 | 0.000 |
| 84.8 | A | 0.0019 0.0025 0.0003 | 0.000 | 0.000 | 0.000 | 0.000 | 0.000 | 0.000 | 0.000 |
| 86.0 | A | -0.0136 -0.0115 0.0013 | 0.001 | 0.001 | 0.000 | 0.000 | 0.000 | 0.001 | 0.001 |
| 87.6 | A | -0.0021 -0.0006 -0.0008 | 0.000 | 0.000 | 0.000 | 0.000 | 0.000 | 0.000 | 0.000 |
| 99.3 | A | 0.0012 -0.0075 0.0000 | 0.000 | 0.000 | 0.000 | 0.000 | 0.000 | 0.000 | 0.000 |
| 100.0 | A | 0.0018 0.0069 -0.0060 | 0.000 | 0.000 | 0.000 | 0.000 | 0.000 | 0.000 | 0.000 |
| 100.6 | A | 0.0548 0.2136 -0.0008 | 0.012 | 0.183 | 0.000 | -0.001 | 0.000 | 0.047 | 0.065 |
| 101.2 | A | -0.0013 0.0020 0.0300 | 0.000 | 0.000 | 0.004 | 0.000 | 0.000 | 0.000 | 0.001 |
| 102.5 | A | -0.0190 -0.0161 0.0009 | 0.001 | 0.001 | 0.000 | 0.000 | 0.000 | 0.001 | 0.001 |
| 103.1 | A | -0.0016 0.0009 0.0052 | 0.000 | 0.000 | 0.000 | 0.000 | 0.000 | 0.000 | 0.000 |
| 116.3 | A | 0.0066 -0.0064 0.0007 | 0.000 | 0.000 | 0.000 | 0.000 | 0.000 | 0.000 | 0.000 |
| 116.5 | A | 0.0048 0.0016 0.0008 | 0.000 | 0.000 | 0.000 | 0.000 | 0.000 | 0.000 | 0.000 |
| 117.0 | A | 0.0046 -0.0038 0.0011 | 0.000 | 0.000 | 0.000 | 0.000 | 0.000 | 0.000 | 0.000 |
| 117.2 | A | -0.0017 0.0042 -0.0011 | 0.000 | 0.000 | 0.000 | 0.000 | 0.000 | 0.000 | 0.000 |
| 118.8 | A | 0.0127 -0.0026 -0.0018 | 0.000 | 0.000 | 0.000 | 0.000 | 0.000 | 0.000 | 0.000 |
| 120.2 | A | -0.0151 0.0058 0.0021 | 0.001 | 0.000 | 0.000 | 0.000 | 0.000 | 0.000 | 0.000 |
| 121.0 | A | -0.0022 -0.0056 0.0002 | 0.000 | 0.000 | 0.000 | 0.000 | 0.000 | 0.000 | 0.000 |
| 122.4 | A | -0.0584 0.0444 0.0002 | 0.009 | 0.005 | 0.000 | 0.000 | 0.000 | -0.007 | 0.005 |
| 122.8 | A | -0.0198 0.0081 -0.0009 | 0.001 | 0.000 | 0.000 | 0.000 | 0.000 | 0.000 | 0.000 |
| 124.4 | A | 0.2490 -0.3125 0.0008 | 0.163 | 0.256 | 0.000 | -0.001 | 0.001 | -0.204 | 0.140 |
| 125.6 | A | -0.2631 0.2955 -0.0021 | 0.178 | 0.225 | 0.000 | -0.002 | 0.001 | -0.200 | 0.134 |
| 128.5 | A | -0.1575 0.0807 0.0081 | 0.061 | 0.016 | 0.000 | 0.002 | -0.003 | -0.031 | 0.026 |
| 129.7 | A | 0.2216 -0.1123 0.0063 | 0.118 | 0.030 | 0.000 | -0.002 | 0.003 | -0.060 | 0.050 |
| 131.1 | A | 0.0159 0.0159 0.0004 | 0.001 | 0.001 | 0.000 | 0.000 | 0.000 | 0.001 | 0.000 |
| 131.8 | A | 0.1724 0.1835 -0.0129 | 0.069 | 0.079 | 0.000 | -0.006 | -0.005 | 0.074 | 0.050 |
| 131.8 | A | 0.0090 -0.0055 -0.0080 | 0.000 | 0.000 | 0.000 | 0.000 | 0.000 | 0.000 | 0.000 |
| 132.0 | A | 0.4100 0.4099 -0.0312 | 0.391 | 0.391 | 0.002 | -0.030 | -0.030 | 0.391 | 0.262 |
| 132.4 | A | -0.2034 -0.2816 -0.0338 | 0.096 | 0.184 | 0.003 | 0.022 | 0.016 | 0.133 | 0.094 |
| 133.3 | A | 0.2165 -0.0366 0.0129 | 0.107 | 0.003 | 0.000 | -0.001 | 0.006 | -0.018 | 0.037 |
| 133.6 | A | -0.2979 -0.0788 -0.0096 | 0.202 | 0.014 | 0.000 | 0.002 | 0.006 | 0.053 | 0.072 |
| 134.0 | A | -0.0762 -0.1453 -0.0416 | 0.013 | 0.048 | 0.004 | 0.014 | 0.007 | 0.025 | 0.022 |
| 134.2 | A | -0.3637 -0.0529 0.0033 | 0.298 | 0.006 | 0.000 | 0.000 | -0.003 | 0.043 | 0.101 |
| 137.5 | A | 0.2608 -0.4315 0.0029 | 0.146 | 0.400 | 0.000 | -0.003 | 0.002 | -0.241 | 0.182 |
| 138.2 | A | 0.1524 -0.3700 -0.0046 | 0.049 | 0.291 | 0.000 | 0.004 | -0.001 | -0.120 | 0.113 |
| 139.1 | A | -0.3194 -0.1609 -0.0261 | 0.214 | 0.054 | 0.001 | 0.009 | 0.017 | 0.108 | 0.090 |
| 139.7 | A | 0.3239 0.1873 -0.0286 | 0.218 | 0.073 | 0.002 | -0.011 | -0.019 | 0.126 | 0.097 |
| 141.1 | A | -0.0868 0.1136 0.0182 | 0.015 | 0.026 | 0.001 | 0.004 | -0.003 | -0.020 | 0.014 |
| 141.5 | A | 0.1324 -0.0363 0.0209 | 0.036 | 0.003 | 0.001 | -0.002 | 0.006 | -0.010 | 0.013 |
| 153.4 | A | 0.0147 -0.0249 -0.0001 | 0.000 | 0.001 | 0.000 | 0.000 | 0.000 | -0.001 | 0.000 |
| 154.0 | A | -0.3101 0.5224 0.0000 | 0.165 | 0.467 | 0.000 | 0.000 | 0.000 | -0.277 | 0.210 |
| 167.9 | A | 0.0015 0.0189 -0.0034 | 0.000 | 0.001 | 0.000 | 0.000 | 0.000 | 0.000 | 0.000 |
| 167.9 | A | -0.0052 -0.0149 -0.0045 | 0.000 | 0.000 | 0.000 | 0.000 | 0.000 | 0.000 | 0.000 |
| 174.3 | A | -0.0986 -0.0170 0.0124 | 0.013 | 0.000 | 0.000 | 0.000 | -0.002 | 0.002 | 0.005 |
| 175.3 | A | 0.0536 0.0265 0.0545 | 0.004 | 0.001 | 0.004 | 0.002 | 0.004 | 0.002 | 0.003 |
| 175.8 | A | -0.4812 -0.3025 0.0028 | 0.304 | 0.120 | 0.000 | -0.001 | -0.002 | 0.191 | 0.141 |
| 176.4 | A | 0.0890 0.0669 0.0031 | 0.010 | 0.006 | 0.000 | 0.000 | 0.000 | 0.008 | 0.005 |
| 177.3 | A | -0.0110 -0.0086 0.0671 | 0.000 | 0.000 | 0.006 | -0.001 | -0.001 | 0.000 | 0.002 |
| 179.9 | A | 0.0132 0.1130 0.1420 | 0.000 | 0.016 | 0.025 | 0.020 | 0.002 | 0.002 | 0.014 |
| 180.2 | A | -0.0081 -0.0526 0.2835 | 0.000 | 0.003 | 0.100 | -0.019 | -0.003 | 0.001 | 0.035 |
| 184.3 | A | 0.0028 0.0262 -0.2410 | 0.000 | 0.001 | 0.069 | -0.008 | -0.001 | 0.000 | 0.023 |
| 184.6 | A | -0.0039 -0.0271 -0.1982 | 0.000 | 0.001 | 0.047 | 0.006 | 0.001 | 0.000 | 0.016 |
| 185.8 | A | -0.0031 -0.0013 0.0525 | 0.000 | 0.000 | 0.003 | 0.000 | 0.000 | 0.000 | 0.001 |
| 187.8 | A | -0.0399 -0.0220 -0.0056 | 0.002 | 0.001 | 0.000 | 0.000 | 0.000 | 0.001 | 0.001 |
| 192.4 | A | 0.0081 0.0058 0.3374 | 0.000 | 0.000 | 0.125 | 0.002 | 0.003 | 0.000 | 0.042 |
| 194.4 | A | -0.0193 -0.0162 0.0022 | 0.000 | 0.000 | 0.000 | 0.000 | 0.000 | 0.000 | 0.000 |
| 194.5 | A | -0.0018 -0.0036 -0.0705 | 0.000 | 0.000 | 0.005 | 0.000 | 0.000 | 0.000 | 0.002 |
| 196.7 | A | -0.2041 -0.1745 0.0157 | 0.044 | 0.032 | 0.000 | -0.003 | -0.003 | 0.037 | 0.025 |
| 210.0 | A | -0.0009 -0.0008 -0.2955 | 0.000 | 0.000 | 0.080 | 0.000 | 0.000 | 0.000 | 0.027 |

With ε∞, the static permittivity is:

```
 8.253   0.107  -0.003
 0.107   8.230  -0.004
-0.003  -0.004   4.386
```

Its principal values are 4.39, 8.13 and 8.35, with a mean of 6.96, of which the lattice gives 34%. It is the value at fixed cell shape, harmonic and at 0 K.

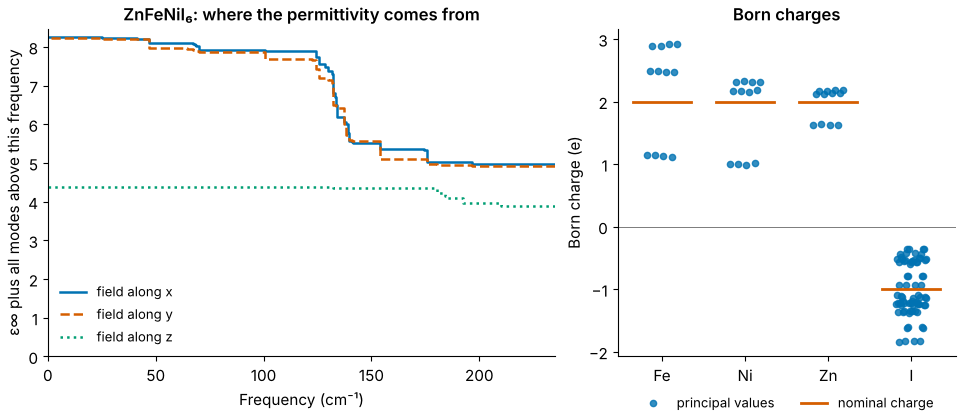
Left: the diagonal entries of the permittivity of ordering F3-15 (P1), as ε∞ plus what each real polar mode adds, summed from the highest mode down, so that they reach the static values at zero frequency. Right: the three principal values of the Born charge of each site, by element.

#### Longitudinal modes

A long longitudinal wave of polarisation carries its own field, which stiffens it. For a wave along the unit vector q, the dynamical matrix gains 4π(e²/4πε₀) (q·p)(q·p)′/(V q·ε∞·q) between any two polar modes. The table has the polar modes' frequencies in cm⁻¹, in order, without that field and for waves along each axis. A row needn't be one mode throughout, since the field mixes them.

| No field | q along x | q along y | q along z |
| --- | --- | --- | --- |
| 10.2 | 10.2 | 10.2 | 10.2 |
| 13.4 | 13.4 | 13.4 | 13.4 |
| 14.3 | 14.3 | 14.3 | 14.3 |
| 14.7 | 14.7 | 14.7 | 14.7 |
| 25.1 | 25.1 | 25.1 | 25.1 |
| 25.4 | 25.4 | 25.4 | 25.4 |
| 32.5 | 32.5 | 32.5 | 32.5 |
| 37.7 | 37.7 | 37.7 | 37.7 |
| 41.6 | 41.6 | 41.6 | 41.6 |
| 41.7 | 41.7 | 41.7 | 41.7 |
| 43.8 | 43.8 | 43.8 | 43.8 |
| 43.9 | 43.9 | 43.9 | 43.9 |
| 46.3 | 46.3 | 46.3 | 46.3 |
| 46.3 | 46.3 | 46.3 | 46.3 |
| 46.9 | 47.1 | 47.5 | 46.9 |
| 58.9 | 58.9 | 58.9 | 58.9 |
| 58.9 | 58.9 | 58.9 | 58.9 |
| 63.0 | 63.0 | 63.0 | 63.0 |
| 63.1 | 63.1 | 63.1 | 63.1 |
| 63.9 | 63.9 | 63.9 | 63.9 |
| 64.7 | 64.7 | 64.7 | 64.7 |
| 64.8 | 64.8 | 64.9 | 64.8 |
| 65.0 | 65.0 | 65.0 | 65.0 |
| 66.1 | 66.1 | 66.1 | 66.1 |
| 66.3 | 66.3 | 66.3 | 66.3 |
| 66.7 | 66.8 | 66.8 | 66.7 |
| 67.2 | 67.3 | 67.3 | 67.2 |
| 67.5 | 67.6 | 67.5 | 67.6 |
| 68.1 | 68.2 | 68.1 | 68.1 |
| 68.4 | 68.4 | 68.4 | 68.4 |
| 68.8 | 68.9 | 68.8 | 68.8 |
| 69.2 | 69.2 | 69.2 | 69.2 |
| 69.4 | 69.4 | 69.4 | 69.4 |
| 69.7 | 69.7 | 69.7 | 69.7 |
| 69.9 | 69.9 | 69.9 | 69.9 |
| 70.2 | 70.3 | 70.3 | 70.2 |
| 70.3 | 70.6 | 70.4 | 70.3 |
| 70.9 | 70.9 | 70.9 | 70.9 |
| 71.0 | 71.1 | 71.0 | 71.0 |
| 71.8 | 71.8 | 71.8 | 71.8 |
| 72.1 | 72.1 | 72.1 | 72.1 |
| 72.4 | 72.4 | 72.4 | 72.4 |
| 75.9 | 75.9 | 75.9 | 76.0 |
| 78.9 | 78.9 | 78.9 | 78.9 |
| 80.2 | 80.2 | 80.2 | 80.2 |
| 80.5 | 80.5 | 80.5 | 80.5 |
| 81.9 | 81.9 | 81.9 | 81.9 |
| 84.7 | 84.7 | 84.7 | 84.7 |
| 84.8 | 84.8 | 84.8 | 84.8 |
| 86.0 | 86.0 | 86.0 | 86.0 |
| 87.6 | 87.6 | 87.6 | 87.6 |
| 99.3 | 99.3 | 99.3 | 99.3 |
| 100.0 | 100.0 | 100.0 | 100.0 |
| 100.6 | 100.6 | 101.2 | 100.6 |
| 101.2 | 101.2 | 101.4 | 101.3 |
| 102.5 | 102.6 | 102.6 | 102.5 |
| 103.1 | 103.1 | 103.1 | 103.1 |
| 116.3 | 116.3 | 116.3 | 116.3 |
| 116.5 | 116.5 | 116.5 | 116.5 |
| 117.0 | 117.0 | 117.0 | 117.0 |
| 117.2 | 117.2 | 117.2 | 117.2 |
| 118.8 | 118.8 | 118.8 | 118.8 |
| 120.2 | 120.2 | 120.2 | 120.2 |
| 121.0 | 121.0 | 121.0 | 121.0 |
| 122.4 | 122.4 | 122.4 | 122.4 |
| 122.8 | 122.8 | 122.8 | 122.8 |
| 124.4 | 124.7 | 124.8 | 124.4 |
| 125.6 | 126.2 | 126.6 | 125.6 |
| 128.5 | 128.6 | 128.6 | 128.5 |
| 129.7 | 129.9 | 129.7 | 129.7 |
| 131.1 | 131.1 | 131.1 | 131.1 |
| 131.8 | 131.8 | 131.8 | 131.8 |
| 131.8 | 131.8 | 131.8 | 131.8 |
| 132.0 | 132.3 | 132.2 | 132.0 |
| 132.4 | 132.8 | 133.2 | 132.4 |
| 133.3 | 133.4 | 133.5 | 133.3 |
| 133.6 | 133.9 | 133.8 | 133.6 |
| 134.0 | 134.0 | 134.2 | 134.0 |
| 134.2 | 136.4 | 134.8 | 134.2 |
| 137.5 | 137.9 | 137.9 | 137.5 |
| 138.2 | 138.4 | 139.0 | 138.2 |
| 139.1 | 139.5 | 139.6 | 139.2 |
| 139.7 | 141.0 | 141.0 | 139.8 |
| 141.1 | 141.4 | 141.5 | 141.1 |
| 141.5 | 150.3 | 147.3 | 141.5 |
| 153.4 | 153.4 | 153.4 | 153.4 |
| 154.0 | 161.1 | 167.0 | 154.0 |
| 167.9 | 167.9 | 167.9 | 167.9 |
| 167.9 | 167.9 | 168.0 | 167.9 |
| 174.3 | 174.3 | 174.3 | 174.3 |
| 175.3 | 175.3 | 175.3 | 175.3 |
| 175.8 | 176.3 | 176.3 | 175.8 |
| 176.4 | 177.3 | 177.3 | 176.4 |
| 177.3 | 179.9 | 179.1 | 177.3 |
| 179.9 | 180.2 | 180.2 | 179.9 |
| 180.2 | 184.3 | 183.7 | 181.4 |
| 184.3 | 184.6 | 184.4 | 184.5 |
| 184.6 | 185.8 | 185.1 | 185.7 |
| 185.8 | 186.5 | 185.8 | 186.8 |
| 187.8 | 188.2 | 187.8 | 187.8 |
| 192.4 | 192.5 | 192.4 | 194.3 |
| 194.4 | 194.4 | 194.4 | 194.4 |
| 194.5 | 194.5 | 194.5 | 196.6 |
| 196.7 | 199.4 | 198.5 | 196.9 |
| 210.0 | 210.0 | 210.0 | 213.2 |

The Lyddane–Sachs–Teller relation checks the bookkeeping: the product of the squared frequencies with the field, over that without it, has to equal ε(0)/ε∞ along q. Along x the product is 1.659, and 8.253/4.974 = 1.659. Along y the product is 1.672, and 8.230/4.923 = 1.672. Along z the product is 1.128, and 4.386/3.888 = 1.128.

Over all directions the highest polar vibration reaches 213 cm⁻¹, against 210 without the field.

#### Error bars

The response was calculated again on the same structure on a mesh of 2×2×1, to see how much rests on the k-points. That run printed:

```
  ε∞ (high-frequency dielectric tensor):
        4.834431     0.031120    -0.005467
        0.031119     4.790682    -0.003284
       -0.005467    -0.003284     3.890672
  Born effective charges Z* (e; rows j = field, columns β = displacement):
    site 0:
         2.71038    0.17803   -0.12594
         0.21247    2.67260   -0.16425
        -0.06207   -0.07677    1.16420
    site 1:
         2.70279    0.17713    0.12729
         0.21093    2.66494    0.17030
         0.06318    0.07701    1.16182
    site 2:
         2.73257    0.19232   -0.10634
         0.23154    2.66645   -0.15253
        -0.12971   -0.11026    1.14214
    site 3:
         2.72783    0.19134    0.10699
         0.23069    2.65866    0.15787
         0.13096    0.11088    1.13963
    site 4:
         2.31257    0.01383   -0.04723
        -0.00902    2.16892   -0.09669
        -0.05404   -0.06700    1.01872
    site 5:
         2.32490    0.02563    0.08051
         0.00188    2.17423    0.10738
        -0.01274    0.02339    1.00927
    site 6:
         2.31607    0.02649   -0.08021
         0.00223    2.16134   -0.11291
         0.01266   -0.02585    0.99983
    site 7:
         2.32189    0.01422    0.04847
        -0.00877    2.18219    0.09123
         0.05264    0.06462    1.02813
    site 8:
         2.12883   -0.02683   -0.32868
        -0.01970    2.15494   -0.19882
         0.19758    0.11130    1.64851
    site 9:
         2.13033   -0.02682    0.32627
        -0.02105    2.15393    0.19259
        -0.19743   -0.11021    1.64956
    site 10:
         2.13573   -0.02664   -0.33015
        -0.03431    2.17329   -0.19173
         0.19166    0.11826    1.64860
    site 11:
         2.13644   -0.02522    0.33141
        -0.03155    2.17508    0.19704
        -0.19174   -0.11945    1.64713
    site 12:
        -1.21693   -0.04868   -0.01345
        -0.04033   -1.11528    0.06373
         0.00068    0.03027   -0.51621
    site 13:
        -1.30415   -0.07099    0.03586
        -0.07251   -1.29371   -0.03873
         0.03410    0.00240   -0.57017
    site 14:
        -0.96243    0.51682   -0.16666
         0.51508   -1.53405   -0.10342
        -0.26048   -0.15277   -0.69966
    site 15:
        -1.21778   -0.03369    0.01547
        -0.03127   -1.12036   -0.05799
         0.00319   -0.03141   -0.49409
    site 16:
        -1.24069   -0.03103    0.00617
        -0.03661   -1.14170   -0.06278
        -0.00036   -0.03587   -0.52121
    site 17:
        -1.28670   -0.07539   -0.03873
        -0.09209   -1.26544    0.03256
        -0.03078    0.00868   -0.55797
    site 18:
        -1.28590   -0.06244    0.03571
        -0.07147   -1.27885   -0.03834
         0.03336   -0.00007   -0.53327
    site 19:
        -0.96321    0.51326    0.16568
         0.51419   -1.52707    0.09101
         0.26801    0.16086   -0.68378
    site 20:
        -1.16804   -0.47802    0.25860
        -0.47880   -0.63744    0.15236
         0.31643    0.18624   -0.96196
    site 21:
        -1.16490   -0.47843   -0.25706
        -0.47682   -0.64541   -0.14913
        -0.31720   -0.18829   -0.95784
    site 22:
        -1.30271   -0.07503   -0.03639
        -0.07688   -1.29768    0.03185
        -0.03848    0.00823   -0.60183
    site 23:
        -1.28770   -0.07107    0.03223
        -0.07099   -1.28485   -0.03547
         0.04213   -0.00936   -0.56208
    site 24:
        -1.28019   -0.07602    0.03975
        -0.09290   -1.25700   -0.03453
         0.03098   -0.00862   -0.55726
    site 25:
        -1.24284   -0.03167   -0.01319
        -0.03606   -1.15511    0.06699
         0.00123    0.02144   -0.53838
    site 26:
        -0.96256    0.51262   -0.16509
         0.51253   -1.52401   -0.09228
        -0.26868   -0.16022   -0.68198
    site 27:
        -1.28345   -0.06580   -0.03695
        -0.07522   -1.28187    0.03261
        -0.03549    0.01178   -0.56424
    site 28:
        -1.29417   -0.07080   -0.03200
        -0.07014   -1.29376    0.03300
        -0.04153    0.01015   -0.56361
    site 29:
        -1.21806   -0.04819    0.01300
        -0.03981   -1.11241   -0.06072
        -0.00075   -0.02990   -0.51193
    site 30:
        -1.22195   -0.02992   -0.01537
        -0.02910   -1.13977    0.06351
        -0.00025    0.02201   -0.50110
    site 31:
        -0.96243    0.51626    0.16677
         0.51362   -1.53191    0.10532
         0.26208    0.15276   -0.70187
    site 32:
        -1.16585   -0.47875    0.25377
        -0.47573   -0.64862    0.15016
         0.31797    0.18875   -0.95950
    site 33:
        -1.16889   -0.47826   -0.25433
        -0.47766   -0.64066   -0.15279
        -0.31847   -0.18743   -0.96154
    site 34:
        -1.23990   -0.03644    0.01057
        -0.03900   -1.13570   -0.06158
         0.00050   -0.03171   -0.53223
    site 35:
        -1.23887   -0.03182   -0.00672
        -0.03736   -1.14389    0.06518
         0.00084    0.03613   -0.52380
  Z* charge neutrality: 3.520e-4 e pre-enforcement
```

Its mean ε∞ is 4.5053, and its Born charges differ from the first run's by at most 0.008 e. Our DFT code warns that this run's mesh is coarse for a field.

The mean of ε∞ is 4.59 ± 0.09. Worked out again, it changes by 0.090 with the field's response from the other k-mesh.

The mean static permittivity is 6.96 ± 0.09. Worked out again, it changes by 0.003 with every frequency raised by 0.06%, as the tests moved the first frozen mode, with its noise added in quadrature; by 0.082 with the field's response from the other k-mesh. In quadrature those give 0.082.

By our DFT code's own warning the response is unsettled on its k-mesh, so the true error from the mesh may be several times these bars.

The error bars are numerical, and rounded up. They leave out the functional's own error, which is usually the larger, and all effects of temperature.

### Ordering F3-7 (Cm)

#### The electrons' response

A steady field polarises the electrons while the nuclei stay where they are. Density-functional perturbation theory gives that response, local fields included, here in HSE06 in our DFT code, starting from a mesh of 3×3×1 k-points. The cell is the one that was relaxed for the vibrations, in r²SCAN+rVV10 with a Hubbard U of 3.44 eV on Fe and 4.02 eV on Ni, and the axes are its Cartesian ones. The gap in this run is 2.35 eV. Our DFT code warns that this mesh is coarse for a field, which can put ε∞ off by several percent.

It printed the following, with the sites numbered from 0 in the order Fe1, Fe2, Fe3, Fe4, Ni1, Ni2, Ni3, Ni4, Zn1, Zn2, Zn3, Zn4, I1, I2, I3, I4, I5, I6, I7, I8, I9, I10, I11, I12, I13, I14, I15, I16, I17, I18, I19, I20, I21, I22, I23, I24.

```
  ε∞ (high-frequency dielectric tensor):
        4.986190     0.000000     0.008355
        0.000000     4.920001     0.000000
        0.008357     0.000000     3.888168
  Born effective charges Z* (e; rows j = field, columns β = displacement):
    site 0:
         2.92783   -0.00000   -0.16151
        -0.00000    2.49739   -0.00000
        -0.05749   -0.00000    1.09958
    site 1:
         2.84373   -0.04906   -0.02289
        -0.02807    2.47028    0.10046
         0.06214    0.03037    1.19677
    site 2:
         2.79343   -0.00000    0.23269
        -0.00000    2.53028   -0.00000
         0.11226   -0.00000    1.23554
    site 3:
         2.84373    0.04906   -0.02289
         0.02807    2.47028   -0.10046
         0.06214   -0.03037    1.19677
    site 4:
         2.17862   -0.00000   -0.05377
        -0.00000    2.18305   -0.00000
        -0.06834   -0.00000    1.11195
    site 5:
         2.22212    0.04972    0.01594
         0.07449    2.36217   -0.05466
        -0.05351   -0.02597    0.93555
    site 6:
         2.34217   -0.00000    0.08918
        -0.00000    2.20087   -0.00000
         0.08652   -0.00000    0.96970
    site 7:
         2.22212   -0.04972    0.01594
        -0.07449    2.36217    0.05466
        -0.05351    0.02597    0.93555
    site 8:
         2.12384    0.00558    0.37989
        -0.00304    2.17519   -0.00375
        -0.22624   -0.00417    1.64589
    site 9:
         2.11087    0.00523   -0.38032
        -0.00083    2.17192   -0.00093
         0.22172    0.00489    1.64536
    site 10:
         2.12384   -0.00558    0.37989
         0.00304    2.17519    0.00375
        -0.22624    0.00417    1.64589
    site 11:
         2.11087   -0.00523   -0.38032
         0.00083    2.17192    0.00093
         0.22172   -0.00489    1.64536
    site 12:
        -1.30407    0.02273    0.01233
        -0.00588   -1.19091    0.06549
        -0.00395    0.02747   -0.56992
    site 13:
        -1.24819   -0.00000   -0.06686
        -0.00000   -1.14574    0.00000
        -0.03202    0.00000   -0.63986
    site 14:
        -0.67052   -0.00000    0.19195
        -0.00000   -1.82432    0.00000
         0.30969    0.00000   -0.67686
    site 15:
        -1.22893   -0.02642    0.02688
        -0.02641   -1.11835   -0.05980
         0.01702   -0.02981   -0.48805
    site 16:
        -1.24861   -0.00000   -0.03104
        -0.00000   -1.28805    0.00000
         0.00516    0.00000   -0.49584
    site 17:
        -1.23842    0.02108    0.02438
         0.02752   -1.09928    0.06199
         0.01765    0.02820   -0.50452
    site 18:
        -1.30164   -0.01960    0.02061
        -0.01389   -1.21343   -0.05872
        -0.00402   -0.02274   -0.55607
    site 19:
        -0.66575   -0.00000   -0.20043
        -0.00000   -1.82984    0.00000
        -0.30517    0.00000   -0.70473
    site 20:
        -1.44259   -0.00362   -0.29812
        -0.00148   -0.35814   -0.00059
        -0.36660   -0.00072   -0.95718
    site 21:
        -1.43907    0.00269    0.29979
         0.00146   -0.35820    0.00272
         0.37060    0.00036   -0.95791
    site 22:
        -1.15267   -0.00000   -0.01041
        -0.00000   -1.19247    0.00000
        -0.00326    0.00000   -0.47530
    site 23:
        -1.24225   -0.00000   -0.06911
        -0.00000   -1.15073    0.00000
        -0.03614    0.00000   -0.61818
    site 24:
        -1.30407   -0.02273    0.01233
         0.00588   -1.19091   -0.06549
        -0.00395   -0.02747   -0.56992
    site 25:
        -1.48981   -0.00000   -0.03054
        -0.00000   -1.27772    0.00000
        -0.03426    0.00000   -0.60765
    site 26:
        -0.67078   -0.00000    0.20216
        -0.00000   -1.83330    0.00000
         0.30285    0.00000   -0.69816
    site 27:
        -1.22893    0.02642    0.02688
         0.02641   -1.11835    0.05980
         0.01702    0.02981   -0.48805
    site 28:
        -1.15113   -0.00000   -0.00057
        -0.00000   -1.19671    0.00000
         0.00377    0.00000   -0.45664
    site 29:
        -1.23842   -0.02108    0.02438
        -0.02752   -1.09928   -0.06199
         0.01765   -0.02820   -0.50452
    site 30:
        -1.30164    0.01960    0.02061
         0.01389   -1.21343    0.05872
        -0.00402    0.02274   -0.55607
    site 31:
        -0.66617   -0.00000   -0.19208
        -0.00000   -1.82529    0.00000
        -0.31438    0.00000   -0.68849
    site 32:
        -1.44259    0.00362   -0.29812
         0.00148   -0.35814    0.00059
        -0.36660    0.00072   -0.95718
    site 33:
        -1.43907   -0.00269    0.29979
        -0.00146   -0.35820   -0.00272
         0.37060   -0.00036   -0.95791
    site 34:
        -1.25972   -0.00000   -0.02991
        -0.00000   -1.28998    0.00000
         0.00008    0.00000   -0.53167
    site 35:
        -1.46811   -0.00000   -0.02677
        -0.00000   -1.23993    0.00000
        -0.03890    0.00000   -0.60325
  Z* charge neutrality: 6.148e-4 e pre-enforcement
```

The principal values of the electronic permittivity ε∞ are 3.888, 4.920 and 4.986, with a mean of 4.598. Their square roots, 1.972, 2.218 and 2.233, are the refractive indices well below the gap and above the vibrations.

The log of the vibrations tells of the spins and the U.

With spin, this code has no perturbation theory for an electric field in r²SCAN, so that is in the hybrid HSE06, without a U, on the same structure and in the same spin order.

#### Born charges

A Born charge Z*(αβ) is the dipole along α that appears for each Å that the atom moves along β, which is also the force along β in a field along α. The charges have to sum to zero over the cell. Our DFT code's raw ones missed that by 0.00061 e, which it took off itself. The printed tensors come to the following in e, for one atom of each site:

| Site | Atoms | Mean | Principal values of the symmetric part |
| --- | --- | --- | --- |
| Fe1 | 1 | 2.175 | 1.09 2.50 2.93 |
| Fe2 | 2 | 2.170 | 1.19 2.47 2.85 |
| Fe3 | 1 | 2.186 | 1.22 2.53 2.81 |
| Ni1 | 1 | 1.825 | 1.11 2.18 2.18 |
| Ni2 | 2 | 1.840 | 0.93 2.20 2.39 |
| Ni3 | 1 | 1.838 | 0.96 2.20 2.35 |
| Zn1 | 2 | 1.982 | 1.63 2.14 2.18 |
| Zn2 | 2 | 1.976 | 1.63 2.12 2.17 |
| I1 | 2 | -1.022 | -1.30 -1.19 -0.57 |
| I2 | 1 | -1.011 | -1.25 -1.15 -0.64 |
| I3 | 1 | -1.057 | -1.82 -0.92 -0.42 |
| I4 | 2 | -0.945 | -1.24 -1.12 -0.48 |
| I5 | 1 | -1.011 | -1.29 -1.25 -0.50 |
| I6 | 2 | -0.947 | -1.24 -1.10 -0.50 |
| I7 | 2 | -1.024 | -1.30 -1.21 -0.55 |
| I8 | 1 | -1.067 | -1.83 -0.94 -0.43 |
| I9 | 2 | -0.919 | -1.61 -0.79 -0.36 |
| I10 | 2 | -0.918 | -1.61 -0.79 -0.36 |
| I11 | 1 | -0.940 | -1.19 -1.15 -0.48 |
| I12 | 1 | -1.004 | -1.25 -1.15 -0.61 |
| I14 | 1 | -1.125 | -1.49 -1.28 -0.61 |
| I15 | 1 | -1.067 | -1.83 -0.94 -0.43 |
| I17 | 1 | -0.935 | -1.20 -1.15 -0.46 |
| I20 | 1 | -1.060 | -1.83 -0.93 -0.42 |
| I23 | 1 | -1.027 | -1.29 -1.26 -0.53 |
| I24 | 1 | -1.104 | -1.47 -1.24 -0.60 |

The mean Born charges are +2.18 on Fe (nominally +2), +1.84 on Ni (nominally +2), +1.98 on Zn (nominally +2) and -1.00 on I (nominally -1). A Born charge differs from the ion's own charge because electrons shift along the bonds as their lengths change. The nominal charges are only those assumed for the formula, and needn't be the ions' own.

#### The lattice's part

In a slow field the ions move too, along the modes that were calculated for the vibrations at Γ. A mode with the mass-weighted eigenvector e has the dipole p(α) = Σ Z*(αβ) e(β)/√m, summed over the atoms, and adds 4π(e²/4πε₀) p(α) p(β)/(V ω²) to the permittivity, where e²/4πε₀ = 14.400 eV Å.

For the mode that adds most, at 132 cm⁻¹ (A′), |p|² is 0.27235 e²/amu, ω² is 0.06413 eV/Å²/amu and V is 1212.37 Å³. So it adds 4π × 14.400 × 0.27235/(1212.37 × 0.06413) = 0.634 to the trace, or 0.211 to the mean. All the real modes that carry a dipole follow.

| cm⁻¹ | Symmetry | Dipole p (e/√amu) | Δε xx | yy | zz | yz | xz | xy | Mean |
| --- | --- | --- | --- | --- | --- | --- | --- | --- | --- |
| 10.1 | A′ | 0.0006 0.0000 -0.0007 | 0.000 | 0.000 | 0.000 | 0.000 | 0.000 | 0.000 | 0.000 |
| 13.5 | A′ | 0.0024 0.0000 -0.0006 | 0.001 | 0.000 | 0.000 | 0.000 | 0.000 | 0.000 | 0.000 |
| 14.2 | A″ | 0.0000 0.0053 0.0000 | 0.000 | 0.006 | 0.000 | 0.000 | 0.000 | 0.000 | 0.002 |
| 14.7 | A″ | 0.0000 -0.0052 0.0000 | 0.000 | 0.005 | 0.000 | 0.000 | 0.000 | 0.000 | 0.002 |
| 25.2 | A′ | 0.0229 0.0000 -0.0015 | 0.034 | 0.000 | 0.000 | 0.000 | -0.002 | 0.000 | 0.011 |
| 25.5 | A′ | -0.0049 0.0000 -0.0026 | 0.002 | 0.000 | 0.000 | 0.000 | 0.001 | 0.000 | 0.001 |
| 32.5 | A″ | 0.0000 0.0014 0.0000 | 0.000 | 0.000 | 0.000 | 0.000 | 0.000 | 0.000 | 0.000 |
| 37.6 | A″ | 0.0000 -0.0023 0.0000 | 0.000 | 0.000 | 0.000 | 0.000 | 0.000 | 0.000 | 0.000 |
| 41.6 | A′ | 0.0277 0.0000 0.0086 | 0.018 | 0.000 | 0.002 | 0.000 | 0.006 | 0.000 | 0.007 |
| 41.7 | A′ | 0.0265 0.0000 -0.0119 | 0.016 | 0.000 | 0.003 | 0.000 | -0.007 | 0.000 | 0.007 |
| 43.7 | A′ | 0.0066 0.0000 -0.0011 | 0.001 | 0.000 | 0.000 | 0.000 | 0.000 | 0.000 | 0.000 |
| 44.1 | A′ | 0.0079 0.0000 -0.0001 | 0.001 | 0.000 | 0.000 | 0.000 | 0.000 | 0.000 | 0.000 |
| 46.2 | A″ | 0.0000 -0.0212 0.0000 | 0.000 | 0.009 | 0.000 | 0.000 | 0.000 | 0.000 | 0.003 |
| 46.3 | A″ | 0.0000 -0.0078 0.0000 | 0.000 | 0.001 | 0.000 | 0.000 | 0.000 | 0.000 | 0.000 |
| 46.8 | A″ | 0.0000 0.1311 0.0000 | 0.000 | 0.318 | 0.000 | 0.000 | 0.000 | 0.000 | 0.106 |
| 53.2 | A″ | 0.0000 -0.0006 0.0000 | 0.000 | 0.000 | 0.000 | 0.000 | 0.000 | 0.000 | 0.000 |
| 58.9 | A″ | 0.0000 0.0013 0.0000 | 0.000 | 0.000 | 0.000 | 0.000 | 0.000 | 0.000 | 0.000 |
| 58.9 | A″ | 0.0000 0.0018 0.0000 | 0.000 | 0.000 | 0.000 | 0.000 | 0.000 | 0.000 | 0.000 |
| 62.0 | A″ | 0.0000 -0.0024 0.0000 | 0.000 | 0.000 | 0.000 | 0.000 | 0.000 | 0.000 | 0.000 |
| 63.1 | A′ | 0.0062 0.0000 -0.0006 | 0.000 | 0.000 | 0.000 | 0.000 | 0.000 | 0.000 | 0.000 |
| 63.3 | A′ | 0.0041 0.0000 0.0006 | 0.000 | 0.000 | 0.000 | 0.000 | 0.000 | 0.000 | 0.000 |
| 63.6 | A′ | 0.0193 0.0000 0.0023 | 0.004 | 0.000 | 0.000 | 0.000 | 0.000 | 0.000 | 0.001 |
| 64.7 | A′ | -0.0338 0.0000 -0.0112 | 0.011 | 0.000 | 0.001 | 0.000 | 0.004 | 0.000 | 0.004 |
| 65.1 | A″ | 0.0000 0.0314 0.0000 | 0.000 | 0.009 | 0.000 | 0.000 | 0.000 | 0.000 | 0.003 |
| 65.4 | A′ | 0.0104 0.0000 0.0052 | 0.001 | 0.000 | 0.000 | 0.000 | 0.001 | 0.000 | 0.000 |
| 65.6 | A″ | 0.0000 -0.0132 0.0000 | 0.000 | 0.002 | 0.000 | 0.000 | 0.000 | 0.000 | 0.001 |
| 66.8 | A″ | 0.0000 0.0234 0.0000 | 0.000 | 0.005 | 0.000 | 0.000 | 0.000 | 0.000 | 0.002 |
| 67.1 | A′ | -0.0138 0.0000 -0.0015 | 0.002 | 0.000 | 0.000 | 0.000 | 0.000 | 0.000 | 0.001 |
| 67.4 | A″ | 0.0000 0.0206 0.0000 | 0.000 | 0.004 | 0.000 | 0.000 | 0.000 | 0.000 | 0.001 |
| 67.5 | A′ | -0.0223 0.0000 0.0044 | 0.004 | 0.000 | 0.000 | 0.000 | -0.001 | 0.000 | 0.002 |
| 67.9 | A′ | -0.0611 0.0000 -0.0081 | 0.033 | 0.000 | 0.001 | 0.000 | 0.004 | 0.000 | 0.011 |
| 68.2 | A″ | 0.0000 0.0054 0.0000 | 0.000 | 0.000 | 0.000 | 0.000 | 0.000 | 0.000 | 0.000 |
| 69.2 | A′ | -0.1379 0.0000 0.0072 | 0.161 | 0.000 | 0.000 | 0.000 | -0.008 | 0.000 | 0.054 |
| 69.4 | A′ | -0.0105 0.0000 -0.0088 | 0.001 | 0.000 | 0.001 | 0.000 | 0.001 | 0.000 | 0.001 |
| 69.9 | A″ | 0.0000 -0.0211 0.0000 | 0.000 | 0.004 | 0.000 | 0.000 | 0.000 | 0.000 | 0.001 |
| 70.3 | A′ | 0.0351 0.0000 0.0030 | 0.010 | 0.000 | 0.000 | 0.000 | 0.001 | 0.000 | 0.003 |
| 70.7 | A″ | 0.0000 -0.0040 0.0000 | 0.000 | 0.000 | 0.000 | 0.000 | 0.000 | 0.000 | 0.000 |
| 71.7 | A″ | 0.0000 -0.0263 0.0000 | 0.000 | 0.005 | 0.000 | 0.000 | 0.000 | 0.000 | 0.002 |
| 71.8 | A′ | 0.0060 0.0000 0.0142 | 0.000 | 0.000 | 0.002 | 0.000 | 0.001 | 0.000 | 0.001 |
| 73.2 | A″ | 0.0000 0.0121 0.0000 | 0.000 | 0.001 | 0.000 | 0.000 | 0.000 | 0.000 | 0.000 |
| 73.3 | A′ | 0.0307 0.0000 -0.0083 | 0.007 | 0.000 | 0.001 | 0.000 | -0.002 | 0.000 | 0.003 |
| 74.0 | A″ | 0.0000 0.0198 0.0000 | 0.000 | 0.003 | 0.000 | 0.000 | 0.000 | 0.000 | 0.001 |
| 75.9 | A′ | 0.0008 0.0000 0.0160 | 0.000 | 0.000 | 0.002 | 0.000 | 0.000 | 0.000 | 0.001 |
| 78.2 | A′ | -0.0082 0.0000 -0.0019 | 0.000 | 0.000 | 0.000 | 0.000 | 0.000 | 0.000 | 0.000 |
| 79.2 | A″ | 0.0000 0.0061 0.0000 | 0.000 | 0.000 | 0.000 | 0.000 | 0.000 | 0.000 | 0.000 |
| 80.2 | A′ | 0.0029 0.0000 0.0019 | 0.000 | 0.000 | 0.000 | 0.000 | 0.000 | 0.000 | 0.000 |
| 82.8 | A″ | 0.0000 0.0035 0.0000 | 0.000 | 0.000 | 0.000 | 0.000 | 0.000 | 0.000 | 0.000 |
| 84.2 | A′ | -0.0217 0.0000 -0.0008 | 0.003 | 0.000 | 0.000 | 0.000 | 0.000 | 0.000 | 0.001 |
| 84.8 | A′ | -0.0038 0.0000 0.0004 | 0.000 | 0.000 | 0.000 | 0.000 | 0.000 | 0.000 | 0.000 |
| 85.0 | A′ | -0.0105 0.0000 -0.0006 | 0.001 | 0.000 | 0.000 | 0.000 | 0.000 | 0.000 | 0.000 |
| 86.6 | A′ | -0.0055 0.0000 -0.0010 | 0.000 | 0.000 | 0.000 | 0.000 | 0.000 | 0.000 | 0.000 |
| 94.5 | A′ | -0.0853 0.0000 -0.0109 | 0.033 | 0.000 | 0.001 | 0.000 | 0.004 | 0.000 | 0.011 |
| 97.6 | A′ | 0.0412 0.0000 -0.0144 | 0.007 | 0.000 | 0.001 | 0.000 | -0.003 | 0.000 | 0.003 |
| 98.1 | A″ | 0.0000 -0.0702 0.0000 | 0.000 | 0.021 | 0.000 | 0.000 | 0.000 | 0.000 | 0.007 |
| 103.2 | A′ | -0.1131 0.0000 -0.0054 | 0.049 | 0.000 | 0.000 | 0.000 | 0.002 | 0.000 | 0.016 |
| 105.9 | A″ | 0.0000 -0.0748 0.0000 | 0.000 | 0.020 | 0.000 | 0.000 | 0.000 | 0.000 | 0.007 |
| 106.8 | A′ | 0.0257 0.0000 0.0151 | 0.002 | 0.000 | 0.001 | 0.000 | 0.001 | 0.000 | 0.001 |
| 114.4 | A′ | -0.0079 0.0000 0.0000 | 0.000 | 0.000 | 0.000 | 0.000 | 0.000 | 0.000 | 0.000 |
| 117.0 | A″ | 0.0000 -0.0523 0.0000 | 0.000 | 0.008 | 0.000 | 0.000 | 0.000 | 0.000 | 0.003 |
| 117.0 | A′ | -0.0018 0.0000 -0.0014 | 0.000 | 0.000 | 0.000 | 0.000 | 0.000 | 0.000 | 0.000 |
| 117.6 | A′ | -0.0055 0.0000 0.0020 | 0.000 | 0.000 | 0.000 | 0.000 | 0.000 | 0.000 | 0.000 |
| 118.5 | A′ | 0.0000 0.0000 -0.0015 | 0.000 | 0.000 | 0.000 | 0.000 | 0.000 | 0.000 | 0.000 |
| 118.5 | A″ | 0.0000 0.3370 0.0000 | 0.000 | 0.328 | 0.000 | 0.000 | 0.000 | 0.000 | 0.109 |
| 120.4 | A′ | 0.0275 0.0000 -0.0006 | 0.002 | 0.000 | 0.000 | 0.000 | 0.000 | 0.000 | 0.001 |
| 121.0 | A″ | 0.0000 0.0117 0.0000 | 0.000 | 0.000 | 0.000 | 0.000 | 0.000 | 0.000 | 0.000 |
| 121.0 | A′ | -0.0110 0.0000 0.0011 | 0.000 | 0.000 | 0.000 | 0.000 | 0.000 | 0.000 | 0.000 |
| 123.3 | A′ | -0.0042 0.0000 0.0008 | 0.000 | 0.000 | 0.000 | 0.000 | 0.000 | 0.000 | 0.000 |
| 127.7 | A″ | 0.0000 -0.3477 0.0000 | 0.000 | 0.301 | 0.000 | 0.000 | 0.000 | 0.000 | 0.100 |
| 128.2 | A″ | 0.0000 -0.4951 0.0000 | 0.000 | 0.606 | 0.000 | 0.000 | 0.000 | 0.000 | 0.202 |
| 128.6 | A′ | 0.4717 0.0000 -0.0335 | 0.546 | 0.000 | 0.003 | 0.000 | -0.039 | 0.000 | 0.183 |
| 130.9 | A′ | 0.0711 0.0000 0.0086 | 0.012 | 0.000 | 0.000 | 0.000 | 0.001 | 0.000 | 0.004 |
| 131.2 | A′ | -0.0422 0.0000 -0.0021 | 0.004 | 0.000 | 0.000 | 0.000 | 0.000 | 0.000 | 0.001 |
| 131.8 | A″ | 0.0000 -0.0238 0.0000 | 0.000 | 0.001 | 0.000 | 0.000 | 0.000 | 0.000 | 0.000 |
| 131.8 | A″ | 0.0000 0.0009 0.0000 | 0.000 | 0.000 | 0.000 | 0.000 | 0.000 | 0.000 | 0.000 |
| 132.1 | A′ | -0.5205 0.0000 0.0380 | 0.630 | 0.000 | 0.003 | 0.000 | -0.046 | 0.000 | 0.211 |
| 133.3 | A″ | 0.0000 0.2772 0.0000 | 0.000 | 0.175 | 0.000 | 0.000 | 0.000 | 0.000 | 0.058 |
| 134.5 | A′ | -0.3868 0.0000 -0.0326 | 0.336 | 0.000 | 0.002 | 0.000 | 0.028 | 0.000 | 0.113 |
| 134.8 | A′ | 0.1153 0.0000 -0.0160 | 0.030 | 0.000 | 0.001 | 0.000 | -0.004 | 0.000 | 0.010 |
| 135.2 | A′ | 0.2565 0.0000 0.0071 | 0.146 | 0.000 | 0.000 | 0.000 | 0.004 | 0.000 | 0.049 |
| 137.0 | A″ | 0.0000 0.5130 0.0000 | 0.000 | 0.569 | 0.000 | 0.000 | 0.000 | 0.000 | 0.190 |
| 138.2 | A″ | 0.0000 -0.3450 0.0000 | 0.000 | 0.253 | 0.000 | 0.000 | 0.000 | 0.000 | 0.084 |
| 140.6 | A″ | 0.0000 0.0649 0.0000 | 0.000 | 0.009 | 0.000 | 0.000 | 0.000 | 0.000 | 0.003 |
| 140.8 | A′ | -0.4769 0.0000 -0.0403 | 0.466 | 0.000 | 0.003 | 0.000 | 0.039 | 0.000 | 0.156 |
| 142.0 | A′ | 0.2794 0.0000 -0.0464 | 0.157 | 0.000 | 0.004 | 0.000 | -0.026 | 0.000 | 0.054 |
| 142.3 | A″ | 0.0000 0.1527 0.0000 | 0.000 | 0.047 | 0.000 | 0.000 | 0.000 | 0.000 | 0.016 |
| 153.5 | A″ | 0.0000 0.0180 0.0000 | 0.000 | 0.001 | 0.000 | 0.000 | 0.000 | 0.000 | 0.000 |
| 154.2 | A″ | 0.0000 0.6065 0.0000 | 0.000 | 0.628 | 0.000 | 0.000 | 0.000 | 0.000 | 0.209 |
| 168.1 | A″ | 0.0000 0.0164 0.0000 | 0.000 | 0.000 | 0.000 | 0.000 | 0.000 | 0.000 | 0.000 |
| 168.2 | A″ | 0.0000 -0.0081 0.0000 | 0.000 | 0.000 | 0.000 | 0.000 | 0.000 | 0.000 | 0.000 |
| 172.4 | A′ | 0.0078 0.0000 0.0515 | 0.000 | 0.000 | 0.004 | 0.000 | 0.001 | 0.000 | 0.001 |
| 175.5 | A′ | -0.4518 0.0000 -0.0254 | 0.269 | 0.000 | 0.001 | 0.000 | 0.015 | 0.000 | 0.090 |
| 176.0 | A′ | 0.2795 0.0000 -0.0202 | 0.102 | 0.000 | 0.001 | 0.000 | -0.007 | 0.000 | 0.034 |
| 176.2 | A′ | -0.2506 0.0000 -0.0020 | 0.082 | 0.000 | 0.000 | 0.000 | 0.001 | 0.000 | 0.027 |
| 178.4 | A′ | -0.0064 0.0000 0.1427 | 0.000 | 0.000 | 0.026 | 0.000 | -0.001 | 0.000 | 0.009 |
| 179.2 | A′ | -0.1112 0.0000 0.1104 | 0.016 | 0.000 | 0.015 | 0.000 | -0.016 | 0.000 | 0.010 |
| 181.6 | A″ | 0.0000 0.0684 0.0000 | 0.000 | 0.006 | 0.000 | 0.000 | 0.000 | 0.000 | 0.002 |
| 182.9 | A′ | -0.0081 0.0000 -0.3884 | 0.000 | 0.000 | 0.183 | 0.000 | 0.004 | 0.000 | 0.061 |
| 185.1 | A′ | -0.0442 0.0000 0.1873 | 0.002 | 0.000 | 0.042 | 0.000 | -0.010 | 0.000 | 0.015 |
| 187.9 | A′ | 0.0630 0.0000 -0.0236 | 0.005 | 0.000 | 0.001 | 0.000 | -0.002 | 0.000 | 0.002 |
| 188.7 | A′ | -0.0602 0.0000 0.1953 | 0.004 | 0.000 | 0.043 | 0.000 | -0.013 | 0.000 | 0.016 |
| 188.8 | A″ | 0.0000 -0.0423 0.0000 | 0.000 | 0.002 | 0.000 | 0.000 | 0.000 | 0.000 | 0.001 |
| 194.3 | A″ | 0.0000 0.0003 0.0000 | 0.000 | 0.000 | 0.000 | 0.000 | 0.000 | 0.000 | 0.000 |
| 194.5 | A″ | 0.0000 0.0033 0.0000 | 0.000 | 0.000 | 0.000 | 0.000 | 0.000 | 0.000 | 0.000 |
| 197.4 | A′ | -0.2101 0.0000 -0.2690 | 0.046 | 0.000 | 0.075 | 0.000 | 0.059 | 0.000 | 0.040 |
| 210.1 | A′ | -0.0280 0.0000 0.2875 | 0.001 | 0.000 | 0.076 | 0.000 | -0.007 | 0.000 | 0.026 |

With ε∞, the static permittivity is:

```
 8.247   0.000  -0.009
 0.000   8.268   0.000
-0.009   0.000   4.388
```

Its principal values are 4.39, 8.25 and 8.27, with a mean of 6.97, of which the lattice gives 34%. It is the value at fixed cell shape, harmonic and at 0 K.

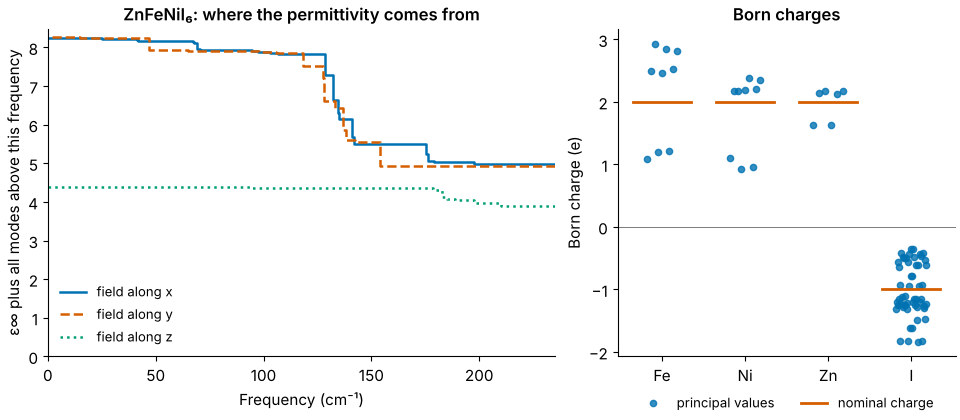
Left: the diagonal entries of the permittivity of ordering F3-7 (Cm), as ε∞ plus what each real polar mode adds, summed from the highest mode down, so that they reach the static values at zero frequency. Right: the three principal values of the Born charge of each site, by element.

#### Longitudinal modes

A long longitudinal wave of polarisation carries its own field, which stiffens it. For a wave along the unit vector q, the dynamical matrix gains 4π(e²/4πε₀) (q·p)(q·p)′/(V q·ε∞·q) between any two polar modes. The table has the polar modes' frequencies in cm⁻¹, in order, without that field and for waves along each axis. A row needn't be one mode throughout, since the field mixes them.

| No field | q along x | q along y | q along z |
| --- | --- | --- | --- |
| 10.1 | 10.1 | 10.1 | 10.1 |
| 13.5 | 13.5 | 13.5 | 13.5 |
| 14.2 | 14.2 | 14.2 | 14.2 |
| 14.7 | 14.7 | 14.7 | 14.7 |
| 25.2 | 25.2 | 25.2 | 25.2 |
| 25.5 | 25.5 | 25.5 | 25.5 |
| 32.5 | 32.5 | 32.5 | 32.5 |
| 37.6 | 37.6 | 37.6 | 37.6 |
| 41.6 | 41.6 | 41.6 | 41.6 |
| 41.7 | 41.7 | 41.7 | 41.7 |
| 43.7 | 43.7 | 43.7 | 43.7 |
| 44.1 | 44.1 | 44.1 | 44.1 |
| 46.2 | 46.2 | 46.2 | 46.2 |
| 46.3 | 46.3 | 46.3 | 46.3 |
| 46.8 | 46.8 | 47.7 | 46.8 |
| 53.2 | 53.2 | 53.2 | 53.2 |
| 58.9 | 58.9 | 58.9 | 58.9 |
| 58.9 | 58.9 | 58.9 | 58.9 |
| 62.0 | 62.0 | 62.0 | 62.0 |
| 63.1 | 63.1 | 63.1 | 63.1 |
| 63.3 | 63.3 | 63.3 | 63.3 |
| 63.6 | 63.6 | 63.6 | 63.6 |
| 64.7 | 64.7 | 64.7 | 64.7 |
| 65.1 | 65.1 | 65.2 | 65.1 |
| 65.4 | 65.4 | 65.4 | 65.4 |
| 65.6 | 65.6 | 65.6 | 65.6 |
| 66.8 | 66.8 | 66.8 | 66.8 |
| 67.1 | 67.1 | 67.1 | 67.1 |
| 67.4 | 67.4 | 67.4 | 67.4 |
| 67.5 | 67.5 | 67.5 | 67.5 |
| 67.9 | 68.0 | 67.9 | 67.9 |
| 68.2 | 68.2 | 68.2 | 68.2 |
| 69.2 | 69.4 | 69.2 | 69.2 |
| 69.4 | 69.8 | 69.4 | 69.4 |
| 69.9 | 69.9 | 69.9 | 69.9 |
| 70.3 | 70.4 | 70.3 | 70.3 |
| 70.7 | 70.7 | 70.7 | 70.7 |
| 71.7 | 71.7 | 71.7 | 71.7 |
| 71.8 | 71.8 | 71.8 | 71.9 |
| 73.2 | 73.2 | 73.2 | 73.2 |
| 73.3 | 73.3 | 73.3 | 73.3 |
| 74.0 | 74.0 | 74.0 | 74.0 |
| 75.9 | 75.9 | 75.9 | 75.9 |
| 78.2 | 78.2 | 78.2 | 78.2 |
| 79.2 | 79.2 | 79.2 | 79.2 |
| 80.2 | 80.2 | 80.2 | 80.2 |
| 82.8 | 82.8 | 82.8 | 82.8 |
| 84.2 | 84.2 | 84.2 | 84.2 |
| 84.8 | 84.8 | 84.8 | 84.8 |
| 85.0 | 85.0 | 85.0 | 85.0 |
| 86.6 | 86.6 | 86.6 | 86.6 |
| 94.5 | 94.6 | 94.5 | 94.5 |
| 97.6 | 97.6 | 97.6 | 97.6 |
| 98.1 | 98.1 | 98.2 | 98.1 |
| 103.2 | 103.4 | 103.2 | 103.2 |
| 105.9 | 105.9 | 106.0 | 105.9 |
| 106.8 | 106.8 | 106.8 | 106.8 |
| 114.4 | 114.4 | 114.4 | 114.4 |
| 117.0 | 117.0 | 117.0 | 117.0 |
| 117.0 | 117.0 | 117.0 | 117.0 |
| 117.6 | 117.6 | 117.6 | 117.6 |
| 118.5 | 118.5 | 118.5 | 118.5 |
| 118.5 | 118.5 | 119.6 | 118.5 |
| 120.4 | 120.4 | 120.4 | 120.4 |
| 121.0 | 121.0 | 121.0 | 121.0 |
| 121.0 | 121.0 | 121.0 | 121.0 |
| 123.3 | 123.3 | 123.3 | 123.3 |
| 127.7 | 127.7 | 127.9 | 127.7 |
| 128.2 | 128.2 | 128.6 | 128.2 |
| 128.6 | 129.6 | 130.9 | 128.6 |
| 130.9 | 130.9 | 130.9 | 130.9 |
| 131.2 | 131.2 | 131.2 | 131.2 |
| 131.8 | 131.8 | 131.8 | 131.8 |
| 131.8 | 131.8 | 131.8 | 131.8 |
| 132.1 | 133.3 | 132.1 | 132.1 |
| 133.3 | 133.4 | 134.1 | 133.3 |
| 134.5 | 134.8 | 134.5 | 134.5 |
| 134.8 | 135.0 | 134.8 | 134.8 |
| 135.2 | 137.0 | 135.2 | 135.2 |
| 137.0 | 138.0 | 137.8 | 137.0 |
| 138.2 | 138.2 | 140.5 | 138.2 |
| 140.6 | 140.6 | 140.8 | 140.6 |
| 140.8 | 141.7 | 141.9 | 140.9 |
| 142.0 | 142.3 | 142.0 | 142.0 |
| 142.3 | 153.5 | 146.5 | 142.3 |
| 153.5 | 154.2 | 153.5 | 153.5 |
| 154.2 | 155.8 | 168.1 | 154.2 |
| 168.1 | 168.1 | 168.2 | 168.1 |
| 168.2 | 168.2 | 172.4 | 168.2 |
| 172.4 | 172.4 | 175.5 | 172.4 |
| 175.5 | 175.9 | 176.0 | 175.5 |
| 176.0 | 176.2 | 176.1 | 176.1 |
| 176.2 | 178.4 | 176.2 | 176.2 |
| 178.4 | 179.1 | 178.4 | 178.6 |
| 179.2 | 181.6 | 179.2 | 179.4 |
| 181.6 | 182.9 | 182.2 | 181.6 |
| 182.9 | 185.0 | 182.9 | 184.4 |
| 185.1 | 187.1 | 185.1 | 186.7 |
| 187.9 | 188.4 | 187.9 | 187.9 |
| 188.7 | 188.8 | 188.7 | 188.8 |
| 188.8 | 190.3 | 188.9 | 190.6 |
| 194.3 | 194.3 | 194.3 | 194.3 |
| 194.5 | 194.5 | 194.5 | 194.5 |
| 197.4 | 200.6 | 197.4 | 199.9 |
| 210.1 | 210.1 | 210.1 | 213.2 |

The Lyddane–Sachs–Teller relation checks the bookkeeping: the product of the squared frequencies with the field, over that without it, has to equal ε(0)/ε∞ along q. Along x the product is 1.654, and 8.247/4.986 = 1.654. Along y the product is 1.680, and 8.268/4.920 = 1.680. Along z the product is 1.128, and 4.388/3.888 = 1.128.

Over all directions the highest polar vibration reaches 213 cm⁻¹, against 210 without the field.

#### Error bars

The response was calculated again on the same structure on a mesh of 2×2×1, to see how much rests on the k-points. That run printed:

```
  ε∞ (high-frequency dielectric tensor):
        4.839970     0.000000     0.009457
        0.000000     4.793530     0.000000
        0.009458     0.000000     3.890979
  Born effective charges Z* (e; rows j = field, columns β = displacement):
    site 0:
         2.93174   -0.00000   -0.15959
        -0.00000    2.50478   -0.00000
        -0.05682   -0.00000    1.09712
    site 1:
         2.83715   -0.05352   -0.02823
        -0.03153    2.48751    0.10373
         0.05909    0.03319    1.19728
    site 2:
         2.79655   -0.00000    0.23341
        -0.00000    2.54105   -0.00000
         0.11154   -0.00000    1.23809
    site 3:
         2.83715    0.05352   -0.02823
         0.03153    2.48751   -0.10373
         0.05909   -0.03319    1.19728
    site 4:
         2.18076   -0.00000   -0.04897
        -0.00000    2.18861   -0.00000
        -0.06713   -0.00000    1.11506
    site 5:
         2.22892    0.05027    0.01447
         0.07530    2.36968   -0.05579
        -0.05482   -0.02756    0.93695
    site 6:
         2.34826   -0.00000    0.08652
        -0.00000    2.20758   -0.00000
         0.08587   -0.00000    0.96930
    site 7:
         2.22892   -0.05027    0.01447
        -0.07530    2.36968    0.05579
        -0.05482    0.02756    0.93695
    site 8:
         2.12491    0.00561    0.38088
        -0.00290    2.17828   -0.00378
        -0.22861   -0.00440    1.64871
    site 9:
         2.11276    0.00517   -0.38279
        -0.00067    2.17500   -0.00099
         0.22397    0.00518    1.64810
    site 10:
         2.12491   -0.00561    0.38088
         0.00290    2.17828    0.00378
        -0.22861    0.00440    1.64871
    site 11:
         2.11276   -0.00517   -0.38279
         0.00067    2.17500    0.00099
         0.22397   -0.00518    1.64810
    site 12:
        -1.30347    0.02459    0.01122
        -0.00505   -1.19445    0.06373
        -0.00342    0.02746   -0.57177
    site 13:
        -1.24467   -0.00000   -0.06465
        -0.00000   -1.15306    0.00000
        -0.03264    0.00000   -0.64170
    site 14:
        -0.66315   -0.00000    0.19059
        -0.00000   -1.82535    0.00000
         0.31225    0.00000   -0.67609
    site 15:
        -1.23084   -0.02606    0.02648
        -0.02749   -1.12158   -0.05772
         0.01808   -0.02979   -0.48834
    site 16:
        -1.25205   -0.00000   -0.02918
        -0.00000   -1.29225    0.00000
         0.00452    0.00000   -0.49517
    site 17:
        -1.24065    0.02073    0.02447
         0.02855   -1.10243    0.06016
         0.01880    0.02845   -0.50455
    site 18:
        -1.30113   -0.02134    0.01992
        -0.01477   -1.21758   -0.05679
        -0.00312   -0.02225   -0.55724
    site 19:
        -0.65852   -0.00000   -0.19875
        -0.00000   -1.83127    0.00000
        -0.30821    0.00000   -0.70539
    site 20:
        -1.45129   -0.00342   -0.29570
        -0.00167   -0.36003   -0.00050
        -0.36678   -0.00079   -0.95954
    site 21:
        -1.44800    0.00257    0.29818
         0.00153   -0.36020    0.00294
         0.37135    0.00043   -0.96051
    site 22:
        -1.15658   -0.00000   -0.00928
        -0.00000   -1.19612    0.00000
        -0.00323    0.00000   -0.47592
    site 23:
        -1.23855   -0.00000   -0.06602
        -0.00000   -1.15882    0.00000
        -0.03677    0.00000   -0.61912
    site 24:
        -1.30347   -0.02459    0.01122
         0.00505   -1.19445   -0.06373
        -0.00342   -0.02746   -0.57177
    site 25:
        -1.49080   -0.00000   -0.02984
        -0.00000   -1.28820    0.00000
        -0.03304    0.00000   -0.60707
    site 26:
        -0.66365   -0.00000    0.20129
        -0.00000   -1.83444    0.00000
         0.30576    0.00000   -0.69843
    site 27:
        -1.23084    0.02606    0.02648
         0.02749   -1.12158    0.05772
         0.01808    0.02979   -0.48834
    site 28:
        -1.15511   -0.00000   -0.00010
        -0.00000   -1.20078    0.00000
         0.00444    0.00000   -0.45598
    site 29:
        -1.24065   -0.02073    0.02447
        -0.02855   -1.10243   -0.06016
         0.01880   -0.02845   -0.50455
    site 30:
        -1.30113    0.02134    0.01992
         0.01477   -1.21758    0.05679
        -0.00312    0.02225   -0.55724
    site 31:
        -0.65875   -0.00000   -0.19027
        -0.00000   -1.82667    0.00000
        -0.31742    0.00000   -0.68808
    site 32:
        -1.45129    0.00342   -0.29570
         0.00167   -0.36003    0.00050
        -0.36678    0.00079   -0.95954
    site 33:
        -1.44800   -0.00257    0.29818
        -0.00153   -0.36020   -0.00294
         0.37135   -0.00043   -0.96051
    site 34:
        -1.26313   -0.00000   -0.02733
        -0.00000   -1.29385    0.00000
        -0.00096    0.00000   -0.53247
    site 35:
        -1.46905   -0.00000   -0.02564
        -0.00000   -1.24964    0.00000
        -0.03725    0.00000   -0.60231
  Z* charge neutrality: 5.417e-4 e pre-enforcement
```

Its mean ε∞ is 4.5082, and its Born charges differ from the first run's by at most 0.018 e. Our DFT code warns that this run's mesh is coarse for a field.

The mean of ε∞ is 4.60 ± 0.09. Worked out again, it changes by 0.090 with the field's response from the other k-mesh.

The mean static permittivity is 6.97 ± 0.09. Worked out again, it changes by 0.007 with every frequency raised by 0.05%, as the tests moved the first frozen mode, with its noise added in quadrature; by 0.081 with the field's response from the other k-mesh. In quadrature those give 0.081.

By our DFT code's own warning the response is unsettled on its k-mesh, so the true error from the mesh may be several times these bars.

The error bars are numerical, and rounded up. They leave out the functional's own error, which is usually the larger, and all effects of temperature.

Weighted over these orderings, which stand for 99% of the polymorph, the mean of ε∞ is 4.60 ± 0.09, with a spread among them of 0.00, and that of the static permittivity is 7.0 ± 0.1, with a spread among them of 0.0.

```
Our DFT code, HSE06 with spin, ε∞ and the Born charges: 36 atoms (P1 at rest), 2×2×1 k-points, 500 eV, 9.8 min on one NVIDIA GB200 GPU
Our DFT code, HSE06 with spin, ε∞ and the Born charges on the finer mesh: 36 atoms (P1 at rest), 3×3×1 k-points, 500 eV, 19.9 min on one NVIDIA GB200 GPU
Our DFT code, HSE06 with spin, ε∞ and the Born charges: 36 atoms (Cm at rest), 2×2×1 k-points, 500 eV, 11.6 min on one NVIDIA GB200 GPU
Our DFT code, HSE06 with spin, ε∞ and the Born charges on the finer mesh: 36 atoms (Cm at rest), 3×3×1 k-points, 500 eV, 24.4 min on one NVIDIA GB200 GPU
```

### Limits

The static value is harmonic, at 0 K and fixed cell shape, and leaves out any conduction by ions or electrons.

## Piezoelectricity, polarisation and second harmonics: polymorph F3 of ZnFeNiI6

Polymorph F3 of ZnFeNiI6 has several orderings, and each that is calculated stands for those nearest to it. At 300 K, ordering F3-15 (P1) stands for 76% and ordering F3-7 (Cm) stands for 23% of the polymorph. Orderings that stand for the other 1% weren't taken further.

### Ordering F3-15 (P1)

#### Strained cells

The point group 1 has no inversion centre, so a strain can polarise the crystal. The relaxed cell was strained in each of the six ways, in both senses, with the atoms held at their fractional places. Each cell gave its polarisation as a Berry phase, its stress and its forces, in r²SCAN+rVV10 with a Hubbard U of 3.44 eV on Fe and 4.02 eV on Ni in our DFT code, on a mesh of 5×5×2 k-points. Shears are engineering strains, and a positive stress is a tension. The phases are along the cell's three vectors, in cycles, and only their changes mean anything. For each cell our DFT code printed the axis, the mesh, and the electronic, ionic and total phases, and returned the stress in GPa, as xx, yy, zz, yz, xz and xy, and the forces in eV/Å:

```
strain xx +1%
b1 5×5×2 -0.54160103 322.06354880 321.52194777
b2 5×5×2 0.63363711 318.87736281 319.51099991
b3 5×5×2 -0.50130860 292.50059073 291.99928212
stress 0.6564 0.2457 0.1927 -0.0022 0.0002 0.0372
Fe1 -0.00050 -0.00058 -0.00049
Fe2 0.00032 -0.00061 -0.00018
Fe3 0.00000 0.00024 -0.00016
Fe4 -0.00032 0.00089 -0.00022
Ni1 0.00115 0.00019 0.00044
Ni2 -0.00086 -0.00033 0.00068
Ni3 -0.00056 0.00041 0.00075
Ni4 0.00112 -0.00059 -0.00126
Zn1 0.01858 0.04503 -0.02350
Zn2 0.01873 0.04513 0.02313
Zn3 0.01740 0.04562 -0.02390
Zn4 0.01754 0.04553 0.02378
I1 0.00063 0.00280 -0.03219
I2 -0.00759 0.00042 0.04223
I3 0.05039 -0.01525 0.03610
I4 -0.00115 -0.00179 -0.03170
I5 -0.00009 0.00022 0.03013
I6 0.00807 0.00455 0.04518
I7 -0.00827 -0.00119 0.04381
I8 0.05116 -0.01579 -0.03659
I9 -0.06938 -0.03295 -0.01859
I10 -0.06809 -0.03326 0.01892
I11 -0.00765 -0.00292 -0.04288
I12 0.00811 0.00295 -0.04260
I13 0.00811 0.00447 -0.04479
I14 0.00004 0.00205 0.03038
I15 0.05136 -0.01582 0.03665
I16 -0.00887 -0.00385 -0.04335
I17 0.00804 0.00291 0.04259
I18 0.00058 0.00261 0.03221
I19 -0.00118 0.00148 0.03182
I20 0.05044 -0.01517 -0.03616
I21 -0.06817 -0.03335 -0.01915
I22 -0.06921 -0.03297 0.01904
I23 0.00001 -0.00146 -0.03002
I24 0.00010 0.00039 -0.03011

strain xx -1%
b1 5×5×2 -0.54395795 322.06354880 321.51959085
b2 5×5×2 0.65193941 318.87736281 319.52930222
b3 5×5×2 -0.50129967 292.50059073 291.99929106
stress -0.7073 -0.2581 -0.2100 0.0028 0.0003 -0.0404
Fe1 -0.00262 0.00021 0.00018
Fe2 -0.00182 -0.00001 -0.00004
Fe3 0.00165 -0.00010 0.00051
Fe4 0.00129 0.00047 -0.00007
Ni1 -0.00185 -0.00014 -0.00130
Ni2 0.00035 0.00055 -0.00009
Ni3 0.00088 0.00014 0.00124
Ni4 -0.00210 0.00027 0.00029
Zn1 -0.02223 -0.05157 0.02347
Zn2 -0.02217 -0.05158 -0.02342
Zn3 -0.02099 -0.05175 0.02405
Zn4 -0.02103 -0.05165 -0.02418
I1 -0.00126 -0.00456 0.03571
I2 0.00624 0.00149 -0.04509
I3 -0.05195 0.01777 -0.03807
I4 0.00205 0.00422 0.03410
I5 -0.00062 -0.00257 -0.03289
I6 -0.00671 -0.00722 -0.04775
I7 0.00791 0.00232 -0.04572
I8 -0.05236 0.01870 0.03871
I9 0.07452 0.03713 0.02043
I10 0.07366 0.03679 -0.02056
I11 0.00653 0.00424 0.04456
I12 -0.00711 -0.00416 0.04374
I13 -0.00648 -0.00742 0.04784
I14 0.00097 -0.00017 -0.03374
I15 -0.05256 0.01861 -0.03872
I16 0.00771 0.00558 0.04650
I17 -0.00735 -0.00404 -0.04401
I18 -0.00140 -0.00480 -0.03571
I19 0.00204 0.00110 -0.03449
I20 -0.05195 0.01776 0.03800
I21 0.07371 0.03682 0.02069
I22 0.07457 0.03711 -0.02068
I23 0.00070 0.00288 0.03358
I24 -0.00023 -0.00240 0.03293

strain yy +1%
b1 5×5×2 -0.54804664 322.06354880 321.51550216
b2 5×5×2 0.64807457 318.87736281 319.52543737
b3 5×5×2 -0.50132677 292.50059073 291.99926395
stress 0.2458 0.6212 0.1968 0.0026 0.0001 -0.0102
Fe1 -0.00127 0.00100 0.00002
Fe2 -0.00052 0.00014 -0.00030
Fe3 0.00048 -0.00002 -0.00014
Fe4 0.00011 -0.00020 0.00021
Ni1 -0.00013 0.00128 -0.00100
Ni2 -0.00032 -0.00051 -0.00021
Ni3 0.00006 -0.00019 0.00110
Ni4 -0.00022 0.00100 -0.00035
Zn1 0.00371 -0.03179 -0.04626
Zn2 0.00392 -0.03172 0.04594
Zn3 0.00413 -0.03071 -0.04608
Zn4 0.00415 -0.03056 0.04595
I1 0.00213 0.00632 -0.03797
I2 -0.00426 -0.00134 0.03444
I3 0.01820 0.05442 0.05575
I4 -0.00141 -0.00649 -0.03934
I5 0.00128 0.00727 0.04042
I6 0.00528 -0.00334 0.03336
I7 -0.00430 -0.00137 0.03514
I8 0.01855 0.05579 -0.05481
I9 -0.02257 -0.02037 -0.00697
I10 -0.02332 -0.02095 0.00709
I11 -0.00416 0.00136 -0.03442
I12 0.00437 -0.00125 -0.03660
I13 0.00540 -0.00389 -0.03325
I14 -0.00134 -0.01002 0.03839
I15 0.01865 0.05587 0.05484
I16 -0.00475 0.00172 -0.03393
I17 0.00422 -0.00078 0.03637
I18 0.00205 0.00574 0.03827
I19 -0.00141 -0.00950 0.03878
I20 0.01825 0.05441 -0.05575
I21 -0.02296 -0.02137 -0.00691
I22 -0.02203 -0.02073 0.00697
I23 -0.00149 -0.00700 -0.03866
I24 0.00156 0.00779 -0.04010

strain yy -1%
b1 5×5×2 -0.53771408 322.06354880 321.52583472
b2 5×5×2 0.63780570 318.87736281 319.51516850
b3 5×5×2 -0.50128143 292.50059073 291.99930930
stress -0.2584 -0.6668 -0.2151 -0.0022 0.0004 0.0132
Fe1 -0.00178 -0.00144 -0.00035
Fe2 -0.00091 -0.00087 0.00004
Fe3 0.00115 0.00031 0.00046
Fe4 0.00083 0.00167 -0.00055
Ni1 -0.00050 -0.00135 0.00023
Ni2 -0.00025 0.00087 0.00087
Ni3 0.00020 0.00084 0.00089
Ni4 -0.00070 -0.00140 -0.00067
Zn1 -0.00457 0.03738 0.04776
Zn2 -0.00460 0.03739 -0.04776
Zn3 -0.00518 0.03655 0.04763
Zn4 -0.00504 0.03639 -0.04774
I1 -0.00277 -0.00307 0.04179
I2 0.00328 -0.00191 -0.03699
I3 -0.01719 -0.05993 -0.05962
I4 0.00235 0.00390 0.04200
I5 -0.00219 -0.00477 -0.04357
I6 -0.00422 0.00604 -0.03552
I7 0.00426 -0.00279 -0.03671
I8 -0.01711 -0.06116 0.05874
I9 0.02235 0.02046 0.00800
I10 0.02375 0.02043 -0.00791
I11 0.00338 -0.00527 0.03581
I12 -0.00375 0.00534 0.03754
I13 -0.00411 0.00634 0.03589
I14 0.00250 0.00715 -0.04208
I15 -0.01720 -0.06137 -0.05870
I16 0.00387 -0.00532 0.03674
I17 -0.00387 0.00492 -0.03760
I18 -0.00289 -0.00288 -0.04207
I19 0.00235 0.00723 -0.04174
I20 -0.01719 -0.05985 0.05949
I21 0.02330 0.02083 0.00764
I22 0.02198 0.02081 -0.00781
I23 0.00233 0.00347 0.04255
I24 -0.00188 -0.00496 0.04330

strain zz +1%
b1 5×5×2 -0.53907689 322.06354880 321.52447191
b2 5×5×2 0.64666323 318.87736281 319.52402603
b3 5×5×2 -0.50122349 292.50059073 291.99936724
stress 0.1971 0.1973 0.6020 0.0003 0.0002 -0.0008
Fe1 -0.00157 -0.00042 0.00002
Fe2 -0.00071 -0.00037 0.00034
Fe3 0.00082 0.00017 0.00114
Fe4 0.00051 0.00092 -0.00041
Ni1 -0.00035 0.00016 0.00014
Ni2 -0.00022 0.00002 0.00131
Ni3 0.00017 0.00017 0.00034
Ni4 -0.00053 -0.00005 -0.00077
Zn1 -0.03336 -0.01946 0.04611
Zn2 -0.03337 -0.01932 -0.04619
Zn3 -0.03335 -0.02002 0.04620
Zn4 -0.03333 -0.02022 -0.04593
I1 -0.00277 -0.00266 -0.08665
I2 -0.00517 -0.00543 0.08338
I3 0.01828 0.01023 0.05107
I4 -0.00099 0.00087 -0.08583
I5 0.00468 0.00082 0.09255
I6 0.00154 0.00223 0.08313
I7 -0.00546 -0.00623 0.08277
I8 0.01940 0.01215 -0.04954
I9 0.01484 0.00870 -0.13891
I10 0.01527 0.00830 0.13887
I11 -0.00531 -0.00578 -0.08547
I12 0.00868 0.00848 -0.09029
I13 0.00168 0.00230 -0.08307
I14 -0.00028 0.00135 0.08722
I15 0.01949 0.01206 0.04952
I16 -0.00569 -0.00577 -0.08371
I17 0.00849 0.00827 0.09005
I18 -0.00272 -0.00257 0.08632
I19 -0.00106 0.00127 0.08668
I20 0.01842 0.01025 -0.05135
I21 0.01502 0.00892 -0.13911
I22 0.01479 0.00938 0.13901
I23 -0.00084 0.00053 -0.08619
I24 0.00500 0.00075 -0.09276

strain zz -1%
b1 5×5×2 -0.54651960 322.06354880 321.51702920
b2 5×5×2 0.63923524 318.87736281 319.51659805
b3 5×5×2 -0.50139517 292.50059073 291.99919556
stress -0.2060 -0.2140 -0.6415 0.0002 0.0003 0.0023
Fe1 -0.00146 0.00003 -0.00037
Fe2 -0.00071 -0.00031 -0.00062
Fe3 0.00076 0.00001 -0.00095
Fe4 0.00036 0.00046 0.00016
Ni1 -0.00025 -0.00010 -0.00107
Ni2 -0.00035 0.00022 -0.00089
Ni3 0.00008 0.00039 0.00171
Ni4 -0.00035 -0.00026 -0.00024
Zn1 0.03815 0.02195 -0.05955
Zn2 0.03838 0.02189 0.05930
Zn3 0.03803 0.02306 -0.05954
Zn4 0.03815 0.02328 0.05897
I1 0.00259 0.00331 0.08988
I2 0.00361 0.00525 -0.08597
I3 -0.01833 -0.01028 -0.05049
I4 0.00182 -0.00062 0.08777
I5 -0.00575 -0.00117 -0.09571
I6 0.00051 -0.00249 -0.08534
I7 0.00487 0.00524 -0.08424
I8 -0.01916 -0.01199 0.04897
I9 -0.01969 -0.01104 0.15319
I10 -0.01957 -0.01131 -0.15290
I11 0.00402 0.00498 0.08710
I12 -0.00779 -0.00777 0.09187
I13 0.00064 -0.00283 0.08579
I14 0.00124 -0.00160 -0.09041
I15 -0.01923 -0.01202 -0.04889
I16 0.00430 0.00535 0.08663
I17 -0.00792 -0.00748 -0.09187
I18 0.00236 0.00278 -0.08947
I19 0.00187 -0.00082 -0.08899
I20 -0.01842 -0.01024 0.05067
I21 -0.01935 -0.01203 0.15303
I22 -0.01942 -0.01180 -0.15304
I23 0.00153 -0.00128 0.08949
I24 -0.00551 -0.00073 0.09602

strain yz +2%
b1 5×5×2 -0.54312986 322.06354880 321.52041894
b2 5×5×2 0.64328449 318.87736281 319.52064729
b3 5×5×2 -0.49942569 292.50059073 292.00116504
stress -0.0105 -0.0139 -0.0232 0.3701 -0.0046 0.0011
Fe1 -0.00167 0.00115 0.00234
Fe2 -0.00062 0.00001 0.00198
Fe3 0.00050 0.00067 0.00199
Fe4 0.00059 0.00195 0.00142
Ni1 0.00042 -0.00084 0.00314
Ni2 0.00017 0.00074 0.00063
Ni3 -0.00024 0.00032 0.00203
Ni4 -0.00104 0.00127 0.00237
Zn1 0.03457 -0.07317 -0.04901
Zn2 -0.03233 0.08063 -0.04977
Zn3 0.03505 -0.07269 -0.05009
Zn4 -0.03310 0.08068 -0.05196
I1 -0.00577 -0.05983 0.00089
I2 0.00245 0.05324 -0.01330
I3 -0.03115 0.10075 0.02262
I4 -0.00031 -0.06587 0.00132
I5 -0.00484 0.06873 0.00045
I6 0.00958 0.05125 -0.00521
I7 0.00591 0.05145 -0.01284
I8 0.02981 -0.10803 0.02998
I9 -0.02264 -0.02488 0.02647
I10 0.02154 0.02451 0.02090
I11 -0.00288 -0.05483 -0.00419
I12 -0.00038 -0.05534 0.01617
I13 -0.00806 -0.05005 0.00372
I14 -0.00142 0.06199 -0.00643
I15 -0.03024 0.09941 0.02563
I16 -0.00588 -0.05346 -0.00322
I17 0.00075 0.05736 0.00740
I18 0.00504 0.06369 -0.00787
I19 0.00068 0.06133 -0.00633
I20 0.03022 -0.10940 0.02729
I21 -0.02215 -0.02476 0.02735
I22 0.02151 0.02517 0.02247
I23 0.00166 -0.06729 0.00178
I24 0.00422 -0.06585 0.00987

strain yz -2%
b1 5×5×2 -0.54247196 322.06354880 321.52107684
b2 5×5×2 0.64258138 318.87736281 319.51994419
b3 5×5×2 -0.50321349 292.50059073 291.99737723
stress -0.0005 -0.0235 -0.0234 -0.3707 0.0052 0.0021
Fe1 -0.00135 -0.00172 -0.00255
Fe2 -0.00080 -0.00078 -0.00227
Fe3 0.00107 -0.00053 -0.00174
Fe4 0.00028 -0.00053 -0.00160
Ni1 -0.00102 0.00077 -0.00389
Ni2 -0.00074 -0.00044 -0.00005
Ni3 0.00049 0.00033 0.00000
Ni4 0.00015 -0.00174 -0.00342
Zn1 -0.03232 0.08066 0.04995
Zn2 0.03478 -0.07306 0.04842
Zn3 -0.03308 0.08075 0.05123
Zn4 0.03524 -0.07260 0.05047
I1 0.00500 0.06293 0.00836
I2 -0.00379 -0.05356 0.00381
I3 0.03025 -0.10942 -0.02727
I4 0.00136 0.06355 0.00718
I5 0.00381 -0.06696 -0.01022
I6 -0.00810 -0.04959 -0.00317
I7 -0.00629 -0.05277 0.00447
I8 -0.03033 0.09945 -0.02549
I9 0.02134 0.02515 -0.02093
I10 -0.02225 -0.02483 -0.02616
I11 0.00188 0.05227 0.01231
I12 0.00118 0.05753 -0.00785
I13 0.00985 0.05145 0.00520
I14 0.00258 -0.06332 -0.00307
I15 0.02975 -0.10813 -0.03001
I16 0.00477 0.05112 0.01261
I17 -0.00032 -0.05509 -0.01594
I18 -0.00597 -0.06099 -0.00135
I19 0.00028 -0.06208 -0.00237
I20 -0.03108 0.10076 -0.02271
I21 0.02139 0.02437 -0.02213
I22 -0.02258 -0.02494 -0.02778
I23 -0.00071 0.06404 0.00801
I24 -0.00471 0.06794 -0.00003

strain xz +2%
b1 5×5×2 -0.54266830 322.06354880 321.52088050
b2 5×5×2 0.64268858 318.87736281 319.52005139
b3 5×5×2 -0.49812167 292.50059073 292.00246906
stress -0.0138 -0.0093 -0.0231 -0.0041 0.3682 -0.0049
Fe1 -0.00045 -0.00054 0.00449
Fe2 -0.00105 0.00017 0.00414
Fe3 0.00053 0.00014 0.00227
Fe4 0.00153 0.00074 0.00188
Ni1 0.00035 0.00025 0.00425
Ni2 0.00155 0.00026 0.00205
Ni3 0.00025 -0.00008 0.00263
Ni4 0.00070 -0.00052 0.00457
Zn1 -0.03633 0.03170 -0.08718
Zn2 0.04153 -0.03558 -0.08303
Zn3 -0.03745 0.03246 -0.08705
Zn4 0.04258 -0.03574 -0.08224
I1 -0.05789 -0.00431 -0.00455
I2 0.06573 0.00456 -0.01668
I3 0.06838 -0.02821 0.04368
I4 -0.05443 0.00116 0.00220
I5 0.05274 -0.00574 0.00336
I6 0.07289 0.00919 -0.00595
I7 0.06789 0.00688 -0.01689
I8 -0.07348 0.03268 0.04520
I9 -0.04870 -0.02215 0.04512
I10 0.04866 0.02137 0.03786
I11 -0.06866 -0.00229 -0.00823
I12 -0.06750 -0.00187 0.02163
I13 -0.07104 -0.01275 0.00418
I14 0.05290 -0.00270 -0.00749
I15 0.06947 -0.02692 0.04534
I16 -0.07036 -0.00466 -0.00720
I17 0.06767 0.00001 0.01346
I18 0.05770 0.00246 -0.01467
I19 0.05445 0.00023 -0.00736
I20 -0.07297 0.03377 0.04388
I21 -0.04900 -0.02256 0.04475
I22 0.04829 0.02169 0.03678
I23 -0.05297 0.00293 0.00209
I24 -0.05350 0.00396 0.01271

strain xz -2%
b1 5×5×2 -0.54307574 322.06354880 321.52047306
b2 5×5×2 0.64307538 318.87736281 319.52043819
b3 5×5×2 -0.50452009 292.50059073 291.99607064
stress -0.0136 -0.0089 -0.0229 0.0058 -0.3676 0.0055
Fe1 -0.00282 0.00022 -0.00467
Fe2 -0.00060 -0.00083 -0.00445
Fe3 0.00113 0.00006 -0.00197
Fe4 -0.00055 0.00058 -0.00210
Ni1 -0.00112 -0.00020 -0.00527
Ni2 -0.00201 0.00001 -0.00154
Ni3 0.00015 0.00064 -0.00057
Ni4 -0.00177 0.00025 -0.00537
Zn1 0.04158 -0.03546 0.08237
Zn2 -0.03603 0.03191 0.08745
Zn3 0.04273 -0.03569 0.08229
Zn4 -0.03718 0.03252 0.08668
I1 0.05765 0.00275 0.01498
I2 -0.06636 -0.00335 0.00712
I3 -0.07286 0.03374 -0.04373
I4 0.05538 0.00126 0.00651
I5 -0.05390 0.00379 -0.01262
I6 -0.07173 -0.01270 -0.00401
I7 -0.06747 -0.00635 0.00820
I8 0.06930 -0.02690 -0.04503
I9 0.04785 0.02158 -0.03718
I10 -0.04898 -0.02256 -0.04561
I11 0.06827 0.00447 0.01688
I12 0.06731 0.00001 -0.01352
I13 0.07250 0.00895 0.00625
I14 -0.05181 0.00304 -0.00242
I15 -0.07364 0.03259 -0.04541
I16 0.06994 0.00735 0.01740
I17 -0.06821 -0.00178 -0.02188
I18 -0.05814 -0.00452 0.00433
I19 -0.05353 0.00095 -0.00200
I20 0.06851 -0.02816 -0.04392
I21 0.04863 0.02128 -0.03704
I22 -0.04891 -0.02231 -0.04450
I23 0.05379 -0.00164 0.00768
I24 0.05291 -0.00549 -0.00331

strain xy +2%
b1 5×5×2 -0.55591043 322.06354880 321.50763837
b2 5×5×2 0.64150196 318.87736281 319.51886477
b3 5×5×2 -0.50128092 292.50059073 291.99930980
stress 0.0713 -0.0512 -0.0109 -0.0002 -0.0050 0.4525
Fe1 -0.00215 0.00050 -0.00131
Fe2 -0.00104 0.00046 0.00119
Fe3 0.00115 -0.00056 0.00119
Fe4 0.00091 0.00009 -0.00095
Ni1 0.00070 0.00149 0.00130
Ni2 -0.00154 -0.00063 0.00087
Ni3 0.00017 -0.00026 0.00016
Ni4 -0.00081 0.00098 -0.00247
Zn1 0.10133 0.01690 0.04284
Zn2 0.10148 0.01720 -0.04312
Zn3 0.10238 0.01822 0.04353
Zn4 0.10225 0.01800 -0.04365
I1 0.01325 -0.00275 -0.00645
I2 0.00978 -0.00082 -0.00089
I3 -0.03771 0.03178 -0.03777
I4 -0.01274 0.00255 -0.00330
I5 0.00965 -0.00357 -0.00260
I6 -0.00008 0.00057 0.00521
I7 0.00742 -0.00209 0.00245
I8 -0.03886 0.03241 0.03738
I9 -0.06936 -0.04884 -0.02127
I10 -0.06949 -0.05118 0.02159
I11 0.00369 -0.00219 0.00076
I12 -0.00443 0.00307 0.00368
I13 0.00030 0.00049 -0.00496
I14 -0.00343 0.00286 0.00088
I15 -0.03885 0.03252 -0.03727
I16 0.00093 -0.00290 -0.00133
I17 -0.00482 0.00306 -0.00395
I18 0.01309 -0.00303 0.00651
I19 -0.00621 0.00273 0.00280
I20 -0.03761 0.03191 0.03761
I21 -0.06974 -0.05031 -0.02139
I22 -0.06939 -0.04789 0.02125
I23 -0.01033 0.00260 -0.00121
I24 0.01009 -0.00334 0.00268

strain xy -2%
b1 5×5×2 -0.52999241 322.06354880 321.53355639
b2 5×5×2 0.64455316 318.87736281 319.52191597
b3 5×5×2 -0.50134099 292.50059073 291.99924974
stress -0.0868 -0.0032 -0.0056 0.0008 0.0055 -0.4676
Fe1 -0.00089 -0.00100 0.00090
Fe2 -0.00042 -0.00116 -0.00125
Fe3 0.00043 0.00068 -0.00068
Fe4 -0.00007 0.00126 0.00058
Ni1 -0.00147 -0.00126 -0.00217
Ni2 0.00105 0.00073 -0.00030
Ni3 0.00020 0.00087 0.00185
Ni4 -0.00028 -0.00134 0.00150
Zn1 -0.10582 -0.02427 -0.04073
Zn2 -0.10581 -0.02452 0.04064
Zn3 -0.10709 -0.02504 -0.04120
Zn4 -0.10680 -0.02477 0.04106
I1 -0.01187 0.00005 0.00802
I2 -0.00653 0.00355 -0.00479
I3 0.03417 -0.02868 0.03500
I4 0.01168 0.00077 0.00393
I5 -0.00843 0.00059 0.00160
I6 -0.00285 -0.00446 -0.01020
I7 -0.00336 0.00459 -0.00686
I8 0.03573 -0.02899 -0.03435
I9 0.07735 0.05321 0.02423
I10 0.07812 0.05494 -0.02434
I11 -0.00008 0.00397 0.00368
I12 0.00055 -0.00487 0.00006
I13 -0.00287 -0.00463 0.01040
I14 0.00262 -0.00022 -0.00231
I15 0.03573 -0.02924 0.03433
I16 0.00242 0.00565 0.00697
I17 0.00055 -0.00481 -0.00008
I18 -0.01191 -0.00013 -0.00812
I19 0.00497 0.00070 -0.00368
I20 0.03410 -0.02876 -0.03497
I21 0.07826 0.05403 0.02414
I22 0.07754 0.05224 -0.02406
I23 0.00935 -0.00039 0.00289
I24 -0.00827 0.00075 -0.00167
```

A change of one cycle is a polarisation of one electron's charge times that vector over the volume. For the strain xx the phases change by 0.00236, -0.01830, -0.00001 over 2%. Multiplying by the unstrained vectors, dividing by 1212.87 Å³ and by the strain, and taking 1 e/Å² as 16.022 C/m² gives -0.034, -0.085, 0.000 C/m² along x, y and z. Here and below a 3×6 matrix has the polarisation along x, y and z as rows and the strains xx, yy, zz, yz, xz and xy as columns. With the atoms held, and averaged over the symmetry, the piezoelectric tensor e in C/m² is:

```
-0.034  -0.029   0.059   0.000   0.003  -0.073
-0.085   0.048   0.035   0.002   0.000  -0.007
 0.000  -0.001   0.002   0.027   0.045   0.000
```

Real atoms don't stay put. The strain's forces on them, Λ, shift them by Φ⁻¹Λ, where Φ is the force constants, and the Born charges turn those shifts into a polarisation. The shifts, in Å for a strain of 1, are the following for one atom of each site, along x, y and z:

| Site | xx | yy | zz | yz | xz | xy |
| --- | --- | --- | --- | --- | --- | --- |
| Fe1 | 0.69 1.34 -0.04 | -0.01 -0.95 -0.11 | -0.06 -0.02 -1.62 | -0.51 -0.48 -0.05 | -1.09 -0.52 -0.08 | 1.61 0.46 0.05 |
| Fe2 | 0.51 0.21 0.05 | 0.04 0.14 0.11 | -0.10 -0.06 1.61 | 0.52 0.50 -0.04 | 1.09 0.52 -0.09 | 0.29 0.24 -0.03 |
| Fe3 | 0.56 1.33 -0.08 | 0.02 -1.01 -0.07 | -0.07 -0.04 -1.44 | -0.36 -0.48 0.08 | -0.94 -0.37 0.16 | 1.56 0.38 -0.01 |
| Fe4 | 0.39 0.20 0.07 | 0.04 0.08 0.09 | -0.11 -0.09 1.44 | 0.37 0.51 0.08 | 0.95 0.37 0.14 | 0.27 0.18 -0.02 |
| Ni1 | 0.48 0.18 0.05 | 0.03 0.14 0.08 | -0.11 -0.07 1.61 | 0.47 0.48 -0.06 | 1.05 0.49 -0.09 | 0.31 0.23 -0.03 |
| Ni2 | 0.60 1.35 -0.08 | 0.03 -1.00 -0.09 | -0.05 -0.02 -1.47 | -0.41 -0.50 0.11 | -0.97 -0.41 0.16 | 1.55 0.39 -0.01 |
| Ni3 | 0.43 0.21 0.06 | 0.06 0.11 0.09 | -0.09 -0.05 1.48 | 0.40 0.51 0.08 | 1.00 0.41 0.14 | 0.28 0.19 -0.01 |
| Ni4 | 0.66 1.31 -0.04 | -0.02 -0.96 -0.11 | -0.07 -0.04 -1.60 | -0.48 -0.48 -0.04 | -1.03 -0.49 -0.08 | 1.59 0.44 0.04 |
| Zn1 | -0.84 -0.98 0.23 | 0.01 0.46 -0.39 | -0.70 -0.39 -1.58 | 0.39 0.13 -0.09 | 0.54 0.43 -0.15 | -1.25 -0.51 0.49 |
| Zn2 | -0.81 -1.11 -0.22 | -0.05 0.60 0.37 | -0.70 -0.41 1.56 | -0.41 -0.10 -0.09 | -0.54 -0.43 -0.15 | -1.32 -0.47 -0.48 |
| Zn3 | -0.87 -0.95 0.15 | -0.01 0.44 -0.37 | -0.72 -0.44 -1.60 | 0.43 0.07 -0.08 | 0.55 0.40 -0.14 | -1.27 -0.51 0.52 |
| Zn4 | -0.80 -1.08 -0.12 | -0.07 0.58 0.38 | -0.72 -0.43 1.64 | -0.43 -0.05 -0.09 | -0.55 -0.41 -0.15 | -1.35 -0.46 -0.49 |
| I1 | 0.71 1.38 -0.31 | -0.01 -0.81 -0.64 | -0.17 -0.10 -2.89 | -0.67 -1.71 -0.13 | -2.39 -0.62 -0.27 | 1.78 0.47 0.10 |
| I2 | 0.38 1.34 0.67 | -0.11 -0.97 0.46 | -0.07 -0.04 -0.09 | -0.37 0.90 0.03 | 0.47 -0.40 0.06 | 1.64 0.36 0.00 |
| I3 | -0.37 -1.70 0.88 | 0.19 1.55 0.65 | 1.03 0.59 -1.97 | 0.30 1.37 -0.09 | 1.65 0.27 -0.03 | -2.03 -0.41 0.18 |
| I4 | 0.43 0.09 -0.31 | -0.01 0.01 -0.46 | -0.11 -0.06 0.23 | 0.41 -0.79 0.00 | -0.23 0.46 0.04 | 0.08 0.21 -0.07 |
| I5 | 0.45 0.33 0.51 | 0.17 0.25 0.77 | 0.03 0.01 3.05 | 0.34 2.05 0.19 | 2.44 0.38 0.33 | 0.48 0.18 0.04 |
| I6 | 0.69 0.19 0.68 | 0.13 0.10 0.55 | -0.19 -0.11 2.86 | 0.62 1.71 -0.19 | 2.52 0.71 -0.31 | 0.25 0.28 -0.05 |
| I7 | 0.40 1.34 0.71 | -0.12 -0.98 0.42 | -0.13 -0.09 -0.22 | -0.38 0.76 -0.04 | 0.31 -0.38 -0.03 | 1.66 0.37 0.07 |
| I8 | -0.35 -1.79 -0.84 | 0.15 1.72 -0.67 | 1.12 0.69 2.09 | -0.24 -1.29 0.10 | -1.64 -0.29 0.03 | -2.10 -0.37 -0.12 |
| I9 | -2.07 -1.86 -0.19 | -0.28 0.48 -0.31 | 0.10 0.06 -3.72 | 0.01 -1.17 -0.03 | -1.18 0.02 -0.03 | -2.25 -1.00 0.05 |
| I10 | -2.02 -1.83 0.18 | -0.32 0.44 0.30 | 0.12 0.01 3.69 | -0.02 1.19 -0.02 | 1.18 -0.04 -0.03 | -2.22 -1.03 -0.04 |
| I11 | 0.20 0.21 -0.69 | -0.09 0.16 -0.45 | -0.12 -0.07 0.04 | 0.42 -0.96 0.05 | -0.55 0.43 0.02 | 0.33 0.15 -0.01 |
| I12 | 0.84 1.37 -0.98 | 0.20 -1.04 -0.66 | 0.08 0.07 -3.01 | -0.33 -2.04 0.22 | -2.47 -0.28 0.39 | 1.48 0.41 -0.10 |
| I13 | 0.89 1.26 -0.64 | 0.07 -0.96 -0.59 | -0.15 -0.07 -2.86 | -0.63 -1.68 -0.19 | -2.50 -0.70 -0.29 | 1.54 0.53 0.10 |
| I14 | 0.56 1.25 0.32 | -0.06 -1.15 0.52 | -0.04 -0.03 -0.03 | -0.38 0.90 0.04 | 0.46 -0.36 0.07 | 1.39 0.39 0.01 |
| I15 | -0.36 -1.64 0.83 | 0.18 1.56 0.67 | 1.14 0.69 -2.09 | 0.26 1.32 0.09 | 1.65 0.28 0.03 | -1.97 -0.38 0.12 |
| I16 | 0.22 0.21 -0.73 | -0.09 0.16 -0.42 | -0.16 -0.11 0.16 | 0.42 -0.82 0.00 | -0.39 0.39 -0.02 | 0.33 0.16 -0.07 |
| I17 | 0.68 0.25 0.95 | 0.22 0.06 0.69 | 0.04 0.03 3.02 | 0.32 2.07 0.22 | 2.50 0.27 0.39 | 0.21 0.23 0.03 |
| I18 | 0.50 0.30 0.32 | 0.06 0.23 0.63 | -0.20 -0.12 2.87 | 0.67 1.71 -0.14 | 2.40 0.61 -0.29 | 0.52 0.25 -0.05 |
| I19 | 0.61 1.29 0.32 | -0.05 -1.14 0.46 | -0.08 -0.03 -0.19 | -0.42 0.73 0.03 | 0.23 -0.44 0.03 | 1.43 0.43 0.06 |
| I20 | -0.33 -1.84 -0.86 | 0.14 1.68 -0.66 | 1.05 0.59 1.96 | -0.33 -1.36 -0.10 | -1.66 -0.29 -0.04 | -2.12 -0.38 -0.18 |
| I21 | -2.02 -1.85 -0.24 | -0.29 0.44 -0.29 | 0.11 0.05 -3.70 | 0.04 -1.22 -0.01 | -1.17 0.01 -0.03 | -2.28 -1.02 0.07 |
| I22 | -2.04 -1.82 0.27 | -0.26 0.42 0.29 | 0.10 0.10 3.74 | -0.04 1.24 -0.02 | 1.17 -0.01 -0.04 | -2.23 -0.96 -0.06 |
| I23 | 0.40 0.08 -0.31 | -0.04 -0.02 -0.52 | -0.10 -0.07 0.07 | 0.35 -0.97 -0.02 | -0.47 0.36 0.04 | 0.08 0.19 -0.01 |
| I24 | 0.61 1.46 -0.56 | 0.15 -0.83 -0.73 | 0.07 0.04 -3.06 | -0.33 -2.04 0.20 | -2.41 -0.38 0.34 | 1.74 0.38 -0.09 |

They add this to e, in C/m²:

```
 0.037   0.033  -0.131   0.000   0.002   0.103
 0.119  -0.078  -0.078   0.004  -0.001   0.007
 0.001   0.000   0.000  -0.028  -0.048   0.000
```

So the whole tensor is:

```
 0.002   0.005  -0.072   0.000   0.005   0.030
 0.034  -0.030  -0.043   0.006   0.000   0.000
 0.001   0.000   0.003  -0.002  -0.003   0.000
```

Its largest entry has a size of 0.07 ± 0.01 C/m². Worked out again, it changes by 0.001 with the field's response from the other k-mesh.

The same shifts lower the elastic constants by ΛᵀΦ⁻¹Λ/V, from a mean of 64.9 GPa for C₁₁, C₂₂ and C₃₃ with the atoms held to 39.5. At zero field, in GPa, they are:

```
53.1  18.1   6.6  -0.4   0.0   1.6
18.1  52.4   6.5   0.4  -0.1  -1.8
 6.6   6.5  13.1   0.0   0.0   0.1
-0.4   0.4   0.0   5.4  -0.9   0.0
 0.0  -0.1   0.0  -0.9   4.3  -0.3
 1.6  -1.8   0.1   0.0  -0.3  18.7
```

The response to a stress is d = e C⁻¹, in pC/N:

```
 0.51   0.73  -6.11   0.25   1.31   1.67
 1.30  -0.59  -3.63   1.32   0.13  -0.17
-0.01  -0.03   0.22  -0.43  -0.73   0.01
```

Over all directions, the largest longitudinal coefficient, the charge on two faces for a force across them, is 3.3 ± 0.1 pC/N, along (-0.47, -0.30, 0.83). Worked out again, it changes by 0.04 with every frequency raised by 0.06%, as the tests moved the first frozen mode, with its noise added in quadrature; by 0.01 with the field's response from the other k-mesh. In quadrature those give 0.04. The strained cells' mesh, cutoff and step weren't tested, and aren't in these error bars. In Kelvin's form, which doubles the shear constants, the lowest eigenvalue of the elastic constants is 7.5 GPa.

The log of the vibrations tells of the spins and the U.

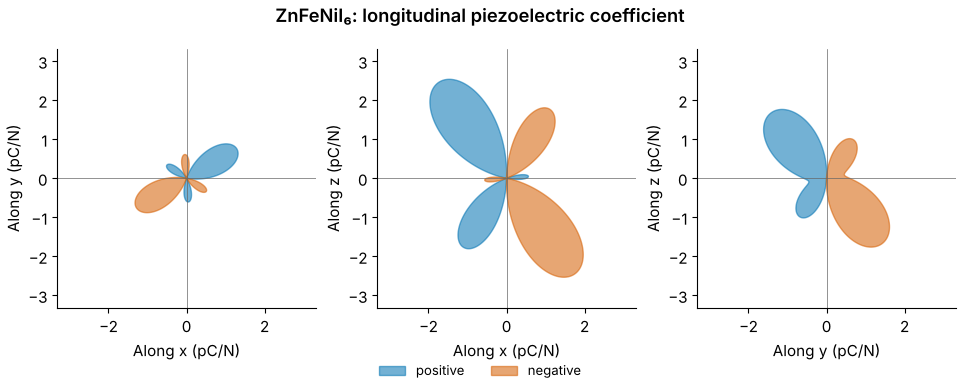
The longitudinal piezoelectric coefficient of ordering F3-15 (P1) in the three Cartesian planes. The distance from the centre is its size along that direction, and the colour its sign. A plane that looks empty has almost none.

#### Polarisation

The point group 1 is polar. A polarisation has a meaning only against a non-polar reference, and the nearest centrosymmetric arrangement that was found in this cell needs an atom to move by 1.31 Å, so none is given.

#### Second harmonics

The second-harmonic coefficients weren't calculated, since third-order perturbation theory was used only without spin.

### Ordering F3-7 (Cm)

#### Strained cells

The point group m has no inversion centre, so a strain can polarise the crystal. The relaxed cell was strained in each of the six ways, in both senses, with the atoms held at their fractional places. Each cell gave its polarisation as a Berry phase, its stress and its forces, in r²SCAN+rVV10 with a Hubbard U of 3.44 eV on Fe and 4.02 eV on Ni in our DFT code, on a mesh of 5×5×2 k-points. Shears are engineering strains, and a positive stress is a tension. The phases are along the cell's three vectors, in cycles, and only their changes mean anything. For each cell our DFT code printed the axis, the mesh, and the electronic, ionic and total phases, and returned the stress in GPa, as xx, yy, zz, yz, xz and xy, and the forces in eV/Å:

```
strain xx +1%
b1 5×5×2 0.09928530 270.38587362 270.48515892
b2 5×5×2 0.09928530 270.38587362 270.48515892
b3 5×5×2 0.06495841 293.93421034 293.99916875
stress 0.6986 0.2160 0.1948 0.0000 0.0027 0.0000
Fe1 -0.00131 0.00000 0.00073
Fe2 0.00143 0.00045 -0.00026
Fe3 -0.00114 0.00000 -0.00095
Fe4 0.00143 -0.00045 -0.00026
Ni1 -0.00054 0.00000 -0.00152
Ni2 0.00117 -0.00015 -0.00061
Ni3 -0.00176 0.00000 0.00082
Ni4 0.00117 0.00015 -0.00061
Zn1 -0.06357 -0.00100 -0.01047
Zn2 -0.06463 -0.00055 0.01063
Zn3 -0.06357 0.00100 -0.01047
Zn4 -0.06463 0.00055 0.01063
I1 -0.00369 0.00087 -0.04667
I2 0.00561 0.00000 0.04130
I3 -0.03210 0.00000 0.02635
I4 0.00576 0.00001 -0.03600
I5 -0.00175 0.00000 0.04024
I6 -0.00623 0.00045 0.03838
I7 0.00062 0.00124 0.04449
I8 -0.03107 0.00000 -0.02501
I9 0.09890 -0.00015 -0.02579
I10 0.09928 -0.00063 0.02575
I11 -0.00194 0.00000 -0.03303
I12 -0.00945 0.00000 -0.03842
I13 -0.00369 -0.00087 -0.04667
I14 -0.00508 0.00000 0.03525
I15 -0.03168 0.00000 0.02589
I16 0.00576 -0.00001 -0.03600
I17 0.00269 0.00000 0.03117
I18 -0.00623 -0.00045 0.03838
I19 0.00062 -0.00124 0.04449
I20 -0.03151 0.00000 -0.02581
I21 0.09890 0.00015 -0.02579
I22 0.09928 0.00063 0.02575
I23 0.00111 0.00000 -0.04246
I24 0.00186 0.00000 -0.03345

strain xx -1%
b1 5×5×2 0.08706654 270.38587362 270.47294016
b2 5×5×2 0.08706654 270.38587362 270.47294016
b3 5×5×2 0.06499524 293.93421034 293.99920559
stress -0.7648 -0.2241 -0.2122 0.0000 -0.0083 0.0000
Fe1 0.00044 0.00000 0.00041
Fe2 -0.00039 0.00057 -0.00011
Fe3 0.00073 0.00000 0.00042
Fe4 -0.00039 -0.00057 -0.00011
Ni1 0.00241 0.00000 0.00138
Ni2 -0.00090 0.00034 0.00052
Ni3 0.00163 0.00000 -0.00091
Ni4 -0.00090 -0.00034 0.00052
Zn1 0.07824 0.00048 0.01236
Zn2 0.07875 0.00011 -0.01272
Zn3 0.07824 -0.00048 0.01236
Zn4 0.07875 -0.00011 -0.01272
I1 0.00855 -0.00126 0.04892
I2 -0.00927 0.00000 -0.04106
I3 0.03095 0.00000 -0.02866
I4 -0.00941 -0.00104 0.03852
I5 0.00389 0.00000 -0.04387
I6 0.00954 -0.00032 -0.04119
I7 -0.00707 -0.00099 -0.04632
I8 0.03155 0.00000 0.02758
I9 -0.11316 -0.00093 0.02735
I10 -0.11292 0.00078 -0.02711
I11 -0.00070 0.00000 0.03435
I12 0.01257 0.00000 0.03980
I13 0.00855 0.00126 0.04892
I14 -0.00236 0.00000 -0.03913
I15 0.03110 0.00000 -0.02864
I16 -0.00941 0.00104 0.03852
I17 0.00033 0.00000 -0.03295
I18 0.00954 0.00032 -0.04119
I19 -0.00707 0.00099 -0.04632
I20 0.03069 0.00000 0.02767
I21 -0.11316 0.00093 0.02735
I22 -0.11292 -0.00078 -0.02711
I23 -0.00335 0.00000 0.04488
I24 0.00691 0.00000 0.03829

strain yy +1%
b1 5×5×2 0.09101695 270.38587362 270.47689058
b2 5×5×2 0.09101695 270.38587362 270.47689058
b3 5×5×2 0.06497578 293.93421034 293.99918612
stress 0.2098 0.6355 0.1950 0.0000 -0.0044 0.0000
Fe1 0.00001 0.00000 0.00034
Fe2 0.00067 -0.00004 -0.00084
Fe3 -0.00119 0.00000 0.00042
Fe4 0.00067 0.00004 -0.00084
Ni1 0.00002 0.00000 0.00112
Ni2 -0.00015 0.00041 0.00017
Ni3 0.00017 0.00000 -0.00032
Ni4 -0.00015 -0.00041 0.00017
Zn1 0.04136 -0.00029 -0.05674
Zn2 0.04189 -0.00057 0.05677
Zn3 0.04136 0.00029 -0.05674
Zn4 0.04189 0.00057 0.05677
I1 -0.00245 0.00434 -0.03043
I2 0.00231 0.00000 0.03602
I3 -0.04820 0.00000 0.06431
I4 0.00319 -0.00586 -0.03717
I5 -0.00639 0.00000 0.03284
I6 -0.00327 -0.00499 0.03496
I7 0.00477 0.00437 0.03263
I8 -0.04713 0.00000 -0.06517
I9 0.00333 -0.00046 -0.00085
I10 0.00362 0.00085 0.00079
I11 0.00413 0.00000 -0.03237
I12 0.00072 0.00000 -0.03830
I13 -0.00245 -0.00434 -0.03043
I14 0.01148 0.00000 0.04432
I15 -0.04689 0.00000 0.06452
I16 0.00319 0.00586 -0.03717
I17 -0.00403 0.00000 0.03488
I18 -0.00327 0.00499 0.03496
I19 0.00477 -0.00437 0.03263
I20 -0.04867 0.00000 -0.06484
I21 0.00333 0.00046 -0.00085
I22 0.00362 -0.00085 0.00079
I23 0.00616 0.00000 -0.03033
I24 -0.00837 0.00000 -0.04601

strain yy -1%
b1 5×5×2 0.09522882 270.38587362 270.48110244
b2 5×5×2 0.09522882 270.38587362 270.48110244
b3 5×5×2 0.06496757 293.93421034 293.99917791
stress -0.2320 -0.6791 -0.2120 0.0000 -0.0037 0.0000
Fe1 -0.00122 0.00000 0.00074
Fe2 0.00046 0.00114 0.00059
Fe3 0.00071 0.00000 -0.00102
Fe4 0.00046 -0.00114 0.00059
Ni1 0.00173 0.00000 -0.00146
Ni2 0.00067 -0.00043 -0.00022
Ni3 -0.00046 0.00000 0.00017
Ni4 0.00067 0.00043 -0.00022
Zn1 -0.04396 -0.00037 0.06153
Zn2 -0.04535 0.00017 -0.06183
Zn3 -0.04396 0.00037 0.06153
Zn4 -0.04535 -0.00017 -0.06183
I1 0.00364 -0.00530 0.03038
I2 0.00026 0.00000 -0.03363
I3 0.05092 0.00000 -0.07050
I4 -0.00122 0.00539 0.03981
I5 0.00385 0.00000 -0.03587
I6 0.00084 0.00562 -0.03772
I7 -0.00773 -0.00464 -0.03223
I8 0.05144 0.00000 0.07164
I9 -0.00384 -0.00059 0.00075
I10 -0.00342 -0.00093 -0.00046
I11 -0.00146 0.00000 0.03356
I12 -0.00409 0.00000 0.03795
I13 0.00364 0.00530 0.03038
I14 -0.01747 0.00000 -0.05044
I15 0.05002 0.00000 -0.07097
I16 -0.00122 -0.00539 0.03981
I17 0.00173 0.00000 -0.03673
I18 0.00084 -0.00562 -0.03772
I19 -0.00773 0.00464 -0.03223
I20 0.05187 0.00000 0.07048
I21 -0.00384 0.00059 0.00075
I22 -0.00342 0.00093 -0.00046
I23 -0.00372 0.00000 0.03186
I24 0.01574 0.00000 0.05301

strain zz +1%
b1 5×5×2 0.08940098 270.38587362 270.47527460
b2 5×5×2 0.08940098 270.38587362 270.47527460
b3 5×5×2 0.06507433 293.93421034 293.99928467
stress 0.1947 0.1957 0.6018 0.0000 0.0047 0.0000
Fe1 -0.00007 0.00000 0.00111
Fe2 0.00027 0.00037 0.00049
Fe3 -0.00012 0.00000 -0.00005
Fe4 0.00027 -0.00037 0.00049
Ni1 0.00073 0.00000 -0.00023
Ni2 -0.00007 0.00013 -0.00077
Ni3 0.00009 0.00000 0.00079
Ni4 -0.00007 -0.00013 -0.00077
Zn1 0.03922 0.00021 0.04706
Zn2 0.03952 0.00027 -0.04742
Zn3 0.03922 -0.00021 0.04706
Zn4 0.03952 -0.00027 -0.04742
I1 -0.00330 -0.00194 -0.08401
I2 -0.00014 0.00000 0.08428
I3 -0.02274 0.00000 0.04875
I4 0.00125 0.00123 -0.08416
I5 -0.01215 0.00000 0.09075
I6 0.00387 0.00148 0.08512
I7 0.00631 -0.00218 0.08439
I8 -0.02070 0.00000 -0.05002
I9 -0.01819 -0.00084 -0.13963
I10 -0.01775 -0.00024 0.13974
I11 0.00122 0.00000 -0.09027
I12 -0.00340 0.00000 -0.08937
I13 -0.00330 0.00194 -0.08401
I14 0.00783 0.00000 0.08279
I15 -0.02080 0.00000 0.05014
I16 0.00125 -0.00123 -0.08416
I17 -0.00580 0.00000 0.09516
I18 0.00387 -0.00148 0.08512
I19 0.00631 0.00218 0.08439
I20 -0.02292 0.00000 -0.04885
I21 -0.01819 0.00084 -0.13963
I22 -0.01775 0.00024 0.13974
I23 0.00737 0.00000 -0.08767
I24 -0.01067 0.00000 -0.08892

strain zz -1%
b1 5×5×2 0.09682235 270.38587362 270.48269597
b2 5×5×2 0.09682235 270.38587362 270.48269597
b3 5×5×2 0.06488610 293.93421034 293.99909644
stress -0.2115 -0.2129 -0.6425 0.0000 -0.0053 0.0000
Fe1 -0.00035 0.00000 0.00000
Fe2 0.00071 0.00057 -0.00097
Fe3 -0.00040 0.00000 -0.00063
Fe4 0.00071 -0.00057 -0.00097
Ni1 0.00103 0.00000 0.00000
Ni2 0.00001 0.00029 0.00066
Ni3 -0.00009 0.00000 -0.00078
Ni4 0.00001 -0.00029 0.00066
Zn1 -0.04364 -0.00064 -0.05753
Zn2 -0.04410 -0.00078 0.05797
Zn3 -0.04364 0.00064 -0.05753
Zn4 -0.04410 0.00078 0.05797
I1 0.00209 0.00162 0.08648
I2 -0.00008 0.00000 -0.08573
I3 0.02277 0.00000 -0.05010
I4 -0.00130 -0.00220 0.08600
I5 0.01189 0.00000 -0.09456
I6 -0.00449 -0.00134 -0.08734
I7 -0.00727 0.00245 -0.08644
I8 0.02195 0.00000 0.05178
I9 0.02203 -0.00021 0.15190
I10 0.02221 0.00045 -0.15202
I11 -0.00056 0.00000 0.09175
I12 0.00349 0.00000 0.09308
I13 0.00209 -0.00162 0.08648
I14 -0.00704 0.00000 -0.08455
I15 0.02115 0.00000 -0.05221
I16 -0.00130 0.00220 0.08600
I17 0.00605 0.00000 -0.09780
I18 -0.00449 0.00134 -0.08734
I19 -0.00727 -0.00245 -0.08644
I20 0.02307 0.00000 0.04979
I21 0.02203 0.00021 0.15190
I22 0.02221 -0.00045 -0.15202
I23 -0.00682 0.00000 0.08991
I24 0.01149 0.00000 0.09262

strain yz +2%
b1 5×5×2 0.09274329 270.38587362 270.47861692
b2 5×5×2 0.09343183 270.38587362 270.47930545
b3 5×5×2 0.06496751 293.93421034 293.99917786
stress -0.0091 -0.0199 -0.0242 0.3741 0.0007 -0.0153
Fe1 -0.00024 0.00036 0.00060
Fe2 0.00067 0.00083 -0.00087
Fe3 -0.00022 0.00174 -0.00030
Fe4 0.00028 -0.00015 0.00044
Ni1 0.00093 0.00233 -0.00023
Ni2 0.00011 0.00048 -0.00009
Ni3 -0.00004 -0.00010 0.00009
Ni4 -0.00013 0.00007 -0.00008
Zn1 -0.00273 -0.09717 0.00409
Zn2 -0.00371 0.09677 -0.00248
Zn3 -0.00359 -0.09663 0.00304
Zn4 -0.00286 0.09733 -0.00465
I1 0.00276 -0.04841 0.00493
I2 0.00057 0.06766 -0.00403
I3 0.00363 0.12122 -0.00435
I4 0.00723 -0.06230 0.00123
I5 -0.00033 0.05027 -0.00495
I6 0.00492 0.05749 -0.00710
I7 0.00285 0.05248 -0.00482
I8 0.00438 -0.12385 0.00472
I9 -0.00001 -0.01241 0.00056
I10 0.00016 0.01183 -0.00195
I11 0.00157 -0.05664 0.00384
I12 -0.00131 -0.07285 0.00541
I13 -0.00559 -0.04851 0.00297
I14 0.00068 0.05752 -0.00436
I15 0.00381 0.12287 -0.00485
I16 -0.00495 -0.06180 0.00682
I17 -0.00111 0.06133 -0.00469
I18 -0.00739 0.05700 -0.00040
I19 -0.00322 0.05171 -0.00364
I20 0.00377 -0.12220 0.00421
I21 -0.00060 -0.01132 0.00177
I22 -0.00020 0.01163 -0.00020
I23 0.00047 -0.04600 0.00388
I24 -0.00056 -0.06260 0.00547

strain yz -2%
b1 5×5×2 0.09343157 270.38587362 270.47930519
b2 5×5×2 0.09274340 270.38587362 270.47861702
b3 5×5×2 0.06496741 293.93421034 293.99917775
stress -0.0091 -0.0199 -0.0242 -0.3741 0.0006 0.0154
Fe1 -0.00024 -0.00036 0.00060
Fe2 0.00028 0.00015 0.00044
Fe3 -0.00022 -0.00175 -0.00030
Fe4 0.00067 -0.00083 -0.00087
Ni1 0.00093 -0.00233 -0.00023
Ni2 -0.00013 -0.00007 -0.00008
Ni3 -0.00004 0.00010 0.00009
Ni4 0.00011 -0.00048 -0.00009
Zn1 -0.00359 0.09663 0.00304
Zn2 -0.00287 -0.09733 -0.00465
Zn3 -0.00273 0.09717 0.00409
Zn4 -0.00371 -0.09677 -0.00248
I1 -0.00560 0.04849 0.00297
I2 0.00058 -0.06765 -0.00403
I3 0.00363 -0.12122 -0.00435
I4 -0.00494 0.06179 0.00681
I5 -0.00033 -0.05028 -0.00496
I6 -0.00739 -0.05700 -0.00041
I7 -0.00325 -0.05171 -0.00367
I8 0.00438 0.12385 0.00472
I9 -0.00060 0.01132 0.00177
I10 -0.00020 -0.01163 -0.00020
I11 0.00156 0.05664 0.00384
I12 -0.00131 0.07285 0.00542
I13 0.00279 0.04841 0.00495
I14 0.00066 -0.05752 -0.00436
I15 0.00381 -0.12287 -0.00485
I16 0.00722 0.06230 0.00124
I17 -0.00111 -0.06133 -0.00469
I18 0.00492 -0.05748 -0.00709
I19 0.00286 -0.05246 -0.00482
I20 0.00377 0.12220 0.00421
I21 -0.00001 0.01241 0.00056
I22 0.00016 -0.01183 -0.00195
I23 0.00047 0.04601 0.00388
I24 -0.00054 0.06260 0.00546

strain xz +2%
b1 5×5×2 0.09316331 270.38587362 270.47903693
b2 5×5×2 0.09316331 270.38587362 270.47903693
b3 5×5×2 0.06121900 293.93421034 293.99542934
stress -0.0161 -0.0005 -0.0121 0.0000 0.3480 0.0000
Fe1 -0.00174 0.00000 -0.00385
Fe2 0.00124 0.00131 -0.00309
Fe3 0.00052 0.00000 -0.00560
Fe4 0.00124 -0.00131 -0.00309
Ni1 0.00161 0.00000 -0.00650
Ni2 0.00107 -0.00040 -0.00156
Ni3 0.00003 0.00000 -0.00542
Ni4 0.00107 0.00040 -0.00156
Zn1 -0.01817 -0.00050 0.09525
Zn2 0.01964 -0.00048 0.10150
Zn3 -0.01817 0.00050 0.09525
Zn4 0.01964 0.00048 0.10150
I1 -0.06328 0.00352 0.00225
I2 0.05166 0.00000 0.01017
I3 0.05381 0.00000 -0.05336
I4 -0.06311 0.00398 0.00930
I5 0.07051 0.00000 -0.02724
I6 0.06734 0.00348 0.00539
I7 0.05617 0.00421 0.01243
I8 -0.05214 0.00000 -0.05092
I9 -0.06218 -0.00028 -0.04376
I10 0.06182 -0.00013 -0.05149
I11 -0.05904 0.00000 0.00720
I12 -0.05232 0.00000 -0.01220
I13 -0.06328 -0.00352 0.00225
I14 0.04273 0.00000 -0.00059
I15 0.05278 0.00000 -0.05009
I16 -0.06311 -0.00398 0.00930
I17 0.05696 0.00000 -0.01485
I18 0.06734 -0.00348 0.00539
I19 0.05617 -0.00421 0.01243
I20 -0.05350 0.00000 -0.05386
I21 -0.06218 0.00028 -0.04376
I22 0.06182 0.00013 -0.05149
I23 -0.07223 0.00000 0.01862
I24 -0.04070 0.00000 -0.00397

strain xz -2%
b1 5×5×2 0.09326416 270.38587362 270.47913778
b2 5×5×2 0.09326416 270.38587362 270.47913778
b3 5×5×2 0.06870088 293.93421034 294.00291123
stress -0.0364 0.0022 -0.0329 0.0000 -0.3601 0.0000
Fe1 0.00038 0.00000 0.00478
Fe2 0.00011 -0.00012 0.00302
Fe3 -0.00082 0.00000 0.00515
Fe4 0.00011 0.00012 0.00302
Ni1 0.00022 0.00000 0.00641
Ni2 -0.00044 0.00034 0.00178
Ni3 -0.00034 0.00000 0.00492
Ni4 -0.00044 -0.00034 0.00178
Zn1 0.01855 -0.00033 -0.10080
Zn2 -0.02004 0.00009 -0.09646
Zn3 0.01855 0.00033 -0.10080
Zn4 -0.02004 -0.00009 -0.09646
I1 0.07155 -0.00426 0.00623
I2 -0.05075 0.00000 -0.01406
I3 -0.05532 0.00000 0.05330
I4 0.05980 -0.00510 0.00024
I5 -0.06735 0.00000 0.01751
I6 -0.06510 -0.00344 -0.01583
I7 -0.06531 -0.00428 -0.01965
I8 0.05221 0.00000 0.05083
I9 0.06174 -0.00076 0.05131
I10 -0.06151 0.00009 0.04416
I11 0.05710 0.00000 0.00034
I12 0.05188 0.00000 0.01811
I13 0.07155 0.00426 0.00623
I14 -0.05484 0.00000 -0.01424
I15 -0.05386 0.00000 0.04987
I16 0.05980 0.00510 0.00024
I17 -0.05462 0.00000 0.00677
I18 -0.06510 0.00344 -0.01583
I19 -0.06531 0.00428 -0.01965
I20 0.05242 0.00000 0.05297
I21 0.06174 0.00076 0.05131
I22 -0.06151 -0.00009 0.04416
I23 0.06924 0.00000 -0.01013
I24 0.05575 0.00000 0.01945

strain xy +2%
b1 5×5×2 0.10516007 270.38587362 270.49103369
b2 5×5×2 0.08125744 270.38587362 270.46713106
b3 5×5×2 0.06489452 293.93421034 293.99910486
stress -0.0554 0.0407 -0.0062 -0.0121 -0.0201 0.3371
Fe1 -0.00210 -0.00015 0.00060
Fe2 0.00108 0.00175 0.00089
Fe3 -0.00013 -0.00208 -0.00040
Fe4 0.00026 0.00058 -0.00080
Ni1 0.00071 -0.00285 -0.00051
Ni2 0.00196 0.00085 0.00002
Ni3 -0.00132 -0.00220 -0.00068
Ni4 0.00126 0.00107 0.00037
Zn1 0.00023 0.07174 0.00221
Zn2 -0.00249 0.07249 -0.00307
Zn3 0.00172 0.07230 0.00076
Zn4 -0.00028 0.07255 -0.00224
I1 0.02815 0.02008 -0.00543
I2 -0.00733 0.00769 -0.00753
I3 -0.00055 -0.09338 -0.00332
I4 -0.00875 0.00904 0.01589
I5 0.00623 0.00263 0.00078
I6 -0.00654 0.00076 0.01176
I7 0.00142 -0.01708 0.00268
I8 0.00129 -0.09241 0.00380
I9 0.00102 0.01351 -0.00052
I10 -0.00063 0.01430 0.00155
I11 0.00309 0.00186 -0.00036
I12 0.00753 -0.00360 0.00864
I13 -0.00284 0.02625 -0.00348
I14 -0.01336 0.03471 -0.00117
I15 -0.00027 -0.09212 -0.00372
I16 0.00597 0.00250 -0.01086
I17 -0.00321 -0.00214 -0.00034
I18 0.00826 -0.00735 -0.01572
I19 -0.02792 -0.01205 0.00620
I20 0.00043 -0.09497 0.00352
I21 -0.00108 0.01488 -0.00168
I22 0.00183 0.01442 0.00175
I23 -0.00684 -0.00298 -0.00175
I24 0.01321 -0.03061 0.00212

strain xy -2%
b1 5×5×2 0.08125537 270.38587362 270.46712900
b2 5×5×2 0.10516113 270.38587362 270.49103475
b3 5×5×2 0.06489374 293.93421034 293.99910408
stress -0.0558 0.0413 -0.0062 0.0120 -0.0204 -0.3368
Fe1 -0.00212 0.00015 0.00059
Fe2 0.00025 -0.00058 -0.00080
Fe3 -0.00013 0.00207 -0.00040
Fe4 0.00109 -0.00175 0.00090
Ni1 0.00070 0.00285 -0.00052
Ni2 0.00127 -0.00108 0.00037
Ni3 -0.00133 0.00220 -0.00068
Ni4 0.00199 -0.00085 0.00003
Zn1 0.00173 -0.07231 0.00075
Zn2 -0.00029 -0.07255 -0.00224
Zn3 0.00025 -0.07174 0.00220
Zn4 -0.00250 -0.07249 -0.00307
I1 -0.00275 -0.02635 -0.00349
I2 -0.00740 -0.00781 -0.00754
I3 -0.00056 0.09338 -0.00331
I4 0.00596 -0.00251 -0.01085
I5 0.00622 -0.00263 0.00079
I6 0.00826 0.00735 -0.01572
I7 -0.02818 0.01212 0.00633
I8 0.00129 0.09241 0.00380
I9 -0.00109 -0.01488 -0.00168
I10 0.00184 -0.01443 0.00175
I11 0.00309 -0.00186 -0.00037
I12 0.00760 0.00373 0.00866
I13 0.02842 -0.02014 -0.00556
I14 -0.01358 -0.03502 -0.00122
I15 -0.00027 0.09213 -0.00371
I16 -0.00876 -0.00904 0.01591
I17 -0.00322 0.00214 -0.00034
I18 -0.00654 -0.00076 0.01175
I19 0.00132 0.01718 0.00269
I20 0.00043 0.09497 0.00352
I21 0.00103 -0.01351 -0.00051
I22 -0.00063 -0.01430 0.00156
I23 -0.00684 0.00298 -0.00176
I24 0.01342 0.03093 0.00218
```

A change of one cycle is a polarisation of one electron's charge times that vector over the volume. For the strain xx the phases change by 0.01222, 0.01222, -0.00004 over 2%. Multiplying by the unstrained vectors, dividing by 1212.37 Å³ and by the strain, and taking 1 e/Å² as 16.022 C/m² gives 0.112, 0.000, -0.001 C/m² along x, y and z. Here and below a 3×6 matrix has the polarisation along x, y and z as rows and the strains xx, yy, zz, yz, xz and xy as columns. With the atoms held, and averaged over the symmetry, the piezoelectric tensor e in C/m² is:

```
 0.112  -0.039  -0.068   0.000   0.003   0.000
 0.000   0.000   0.000   0.002   0.000  -0.065
-0.001   0.000   0.003   0.000  -0.053   0.000
```

Real atoms don't stay put. The strain's forces on them, Λ, shift them by Φ⁻¹Λ, where Φ is the force constants, and the Born charges turn those shifts into a polarisation. The shifts, in Å for a strain of 1, are the following for one atom of each site, along x, y and z:

| Site | xx | yy | zz | yz | xz | xy |
| --- | --- | --- | --- | --- | --- | --- |
| Fe1 | -0.78 0.00 0.00 | 0.37 0.00 0.15 | 0.10 0.00 1.63 | 0.00 0.30 0.00 | 0.98 0.00 0.06 | 0.00 0.09 0.00 |
| Fe2 | -2.30 0.00 -0.13 | 1.45 -0.01 -0.08 | 0.15 0.01 -1.44 | 0.02 -0.23 0.02 | -1.71 0.01 -0.21 | 0.02 0.58 0.03 |
| Fe3 | -2.47 0.00 -0.03 | 1.47 0.00 -0.12 | 0.12 0.00 -1.59 | 0.00 -0.11 0.00 | -1.95 0.00 0.15 | 0.00 0.46 0.00 |
| Ni1 | -2.43 0.00 -0.04 | 1.50 0.00 -0.11 | 0.16 0.00 -1.57 | 0.00 -0.12 0.00 | -1.89 0.00 0.13 | 0.00 0.50 0.00 |
| Ni2 | -0.67 0.00 0.04 | 0.31 0.01 0.08 | 0.09 0.01 1.47 | 0.00 0.36 0.00 | 0.83 0.00 -0.14 | 0.01 0.11 0.00 |
| Ni3 | -0.75 0.00 0.01 | 0.37 0.00 0.12 | 0.12 0.00 1.63 | 0.00 0.31 0.00 | 0.92 0.00 0.08 | 0.00 0.06 0.00 |
| Zn1 | 2.31 -0.03 0.52 | -1.32 0.02 -0.67 | 0.75 0.02 -1.61 | 0.00 -0.31 0.00 | 1.76 -0.05 0.18 | 0.02 -0.12 0.05 |
| Zn2 | 2.30 -0.02 -0.42 | -1.33 0.02 0.65 | 0.78 0.00 1.55 | 0.00 0.01 0.01 | 0.15 0.02 0.13 | 0.01 -0.41 -0.02 |
| I1 | -2.57 -0.04 -0.51 | 1.37 0.24 -0.54 | 0.22 0.00 -2.84 | 0.13 -1.20 0.00 | -3.44 -0.02 0.38 | 0.68 1.02 -0.15 |
| I2 | -1.98 0.00 0.54 | 1.45 0.00 0.41 | 0.14 0.00 0.00 | 0.00 1.19 0.00 | -0.27 0.00 -0.06 | 0.00 0.68 0.00 |
| I3 | 2.54 0.00 0.91 | -2.32 0.00 0.66 | -1.39 0.00 -2.10 | 0.00 1.01 0.00 | 2.81 0.00 -0.06 | 0.00 -1.08 0.00 |
| I4 | -0.59 -0.04 -0.53 | 0.50 -0.16 -0.47 | 0.13 0.01 0.26 | 0.07 -0.94 -0.03 | -0.46 0.00 -0.03 | -0.05 0.29 0.20 |
| I5 | -0.74 0.00 0.91 | 0.06 0.00 0.52 | -0.07 0.00 2.99 | 0.00 1.97 0.00 | 2.26 0.00 -0.38 | 0.00 0.11 0.00 |
| I6 | -0.87 -0.04 0.42 | 0.24 -0.14 0.72 | 0.23 0.00 2.87 | 0.08 1.45 -0.03 | 2.40 -0.01 0.27 | -0.07 -0.10 0.21 |
| I7 | -2.28 -0.05 0.63 | 1.65 0.22 0.30 | 0.19 -0.01 -0.16 | 0.07 1.01 -0.04 | -0.55 -0.03 0.06 | 0.61 -0.04 -0.15 |
| I8 | 2.62 0.00 -0.92 | -2.43 0.00 -0.55 | -1.25 0.00 1.92 | 0.00 -1.32 0.00 | -0.91 0.00 0.03 | 0.00 -1.40 0.00 |
| I9 | 4.39 0.00 -0.14 | -1.72 0.03 -0.33 | -0.17 0.00 -3.73 | 0.00 -1.38 0.00 | -0.21 -0.02 0.06 | 0.02 -0.36 0.04 |
| I10 | 4.40 -0.03 0.25 | -1.69 0.05 0.32 | -0.18 -0.04 3.66 | 0.00 1.07 0.00 | 2.14 0.02 0.01 | -0.03 -0.31 -0.03 |
| I11 | -0.64 0.00 -0.33 | 0.40 0.00 -0.31 | 0.10 0.00 0.08 | 0.00 -1.00 0.00 | -0.65 0.00 -0.02 | 0.00 0.02 0.00 |
| I12 | -2.75 0.00 -0.94 | 1.46 0.00 -0.58 | 0.00 0.00 -3.08 | 0.00 -1.78 0.00 | -3.24 0.00 -0.46 | 0.00 0.44 0.00 |
| I14 | -2.35 0.00 0.45 | 1.95 0.00 0.81 | 0.17 0.00 -0.04 | 0.00 1.31 0.00 | -0.32 0.00 -0.08 | 0.00 1.57 0.00 |
| I15 | 2.63 0.00 1.06 | -2.40 0.00 0.52 | -1.24 0.00 -1.97 | 0.00 1.03 0.00 | 2.83 0.00 0.14 | 0.00 -1.11 0.00 |
| I17 | -0.73 0.00 0.52 | 0.23 0.00 0.48 | -0.07 0.00 3.03 | 0.00 1.87 0.00 | 2.25 0.00 -0.33 | 0.00 0.19 0.00 |
| I20 | 2.59 0.00 -0.86 | -2.45 0.00 -0.60 | -1.35 0.00 2.04 | 0.00 -1.31 0.00 | -0.82 0.00 -0.11 | 0.00 -1.38 0.00 |
| I23 | -0.66 0.00 -0.68 | 0.53 0.00 -0.35 | 0.10 0.00 0.05 | 0.00 -1.08 0.00 | -0.65 0.00 -0.04 | 0.00 0.07 0.00 |
| I24 | -2.35 0.00 -0.88 | 0.89 0.00 -0.99 | -0.03 0.00 -3.05 | 0.00 -1.95 0.00 | -3.17 0.00 -0.45 | 0.00 -0.52 0.00 |

They add this to e, in C/m²:

```
-0.144   0.063   0.152   0.000   0.010   0.000
 0.000   0.000   0.000   0.000   0.000   0.097
 0.000   0.001   0.001   0.000   0.056   0.000
```

So the whole tensor is:

```
-0.032   0.025   0.084   0.000   0.013   0.000
 0.000   0.000   0.000   0.002   0.000   0.033
-0.001   0.001   0.003   0.000   0.003   0.000
```

Its largest entry has a size of 0.08 ± 0.01 C/m². Worked out again, it changes by 0.001 with every frequency raised by 0.05%, as the tests moved the first frozen mode, with its noise added in quadrature; by 0.001 with the field's response from the other k-mesh. In quadrature those give 0.001.

The same shifts lower the elastic constants by ΛᵀΦ⁻¹Λ/V, from a mean of 67.0 GPa for C₁₁, C₂₂ and C₃₃ with the atoms held to 40.5. At zero field, in GPa, they are:

```
54.5  16.6   6.7   0.0   0.0   0.0
16.6  53.8   6.4   0.0  -0.2   0.0
 6.7   6.4  13.2   0.0   0.1   0.0
 0.0   0.0   0.0   6.0   0.0  -0.9
 0.0  -0.2   0.1   0.0   3.6   0.0
 0.0   0.0   0.0  -0.9   0.0  13.2
```

The response to a stress is d = e C⁻¹, in pC/N:

```
-1.47   0.09   6.98   0.00   3.29   0.00
 0.00   0.00   0.00   0.73   0.00   2.52
-0.05   0.02   0.26   0.00   0.75   0.00
```

Over all directions, the largest longitudinal coefficient, the charge on two faces for a force across them, is 3.7 ± 0.2 pC/N, along (0.59, 0.01, 0.81). Worked out again, it changes by 0.12 with every frequency raised by 0.05%, as the tests moved the first frozen mode, with its noise added in quadrature. The strained cells' mesh, cutoff and step weren't tested, and aren't in these error bars. In Kelvin's form, which doubles the shear constants, the lowest eigenvalue of the elastic constants is 7.2 GPa.

The log of the vibrations tells of the spins and the U.

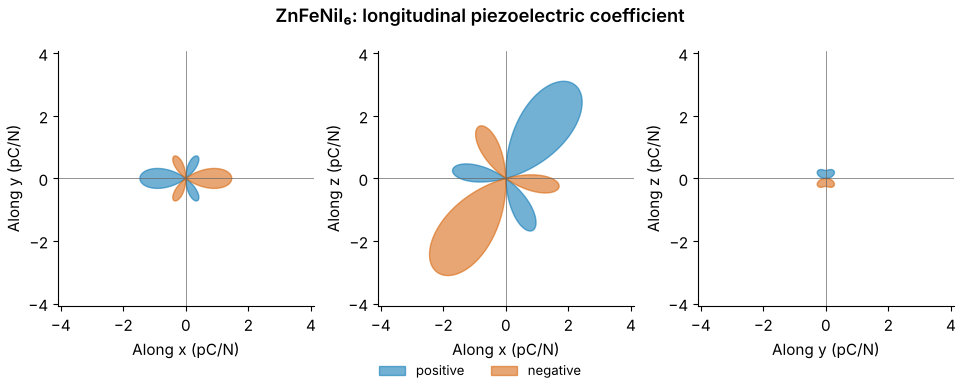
The longitudinal piezoelectric coefficient of ordering F3-7 (Cm) in the three Cartesian planes. The distance from the centre is its size along that direction, and the colour its sign. A plane that looks empty has almost none.

#### Polarisation

The point group m is polar. A polarisation has a meaning only against a non-polar reference, and the nearest centrosymmetric arrangement that was found in this cell needs an atom to move by 3.60 Å, so none is given.

#### Second harmonics

The second-harmonic coefficients weren't calculated, since third-order perturbation theory was used only without spin.

These values belong to single orderings and aren't averaged. A disordered crystal that holds each ordering and its inverse equally has no net piezoelectricity, polarisation or second harmonic.

The error bars are numerical, and rounded up. They leave out the functional's own error, which is usually the larger, and all effects of temperature.

```
Our DFT code, r²SCAN+rVV10+U with spin, the stress and forces of a strained cell: 36 atoms (P1 at rest), 5×5×2 k-points, 500 eV, 161 s (median of 12 runs) on one NVIDIA GB200 GPU
Our DFT code, r²SCAN+rVV10+U with spin, the stress and forces of a strained cell: 36 atoms (Cm at rest), 5×5×2 k-points, 500 eV, 10.2 min (median of 12 runs) on one NVIDIA GB200 GPU
```

### Limits

All values are at 0 K, for a single domain.

## Infrared spectrum and reflectivity: polymorph F3 of ZnFeNiI6

Polymorph F3 of ZnFeNiI6 has several orderings, and each that is calculated stands for those nearest to it. At 300 K, ordering F3-15 (P1) stands for 76% and ordering F3-7 (Cm) stands for 23% of the polymorph. Orderings that stand for the other 1% weren't taken further.

### Ordering F3-15 (P1)

#### The lines

A vibration absorbs infrared light if it moves charge. Its dipole p is the sum over the atoms of the Born charge times the mass-weighted eigenvector over the root of the mass. The modes are from r²SCAN+rVV10 with a Hubbard U of 3.44 eV on Fe and 4.02 eV on Ni and the Born charges from HSE06, both in our DFT code. A line's strength, averaged over directions, is 974.88 |p|² in km/mol of cells, with p in e/√amu. For the strongest, at 154 cm⁻¹ (A), that is 974.88 × 0.36914 = 359.9 km/mol, or 90.0 for each of the cell's 4 formula units.

The log of the vibrations tells of the spins and the U.

| cm⁻¹ | µm | Symmetry | Strength (km/mol per formula unit) | Share of all (%) | Share along x, y, z (%) | Kinetic energy and motion |
| --- | --- | --- | --- | --- | --- | --- |
| 10.2 | 976.8 | A | 0.0003 | 0.0 | 78 22 0 | I 80% |
| 13.4 | 746.7 | A | 0.0029 | 0.0 | 71 28 2 | I 81% |
| 14.3 | 700.0 | A | 0.0116 | 0.0 | 29 71 0 | I 81% |
| 14.7 | 680.3 | A | 0.0026 | 0.0 | 15 85 0 | I 81% |
| 25.1 | 398.8 | A | 0.135 | 0.0 | 73 26 0 | I 82% |
| 25.4 | 393.4 | A | 0.0022 | 0.0 | 1 0 99 | I 79%, Zn 15% |
| 32.5 | 307.4 | A | 0 | 0.0 | 6 79 15 | I 86% |
| 37.7 | 265.5 | A | 0 | 0.0 | 7 66 27 | I 75%, Zn 25% |
| 41.6 | 240.6 | A | 0.323 | 0.0 | 77 22 1 | I 84% |
| 41.7 | 240.1 | A | 0.0796 | 0.0 | 28 8 64 | I 91% |
| 43.8 | 228.3 | A | 0.0014 | 0.0 | 0 95 5 | I 98% |
| 43.9 | 227.7 | A | 0.0319 | 0.0 | 35 65 0 | I 97% |
| 46.3 | 216.1 | A | 0.113 | 0.0 | 31 69 0 | I 66%, Zn 34% |
| 46.3 | 216.1 | A | 0.0061 | 0.0 | 5 94 1 | I 66%, Zn 34% |
| 46.9 | 213.3 | A | 4.20 | 0.5 | 26 74 0 | I 79%, Zn 21% |
| 58.9 | 169.8 | A | 0.0115 | 0.0 | 47 53 0 | I 70%, Zn 30% |
| 58.9 | 169.8 | A | 0.0008 | 0.0 | 1 3 97 | I 70%, Zn 30% |
| 63.0 | 158.8 | A | 0.0067 | 0.0 | 26 74 0 | I 88% |
| 63.1 | 158.5 | A | 0.0010 | 0.0 | 66 1 33 | I 87% |
| 63.9 | 156.4 | A | 0.0010 | 0.0 | 73 19 8 | I 98% |
| 64.7 | 154.6 | A | 0.0284 | 0.0 | 67 29 4 | I 96% |
| 64.8 | 154.2 | A | 0.0108 | 0.0 | 30 68 1 | I 97% |
| 65.0 | 153.8 | A | 0.0887 | 0.0 | 40 59 1 | I 97% |
| 66.1 | 151.2 | A | 0.131 | 0.0 | 43 53 4 | I 85% |
| 66.3 | 150.9 | A | 0.0130 | 0.0 | 5 93 3 | I 94% |
| 66.7 | 149.9 | A | 0.859 | 0.1 | 42 56 1 | I 86% |
| 67.2 | 148.8 | A | 1.17 | 0.1 | 62 38 0 | I 88% |
| 67.5 | 148.0 | A | 0.0567 | 0.0 | 58 7 34 | I 81% |
| 68.1 | 146.9 | A | 0.968 | 0.1 | 77 23 0 | I 77% |
| 68.4 | 146.2 | A | 0.133 | 0.0 | 17 79 4 | I 81% |
| 68.8 | 145.3 | A | 0.312 | 0.0 | 94 6 0 | I 79% |
| 69.2 | 144.5 | A | 0.0085 | 0.0 | 41 2 57 | I 82% |
| 69.4 | 144.1 | A | 0.0452 | 0.0 | 43 44 13 | I 79%, Fe 18% |
| 69.7 | 143.5 | A | 0.0369 | 0.0 | 83 1 16 | I 83% |
| 69.9 | 143.2 | A | 0.0941 | 0.0 | 75 3 22 | I 84% |
| 70.2 | 142.5 | A | 3.88 | 0.5 | 72 28 0 | I 79% |
| 70.3 | 142.3 | A | 0.124 | 0.0 | 33 30 37 | I 85% |
| 70.9 | 141.1 | A | 0.142 | 0.0 | 80 17 3 | I 86% |
| 71.0 | 140.8 | A | 0.0826 | 0.0 | 48 22 30 | I 86% |
| 71.8 | 139.2 | A | 0.0711 | 0.0 | 67 25 8 | I 93% |
| 72.1 | 138.7 | A | 0.0181 | 0.0 | 0 80 19 | I 92% |
| 72.4 | 138.2 | A | 0.0205 | 0.0 | 57 40 3 | I 93% |
| 75.9 | 131.7 | A | 0.0670 | 0.0 | 0 0 100 | I 82%, Zn 18% |
| 78.9 | 126.7 | A | 0.0160 | 0.0 | 33 66 0 | I 99% |
| 80.2 | 124.6 | A | 0.0053 | 0.0 | 7 69 24 | I 99% |
| 80.5 | 124.2 | A | 0.0064 | 0.0 | 90 10 0 | I 99% |
| 81.9 | 122.2 | A | 0.0107 | 0.0 | 2 98 0 | I 99% |
| 84.7 | 118.0 | A | 0.0115 | 0.0 | 1 99 0 | I 91% |
| 84.8 | 118.0 | A | 0.0025 | 0.0 | 36 64 1 | I 91% |
| 86.0 | 116.3 | A | 0.0777 | 0.0 | 58 41 1 | I 99% |
| 87.6 | 114.1 | A | 0.0013 | 0.0 | 82 7 11 | I 99% |
| 99.3 | 100.7 | A | 0.0140 | 0.0 | 2 98 0 | I 76% |
| 100.0 | 100.0 | A | 0.0212 | 0.0 | 4 55 41 | I 76% |
| 100.6 | 99.4 | A | 11.8 | 1.5 | 6 94 0 | I 75%, Fe 18% |
| 101.2 | 98.8 | A | 0.221 | 0.0 | 0 0 99 | I 75%, Fe 18% |
| 102.5 | 97.5 | A | 0.152 | 0.0 | 58 42 0 | I 77% |
| 103.1 | 97.0 | A | 0.0074 | 0.0 | 9 3 88 | I 78% |
| 116.3 | 86.0 | A | 0.0207 | 0.0 | 51 49 1 | I 100% |
| 116.5 | 85.9 | A | 0.0065 | 0.0 | 87 10 3 | I 100% |
| 117.0 | 85.5 | A | 0.0090 | 0.0 | 57 40 3 | I 100% |
| 117.2 | 85.3 | A | 0.0053 | 0.0 | 13 81 5 | I 100% |
| 118.8 | 84.2 | A | 0.0415 | 0.0 | 94 4 2 | I 99% |
| 120.2 | 83.2 | A | 0.0649 | 0.0 | 86 13 2 | I 99% |
| 121.0 | 82.6 | A | 0.0088 | 0.0 | 13 87 0 | I 99% |
| 122.4 | 81.7 | A | 1.31 | 0.2 | 63 37 0 | I 98% |
| 122.8 | 81.4 | A | 0.111 | 0.0 | 85 14 0 | I 98% |
| 124.4 | 80.4 | A | 38.9 | 4.8 | 39 61 0 | Ni 40%, Fe 32%, I 28%; stretches Ni–I |
| 125.6 | 79.6 | A | 38.2 | 4.7 | 44 56 0 | Ni 37%, Fe 35%, I 28%; stretches Ni–I |
| 128.5 | 77.8 | A | 7.65 | 1.0 | 79 21 0 | Ni 45%, Fe 30%, I 25%; stretches Ni–I |
| 129.7 | 77.1 | A | 15.1 | 1.9 | 80 20 0 | Ni 45%, Fe 30%, I 25%; stretches Ni–I |
| 131.1 | 76.3 | A | 0.123 | 0.0 | 50 50 0 | I 96% |
| 131.8 | 75.9 | A | 15.5 | 1.9 | 47 53 0 | I 85% |
| 131.8 | 75.9 | A | 0.0428 | 0.0 | 46 17 37 | I 94% |
| 132.0 | 75.8 | A | 82.2 | 10.2 | 50 50 0 | I 37%, Fe 34%, Ni 28%; stretches Ni–I |
| 132.4 | 75.5 | A | 29.7 | 3.7 | 34 65 1 | Fe 39%, Ni 31%, I 30%; stretches Ni–I |
| 133.3 | 75.0 | A | 11.8 | 1.5 | 97 3 0 | Ni 72%, I 25%; stretches Ni–I |
| 133.6 | 74.8 | A | 23.2 | 2.9 | 93 7 0 | Ni 61%, I 25%; stretches Ni–I |
| 134.0 | 74.6 | A | 6.98 | 0.9 | 20 74 6 | Ni 42%, Fe 35%, I 23%; stretches Ni–I |
| 134.2 | 74.5 | A | 32.9 | 4.1 | 98 2 0 | Fe 40%, Ni 35%, I 24%; stretches Ni–I |
| 137.5 | 72.7 | A | 62.0 | 7.7 | 27 73 0 | Ni 39%, Fe 32%, I 29%; stretches Ni–I |
| 138.2 | 72.4 | A | 39.0 | 4.9 | 15 85 0 | Ni 40%, Fe 31%, I 29%; stretches Ni–I |
| 139.1 | 71.9 | A | 31.3 | 3.9 | 79 20 1 | Ni 61%, I 25%; stretches Ni–I |
| 139.7 | 71.6 | A | 34.3 | 4.3 | 75 25 1 | Ni 61%, I 26%; stretches Ni–I |
| 141.1 | 70.9 | A | 5.06 | 0.6 | 36 62 2 | Fe 55%, I 30%, Ni 15% |
| 141.5 | 70.7 | A | 4.70 | 0.6 | 91 7 2 | Fe 54%, I 32% |
| 153.4 | 65.2 | A | 0.204 | 0.0 | 26 74 0 | Zn 61%, I 39%; stretches Zn–I |
| 154.0 | 64.9 | A | 90.0 | 11.2 | 26 74 0 | Zn 60%, I 40%; stretches Zn–I |
| 167.9 | 59.6 | A | 0.0906 | 0.0 | 1 96 3 | Zn 58%, I 42%; stretches Zn–I |
| 167.9 | 59.6 | A | 0.0656 | 0.0 | 10 82 8 | Zn 58%, I 42%; stretches Zn–I |
| 174.3 | 57.4 | A | 2.48 | 0.3 | 96 3 2 | Ni 40%, Zn 23%, Fe 21%; stretches Ni–I |
| 175.3 | 57.1 | A | 1.59 | 0.2 | 44 11 45 | Zn 49%, I 21%, Ni 20%; stretches Zn–I |
| 175.8 | 56.9 | A | 78.7 | 9.8 | 72 28 0 | Zn 58%, I 33%; stretches Zn–I |
| 176.4 | 56.7 | A | 3.02 | 0.4 | 64 36 0 | Zn 51%, I 21%, Ni 16%; stretches Zn–I |
| 177.3 | 56.4 | A | 1.14 | 0.1 | 3 2 96 | Ni 40%, Zn 23%, Fe 23%; stretches Ni–I |
| 179.9 | 55.6 | A | 8.07 | 1.0 | 1 39 61 | Ni 42%, Fe 35%; stretches Ni–I |
| 180.2 | 55.5 | A | 20.3 | 2.5 | 0 3 97 | Ni 43%, Fe 28%, I 16%; stretches Ni–I |
| 184.3 | 54.3 | A | 14.3 | 1.8 | 0 1 99 | Fe 43%, Zn 24%, I 18% |
| 184.6 | 54.2 | A | 9.76 | 1.2 | 0 2 98 | Fe 42%, Zn 23%, I 18% |
| 185.8 | 53.8 | A | 0.673 | 0.1 | 0 0 100 | Fe 49%, Ni 22%, I 17% |
| 187.8 | 53.3 | A | 0.515 | 0.1 | 76 23 1 | Zn 70%, I 27%; stretches Zn–I |
| 192.4 | 52.0 | A | 27.8 | 3.4 | 0 0 100 | Fe 52%, I 19% |
| 194.4 | 51.4 | A | 0.156 | 0.0 | 58 41 1 | Zn 71%, I 27%; stretches Zn–I |
| 194.5 | 51.4 | A | 1.21 | 0.2 | 0 0 100 | Zn 69%, I 27%; stretches Zn–I |
| 196.7 | 50.8 | A | 17.6 | 2.2 | 58 42 0 | Fe 57%, Ni 23%, I 19% |
| 210.0 | 47.6 | A | 21.3 | 2.6 | 0 0 100 | Zn 72%, I 23%; stretches Zn–I |

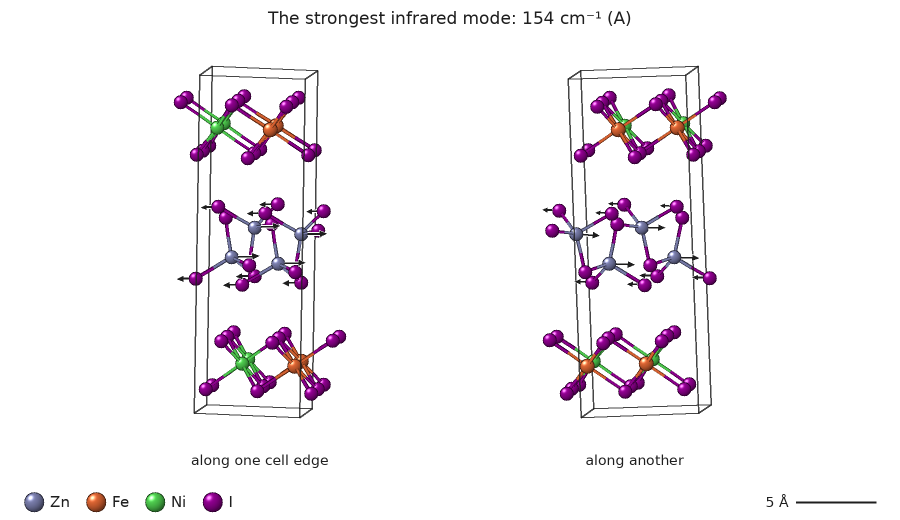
The strongest infrared mode of ordering F3-15 (P1), at 154 cm⁻¹ (A). Its kinetic energy and motion: Zn 60%, I 40%; stretches Zn–I. The arrows give the atoms' displacements, much enlarged and seen along two edges of the cell. Those under 15% of the largest are left out.

#### The spectrum

A line's oscillator tensor is S(αβ) = 4π(e²/4πε₀) p(α) p(β)/V, with e²/4πε₀ = 14.400 eV Å and V = 1212.87 Å³, times 521.47² to put it in cm⁻². With ε∞, from the permittivity's run, in the last row:

| cm⁻¹ | S xx | yy | zz | yz | xz | xy |
| --- | --- | --- | --- | --- | --- | --- |
| 10.2 | 0 | 0 | 0 | 0 | 0 | 0 |
| 13.4 | 0 | 0 | 0 | 0 | 0 | 0 |
| 14.3 | 1 | 1 | 0 | 0 | 0 | -1 |
| 14.7 | 0 | 0 | 0 | 0 | 0 | 0 |
| 25.1 | 16 | 6 | 0 | 1 | 1 | 10 |
| 25.4 | 0 | 0 | 0 | 0 | 0 | 0 |
| 32.5 | 0 | 0 | 0 | 0 | 0 | 0 |
| 37.7 | 0 | 0 | 0 | 0 | 0 | 0 |
| 41.6 | 41 | 12 | 0 | 2 | 4 | 22 |
| 41.7 | 4 | 1 | 9 | -3 | -6 | 2 |
| 43.8 | 0 | 0 | 0 | 0 | 0 | 0 |
| 43.9 | 2 | 3 | 0 | 0 | 0 | 3 |
| 46.3 | 6 | 13 | 0 | 0 | 0 | -9 |
| 46.3 | 0 | 1 | 0 | 0 | 0 | 0 |
| 46.9 | 180 | 520 | 0 | 0 | 0 | -306 |
| 58.9 | 1 | 1 | 0 | 0 | 0 | 1 |
| 58.9 | 0 | 0 | 0 | 0 | 0 | 0 |
| 63.0 | 0 | 1 | 0 | 0 | 0 | 0 |
| 63.1 | 0 | 0 | 0 | 0 | 0 | 0 |
| 63.9 | 0 | 0 | 0 | 0 | 0 | 0 |
| 64.7 | 3 | 1 | 0 | 0 | 1 | 2 |
| 64.8 | 1 | 1 | 0 | 0 | 0 | 1 |
| 65.0 | 6 | 9 | 0 | -1 | -1 | 7 |
| 66.1 | 9 | 11 | 1 | 3 | 3 | 10 |
| 66.3 | 0 | 2 | 0 | 0 | 0 | 0 |
| 66.7 | 61 | 80 | 2 | -13 | -11 | 70 |
| 67.2 | 120 | 74 | 1 | 8 | 10 | 94 |
| 67.5 | 6 | 1 | 3 | -1 | -4 | 2 |
| 68.1 | 124 | 37 | 0 | -1 | -1 | 68 |
| 68.4 | 4 | 17 | 1 | -4 | -2 | 8 |
| 68.8 | 49 | 3 | 0 | 0 | 0 | 13 |
| 69.2 | 1 | 0 | 1 | 0 | -1 | 0 |
| 69.4 | 3 | 3 | 1 | 2 | 2 | 3 |
| 69.7 | 5 | 0 | 1 | 0 | -2 | 1 |
| 69.9 | 12 | 1 | 3 | -1 | 6 | -3 |
| 70.2 | 465 | 182 | 0 | -6 | -9 | 291 |
| 70.3 | 7 | 6 | 8 | 7 | 7 | 7 |
| 70.9 | 19 | 4 | 1 | 2 | 3 | 9 |
| 71.0 | 7 | 3 | 4 | -4 | -5 | 4 |
| 71.8 | 8 | 3 | 1 | 2 | 3 | 5 |
| 72.1 | 0 | 2 | 1 | -1 | 0 | 0 |
| 72.4 | 2 | 1 | 0 | 0 | 0 | 2 |
| 75.9 | 0 | 0 | 11 | 0 | 0 | 0 |
| 78.9 | 1 | 2 | 0 | 0 | 0 | -1 |
| 80.2 | 0 | 1 | 0 | 0 | 0 | 0 |
| 80.5 | 1 | 0 | 0 | 0 | 0 | 0 |
| 81.9 | 0 | 2 | 0 | 0 | 0 | 0 |
| 84.7 | 0 | 2 | 0 | 0 | 0 | 0 |
| 84.8 | 0 | 0 | 0 | 0 | 0 | 0 |
| 86.0 | 8 | 5 | 0 | -1 | -1 | 6 |
| 87.6 | 0 | 0 | 0 | 0 | 0 | 0 |
| 99.3 | 0 | 2 | 0 | 0 | 0 | 0 |
| 100.0 | 0 | 2 | 1 | -2 | 0 | 1 |
| 100.6 | 122 | 1850 | 0 | -7 | -2 | 475 |
| 101.2 | 0 | 0 | 37 | 2 | -2 | 0 |
| 102.5 | 15 | 10 | 0 | -1 | -1 | 12 |
| 103.1 | 0 | 0 | 1 | 0 | 0 | 0 |
| 116.3 | 2 | 2 | 0 | 0 | 0 | -2 |
| 116.5 | 1 | 0 | 0 | 0 | 0 | 0 |
| 117.0 | 1 | 1 | 0 | 0 | 0 | -1 |
| 117.2 | 0 | 1 | 0 | 0 | 0 | 0 |
| 118.8 | 6 | 0 | 0 | 0 | -1 | -1 |
| 120.2 | 9 | 1 | 0 | 0 | -1 | -4 |
| 121.0 | 0 | 1 | 0 | 0 | 0 | 0 |
| 122.4 | 138 | 80 | 0 | 0 | -1 | -105 |
| 122.8 | 16 | 3 | 0 | 0 | 1 | -6 |
| 124.4 | 2516 | 3963 | 0 | -10 | 8 | -3158 |
| 125.6 | 2809 | 3543 | 0 | -25 | 22 | -3155 |
| 128.5 | 1007 | 264 | 3 | 26 | -52 | -516 |
| 129.7 | 1992 | 512 | 2 | -29 | 57 | -1010 |
| 131.1 | 10 | 10 | 0 | 0 | 0 | 10 |
| 131.8 | 1206 | 1366 | 7 | -96 | -90 | 1284 |
| 131.8 | 3 | 1 | 3 | 2 | -3 | -2 |
| 132.0 | 6821 | 6817 | 40 | -520 | -520 | 6819 |
| 132.4 | 1679 | 3218 | 46 | 386 | 279 | 2324 |
| 133.3 | 1902 | 54 | 7 | -19 | 114 | -321 |
| 133.6 | 3600 | 252 | 4 | 31 | 115 | 952 |
| 134.0 | 236 | 857 | 70 | 245 | 129 | 449 |
| 134.2 | 5367 | 113 | 0 | -7 | -48 | 780 |
| 137.5 | 2760 | 7553 | 0 | -51 | 31 | -4565 |
| 138.2 | 943 | 5555 | 1 | 68 | -28 | -2289 |
| 139.1 | 4140 | 1050 | 28 | 170 | 338 | 2085 |
| 139.7 | 4256 | 1423 | 33 | -217 | -376 | 2461 |
| 141.1 | 306 | 524 | 13 | 84 | -64 | -400 |
| 141.5 | 711 | 53 | 18 | -31 | 112 | -195 |
| 153.4 | 9 | 25 | 0 | 0 | 0 | -15 |
| 154.0 | 3902 | 11074 | 0 | -1 | 0 | -6574 |
| 167.9 | 0 | 15 | 0 | -3 | 0 | 1 |
| 167.9 | 1 | 9 | 1 | 3 | 1 | 3 |
| 174.3 | 395 | 12 | 6 | -9 | -50 | 68 |
| 175.3 | 117 | 28 | 120 | 59 | 118 | 58 |
| 175.8 | 9395 | 3712 | 0 | -34 | -54 | 5906 |
| 176.4 | 321 | 182 | 0 | 8 | 11 | 242 |
| 177.3 | 5 | 3 | 183 | -23 | -30 | 4 |
| 179.9 | 7 | 518 | 818 | 651 | 76 | 61 |
| 180.2 | 3 | 112 | 3261 | -606 | -93 | 17 |
| 184.3 | 0 | 28 | 2357 | -256 | -27 | 3 |
| 184.6 | 1 | 30 | 1594 | 218 | 31 | 4 |
| 185.8 | 0 | 0 | 112 | -3 | -7 | 0 |
| 187.8 | 65 | 20 | 1 | 5 | 9 | 36 |
| 192.4 | 3 | 1 | 4617 | 80 | 110 | 2 |
| 194.4 | 15 | 11 | 0 | -1 | -2 | 13 |
| 194.5 | 0 | 1 | 201 | 10 | 5 | 0 |
| 196.7 | 1689 | 1236 | 10 | -111 | -130 | 1445 |
| 210.0 | 0 | 0 | 3543 | 9 | 11 | 0 |
| ε∞ | 4.974 | 4.923 | 3.888 | -0.003 | -0.004 | 0.041 |

Each line is a damped oscillator, which adds S/(ω₀² − ω² − iγω) to ε∞. A harmonic calculation gives no γ, so for drawing and tabulating the curves it is set to 3 cm⁻¹ plus 2% of ω₀, which is a setting and not a result. The peaks' heights rest on that, and their areas don't. With the complex index N = √ε, the reflectivity at normal incidence is |(N − 1)/(N + 1)|² and the absorption coefficient is 4πω Im N, with ω in cm⁻¹. Where a line is strong enough for its longitudinal frequency to lie well above it compared with the damping, the real part of the permittivity along its polarisation is negative over much of the range between the two, so light of that polarisation is strongly reflected there (a reststrahlen band), with a peak reflectivity that depends on the assumed damping. The permittivity has off-diagonal entries, which mix the polarisations, so these curves from its diagonal are approximate.

| cm⁻¹ | ε xx (real, imaginary) | ε yy (real, imaginary) | ε zz (real, imaginary) | Reflectivity along x, y, z (%) | Mean absorption (cm⁻¹) |
| --- | --- | --- | --- | --- | --- |
| 4 | 8.26, 0.01 | 8.24, 0.01 | 4.39, 0.00 | 23.4 23.3 12.5 | 0.0400 |
| 8 | 8.27, 0.01 | 8.25, 0.02 | 4.39, 0.00 | 23.4 23.4 12.5 | 0.176 |
| 12 | 8.30, 0.03 | 8.29, 0.03 | 4.39, 0.00 | 23.5 23.5 12.5 | 0.572 |
| 16 | 8.32, 0.04 | 8.29, 0.05 | 4.39, 0.00 | 23.5 23.5 12.5 | 1.01 |
| 20 | 8.39, 0.05 | 8.36, 0.05 | 4.39, 0.00 | 23.7 23.6 12.5 | 1.45 |
| 24 | 8.47, 0.18 | 8.44, 0.10 | 4.40, 0.01 | 23.9 23.8 12.6 | 4.95 |
| 28 | 8.38, 0.10 | 8.47, 0.08 | 4.40, 0.01 | 23.7 23.9 12.6 | 3.78 |
| 32 | 8.51, 0.08 | 8.62, 0.09 | 4.41, 0.01 | 24.0 24.2 12.6 | 4.19 |
| 36 | 8.67, 0.12 | 8.83, 0.15 | 4.42, 0.01 | 24.3 24.6 12.6 | 7.10 |
| 40 | 8.90, 0.31 | 9.18, 0.33 | 4.44, 0.04 | 24.8 25.4 12.7 | 19.4 |
| 44 | 8.93, 0.52 | 9.76, 1.06 | 4.39, 0.03 | 24.9 26.7 12.5 | 48.6 |
| 48 | 8.19, 0.86 | 7.24, 2.22 | 4.41, 0.01 | 23.4 22.3 12.6 | 112 |
| 52 | 8.48, 0.25 | 7.69, 0.46 | 4.42, 0.01 | 23.9 22.1 12.6 | 28.1 |
| 56 | 8.83, 0.21 | 8.23, 0.25 | 4.44, 0.01 | 24.7 23.3 12.7 | 19.2 |
| 60 | 9.21, 0.29 | 8.63, 0.26 | 4.45, 0.01 | 25.4 24.2 12.7 | 24.0 |
| 64 | 9.78, 0.69 | 9.07, 0.51 | 4.48, 0.03 | 26.6 25.2 12.8 | 54.2 |
| 68 | 9.48, 2.12 | 8.81, 1.14 | 4.48, 0.07 | 26.7 24.9 12.8 | 156 |
| 72 | 7.68, 1.42 | 8.33, 0.70 | 4.44, 0.07 | 22.6 23.7 12.7 | 118 |
| 76 | 8.33, 0.45 | 8.79, 0.32 | 4.44, 0.05 | 23.6 24.6 12.7 | 46.3 |
| 80 | 8.86, 0.30 | 9.22, 0.29 | 4.46, 0.02 | 24.7 25.5 12.8 | 34.9 |
| 84 | 9.28, 0.28 | 9.64, 0.32 | 4.48, 0.02 | 25.6 26.3 12.8 | 36.2 |
| 88 | 9.67, 0.30 | 10.13, 0.40 | 4.51, 0.02 | 26.4 27.3 12.9 | 42.5 |
| 92 | 10.11, 0.34 | 10.80, 0.58 | 4.53, 0.02 | 27.2 28.5 13.0 | 56.6 |
| 96 | 10.64, 0.44 | 11.81, 1.20 | 4.57, 0.03 | 28.2 30.3 13.1 | 100 |
| 100 | 11.18, 0.71 | 11.59, 3.95 | 4.59, 0.08 | 29.2 31.5 13.2 | 292 |
| 104 | 11.72, 0.70 | 9.73, 1.86 | 4.55, 0.06 | 30.1 27.0 13.1 | 180 |
| 108 | 12.73, 0.84 | 11.28, 1.16 | 4.59, 0.04 | 31.7 29.4 13.2 | 135 |
| 112 | 14.10, 1.20 | 12.91, 1.32 | 4.63, 0.03 | 33.7 32.0 13.4 | 165 |
| 116 | 16.11, 1.97 | 15.06, 2.05 | 4.68, 0.04 | 36.4 35.1 13.5 | 251 |
| 120 | 19.32, 4.07 | 18.37, 4.37 | 4.73, 0.05 | 40.2 39.5 13.7 | 491 |
| 124 | 21.49, 11.05 | 19.21, 12.72 | 4.79, 0.06 | 45.0 44.7 13.9 | 1327 |
| 128 | 20.24, 15.40 | 15.15, 12.96 | 4.87, 0.11 | 46.9 42.8 14.2 | 1707 |
| 132 | 14.47, 29.17 | 11.88, 22.49 | 4.89, 0.26 | 55.2 50.7 14.3 | 3135 |
| 136 | -1.71, 23.05 | 5.67, 20.93 | 4.80, 0.21 | 57.3 50.8 13.9 | 3646 |
| 140 | -8.45, 18.53 | -7.67, 16.90 | 4.84, 0.20 | 62.8 61.5 14.1 | 4377 |
| 144 | -7.88, 6.96 | -4.51, 6.41 | 4.90, 0.13 | 66.7 54.8 14.3 | 3347 |
| 148 | -2.98, 3.74 | 0.79, 4.84 | 5.03, 0.12 | 50.6 27.3 14.7 | 2127 |
| 152 | -0.01, 4.64 | 3.74, 9.72 | 5.17, 0.13 | 29.9 36.4 15.2 | 2152 |
| 156 | -1.98, 4.13 | -5.62, 9.20 | 5.35, 0.16 | 41.9 57.2 15.7 | 3078 |
| 160 | -0.27, 1.92 | -3.81, 3.18 | 5.56, 0.22 | 23.3 59.4 16.4 | 2138 |
| 164 | 1.61, 1.52 | -1.38, 1.73 | 5.86, 0.31 | 7.5 42.7 17.3 | 1343 |
| 168 | 3.44, 1.96 | 0.38, 1.47 | 6.29, 0.49 | 12.6 12.8 18.6 | 959 |
| 172 | 5.34, 4.38 | 1.85, 2.18 | 6.95, 0.93 | 23.0 11.4 20.5 | 1277 |
| 176 | 0.69, 9.17 | 0.69, 4.11 | 7.79, 2.21 | 39.3 24.8 23.5 | 2783 |
| 180 | -2.38, 3.61 | -0.43, 2.21 | 6.77, 5.04 | 45.9 26.1 26.2 | 2943 |
| 184 | -0.72, 1.53 | 0.26, 1.07 | 4.18, 5.27 | 31.7 12.0 24.6 | 2214 |
| 188 | 0.47, 1.00 | 1.04, 0.69 | 3.19, 3.49 | 8.5 2.5 18.0 | 1388 |
| 192 | 1.34, 0.96 | 1.69, 0.70 | 2.77, 4.44 | 4.0 3.2 21.8 | 1421 |
| 196 | 1.51, 1.57 | 1.83, 1.15 | 1.14, 2.35 | 7.8 5.6 13.8 | 1513 |
| 200 | 1.05, 0.93 | 1.51, 0.70 | 2.08, 1.15 | 4.1 2.8 6.2 | 907 |
| 204 | 1.51, 0.45 | 1.87, 0.35 | 2.97, 1.08 | 1.8 2.7 8.6 | 528 |
| 208 | 1.90, 0.29 | 2.18, 0.23 | 3.32, 2.08 | 2.8 3.8 12.8 | 636 |
| 212 | 2.20, 0.21 | 2.43, 0.17 | 1.59, 1.98 | 3.9 4.8 10.4 | 725 |
| 216 | 2.44, 0.17 | 2.63, 0.14 | 1.75, 0.76 | 4.9 5.6 3.6 | 343 |
| 220 | 2.64, 0.14 | 2.79, 0.12 | 2.18, 0.38 | 5.7 6.3 4.0 | 190 |
| 224 | 2.81, 0.12 | 2.94, 0.10 | 2.47, 0.23 | 6.4 6.9 5.1 | 130 |
| 228 | 2.95, 0.10 | 3.06, 0.09 | 2.68, 0.16 | 7.0 7.4 5.9 | 99.9 |
| 232 | 3.08, 0.09 | 3.17, 0.08 | 2.83, 0.12 | 7.5 7.9 6.5 | 81.2 |
| 236 | 3.19, 0.08 | 3.27, 0.07 | 2.95, 0.09 | 8.0 8.3 7.0 | 68.4 |
| 240 | 3.29, 0.07 | 3.36, 0.06 | 3.04, 0.07 | 8.4 8.7 7.4 | 59.1 |
| 244 | 3.38, 0.07 | 3.44, 0.06 | 3.12, 0.06 | 8.7 9.0 7.7 | 51.9 |
| 248 | 3.47, 0.06 | 3.52, 0.05 | 3.18, 0.05 | 9.1 9.3 7.9 | 46.3 |

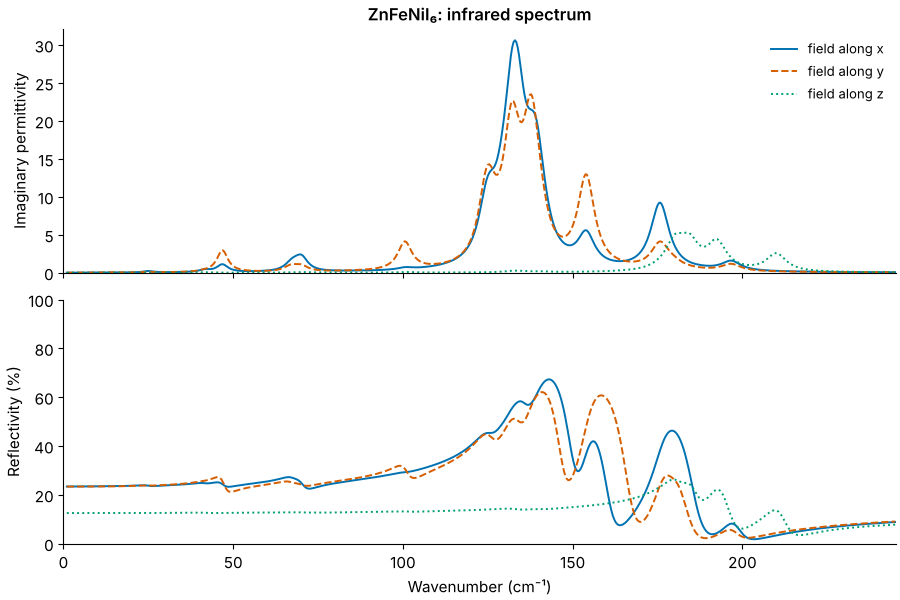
The imaginary permittivity (top) and the reflectivity at normal incidence (bottom) of ordering F3-15 (P1), for light polarised along each Cartesian axis. Each line has an assumed width of 3 cm⁻¹ plus 2% of its frequency.

Without damping, the widest bands of negative permittivity are 139–150 cm⁻¹ along x; 154–167 cm⁻¹ along y; 193–197 cm⁻¹ along z.

#### Error bars

The whole strength is 805 ± 4 km/mol per formula unit. Worked out again, it changes by 3.0 with the field's response from the other k-mesh.

The error bars are numerical, and rounded up. They leave out the functional's own error, which is usually the larger, and all effects of temperature.

### Ordering F3-7 (Cm)

#### The lines

A vibration absorbs infrared light if it moves charge. Its dipole p is the sum over the atoms of the Born charge times the mass-weighted eigenvector over the root of the mass. The modes are from r²SCAN+rVV10 with a Hubbard U of 3.44 eV on Fe and 4.02 eV on Ni and the Born charges from HSE06, both in our DFT code. A line's strength, averaged over directions, is 974.88 |p|² in km/mol of cells, with p in e/√amu. For the strongest, at 154 cm⁻¹ (A″), that is 974.88 × 0.36789 = 358.7 km/mol, or 89.7 for each of the cell's 4 formula units.

The log of the vibrations tells of the spins and the U.

| cm⁻¹ | µm | Symmetry | Strength (km/mol per formula unit) | Share of all (%) | Share along x, y, z (%) | Kinetic energy and motion |
| --- | --- | --- | --- | --- | --- | --- |
| 10.1 | 994.0 | A′ (⊥ b) | 0.0002 | 0.0 | 49 0 51 | I 80% |
| 13.5 | 743.3 | A′ (⊥ b) | 0.0014 | 0.0 | 93 0 7 | I 81% |
| 14.2 | 702.2 | A″ (∥ b) | 0.0069 | 0.0 | 0 100 0 | I 81% |
| 14.7 | 680.2 | A″ (∥ b) | 0.0066 | 0.0 | 0 100 0 | I 81% |
| 25.2 | 397.6 | A′ (⊥ b) | 0.129 | 0.0 | 100 0 0 | I 82% |
| 25.5 | 392.9 | A′ (⊥ b) | 0.0076 | 0.0 | 78 0 22 | I 79% |
| 32.5 | 307.4 | A″ (∥ b) | 0.0005 | 0.0 | 0 100 0 | I 86% |
| 37.6 | 265.8 | A″ (∥ b) | 0.0012 | 0.0 | 0 100 0 | I 75%, Zn 25% |
| 41.6 | 240.7 | A′ (⊥ b) | 0.205 | 0.0 | 91 0 9 | I 86% |
| 41.7 | 240.1 | A′ (⊥ b) | 0.205 | 0.0 | 83 0 17 | I 88% |
| 43.7 | 228.9 | A′ (⊥ b) | 0.0110 | 0.0 | 97 0 3 | I 98% |
| 44.1 | 226.8 | A′ (⊥ b) | 0.0151 | 0.0 | 100 0 0 | I 98% |
| 46.2 | 216.5 | A″ (∥ b) | 0.109 | 0.0 | 0 100 0 | I 66%, Zn 34% |
| 46.3 | 216.1 | A″ (∥ b) | 0.0150 | 0.0 | 0 100 0 | I 66%, Zn 34% |
| 46.8 | 213.5 | A″ (∥ b) | 4.19 | 0.5 | 0 100 0 | I 79%, Zn 21% |
| 53.2 | 187.9 | A″ (∥ b) | 0.0001 | 0.0 | 0 100 0 | I 99% |
| 58.9 | 169.9 | A″ (∥ b) | 0.0004 | 0.0 | 0 100 0 | I 70%, Zn 30% |
| 58.9 | 169.8 | A″ (∥ b) | 0.0008 | 0.0 | 0 100 0 | I 70%, Zn 30% |
| 62.0 | 161.4 | A″ (∥ b) | 0.0014 | 0.0 | 0 100 0 | I 99% |
| 63.1 | 158.6 | A′ (⊥ b) | 0.0095 | 0.0 | 99 0 1 | I 87% |
| 63.3 | 158.1 | A′ (⊥ b) | 0.0042 | 0.0 | 98 0 2 | I 86% |
| 63.6 | 157.2 | A′ (⊥ b) | 0.0921 | 0.0 | 99 0 1 | I 93% |
| 64.7 | 154.6 | A′ (⊥ b) | 0.308 | 0.0 | 90 0 10 | I 81% |
| 65.1 | 153.6 | A″ (∥ b) | 0.240 | 0.0 | 0 100 0 | I 82% |
| 65.4 | 152.9 | A′ (⊥ b) | 0.0327 | 0.0 | 80 0 20 | I 96% |
| 65.6 | 152.5 | A″ (∥ b) | 0.0423 | 0.0 | 0 100 0 | I 96% |
| 66.8 | 149.7 | A″ (∥ b) | 0.133 | 0.0 | 0 100 0 | I 77%, Fe 22% |
| 67.1 | 149.1 | A′ (⊥ b) | 0.0468 | 0.0 | 99 0 1 | I 87% |
| 67.4 | 148.4 | A″ (∥ b) | 0.103 | 0.0 | 0 100 0 | I 94% |
| 67.5 | 148.3 | A′ (⊥ b) | 0.126 | 0.0 | 96 0 4 | I 82% |
| 67.9 | 147.2 | A′ (⊥ b) | 0.924 | 0.1 | 98 0 2 | I 88% |
| 68.2 | 146.7 | A″ (∥ b) | 0.0070 | 0.0 | 0 100 0 | I 79%, Fe 20% |
| 69.2 | 144.5 | A′ (⊥ b) | 4.65 | 0.6 | 100 0 0 | I 78% |
| 69.4 | 144.2 | A′ (⊥ b) | 0.0461 | 0.0 | 59 0 41 | I 80% |
| 69.9 | 143.1 | A″ (∥ b) | 0.108 | 0.0 | 0 100 0 | I 84%, Ni 15% |
| 70.3 | 142.2 | A′ (⊥ b) | 0.303 | 0.0 | 99 0 1 | I 94% |
| 70.7 | 141.5 | A″ (∥ b) | 0.0038 | 0.0 | 0 100 0 | I 97% |
| 71.7 | 139.5 | A″ (∥ b) | 0.169 | 0.0 | 0 100 0 | I 82% |
| 71.8 | 139.2 | A′ (⊥ b) | 0.0580 | 0.0 | 15 0 85 | I 77% |
| 73.2 | 136.6 | A″ (∥ b) | 0.0357 | 0.0 | 0 100 0 | I 94% |
| 73.3 | 136.4 | A′ (⊥ b) | 0.247 | 0.0 | 93 0 7 | I 81%, Ni 16% |
| 74.0 | 135.2 | A″ (∥ b) | 0.0951 | 0.0 | 0 100 0 | I 84% |
| 75.9 | 131.8 | A′ (⊥ b) | 0.0625 | 0.0 | 0 0 100 | I 82%, Zn 18% |
| 78.2 | 127.9 | A′ (⊥ b) | 0.0173 | 0.0 | 95 0 5 | I 98% |
| 79.2 | 126.3 | A″ (∥ b) | 0.0089 | 0.0 | 0 100 0 | I 99% |
| 80.2 | 124.6 | A′ (⊥ b) | 0.0030 | 0.0 | 71 0 29 | I 99% |
| 82.8 | 120.8 | A″ (∥ b) | 0.0031 | 0.0 | 0 100 0 | I 99% |
| 84.2 | 118.8 | A′ (⊥ b) | 0.115 | 0.0 | 100 0 0 | I 99% |
| 84.8 | 117.9 | A′ (⊥ b) | 0.0035 | 0.0 | 99 0 1 | I 91% |
| 85.0 | 117.6 | A′ (⊥ b) | 0.0270 | 0.0 | 100 0 0 | I 92% |
| 86.6 | 115.4 | A′ (⊥ b) | 0.0077 | 0.0 | 97 0 3 | I 99% |
| 94.5 | 105.9 | A′ (⊥ b) | 1.80 | 0.2 | 98 0 2 | I 73%, Fe 24% |
| 97.6 | 102.5 | A′ (⊥ b) | 0.464 | 0.1 | 89 0 11 | I 72%, Fe 17% |
| 98.1 | 102.0 | A″ (∥ b) | 1.20 | 0.1 | 0 100 0 | I 75%, Fe 23% |
| 103.2 | 96.9 | A′ (⊥ b) | 3.12 | 0.4 | 100 0 0 | I 78% |
| 105.9 | 94.4 | A″ (∥ b) | 1.36 | 0.2 | 0 100 0 | I 83% |
| 106.8 | 93.6 | A′ (⊥ b) | 0.217 | 0.0 | 74 0 26 | I 78% |
| 114.4 | 87.4 | A′ (⊥ b) | 0.0151 | 0.0 | 100 0 0 | I 100% |
| 117.0 | 85.5 | A″ (∥ b) | 0.668 | 0.1 | 0 100 0 | I 96% |
| 117.0 | 85.4 | A′ (⊥ b) | 0.0012 | 0.0 | 62 0 38 | I 100% |
| 117.6 | 85.0 | A′ (⊥ b) | 0.0083 | 0.0 | 89 0 11 | I 100% |
| 118.5 | 84.4 | A′ (⊥ b) | 0.0005 | 0.0 | 0 0 100 | I 100% |
| 118.5 | 84.4 | A″ (∥ b) | 27.7 | 3.4 | 0 100 0 | Ni 76%, I 24%; stretches Ni–I |
| 120.4 | 83.1 | A′ (⊥ b) | 0.185 | 0.0 | 100 0 0 | I 99% |
| 121.0 | 82.7 | A″ (∥ b) | 0.0336 | 0.0 | 0 100 0 | I 99% |
| 121.0 | 82.6 | A′ (⊥ b) | 0.0298 | 0.0 | 99 0 1 | I 100% |
| 123.3 | 81.1 | A′ (⊥ b) | 0.0045 | 0.0 | 97 0 3 | I 100% |
| 127.7 | 78.3 | A″ (∥ b) | 29.5 | 3.7 | 0 100 0 | Ni 79%, I 20%; stretches Ni–I |
| 128.2 | 78.0 | A″ (∥ b) | 59.7 | 7.4 | 0 100 0 | Fe 73%, I 26% |
| 128.6 | 77.8 | A′ (⊥ b) | 54.5 | 6.8 | 99 0 1 | Fe 71%, I 23% |
| 130.9 | 76.4 | A′ (⊥ b) | 1.25 | 0.2 | 99 0 1 | Ni 71%, I 22%; stretches Ni–I |
| 131.2 | 76.2 | A′ (⊥ b) | 0.435 | 0.1 | 100 0 0 | I 95% |
| 131.8 | 75.9 | A″ (∥ b) | 0.138 | 0.0 | 0 100 0 | I 95% |
| 131.8 | 75.9 | A″ (∥ b) | 0.0002 | 0.0 | 0 100 0 | I 95% |
| 132.1 | 75.7 | A′ (⊥ b) | 66.4 | 8.2 | 99 0 1 | Ni 45%, Fe 29%, I 26%; stretches Ni–I |
| 133.3 | 75.0 | A″ (∥ b) | 18.7 | 2.3 | 0 100 0 | Ni 55%, Fe 24%, I 21%; stretches Ni–I |
| 134.5 | 74.4 | A′ (⊥ b) | 36.7 | 4.6 | 99 0 1 | Ni 54%, I 31%; stretches Ni–I |
| 134.8 | 74.2 | A′ (⊥ b) | 3.30 | 0.4 | 98 0 2 | Ni 38%, I 34%, Fe 28%; stretches Ni–I |
| 135.2 | 74.0 | A′ (⊥ b) | 16.0 | 2.0 | 100 0 0 | I 34%, Ni 33%, Fe 33%; stretches Ni–I |
| 137.0 | 73.0 | A″ (∥ b) | 64.1 | 8.0 | 0 100 0 | Ni 64%, I 20%, Fe 16%; stretches Ni–I |
| 138.2 | 72.4 | A″ (∥ b) | 29.0 | 3.6 | 0 100 0 | Fe 63%, I 31% |
| 140.6 | 71.1 | A″ (∥ b) | 1.03 | 0.1 | 0 100 0 | Fe 63%, I 27% |
| 140.8 | 71.0 | A′ (⊥ b) | 55.8 | 6.9 | 99 0 1 | Ni 63%, I 25%; stretches Ni–I |
| 142.0 | 70.4 | A′ (⊥ b) | 19.5 | 2.4 | 97 0 3 | Fe 43%, I 37%, Ni 21% |
| 142.3 | 70.3 | A″ (∥ b) | 5.69 | 0.7 | 0 100 0 | Ni 42%, Fe 35%, I 23%; stretches Ni–I |
| 153.5 | 65.1 | A″ (∥ b) | 0.0794 | 0.0 | 0 100 0 | Zn 61%, I 39%; stretches Zn–I |
| 154.2 | 64.9 | A″ (∥ b) | 89.7 | 11.1 | 0 100 0 | Zn 60%, I 40%; stretches Zn–I |
| 168.1 | 59.5 | A″ (∥ b) | 0.0655 | 0.0 | 0 100 0 | Zn 58%, I 42%; stretches Zn–I |
| 168.2 | 59.5 | A″ (∥ b) | 0.0161 | 0.0 | 0 100 0 | Zn 58%, I 42%; stretches Zn–I |
| 172.4 | 58.0 | A′ (⊥ b) | 0.660 | 0.1 | 2 0 98 | Ni 77%; stretches Ni–I |
| 175.5 | 57.0 | A′ (⊥ b) | 49.9 | 6.2 | 100 0 0 | Zn 64%, I 31%; stretches Zn–I |
| 176.0 | 56.8 | A′ (⊥ b) | 19.1 | 2.4 | 99 0 1 | Zn 62%, I 26%; stretches Zn–I |
| 176.2 | 56.7 | A′ (⊥ b) | 15.3 | 1.9 | 100 0 0 | Zn 54%, I 23%; stretches Zn–I |
| 178.4 | 56.1 | A′ (⊥ b) | 4.98 | 0.6 | 0 0 100 | Ni 35%, Fe 29%, Zn 19%; stretches Ni–I |
| 179.2 | 55.8 | A′ (⊥ b) | 5.99 | 0.7 | 50 0 50 | Fe 51%, Ni 28%; stretches Ni–I |
| 181.6 | 55.1 | A″ (∥ b) | 1.14 | 0.1 | 0 100 0 | Ni 60%, Fe 28%; stretches Ni–I |
| 182.9 | 54.7 | A′ (⊥ b) | 36.8 | 4.6 | 0 0 100 | Zn 42%, Fe 24%, I 22%; stretches Zn–I |
| 185.1 | 54.0 | A′ (⊥ b) | 9.02 | 1.1 | 5 0 95 | Fe 67%, I 15% |
| 187.9 | 53.2 | A′ (⊥ b) | 1.10 | 0.1 | 88 0 12 | Zn 70%, I 27%; stretches Zn–I |
| 188.7 | 53.0 | A′ (⊥ b) | 10.2 | 1.3 | 9 0 91 | Ni 35%, Zn 24%, I 21%; stretches Ni–I |
| 188.8 | 53.0 | A″ (∥ b) | 0.437 | 0.1 | 0 100 0 | Fe 68%, Ni 17% |
| 194.3 | 51.5 | A″ (∥ b) | 0 | 0.0 | 0 100 0 | Zn 72%, I 27%; stretches Zn–I |
| 194.5 | 51.4 | A″ (∥ b) | 0.0027 | 0.0 | 0 100 0 | Zn 72%, I 27%; stretches Zn–I |
| 197.4 | 50.7 | A′ (⊥ b) | 28.4 | 3.5 | 38 0 62 | Fe 61%, I 19%, Ni 16% |
| 210.1 | 47.6 | A′ (⊥ b) | 20.3 | 2.5 | 1 0 99 | Zn 71%, I 23%; stretches Zn–I |

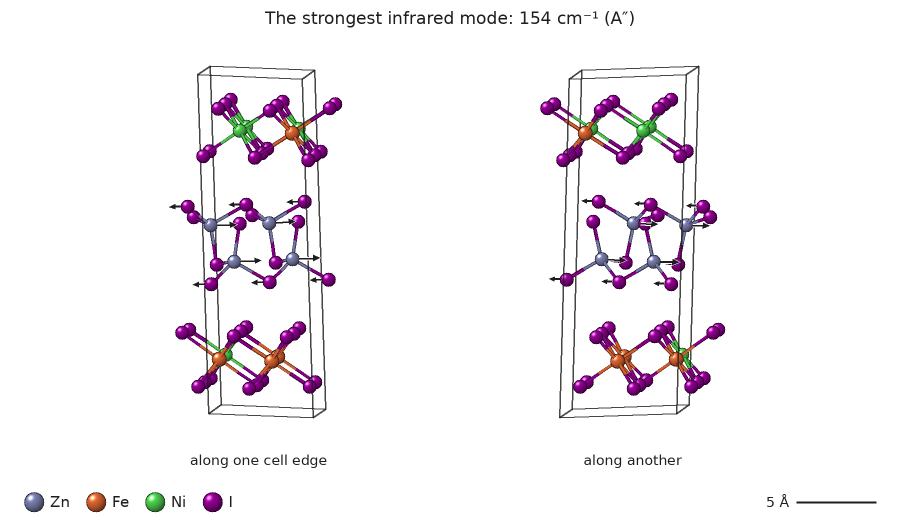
The strongest infrared mode of ordering F3-7 (Cm), at 154 cm⁻¹ (A″). Its kinetic energy and motion: Zn 60%, I 40%; stretches Zn–I. The arrows give the atoms' displacements, much enlarged and seen along two edges of the cell. Those under 15% of the largest are left out.

#### The spectrum

A line's oscillator tensor is S(αβ) = 4π(e²/4πε₀) p(α) p(β)/V, with e²/4πε₀ = 14.400 eV Å and V = 1212.37 Å³, times 521.47² to put it in cm⁻². With ε∞, from the permittivity's run, in the last row:

| cm⁻¹ | S xx | yy | zz | yz | xz | xy |
| --- | --- | --- | --- | --- | --- | --- |
| 10.1 | 0 | 0 | 0 | 0 | 0 | 0 |
| 13.5 | 0 | 0 | 0 | 0 | 0 | 0 |
| 14.2 | 0 | 1 | 0 | 0 | 0 | 0 |
| 14.7 | 0 | 1 | 0 | 0 | 0 | 0 |
| 25.2 | 21 | 0 | 0 | 0 | -1 | 0 |
| 25.5 | 1 | 0 | 0 | 0 | 1 | 0 |
| 32.5 | 0 | 0 | 0 | 0 | 0 | 0 |
| 37.6 | 0 | 0 | 0 | 0 | 0 | 0 |
| 41.6 | 31 | 0 | 3 | 0 | 10 | 0 |
| 41.7 | 28 | 0 | 6 | 0 | -13 | 0 |
| 43.7 | 2 | 0 | 0 | 0 | 0 | 0 |
| 44.1 | 3 | 0 | 0 | 0 | 0 | 0 |
| 46.2 | 0 | 18 | 0 | 0 | 0 | 0 |
| 46.3 | 0 | 2 | 0 | 0 | 0 | 0 |
| 46.8 | 0 | 698 | 0 | 0 | 0 | 0 |
| 53.2 | 0 | 0 | 0 | 0 | 0 | 0 |
| 58.9 | 0 | 0 | 0 | 0 | 0 | 0 |
| 58.9 | 0 | 0 | 0 | 0 | 0 | 0 |
| 62.0 | 0 | 0 | 0 | 0 | 0 | 0 |
| 63.1 | 2 | 0 | 0 | 0 | 0 | 0 |
| 63.3 | 1 | 0 | 0 | 0 | 0 | 0 |
| 63.6 | 15 | 0 | 0 | 0 | 2 | 0 |
| 64.7 | 46 | 0 | 5 | 0 | 15 | 0 |
| 65.1 | 0 | 40 | 0 | 0 | 0 | 0 |
| 65.4 | 4 | 0 | 1 | 0 | 2 | 0 |
| 65.6 | 0 | 7 | 0 | 0 | 0 | 0 |
| 66.8 | 0 | 22 | 0 | 0 | 0 | 0 |
| 67.1 | 8 | 0 | 0 | 0 | 1 | 0 |
| 67.4 | 0 | 17 | 0 | 0 | 0 | 0 |
| 67.5 | 20 | 0 | 1 | 0 | -4 | 0 |
| 67.9 | 151 | 0 | 3 | 0 | 20 | 0 |
| 68.2 | 0 | 1 | 0 | 0 | 0 | 0 |
| 69.2 | 772 | 0 | 2 | 0 | -40 | 0 |
| 69.4 | 5 | 0 | 3 | 0 | 4 | 0 |
| 69.9 | 0 | 18 | 0 | 0 | 0 | 0 |
| 70.3 | 50 | 0 | 0 | 0 | 4 | 0 |
| 70.7 | 0 | 1 | 0 | 0 | 0 | 0 |
| 71.7 | 0 | 28 | 0 | 0 | 0 | 0 |
| 71.8 | 1 | 0 | 8 | 0 | 3 | 0 |
| 73.2 | 0 | 6 | 0 | 0 | 0 | 0 |
| 73.3 | 38 | 0 | 3 | 0 | -10 | 0 |
| 74.0 | 0 | 16 | 0 | 0 | 0 | 0 |
| 75.9 | 0 | 0 | 10 | 0 | 0 | 0 |
| 78.2 | 3 | 0 | 0 | 0 | 1 | 0 |
| 79.2 | 0 | 1 | 0 | 0 | 0 | 0 |
| 80.2 | 0 | 0 | 0 | 0 | 0 | 0 |
| 82.8 | 0 | 1 | 0 | 0 | 0 | 0 |
| 84.2 | 19 | 0 | 0 | 0 | 1 | 0 |
| 84.8 | 1 | 0 | 0 | 0 | 0 | 0 |
| 85.0 | 4 | 0 | 0 | 0 | 0 | 0 |
| 86.6 | 1 | 0 | 0 | 0 | 0 | 0 |
| 94.5 | 296 | 0 | 5 | 0 | 38 | 0 |
| 97.6 | 69 | 0 | 8 | 0 | -24 | 0 |
| 98.1 | 0 | 200 | 0 | 0 | 0 | 0 |
| 103.2 | 519 | 0 | 1 | 0 | 25 | 0 |
| 105.9 | 0 | 227 | 0 | 0 | 0 | 0 |
| 106.8 | 27 | 0 | 9 | 0 | 16 | 0 |
| 114.4 | 3 | 0 | 0 | 0 | 0 | 0 |
| 117.0 | 0 | 111 | 0 | 0 | 0 | 0 |
| 117.0 | 0 | 0 | 0 | 0 | 0 | 0 |
| 117.6 | 1 | 0 | 0 | 0 | 0 | 0 |
| 118.5 | 0 | 0 | 0 | 0 | 0 | 0 |
| 118.5 | 0 | 4610 | 0 | 0 | 0 | 0 |
| 120.4 | 31 | 0 | 0 | 0 | -1 | 0 |
| 121.0 | 0 | 6 | 0 | 0 | 0 | 0 |
| 121.0 | 5 | 0 | 0 | 0 | 0 | 0 |
| 123.3 | 1 | 0 | 0 | 0 | 0 | 0 |
| 127.7 | 0 | 4906 | 0 | 0 | 0 | 0 |
| 128.2 | 0 | 9950 | 0 | 0 | 0 | 0 |
| 128.6 | 9029 | 0 | 45 | 0 | -641 | 0 |
| 130.9 | 205 | 0 | 3 | 0 | 25 | 0 |
| 131.2 | 72 | 0 | 0 | 0 | 4 | 0 |
| 131.8 | 0 | 23 | 0 | 0 | 0 | 0 |
| 131.8 | 0 | 0 | 0 | 0 | 0 | 0 |
| 132.1 | 10995 | 0 | 59 | 0 | -803 | 0 |
| 133.3 | 0 | 3119 | 0 | 0 | 0 | 0 |
| 134.5 | 6074 | 0 | 43 | 0 | 512 | 0 |
| 134.8 | 539 | 0 | 10 | 0 | -75 | 0 |
| 135.2 | 2670 | 0 | 2 | 0 | 74 | 0 |
| 137.0 | 0 | 10681 | 0 | 0 | 0 | 0 |
| 138.2 | 0 | 4831 | 0 | 0 | 0 | 0 |
| 140.6 | 0 | 171 | 0 | 0 | 0 | 0 |
| 140.8 | 9230 | 0 | 66 | 0 | 780 | 0 |
| 142.0 | 3168 | 0 | 87 | 0 | -526 | 0 |
| 142.3 | 0 | 947 | 0 | 0 | 0 | 0 |
| 153.5 | 0 | 13 | 0 | 0 | 0 | 0 |
| 154.2 | 0 | 14932 | 0 | 0 | 0 | 0 |
| 168.1 | 0 | 11 | 0 | 0 | 0 | 0 |
| 168.2 | 0 | 3 | 0 | 0 | 0 | 0 |
| 172.4 | 2 | 0 | 107 | 0 | 16 | 0 |
| 175.5 | 8285 | 0 | 26 | 0 | 465 | 0 |
| 176.0 | 3171 | 0 | 17 | 0 | -230 | 0 |
| 176.2 | 2550 | 0 | 0 | 0 | 20 | 0 |
| 178.4 | 2 | 0 | 827 | 0 | -37 | 0 |
| 179.2 | 502 | 0 | 495 | 0 | -498 | 0 |
| 181.6 | 0 | 190 | 0 | 0 | 0 | 0 |
| 182.9 | 3 | 0 | 6123 | 0 | 128 | 0 |
| 185.1 | 79 | 0 | 1423 | 0 | -336 | 0 |
| 187.9 | 161 | 0 | 23 | 0 | -60 | 0 |
| 188.7 | 147 | 0 | 1549 | 0 | -478 | 0 |
| 188.8 | 0 | 73 | 0 | 0 | 0 | 0 |
| 194.3 | 0 | 0 | 0 | 0 | 0 | 0 |
| 194.5 | 0 | 0 | 0 | 0 | 0 | 0 |
| 197.4 | 1792 | 0 | 2936 | 0 | 2294 | 0 |
| 210.1 | 32 | 0 | 3356 | 0 | -327 | 0 |
| ε∞ | 4.986 | 4.920 | 3.888 | 0.000 | 0.008 | 0.000 |

Each line is a damped oscillator, which adds S/(ω₀² − ω² − iγω) to ε∞. A harmonic calculation gives no γ, so for drawing and tabulating the curves it is set to 3 cm⁻¹ plus 2% of ω₀, which is a setting and not a result. The peaks' heights rest on that, and their areas don't. With the complex index N = √ε, the reflectivity at normal incidence is |(N − 1)/(N + 1)|² and the absorption coefficient is 4πω Im N, with ω in cm⁻¹. Where a line is strong enough for its longitudinal frequency to lie well above it compared with the damping, the real part of the permittivity along its polarisation is negative over much of the range between the two, so light of that polarisation is strongly reflected there (a reststrahlen band), with a peak reflectivity that depends on the assumed damping. The permittivity has off-diagonal entries, which mix the polarisations, so these curves from its diagonal are approximate.

| cm⁻¹ | ε xx (real, imaginary) | ε yy (real, imaginary) | ε zz (real, imaginary) | Reflectivity along x, y, z (%) | Mean absorption (cm⁻¹) |
| --- | --- | --- | --- | --- | --- |
| 4 | 8.25, 0.01 | 8.27, 0.01 | 4.39, 0.00 | 23.4 23.4 12.5 | 0.0394 |
| 8 | 8.27, 0.01 | 8.29, 0.02 | 4.39, 0.00 | 23.4 23.5 12.5 | 0.172 |
| 12 | 8.29, 0.02 | 8.33, 0.04 | 4.39, 0.00 | 23.5 23.6 12.5 | 0.523 |
| 16 | 8.33, 0.03 | 8.32, 0.05 | 4.39, 0.00 | 23.5 23.5 12.5 | 0.995 |
| 20 | 8.39, 0.05 | 8.39, 0.04 | 4.40, 0.00 | 23.7 23.7 12.5 | 1.43 |
| 24 | 8.48, 0.22 | 8.47, 0.05 | 4.40, 0.01 | 23.9 23.9 12.6 | 4.77 |
| 28 | 8.31, 0.11 | 8.58, 0.07 | 4.40, 0.01 | 23.5 24.1 12.6 | 3.83 |
| 32 | 8.44, 0.07 | 8.72, 0.10 | 4.41, 0.01 | 23.8 24.4 12.6 | 4.21 |
| 36 | 8.58, 0.10 | 8.95, 0.17 | 4.42, 0.01 | 24.1 24.9 12.6 | 7.12 |
| 40 | 8.75, 0.30 | 9.37, 0.35 | 4.44, 0.04 | 24.5 25.8 12.7 | 19.5 |
| 44 | 8.48, 0.25 | 10.23, 1.36 | 4.39, 0.03 | 23.9 27.7 12.5 | 48.0 |
| 48 | 8.69, 0.13 | 6.75, 2.89 | 4.41, 0.01 | 24.4 22.2 12.6 | 115 |
| 52 | 8.91, 0.14 | 7.30, 0.56 | 4.42, 0.01 | 24.8 21.2 12.6 | 28.4 |
| 56 | 9.17, 0.19 | 7.91, 0.27 | 4.44, 0.01 | 25.4 22.6 12.7 | 19.1 |
| 60 | 9.56, 0.33 | 8.30, 0.22 | 4.46, 0.02 | 26.1 23.5 12.8 | 24.0 |
| 64 | 10.11, 0.89 | 8.62, 0.35 | 4.47, 0.04 | 27.3 24.2 12.8 | 56.0 |
| 68 | 9.97, 2.88 | 8.62, 0.40 | 4.47, 0.05 | 28.2 24.2 12.8 | 151 |
| 72 | 7.56, 1.43 | 8.79, 0.36 | 4.46, 0.06 | 22.3 24.6 12.8 | 101 |
| 76 | 8.29, 0.52 | 9.00, 0.25 | 4.45, 0.05 | 23.5 25.0 12.7 | 46.4 |
| 80 | 8.88, 0.35 | 9.33, 0.24 | 4.46, 0.02 | 24.8 25.7 12.8 | 34.7 |
| 84 | 9.35, 0.38 | 9.69, 0.26 | 4.48, 0.02 | 25.7 26.4 12.9 | 38.2 |
| 88 | 9.81, 0.41 | 10.10, 0.31 | 4.51, 0.02 | 26.7 27.2 12.9 | 43.8 |
| 92 | 10.41, 0.70 | 10.60, 0.41 | 4.53, 0.03 | 27.8 28.1 13.0 | 68.6 |
| 96 | 10.37, 1.02 | 11.23, 0.70 | 4.55, 0.04 | 27.8 29.3 13.1 | 109 |
| 100 | 11.01, 1.00 | 11.57, 0.88 | 4.56, 0.03 | 29.0 29.9 13.1 | 120 |
| 104 | 11.01, 1.52 | 12.58, 1.10 | 4.59, 0.04 | 29.1 31.5 13.2 | 170 |
| 108 | 11.79, 1.00 | 13.52, 1.45 | 4.61, 0.04 | 30.2 32.9 13.3 | 159 |
| 112 | 13.14, 1.13 | 15.61, 2.20 | 4.65, 0.03 | 32.3 35.8 13.4 | 207 |
| 116 | 14.93, 1.64 | 18.44, 5.73 | 4.69, 0.04 | 34.9 40.1 13.6 | 427 |
| 120 | 17.64, 2.86 | 14.43, 8.72 | 4.74, 0.05 | 38.3 38.6 13.7 | 730 |
| 124 | 22.19, 6.45 | 19.43, 9.71 | 4.81, 0.07 | 43.4 42.9 14.0 | 916 |
| 128 | 23.48, 19.85 | 12.82, 24.21 | 4.87, 0.15 | 50.6 52.0 14.2 | 2487 |
| 132 | 10.78, 28.02 | 6.65, 15.32 | 4.86, 0.21 | 54.9 44.3 14.1 | 2982 |
| 136 | -2.63, 20.38 | 6.22, 21.24 | 4.85, 0.19 | 56.5 50.9 14.1 | 3571 |
| 140 | -1.34, 18.37 | -7.10, 14.28 | 4.93, 0.24 | 53.7 60.2 14.4 | 3866 |
| 144 | -9.45, 9.98 | -3.17, 6.35 | 4.87, 0.20 | 66.8 48.6 14.2 | 3447 |
| 148 | -5.12, 3.71 | 2.12, 5.35 | 5.01, 0.13 | 65.0 26.0 14.6 | 2337 |
| 152 | -1.91, 2.04 | 5.39, 11.90 | 5.16, 0.14 | 48.1 39.7 15.1 | 2242 |
| 156 | 0.25, 1.45 | -7.85, 12.43 | 5.34, 0.17 | 14.2 61.8 15.7 | 2727 |
| 160 | 1.96, 1.28 | -6.34, 3.97 | 5.56, 0.22 | 6.5 69.8 16.4 | 2086 |
| 164 | 3.60, 1.46 | -3.62, 1.83 | 5.85, 0.31 | 11.6 68.8 17.3 | 1649 |
| 168 | 5.53, 2.32 | -1.94, 1.09 | 6.28, 0.50 | 18.6 62.0 18.5 | 1425 |
| 172 | 7.78, 5.73 | -0.81, 0.74 | 6.88, 0.95 | 28.7 46.9 20.3 | 1533 |
| 176 | 1.32, 12.61 | 0.02, 0.57 | 7.70, 2.03 | 44.2 18.4 23.1 | 2412 |
| 180 | -3.55, 5.27 | 0.62, 0.54 | 7.65, 4.52 | 51.3 3.5 26.4 | 2509 |
| 184 | -1.56, 2.21 | 0.97, 0.44 | 3.62, 6.45 | 42.0 1.2 28.3 | 2352 |
| 188 | -0.17, 1.45 | 1.35, 0.35 | 2.03, 3.76 | 21.0 1.1 19.5 | 1661 |
| 192 | 0.79, 1.14 | 1.65, 0.26 | 2.43, 2.22 | 6.7 1.8 11.8 | 1050 |
| 196 | 1.31, 1.62 | 1.94, 0.20 | 3.03, 2.66 | 8.4 2.8 14.5 | 1152 |
| 200 | 0.74, 1.18 | 2.18, 0.17 | 1.95, 1.97 | 7.3 3.8 10.2 | 1063 |
| 204 | 1.22, 0.56 | 2.39, 0.14 | 2.70, 1.28 | 1.7 4.7 8.3 | 573 |
| 208 | 1.68, 0.36 | 2.57, 0.12 | 3.14, 2.05 | 2.1 5.4 12.3 | 636 |
| 212 | 2.01, 0.27 | 2.73, 0.11 | 1.56, 1.94 | 3.1 6.1 10.1 | 716 |
| 216 | 2.28, 0.20 | 2.87, 0.10 | 1.74, 0.75 | 4.2 6.7 3.6 | 339 |
| 220 | 2.50, 0.16 | 3.00, 0.09 | 2.17, 0.38 | 5.1 7.2 4.0 | 188 |
| 224 | 2.69, 0.14 | 3.11, 0.08 | 2.46, 0.23 | 5.9 7.6 5.0 | 129 |
| 228 | 2.85, 0.12 | 3.21, 0.07 | 2.67, 0.16 | 6.6 8.1 5.8 | 98.7 |
| 232 | 2.99, 0.10 | 3.30, 0.06 | 2.82, 0.12 | 7.1 8.4 6.5 | 80.2 |
| 236 | 3.11, 0.09 | 3.39, 0.06 | 2.94, 0.09 | 7.7 8.8 7.0 | 67.6 |
| 240 | 3.22, 0.08 | 3.47, 0.05 | 3.04, 0.08 | 8.1 9.1 7.3 | 58.4 |
| 244 | 3.32, 0.07 | 3.54, 0.05 | 3.11, 0.06 | 8.5 9.3 7.7 | 51.4 |
| 248 | 3.41, 0.06 | 3.60, 0.05 | 3.18, 0.05 | 8.8 9.6 7.9 | 45.8 |

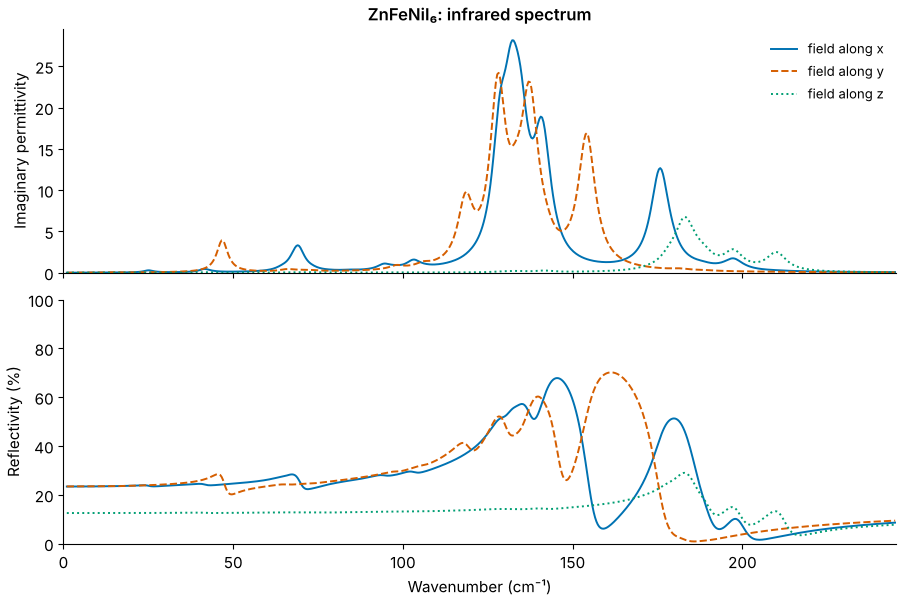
The imaginary permittivity (top) and the reflectivity at normal incidence (bottom) of ordering F3-7 (Cm), for light polarised along each Cartesian axis. Each line has an assumed width of 3 cm⁻¹ plus 2% of its frequency.

Without damping, the widest bands of negative permittivity are 142–156 cm⁻¹ along x; 154–176 cm⁻¹ along y; 210–213 cm⁻¹ along z.

#### Error bars

The whole strength is 805 ± 4 km/mol per formula unit. Worked out again, it changes by 3.1 with the field's response from the other k-mesh.

The error bars are numerical, and rounded up. They leave out the functional's own error, which is usually the larger, and all effects of temperature.

### The polymorph's average

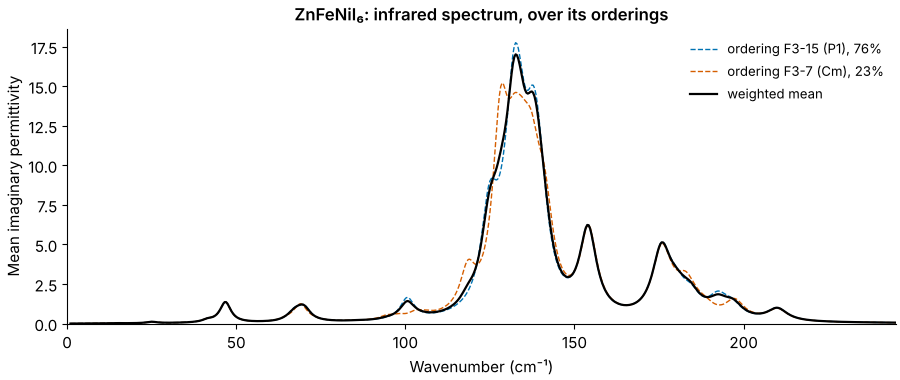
The infrared spectrum of each ordering that was calculated, with the share of the polymorph that it stands for at 300 K, and their mean, weighted by those shares alone. Real disorder would also widen the lines.

### Limits

Widths are assumed. Overtones, combinations, free carriers and the shifts that a powder's grains cause are left out.

## Phonon polaritons: polymorph F3 of ZnFeNiI6

### Ordering F3-15 (P1)

It stands for 76% of the polymorph at 300 K. Its modes are its own, so what follows isn't averaged with other orderings.

The modes are from r²SCAN+rVV10 with a Hubbard U of 3.44 eV on Fe and 4.02 eV on Ni, and the response to a field from HSE06, in our DFT code. The log of the vibrations tells of the spins and the U.

Light and a polar vibration of the same frequency mix into a phonon polariton. Its wave vector is k = 2πν√ε(ν), where ε(ν) is ε∞ plus each mode's S/(ν₀² − ν²). The strengths S follow from the Born charges and the modes, and are printed in the log of the infrared spectrum.

With ε∞ of 4.974, 4.923 and 3.888 along x, y and z, and without damping, these give the following. A dash marks a negative permittivity, at which no wave travels. Only the diagonal is used, which is approximate in a crystal of this low symmetry.

| cm⁻¹ | ε xx | ε yy | ε zz | k/2π along x, y, z's fields (cm⁻¹) |
| --- | --- | --- | --- | --- |
| 5.4 | 8.26 | 8.24 | 4.39 | 16 16 11 |
| 10.4 | 8.28 | 8.27 | 4.39 | 30 30 22 |
| 15.4 | 8.30 | 8.24 | 4.39 | 44 44 32 |
| 20.4 | 8.41 | 8.37 | 4.40 | 59 59 43 |
| 25.4 | 7.40 | 8.08 | 4.72 | 69 72 55 |
| 30.4 | 8.45 | 8.56 | 4.40 | 88 89 64 |
| 35.4 | 8.66 | 8.80 | 4.42 | 104 105 74 |
| 40.4 | 9.28 | 9.39 | 4.50 | 123 124 86 |
| 45.4 | 9.85 | 12.33 | 4.39 | 142 159 95 |
| 50.4 | 8.18 | 6.99 | 4.42 | 144 133 106 |
| 55.4 | 8.78 | 8.13 | 4.43 | 164 158 117 |
| 60.4 | 9.30 | 8.69 | 4.46 | 184 178 128 |
| 65.4 | 10.74 | 9.70 | 4.51 | 214 204 139 |
| 70.4 | -7.59 | 2.03 | 3.94 | – 100 140 |
| 75.4 | 8.09 | 8.67 | 4.57 | 215 222 161 |
| 80.4 | 8.94 | 9.25 | 4.45 | 240 244 170 |
| 85.4 | 9.48 | 9.85 | 4.49 | 263 268 181 |
| 90.4 | 9.94 | 10.56 | 4.52 | 285 294 192 |
| 95.4 | 10.60 | 11.98 | 4.57 | 311 330 204 |
| 100.4 | 14.38 | 58.46 | 4.76 | 381 768 219 |
| 105.4 | 12.07 | 9.90 | 4.55 | 366 332 225 |
| 110.4 | 13.62 | 12.30 | 4.62 | 407 387 237 |
| 115.4 | 16.11 | 15.04 | 4.67 | 463 447 249 |
| 120.4 | 21.41 | 21.05 | 4.73 | 557 552 262 |
| 125.4 | 70.25 | 75.03 | 4.84 | 1051 1086 276 |
| 130.4 | 30.64 | 33.35 | 5.09 | 722 753 294 |
| 135.4 | -22.29 | 10.77 | 4.60 | – 444 291 |
| 140.4 | -42.16 | -26.17 | 4.71 | – – 305 |
| 145.4 | -7.73 | -3.53 | 4.93 | – – 323 |
| 150.4 | 0.23 | 7.14 | 5.12 | 73 402 340 |
| 155.4 | -9.59 | -26.48 | 5.33 | – – 359 |
| 160.4 | -0.44 | -4.62 | 5.62 | – – 380 |
| 165.4 | 2.36 | -0.86 | 6.06 | 254 – 407 |
| 170.4 | 6.10 | 1.76 | 6.85 | 421 226 446 |
| 175.4 | 69.83 | 28.90 | 6.06 | 1466 943 432 |
| 180.4 | -4.38 | -5.58 | -45.74 | – – – |
| 185.4 | -0.49 | 0.20 | -6.56 | – 83 – |
| 190.4 | 1.03 | 1.47 | 7.38 | 193 231 517 |
| 195.4 | 4.31 | 3.87 | -1.84 | 406 384 – |
| 200.4 | 0.50 | 1.11 | 1.97 | 142 211 281 |
| 205.4 | 1.57 | 1.93 | 3.83 | 258 285 402 |
| 210.4 | 2.06 | 2.31 | -19.49 | 302 320 – |
| 215.4 | 2.39 | 2.59 | 1.17 | 333 346 233 |
| 220.4 | 2.65 | 2.80 | 2.11 | 359 369 320 |
| 225.4 | 2.85 | 2.98 | 2.52 | 381 389 358 |
| 230.4 | 3.02 | 3.13 | 2.76 | 401 407 383 |
| 235.4 | 3.17 | 3.25 | 2.92 | 419 425 402 |
| 240.4 | 3.30 | 3.37 | 3.04 | 437 441 419 |
| 245.4 | 3.41 | 3.47 | 3.14 | 453 457 435 |
| 250.4 | 3.51 | 3.56 | 3.21 | 469 472 449 |
| 255.4 | 3.60 | 3.64 | 3.28 | 484 487 462 |
| 260.4 | 3.68 | 3.71 | 3.33 | 499 501 475 |
| 265.4 | 3.75 | 3.77 | 3.37 | 514 516 488 |

Where some of the whole tensor's principal values are negative and others positive the crystal is hyperbolic, and guides light on cones. These are the ranges over which the number of negative values stays the same, leaving out those narrower than 3 cm⁻¹:

| From (cm⁻¹) | To (cm⁻¹) | Signs |
| --- | --- | --- |
| 142 | 146 | two negative |
| 146 | 154 | one principal value negative |
| 155 | 174 | one principal value negative |
| 194 | 201 | one principal value negative |
| 210 | 213 | one principal value negative |

A flat face binds a surface polariton near where ε rises through −1, and a small sphere resonates where it rises through −2. Taking each axis as if it were isotropic, and leaving out crossings that lie within 1 cm⁻¹ of a mode with strength along that axis:

| Axis | ε = −1 (cm⁻¹) | ε = −2 (cm⁻¹) |
| --- | --- | --- |
| x | 136, 150, 160, 198 | 136, 149, 158, 183, 198 |
| y | 147, 165, 179, 182, 198 | 146, 163, 178, 181 |
| z | 181, 212 | 181, 212 |

With a break of under 0.5 cm⁻¹ taken as none, the widest band in which ε is under −1 is 139.2–149.6 cm⁻¹ along x, 154.0–165.1 cm⁻¹ along y and 192.5–195.9 cm⁻¹ along z. Such a band can end within 1 cm⁻¹ of a mode, and so at a crossing that the table leaves out.

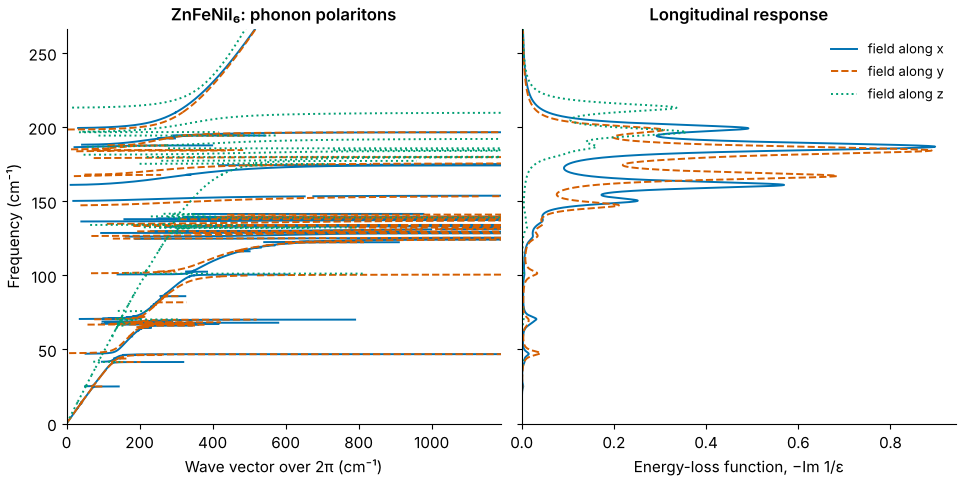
Left: the dispersion of light in ordering F3-15 (P1), without damping, for a field along each Cartesian axis. No wave travels where a curve is missing. Right: the energy-loss function with the assumed widths, which peaks at the longitudinal frequencies.

The widest ranges over which it is hyperbolic without a break, on a grid with steps of 0.04 cm⁻¹, are 138–174, 194–201 and 181–187 cm⁻¹.

### Ordering F3-7 (Cm)

It stands for 23% of the polymorph at 300 K. Its modes are its own, so what follows isn't averaged with other orderings.

The modes are from r²SCAN+rVV10 with a Hubbard U of 3.44 eV on Fe and 4.02 eV on Ni, and the response to a field from HSE06, in our DFT code. The log of the vibrations tells of the spins and the U.

Light and a polar vibration of the same frequency mix into a phonon polariton. Its wave vector is k = 2πν√ε(ν), where ε(ν) is ε∞ plus each mode's S/(ν₀² − ν²). The strengths S follow from the Born charges and the modes, and are printed in the log of the infrared spectrum.

With ε∞ of 4.986, 4.920 and 3.888 along x, y and z, and without damping, these give the following. A dash marks a negative permittivity, at which no wave travels. Only the diagonal is used, which is approximate in a crystal of this low symmetry.

| cm⁻¹ | ε xx | ε yy | ε zz | k/2π along x, y, z's fields (cm⁻¹) |
| --- | --- | --- | --- | --- |
| 5.4 | 8.26 | 8.28 | 4.39 | 16 16 11 |
| 10.4 | 8.28 | 8.32 | 4.39 | 30 30 22 |
| 15.4 | 8.32 | 8.25 | 4.39 | 44 44 32 |
| 20.4 | 8.41 | 8.40 | 4.40 | 59 59 43 |
| 25.4 | 7.05 | 8.51 | 4.50 | 67 74 54 |
| 30.4 | 8.38 | 8.66 | 4.41 | 88 89 64 |
| 35.4 | 8.56 | 8.93 | 4.42 | 104 106 74 |
| 40.4 | 9.18 | 9.53 | 4.50 | 122 125 86 |
| 45.4 | 8.49 | 13.86 | 4.39 | 132 169 95 |
| 50.4 | 8.82 | 6.40 | 4.42 | 150 127 106 |
| 55.4 | 9.14 | 7.80 | 4.44 | 167 155 117 |
| 60.4 | 9.69 | 8.34 | 4.46 | 188 174 128 |
| 65.4 | -0.06 | 8.02 | 1.80 | – 185 88 |
| 70.4 | -1.42 | 8.60 | 4.42 | – 206 148 |
| 75.4 | 8.00 | 8.88 | 4.57 | 213 225 161 |
| 80.4 | 8.91 | 9.36 | 4.45 | 240 246 170 |
| 85.4 | 9.36 | 9.83 | 4.49 | 261 268 181 |
| 90.4 | 10.29 | 10.42 | 4.53 | 290 292 192 |
| 95.4 | 9.05 | 11.35 | 4.54 | 287 321 203 |
| 100.4 | 11.45 | 11.50 | 4.56 | 340 340 214 |
| 105.4 | 10.59 | 14.85 | 4.62 | 343 406 227 |
| 110.4 | 12.61 | 14.93 | 4.63 | 392 427 237 |
| 115.4 | 14.84 | 21.24 | 4.68 | 445 532 250 |
| 120.4 | 14.45 | 8.56 | 4.75 | 458 352 262 |
| 125.4 | 30.35 | 33.15 | 4.87 | 691 722 277 |
| 130.4 | 26.41 | -6.05 | 4.94 | 670 – 290 |
| 135.4 | -80.09 | 23.93 | 4.57 | – 662 290 |
| 140.4 | 80.03 | -12.20 | 5.63 | 1256 – 333 |
| 145.4 | -11.91 | -2.24 | 4.86 | – – 321 |
| 150.4 | -3.59 | 9.67 | 5.10 | – 468 340 |
| 155.4 | -0.19 | -40.62 | 5.32 | – – 358 |
| 160.4 | 2.14 | -7.60 | 5.61 | 234 – 380 |
| 165.4 | 4.51 | -3.27 | 6.05 | 351 – 407 |
| 170.4 | 8.94 | -1.35 | 6.91 | 510 – 448 |
| 175.4 | 195.59 | -0.14 | 9.15 | 2453 – 531 |
| 180.4 | -7.31 | 1.02 | 10.43 | – 182 583 |
| 185.4 | -2.02 | 1.06 | -14.45 | – 191 – |
| 190.4 | 0.07 | 1.41 | -0.30 | 50 226 – |
| 195.4 | 2.99 | 1.88 | 5.72 | 338 268 468 |
| 200.4 | -0.13 | 2.20 | 0.61 | – 297 156 |
| 205.4 | 1.29 | 2.45 | 3.44 | 233 322 381 |
| 210.4 | 1.63 | 2.67 | -20.68 | 269 344 – |
| 215.4 | 2.21 | 2.85 | 1.17 | 320 364 233 |
| 220.4 | 2.51 | 3.01 | 2.10 | 349 382 320 |
| 225.4 | 2.74 | 3.14 | 2.51 | 373 400 357 |
| 230.4 | 2.93 | 3.27 | 2.75 | 394 416 382 |
| 235.4 | 3.09 | 3.37 | 2.91 | 414 432 402 |
| 240.4 | 3.23 | 3.47 | 3.04 | 432 448 419 |
| 245.4 | 3.35 | 3.56 | 3.13 | 449 463 434 |
| 250.4 | 3.46 | 3.64 | 3.21 | 465 477 449 |
| 255.4 | 3.55 | 3.71 | 3.27 | 481 492 462 |
| 260.4 | 3.64 | 3.77 | 3.33 | 497 506 475 |
| 265.4 | 3.71 | 3.83 | 3.37 | 511 519 487 |

Where some of the whole tensor's principal values are negative and others positive the crystal is hyperbolic, and guides light on cones. These are the ranges over which the number of negative values stays the same, leaving out those narrower than 3 cm⁻¹:

| From (cm⁻¹) | To (cm⁻¹) | Signs |
| --- | --- | --- |
| 142 | 146 | two negative |
| 147 | 154 | one principal value negative |
| 156 | 172 | one principal value negative |
| 172 | 176 | one principal value negative |
| 189 | 193 | one principal value negative |
| 197 | 202 | one principal value negative |
| 210 | 213 | one principal value negative |

A flat face binds a surface polariton near where ε rises through −1, and a small sphere resonates where it rises through −2. Taking each axis as if it were isotropic, and leaving out crossings that lie within 1 cm⁻¹ of a mode with strength along that axis:

| Axis | ε = −1 (cm⁻¹) | ε = −2 (cm⁻¹) |
| --- | --- | --- |
| x | 133, 138, 154, 186, 199 | 133, 138, 152, 184, 199 |
| y | 120, 146, 172 | 131, 146 |
| z | 186, 190, 199, 212 | 186, 190, 199, 212 |

With a break of under 0.5 cm⁻¹ taken as none, the widest band in which ε is under −1 is 140.8–153.9 cm⁻¹ along x, 154.2–171.7 cm⁻¹ along y and 210.1–212.3 cm⁻¹ along z. Such a band can end within 1 cm⁻¹ of a mode, and so at a crossing that the table leaves out.

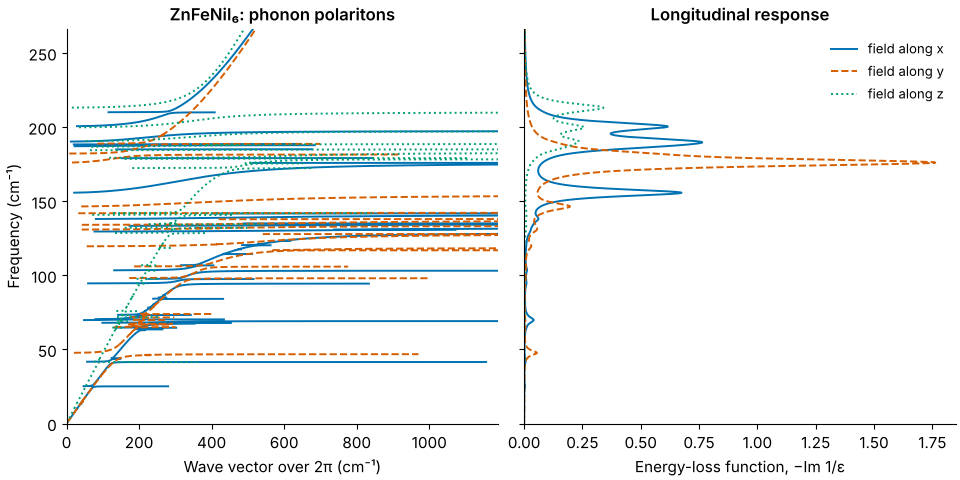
Left: the dispersion of light in ordering F3-7 (Cm), without damping, for a field along each Cartesian axis. No wave travels where a curve is missing. Right: the energy-loss function with the assumed widths, which peaks at the longitudinal frequencies.

The widest ranges over which it is hyperbolic without a break, on a grid with steps of 0.04 cm⁻¹, are 142–176, 176–187 and 197–202 cm⁻¹.

## Raman spectrum: polymorph F3 of ZnFeNiI6

Polymorph F3 of ZnFeNiI6 has several orderings, and each that is calculated stands for those nearest to it. At 300 K, ordering F3-15 (P1) stands for 76% of the polymorph. Orderings that stand for the other 24% weren't taken further.

### The Raman tensors

A vibration scatters light if it changes the polarisability. The modes are from r²SCAN+rVV10 with a Hubbard U of 3.44 eV on Fe and 4.02 eV on Ni. Each allowed mode was frozen in, by 0.03 Å for the atom that moves most and in both senses, and ε∞ was calculated for both in HSE06, in our DFT code, on a mesh of 2×2×1 k-points. The slope of the polarisability is V/4π times that of ε∞, and was averaged over the symmetry. This took the place of third-order perturbation theory, which was stopped at the time limit that had been set for it.

The log of the vibrations tells of the spins and the U.

Our DFT code returned these values of ε∞, as xx, yy, zz, yz, xz and xy, with the normal coordinate Q in Å √amu:

| cm⁻¹ | Symmetry | Q | At +Q | At −Q |
| --- | --- | --- | --- | --- |
| 10.2 | A | 1.3078 | 4.832606 4.785295 3.895114 0.000256 0.000538 0.032682 | 4.833166 4.783311 3.894342 0.000264 0.000554 0.035100 |
| 13.4 | A | 1.4149 | 4.833536 4.783535 3.894849 -0.000252 -0.000248 0.035152 | 4.832193 4.785053 3.894620 0.000703 0.001223 0.032611 |
| 14.3 | A | 1.2195 | 4.831692 4.785563 3.894743 0.000218 0.000577 0.034652 | 4.834088 4.783033 3.894696 0.000307 0.000523 0.033176 |
| 14.7 | A | 1.3491 | 4.834303 4.782919 3.894729 -0.000487 0.001026 0.033084 | 4.831464 4.785644 3.894731 0.001069 0.000173 0.034752 |
| 25.1 | A | 1.5815 | 4.834829 4.784410 3.887096 0.000325 0.000567 0.035693 | 4.831321 4.784571 3.902279 0.000194 0.000523 0.032115 |
| 25.4 | A | 1.1872 | 4.832919 4.784404 3.894603 0.000401 0.000728 0.033841 | 4.833002 4.784342 3.894474 0.000121 0.000367 0.033951 |
| 32.5 | A | 0.8394 | 4.833073 4.784371 3.894795 0.003946 -0.001624 0.033836 | 4.832925 4.784509 3.894795 -0.003425 0.002717 0.033915 |
| 37.7 | A | 0.9672 | 4.833388 4.784369 3.894764 0.000695 0.000397 0.033959 | 4.833084 4.784649 3.894746 -0.000173 0.000698 0.034119 |
| 41.6 | A | 0.6930 | 4.835329 4.785060 3.887358 -0.000048 0.000045 0.035343 | 4.830632 4.783728 3.902209 0.000582 0.001072 0.032449 |
| 41.7 | A | 0.6563 | 4.832298 4.784190 3.896798 -0.000664 -0.000998 0.033468 | 4.833656 4.784569 3.892691 0.001174 0.002070 0.034341 |
| 43.8 | A | 0.6790 | 4.832985 4.784481 3.894701 0.000393 0.000684 0.033915 | 4.833018 4.784399 3.894905 0.000115 0.000389 0.033836 |
| 43.9 | A | 0.6418 | 4.832496 4.783969 3.896502 0.000344 0.000608 0.033478 | 4.833482 4.784871 3.893071 0.000191 0.000503 0.034280 |
| 46.3 | A | 0.7172 | 4.833731 4.784060 3.894724 0.000243 0.000516 0.033573 | 4.832370 4.784870 3.894974 0.000279 0.000578 0.034220 |
| 46.3 | A | 0.7128 | 4.832937 4.784388 3.894879 0.000136 0.000539 0.033930 | 4.833152 4.784536 3.894815 0.000387 0.000555 0.033858 |
| 46.9 | A | 0.8808 | 4.836853 4.781008 3.894950 0.000268 0.000557 0.032089 | 4.829751 4.788218 3.894813 0.000254 0.000538 0.035908 |
| 58.9 | A | 0.7015 | 4.833456 4.784454 3.894945 0.000332 0.000568 0.033726 | 4.832771 4.784684 3.894691 0.000216 0.000570 0.034006 |
| 58.9 | A | 0.7003 | 4.833032 4.784558 3.894799 0.000286 0.000559 0.033891 | 4.833193 4.784580 3.894837 0.000211 0.000491 0.033841 |
| 63.0 | A | 0.8246 | 4.831453 4.785867 3.894597 0.000415 0.000740 0.033987 | 4.834812 4.783216 3.895266 0.000147 0.000398 0.033671 |
| 63.1 | A | 0.7883 | 4.833345 4.784645 3.895056 -0.000256 0.000342 0.033974 | 4.832859 4.784496 3.894826 0.000743 0.000678 0.033766 |
| 63.9 | A | 0.7733 | 4.831917 4.785352 3.894493 0.000648 0.000501 0.033962 | 4.835148 4.782786 3.894797 -0.000089 0.000508 0.032934 |
| 64.7 | A | 0.7850 | 4.828744 4.788593 3.893858 0.000987 0.001251 0.033522 | 4.837166 4.780780 3.895626 -0.000505 -0.000288 0.034247 |
| 64.8 | A | 0.8379 | 4.835522 4.782939 3.894972 0.000153 0.000739 0.032326 | 4.831358 4.785792 3.894439 0.000449 0.000418 0.035134 |
| 65.0 | A | 0.7273 | 4.831546 4.785795 3.894449 -0.001013 -0.001353 0.033960 | 4.834364 4.783468 3.894879 0.001606 0.002587 0.033318 |
| 66.1 | A | 0.9059 | 4.834809 4.785002 3.894553 -0.000346 0.001676 0.034650 | 4.834179 4.784952 3.895106 0.000869 -0.000757 0.034289 |
| 66.3 | A | 0.9866 | 4.835346 4.783678 3.895024 -0.000175 0.001305 0.033532 | 4.832163 4.784976 3.894514 0.000689 -0.000133 0.033496 |
| 66.7 | A | 0.8082 | 4.832749 4.784812 3.894743 0.001712 -0.001081 0.032984 | 4.834141 4.784360 3.894917 -0.001115 0.002303 0.034874 |
| 67.2 | A | 0.9040 | 4.834496 4.785781 3.893272 0.001926 -0.000933 0.036337 | 4.832387 4.783732 3.896407 -0.001335 0.001994 0.031449 |
| 67.5 | A | 1.0102 | 4.834061 4.786636 3.893645 0.001896 -0.000287 0.035899 | 4.833705 4.784681 3.896231 -0.001425 0.001375 0.033387 |
| 68.1 | A | 1.1937 | 4.838418 4.789246 3.886474 -0.001165 0.000950 0.037285 | 4.829667 4.780889 3.903672 0.001598 0.000115 0.030863 |
| 68.4 | A | 0.7806 | 4.832926 4.784473 3.896144 0.000456 -0.000094 0.034512 | 4.834238 4.785112 3.893549 0.000160 0.001165 0.033880 |
| 68.8 | A | 0.9321 | 4.831656 4.785046 3.897958 -0.000007 0.000246 0.033056 | 4.837566 4.785588 3.892083 0.000543 0.000755 0.036120 |
| 69.2 | A | 0.8586 | 4.833695 4.784908 3.894795 0.000617 0.001662 0.034444 | 4.833097 4.785081 3.895147 -0.000060 -0.000536 0.033815 |
| 69.4 | A | 0.7836 | 4.833934 4.785355 3.894014 0.000778 0.001306 0.034533 | 4.832859 4.784472 3.895654 -0.000310 -0.000120 0.033583 |
| 69.7 | A | 0.7346 | 4.831232 4.785193 3.896156 0.001777 0.001365 0.034439 | 4.834895 4.784926 3.893446 -0.001211 -0.000302 0.033850 |
| 69.9 | A | 0.7520 | 4.833894 4.785507 3.893750 0.001621 0.000304 0.033094 | 4.832257 4.784482 3.895855 -0.001168 0.000831 0.034812 |
| 70.2 | A | 1.2087 | 4.841184 4.786179 3.886547 0.000591 0.000431 0.036144 | 4.825954 4.784663 3.904061 -0.000191 0.000604 0.031980 |
| 70.3 | A | 0.8289 | 4.832186 4.784937 3.895613 0.000519 0.000294 0.035345 | 4.834604 4.784080 3.894090 -0.000134 0.000675 0.031832 |
| 70.9 | A | 0.5795 | 4.833270 4.784985 3.894306 0.001399 -0.000146 0.033911 | 4.832280 4.784855 3.895170 -0.001043 0.001331 0.034243 |
| 71.0 | A | 0.6197 | 4.833889 4.784456 3.894293 -0.000475 0.001930 0.032462 | 4.831857 4.785172 3.895240 0.001126 -0.000827 0.035639 |
| 71.8 | A | 0.6616 | 4.833172 4.785050 3.894322 -0.000629 -0.000258 0.037910 | 4.832692 4.784338 3.895195 0.001091 0.001253 0.029729 |
| 72.1 | A | 0.9456 | 4.833154 4.785952 3.894054 0.001808 0.002533 0.035480 | 4.831236 4.786266 3.895584 -0.001148 -0.001016 0.032806 |
| 72.4 | A | 0.6155 | 4.831622 4.785075 3.895381 0.000743 0.001295 0.036782 | 4.834830 4.783508 3.894063 -0.000082 -0.000180 0.030674 |
| 75.9 | A | 1.0322 | 4.833539 4.784925 3.895370 0.003257 0.005852 0.033971 | 4.833477 4.784831 3.895403 -0.002732 -0.004750 0.033843 |
| 78.9 | A | 0.8281 | 4.833020 4.786450 3.896390 0.000557 0.000459 0.031439 | 4.832625 4.783998 3.893712 0.000043 0.000839 0.035949 |
| 80.2 | A | 0.8669 | 4.832356 4.784674 3.894707 0.001366 -0.000333 0.034389 | 4.832997 4.786473 3.895699 -0.000761 0.001253 0.033019 |
| 80.5 | A | 0.8687 | 4.830349 4.782432 3.894014 -0.000188 0.000723 0.036687 | 4.835851 4.787597 3.896105 0.000873 0.000441 0.029907 |
| 81.9 | A | 0.9670 | 4.833226 4.784696 3.894871 0.004010 0.000412 0.033388 | 4.832961 4.785956 3.895658 -0.003571 0.000695 0.033205 |
| 84.7 | A | 0.6339 | 4.833246 4.784297 3.894430 0.000310 0.000646 0.034380 | 4.833035 4.784783 3.895278 0.000225 0.000452 0.033426 |
| 84.8 | A | 0.6403 | 4.833058 4.784333 3.894768 0.000923 0.000353 0.034074 | 4.833204 4.784790 3.894975 -0.000416 0.000739 0.033741 |
| 86.0 | A | 0.9639 | 4.831034 4.785780 3.896702 0.000205 0.000447 0.031343 | 4.835618 4.784102 3.893794 0.000241 0.000458 0.035310 |
| 87.6 | A | 0.9702 | 4.833494 4.784937 3.895462 0.001326 0.002751 0.032934 | 4.833414 4.784901 3.895314 -0.000489 -0.001378 0.033278 |
| 99.3 | A | 1.1263 | 4.831503 4.785817 3.895825 0.000340 0.000589 0.032874 | 4.835912 4.787025 3.894914 0.000312 0.000482 0.036349 |
| 100.0 | A | 1.1432 | 4.833841 4.786520 3.895356 0.000661 0.001041 0.034715 | 4.833552 4.786463 3.895578 -0.000102 0.000152 0.034399 |
| 100.6 | A | 0.9988 | 4.833476 4.785635 3.895576 0.000477 0.000537 0.033984 | 4.833395 4.785373 3.894934 0.000172 0.000579 0.034192 |
| 101.2 | A | 1.0058 | 4.833356 4.785622 3.895176 0.000585 0.000561 0.034217 | 4.833592 4.785313 3.895485 -0.000136 0.000537 0.033962 |
| 102.5 | A | 1.0847 | 4.836151 4.784631 3.895540 0.000145 0.000607 0.033176 | 4.834644 4.784086 3.895560 0.000292 0.000604 0.033439 |
| 103.1 | A | 1.0802 | 4.835236 4.784344 3.895598 -0.000140 -0.000154 0.033330 | 4.835469 4.784419 3.895689 0.000709 0.001087 0.033354 |
| 116.3 | A | 1.0358 | 4.828736 4.780548 3.887192 0.000115 0.000385 0.031318 | 4.839779 4.790986 3.902393 0.000412 0.000654 0.034642 |
| 116.5 | A | 1.0861 | 4.834694 4.786556 3.896252 -0.001817 -0.000608 0.033532 | 4.832756 4.785118 3.893838 0.002487 0.001812 0.033350 |
| 117.0 | A | 1.0223 | 4.833192 4.785362 3.894739 0.000084 0.001734 0.032860 | 4.835019 4.785788 3.895119 0.000524 -0.000645 0.033390 |
| 117.2 | A | 1.0626 | 4.820459 4.782307 3.891436 0.000106 0.000456 0.031315 | 4.846432 4.788586 3.898816 0.000481 0.000736 0.036524 |
| 118.8 | A | 1.1904 | 4.844067 4.811283 3.937005 -0.000138 0.000601 0.037957 | 4.822900 4.762328 3.853982 0.000840 0.000506 0.029386 |
| 120.2 | A | 1.0545 | 4.831579 4.785692 3.887520 0.003143 -0.000275 0.034087 | 4.834743 4.787675 3.902431 -0.002553 0.001325 0.033699 |
| 121.0 | A | 1.0475 | 4.822941 4.783470 3.848751 -0.000591 0.000726 0.034698 | 4.844022 4.788241 3.942164 0.001146 0.000489 0.033175 |
| 122.4 | A | 0.8987 | 4.836013 4.788697 3.910042 0.000003 0.000143 0.034280 | 4.829956 4.784256 3.879677 0.000513 0.000768 0.033640 |
| 122.8 | A | 0.9100 | 4.833397 4.787177 3.897781 0.001318 0.002006 0.033970 | 4.832524 4.785946 3.891896 -0.000641 -0.000616 0.033747 |
| 124.4 | A | 0.3735 | 4.833964 4.784229 3.895663 0.000420 0.000539 0.033726 | 4.833787 4.784324 3.893665 0.000165 0.000645 0.033591 |
| 125.6 | A | 0.3881 | 4.833898 4.784573 3.894467 0.000129 0.000433 0.033639 | 4.834179 4.783974 3.894858 0.000351 0.000525 0.033599 |
| 128.5 | A | 0.4010 | 4.833741 4.784137 3.894836 0.000324 0.000539 0.033562 | 4.833434 4.784721 3.894500 0.000327 0.000552 0.033742 |
| 129.7 | A | 0.4095 | 4.833433 4.784824 3.894487 0.000254 0.000572 0.033718 | 4.833768 4.784121 3.894839 0.000143 0.000499 0.033637 |
| 131.1 | A | 0.8073 | 4.833681 4.784781 3.895189 0.001049 0.001928 0.034095 | 4.833397 4.784860 3.895027 -0.000509 -0.000836 0.033969 |
| 131.8 | A | 0.8652 | 4.833510 4.785611 3.894016 0.000331 0.000590 0.033799 | 4.833780 4.785099 3.896113 0.000549 0.000627 0.033453 |
| 131.8 | A | 0.7559 | 4.833593 4.784725 3.895328 0.000451 0.000350 0.033850 | 4.833264 4.785109 3.894635 -0.000008 0.000597 0.033820 |
| 132.0 | A | 0.4988 | 4.833263 4.784669 3.894115 0.000394 0.000507 0.033550 | 4.833213 4.785444 3.895437 0.000613 0.000511 0.033414 |
| 132.4 | A | 0.4260 | 4.833293 4.784884 3.895297 -0.000094 0.000645 0.033897 | 4.832905 4.784821 3.894126 0.000304 0.000428 0.033837 |
| 133.3 | A | 0.3737 | 4.832847 4.784386 3.894137 0.000346 0.000554 0.033727 | 4.832901 4.784412 3.895239 0.000306 0.000527 0.034139 |
| 133.6 | A | 0.3600 | 4.833153 4.784593 3.895263 0.000295 0.000398 0.034005 | 4.832990 4.784374 3.894096 0.000181 0.000594 0.033827 |
| 134.0 | A | 0.4930 | 4.834015 4.784665 3.894488 0.000331 0.000337 0.033603 | 4.833663 4.784715 3.894902 -0.000130 0.000787 0.033641 |
| 134.2 | A | 0.4600 | 4.833873 4.784396 3.894626 0.000286 0.000714 0.033790 | 4.833526 4.784719 3.894715 0.000250 0.000555 0.033891 |
| 137.5 | A | 0.3928 | 4.833232 4.784280 3.894506 0.000144 0.000384 0.033981 | 4.832953 4.784889 3.894816 0.000263 0.000493 0.034212 |
| 138.2 | A | 0.3949 | 4.833029 4.784603 3.894399 0.000280 0.000733 0.034185 | 4.833090 4.784490 3.894934 0.000322 0.000557 0.033947 |
| 139.1 | A | 0.3663 | 4.833003 4.784389 3.894232 0.000182 0.000477 0.034102 | 4.832914 4.784722 3.895101 0.000363 0.000701 0.033826 |
| 139.7 | A | 0.3800 | 4.832930 4.784533 3.895282 0.000147 0.000338 0.033940 | 4.832918 4.784526 3.894064 0.000343 0.000683 0.033977 |
| 141.1 | A | 0.3642 | 4.833641 4.784837 3.894311 0.000575 0.000834 0.034412 | 4.833420 4.784749 3.895035 0.000078 0.000496 0.034216 |
| 141.5 | A | 0.3872 | 4.833391 4.784779 3.895251 0.000377 0.000598 0.034214 | 4.833640 4.785034 3.894103 -0.000008 0.000220 0.034522 |
| 153.4 | A | 0.5931 | 4.832844 4.784033 3.894485 0.000104 0.000657 0.034058 | 4.832800 4.784077 3.894482 0.000429 0.000456 0.034077 |
| 154.0 | A | 0.5963 | 4.832654 4.784177 3.894463 0.000238 0.000542 0.034132 | 4.832959 4.783902 3.894511 0.000271 0.000530 0.033998 |
| 167.9 | A | 0.4849 | 4.832769 4.784200 3.894592 0.000381 0.000488 0.033831 | 4.832718 4.784209 3.894592 0.000124 0.000577 0.033883 |
| 167.9 | A | 0.4810 | 4.832724 4.784096 3.894571 0.000314 0.000509 0.033856 | 4.832772 4.784316 3.894615 0.000224 0.000611 0.033858 |
| 174.3 | A | 0.6096 | 4.834182 4.785149 3.893944 -0.000037 0.000310 0.034273 | 4.833832 4.785509 3.896269 0.000382 0.000710 0.034125 |
| 175.3 | A | 0.5852 | 4.833341 4.785000 3.895673 -0.000557 -0.000035 0.033901 | 4.833723 4.784578 3.894307 0.001086 0.001154 0.034099 |
| 175.8 | A | 0.6329 | 4.834383 4.784680 3.889646 0.000211 0.000552 0.034892 | 4.831487 4.784246 3.899620 0.000310 0.000553 0.032734 |
| 176.4 | A | 0.5868 | 4.833596 4.784838 3.895122 0.000199 0.000604 0.034182 | 4.833026 4.785395 3.894790 0.000290 0.000494 0.033794 |
| 177.3 | A | 0.6381 | 4.834163 4.785805 3.894958 0.000010 -0.000475 0.034308 | 4.833948 4.785731 3.895341 0.000654 0.001605 0.034138 |
| 179.9 | A | 0.4858 | 4.833859 4.785510 3.894468 0.000354 0.000846 0.034284 | 4.833534 4.784934 3.895576 0.000024 0.000077 0.033742 |
| 180.2 | A | 0.4904 | 4.833576 4.785156 3.895298 0.000913 0.001554 0.033850 | 4.833822 4.784934 3.894723 -0.000251 -0.000283 0.034023 |
| 184.3 | A | 0.4782 | 4.833040 4.785142 3.895028 -0.000510 -0.000390 0.033647 | 4.833843 4.785184 3.894861 0.000776 0.001590 0.033866 |
| 184.6 | A | 0.5338 | 4.834205 4.785806 3.895191 -0.000227 -0.000564 0.033874 | 4.833125 4.784968 3.894855 0.000998 0.001618 0.033534 |
| 185.8 | A | 0.5220 | 4.833693 4.785344 3.895008 -0.000272 -0.000822 0.033477 | 4.834035 4.785481 3.895126 0.000948 0.001756 0.033565 |
| 187.8 | A | 0.5751 | 4.830201 4.781884 3.890846 0.000260 0.000541 0.033555 | 4.835873 4.787074 3.898950 0.000268 0.000550 0.034234 |
| 192.4 | A | 0.5141 | 4.833463 4.785382 3.894820 -0.000366 -0.000409 0.034051 | 4.833492 4.785815 3.895149 0.000877 0.001509 0.034008 |
| 194.4 | A | 0.4400 | 4.832946 4.784509 3.894694 0.000352 0.000555 0.033904 | 4.833020 4.784321 3.894754 0.000182 0.000560 0.033850 |
| 194.5 | A | 0.4272 | 4.832931 4.784542 3.894713 0.000460 0.000693 0.033894 | 4.833040 4.784368 3.894739 0.000050 0.000384 0.033875 |
| 196.7 | A | 0.5155 | 4.834312 4.785891 3.894723 0.000342 0.000513 0.034195 | 4.833413 4.785617 3.895590 0.000206 0.000580 0.033755 |
| 210.0 | A | 0.5691 | 4.833454 4.784715 3.895256 0.000247 0.000552 0.034051 | 4.833230 4.784611 3.895129 0.000277 0.000546 0.033948 |

The mean of a mode's two senses misses the relaxed cell's ε∞ by up to 0.142. Some may also be the change of ε∞ in second order. What the two senses share cancels in their difference.

So the Raman tensors, in Å²/√amu, are as follows, with one for each partner of a degenerate mode.

| cm⁻¹ | Symmetry | xx | yy | zz | yz | xz | xy |
| --- | --- | --- | --- | --- | --- | --- | --- |
| 10.2 | A | -0.021 | 0.073 | 0.028 | 0.000 | -0.001 | -0.089 |
| 13.4 | A | 0.046 | -0.052 | 0.008 | -0.033 | -0.050 | 0.087 |
| 14.3 | A | -0.095 | 0.100 | 0.002 | -0.004 | 0.002 | 0.058 |
| 14.7 | A | 0.102 | -0.097 | 0.000 | -0.056 | 0.031 | -0.060 |
| 25.1 | A | 0.107 | -0.005 | -0.463 | 0.004 | 0.001 | 0.109 |
| 25.4 | A | -0.003 | 0.003 | 0.005 | 0.011 | 0.015 | -0.004 |
| 32.5 | A | 0.008 | -0.008 | 0.000 | 0.424 | -0.250 | -0.005 |
| 37.7 | A | 0.015 | -0.014 | 0.001 | 0.043 | -0.015 | -0.008 |
| 41.6 | A | 0.327 | 0.093 | -1.034 | -0.044 | -0.071 | 0.202 |
| 41.7 | A | -0.100 | -0.028 | 0.302 | -0.135 | -0.226 | -0.064 |
| 43.8 | A | -0.002 | 0.006 | -0.015 | 0.020 | 0.021 | 0.006 |
| 43.9 | A | -0.074 | -0.068 | 0.258 | 0.012 | 0.008 | -0.060 |
| 46.3 | A | 0.092 | -0.054 | -0.017 | -0.002 | -0.004 | -0.044 |
| 46.3 | A | -0.015 | -0.010 | 0.004 | -0.017 | -0.001 | 0.005 |
| 46.9 | A | 0.389 | -0.395 | 0.007 | 0.001 | 0.001 | -0.209 |
| 58.9 | A | 0.047 | -0.016 | 0.018 | 0.008 | 0.000 | -0.019 |
| 58.9 | A | -0.011 | -0.001 | -0.003 | 0.005 | 0.005 | 0.003 |
| 63.0 | A | -0.197 | 0.155 | -0.039 | 0.016 | 0.020 | 0.018 |
| 63.1 | A | 0.030 | 0.009 | 0.014 | -0.061 | -0.021 | 0.013 |
| 63.9 | A | -0.202 | 0.160 | -0.019 | 0.046 | 0.000 | 0.064 |
| 64.7 | A | -0.518 | 0.480 | -0.109 | 0.092 | 0.095 | -0.045 |
| 64.8 | A | 0.240 | -0.164 | 0.031 | -0.017 | 0.018 | -0.162 |
| 65.0 | A | -0.187 | 0.154 | -0.029 | -0.174 | -0.261 | 0.043 |
| 66.1 | A | 0.034 | 0.003 | -0.029 | -0.065 | 0.130 | 0.019 |
| 66.3 | A | 0.156 | -0.064 | 0.025 | -0.042 | 0.070 | 0.002 |
| 66.7 | A | -0.083 | 0.027 | -0.010 | 0.169 | -0.202 | -0.113 |
| 67.2 | A | 0.113 | 0.109 | -0.167 | 0.174 | -0.156 | 0.261 |
| 67.5 | A | 0.017 | 0.093 | -0.124 | 0.159 | -0.079 | 0.120 |
| 68.1 | A | 0.354 | 0.338 | -0.695 | -0.112 | 0.034 | 0.260 |
| 68.4 | A | -0.081 | -0.040 | 0.160 | 0.018 | -0.078 | 0.039 |
| 68.8 | A | -0.306 | -0.028 | 0.304 | -0.028 | -0.026 | -0.159 |
| 69.2 | A | 0.034 | -0.010 | -0.020 | 0.038 | 0.124 | 0.035 |
| 69.4 | A | 0.066 | 0.054 | -0.101 | 0.067 | 0.088 | 0.059 |
| 69.7 | A | -0.241 | 0.018 | 0.178 | 0.196 | 0.110 | 0.039 |
| 69.9 | A | 0.105 | 0.066 | -0.135 | 0.179 | -0.034 | -0.110 |
| 70.2 | A | 0.608 | 0.061 | -0.699 | 0.031 | -0.007 | 0.166 |
| 70.3 | A | -0.141 | 0.050 | 0.089 | 0.038 | -0.022 | 0.205 |
| 70.9 | A | 0.082 | 0.011 | -0.072 | 0.203 | -0.123 | -0.028 |
| 71.0 | A | 0.158 | -0.056 | -0.074 | -0.125 | 0.215 | -0.247 |
| 71.8 | A | 0.035 | 0.052 | -0.064 | -0.125 | -0.110 | 0.597 |
| 72.1 | A | 0.098 | -0.016 | -0.078 | 0.151 | 0.181 | 0.136 |
| 72.4 | A | -0.252 | 0.123 | 0.103 | 0.065 | 0.116 | 0.479 |
| 75.9 | A | 0.003 | 0.004 | -0.002 | 0.280 | 0.496 | 0.006 |
| 78.9 | A | 0.023 | 0.143 | 0.156 | 0.030 | -0.022 | -0.263 |
| 80.2 | A | -0.036 | -0.100 | -0.055 | 0.118 | -0.088 | 0.076 |
| 80.5 | A | -0.306 | -0.287 | -0.116 | -0.059 | 0.016 | 0.377 |
| 81.9 | A | 0.013 | -0.063 | -0.039 | 0.378 | -0.014 | 0.009 |
| 84.7 | A | 0.016 | -0.037 | -0.065 | 0.006 | 0.015 | 0.073 |
| 84.8 | A | -0.011 | -0.034 | -0.016 | 0.101 | -0.029 | 0.025 |
| 86.0 | A | -0.230 | 0.084 | 0.146 | -0.002 | -0.001 | -0.199 |
| 87.6 | A | 0.004 | 0.002 | 0.007 | 0.090 | 0.205 | -0.017 |
| 99.3 | A | -0.189 | -0.052 | 0.039 | 0.001 | 0.005 | -0.149 |
| 100.0 | A | 0.012 | 0.002 | -0.009 | 0.032 | 0.038 | 0.013 |
| 100.6 | A | 0.004 | 0.013 | 0.031 | 0.015 | -0.002 | -0.010 |
| 101.2 | A | -0.011 | 0.015 | -0.015 | 0.035 | 0.001 | 0.012 |
| 102.5 | A | 0.067 | 0.024 | -0.001 | -0.007 | 0.000 | -0.012 |
| 103.1 | A | -0.010 | -0.003 | -0.004 | -0.038 | -0.055 | -0.001 |
| 116.3 | A | -0.515 | -0.486 | -0.708 | -0.014 | -0.013 | -0.155 |
| 116.5 | A | 0.086 | 0.064 | 0.107 | -0.191 | -0.108 | 0.008 |
| 117.0 | A | -0.086 | -0.020 | -0.018 | -0.021 | 0.112 | -0.025 |
| 117.2 | A | -1.180 | -0.285 | -0.335 | -0.017 | -0.013 | -0.237 |
| 118.8 | A | 0.858 | 1.985 | 3.366 | -0.040 | 0.004 | 0.347 |
| 120.2 | A | -0.145 | -0.091 | -0.682 | 0.261 | -0.073 | 0.018 |
| 121.0 | A | -0.971 | -0.220 | -4.304 | -0.080 | 0.011 | 0.070 |
| 122.4 | A | 0.325 | 0.238 | 1.631 | -0.027 | -0.034 | 0.034 |
| 122.8 | A | 0.046 | 0.065 | 0.312 | 0.104 | 0.139 | 0.012 |
| 124.4 | A | 0.023 | -0.012 | 0.258 | 0.033 | -0.014 | 0.017 |
| 125.6 | A | -0.035 | 0.074 | -0.049 | -0.028 | -0.011 | 0.005 |
| 128.5 | A | 0.037 | -0.070 | 0.040 | 0.000 | -0.002 | -0.022 |
| 129.7 | A | -0.040 | 0.083 | -0.042 | 0.013 | 0.009 | 0.010 |
| 131.1 | A | 0.017 | -0.005 | 0.010 | 0.093 | 0.165 | 0.008 |
| 131.8 | A | -0.015 | 0.029 | -0.117 | -0.012 | -0.002 | 0.019 |
| 131.8 | A | 0.021 | -0.024 | 0.044 | 0.029 | -0.016 | 0.002 |
| 132.0 | A | 0.005 | -0.075 | -0.128 | -0.021 | 0.000 | 0.013 |
| 132.4 | A | 0.044 | 0.007 | 0.133 | -0.045 | 0.025 | 0.007 |
| 133.3 | A | -0.007 | -0.003 | -0.142 | 0.005 | 0.003 | -0.053 |
| 133.6 | A | 0.022 | 0.029 | 0.156 | 0.015 | -0.026 | 0.024 |
| 134.0 | A | 0.034 | -0.005 | -0.041 | 0.045 | -0.044 | -0.004 |
| 134.2 | A | 0.036 | -0.034 | -0.009 | 0.004 | 0.017 | -0.011 |
| 137.5 | A | 0.034 | -0.075 | -0.038 | -0.015 | -0.013 | -0.028 |
| 138.2 | A | -0.007 | 0.014 | -0.065 | -0.005 | 0.021 | 0.029 |
| 139.1 | A | 0.012 | -0.044 | -0.114 | -0.024 | -0.030 | 0.036 |
| 139.7 | A | 0.002 | 0.001 | 0.155 | -0.025 | -0.044 | -0.005 |
| 141.1 | A | 0.029 | 0.012 | -0.096 | 0.066 | 0.045 | 0.026 |
| 141.5 | A | -0.031 | -0.032 | 0.143 | 0.048 | 0.047 | -0.038 |
| 153.4 | A | 0.004 | -0.004 | 0.000 | -0.026 | 0.016 | -0.002 |
| 154.0 | A | -0.025 | 0.022 | -0.004 | -0.003 | 0.001 | 0.011 |
| 167.9 | A | 0.005 | -0.001 | 0.000 | 0.026 | -0.009 | -0.005 |
| 167.9 | A | -0.005 | -0.022 | -0.004 | 0.009 | -0.010 | 0.000 |
| 174.3 | A | 0.028 | -0.029 | -0.184 | -0.033 | -0.032 | 0.012 |
| 175.3 | A | -0.032 | 0.035 | 0.113 | -0.136 | -0.098 | -0.016 |
| 175.8 | A | 0.221 | 0.033 | -0.760 | -0.008 | 0.000 | 0.165 |
| 176.4 | A | 0.047 | -0.046 | 0.027 | -0.007 | 0.009 | 0.032 |
| 177.3 | A | 0.016 | 0.006 | -0.029 | -0.049 | -0.157 | 0.013 |
| 179.9 | A | 0.032 | 0.057 | -0.110 | 0.033 | 0.076 | 0.054 |
| 180.2 | A | -0.024 | 0.022 | 0.057 | 0.114 | 0.181 | -0.017 |
| 184.3 | A | -0.081 | -0.004 | 0.017 | -0.130 | -0.200 | -0.022 |
| 184.6 | A | 0.098 | 0.076 | 0.030 | -0.111 | -0.197 | 0.031 |
| 185.8 | A | -0.032 | -0.013 | -0.011 | -0.113 | -0.238 | -0.008 |
| 187.8 | A | -0.476 | -0.435 | -0.680 | -0.001 | -0.001 | -0.057 |
| 192.4 | A | -0.003 | -0.041 | -0.031 | -0.117 | -0.180 | 0.004 |
| 194.4 | A | -0.008 | 0.021 | -0.007 | 0.019 | 0.000 | 0.006 |
| 194.5 | A | -0.012 | 0.020 | -0.003 | 0.046 | 0.035 | 0.002 |
| 196.7 | A | 0.084 | 0.026 | -0.081 | 0.013 | -0.006 | 0.041 |
| 210.0 | A | 0.019 | 0.009 | 0.011 | -0.003 | 0.001 | 0.009 |

### The lines of a powder

A powder sees only a tensor's mean a and its anisotropy γ, summed in squares over any partners. The activity, here for each primitive cell, is 45a² + 7γ², and the depolarisation ratio is 3γ²/(45a² + 4γ²), which is 0.75 unless the mode keeps the whole symmetry. For the strongest line, at 121 cm⁻¹ (A), a² = 3.3545 and γ² = 14.2077 Å⁴/amu, so 45a² + 7γ² = 250.41. A line's area is the activity times (ν₀ − ν)⁴ (n + 1)/ν, where ν₀ is the laser's 18,797 cm⁻¹ and n is the mode's occupation, here 1.271 at 300 K. These modes include polar ones. Light that is sent straight back makes a wave along its own path, whose field mixes those modes and moves some of their scattering to other frequencies. So the waves were found for 300 directions, and each one's scattering was shared among the modes that it is made of, with a weight of 1/(1 + (Δ/15 cm⁻¹)⁴) for its distance Δ from each. That usually lowers a polar line's activity, and mixing can raise it. The depolarisation ratios are those of the plain tensors. For this line the activity that is seen becomes 250.39. As the share of the light that is sent straight back, this line's is 275 × 10⁻⁹ per cm and steradian.

| cm⁻¹ | Symmetry | a² | γ² | Activity (Å⁴/amu) | Activity seen | Depolarisation | Area (strongest = 100) | Kinetic energy and motion |
| --- | --- | --- | --- | --- | --- | --- | --- | --- |
| 10.2 | A | 0.0007 | 0.0305 | 0.246 | 0.246 | 0.59 | 10.9 | I 80% |
| 13.4 | A | 0 | 0.0405 | 0.284 | 0.284 | 0.75 | 7.4 | I 81% |
| 14.3 | A | 0 | 0.0388 | 0.272 | 0.268 | 0.75 | 6.2 | I 81% |
| 14.7 | A | 0 | 0.0525 | 0.368 | 0.368 | 0.75 | 8.0 | I 81% |
| 25.1 | A | 0.0145 | 0.310 | 2.82 | 2.78 | 0.49 | 21.3 | I 82% |
| 25.4 | A | 0 | 0.0012 | 0.0082 | 0.0087 | 0.73 | 0.1 | I 79%, Zn 15% |
| 32.5 | A | 0 | 0.726 | 5.08 | 5.08 | 0.75 | 23.4 | I 86% |
| 37.7 | A | 0 | 0.0071 | 0.0499 | 0.0499 | 0.75 | 0.2 | I 75%, Zn 25% |
| 41.6 | A | 0.0419 | 1.73 | 14.0 | 12.1 | 0.59 | 34.9 | I 84% |
| 41.7 | A | 0.0034 | 0.358 | 2.66 | 4.42 | 0.68 | 12.7 | I 91% |
| 43.8 | A | 0 | 0.0029 | 0.0209 | 0.0209 | 0.71 | 0.1 | I 98% |
| 43.9 | A | 0.0015 | 0.120 | 0.905 | 0.920 | 0.66 | 2.4 | I 97% |
| 46.3 | A | 0 | 0.0230 | 0.163 | 0.118 | 0.73 | 0.3 | I 66%, Zn 34% |
| 46.3 | A | 0 | 0.0012 | 0.0107 | 0.0117 | 0.53 | 0.0 | I 66%, Zn 34% |
| 46.9 | A | 0 | 0.593 | 4.15 | 4.17 | 0.75 | 9.6 | I 79%, Zn 21% |
| 58.9 | A | 0.0003 | 0.0043 | 0.0419 | 0.0414 | 0.44 | 0.1 | I 70%, Zn 30% |
| 58.9 | A | 0 | 0.0003 | 0.0030 | 0.0030 | 0.36 | 0.0 | I 70%, Zn 30% |
| 63.0 | A | 0.0007 | 0.0961 | 0.705 | 0.704 | 0.69 | 0.9 | I 88% |
| 63.1 | A | 0.0003 | 0.0133 | 0.107 | 0.107 | 0.59 | 0.1 | I 87% |
| 63.9 | A | 0.0004 | 0.117 | 0.836 | 0.836 | 0.72 | 1.1 | I 98% |
| 64.7 | A | 0.0024 | 0.813 | 5.80 | 5.81 | 0.73 | 7.3 | I 96% |
| 64.8 | A | 0.0013 | 0.203 | 1.48 | 1.48 | 0.70 | 1.8 | I 97% |
| 65.0 | A | 0.0004 | 0.389 | 2.74 | 2.75 | 0.74 | 3.4 | I 97% |
| 66.1 | A | 0 | 0.0670 | 0.470 | 0.444 | 0.75 | 0.5 | I 85% |
| 66.3 | A | 0.0015 | 0.0567 | 0.465 | 0.472 | 0.58 | 0.6 | I 94% |
| 66.7 | A | 0.0005 | 0.256 | 1.81 | 2.07 | 0.73 | 2.4 | I 86% |
| 67.2 | A | 0.0003 | 0.446 | 3.14 | 2.63 | 0.74 | 3.1 | I 88% |
| 67.5 | A | 0 | 0.174 | 1.22 | 1.25 | 0.75 | 1.4 | I 81% |
| 68.1 | A | 0 | 1.33 | 9.29 | 8.73 | 0.75 | 9.9 | I 77% |
| 68.4 | A | 0.0002 | 0.0737 | 0.524 | 0.489 | 0.73 | 0.6 | I 81% |
| 68.8 | A | 0.0001 | 0.360 | 2.52 | 2.55 | 0.75 | 2.8 | I 79% |
| 69.2 | A | 0 | 0.0563 | 0.394 | 0.394 | 0.75 | 0.4 | I 82% |
| 69.4 | A | 0 | 0.0730 | 0.513 | 0.497 | 0.75 | 0.5 | I 79%, Fe 18% |
| 69.7 | A | 0.0002 | 0.290 | 2.04 | 2.12 | 0.74 | 2.3 | I 83% |
| 69.9 | A | 0.0001 | 0.186 | 1.31 | 1.42 | 0.74 | 1.5 | I 84% |
| 70.2 | A | 0.0001 | 1.38 | 9.66 | 8.86 | 0.75 | 9.5 | I 79% |
| 70.3 | A | 0 | 0.177 | 1.24 | 1.96 | 0.75 | 2.1 | I 85% |
| 70.9 | A | 0.0001 | 0.190 | 1.33 | 2.04 | 0.75 | 2.1 | I 86% |
| 71.0 | A | 0.0001 | 0.419 | 2.93 | 3.11 | 0.75 | 3.3 | I 86% |
| 71.8 | A | 0.0001 | 1.16 | 8.15 | 8.20 | 0.75 | 8.4 | I 93% |
| 72.1 | A | 0 | 0.247 | 1.73 | 1.75 | 0.75 | 1.8 | I 92% |
| 72.4 | A | 0.0001 | 0.874 | 6.12 | 6.11 | 0.75 | 6.2 | I 93% |
| 75.9 | A | 0 | 0.972 | 6.81 | 6.81 | 0.75 | 6.3 | I 82%, Zn 18% |
| 78.9 | A | 0.0115 | 0.227 | 2.11 | 2.11 | 0.48 | 1.8 | I 99% |
| 80.2 | A | 0.0041 | 0.0861 | 0.786 | 0.787 | 0.49 | 0.7 | I 99% |
| 80.5 | A | 0.0558 | 0.469 | 5.80 | 5.78 | 0.32 | 4.8 | I 99% |
| 81.9 | A | 0.0009 | 0.435 | 3.08 | 3.09 | 0.73 | 2.5 | I 99% |
| 84.7 | A | 0.0008 | 0.0216 | 0.188 | 0.188 | 0.53 | 0.1 | I 91% |
| 84.8 | A | 0.0004 | 0.0355 | 0.267 | 0.267 | 0.66 | 0.2 | I 91% |
| 86.0 | A | 0 | 0.240 | 1.68 | 1.69 | 0.75 | 1.2 | I 99% |
| 87.6 | A | 0 | 0.152 | 1.06 | 1.06 | 0.75 | 0.8 | I 99% |
| 99.3 | A | 0.0045 | 0.106 | 0.946 | 0.947 | 0.51 | 0.5 | I 76% |
| 100.0 | A | 0 | 0.0082 | 0.0576 | 0.0578 | 0.75 | 0.0 | I 76% |
| 100.6 | A | 0.0003 | 0.0015 | 0.0221 | 0.0238 | 0.26 | 0.0 | I 75%, Fe 18% |
| 101.2 | A | 0 | 0.0048 | 0.0344 | 0.0327 | 0.73 | 0.0 | I 75%, Fe 18% |
| 102.5 | A | 0.0009 | 0.0041 | 0.0694 | 0.0668 | 0.21 | 0.0 | I 77% |
| 103.1 | A | 0 | 0.0136 | 0.0966 | 0.0967 | 0.73 | 0.1 | I 78% |
| 116.3 | A | 0.325 | 0.117 | 15.4 | 15.4 | 0.02 | 6.6 | I 100% |
| 116.5 | A | 0.0074 | 0.146 | 1.35 | 1.35 | 0.48 | 0.6 | I 100% |
| 117.0 | A | 0.0017 | 0.0455 | 0.396 | 0.399 | 0.53 | 0.2 | I 100% |
| 117.2 | A | 0.360 | 0.927 | 22.7 | 22.7 | 0.14 | 9.6 | I 100% |
| 118.8 | A | 4.28 | 5.10 | 228 | 229 | 0.07 | 94.4 | I 99% |
| 120.2 | A | 0.0936 | 0.542 | 8.01 | 8.08 | 0.25 | 3.3 | I 99% |
| 121.0 | A | 3.35 | 14.2 | 250 | 250 | 0.21 | 100.0 | I 99% |
| 122.4 | A | 0.535 | 1.83 | 36.9 | 36.8 | 0.18 | 14.4 | I 98% |
| 122.8 | A | 0.0200 | 0.157 | 2.00 | 2.16 | 0.31 | 0.8 | I 98% |
| 124.4 | A | 0.0080 | 0.0695 | 0.848 | 0.539 | 0.33 | 0.2 | Ni 40%, Fe 32%, I 28%; stretches Ni–I |
| 125.6 | A | 0 | 0.0164 | 0.115 | 0.228 | 0.75 | 0.1 | Ni 37%, Fe 35%, I 28%; stretches Ni–I |
| 128.5 | A | 0 | 0.0133 | 0.0932 | 0.0742 | 0.75 | 0.0 | Ni 45%, Fe 30%, I 25%; stretches Ni–I |
| 129.7 | A | 0 | 0.0162 | 0.114 | 0.139 | 0.75 | 0.0 | Ni 45%, Fe 30%, I 25%; stretches Ni–I |
| 131.1 | A | 0.0001 | 0.108 | 0.761 | 0.764 | 0.75 | 0.3 | I 96% |
| 131.8 | A | 0.0012 | 0.0183 | 0.182 | 0.104 | 0.43 | 0.0 | I 85% |
| 131.8 | A | 0.0002 | 0.0070 | 0.0572 | 0.0630 | 0.58 | 0.0 | I 94% |
| 132.0 | A | 0.0044 | 0.0153 | 0.303 | 0.225 | 0.18 | 0.1 | I 37%, Fe 34%, Ni 28%; stretches Ni–I |
| 132.4 | A | 0.0037 | 0.0205 | 0.312 | 0.235 | 0.25 | 0.1 | Fe 39%, Ni 31%, I 30%; stretches Ni–I |
| 133.3 | A | 0.0026 | 0.0274 | 0.309 | 0.204 | 0.36 | 0.1 | Ni 72%, I 25%; stretches Ni–I |
| 133.6 | A | 0.0048 | 0.0216 | 0.368 | 0.292 | 0.21 | 0.1 | Ni 61%, I 25%; stretches Ni–I |
| 134.0 | A | 0 | 0.0162 | 0.114 | 0.240 | 0.74 | 0.1 | Ni 42%, Fe 35%, I 23%; stretches Ni–I |
| 134.2 | A | 0 | 0.0050 | 0.0354 | 0.247 | 0.74 | 0.1 | Fe 40%, Ni 35%, I 24%; stretches Ni–I |
| 137.5 | A | 0.0007 | 0.0128 | 0.121 | 0.300 | 0.47 | 0.1 | Ni 39%, Fe 32%, I 29%; stretches Ni–I |
| 138.2 | A | 0.0004 | 0.0091 | 0.0809 | 0.202 | 0.51 | 0.1 | Ni 40%, Fe 31%, I 29%; stretches Ni–I |
| 139.1 | A | 0.0024 | 0.0203 | 0.249 | 0.340 | 0.32 | 0.1 | Ni 61%, I 25%; stretches Ni–I |
| 139.7 | A | 0.0027 | 0.0312 | 0.342 | 0.300 | 0.38 | 0.1 | Ni 61%, I 26%; stretches Ni–I |
| 141.1 | A | 0.0003 | 0.0349 | 0.259 | 0.267 | 0.68 | 0.1 | Fe 55%, I 30%, Ni 15% |
| 141.5 | A | 0.0007 | 0.0484 | 0.371 | 0.336 | 0.64 | 0.1 | Fe 54%, I 32% |
| 153.4 | A | 0 | 0.0029 | 0.0206 | 0.0225 | 0.75 | 0.0 | Zn 61%, I 39%; stretches Zn–I |
| 154.0 | A | 0 | 0.0020 | 0.0145 | 0.586 | 0.73 | 0.2 | Zn 60%, I 40%; stretches Zn–I |
| 167.9 | A | 0 | 0.0023 | 0.0162 | 0.0713 | 0.74 | 0.0 | Zn 58%, I 42%; stretches Zn–I |
| 167.9 | A | 0.0001 | 0.0009 | 0.0110 | 0.0345 | 0.31 | 0.0 | Zn 58%, I 42%; stretches Zn–I |
| 174.3 | A | 0.0038 | 0.0428 | 0.471 | 0.343 | 0.38 | 0.1 | Ni 40%, Zn 23%, Fe 21%; stretches Ni–I |
| 175.3 | A | 0.0015 | 0.100 | 0.770 | 0.690 | 0.64 | 0.1 | Zn 49%, I 21%, Ni 20%; stretches Zn–I |
| 175.8 | A | 0.0285 | 0.895 | 7.55 | 3.05 | 0.55 | 0.6 | Zn 58%, I 33%; stretches Zn–I |
| 176.4 | A | 0.0001 | 0.0106 | 0.0784 | 0.619 | 0.69 | 0.1 | Zn 51%, I 21%, Ni 16%; stretches Zn–I |
| 177.3 | A | 0 | 0.0835 | 0.585 | 0.814 | 0.75 | 0.2 | Ni 40%, Zn 23%, Fe 23%; stretches Ni–I |
| 179.9 | A | 0 | 0.0539 | 0.379 | 1.19 | 0.74 | 0.2 | Ni 42%, Fe 35%; stretches Ni–I |
| 180.2 | A | 0.0003 | 0.143 | 1.02 | 1.23 | 0.73 | 0.2 | Ni 43%, Fe 28%, I 16%; stretches Ni–I |
| 184.3 | A | 0.0005 | 0.180 | 1.28 | 1.49 | 0.73 | 0.3 | Fe 43%, Zn 24%, I 18% |
| 184.6 | A | 0.0046 | 0.160 | 1.33 | 1.35 | 0.57 | 0.3 | Fe 42%, Zn 23%, I 18% |
| 185.8 | A | 0.0003 | 0.209 | 1.48 | 2.24 | 0.74 | 0.4 | Fe 49%, Ni 22%, I 17% |
| 187.8 | A | 0.281 | 0.0613 | 13.1 | 11.8 | 0.01 | 2.2 | Zn 70%, I 27%; stretches Zn–I |
| 192.4 | A | 0.0006 | 0.139 | 1.00 | 0.907 | 0.71 | 0.2 | Fe 52%, I 19% |
| 194.4 | A | 0 | 0.0019 | 0.0137 | 0.0294 | 0.73 | 0.0 | Zn 71%, I 27%; stretches Zn–I |
| 194.5 | A | 0 | 0.0109 | 0.0766 | 0.159 | 0.75 | 0.0 | Zn 69%, I 27%; stretches Zn–I |
| 196.7 | A | 0.0001 | 0.0268 | 0.192 | 0.812 | 0.72 | 0.1 | Fe 57%, Ni 23%, I 19% |
| 210.0 | A | 0.0002 | 0.0003 | 0.0098 | 0.0342 | 0.11 | 0.0 | Zn 72%, I 23%; stretches Zn–I |

The Raman tensors are static ones, which hold for a laser well below the crystal's electronic transitions. On its k-mesh, r²SCAN+rVV10+U gives a gap of 1.92 eV and a smallest direct gap of 2.14 eV. The HSE06 run for the field gives a gap of 2.40 eV on its own mesh. The laser's 2.33 eV lies within the range of these gaps, so the light may be absorbed, and the scattering may be resonant or nearly so.

These gaps are only a guide to where absorption starts, since semilocal functionals tend to make gaps too small, a k-mesh can miss the band edges, and excitons are left out. The modes' frequencies and symmetries don't depend on the laser, but the strengths are those of scattering far from resonance, and a spectrum measured with this laser may have different ones.

A band gap doesn't give the energies of any transitions within the d shell of Fe and the d shell of Ni, which can lie below it. One near the laser's energy could change the lines' strengths.

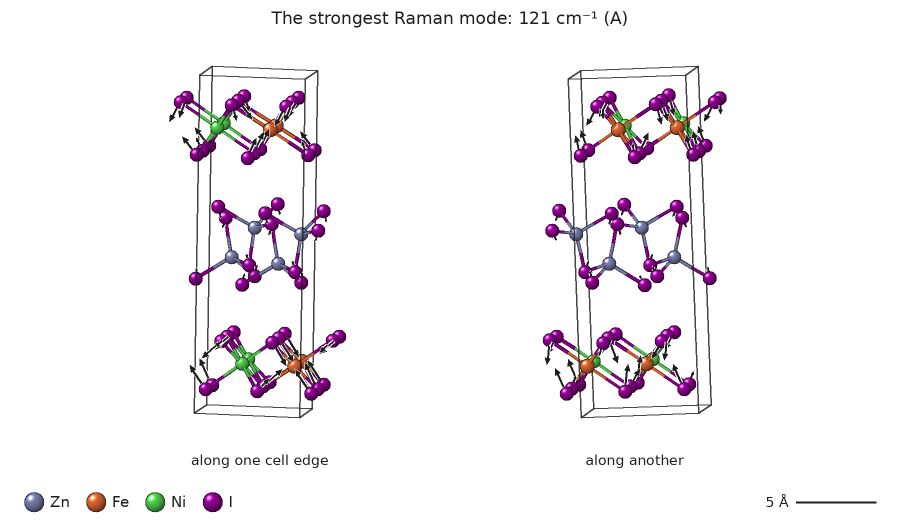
The strongest Raman mode of ordering F3-15 (P1), at 121 cm⁻¹ (A). Its kinetic energy and motion: I 99%. The arrows give the atoms' displacements, much enlarged and seen along two edges of the cell. Those under 15% of the largest are left out.

With each line a Lorentzian of 6 cm⁻¹, an assumed width, the spectrum's peaks are as follows, in % of the tallest.

| cm⁻¹ | Height |
| --- | --- |
| 14 | 14.8 |
| 25 | 15.2 |
| 32 | 17.4 |
| 42 | 29.4 |
| 70 | 28.1 |
| 120 | 100.0 |
| 176 | 1.2 |
| 187 | 1.9 |

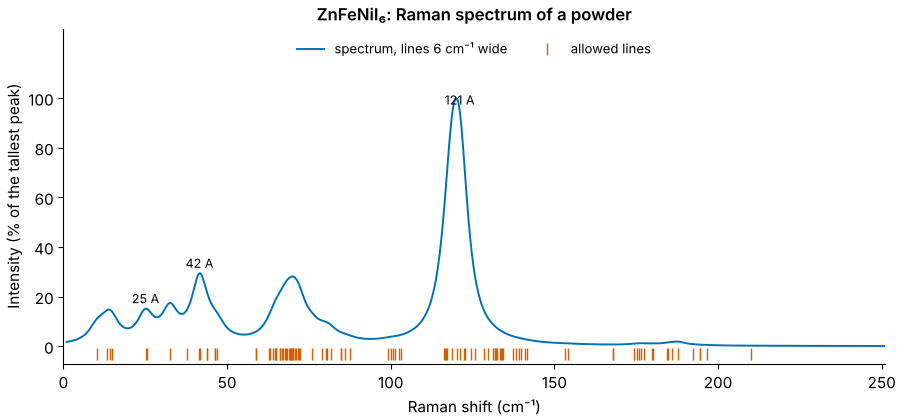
The Stokes Raman spectrum of a powder of ordering F3-15 (P1), for a laser at 532 nm and 300 K, with resonance left out, with an assumed width of 6 cm⁻¹. The ticks mark every real line that symmetry allows.

### Error bars

Strong modes were repeated from a mesh of 3×3×1, which returned:

| cm⁻¹ | Symmetry | Q | At +Q | At −Q |
| --- | --- | --- | --- | --- |
| 121.0 | A | 1.0475 | 4.958804 4.914349 3.843136 -0.001708 -0.001255 0.042271 | 4.981314 4.919550 3.936300 -0.000125 -0.001573 0.040578 |
| 70.2 | A | 1.2087 | 4.978568 4.917681 3.880769 -0.000602 -0.001562 0.044023 | 4.961540 4.915308 3.898333 -0.001403 -0.001411 0.039115 |

For the mode at 121 cm⁻¹ (A), the tensor above, which is averaged over the symmetry, has a summed square of 19.54 Å⁴/amu. Times (8πQ/V)², with V = 1212.87 Å³, that is 0.009204 for the change in ε∞. The repeat gives 0.009224, which differs by 1%, rounded up. For the mode at 70 cm⁻¹ (A), the tensor above, which is averaged over the symmetry, has a summed square of 0.9197 Å⁴/amu. Times (8πQ/V)², with V = 1212.87 Å³, that is 0.0005769 for the change in ε∞. The repeat gives 0.0006536, which differs by 14%, rounded up. So the strengths aren't converged with the k-points, and may be off by more than this. The order of the strongest lines isn't certain.

The error bars are numerical, and rounded up. They leave out the functional's own error, which is usually the larger, and all effects of temperature.

```
Our DFT code, r²SCAN+U with spin, the Raman tensors by third-order perturbation theory, which weren't used: 36 atoms (P1 at rest), 5×5×2 k-points as a start, which the program refines itself where it can, 561 eV, 25.7 min on one NVIDIA H100 GPU
Our DFT code, HSE06 with spin, ε∞ of a frozen mode: 36 atoms (P1 at rest), 2×2×1 k-points, 429 eV, 38 s (median of 210 runs) on one NVIDIA H100 GPU
Our DFT code, HSE06 with spin, ε∞ of a frozen mode, from a finer mesh: 36 atoms (P1 at rest), 3×3×1 k-points, 429 eV, 72 s (median of 4 runs) on one NVIDIA H100 GPU
```

### Limits

The polarisability is the static one. Widths are assumed, and overtones and longitudinal lines are left out.

## Raman spectra of a single crystal: polymorph F3 of ZnFeNiI6

### Ordering F3-15 (P1)

It stands for 76% of the polymorph at 300 K. Its modes are its own, so what follows isn't averaged with other orderings.

The modes are from r²SCAN+rVV10 with a Hubbard U of 3.44 eV on Fe and 4.02 eV on Ni, and the response to a field from HSE06, in our DFT code. The log of the vibrations tells of the spins and the U.

A single crystal shows a mode's Raman tensor entry by entry. With the laser polarised along i and the analyser along j, a line's area goes as the square of the entry ij, summed over a degenerate mode's partners, times (ν₀ − ν)⁴ (n + 1)/ν, as in a powder. The tensors are those calculated for the Raman spectrum, in the Cartesian axes of the relaxed cell, and are printed in its log.

The largest area is that of the mode at 121 cm⁻¹ (A) in the geometry zz, where the squared entry is 18.5209 Å⁴/amu. With that as 100, at 532 nm and 300 K, the areas are:

| cm⁻¹ | Symmetry | xx | yy | zz | yz | xz | xy |
| --- | --- | --- | --- | --- | --- | --- | --- |
| 10.2 | A | 0.3 | 3.2 | 0.5 | 0.0 | 0.0 | 4.8 |
| 13.4 | A | 0.7 | 0.9 | 0.0 | 0.4 | 0.9 | 2.7 |
| 14.3 | A | 2.8 | 3.1 | 0.0 | 0.0 | 0.0 | 1.1 |
| 14.7 | A | 3.0 | 2.8 | 0.0 | 0.9 | 0.3 | 1.0 |
| 25.1 | A | 1.2 | 0.0 | 22.2 | 0.0 | 0.0 | 1.2 |
| 25.4 | A | 0.0 | 0.0 | 0.0 | 0.0 | 0.0 | 0.0 |
| 32.5 | A | 0.0 | 0.0 | 0.0 | 11.2 | 3.9 | 0.0 |
| 37.7 | A | 0.0 | 0.0 | 0.0 | 0.1 | 0.0 | 0.0 |
| 41.6 | A | 4.2 | 0.3 | 41.7 | 0.1 | 0.2 | 1.6 |
| 41.7 | A | 0.4 | 0.0 | 3.5 | 0.7 | 2.0 | 0.2 |
| 43.8 | A | 0.0 | 0.0 | 0.0 | 0.0 | 0.0 | 0.0 |
| 43.9 | A | 0.2 | 0.2 | 2.3 | 0.0 | 0.0 | 0.1 |
| 46.3 | A | 0.3 | 0.1 | 0.0 | 0.0 | 0.0 | 0.1 |
| 46.3 | A | 0.0 | 0.0 | 0.0 | 0.0 | 0.0 | 0.0 |
| 46.9 | A | 4.7 | 4.8 | 0.0 | 0.0 | 0.0 | 1.4 |
| 58.9 | A | 0.0 | 0.0 | 0.0 | 0.0 | 0.0 | 0.0 |
| 58.9 | A | 0.0 | 0.0 | 0.0 | 0.0 | 0.0 | 0.0 |
| 63.0 | A | 0.7 | 0.4 | 0.0 | 0.0 | 0.0 | 0.0 |
| 63.1 | A | 0.0 | 0.0 | 0.0 | 0.1 | 0.0 | 0.0 |
| 63.9 | A | 0.7 | 0.4 | 0.0 | 0.0 | 0.0 | 0.1 |
| 64.7 | A | 4.5 | 3.9 | 0.2 | 0.1 | 0.2 | 0.0 |
| 64.8 | A | 1.0 | 0.5 | 0.0 | 0.0 | 0.0 | 0.4 |
| 65.0 | A | 0.6 | 0.4 | 0.0 | 0.5 | 1.1 | 0.0 |
| 66.1 | A | 0.0 | 0.0 | 0.0 | 0.1 | 0.3 | 0.0 |
| 66.3 | A | 0.4 | 0.1 | 0.0 | 0.0 | 0.1 | 0.0 |
| 66.7 | A | 0.1 | 0.0 | 0.0 | 0.5 | 0.7 | 0.2 |
| 67.2 | A | 0.2 | 0.2 | 0.4 | 0.5 | 0.4 | 1.1 |
| 67.5 | A | 0.0 | 0.1 | 0.2 | 0.4 | 0.1 | 0.2 |
| 68.1 | A | 1.9 | 1.8 | 7.4 | 0.2 | 0.0 | 1.0 |
| 68.4 | A | 0.1 | 0.0 | 0.4 | 0.0 | 0.1 | 0.0 |
| 68.8 | A | 1.4 | 0.0 | 1.4 | 0.0 | 0.0 | 0.4 |
| 69.2 | A | 0.0 | 0.0 | 0.0 | 0.0 | 0.2 | 0.0 |
| 69.4 | A | 0.1 | 0.0 | 0.2 | 0.1 | 0.1 | 0.1 |
| 69.7 | A | 0.9 | 0.0 | 0.5 | 0.6 | 0.2 | 0.0 |
| 69.9 | A | 0.2 | 0.1 | 0.3 | 0.5 | 0.0 | 0.2 |
| 70.2 | A | 5.4 | 0.1 | 7.1 | 0.0 | 0.0 | 0.4 |
| 70.3 | A | 0.3 | 0.0 | 0.1 | 0.0 | 0.0 | 0.6 |
| 70.9 | A | 0.1 | 0.0 | 0.1 | 0.6 | 0.2 | 0.0 |
| 71.0 | A | 0.4 | 0.0 | 0.1 | 0.2 | 0.7 | 0.9 |
| 71.8 | A | 0.0 | 0.0 | 0.1 | 0.2 | 0.2 | 4.9 |
| 72.1 | A | 0.1 | 0.0 | 0.1 | 0.3 | 0.5 | 0.3 |
| 72.4 | A | 0.9 | 0.2 | 0.1 | 0.1 | 0.2 | 3.1 |
| 75.9 | A | 0.0 | 0.0 | 0.0 | 1.0 | 3.1 | 0.0 |
| 78.9 | A | 0.0 | 0.2 | 0.3 | 0.0 | 0.0 | 0.8 |
| 80.2 | A | 0.0 | 0.1 | 0.0 | 0.2 | 0.1 | 0.1 |
| 80.5 | A | 1.1 | 0.9 | 0.2 | 0.0 | 0.0 | 1.6 |
| 81.9 | A | 0.0 | 0.0 | 0.0 | 1.6 | 0.0 | 0.0 |
| 84.7 | A | 0.0 | 0.0 | 0.0 | 0.0 | 0.0 | 0.1 |
| 84.8 | A | 0.0 | 0.0 | 0.0 | 0.1 | 0.0 | 0.0 |
| 86.0 | A | 0.5 | 0.1 | 0.2 | 0.0 | 0.0 | 0.4 |
| 87.6 | A | 0.0 | 0.0 | 0.0 | 0.1 | 0.4 | 0.0 |
| 99.3 | A | 0.3 | 0.0 | 0.0 | 0.0 | 0.0 | 0.2 |
| 100.0 | A | 0.0 | 0.0 | 0.0 | 0.0 | 0.0 | 0.0 |
| 100.6 | A | 0.0 | 0.0 | 0.0 | 0.0 | 0.0 | 0.0 |
| 101.2 | A | 0.0 | 0.0 | 0.0 | 0.0 | 0.0 | 0.0 |
| 102.5 | A | 0.0 | 0.0 | 0.0 | 0.0 | 0.0 | 0.0 |
| 103.1 | A | 0.0 | 0.0 | 0.0 | 0.0 | 0.0 | 0.0 |
| 116.3 | A | 1.5 | 1.4 | 2.9 | 0.0 | 0.0 | 0.1 |
| 116.5 | A | 0.0 | 0.0 | 0.1 | 0.2 | 0.1 | 0.0 |
| 117.0 | A | 0.0 | 0.0 | 0.0 | 0.0 | 0.1 | 0.0 |
| 117.2 | A | 8.0 | 0.5 | 0.6 | 0.0 | 0.0 | 0.3 |
| 118.8 | A | 4.1 | 22.0 | 63.2 | 0.0 | 0.0 | 0.7 |
| 120.2 | A | 0.1 | 0.0 | 2.5 | 0.4 | 0.0 | 0.0 |
| 121.0 | A | 5.1 | 0.3 | 100.0 | 0.0 | 0.0 | 0.0 |
| 122.4 | A | 0.6 | 0.3 | 14.1 | 0.0 | 0.0 | 0.0 |
| 122.8 | A | 0.0 | 0.0 | 0.5 | 0.1 | 0.1 | 0.0 |
| 124.4 | A | 0.0 | 0.0 | 0.3 | 0.0 | 0.0 | 0.0 |
| 125.6 | A | 0.0 | 0.0 | 0.0 | 0.0 | 0.0 | 0.0 |
| 128.5 | A | 0.0 | 0.0 | 0.0 | 0.0 | 0.0 | 0.0 |
| 129.7 | A | 0.0 | 0.0 | 0.0 | 0.0 | 0.0 | 0.0 |
| 131.1 | A | 0.0 | 0.0 | 0.0 | 0.0 | 0.1 | 0.0 |
| 131.8 | A | 0.0 | 0.0 | 0.1 | 0.0 | 0.0 | 0.0 |
| 131.8 | A | 0.0 | 0.0 | 0.0 | 0.0 | 0.0 | 0.0 |
| 132.0 | A | 0.0 | 0.0 | 0.1 | 0.0 | 0.0 | 0.0 |
| 132.4 | A | 0.0 | 0.0 | 0.1 | 0.0 | 0.0 | 0.0 |
| 133.3 | A | 0.0 | 0.0 | 0.1 | 0.0 | 0.0 | 0.0 |
| 133.6 | A | 0.0 | 0.0 | 0.1 | 0.0 | 0.0 | 0.0 |
| 134.0 | A | 0.0 | 0.0 | 0.0 | 0.0 | 0.0 | 0.0 |
| 134.2 | A | 0.0 | 0.0 | 0.0 | 0.0 | 0.0 | 0.0 |
| 137.5 | A | 0.0 | 0.0 | 0.0 | 0.0 | 0.0 | 0.0 |
| 138.2 | A | 0.0 | 0.0 | 0.0 | 0.0 | 0.0 | 0.0 |
| 139.1 | A | 0.0 | 0.0 | 0.1 | 0.0 | 0.0 | 0.0 |
| 139.7 | A | 0.0 | 0.0 | 0.1 | 0.0 | 0.0 | 0.0 |
| 141.1 | A | 0.0 | 0.0 | 0.0 | 0.0 | 0.0 | 0.0 |
| 141.5 | A | 0.0 | 0.0 | 0.1 | 0.0 | 0.0 | 0.0 |
| 153.4 | A | 0.0 | 0.0 | 0.0 | 0.0 | 0.0 | 0.0 |
| 154.0 | A | 0.0 | 0.0 | 0.0 | 0.0 | 0.0 | 0.0 |
| 167.9 | A | 0.0 | 0.0 | 0.0 | 0.0 | 0.0 | 0.0 |
| 167.9 | A | 0.0 | 0.0 | 0.0 | 0.0 | 0.0 | 0.0 |
| 174.3 | A | 0.0 | 0.0 | 0.1 | 0.0 | 0.0 | 0.0 |
| 175.3 | A | 0.0 | 0.0 | 0.0 | 0.1 | 0.0 | 0.0 |
| 175.8 | A | 0.1 | 0.0 | 1.6 | 0.0 | 0.0 | 0.1 |
| 176.4 | A | 0.0 | 0.0 | 0.0 | 0.0 | 0.0 | 0.0 |
| 177.3 | A | 0.0 | 0.0 | 0.0 | 0.0 | 0.1 | 0.0 |
| 179.9 | A | 0.0 | 0.0 | 0.0 | 0.0 | 0.0 | 0.0 |
| 180.2 | A | 0.0 | 0.0 | 0.0 | 0.0 | 0.1 | 0.0 |
| 184.3 | A | 0.0 | 0.0 | 0.0 | 0.0 | 0.1 | 0.0 |
| 184.6 | A | 0.0 | 0.0 | 0.0 | 0.0 | 0.1 | 0.0 |
| 185.8 | A | 0.0 | 0.0 | 0.0 | 0.0 | 0.1 | 0.0 |
| 187.8 | A | 0.6 | 0.5 | 1.2 | 0.0 | 0.0 | 0.0 |
| 192.4 | A | 0.0 | 0.0 | 0.0 | 0.0 | 0.1 | 0.0 |
| 194.4 | A | 0.0 | 0.0 | 0.0 | 0.0 | 0.0 | 0.0 |
| 194.5 | A | 0.0 | 0.0 | 0.0 | 0.0 | 0.0 | 0.0 |
| 196.7 | A | 0.0 | 0.0 | 0.0 | 0.0 | 0.0 | 0.0 |
| 210.0 | A | 0.0 | 0.0 | 0.0 | 0.0 | 0.0 | 0.0 |

The polar modes' values are for transverse waves, and a geometry that makes a longitudinal or an oblique wave would shift them.

The Raman tensors are static ones, which hold for a laser well below the crystal's electronic transitions. On its k-mesh, r²SCAN+rVV10+U gives a gap of 1.92 eV and a smallest direct gap of 2.14 eV. The HSE06 run for the field gives a gap of 2.40 eV on its own mesh. The laser's 2.33 eV lies within the range of these gaps, so the light may be absorbed, and the scattering may be resonant or nearly so.

These gaps are only a guide to where absorption starts, since semilocal functionals tend to make gaps too small, a k-mesh can miss the band edges, and excitons are left out. The modes' frequencies and symmetries don't depend on the laser, but the strengths are those of scattering far from resonance, and a spectrum measured with this laser may have different ones.

A band gap doesn't give the energies of any transitions within the d shell of Fe and the d shell of Ni, which can lie below it. One near the laser's energy could change the lines' strengths.

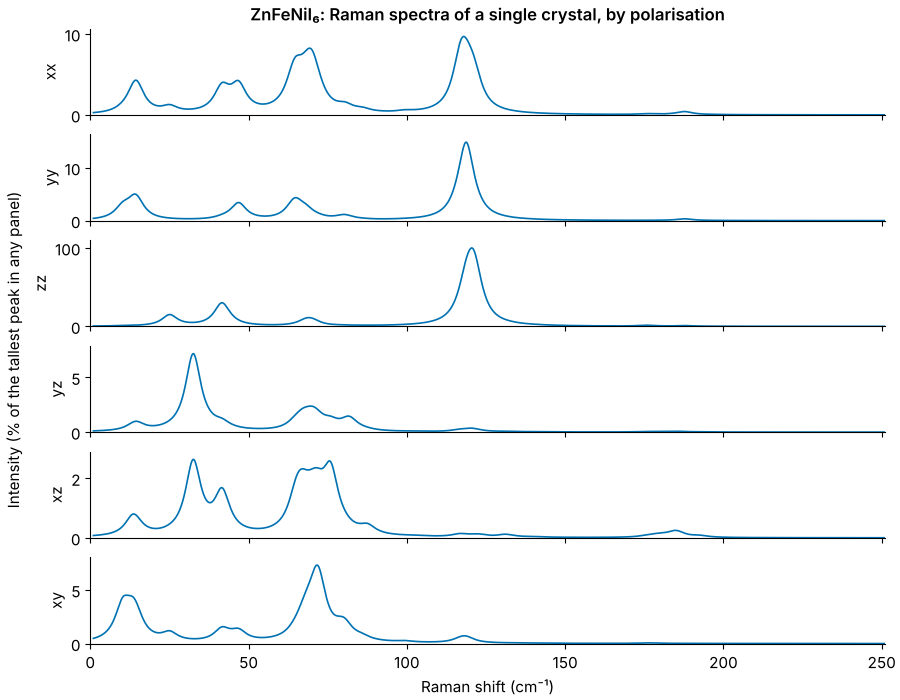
The Raman spectra of a single crystal of ordering F3-15 (P1) at 532 nm and 300 K, with resonance left out. Each panel's two letters are the Cartesian axes along which the incoming and the scattered light are polarised, and each has its own scale. Lines are drawn 6 cm⁻¹ wide.

## Isotope shifts of the vibrations: polymorph F3 of ZnFeNiI6

### Ordering F3-15 (P1)

It stands for 76% of the polymorph at 300 K. Its modes are its own, so what follows isn't averaged with other orderings.

The modes are from r²SCAN+rVV10 with a Hubbard U of 3.44 eV on Fe and 4.02 eV on Ni, in our DFT code. The log of the vibrations tells of the spins and the U.

Changing an isotope changes the masses and leaves the force constants alone, so the shifts show which atoms each line belongs to. The dynamical matrix was built again from the force constants that were calculated for the vibrations at Γ, with each of the elements below in turn given another mass, and modes were paired by the overlap of their eigenvectors. A star marks a pair whose squared overlap is under 0.7, where the new mass mixes neighbouring modes and the shift means little. The masses are physical constants.

| Element | Usual mass (amu) | Substituted mass (amu) |
| --- | --- | --- |
| Fe | 55.845 | 56.935 |
| Ni | 58.693 | 61.928 |
| Zn | 65.380 | 67.925 |

| cm⁻¹ | Symmetry | Fe's share (%), and shift with ⁵⁷Fe (cm⁻¹) | Ni's share (%), and shift with ⁶²Ni (cm⁻¹) | Zn's share (%), and shift with ⁶⁸Zn (cm⁻¹) |
| --- | --- | --- | --- | --- |
| 10.2 | A | 3, 0.00 | 3, -0.01 | 14, -0.03 |
| 13.4 | A | 9, -0.01 | 10, -0.04 | 0, 0.00 |
| 14.3 | A | 3, 0.00 | 3, -0.01 | 12, -0.03 |
| 14.7 | A | 9, -0.01 | 10, -0.04 | 0, 0.00 |
| 25.1 | A | 7, -0.02 | 8, -0.05 | 3, -0.02 |
| 25.4 | A | 3, -0.01 | 3, -0.02 | 15, -0.07 |
| 32.5 | A | 0, 0.00 | 0, 0.00 | 14, -0.09 |
| 37.7 | A | 0, 0.00 | 0, 0.00 | 25, -0.18 |
| 41.6 | A | 2, -0.01 | 2, -0.02 | 13, -0.11 |
| 41.7 | A | 0, 0.00 | 0, 0.00 | 9, -0.07 |
| 43.8 | A | 0, 0.00 | 0, 0.00 | 1, -0.01 |
| 43.9 | A | 0, 0.00 | 0, 0.00 | 2, -0.02 |
| 46.3 | A | 0, 0.00 | 0, 0.00 | 34, -0.30 |
| 46.3 | A | 0, 0.00 | 0, 0.00 | 34, -0.31 |
| 46.9 | A | 0, 0.00 | 0, 0.00 | 21, -0.19 |
| 58.9 | A | 0, 0.00 | 0, 0.00 | 30, -0.34 |
| 58.9 | A | 0, 0.00 | 0, 0.00 | 30, -0.34 |
| 63.0 | A | 0, 0.00 | 0, 0.00 | 12, -0.15 |
| 63.1 | A | 0, 0.00 | 0, 0.00 | 13, -0.16 |
| 63.9 | A | 0, 0.00 | 1, -0.01 | 1, -0.01 |
| 64.7 | A | 2, -0.02 | 0, -0.01 | 1, -0.01 |
| 64.8 | A | 2, -0.01 | 1, -0.02 | 0, -0.01 |
| 65.0 | A | 2, -0.01 | 0, -0.01 | 0, 0.00 |
| 66.1 | A | 7, -0.05 | 8, -0.15 | 0, 0.00 |
| 66.3 | A | 3, -0.02 | 3, -0.05 | 0, 0.00 |
| 66.7 | A | 8, -0.05 | 6, -0.11 | 0, 0.00 |
| 67.2 | A | 6, -0.04 | 5, -0.09 | 2, -0.02 |
| 67.5 | A | 10, -0.06 | 8, -0.14 | 1, -0.01 |
| 68.1 | A | 13, -0.09 | 1, -0.02 | 9, -0.14 |
| 68.4 | A | 11, -0.07 | 7, -0.14 | 1, -0.01 |
| 68.8 | A | 8, -0.05 | 10, -0.19 | 3, -0.03 |
| 69.2 | A | 10, -0.07 | 8, -0.17 | 0, 0.00 |
| 69.4 | A | 18, -0.12 | 3, -0.06 | 0, -0.01 |
| 69.7 | A | 13, -0.08 | 3, -0.07 | 1, -0.01 |
| 69.9 | A | 9, -0.06 | 7, -0.13 | 0, -0.01 |
| 70.2 | A | 6, -0.04 | 5, -0.10 | 9, -0.11 |
| 70.3 | A | 7, -0.05 | 8, -0.15 | 0, -0.01 |
| 70.9 | A | 10, -0.07 | 3, -0.07 | 0, 0.00 |
| 71.0 | A | 10, -0.06 | 4, -0.07 | 0, 0.00 |
| 71.8 | A | 2, -0.02 | 4, -0.09 | 1, -0.01 |
| 72.1 | A | 4, -0.03 | 3, -0.05 | 0, 0.00 |
| 72.4 | A | 4, -0.03 | 3, -0.06 | 0, 0.00 |
| 75.9 | A | 0, 0.00 | 0, 0.00 | 18, -0.26 |
| 78.9 | A | 1, -0.01 | 0, -0.01 | 0, 0.00 |
| 80.2 | A | 1, 0.00 | 0, -0.01 | 0, 0.00 |
| 80.5 | A | 1, 0.00 | 0, -0.01 | 0, 0.00 |
| 81.9 | A | 0, 0.00 | 0, -0.01 | 0, 0.00 |
| 84.7 | A | 0, 0.00 | 0, 0.00 | 9, -0.15 |
| 84.8 | A | 0, 0.00 | 0, 0.00 | 9, -0.15 |
| 86.0 | A | 0, 0.00 | 0, 0.00 | 0, -0.01 |
| 87.6 | A | 0, 0.00 | 0, 0.00 | 0, 0.00 |
| 99.3 | A | 11, -0.10 | 14, -0.39 | 0, 0.00 |
| 100.0 | A | 11, -0.11 | 13, -0.38 | 0, 0.00 |
| 100.6 | A | 18, -0.18 | 6, -0.18 | 0, 0.00 |
| 101.2 | A | 18, -0.18 | 6, -0.18 | 0, 0.00 |
| 102.5 | A | 15, -0.15 | 8, -0.23 | 0, 0.00 |
| 103.1 | A | 14, -0.15 | 8, -0.23 | 0, 0.00 |
| 116.3 | A | 0, 0.00 | 0, -0.01 | 0, 0.00 |
| 116.5 | A | 0, 0.00 | 0, -0.01 | 0, 0.00 |
| 117.0 | A | 0, 0.00 | 0, -0.01 | 0, 0.00 |
| 117.2 | A | 0, 0.00 | 0, 0.00 | 0, 0.00 |
| 118.8 | A | 0, 0.00 | 0, -0.01 | 0, 0.00 |
| 120.2 | A | 1, -0.01 | 1, -0.03 | 0, 0.00 |
| 121.0 | A | 0, 0.00 | 0, -0.01 | 0, 0.00 |
| 122.4 | A | 1, -0.02 | 1, -0.12 | 0, 0.00 |
| 122.8 | A | 1, -0.02 | 1, -0.08 | 0, 0.00 |
| 124.4 | A | 32, -0.40 | 40, -1.38 | 0, 0.00 |
| 125.6 | A | 35, -0.44 | 37, -1.40 | 0, 0.00 |
| 128.5 | A | 30, -0.37 | 45, -1.67 | 0, 0.00 |
| 129.7 | A | 30, -0.38 | 45, -1.70 | 0, 0.00 |
| 131.1 | A | 1, -0.03 | 1, -0.26* | 1, -0.03 |
| 131.8 | A | 6, 0.06* | 5, 0.04* | 4, -0.10 |
| 131.8 | A | 1, -0.04 | 1, 0.02* | 4, -0.11 |
| 132.0 | A | 34, -0.55* | 28, -0.90* | 1, -0.01 |
| 132.4 | A | 39, -0.45 | 31, -0.98* | 0, 0.00 |
| 133.3 | A | 3, -0.07* | 72, -2.60 | 0, 0.00 |
| 133.6 | A | 14, -0.32* | 61, -2.51* | 0, 0.00 |
| 134.0 | A | 35, -0.42* | 42, -1.21 | 0, 0.00 |
| 134.2 | A | 40, -0.37* | 35, -1.12 | 0, 0.00 |
| 137.5 | A | 32, -0.46 | 39, -1.96* | 0, 0.00 |
| 138.2 | A | 31, -0.45 | 40, -2.03* | 0, 0.00 |
| 139.1 | A | 14, -0.15 | 61, -1.68* | 0, 0.00 |
| 139.7 | A | 13, -0.14 | 61, -1.61* | 0, 0.00 |
| 141.1 | A | 55, -0.74 | 15, -0.52 | 0, 0.00 |
| 141.5 | A | 54, -0.72 | 15, -0.50 | 0, 0.00 |
| 153.4 | A | 0, 0.00 | 0, 0.00 | 61, -1.75 |
| 154.0 | A | 0, 0.00 | 0, 0.00 | 60, -1.73 |
| 167.9 | A | 0, 0.00 | 0, -0.01 | 58, -1.82 |
| 167.9 | A | 0, 0.00 | 0, -0.01 | 58, -1.82 |
| 174.3 | A | 21, -0.37 | 40, -2.25 | 23, -1.43 |
| 175.3 | A | 11, -0.20 | 20, -1.69* | 49, -2.02 |
| 175.8 | A | 3, -0.05 | 6, -0.21* | 58, -2.00 |
| 176.4 | A | 12, -0.21 | 16, -0.48* | 51, -1.05* |
| 177.3 | A | 23, -0.36 | 40, -1.10* | 23, -0.39 |
| 179.9 | A | 35, -0.63 | 42, -2.03* | 9, -0.45* |
| 180.2 | A | 28, -0.47 | 43, -2.02* | 13, -0.40* |
| 184.3 | A | 43, -0.90 | 16, -0.95* | 24, -1.41* |
| 184.6 | A | 42, -0.71 | 17, -0.48* | 23, -0.33* |
| 185.8 | A | 49, -0.75 | 22, -0.91 | 12, -0.15 |
| 187.8 | A | 2, -0.03 | 1, -0.03 | 70, -2.41* |
| 192.4 | A | 52, -0.96 | 14, -0.67 | 15, -1.02* |
| 194.4 | A | 1, -0.02 | 1, -0.05 | 71, -2.62 |
| 194.5 | A | 4, -0.05 | 1, -0.03 | 69, -1.99* |
| 196.7 | A | 57, -1.06 | 23, -1.11 | 1, -0.02 |
| 210.0 | A | 3, -0.06 | 2, -0.08 | 72, -2.83 |

For a small change of mass, or a mode that the element dominates, and unless the mode mixes with a near one of its own symmetry, a shift is close to ω[√(1 − s(1 − m/m′)) − 1], where m and m′ are the two masses and s is the element's share of the kinetic energy. That is exact for a diatomic molecule, and for any mode to first order in the change of mass. For the mode at 210 cm⁻¹ (A) with ⁶⁸Zn that is 210.0 × [√(1 − 0.721 × 0.0375) − 1] = -2.85 cm⁻¹, against -2.83 from the whole matrix. The shifts are harmonic, and leave out the change of volume and the disorder of a mixture of isotopes.

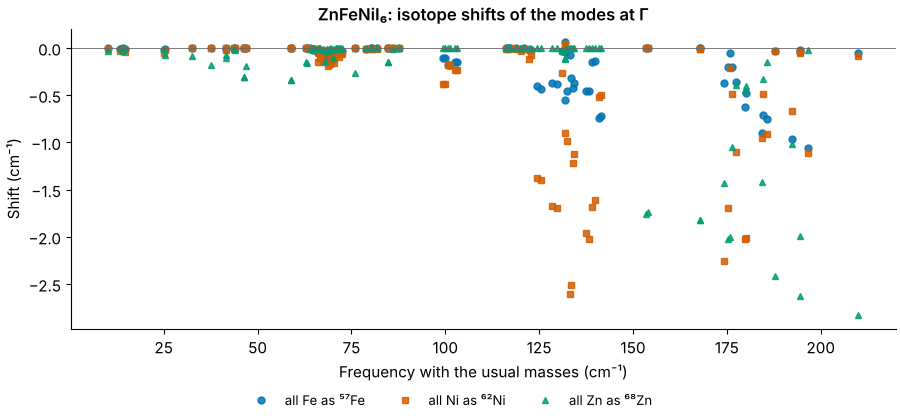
How far each real mode at Γ of ordering F3-15 (P1) moves when all atoms of one element are given another isotope's mass.

### Ordering F3-7 (Cm)

It stands for 23% of the polymorph at 300 K. Its modes are its own, so what follows isn't averaged with other orderings.

The modes are from r²SCAN+rVV10 with a Hubbard U of 3.44 eV on Fe and 4.02 eV on Ni, in our DFT code. The log of the vibrations tells of the spins and the U.

Changing an isotope changes the masses and leaves the force constants alone, so the shifts show which atoms each line belongs to. The dynamical matrix was built again from the force constants that were calculated for the vibrations at Γ, with each of the elements below in turn given another mass, and modes were paired by the overlap of their eigenvectors. A star marks a pair whose squared overlap is under 0.7, where the new mass mixes neighbouring modes and the shift means little. The masses are physical constants.

| Element | Usual mass (amu) | Substituted mass (amu) |
| --- | --- | --- |
| Fe | 55.845 | 56.935 |
| Ni | 58.693 | 61.928 |
| Zn | 65.380 | 67.925 |

| cm⁻¹ | Symmetry | Fe's share (%), and shift with ⁵⁷Fe (cm⁻¹) | Ni's share (%), and shift with ⁶²Ni (cm⁻¹) | Zn's share (%), and shift with ⁶⁸Zn (cm⁻¹) |
| --- | --- | --- | --- | --- |
| 10.1 | A′ | 4, 0.00 | 3, -0.01 | 13, -0.03 |
| 13.5 | A′ | 9, -0.01 | 10, -0.04 | 0, 0.00 |
| 14.2 | A″ | 2, 0.00 | 5, -0.02 | 11, -0.03 |
| 14.7 | A″ | 10, -0.01 | 7, -0.03 | 1, 0.00 |
| 25.2 | A′ | 7, -0.02 | 8, -0.06 | 3, -0.02 |
| 25.5 | A′ | 4, -0.01 | 3, -0.02 | 15, -0.07 |
| 32.5 | A″ | 0, 0.00 | 0, 0.00 | 14, -0.09 |
| 37.6 | A″ | 0, 0.00 | 0, 0.00 | 25, -0.18 |
| 41.6 | A′ | 1, -0.01 | 1, -0.01 | 12, -0.10 |
| 41.7 | A′ | 1, 0.00 | 1, -0.01 | 10, -0.08 |
| 43.7 | A′ | 0, 0.00 | 0, 0.00 | 2, -0.01 |
| 44.1 | A′ | 0, 0.00 | 0, 0.00 | 2, -0.02 |
| 46.2 | A″ | 0, 0.00 | 0, 0.00 | 34, -0.30 |
| 46.3 | A″ | 0, 0.00 | 0, 0.00 | 34, -0.31 |
| 46.8 | A″ | 0, 0.00 | 0, 0.00 | 21, -0.19 |
| 53.2 | A″ | 0, 0.00 | 0, 0.00 | 0, 0.00 |
| 58.9 | A″ | 0, 0.00 | 0, 0.00 | 30, -0.34 |
| 58.9 | A″ | 1, 0.00 | 0, 0.00 | 30, -0.34 |
| 62.0 | A″ | 1, 0.00 | 0, 0.00 | 0, 0.00 |
| 63.1 | A′ | 0, 0.00 | 0, 0.00 | 12, -0.16 |
| 63.3 | A′ | 0, 0.00 | 0, 0.00 | 13, -0.17 |
| 63.6 | A′ | 5, -0.03 | 0, 0.00 | 2, -0.02 |
| 64.7 | A′ | 12, -0.07 | 7, -0.13 | 0, 0.00 |
| 65.1 | A″ | 12, -0.08 | 5, -0.09 | 0, 0.00 |
| 65.4 | A′ | 2, -0.01 | 1, -0.03 | 0, 0.00 |
| 65.6 | A″ | 3, -0.02 | 1, -0.01 | 0, 0.00 |
| 66.8 | A″ | 22, -0.15 | 0, -0.01 | 1, -0.01 |
| 67.1 | A′ | 8, -0.05 | 5, -0.09 | 1, -0.01 |
| 67.4 | A″ | 5, -0.03 | 1, -0.02 | 0, 0.00 |
| 67.5 | A′ | 15, -0.10 | 2, -0.03 | 2, -0.03 |
| 67.9 | A′ | 3, -0.02 | 3, -0.05 | 6, -0.09 |
| 68.2 | A″ | 20, -0.13 | 1, -0.01 | 0, 0.00 |
| 69.2 | A′ | 7, -0.05 | 3, -0.10 | 12, -0.17 |
| 69.4 | A′ | 9, -0.06 | 7, -0.10 | 4, -0.02 |
| 69.9 | A″ | 1, -0.01 | 15, -0.30 | 0, 0.00 |
| 70.3 | A′ | 2, -0.02 | 2, -0.04 | 1, -0.02 |
| 70.7 | A″ | 2, -0.01 | 1, -0.02 | 0, 0.00 |
| 71.7 | A″ | 5, -0.03 | 13, -0.28 | 0, 0.00 |
| 71.8 | A′ | 15, -0.10 | 7, -0.15 | 1, -0.01 |
| 73.2 | A″ | 1, 0.00 | 6, -0.13 | 0, 0.00 |
| 73.3 | A′ | 2, -0.02 | 16, -0.32 | 1, -0.01 |
| 74.0 | A″ | 6, -0.04 | 11, -0.19 | 0, 0.00 |
| 75.9 | A′ | 0, 0.00 | 0, 0.00 | 18, -0.26 |
| 78.2 | A′ | 1, -0.01 | 0, -0.01 | 0, 0.00 |
| 79.2 | A″ | 1, -0.01 | 0, 0.00 | 0, 0.00 |
| 80.2 | A′ | 0, 0.00 | 0, -0.01 | 0, 0.00 |
| 82.8 | A″ | 0, 0.00 | 0, -0.01 | 0, 0.00 |
| 84.2 | A′ | 0, 0.00 | 0, -0.01 | 1, -0.02 |
| 84.8 | A′ | 0, 0.00 | 0, 0.00 | 8, -0.14 |
| 85.0 | A′ | 0, 0.00 | 0, 0.00 | 8, -0.13 |
| 86.6 | A′ | 0, 0.00 | 0, 0.00 | 0, -0.01 |
| 94.5 | A′ | 24, -0.23 | 2, -0.06 | 0, 0.00 |
| 97.6 | A′ | 17, -0.16 | 10, -0.28 | 0, 0.00 |
| 98.1 | A″ | 23, -0.22 | 2, -0.05 | 0, 0.00 |
| 103.2 | A′ | 8, -0.08 | 15, -0.43 | 0, 0.00 |
| 105.9 | A″ | 6, -0.07 | 10, -0.33 | 0, 0.00 |
| 106.8 | A′ | 10, -0.10 | 12, -0.37 | 0, 0.00 |
| 114.4 | A′ | 0, 0.00 | 0, -0.01 | 0, 0.00 |
| 117.0 | A″ | 0, 0.00 | 4, 0.16 | 0, 0.00 |
| 117.0 | A′ | 0, 0.00 | 0, 0.00 | 0, 0.00 |
| 117.6 | A′ | 0, 0.00 | 0, 0.00 | 0, 0.00 |
| 118.5 | A′ | 0, 0.00 | 0, 0.00 | 0, 0.00 |
| 118.5 | A″ | 0, 0.00 | 76, -2.64 | 0, 0.00 |
| 120.4 | A′ | 0, 0.00 | 0, -0.01 | 0, 0.00 |
| 121.0 | A″ | 1, -0.01 | 0, 0.00 | 0, 0.00 |
| 121.0 | A′ | 0, 0.00 | 0, 0.00 | 0, 0.00 |
| 123.3 | A′ | 0, 0.00 | 0, 0.00 | 0, 0.00 |
| 127.7 | A″ | 1, 0.00 | 79, -2.64 | 0, 0.00 |
| 128.2 | A″ | 73, -0.91 | 1, -0.03 | 0, 0.00 |
| 128.6 | A′ | 71, -0.89 | 6, -0.43* | 0, 0.00 |
| 130.9 | A′ | 8, -0.10 | 71, -2.40* | 0, 0.00 |
| 131.2 | A′ | 1, -0.02 | 3, 0.03 | 1, -0.03 |
| 131.8 | A″ | 0, 0.00 | 0, 0.00 | 5, -0.12 |
| 131.8 | A″ | 0, 0.00 | 0, 0.00 | 5, -0.12 |
| 132.1 | A′ | 29, -0.36 | 45, -1.70 | 0, 0.00 |
| 133.3 | A″ | 24, -0.33 | 55, -2.09 | 0, 0.00 |
| 134.5 | A′ | 14, -0.20 | 54, -2.01 | 0, 0.00 |
| 134.8 | A′ | 28, -0.37 | 38, -1.39 | 0, 0.00 |
| 135.2 | A′ | 33, -0.42 | 33, -1.28 | 0, 0.00 |
| 137.0 | A″ | 16, -0.24 | 64, -2.49 | 0, 0.00 |
| 138.2 | A″ | 63, -0.82 | 6, -0.17 | 0, 0.00 |
| 140.6 | A″ | 63, -0.84 | 10, -0.27 | 0, 0.00 |
| 140.8 | A′ | 12, -0.15 | 63, -2.19 | 0, 0.00 |
| 142.0 | A′ | 43, -0.57 | 21, -0.66 | 0, 0.00 |
| 142.3 | A″ | 35, -0.47 | 42, -1.45 | 0, 0.00 |
| 153.5 | A″ | 0, 0.00 | 0, 0.00 | 61, -1.76 |
| 154.2 | A″ | 0, 0.00 | 0, 0.00 | 60, -1.74 |
| 168.1 | A″ | 0, 0.00 | 0, 0.00 | 58, -1.82 |
| 168.2 | A″ | 0, 0.00 | 0, -0.01 | 58, -1.82 |
| 172.4 | A′ | 4, -0.07 | 77, -3.71 | 7, -0.46 |
| 175.5 | A′ | 2, -0.06 | 2, -0.12 | 64, -2.17 |
| 176.0 | A′ | 6, -0.15 | 6, -0.09 | 62, -2.18 |
| 176.2 | A′ | 10, -0.18 | 14, -1.10* | 54, -1.80 |
| 178.4 | A′ | 29, -0.47 | 35, -1.25 | 19, -0.41 |
| 179.2 | A′ | 51, -0.84 | 28, -1.15 | 8, -0.16 |
| 181.6 | A″ | 28, -0.48 | 60, -2.83 | 0, -0.01 |
| 182.9 | A′ | 24, -0.51 | 11, -0.68 | 42, -1.70 |
| 185.1 | A′ | 67, -1.12 | 7, -0.39 | 10, -0.47 |
| 187.9 | A′ | 3, -0.04 | 0, -0.01 | 70, -2.25 |
| 188.7 | A′ | 20, -0.34 | 35, -1.48 | 24, -0.67 |
| 188.8 | A″ | 68, -1.23 | 17, -0.78 | 1, -0.09 |
| 194.3 | A″ | 1, -0.01 | 0, -0.02 | 72, -2.61 |
| 194.5 | A″ | 1, -0.01 | 0, -0.01 | 72, -2.60 |
| 197.4 | A′ | 61, -1.15 | 16, -0.78 | 4, -0.16 |
| 210.1 | A′ | 4, -0.07 | 1, -0.07 | 71, -2.78 |

For a small change of mass, or a mode that the element dominates, and unless the mode mixes with a near one of its own symmetry, a shift is close to ω[√(1 − s(1 − m/m′)) − 1], where m and m′ are the two masses and s is the element's share of the kinetic energy. That is exact for a diatomic molecule, and for any mode to first order in the change of mass. For the mode at 172 cm⁻¹ (A′) with ⁶²Ni that is 172.4 × [√(1 − 0.769 × 0.0522) − 1] = -3.50 cm⁻¹, against -3.71 from the whole matrix. The shifts are harmonic, and leave out the change of volume and the disorder of a mixture of isotopes.

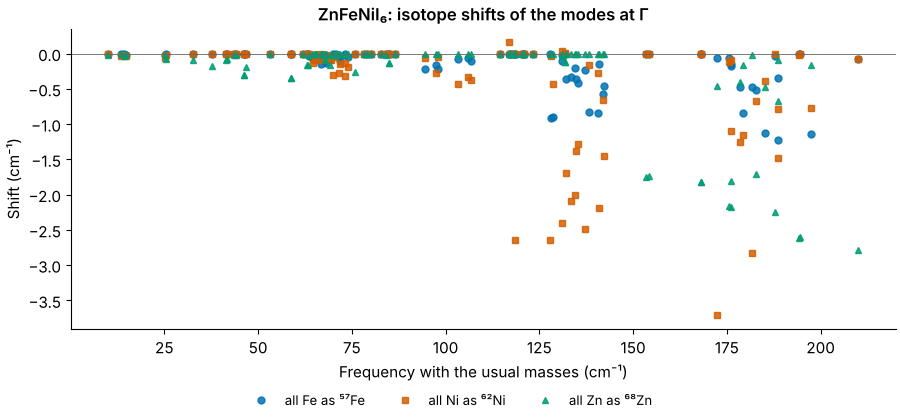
How far each real mode at Γ of ordering F3-7 (Cm) moves when all atoms of one element are given another isotope's mass.

## The vibrations under pressure: polymorph F3 of ZnFeNiI6

### Ordering F3-15 (P1)

It stands for 76% of the polymorph at 300 K. Its modes are its own, so what follows isn't averaged with other orderings.

The modes are from r²SCAN+rVV10 with a Hubbard U of 3.44 eV on Fe and 4.02 eV on Ni, in our DFT code. The log of the vibrations tells of the spins and the U.

Pressure shortens bonds and usually raises their frequencies, and a mode that falls instead may point to a coming distortion. The elastic constants and the atoms' shifts under strain, from strained cells, gave the cell and the atoms for a small pressure of each sign. Each of those cells then had its force constants calculated as the relaxed one had, by displacements of 0.015 Å in r²SCAN+rVV10 with a Hubbard U of 3.44 eV on Fe and 4.02 eV on Ni, in our DFT code.

### The squeezed cell

Its vectors, as rows in Å, are:

```
 8.0336   0.0058  -0.0025
 3.8784   7.0433  -0.0027
 0.9762   0.5788  21.1864
```

It returned this stress in GPa, positive in tension:

```
-0.1419   0.0014   0.0002
 0.0014  -0.1474   0.0003
 0.0002   0.0003  -0.1513
```

So its pressure is +0.1464 GPa from the relaxed cell's 0.0005, at a volume -1.20% from it. The largest force left on an atom is 3.5 meV/Å. Its displaced cells returned these forces in eV/Å, with the shifts in Å:

```
at rest
Fe1 -0.00156 -0.00023 -0.00024
Fe2 -0.00077 -0.00035 -0.00005
Fe3 0.00083 0.00011 0.00009
Fe4 0.00049 0.00072 -0.00009
Ni1 -0.00034 -0.00002 -0.00038
Ni2 -0.00025 0.00013 0.00018
Ni3 0.00015 0.00029 0.00107
Ni4 -0.00047 -0.00018 -0.00058
Zn1 0.00110 0.00045 -0.00216
Zn2 0.00118 0.00047 0.00198
Zn3 0.00100 0.00076 -0.00210
Zn4 0.00110 0.00077 0.00198
I1 -0.00002 0.00044 -0.00030
I2 -0.00091 -0.00008 0.00016
I3 0.00151 0.00090 0.00282
I4 0.00041 0.00008 -0.00058
I5 -0.00060 -0.00015 0.00114
I6 0.00120 -0.00014 0.00064
I7 -0.00037 -0.00045 0.00062
I8 0.00173 0.00103 -0.00279
I9 -0.00264 -0.00133 -0.00009
I10 -0.00240 -0.00165 0.00026
I11 -0.00075 -0.00041 -0.00068
I12 0.00047 0.00032 -0.00186
I13 0.00134 -0.00025 -0.00038
I14 0.00047 -0.00020 0.00007
I15 0.00175 0.00097 0.00284
I16 -0.00080 -0.00021 0.00005
I17 0.00030 0.00032 0.00174
I18 -0.00012 0.00022 0.00032
I19 0.00043 0.00018 0.00041
I20 0.00152 0.00092 -0.00288
I21 -0.00244 -0.00169 -0.00034
I22 -0.00256 -0.00137 0.00021
I23 0.00034 -0.00042 0.00002
I24 -0.00033 0.00003 -0.00112

Fe1 moved by 0.01500 0.00001 0.00000
Fe1 -0.06466 -0.00242 0.00662
Fe2 -0.00042 -0.00030 -0.00009
Fe3 0.01862 0.00040 0.00015
Fe4 0.00012 0.00069 -0.00012
Ni1 -0.00029 0.00024 -0.00053
Ni2 -0.00038 0.00942 0.00690
Ni3 0.00019 -0.00001 0.00112
Ni4 0.00044 -0.00836 -0.00474
Zn1 0.00102 0.00090 -0.00186
Zn2 0.00105 0.00036 0.00172
Zn3 0.00171 0.00067 -0.00205
Zn4 0.00097 0.00073 0.00196
I1 0.00286 -0.00056 -0.00029
I2 0.01214 0.00681 -0.01492
I3 0.00135 0.00071 0.00275
I4 0.00047 0.00007 -0.00055
I5 -0.00061 -0.00014 0.00115
I6 0.00119 -0.00012 0.00050
I7 0.00730 -0.00509 0.01007
I8 0.00175 0.00099 -0.00268
I9 -0.00259 -0.00136 -0.00009
I10 -0.00248 -0.00150 0.00041
I11 -0.00079 -0.00038 -0.00074
I12 0.01241 0.00637 -0.01562
I13 0.01004 -0.00580 0.01010
I14 -0.00067 -0.00034 -0.00005
I15 0.00143 0.00110 0.00235
I16 -0.00076 -0.00023 0.00012
I17 0.00028 0.00030 0.00193
I18 -0.00010 0.00022 0.00033
I19 0.00330 -0.00071 0.00042
I20 0.00150 0.00096 -0.00283
I21 -0.00249 -0.00164 -0.00049
I22 -0.00243 -0.00146 0.00025
I23 -0.00003 -0.00039 0.00005
I24 -0.00147 -0.00011 -0.00127

Fe1 moved by -0.01500 -0.00001 0.00000
Fe1 0.06151 0.00197 -0.00711
Fe2 -0.00111 -0.00039 -0.00002
Fe3 -0.01696 -0.00019 0.00002
Fe4 0.00087 0.00074 -0.00006
Ni1 -0.00038 -0.00027 -0.00023
Ni2 -0.00012 -0.00915 -0.00655
Ni3 0.00012 0.00059 0.00102
Ni4 -0.00138 0.00801 0.00358
Zn1 0.00118 0.00000 -0.00245
Zn2 0.00130 0.00058 0.00224
Zn3 0.00029 0.00086 -0.00215
Zn4 0.00122 0.00082 0.00201
I1 -0.00288 0.00131 -0.00039
I2 -0.01325 -0.00643 0.01448
I3 0.00166 0.00109 0.00289
I4 0.00035 0.00008 -0.00060
I5 -0.00060 -0.00015 0.00113
I6 0.00121 -0.00017 0.00078
I7 -0.00865 0.00462 -0.00941
I8 0.00171 0.00106 -0.00289
I9 -0.00268 -0.00130 -0.00008
I10 -0.00233 -0.00179 0.00012
I11 -0.00071 -0.00043 -0.00062
I12 -0.01218 -0.00627 0.01265
I13 -0.00672 0.00485 -0.01027
I14 0.00161 -0.00006 0.00020
I15 0.00207 0.00084 0.00333
I16 -0.00083 -0.00019 -0.00002
I17 0.00031 0.00035 0.00156
I18 -0.00014 0.00022 0.00030
I19 -0.00245 0.00120 0.00047
I20 0.00154 0.00088 -0.00294
I21 -0.00240 -0.00173 -0.00019
I22 -0.00270 -0.00128 0.00016
I23 0.00071 -0.00045 -0.00001
I24 0.00081 0.00017 -0.00098

Fe1 moved by 0.00724 0.01314 -0.00001
Fe1 -0.03388 -0.05742 0.00598
Fe2 -0.00058 -0.00007 -0.00010
Fe3 0.00953 -0.00482 0.00739
Fe4 0.00028 0.00084 -0.00003
Ni1 -0.00012 -0.00012 -0.00054
Ni2 0.00722 0.01407 0.00116
Ni3 -0.00001 -0.00009 0.00102
Ni4 -0.00705 0.00445 -0.00460
Zn1 0.00133 0.00108 -0.00212
Zn2 0.00108 0.00038 0.00190
Zn3 0.00138 0.00048 -0.00185
Zn4 0.00096 0.00073 0.00172
I1 -0.00030 0.01250 0.01100
I2 0.01165 0.00868 -0.01556
I3 0.00127 0.00086 0.00277
I4 0.00045 0.00011 -0.00048
I5 -0.00061 -0.00014 0.00116
I6 0.00120 -0.00014 0.00067
I7 -0.00014 0.00252 0.00002
I8 0.00171 0.00105 -0.00267
I9 -0.00262 -0.00139 -0.00021
I10 -0.00241 -0.00148 0.00034
I11 -0.00073 -0.00042 -0.00074
I12 0.01176 0.00839 -0.01621
I13 0.00148 0.00276 -0.00096
I14 -0.00017 -0.00107 -0.00019
I15 0.00168 0.00068 0.00237
I16 -0.00081 -0.00022 0.00004
I17 0.00027 0.00030 0.00194
I18 -0.00011 0.00021 0.00020
I19 0.00046 0.01092 0.01069
I20 0.00154 0.00089 -0.00282
I21 -0.00246 -0.00164 -0.00033
I22 -0.00247 -0.00150 0.00035
I23 0.00017 -0.00057 0.00009
I24 -0.00097 -0.00085 -0.00141

Fe1 moved by -0.00724 -0.01314 0.00001
Fe1 0.03075 0.05694 -0.00646
Fe2 -0.00095 -0.00063 -0.00001
Fe3 -0.00787 0.00503 -0.00722
Fe4 0.00070 0.00059 -0.00015
Ni1 -0.00055 0.00009 -0.00022
Ni2 -0.00773 -0.01380 -0.00080
Ni3 0.00032 0.00067 0.00112
Ni4 0.00611 -0.00481 0.00345
Zn1 0.00087 -0.00018 -0.00219
Zn2 0.00127 0.00057 0.00206
Zn3 0.00062 0.00105 -0.00235
Zn4 0.00124 0.00082 0.00225
I1 0.00016 -0.01078 -0.01096
I2 -0.01263 -0.00843 0.01508
I3 0.00174 0.00093 0.00287
I4 0.00038 0.00005 -0.00068
I5 -0.00060 -0.00016 0.00113
I6 0.00119 -0.00015 0.00061
I7 -0.00051 -0.00350 0.00130
I8 0.00175 0.00100 -0.00290
I9 -0.00265 -0.00127 0.00004
I10 -0.00240 -0.00182 0.00019
I11 -0.00076 -0.00039 -0.00061
I12 -0.01166 -0.00817 0.01327
I13 0.00111 -0.00318 0.00011
I14 0.00112 0.00066 0.00034
I15 0.00182 0.00125 0.00330
I16 -0.00078 -0.00020 0.00006
I17 0.00032 0.00034 0.00155
I18 -0.00014 0.00023 0.00045
I19 0.00050 -0.01137 -0.01050
I20 0.00150 0.00095 -0.00295
I21 -0.00243 -0.00174 -0.00035
I22 -0.00265 -0.00124 0.00006
I23 0.00052 -0.00028 -0.00005
I24 0.00030 0.00092 -0.00084

Fe1 moved by 0.00069 0.00041 0.01498
Fe1 0.00230 0.00122 -0.05910
Fe2 -0.00073 -0.00032 0.00068
Fe3 0.00168 0.00823 -0.01248
Fe4 0.00058 0.00057 0.00073
Ni1 -0.00016 0.00008 0.00037
Ni2 0.00602 -0.00347 -0.01117
Ni3 -0.00004 0.00042 0.00181
Ni4 -0.00521 -0.00309 -0.00973
Zn1 0.00147 0.00032 -0.00099
Zn2 0.00099 0.00040 0.00304
Zn3 0.00107 0.00116 -0.00094
Zn4 0.00095 0.00065 0.00305
I1 -0.00029 0.01138 0.01295
I2 -0.01173 -0.00673 0.01653
I3 0.00122 0.00072 0.00258
I4 0.00041 0.00008 -0.00082
I5 -0.00061 -0.00018 0.00086
I6 0.00116 -0.00012 0.00021
I7 0.00728 -0.00572 0.01374
I8 0.00192 0.00114 -0.00323
I9 -0.00244 -0.00117 -0.00077
I10 -0.00254 -0.00187 -0.00036
I11 -0.00079 -0.00043 -0.00095
I12 -0.01047 -0.00637 0.01446
I13 0.00973 -0.00588 0.01309
I14 0.00049 -0.00018 0.00290
I15 0.00156 0.00085 0.00250
I16 -0.00082 -0.00020 -0.00019
I17 0.00029 0.00034 0.00130
I18 -0.00012 0.00018 -0.00008
I19 0.00016 0.01038 0.01338
I20 0.00170 0.00103 -0.00331
I21 -0.00221 -0.00159 -0.00103
I22 -0.00282 -0.00138 -0.00042
I23 0.00031 -0.00049 -0.00043
I24 -0.00035 0.00005 0.00178

Fe1 moved by -0.00069 -0.00041 -0.01498
Fe1 -0.00545 -0.00168 0.05863
Fe2 -0.00081 -0.00038 -0.00079
Fe3 -0.00002 -0.00801 0.01266
Fe4 0.00040 0.00086 -0.00091
Ni1 -0.00051 -0.00011 -0.00113
Ni2 -0.00653 0.00374 0.01153
Ni3 0.00034 0.00016 0.00033
Ni4 0.00427 0.00274 0.00858
Zn1 0.00073 0.00057 -0.00332
Zn2 0.00136 0.00055 0.00091
Zn3 0.00092 0.00037 -0.00326
Zn4 0.00125 0.00090 0.00091
I1 0.00023 -0.00995 -0.01332
I2 0.01038 0.00686 -0.01643
I3 0.00179 0.00108 0.00306
I4 0.00041 0.00007 -0.00034
I5 -0.00060 -0.00012 0.00142
I6 0.00123 -0.00017 0.00107
I7 -0.00847 0.00510 -0.01276
I8 0.00155 0.00092 -0.00234
I9 -0.00283 -0.00149 0.00059
I10 -0.00227 -0.00143 0.00088
I11 -0.00071 -0.00038 -0.00041
I12 0.01095 0.00673 -0.01797
I13 -0.00659 0.00511 -0.01361
I14 0.00045 -0.00023 -0.00274
I15 0.00194 0.00108 0.00318
I16 -0.00077 -0.00021 0.00029
I17 0.00031 0.00030 0.00218
I18 -0.00012 0.00026 0.00072
I19 0.00073 -0.01057 -0.01280
I20 0.00134 0.00081 -0.00245
I21 -0.00268 -0.00178 0.00034
I22 -0.00231 -0.00135 0.00083
I23 0.00038 -0.00036 0.00047
I24 -0.00032 0.00001 -0.00404

Fe2 moved by 0.01500 0.00001 0.00000
Fe1 -0.00122 -0.00020 -0.00022
Fe2 -0.06328 -0.00245 -0.00681
Fe3 0.00046 0.00008 0.00015
Fe4 0.01826 0.00101 -0.00017
Ni1 0.00058 -0.00819 0.00379
Ni2 -0.00023 -0.00012 -0.00001
Ni3 0.00003 0.00954 -0.00564
Ni4 -0.00043 0.00008 -0.00029
Zn1 0.00099 0.00040 -0.00213
Zn2 0.00109 0.00092 0.00169
Zn3 0.00087 0.00066 -0.00183
Zn4 0.00181 0.00068 0.00193
I1 -0.00022 0.00045 -0.00032
I2 -0.00091 0.00009 0.00052
I3 0.00153 0.00086 0.00271
I4 0.00325 -0.00082 -0.00061
I5 -0.00174 -0.00029 0.00129
I6 0.00983 -0.00567 -0.00983
I7 -0.00029 -0.00063 0.00024
I8 0.00141 0.00116 -0.00229
I9 -0.00250 -0.00142 -0.00013
I10 -0.00235 -0.00168 0.00026
I11 0.01195 0.00631 0.01411
I12 0.00046 0.00042 -0.00187
I13 0.00135 -0.00036 -0.00042
I14 0.00053 -0.00021 0.00006
I15 0.00174 0.00100 0.00279
I16 0.00654 -0.00470 -0.00920
I17 0.01216 0.00632 0.01546
I18 0.00276 -0.00078 0.00031
I19 0.00027 0.00021 0.00038
I20 0.00137 0.00073 -0.00281
I21 -0.00252 -0.00154 -0.00049
I22 -0.00261 -0.00132 0.00035
I23 -0.00083 -0.00056 0.00015
I24 -0.00011 0.00003 -0.00114

Fe2 moved by -0.01500 -0.00001 0.00000
Fe1 -0.00191 -0.00025 -0.00026
Fe2 0.06171 0.00178 0.00672
Fe3 0.00120 0.00014 0.00003
Fe4 -0.01727 0.00042 -0.00002
Ni1 -0.00125 0.00816 -0.00455
Ni2 -0.00028 0.00039 0.00037
Ni3 0.00028 -0.00897 0.00778
Ni4 -0.00051 -0.00044 -0.00086
Zn1 0.00122 0.00050 -0.00219
Zn2 0.00126 0.00002 0.00227
Zn3 0.00112 0.00087 -0.00237
Zn4 0.00039 0.00087 0.00204
I1 0.00018 0.00044 -0.00028
I2 -0.00090 -0.00025 -0.00020
I3 0.00148 0.00093 0.00294
I4 -0.00245 0.00110 -0.00062
I5 0.00053 -0.00001 0.00100
I6 -0.00679 0.00493 0.01052
I7 -0.00045 -0.00027 0.00099
I8 0.00205 0.00089 -0.00328
I9 -0.00277 -0.00124 -0.00004
I10 -0.00245 -0.00162 0.00026
I11 -0.01274 -0.00659 -0.01472
I12 0.00048 0.00022 -0.00185
I13 0.00134 -0.00014 -0.00035
I14 0.00041 -0.00020 0.00008
I15 0.00176 0.00093 0.00289
I16 -0.00874 0.00471 0.00987
I17 -0.01227 -0.00621 -0.01271
I18 -0.00299 0.00110 0.00041
I19 0.00060 0.00016 0.00044
I20 0.00168 0.00111 -0.00295
I21 -0.00237 -0.00183 -0.00019
I22 -0.00252 -0.00141 0.00006
I23 0.00152 -0.00027 -0.00010
I24 -0.00055 0.00003 -0.00110

Fe2 moved by 0.00724 0.01314 -0.00001
Fe1 -0.00136 0.00004 -0.00021
Fe2 -0.03272 -0.05783 -0.00561
Fe3 0.00062 0.00023 -0.00003
Fe4 0.00917 -0.00416 -0.00737
Ni1 -0.00692 0.00461 0.00362
Ni2 -0.00040 -0.00016 0.00020
Ni3 0.00766 0.01420 0.00007
Ni4 -0.00028 -0.00019 -0.00028
Zn1 0.00096 0.00040 -0.00189
Zn2 0.00140 0.00110 0.00195
Zn3 0.00090 0.00068 -0.00202
Zn4 0.00148 0.00049 0.00174
I1 -0.00013 0.00050 -0.00035
I2 -0.00083 -0.00010 0.00053
I3 0.00149 0.00092 0.00270
I4 0.00037 0.01100 -0.01112
I5 -0.00124 -0.00102 0.00143
I6 0.00133 0.00285 0.00121
I7 -0.00036 -0.00061 0.00052
I8 0.00167 0.00074 -0.00232
I9 -0.00255 -0.00146 -0.00023
I10 -0.00238 -0.00170 0.00039
I11 0.01149 0.00812 0.01474
I12 0.00053 0.00028 -0.00187
I13 0.00126 -0.00042 -0.00039
I14 0.00050 -0.00020 0.00006
I15 0.00177 0.00094 0.00278
I16 -0.00060 0.00270 0.00064
I17 0.01152 0.00835 0.01604
I18 -0.00042 0.01247 -0.01113
I19 0.00033 0.00029 0.00011
I20 0.00128 0.00089 -0.00283
I21 -0.00245 -0.00152 -0.00042
I22 -0.00258 -0.00131 0.00019
I23 -0.00031 -0.00132 0.00029
I24 -0.00022 0.00020 -0.00114

Fe2 moved by -0.00724 -0.01314 0.00001
Fe1 -0.00178 -0.00049 -0.00027
Fe2 0.03119 0.05711 0.00550
Fe3 0.00104 -0.00001 0.00021
Fe4 -0.00819 0.00560 0.00718
Ni1 0.00624 -0.00464 -0.00438
Ni2 -0.00010 0.00043 0.00016
Ni3 -0.00735 -0.01362 0.00207
Ni4 -0.00067 -0.00016 -0.00087
Zn1 0.00124 0.00050 -0.00243
Zn2 0.00095 -0.00016 0.00201
Zn3 0.00110 0.00085 -0.00218
Zn4 0.00072 0.00106 0.00223
I1 0.00009 0.00038 -0.00025
I2 -0.00098 -0.00005 -0.00021
I3 0.00153 0.00087 0.00295
I4 0.00055 -0.01168 0.01060
I5 0.00002 0.00073 0.00086
I6 0.00097 -0.00305 0.00016
I7 -0.00038 -0.00029 0.00071
I8 0.00180 0.00131 -0.00325
I9 -0.00273 -0.00120 0.00006
I10 -0.00242 -0.00159 0.00014
I11 -0.01215 -0.00853 -0.01530
I12 0.00040 0.00036 -0.00185
I13 0.00142 -0.00008 -0.00038
I14 0.00044 -0.00021 0.00008
I15 0.00173 0.00099 0.00290
I16 -0.00091 -0.00320 -0.00062
I17 -0.01175 -0.00812 -0.01334
I18 0.00007 -0.01118 0.01113
I19 0.00054 0.00008 0.00071
I20 0.00176 0.00096 -0.00293
I21 -0.00243 -0.00185 -0.00027
I22 -0.00255 -0.00142 0.00022
I23 0.00101 0.00047 -0.00025
I24 -0.00045 -0.00014 -0.00110

Fe2 moved by 0.00069 0.00041 0.01498
Fe1 -0.00158 -0.00025 0.00050
Fe2 -0.01048 -0.00484 -0.05981
Fe3 0.00074 0.00018 0.00091
Fe4 0.00126 -0.00766 -0.01316
Ni1 0.00402 0.00269 -0.00903
Ni2 -0.00015 0.00008 0.00094
Ni3 -0.00564 0.00530 -0.01072
Ni4 -0.00055 -0.00019 0.00022
Zn1 0.00124 0.00055 -0.00107
Zn2 0.00082 0.00066 0.00312
Zn3 0.00116 0.00084 -0.00102
Zn4 0.00109 0.00036 0.00312
I1 -0.00003 0.00055 -0.00067
I2 -0.00087 -0.00010 -0.00006
I3 0.00132 0.00079 0.00235
I4 0.00087 -0.01019 0.01201
I5 -0.00070 -0.00022 0.00407
I6 -0.00621 0.00508 0.01331
I7 -0.00037 -0.00048 0.00042
I8 0.00190 0.00113 -0.00307
I9 -0.00237 -0.00133 -0.00072
I10 -0.00259 -0.00181 -0.00040
I11 0.01197 0.00739 0.01767
I12 0.00043 0.00027 -0.00224
I13 0.00143 -0.00031 -0.00077
I14 0.00046 -0.00018 -0.00033
I15 0.00157 0.00086 0.00243
I16 -0.00818 0.00507 0.01275
I17 0.01212 0.00755 0.01953
I18 0.00031 -0.00972 0.01276
I19 0.00042 0.00018 0.00022
I20 0.00178 0.00109 -0.00311
I21 -0.00231 -0.00145 -0.00097
I22 -0.00280 -0.00145 -0.00047
I23 0.00023 -0.00051 0.00284
I24 -0.00032 0.00007 -0.00153

Fe2 moved by -0.00069 -0.00041 -0.01498
Fe1 -0.00155 -0.00020 -0.00098
Fe2 0.00893 0.00414 0.05969
Fe3 0.00092 0.00004 -0.00073
Fe4 -0.00028 0.00909 0.01297
Ni1 -0.00469 -0.00272 0.00827
Ni2 -0.00035 0.00018 -0.00058
Ni3 0.00595 -0.00473 0.01286
Ni4 -0.00040 -0.00016 -0.00137
Zn1 0.00096 0.00035 -0.00324
Zn2 0.00154 0.00028 0.00083
Zn3 0.00084 0.00069 -0.00318
Zn4 0.00111 0.00119 0.00085
I1 -0.00001 0.00033 0.00007
I2 -0.00094 -0.00006 0.00039
I3 0.00169 0.00100 0.00330
I4 -0.00005 0.00989 -0.01299
I5 -0.00052 -0.00007 -0.00177
I6 0.00900 -0.00559 -0.01221
I7 -0.00036 -0.00042 0.00081
I8 0.00157 0.00092 -0.00251
I9 -0.00290 -0.00133 0.00055
I10 -0.00222 -0.00148 0.00093
I11 -0.01279 -0.00780 -0.01864
I12 0.00050 0.00037 -0.00148
I13 0.00126 -0.00019 0.00000
I14 0.00048 -0.00023 0.00047
I15 0.00193 0.00108 0.00325
I16 0.00620 -0.00526 -0.01246
I17 -0.01219 -0.00731 -0.01642
I18 -0.00056 0.01061 -0.01228
I19 0.00045 0.00018 0.00060
I20 0.00126 0.00075 -0.00265
I21 -0.00257 -0.00192 0.00029
I22 -0.00232 -0.00128 0.00088
I23 0.00047 -0.00033 -0.00282
I24 -0.00035 0.00000 -0.00071

Fe3 moved by 0.01500 0.00001 0.00000
Fe1 0.01623 -0.00010 -0.00020
Fe2 -0.00114 -0.00038 -0.00013
Fe3 -0.06411 -0.00512 0.01069
Fe4 0.00084 0.00076 -0.00017
Ni1 -0.00030 -0.00031 -0.00036
Ni2 0.00073 -0.00799 -0.00399
Ni3 0.00019 0.00055 0.00088
Ni4 -0.00062 0.00922 0.00613
Zn1 0.00118 0.00003 -0.00264
Zn2 0.00131 0.00058 0.00207
Zn3 0.00022 0.00085 -0.00231
Zn4 0.00124 0.00084 0.00183
I1 -0.00120 0.00027 -0.00040
I2 0.00683 -0.00472 0.00964
I3 0.00165 0.00113 0.00293
I4 0.00006 0.00011 -0.00054
I5 -0.00059 -0.00015 0.00118
I6 0.00118 -0.00017 0.00085
I7 0.01409 0.00742 -0.01564
I8 0.00168 0.00105 -0.00281
I9 -0.00271 -0.00132 -0.00001
I10 -0.00230 -0.00175 0.00023
I11 -0.00071 -0.00042 -0.00058
I12 0.00792 -0.00412 0.00751
I13 0.01474 0.00705 -0.01601
I14 0.00333 -0.00103 0.00010
I15 0.00224 0.00085 0.00330
I16 -0.00083 -0.00018 0.00001
I17 0.00028 0.00034 0.00163
I18 -0.00013 0.00023 0.00035
I19 -0.00070 0.00004 0.00029
I20 0.00151 0.00086 -0.00287
I21 -0.00243 -0.00175 -0.00007
I22 -0.00265 -0.00127 0.00029
I23 0.00042 -0.00043 0.00008
I24 0.00255 -0.00096 -0.00126

Fe3 moved by -0.01500 -0.00001 0.00000
Fe1 -0.01935 -0.00036 -0.00028
Fe2 -0.00039 -0.00031 0.00002
Fe3 0.06580 0.00530 -0.01048
Fe4 0.00015 0.00068 -0.00001
Ni1 -0.00037 0.00028 -0.00040
Ni2 -0.00123 0.00826 0.00435
Ni3 0.00012 0.00003 0.00126
Ni4 -0.00032 -0.00958 -0.00728
Zn1 0.00102 0.00088 -0.00167
Zn2 0.00104 0.00037 0.00189
Zn3 0.00178 0.00067 -0.00188
Zn4 0.00096 0.00071 0.00213
I1 0.00116 0.00060 -0.00021
I2 -0.00926 0.00500 -0.00990
I3 0.00136 0.00067 0.00271
I4 0.00076 0.00004 -0.00062
I5 -0.00062 -0.00015 0.00111
I6 0.00122 -0.00012 0.00044
I7 -0.01408 -0.00774 0.01607
I8 0.00179 0.00100 -0.00276
I9 -0.00256 -0.00134 -0.00017
I10 -0.00251 -0.00154 0.00030
I11 -0.00079 -0.00039 -0.00078
I12 -0.00640 0.00434 -0.01068
I13 -0.01280 -0.00813 0.01604
I14 -0.00242 0.00074 0.00012
I15 0.00126 0.00109 0.00237
I16 -0.00076 -0.00024 0.00009
I17 0.00031 0.00030 0.00186
I18 -0.00011 0.00021 0.00030
I19 0.00157 0.00033 0.00053
I20 0.00153 0.00098 -0.00290
I21 -0.00245 -0.00162 -0.00062
I22 -0.00247 -0.00146 0.00012
I23 0.00027 -0.00042 -0.00002
I24 -0.00320 0.00091 -0.00106

Fe3 moved by 0.00724 0.01314 -0.00001
Fe1 0.00728 -0.00523 0.00703
Fe2 -0.00097 -0.00023 -0.00003
Fe3 -0.03503 -0.05754 0.00992
Fe4 0.00067 0.00099 -0.00018
Ni1 -0.00050 -0.00039 -0.00047
Ni2 -0.00674 0.00479 -0.00385
Ni3 0.00036 0.00018 0.00087
Ni4 0.00691 0.01387 0.00034
Zn1 0.00081 0.00066 -0.00266
Zn2 0.00134 0.00054 0.00204
Zn3 0.00066 0.00012 -0.00234
Zn4 0.00122 0.00087 0.00181
I1 -0.00071 -0.00044 -0.00054
I2 -0.00061 0.00285 -0.00040
I3 0.00168 0.00132 0.00319
I4 0.00025 -0.00005 -0.00050
I5 -0.00059 -0.00016 0.00103
I6 0.00117 -0.00016 0.00086
I7 0.01372 0.00916 -0.01629
I8 0.00167 0.00104 -0.00277
I9 -0.00267 -0.00140 0.00000
I10 -0.00244 -0.00151 0.00025
I11 -0.00075 -0.00041 -0.00066
I12 0.00064 0.00334 -0.00260
I13 0.01431 0.00876 -0.01660
I14 0.00048 0.01041 0.01028
I15 0.00206 0.00093 0.00303
I16 -0.00077 -0.00023 0.00001
I17 0.00030 0.00033 0.00179
I18 -0.00013 0.00023 0.00035
I19 -0.00021 -0.00069 0.00016
I20 0.00151 0.00086 -0.00290
I21 -0.00249 -0.00166 -0.00006
I22 -0.00252 -0.00148 0.00030
I23 0.00039 -0.00039 0.00016
I24 -0.00030 0.01076 0.00940

Fe3 moved by -0.00724 -0.01314 0.00001
Fe1 -0.01041 0.00478 -0.00751
Fe2 -0.00056 -0.00046 -0.00007
Fe3 0.03668 0.05780 -0.00973
Fe4 0.00032 0.00044 0.00000
Ni1 -0.00017 0.00036 -0.00029
Ni2 0.00624 -0.00452 0.00421
Ni3 -0.00005 0.00040 0.00127
Ni4 -0.00785 -0.01422 -0.00149
Zn1 0.00139 0.00024 -0.00165
Zn2 0.00101 0.00041 0.00191
Zn3 0.00133 0.00141 -0.00186
Zn4 0.00098 0.00068 0.00216
I1 0.00066 0.00133 -0.00007
I2 -0.00112 -0.00308 0.00080
I3 0.00134 0.00047 0.00245
I4 0.00057 0.00021 -0.00066
I5 -0.00062 -0.00014 0.00125
I6 0.00122 -0.00013 0.00043
I7 -0.01355 -0.00962 0.01667
I8 0.00179 0.00101 -0.00281
I9 -0.00260 -0.00126 -0.00018
I10 -0.00237 -0.00178 0.00028
I11 -0.00074 -0.00041 -0.00069
I12 0.00021 -0.00263 -0.00120
I13 -0.01253 -0.00969 0.01669
I14 0.00056 -0.01162 -0.01076
I15 0.00145 0.00101 0.00264
I16 -0.00082 -0.00019 0.00009
I17 0.00029 0.00031 0.00170
I18 -0.00012 0.00021 0.00029
I19 0.00108 0.00105 0.00067
I20 0.00153 0.00098 -0.00287
I21 -0.00239 -0.00171 -0.00063
I22 -0.00260 -0.00125 0.00011
I23 0.00030 -0.00045 -0.00011
I24 -0.00046 -0.00992 -0.01104

Fe3 moved by 0.00069 0.00041 0.01498
Fe1 -0.00068 0.00791 -0.01282
Fe2 -0.00072 -0.00052 0.00077
Fe3 0.00826 0.00352 -0.05958
Fe4 0.00057 0.00077 0.00061
Ni1 -0.00057 0.00009 0.00035
Ni2 -0.00499 -0.00278 -0.00912
Ni3 0.00037 0.00041 0.00179
Ni4 0.00587 -0.00375 -0.01195
Zn1 0.00099 0.00037 -0.00111
Zn2 0.00111 0.00044 0.00302
Zn3 0.00109 0.00083 -0.00120
Zn4 0.00104 0.00074 0.00316
I1 0.00000 0.00047 0.00251
I2 0.00666 -0.00528 0.01325
I3 0.00147 0.00081 0.00272
I4 0.00037 0.00002 -0.00099
I5 -0.00060 -0.00019 0.00074
I6 0.00120 -0.00013 0.00022
I7 -0.01225 -0.00774 0.01750
I8 0.00192 0.00111 -0.00325
I9 -0.00243 -0.00121 -0.00061
I10 -0.00265 -0.00180 -0.00033
I11 -0.00077 -0.00041 -0.00093
I12 0.00790 -0.00489 0.01132
I13 -0.01105 -0.00788 0.01677
I14 0.00019 0.00976 0.01295
I15 0.00164 0.00098 0.00274
I16 -0.00082 -0.00023 -0.00018
I17 0.00025 0.00035 0.00131
I18 -0.00013 0.00019 0.00005
I19 0.00044 0.00021 0.00328
I20 0.00167 0.00104 -0.00336
I21 -0.00225 -0.00157 -0.00098
I22 -0.00275 -0.00147 -0.00050
I23 0.00034 -0.00041 -0.00023
I24 -0.00069 0.01026 0.01208

Fe3 moved by -0.00069 -0.00041 -0.01498
Fe1 -0.00245 -0.00836 0.01233
Fe2 -0.00081 -0.00018 -0.00087
Fe3 -0.00658 -0.00331 0.05973
Fe4 0.00041 0.00067 -0.00080
Ni1 -0.00011 -0.00012 -0.00111
Ni2 0.00449 0.00305 0.00947
Ni3 -0.00006 0.00017 0.00035
Ni4 -0.00681 0.00340 0.01079
Zn1 0.00121 0.00053 -0.00320
Zn2 0.00124 0.00050 0.00094
Zn3 0.00091 0.00070 -0.00300
Zn4 0.00116 0.00081 0.00081
I1 -0.00005 0.00041 -0.00313
I2 -0.00893 0.00540 -0.01318
I3 0.00154 0.00098 0.00293
I4 0.00045 0.00014 -0.00017
I5 -0.00061 -0.00010 0.00155
I6 0.00120 -0.00016 0.00107
I7 0.01200 0.00713 -0.01647
I8 0.00155 0.00095 -0.00232
I9 -0.00284 -0.00145 0.00044
I10 -0.00216 -0.00150 0.00086
I11 -0.00072 -0.00040 -0.00042
I12 -0.00652 0.00525 -0.01477
I13 0.01324 0.00708 -0.01732
I14 0.00076 -0.01071 -0.01304
I15 0.00186 0.00095 0.00294
I16 -0.00076 -0.00019 0.00028
I17 0.00034 0.00030 0.00218
I18 -0.00012 0.00025 0.00059
I19 0.00043 0.00016 -0.00244
I20 0.00137 0.00080 -0.00241
I21 -0.00263 -0.00180 0.00030
I22 -0.00237 -0.00126 0.00091
I23 0.00035 -0.00043 0.00028
I24 0.00000 -0.00964 -0.01407

Fe4 moved by 0.01500 0.00001 0.00000
Fe1 -0.00194 -0.00026 -0.00013
Fe2 0.01700 -0.00022 -0.00011
Fe3 0.00117 0.00012 0.00015
Fe4 -0.06395 -0.00449 -0.01069
Ni1 -0.00048 0.00936 -0.00707
Ni2 -0.00022 0.00040 0.00050
Ni3 0.00114 -0.00782 0.00525
Ni4 -0.00044 -0.00043 -0.00073
Zn1 0.00123 0.00052 -0.00201
Zn2 0.00125 0.00005 0.00246
Zn3 0.00114 0.00087 -0.00219
Zn4 0.00032 0.00087 0.00220
I1 0.00021 0.00045 -0.00034
I2 -0.00082 -0.00027 -0.00025
I3 0.00145 0.00092 0.00286
I4 -0.00076 -0.00006 -0.00046
I5 0.00228 -0.00115 0.00128
I6 0.01458 0.00714 0.01626
I7 -0.00038 -0.00029 0.00094
I8 0.00222 0.00091 -0.00325
I9 -0.00272 -0.00124 -0.00017
I10 -0.00248 -0.00164 0.00018
I11 0.00665 -0.00487 -0.00993
I12 0.00048 0.00021 -0.00191
I13 0.00134 -0.00015 -0.00040
I14 0.00029 -0.00018 0.00003
I15 0.00174 0.00091 0.00282
I16 0.01336 0.00752 0.01609
I17 0.00770 -0.00410 -0.00763
I18 -0.00129 0.00005 0.00042
I19 0.00049 0.00018 0.00039
I20 0.00166 0.00115 -0.00299
I21 -0.00234 -0.00179 -0.00031
I22 -0.00255 -0.00144 -0.00007
I23 0.00319 -0.00125 -0.00001
I24 -0.00053 0.00004 -0.00116

Fe4 moved by -0.01500 -0.00001 0.00000
Fe1 -0.00119 -0.00019 -0.00035
Fe2 -0.01853 -0.00047 0.00000
Fe3 0.00049 0.00009 0.00002
Fe4 0.06496 0.00591 0.01049
Ni1 -0.00019 -0.00939 0.00631
Ni2 -0.00029 -0.00013 -0.00015
Ni3 -0.00083 0.00840 -0.00311
Ni4 -0.00051 0.00007 -0.00042
Zn1 0.00097 0.00038 -0.00231
Zn2 0.00110 0.00090 0.00150
Zn3 0.00085 0.00066 -0.00201
Zn4 0.00188 0.00068 0.00176
I1 -0.00024 0.00044 -0.00027
I2 -0.00099 0.00011 0.00057
I3 0.00156 0.00087 0.00279
I4 0.00158 0.00023 -0.00070
I5 -0.00347 0.00074 0.00108
I6 -0.01293 -0.00801 -0.01578
I7 -0.00036 -0.00061 0.00029
I8 0.00124 0.00115 -0.00232
I9 -0.00255 -0.00142 0.00000
I10 -0.00233 -0.00166 0.00034
I11 -0.00875 0.00448 0.00915
I12 0.00045 0.00043 -0.00181
I13 0.00135 -0.00035 -0.00036
I14 0.00064 -0.00022 0.00012
I15 0.00176 0.00102 0.00286
I16 -0.01420 -0.00736 -0.01519
I17 -0.00653 0.00433 0.01057
I18 0.00105 0.00038 0.00023
I19 0.00038 0.00019 0.00044
I20 0.00138 0.00069 -0.00277
I21 -0.00254 -0.00158 -0.00037
I22 -0.00257 -0.00130 0.00048
I23 -0.00252 0.00052 -0.00002
I24 -0.00013 0.00002 -0.00108

Fe4 moved by 0.00724 0.01314 -0.00001
Fe1 -0.00177 -0.00011 -0.00032
Fe2 0.00806 -0.00531 -0.00729
Fe3 0.00103 0.00037 0.00015
Fe4 -0.03511 -0.05727 -0.00937
Ni1 0.00707 0.01401 -0.00132
Ni2 -0.00006 0.00012 0.00051
Ni3 -0.00633 0.00494 0.00508
Ni4 -0.00062 -0.00047 -0.00051
Zn1 0.00122 0.00054 -0.00198
Zn2 0.00088 0.00068 0.00248
Zn3 0.00116 0.00084 -0.00216
Zn4 0.00076 0.00013 0.00223
I1 0.00010 0.00062 -0.00033
I2 -0.00091 -0.00025 0.00005
I3 0.00145 0.00091 0.00280
I4 -0.00024 -0.00082 -0.00031
I5 -0.00059 0.01076 -0.00952
I6 0.01416 0.00885 0.01685
I7 -0.00030 -0.00048 0.00095
I8 0.00204 0.00099 -0.00298
I9 -0.00260 -0.00144 -0.00019
I10 -0.00244 -0.00172 0.00017
I11 -0.00047 0.00245 -0.00012
I12 0.00040 0.00015 -0.00189
I13 0.00141 -0.00029 -0.00041
I14 0.00036 -0.00009 -0.00026
I15 0.00174 0.00091 0.00286
I16 0.01302 0.00920 0.01673
I17 0.00046 0.00332 0.00247
I18 -0.00080 -0.00066 0.00056
I19 0.00046 0.00018 0.00038
I20 0.00169 0.00134 -0.00325
I21 -0.00247 -0.00155 -0.00033
I22 -0.00262 -0.00134 -0.00008
I23 0.00030 0.01039 -0.01047
I24 -0.00044 0.00009 -0.00119

Fe4 moved by -0.00724 -0.01314 0.00001
Fe1 -0.00136 -0.00034 -0.00016
Fe2 -0.00959 0.00461 0.00719
Fe3 0.00063 -0.00016 0.00002
Fe4 0.03610 0.05873 0.00917
Ni1 -0.00774 -0.01404 0.00056
Ni2 -0.00045 0.00015 -0.00015
Ni3 0.00664 -0.00436 -0.00294
Ni4 -0.00032 0.00011 -0.00064
Zn1 0.00098 0.00036 -0.00233
Zn2 0.00147 0.00027 0.00147
Zn3 0.00084 0.00069 -0.00204
Zn4 0.00144 0.00142 0.00174
I1 -0.00014 0.00027 -0.00027
I2 -0.00090 0.00010 0.00028
I3 0.00157 0.00088 0.00285
I4 0.00107 0.00097 -0.00085
I5 -0.00071 -0.01027 0.01119
I6 -0.01266 -0.00957 -0.01642
I7 -0.00043 -0.00042 0.00028
I8 0.00143 0.00107 -0.00259
I9 -0.00268 -0.00122 0.00001
I10 -0.00237 -0.00158 0.00035
I11 -0.00093 -0.00335 -0.00132
I12 0.00054 0.00048 -0.00183
I13 0.00128 -0.00021 -0.00036
I14 0.00057 -0.00031 0.00040
I15 0.00176 0.00103 0.00282
I16 -0.01371 -0.00919 -0.01578
I17 0.00005 -0.00260 0.00109
I18 0.00055 0.00110 0.00008
I19 0.00041 0.00019 0.00044
I20 0.00135 0.00049 -0.00251
I21 -0.00241 -0.00182 -0.00035
I22 -0.00251 -0.00139 0.00049
I23 0.00049 -0.01206 0.01114
I24 -0.00023 -0.00003 -0.00106

Fe4 moved by 0.00069 0.00041 0.01498
Fe1 -0.00161 -0.00014 0.00058
Fe2 -0.00001 -0.00876 -0.01311
Fe3 0.00077 0.00006 0.00080
Fe4 -0.01320 -0.00601 -0.06117
Ni1 -0.00620 0.00499 -0.01219
Ni2 -0.00037 0.00009 0.00095
Ni3 0.00452 0.00299 -0.00771
Ni4 -0.00033 -0.00020 0.00018
Zn1 0.00118 0.00049 -0.00096
Zn2 0.00127 0.00054 0.00308
Zn3 0.00108 0.00081 -0.00108
Zn4 0.00094 0.00068 0.00291
I1 0.00000 0.00047 -0.00070
I2 -0.00091 -0.00010 -0.00004
I3 0.00132 0.00082 0.00235
I4 0.00030 -0.00001 0.00228
I5 -0.00007 -0.00943 0.01356
I6 0.01467 0.00816 0.01950
I7 -0.00033 -0.00047 0.00042
I8 0.00189 0.00100 -0.00293
I9 -0.00245 -0.00123 -0.00080
I10 -0.00261 -0.00177 -0.00027
I11 -0.00801 0.00478 0.01198
I12 0.00056 0.00026 -0.00225
I13 0.00129 -0.00030 -0.00075
I14 0.00045 -0.00020 -0.00013
I15 0.00159 0.00083 0.00238
I16 0.01324 0.00839 0.01913
I17 -0.00625 0.00520 0.01418
I18 -0.00026 0.00013 0.00315
I19 0.00043 0.00021 0.00004
I20 0.00158 0.00105 -0.00302
I21 -0.00219 -0.00154 -0.00093
I22 -0.00276 -0.00148 -0.00047
I23 0.00081 -0.01045 0.01254
I24 -0.00035 0.00014 -0.00149

Fe4 moved by -0.00069 -0.00041 -0.01498
Fe1 -0.00152 -0.00031 -0.00106
Fe2 -0.00152 0.00806 0.01301
Fe3 0.00089 0.00016 -0.00063
Fe4 0.01420 0.00745 0.06102
Ni1 0.00553 -0.00502 0.01143
Ni2 -0.00014 0.00018 -0.00059
Ni3 -0.00421 -0.00241 0.00985
Ni4 -0.00061 -0.00016 -0.00133
Zn1 0.00103 0.00041 -0.00335
Zn2 0.00107 0.00041 0.00087
Zn3 0.00092 0.00071 -0.00312
Zn4 0.00126 0.00087 0.00106
I1 -0.00004 0.00041 0.00010
I2 -0.00090 -0.00005 0.00037
I3 0.00169 0.00097 0.00330
I4 0.00053 0.00017 -0.00346
I5 -0.00115 0.00960 -0.01147
I6 -0.01298 -0.00888 -0.01860
I7 -0.00041 -0.00043 0.00082
I8 0.00157 0.00105 -0.00264
I9 -0.00282 -0.00143 0.00063
I10 -0.00220 -0.00152 0.00079
I11 0.00613 -0.00538 -0.01314
I12 0.00038 0.00038 -0.00147
I13 0.00139 -0.00020 -0.00002
I14 0.00049 -0.00020 0.00028
I15 0.00191 0.00110 0.00330
I16 -0.01413 -0.00838 -0.01865
I17 0.00722 -0.00478 -0.01090
I18 0.00000 0.00031 -0.00249
I19 0.00044 0.00015 0.00078
I20 0.00146 0.00080 -0.00275
I21 -0.00269 -0.00184 0.00025
I22 -0.00237 -0.00125 0.00088
I23 -0.00012 0.00916 -0.01231
I24 -0.00032 -0.00008 -0.00075

Ni1 moved by 0.01500 0.00001 0.00000
Fe1 -0.00152 -0.00001 -0.00007
Fe2 0.00015 -0.00836 0.00449
Fe3 0.00086 -0.00010 -0.00014
Fe4 0.00035 0.00926 -0.00619
Ni1 -0.06626 0.00023 -0.00059
Ni2 -0.00063 0.00012 0.00014
Ni3 0.01522 0.00031 0.00110
Ni4 -0.00016 -0.00017 -0.00060
Zn1 0.00097 0.00035 -0.00200
Zn2 0.00187 0.00038 0.00183
Zn3 0.00087 0.00071 -0.00217
Zn4 0.00103 0.00123 0.00159
I1 -0.00002 0.00035 -0.00031
I2 -0.00096 -0.00009 0.00020
I3 0.00151 0.00094 0.00282
I4 0.01033 -0.00260 -0.00798
I5 0.00915 0.00210 0.00860
I6 0.00631 -0.00043 0.00104
I7 -0.00049 -0.00043 0.00059
I8 0.00158 0.00083 -0.00270
I9 -0.00272 -0.00122 -0.00016
I10 -0.00243 -0.00159 0.00046
I11 -0.00183 -0.00028 -0.00080
I12 0.00066 0.00032 -0.00186
I13 0.00116 -0.00026 -0.00036
I14 0.00055 -0.00010 0.00048
I15 0.00179 0.00094 0.00277
I16 0.00423 -0.00036 0.00050
I17 -0.00076 0.00046 0.00164
I18 0.01095 -0.00333 -0.00799
I19 0.00053 0.00009 0.00006
I20 0.00123 0.00100 -0.00229
I21 -0.00233 -0.00178 -0.00033
I22 -0.00249 -0.00139 0.00027
I23 0.01165 0.00273 0.00903
I24 -0.00034 0.00013 -0.00109

Ni1 moved by -0.01500 -0.00001 0.00000
Fe1 -0.00161 -0.00044 -0.00041
Fe2 -0.00168 0.00766 -0.00460
Fe3 0.00080 0.00032 0.00031
Fe4 0.00064 -0.00783 0.00600
Ni1 0.06555 -0.00027 -0.00020
Ni2 0.00012 0.00014 0.00022
Ni3 -0.01491 0.00027 0.00104
Ni4 -0.00078 -0.00018 -0.00056
Zn1 0.00124 0.00055 -0.00231
Zn2 0.00049 0.00056 0.00213
Zn3 0.00112 0.00082 -0.00203
Zn4 0.00117 0.00032 0.00237
I1 -0.00002 0.00054 -0.00029
I2 -0.00085 -0.00007 0.00012
I3 0.00150 0.00085 0.00283
I4 -0.01033 0.00323 0.00749
I5 -0.01113 -0.00285 -0.00696
I6 -0.00390 0.00006 0.00028
I7 -0.00025 -0.00047 0.00065
I8 0.00189 0.00122 -0.00287
I9 -0.00255 -0.00144 -0.00001
I10 -0.00238 -0.00170 0.00006
I11 0.00034 -0.00053 -0.00056
I12 0.00027 0.00031 -0.00187
I13 0.00152 -0.00024 -0.00041
I14 0.00039 -0.00031 -0.00034
I15 0.00171 0.00099 0.00291
I16 -0.00583 0.00002 -0.00044
I17 0.00136 0.00017 0.00185
I18 -0.01036 0.00329 0.00796
I19 0.00034 0.00027 0.00076
I20 0.00181 0.00085 -0.00347
I21 -0.00255 -0.00160 -0.00035
I22 -0.00263 -0.00135 0.00014
I23 -0.01016 -0.00310 -0.00831
I24 -0.00032 -0.00006 -0.00116

Ni1 moved by 0.00724 0.01314 -0.00001
Fe1 -0.00132 -0.00035 -0.00008
Fe2 -0.00749 0.00435 0.00461
Fe3 0.00059 -0.00023 0.00009
Fe4 0.00863 0.01434 0.00072
Ni1 -0.03188 -0.05359 -0.00312
Ni2 -0.00042 0.00029 -0.00011
Ni3 0.00743 -0.00331 -0.00385
Ni4 -0.00034 0.00012 -0.00061
Zn1 0.00099 0.00037 -0.00228
Zn2 0.00151 0.00019 0.00154
Zn3 0.00083 0.00069 -0.00195
Zn4 0.00138 0.00145 0.00181
I1 -0.00013 0.00027 -0.00030
I2 -0.00094 -0.00007 0.00019
I3 0.00156 0.00088 0.00283
I4 0.00284 0.00478 -0.00038
I5 0.00641 0.00676 0.00844
I6 0.00265 0.00918 -0.00705
I7 -0.00040 -0.00027 0.00018
I8 0.00148 0.00098 -0.00269
I9 -0.00266 -0.00120 -0.00004
I10 -0.00238 -0.00157 0.00034
I11 -0.00118 -0.00145 -0.00092
I12 0.00055 0.00051 -0.00185
I13 0.00127 -0.00020 -0.00038
I14 0.00067 -0.00025 0.00047
I15 0.00175 0.00102 0.00279
I16 0.00090 0.00735 -0.00638
I17 -0.00012 -0.00070 0.00152
I18 0.00221 0.00504 0.00049
I19 0.00033 0.00006 0.00045
I20 0.00148 0.00057 -0.00227
I21 -0.00239 -0.00182 -0.00042
I22 -0.00252 -0.00142 0.00043
I23 0.00894 0.00726 0.00885
I24 -0.00023 -0.00004 -0.00109

Ni1 moved by -0.00724 -0.01314 0.00001
Fe1 -0.00181 -0.00010 -0.00040
Fe2 0.00596 -0.00505 -0.00471
Fe3 0.00107 0.00044 0.00009
Fe4 -0.00764 -0.01291 -0.00090
Ni1 0.03118 0.05350 0.00236
Ni2 -0.00008 -0.00002 0.00047
Ni3 -0.00712 0.00388 0.00599
Ni4 -0.00061 -0.00048 -0.00055
Zn1 0.00121 0.00053 -0.00203
Zn2 0.00084 0.00076 0.00241
Zn3 0.00117 0.00084 -0.00225
Zn4 0.00082 0.00010 0.00215
I1 0.00009 0.00061 -0.00031
I2 -0.00087 -0.00009 0.00013
I3 0.00146 0.00092 0.00282
I4 -0.00194 -0.00467 -0.00081
I5 -0.00838 -0.00746 -0.00678
I6 -0.00026 -0.00859 0.00772
I7 -0.00034 -0.00062 0.00105
I8 0.00198 0.00107 -0.00288
I9 -0.00261 -0.00146 -0.00013
I10 -0.00243 -0.00172 0.00019
I11 -0.00030 0.00063 -0.00045
I12 0.00038 0.00012 -0.00187
I13 0.00141 -0.00030 -0.00039
I14 0.00027 -0.00016 -0.00033
I15 0.00175 0.00091 0.00289
I16 -0.00248 -0.00860 0.00708
I17 0.00070 0.00135 0.00197
I18 -0.00253 -0.00454 0.00018
I19 0.00054 0.00031 0.00038
I20 0.00156 0.00127 -0.00350
I21 -0.00250 -0.00155 -0.00026
I22 -0.00260 -0.00132 -0.00002
I23 -0.00745 -0.00769 -0.00816
I24 -0.00043 0.00011 -0.00116

Ni1 moved by 0.00069 0.00041 0.01498
Fe1 -0.00171 -0.00032 0.00053
Fe2 0.00321 0.00182 -0.00867
Fe3 0.00084 -0.00002 0.00082
Fe4 -0.00595 0.00401 -0.01183
Ni1 -0.00359 -0.00472 -0.06195
Ni2 -0.00028 0.00025 0.00085
Ni3 0.00104 -0.00545 -0.00885
Ni4 -0.00042 -0.00015 0.00003
Zn1 0.00125 0.00051 -0.00118
Zn2 0.00116 0.00014 0.00300
Zn3 0.00112 0.00086 -0.00114
Zn4 0.00079 0.00091 0.00299
I1 0.00005 0.00042 -0.00063
I2 -0.00086 -0.00008 -0.00028
I3 0.00135 0.00081 0.00244
I4 -0.00658 0.00457 0.01355
I5 0.00675 0.00393 0.01593
I6 0.00244 -0.00662 0.01422
I7 -0.00033 -0.00046 0.00049
I8 0.00201 0.00119 -0.00314
I9 -0.00253 -0.00114 -0.00065
I10 -0.00261 -0.00172 -0.00033
I11 -0.00076 -0.00041 0.00195
I12 0.00050 0.00031 -0.00226
I13 0.00135 -0.00018 -0.00073
I14 0.00046 -0.00017 -0.00008
I15 0.00158 0.00087 0.00243
I16 0.00050 -0.00648 0.01355
I17 0.00029 0.00032 0.00443
I18 -0.00691 0.00453 0.01428
I19 0.00045 0.00022 0.00026
I20 0.00167 0.00101 -0.00308
I21 -0.00221 -0.00168 -0.00089
I22 -0.00273 -0.00151 -0.00040
I23 0.00907 0.00442 0.01578
I24 -0.00040 0.00002 -0.00146

Ni1 moved by -0.00069 -0.00041 -0.01498
Fe1 -0.00142 -0.00013 -0.00101
Fe2 -0.00475 -0.00251 0.00856
Fe3 0.00082 0.00023 -0.00064
Fe4 0.00693 -0.00258 0.01165
Ni1 0.00288 0.00466 0.06116
Ni2 -0.00022 0.00003 -0.00050
Ni3 -0.00073 0.00603 0.01099
Ni4 -0.00052 -0.00021 -0.00118
Zn1 0.00095 0.00039 -0.00313
Zn2 0.00119 0.00081 0.00096
Zn3 0.00087 0.00067 -0.00306
Zn4 0.00142 0.00063 0.00097
I1 -0.00009 0.00047 0.00002
I2 -0.00096 -0.00008 0.00060
I3 0.00166 0.00099 0.00320
I4 0.00694 -0.00415 -0.01439
I5 -0.00854 -0.00456 -0.01407
I6 -0.00004 0.00682 -0.01326
I7 -0.00040 -0.00044 0.00075
I8 0.00145 0.00086 -0.00243
I9 -0.00275 -0.00153 0.00047
I10 -0.00219 -0.00157 0.00086
I11 -0.00073 -0.00041 -0.00333
I12 0.00043 0.00032 -0.00146
I13 0.00133 -0.00032 -0.00004
I14 0.00048 -0.00024 0.00023
I15 0.00192 0.00107 0.00325
I16 -0.00208 0.00558 -0.01312
I17 0.00031 0.00032 -0.00093
I18 0.00713 -0.00434 -0.01396
I19 0.00042 0.00014 0.00057
I20 0.00137 0.00083 -0.00269
I21 -0.00267 -0.00169 0.00021
I22 -0.00240 -0.00122 0.00081
I23 -0.00777 -0.00491 -0.01530
I24 -0.00027 0.00004 -0.00079

Ni2 moved by 0.01500 0.00001 0.00000
Fe1 -0.00169 0.00839 0.00581
Fe2 -0.00074 -0.00053 0.00005
Fe3 0.00181 -0.00784 -0.00449
Fe4 0.00053 0.00092 -0.00022
Ni1 -0.00071 -0.00001 -0.00039
Ni2 -0.06794 -0.00253 0.00417
Ni3 0.00047 0.00027 0.00106
Ni4 0.01456 -0.00017 -0.00078
Zn1 0.00035 0.00057 -0.00229
Zn2 0.00130 0.00052 0.00194
Zn3 0.00109 0.00032 -0.00246
Zn4 0.00123 0.00087 0.00216
I1 0.01176 0.00384 -0.00977
I2 0.00420 -0.00020 -0.00033
I3 0.00197 0.00087 0.00321
I4 0.00043 0.00009 -0.00061
I5 -0.00062 -0.00012 0.00099
I6 0.00120 -0.00015 0.00064
I7 -0.00143 -0.00031 0.00076
I8 0.00174 0.00098 -0.00282
I9 -0.00261 -0.00138 0.00012
I10 -0.00251 -0.00155 0.00029
I11 -0.00083 -0.00039 -0.00068
I12 0.00553 0.00012 -0.00246
I13 0.00026 -0.00013 -0.00023
I14 0.01004 -0.00269 0.00708
I15 0.00184 0.00119 0.00290
I16 -0.00099 -0.00025 0.00008
I17 0.00031 0.00032 0.00176
I18 -0.00015 0.00019 0.00049
I19 0.01299 0.00400 -0.00935
I20 0.00149 0.00095 -0.00295
I21 -0.00250 -0.00166 -0.00031
I22 -0.00248 -0.00149 0.00012
I23 0.00036 -0.00043 0.00008
I24 0.00978 -0.00258 0.00643

Ni2 moved by -0.01500 -0.00001 0.00000
Fe1 -0.00144 -0.00884 -0.00629
Fe2 -0.00079 -0.00016 -0.00016
Fe3 -0.00015 0.00805 0.00466
Fe4 0.00046 0.00052 0.00003
Ni1 0.00004 -0.00003 -0.00037
Ni2 0.06746 0.00280 -0.00383
Ni3 -0.00016 0.00031 0.00108
Ni4 -0.01550 -0.00019 -0.00037
Zn1 0.00185 0.00033 -0.00203
Zn2 0.00105 0.00042 0.00202
Zn3 0.00091 0.00121 -0.00174
Zn4 0.00097 0.00068 0.00180
I1 -0.01265 -0.00347 0.00990
I2 -0.00602 0.00013 0.00069
I3 0.00104 0.00092 0.00243
I4 0.00039 0.00007 -0.00054
I5 -0.00058 -0.00017 0.00130
I6 0.00120 -0.00014 0.00065
I7 0.00069 -0.00058 0.00048
I8 0.00173 0.00107 -0.00276
I9 -0.00266 -0.00128 -0.00029
I10 -0.00230 -0.00174 0.00024
I11 -0.00066 -0.00043 -0.00067
I12 -0.00458 0.00044 -0.00129
I13 0.00243 -0.00038 -0.00054
I14 -0.00989 0.00273 -0.00758
I15 0.00166 0.00075 0.00278
I16 -0.00060 -0.00016 0.00001
I17 0.00029 0.00032 0.00173
I18 -0.00010 0.00025 0.00016
I19 -0.01128 -0.00313 0.00946
I20 0.00155 0.00089 -0.00282
I21 -0.00238 -0.00171 -0.00037
I22 -0.00265 -0.00125 0.00029
I23 0.00033 -0.00041 -0.00003
I24 -0.00967 0.00220 -0.00804

Ni2 moved by 0.00724 0.01314 -0.00001
Fe1 0.00649 0.01339 -0.00111
Fe2 -0.00098 -0.00061 -0.00003
Fe3 -0.00582 0.00485 -0.00458
Fe4 0.00074 0.00067 -0.00020
Ni1 -0.00053 0.00015 -0.00030
Ni2 -0.03520 -0.05417 0.00618
Ni3 0.00031 0.00058 0.00106
Ni4 0.00680 -0.00377 0.00429
Zn1 0.00087 -0.00033 -0.00226
Zn2 0.00128 0.00055 0.00196
Zn3 0.00061 0.00111 -0.00243
Zn4 0.00125 0.00084 0.00219
I1 0.00910 0.00833 -0.00964
I2 0.00085 0.00792 0.00686
I3 0.00171 0.00090 0.00281
I4 0.00041 0.00006 -0.00062
I5 -0.00059 -0.00013 0.00115
I6 0.00120 -0.00016 0.00063
I7 -0.00077 -0.00147 0.00087
I8 0.00175 0.00098 -0.00287
I9 -0.00267 -0.00126 0.00011
I10 -0.00238 -0.00180 0.00027
I11 -0.00076 -0.00038 -0.00063
I12 0.00237 0.00831 0.00492
I13 0.00090 -0.00127 -0.00011
I14 0.00289 0.00450 -0.00017
I15 0.00192 0.00143 0.00330
I16 -0.00092 -0.00056 0.00003
I17 0.00031 0.00029 0.00158
I18 -0.00016 0.00022 0.00048
I19 0.01021 0.00861 -0.00916
I20 0.00149 0.00095 -0.00292
I21 -0.00244 -0.00175 -0.00032
I22 -0.00264 -0.00123 0.00010
I23 0.00036 -0.00046 0.00004
I24 0.00204 0.00475 -0.00147

Ni2 moved by -0.00724 -0.01314 0.00001
Fe1 -0.00962 -0.01384 0.00063
Fe2 -0.00055 -0.00008 -0.00007
Fe3 0.00748 -0.00463 0.00475
Fe4 0.00025 0.00076 0.00001
Ni1 -0.00015 -0.00018 -0.00047
Ni2 0.03470 0.05447 -0.00581
Ni3 0.00000 -0.00001 0.00108
Ni4 -0.00774 0.00341 -0.00544
Zn1 0.00133 0.00123 -0.00205
Zn2 0.00107 0.00039 0.00199
Zn3 0.00138 0.00042 -0.00177
Zn4 0.00095 0.00071 0.00178
I1 -0.00999 -0.00788 0.00973
I2 -0.00266 -0.00892 -0.00713
I3 0.00131 0.00089 0.00284
I4 0.00041 0.00010 -0.00054
I5 -0.00061 -0.00016 0.00114
I6 0.00120 -0.00013 0.00065
I7 0.00004 0.00057 0.00037
I8 0.00172 0.00107 -0.00271
I9 -0.00260 -0.00140 -0.00028
I10 -0.00243 -0.00150 0.00025
I11 -0.00073 -0.00043 -0.00073
I12 -0.00144 -0.00687 -0.00806
I13 0.00177 0.00078 -0.00066
I14 -0.00188 -0.00495 0.00034
I15 0.00158 0.00050 0.00238
I16 -0.00068 0.00015 0.00007
I17 0.00029 0.00036 0.00191
I18 -0.00009 0.00022 0.00017
I19 -0.00850 -0.00781 0.00930
I20 0.00155 0.00089 -0.00284
I21 -0.00244 -0.00162 -0.00036
I22 -0.00248 -0.00150 0.00032
I23 0.00033 -0.00038 0.00001
I24 -0.00277 -0.00464 -0.00081

Ni2 moved by 0.00069 0.00041 0.01498
Fe1 0.00540 -0.00211 -0.01167
Fe2 -0.00097 -0.00023 0.00071
Fe3 -0.00351 -0.00230 -0.00924
Fe4 0.00083 0.00092 0.00065
Ni1 -0.00039 -0.00032 0.00031
Ni2 0.00054 0.00300 -0.06191
Ni3 0.00019 0.00030 0.00165
Ni4 0.00017 0.00537 -0.01026
Zn1 0.00117 0.00045 -0.00133
Zn2 0.00112 0.00044 0.00304
Zn3 0.00089 0.00073 -0.00117
Zn4 0.00105 0.00074 0.00295
I1 -0.00851 -0.00428 0.01500
I2 -0.00176 0.00654 0.01389
I3 0.00143 0.00090 0.00279
I4 0.00038 0.00006 -0.00074
I5 -0.00064 -0.00015 0.00076
I6 0.00117 -0.00014 0.00038
I7 -0.00044 -0.00049 0.00330
I8 0.00188 0.00114 -0.00321
I9 -0.00246 -0.00122 -0.00066
I10 -0.00258 -0.00176 -0.00036
I11 -0.00077 -0.00037 -0.00088
I12 -0.00045 0.00677 0.01202
I13 0.00128 -0.00029 0.00225
I14 0.00745 -0.00411 0.01404
I15 0.00171 0.00091 0.00285
I16 -0.00088 -0.00023 -0.00042
I17 0.00027 0.00029 0.00134
I18 -0.00009 0.00022 -0.00004
I19 -0.00734 -0.00414 0.01527
I20 0.00168 0.00099 -0.00332
I21 -0.00226 -0.00158 -0.00083
I22 -0.00280 -0.00150 -0.00033
I23 0.00039 -0.00046 -0.00015
I24 0.00687 -0.00409 0.01333

Ni2 moved by -0.00069 -0.00041 -0.01498
Fe1 -0.00852 0.00166 0.01119
Fe2 -0.00057 -0.00046 -0.00082
Fe3 0.00517 0.00252 0.00941
Fe4 0.00016 0.00052 -0.00083
Ni1 -0.00028 0.00028 -0.00107
Ni2 -0.00103 -0.00270 0.06224
Ni3 0.00012 0.00028 0.00048
Ni4 -0.00111 -0.00573 0.00911
Zn1 0.00104 0.00044 -0.00298
Zn2 0.00123 0.00050 0.00092
Zn3 0.00111 0.00080 -0.00303
Zn4 0.00115 0.00080 0.00102
I1 0.00801 0.00489 -0.01531
I2 -0.00005 -0.00728 -0.01395
I3 0.00158 0.00090 0.00286
I4 0.00044 0.00010 -0.00041
I5 -0.00057 -0.00015 0.00152
I6 0.00122 -0.00015 0.00091
I7 -0.00029 -0.00040 -0.00205
I8 0.00159 0.00092 -0.00236
I9 -0.00282 -0.00144 0.00049
I10 -0.00222 -0.00153 0.00089
I11 -0.00072 -0.00044 -0.00047
I12 0.00138 -0.00556 -0.01535
I13 0.00140 -0.00021 -0.00304
I14 -0.00705 0.00400 -0.01429
I15 0.00179 0.00103 0.00283
I16 -0.00071 -0.00019 0.00051
I17 0.00032 0.00035 0.00215
I18 -0.00015 0.00022 0.00068
I19 0.00865 0.00476 -0.01473
I20 0.00136 0.00085 -0.00245
I21 -0.00263 -0.00179 0.00014
I22 -0.00232 -0.00123 0.00075
I23 0.00030 -0.00038 0.00020
I24 -0.00699 0.00384 -0.01517

Ni3 moved by 0.01500 0.00001 0.00000
Fe1 -0.00153 -0.00044 -0.00043
Fe2 -0.00089 0.00830 -0.00608
Fe3 0.00087 0.00033 0.00030
Fe4 0.00148 -0.00723 0.00446
Ni1 0.01473 -0.00001 -0.00019
Ni2 0.00006 0.00014 0.00020
Ni3 -0.06805 -0.00243 -0.00291
Ni4 -0.00085 -0.00019 -0.00057
Zn1 0.00123 0.00054 -0.00234
Zn2 0.00043 0.00059 0.00211
Zn3 0.00111 0.00082 -0.00206
Zn4 0.00119 0.00033 0.00234
I1 -0.00003 0.00054 -0.00028
I2 -0.00104 -0.00006 0.00012
I3 0.00151 0.00085 0.00285
I4 0.01302 0.00392 0.00934
I5 0.00956 -0.00280 -0.00647
I6 0.00012 -0.00003 0.00049
I7 -0.00044 -0.00046 0.00063
I8 0.00182 0.00125 -0.00284
I9 -0.00255 -0.00145 0.00000
I10 -0.00238 -0.00170 0.00006
I11 0.00429 -0.00055 -0.00018
I12 0.00030 0.00031 -0.00186
I13 0.00155 -0.00024 -0.00040
I14 0.00057 -0.00029 -0.00032
I15 0.00172 0.00100 0.00291
I16 -0.00189 -0.00006 -0.00009
I17 0.00535 0.00013 0.00234
I18 0.01177 0.00368 0.00988
I19 0.00051 0.00028 0.00079
I20 0.00198 0.00090 -0.00327
I21 -0.00255 -0.00159 -0.00037
I22 -0.00262 -0.00134 0.00018
I23 0.00999 -0.00297 -0.00720
I24 -0.00033 -0.00006 -0.00115

Ni3 moved by -0.01500 -0.00001 0.00000
Fe1 -0.00160 -0.00002 -0.00005
Fe2 -0.00064 -0.00899 0.00597
Fe3 0.00079 -0.00011 -0.00012
Fe4 -0.00049 0.00866 -0.00464
Ni1 -0.01540 -0.00002 -0.00057
Ni2 -0.00057 0.00013 0.00016
Ni3 0.06840 0.00300 0.00506
Ni4 -0.00010 -0.00017 -0.00058
Zn1 0.00097 0.00036 -0.00197
Zn2 0.00192 0.00035 0.00185
Zn3 0.00088 0.00071 -0.00214
Zn4 0.00101 0.00122 0.00163
I1 -0.00001 0.00034 -0.00032
I2 -0.00077 -0.00009 0.00020
I3 0.00150 0.00094 0.00280
I4 -0.01135 -0.00325 -0.00978
I5 -0.00999 0.00206 0.00811
I6 0.00228 -0.00027 0.00080
I7 -0.00030 -0.00044 0.00060
I8 0.00165 0.00080 -0.00273
I9 -0.00272 -0.00121 -0.00017
I10 -0.00243 -0.00159 0.00047
I11 -0.00579 -0.00019 -0.00122
I12 0.00064 0.00032 -0.00187
I13 0.00114 -0.00026 -0.00037
I14 0.00037 -0.00012 0.00046
I15 0.00178 0.00094 0.00277
I16 0.00029 -0.00034 0.00018
I17 -0.00474 0.00044 0.00118
I18 -0.01287 -0.00376 -0.00997
I19 0.00036 0.00008 0.00003
I20 0.00106 0.00095 -0.00249
I21 -0.00234 -0.00178 -0.00032
I22 -0.00250 -0.00139 0.00023
I23 -0.01010 0.00259 0.00789
I24 -0.00033 0.00013 -0.00110

Ni3 moved by 0.00724 0.01314 -0.00001
Fe1 -0.00181 -0.00056 -0.00019
Fe2 0.00727 0.01327 0.00081
Fe3 0.00107 -0.00002 0.00029
Fe4 -0.00614 0.00545 0.00457
Ni1 0.00695 -0.00362 -0.00522
Ni2 -0.00012 0.00044 0.00019
Ni3 -0.03509 -0.05360 -0.00557
Ni4 -0.00063 -0.00002 -0.00083
Zn1 0.00124 0.00052 -0.00237
Zn2 0.00095 -0.00030 0.00208
Zn3 0.00111 0.00083 -0.00209
Zn4 0.00072 0.00112 0.00231
I1 0.00008 0.00037 -0.00028
I2 -0.00094 0.00010 -0.00031
I3 0.00152 0.00086 0.00291
I4 0.01026 0.00848 0.00918
I5 0.00176 0.00457 0.00149
I6 0.00076 -0.00117 0.00037
I7 -0.00041 -0.00045 0.00062
I8 0.00190 0.00149 -0.00324
I9 -0.00271 -0.00120 0.00003
I10 -0.00244 -0.00158 0.00007
I11 0.00101 0.00701 -0.00698
I12 0.00040 0.00037 -0.00187
I13 0.00144 -0.00005 -0.00039
I14 0.00035 -0.00034 0.00010
I15 0.00172 0.00099 0.00287
I16 -0.00121 -0.00125 -0.00021
I17 0.00219 0.00819 -0.00498
I18 0.00912 0.00818 0.00975
I19 0.00062 0.00014 0.00077
I20 0.00172 0.00093 -0.00287
I21 -0.00242 -0.00183 -0.00035
I22 -0.00256 -0.00144 0.00019
I23 0.00276 0.00427 0.00027
I24 -0.00043 -0.00013 -0.00113

Ni3 moved by -0.00724 -0.01314 0.00001
Fe1 -0.00132 0.00011 -0.00029
Fe2 -0.00880 -0.01397 -0.00092
Fe3 0.00059 0.00024 -0.00011
Fe4 0.00712 -0.00401 -0.00475
Ni1 -0.00762 0.00358 0.00446
Ni2 -0.00039 -0.00017 0.00017
Ni3 0.03541 0.05420 0.00771
Ni4 -0.00031 -0.00034 -0.00033
Zn1 0.00096 0.00038 -0.00194
Zn2 0.00140 0.00125 0.00187
Zn3 0.00089 0.00069 -0.00211
Zn4 0.00148 0.00043 0.00166
I1 -0.00012 0.00051 -0.00032
I2 -0.00087 -0.00025 0.00063
I3 0.00149 0.00094 0.00274
I4 -0.00859 -0.00788 -0.00964
I5 -0.00304 -0.00482 0.00082
I6 0.00163 0.00088 0.00092
I7 -0.00033 -0.00045 0.00061
I8 0.00156 0.00056 -0.00233
I9 -0.00256 -0.00146 -0.00020
I10 -0.00237 -0.00171 0.00045
I11 -0.00250 -0.00864 0.00620
I12 0.00054 0.00027 -0.00185
I13 0.00125 -0.00045 -0.00037
I14 0.00059 -0.00007 0.00004
I15 0.00178 0.00094 0.00281
I16 -0.00037 0.00083 0.00030
I17 -0.00161 -0.00675 0.00790
I18 -0.01023 -0.00817 -0.00981
I19 0.00024 0.00022 0.00005
I20 0.00132 0.00092 -0.00290
I21 -0.00247 -0.00154 -0.00033
I22 -0.00256 -0.00130 0.00022
I23 -0.00200 -0.00516 -0.00026
I24 -0.00023 0.00020 -0.00111

Ni3 moved by 0.00069 0.00041 0.01498
Fe1 -0.00151 -0.00033 0.00049
Fe2 -0.00723 0.00289 -0.01177
Fe3 0.00064 -0.00001 0.00083
Fe4 0.00449 0.00289 -0.00884
Ni1 0.00039 -0.00576 -0.01029
Ni2 -0.00025 0.00014 0.00076
Ni3 -0.00704 -0.00686 -0.06178
Ni4 -0.00046 -0.00004 0.00010
Zn1 0.00117 0.00049 -0.00123
Zn2 0.00105 0.00043 0.00280
Zn3 0.00106 0.00081 -0.00105
Zn4 0.00119 0.00080 0.00294
I1 -0.00009 0.00042 -0.00063
I2 -0.00087 -0.00008 0.00002
I3 0.00137 0.00079 0.00240
I4 0.01013 0.00549 0.01584
I5 -0.00661 0.00387 0.01482
I6 0.00117 -0.00015 0.00325
I7 -0.00031 -0.00045 0.00021
I8 0.00179 0.00113 -0.00281
I9 -0.00240 -0.00120 -0.00061
I10 -0.00258 -0.00176 -0.00033
I11 0.00052 -0.00651 0.01274
I12 0.00049 0.00039 -0.00221
I13 0.00137 -0.00026 -0.00077
I14 0.00048 -0.00017 -0.00009
I15 0.00158 0.00089 0.00243
I16 -0.00081 -0.00021 0.00271
I17 0.00163 -0.00509 0.01486
I18 0.00928 0.00541 0.01649
I19 0.00043 0.00022 0.00028
I20 0.00163 0.00092 -0.00294
I21 -0.00227 -0.00158 -0.00096
I22 -0.00275 -0.00147 -0.00027
I23 -0.00642 0.00394 0.01404
I24 -0.00026 0.00001 -0.00145

Ni3 moved by -0.00069 -0.00041 -0.01498
Fe1 -0.00161 -0.00013 -0.00097
Fe2 0.00570 -0.00358 0.01166
Fe3 0.00101 0.00022 -0.00065
Fe4 -0.00350 -0.00146 0.00866
Ni1 -0.00106 0.00573 0.00953
Ni2 -0.00026 0.00013 -0.00041
Ni3 0.00738 0.00745 0.06394
Ni4 -0.00048 -0.00031 -0.00125
Zn1 0.00103 0.00041 -0.00308
Zn2 0.00130 0.00051 0.00115
Zn3 0.00093 0.00072 -0.00315
Zn4 0.00101 0.00074 0.00103
I1 0.00005 0.00046 0.00003
I2 -0.00094 -0.00007 0.00030
I3 0.00164 0.00101 0.00325
I4 -0.00867 -0.00496 -0.01657
I5 0.00585 -0.00443 -0.01287
I6 0.00123 -0.00014 -0.00195
I7 -0.00042 -0.00045 0.00102
I8 0.00168 0.00093 -0.00277
I9 -0.00287 -0.00146 0.00043
I10 -0.00223 -0.00154 0.00086
I11 -0.00201 0.00521 -0.01378
I12 0.00045 0.00025 -0.00151
I13 0.00132 -0.00024 0.00001
I14 0.00045 -0.00024 0.00024
I15 0.00192 0.00104 0.00325
I16 -0.00078 -0.00021 -0.00262
I17 -0.00105 0.00622 -0.01170
I18 -0.01018 -0.00536 -0.01630
I19 0.00044 0.00015 0.00054
I20 0.00141 0.00093 -0.00283
I21 -0.00261 -0.00179 0.00028
I22 -0.00238 -0.00126 0.00069
I23 0.00665 -0.00452 -0.01367
I24 -0.00040 0.00005 -0.00079

Ni4 moved by 0.01500 0.00001 0.00000
Fe1 -0.00066 -0.00824 -0.00481
Fe2 -0.00073 -0.00014 -0.00013
Fe3 0.00068 0.00863 0.00621
Fe4 0.00053 0.00053 0.00005
Ni1 -0.00002 -0.00003 -0.00035
Ni2 0.01478 0.00015 0.00013
Ni3 -0.00022 0.00031 0.00110
Ni4 -0.06595 0.00002 -0.00025
Zn1 0.00179 0.00036 -0.00201
Zn2 0.00104 0.00042 0.00205
Zn3 0.00093 0.00122 -0.00171
Zn4 0.00097 0.00066 0.00183
I1 0.01099 -0.00307 0.00794
I2 -0.00196 0.00005 0.00028
I3 0.00122 0.00097 0.00224
I4 0.00042 0.00006 -0.00055
I5 -0.00063 -0.00018 0.00129
I6 0.00121 -0.00014 0.00064
I7 0.00473 -0.00057 0.00017
I8 0.00173 0.00107 -0.00277
I9 -0.00266 -0.00128 -0.00028
I10 -0.00229 -0.00174 0.00025
I11 -0.00097 -0.00047 -0.00065
I12 -0.00060 0.00046 -0.00175
I13 0.00647 -0.00054 -0.00079
I14 0.01179 0.00296 -0.00884
I15 0.00159 0.00077 0.00275
I16 -0.00089 -0.00019 0.00002
I17 0.00029 0.00032 0.00172
I18 -0.00014 0.00025 0.00015
I19 0.01027 -0.00241 0.00759
I20 0.00156 0.00090 -0.00282
I21 -0.00237 -0.00171 -0.00040
I22 -0.00265 -0.00125 0.00029
I23 0.00036 -0.00042 -0.00004
I24 0.00937 0.00225 -0.00853

Ni4 moved by -0.01500 -0.00001 0.00000
Fe1 -0.00247 0.00779 0.00433
Fe2 -0.00080 -0.00055 0.00003
Fe3 0.00098 -0.00841 -0.00603
Fe4 0.00046 0.00090 -0.00024
Ni1 -0.00065 0.00000 -0.00041
Ni2 -0.01528 0.00012 0.00023
Ni3 0.00053 0.00027 0.00104
Ni4 0.06496 -0.00037 -0.00089
Zn1 0.00041 0.00054 -0.00230
Zn2 0.00131 0.00052 0.00191
Zn3 0.00107 0.00031 -0.00249
Zn4 0.00123 0.00088 0.00214
I1 -0.01020 0.00347 -0.00787
I2 0.00015 -0.00020 0.00004
I3 0.00179 0.00082 0.00341
I4 0.00040 0.00009 -0.00061
I5 -0.00058 -0.00012 0.00100
I6 0.00119 -0.00015 0.00065
I7 -0.00548 -0.00025 0.00110
I8 0.00173 0.00098 -0.00280
I9 -0.00261 -0.00139 0.00011
I10 -0.00252 -0.00156 0.00028
I11 -0.00052 -0.00035 -0.00070
I12 0.00153 0.00017 -0.00197
I13 -0.00377 -0.00005 -0.00001
I14 -0.01007 -0.00290 0.00831
I15 0.00191 0.00116 0.00293
I16 -0.00070 -0.00023 0.00009
I17 0.00030 0.00032 0.00177
I18 -0.00011 0.00019 0.00049
I19 -0.01021 0.00323 -0.00743
I20 0.00148 0.00094 -0.00294
I21 -0.00251 -0.00167 -0.00028
I22 -0.00247 -0.00148 0.00013
I23 0.00032 -0.00042 0.00009
I24 -0.01081 -0.00264 0.00693

Ni4 moved by 0.00724 0.01314 -0.00001
Fe1 -0.00830 0.00449 -0.00490
Fe2 -0.00052 -0.00039 -0.00011
Fe3 0.00898 0.01373 -0.00073
Fe4 0.00029 0.00046 -0.00002
Ni1 -0.00018 0.00027 -0.00035
Ni2 0.00701 -0.00345 0.00512
Ni3 -0.00004 0.00046 0.00119
Ni4 -0.03185 -0.05426 0.00160
Zn1 0.00144 0.00016 -0.00172
Zn2 0.00101 0.00041 0.00183
Zn3 0.00128 0.00144 -0.00194
Zn4 0.00099 0.00069 0.00210
I1 0.00232 0.00525 -0.00047
I2 -0.00132 -0.00109 0.00040
I3 0.00146 0.00055 0.00221
I4 0.00042 0.00003 -0.00059
I5 -0.00064 -0.00015 0.00128
I6 0.00121 -0.00018 0.00046
I7 0.00135 0.00770 0.00746
I8 0.00178 0.00100 -0.00278
I9 -0.00261 -0.00126 -0.00016
I10 -0.00235 -0.00178 0.00034
I11 -0.00089 -0.00078 -0.00072
I12 0.00006 -0.00070 -0.00164
I13 0.00281 0.00922 0.00739
I14 0.00905 0.00755 -0.00865
I15 0.00150 0.00092 0.00274
I16 -0.00082 -0.00018 0.00007
I17 0.00030 0.00031 0.00171
I18 -0.00011 0.00024 0.00031
I19 0.00289 0.00489 0.00021
I20 0.00152 0.00098 -0.00283
I21 -0.00240 -0.00174 -0.00056
I22 -0.00259 -0.00124 0.00016
I23 0.00034 -0.00044 -0.00004
I24 0.00662 0.00691 -0.00837

Ni4 moved by -0.00724 -0.01314 0.00001
Fe1 0.00517 -0.00494 0.00442
Fe2 -0.00101 -0.00030 0.00001
Fe3 -0.00732 -0.01351 0.00091
Fe4 0.00069 0.00098 -0.00016
Ni1 -0.00049 -0.00031 -0.00042
Ni2 -0.00752 0.00372 -0.00476
Ni3 0.00034 0.00011 0.00095
Ni4 0.03088 0.05387 -0.00273
Zn1 0.00076 0.00074 -0.00259
Zn2 0.00134 0.00054 0.00213
Zn3 0.00072 0.00009 -0.00226
Zn4 0.00120 0.00086 0.00186
I1 -0.00244 -0.00432 -0.00016
I2 -0.00048 0.00093 -0.00007
I3 0.00155 0.00124 0.00343
I4 0.00040 0.00013 -0.00056
I5 -0.00057 -0.00014 0.00101
I6 0.00119 -0.00011 0.00083
I7 -0.00208 -0.00946 -0.00683
I8 0.00168 0.00105 -0.00279
I9 -0.00266 -0.00140 -0.00001
I10 -0.00246 -0.00151 0.00018
I11 -0.00060 -0.00003 -0.00064
I12 0.00087 0.00135 -0.00209
I13 -0.00013 -0.00884 -0.00753
I14 -0.00733 -0.00754 0.00814
I15 0.00200 0.00101 0.00294
I16 -0.00077 -0.00023 0.00003
I17 0.00030 0.00033 0.00178
I18 -0.00014 0.00020 0.00033
I19 -0.00194 -0.00457 0.00064
I20 0.00152 0.00087 -0.00293
I21 -0.00248 -0.00164 -0.00012
I22 -0.00253 -0.00150 0.00025
I23 0.00035 -0.00040 0.00009
I24 -0.00804 -0.00725 0.00674

Ni4 moved by 0.00069 0.00041 0.01498
Fe1 -0.00590 -0.00263 -0.00943
Fe2 -0.00047 -0.00016 0.00072
Fe3 0.00777 -0.00185 -0.01135
Fe4 0.00033 0.00086 0.00068
Ni1 -0.00034 -0.00003 0.00023
Ni2 0.00023 0.00568 -0.00950
Ni3 0.00014 0.00001 0.00176
Ni4 -0.00319 0.00042 -0.06189
Zn1 0.00118 0.00076 -0.00109
Zn2 0.00103 0.00036 0.00295
Zn3 0.00133 0.00069 -0.00104
Zn4 0.00094 0.00070 0.00296
I1 0.00802 -0.00401 0.01446
I2 -0.00098 -0.00012 0.00282
I3 0.00133 0.00079 0.00255
I4 0.00045 0.00005 -0.00074
I5 -0.00057 -0.00015 0.00077
I6 0.00118 -0.00018 0.00024
I7 -0.00126 0.00633 0.01444
I8 0.00190 0.00112 -0.00317
I9 -0.00242 -0.00124 -0.00071
I10 -0.00262 -0.00166 -0.00029
I11 -0.00083 -0.00042 -0.00119
I12 0.00039 0.00026 0.00085
I13 0.00051 0.00738 0.01405
I14 -0.00652 -0.00406 0.01441
I15 0.00144 0.00079 0.00247
I16 -0.00081 -0.00018 -0.00014
I17 0.00026 0.00033 0.00147
I18 -0.00016 0.00022 -0.00006
I19 0.00763 -0.00385 0.01452
I20 0.00168 0.00102 -0.00330
I21 -0.00227 -0.00154 -0.00097
I22 -0.00268 -0.00155 -0.00036
I23 0.00030 -0.00044 -0.00017
I24 -0.00703 -0.00370 0.01306

Ni4 moved by -0.00069 -0.00041 -0.01498
Fe1 0.00277 0.00218 0.00894
Fe2 -0.00106 -0.00053 -0.00082
Fe3 -0.00611 0.00206 0.01153
Fe4 0.00065 0.00058 -0.00086
Ni1 -0.00033 0.00000 -0.00099
Ni2 -0.00074 -0.00541 0.00986
Ni3 0.00017 0.00057 0.00038
Ni4 0.00222 -0.00079 0.06076
Zn1 0.00102 0.00014 -0.00322
Zn2 0.00132 0.00058 0.00101
Zn3 0.00067 0.00083 -0.00316
Zn4 0.00126 0.00085 0.00100
I1 -0.00750 0.00459 -0.01467
I2 -0.00084 -0.00004 -0.00248
I3 0.00168 0.00100 0.00310
I4 0.00037 0.00011 -0.00041
I5 -0.00063 -0.00015 0.00152
I6 0.00122 -0.00011 0.00104
I7 0.00052 -0.00782 -0.01359
I8 0.00156 0.00093 -0.00240
I9 -0.00285 -0.00142 0.00054
I10 -0.00218 -0.00163 0.00082
I11 -0.00067 -0.00039 -0.00018
I12 0.00054 0.00037 -0.00459
I13 0.00218 -0.00729 -0.01443
I14 0.00788 0.00391 -0.01456
I15 0.00205 0.00114 0.00320
I16 -0.00078 -0.00024 0.00025
I17 0.00033 0.00031 0.00202
I18 -0.00009 0.00022 0.00070
I19 -0.00731 0.00452 -0.01409
I20 0.00136 0.00082 -0.00247
I21 -0.00262 -0.00183 0.00029
I22 -0.00244 -0.00118 0.00077
I23 0.00039 -0.00040 0.00022
I24 0.00596 0.00352 -0.01502

Zn1 moved by 0.01500 0.00001 0.00000
Fe1 -0.00164 0.00008 0.00013
Fe2 -0.00088 -0.00044 0.00010
Fe3 0.00091 -0.00027 -0.00002
Fe4 0.00063 0.00078 -0.00002
Ni1 -0.00047 -0.00006 -0.00023
Ni2 -0.00100 0.00029 0.00027
Ni3 0.00029 0.00038 0.00113
Ni4 0.00022 -0.00017 -0.00053
Zn1 -0.08240 -0.00831 0.00515
Zn2 0.00517 0.00277 -0.00029
Zn3 0.00359 -0.00807 -0.00731
Zn4 0.00510 0.00312 0.01227
I1 0.00006 0.00058 -0.00097
I2 -0.00080 -0.00010 0.00018
I3 0.02879 -0.01347 0.02496
I4 0.00044 0.00007 -0.00056
I5 -0.00060 -0.00013 0.00111
I6 0.00116 -0.00017 0.00045
I7 -0.00044 -0.00047 0.00057
I8 0.00208 -0.00040 -0.00398
I9 0.00292 0.00181 -0.01633
I10 -0.00234 -0.00059 0.00065
I11 -0.00075 -0.00043 -0.00078
I12 0.00051 0.00022 -0.00203
I13 0.00128 -0.00021 -0.00039
I14 0.00045 -0.00012 -0.00023
I15 0.00151 -0.00003 0.00296
I16 -0.00080 -0.00019 0.00000
I17 0.00032 0.00032 0.00175
I18 -0.00011 0.00022 0.00025
I19 0.00044 0.00017 0.00053
I20 0.00079 0.00181 -0.00407
I21 -0.00472 -0.00220 -0.00003
I22 0.04022 0.02365 -0.01381
I23 0.00032 -0.00042 -0.00007
I24 -0.00021 -0.00003 -0.00080

Zn1 moved by -0.01500 -0.00001 0.00000
Fe1 -0.00148 -0.00053 -0.00060
Fe2 -0.00065 -0.00025 -0.00020
Fe3 0.00075 0.00048 0.00020
Fe4 0.00036 0.00065 -0.00016
Ni1 -0.00020 0.00003 -0.00053
Ni2 0.00050 -0.00002 0.00008
Ni3 0.00002 0.00020 0.00101
Ni4 -0.00116 -0.00018 -0.00063
Zn1 0.08309 0.00589 -0.00798
Zn2 -0.00281 -0.00184 0.00428
Zn3 -0.00165 0.00958 0.00311
Zn4 -0.00287 -0.00154 -0.00829
I1 -0.00010 0.00030 0.00037
I2 -0.00101 -0.00006 0.00014
I3 -0.02699 0.01640 -0.02049
I4 0.00038 0.00008 -0.00059
I5 -0.00061 -0.00016 0.00117
I6 0.00123 -0.00012 0.00084
I7 -0.00030 -0.00043 0.00066
I8 0.00138 0.00245 -0.00160
I9 -0.00799 -0.00450 0.01619
I10 -0.00247 -0.00271 -0.00014
I11 -0.00075 -0.00039 -0.00058
I12 0.00043 0.00042 -0.00169
I13 0.00141 -0.00029 -0.00038
I14 0.00048 -0.00029 0.00037
I15 0.00194 0.00233 0.00293
I16 -0.00079 -0.00022 0.00010
I17 0.00027 0.00032 0.00174
I18 -0.00013 0.00022 0.00039
I19 0.00043 0.00019 0.00029
I20 0.00225 0.00003 -0.00170
I21 -0.00015 -0.00117 -0.00064
I22 -0.04274 -0.02453 0.01366
I23 0.00037 -0.00043 0.00012
I24 -0.00045 0.00009 -0.00145

Zn1 moved by 0.00724 0.01314 -0.00001
Fe1 -0.00121 0.00034 -0.00020
Fe2 -0.00087 -0.00042 0.00011
Fe3 0.00049 0.00034 -0.00002
Fe4 0.00062 0.00080 -0.00003
Ni1 -0.00049 -0.00007 -0.00025
Ni2 -0.00051 -0.00063 0.00025
Ni3 0.00030 0.00036 0.00113
Ni4 -0.00022 -0.00042 -0.00027
Zn1 -0.04678 -0.06934 0.00528
Zn2 0.00510 0.00285 -0.00031
Zn3 -0.00559 0.00738 -0.00726
Zn4 0.00506 0.00319 0.01222
I1 0.00021 0.00052 -0.00096
I2 -0.00085 -0.00013 -0.00014
I3 0.00014 0.00132 0.00260
I4 0.00042 0.00010 -0.00056
I5 -0.00059 -0.00012 0.00115
I6 0.00116 -0.00018 0.00045
I7 -0.00042 -0.00050 0.00057
I8 0.00217 -0.00006 -0.00396
I9 0.00283 0.00198 -0.01639
I10 -0.00146 -0.00210 0.00065
I11 -0.00076 -0.00043 -0.00078
I12 0.00046 0.00043 -0.00152
I13 0.00138 -0.00026 -0.00039
I14 0.00050 -0.00011 0.00010
I15 0.00266 0.03254 0.02523
I16 -0.00079 -0.00021 0.00000
I17 0.00031 0.00032 0.00171
I18 -0.00012 0.00022 0.00025
I19 0.00041 0.00021 0.00053
I20 0.00043 0.00189 -0.00407
I21 -0.00397 -0.00346 -0.00002
I22 0.04001 0.02395 -0.01376
I23 0.00033 -0.00041 -0.00007
I24 -0.00042 0.00009 -0.00127

Zn1 moved by -0.00724 -0.01314 0.00001
Fe1 -0.00192 -0.00079 -0.00027
Fe2 -0.00067 -0.00027 -0.00022
Fe3 0.00116 -0.00013 0.00020
Fe4 0.00037 0.00063 -0.00016
Ni1 -0.00018 0.00004 -0.00051
Ni2 0.00000 0.00090 0.00011
Ni3 0.00001 0.00022 0.00101
Ni4 -0.00073 0.00006 -0.00088
Zn1 0.04537 0.07060 -0.00808
Zn2 -0.00276 -0.00189 0.00430
Zn3 0.00755 -0.00589 0.00306
Zn4 -0.00282 -0.00163 -0.00824
I1 -0.00025 0.00036 0.00036
I2 -0.00096 -0.00002 0.00046
I3 0.00315 0.00024 0.00325
I4 0.00040 0.00006 -0.00059
I5 -0.00062 -0.00018 0.00113
I6 0.00124 -0.00011 0.00084
I7 -0.00032 -0.00040 0.00066
I8 0.00129 0.00211 -0.00162
I9 -0.00803 -0.00446 0.01624
I10 -0.00336 -0.00119 -0.00015
I11 -0.00074 -0.00038 -0.00058
I12 0.00047 0.00020 -0.00220
I13 0.00131 -0.00024 -0.00038
I14 0.00044 -0.00030 0.00005
I15 0.00124 -0.03229 -0.02076
I16 -0.00080 -0.00020 0.00010
I17 0.00028 0.00032 0.00178
I18 -0.00013 0.00022 0.00039
I19 0.00045 0.00015 0.00029
I20 0.00260 -0.00005 -0.00170
I21 -0.00091 0.00010 -0.00065
I22 -0.04226 -0.02532 0.01361
I23 0.00036 -0.00043 0.00011
I24 -0.00025 -0.00003 -0.00098

Zn1 moved by 0.00069 0.00041 0.01498
Fe1 -0.00127 -0.00032 0.00093
Fe2 -0.00074 -0.00006 0.00103
Fe3 0.00034 -0.00020 0.00116
Fe4 0.00065 0.00084 0.00110
Ni1 -0.00019 -0.00025 0.00060
Ni2 -0.00041 0.00007 0.00102
Ni3 -0.00002 0.00015 0.00201
Ni4 -0.00030 0.00023 0.00048
Zn1 0.00481 0.00273 -0.09668
Zn2 -0.00885 -0.00542 -0.00486
Zn3 -0.00427 -0.00239 -0.01251
Zn4 0.00363 0.00227 -0.00410
I1 -0.00005 0.00044 -0.00063
I2 -0.00086 0.00000 -0.00043
I3 0.02450 -0.01032 0.02252
I4 0.00042 0.00006 -0.00117
I5 -0.00060 -0.00019 0.00063
I6 0.00117 -0.00011 0.00012
I7 -0.00035 -0.00046 0.00019
I8 0.00196 0.00291 -0.00171
I9 -0.01335 -0.00761 0.05941
I10 0.00090 0.00030 0.00398
I11 -0.00078 -0.00041 -0.00123
I12 0.00055 0.00034 -0.00220
I13 0.00138 -0.00027 -0.00095
I14 0.00055 -0.00021 -0.00050
I15 0.00329 0.02657 0.02220
I16 -0.00084 -0.00020 -0.00043
I17 0.00026 0.00033 0.00121
I18 -0.00012 0.00022 -0.00005
I19 0.00035 0.00015 -0.00006
I20 0.00332 0.00018 -0.00184
I21 -0.00274 -0.00185 0.00432
I22 -0.01239 -0.00714 0.00834
I23 0.00034 -0.00044 -0.00046
I24 -0.00029 0.00009 -0.00144

Zn1 moved by -0.00069 -0.00041 -0.01498
Fe1 -0.00187 -0.00013 -0.00141
Fe2 -0.00079 -0.00063 -0.00114
Fe3 0.00132 0.00042 -0.00099
Fe4 0.00034 0.00060 -0.00128
Ni1 -0.00049 0.00021 -0.00136
Ni2 -0.00009 0.00020 -0.00065
Ni3 0.00033 0.00043 0.00013
Ni4 -0.00064 -0.00059 -0.00164
Zn1 -0.00028 -0.00047 0.08893
Zn2 0.01118 0.00635 0.00879
Zn3 0.00631 0.00394 0.00831
Zn4 -0.00143 -0.00072 0.00807
I1 0.00002 0.00045 0.00002
I2 -0.00096 -0.00016 0.00076
I3 -0.02222 0.01259 -0.01706
I4 0.00040 0.00009 0.00002
I5 -0.00061 -0.00011 0.00165
I6 0.00123 -0.00018 0.00116
I7 -0.00039 -0.00044 0.00104
I8 0.00151 -0.00086 -0.00386
I9 0.00674 0.00416 -0.05594
I10 -0.00570 -0.00359 -0.00345
I11 -0.00072 -0.00041 -0.00013
I12 0.00039 0.00030 -0.00152
I13 0.00130 -0.00023 0.00018
I14 0.00038 -0.00020 0.00065
I15 0.00027 -0.02549 -0.01668
I16 -0.00075 -0.00021 0.00053
I17 0.00033 0.00031 0.00228
I18 -0.00013 0.00022 0.00069
I19 0.00052 0.00022 0.00089
I20 -0.00027 0.00166 -0.00392
I21 -0.00214 -0.00152 -0.00501
I22 0.00694 0.00422 -0.00777
I23 0.00035 -0.00040 0.00051
I24 -0.00037 -0.00002 -0.00081

Zn2 moved by 0.01500 0.00001 0.00000
Fe1 -0.00169 -0.00027 -0.00042
Fe2 -0.00085 -0.00004 -0.00042
Fe3 0.00097 0.00021 0.00001
Fe4 0.00057 0.00034 0.00001
Ni1 0.00035 -0.00001 -0.00043
Ni2 -0.00013 0.00019 0.00011
Ni3 -0.00059 0.00045 0.00098
Ni4 -0.00060 -0.00030 -0.00072
Zn1 0.00510 0.00276 -0.01244
Zn2 -0.08243 -0.00835 -0.00532
Zn3 0.00501 0.00308 0.00018
Zn4 0.00370 -0.00806 0.00719
I1 -0.00008 0.00042 -0.00011
I2 -0.00094 -0.00007 0.00026
I3 0.00183 -0.00053 0.00402
I4 0.00041 0.00007 -0.00070
I5 -0.00049 -0.00021 0.00082
I6 0.00113 -0.00010 0.00065
I7 -0.00035 -0.00045 0.00061
I8 0.00149 -0.00001 -0.00289
I9 0.04020 0.02380 0.01386
I10 0.00317 0.00148 0.01662
I11 -0.00065 -0.00043 -0.00069
I12 0.00047 0.00035 -0.00183
I13 0.00134 -0.00025 -0.00031
I14 0.00047 -0.00022 0.00016
I15 0.00101 0.00189 0.00402
I16 -0.00086 -0.00023 0.00010
I17 0.00034 0.00022 0.00192
I18 -0.00004 0.00036 0.00098
I19 0.00043 0.00019 0.00046
I20 0.02884 -0.01344 -0.02505
I21 -0.00238 -0.00064 -0.00073
I22 -0.00485 -0.00187 -0.00010
I23 0.00033 -0.00034 0.00032
I24 -0.00027 0.00002 -0.00114

Zn2 moved by -0.01500 -0.00001 0.00000
Fe1 -0.00144 -0.00018 -0.00007
Fe2 -0.00069 -0.00065 0.00031
Fe3 0.00069 0.00000 0.00016
Fe4 0.00042 0.00109 -0.00020
Ni1 -0.00103 -0.00002 -0.00033
Ni2 -0.00038 0.00008 0.00024
Ni3 0.00090 0.00013 0.00116
Ni4 -0.00034 -0.00006 -0.00044
Zn1 -0.00287 -0.00183 0.00812
Zn2 0.08327 0.00597 0.00780
Zn3 -0.00300 -0.00157 -0.00441
Zn4 -0.00155 0.00960 -0.00323
I1 0.00004 0.00046 -0.00050
I2 -0.00088 -0.00008 0.00006
I3 0.00118 0.00232 0.00163
I4 0.00041 0.00009 -0.00046
I5 -0.00072 -0.00009 0.00146
I6 0.00126 -0.00019 0.00064
I7 -0.00039 -0.00045 0.00063
I8 0.00192 0.00243 -0.00289
I9 -0.04287 -0.02460 -0.01347
I10 -0.00778 -0.00480 -0.01612
I11 -0.00085 -0.00039 -0.00067
I12 0.00046 0.00028 -0.00189
I13 0.00134 -0.00025 -0.00046
I14 0.00047 -0.00018 -0.00001
I15 0.00249 0.00004 0.00166
I16 -0.00073 -0.00018 0.00000
I17 0.00026 0.00042 0.00157
I18 -0.00020 0.00008 -0.00034
I19 0.00043 0.00017 0.00036
I20 -0.02703 0.01641 0.02047
I21 -0.00251 -0.00274 0.00007
I22 -0.00026 -0.00086 0.00050
I23 0.00036 -0.00050 -0.00027
I24 -0.00040 0.00004 -0.00110

Zn2 moved by 0.00724 0.01314 -0.00001
Fe1 -0.00172 -0.00029 -0.00038
Fe2 -0.00041 0.00022 -0.00009
Fe3 0.00099 0.00017 0.00002
Fe4 0.00016 0.00095 0.00002
Ni1 -0.00008 -0.00025 -0.00069
Ni2 -0.00015 0.00021 0.00012
Ni3 -0.00010 -0.00047 0.00101
Ni4 -0.00058 -0.00028 -0.00074
Zn1 0.00506 0.00282 -0.01241
Zn2 -0.04682 -0.06937 -0.00539
Zn3 0.00493 0.00314 0.00019
Zn4 -0.00547 0.00739 0.00716
I1 -0.00007 0.00042 -0.00011
I2 -0.00092 -0.00007 0.00024
I3 0.00194 -0.00018 0.00401
I4 0.00039 0.00011 -0.00070
I5 -0.00069 -0.00009 0.00129
I6 0.00124 -0.00015 0.00064
I7 -0.00036 -0.00042 0.00061
I8 0.00259 0.03258 -0.02515
I9 0.04004 0.02413 0.01382
I10 0.00307 0.00164 0.01658
I11 -0.00069 -0.00046 -0.00037
I12 0.00049 0.00038 -0.00188
I13 0.00135 -0.00024 -0.00031
I14 0.00046 -0.00023 0.00017
I15 0.00067 0.00197 0.00403
I16 -0.00084 -0.00026 0.00010
I17 0.00029 0.00044 0.00140
I18 0.00011 0.00030 0.00097
I19 0.00045 0.00017 0.00046
I20 0.00021 0.00131 -0.00269
I21 -0.00149 -0.00214 -0.00074
I22 -0.00410 -0.00313 -0.00011
I23 0.00037 -0.00032 0.00000
I24 -0.00030 0.00002 -0.00110

Zn2 moved by -0.00724 -0.01314 0.00001
Fe1 -0.00141 -0.00016 -0.00010
Fe2 -0.00112 -0.00091 -0.00002
Fe3 0.00067 0.00004 0.00016
Fe4 0.00083 0.00049 -0.00021
Ni1 -0.00059 0.00022 -0.00008
Ni2 -0.00036 0.00005 0.00024
Ni3 0.00041 0.00105 0.00113
Ni4 -0.00037 -0.00008 -0.00042
Zn1 -0.00282 -0.00191 0.00809
Zn2 0.04554 0.07066 0.00784
Zn3 -0.00295 -0.00160 -0.00443
Zn4 0.00764 -0.00588 -0.00319
I1 0.00003 0.00047 -0.00049
I2 -0.00089 -0.00009 0.00008
I3 0.00107 0.00197 0.00164
I4 0.00043 0.00005 -0.00046
I5 -0.00052 -0.00021 0.00100
I6 0.00116 -0.00014 0.00064
I7 -0.00038 -0.00048 0.00063
I8 0.00127 -0.03221 0.02078
I9 -0.04243 -0.02541 -0.01344
I10 -0.00780 -0.00475 -0.01608
I11 -0.00080 -0.00035 -0.00098
I12 0.00045 0.00026 -0.00184
I13 0.00134 -0.00026 -0.00046
I14 0.00048 -0.00017 -0.00002
I15 0.00282 -0.00003 0.00165
I16 -0.00075 -0.00016 0.00000
I17 0.00030 0.00021 0.00209
I18 -0.00035 0.00014 -0.00034
I19 0.00042 0.00019 0.00036
I20 0.00312 0.00030 -0.00329
I21 -0.00340 -0.00123 0.00007
I22 -0.00102 0.00041 0.00051
I23 0.00032 -0.00052 0.00005
I24 -0.00037 0.00005 -0.00114

Zn2 moved by 0.00069 0.00041 0.01498
Fe1 -0.00184 -0.00017 0.00083
Fe2 -0.00105 -0.00019 0.00109
Fe3 0.00093 0.00014 0.00112
Fe4 0.00097 0.00103 0.00099
Ni1 -0.00045 -0.00044 0.00065
Ni2 -0.00029 0.00014 0.00124
Ni3 0.00025 0.00031 0.00188
Ni4 -0.00041 -0.00040 0.00039
Zn1 -0.00094 -0.00078 -0.00948
Zn2 -0.00834 -0.00527 -0.08979
Zn3 0.01144 0.00701 -0.00864
Zn4 0.00615 0.00380 -0.00779
I1 -0.00007 0.00047 -0.00076
I2 -0.00087 -0.00009 -0.00034
I3 0.00134 -0.00118 0.00400
I4 0.00050 0.00011 -0.00107
I5 -0.00064 -0.00020 0.00082
I6 0.00116 -0.00012 0.00007
I7 -0.00035 -0.00045 -0.00001
I8 0.00029 -0.02337 0.01524
I9 0.01199 0.00730 0.00950
I10 0.00774 0.00422 0.05821
I11 -0.00079 -0.00049 -0.00128
I12 0.00053 0.00035 -0.00240
I13 0.00134 -0.00026 -0.00076
I14 0.00046 -0.00018 -0.00041
I15 -0.00012 0.00180 0.00406
I16 -0.00082 -0.00019 -0.00040
I17 0.00022 0.00030 0.00139
I18 -0.00007 0.00024 0.00009
I19 0.00045 0.00021 -0.00002
I20 -0.02051 0.01165 0.01557
I21 -0.00567 -0.00360 0.00332
I22 -0.00251 -0.00132 0.00484
I23 0.00026 -0.00042 -0.00053
I24 -0.00028 0.00006 -0.00164

Zn2 moved by -0.00069 -0.00041 -0.01498
Fe1 -0.00130 -0.00028 -0.00130
Fe2 -0.00049 -0.00050 -0.00119
Fe3 0.00073 0.00008 -0.00094
Fe4 0.00002 0.00041 -0.00117
Ni1 -0.00022 0.00040 -0.00141
Ni2 -0.00022 0.00012 -0.00088
Ni3 0.00005 0.00026 0.00025
Ni4 -0.00053 0.00004 -0.00154
Zn1 0.00313 0.00168 0.00516
Zn2 0.01287 0.00746 0.09775
Zn3 -0.00947 -0.00550 0.00445
Zn4 -0.00392 -0.00223 0.01177
I1 0.00004 0.00042 0.00015
I2 -0.00094 -0.00007 0.00066
I3 0.00167 0.00297 0.00164
I4 0.00032 0.00005 -0.00009
I5 -0.00057 -0.00009 0.00146
I6 0.00124 -0.00017 0.00121
I7 -0.00039 -0.00045 0.00125
I8 0.00319 0.02475 -0.02074
I9 -0.01744 -0.01006 -0.00986
I10 -0.01396 -0.00834 -0.06169
I11 -0.00070 -0.00033 -0.00007
I12 0.00040 0.00029 -0.00132
I13 0.00134 -0.00024 -0.00001
I14 0.00048 -0.00023 0.00055
I15 0.00362 0.00013 0.00161
I16 -0.00077 -0.00023 0.00050
I17 0.00038 0.00034 0.00210
I18 -0.00018 0.00020 0.00056
I19 0.00042 0.00016 0.00084
I20 0.02294 -0.00945 -0.02124
I21 0.00079 0.00023 -0.00401
I22 -0.00262 -0.00142 -0.00442
I23 0.00043 -0.00043 0.00057
I24 -0.00039 0.00001 -0.00061

Zn3 moved by 0.01500 0.00001 0.00000
Fe1 -0.00086 -0.00018 -0.00020
Fe2 -0.00089 -0.00039 0.00011
Fe3 0.00005 0.00016 0.00021
Fe4 0.00064 0.00082 -0.00002
Ni1 -0.00046 -0.00014 -0.00024
Ni2 -0.00017 -0.00035 0.00008
Ni3 0.00027 0.00035 0.00113
Ni4 -0.00054 0.00018 -0.00025
Zn1 0.00370 -0.00849 -0.00733
Zn2 0.00520 0.00278 0.01221
Zn3 -0.08349 -0.00788 0.00525
Zn4 0.00510 0.00308 -0.00030
I1 0.00002 0.00047 -0.00032
I2 -0.00094 0.00002 -0.00014
I3 0.00122 -0.00034 0.00271
I4 0.00041 0.00009 -0.00062
I5 -0.00054 -0.00016 0.00116
I6 0.00120 -0.00014 0.00057
I7 -0.00035 -0.00048 0.00073
I8 0.00100 0.00194 -0.00396
I9 -0.00493 -0.00182 0.00024
I10 0.04048 0.02359 -0.01375
I11 -0.00077 -0.00040 -0.00078
I12 0.00050 0.00032 -0.00152
I13 0.00153 -0.00009 -0.00108
I14 0.00057 -0.00021 0.00009
I15 0.02994 -0.01348 0.02538
I16 -0.00077 -0.00021 0.00006
I17 0.00030 0.00036 0.00172
I18 -0.00018 0.00020 0.00013
I19 0.00036 0.00016 0.00037
I20 0.00184 -0.00050 -0.00407
I21 0.00312 0.00152 -0.01679
I22 -0.00250 -0.00033 0.00060
I23 0.00035 -0.00044 -0.00007
I24 -0.00041 0.00001 -0.00129

Zn3 moved by -0.01500 -0.00001 0.00000
Fe1 -0.00227 -0.00027 -0.00028
Fe2 -0.00064 -0.00030 -0.00022
Fe3 0.00161 0.00006 -0.00003
Fe4 0.00035 0.00062 -0.00016
Ni1 -0.00021 0.00010 -0.00052
Ni2 -0.00034 0.00062 0.00028
Ni3 0.00004 0.00023 0.00101
Ni4 -0.00040 -0.00054 -0.00090
Zn1 -0.00155 0.00938 0.00302
Zn2 -0.00282 -0.00181 -0.00825
Zn3 0.08406 0.00606 -0.00794
Zn4 -0.00289 -0.00155 0.00430
I1 -0.00006 0.00041 -0.00028
I2 -0.00087 -0.00017 0.00047
I3 0.00174 0.00249 0.00315
I4 0.00041 0.00007 -0.00054
I5 -0.00067 -0.00014 0.00112
I6 0.00120 -0.00015 0.00072
I7 -0.00039 -0.00042 0.00051
I8 0.00247 0.00011 -0.00161
I9 -0.00033 -0.00084 -0.00040
I10 -0.04270 -0.02501 0.01371
I11 -0.00072 -0.00041 -0.00058
I12 0.00044 0.00031 -0.00220
I13 0.00116 -0.00041 0.00032
I14 0.00037 -0.00019 0.00005
I15 -0.02773 0.01657 -0.02091
I16 -0.00082 -0.00021 0.00004
I17 0.00029 0.00029 0.00177
I18 -0.00007 0.00024 0.00051
I19 0.00051 0.00020 0.00045
I20 0.00120 0.00234 -0.00170
I21 -0.00780 -0.00492 0.01614
I22 -0.00263 -0.00242 -0.00020
I23 0.00034 -0.00040 0.00011
I24 -0.00026 0.00005 -0.00096

Zn3 moved by 0.00724 0.01314 -0.00001
Fe1 -0.00131 -0.00044 0.00014
Fe2 -0.00092 -0.00040 0.00010
Fe3 0.00053 -0.00056 0.00022
Fe4 0.00065 0.00079 -0.00002
Ni1 -0.00044 -0.00012 -0.00022
Ni2 -0.00060 0.00046 0.00010
Ni3 0.00026 0.00036 0.00113
Ni4 -0.00011 0.00045 -0.00051
Zn1 -0.00539 0.00702 -0.00737
Zn2 0.00516 0.00283 0.01227
Zn3 -0.04729 -0.06852 0.00518
Zn4 0.00506 0.00317 -0.00029
I1 0.00000 0.00039 -0.00033
I2 -0.00086 0.00001 0.00018
I3 0.00216 0.03189 0.02515
I4 0.00042 0.00007 -0.00062
I5 -0.00057 -0.00016 0.00112
I6 0.00120 -0.00014 0.00057
I7 -0.00038 -0.00044 0.00073
I8 0.00064 0.00203 -0.00398
I9 -0.00419 -0.00309 0.00022
I10 0.04038 0.02396 -0.01382
I11 -0.00077 -0.00039 -0.00078
I12 0.00043 0.00028 -0.00206
I13 0.00149 -0.00024 -0.00109
I14 0.00055 -0.00028 -0.00023
I15 0.00076 0.00120 0.00298
I16 -0.00079 -0.00018 0.00006
I17 0.00032 0.00038 0.00176
I18 -0.00017 0.00020 0.00013
I19 0.00038 0.00013 0.00037
I20 0.00195 -0.00016 -0.00408
I21 0.00302 0.00169 -0.01674
I22 -0.00161 -0.00182 0.00060
I23 0.00034 -0.00045 -0.00007
I24 -0.00030 0.00008 -0.00079

Zn3 moved by -0.00724 -0.01314 0.00001
Fe1 -0.00182 -0.00001 -0.00062
Fe2 -0.00062 -0.00029 -0.00020
Fe3 0.00113 0.00078 -0.00004
Fe4 0.00034 0.00064 -0.00016
Ni1 -0.00023 0.00009 -0.00053
Ni2 0.00010 -0.00019 0.00026
Ni3 0.00005 0.00022 0.00101
Ni4 -0.00083 -0.00081 -0.00064
Zn1 0.00755 -0.00616 0.00305
Zn2 -0.00277 -0.00188 -0.00831
Zn3 0.04564 0.07032 -0.00790
Zn4 -0.00287 -0.00161 0.00430
I1 -0.00004 0.00049 -0.00028
I2 -0.00095 -0.00017 0.00014
I3 0.00125 -0.03172 -0.02070
I4 0.00040 0.00009 -0.00054
I5 -0.00064 -0.00014 0.00117
I6 0.00120 -0.00015 0.00071
I7 -0.00036 -0.00046 0.00051
I8 0.00282 0.00002 -0.00159
I9 -0.00107 0.00044 -0.00039
I10 -0.04230 -0.02586 0.01377
I11 -0.00073 -0.00042 -0.00058
I12 0.00050 0.00035 -0.00167
I13 0.00119 -0.00026 0.00032
I14 0.00039 -0.00013 0.00038
I15 0.00304 0.00051 0.00291
I16 -0.00080 -0.00023 0.00004
I17 0.00028 0.00026 0.00173
I18 -0.00007 0.00024 0.00051
I19 0.00049 0.00023 0.00046
I20 0.00109 0.00200 -0.00169
I21 -0.00783 -0.00487 0.01609
I22 -0.00352 -0.00091 -0.00020
I23 0.00035 -0.00039 0.00012
I24 -0.00036 -0.00001 -0.00145

Zn3 moved by 0.00069 0.00041 0.01498
Fe1 -0.00148 0.00002 0.00092
Fe2 -0.00051 -0.00040 0.00103
Fe3 0.00058 -0.00006 0.00101
Fe4 0.00041 0.00070 0.00094
Ni1 -0.00041 0.00019 0.00059
Ni2 -0.00061 -0.00005 0.00112
Ni3 0.00020 0.00028 0.00212
Ni4 -0.00007 -0.00017 0.00048
Zn1 -0.00420 -0.00264 -0.01257
Zn2 0.00371 0.00199 -0.00408
Zn3 0.00469 0.00291 -0.09692
Zn4 -0.00888 -0.00518 -0.00487
I1 -0.00004 0.00048 -0.00087
I2 -0.00080 -0.00009 -0.00043
I3 0.00286 0.02657 0.02264
I4 0.00040 0.00004 -0.00100
I5 -0.00065 -0.00017 0.00063
I6 0.00120 -0.00014 0.00025
I7 -0.00042 -0.00050 0.00013
I8 0.00350 0.00031 -0.00171
I9 -0.00292 -0.00151 0.00459
I10 -0.01222 -0.00750 0.00834
I11 -0.00079 -0.00039 -0.00123
I12 0.00054 0.00034 -0.00220
I13 0.00132 -0.00028 -0.00071
I14 0.00049 -0.00011 -0.00050
I15 0.02505 -0.01005 0.02230
I16 -0.00082 -0.00020 -0.00060
I17 0.00024 0.00030 0.00120
I18 -0.00008 0.00019 -0.00015
I19 0.00041 0.00019 0.00001
I20 0.00174 0.00285 -0.00184
I21 -0.01324 -0.00812 0.05935
I22 0.00073 0.00059 0.00393
I23 0.00035 -0.00046 -0.00046
I24 -0.00029 0.00007 -0.00143

Zn3 moved by -0.00069 -0.00041 -0.01498
Fe1 -0.00164 -0.00048 -0.00140
Fe2 -0.00103 -0.00029 -0.00113
Fe3 0.00108 0.00028 -0.00083
Fe4 0.00058 0.00074 -0.00113
Ni1 -0.00026 -0.00022 -0.00135
Ni2 0.00011 0.00032 -0.00077
Ni3 0.00011 0.00029 0.00001
Ni4 -0.00087 -0.00018 -0.00163
Zn1 0.00644 0.00356 0.00826
Zn2 -0.00136 -0.00104 0.00803
Zn3 -0.00037 0.00002 0.08929
Zn4 0.01106 0.00671 0.00882
I1 0.00000 0.00040 0.00027
I2 -0.00101 -0.00006 0.00076
I3 0.00022 -0.02565 -0.01717
I4 0.00042 0.00011 -0.00016
I5 -0.00056 -0.00012 0.00165
I6 0.00120 -0.00015 0.00103
I7 -0.00032 -0.00040 0.00111
I8 -0.00003 0.00174 -0.00386
I9 -0.00235 -0.00115 -0.00476
I10 0.00709 0.00401 -0.00766
I11 -0.00071 -0.00043 -0.00013
I12 0.00039 0.00030 -0.00152
I13 0.00137 -0.00022 -0.00006
I14 0.00044 -0.00030 0.00065
I15 -0.02228 0.01245 -0.01679
I16 -0.00077 -0.00022 0.00070
I17 0.00036 0.00034 0.00228
I18 -0.00017 0.00025 0.00079
I19 0.00046 0.00017 0.00081
I20 0.00131 -0.00100 -0.00392
I21 0.00700 0.00395 -0.05639
I22 -0.00585 -0.00332 -0.00351
I23 0.00033 -0.00039 0.00051
I24 -0.00038 -0.00001 -0.00081

Zn4 moved by 0.01500 0.00001 0.00000
Fe1 -0.00169 -0.00032 -0.00039
Fe2 -0.00006 -0.00030 -0.00010
Fe3 0.00097 0.00017 0.00002
Fe4 -0.00029 0.00076 -0.00021
Ni1 -0.00040 0.00034 -0.00070
Ni2 -0.00013 0.00023 0.00012
Ni3 0.00024 -0.00020 0.00117
Ni4 -0.00060 -0.00023 -0.00073
Zn1 0.00509 0.00275 0.00011
Zn2 0.00377 -0.00846 0.00715
Zn3 0.00501 0.00311 -0.01234
Zn4 -0.08327 -0.00785 -0.00534
I1 -0.00001 0.00044 -0.00023
I2 -0.00091 -0.00010 0.00025
I3 0.00078 0.00179 0.00401
I4 0.00034 0.00006 -0.00054
I5 -0.00068 -0.00016 0.00131
I6 0.00138 0.00002 0.00135
I7 -0.00037 -0.00043 0.00067
I8 0.02981 -0.01342 -0.02528
I9 -0.00257 -0.00028 -0.00047
I10 -0.00469 -0.00215 -0.00006
I11 -0.00078 -0.00032 -0.00037
I12 0.00050 0.00032 -0.00187
I13 0.00131 -0.00028 -0.00019
I14 0.00044 -0.00020 0.00017
I15 0.00210 -0.00046 0.00402
I16 -0.00077 -0.00024 -0.00006
I17 0.00033 0.00032 0.00140
I18 -0.00008 0.00025 0.00034
I19 0.00047 0.00018 0.00040
I20 0.00123 -0.00027 -0.00278
I21 0.04042 0.02345 0.01367
I22 0.00301 0.00188 0.01659
I23 0.00044 -0.00043 0.00000
I24 -0.00033 0.00005 -0.00109

Zn4 moved by -0.01500 -0.00001 0.00000
Fe1 -0.00144 -0.00013 -0.00010
Fe2 -0.00147 -0.00039 -0.00001
Fe3 0.00069 0.00005 0.00015
Fe4 0.00128 0.00067 0.00003
Ni1 -0.00027 -0.00038 -0.00006
Ni2 -0.00038 0.00003 0.00023
Ni3 0.00007 0.00077 0.00097
Ni4 -0.00034 -0.00013 -0.00042
Zn1 -0.00288 -0.00187 -0.00446
Zn2 -0.00148 0.00939 -0.00319
Zn3 -0.00298 -0.00155 0.00813
Zn4 0.08402 0.00606 0.00780
I1 -0.00003 0.00044 -0.00037
I2 -0.00091 -0.00006 0.00008
I3 0.00223 0.00000 0.00164
I4 0.00048 0.00010 -0.00062
I5 -0.00053 -0.00013 0.00098
I6 0.00101 -0.00031 -0.00007
I7 -0.00036 -0.00047 0.00056
I8 -0.02762 0.01663 0.02091
I9 -0.00270 -0.00239 0.00032
I10 -0.00011 -0.00114 0.00057
I11 -0.00072 -0.00050 -0.00099
I12 0.00044 0.00032 -0.00185
I13 0.00138 -0.00022 -0.00058
I14 0.00050 -0.00021 -0.00002
I15 0.00140 0.00239 0.00166
I16 -0.00082 -0.00018 0.00016
I17 0.00027 0.00032 0.00209
I18 -0.00017 0.00019 0.00030
I19 0.00040 0.00019 0.00043
I20 0.00175 0.00247 -0.00319
I21 -0.04270 -0.02496 -0.01379
I22 -0.00794 -0.00464 -0.01620
I23 0.00025 -0.00041 0.00005
I24 -0.00033 0.00002 -0.00115

Zn4 moved by 0.00724 0.01314 -0.00001
Fe1 -0.00166 -0.00030 -0.00042
Fe2 -0.00051 -0.00056 -0.00043
Fe3 0.00095 0.00020 0.00002
Fe4 0.00020 0.00005 -0.00022
Ni1 0.00003 0.00061 -0.00044
Ni2 -0.00011 0.00020 0.00012
Ni3 -0.00020 0.00061 0.00115
Ni4 -0.00063 -0.00024 -0.00071
Zn1 0.00506 0.00286 0.00011
Zn2 -0.00531 0.00704 0.00718
Zn3 0.00497 0.00316 -0.01238
Zn4 -0.04711 -0.06841 -0.00533
I1 -0.00001 0.00044 -0.00022
I2 -0.00092 -0.00011 0.00026
I3 0.00041 0.00187 0.00402
I4 0.00035 0.00003 -0.00054
I5 -0.00058 -0.00010 0.00082
I6 0.00135 -0.00013 0.00135
I7 -0.00036 -0.00046 0.00068
I8 0.00069 0.00129 -0.00290
I9 -0.00169 -0.00178 -0.00048
I10 -0.00395 -0.00341 -0.00004
I11 -0.00070 -0.00032 -0.00069
I12 0.00048 0.00031 -0.00183
I13 0.00131 -0.00029 -0.00019
I14 0.00045 -0.00019 0.00016
I15 0.00219 -0.00012 0.00402
I16 -0.00080 -0.00020 -0.00006
I17 0.00026 0.00029 0.00194
I18 -0.00010 0.00017 0.00035
I19 0.00045 0.00020 0.00040
I20 0.00220 0.03186 -0.02522
I21 0.04026 0.02380 0.01372
I22 0.00293 0.00206 0.01662
I23 0.00042 -0.00049 0.00033
I24 -0.00032 0.00006 -0.00113

Zn4 moved by -0.00724 -0.01314 0.00001
Fe1 -0.00147 -0.00016 -0.00007
Fe2 -0.00102 -0.00013 0.00032
Fe3 0.00071 0.00001 0.00016
Fe4 0.00079 0.00139 0.00004
Ni1 -0.00070 -0.00065 -0.00032
Ni2 -0.00040 0.00007 0.00024
Ni3 0.00050 -0.00003 0.00099
Ni4 -0.00031 -0.00012 -0.00044
Zn1 -0.00287 -0.00194 -0.00446
Zn2 0.00763 -0.00614 -0.00322
Zn3 -0.00294 -0.00163 0.00817
Zn4 0.04567 0.07024 0.00781
I1 -0.00003 0.00044 -0.00038
I2 -0.00090 -0.00005 0.00006
I3 0.00260 -0.00008 0.00164
I4 0.00047 0.00013 -0.00062
I5 -0.00063 -0.00019 0.00147
I6 0.00105 -0.00016 -0.00007
I7 -0.00038 -0.00044 0.00056
I8 0.00307 0.00053 -0.00288
I9 -0.00359 -0.00088 0.00032
I10 -0.00085 0.00013 0.00056
I11 -0.00079 -0.00049 -0.00067
I12 0.00046 0.00032 -0.00189
I13 0.00138 -0.00021 -0.00058
I14 0.00049 -0.00021 -0.00001
I15 0.00131 0.00206 0.00167
I16 -0.00079 -0.00022 0.00016
I17 0.00033 0.00036 0.00155
I18 -0.00014 0.00027 0.00030
I19 0.00042 0.00016 0.00043
I20 0.00124 -0.03164 0.02065
I21 -0.04226 -0.02578 -0.01383
I22 -0.00798 -0.00461 -0.01625
I23 0.00027 -0.00035 -0.00028
I24 -0.00035 0.00000 -0.00111

Zn4 moved by 0.00069 0.00041 0.01498
Fe1 -0.00160 -0.00052 0.00083
Fe2 -0.00079 -0.00061 0.00108
Fe3 0.00069 0.00000 0.00127
Fe4 0.00068 0.00085 0.00081
Ni1 -0.00072 0.00004 0.00064
Ni2 -0.00006 0.00028 0.00113
Ni3 0.00050 0.00046 0.00201
Ni4 -0.00064 0.00004 0.00040
Zn1 0.01159 0.00660 -0.00873
Zn2 0.00627 0.00344 -0.00780
Zn3 -0.00106 -0.00044 -0.00945
Zn4 -0.00847 -0.00485 -0.08990
I1 -0.00003 0.00044 -0.00066
I2 -0.00088 -0.00007 -0.00034
I3 -0.00040 0.00176 0.00401
I4 0.00043 0.00005 -0.00096
I5 -0.00065 -0.00019 0.00083
I6 0.00124 -0.00011 0.00040
I7 -0.00032 -0.00044 0.00017
I8 -0.02049 0.01156 0.01538
I9 -0.00586 -0.00324 0.00360
I10 -0.00234 -0.00163 0.00490
I11 -0.00086 -0.00037 -0.00128
I12 0.00051 0.00031 -0.00239
I13 0.00136 -0.00029 -0.00088
I14 0.00047 -0.00020 -0.00041
I15 0.00158 -0.00108 0.00407
I16 -0.00074 -0.00015 -0.00049
I17 0.00022 0.00029 0.00140
I18 -0.00010 0.00018 -0.00024
I19 0.00043 0.00019 -0.00020
I20 0.00021 -0.02367 0.01571
I21 0.01231 0.00707 0.00930
I22 0.00751 0.00472 0.05797
I23 0.00033 -0.00053 -0.00052
I24 -0.00034 0.00008 -0.00163

Zn4 moved by -0.00069 -0.00041 -0.01498
Fe1 -0.00153 0.00006 -0.00131
Fe2 -0.00074 -0.00009 -0.00118
Fe3 0.00097 0.00022 -0.00109
Fe4 0.00031 0.00058 -0.00100
Ni1 0.00004 -0.00006 -0.00140
Ni2 -0.00044 -0.00001 -0.00077
Ni3 -0.00019 0.00012 0.00013
Ni4 -0.00031 -0.00040 -0.00155
Zn1 -0.00942 -0.00572 0.00443
Zn2 -0.00389 -0.00248 0.01176
Zn3 0.00305 0.00197 0.00524
Zn4 0.01282 0.00771 0.09786
I1 -0.00001 0.00044 0.00006
I2 -0.00093 -0.00008 0.00066
I3 0.00342 0.00004 0.00163
I4 0.00039 0.00010 -0.00019
I5 -0.00055 -0.00011 0.00146
I6 0.00116 -0.00018 0.00088
I7 -0.00041 -0.00046 0.00107
I8 0.02336 -0.00917 -0.02088
I9 0.00060 0.00058 -0.00378
I10 -0.00247 -0.00167 -0.00437
I11 -0.00064 -0.00044 -0.00007
I12 0.00043 0.00033 -0.00133
I13 0.00132 -0.00021 0.00011
I14 0.00047 -0.00021 0.00055
I15 0.00193 0.00301 0.00160
I16 -0.00084 -0.00026 0.00059
I17 0.00037 0.00035 0.00209
I18 -0.00015 0.00026 0.00088
I19 0.00044 0.00017 0.00102
I20 0.00285 0.02480 -0.02137
I21 -0.01737 -0.01055 -0.01017
I22 -0.01404 -0.00830 -0.06155
I23 0.00036 -0.00032 0.00057
I24 -0.00033 -0.00001 -0.00061

I1 moved by 0.01500 0.00001 0.00000
Fe1 0.00130 -0.00202 -0.00056
Fe2 -0.00097 -0.00036 -0.00006
Fe3 -0.00034 -0.00002 0.00017
Fe4 0.00072 0.00073 -0.00009
Ni1 -0.00034 -0.00014 -0.00031
Ni2 0.01239 0.00458 -0.00915
Ni3 0.00015 0.00041 0.00100
Ni4 0.00971 -0.00306 0.00644
Zn1 0.00119 0.00066 -0.00220
Zn2 0.00112 0.00045 0.00192
Zn3 0.00104 0.00076 -0.00212
Zn4 0.00111 0.00077 0.00198
I1 -0.05603 0.00062 0.00369
I2 0.00227 -0.00341 -0.00635
I3 0.00118 0.00046 0.00335
I4 0.00044 0.00008 -0.00058
I5 -0.00065 -0.00015 0.00114
I6 0.00120 -0.00012 0.00070
I7 0.00325 0.00303 0.00741
I8 0.00173 0.00103 -0.00277
I9 -0.00257 -0.00136 -0.00022
I10 -0.00239 -0.00166 0.00023
I11 -0.00076 -0.00039 -0.00046
I12 0.00413 0.01014 -0.00099
I13 0.00494 -0.00869 -0.00084
I14 -0.00266 -0.00026 0.00016
I15 0.00285 -0.00024 0.00066
I16 -0.00085 -0.00023 -0.00015
I17 0.00030 0.00030 0.00169
I18 -0.00009 0.00022 0.00032
I19 -0.00027 0.00029 0.00022
I20 0.00152 0.00092 -0.00287
I21 -0.00244 -0.00170 -0.00030
I22 -0.00258 -0.00138 0.00022
I23 0.00037 -0.00043 0.00003
I24 0.02005 0.00018 -0.00129

I1 moved by -0.01500 -0.00001 0.00000
Fe1 -0.00445 0.00165 0.00012
Fe2 -0.00056 -0.00034 -0.00005
Fe3 0.00201 0.00024 0.00001
Fe4 0.00027 0.00070 -0.00010
Ni1 -0.00033 0.00011 -0.00045
Ni2 -0.01203 -0.00379 0.00877
Ni3 0.00016 0.00017 0.00114
Ni4 -0.01148 0.00317 -0.00829
Zn1 0.00102 0.00022 -0.00211
Zn2 0.00123 0.00050 0.00203
Zn3 0.00095 0.00077 -0.00208
Zn4 0.00109 0.00077 0.00199
I1 0.05594 -0.00075 -0.00282
I2 -0.00410 0.00320 0.00665
I3 0.00182 0.00136 0.00226
I4 0.00039 0.00007 -0.00057
I5 -0.00057 -0.00014 0.00114
I6 0.00121 -0.00017 0.00061
I7 -0.00402 -0.00400 -0.00623
I8 0.00173 0.00103 -0.00280
I9 -0.00270 -0.00130 0.00005
I10 -0.00241 -0.00163 0.00030
I11 -0.00073 -0.00044 -0.00091
I12 -0.00318 -0.00948 -0.00277
I13 -0.00222 0.00823 0.00006
I14 0.00360 -0.00022 0.00005
I15 0.00064 0.00220 0.00507
I16 -0.00075 -0.00019 0.00024
I17 0.00029 0.00036 0.00181
I18 -0.00016 0.00022 0.00031
I19 0.00117 0.00008 0.00058
I20 0.00152 0.00092 -0.00289
I21 -0.00244 -0.00167 -0.00038
I22 -0.00255 -0.00136 0.00019
I23 0.00032 -0.00042 0.00003
I24 -0.02069 -0.00009 -0.00097

I1 moved by 0.00724 0.01314 -0.00001
Fe1 -0.00097 0.01056 0.00834
Fe2 -0.00086 -0.00029 0.00004
Fe3 0.00012 -0.00076 0.00019
Fe4 0.00061 0.00090 -0.00007
Ni1 -0.00042 -0.00020 -0.00036
Ni2 0.00926 0.00872 -0.00885
Ni3 0.00024 0.00023 0.00102
Ni4 0.00179 0.00466 -0.00083
Zn1 0.00126 0.00058 -0.00219
Zn2 0.00113 0.00045 0.00197
Zn3 0.00105 0.00070 -0.00208
Zn4 0.00110 0.00077 0.00198
I1 -0.02685 -0.05202 0.00171
I2 -0.00267 -0.00227 0.00086
I3 0.00107 0.00219 0.00106
I4 0.00042 0.00011 -0.00059
I5 -0.00062 -0.00013 0.00108
I6 0.00122 -0.00015 0.00069
I7 0.00469 0.00089 0.00768
I8 0.00173 0.00103 -0.00279
I9 -0.00261 -0.00130 -0.00023
I10 -0.00242 -0.00162 0.00021
I11 -0.00074 -0.00039 -0.00069
I12 0.01093 0.01904 -0.00193
I13 -0.00443 0.00708 -0.00096
I14 -0.00121 0.00493 -0.00765
I15 0.00130 0.00066 0.00307
I16 -0.00084 -0.00023 -0.00015
I17 0.00027 0.00029 0.00174
I18 -0.00011 0.00024 0.00031
I19 0.00019 -0.00052 0.00029
I20 0.00153 0.00092 -0.00287
I21 -0.00245 -0.00167 -0.00031
I22 -0.00257 -0.00138 0.00021
I23 0.00036 -0.00046 0.00021
I24 0.00950 -0.00155 -0.00011

I1 moved by -0.00724 -0.01314 0.00001
Fe1 -0.00209 -0.01184 -0.00946
Fe2 -0.00067 -0.00040 -0.00015
Fe3 0.00154 0.00098 0.00000
Fe4 0.00038 0.00054 -0.00012
Ni1 -0.00025 0.00016 -0.00040
Ni2 -0.00891 -0.00799 0.00849
Ni3 0.00007 0.00035 0.00112
Ni4 -0.00269 -0.00506 -0.00030
Zn1 0.00094 0.00034 -0.00212
Zn2 0.00122 0.00050 0.00198
Zn3 0.00096 0.00083 -0.00212
Zn4 0.00110 0.00077 0.00198
I1 0.02589 0.05322 -0.00085
I2 0.00082 0.00212 -0.00047
I3 0.00196 -0.00042 0.00463
I4 0.00040 0.00004 -0.00055
I5 -0.00059 -0.00016 0.00120
I6 0.00119 -0.00013 0.00061
I7 -0.00548 -0.00180 -0.00650
I8 0.00173 0.00102 -0.00278
I9 -0.00265 -0.00137 0.00006
I10 -0.00239 -0.00167 0.00033
I11 -0.00076 -0.00043 -0.00068
I12 -0.00993 -0.01832 -0.00182
I13 0.00710 -0.00755 0.00016
I14 0.00212 -0.00533 0.00771
I15 0.00221 0.00124 0.00257
I16 -0.00077 -0.00019 0.00024
I17 0.00032 0.00037 0.00176
I18 -0.00014 0.00020 0.00031
I19 0.00069 0.00089 0.00051
I20 0.00151 0.00093 -0.00289
I21 -0.00243 -0.00170 -0.00037
I22 -0.00255 -0.00135 0.00020
I23 0.00032 -0.00039 -0.00016
I24 -0.01018 0.00163 -0.00214

I1 moved by 0.00069 0.00041 0.01498
Fe1 -0.00143 0.01229 0.01273
Fe2 -0.00080 -0.00039 -0.00042
Fe3 0.00068 -0.00014 0.00293
Fe4 0.00047 0.00070 -0.00049
Ni1 -0.00035 -0.00001 -0.00071
Ni2 -0.00916 -0.00496 0.01527
Ni3 0.00018 0.00030 0.00074
Ni4 0.00755 -0.00449 0.01379
Zn1 0.00043 0.00007 -0.00244
Zn2 0.00137 0.00058 0.00150
Zn3 0.00098 0.00074 -0.00268
Zn4 0.00117 0.00082 0.00161
I1 0.00071 -0.00151 -0.06878
I2 -0.00732 0.00319 0.00827
I3 0.00213 -0.00161 0.00593
I4 0.00043 0.00008 -0.00050
I5 -0.00062 -0.00016 0.00131
I6 0.00127 -0.00012 0.00088
I7 0.00697 0.00360 0.01008
I8 0.00166 0.00095 -0.00262
I9 -0.00277 -0.00140 0.00061
I10 -0.00242 -0.00165 0.00028
I11 -0.00078 -0.00042 -0.00046
I12 0.00164 0.00073 -0.00484
I13 0.00088 -0.00041 -0.00266
I14 0.00049 -0.00879 0.00981
I15 -0.00046 0.00283 0.00638
I16 -0.00080 -0.00019 0.00021
I17 0.00030 0.00037 0.00197
I18 -0.00014 0.00023 0.00040
I19 0.00030 0.00012 -0.00159
I20 0.00142 0.00090 -0.00271
I21 -0.00251 -0.00172 -0.00023
I22 -0.00248 -0.00133 0.00037
I23 0.00037 -0.00046 0.00028
I24 0.00063 0.00124 -0.00420

I1 moved by -0.00069 -0.00041 -0.01498
Fe1 -0.00171 -0.01332 -0.01339
Fe2 -0.00074 -0.00030 0.00030
Fe3 0.00098 0.00036 -0.00273
Fe4 0.00052 0.00073 0.00030
Ni1 -0.00032 -0.00002 -0.00006
Ni2 0.00913 0.00551 -0.01516
Ni3 0.00013 0.00027 0.00140
Ni4 -0.00904 0.00444 -0.01529
Zn1 0.00175 0.00082 -0.00188
Zn2 0.00099 0.00037 0.00244
Zn3 0.00101 0.00078 -0.00153
Zn4 0.00103 0.00073 0.00235
I1 -0.00061 0.00240 0.06955
I2 0.00568 -0.00354 -0.00811
I3 0.00090 0.00331 -0.00017
I4 0.00042 0.00007 -0.00059
I5 -0.00061 -0.00012 0.00096
I6 0.00117 -0.00016 0.00047
I7 -0.00798 -0.00464 -0.00895
I8 0.00180 0.00111 -0.00295
I9 -0.00251 -0.00126 -0.00076
I10 -0.00238 -0.00164 0.00026
I11 -0.00074 -0.00044 -0.00093
I12 -0.00071 0.00000 0.00106
I13 0.00188 -0.00010 0.00174
I14 0.00048 0.00858 -0.00994
I15 0.00387 -0.00083 -0.00058
I16 -0.00084 -0.00024 -0.00015
I17 0.00032 0.00032 0.00157
I18 -0.00013 0.00021 0.00018
I19 0.00063 0.00026 0.00230
I20 0.00162 0.00094 -0.00305
I21 -0.00238 -0.00165 -0.00045
I22 -0.00264 -0.00141 0.00005
I23 0.00033 -0.00039 -0.00020
I24 -0.00133 -0.00115 0.00197

I2 moved by 0.01500 0.00001 0.00000
Fe1 0.01078 0.00638 -0.01172
Fe2 -0.00077 -0.00026 -0.00003
Fe3 0.00918 -0.00424 0.00793
Fe4 0.00058 0.00067 -0.00010
Ni1 -0.00039 -0.00002 -0.00033
Ni2 0.00487 -0.00068 -0.00089
Ni3 0.00002 0.00032 0.00111
Ni4 -0.00153 -0.00008 -0.00061
Zn1 0.00120 0.00046 -0.00211
Zn2 0.00114 0.00047 0.00201
Zn3 0.00096 0.00083 -0.00199
Zn4 0.00110 0.00076 0.00201
I1 0.00317 -0.00331 -0.00680
I2 -0.06179 -0.00247 0.00413
I3 0.00146 0.00088 0.00285
I4 0.00147 -0.00052 0.00111
I5 -0.00062 -0.00015 0.00112
I6 0.00121 -0.00014 0.00067
I7 0.02191 -0.00041 0.00036
I8 0.00174 0.00103 -0.00280
I9 -0.00263 -0.00133 -0.00014
I10 -0.00235 -0.00167 0.00024
I11 -0.00084 -0.00044 -0.00070
I12 0.00068 0.00054 -0.00194
I13 -0.00079 -0.00068 0.00013
I14 0.00408 -0.00873 -0.00038
I15 0.00187 0.00085 0.00276
I16 -0.00095 -0.00025 -0.00004
I17 0.00044 0.00034 0.00173
I18 -0.00014 0.00023 0.00031
I19 0.00406 0.00996 0.00099
I20 0.00153 0.00092 -0.00289
I21 -0.00244 -0.00170 -0.00034
I22 -0.00258 -0.00133 0.00018
I23 0.00140 0.00007 -0.00155
I24 0.00294 0.00367 0.00572

I2 moved by -0.01500 -0.00001 0.00000
Fe1 -0.01462 -0.00738 0.01199
Fe2 -0.00077 -0.00043 -0.00008
Fe3 -0.00690 0.00404 -0.00716
Fe4 0.00042 0.00077 -0.00008
Ni1 -0.00028 -0.00001 -0.00043
Ni2 -0.00535 0.00094 0.00126
Ni3 0.00028 0.00026 0.00103
Ni4 0.00058 -0.00028 -0.00056
Zn1 0.00100 0.00044 -0.00220
Zn2 0.00120 0.00048 0.00194
Zn3 0.00103 0.00069 -0.00220
Zn4 0.00110 0.00078 0.00196
I1 -0.00322 0.00422 0.00631
I2 0.06003 0.00308 -0.00517
I3 0.00155 0.00091 0.00280
I4 -0.00064 0.00069 -0.00225
I5 -0.00060 -0.00013 0.00116
I6 0.00121 -0.00014 0.00066
I7 -0.02266 -0.00053 0.00096
I8 0.00173 0.00102 -0.00277
I9 -0.00264 -0.00133 -0.00003
I10 -0.00246 -0.00163 0.00028
I11 -0.00067 -0.00041 -0.00068
I12 0.00026 0.00014 -0.00182
I13 0.00348 0.00022 -0.00099
I14 -0.00313 0.00834 0.00051
I15 0.00163 0.00108 0.00292
I16 -0.00067 -0.00017 0.00011
I17 0.00018 0.00034 0.00179
I18 -0.00012 0.00021 0.00028
I19 -0.00317 -0.00956 -0.00020
I20 0.00151 0.00092 -0.00288
I21 -0.00245 -0.00168 -0.00035
I22 -0.00255 -0.00140 0.00023
I23 -0.00070 -0.00091 0.00157
I24 -0.00362 -0.00357 -0.00788

I2 moved by 0.00724 0.01314 -0.00001
Fe1 0.00994 0.00826 -0.01195
Fe2 -0.00062 -0.00041 -0.00006
Fe3 0.00043 0.00345 -0.00091
Fe4 0.00037 0.00061 -0.00011
Ni1 -0.00037 -0.00001 -0.00035
Ni2 0.00206 0.00867 0.00581
Ni3 0.00010 0.00048 0.00108
Ni4 -0.00087 -0.00120 -0.00060
Zn1 0.00113 0.00041 -0.00206
Zn2 0.00117 0.00048 0.00198
Zn3 0.00107 0.00084 -0.00207
Zn4 0.00108 0.00075 0.00200
I1 -0.00137 -0.00199 -0.00034
I2 -0.03233 -0.04834 0.00641
I3 0.00149 0.00085 0.00286
I4 0.00027 -0.00007 -0.00066
I5 -0.00060 -0.00018 0.00112
I6 0.00121 -0.00015 0.00066
I7 0.01040 -0.00197 0.00100
I8 0.00174 0.00103 -0.00279
I9 -0.00264 -0.00133 -0.00007
I10 -0.00238 -0.00167 0.00025
I11 -0.00079 -0.00049 -0.00068
I12 0.00076 0.00040 -0.00203
I13 0.00005 0.00368 -0.00590
I14 -0.00519 0.00712 -0.00025
I15 0.00171 0.00112 0.00274
I16 -0.00084 0.00110 0.00184
I17 0.00035 0.00047 0.00173
I18 -0.00014 0.00020 0.00034
I19 0.01067 0.01869 0.00017
I20 0.00152 0.00093 -0.00288
I21 -0.00244 -0.00168 -0.00039
I22 -0.00255 -0.00131 0.00020
I23 0.00146 -0.00004 -0.00155
I24 0.00415 0.00132 0.00547

I2 moved by -0.00724 -0.01314 0.00001
Fe1 -0.01391 -0.00909 0.01225
Fe2 -0.00091 -0.00028 -0.00005
Fe3 0.00120 -0.00318 0.00107
Fe4 0.00062 0.00082 -0.00008
Ni1 -0.00030 -0.00002 -0.00041
Ni2 -0.00257 -0.00755 -0.00482
Ni3 0.00020 0.00010 0.00106
Ni4 -0.00008 0.00085 -0.00056
Zn1 0.00107 0.00049 -0.00225
Zn2 0.00119 0.00047 0.00197
Zn3 0.00093 0.00068 -0.00213
Zn4 0.00112 0.00080 0.00196
I1 0.00133 0.00285 -0.00025
I2 0.03122 0.04763 -0.00745
I3 0.00152 0.00094 0.00278
I4 0.00057 0.00022 -0.00046
I5 -0.00062 -0.00011 0.00115
I6 0.00121 -0.00013 0.00066
I7 -0.01119 0.00103 0.00034
I8 0.00173 0.00103 -0.00278
I9 -0.00263 -0.00134 -0.00010
I10 -0.00243 -0.00162 0.00027
I11 -0.00071 -0.00035 -0.00069
I12 0.00020 0.00033 -0.00174
I13 0.00273 -0.00419 0.00511
I14 0.00617 -0.00753 0.00036
I15 0.00178 0.00082 0.00294
I16 -0.00076 -0.00155 -0.00181
I17 0.00025 0.00019 0.00178
I18 -0.00012 0.00024 0.00027
I19 -0.00974 -0.01827 0.00062
I20 0.00152 0.00092 -0.00288
I21 -0.00244 -0.00169 -0.00029
I22 -0.00258 -0.00142 0.00021
I23 -0.00074 -0.00082 0.00158
I24 -0.00485 -0.00126 -0.00763

I2 moved by 0.00069 0.00041 0.01498
Fe1 -0.01575 -0.00930 0.01654
Fe2 -0.00041 -0.00013 -0.00030
Fe3 0.01108 -0.00611 0.01333
Fe4 0.00008 0.00081 -0.00028
Ni1 -0.00030 -0.00001 -0.00082
Ni2 -0.00053 0.00892 0.01420
Ni3 0.00011 -0.00021 0.00095
Ni4 -0.00040 0.00000 0.00205
Zn1 0.00112 0.00010 -0.00273
Zn2 0.00127 0.00051 0.00148
Zn3 0.00070 0.00095 -0.00268
Zn4 0.00118 0.00084 0.00148
I1 -0.00656 0.00467 0.00798
I2 0.00083 0.00365 -0.06747
I3 0.00161 0.00095 0.00286
I4 0.00209 -0.00072 0.00185
I5 -0.00066 -0.00014 0.00118
I6 0.00122 -0.00010 0.00074
I7 0.00038 0.00002 -0.00208
I8 0.00165 0.00097 -0.00260
I9 -0.00277 -0.00135 0.00026
I10 -0.00227 -0.00163 0.00054
I11 -0.00079 -0.00044 -0.00083
I12 0.00049 0.00026 -0.00328
I13 0.00178 -0.00675 0.00652
I14 0.00000 -0.00062 -0.00248
I15 0.00197 0.00108 0.00343
I16 -0.00079 0.00152 0.00224
I17 0.00033 0.00034 0.00229
I18 -0.00009 0.00021 0.00034
I19 0.00171 0.00059 -0.00249
I20 0.00143 0.00087 -0.00268
I21 -0.00253 -0.00179 0.00000
I22 -0.00248 -0.00126 0.00049
I23 -0.00104 -0.00103 0.00196
I24 0.00633 0.00432 0.00802

I2 moved by -0.00069 -0.00041 -0.01498
Fe1 0.01205 0.00851 -0.01681
Fe2 -0.00114 -0.00058 0.00019
Fe3 -0.00892 0.00605 -0.01294
Fe4 0.00092 0.00062 0.00010
Ni1 -0.00037 -0.00003 0.00007
Ni2 0.00002 -0.00805 -0.01350
Ni3 0.00020 0.00081 0.00119
Ni4 -0.00055 -0.00035 -0.00322
Zn1 0.00108 0.00080 -0.00157
Zn2 0.00107 0.00043 0.00249
Zn3 0.00130 0.00058 -0.00151
Zn4 0.00102 0.00070 0.00250
I1 0.00635 -0.00369 -0.00834
I2 -0.00261 -0.00385 0.06672
I3 0.00140 0.00084 0.00278
I4 -0.00131 0.00090 -0.00305
I5 -0.00057 -0.00014 0.00108
I6 0.00122 -0.00018 0.00059
I7 -0.00114 -0.00097 0.00337
I8 0.00182 0.00108 -0.00298
I9 -0.00250 -0.00130 -0.00044
I10 -0.00254 -0.00167 -0.00003
I11 -0.00072 -0.00041 -0.00055
I12 0.00047 0.00043 -0.00049
I13 0.00092 0.00613 -0.00716
I14 0.00098 0.00020 0.00260
I15 0.00153 0.00085 0.00225
I16 -0.00083 -0.00202 -0.00227
I17 0.00029 0.00035 0.00122
I18 -0.00018 0.00024 0.00025
I19 -0.00083 -0.00025 0.00329
I20 0.00161 0.00097 -0.00309
I21 -0.00235 -0.00158 -0.00069
I22 -0.00265 -0.00148 -0.00009
I23 0.00180 0.00021 -0.00196
I24 -0.00685 -0.00415 -0.00998

I3 moved by 0.01500 0.00001 0.00000
Fe1 -0.00172 -0.00041 -0.00051
Fe2 -0.00074 -0.00038 -0.00023
Fe3 0.00097 0.00022 0.00004
Fe4 0.00044 0.00068 -0.00027
Ni1 -0.00033 0.00004 -0.00054
Ni2 0.00021 0.00011 0.00009
Ni3 0.00016 0.00030 0.00093
Ni4 -0.00076 -0.00007 -0.00074
Zn1 0.02961 -0.01723 0.02104
Zn2 0.00150 0.00078 0.00179
Zn3 0.00074 0.00133 -0.00084
Zn4 0.00038 -0.00008 0.00012
I1 -0.00033 0.00010 0.00035
I2 -0.00095 -0.00007 0.00026
I3 -0.05515 0.02561 -0.02351
I4 0.00041 0.00008 -0.00050
I5 -0.00061 -0.00014 0.00122
I6 0.00121 -0.00015 0.00075
I7 -0.00035 -0.00041 0.00063
I8 0.00167 0.00099 -0.00262
I9 -0.00195 -0.00295 0.00227
I10 0.00110 0.00409 0.00082
I11 -0.00074 -0.00040 -0.00059
I12 0.00144 0.00132 0.00008
I13 0.00236 -0.00152 -0.00248
I14 0.00058 -0.00031 0.00028
I15 0.00749 -0.01075 0.00283
I16 -0.00079 -0.00021 0.00012
I17 0.00030 0.00030 0.00184
I18 -0.00012 0.00022 0.00039
I19 0.00043 0.00018 0.00040
I20 0.00147 0.00089 -0.00258
I21 -0.00150 -0.00230 -0.00306
I22 0.01369 0.00050 0.00320
I23 0.00034 -0.00042 0.00011
I24 -0.00046 0.00004 -0.00110

I3 moved by -0.01500 -0.00001 0.00000
Fe1 -0.00141 -0.00004 0.00004
Fe2 -0.00079 -0.00031 0.00013
Fe3 0.00069 -0.00001 0.00014
Fe4 0.00055 0.00076 0.00009
Ni1 -0.00034 -0.00007 -0.00022
Ni2 -0.00072 0.00016 0.00028
Ni3 0.00015 0.00027 0.00121
Ni4 -0.00018 -0.00029 -0.00041
Zn1 -0.02618 0.01692 -0.02410
Zn2 0.00085 0.00016 0.00217
Zn3 0.00126 -0.00004 -0.00349
Zn4 0.00183 0.00162 0.00383
I1 0.00031 0.00076 -0.00093
I2 -0.00086 -0.00008 0.00006
I3 0.05687 -0.02231 0.02798
I4 0.00041 0.00008 -0.00066
I5 -0.00060 -0.00015 0.00107
I6 0.00119 -0.00014 0.00053
I7 -0.00039 -0.00049 0.00060
I8 0.00180 0.00106 -0.00295
I9 -0.00334 0.00029 -0.00246
I10 -0.00592 -0.00739 -0.00030
I11 -0.00075 -0.00041 -0.00077
I12 -0.00052 -0.00071 -0.00385
I13 0.00033 0.00100 0.00168
I14 0.00036 -0.00010 -0.00014
I15 -0.00399 0.01271 0.00286
I16 -0.00080 -0.00021 -0.00002
I17 0.00029 0.00034 0.00165
I18 -0.00012 0.00022 0.00025
I19 0.00044 0.00018 0.00042
I20 0.00158 0.00095 -0.00319
I21 -0.00336 -0.00108 0.00236
I22 -0.01876 -0.00325 -0.00265
I23 0.00034 -0.00042 -0.00006
I24 -0.00020 0.00002 -0.00114

I3 moved by 0.00724 0.01314 -0.00001
Fe1 -0.00181 -0.00026 -0.00052
Fe2 -0.00079 -0.00032 -0.00023
Fe3 0.00110 0.00047 -0.00003
Fe4 0.00049 0.00070 -0.00024
Ni1 -0.00029 -0.00003 -0.00054
Ni2 -0.00005 0.00014 0.00014
Ni3 0.00012 0.00028 0.00091
Ni4 -0.00054 -0.00051 -0.00074
Zn1 0.00137 0.00002 -0.00099
Zn2 0.00008 0.00024 0.00012
Zn3 -0.00062 0.03442 0.02124
Zn4 0.00153 0.00091 0.00180
I1 -0.00058 0.00182 -0.00219
I2 -0.00094 -0.00011 0.00026
I3 -0.00413 -0.06078 -0.02393
I4 0.00041 0.00009 -0.00052
I5 -0.00060 -0.00014 0.00122
I6 0.00120 -0.00015 0.00071
I7 -0.00037 -0.00045 0.00062
I8 0.00168 0.00098 -0.00262
I9 -0.00272 -0.00020 -0.00282
I10 0.00696 0.01156 0.00327
I11 -0.00074 -0.00041 -0.00059
I12 0.00173 0.00093 0.00018
I13 0.00088 -0.00035 0.00032
I14 0.00044 -0.00006 0.00029
I15 -0.00575 0.01168 0.00285
I16 -0.00079 -0.00021 0.00014
I17 0.00030 0.00033 0.00184
I18 -0.00012 0.00023 0.00042
I19 0.00049 0.00018 0.00042
I20 0.00146 0.00089 -0.00258
I21 -0.00354 -0.00030 0.00203
I22 0.00420 -0.00106 0.00075
I23 0.00034 -0.00042 0.00011
I24 -0.00039 -0.00009 -0.00110

I3 moved by -0.00724 -0.01314 0.00001
Fe1 -0.00132 -0.00020 0.00005
Fe2 -0.00075 -0.00037 0.00013
Fe3 0.00056 -0.00026 0.00021
Fe4 0.00050 0.00073 0.00006
Ni1 -0.00038 0.00000 -0.00022
Ni2 -0.00046 0.00013 0.00022
Ni3 0.00019 0.00030 0.00123
Ni4 -0.00040 0.00015 -0.00041
Zn1 0.00063 0.00101 -0.00345
Zn2 0.00227 0.00071 0.00381
Zn3 0.00215 -0.03122 -0.02418
Zn4 0.00067 0.00063 0.00218
I1 0.00052 -0.00092 0.00155
I2 -0.00087 -0.00004 0.00007
I3 0.00784 0.06069 0.02839
I4 0.00041 0.00007 -0.00064
I5 -0.00061 -0.00015 0.00107
I6 0.00120 -0.00014 0.00057
I7 -0.00037 -0.00045 0.00062
I8 0.00179 0.00107 -0.00295
I9 -0.00255 -0.00244 0.00264
I10 -0.01175 -0.01480 -0.00261
I11 -0.00076 -0.00040 -0.00077
I12 -0.00082 -0.00029 -0.00395
I13 0.00180 -0.00012 -0.00106
I14 0.00050 -0.00035 -0.00015
I15 0.00928 -0.00976 0.00285
I16 -0.00080 -0.00021 -0.00004
I17 0.00029 0.00031 0.00165
I18 -0.00012 0.00021 0.00022
I19 0.00038 0.00019 0.00040
I20 0.00158 0.00096 -0.00319
I21 -0.00135 -0.00309 -0.00273
I22 -0.00934 -0.00168 -0.00034
I23 0.00035 -0.00043 -0.00006
I24 -0.00028 0.00015 -0.00115

I3 moved by 0.00069 0.00041 0.01498
Fe1 -0.00165 -0.00025 -0.00050
Fe2 -0.00088 -0.00043 -0.00053
Fe3 0.00095 0.00048 -0.00004
Fe4 0.00052 0.00067 -0.00057
Ni1 -0.00034 -0.00001 -0.00077
Ni2 0.00015 -0.00009 0.00012
Ni3 0.00018 0.00038 0.00064
Ni4 -0.00106 -0.00055 -0.00082
Zn1 0.02512 -0.01324 0.01777
Zn2 0.00234 0.00117 0.00304
Zn3 0.00068 0.02859 0.01794
Zn4 0.00227 0.00146 0.00305
I1 0.00049 -0.00181 0.00270
I2 -0.00089 -0.00005 0.00022
I3 -0.02653 -0.01616 -0.05947
I4 0.00042 0.00008 -0.00036
I5 -0.00060 -0.00014 0.00134
I6 0.00121 -0.00016 0.00083
I7 -0.00040 -0.00035 0.00069
I8 0.00142 0.00084 -0.00317
I9 -0.00095 -0.00546 0.00694
I10 -0.00148 0.00049 -0.00022
I11 -0.00073 -0.00041 -0.00045
I12 0.00235 0.00166 0.00111
I13 -0.00054 0.00146 0.00291
I14 0.00037 -0.00024 0.00066
I15 0.00171 0.00092 0.00153
I16 -0.00078 -0.00019 0.00029
I17 0.00034 0.00034 0.00203
I18 -0.00013 0.00023 0.00049
I19 0.00050 0.00011 0.00048
I20 0.00135 0.00082 -0.00325
I21 -0.00526 0.00179 0.00670
I22 -0.00022 -0.00158 -0.00029
I23 0.00033 -0.00042 0.00021
I24 -0.00026 0.00008 -0.00124

I3 moved by -0.00069 -0.00041 -0.01498
Fe1 -0.00148 -0.00020 0.00001
Fe2 -0.00065 -0.00027 0.00043
Fe3 0.00071 -0.00027 0.00022
Fe4 0.00047 0.00077 0.00040
Ni1 -0.00033 -0.00003 0.00001
Ni2 -0.00067 0.00037 0.00023
Ni3 0.00013 0.00020 0.00151
Ni4 0.00013 0.00021 -0.00033
Zn1 -0.02203 0.01358 -0.02190
Zn2 0.00001 -0.00023 0.00094
Zn3 0.00126 -0.02601 -0.02195
Zn4 -0.00008 0.00009 0.00094
I1 -0.00054 0.00278 -0.00341
I2 -0.00092 -0.00011 0.00011
I3 0.02873 0.01749 0.06477
I4 0.00040 0.00008 -0.00080
I5 -0.00061 -0.00016 0.00094
I6 0.00119 -0.00013 0.00045
I7 -0.00034 -0.00055 0.00054
I8 0.00204 0.00121 -0.00241
I9 -0.00428 0.00270 -0.00693
I10 -0.00332 -0.00377 0.00070
I11 -0.00076 -0.00040 -0.00091
I12 -0.00148 -0.00108 -0.00495
I13 0.00329 -0.00202 -0.00379
I14 0.00057 -0.00016 -0.00053
I15 0.00181 0.00102 0.00418
I16 -0.00081 -0.00022 -0.00019
I17 0.00025 0.00030 0.00146
I18 -0.00011 0.00021 0.00015
I19 0.00037 0.00026 0.00035
I20 0.00170 0.00103 -0.00252
I21 0.00031 -0.00508 -0.00721
I22 -0.00489 -0.00115 0.00066
I23 0.00036 -0.00043 -0.00017
I24 -0.00041 -0.00002 -0.00099

I4 moved by 0.01500 0.00001 0.00000
Fe1 -0.00150 -0.00022 -0.00024
Fe2 0.00209 -0.00205 0.00033
Fe3 0.00048 0.00013 0.00007
Fe4 -0.00068 0.00061 -0.00014
Ni1 0.01040 -0.00321 -0.00789
Ni2 -0.00023 0.00012 0.00014
Ni3 0.01190 0.00409 0.00945
Ni4 -0.00046 -0.00017 -0.00054
Zn1 0.00113 0.00045 -0.00215
Zn2 0.00118 0.00045 0.00207
Zn3 0.00100 0.00078 -0.00211
Zn4 0.00103 0.00075 0.00201
I1 0.00000 0.00044 -0.00028
I2 0.00016 -0.00085 0.00186
I3 0.00150 0.00090 0.00284
I4 -0.05580 -0.00028 -0.00128
I5 -0.00370 -0.00009 0.00112
I6 0.00484 0.00340 -0.00621
I7 0.00059 0.00016 -0.00073
I8 0.00176 0.00100 -0.00274
I9 -0.00269 -0.00132 -0.00008
I10 -0.00240 -0.00164 0.00027
I11 0.00285 0.00936 -0.00168
I12 0.00043 0.00036 -0.00192
I13 0.00132 -0.00028 -0.00035
I14 0.00033 -0.00028 -0.00003
I15 0.00175 0.00096 0.00284
I16 0.00283 -0.00880 0.00057
I17 0.00352 -0.00284 0.00817
I18 -0.00088 0.00034 0.00045
I19 0.00036 0.00017 0.00037
I20 0.00151 0.00098 -0.00295
I21 -0.00243 -0.00172 -0.00035
I22 -0.00256 -0.00137 0.00017
I23 0.02067 -0.00036 0.00005
I24 -0.00031 0.00004 -0.00110

I4 moved by -0.01500 -0.00001 0.00000
Fe1 -0.00163 -0.00023 -0.00024
Fe2 -0.00361 0.00127 -0.00040
Fe3 0.00118 0.00010 0.00011
Fe4 0.00167 0.00083 -0.00003
Ni1 -0.01026 0.00271 0.00645
Ni2 -0.00027 0.00015 0.00021
Ni3 -0.01245 -0.00403 -0.00804
Ni4 -0.00048 -0.00018 -0.00062
Zn1 0.00107 0.00045 -0.00216
Zn2 0.00117 0.00050 0.00189
Zn3 0.00100 0.00075 -0.00209
Zn4 0.00117 0.00080 0.00196
I1 -0.00005 0.00044 -0.00030
I2 -0.00195 0.00066 -0.00149
I3 0.00151 0.00090 0.00281
I4 0.05669 0.00145 0.00155
I5 0.00248 -0.00012 0.00124
I6 -0.00240 -0.00363 0.00745
I7 -0.00135 -0.00108 0.00202
I8 0.00170 0.00105 -0.00283
I9 -0.00258 -0.00134 -0.00009
I10 -0.00241 -0.00165 0.00025
I11 -0.00437 -0.01020 0.00028
I12 0.00051 0.00029 -0.00182
I13 0.00137 -0.00022 -0.00043
I14 0.00061 -0.00015 0.00013
I15 0.00175 0.00097 0.00284
I16 -0.00446 0.00835 -0.00049
I17 -0.00291 0.00355 -0.00471
I18 0.00061 0.00011 0.00015
I19 0.00052 0.00019 0.00043
I20 0.00153 0.00086 -0.00282
I21 -0.00245 -0.00165 -0.00033
I22 -0.00256 -0.00137 0.00024
I23 -0.01998 -0.00052 -0.00002
I24 -0.00035 0.00002 -0.00113

I4 moved by 0.00724 0.01314 -0.00001
Fe1 -0.00154 -0.00019 -0.00024
Fe2 -0.00028 0.01107 -0.00928
Fe3 0.00070 -0.00004 0.00003
Fe4 -0.00020 -0.00016 -0.00017
Ni1 0.00208 0.00470 -0.00006
Ni2 -0.00023 0.00010 0.00014
Ni3 0.00874 0.00847 0.00919
Ni4 -0.00048 -0.00022 -0.00058
Zn1 0.00111 0.00047 -0.00217
Zn2 0.00117 0.00050 0.00204
Zn3 0.00100 0.00075 -0.00213
Zn4 0.00105 0.00072 0.00197
I1 -0.00001 0.00047 -0.00028
I2 -0.00093 -0.00030 0.00027
I3 0.00151 0.00090 0.00283
I4 -0.02698 -0.05220 0.00076
I5 -0.00212 0.00502 0.00877
I6 0.00633 0.00122 -0.00652
I7 0.00048 -0.00001 -0.00055
I8 0.00178 0.00096 -0.00283
I9 -0.00266 -0.00139 -0.00007
I10 -0.00239 -0.00164 0.00029
I11 0.00954 0.01814 -0.00076
I12 0.00048 0.00032 -0.00186
I13 0.00131 -0.00028 -0.00035
I14 0.00038 0.00077 0.00125
I15 0.00176 0.00097 0.00286
I16 -0.00661 0.00720 0.00068
I17 -0.00136 -0.00183 0.00112
I18 -0.00039 -0.00050 0.00043
I19 0.00040 0.00012 0.00037
I20 0.00151 0.00095 -0.00284
I21 -0.00247 -0.00166 -0.00033
I22 -0.00256 -0.00136 0.00019
I23 0.01022 -0.00206 -0.00105
I24 -0.00033 0.00001 -0.00113

I4 moved by -0.00724 -0.01314 0.00001
Fe1 -0.00159 -0.00026 -0.00024
Fe2 -0.00133 -0.01094 0.00854
Fe3 0.00097 0.00025 0.00015
Fe4 0.00118 0.00159 0.00000
Ni1 -0.00279 -0.00470 -0.00068
Ni2 -0.00027 0.00017 0.00021
Ni3 -0.00928 -0.00836 -0.00776
Ni4 -0.00046 -0.00013 -0.00057
Zn1 0.00109 0.00043 -0.00215
Zn2 0.00118 0.00045 0.00191
Zn3 0.00099 0.00077 -0.00207
Zn4 0.00116 0.00083 0.00199
I1 -0.00003 0.00041 -0.00031
I2 -0.00090 0.00014 0.00003
I3 0.00151 0.00089 0.00282
I4 0.02872 0.05205 -0.00049
I5 0.00094 -0.00532 -0.00657
I6 -0.00388 -0.00151 0.00774
I7 -0.00124 -0.00089 0.00183
I8 0.00168 0.00109 -0.00274
I9 -0.00262 -0.00127 -0.00010
I10 -0.00241 -0.00165 0.00023
I11 -0.01109 -0.01901 -0.00063
I12 0.00046 0.00033 -0.00187
I13 0.00138 -0.00021 -0.00043
I14 0.00056 -0.00117 -0.00109
I15 0.00174 0.00097 0.00282
I16 0.00503 -0.00765 -0.00061
I17 0.00199 0.00247 0.00243
I18 0.00014 0.00094 0.00020
I19 0.00048 0.00024 0.00044
I20 0.00153 0.00090 -0.00292
I21 -0.00242 -0.00171 -0.00035
I22 -0.00257 -0.00137 0.00022
I23 -0.00952 0.00120 0.00110
I24 -0.00034 0.00006 -0.00110

I4 moved by 0.00069 0.00041 0.01498
Fe1 -0.00154 -0.00012 -0.00048
Fe2 -0.00064 -0.01218 0.01245
Fe3 0.00085 0.00017 -0.00033
Fe4 0.00056 0.00092 0.00278
Ni1 -0.00742 0.00441 0.01347
Ni2 -0.00029 0.00011 0.00001
Ni3 0.01004 0.00596 0.01703
Ni4 -0.00044 -0.00021 -0.00074
Zn1 0.00111 0.00046 -0.00276
Zn2 0.00105 0.00040 0.00150
Zn3 0.00095 0.00074 -0.00253
Zn4 0.00114 0.00080 0.00159
I1 -0.00003 0.00043 -0.00022
I2 0.00084 -0.00119 0.00269
I3 0.00159 0.00092 0.00304
I4 -0.00353 -0.00002 -0.06786
I5 -0.00082 0.00866 0.01123
I6 -0.00558 -0.00392 0.00926
I7 -0.00180 -0.00131 0.00250
I8 0.00173 0.00105 -0.00272
I9 -0.00272 -0.00138 0.00027
I10 -0.00230 -0.00159 0.00050
I11 -0.00103 0.00104 -0.00361
I12 0.00062 0.00026 -0.00168
I13 0.00118 -0.00035 -0.00019
I14 0.00043 0.00143 0.00195
I15 0.00182 0.00103 0.00305
I16 -0.00042 -0.00012 -0.00245
I17 0.00668 -0.00316 0.01003
I18 0.00001 0.00023 -0.00168
I19 0.00044 0.00016 0.00024
I20 0.00153 0.00091 -0.00281
I21 -0.00253 -0.00174 -0.00009
I22 -0.00250 -0.00133 0.00045
I23 0.00134 -0.00173 -0.00300
I24 -0.00035 0.00024 -0.00087

I4 moved by -0.00069 -0.00041 -0.01498
Fe1 -0.00159 -0.00032 0.00000
Fe2 -0.00088 0.01199 -0.01269
Fe3 0.00080 0.00004 0.00049
Fe4 0.00043 0.00051 -0.00293
Ni1 0.00721 -0.00470 -0.01451
Ni2 -0.00022 0.00016 0.00034
Ni3 -0.01037 -0.00576 -0.01527
Ni4 -0.00050 -0.00015 -0.00041
Zn1 0.00108 0.00044 -0.00157
Zn2 0.00130 0.00055 0.00245
Zn3 0.00104 0.00079 -0.00169
Zn4 0.00106 0.00075 0.00236
I1 -0.00003 0.00045 -0.00030
I2 -0.00259 0.00093 -0.00223
I3 0.00142 0.00088 0.00261
I4 0.00454 0.00033 0.06804
I5 -0.00042 -0.00915 -0.00922
I6 0.00820 0.00373 -0.00806
I7 0.00097 0.00034 -0.00114
I8 0.00173 0.00100 -0.00284
I9 -0.00255 -0.00129 -0.00043
I10 -0.00251 -0.00171 0.00004
I11 -0.00049 -0.00191 0.00218
I12 0.00033 0.00043 -0.00207
I13 0.00152 -0.00014 -0.00063
I14 0.00052 -0.00177 -0.00178
I15 0.00169 0.00090 0.00263
I16 -0.00124 -0.00029 0.00242
I17 -0.00623 0.00397 -0.00670
I18 -0.00028 0.00021 0.00223
I19 0.00046 0.00020 0.00050
I20 0.00151 0.00093 -0.00294
I21 -0.00236 -0.00164 -0.00058
I22 -0.00262 -0.00140 -0.00004
I23 -0.00063 0.00085 0.00305
I24 -0.00033 -0.00016 -0.00132

I5 moved by 0.01500 0.00001 0.00000
Fe1 -0.00157 -0.00022 -0.00024
Fe2 -0.00190 -0.00044 -0.00009
Fe3 0.00085 0.00011 0.00009
Fe4 0.00336 -0.00075 0.00033
Ni1 0.01020 0.00308 0.00706
Ni2 -0.00027 0.00016 0.00014
Ni3 0.00954 -0.00214 -0.00522
Ni4 -0.00050 -0.00020 -0.00054
Zn1 0.00111 0.00047 -0.00215
Zn2 0.00129 0.00031 0.00194
Zn3 0.00106 0.00077 -0.00215
Zn4 0.00103 0.00085 0.00193
I1 -0.00006 0.00044 -0.00031
I2 -0.00092 -0.00006 0.00012
I3 0.00150 0.00090 0.00283
I4 -0.00268 0.00000 -0.00065
I5 -0.05376 -0.00149 0.00195
I6 0.00483 0.00968 -0.00033
I7 -0.00038 -0.00046 0.00067
I8 0.00278 0.00188 -0.00471
I9 -0.00256 -0.00127 -0.00006
I10 -0.00245 -0.00164 0.00021
I11 0.00243 0.00285 -0.00699
I12 0.00047 0.00034 -0.00183
I13 0.00135 -0.00027 -0.00042
I14 0.00065 -0.00020 0.00006
I15 0.00175 0.00095 0.00287
I16 0.00237 -0.00332 0.00638
I17 0.00398 -0.00826 0.00231
I18 0.02030 0.00026 0.00026
I19 0.00041 0.00018 0.00041
I20 0.00139 0.00093 -0.00296
I21 -0.00238 -0.00169 -0.00017
I22 -0.00256 -0.00138 0.00018
I23 -0.00034 -0.00035 0.00019
I24 -0.00030 0.00003 -0.00112

I5 moved by -0.01500 -0.00001 0.00000
Fe1 -0.00156 -0.00023 -0.00024
Fe2 0.00037 -0.00025 -0.00003
Fe3 0.00081 0.00010 0.00009
Fe4 -0.00239 0.00226 -0.00055
Ni1 -0.01008 -0.00265 -0.00716
Ni2 -0.00023 0.00011 0.00021
Ni3 -0.01001 0.00316 0.00802
Ni4 -0.00045 -0.00015 -0.00061
Zn1 0.00110 0.00043 -0.00216
Zn2 0.00106 0.00063 0.00201
Zn3 0.00093 0.00076 -0.00205
Zn4 0.00118 0.00070 0.00203
I1 0.00001 0.00044 -0.00027
I2 -0.00089 -0.00011 0.00022
I3 0.00151 0.00089 0.00282
I4 0.00351 0.00009 -0.00056
I5 0.05253 0.00030 -0.00102
I6 -0.00239 -0.00993 0.00167
I7 -0.00037 -0.00046 0.00059
I8 0.00070 0.00020 -0.00090
I9 -0.00271 -0.00139 -0.00011
I10 -0.00236 -0.00165 0.00031
I11 -0.00396 -0.00373 0.00566
I12 0.00047 0.00032 -0.00191
I13 0.00135 -0.00022 -0.00037
I14 0.00029 -0.00021 0.00006
I15 0.00174 0.00099 0.00281
I16 -0.00399 0.00284 -0.00627
I17 -0.00334 0.00895 0.00121
I18 -0.02057 0.00022 0.00039
I19 0.00047 0.00018 0.00039
I20 0.00165 0.00091 -0.00280
I21 -0.00250 -0.00168 -0.00052
I22 -0.00256 -0.00135 0.00023
I23 0.00106 -0.00050 -0.00010
I24 -0.00037 0.00003 -0.00111

I5 moved by 0.00724 0.01314 -0.00001
Fe1 -0.00156 -0.00022 -0.00027
Fe2 -0.00143 -0.00120 -0.00011
Fe3 0.00084 0.00010 0.00005
Fe4 0.00108 0.01057 -0.00819
Ni1 0.00710 0.00750 0.00683
Ni2 -0.00024 0.00015 0.00016
Ni3 0.00276 0.00486 0.00144
Ni4 -0.00051 -0.00018 -0.00056
Zn1 0.00112 0.00048 -0.00219
Zn2 0.00118 0.00048 0.00191
Zn3 0.00102 0.00076 -0.00215
Zn4 0.00105 0.00086 0.00193
I1 -0.00004 0.00046 -0.00033
I2 -0.00092 -0.00009 0.00014
I3 0.00151 0.00090 0.00283
I4 -0.00108 0.00523 0.00709
I5 -0.02739 -0.04969 0.00348
I6 0.01151 0.01847 0.00052
I7 -0.00036 -0.00047 0.00063
I8 0.00290 0.00140 -0.00453
I9 -0.00262 -0.00131 0.00003
I10 -0.00241 -0.00165 0.00026
I11 0.00391 0.00069 -0.00726
I12 0.00049 0.00031 -0.00182
I13 0.00132 -0.00028 -0.00037
I14 0.00055 -0.00008 0.00007
I15 0.00175 0.00097 0.00288
I16 -0.00251 -0.00229 -0.00059
I17 -0.00553 0.00780 0.00247
I18 0.00984 -0.00143 -0.00079
I19 0.00042 0.00016 0.00046
I20 0.00147 0.00080 -0.00297
I21 -0.00238 -0.00165 -0.00027
I22 -0.00257 -0.00139 0.00018
I23 0.00007 -0.00108 0.00015
I24 -0.00032 0.00005 -0.00111

I5 moved by -0.00724 -0.01314 0.00001
Fe1 -0.00157 -0.00023 -0.00021
Fe2 -0.00010 0.00051 -0.00001
Fe3 0.00082 0.00012 0.00013
Fe4 -0.00001 -0.00992 0.00862
Ni1 -0.00701 -0.00709 -0.00695
Ni2 -0.00027 0.00012 0.00020
Ni3 -0.00242 -0.00431 0.00068
Ni4 -0.00043 -0.00017 -0.00059
Zn1 0.00109 0.00042 -0.00212
Zn2 0.00117 0.00046 0.00205
Zn3 0.00098 0.00077 -0.00205
Zn4 0.00115 0.00069 0.00204
I1 0.00000 0.00042 -0.00027
I2 -0.00089 -0.00007 0.00019
I3 0.00150 0.00089 0.00281
I4 0.00188 -0.00506 -0.00817
I5 0.02538 0.04968 -0.00252
I6 -0.00906 -0.01874 0.00081
I7 -0.00038 -0.00043 0.00062
I8 0.00059 0.00065 -0.00108
I9 -0.00265 -0.00136 -0.00021
I10 -0.00240 -0.00164 0.00026
I11 -0.00545 -0.00150 0.00597
I12 0.00045 0.00034 -0.00191
I13 0.00136 -0.00021 -0.00041
I14 0.00038 -0.00033 0.00005
I15 0.00175 0.00096 0.00280
I16 0.00087 0.00189 0.00062
I17 0.00610 -0.00713 0.00104
I18 -0.01010 0.00188 0.00144
I19 0.00045 0.00020 0.00036
I20 0.00158 0.00104 -0.00279
I21 -0.00250 -0.00173 -0.00041
I22 -0.00256 -0.00135 0.00023
I23 0.00062 0.00024 -0.00009
I24 -0.00035 0.00001 -0.00113

I5 moved by 0.00069 0.00041 0.01498
Fe1 -0.00156 -0.00021 -0.00052
Fe2 -0.00068 -0.00012 0.00284
Fe3 0.00087 -0.00004 -0.00031
Fe4 0.00070 -0.01112 0.01257
Ni1 0.00826 0.00488 0.01477
Ni2 -0.00041 0.00023 -0.00019
Ni3 -0.00696 0.00487 0.01509
Ni4 -0.00033 -0.00010 -0.00095
Zn1 0.00107 0.00048 -0.00266
Zn2 0.00086 0.00080 0.00166
Zn3 0.00102 0.00072 -0.00261
Zn4 0.00126 0.00033 0.00167
I1 -0.00003 0.00037 -0.00009
I2 -0.00093 -0.00011 0.00023
I3 0.00158 0.00094 0.00302
I4 0.00020 0.00914 0.00979
I5 -0.00171 0.00079 -0.06209
I6 0.00101 0.00151 -0.00232
I7 -0.00037 -0.00045 0.00068
I8 -0.00005 0.00007 -0.00025
I9 -0.00277 -0.00156 0.00022
I10 -0.00228 -0.00164 0.00052
I11 -0.00726 -0.00401 0.00754
I12 0.00051 0.00038 -0.00169
I13 0.00129 -0.00021 -0.00022
I14 0.00047 -0.00023 0.00055
I15 0.00184 0.00102 0.00310
I16 0.00569 -0.00381 0.00838
I17 0.00081 0.00043 -0.00100
I18 0.00096 -0.00108 -0.00286
I19 0.00045 0.00019 0.00043
I20 0.00149 0.00090 -0.00302
I21 -0.00271 -0.00171 0.00003
I22 -0.00249 -0.00126 0.00048
I23 0.00051 -0.00040 -0.00182
I24 -0.00034 0.00002 -0.00097

I5 moved by -0.00069 -0.00041 -0.01498
Fe1 -0.00158 -0.00024 0.00005
Fe2 -0.00086 -0.00056 -0.00297
Fe3 0.00079 0.00025 0.00049
Fe4 0.00027 0.01205 -0.01261
Ni1 -0.00834 -0.00456 -0.01515
Ni2 -0.00010 0.00005 0.00056
Ni3 0.00681 -0.00403 -0.01265
Ni4 -0.00061 -0.00025 -0.00019
Zn1 0.00113 0.00042 -0.00164
Zn2 0.00150 0.00013 0.00230
Zn3 0.00097 0.00080 -0.00158
Zn4 0.00094 0.00123 0.00230
I1 -0.00003 0.00051 -0.00044
I2 -0.00089 -0.00011 0.00013
I3 0.00143 0.00085 0.00262
I4 0.00065 -0.00878 -0.01065
I5 0.00028 -0.00126 0.06294
I6 0.00142 -0.00178 0.00368
I7 -0.00039 -0.00048 0.00060
I8 0.00357 0.00202 -0.00541
I9 -0.00250 -0.00109 -0.00041
I10 -0.00254 -0.00166 -0.00001
I11 0.00557 0.00305 -0.00877
I12 0.00044 0.00032 -0.00208
I13 0.00141 -0.00027 -0.00061
I14 0.00048 -0.00018 -0.00045
I15 0.00166 0.00091 0.00258
I16 -0.00716 0.00328 -0.00813
I17 -0.00017 0.00025 0.00458
I18 -0.00124 0.00155 0.00347
I19 0.00045 0.00018 0.00032
I20 0.00155 0.00094 -0.00274
I21 -0.00217 -0.00166 -0.00073
I22 -0.00264 -0.00148 -0.00008
I23 0.00020 -0.00044 0.00191
I24 -0.00035 0.00005 -0.00124

I6 moved by 0.01500 0.00001 0.00000
Fe1 -0.00158 -0.00021 -0.00028
Fe2 0.00722 -0.00451 -0.00763
Fe3 0.00081 0.00009 0.00009
Fe4 0.01462 0.00876 0.01331
Ni1 0.00476 -0.00114 0.00065
Ni2 -0.00025 0.00014 0.00015
Ni3 -0.00093 0.00039 0.00108
Ni4 -0.00046 -0.00017 -0.00059
Zn1 0.00107 0.00042 -0.00218
Zn2 0.00111 0.00055 0.00194
Zn3 0.00100 0.00077 -0.00210
Zn4 0.00129 0.00084 0.00202
I1 -0.00003 0.00046 -0.00023
I2 -0.00090 -0.00009 0.00018
I3 0.00152 0.00089 0.00283
I4 0.00405 0.00389 -0.00772
I5 0.00300 0.00962 0.00051
I6 -0.06025 -0.00273 -0.00716
I7 -0.00025 -0.00047 0.00064
I8 0.00124 0.00072 -0.00309
I9 -0.00261 -0.00135 -0.00002
I10 -0.00239 -0.00167 0.00023
I11 -0.00290 -0.00079 -0.00126
I12 0.00044 0.00034 -0.00186
I13 0.00137 -0.00024 -0.00040
I14 0.00046 -0.00021 0.00009
I15 0.00175 0.00098 0.00284
I16 -0.00062 0.00000 0.00007
I17 0.02283 0.00043 0.00218
I18 0.00343 -0.00833 0.00076
I19 0.00043 0.00017 0.00037
I20 0.00254 -0.00016 -0.00095
I21 -0.00245 -0.00168 -0.00034
I22 -0.00253 -0.00137 0.00035
I23 0.00352 -0.00436 0.00665
I24 -0.00033 0.00001 -0.00114

I6 moved by -0.01500 -0.00001 0.00000
Fe1 -0.00156 -0.00023 -0.00020
Fe2 -0.00941 0.00424 0.00814
Fe3 0.00085 0.00013 0.00009
Fe4 -0.01289 -0.00672 -0.01270
Ni1 -0.00546 0.00113 -0.00141
Ni2 -0.00025 0.00013 0.00020
Ni3 0.00124 0.00020 0.00105
Ni4 -0.00048 -0.00018 -0.00056
Zn1 0.00114 0.00047 -0.00213
Zn2 0.00124 0.00040 0.00202
Zn3 0.00100 0.00076 -0.00210
Zn4 0.00092 0.00070 0.00195
I1 -0.00003 0.00042 -0.00033
I2 -0.00091 -0.00010 0.00017
I3 0.00149 0.00090 0.00281
I4 -0.00321 -0.00378 0.00670
I5 -0.00422 -0.00993 0.00179
I6 0.06262 0.00149 0.00698
I7 -0.00050 -0.00045 0.00062
I8 0.00221 0.00136 -0.00244
I9 -0.00266 -0.00131 -0.00016
I10 -0.00242 -0.00163 0.00029
I11 0.00139 -0.00011 -0.00019
I12 0.00050 0.00033 -0.00189
I13 0.00132 -0.00025 -0.00041
I14 0.00048 -0.00021 0.00003
I15 0.00175 0.00096 0.00284
I16 -0.00102 -0.00043 -0.00003
I17 -0.02220 0.00028 0.00138
I18 -0.00370 0.00875 -0.00017
I19 0.00046 0.00019 0.00040
I20 0.00049 0.00203 -0.00486
I21 -0.00243 -0.00169 -0.00034
I22 -0.00260 -0.00136 0.00006
I23 -0.00283 0.00346 -0.00653
I24 -0.00035 0.00007 -0.00109

I6 moved by 0.00724 0.01314 -0.00001
Fe1 -0.00155 -0.00022 -0.00024
Fe2 -0.00138 0.00302 0.00087
Fe3 0.00080 0.00009 0.00010
Fe4 0.01421 0.01021 0.01360
Ni1 0.00190 0.00799 -0.00570
Ni2 -0.00025 0.00013 0.00017
Ni3 -0.00026 -0.00075 0.00109
Ni4 -0.00046 -0.00021 -0.00061
Zn1 0.00106 0.00042 -0.00213
Zn2 0.00118 0.00049 0.00197
Zn3 0.00100 0.00077 -0.00209
Zn4 0.00133 0.00075 0.00203
I1 -0.00001 0.00043 -0.00023
I2 -0.00091 -0.00011 0.00022
I3 0.00151 0.00090 0.00281
I4 0.00526 0.00159 -0.00747
I5 0.00968 0.01843 0.00152
I6 -0.03066 -0.04897 -0.00962
I7 -0.00032 -0.00032 0.00063
I8 0.00117 0.00271 -0.00041
I9 -0.00263 -0.00130 -0.00004
I10 -0.00242 -0.00164 0.00022
I11 -0.00222 0.00348 0.00474
I12 0.00045 0.00036 -0.00191
I13 0.00137 -0.00022 -0.00041
I14 0.00046 -0.00021 0.00004
I15 0.00175 0.00097 0.00283
I16 -0.00054 -0.00025 0.00016
I17 0.01124 -0.00117 0.00138
I18 -0.00585 0.00751 0.00060
I19 0.00045 0.00017 0.00035
I20 0.00091 0.00087 -0.00349
I21 -0.00245 -0.00169 -0.00035
I22 -0.00257 -0.00130 0.00034
I23 -0.00093 -0.00293 0.00011
I24 -0.00036 0.00000 -0.00111

I6 moved by -0.00724 -0.01314 0.00001
Fe1 -0.00158 -0.00023 -0.00024
Fe2 -0.00012 -0.00377 -0.00101
Fe3 0.00086 0.00012 0.00007
Fe4 -0.01233 -0.00836 -0.01296
Ni1 -0.00258 -0.00891 0.00558
Ni2 -0.00025 0.00014 0.00018
Ni3 0.00057 0.00132 0.00104
Ni4 -0.00048 -0.00015 -0.00054
Zn1 0.00114 0.00048 -0.00218
Zn2 0.00117 0.00045 0.00198
Zn3 0.00100 0.00076 -0.00211
Zn4 0.00086 0.00081 0.00194
I1 -0.00005 0.00045 -0.00032
I2 -0.00091 -0.00009 0.00014
I3 0.00150 0.00090 0.00283
I4 -0.00443 -0.00143 0.00644
I5 -0.01093 -0.01875 0.00077
I6 0.03223 0.04924 0.00944
I7 -0.00044 -0.00060 0.00064
I8 0.00231 -0.00068 -0.00521
I9 -0.00263 -0.00135 -0.00014
I10 -0.00239 -0.00166 0.00030
I11 0.00066 -0.00431 -0.00610
I12 0.00049 0.00032 -0.00184
I13 0.00133 -0.00027 -0.00040
I14 0.00049 -0.00020 0.00007
I15 0.00175 0.00096 0.00284
I16 -0.00109 -0.00019 -0.00011
I17 -0.01062 0.00187 0.00219
I18 0.00558 -0.00707 -0.00002
I19 0.00044 0.00019 0.00042
I20 0.00215 0.00094 -0.00223
I21 -0.00244 -0.00168 -0.00033
I22 -0.00256 -0.00144 0.00007
I23 0.00159 0.00211 -0.00010
I24 -0.00032 0.00007 -0.00111

I6 moved by 0.00069 0.00041 0.01498
Fe1 -0.00171 -0.00011 -0.00066
Fe2 -0.01091 0.00594 0.01286
Fe3 0.00104 0.00024 -0.00034
Fe4 0.01773 0.01166 0.01894
Ni1 0.00029 -0.00868 0.01357
Ni2 -0.00025 0.00013 -0.00008
Ni3 -0.00004 0.00003 0.00367
Ni4 -0.00048 -0.00038 -0.00097
Zn1 0.00090 0.00033 -0.00266
Zn2 0.00118 0.00047 0.00141
Zn3 0.00093 0.00072 -0.00248
Zn4 0.00181 0.00119 0.00170
I1 0.00002 0.00047 -0.00008
I2 -0.00090 -0.00010 0.00025
I3 0.00161 0.00092 0.00300
I4 -0.00618 -0.00417 0.00817
I5 -0.00118 0.00116 -0.00183
I6 -0.00884 -0.00879 -0.06994
I7 -0.00041 -0.00047 0.00114
I8 0.00106 0.00412 0.00109
I9 -0.00263 -0.00132 -0.00004
I10 -0.00234 -0.00160 0.00036
I11 -0.00142 0.00618 0.00649
I12 0.00046 0.00029 -0.00167
I13 0.00134 -0.00023 -0.00026
I14 0.00048 -0.00021 0.00011
I15 0.00182 0.00106 0.00301
I16 -0.00082 -0.00012 -0.00142
I17 0.00149 -0.00036 -0.00107
I18 0.00023 0.00058 -0.00185
I19 0.00045 0.00017 0.00043
I20 0.00359 -0.00102 0.00052
I21 -0.00252 -0.00174 -0.00017
I22 -0.00243 -0.00128 0.00094
I23 0.00702 -0.00511 0.00876
I24 -0.00040 0.00005 -0.00091

I6 moved by -0.00069 -0.00041 -0.01498
Fe1 -0.00143 -0.00033 0.00019
Fe2 0.00893 -0.00640 -0.01282
Fe3 0.00062 -0.00003 0.00053
Fe4 -0.01594 -0.00973 -0.01876
Ni1 -0.00095 0.00812 -0.01406
Ni2 -0.00025 0.00014 0.00045
Ni3 0.00035 0.00054 -0.00155
Ni4 -0.00047 0.00003 -0.00017
Zn1 0.00130 0.00057 -0.00164
Zn2 0.00117 0.00047 0.00255
Zn3 0.00107 0.00081 -0.00171
Zn4 0.00036 0.00035 0.00227
I1 -0.00008 0.00042 -0.00047
I2 -0.00091 -0.00010 0.00010
I3 0.00139 0.00088 0.00264
I4 0.00691 0.00423 -0.00906
I5 -0.00003 -0.00143 0.00414
I6 0.01104 0.00839 0.07019
I7 -0.00035 -0.00046 0.00013
I8 0.00243 -0.00218 -0.00681
I9 -0.00264 -0.00134 -0.00015
I10 -0.00247 -0.00169 0.00016
I11 -0.00009 -0.00690 -0.00769
I12 0.00048 0.00039 -0.00208
I13 0.00136 -0.00025 -0.00056
I14 0.00047 -0.00020 -0.00002
I15 0.00168 0.00088 0.00267
I16 -0.00086 -0.00031 0.00142
I17 -0.00089 0.00110 0.00461
I18 -0.00054 -0.00013 0.00243
I19 0.00045 0.00019 0.00033
I20 -0.00063 0.00294 -0.00640
I21 -0.00236 -0.00163 -0.00051
I22 -0.00270 -0.00145 -0.00055
I23 -0.00615 0.00413 -0.00850
I24 -0.00028 0.00002 -0.00131

I7 moved by 0.01500 0.00001 0.00000
Fe1 0.00672 -0.00461 0.00768
Fe2 -0.00068 -0.00039 -0.00006
Fe3 0.01454 0.00763 -0.01254
Fe4 0.00049 0.00079 -0.00006
Ni1 -0.00045 0.00001 -0.00034
Ni2 -0.00131 0.00025 0.00014
Ni3 0.00009 0.00028 0.00113
Ni4 0.00465 -0.00103 -0.00167
Zn1 0.00103 0.00043 -0.00213
Zn2 0.00120 0.00047 0.00200
Zn3 0.00102 0.00074 -0.00215
Zn4 0.00110 0.00079 0.00203
I1 0.00362 0.00426 0.00700
I2 0.02139 -0.00005 -0.00008
I3 0.00153 0.00088 0.00280
I4 0.00140 0.00053 -0.00202
I5 -0.00062 -0.00013 0.00115
I6 0.00133 -0.00014 0.00063
I7 -0.06284 -0.00403 0.00515
I8 0.00174 0.00102 -0.00280
I9 -0.00263 -0.00133 -0.00008
I10 -0.00247 -0.00164 0.00024
I11 -0.00089 -0.00047 -0.00077
I12 -0.00154 0.00004 -0.00140
I13 0.00155 -0.00003 -0.00046
I14 0.00410 0.00960 0.00068
I15 0.00173 0.00103 0.00289
I16 -0.00088 -0.00022 0.00003
I17 0.00031 0.00034 0.00176
I18 -0.00014 0.00021 0.00028
I19 0.00408 -0.00838 -0.00006
I20 0.00153 0.00092 -0.00291
I21 -0.00243 -0.00168 -0.00038
I22 -0.00255 -0.00140 0.00019
I23 0.00140 -0.00102 0.00170
I24 0.00291 -0.00367 -0.00756

I7 moved by -0.01500 -0.00001 0.00000
Fe1 -0.00924 0.00374 -0.00757
Fe2 -0.00084 -0.00031 -0.00004
Fe3 -0.01363 -0.00801 0.01351
Fe4 0.00050 0.00064 -0.00013
Ni1 -0.00022 -0.00004 -0.00042
Ni2 0.00081 0.00001 0.00020
Ni3 0.00022 0.00029 0.00101
Ni4 -0.00556 0.00067 0.00053
Zn1 0.00117 0.00047 -0.00218
Zn2 0.00115 0.00048 0.00196
Zn3 0.00098 0.00079 -0.00205
Zn4 0.00110 0.00076 0.00194
I1 -0.00368 -0.00334 -0.00746
I2 -0.02319 -0.00017 0.00047
I3 0.00149 0.00091 0.00285
I4 -0.00055 -0.00036 0.00087
I5 -0.00060 -0.00015 0.00112
I6 0.00109 -0.00014 0.00069
I7 0.06217 0.00397 -0.00529
I8 0.00173 0.00103 -0.00278
I9 -0.00264 -0.00133 -0.00010
I10 -0.00234 -0.00166 0.00028
I11 -0.00062 -0.00038 -0.00061
I12 0.00248 0.00068 -0.00241
I13 0.00116 -0.00046 -0.00038
I14 -0.00316 -0.00999 -0.00054
I15 0.00177 0.00090 0.00279
I16 -0.00074 -0.00020 0.00004
I17 0.00030 0.00034 0.00176
I18 -0.00012 0.00024 0.00031
I19 -0.00319 0.00877 0.00082
I20 0.00152 0.00092 -0.00286
I21 -0.00245 -0.00170 -0.00031
I22 -0.00257 -0.00133 0.00022
I23 -0.00072 0.00018 -0.00167
I24 -0.00358 0.00379 0.00540

I7 moved by 0.00724 0.01314 -0.00001
Fe1 -0.00199 0.00314 -0.00126
Fe2 -0.00088 -0.00044 -0.00007
Fe3 0.01381 0.00940 -0.01277
Fe4 0.00063 0.00065 -0.00009
Ni1 -0.00037 0.00016 -0.00037
Ni2 -0.00065 -0.00089 0.00015
Ni3 0.00011 0.00029 0.00110
Ni4 0.00184 0.00850 0.00519
Zn1 0.00105 0.00040 -0.00215
Zn2 0.00119 0.00050 0.00199
Zn3 0.00098 0.00078 -0.00217
Zn4 0.00111 0.00076 0.00201
I1 0.00481 0.00192 0.00672
I2 0.00988 -0.00160 0.00056
I3 0.00155 0.00087 0.00289
I4 0.00144 0.00044 -0.00203
I5 -0.00062 -0.00016 0.00115
I6 0.00126 0.00000 0.00063
I7 -0.03361 -0.04975 0.00740
I8 0.00173 0.00103 -0.00280
I9 -0.00263 -0.00133 -0.00007
I10 -0.00242 -0.00170 0.00024
I11 -0.00078 0.00089 0.00109
I12 -0.00081 0.00427 -0.00730
I13 0.00164 -0.00022 -0.00052
I14 0.01072 0.01836 -0.00018
I15 0.00174 0.00101 0.00279
I16 -0.00084 -0.00029 0.00004
I17 0.00031 0.00032 0.00176
I18 -0.00012 0.00019 0.00030
I19 -0.00527 0.00754 0.00010
I20 0.00152 0.00093 -0.00289
I21 -0.00243 -0.00168 -0.00036
I22 -0.00259 -0.00134 0.00020
I23 0.00019 -0.00057 -0.00006
I24 -0.00150 -0.00236 -0.00122

I7 moved by -0.00724 -0.01314 0.00001
Fe1 -0.00118 -0.00354 0.00077
Fe2 -0.00065 -0.00025 -0.00004
Fe3 -0.01304 -0.00960 0.01377
Fe4 0.00036 0.00078 -0.00009
Ni1 -0.00030 -0.00019 -0.00039
Ni2 0.00014 0.00117 0.00021
Ni3 0.00019 0.00029 0.00104
Ni4 -0.00278 -0.00800 -0.00570
Zn1 0.00115 0.00050 -0.00215
Zn2 0.00116 0.00045 0.00197
Zn3 0.00102 0.00075 -0.00203
Zn4 0.00109 0.00078 0.00196
I1 -0.00487 -0.00104 -0.00719
I2 -0.01172 0.00139 -0.00015
I3 0.00146 0.00093 0.00275
I4 -0.00058 -0.00029 0.00089
I5 -0.00061 -0.00013 0.00112
I6 0.00117 -0.00028 0.00069
I7 0.03363 0.04832 -0.00757
I8 0.00173 0.00102 -0.00277
I9 -0.00264 -0.00133 -0.00011
I10 -0.00238 -0.00159 0.00028
I11 -0.00072 -0.00175 -0.00251
I12 0.00183 -0.00360 0.00355
I13 0.00107 -0.00021 -0.00031
I14 -0.00972 -0.01871 0.00028
I15 0.00175 0.00093 0.00288
I16 -0.00078 -0.00014 0.00002
I17 0.00030 0.00036 0.00176
I18 -0.00014 0.00025 0.00029
I19 0.00618 -0.00719 0.00065
I20 0.00152 0.00092 -0.00287
I21 -0.00245 -0.00169 -0.00032
I22 -0.00254 -0.00139 0.00021
I23 0.00051 -0.00029 0.00014
I24 0.00082 0.00239 -0.00103

I7 moved by 0.00069 0.00041 0.01498
Fe1 0.00864 -0.00646 0.01304
Fe2 -0.00114 -0.00025 -0.00023
Fe3 -0.01441 -0.00960 0.01736
Fe4 0.00081 0.00092 -0.00031
Ni1 -0.00037 -0.00048 -0.00050
Ni2 -0.00016 0.00032 0.00284
Ni3 0.00017 0.00028 0.00066
Ni4 -0.00071 0.00876 0.01354
Zn1 0.00106 0.00042 -0.00257
Zn2 0.00116 0.00046 0.00135
Zn3 0.00111 0.00083 -0.00260
Zn4 0.00115 0.00081 0.00154
I1 0.00712 0.00499 0.00936
I2 -0.00018 0.00036 -0.00254
I3 0.00152 0.00088 0.00289
I4 -0.00087 -0.00049 0.00122
I5 -0.00057 -0.00016 0.00117
I6 0.00123 -0.00014 0.00116
I7 0.00181 0.00354 -0.06712
I8 0.00166 0.00096 -0.00257
I9 -0.00270 -0.00137 0.00018
I10 -0.00232 -0.00160 0.00062
I11 -0.00072 0.00129 0.00149
I12 0.00088 -0.00593 0.00479
I13 0.00137 -0.00037 -0.00186
I14 0.00169 0.00018 -0.00282
I15 0.00173 0.00099 0.00291
I16 -0.00085 -0.00023 -0.00012
I17 0.00031 0.00039 0.00183
I18 -0.00018 0.00022 0.00033
I19 -0.00001 -0.00025 -0.00213
I20 0.00143 0.00089 -0.00265
I21 -0.00255 -0.00175 -0.00010
I22 -0.00247 -0.00132 0.00047
I23 0.00204 -0.00122 0.00247
I24 -0.00671 0.00412 0.00690

I7 moved by -0.00069 -0.00041 -0.01498
Fe1 -0.01127 0.00574 -0.01330
Fe2 -0.00038 -0.00044 0.00013
Fe3 0.01549 0.00946 -0.01700
Fe4 0.00016 0.00050 0.00013
Ni1 -0.00030 0.00047 -0.00026
Ni2 -0.00035 -0.00005 -0.00250
Ni3 0.00014 0.00029 0.00148
Ni4 -0.00024 -0.00851 -0.01435
Zn1 0.00115 0.00048 -0.00173
Zn2 0.00118 0.00048 0.00261
Zn3 0.00089 0.00070 -0.00159
Zn4 0.00105 0.00074 0.00244
I1 -0.00702 -0.00400 -0.00964
I2 -0.00164 -0.00060 0.00291
I3 0.00149 0.00091 0.00275
I4 0.00176 0.00066 -0.00240
I5 -0.00066 -0.00013 0.00109
I6 0.00120 -0.00013 0.00015
I7 -0.00256 -0.00446 0.06734
I8 0.00180 0.00109 -0.00301
I9 -0.00257 -0.00129 -0.00036
I10 -0.00249 -0.00170 -0.00010
I11 -0.00079 -0.00221 -0.00297
I12 0.00006 0.00650 -0.00837
I13 0.00138 -0.00012 0.00099
I14 -0.00074 -0.00061 0.00297
I15 0.00176 0.00094 0.00276
I16 -0.00077 -0.00020 0.00018
I17 0.00030 0.00029 0.00169
I18 -0.00008 0.00023 0.00026
I19 0.00095 0.00060 0.00290
I20 0.00161 0.00095 -0.00311
I21 -0.00233 -0.00162 -0.00059
I22 -0.00265 -0.00142 -0.00006
I23 -0.00141 0.00040 -0.00249
I24 0.00588 -0.00395 -0.00895

I8 moved by 0.01500 0.00001 0.00000
Fe1 -0.00154 -0.00026 -0.00006
Fe2 -0.00109 -0.00025 0.00013
Fe3 0.00078 0.00007 0.00028
Fe4 0.00098 0.00080 0.00004
Ni1 -0.00049 -0.00022 -0.00009
Ni2 -0.00025 0.00015 0.00032
Ni3 0.00024 0.00043 0.00112
Ni4 -0.00047 -0.00012 -0.00041
Zn1 0.00144 0.00076 -0.00196
Zn2 0.00096 0.00126 0.00055
Zn3 0.00027 -0.00007 -0.00027
Zn4 0.03046 -0.01703 -0.02147
I1 -0.00002 0.00044 -0.00037
I2 -0.00090 -0.00007 0.00007
I3 0.00144 0.00086 0.00252
I4 0.00044 0.00012 -0.00058
I5 0.00043 0.00059 -0.00072
I6 0.00072 -0.00053 -0.00002
I7 -0.00036 -0.00045 0.00055
I8 -0.05582 0.02574 0.02373
I9 0.00089 0.00447 -0.00061
I10 -0.00149 -0.00227 0.00301
I11 -0.00063 -0.00051 -0.00090
I12 0.00047 0.00030 -0.00195
I13 0.00135 -0.00025 -0.00050
I14 0.00047 -0.00020 -0.00002
I15 0.00168 0.00093 0.00267
I16 -0.00082 -0.00020 0.00005
I17 0.00017 0.00033 0.00171
I18 0.00097 -0.00091 0.00251
I19 0.00043 0.00018 0.00032
I20 0.00727 -0.01080 -0.00289
I21 0.01389 0.00018 -0.00320
I22 -0.00186 -0.00306 -0.00231
I23 0.00030 -0.00042 -0.00008
I24 -0.00033 0.00004 -0.00120

I8 moved by -0.01500 -0.00001 0.00000
Fe1 -0.00159 -0.00019 -0.00043
Fe2 -0.00045 -0.00044 -0.00023
Fe3 0.00088 0.00014 -0.00010
Fe4 0.00000 0.00064 -0.00023
Ni1 -0.00018 0.00018 -0.00067
Ni2 -0.00026 0.00012 0.00003
Ni3 0.00007 0.00014 0.00102
Ni4 -0.00047 -0.00023 -0.00075
Zn1 0.00075 0.00014 -0.00236
Zn2 0.00139 -0.00056 0.00353
Zn3 0.00173 0.00159 -0.00391
Zn4 -0.02697 0.01735 0.02416
I1 -0.00002 0.00044 -0.00023
I2 -0.00091 -0.00008 0.00025
I3 0.00157 0.00093 0.00313
I4 0.00038 0.00004 -0.00058
I5 -0.00165 -0.00090 0.00305
I6 0.00168 0.00022 0.00127
I7 -0.00038 -0.00045 0.00069
I8 0.05795 -0.02214 -0.02810
I9 -0.00617 -0.00714 0.00044
I10 -0.00329 -0.00103 -0.00247
I11 -0.00086 -0.00031 -0.00046
I12 0.00046 0.00033 -0.00177
I13 0.00133 -0.00025 -0.00027
I14 0.00046 -0.00021 0.00016
I15 0.00182 0.00100 0.00301
I16 -0.00077 -0.00021 0.00005
I17 0.00043 0.00031 0.00178
I18 -0.00121 0.00133 -0.00183
I19 0.00043 0.00018 0.00050
I20 -0.00422 0.01266 -0.00289
I21 -0.01874 -0.00356 0.00237
I22 -0.00328 0.00032 0.00274
I23 0.00039 -0.00042 0.00012
I24 -0.00033 0.00003 -0.00104

I8 moved by 0.00724 0.01314 -0.00001
Fe1 -0.00159 -0.00020 -0.00005
Fe2 -0.00080 -0.00065 0.00013
Fe3 0.00083 0.00010 0.00025
Fe4 0.00062 0.00077 -0.00004
Ni1 -0.00058 -0.00006 -0.00009
Ni2 -0.00029 0.00012 0.00035
Ni3 0.00039 0.00072 0.00116
Ni4 -0.00043 -0.00020 -0.00041
Zn1 0.00002 0.00021 -0.00032
Zn2 -0.00026 0.03475 -0.02133
Zn3 0.00144 0.00092 -0.00191
Zn4 0.00169 0.00017 0.00053
I1 -0.00002 0.00045 -0.00041
I2 -0.00090 -0.00008 0.00007
I3 0.00145 0.00086 0.00252
I4 0.00040 0.00005 -0.00056
I5 0.00062 0.00018 -0.00063
I6 0.00068 0.00152 0.00307
I7 -0.00037 -0.00045 0.00053
I8 -0.00434 -0.06126 0.02329
I9 0.00680 0.01199 -0.00294
I10 -0.00356 -0.00020 -0.00228
I11 -0.00079 -0.00025 -0.00088
I12 0.00047 0.00033 -0.00196
I13 0.00134 -0.00025 -0.00046
I14 0.00047 -0.00020 -0.00002
I15 0.00169 0.00093 0.00267
I16 -0.00074 -0.00020 0.00004
I17 0.00024 0.00021 0.00171
I18 -0.00067 -0.00001 -0.00028
I19 0.00043 0.00019 0.00035
I20 -0.00599 0.01164 -0.00288
I21 0.00440 -0.00139 -0.00087
I22 -0.00267 -0.00027 0.00295
I23 0.00034 -0.00047 -0.00008
I24 -0.00033 0.00004 -0.00120

I8 moved by -0.00724 -0.01314 0.00001
Fe1 -0.00154 -0.00025 -0.00043
Fe2 -0.00073 -0.00005 -0.00023
Fe3 0.00083 0.00012 -0.00007
Fe4 0.00036 0.00066 -0.00014
Ni1 -0.00009 0.00003 -0.00067
Ni2 -0.00022 0.00015 0.00001
Ni3 -0.00008 -0.00015 0.00097
Ni4 -0.00051 -0.00016 -0.00075
Zn1 0.00218 0.00070 -0.00396
Zn2 0.00215 -0.03208 0.02402
Zn3 0.00055 0.00060 -0.00230
Zn4 0.00029 0.00150 0.00357
I1 -0.00002 0.00043 -0.00019
I2 -0.00091 -0.00008 0.00025
I3 0.00156 0.00094 0.00313
I4 0.00042 0.00011 -0.00060
I5 -0.00185 -0.00047 0.00296
I6 0.00170 -0.00180 -0.00174
I7 -0.00037 -0.00045 0.00071
I8 0.00851 0.06139 -0.02767
I9 -0.01206 -0.01461 0.00263
I10 -0.00125 -0.00311 0.00283
I11 -0.00071 -0.00056 -0.00047
I12 0.00046 0.00031 -0.00176
I13 0.00134 -0.00025 -0.00031
I14 0.00047 -0.00021 0.00016
I15 0.00182 0.00101 0.00301
I16 -0.00084 -0.00022 0.00006
I17 0.00035 0.00043 0.00177
I18 0.00041 0.00047 0.00090
I19 0.00044 0.00018 0.00048
I20 0.00905 -0.00981 -0.00290
I21 -0.00930 -0.00198 0.00019
I22 -0.00245 -0.00245 -0.00253
I23 0.00035 -0.00037 0.00013
I24 -0.00034 0.00002 -0.00104

I8 moved by 0.00069 0.00041 0.01498
Fe1 -0.00146 -0.00015 -0.00068
Fe2 -0.00028 -0.00009 -0.00035
Fe3 0.00080 0.00014 -0.00037
Fe4 0.00004 0.00076 -0.00021
Ni1 -0.00026 0.00004 -0.00072
Ni2 -0.00028 0.00006 -0.00023
Ni3 0.00011 -0.00019 0.00107
Ni4 -0.00046 -0.00018 -0.00095
Zn1 -0.00011 -0.00023 -0.00096
Zn2 0.00115 -0.02421 0.01990
Zn3 -0.00019 0.00003 -0.00090
Zn4 -0.02067 0.01271 0.02004
I1 0.00000 0.00043 -0.00014
I2 -0.00092 -0.00008 0.00035
I3 0.00167 0.00099 0.00242
I4 0.00045 0.00001 -0.00052
I5 -0.00247 -0.00105 0.00376
I6 0.00083 0.00286 0.00464
I7 -0.00038 -0.00046 0.00084
I8 0.02526 0.01443 -0.06168
I9 -0.00273 -0.00216 -0.00080
I10 0.00037 -0.00508 0.00730
I11 -0.00066 -0.00034 -0.00008
I12 0.00043 0.00030 -0.00159
I13 0.00133 -0.00023 -0.00021
I14 0.00047 -0.00021 0.00026
I15 0.00205 0.00114 0.00243
I16 -0.00084 -0.00014 0.00014
I17 0.00019 0.00027 0.00162
I18 0.00212 -0.00134 0.00395
I19 0.00043 0.00018 0.00062
I20 0.00148 0.00089 -0.00422
I21 -0.00322 -0.00137 -0.00104
I22 -0.00423 0.00270 0.00722
I23 0.00029 -0.00043 0.00004
I24 -0.00034 0.00002 -0.00094

I8 moved by -0.00069 -0.00041 -0.01498
Fe1 -0.00167 -0.00030 0.00020
Fe2 -0.00124 -0.00059 0.00025
Fe3 0.00086 0.00007 0.00054
Fe4 0.00093 0.00068 0.00003
Ni1 -0.00041 -0.00007 -0.00004
Ni2 -0.00022 0.00021 0.00059
Ni3 0.00020 0.00075 0.00107
Ni4 -0.00049 -0.00017 -0.00021
Zn1 0.00231 0.00112 -0.00338
Zn2 0.00119 0.02600 -0.01601
Zn3 0.00217 0.00150 -0.00332
Zn4 0.02362 -0.01157 -0.01614
I1 -0.00004 0.00045 -0.00046
I2 -0.00089 -0.00008 -0.00003
I3 0.00135 0.00080 0.00324
I4 0.00037 0.00015 -0.00064
I5 0.00119 0.00072 -0.00139
I6 0.00155 -0.00305 -0.00323
I7 -0.00036 -0.00044 0.00040
I8 -0.02250 -0.01281 0.05621
I9 -0.00254 -0.00051 0.00067
I10 -0.00524 0.00187 -0.00695
I11 -0.00084 -0.00047 -0.00127
I12 0.00051 0.00034 -0.00213
I13 0.00135 -0.00027 -0.00055
I14 0.00046 -0.00020 -0.00011
I15 0.00145 0.00079 0.00325
I16 -0.00075 -0.00028 -0.00004
I17 0.00040 0.00037 0.00186
I18 -0.00229 0.00173 -0.00319
I19 0.00044 0.00018 0.00020
I20 0.00157 0.00096 -0.00157
I21 -0.00168 -0.00200 0.00041
I22 -0.00086 -0.00553 -0.00698
I23 0.00040 -0.00041 0.00001
I24 -0.00032 0.00004 -0.00130

I9 moved by 0.01500 0.00001 0.00000
Fe1 -0.00152 -0.00023 -0.00005
Fe2 -0.00063 -0.00032 0.00020
Fe3 0.00076 0.00011 0.00029
Fe4 0.00040 0.00081 0.00009
Ni1 -0.00043 0.00000 -0.00027
Ni2 -0.00022 0.00008 0.00036
Ni3 0.00024 0.00015 0.00131
Ni4 -0.00050 -0.00013 -0.00037
Zn1 0.00650 0.00366 -0.01263
Zn2 0.04145 0.02374 0.01386
Zn3 -0.00130 0.00025 -0.00226
Zn4 0.00116 0.00182 -0.00128
I1 0.00004 0.00043 -0.00043
I2 -0.00090 -0.00009 0.00003
I3 0.00221 0.00041 0.00448
I4 0.00035 0.00009 -0.00066
I5 -0.00053 -0.00017 0.00100
I6 0.00122 -0.00016 0.00065
I7 -0.00036 -0.00045 0.00055
I8 0.00525 0.00987 -0.00328
I9 -0.07967 -0.03215 0.00530
I10 0.00204 0.00115 0.00203
I11 -0.00076 -0.00038 -0.00077
I12 0.00046 0.00031 -0.00194
I13 0.00135 -0.00027 -0.00045
I14 0.00046 -0.00020 -0.00001
I15 0.00263 -0.00083 0.00006
I16 -0.00079 -0.00024 -0.00005
I17 0.00032 0.00040 0.00146
I18 -0.00014 0.00022 0.00024
I19 0.00044 0.00019 0.00031
I20 0.01770 -0.00027 -0.00443
I21 0.00080 -0.00885 0.00028
I22 0.00191 0.00146 -0.00227
I23 0.00040 -0.00042 -0.00011
I24 -0.00038 0.00005 -0.00125

I9 moved by -0.01500 -0.00001 0.00000
Fe1 -0.00161 -0.00022 -0.00043
Fe2 -0.00090 -0.00038 -0.00031
Fe3 0.00091 0.00011 -0.00012
Fe4 0.00058 0.00062 -0.00028
Ni1 -0.00025 -0.00003 -0.00050
Ni2 -0.00028 0.00019 0.00000
Ni3 0.00007 0.00042 0.00083
Ni4 -0.00045 -0.00022 -0.00079
Zn1 -0.00441 -0.00274 0.00819
Zn2 -0.04162 -0.02471 -0.01048
Zn3 0.00330 0.00129 -0.00193
Zn4 0.00103 -0.00027 0.00525
I1 -0.00008 0.00045 -0.00017
I2 -0.00091 -0.00006 0.00030
I3 0.00082 0.00136 0.00120
I4 0.00047 0.00007 -0.00050
I5 -0.00068 -0.00012 0.00128
I6 0.00117 -0.00013 0.00064
I7 -0.00038 -0.00045 0.00068
I8 -0.00180 -0.00780 -0.00229
I9 0.07704 0.03137 -0.00486
I10 -0.00689 -0.00449 -0.00155
I11 -0.00073 -0.00043 -0.00059
I12 0.00047 0.00033 -0.00178
I13 0.00133 -0.00023 -0.00032
I14 0.00047 -0.00021 0.00016
I15 0.00084 0.00276 0.00564
I16 -0.00080 -0.00018 0.00014
I17 0.00027 0.00024 0.00203
I18 -0.00011 0.00022 0.00040
I19 0.00043 0.00017 0.00052
I20 -0.01467 0.00212 -0.00120
I21 -0.00567 0.00548 -0.00096
I22 -0.00696 -0.00414 0.00262
I23 0.00029 -0.00042 0.00016
I24 -0.00029 0.00001 -0.00099

I9 moved by 0.00724 0.01314 -0.00001
Fe1 -0.00157 -0.00027 -0.00001
Fe2 -0.00078 -0.00042 0.00008
Fe3 0.00080 0.00004 0.00029
Fe4 0.00053 0.00060 0.00009
Ni1 -0.00028 0.00007 -0.00016
Ni2 -0.00029 0.00020 0.00036
Ni3 0.00009 0.00041 0.00130
Ni4 -0.00043 -0.00011 -0.00040
Zn1 0.00647 0.00364 -0.01258
Zn2 0.04095 0.02461 0.01384
Zn3 -0.00054 -0.00101 -0.00227
Zn4 0.00205 0.00032 -0.00128
I1 -0.00002 0.00049 -0.00043
I2 -0.00090 -0.00008 0.00007
I3 0.00041 0.00256 0.00006
I4 0.00039 0.00002 -0.00066
I5 -0.00052 -0.00016 0.00087
I6 0.00119 -0.00012 0.00066
I7 -0.00036 -0.00045 0.00055
I8 0.00851 0.01579 -0.00421
I9 -0.06676 -0.05409 0.00509
I10 0.00218 0.00088 0.00203
I11 -0.00072 -0.00036 -0.00082
I12 0.00047 0.00028 -0.00200
I13 0.00133 -0.00024 -0.00045
I14 0.00046 -0.00019 -0.00006
I15 0.00163 0.00187 0.00458
I16 -0.00082 -0.00018 -0.00004
I17 0.00030 0.00040 0.00159
I18 -0.00014 0.00021 0.00025
I19 0.00044 0.00019 0.00031
I20 0.01096 -0.00025 -0.00341
I21 -0.00714 0.00461 0.00029
I22 0.00207 0.00118 -0.00226
I23 0.00036 -0.00045 -0.00006
I24 -0.00035 0.00003 -0.00119

I9 moved by -0.00724 -0.01314 0.00001
Fe1 -0.00156 -0.00018 -0.00048
Fe2 -0.00075 -0.00028 -0.00019
Fe3 0.00086 0.00018 -0.00012
Fe4 0.00046 0.00083 -0.00028
Ni1 -0.00039 -0.00010 -0.00060
Ni2 -0.00022 0.00007 -0.00001
Ni3 0.00022 0.00016 0.00084
Ni4 -0.00051 -0.00024 -0.00075
Zn1 -0.00431 -0.00285 0.00814
Zn2 -0.04148 -0.02495 -0.01046
Zn3 0.00254 0.00254 -0.00192
Zn4 0.00015 0.00122 0.00525
I1 -0.00002 0.00040 -0.00017
I2 -0.00091 -0.00007 0.00025
I3 0.00259 -0.00079 0.00561
I4 0.00043 0.00014 -0.00050
I5 -0.00069 -0.00013 0.00142
I6 0.00120 -0.00017 0.00063
I7 -0.00038 -0.00045 0.00068
I8 -0.00504 -0.01373 -0.00123
I9 0.06440 0.05282 -0.00465
I10 -0.00704 -0.00420 -0.00154
I11 -0.00077 -0.00046 -0.00054
I12 0.00047 0.00036 -0.00172
I13 0.00135 -0.00026 -0.00031
I14 0.00048 -0.00021 0.00021
I15 0.00186 0.00010 0.00113
I16 -0.00077 -0.00023 0.00014
I17 0.00030 0.00024 0.00191
I18 -0.00011 0.00023 0.00040
I19 0.00043 0.00018 0.00051
I20 -0.00792 0.00208 -0.00235
I21 0.00226 -0.00798 -0.00097
I22 -0.00711 -0.00388 0.00262
I23 0.00032 -0.00040 0.00010
I24 -0.00032 0.00003 -0.00105

I9 moved by 0.00069 0.00041 0.01498
Fe1 -0.00157 -0.00037 -0.00091
Fe2 -0.00081 -0.00049 -0.00067
Fe3 0.00091 0.00016 -0.00043
Fe4 0.00041 0.00065 -0.00079
Ni1 -0.00042 0.00008 -0.00093
Ni2 -0.00005 0.00024 -0.00040
Ni3 0.00025 0.00037 0.00055
Ni4 -0.00067 -0.00015 -0.00118
Zn1 -0.01410 -0.00860 0.05408
Zn2 0.01738 0.01002 0.01170
Zn3 0.00120 0.00086 0.00255
Zn4 0.00073 0.00055 0.00552
I1 -0.00016 0.00035 0.00038
I2 -0.00096 -0.00003 0.00051
I3 0.00383 -0.00343 0.00964
I4 0.00041 0.00009 -0.00023
I5 -0.00057 -0.00002 0.00145
I6 0.00127 -0.00013 0.00070
I7 -0.00036 -0.00043 0.00088
I8 0.00154 -0.00109 -0.00351
I9 -0.00273 -0.00163 -0.08433
I10 0.00030 -0.00004 0.00089
I11 -0.00072 -0.00041 -0.00038
I12 0.00046 0.00037 -0.00158
I13 0.00137 -0.00022 -0.00028
I14 0.00049 -0.00027 0.00040
I15 -0.00094 0.00531 0.00985
I16 -0.00078 -0.00022 0.00032
I17 0.00045 0.00027 0.00211
I18 -0.00014 0.00022 0.00047
I19 0.00042 0.00016 0.00064
I20 -0.00059 0.00183 -0.00355
I21 -0.00185 -0.00135 -0.00350
I22 -0.00408 -0.00226 0.00058
I23 0.00034 -0.00040 0.00029
I24 -0.00029 0.00001 -0.00086

I9 moved by -0.00069 -0.00041 -0.01498
Fe1 -0.00156 -0.00008 0.00042
Fe2 -0.00073 -0.00021 0.00056
Fe3 0.00075 0.00005 0.00060
Fe4 0.00058 0.00079 0.00060
Ni1 -0.00026 -0.00011 0.00017
Ni2 -0.00046 0.00003 0.00076
Ni3 0.00007 0.00021 0.00158
Ni4 -0.00027 -0.00020 0.00002
Zn1 0.01768 0.01032 -0.06201
Zn2 -0.01503 -0.00907 -0.00748
Zn3 0.00080 0.00066 -0.00674
Zn4 0.00146 0.00099 -0.00150
I1 0.00012 0.00053 -0.00099
I2 -0.00085 -0.00013 -0.00018
I3 -0.00089 0.00532 -0.00418
I4 0.00041 0.00007 -0.00092
I5 -0.00064 -0.00027 0.00085
I6 0.00113 -0.00016 0.00060
I7 -0.00038 -0.00047 0.00036
I8 0.00195 0.00321 -0.00212
I9 -0.00393 -0.00185 0.08800
I10 -0.00515 -0.00327 -0.00042
I11 -0.00077 -0.00040 -0.00098
I12 0.00048 0.00027 -0.00214
I13 0.00131 -0.00028 -0.00048
I14 0.00045 -0.00013 -0.00026
I15 0.00449 -0.00350 -0.00436
I16 -0.00081 -0.00020 -0.00022
I17 0.00016 0.00037 0.00139
I18 -0.00011 0.00022 0.00017
I19 0.00045 0.00020 0.00019
I20 0.00370 0.00001 -0.00227
I21 -0.00303 -0.00202 0.00279
I22 -0.00108 -0.00049 -0.00019
I23 0.00034 -0.00044 -0.00024
I24 -0.00038 0.00006 -0.00138

I10 moved by 0.01500 0.00001 0.00000
Fe1 -0.00164 -0.00019 -0.00037
Fe2 -0.00072 -0.00035 -0.00024
Fe3 0.00093 0.00001 -0.00016
Fe4 0.00042 0.00072 -0.00029
Ni1 -0.00036 0.00003 -0.00059
Ni2 -0.00036 0.00022 0.00000
Ni3 0.00018 0.00023 0.00089
Ni4 -0.00036 -0.00018 -0.00080
Zn1 0.00116 0.00150 0.00111
Zn2 0.00659 0.00367 0.01254
Zn3 0.04133 0.02412 -0.01407
Zn4 -0.00119 0.00027 0.00216
I1 -0.00001 0.00042 -0.00033
I2 -0.00085 -0.00007 0.00030
I3 0.00501 0.00966 0.00335
I4 0.00041 0.00009 -0.00048
I5 -0.00065 -0.00013 0.00127
I6 0.00121 -0.00017 0.00071
I7 -0.00043 -0.00044 0.00070
I8 0.00262 -0.00078 0.00001
I9 0.00187 0.00150 0.00239
I10 -0.07962 -0.03250 -0.00504
I11 -0.00074 -0.00042 -0.00054
I12 0.00052 0.00030 -0.00169
I13 0.00133 -0.00025 -0.00031
I14 0.00046 -0.00019 0.00015
I15 0.01804 -0.00019 0.00423
I16 -0.00079 -0.00021 0.00012
I17 0.00029 0.00031 0.00182
I18 -0.00006 0.00021 0.00045
I19 0.00045 0.00015 0.00050
I20 0.00224 0.00042 -0.00456
I21 0.00197 0.00110 -0.00209
I22 0.00068 -0.00851 -0.00043
I23 0.00034 -0.00041 0.00010
I24 -0.00027 0.00007 -0.00084

I10 moved by -0.01500 -0.00001 0.00000
Fe1 -0.00149 -0.00026 -0.00010
Fe2 -0.00082 -0.00034 0.00014
Fe3 0.00073 0.00020 0.00034
Fe4 0.00057 0.00072 0.00011
Ni1 -0.00031 -0.00006 -0.00017
Ni2 -0.00015 0.00005 0.00036
Ni3 0.00013 0.00035 0.00125
Ni4 -0.00058 -0.00018 -0.00035
Zn1 0.00103 -0.00060 -0.00543
Zn2 -0.00436 -0.00271 -0.00846
Zn3 -0.04185 -0.02450 0.01045
Zn4 0.00339 0.00128 0.00179
I1 -0.00003 0.00046 -0.00028
I2 -0.00096 -0.00008 0.00003
I3 -0.00200 -0.00786 0.00230
I4 0.00041 0.00007 -0.00068
I5 -0.00056 -0.00016 0.00101
I6 0.00119 -0.00012 0.00058
I7 -0.00031 -0.00046 0.00053
I8 0.00082 0.00284 -0.00560
I9 -0.00707 -0.00411 -0.00251
I10 0.07743 0.03109 0.00496
I11 -0.00075 -0.00039 -0.00082
I12 0.00041 0.00034 -0.00203
I13 0.00136 -0.00025 -0.00046
I14 0.00047 -0.00022 -0.00001
I15 -0.01453 0.00212 0.00131
I16 -0.00080 -0.00021 -0.00002
I17 0.00030 0.00033 0.00166
I18 -0.00019 0.00023 0.00019
I19 0.00042 0.00022 0.00033
I20 0.00083 0.00139 -0.00124
I21 -0.00690 -0.00451 0.00145
I22 -0.00580 0.00578 0.00084
I23 0.00035 -0.00043 -0.00006
I24 -0.00039 0.00000 -0.00140

I10 moved by 0.00724 0.01314 -0.00001
Fe1 -0.00148 -0.00011 -0.00050
Fe2 -0.00077 -0.00039 -0.00029
Fe3 0.00079 0.00025 -0.00016
Fe4 0.00046 0.00064 -0.00030
Ni1 -0.00030 0.00005 -0.00055
Ni2 -0.00022 -0.00002 0.00000
Ni3 0.00012 0.00036 0.00089
Ni4 -0.00049 -0.00027 -0.00069
Zn1 0.00206 -0.00001 0.00111
Zn2 0.00654 0.00363 0.01242
Zn3 0.04088 0.02503 -0.01411
Zn4 -0.00044 -0.00100 0.00215
I1 -0.00003 0.00046 -0.00032
I2 -0.00090 -0.00009 0.00025
I3 0.00821 0.01552 0.00436
I4 0.00041 0.00008 -0.00048
I5 -0.00062 -0.00015 0.00121
I6 0.00119 -0.00014 0.00071
I7 -0.00039 -0.00050 0.00070
I8 0.00161 0.00193 -0.00452
I9 0.00203 0.00122 0.00239
I10 -0.06663 -0.05442 -0.00484
I11 -0.00074 -0.00041 -0.00059
I12 0.00051 0.00035 -0.00158
I13 0.00134 -0.00026 -0.00030
I14 0.00050 -0.00016 0.00021
I15 0.01124 -0.00020 0.00333
I16 -0.00079 -0.00021 0.00012
I17 0.00030 0.00028 0.00189
I18 -0.00012 0.00026 0.00044
I19 0.00041 0.00021 0.00050
I20 0.00043 0.00258 -0.00012
I21 0.00213 0.00085 -0.00210
I22 -0.00728 0.00495 -0.00041
I23 0.00033 -0.00041 0.00015
I24 -0.00031 0.00010 -0.00097

I10 moved by -0.00724 -0.01314 0.00001
Fe1 -0.00165 -0.00034 0.00003
Fe2 -0.00077 -0.00030 0.00019
Fe3 0.00087 -0.00004 0.00034
Fe4 0.00052 0.00079 0.00012
Ni1 -0.00038 -0.00009 -0.00021
Ni2 -0.00028 0.00029 0.00036
Ni3 0.00019 0.00022 0.00125
Ni4 -0.00045 -0.00009 -0.00046
Zn1 0.00014 0.00090 -0.00542
Zn2 -0.00424 -0.00280 -0.00834
Zn3 -0.04178 -0.02480 0.01050
Zn4 0.00265 0.00255 0.00181
I1 -0.00001 0.00042 -0.00029
I2 -0.00091 -0.00006 0.00007
I3 -0.00520 -0.01374 0.00115
I4 0.00040 0.00007 -0.00068
I5 -0.00059 -0.00015 0.00107
I6 0.00121 -0.00015 0.00057
I7 -0.00035 -0.00040 0.00053
I8 0.00184 0.00016 -0.00109
I9 -0.00722 -0.00384 -0.00251
I10 0.06475 0.05255 0.00475
I11 -0.00075 -0.00040 -0.00077
I12 0.00042 0.00028 -0.00214
I13 0.00134 -0.00024 -0.00047
I14 0.00044 -0.00025 -0.00007
I15 -0.00773 0.00212 0.00235
I16 -0.00080 -0.00021 -0.00002
I17 0.00030 0.00036 0.00160
I18 -0.00013 0.00018 0.00019
I19 0.00046 0.00016 0.00033
I20 0.00260 -0.00076 -0.00566
I21 -0.00707 -0.00424 0.00146
I22 0.00216 -0.00768 0.00083
I23 0.00035 -0.00043 -0.00011
I24 -0.00035 -0.00003 -0.00128

I10 moved by 0.00069 0.00041 0.01498
Fe1 -0.00142 -0.00022 -0.00088
Fe2 -0.00076 -0.00021 -0.00073
Fe3 0.00080 0.00011 -0.00052
Fe4 0.00041 0.00066 -0.00062
Ni1 -0.00014 -0.00004 -0.00099
Ni2 -0.00023 0.00013 -0.00045
Ni3 -0.00005 0.00018 0.00048
Ni4 -0.00048 -0.00009 -0.00114
Zn1 0.00152 0.00071 0.00171
Zn2 0.01861 0.01074 0.06354
Zn3 -0.01005 -0.00584 0.00587
Zn4 0.00067 0.00053 0.00664
I1 -0.00006 0.00039 -0.00029
I2 -0.00092 -0.00008 0.00046
I3 0.00239 0.00468 0.00235
I4 0.00042 0.00011 -0.00035
I5 -0.00065 -0.00012 0.00141
I6 0.00117 -0.00017 0.00075
I7 -0.00039 -0.00046 0.00099
I8 0.00452 -0.00348 0.00446
I9 -0.00057 -0.00012 0.00063
I10 -0.01271 -0.00751 -0.08901
I11 -0.00069 -0.00046 -0.00031
I12 0.00040 0.00014 -0.00142
I13 0.00134 -0.00024 -0.00021
I14 0.00046 -0.00021 0.00035
I15 0.00535 -0.00003 0.00231
I16 -0.00080 -0.00023 0.00033
I17 0.00031 0.00027 0.00204
I18 0.00002 0.00031 0.00101
I19 0.00044 0.00017 0.00066
I20 -0.00091 0.00543 0.00422
I21 -0.00460 -0.00297 0.00011
I22 -0.00323 -0.00178 -0.00301
I23 0.00032 -0.00035 0.00036
I24 -0.00050 0.00005 -0.00075

I10 moved by -0.00069 -0.00041 -0.01498
Fe1 -0.00171 -0.00023 0.00040
Fe2 -0.00077 -0.00049 0.00063
Fe3 0.00086 0.00011 0.00070
Fe4 0.00058 0.00078 0.00045
Ni1 -0.00053 0.00000 0.00024
Ni2 -0.00027 0.00014 0.00082
Ni3 0.00036 0.00039 0.00166
Ni4 -0.00046 -0.00027 -0.00001
Zn1 0.00067 0.00019 -0.00607
Zn2 -0.01482 -0.00895 -0.05562
Zn3 0.01219 0.00745 -0.01030
Zn4 0.00153 0.00101 -0.00269
I1 0.00001 0.00049 -0.00032
I2 -0.00089 -0.00007 -0.00013
I3 0.00064 -0.00286 0.00335
I4 0.00040 0.00005 -0.00081
I5 -0.00056 -0.00017 0.00087
I6 0.00123 -0.00012 0.00053
I7 -0.00035 -0.00044 0.00024
I8 -0.00101 0.00542 -0.00984
I9 -0.00471 -0.00255 -0.00076
I10 0.00632 0.00329 0.08532
I11 -0.00081 -0.00035 -0.00105
I12 0.00053 0.00051 -0.00232
I13 0.00134 -0.00026 -0.00056
I14 0.00047 -0.00020 -0.00021
I15 -0.00181 0.00196 0.00343
I16 -0.00079 -0.00019 -0.00024
I17 0.00029 0.00037 0.00145
I18 -0.00026 0.00013 -0.00037
I19 0.00043 0.00019 0.00016
I20 0.00387 -0.00349 -0.00980
I21 -0.00030 -0.00041 -0.00075
I22 -0.00190 -0.00096 0.00344
I23 0.00037 -0.00050 -0.00031
I24 -0.00016 0.00001 -0.00151

I11 moved by 0.01500 0.00001 0.00000
Fe1 -0.00160 -0.00018 -0.00028
Fe2 0.01123 0.00608 0.01122
Fe3 0.00087 0.00008 0.00006
Fe4 0.00850 -0.00346 -0.00771
Ni1 -0.00142 0.00008 -0.00034
Ni2 -0.00034 0.00016 0.00016
Ni3 0.00521 -0.00048 0.00212
Ni4 -0.00070 -0.00021 -0.00065
Zn1 0.00110 0.00044 -0.00219
Zn2 0.00128 0.00048 0.00193
Zn3 0.00097 0.00076 -0.00214
Zn4 0.00107 0.00084 0.00187
I1 -0.00004 0.00045 -0.00029
I2 -0.00099 -0.00011 0.00015
I3 0.00151 0.00091 0.00284
I4 0.00402 0.00992 -0.00127
I5 0.00260 0.00346 -0.00559
I6 -0.00094 -0.00057 0.00014
I7 -0.00051 -0.00044 0.00067
I8 0.00185 0.00092 -0.00270
I9 -0.00265 -0.00130 -0.00006
I10 -0.00240 -0.00164 0.00032
I11 -0.06017 -0.00299 -0.00444
I12 0.00051 0.00033 -0.00186
I13 0.00134 -0.00023 -0.00039
I14 0.00136 0.00039 -0.00115
I15 0.00176 0.00097 0.00284
I16 0.02168 -0.00015 0.00028
I17 0.00052 0.00054 0.00180
I18 0.00302 -0.00350 0.00673
I19 0.00130 -0.00036 0.00148
I20 0.00148 0.00091 -0.00290
I21 -0.00239 -0.00171 -0.00032
I22 -0.00256 -0.00138 0.00020
I23 0.00395 -0.00900 0.00054
I24 -0.00039 0.00002 -0.00107

I11 moved by -0.01500 -0.00001 0.00000
Fe1 -0.00153 -0.00027 -0.00020
Fe2 -0.01347 -0.00732 -0.01207
Fe3 0.00079 0.00014 0.00011
Fe4 -0.00689 0.00449 0.00694
Ni1 0.00075 -0.00012 -0.00040
Ni2 -0.00017 0.00011 0.00020
Ni3 -0.00488 0.00105 0.00002
Ni4 -0.00025 -0.00013 -0.00051
Zn1 0.00110 0.00046 -0.00213
Zn2 0.00107 0.00046 0.00203
Zn3 0.00103 0.00077 -0.00206
Zn4 0.00113 0.00071 0.00209
I1 -0.00001 0.00043 -0.00026
I2 -0.00082 -0.00009 0.00020
I3 0.00150 0.00089 0.00281
I4 -0.00319 -0.00972 0.00014
I5 -0.00381 -0.00371 0.00781
I6 0.00335 0.00032 0.00125
I7 -0.00024 -0.00050 0.00058
I8 0.00161 0.00114 -0.00287
I9 -0.00262 -0.00136 -0.00011
I10 -0.00241 -0.00165 0.00020
I11 0.05872 0.00301 0.00449
I12 0.00043 0.00034 -0.00189
I13 0.00136 -0.00026 -0.00041
I14 -0.00042 -0.00082 0.00129
I15 0.00174 0.00097 0.00284
I16 -0.02329 -0.00029 -0.00026
I17 0.00009 0.00015 0.00171
I18 -0.00328 0.00397 -0.00621
I19 -0.00039 0.00071 -0.00068
I20 0.00157 0.00093 -0.00286
I21 -0.00249 -0.00166 -0.00036
I22 -0.00257 -0.00136 0.00021
I23 -0.00325 0.00817 -0.00050
I24 -0.00028 0.00005 -0.00115

I11 moved by 0.00724 0.01314 -0.00001
Fe1 -0.00156 -0.00023 -0.00028
Fe2 0.01042 0.00790 0.01144
Fe3 0.00084 0.00010 0.00007
Fe4 0.00009 0.00398 0.00088
Ni1 -0.00075 -0.00107 -0.00034
Ni2 -0.00027 0.00016 0.00020
Ni3 0.00242 0.00825 -0.00408
Ni4 -0.00063 -0.00055 -0.00061
Zn1 0.00108 0.00043 -0.00217
Zn2 0.00121 0.00043 0.00188
Zn3 0.00099 0.00077 -0.00210
Zn4 0.00117 0.00085 0.00196
I1 -0.00001 0.00045 -0.00030
I2 -0.00096 -0.00016 0.00014
I3 0.00151 0.00089 0.00283
I4 0.01074 0.01869 -0.00036
I5 0.00380 0.00109 -0.00534
I6 -0.00009 0.00370 0.00604
I7 -0.00048 0.00090 0.00216
I8 0.00170 0.00117 -0.00269
I9 -0.00262 -0.00128 -0.00008
I10 -0.00241 -0.00164 0.00025
I11 -0.03164 -0.04762 -0.00713
I12 0.00048 0.00034 -0.00186
I13 0.00135 -0.00029 -0.00043
I14 0.00159 0.00041 -0.00133
I15 0.00175 0.00097 0.00283
I16 0.01009 -0.00174 -0.00050
I17 0.00059 0.00040 0.00190
I18 -0.00146 -0.00223 0.00037
I19 0.00027 0.00017 0.00029
I20 0.00151 0.00088 -0.00292
I21 -0.00241 -0.00171 -0.00033
I22 -0.00256 -0.00136 0.00025
I23 -0.00536 0.00693 0.00040
I24 -0.00038 0.00002 -0.00107

I11 moved by -0.00724 -0.01314 0.00001
Fe1 -0.00157 -0.00021 -0.00020
Fe2 -0.01278 -0.00899 -0.01232
Fe3 0.00082 0.00011 0.00010
Fe4 0.00086 -0.00250 -0.00105
Ni1 0.00007 0.00104 -0.00041
Ni2 -0.00023 0.00011 0.00016
Ni3 -0.00211 -0.00684 0.00561
Ni4 -0.00030 0.00019 -0.00054
Zn1 0.00112 0.00047 -0.00214
Zn2 0.00114 0.00052 0.00207
Zn3 0.00101 0.00076 -0.00210
Zn4 0.00104 0.00069 0.00201
I1 -0.00004 0.00043 -0.00027
I2 -0.00086 -0.00002 0.00020
I3 0.00150 0.00090 0.00282
I4 -0.00986 -0.01848 -0.00077
I5 -0.00504 -0.00138 0.00755
I6 0.00258 -0.00400 -0.00473
I7 -0.00028 -0.00180 -0.00087
I8 0.00176 0.00088 -0.00288
I9 -0.00265 -0.00138 -0.00009
I10 -0.00239 -0.00165 0.00028
I11 0.03090 0.04622 0.00713
I12 0.00046 0.00032 -0.00188
I13 0.00135 -0.00020 -0.00037
I14 -0.00066 -0.00082 0.00148
I15 0.00175 0.00096 0.00285
I16 -0.01173 0.00130 0.00050
I17 0.00003 0.00033 0.00164
I18 0.00122 0.00264 0.00027
I19 0.00059 0.00021 0.00048
I20 0.00154 0.00097 -0.00284
I21 -0.00247 -0.00166 -0.00035
I22 -0.00256 -0.00137 0.00016
I23 0.00609 -0.00779 -0.00034
I24 -0.00029 0.00005 -0.00116

I11 moved by 0.00069 0.00041 0.01498
Fe1 -0.00163 -0.00026 -0.00051
Fe2 0.01400 0.00909 0.01773
Fe3 0.00094 0.00007 -0.00017
Fe4 -0.00859 0.00651 0.01246
Ni1 -0.00050 -0.00025 0.00228
Ni2 -0.00026 0.00020 -0.00003
Ni3 0.00091 -0.00704 0.01426
Ni4 -0.00046 -0.00025 -0.00109
Zn1 0.00100 0.00039 -0.00271
Zn2 0.00117 0.00082 0.00135
Zn3 0.00090 0.00070 -0.00265
Zn4 0.00141 0.00060 0.00136
I1 0.00019 0.00031 -0.00003
I2 -0.00092 -0.00010 0.00003
I3 0.00160 0.00095 0.00305
I4 -0.00015 0.00146 -0.00344
I5 -0.00661 -0.00400 0.00916
I6 0.00058 0.00636 0.00766
I7 -0.00047 0.00171 0.00291
I8 0.00152 0.00091 -0.00217
I9 -0.00273 -0.00144 0.00023
I10 -0.00226 -0.00162 0.00063
I11 -0.00787 -0.00759 -0.06639
I12 0.00046 0.00035 -0.00181
I13 0.00134 -0.00001 -0.00018
I14 -0.00116 -0.00118 0.00206
I15 0.00185 0.00103 0.00304
I16 0.00049 -0.00099 -0.00274
I17 0.00034 0.00045 0.00039
I18 0.00633 -0.00426 0.00872
I19 0.00196 -0.00070 0.00213
I20 0.00141 0.00086 -0.00283
I21 -0.00258 -0.00171 -0.00003
I22 -0.00247 -0.00126 0.00058
I23 0.00083 -0.00004 -0.00239
I24 -0.00055 -0.00009 -0.00088

I11 moved by -0.00069 -0.00041 -0.01498
Fe1 -0.00150 -0.00019 0.00003
Fe2 -0.01629 -0.01026 -0.01821
Fe3 0.00073 0.00014 0.00034
Fe4 0.01002 -0.00532 -0.01282
Ni1 -0.00017 0.00022 -0.00302
Ni2 -0.00024 0.00007 0.00038
Ni3 -0.00061 0.00813 -0.01240
Ni4 -0.00048 -0.00011 -0.00007
Zn1 0.00120 0.00051 -0.00162
Zn2 0.00118 0.00012 0.00259
Zn3 0.00110 0.00082 -0.00157
Zn4 0.00079 0.00095 0.00260
I1 -0.00024 0.00057 -0.00050
I2 -0.00089 -0.00011 0.00031
I3 0.00142 0.00085 0.00260
I4 0.00098 -0.00131 0.00231
I5 0.00552 0.00380 -0.00708
I6 0.00186 -0.00679 -0.00651
I7 -0.00029 -0.00255 -0.00155
I8 0.00195 0.00114 -0.00340
I9 -0.00255 -0.00122 -0.00039
I10 -0.00254 -0.00168 -0.00010
I11 0.00667 0.00690 0.06621
I12 0.00048 0.00034 -0.00195
I13 0.00136 -0.00047 -0.00062
I14 0.00206 0.00073 -0.00188
I15 0.00165 0.00091 0.00264
I16 -0.00211 0.00054 0.00278
I17 0.00029 0.00025 0.00315
I18 -0.00675 0.00481 -0.00834
I19 -0.00100 0.00103 -0.00130
I20 0.00163 0.00098 -0.00293
I21 -0.00230 -0.00166 -0.00064
I22 -0.00265 -0.00148 -0.00016
I23 -0.00010 -0.00082 0.00245
I24 -0.00014 0.00015 -0.00133

I12 moved by 0.01500 0.00001 0.00000
Fe1 0.01108 0.00665 -0.01209
Fe2 -0.00078 -0.00026 -0.00009
Fe3 0.00770 -0.00339 0.00679
Fe4 0.00051 0.00063 0.00000
Ni1 -0.00014 -0.00003 -0.00035
Ni2 0.00479 -0.00047 -0.00096
Ni3 -0.00002 0.00030 0.00109
Ni4 -0.00154 -0.00005 -0.00060
Zn1 0.00114 0.00043 -0.00208
Zn2 0.00118 0.00049 0.00204
Zn3 0.00103 0.00070 -0.00202
Zn4 0.00113 0.00077 0.00202
I1 0.00362 0.01034 0.00046
I2 -0.00070 0.00010 0.00016
I3 0.00249 0.00182 0.00468
I4 0.00038 0.00011 -0.00041
I5 -0.00060 -0.00012 0.00117
I6 0.00118 -0.00014 0.00065
I7 -0.00238 -0.00088 0.00118
I8 0.00174 0.00103 -0.00283
I9 -0.00264 -0.00133 -0.00009
I10 -0.00235 -0.00162 0.00019
I11 -0.00072 -0.00043 -0.00071
I12 -0.05856 -0.00439 0.00175
I13 0.02385 -0.00017 -0.00060
I14 0.00376 0.00334 0.00674
I15 0.00162 0.00098 0.00293
I16 -0.00083 -0.00020 0.00001
I17 0.00033 0.00034 0.00174
I18 -0.00013 0.00020 0.00023
I19 0.00369 -0.00352 -0.00604
I20 0.00153 0.00092 -0.00290
I21 -0.00246 -0.00168 -0.00033
I22 -0.00254 -0.00138 0.00006
I23 0.00032 -0.00046 -0.00014
I24 0.00331 -0.00864 -0.00169

I12 moved by -0.01500 -0.00001 0.00000
Fe1 -0.01351 -0.00655 0.01087
Fe2 -0.00076 -0.00043 -0.00002
Fe3 -0.00663 0.00400 -0.00718
Fe4 0.00048 0.00080 -0.00019
Ni1 -0.00053 0.00000 -0.00041
Ni2 -0.00532 0.00074 0.00130
Ni3 0.00033 0.00028 0.00105
Ni4 0.00059 -0.00029 -0.00054
Zn1 0.00106 0.00047 -0.00224
Zn2 0.00117 0.00045 0.00191
Zn3 0.00096 0.00082 -0.00218
Zn4 0.00107 0.00078 0.00194
I1 -0.00367 -0.00950 -0.00102
I2 -0.00112 -0.00030 0.00021
I3 0.00053 -0.00001 0.00100
I4 0.00046 0.00004 -0.00070
I5 -0.00061 -0.00016 0.00110
I6 0.00125 -0.00014 0.00067
I7 0.00164 -0.00008 0.00015
I8 0.00173 0.00103 -0.00275
I9 -0.00263 -0.00133 -0.00008
I10 -0.00246 -0.00167 0.00033
I11 -0.00079 -0.00042 -0.00068
I12 0.05943 0.00424 -0.00411
I13 -0.02119 -0.00029 -0.00026
I14 -0.00280 -0.00379 -0.00669
I15 0.00188 0.00096 0.00274
I16 -0.00080 -0.00022 0.00005
I17 0.00028 0.00034 0.00178
I18 -0.00013 0.00024 0.00036
I19 -0.00280 0.00384 0.00674
I20 0.00151 0.00092 -0.00286
I21 -0.00243 -0.00169 -0.00035
I22 -0.00259 -0.00136 0.00035
I23 0.00037 -0.00040 0.00021
I24 -0.00399 0.00868 -0.00054

I12 moved by 0.00724 0.01314 -0.00001
Fe1 0.01030 0.00839 -0.01230
Fe2 -0.00068 -0.00040 -0.00012
Fe3 0.00059 0.00333 -0.00095
Fe4 0.00040 0.00056 -0.00009
Ni1 -0.00024 0.00017 -0.00038
Ni2 0.00204 0.00710 0.00454
Ni3 0.00007 0.00034 0.00114
Ni4 -0.00085 -0.00121 -0.00061
Zn1 0.00103 0.00060 -0.00210
Zn2 0.00121 0.00052 0.00203
Zn3 0.00102 0.00070 -0.00205
Zn4 0.00112 0.00077 0.00199
I1 0.01029 0.01914 -0.00040
I2 -0.00064 -0.00009 0.00010
I3 0.00288 0.00146 0.00489
I4 0.00042 0.00007 -0.00056
I5 -0.00059 -0.00015 0.00118
I6 0.00120 -0.00012 0.00061
I7 -0.00166 0.00346 -0.00469
I8 0.00172 0.00104 -0.00282
I9 -0.00265 -0.00137 -0.00004
I10 -0.00239 -0.00159 0.00007
I11 -0.00075 -0.00040 -0.00070
I12 -0.03211 -0.04553 0.00384
I13 0.01228 -0.00176 0.00011
I14 0.00495 0.00103 0.00647
I15 0.00169 0.00086 0.00293
I16 -0.00081 -0.00025 0.00021
I17 0.00032 0.00037 0.00176
I18 -0.00015 0.00019 0.00029
I19 -0.00078 -0.00215 0.00033
I20 0.00152 0.00092 -0.00289
I21 -0.00245 -0.00168 -0.00032
I22 -0.00248 -0.00133 0.00018
I23 0.00031 -0.00046 -0.00014
I24 -0.00612 0.00747 -0.00149

I12 moved by -0.00724 -0.01314 0.00001
Fe1 -0.01261 -0.00845 0.01106
Fe2 -0.00085 -0.00029 0.00001
Fe3 0.00110 -0.00315 0.00114
Fe4 0.00059 0.00087 -0.00009
Ni1 -0.00043 -0.00021 -0.00038
Ni2 -0.00255 -0.00765 -0.00478
Ni3 0.00024 0.00023 0.00100
Ni4 -0.00008 0.00086 -0.00053
Zn1 0.00117 0.00030 -0.00221
Zn2 0.00114 0.00042 0.00192
Zn3 0.00098 0.00083 -0.00216
Zn4 0.00109 0.00078 0.00198
I1 -0.01040 -0.01833 -0.00017
I2 -0.00119 -0.00016 0.00028
I3 0.00016 0.00033 0.00080
I4 0.00041 0.00008 -0.00057
I5 -0.00063 -0.00014 0.00109
I6 0.00121 -0.00016 0.00070
I7 0.00084 -0.00436 0.00595
I8 0.00174 0.00101 -0.00275
I9 -0.00262 -0.00129 -0.00012
I10 -0.00241 -0.00170 0.00046
I11 -0.00076 -0.00043 -0.00068
I12 0.03231 0.04674 -0.00623
I13 -0.00955 0.00130 -0.00097
I14 -0.00398 -0.00144 -0.00643
I15 0.00181 0.00108 0.00275
I16 -0.00080 -0.00017 -0.00013
I17 0.00028 0.00030 0.00175
I18 -0.00010 0.00025 0.00033
I19 0.00166 0.00253 0.00049
I20 0.00152 0.00092 -0.00287
I21 -0.00243 -0.00169 -0.00036
I22 -0.00264 -0.00141 0.00023
I23 0.00039 -0.00039 0.00021
I24 0.00541 -0.00740 -0.00071

I12 moved by 0.00069 0.00041 0.01498
Fe1 -0.01465 -0.00861 0.01605
Fe2 -0.00077 -0.00036 -0.00044
Fe3 0.00988 -0.00556 0.01294
Fe4 0.00044 0.00070 -0.00048
Ni1 -0.00032 0.00000 -0.00078
Ni2 -0.00061 0.00777 0.01362
Ni3 0.00015 0.00028 0.00072
Ni4 -0.00041 -0.00001 0.00214
Zn1 0.00093 0.00095 -0.00250
Zn2 0.00120 0.00044 0.00144
Zn3 0.00135 0.00034 -0.00244
Zn4 0.00109 0.00082 0.00144
I1 0.00131 0.00075 -0.00325
I2 -0.00095 -0.00022 -0.00119
I3 0.00358 0.00224 0.00591
I4 0.00037 0.00011 -0.00035
I5 -0.00058 -0.00011 0.00133
I6 0.00123 -0.00018 0.00087
I7 0.00003 -0.00675 0.00714
I8 0.00164 0.00097 -0.00251
I9 -0.00271 -0.00145 0.00021
I10 -0.00223 -0.00142 0.00071
I11 -0.00074 -0.00042 -0.00062
I12 0.00049 0.00286 -0.06347
I13 0.00198 0.00041 -0.00322
I14 0.00701 0.00396 0.00888
I15 0.00177 0.00098 0.00273
I16 -0.00080 -0.00026 0.00025
I17 0.00032 0.00033 0.00192
I18 -0.00016 0.00025 0.00049
I19 -0.00586 0.00425 0.00826
I20 0.00144 0.00087 -0.00268
I21 -0.00259 -0.00169 -0.00004
I22 -0.00227 -0.00134 0.00058
I23 0.00040 -0.00040 0.00026
I24 -0.00097 -0.00049 -0.00393

I12 moved by -0.00069 -0.00041 -0.01498
Fe1 0.01207 0.00850 -0.01673
Fe2 -0.00076 -0.00034 0.00033
Fe3 -0.00872 0.00605 -0.01300
Fe4 0.00054 0.00073 0.00029
Ni1 -0.00035 -0.00003 0.00001
Ni2 0.00011 -0.00809 -0.01361
Ni3 0.00016 0.00029 0.00141
Ni4 -0.00053 -0.00035 -0.00328
Zn1 0.00127 -0.00003 -0.00182
Zn2 0.00115 0.00051 0.00250
Zn3 0.00066 0.00117 -0.00177
Zn4 0.00111 0.00073 0.00251
I1 -0.00136 0.00015 0.00267
I2 -0.00089 0.00002 0.00158
I3 -0.00049 -0.00039 -0.00016
I4 0.00047 0.00004 -0.00076
I5 -0.00065 -0.00017 0.00094
I6 0.00120 -0.00010 0.00046
I7 -0.00078 0.00595 -0.00602
I8 0.00183 0.00109 -0.00305
I9 -0.00256 -0.00121 -0.00037
I10 -0.00258 -0.00187 -0.00016
I11 -0.00077 -0.00043 -0.00076
I12 0.00037 -0.00223 0.06095
I13 0.00072 -0.00087 0.00239
I14 -0.00621 -0.00447 -0.00902
I15 0.00172 0.00096 0.00295
I16 -0.00083 -0.00017 -0.00019
I17 0.00029 0.00035 0.00160
I18 -0.00010 0.00019 0.00010
I19 0.00690 -0.00399 -0.00766
I20 0.00160 0.00097 -0.00308
I21 -0.00230 -0.00168 -0.00064
I22 -0.00285 -0.00139 -0.00015
I23 0.00030 -0.00045 -0.00019
I24 0.00025 0.00056 0.00170

I13 moved by 0.01500 0.00001 0.00000
Fe1 0.00648 -0.00440 0.00736
Fe2 -0.00076 -0.00044 0.00003
Fe3 0.01497 0.00816 -0.01333
Fe4 0.00049 0.00080 -0.00014
Ni1 -0.00051 0.00000 -0.00036
Ni2 -0.00134 0.00024 0.00017
Ni3 0.00036 0.00028 0.00109
Ni4 0.00463 -0.00130 -0.00162
Zn1 0.00103 0.00053 -0.00212
Zn2 0.00118 0.00048 0.00197
Zn3 0.00119 0.00083 -0.00214
Zn4 0.00107 0.00075 0.00201
I1 0.00354 -0.00811 -0.00073
I2 -0.00304 -0.00047 0.00075
I3 0.00252 -0.00018 0.00090
I4 0.00039 0.00005 -0.00073
I5 -0.00061 -0.00016 0.00108
I6 0.00124 -0.00014 0.00065
I7 -0.00018 -0.00024 0.00061
I8 0.00174 0.00102 -0.00279
I9 -0.00262 -0.00135 -0.00006
I10 -0.00242 -0.00164 0.00026
I11 -0.00077 -0.00042 -0.00070
I12 0.02299 0.00042 -0.00230
I13 -0.06009 -0.00281 0.00743
I14 0.00365 -0.00411 -0.00653
I15 0.00126 0.00067 0.00314
I16 -0.00077 -0.00022 0.00002
I17 0.00027 0.00034 0.00175
I18 -0.00012 0.00024 0.00034
I19 0.00408 0.00395 0.00752
I20 0.00152 0.00093 -0.00288
I21 -0.00241 -0.00169 -0.00048
I22 -0.00253 -0.00139 0.00014
I23 0.00030 -0.00039 0.00019
I24 0.00328 0.00979 -0.00050

I13 moved by -0.01500 -0.00001 0.00000
Fe1 -0.01027 0.00439 -0.00845
Fe2 -0.00077 -0.00025 -0.00014
Fe3 -0.01256 -0.00734 0.01271
Fe4 0.00050 0.00063 -0.00004
Ni1 -0.00016 -0.00003 -0.00040
Ni2 0.00084 0.00004 0.00020
Ni3 -0.00005 0.00029 0.00105
Ni4 -0.00560 0.00097 0.00046
Zn1 0.00117 0.00038 -0.00220
Zn2 0.00117 0.00047 0.00198
Zn3 0.00082 0.00069 -0.00207
Zn4 0.00114 0.00080 0.00196
I1 -0.00360 0.00897 0.00018
I2 0.00123 0.00023 -0.00033
I3 0.00048 0.00200 0.00478
I4 0.00044 0.00010 -0.00038
I5 -0.00061 -0.00012 0.00120
I6 0.00118 -0.00014 0.00067
I7 -0.00058 -0.00067 0.00069
I8 0.00172 0.00103 -0.00278
I9 -0.00265 -0.00131 -0.00011
I10 -0.00239 -0.00165 0.00026
I11 -0.00074 -0.00043 -0.00068
I12 -0.02204 0.00028 -0.00149
I13 0.06274 0.00137 -0.00673
I14 -0.00271 0.00366 0.00659
I15 0.00222 0.00129 0.00250
I16 -0.00085 -0.00021 0.00004
I17 0.00034 0.00034 0.00176
I18 -0.00013 0.00020 0.00026
I19 -0.00319 -0.00363 -0.00683
I20 0.00152 0.00091 -0.00288
I21 -0.00248 -0.00168 -0.00020
I22 -0.00259 -0.00135 0.00028
I23 0.00039 -0.00046 -0.00013
I24 -0.00395 -0.00975 -0.00174

I13 moved by 0.00724 0.01314 -0.00001
Fe1 -0.00218 0.00317 -0.00117
Fe2 -0.00086 -0.00050 -0.00006
Fe3 0.01456 0.00962 -0.01363
Fe4 0.00058 0.00067 -0.00016
Ni1 -0.00043 0.00004 -0.00031
Ni2 -0.00066 -0.00090 0.00016
Ni3 0.00026 0.00048 0.00106
Ni4 0.00177 0.00798 0.00479
Zn1 0.00111 0.00046 -0.00215
Zn2 0.00118 0.00048 0.00197
Zn3 0.00123 0.00074 -0.00215
Zn4 0.00106 0.00074 0.00196
I1 -0.00573 0.00772 -0.00058
I2 -0.00236 0.00390 -0.00533
I3 0.00090 0.00085 0.00343
I4 0.00038 0.00004 -0.00072
I5 -0.00063 -0.00017 0.00114
I6 0.00123 -0.00011 0.00066
I7 -0.00009 -0.00047 0.00050
I8 0.00173 0.00102 -0.00277
I9 -0.00265 -0.00132 -0.00005
I10 -0.00241 -0.00165 0.00027
I11 -0.00076 -0.00047 -0.00050
I12 0.01138 -0.00118 -0.00148
I13 -0.03050 -0.04930 0.00999
I14 -0.00079 -0.00265 0.00001
I15 0.00120 0.00265 0.00046
I16 -0.00080 -0.00018 0.00003
I17 0.00029 0.00036 0.00171
I18 -0.00011 0.00021 0.00034
I19 0.00527 0.00169 0.00727
I20 0.00152 0.00093 -0.00288
I21 -0.00245 -0.00162 -0.00048
I22 -0.00256 -0.00134 0.00016
I23 0.00035 -0.00043 0.00003
I24 0.00996 0.01858 -0.00154

I13 moved by -0.00724 -0.01314 0.00001
Fe1 -0.00092 -0.00367 0.00072
Fe2 -0.00067 -0.00019 -0.00005
Fe3 -0.01201 -0.00898 0.01298
Fe4 0.00041 0.00077 -0.00002
Ni1 -0.00024 -0.00007 -0.00045
Ni2 0.00017 0.00117 0.00020
Ni3 0.00005 0.00010 0.00107
Ni4 -0.00272 -0.00923 -0.00659
Zn1 0.00110 0.00044 -0.00216
Zn2 0.00117 0.00046 0.00199
Zn3 0.00077 0.00080 -0.00205
Zn4 0.00114 0.00081 0.00201
I1 0.00567 -0.00684 0.00003
I2 0.00048 -0.00406 0.00566
I3 0.00212 0.00091 0.00217
I4 0.00046 0.00011 -0.00040
I5 -0.00058 -0.00011 0.00114
I6 0.00119 -0.00017 0.00065
I7 -0.00066 -0.00048 0.00077
I8 0.00173 0.00103 -0.00280
I9 -0.00262 -0.00134 -0.00013
I10 -0.00240 -0.00164 0.00025
I11 -0.00075 -0.00037 -0.00088
I12 -0.01042 0.00186 -0.00231
I13 0.03234 0.04938 -0.00928
I14 0.00171 0.00228 0.00016
I15 0.00232 -0.00073 0.00526
I16 -0.00081 -0.00024 0.00004
I17 0.00031 0.00031 0.00180
I18 -0.00015 0.00023 0.00027
I19 -0.00439 -0.00132 -0.00657
I20 0.00152 0.00092 -0.00289
I21 -0.00244 -0.00176 -0.00020
I22 -0.00256 -0.00139 0.00025
I23 0.00034 -0.00042 0.00003
I24 -0.01066 -0.01855 -0.00070

I13 moved by 0.00069 0.00041 0.01498
Fe1 0.00860 -0.00633 0.01292
Fe2 -0.00080 -0.00035 -0.00044
Fe3 -0.01403 -0.00935 0.01723
Fe4 0.00047 0.00070 -0.00047
Ni1 -0.00032 -0.00001 -0.00073
Ni2 -0.00014 0.00033 0.00282
Ni3 0.00015 0.00029 0.00068
Ni4 -0.00063 0.00847 0.01341
Zn1 0.00109 0.00045 -0.00273
Zn2 0.00125 0.00051 0.00159
Zn3 0.00029 0.00034 -0.00239
Zn4 0.00129 0.00089 0.00147
I1 -0.00057 0.00002 -0.00244
I2 -0.00045 -0.00650 0.00693
I3 -0.00060 0.00283 0.00624
I4 0.00047 0.00010 -0.00035
I5 -0.00064 -0.00011 0.00133
I6 0.00122 -0.00014 0.00081
I7 -0.00042 -0.00055 -0.00076
I8 0.00162 0.00100 -0.00261
I9 -0.00270 -0.00137 0.00002
I10 -0.00233 -0.00159 0.00044
I11 -0.00074 -0.00047 -0.00046
I12 0.00134 0.00101 -0.00470
I13 0.00553 0.00526 -0.06902
I14 -0.00589 0.00397 0.00815
I15 0.00237 -0.00215 0.00672
I16 -0.00080 -0.00021 0.00009
I17 0.00032 0.00030 0.00196
I18 -0.00010 0.00025 0.00049
I19 0.00742 0.00463 0.00968
I20 0.00145 0.00083 -0.00270
I21 -0.00257 -0.00177 0.00039
I22 -0.00257 -0.00138 0.00026
I23 0.00030 -0.00039 0.00025
I24 0.00109 0.00050 -0.00408

I13 moved by -0.00069 -0.00041 -0.01498
Fe1 -0.01225 0.00617 -0.01361
Fe2 -0.00073 -0.00034 0.00033
Fe3 0.01627 0.00993 -0.01725
Fe4 0.00051 0.00073 0.00028
Ni1 -0.00035 -0.00002 -0.00004
Ni2 -0.00036 -0.00006 -0.00244
Ni3 0.00016 0.00028 0.00145
Ni4 -0.00031 -0.00944 -0.01491
Zn1 0.00111 0.00045 -0.00159
Zn2 0.00110 0.00043 0.00236
Zn3 0.00168 0.00117 -0.00182
Zn4 0.00091 0.00066 0.00248
I1 0.00046 0.00087 0.00192
I2 -0.00135 0.00640 -0.00675
I3 0.00353 -0.00097 -0.00048
I4 0.00038 0.00005 -0.00076
I5 -0.00059 -0.00018 0.00093
I6 0.00121 -0.00013 0.00052
I7 -0.00040 -0.00038 0.00212
I8 0.00184 0.00105 -0.00296
I9 -0.00257 -0.00129 -0.00019
I10 -0.00248 -0.00170 0.00009
I11 -0.00077 -0.00038 -0.00092
I12 -0.00041 -0.00027 0.00094
I13 -0.00274 -0.00569 0.06925
I14 0.00701 -0.00449 -0.00821
I15 0.00114 0.00398 -0.00091
I16 -0.00083 -0.00021 -0.00003
I17 0.00029 0.00039 0.00156
I18 -0.00017 0.00020 0.00011
I19 -0.00667 -0.00437 -0.00918
I20 0.00159 0.00101 -0.00306
I21 -0.00231 -0.00161 -0.00105
I22 -0.00256 -0.00136 0.00017
I23 0.00040 -0.00046 -0.00017
I24 -0.00176 -0.00041 0.00182

I14 moved by 0.01500 0.00001 0.00000
Fe1 -0.00270 -0.00033 -0.00017
Fe2 -0.00071 -0.00035 -0.00006
Fe3 0.00372 -0.00155 -0.00030
Fe4 0.00032 0.00069 -0.00010
Ni1 -0.00026 0.00016 -0.00040
Ni2 0.01010 -0.00284 0.00739
Ni3 0.00026 0.00009 0.00109
Ni4 0.01006 0.00292 -0.00805
Zn1 0.00109 0.00049 -0.00207
Zn2 0.00118 0.00046 0.00197
Zn3 0.00110 0.00080 -0.00208
Zn4 0.00107 0.00077 0.00199
I1 -0.00315 0.00031 -0.00021
I2 0.00271 -0.00857 -0.00027
I3 0.00162 0.00080 0.00272
I4 0.00027 0.00006 -0.00060
I5 -0.00043 -0.00015 0.00112
I6 0.00120 -0.00015 0.00066
I7 0.00325 0.00922 0.00141
I8 0.00174 0.00103 -0.00278
I9 -0.00264 -0.00134 -0.00006
I10 -0.00241 -0.00161 0.00026
I11 0.00014 0.00039 -0.00238
I12 0.00374 0.00365 0.00455
I13 0.00452 -0.00341 -0.00687
I14 -0.05412 -0.00002 0.00079
I15 0.00170 0.00098 0.00289
I16 0.00003 -0.00085 0.00150
I17 0.00029 0.00035 0.00175
I18 -0.00016 0.00022 0.00031
I19 0.02065 0.00025 0.00036
I20 0.00152 0.00093 -0.00288
I21 -0.00244 -0.00169 -0.00038
I22 -0.00250 -0.00138 0.00020
I23 0.00025 -0.00043 0.00002
I24 -0.00101 0.00010 -0.00131

I14 moved by -0.01500 -0.00001 0.00000
Fe1 -0.00043 -0.00012 -0.00032
Fe2 -0.00083 -0.00035 -0.00004
Fe3 -0.00204 0.00169 0.00044
Fe4 0.00067 0.00074 -0.00008
Ni1 -0.00042 -0.00020 -0.00036
Ni2 -0.00982 0.00266 -0.00636
Ni3 0.00006 0.00048 0.00105
Ni4 -0.01180 -0.00375 0.00759
Zn1 0.00112 0.00041 -0.00224
Zn2 0.00117 0.00049 0.00199
Zn3 0.00090 0.00073 -0.00212
Zn4 0.00113 0.00078 0.00198
I1 0.00311 0.00065 -0.00046
I2 -0.00454 0.00837 0.00061
I3 0.00139 0.00099 0.00292
I4 0.00055 0.00010 -0.00054
I5 -0.00078 -0.00015 0.00115
I6 0.00121 -0.00013 0.00064
I7 -0.00402 -0.01015 -0.00014
I8 0.00173 0.00103 -0.00279
I9 -0.00263 -0.00132 -0.00011
I10 -0.00240 -0.00168 0.00027
I11 -0.00163 -0.00120 0.00098
I12 -0.00278 -0.00295 -0.00822
I13 -0.00182 0.00296 0.00613
I14 0.05508 0.00047 -0.00201
I15 0.00180 0.00095 0.00278
I16 -0.00165 0.00045 -0.00144
I17 0.00031 0.00031 0.00175
I18 -0.00009 0.00022 0.00032
I19 -0.01977 0.00008 0.00048
I20 0.00152 0.00092 -0.00288
I21 -0.00244 -0.00168 -0.00030
I22 -0.00262 -0.00136 0.00020
I23 0.00043 -0.00041 0.00004
I24 0.00032 -0.00004 -0.00091

I14 moved by 0.00724 0.01314 -0.00001
Fe1 -0.00224 -0.00107 -0.00016
Fe2 -0.00074 -0.00034 -0.00003
Fe3 0.00140 0.01117 0.00892
Fe4 0.00043 0.00081 -0.00010
Ni1 -0.00021 -0.00002 -0.00036
Ni2 0.00216 0.00485 -0.00013
Ni3 0.00013 0.00010 0.00111
Ni4 0.00697 0.00735 -0.00780
Zn1 0.00117 0.00053 -0.00212
Zn2 0.00116 0.00045 0.00200
Zn3 0.00104 0.00071 -0.00200
Zn4 0.00109 0.00078 0.00199
I1 -0.00154 0.00549 -0.00794
I2 -0.00662 0.00726 -0.00039
I3 0.00147 0.00104 0.00273
I4 0.00030 0.00106 0.00077
I5 -0.00052 -0.00002 0.00111
I6 0.00120 -0.00015 0.00064
I7 0.00991 0.01801 0.00062
I8 0.00174 0.00103 -0.00279
I9 -0.00263 -0.00133 -0.00014
I10 -0.00239 -0.00159 0.00025
I11 0.00022 0.00030 -0.00238
I12 0.00518 0.00142 0.00482
I13 -0.00049 -0.00239 0.00029
I14 -0.02566 -0.05198 -0.00098
I15 0.00173 0.00093 0.00287
I16 -0.00086 -0.00028 0.00001
I17 0.00029 0.00033 0.00174
I18 -0.00014 0.00020 0.00032
I19 0.01025 -0.00139 0.00138
I20 0.00153 0.00092 -0.00289
I21 -0.00245 -0.00168 -0.00033
I22 -0.00254 -0.00140 0.00019
I23 0.00029 -0.00049 0.00001
I24 -0.00059 -0.00061 -0.00126

I14 moved by -0.00724 -0.01314 0.00001
Fe1 -0.00089 0.00062 -0.00033
Fe2 -0.00079 -0.00035 -0.00007
Fe3 0.00019 -0.01016 -0.00812
Fe4 0.00056 0.00063 -0.00008
Ni1 -0.00047 -0.00001 -0.00040
Ni2 -0.00269 -0.00455 0.00047
Ni3 0.00018 0.00047 0.00102
Ni4 -0.00870 -0.00814 0.00732
Zn1 0.00104 0.00037 -0.00219
Zn2 0.00119 0.00050 0.00196
Zn3 0.00096 0.00082 -0.00219
Zn4 0.00111 0.00077 0.00198
I1 0.00153 -0.00462 0.00742
I2 0.00484 -0.00744 0.00072
I3 0.00154 0.00075 0.00291
I4 0.00054 -0.00092 -0.00196
I5 -0.00069 -0.00027 0.00117
I6 0.00120 -0.00014 0.00065
I7 -0.01070 -0.01896 0.00066
I8 0.00173 0.00102 -0.00279
I9 -0.00264 -0.00133 -0.00004
I10 -0.00242 -0.00170 0.00027
I11 -0.00169 -0.00111 0.00098
I12 -0.00421 -0.00079 -0.00848
I13 0.00322 0.00188 -0.00113
I14 0.02737 0.05131 -0.00021
I15 0.00177 0.00100 0.00280
I16 -0.00074 -0.00014 0.00008
I17 0.00031 0.00032 0.00175
I18 -0.00010 0.00024 0.00032
I19 -0.00937 0.00174 -0.00055
I20 0.00151 0.00092 -0.00288
I21 -0.00243 -0.00169 -0.00036
I22 -0.00259 -0.00134 0.00022
I23 0.00040 -0.00036 0.00005
I24 -0.00008 0.00067 -0.00098

I14 moved by 0.00069 0.00041 0.01498
Fe1 -0.00174 -0.00049 0.00259
Fe2 -0.00077 -0.00035 -0.00045
Fe3 0.00092 0.01269 0.01311
Fe4 0.00044 0.00037 -0.00028
Ni1 0.00007 0.00022 -0.00056
Ni2 0.00772 -0.00427 0.01451
Ni3 -0.00022 0.00052 0.00092
Ni4 -0.00867 -0.00482 0.01409
Zn1 0.00081 0.00064 -0.00271
Zn2 0.00126 0.00053 0.00150
Zn3 0.00102 0.00040 -0.00266
Zn4 0.00120 0.00082 0.00150
I1 -0.00010 -0.00832 0.00974
I2 -0.00139 -0.00026 -0.00239
I3 0.00171 0.00104 0.00340
I4 0.00034 0.00146 0.00129
I5 -0.00061 -0.00013 0.00162
I6 0.00125 -0.00017 0.00074
I7 0.00065 -0.00015 -0.00222
I8 0.00164 0.00097 -0.00260
I9 -0.00272 -0.00143 0.00025
I10 -0.00232 -0.00153 0.00053
I11 -0.00189 -0.00130 0.00121
I12 0.00749 0.00421 0.00722
I13 -0.00523 0.00311 0.00787
I14 -0.00072 -0.00305 -0.06702
I15 0.00185 0.00103 0.00286
I16 0.00026 -0.00096 0.00173
I17 0.00030 0.00032 0.00183
I18 -0.00014 0.00027 0.00034
I19 0.00133 0.00130 -0.00267
I20 0.00144 0.00087 -0.00269
I21 -0.00258 -0.00171 -0.00001
I22 -0.00243 -0.00135 0.00048
I23 0.00033 -0.00045 -0.00008
I24 -0.00051 -0.00003 -0.00300

I14 moved by -0.00069 -0.00041 -0.01498
Fe1 -0.00139 0.00004 -0.00309
Fe2 -0.00076 -0.00034 0.00035
Fe3 0.00075 -0.01189 -0.01274
Fe4 0.00055 0.00107 0.00010
Ni1 -0.00076 -0.00026 -0.00020
Ni2 -0.00769 0.00424 -0.01380
Ni3 0.00055 0.00005 0.00122
Ni4 0.00727 0.00420 -0.01499
Zn1 0.00140 0.00026 -0.00159
Zn2 0.00109 0.00041 0.00247
Zn3 0.00098 0.00112 -0.00153
Zn4 0.00100 0.00073 0.00248
I1 0.00003 0.00900 -0.01003
I2 -0.00043 0.00005 0.00278
I3 0.00130 0.00076 0.00224
I4 0.00052 -0.00137 -0.00246
I5 -0.00062 -0.00015 0.00062
I6 0.00119 -0.00011 0.00060
I7 -0.00141 -0.00078 0.00353
I8 0.00182 0.00108 -0.00298
I9 -0.00255 -0.00122 -0.00042
I10 -0.00249 -0.00176 -0.00001
I11 0.00042 0.00047 -0.00269
I12 -0.00635 -0.00341 -0.01075
I13 0.00778 -0.00351 -0.00851
I14 0.00158 0.00265 0.06585
I15 0.00165 0.00091 0.00281
I16 -0.00194 0.00056 -0.00176
I17 0.00032 0.00038 0.00170
I18 -0.00013 0.00018 0.00023
I19 -0.00043 -0.00095 0.00344
I20 0.00161 0.00097 -0.00307
I21 -0.00231 -0.00166 -0.00068
I22 -0.00270 -0.00139 -0.00007
I23 0.00038 -0.00040 0.00017
I24 -0.00019 0.00008 0.00077

I15 moved by 0.01500 0.00001 0.00000
Fe1 -0.00188 -0.00013 -0.00042
Fe2 -0.00078 -0.00032 -0.00023
Fe3 0.00132 0.00019 -0.00005
Fe4 0.00048 0.00071 -0.00025
Ni1 -0.00030 -0.00004 -0.00055
Ni2 -0.00017 0.00028 0.00013
Ni3 0.00012 0.00027 0.00091
Ni4 -0.00063 -0.00038 -0.00087
Zn1 0.00089 0.00128 -0.00071
Zn2 0.00044 -0.00035 0.00015
Zn3 0.03048 -0.01703 0.02137
Zn4 0.00144 0.00109 0.00179
I1 0.00108 -0.00070 -0.00251
I2 -0.00079 -0.00018 0.00038
I3 0.00725 -0.01083 0.00284
I4 0.00041 0.00008 -0.00051
I5 -0.00060 -0.00015 0.00123
I6 0.00120 -0.00014 0.00071
I7 -0.00039 -0.00045 0.00061
I8 0.00167 0.00099 -0.00248
I9 -0.00173 -0.00196 -0.00283
I10 0.01390 0.00021 0.00312
I11 -0.00074 -0.00041 -0.00058
I12 0.00034 0.00032 -0.00183
I13 0.00087 -0.00063 0.00027
I14 0.00042 -0.00021 0.00017
I15 -0.05593 0.02561 -0.02375
I16 -0.00079 -0.00021 0.00014
I17 0.00031 0.00032 0.00183
I18 -0.00012 0.00023 0.00043
I19 0.00047 0.00023 0.00042
I20 0.00146 0.00089 -0.00271
I21 -0.00172 -0.00338 0.00219
I22 0.00097 0.00443 0.00073
I23 0.00034 -0.00041 0.00011
I24 0.00071 0.00078 0.00076

I15 moved by -0.01500 -0.00001 0.00000
Fe1 -0.00125 -0.00032 -0.00006
Fe2 -0.00075 -0.00037 0.00013
Fe3 0.00034 0.00003 0.00023
Fe4 0.00051 0.00072 0.00007
Ni1 -0.00037 0.00001 -0.00021
Ni2 -0.00034 -0.00002 0.00023
Ni3 0.00019 0.00031 0.00124
Ni4 -0.00032 0.00002 -0.00028
Zn1 0.00132 -0.00063 -0.00373
Zn2 0.00191 0.00129 0.00378
Zn3 -0.02719 0.01733 -0.02429
Zn4 0.00075 0.00046 0.00219
I1 -0.00112 0.00156 0.00186
I2 -0.00102 0.00003 -0.00006
I3 -0.00424 0.01264 0.00283
I4 0.00041 0.00007 -0.00064
I5 -0.00061 -0.00014 0.00105
I6 0.00120 -0.00015 0.00057
I7 -0.00034 -0.00045 0.00063
I8 0.00180 0.00106 -0.00309
I9 -0.00352 -0.00071 0.00265
I10 -0.01867 -0.00351 -0.00245
I11 -0.00075 -0.00040 -0.00078
I12 0.00060 0.00031 -0.00189
I13 0.00183 0.00011 -0.00101
I14 0.00052 -0.00020 -0.00003
I15 0.05809 -0.02214 0.02823
I16 -0.00080 -0.00020 -0.00005
I17 0.00029 0.00032 0.00166
I18 -0.00013 0.00021 0.00022
I19 0.00040 0.00014 0.00041
I20 0.00158 0.00096 -0.00306
I21 -0.00317 0.00001 -0.00289
I22 -0.00610 -0.00718 -0.00033
I23 0.00035 -0.00043 -0.00006
I24 -0.00139 -0.00073 -0.00305

I15 moved by 0.00724 0.01314 -0.00001
Fe1 -0.00160 -0.00052 -0.00042
Fe2 -0.00074 -0.00038 -0.00024
Fe3 0.00096 0.00016 0.00004
Fe4 0.00044 0.00068 -0.00028
Ni1 -0.00034 0.00004 -0.00055
Ni2 -0.00002 0.00056 0.00008
Ni3 0.00017 0.00029 0.00093
Ni4 -0.00072 -0.00023 -0.00087
Zn1 -0.00029 0.03476 0.02119
Zn2 0.00162 0.00063 0.00178
Zn3 0.00163 0.00013 -0.00062
Zn4 0.00002 0.00052 0.00015
I1 -0.00056 0.00021 0.00030
I2 -0.00095 0.00008 0.00036
I3 -0.00600 0.01161 0.00282
I4 0.00041 0.00008 -0.00049
I5 -0.00062 -0.00014 0.00123
I6 0.00121 -0.00014 0.00076
I7 -0.00032 -0.00044 0.00063
I8 0.00167 0.00099 -0.00248
I9 -0.00378 0.00012 0.00247
I10 0.00443 -0.00135 0.00079
I11 -0.00074 -0.00041 -0.00058
I12 0.00041 0.00021 -0.00183
I13 0.00083 0.00142 -0.00282
I14 0.00046 -0.00025 0.00017
I15 -0.00444 -0.06132 -0.02331
I16 -0.00079 -0.00021 0.00013
I17 0.00030 0.00032 0.00183
I18 -0.00012 0.00022 0.00039
I19 0.00043 0.00016 0.00039
I20 0.00146 0.00089 -0.00271
I21 -0.00255 -0.00059 -0.00309
I22 0.00688 0.01195 0.00306
I23 0.00035 -0.00042 0.00011
I24 0.00090 0.00036 0.00067

I15 moved by -0.00724 -0.01314 0.00001
Fe1 -0.00153 0.00007 -0.00006
Fe2 -0.00079 -0.00031 0.00013
Fe3 0.00070 0.00005 0.00014
Fe4 0.00055 0.00075 0.00010
Ni1 -0.00033 -0.00007 -0.00021
Ni2 -0.00049 -0.00030 0.00028
Ni3 0.00014 0.00029 0.00122
Ni4 -0.00023 -0.00013 -0.00029
Zn1 0.00203 -0.03213 -0.02423
Zn2 0.00072 0.00031 0.00218
Zn3 0.00015 0.00152 -0.00370
Zn4 0.00218 0.00103 0.00379
I1 0.00051 0.00070 -0.00088
I2 -0.00087 -0.00023 -0.00004
I3 0.00903 -0.00983 0.00284
I4 0.00041 0.00007 -0.00067
I5 -0.00059 -0.00016 0.00105
I6 0.00119 -0.00015 0.00053
I7 -0.00042 -0.00046 0.00061
I8 0.00180 0.00107 -0.00309
I9 -0.00150 -0.00279 -0.00266
I10 -0.00925 -0.00195 -0.00027
I11 -0.00075 -0.00041 -0.00078
I12 0.00053 0.00043 -0.00189
I13 0.00185 -0.00190 0.00201
I14 0.00048 -0.00016 -0.00003
I15 0.00864 0.06133 0.02779
I16 -0.00080 -0.00021 -0.00003
I17 0.00029 0.00032 0.00166
I18 -0.00012 0.00022 0.00025
I19 0.00044 0.00021 0.00043
I20 0.00158 0.00095 -0.00306
I21 -0.00232 -0.00276 0.00239
I22 -0.01199 -0.01465 -0.00250
I23 0.00034 -0.00042 -0.00006
I24 -0.00159 -0.00029 -0.00296

I15 moved by 0.00069 0.00041 0.01498
Fe1 -0.00206 -0.00049 -0.00056
Fe2 -0.00081 -0.00039 -0.00047
Fe3 0.00131 0.00008 -0.00004
Fe4 0.00047 0.00075 -0.00056
Ni1 -0.00040 -0.00004 -0.00079
Ni2 -0.00018 0.00063 0.00016
Ni3 0.00023 0.00029 0.00065
Ni4 -0.00057 -0.00025 -0.00095
Zn1 0.00104 0.02824 0.01740
Zn2 0.00234 0.00116 0.00308
Zn3 0.02548 -0.01274 0.01756
Zn4 0.00226 0.00146 0.00309
I1 -0.00216 0.00187 0.00314
I2 -0.00099 -0.00014 0.00076
I3 0.00144 0.00088 0.00151
I4 0.00041 0.00011 -0.00037
I5 -0.00057 -0.00012 0.00140
I6 0.00120 -0.00015 0.00082
I7 -0.00032 -0.00052 0.00070
I8 0.00156 0.00093 -0.00317
I9 -0.00546 0.00224 0.00714
I10 -0.00022 -0.00182 -0.00028
I11 -0.00074 -0.00042 -0.00047
I12 0.00056 0.00036 -0.00197
I13 0.00163 -0.00307 0.00338
I14 0.00052 -0.00019 0.00011
I15 -0.02659 -0.01529 -0.05957
I16 -0.00077 -0.00022 0.00029
I17 0.00031 0.00032 0.00195
I18 -0.00013 0.00022 0.00048
I19 0.00039 0.00026 0.00047
I20 0.00121 0.00074 -0.00326
I21 -0.00067 -0.00589 0.00687
I22 -0.00166 0.00065 -0.00035
I23 0.00034 -0.00041 0.00022
I24 0.00162 0.00098 0.00166

I15 moved by -0.00069 -0.00041 -0.01498
Fe1 -0.00105 0.00004 0.00008
Fe2 -0.00072 -0.00031 0.00037
Fe3 0.00034 0.00014 0.00022
Fe4 0.00052 0.00069 0.00038
Ni1 -0.00027 0.00001 0.00004
Ni2 -0.00032 -0.00039 0.00019
Ni3 0.00008 0.00029 0.00150
Ni4 -0.00037 -0.00011 -0.00020
Zn1 0.00112 -0.02631 -0.02155
Zn2 0.00000 -0.00021 0.00090
Zn3 -0.02260 0.01373 -0.02160
Zn4 -0.00006 0.00008 0.00090
I1 0.00221 -0.00104 -0.00385
I2 -0.00082 -0.00001 -0.00045
I3 0.00158 0.00092 0.00416
I4 0.00041 0.00005 -0.00079
I5 -0.00064 -0.00017 0.00088
I6 0.00120 -0.00014 0.00046
I7 -0.00042 -0.00037 0.00054
I8 0.00190 0.00113 -0.00241
I9 0.00013 -0.00482 -0.00713
I10 -0.00457 -0.00147 0.00076
I11 -0.00075 -0.00040 -0.00089
I12 0.00038 0.00027 -0.00174
I13 0.00105 0.00267 -0.00427
I14 0.00042 -0.00021 0.00004
I15 0.02927 0.01673 0.06496
I16 -0.00082 -0.00019 -0.00019
I17 0.00028 0.00032 0.00154
I18 -0.00011 0.00022 0.00016
I19 0.00048 0.00011 0.00035
I20 0.00182 0.00110 -0.00251
I21 -0.00417 0.00242 -0.00737
I22 -0.00346 -0.00337 0.00071
I23 0.00035 -0.00043 -0.00018
I24 -0.00237 -0.00095 -0.00401

I16 moved by 0.01500 0.00001 0.00000
Fe1 -0.00153 -0.00026 -0.00026
Fe2 0.00718 -0.00459 -0.00779
Fe3 0.00079 0.00015 0.00006
Fe4 0.01390 0.00809 0.01238
Ni1 0.00470 -0.00085 0.00069
Ni2 -0.00045 0.00011 0.00011
Ni3 -0.00094 0.00040 0.00111
Ni4 -0.00056 -0.00016 -0.00059
Zn1 0.00110 0.00046 -0.00220
Zn2 0.00111 0.00045 0.00195
Zn3 0.00102 0.00076 -0.00212
Zn4 0.00112 0.00075 0.00203
I1 -0.00008 0.00043 -0.00025
I2 -0.00104 -0.00008 0.00019
I3 0.00151 0.00089 0.00283
I4 0.00405 -0.00855 -0.00004
I5 0.00257 -0.00382 0.00749
I6 0.00142 0.00007 0.00071
I7 -0.00045 -0.00047 0.00060
I8 0.00171 0.00109 -0.00283
I9 -0.00263 -0.00136 -0.00007
I10 -0.00240 -0.00164 0.00025
I11 0.02174 -0.00036 -0.00044
I12 0.00046 0.00035 -0.00186
I13 0.00138 -0.00025 -0.00039
I14 0.00132 -0.00074 0.00115
I15 0.00175 0.00097 0.00287
I16 -0.06185 -0.00393 -0.00452
I17 -0.00171 0.00003 0.00128
I18 0.00345 0.00400 -0.00688
I19 0.00125 0.00072 -0.00069
I20 0.00154 0.00091 -0.00285
I21 -0.00250 -0.00168 -0.00032
I22 -0.00255 -0.00136 0.00024
I23 0.00397 0.00942 -0.00068
I24 -0.00035 0.00004 -0.00112

I16 moved by -0.01500 -0.00001 0.00000
Fe1 -0.00160 -0.00019 -0.00021
Fe2 -0.00810 0.00348 0.00709
Fe3 0.00087 0.00006 0.00012
Fe4 -0.01366 -0.00725 -0.01335
Ni1 -0.00535 0.00081 -0.00146
Ni2 -0.00006 0.00017 0.00025
Ni3 0.00124 0.00016 0.00105
Ni4 -0.00038 -0.00019 -0.00056
Zn1 0.00110 0.00044 -0.00211
Zn2 0.00124 0.00049 0.00200
Zn3 0.00098 0.00077 -0.00208
Zn4 0.00108 0.00079 0.00194
I1 0.00003 0.00045 -0.00030
I2 -0.00077 -0.00013 0.00014
I3 0.00150 0.00090 0.00281
I4 -0.00321 0.00873 -0.00107
I5 -0.00379 0.00358 -0.00527
I6 0.00102 -0.00035 0.00064
I7 -0.00030 -0.00045 0.00067
I8 0.00175 0.00096 -0.00274
I9 -0.00264 -0.00130 -0.00010
I10 -0.00241 -0.00165 0.00027
I11 -0.02324 -0.00052 -0.00098
I12 0.00048 0.00033 -0.00189
I13 0.00131 -0.00024 -0.00041
I14 -0.00037 0.00032 -0.00100
I15 0.00175 0.00096 0.00281
I16 0.06032 0.00443 0.00604
I17 0.00232 0.00069 0.00230
I18 -0.00371 -0.00352 0.00738
I19 -0.00037 -0.00036 0.00149
I20 0.00150 0.00094 -0.00291
I21 -0.00238 -0.00170 -0.00036
I22 -0.00257 -0.00138 0.00017
I23 -0.00328 -0.01024 0.00072
I24 -0.00032 0.00003 -0.00110

I16 moved by 0.00724 0.01314 -0.00001
Fe1 -0.00157 -0.00024 -0.00025
Fe2 -0.00122 0.00295 0.00094
Fe3 0.00084 0.00010 0.00005
Fe4 0.01321 0.00982 0.01260
Ni1 0.00192 0.00807 -0.00568
Ni2 -0.00038 -0.00022 0.00014
Ni3 -0.00025 -0.00076 0.00111
Ni4 -0.00050 -0.00015 -0.00056
Zn1 0.00111 0.00044 -0.00218
Zn2 0.00112 0.00042 0.00198
Zn3 0.00101 0.00079 -0.00210
Zn4 0.00108 0.00079 0.00206
I1 -0.00007 0.00042 -0.00025
I2 -0.00101 0.00127 0.00172
I3 0.00151 0.00090 0.00284
I4 -0.00535 0.00747 -0.00021
I5 -0.00175 -0.00254 0.00125
I6 0.00150 -0.00015 0.00076
I7 -0.00042 -0.00053 0.00060
I8 0.00173 0.00107 -0.00275
I9 -0.00266 -0.00131 -0.00009
I10 -0.00240 -0.00165 0.00024
I11 0.01015 -0.00195 -0.00122
I12 0.00047 0.00029 -0.00191
I13 0.00136 -0.00022 -0.00040
I14 0.00030 -0.00021 -0.00008
I15 0.00175 0.00097 0.00284
I16 -0.03348 -0.04846 -0.00718
I17 -0.00099 0.00416 0.00704
I18 0.00464 0.00165 -0.00660
I19 0.00146 0.00074 -0.00086
I20 0.00157 0.00089 -0.00296
I21 -0.00246 -0.00174 -0.00033
I22 -0.00256 -0.00136 0.00022
I23 0.01068 0.01823 0.00026
I24 -0.00032 0.00004 -0.00110

I16 moved by -0.00724 -0.01314 0.00001
Fe1 -0.00157 -0.00021 -0.00023
Fe2 -0.00035 -0.00360 -0.00103
Fe3 0.00082 0.00012 0.00012
Fe4 -0.01311 -0.00880 -0.01360
Ni1 -0.00258 -0.00727 0.00430
Ni2 -0.00011 0.00048 0.00022
Ni3 0.00055 0.00134 0.00104
Ni4 -0.00045 -0.00020 -0.00060
Zn1 0.00109 0.00046 -0.00214
Zn2 0.00123 0.00053 0.00197
Zn3 0.00099 0.00074 -0.00210
Zn4 0.00112 0.00076 0.00191
I1 0.00002 0.00046 -0.00030
I2 -0.00081 -0.00145 -0.00133
I3 0.00150 0.00090 0.00281
I4 0.00620 -0.00732 -0.00088
I5 0.00055 0.00222 0.00107
I6 0.00094 -0.00010 0.00058
I7 -0.00033 -0.00039 0.00066
I8 0.00174 0.00099 -0.00282
I9 -0.00261 -0.00135 -0.00009
I10 -0.00241 -0.00165 0.00029
I11 -0.01168 0.00108 -0.00022
I12 0.00047 0.00038 -0.00184
I13 0.00134 -0.00027 -0.00041
I14 0.00063 -0.00018 0.00017
I15 0.00175 0.00096 0.00284
I16 0.03270 0.04752 0.00868
I17 0.00166 -0.00350 -0.00354
I18 -0.00489 -0.00121 0.00711
I19 -0.00059 -0.00038 0.00166
I20 0.00147 0.00095 -0.00280
I21 -0.00242 -0.00163 -0.00035
I22 -0.00257 -0.00137 0.00019
I23 -0.00995 -0.01903 -0.00021
I24 -0.00035 0.00003 -0.00112

I16 moved by 0.00069 0.00041 0.01498
Fe1 -0.00149 -0.00027 -0.00048
Fe2 -0.00984 0.00548 0.01254
Fe3 0.00079 0.00008 -0.00015
Fe4 0.01655 0.01093 0.01843
Ni1 0.00037 -0.00747 0.01288
Ni2 -0.00023 0.00007 -0.00030
Ni3 -0.00003 0.00005 0.00376
Ni4 -0.00051 -0.00013 -0.00077
Zn1 0.00105 0.00042 -0.00264
Zn2 0.00122 0.00050 0.00152
Zn3 0.00101 0.00077 -0.00276
Zn4 0.00099 0.00071 0.00145
I1 -0.00024 0.00032 -0.00007
I2 -0.00099 0.00211 0.00247
I3 0.00158 0.00096 0.00306
I4 0.00090 0.00047 -0.00296
I5 0.00570 -0.00447 0.00933
I6 0.00128 0.00000 -0.00073
I7 -0.00039 -0.00046 0.00049
I8 0.00174 0.00101 -0.00270
I9 -0.00273 -0.00139 0.00020
I10 -0.00233 -0.00160 0.00055
I11 0.00055 -0.00119 -0.00346
I12 0.00045 0.00056 -0.00166
I13 0.00134 -0.00024 -0.00035
I14 0.00200 -0.00109 0.00182
I15 0.00185 0.00100 0.00308
I16 -0.00885 -0.00791 -0.06599
I17 -0.00031 0.00664 0.00848
I18 -0.00658 -0.00387 0.00877
I19 -0.00105 -0.00070 0.00219
I20 0.00150 0.00093 -0.00280
I21 -0.00254 -0.00174 0.00005
I22 -0.00245 -0.00130 0.00048
I23 -0.00018 0.00095 -0.00287
I24 -0.00013 -0.00011 -0.00088

I16 moved by -0.00069 -0.00041 -0.01498
Fe1 -0.00164 -0.00018 0.00000
Fe2 0.00874 -0.00641 -0.01282
Fe3 0.00087 0.00013 0.00032
Fe4 -0.01635 -0.00999 -0.01897
Ni1 -0.00105 0.00796 -0.01393
Ni2 -0.00027 0.00019 0.00064
Ni3 0.00034 0.00053 -0.00160
Ni4 -0.00043 -0.00022 -0.00038
Zn1 0.00115 0.00048 -0.00168
Zn2 0.00113 0.00045 0.00242
Zn3 0.00099 0.00076 -0.00146
Zn4 0.00121 0.00084 0.00250
I1 0.00017 0.00056 -0.00047
I2 -0.00083 -0.00223 -0.00203
I3 0.00143 0.00083 0.00259
I4 0.00000 -0.00033 0.00184
I5 -0.00708 0.00430 -0.00725
I6 0.00120 -0.00027 0.00211
I7 -0.00037 -0.00047 0.00078
I8 0.00172 0.00105 -0.00287
I9 -0.00254 -0.00127 -0.00036
I10 -0.00248 -0.00169 -0.00001
I11 -0.00205 0.00029 0.00206
I12 0.00049 0.00013 -0.00208
I13 0.00136 -0.00025 -0.00047
I14 -0.00099 0.00065 -0.00164
I15 0.00165 0.00093 0.00261
I16 0.00752 0.00765 0.06721
I17 0.00092 -0.00607 -0.00514
I18 0.00643 0.00441 -0.00839
I19 0.00188 0.00103 -0.00135
I20 0.00154 0.00091 -0.00296
I21 -0.00235 -0.00163 -0.00072
I22 -0.00268 -0.00143 -0.00006
I23 0.00088 -0.00182 0.00290
I24 -0.00055 0.00016 -0.00132

I17 moved by 0.01500 0.00001 0.00000
Fe1 -0.00159 -0.00024 -0.00025
Fe2 0.01180 0.00648 0.01174
Fe3 0.00082 0.00012 0.00004
Fe4 0.00732 -0.00277 -0.00679
Ni1 -0.00140 0.00011 -0.00035
Ni2 -0.00024 0.00014 0.00015
Ni3 0.00519 -0.00031 0.00219
Ni4 -0.00047 -0.00017 -0.00061
Zn1 0.00113 0.00045 -0.00219
Zn2 0.00121 0.00045 0.00190
Zn3 0.00101 0.00078 -0.00216
Zn4 0.00114 0.00071 0.00191
I1 -0.00002 0.00041 -0.00029
I2 -0.00078 -0.00011 0.00019
I3 0.00151 0.00090 0.00287
I4 0.00365 -0.00364 0.00589
I5 0.00304 -0.00881 0.00173
I6 0.02371 -0.00006 0.00084
I7 -0.00037 -0.00045 0.00064
I8 0.00160 0.00104 -0.00288
I9 -0.00261 -0.00134 0.00006
I10 -0.00241 -0.00165 0.00027
I11 -0.00055 -0.00023 -0.00067
I12 0.00049 0.00034 -0.00186
I13 0.00132 -0.00024 -0.00038
I14 0.00046 -0.00022 0.00005
I15 0.00176 0.00096 0.00286
I16 -0.00283 -0.00062 -0.00051
I17 -0.05868 -0.00437 -0.00174
I18 0.00351 0.01011 -0.00046
I19 0.00044 0.00019 0.00041
I20 0.00252 0.00185 -0.00476
I21 -0.00238 -0.00166 -0.00027
I22 -0.00258 -0.00136 0.00019
I23 0.00362 0.00317 -0.00668
I24 -0.00034 0.00006 -0.00107

I17 moved by -0.01500 -0.00001 0.00000
Fe1 -0.00155 -0.00020 -0.00023
Fe2 -0.01263 -0.00663 -0.01112
Fe3 0.00084 0.00010 0.00013
Fe4 -0.00692 0.00460 0.00717
Ni1 0.00073 -0.00013 -0.00042
Ni2 -0.00026 0.00013 0.00020
Ni3 -0.00490 0.00089 -0.00004
Ni4 -0.00047 -0.00018 -0.00054
Zn1 0.00107 0.00045 -0.00212
Zn2 0.00114 0.00050 0.00206
Zn3 0.00099 0.00075 -0.00204
Zn4 0.00106 0.00083 0.00206
I1 -0.00004 0.00047 -0.00025
I2 -0.00104 -0.00009 0.00016
I3 0.00150 0.00090 0.00278
I4 -0.00281 0.00376 -0.00693
I5 -0.00426 0.00850 0.00056
I6 -0.02133 -0.00020 0.00053
I7 -0.00038 -0.00046 0.00064
I8 0.00187 0.00102 -0.00269
I9 -0.00266 -0.00132 -0.00023
I10 -0.00240 -0.00165 0.00025
I11 -0.00097 -0.00062 -0.00073
I12 0.00045 0.00034 -0.00189
I13 0.00138 -0.00025 -0.00042
I14 0.00049 -0.00020 0.00006
I15 0.00174 0.00097 0.00282
I16 0.00121 0.00016 0.00052
I17 0.05922 0.00422 0.00386
I18 -0.00376 -0.00971 0.00106
I19 0.00045 0.00018 0.00035
I20 0.00053 0.00001 -0.00104
I21 -0.00250 -0.00171 -0.00041
I22 -0.00255 -0.00137 0.00022
I23 -0.00292 -0.00405 0.00680
I24 -0.00034 0.00001 -0.00116

I17 moved by 0.00724 0.01314 -0.00001
Fe1 -0.00160 -0.00024 -0.00023
Fe2 0.01102 0.00822 0.01195
Fe3 0.00084 0.00011 0.00009
Fe4 0.00026 0.00391 0.00094
Ni1 -0.00072 -0.00105 -0.00034
Ni2 -0.00025 0.00010 0.00014
Ni3 0.00244 0.00714 -0.00325
Ni4 -0.00047 -0.00019 -0.00058
Zn1 0.00112 0.00045 -0.00216
Zn2 0.00110 0.00063 0.00192
Zn3 0.00103 0.00081 -0.00215
Zn4 0.00112 0.00070 0.00193
I1 -0.00005 0.00041 -0.00026
I2 -0.00084 0.00004 0.00018
I3 0.00149 0.00091 0.00286
I4 -0.00083 -0.00230 -0.00050
I5 -0.00640 0.00730 0.00152
I6 0.01215 -0.00165 0.00015
I7 -0.00038 -0.00047 0.00068
I8 0.00167 0.00092 -0.00287
I9 -0.00256 -0.00129 -0.00006
I10 -0.00242 -0.00168 0.00022
I11 -0.00049 -0.00042 -0.00061
I12 0.00048 0.00037 -0.00188
I13 0.00133 -0.00022 -0.00043
I14 0.00048 -0.00021 0.00002
I15 0.00175 0.00097 0.00285
I16 -0.00211 0.00360 0.00528
I17 -0.03223 -0.04530 -0.00375
I18 0.01019 0.01892 0.00039
I19 0.00043 0.00018 0.00036
I20 0.00291 0.00149 -0.00497
I21 -0.00243 -0.00163 -0.00014
I22 -0.00257 -0.00136 0.00019
I23 0.00483 0.00081 -0.00641
I24 -0.00032 0.00002 -0.00107

I17 moved by -0.00724 -0.01314 0.00001
Fe1 -0.00153 -0.00021 -0.00025
Fe2 -0.01173 -0.00853 -0.01130
Fe3 0.00082 0.00010 0.00009
Fe4 0.00077 -0.00252 -0.00114
Ni1 0.00005 0.00101 -0.00043
Ni2 -0.00026 0.00017 0.00022
Ni3 -0.00213 -0.00738 0.00599
Ni4 -0.00047 -0.00016 -0.00057
Zn1 0.00109 0.00045 -0.00215
Zn2 0.00124 0.00032 0.00203
Zn3 0.00096 0.00071 -0.00204
Zn4 0.00108 0.00084 0.00204
I1 0.00000 0.00047 -0.00031
I2 -0.00097 -0.00023 0.00016
I3 0.00152 0.00088 0.00279
I4 0.00166 0.00248 -0.00066
I5 0.00515 -0.00759 0.00073
I6 -0.00970 0.00140 0.00123
I7 -0.00037 -0.00045 0.00058
I8 0.00179 0.00114 -0.00269
I9 -0.00271 -0.00137 -0.00011
I10 -0.00239 -0.00161 0.00030
I11 -0.00104 -0.00048 -0.00080
I12 0.00045 0.00029 -0.00186
I13 0.00136 -0.00027 -0.00036
I14 0.00046 -0.00020 0.00009
I15 0.00175 0.00097 0.00283
I16 0.00042 -0.00402 -0.00520
I17 0.03210 0.04651 0.00591
I18 -0.01050 -0.01855 0.00022
I19 0.00045 0.00018 0.00042
I20 0.00015 0.00035 -0.00083
I21 -0.00245 -0.00174 -0.00054
I22 -0.00255 -0.00137 0.00022
I23 -0.00412 -0.00165 0.00655
I24 -0.00035 0.00004 -0.00115

I17 moved by 0.00069 0.00041 0.01498
Fe1 -0.00138 -0.00010 -0.00069
Fe2 0.01440 0.00935 0.01792
Fe3 0.00071 0.00023 -0.00034
Fe4 -0.00859 0.00661 0.01261
Ni1 -0.00048 -0.00025 0.00231
Ni2 -0.00024 -0.00006 -0.00022
Ni3 0.00097 -0.00742 0.01457
Ni4 -0.00049 -0.00020 -0.00085
Zn1 0.00111 0.00040 -0.00269
Zn2 0.00134 0.00000 0.00163
Zn3 0.00097 0.00080 -0.00264
Zn4 0.00076 0.00118 0.00164
I1 -0.00009 0.00046 -0.00008
I2 -0.00093 -0.00010 0.00071
I3 0.00160 0.00096 0.00310
I4 0.00701 -0.00449 0.00793
I5 -0.00016 0.00032 -0.00163
I6 0.00265 -0.00086 -0.00217
I7 -0.00038 -0.00046 0.00070
I8 0.00169 0.00101 -0.00291
I9 -0.00292 -0.00135 0.00028
I10 -0.00233 -0.00153 0.00055
I11 -0.00073 -0.00030 -0.00208
I12 0.00045 0.00035 -0.00172
I13 0.00134 -0.00030 -0.00020
I14 0.00048 -0.00021 0.00012
I15 0.00183 0.00102 0.00304
I16 -0.00143 0.00628 0.00693
I17 -0.00550 -0.00530 -0.06151
I18 -0.00061 0.00171 -0.00270
I19 0.00045 0.00017 0.00045
I20 -0.00036 -0.00030 -0.00010
I21 -0.00261 -0.00191 0.00010
I22 -0.00242 -0.00136 0.00050
I23 -0.00587 -0.00441 0.00833
I24 -0.00029 0.00005 -0.00091

I17 moved by -0.00069 -0.00041 -0.01498
Fe1 -0.00175 -0.00035 0.00022
Fe2 -0.01518 -0.00958 -0.01767
Fe3 0.00095 -0.00001 0.00052
Fe4 0.00914 -0.00494 -0.01262
Ni1 -0.00019 0.00021 -0.00308
Ni2 -0.00027 0.00033 0.00058
Ni3 -0.00066 0.00748 -0.01214
Ni4 -0.00045 -0.00016 -0.00029
Zn1 0.00109 0.00050 -0.00161
Zn2 0.00100 0.00097 0.00233
Zn3 0.00103 0.00072 -0.00155
Zn4 0.00145 0.00036 0.00233
I1 0.00003 0.00042 -0.00047
I2 -0.00088 -0.00010 -0.00036
I3 0.00141 0.00084 0.00254
I4 -0.00601 0.00453 -0.00884
I5 -0.00110 -0.00060 0.00392
I6 -0.00023 0.00060 0.00352
I7 -0.00038 -0.00047 0.00056
I8 0.00177 0.00104 -0.00266
I9 -0.00235 -0.00131 -0.00048
I10 -0.00248 -0.00177 -0.00003
I11 -0.00080 -0.00056 0.00068
I12 0.00049 0.00033 -0.00204
I13 0.00136 -0.00019 -0.00061
I14 0.00048 -0.00020 -0.00001
I15 0.00166 0.00092 0.00263
I16 -0.00020 -0.00656 -0.00670
I17 0.00575 0.00578 0.06372
I18 0.00035 -0.00125 0.00332
I19 0.00045 0.00019 0.00031
I20 0.00346 0.00218 -0.00575
I21 -0.00227 -0.00146 -0.00081
I22 -0.00271 -0.00138 -0.00010
I23 0.00643 0.00347 -0.00807
I24 -0.00040 0.00001 -0.00131

I18 moved by 0.01500 0.00001 0.00000
Fe1 -0.00155 -0.00022 -0.00024
Fe2 0.00210 -0.00216 0.00027
Fe3 0.00082 0.00011 0.00008
Fe4 -0.00067 0.00059 -0.00017
Ni1 0.00990 -0.00295 -0.00748
Ni2 -0.00028 0.00011 0.00021
Ni3 0.01291 0.00482 0.01050
Ni4 -0.00049 -0.00015 -0.00061
Zn1 0.00111 0.00045 -0.00215
Zn2 0.00126 0.00068 0.00202
Zn3 0.00094 0.00074 -0.00205
Zn4 0.00114 0.00077 0.00201
I1 0.00001 0.00044 -0.00030
I2 -0.00092 -0.00009 0.00021
I3 0.00151 0.00090 0.00281
I4 -0.00032 0.00018 -0.00038
I5 0.01984 0.00000 0.00129
I6 0.00479 -0.00859 0.00111
I7 -0.00038 -0.00044 0.00057
I8 0.00282 -0.00017 -0.00062
I9 -0.00265 -0.00134 -0.00010
I10 -0.00234 -0.00168 0.00040
I11 0.00239 -0.00370 0.00581
I12 0.00047 0.00029 -0.00189
I13 0.00135 -0.00023 -0.00035
I14 0.00043 -0.00020 0.00007
I15 0.00175 0.00097 0.00283
I16 0.00275 0.00322 -0.00671
I17 0.00396 0.01015 0.00087
I18 -0.05624 0.00037 -0.00368
I19 0.00061 0.00018 0.00041
I20 0.00119 0.00048 -0.00341
I21 -0.00243 -0.00170 -0.00030
I22 -0.00257 -0.00138 0.00017
I23 -0.00284 -0.00048 -0.00007
I24 -0.00037 0.00003 -0.00112

I18 moved by -0.01500 -0.00001 0.00000
Fe1 -0.00159 -0.00023 -0.00024
Fe2 -0.00365 0.00154 -0.00041
Fe3 0.00084 0.00011 0.00009
Fe4 0.00166 0.00084 -0.00002
Ni1 -0.01141 0.00338 0.00741
Ni2 -0.00023 0.00016 0.00015
Ni3 -0.01173 -0.00371 -0.00762
Ni4 -0.00045 -0.00020 -0.00054
Zn1 0.00109 0.00045 -0.00216
Zn2 0.00110 0.00025 0.00193
Zn3 0.00105 0.00079 -0.00215
Zn4 0.00106 0.00078 0.00196
I1 -0.00006 0.00044 -0.00028
I2 -0.00089 -0.00008 0.00013
I3 0.00150 0.00090 0.00284
I4 0.00118 -0.00003 -0.00075
I5 -0.02103 -0.00026 0.00101
I6 -0.00236 0.00834 0.00019
I7 -0.00036 -0.00047 0.00068
I8 0.00064 0.00226 -0.00500
I9 -0.00262 -0.00132 -0.00007
I10 -0.00247 -0.00161 0.00012
I11 -0.00390 0.00283 -0.00714
I12 0.00046 0.00036 -0.00184
I13 0.00134 -0.00027 -0.00043
I14 0.00051 -0.00020 0.00006
I15 0.00175 0.00097 0.00285
I16 -0.00438 -0.00370 0.00686
I17 -0.00334 -0.00948 0.00267
I18 0.05595 -0.00095 0.00285
I19 0.00027 0.00018 0.00040
I20 0.00183 0.00138 -0.00232
I21 -0.00245 -0.00167 -0.00038
I22 -0.00256 -0.00135 0.00024
I23 0.00354 -0.00044 0.00004
I24 -0.00030 0.00003 -0.00111

I18 moved by 0.00724 0.01314 -0.00001
Fe1 -0.00155 -0.00023 -0.00028
Fe2 -0.00018 0.01062 -0.00878
Fe3 0.00083 0.00011 0.00006
Fe4 -0.00021 -0.00014 -0.00019
Ni1 0.00192 0.00482 -0.00014
Ni2 -0.00029 0.00013 0.00020
Ni3 0.00979 0.00896 0.01020
Ni4 -0.00046 -0.00016 -0.00059
Zn1 0.00110 0.00045 -0.00215
Zn2 0.00133 0.00060 0.00201
Zn3 0.00095 0.00074 -0.00210
Zn4 0.00115 0.00071 0.00196
I1 0.00000 0.00046 -0.00030
I2 -0.00090 -0.00011 0.00017
I3 0.00151 0.00091 0.00283
I4 0.00015 -0.00064 -0.00046
I5 0.00925 -0.00174 0.00012
I6 -0.00458 0.00719 0.00123
I7 -0.00039 -0.00047 0.00060
I8 0.00128 0.00073 -0.00302
I9 -0.00264 -0.00135 -0.00009
I10 -0.00238 -0.00161 0.00041
I11 -0.00251 -0.00261 -0.00137
I12 0.00045 0.00028 -0.00185
I13 0.00136 -0.00026 -0.00035
I14 0.00045 -0.00022 0.00011
I15 0.00176 0.00096 0.00284
I16 0.00420 0.00108 -0.00697
I17 0.01075 0.01905 0.00181
I18 -0.02703 -0.05257 -0.00180
I19 0.00052 0.00030 0.00042
I20 0.00109 0.00222 -0.00112
I21 -0.00245 -0.00166 -0.00028
I22 -0.00258 -0.00135 0.00018
I23 -0.00134 0.00476 0.00783
I24 -0.00035 0.00005 -0.00115

I18 moved by -0.00724 -0.01314 0.00001
Fe1 -0.00158 -0.00022 -0.00020
Fe2 -0.00128 -0.01215 0.00932
Fe3 0.00083 0.00010 0.00012
Fe4 0.00120 0.00158 -0.00001
Ni1 -0.00255 -0.00490 -0.00065
Ni2 -0.00022 0.00014 0.00016
Ni3 -0.00861 -0.00791 -0.00734
Ni4 -0.00049 -0.00019 -0.00056
Zn1 0.00110 0.00045 -0.00216
Zn2 0.00101 0.00036 0.00194
Zn3 0.00104 0.00079 -0.00210
Zn4 0.00106 0.00084 0.00200
I1 -0.00004 0.00042 -0.00030
I2 -0.00091 -0.00006 0.00016
I3 0.00150 0.00089 0.00282
I4 0.00067 0.00080 -0.00069
I5 -0.01048 0.00146 0.00217
I6 0.00695 -0.00745 0.00007
I7 -0.00035 -0.00044 0.00065
I8 0.00220 0.00130 -0.00251
I9 -0.00262 -0.00131 -0.00008
I10 -0.00242 -0.00168 0.00012
I11 0.00097 0.00181 -0.00006
I12 0.00048 0.00036 -0.00188
I13 0.00132 -0.00024 -0.00043
I14 0.00049 -0.00019 0.00002
I15 0.00174 0.00097 0.00284
I16 -0.00584 -0.00149 0.00714
I17 -0.01008 -0.01833 0.00171
I18 0.02585 0.05333 0.00098
I19 0.00036 0.00006 0.00039
I20 0.00197 -0.00040 -0.00468
I21 -0.00243 -0.00171 -0.00040
I22 -0.00255 -0.00138 0.00023
I23 0.00200 -0.00560 -0.00771
I24 -0.00031 0.00001 -0.00109

I18 moved by 0.00069 0.00041 0.01498
Fe1 -0.00155 -0.00038 -0.00063
Fe2 -0.00071 -0.01296 0.01261
Fe3 0.00085 0.00013 -0.00017
Fe4 0.00053 0.00091 0.00270
Ni1 -0.00812 0.00474 0.01389
Ni2 -0.00009 0.00022 -0.00018
Ni3 0.01105 0.00657 0.01760
Ni4 -0.00064 -0.00010 -0.00094
Zn1 0.00103 0.00041 -0.00251
Zn2 0.00183 0.00086 0.00171
Zn3 0.00081 0.00065 -0.00255
Zn4 0.00112 0.00079 0.00142
I1 -0.00003 0.00043 -0.00015
I2 -0.00089 -0.00009 0.00022
I3 0.00157 0.00098 0.00299
I4 0.00054 0.00011 -0.00249
I5 0.00026 -0.00143 -0.00202
I6 0.00161 -0.00007 -0.00146
I7 -0.00040 -0.00047 0.00068
I8 0.00388 -0.00085 0.00073
I9 -0.00271 -0.00137 0.00007
I10 -0.00227 -0.00158 0.00095
I11 0.00585 -0.00413 0.00792
I12 0.00041 0.00037 -0.00169
I13 0.00139 -0.00021 -0.00022
I14 0.00047 -0.00020 0.00010
I15 0.00185 0.00099 0.00300
I16 -0.00774 -0.00402 0.00871
I17 -0.00003 0.00173 -0.00124
I18 -0.00603 -0.00128 -0.06974
I19 0.00044 0.00016 0.00085
I20 0.00087 0.00339 0.00019
I21 -0.00242 -0.00168 -0.00033
I22 -0.00250 -0.00133 0.00031
I23 0.00009 0.00876 0.01061
I24 -0.00034 -0.00004 -0.00093

I18 moved by -0.00069 -0.00041 -0.01498
Fe1 -0.00159 -0.00007 0.00016
Fe2 -0.00084 0.01177 -0.01260
Fe3 0.00080 0.00009 0.00036
Fe4 0.00046 0.00053 -0.00291
Ni1 0.00699 -0.00450 -0.01438
Ni2 -0.00041 0.00005 0.00055
Ni3 -0.01009 -0.00561 -0.01506
Ni4 -0.00030 -0.00025 -0.00020
Zn1 0.00117 0.00049 -0.00179
Zn2 0.00049 0.00007 0.00225
Zn3 0.00120 0.00088 -0.00164
Zn4 0.00108 0.00076 0.00255
I1 -0.00003 0.00046 -0.00038
I2 -0.00092 -0.00013 0.00014
I3 0.00144 0.00082 0.00265
I4 0.00032 0.00005 0.00141
I5 -0.00151 0.00117 0.00430
I6 0.00087 -0.00023 0.00288
I7 -0.00036 -0.00047 0.00061
I8 -0.00050 0.00298 -0.00643
I9 -0.00255 -0.00129 -0.00024
I10 -0.00254 -0.00172 -0.00044
I11 -0.00719 0.00315 -0.00911
I12 0.00053 0.00033 -0.00208
I13 0.00131 -0.00027 -0.00060
I14 0.00048 -0.00021 -0.00001
I15 0.00164 0.00094 0.00268
I16 0.00591 0.00350 -0.00853
I17 0.00063 -0.00102 0.00480
I18 0.00565 0.00158 0.06905
I19 0.00046 0.00020 -0.00010
I20 0.00219 -0.00164 -0.00607
I21 -0.00246 -0.00169 -0.00036
I22 -0.00263 -0.00140 0.00010
I23 0.00062 -0.00940 -0.01028
I24 -0.00035 0.00010 -0.00128

I19 moved by 0.01500 0.00001 0.00000
Fe1 0.00131 -0.00186 -0.00063
Fe2 -0.00093 -0.00037 -0.00007
Fe3 -0.00031 0.00000 0.00014
Fe4 0.00054 0.00071 -0.00010
Ni1 -0.00024 -0.00019 -0.00037
Ni2 0.01145 0.00388 -0.00815
Ni3 0.00023 0.00046 0.00106
Ni4 0.01017 -0.00328 0.00684
Zn1 0.00110 0.00043 -0.00224
Zn2 0.00117 0.00049 0.00199
Zn3 0.00092 0.00074 -0.00212
Zn4 0.00113 0.00077 0.00198
I1 -0.00075 0.00056 -0.00042
I2 0.00271 0.00957 0.00102
I3 0.00150 0.00096 0.00289
I4 0.00034 0.00007 -0.00057
I5 -0.00064 -0.00014 0.00114
I6 0.00120 -0.00013 0.00066
I7 0.00326 -0.00900 0.00021
I8 0.00173 0.00102 -0.00280
I9 -0.00263 -0.00133 -0.00010
I10 -0.00239 -0.00168 0.00027
I11 0.00009 -0.00105 0.00075
I12 0.00371 -0.00283 -0.00829
I13 0.00498 0.00329 0.00644
I14 0.02068 -0.00015 0.00004
I15 0.00178 0.00094 0.00280
I16 0.00000 0.00052 -0.00150
I17 0.00030 0.00033 0.00176
I18 0.00004 0.00022 0.00028
I19 -0.05578 -0.00044 0.00119
I20 0.00152 0.00092 -0.00288
I21 -0.00244 -0.00168 -0.00031
I22 -0.00262 -0.00136 0.00020
I23 0.00020 -0.00046 -0.00002
I24 -0.00337 0.00008 -0.00109

I19 moved by -0.01500 -0.00001 0.00000
Fe1 -0.00443 0.00134 0.00011
Fe2 -0.00061 -0.00032 -0.00004
Fe3 0.00197 0.00022 0.00002
Fe4 0.00044 0.00072 -0.00009
Ni1 -0.00043 0.00016 -0.00039
Ni2 -0.01281 -0.00412 0.00923
Ni3 0.00008 0.00011 0.00108
Ni4 -0.01031 0.00247 -0.00732
Zn1 0.00110 0.00047 -0.00207
Zn2 0.00118 0.00046 0.00197
Zn3 0.00107 0.00079 -0.00208
Zn4 0.00107 0.00077 0.00199
I1 0.00068 0.00033 -0.00013
I2 -0.00454 -0.00977 -0.00065
I3 0.00151 0.00083 0.00276
I4 0.00049 0.00008 -0.00057
I5 -0.00058 -0.00015 0.00114
I6 0.00121 -0.00015 0.00065
I7 -0.00404 0.00805 0.00105
I8 0.00173 0.00103 -0.00278
I9 -0.00264 -0.00133 -0.00007
I10 -0.00242 -0.00161 0.00025
I11 -0.00159 0.00024 -0.00215
I12 -0.00276 0.00354 0.00459
I13 -0.00226 -0.00372 -0.00717
I14 -0.01974 -0.00029 0.00011
I15 0.00172 0.00099 0.00288
I16 -0.00160 -0.00093 0.00155
I17 0.00030 0.00033 0.00174
I18 -0.00029 0.00022 0.00034
I19 0.05672 0.00171 -0.00179
I20 0.00152 0.00093 -0.00288
I21 -0.00244 -0.00169 -0.00037
I22 -0.00251 -0.00138 0.00021
I23 0.00049 -0.00039 0.00008
I24 0.00269 0.00006 -0.00122

I19 moved by 0.00724 0.01314 -0.00001
Fe1 -0.00106 0.01101 0.00880
Fe2 -0.00082 -0.00026 -0.00006
Fe3 0.00015 -0.00074 0.00016
Fe4 0.00051 0.00072 -0.00007
Ni1 -0.00037 -0.00018 -0.00034
Ni2 0.00829 0.00833 -0.00789
Ni3 0.00028 0.00028 0.00110
Ni4 0.00198 0.00454 -0.00090
Zn1 0.00109 0.00048 -0.00223
Zn2 0.00118 0.00046 0.00201
Zn3 0.00094 0.00071 -0.00209
Zn4 0.00111 0.00080 0.00199
I1 -0.00028 -0.00026 -0.00040
I2 0.00935 0.01833 0.00021
I3 0.00150 0.00092 0.00279
I4 0.00037 0.00002 -0.00058
I5 -0.00062 -0.00016 0.00114
I6 0.00119 -0.00014 0.00065
I7 -0.00612 0.00692 0.00008
I8 0.00173 0.00103 -0.00279
I9 -0.00263 -0.00133 -0.00011
I10 -0.00243 -0.00162 0.00026
I11 -0.00081 -0.00049 -0.00073
I12 -0.00116 -0.00178 -0.00125
I13 0.00644 0.00112 0.00673
I14 0.01030 -0.00178 0.00106
I15 0.00180 0.00090 0.00288
I16 0.00007 0.00044 -0.00150
I17 0.00030 0.00033 0.00175
I18 -0.00004 0.00034 0.00027
I19 -0.02718 -0.05245 -0.00060
I20 0.00152 0.00092 -0.00290
I21 -0.00244 -0.00168 -0.00032
I22 -0.00258 -0.00143 0.00019
I23 0.00023 0.00056 0.00138
I24 -0.00182 0.00515 -0.00870

I19 moved by -0.00724 -0.01314 0.00001
Fe1 -0.00215 -0.01066 -0.00866
Fe2 -0.00071 -0.00042 -0.00004
Fe3 0.00150 0.00096 0.00001
Fe4 0.00047 0.00072 -0.00011
Ni1 -0.00030 0.00015 -0.00043
Ni2 -0.00964 -0.00851 0.00895
Ni3 0.00003 0.00029 0.00105
Ni4 -0.00295 -0.00487 -0.00028
Zn1 0.00111 0.00042 -0.00208
Zn2 0.00117 0.00048 0.00195
Zn3 0.00105 0.00082 -0.00210
Zn4 0.00109 0.00075 0.00198
I1 0.00023 0.00114 -0.00018
I2 -0.01121 -0.01855 0.00014
I3 0.00151 0.00087 0.00286
I4 0.00046 0.00014 -0.00056
I5 -0.00059 -0.00013 0.00114
I6 0.00121 -0.00015 0.00065
I7 0.00540 -0.00785 0.00118
I8 0.00173 0.00102 -0.00278
I9 -0.00264 -0.00133 -0.00006
I10 -0.00238 -0.00167 0.00027
I11 -0.00068 -0.00034 -0.00064
I12 0.00213 0.00242 -0.00253
I13 -0.00370 -0.00162 -0.00744
I14 -0.00934 0.00136 -0.00092
I15 0.00170 0.00103 0.00279
I16 -0.00165 -0.00086 0.00155
I17 0.00030 0.00033 0.00175
I18 -0.00021 0.00010 0.00035
I19 0.02889 0.05256 0.00004
I20 0.00152 0.00092 -0.00287
I21 -0.00245 -0.00169 -0.00036
I22 -0.00254 -0.00131 0.00022
I23 0.00047 -0.00142 -0.00135
I24 0.00117 -0.00510 0.00653

I19 moved by 0.00069 0.00041 0.01498
Fe1 -0.00148 0.01245 0.01288
Fe2 -0.00080 -0.00066 -0.00023
Fe3 0.00065 -0.00015 0.00296
Fe4 0.00047 0.00070 -0.00045
Ni1 -0.00068 0.00020 -0.00052
Ni2 -0.00921 -0.00497 0.01534
Ni3 0.00053 0.00049 0.00092
Ni4 0.00770 -0.00464 0.01389
Zn1 0.00122 0.00052 -0.00264
Zn2 0.00123 0.00050 0.00155
Zn3 0.00095 0.00073 -0.00249
Zn4 0.00108 0.00077 0.00138
I1 -0.00025 0.00039 -0.00217
I2 0.00013 0.00018 -0.00269
I3 0.00149 0.00091 0.00288
I4 0.00039 0.00006 -0.00069
I5 -0.00061 -0.00010 0.00119
I6 0.00120 -0.00017 0.00071
I7 -0.00090 -0.00058 -0.00184
I8 0.00164 0.00100 -0.00258
I9 -0.00274 -0.00139 0.00014
I10 -0.00232 -0.00160 0.00051
I11 0.00033 -0.00114 0.00100
I12 -0.00595 0.00366 0.00620
I13 0.00889 0.00392 0.00910
I14 0.00134 0.00088 -0.00298
I15 0.00176 0.00094 0.00290
I16 -0.00183 -0.00100 0.00175
I17 0.00033 0.00030 0.00182
I18 -0.00012 0.00023 0.00076
I19 -0.00075 -0.00268 -0.06699
I20 0.00146 0.00086 -0.00267
I21 -0.00250 -0.00172 -0.00009
I22 -0.00248 -0.00132 0.00056
I23 0.00027 0.00098 0.00190
I24 -0.00044 -0.00855 0.00868

I19 moved by -0.00069 -0.00041 -0.01498
Fe1 -0.00165 -0.01230 -0.01317
Fe2 -0.00073 -0.00002 0.00013
Fe3 0.00101 0.00036 -0.00281
Fe4 0.00052 0.00073 0.00028
Ni1 0.00002 -0.00025 -0.00024
Ni2 0.00824 0.00497 -0.01474
Ni3 -0.00024 0.00007 0.00122
Ni4 -0.00810 0.00399 -0.01469
Zn1 0.00098 0.00038 -0.00166
Zn2 0.00112 0.00045 0.00241
Zn3 0.00105 0.00079 -0.00169
Zn4 0.00111 0.00078 0.00260
I1 0.00017 0.00048 0.00170
I2 -0.00192 -0.00043 0.00307
I3 0.00152 0.00088 0.00275
I4 0.00045 0.00010 -0.00041
I5 -0.00061 -0.00019 0.00108
I6 0.00124 -0.00011 0.00062
I7 0.00009 -0.00033 0.00324
I8 0.00182 0.00106 -0.00300
I9 -0.00253 -0.00127 -0.00032
I10 -0.00249 -0.00170 0.00001
I11 -0.00189 0.00032 -0.00247
I12 0.00672 -0.00284 -0.00976
I13 -0.00595 -0.00431 -0.00977
I14 -0.00037 -0.00131 0.00311
I15 0.00174 0.00100 0.00277
I16 0.00024 0.00060 -0.00177
I17 0.00028 0.00039 0.00171
I18 -0.00014 0.00021 -0.00020
I19 0.00156 0.00305 0.06641
I20 0.00159 0.00098 -0.00310
I21 -0.00238 -0.00165 -0.00060
I22 -0.00264 -0.00141 -0.00015
I23 0.00044 -0.00190 -0.00191
I24 -0.00026 0.00843 -0.01066

I20 moved by 0.01500 0.00001 0.00000
Fe1 -0.00158 -0.00020 -0.00006
Fe2 -0.00092 -0.00053 0.00022
Fe3 0.00082 0.00010 0.00024
Fe4 0.00064 0.00083 -0.00005
Ni1 -0.00063 0.00010 -0.00022
Ni2 -0.00029 0.00011 0.00034
Ni3 0.00062 0.00026 0.00116
Ni4 -0.00043 -0.00020 -0.00041
Zn1 0.00038 -0.00039 -0.00029
Zn2 0.02972 -0.01719 -0.02123
Zn3 0.00132 0.00108 -0.00191
Zn4 0.00084 0.00138 0.00070
I1 -0.00002 0.00045 -0.00041
I2 -0.00090 -0.00008 0.00007
I3 0.00145 0.00086 0.00265
I4 0.00040 0.00008 -0.00057
I5 -0.00073 -0.00014 0.00112
I6 0.00223 -0.00142 0.00276
I7 -0.00036 -0.00045 0.00053
I8 0.00748 -0.01070 -0.00278
I9 0.01358 0.00053 -0.00310
I10 -0.00171 -0.00327 -0.00211
I11 -0.00079 -0.00040 -0.00078
I12 0.00048 0.00032 -0.00194
I13 0.00134 -0.00025 -0.00046
I14 0.00047 -0.00020 -0.00001
I15 0.00169 0.00093 0.00254
I16 -0.00077 -0.00016 0.00003
I17 0.00128 0.00134 -0.00022
I18 -0.00044 -0.00012 -0.00033
I19 0.00043 0.00018 0.00035
I20 -0.05517 0.02557 0.02355
I21 0.00106 0.00405 -0.00091
I22 -0.00162 -0.00197 0.00292
I23 0.00045 -0.00052 -0.00018
I24 -0.00033 0.00003 -0.00121

I20 moved by -0.01500 -0.00001 0.00000
Fe1 -0.00155 -0.00025 -0.00042
Fe2 -0.00061 -0.00016 -0.00033
Fe3 0.00084 0.00011 -0.00007
Fe4 0.00035 0.00060 -0.00014
Ni1 -0.00005 -0.00013 -0.00054
Ni2 -0.00022 0.00015 0.00002
Ni3 -0.00031 0.00032 0.00098
Ni4 -0.00051 -0.00015 -0.00074
Zn1 0.00183 0.00128 -0.00400
Zn2 -0.02614 0.01692 0.02393
Zn3 0.00067 0.00045 -0.00230
Zn4 0.00137 -0.00008 0.00340
I1 -0.00002 0.00044 -0.00020
I2 -0.00091 -0.00008 0.00025
I3 0.00156 0.00093 0.00300
I4 0.00042 0.00008 -0.00059
I5 -0.00048 -0.00016 0.00117
I6 0.00018 0.00111 -0.00143
I7 -0.00037 -0.00045 0.00071
I8 -0.00401 0.01278 -0.00281
I9 -0.01880 -0.00320 0.00279
I10 -0.00311 -0.00002 0.00265
I11 -0.00070 -0.00041 -0.00057
I12 0.00046 0.00032 -0.00178
I13 0.00134 -0.00025 -0.00031
I14 0.00047 -0.00021 0.00016
I15 0.00181 0.00101 0.00314
I16 -0.00082 -0.00025 0.00007
I17 -0.00070 -0.00072 0.00376
I18 0.00021 0.00054 0.00095
I19 0.00043 0.00018 0.00048
I20 0.05692 -0.02222 -0.02814
I21 -0.00596 -0.00743 0.00024
I22 -0.00348 -0.00077 -0.00250
I23 0.00023 -0.00032 0.00023
I24 -0.00034 0.00004 -0.00103

I20 moved by 0.00724 0.01314 -0.00001
Fe1 -0.00154 -0.00026 -0.00006
Fe2 -0.00101 -0.00038 0.00023
Fe3 0.00078 0.00007 0.00027
Fe4 0.00077 0.00108 0.00002
Ni1 -0.00041 -0.00035 -0.00022
Ni2 -0.00024 0.00014 0.00032
Ni3 0.00036 0.00029 0.00111
Ni4 -0.00047 -0.00012 -0.00041
Zn1 0.00153 0.00058 -0.00197
Zn2 0.00148 0.00001 0.00079
Zn3 -0.00009 0.00052 -0.00024
Zn4 -0.00050 0.03437 -0.02139
I1 -0.00002 0.00044 -0.00037
I2 -0.00090 -0.00007 0.00007
I3 0.00145 0.00086 0.00265
I4 0.00046 0.00007 -0.00058
I5 -0.00066 -0.00027 0.00112
I6 0.00073 -0.00025 -0.00006
I7 -0.00036 -0.00045 0.00055
I8 -0.00577 0.01174 -0.00279
I9 0.00412 -0.00103 -0.00064
I10 -0.00249 -0.00051 0.00299
I11 -0.00078 -0.00044 -0.00078
I12 0.00047 0.00032 -0.00194
I13 0.00135 -0.00025 -0.00049
I14 0.00047 -0.00020 -0.00001
I15 0.00169 0.00093 0.00254
I16 -0.00080 -0.00021 0.00005
I17 0.00157 0.00094 -0.00032
I18 -0.00068 0.00160 0.00222
I19 0.00043 0.00019 0.00033
I20 -0.00419 -0.06066 0.02397
I21 0.00692 0.01151 -0.00337
I22 -0.00365 0.00002 -0.00217
I23 0.00031 -0.00028 -0.00020
I24 -0.00035 0.00004 -0.00121

I20 moved by -0.00724 -0.01314 0.00001
Fe1 -0.00159 -0.00019 -0.00042
Fe2 -0.00053 -0.00032 -0.00034
Fe3 0.00088 0.00014 -0.00009
Fe4 0.00023 0.00034 -0.00021
Ni1 -0.00026 0.00031 -0.00054
Ni2 -0.00026 0.00013 0.00004
Ni3 -0.00005 0.00029 0.00103
Ni4 -0.00047 -0.00023 -0.00074
Zn1 0.00067 0.00031 -0.00235
Zn2 0.00066 0.00106 0.00329
Zn3 0.00209 0.00101 -0.00394
Zn4 0.00223 -0.03116 0.02409
I1 -0.00002 0.00044 -0.00023
I2 -0.00091 -0.00008 0.00025
I3 0.00156 0.00093 0.00300
I4 0.00036 0.00009 -0.00057
I5 -0.00055 -0.00002 0.00117
I6 0.00166 -0.00002 0.00132
I7 -0.00037 -0.00045 0.00069
I8 0.00925 -0.00970 -0.00280
I9 -0.00940 -0.00164 0.00047
I10 -0.00231 -0.00276 -0.00246
I11 -0.00071 -0.00038 -0.00058
I12 0.00046 0.00032 -0.00178
I13 0.00133 -0.00025 -0.00027
I14 0.00047 -0.00020 0.00015
I15 0.00181 0.00100 0.00314
I16 -0.00079 -0.00020 0.00005
I17 -0.00100 -0.00030 0.00386
I18 0.00042 -0.00114 -0.00154
I19 0.00044 0.00018 0.00050
I20 0.00793 0.06063 -0.02855
I21 -0.01178 -0.01483 0.00255
I22 -0.00148 -0.00277 0.00260
I23 0.00037 -0.00057 0.00025
I24 -0.00032 0.00002 -0.00104

I20 moved by 0.00069 0.00041 0.01498
Fe1 -0.00151 -0.00018 -0.00067
Fe2 -0.00071 -0.00034 -0.00027
Fe3 0.00084 0.00009 -0.00038
Fe4 0.00040 0.00036 -0.00021
Ni1 0.00025 0.00036 -0.00060
Ni2 -0.00032 0.00012 -0.00025
Ni3 -0.00022 0.00053 0.00103
Ni4 -0.00041 -0.00015 -0.00099
Zn1 -0.00010 -0.00027 -0.00099
Zn2 -0.02029 0.01257 0.02029
Zn3 -0.00021 0.00006 -0.00093
Zn4 0.00128 -0.02400 0.02044
I1 -0.00001 0.00044 -0.00014
I2 -0.00091 -0.00007 0.00036
I3 0.00181 0.00107 0.00243
I4 0.00034 0.00016 -0.00052
I5 -0.00069 -0.00021 0.00101
I6 0.00320 -0.00202 0.00416
I7 -0.00039 -0.00045 0.00084
I8 0.00168 0.00101 -0.00412
I9 -0.00354 -0.00098 -0.00075
I10 -0.00403 0.00236 0.00717
I11 -0.00077 -0.00044 -0.00063
I12 0.00045 0.00031 -0.00166
I13 0.00134 -0.00025 -0.00021
I14 0.00047 -0.00021 0.00026
I15 0.00192 0.00107 0.00243
I16 -0.00076 -0.00031 0.00013
I17 -0.00153 -0.00099 0.00460
I18 -0.00070 0.00263 0.00351
I19 0.00044 0.00016 0.00063
I20 0.02501 0.01528 -0.06187
I21 -0.00258 -0.00266 -0.00099
I22 0.00017 -0.00471 0.00711
I23 0.00045 -0.00037 0.00060
I24 -0.00036 0.00001 -0.00086

I20 moved by -0.00069 -0.00041 -0.01498
Fe1 -0.00162 -0.00027 0.00018
Fe2 -0.00083 -0.00036 0.00017
Fe3 0.00082 0.00013 0.00055
Fe4 0.00059 0.00106 0.00003
Ni1 -0.00090 -0.00038 -0.00016
Ni2 -0.00019 0.00014 0.00060
Ni3 0.00052 0.00006 0.00111
Ni4 -0.00053 -0.00020 -0.00017
Zn1 0.00229 0.00117 -0.00335
Zn2 0.02340 -0.01206 -0.01643
Zn3 0.00221 0.00146 -0.00329
Zn4 0.00092 0.02643 -0.01656
I1 -0.00003 0.00044 -0.00046
I2 -0.00090 -0.00008 -0.00004
I3 0.00120 0.00072 0.00322
I4 0.00048 0.00000 -0.00064
I5 -0.00052 -0.00009 0.00127
I6 -0.00073 0.00166 -0.00276
I7 -0.00035 -0.00045 0.00039
I8 0.00179 0.00105 -0.00147
I9 -0.00174 -0.00168 0.00062
I10 -0.00074 -0.00575 -0.00681
I11 -0.00073 -0.00037 -0.00073
I12 0.00049 0.00032 -0.00206
I13 0.00134 -0.00025 -0.00056
I14 0.00047 -0.00020 -0.00011
I15 0.00158 0.00087 0.00325
I16 -0.00083 -0.00011 -0.00004
I17 0.00206 0.00158 -0.00102
I18 0.00044 -0.00210 -0.00276
I19 0.00043 0.00020 0.00020
I20 -0.02268 -0.01385 0.05627
I21 -0.00231 -0.00072 0.00036
I22 -0.00535 0.00205 -0.00688
I23 0.00024 -0.00047 -0.00054
I24 -0.00030 0.00006 -0.00138

I21 moved by 0.01500 0.00001 0.00000
Fe1 -0.00161 -0.00022 0.00000
Fe2 -0.00084 -0.00031 0.00008
Fe3 0.00084 0.00004 0.00028
Fe4 0.00060 0.00062 0.00015
Ni1 -0.00023 -0.00002 -0.00016
Ni2 -0.00031 0.00017 0.00037
Ni3 0.00005 0.00038 0.00124
Ni4 -0.00040 -0.00017 -0.00041
Zn1 -0.00119 -0.00004 -0.00233
Zn2 0.00123 0.00153 -0.00129
Zn3 0.00640 0.00396 -0.01264
Zn4 0.04140 0.02406 0.01399
I1 -0.00002 0.00043 -0.00037
I2 -0.00090 -0.00008 0.00007
I3 0.00243 -0.00087 0.00005
I4 0.00042 0.00004 -0.00066
I5 -0.00055 -0.00011 0.00087
I6 0.00118 -0.00014 0.00057
I7 -0.00036 -0.00044 0.00051
I8 0.01806 -0.00014 -0.00421
I9 0.00060 -0.00847 0.00055
I10 0.00206 0.00120 -0.00220
I11 -0.00070 -0.00040 -0.00082
I12 0.00045 0.00031 -0.00201
I13 0.00138 -0.00027 -0.00051
I14 0.00047 -0.00021 -0.00006
I15 0.00249 0.00043 0.00458
I16 -0.00086 -0.00019 -0.00004
I17 0.00035 0.00030 0.00157
I18 -0.00012 0.00020 0.00035
I19 0.00044 0.00019 0.00035
I20 0.00502 0.00968 -0.00342
I21 -0.07964 -0.03246 0.00487
I22 0.00182 0.00140 0.00193
I23 0.00034 -0.00041 -0.00006
I24 -0.00033 0.00003 -0.00119

I21 moved by -0.01500 -0.00001 0.00000
Fe1 -0.00152 -0.00023 -0.00048
Fe2 -0.00069 -0.00038 -0.00019
Fe3 0.00082 0.00017 -0.00011
Fe4 0.00039 0.00081 -0.00034
Ni1 -0.00044 -0.00002 -0.00061
Ni2 -0.00019 0.00010 -0.00001
Ni3 0.00026 0.00020 0.00089
Ni4 -0.00054 -0.00018 -0.00075
Zn1 0.00339 0.00094 -0.00197
Zn2 0.00111 -0.00058 0.00525
Zn3 -0.00452 -0.00242 0.00831
Zn4 -0.04172 -0.02442 -0.01061
I1 -0.00002 0.00045 -0.00023
I2 -0.00091 -0.00008 0.00025
I3 0.00056 0.00266 0.00561
I4 0.00040 0.00011 -0.00050
I5 -0.00066 -0.00018 0.00142
I6 0.00121 -0.00015 0.00072
I7 -0.00038 -0.00045 0.00073
I8 -0.01459 0.00219 -0.00123
I9 -0.00587 0.00581 -0.00072
I10 -0.00680 -0.00443 0.00267
I11 -0.00080 -0.00041 -0.00054
I12 0.00048 0.00032 -0.00171
I13 0.00131 -0.00023 -0.00025
I14 0.00047 -0.00019 0.00021
I15 0.00104 0.00148 0.00113
I16 -0.00073 -0.00022 0.00014
I17 0.00024 0.00034 0.00192
I18 -0.00013 0.00024 0.00030
I19 0.00043 0.00018 0.00047
I20 -0.00199 -0.00783 -0.00234
I21 0.07737 0.03097 -0.00494
I22 -0.00699 -0.00418 -0.00156
I23 0.00035 -0.00044 0.00011
I24 -0.00033 0.00004 -0.00105

I21 moved by 0.00724 0.01314 -0.00001
Fe1 -0.00155 -0.00019 -0.00005
Fe2 -0.00068 -0.00023 0.00021
Fe3 0.00078 0.00014 0.00028
Fe4 0.00045 0.00086 0.00015
Ni1 -0.00036 -0.00011 -0.00026
Ni2 -0.00026 0.00007 0.00036
Ni3 0.00018 0.00014 0.00125
Ni4 -0.00046 -0.00021 -0.00037
Zn1 -0.00045 -0.00132 -0.00232
Zn2 0.00212 0.00002 -0.00129
Zn3 0.00643 0.00398 -0.01269
Zn4 0.04089 0.02493 0.01402
I1 -0.00004 0.00046 -0.00036
I2 -0.00091 -0.00007 0.00002
I3 0.00142 0.00175 0.00449
I4 0.00039 0.00010 -0.00066
I5 -0.00058 -0.00009 0.00099
I6 0.00120 -0.00015 0.00056
I7 -0.00036 -0.00045 0.00051
I8 0.01125 -0.00015 -0.00329
I9 -0.00735 0.00498 0.00054
I10 0.00223 0.00092 -0.00221
I11 -0.00074 -0.00042 -0.00077
I12 0.00047 0.00032 -0.00194
I13 0.00135 -0.00019 -0.00052
I14 0.00047 -0.00020 -0.00001
I15 0.00061 0.00260 0.00005
I16 -0.00082 -0.00026 -0.00004
I17 0.00034 0.00036 0.00146
I18 -0.00013 0.00024 0.00034
I19 0.00044 0.00019 0.00035
I20 0.00823 0.01554 -0.00444
I21 -0.06659 -0.05434 0.00507
I22 0.00199 0.00116 0.00194
I23 0.00038 -0.00038 -0.00011
I24 -0.00035 0.00001 -0.00126

I21 moved by -0.00724 -0.01314 0.00001
Fe1 -0.00158 -0.00026 -0.00044
Fe2 -0.00086 -0.00046 -0.00032
Fe3 0.00089 0.00008 -0.00011
Fe4 0.00054 0.00057 -0.00034
Ni1 -0.00031 0.00007 -0.00050
Ni2 -0.00025 0.00020 -0.00001
Ni3 0.00012 0.00044 0.00089
Ni4 -0.00049 -0.00014 -0.00079
Zn1 0.00266 0.00222 -0.00198
Zn2 0.00022 0.00092 0.00525
Zn3 -0.00448 -0.00256 0.00836
Zn4 -0.04158 -0.02468 -0.01063
I1 0.00000 0.00042 -0.00024
I2 -0.00090 -0.00009 0.00030
I3 0.00158 0.00008 0.00119
I4 0.00043 0.00006 -0.00049
I5 -0.00063 -0.00021 0.00130
I6 0.00120 -0.00014 0.00072
I7 -0.00038 -0.00045 0.00073
I8 -0.00778 0.00219 -0.00228
I9 0.00209 -0.00764 -0.00071
I10 -0.00696 -0.00418 0.00268
I11 -0.00075 -0.00039 -0.00059
I12 0.00047 0.00032 -0.00178
I13 0.00133 -0.00031 -0.00025
I14 0.00047 -0.00020 0.00016
I15 0.00288 -0.00069 0.00564
I16 -0.00077 -0.00016 0.00014
I17 0.00025 0.00028 0.00203
I18 -0.00011 0.00020 0.00031
I19 0.00043 0.00018 0.00047
I20 -0.00519 -0.01371 -0.00119
I21 0.06463 0.05239 -0.00513
I22 -0.00718 -0.00392 -0.00157
I23 0.00031 -0.00047 0.00016
I24 -0.00032 0.00005 -0.00098

I21 moved by 0.00069 0.00041 0.01498
Fe1 -0.00171 -0.00013 -0.00091
Fe2 -0.00092 -0.00035 -0.00067
Fe3 0.00110 0.00028 -0.00056
Fe4 0.00053 0.00072 -0.00067
Ni1 -0.00032 -0.00012 -0.00092
Ni2 -0.00023 0.00014 -0.00030
Ni3 0.00013 0.00029 0.00046
Ni4 -0.00053 -0.00039 -0.00119
Zn1 0.00128 0.00057 0.00248
Zn2 0.00080 0.00025 0.00549
Zn3 -0.01440 -0.00829 0.05432
Zn4 0.01737 0.01045 0.01176
I1 0.00002 0.00045 -0.00020
I2 -0.00090 -0.00013 0.00051
I3 -0.00115 0.00502 0.00966
I4 0.00040 0.00009 -0.00034
I5 -0.00042 -0.00016 0.00151
I6 0.00120 -0.00016 0.00081
I7 -0.00040 -0.00046 0.00086
I8 -0.00021 0.00188 -0.00350
I9 -0.00206 -0.00098 -0.00324
I10 -0.00390 -0.00254 0.00064
I11 -0.00072 -0.00041 -0.00038
I12 0.00048 0.00033 -0.00156
I13 0.00120 -0.00033 0.00034
I14 0.00043 -0.00016 0.00040
I15 0.00424 -0.00347 0.00984
I16 -0.00078 -0.00021 0.00043
I17 0.00037 0.00052 0.00218
I18 -0.00009 0.00027 0.00034
I19 0.00046 0.00019 0.00066
I20 0.00128 -0.00138 -0.00354
I21 -0.00272 -0.00163 -0.08497
I22 0.00012 0.00022 0.00082
I23 0.00035 -0.00040 0.00028
I24 -0.00031 0.00004 -0.00084

I21 moved by -0.00069 -0.00041 -0.01498
Fe1 -0.00142 -0.00032 0.00042
Fe2 -0.00062 -0.00034 0.00056
Fe3 0.00056 -0.00006 0.00073
Fe4 0.00046 0.00072 0.00048
Ni1 -0.00035 0.00008 0.00016
Ni2 -0.00028 0.00013 0.00065
Ni3 0.00018 0.00028 0.00168
Ni4 -0.00041 0.00004 0.00003
Zn1 0.00092 0.00033 -0.00678
Zn2 0.00154 0.00069 -0.00148
Zn3 0.01778 0.01064 -0.06215
Zn4 -0.01517 -0.00891 -0.00752
I1 -0.00006 0.00043 -0.00040
I2 -0.00091 -0.00002 -0.00018
I3 0.00421 -0.00334 -0.00420
I4 0.00042 0.00006 -0.00081
I5 -0.00077 -0.00013 0.00079
I6 0.00120 -0.00013 0.00048
I7 -0.00033 -0.00044 0.00038
I8 0.00374 0.00017 -0.00213
I9 -0.00321 -0.00168 0.00305
I10 -0.00093 -0.00077 -0.00014
I11 -0.00077 -0.00041 -0.00098
I12 0.00045 0.00031 -0.00215
I13 0.00148 -0.00017 -0.00110
I14 0.00051 -0.00024 -0.00026
I15 -0.00082 0.00551 -0.00435
I16 -0.00081 -0.00021 -0.00032
I17 0.00023 0.00014 0.00133
I18 -0.00016 0.00017 0.00031
I19 0.00041 0.00017 0.00016
I20 0.00179 0.00329 -0.00228
I21 -0.00355 -0.00257 0.08813
I22 -0.00528 -0.00298 -0.00046
I23 0.00034 -0.00044 -0.00024
I24 -0.00036 0.00002 -0.00140

I22 moved by 0.01500 0.00001 0.00000
Fe1 -0.00143 -0.00020 -0.00050
Fe2 -0.00081 -0.00034 -0.00029
Fe3 0.00074 0.00020 -0.00010
Fe4 0.00051 0.00065 -0.00028
Ni1 -0.00027 -0.00001 -0.00055
Ni2 -0.00017 0.00000 -0.00006
Ni3 0.00009 0.00032 0.00089
Ni4 -0.00056 -0.00016 -0.00069
Zn1 0.04132 0.02364 -0.01413
Zn2 -0.00112 -0.00002 0.00214
Zn3 0.00106 0.00182 0.00117
Zn4 0.00651 0.00400 0.01247
I1 -0.00003 0.00044 -0.00022
I2 -0.00092 -0.00005 0.00025
I3 0.01773 -0.00030 0.00438
I4 0.00041 0.00009 -0.00052
I5 -0.00060 -0.00015 0.00122
I6 0.00123 -0.00017 0.00077
I7 -0.00036 -0.00048 0.00071
I8 0.00246 0.00049 -0.00451
I9 0.00177 0.00145 -0.00185
I10 0.00084 -0.00881 -0.00035
I11 -0.00074 -0.00041 -0.00059
I12 0.00049 0.00039 -0.00158
I13 0.00137 -0.00027 -0.00039
I14 0.00053 -0.00020 0.00021
I15 0.00528 0.00981 0.00334
I16 -0.00079 -0.00020 0.00016
I17 0.00028 0.00032 0.00189
I18 -0.00013 0.00021 0.00039
I19 0.00038 0.00019 0.00049
I20 0.00244 -0.00083 -0.00013
I21 0.00200 0.00115 0.00211
I22 -0.07960 -0.03212 -0.00501
I23 0.00035 -0.00043 0.00015
I24 -0.00026 0.00001 -0.00098

I22 moved by -0.01500 -0.00001 0.00000
Fe1 -0.00170 -0.00026 0.00002
Fe2 -0.00072 -0.00035 0.00019
Fe3 0.00092 0.00001 0.00028
Fe4 0.00049 0.00078 0.00010
Ni1 -0.00041 -0.00003 -0.00021
Ni2 -0.00034 0.00027 0.00042
Ni3 0.00022 0.00026 0.00126
Ni4 -0.00038 -0.00019 -0.00046
Zn1 -0.04164 -0.02464 0.01040
Zn2 0.00347 0.00098 0.00180
Zn3 0.00093 -0.00029 -0.00537
Zn4 -0.00443 -0.00243 -0.00837
I1 -0.00001 0.00045 -0.00038
I2 -0.00089 -0.00010 0.00007
I3 -0.01473 0.00210 0.00113
I4 0.00041 0.00007 -0.00064
I5 -0.00060 -0.00014 0.00107
I6 0.00116 -0.00012 0.00051
I7 -0.00038 -0.00042 0.00053
I8 0.00103 0.00153 -0.00110
I9 -0.00709 -0.00415 0.00172
I10 -0.00564 0.00552 0.00088
I11 -0.00075 -0.00041 -0.00077
I12 0.00044 0.00024 -0.00215
I13 0.00131 -0.00024 -0.00038
I14 0.00041 -0.00020 -0.00006
I15 -0.00179 -0.00786 0.00234
I16 -0.00080 -0.00021 -0.00007
I17 0.00031 0.00032 0.00159
I18 -0.00012 0.00023 0.00026
I19 0.00049 0.00017 0.00033
I20 0.00057 0.00267 -0.00565
I21 -0.00681 -0.00447 -0.00274
I22 0.07712 0.03126 0.00481
I23 0.00034 -0.00041 -0.00011
I24 -0.00041 0.00006 -0.00126

I22 moved by 0.00724 0.01314 -0.00001
Fe1 -0.00158 -0.00030 -0.00037
Fe2 -0.00075 -0.00031 -0.00024
Fe3 0.00087 -0.00001 -0.00009
Fe4 0.00044 0.00075 -0.00028
Ni1 -0.00032 -0.00005 -0.00059
Ni2 -0.00032 0.00026 -0.00005
Ni3 0.00015 0.00023 0.00089
Ni4 -0.00041 -0.00009 -0.00080
Zn1 0.04076 0.02447 -0.01409
Zn2 -0.00037 -0.00130 0.00216
Zn3 0.00195 0.00031 0.00117
Zn4 0.00657 0.00403 0.01259
I1 -0.00003 0.00043 -0.00023
I2 -0.00088 -0.00003 0.00029
I3 0.01097 -0.00029 0.00336
I4 0.00041 0.00008 -0.00052
I5 -0.00062 -0.00016 0.00128
I6 0.00121 -0.00008 0.00078
I7 -0.00039 -0.00042 0.00071
I8 0.00059 0.00267 0.00001
I9 0.00192 0.00119 -0.00184
I10 -0.00710 0.00466 -0.00037
I11 -0.00075 -0.00040 -0.00054
I12 0.00047 0.00040 -0.00170
I13 0.00134 -0.00022 -0.00040
I14 0.00049 -0.00023 0.00015
I15 0.00853 0.01573 0.00425
I16 -0.00078 -0.00021 0.00016
I17 0.00030 0.00032 0.00182
I18 -0.00014 0.00024 0.00038
I19 0.00042 0.00012 0.00049
I20 0.00144 0.00178 -0.00456
I21 0.00217 0.00088 0.00211
I22 -0.06663 -0.05402 -0.00520
I23 0.00034 -0.00042 0.00010
I24 -0.00024 0.00001 -0.00084

I22 moved by -0.00724 -0.01314 0.00001
Fe1 -0.00155 -0.00015 -0.00010
Fe2 -0.00079 -0.00038 0.00014
Fe3 0.00079 0.00022 0.00027
Fe4 0.00055 0.00069 0.00010
Ni1 -0.00035 0.00002 -0.00017
Ni2 -0.00019 0.00001 0.00041
Ni3 0.00016 0.00035 0.00125
Ni4 -0.00053 -0.00026 -0.00035
Zn1 -0.04143 -0.02485 0.01036
Zn2 0.00273 0.00224 0.00179
Zn3 0.00005 0.00121 -0.00537
Zn4 -0.00441 -0.00259 -0.00849
I1 -0.00001 0.00046 -0.00038
I2 -0.00093 -0.00013 0.00003
I3 -0.00796 0.00207 0.00229
I4 0.00041 0.00007 -0.00064
I5 -0.00059 -0.00013 0.00101
I6 0.00118 -0.00021 0.00050
I7 -0.00034 -0.00047 0.00053
I8 0.00287 -0.00064 -0.00560
I9 -0.00725 -0.00387 0.00171
I10 0.00230 -0.00794 0.00090
I11 -0.00074 -0.00041 -0.00082
I12 0.00047 0.00024 -0.00202
I13 0.00134 -0.00028 -0.00038
I14 0.00045 -0.00018 -0.00001
I15 -0.00503 -0.01379 0.00129
I16 -0.00081 -0.00021 -0.00007
I17 0.00030 0.00032 0.00166
I18 -0.00011 0.00020 0.00026
I19 0.00045 0.00024 0.00033
I20 0.00160 0.00010 -0.00124
I21 -0.00697 -0.00422 -0.00274
I22 0.06441 0.05267 0.00499
I23 0.00034 -0.00042 -0.00006
I24 -0.00042 0.00005 -0.00140

I22 moved by 0.00069 0.00041 0.01498
Fe1 -0.00152 -0.00009 -0.00088
Fe2 -0.00062 -0.00044 -0.00074
Fe3 0.00091 0.00017 -0.00063
Fe4 0.00021 0.00054 -0.00076
Ni1 -0.00027 0.00020 -0.00100
Ni2 -0.00034 0.00006 -0.00037
Ni3 0.00013 0.00029 0.00058
Ni4 -0.00040 -0.00027 -0.00115
Zn1 -0.00997 -0.00604 0.00587
Zn2 0.00075 0.00021 0.00663
Zn3 0.00142 0.00102 0.00178
Zn4 0.01856 0.01115 0.06335
I1 -0.00001 0.00044 -0.00013
I2 -0.00093 -0.00007 0.00046
I3 0.00524 -0.00016 0.00233
I4 0.00038 0.00008 -0.00033
I5 -0.00063 -0.00016 0.00143
I6 0.00134 -0.00006 0.00138
I7 -0.00038 -0.00045 0.00089
I8 -0.00085 0.00563 0.00443
I9 -0.00480 -0.00260 0.00036
I10 -0.00308 -0.00203 -0.00295
I11 -0.00075 -0.00035 -0.00031
I12 0.00033 0.00037 -0.00148
I13 0.00127 -0.00027 -0.00034
I14 0.00047 -0.00022 0.00035
I15 0.00261 0.00459 0.00230
I16 -0.00076 -0.00021 0.00032
I17 0.00028 0.00031 0.00205
I18 -0.00016 0.00021 0.00043
I19 0.00042 0.00017 0.00077
I20 0.00429 -0.00338 0.00423
I21 -0.00042 -0.00048 0.00036
I22 -0.01277 -0.00762 -0.08878
I23 0.00039 -0.00046 0.00036
I24 -0.00035 -0.00009 -0.00081

I22 moved by -0.00069 -0.00041 -0.01498
Fe1 -0.00161 -0.00037 0.00040
Fe2 -0.00091 -0.00025 0.00064
Fe3 0.00075 0.00004 0.00081
Fe4 0.00077 0.00089 0.00058
Ni1 -0.00040 -0.00023 0.00025
Ni2 -0.00016 0.00021 0.00073
Ni3 0.00018 0.00029 0.00156
Ni4 -0.00055 -0.00009 0.00000
Zn1 0.01231 0.00702 -0.01041
Zn2 0.00159 0.00073 -0.00269
Zn3 0.00056 0.00050 -0.00603
Zn4 -0.01492 -0.00875 -0.05543
I1 -0.00003 0.00044 -0.00047
I2 -0.00088 -0.00008 -0.00014
I3 -0.00219 0.00196 0.00337
I4 0.00044 0.00008 -0.00083
I5 -0.00058 -0.00013 0.00085
I6 0.00106 -0.00023 -0.00010
I7 -0.00035 -0.00045 0.00035
I8 0.00423 -0.00348 -0.00982
I9 -0.00048 -0.00007 -0.00049
I10 -0.00172 -0.00126 0.00350
I11 -0.00075 -0.00046 -0.00105
I12 0.00062 0.00026 -0.00226
I13 0.00141 -0.00024 -0.00044
I14 0.00047 -0.00019 -0.00021
I15 0.00091 -0.00263 0.00344
I16 -0.00083 -0.00021 -0.00023
I17 0.00031 0.00033 0.00143
I18 -0.00008 0.00023 0.00021
I19 0.00045 0.00019 0.00005
I20 -0.00120 0.00510 -0.00981
I21 -0.00447 -0.00290 -0.00100
I22 0.00607 0.00394 0.08499
I23 0.00030 -0.00039 -0.00032
I24 -0.00031 0.00016 -0.00145

I23 moved by 0.01500 0.00001 0.00000
Fe1 -0.00194 -0.00021 -0.00026
Fe2 -0.00194 -0.00045 -0.00011
Fe3 0.00091 0.00012 0.00008
Fe4 0.00336 -0.00099 0.00030
Ni1 0.01016 0.00310 0.00712
Ni2 -0.00024 0.00014 0.00022
Ni3 0.01061 -0.00276 -0.00621
Ni4 -0.00045 -0.00020 -0.00062
Zn1 0.00107 0.00045 -0.00216
Zn2 0.00116 0.00051 0.00189
Zn3 0.00100 0.00075 -0.00209
Zn4 0.00120 0.00081 0.00196
I1 0.00000 0.00045 -0.00027
I2 0.00014 0.00058 -0.00130
I3 0.00151 0.00089 0.00281
I4 0.02073 0.00014 -0.00056
I5 -0.00130 -0.00008 0.00133
I6 0.00438 -0.00332 0.00714
I7 0.00069 -0.00122 0.00234
I8 0.00168 0.00104 -0.00284
I9 -0.00258 -0.00134 -0.00009
I10 -0.00241 -0.00165 0.00024
I11 0.00286 -0.00894 -0.00014
I12 0.00044 0.00029 -0.00181
I13 0.00130 -0.00022 -0.00044
I14 0.00038 -0.00022 0.00004
I15 0.00175 0.00097 0.00284
I16 0.00282 0.00959 -0.00092
I17 0.00356 0.00366 -0.00469
I18 -0.00331 0.00011 0.00026
I19 0.00029 0.00011 0.00032
I20 0.00163 0.00083 -0.00278
I21 -0.00245 -0.00165 -0.00034
I22 -0.00256 -0.00137 0.00025
I23 -0.05416 0.00004 -0.00041
I24 -0.00031 0.00003 -0.00112

I23 moved by -0.01500 -0.00001 0.00000
Fe1 -0.00120 -0.00022 -0.00022
Fe2 0.00041 -0.00024 0.00001
Fe3 0.00076 0.00010 0.00009
Fe4 -0.00235 0.00234 -0.00044
Ni1 -0.01165 -0.00361 -0.00857
Ni2 -0.00027 0.00013 0.00014
Ni3 -0.00949 0.00288 0.00767
Ni4 -0.00049 -0.00016 -0.00053
Zn1 0.00113 0.00045 -0.00216
Zn2 0.00119 0.00043 0.00206
Zn3 0.00099 0.00077 -0.00211
Zn4 0.00100 0.00074 0.00200
I1 -0.00004 0.00044 -0.00032
I2 -0.00196 -0.00076 0.00167
I3 0.00151 0.00090 0.00283
I4 -0.01991 -0.00002 -0.00062
I5 0.00007 -0.00022 0.00094
I6 -0.00196 0.00308 -0.00589
I7 -0.00142 0.00030 -0.00105
I8 0.00178 0.00101 -0.00273
I9 -0.00269 -0.00132 -0.00008
I10 -0.00240 -0.00164 0.00029
I11 -0.00437 0.00809 -0.00123
I12 0.00049 0.00035 -0.00191
I13 0.00139 -0.00028 -0.00034
I14 0.00056 -0.00020 0.00009
I15 0.00175 0.00096 0.00284
I16 -0.00444 -0.01002 0.00098
I17 -0.00294 -0.00296 0.00813
I18 0.00306 0.00040 0.00046
I19 0.00058 0.00023 0.00047
I20 0.00141 0.00102 -0.00298
I21 -0.00244 -0.00172 -0.00034
I22 -0.00256 -0.00137 0.00016
I23 0.05485 0.00008 0.00182
I24 -0.00036 0.00003 -0.00112

I23 moved by 0.00724 0.01314 -0.00001
Fe1 -0.00171 -0.00038 -0.00030
Fe2 -0.00147 -0.00122 -0.00013
Fe3 0.00086 0.00014 0.00009
Fe4 0.00105 0.01197 -0.00911
Ni1 0.00707 0.00745 0.00687
Ni2 -0.00025 0.00010 0.00017
Ni3 0.00255 0.00500 0.00139
Ni4 -0.00046 -0.00021 -0.00062
Zn1 0.00109 0.00046 -0.00217
Zn2 0.00124 0.00055 0.00193
Zn3 0.00098 0.00074 -0.00212
Zn4 0.00114 0.00072 0.00188
I1 -0.00002 0.00041 -0.00031
I2 0.00002 0.00039 -0.00111
I3 0.00151 0.00090 0.00282
I4 0.01029 -0.00155 -0.00164
I5 -0.00088 -0.00080 0.00128
I6 -0.00066 -0.00234 -0.00002
I7 -0.00040 -0.00067 0.00074
I8 0.00171 0.00099 -0.00282
I9 -0.00261 -0.00136 -0.00007
I10 -0.00240 -0.00164 0.00032
I11 -0.00652 0.00697 -0.00003
I12 0.00043 0.00029 -0.00181
I13 0.00136 -0.00026 -0.00038
I14 0.00042 -0.00027 0.00003
I15 0.00176 0.00097 0.00285
I16 0.00950 0.01839 -0.00002
I17 0.00504 0.00141 -0.00499
I18 -0.00167 0.00534 0.00804
I19 0.00034 0.00117 0.00162
I20 0.00148 0.00107 -0.00279
I21 -0.00243 -0.00163 -0.00033
I22 -0.00257 -0.00136 0.00020
I23 -0.02550 -0.05179 0.00166
I24 -0.00032 0.00006 -0.00111

I23 moved by -0.00724 -0.01314 0.00001
Fe1 -0.00141 -0.00007 -0.00018
Fe2 -0.00007 0.00053 0.00004
Fe3 0.00079 0.00007 0.00008
Fe4 -0.00013 -0.00972 0.00830
Ni1 -0.00854 -0.00793 -0.00830
Ni2 -0.00025 0.00017 0.00019
Ni3 -0.00228 -0.00439 0.00077
Ni4 -0.00048 -0.00014 -0.00054
Zn1 0.00111 0.00044 -0.00214
Zn2 0.00111 0.00039 0.00202
Zn3 0.00102 0.00079 -0.00208
Zn4 0.00106 0.00083 0.00208
I1 -0.00002 0.00047 -0.00028
I2 -0.00185 -0.00056 0.00147
I3 0.00150 0.00089 0.00282
I4 -0.00945 0.00170 0.00048
I5 -0.00033 0.00051 0.00101
I6 0.00310 0.00203 0.00138
I7 -0.00036 -0.00022 0.00048
I8 0.00176 0.00106 -0.00275
I9 -0.00266 -0.00130 -0.00010
I10 -0.00241 -0.00165 0.00021
I11 0.00505 -0.00781 -0.00133
I12 0.00050 0.00035 -0.00191
I13 0.00133 -0.00024 -0.00040
I14 0.00052 -0.00014 0.00010
I15 0.00174 0.00097 0.00283
I16 -0.01116 -0.01885 0.00007
I17 -0.00441 -0.00077 0.00840
I18 0.00145 -0.00491 -0.00747
I19 0.00053 -0.00079 -0.00077
I20 0.00156 0.00077 -0.00297
I21 -0.00245 -0.00174 -0.00035
I22 -0.00255 -0.00137 0.00022
I23 0.02704 0.05063 -0.00024
I24 -0.00034 0.00000 -0.00112

I23 moved by 0.00069 0.00041 0.01498
Fe1 -0.00156 -0.00016 -0.00070
Fe2 -0.00070 -0.00014 0.00277
Fe3 0.00088 0.00023 -0.00017
Fe4 0.00063 -0.01107 0.01234
Ni1 0.00859 0.00508 0.01491
Ni2 -0.00019 0.00012 0.00000
Ni3 -0.00676 0.00467 0.01480
Ni4 -0.00053 -0.00022 -0.00077
Zn1 0.00100 0.00040 -0.00265
Zn2 0.00147 0.00029 0.00141
Zn3 0.00091 0.00070 -0.00259
Zn4 0.00109 0.00113 0.00142
I1 -0.00003 0.00066 -0.00002
I2 -0.00243 -0.00101 0.00219
I3 0.00159 0.00095 0.00301
I4 0.00142 -0.00124 -0.00359
I5 -0.00052 -0.00012 -0.00074
I6 0.00776 -0.00374 0.00916
I7 0.00136 -0.00156 0.00318
I8 0.00163 0.00097 -0.00276
I9 -0.00277 -0.00135 0.00019
I10 -0.00232 -0.00154 0.00060
I11 -0.00035 -0.00031 -0.00316
I12 0.00029 0.00024 -0.00163
I13 0.00152 -0.00033 -0.00020
I14 0.00046 -0.00022 -0.00008
I15 0.00183 0.00102 0.00304
I16 -0.00108 0.00130 -0.00288
I17 -0.00606 -0.00315 0.00991
I18 -0.00035 0.00918 0.01061
I19 0.00039 0.00182 0.00232
I20 0.00132 0.00078 -0.00229
I21 -0.00252 -0.00180 -0.00007
I22 -0.00243 -0.00134 0.00054
I23 -0.00321 -0.00025 -0.06700
I24 -0.00034 0.00002 -0.00106

I23 moved by -0.00069 -0.00041 -0.01498
Fe1 -0.00158 -0.00028 0.00021
Fe2 -0.00083 -0.00056 -0.00285
Fe3 0.00078 -0.00001 0.00034
Fe4 0.00037 0.01300 -0.01266
Ni1 -0.00988 -0.00547 -0.01606
Ni2 -0.00031 0.00015 0.00036
Ni3 0.00753 -0.00436 -0.01295
Ni4 -0.00041 -0.00013 -0.00038
Zn1 0.00120 0.00050 -0.00168
Zn2 0.00088 0.00066 0.00254
Zn3 0.00109 0.00082 -0.00163
Zn4 0.00112 0.00041 0.00254
I1 -0.00004 0.00023 -0.00048
I2 0.00056 0.00076 -0.00174
I3 0.00142 0.00085 0.00264
I4 -0.00056 0.00138 0.00247
I5 -0.00071 -0.00017 0.00302
I6 -0.00549 0.00354 -0.00801
I7 -0.00206 0.00058 -0.00179
I8 0.00183 0.00109 -0.00280
I9 -0.00251 -0.00131 -0.00035
I10 -0.00248 -0.00175 -0.00006
I11 -0.00116 -0.00055 0.00175
I12 0.00065 0.00046 -0.00212
I13 0.00120 -0.00015 -0.00062
I14 0.00050 -0.00019 0.00017
I15 0.00167 0.00092 0.00265
I16 -0.00056 -0.00170 0.00289
I17 0.00682 0.00395 -0.00658
I18 0.00009 -0.00895 -0.01028
I19 0.00051 -0.00139 -0.00150
I20 0.00172 0.00106 -0.00347
I21 -0.00236 -0.00158 -0.00060
I22 -0.00269 -0.00139 -0.00013
I23 0.00406 -0.00044 0.06832
I24 -0.00035 0.00004 -0.00114

I24 moved by 0.01500 0.00001 0.00000
Fe1 -0.00271 -0.00032 -0.00020
Fe2 -0.00055 -0.00034 -0.00005
Fe3 0.00369 -0.00134 -0.00033
Fe4 0.00030 0.00070 -0.00010
Ni1 -0.00034 0.00010 -0.00045
Ni2 0.00908 -0.00225 0.00641
Ni3 0.00015 0.00018 0.00114
Ni4 0.01001 0.00287 -0.00796
Zn1 0.00122 0.00028 -0.00212
Zn2 0.00124 0.00048 0.00202
Zn3 0.00092 0.00084 -0.00205
Zn4 0.00110 0.00079 0.00198
I1 0.02034 0.00048 -0.00025
I2 0.00235 0.00323 0.00652
I3 0.00138 0.00091 0.00290
I4 0.00043 0.00007 -0.00059
I5 -0.00058 -0.00015 0.00114
I6 0.00121 -0.00017 0.00059
I7 0.00286 -0.00361 -0.00575
I8 0.00173 0.00103 -0.00279
I9 -0.00268 -0.00132 -0.00004
I10 -0.00235 -0.00165 0.00009
I11 -0.00080 -0.00043 -0.00088
I12 0.00415 -0.00826 -0.00242
I13 0.00497 0.00956 0.00057
I14 -0.00019 -0.00013 -0.00009
I15 0.00281 0.00183 0.00479
I16 -0.00081 -0.00019 0.00025
I17 0.00030 0.00034 0.00180
I18 -0.00016 0.00022 0.00033
I19 -0.00259 0.00011 0.00047
I20 0.00153 0.00090 -0.00291
I21 -0.00244 -0.00170 -0.00031
I22 -0.00248 -0.00131 0.00018
I23 0.00037 -0.00042 0.00003
I24 -0.05346 -0.00133 -0.00193

I24 moved by -0.01500 -0.00001 0.00000
Fe1 -0.00043 -0.00013 -0.00027
Fe2 -0.00099 -0.00036 -0.00006
Fe3 -0.00205 0.00163 0.00054
Fe4 0.00069 0.00073 -0.00009
Ni1 -0.00033 -0.00014 -0.00031
Ni2 -0.01037 0.00296 -0.00671
Ni3 0.00016 0.00040 0.00100
Ni4 -0.01017 -0.00277 0.00616
Zn1 0.00098 0.00061 -0.00220
Zn2 0.00111 0.00047 0.00192
Zn3 0.00107 0.00069 -0.00215
Zn4 0.00110 0.00076 0.00199
I1 -0.02041 0.00044 -0.00035
I2 -0.00419 -0.00346 -0.00622
I3 0.00163 0.00089 0.00274
I4 0.00040 0.00009 -0.00054
I5 -0.00064 -0.00014 0.00113
I6 0.00120 -0.00012 0.00072
I7 -0.00362 0.00263 0.00698
I8 0.00173 0.00102 -0.00278
I9 -0.00259 -0.00134 -0.00013
I10 -0.00246 -0.00164 0.00044
I11 -0.00070 -0.00040 -0.00049
I12 -0.00318 0.00895 -0.00134
I13 -0.00225 -0.01002 -0.00140
I14 0.00116 -0.00028 0.00018
I15 0.00070 0.00013 0.00093
I16 -0.00080 -0.00023 -0.00018
I17 0.00030 0.00032 0.00171
I18 -0.00009 0.00022 0.00029
I19 0.00348 0.00018 0.00040
I20 0.00151 0.00094 -0.00285
I21 -0.00244 -0.00167 -0.00037
I22 -0.00264 -0.00143 0.00023
I23 0.00032 -0.00043 0.00003
I24 0.05278 0.00049 0.00104

I24 moved by 0.00724 0.01314 -0.00001
Fe1 -0.00224 -0.00109 -0.00017
Fe2 -0.00066 -0.00017 -0.00002
Fe3 0.00143 0.00979 0.00804
Fe4 0.00041 0.00077 0.00000
Ni1 -0.00026 -0.00008 -0.00043
Ni2 0.00236 0.00471 -0.00019
Ni3 0.00007 0.00012 0.00109
Ni4 0.00691 0.00730 -0.00773
Zn1 0.00111 0.00046 -0.00209
Zn2 0.00120 0.00047 0.00203
Zn3 0.00095 0.00085 -0.00204
Zn4 0.00111 0.00081 0.00202
I1 0.00991 -0.00119 0.00080
I2 0.00382 0.00109 0.00680
I3 0.00145 0.00077 0.00291
I4 0.00043 0.00004 -0.00041
I5 -0.00059 -0.00013 0.00113
I6 0.00118 -0.00017 0.00064
I7 -0.00208 -0.00253 0.00126
I8 0.00173 0.00103 -0.00280
I9 -0.00264 -0.00133 -0.00008
I10 -0.00234 -0.00160 0.00019
I11 -0.00078 -0.00043 -0.00088
I12 -0.00536 0.00780 -0.00258
I13 0.01164 0.01835 -0.00027
I14 0.00021 -0.00084 -0.00005
I15 0.00293 0.00134 0.00460
I16 -0.00079 -0.00020 0.00003
I17 0.00031 0.00031 0.00179
I18 -0.00014 0.00024 0.00026
I19 -0.00104 0.00529 -0.00719
I20 0.00152 0.00092 -0.00292
I21 -0.00245 -0.00171 -0.00031
I22 -0.00255 -0.00134 0.00008
I23 0.00036 -0.00039 0.00002
I24 -0.02712 -0.04924 -0.00352

I24 moved by -0.00724 -0.01314 0.00001
Fe1 -0.00089 0.00064 -0.00030
Fe2 -0.00087 -0.00052 -0.00008
Fe3 0.00031 -0.01035 -0.00848
Fe4 0.00058 0.00067 -0.00019
Ni1 -0.00042 0.00005 -0.00034
Ni2 -0.00283 -0.00447 0.00057
Ni3 0.00024 0.00046 0.00105
Ni4 -0.00709 -0.00722 0.00594
Zn1 0.00110 0.00044 -0.00223
Zn2 0.00115 0.00048 0.00193
Zn3 0.00105 0.00068 -0.00216
Zn4 0.00109 0.00074 0.00195
I1 -0.00997 0.00209 -0.00140
I2 -0.00567 -0.00124 -0.00653
I3 0.00156 0.00102 0.00273
I4 0.00040 0.00011 -0.00074
I5 -0.00062 -0.00016 0.00115
I6 0.00123 -0.00011 0.00066
I7 0.00130 0.00164 0.00005
I8 0.00173 0.00102 -0.00277
I9 -0.00263 -0.00133 -0.00009
I10 -0.00246 -0.00169 0.00033
I11 -0.00071 -0.00040 -0.00048
I12 0.00628 -0.00713 -0.00116
I13 -0.00891 -0.01882 -0.00054
I14 0.00073 0.00044 0.00018
I15 0.00059 0.00059 0.00111
I16 -0.00081 -0.00022 0.00006
I17 0.00028 0.00034 0.00171
I18 -0.00011 0.00020 0.00037
I19 0.00189 -0.00492 0.00793
I20 0.00152 0.00092 -0.00284
I21 -0.00244 -0.00166 -0.00036
I22 -0.00258 -0.00139 0.00033
I23 0.00033 -0.00046 0.00004
I24 0.02566 0.04958 0.00260

I24 moved by 0.00069 0.00041 0.01498
Fe1 -0.00177 -0.00050 0.00270
Fe2 -0.00078 -0.00035 -0.00047
Fe3 0.00083 0.01179 0.01298
Fe4 0.00045 0.00067 -0.00046
Ni1 -0.00030 0.00001 -0.00073
Ni2 0.00709 -0.00400 0.01423
Ni3 0.00013 0.00028 0.00074
Ni4 -0.00743 -0.00410 0.01338
Zn1 0.00143 0.00010 -0.00247
Zn2 0.00116 0.00051 0.00146
Zn3 0.00083 0.00124 -0.00242
Zn4 0.00113 0.00075 0.00147
I1 0.00075 0.00166 -0.00337
I2 0.00602 0.00372 0.00908
I3 0.00152 0.00091 0.00270
I4 0.00044 0.00005 -0.00032
I5 -0.00061 -0.00013 0.00127
I6 0.00120 -0.00012 0.00087
I7 -0.00672 0.00277 0.00850
I8 0.00165 0.00098 -0.00260
I9 -0.00277 -0.00134 0.00019
I10 -0.00212 -0.00162 0.00064
I11 -0.00072 -0.00040 -0.00048
I12 -0.00015 0.00017 -0.00475
I13 0.00240 -0.00015 -0.00334
I14 0.00025 -0.00026 -0.00182
I15 0.00376 0.00205 0.00573
I16 -0.00083 -0.00020 0.00026
I17 0.00035 0.00036 0.00197
I18 -0.00014 0.00019 0.00047
I19 0.00040 -0.00830 0.00995
I20 0.00143 0.00087 -0.00261
I21 -0.00252 -0.00181 -0.00005
I22 -0.00242 -0.00112 0.00052
I23 0.00035 -0.00042 0.00008
I24 -0.00429 -0.00425 -0.06329

I24 moved by -0.00069 -0.00041 -0.01498
Fe1 -0.00136 0.00005 -0.00316
Fe2 -0.00076 -0.00034 0.00035
Fe3 0.00083 -0.01216 -0.01302
Fe4 0.00054 0.00077 0.00027
Ni1 -0.00037 -0.00004 -0.00004
Ni2 -0.00813 0.00457 -0.01423
Ni3 0.00018 0.00030 0.00139
Ni4 0.00692 0.00400 -0.01478
Zn1 0.00078 0.00079 -0.00184
Zn2 0.00119 0.00044 0.00248
Zn3 0.00117 0.00031 -0.00179
Zn4 0.00107 0.00080 0.00249
I1 -0.00080 -0.00075 0.00279
I2 -0.00804 -0.00403 -0.00892
I3 0.00148 0.00089 0.00295
I4 0.00041 0.00010 -0.00078
I5 -0.00061 -0.00015 0.00100
I6 0.00124 -0.00015 0.00047
I7 0.00612 -0.00380 -0.00741
I8 0.00181 0.00107 -0.00297
I9 -0.00250 -0.00132 -0.00035
I10 -0.00268 -0.00167 -0.00009
I11 -0.00079 -0.00045 -0.00090
I12 0.00111 0.00050 0.00092
I13 0.00030 -0.00032 0.00250
I14 0.00071 -0.00014 0.00190
I15 -0.00019 -0.00008 0.00006
I16 -0.00080 -0.00023 -0.00020
I17 0.00026 0.00032 0.00156
I18 -0.00013 0.00025 0.00012
I19 0.00050 0.00885 -0.00940
I20 0.00161 0.00097 -0.00314
I21 -0.00237 -0.00157 -0.00062
I22 -0.00270 -0.00161 -0.00009
I23 0.00035 -0.00044 -0.00001
I24 0.00365 0.00428 0.06249
```

### The stretched cell

Its vectors, as rows in Å, are:

```
 8.0510   0.0057  -0.0021
 3.8867   7.0595  -0.0024
 0.9795   0.5807  21.6046
```

It returned this stress in GPa, positive in tension:

```
0.1428  0.0017  0.0002
0.0017  0.1386  0.0003
0.0002  0.0003  0.1348
```

So its pressure is -0.1392 GPa from the relaxed cell's 0.0005, at a volume +1.20% from it. The largest force left on an atom is 3.4 meV/Å. Its displaced cells returned these forces in eV/Å, with the shifts in Å:

```
at rest
Fe1 -0.00155 -0.00021 -0.00024
Fe2 -0.00075 -0.00035 -0.00007
Fe3 0.00081 0.00010 0.00011
Fe4 0.00047 0.00071 -0.00013
Ni1 -0.00034 0.00001 -0.00037
Ni2 -0.00027 0.00013 0.00022
Ni3 0.00015 0.00030 0.00105
Ni4 -0.00048 -0.00018 -0.00056
Zn1 0.00120 0.00050 -0.00230
Zn2 0.00124 0.00052 0.00208
Zn3 0.00107 0.00081 -0.00223
Zn4 0.00116 0.00082 0.00209
I1 -0.00004 0.00049 -0.00010
I2 -0.00091 -0.00009 0.00015
I3 0.00144 0.00086 0.00278
I4 0.00044 0.00003 -0.00044
I5 -0.00059 -0.00014 0.00080
I6 0.00121 -0.00009 0.00055
I7 -0.00036 -0.00048 0.00062
I8 0.00168 0.00096 -0.00273
I9 -0.00267 -0.00131 0.00044
I10 -0.00243 -0.00167 -0.00016
I11 -0.00075 -0.00041 -0.00067
I12 0.00047 0.00034 -0.00167
I13 0.00135 -0.00023 -0.00030
I14 0.00050 -0.00024 -0.00004
I15 0.00169 0.00090 0.00278
I16 -0.00079 -0.00024 0.00006
I17 0.00029 0.00040 0.00153
I18 -0.00012 0.00028 0.00012
I19 0.00046 0.00013 0.00028
I20 0.00145 0.00088 -0.00283
I21 -0.00246 -0.00170 0.00012
I22 -0.00260 -0.00136 -0.00031
I23 0.00036 -0.00047 0.00014
I24 -0.00033 0.00002 -0.00078

Fe1 moved by 0.01500 0.00001 0.00000
Fe1 -0.06364 -0.00285 0.00705
Fe2 -0.00042 -0.00030 -0.00010
Fe3 0.01859 0.00039 0.00017
Fe4 0.00011 0.00068 -0.00015
Ni1 -0.00030 0.00025 -0.00051
Ni2 -0.00041 0.00945 0.00699
Ni3 0.00018 0.00002 0.00110
Ni4 0.00040 -0.00837 -0.00478
Zn1 0.00112 0.00091 -0.00205
Zn2 0.00114 0.00043 0.00186
Zn3 0.00171 0.00071 -0.00218
Zn4 0.00105 0.00078 0.00206
I1 0.00292 -0.00048 -0.00011
I2 0.01197 0.00666 -0.01472
I3 0.00130 0.00068 0.00273
I4 0.00050 0.00002 -0.00042
I5 -0.00060 -0.00014 0.00081
I6 0.00120 -0.00007 0.00042
I7 0.00693 -0.00483 0.00972
I8 0.00170 0.00093 -0.00264
I9 -0.00262 -0.00134 0.00044
I10 -0.00249 -0.00155 -0.00005
I11 -0.00079 -0.00039 -0.00073
I12 0.01229 0.00629 -0.01531
I13 0.00961 -0.00541 0.00978
I14 -0.00065 -0.00038 -0.00017
I15 0.00139 0.00101 0.00236
I16 -0.00075 -0.00026 0.00013
I17 0.00028 0.00037 0.00171
I18 -0.00011 0.00028 0.00014
I19 0.00339 -0.00074 0.00030
I20 0.00144 0.00091 -0.00278
I21 -0.00250 -0.00166 -0.00002
I22 -0.00248 -0.00143 -0.00027
I23 0.00004 -0.00044 0.00016
I24 -0.00147 -0.00013 -0.00093

Fe1 moved by -0.01500 -0.00001 0.00000
Fe1 0.06052 0.00243 -0.00753
Fe2 -0.00108 -0.00040 -0.00004
Fe3 -0.01696 -0.00020 0.00004
Fe4 0.00082 0.00073 -0.00010
Ni1 -0.00038 -0.00023 -0.00023
Ni2 -0.00014 -0.00919 -0.00656
Ni3 0.00012 0.00058 0.00100
Ni4 -0.00136 0.00802 0.00367
Zn1 0.00128 0.00009 -0.00255
Zn2 0.00135 0.00062 0.00231
Zn3 0.00043 0.00091 -0.00227
Zn4 0.00126 0.00086 0.00213
I1 -0.00297 0.00135 -0.00016
I2 -0.01309 -0.00629 0.01428
I3 0.00158 0.00103 0.00282
I4 0.00038 0.00003 -0.00046
I5 -0.00058 -0.00015 0.00079
I6 0.00122 -0.00011 0.00068
I7 -0.00824 0.00428 -0.00905
I8 0.00166 0.00099 -0.00282
I9 -0.00271 -0.00129 0.00045
I10 -0.00237 -0.00179 -0.00027
I11 -0.00072 -0.00044 -0.00060
I12 -0.01206 -0.00613 0.01271
I13 -0.00628 0.00451 -0.00981
I14 0.00165 -0.00009 0.00009
I15 0.00200 0.00080 0.00320
I16 -0.00082 -0.00023 -0.00001
I17 0.00031 0.00042 0.00136
I18 -0.00014 0.00028 0.00011
I19 -0.00249 0.00112 0.00033
I20 0.00146 0.00085 -0.00288
I21 -0.00242 -0.00175 0.00026
I22 -0.00272 -0.00129 -0.00035
I23 0.00069 -0.00050 0.00011
I24 0.00082 0.00016 -0.00063

Fe1 moved by 0.00723 0.01314 0.00000
Fe1 -0.03377 -0.05634 0.00635
Fe2 -0.00057 -0.00009 -0.00011
Fe3 0.00953 -0.00484 0.00743
Fe4 0.00027 0.00082 -0.00007
Ni1 -0.00014 -0.00009 -0.00052
Ni2 0.00722 0.01410 0.00120
Ni3 -0.00001 -0.00006 0.00101
Ni4 -0.00708 0.00443 -0.00464
Zn1 0.00139 0.00108 -0.00227
Zn2 0.00116 0.00045 0.00200
Zn3 0.00141 0.00054 -0.00201
Zn4 0.00104 0.00078 0.00187
I1 -0.00021 0.01201 0.01084
I2 0.01145 0.00858 -0.01537
I3 0.00122 0.00083 0.00275
I4 0.00047 0.00005 -0.00034
I5 -0.00059 -0.00014 0.00082
I6 0.00121 -0.00008 0.00058
I7 -0.00007 0.00252 0.00003
I8 0.00166 0.00098 -0.00263
I9 -0.00265 -0.00136 0.00032
I10 -0.00243 -0.00152 -0.00010
I11 -0.00073 -0.00043 -0.00073
I12 0.01160 0.00837 -0.01588
I13 0.00155 0.00283 -0.00089
I14 -0.00014 -0.00112 -0.00031
I15 0.00161 0.00063 0.00239
I16 -0.00080 -0.00025 0.00006
I17 0.00026 0.00038 0.00171
I18 -0.00011 0.00027 0.00000
I19 0.00056 0.01040 0.01023
I20 0.00146 0.00086 -0.00277
I21 -0.00247 -0.00166 0.00013
I22 -0.00253 -0.00147 -0.00020
I23 0.00021 -0.00059 0.00020
I24 -0.00097 -0.00088 -0.00107

Fe1 moved by -0.00723 -0.01314 0.00000
Fe1 0.03066 0.05590 -0.00683
Fe2 -0.00093 -0.00062 -0.00003
Fe3 -0.00790 0.00503 -0.00722
Fe4 0.00066 0.00059 -0.00019
Ni1 -0.00054 0.00011 -0.00023
Ni2 -0.00776 -0.01384 -0.00077
Ni3 0.00031 0.00066 0.00110
Ni4 0.00613 -0.00478 0.00353
Zn1 0.00100 -0.00008 -0.00233
Zn2 0.00133 0.00060 0.00217
Zn3 0.00073 0.00108 -0.00244
Zn4 0.00128 0.00086 0.00233
I1 0.00004 -0.01020 -0.01040
I2 -0.01243 -0.00835 0.01487
I3 0.00165 0.00089 0.00280
I4 0.00040 0.00000 -0.00054
I5 -0.00059 -0.00015 0.00079
I6 0.00121 -0.00009 0.00053
I7 -0.00056 -0.00357 0.00128
I8 0.00170 0.00094 -0.00283
I9 -0.00268 -0.00126 0.00056
I10 -0.00243 -0.00182 -0.00023
I11 -0.00077 -0.00040 -0.00060
I12 -0.01150 -0.00809 0.01333
I13 0.00107 -0.00321 0.00021
I14 0.00115 0.00063 0.00023
I15 0.00178 0.00117 0.00318
I16 -0.00078 -0.00024 0.00007
I17 0.00032 0.00041 0.00135
I18 -0.00014 0.00029 0.00024
I19 0.00046 -0.01093 -0.01028
I20 0.00144 0.00090 -0.00289
I21 -0.00245 -0.00175 0.00012
I22 -0.00268 -0.00125 -0.00042
I23 0.00052 -0.00035 0.00007
I24 0.00031 0.00092 -0.00049

Fe1 moved by 0.00068 0.00040 0.01498
Fe1 0.00282 0.00148 -0.05807
Fe2 -0.00072 -0.00033 0.00064
Fe3 0.00164 0.00824 -0.01251
Fe4 0.00056 0.00057 0.00066
Ni1 -0.00018 0.00010 0.00035
Ni2 0.00602 -0.00352 -0.01120
Ni3 -0.00003 0.00043 0.00176
Ni4 -0.00527 -0.00313 -0.00981
Zn1 0.00156 0.00040 -0.00118
Zn2 0.00105 0.00044 0.00312
Zn3 0.00116 0.00118 -0.00110
Zn4 0.00099 0.00069 0.00314
I1 -0.00029 0.01098 0.01300
I2 -0.01156 -0.00662 0.01648
I3 0.00116 0.00069 0.00248
I4 0.00044 0.00003 -0.00069
I5 -0.00060 -0.00017 0.00053
I6 0.00117 -0.00007 0.00014
I7 0.00690 -0.00549 0.01355
I8 0.00186 0.00107 -0.00317
I9 -0.00247 -0.00116 -0.00022
I10 -0.00258 -0.00187 -0.00077
I11 -0.00079 -0.00043 -0.00094
I12 -0.01033 -0.00626 0.01467
I13 0.00933 -0.00561 0.01299
I14 0.00053 -0.00021 0.00283
I15 0.00150 0.00079 0.00243
I16 -0.00081 -0.00024 -0.00019
I17 0.00029 0.00041 0.00112
I18 -0.00013 0.00024 -0.00026
I19 0.00021 0.00987 0.01308
I20 0.00163 0.00099 -0.00325
I21 -0.00223 -0.00161 -0.00054
I22 -0.00285 -0.00140 -0.00093
I23 0.00033 -0.00053 -0.00030
I24 -0.00034 0.00005 0.00216

Fe1 moved by -0.00068 -0.00040 -0.01498
Fe1 -0.00594 -0.00191 0.05760
Fe2 -0.00079 -0.00038 -0.00078
Fe3 -0.00001 -0.00805 0.01273
Fe4 0.00038 0.00084 -0.00091
Ni1 -0.00050 -0.00008 -0.00110
Ni2 -0.00657 0.00379 0.01163
Ni3 0.00033 0.00017 0.00035
Ni4 0.00432 0.00277 0.00869
Zn1 0.00084 0.00059 -0.00343
Zn2 0.00143 0.00061 0.00105
Zn3 0.00097 0.00044 -0.00335
Zn4 0.00132 0.00094 0.00105
I1 0.00020 -0.00945 -0.01296
I2 0.01019 0.00673 -0.01638
I3 0.00171 0.00103 0.00308
I4 0.00044 0.00002 -0.00020
I5 -0.00059 -0.00012 0.00107
I6 0.00124 -0.00011 0.00097
I7 -0.00806 0.00480 -0.01257
I8 0.00150 0.00085 -0.00230
I9 -0.00286 -0.00147 0.00110
I10 -0.00228 -0.00147 0.00045
I11 -0.00072 -0.00039 -0.00040
I12 0.01081 0.00666 -0.01780
I13 -0.00617 0.00488 -0.01335
I14 0.00048 -0.00027 -0.00290
I15 0.00189 0.00101 0.00314
I16 -0.00077 -0.00025 0.00031
I17 0.00030 0.00038 0.00195
I18 -0.00012 0.00032 0.00051
I19 0.00073 -0.01015 -0.01275
I20 0.00128 0.00078 -0.00240
I21 -0.00269 -0.00180 0.00078
I22 -0.00236 -0.00133 0.00030
I23 0.00039 -0.00041 0.00057
I24 -0.00032 -0.00001 -0.00374

Fe2 moved by 0.01500 0.00001 0.00000
Fe1 -0.00122 -0.00019 -0.00022
Fe2 -0.06236 -0.00292 -0.00727
Fe3 0.00046 0.00007 0.00016
Fe4 0.01821 0.00100 -0.00020
Ni1 0.00054 -0.00817 0.00386
Ni2 -0.00025 -0.00011 0.00003
Ni3 0.00002 0.00959 -0.00571
Ni4 -0.00045 0.00007 -0.00029
Zn1 0.00110 0.00045 -0.00226
Zn2 0.00116 0.00093 0.00184
Zn3 0.00096 0.00072 -0.00200
Zn4 0.00179 0.00072 0.00205
I1 -0.00023 0.00050 -0.00012
I2 -0.00091 0.00006 0.00048
I3 0.00146 0.00083 0.00268
I4 0.00335 -0.00085 -0.00048
I5 -0.00173 -0.00029 0.00095
I6 0.00941 -0.00525 -0.00952
I7 -0.00028 -0.00064 0.00027
I8 0.00137 0.00107 -0.00231
I9 -0.00255 -0.00139 0.00040
I10 -0.00239 -0.00170 -0.00016
I11 0.01184 0.00619 0.01397
I12 0.00046 0.00044 -0.00167
I13 0.00136 -0.00034 -0.00033
I14 0.00055 -0.00024 -0.00005
I15 0.00168 0.00093 0.00274
I16 0.00622 -0.00446 -0.00887
I17 0.01206 0.00630 0.01514
I18 0.00284 -0.00070 0.00012
I19 0.00032 0.00015 0.00025
I20 0.00131 0.00071 -0.00278
I21 -0.00252 -0.00158 0.00001
I22 -0.00264 -0.00132 -0.00017
I23 -0.00082 -0.00061 0.00026
I24 -0.00012 0.00002 -0.00080

Fe2 moved by -0.01500 -0.00001 0.00000
Fe1 -0.00188 -0.00023 -0.00026
Fe2 0.06082 0.00223 0.00715
Fe3 0.00117 0.00012 0.00005
Fe4 -0.01728 0.00041 -0.00006
Ni1 -0.00122 0.00819 -0.00460
Ni2 -0.00030 0.00037 0.00040
Ni3 0.00029 -0.00899 0.00781
Ni4 -0.00051 -0.00042 -0.00083
Zn1 0.00130 0.00054 -0.00234
Zn2 0.00132 0.00012 0.00233
Zn3 0.00118 0.00090 -0.00246
Zn4 0.00052 0.00092 0.00214
I1 0.00016 0.00049 -0.00008
I2 -0.00090 -0.00024 -0.00017
I3 0.00142 0.00089 0.00287
I4 -0.00250 0.00102 -0.00048
I5 0.00055 -0.00001 0.00066
I6 -0.00637 0.00463 0.01005
I7 -0.00043 -0.00033 0.00096
I8 0.00199 0.00086 -0.00315
I9 -0.00278 -0.00124 0.00048
I10 -0.00248 -0.00164 -0.00017
I11 -0.01265 -0.00648 -0.01456
I12 0.00048 0.00025 -0.00166
I13 0.00135 -0.00012 -0.00027
I14 0.00044 -0.00024 -0.00004
I15 0.00170 0.00087 0.00283
I16 -0.00840 0.00440 0.00955
I17 -0.01217 -0.00604 -0.01281
I18 -0.00306 0.00114 0.00019
I19 0.00061 0.00011 0.00031
I20 0.00159 0.00106 -0.00287
I21 -0.00240 -0.00182 0.00023
I22 -0.00257 -0.00141 -0.00045
I23 0.00154 -0.00032 0.00001
I24 -0.00053 0.00002 -0.00076

Fe2 moved by 0.00723 0.01314 0.00000
Fe1 -0.00135 0.00004 -0.00022
Fe2 -0.03268 -0.05673 -0.00611
Fe3 0.00062 0.00021 -0.00001
Fe4 0.00916 -0.00419 -0.00743
Ni1 -0.00694 0.00461 0.00369
Ni2 -0.00041 -0.00015 0.00024
Ni3 0.00766 0.01424 0.00005
Ni4 -0.00029 -0.00019 -0.00028
Zn1 0.00108 0.00045 -0.00207
Zn2 0.00144 0.00110 0.00206
Zn3 0.00098 0.00074 -0.00214
Zn4 0.00149 0.00055 0.00189
I1 -0.00014 0.00055 -0.00014
I2 -0.00085 -0.00011 0.00049
I3 0.00142 0.00088 0.00267
I4 0.00048 0.01045 -0.01062
I5 -0.00123 -0.00103 0.00109
I6 0.00140 0.00295 0.00114
I7 -0.00035 -0.00063 0.00053
I8 0.00160 0.00069 -0.00234
I9 -0.00259 -0.00142 0.00033
I10 -0.00241 -0.00172 -0.00005
I11 0.01133 0.00807 0.01459
I12 0.00053 0.00030 -0.00168
I13 0.00128 -0.00039 -0.00031
I14 0.00053 -0.00024 -0.00005
I15 0.00171 0.00088 0.00273
I16 -0.00054 0.00271 0.00064
I17 0.01137 0.00839 0.01571
I18 -0.00031 0.01195 -0.01093
I19 0.00037 0.00023 0.00001
I20 0.00123 0.00085 -0.00280
I21 -0.00246 -0.00156 0.00006
I22 -0.00262 -0.00131 -0.00032
I23 -0.00029 -0.00138 0.00041
I24 -0.00022 0.00018 -0.00080

Fe2 moved by -0.00723 -0.01314 0.00000
Fe1 -0.00175 -0.00046 -0.00026
Fe2 0.03117 0.05601 0.00598
Fe3 0.00101 -0.00001 0.00022
Fe4 -0.00823 0.00560 0.00717
Ni1 0.00626 -0.00459 -0.00444
Ni2 -0.00013 0.00041 0.00019
Ni3 -0.00736 -0.01365 0.00206
Ni4 -0.00066 -0.00016 -0.00083
Zn1 0.00131 0.00054 -0.00254
Zn2 0.00105 -0.00005 0.00211
Zn3 0.00116 0.00088 -0.00231
Zn4 0.00082 0.00109 0.00230
I1 0.00007 0.00044 -0.00005
I2 -0.00097 -0.00006 -0.00018
I3 0.00145 0.00084 0.00288
I4 0.00050 -0.01121 0.01036
I5 0.00004 0.00075 0.00051
I6 0.00093 -0.00305 0.00006
I7 -0.00036 -0.00034 0.00070
I8 0.00176 0.00123 -0.00313
I9 -0.00275 -0.00121 0.00056
I10 -0.00245 -0.00162 -0.00028
I11 -0.01201 -0.00849 -0.01514
I12 0.00040 0.00038 -0.00166
I13 0.00143 -0.00007 -0.00029
I14 0.00047 -0.00024 -0.00003
I15 0.00168 0.00092 0.00284
I16 -0.00096 -0.00328 -0.00060
I17 -0.01161 -0.00800 -0.01343
I18 -0.00004 -0.01056 0.01054
I19 0.00056 0.00004 0.00055
I20 0.00167 0.00091 -0.00286
I21 -0.00246 -0.00185 0.00019
I22 -0.00259 -0.00141 -0.00030
I23 0.00103 0.00043 -0.00014
I24 -0.00043 -0.00014 -0.00076

Fe2 moved by 0.00068 0.00040 0.01498
Fe1 -0.00157 -0.00023 0.00047
Fe2 -0.01083 -0.00510 -0.05882
Fe3 0.00072 0.00016 0.00089
Fe4 0.00124 -0.00769 -0.01323
Ni1 0.00408 0.00275 -0.00911
Ni2 -0.00018 0.00008 0.00094
Ni3 -0.00568 0.00535 -0.01081
Ni4 -0.00054 -0.00019 0.00020
Zn1 0.00136 0.00061 -0.00125
Zn2 0.00089 0.00068 0.00319
Zn3 0.00124 0.00089 -0.00117
Zn4 0.00112 0.00043 0.00320
I1 -0.00005 0.00060 -0.00045
I2 -0.00088 -0.00011 -0.00007
I3 0.00126 0.00075 0.00232
I4 0.00088 -0.00979 0.01199
I5 -0.00069 -0.00023 0.00377
I6 -0.00583 0.00492 0.01308
I7 -0.00036 -0.00051 0.00042
I8 0.00185 0.00106 -0.00304
I9 -0.00241 -0.00129 -0.00018
I10 -0.00262 -0.00183 -0.00081
I11 0.01176 0.00726 0.01760
I12 0.00043 0.00030 -0.00204
I13 0.00143 -0.00029 -0.00068
I14 0.00050 -0.00021 -0.00045
I15 0.00152 0.00079 0.00237
I16 -0.00783 0.00481 0.01261
I17 0.01196 0.00752 0.01931
I18 0.00030 -0.00922 0.01243
I19 0.00045 0.00013 0.00008
I20 0.00170 0.00104 -0.00312
I21 -0.00232 -0.00149 -0.00050
I22 -0.00284 -0.00145 -0.00096
I23 0.00024 -0.00057 0.00300
I24 -0.00031 0.00005 -0.00117

Fe2 moved by -0.00068 -0.00040 -0.01498
Fe1 -0.00153 -0.00019 -0.00095
Fe2 0.00931 0.00439 0.05868
Fe3 0.00090 0.00004 -0.00067
Fe4 -0.00031 0.00911 0.01297
Ni1 -0.00476 -0.00273 0.00837
Ni2 -0.00036 0.00018 -0.00051
Ni3 0.00598 -0.00475 0.01291
Ni4 -0.00041 -0.00017 -0.00132
Zn1 0.00104 0.00039 -0.00336
Zn2 0.00160 0.00036 0.00098
Zn3 0.00090 0.00072 -0.00328
Zn4 0.00119 0.00122 0.00099
I1 -0.00002 0.00039 0.00026
I2 -0.00094 -0.00007 0.00038
I3 0.00161 0.00096 0.00324
I4 0.00000 0.00939 -0.01270
I5 -0.00050 -0.00007 -0.00215
I6 0.00862 -0.00531 -0.01215
I7 -0.00035 -0.00046 0.00082
I8 0.00151 0.00086 -0.00243
I9 -0.00292 -0.00134 0.00106
I10 -0.00224 -0.00151 0.00048
I11 -0.01261 -0.00768 -0.01855
I12 0.00050 0.00039 -0.00130
I13 0.00127 -0.00018 0.00008
I14 0.00050 -0.00027 0.00036
I15 0.00187 0.00101 0.00320
I16 0.00587 -0.00509 -0.01230
I17 -0.01203 -0.00713 -0.01663
I18 -0.00055 0.01023 -0.01236
I19 0.00048 0.00013 0.00048
I20 0.00120 0.00072 -0.00254
I21 -0.00260 -0.00192 0.00074
I22 -0.00237 -0.00127 0.00034
I23 0.00049 -0.00037 -0.00275
I24 -0.00034 -0.00001 -0.00039

Fe3 moved by 0.01500 0.00001 0.00000
Fe1 0.01622 -0.00006 -0.00021
Fe2 -0.00111 -0.00038 -0.00014
Fe3 -0.06269 -0.00505 0.01046
Fe4 0.00079 0.00075 -0.00021
Ni1 -0.00031 -0.00027 -0.00036
Ni2 0.00067 -0.00801 -0.00403
Ni3 0.00019 0.00054 0.00087
Ni4 -0.00063 0.00924 0.00618
Zn1 0.00127 0.00011 -0.00273
Zn2 0.00137 0.00062 0.00214
Zn3 0.00037 0.00090 -0.00243
Zn4 0.00128 0.00088 0.00196
I1 -0.00121 0.00033 -0.00019
I2 0.00642 -0.00444 0.00929
I3 0.00157 0.00107 0.00287
I4 0.00013 0.00006 -0.00040
I5 -0.00058 -0.00014 0.00084
I6 0.00119 -0.00011 0.00075
I7 0.01366 0.00704 -0.01521
I8 0.00163 0.00098 -0.00275
I9 -0.00274 -0.00131 0.00052
I10 -0.00234 -0.00176 -0.00017
I11 -0.00072 -0.00042 -0.00056
I12 0.00764 -0.00389 0.00743
I13 0.01435 0.00673 -0.01546
I14 0.00343 -0.00105 -0.00001
I15 0.00214 0.00081 0.00318
I16 -0.00082 -0.00022 0.00002
I17 0.00028 0.00041 0.00142
I18 -0.00013 0.00029 0.00015
I19 -0.00068 -0.00001 0.00016
I20 0.00144 0.00083 -0.00281
I21 -0.00246 -0.00177 0.00038
I22 -0.00268 -0.00128 -0.00024
I23 0.00043 -0.00048 0.00019
I24 0.00263 -0.00095 -0.00089

Fe3 moved by -0.01500 -0.00001 0.00000
Fe1 -0.01932 -0.00037 -0.00027
Fe2 -0.00040 -0.00032 0.00001
Fe3 0.06435 0.00521 -0.01022
Fe4 0.00014 0.00067 -0.00005
Ni1 -0.00037 0.00029 -0.00038
Ni2 -0.00121 0.00827 0.00446
Ni3 0.00012 0.00006 0.00124
Ni4 -0.00032 -0.00960 -0.00730
Zn1 0.00112 0.00089 -0.00187
Zn2 0.00112 0.00043 0.00203
Zn3 0.00177 0.00072 -0.00202
Zn4 0.00103 0.00076 0.00223
I1 0.00114 0.00065 0.00000
I2 -0.00884 0.00469 -0.00955
I3 0.00130 0.00064 0.00268
I4 0.00075 0.00000 -0.00049
I5 -0.00060 -0.00015 0.00077
I6 0.00122 -0.00006 0.00036
I7 -0.01363 -0.00744 0.01565
I8 0.00173 0.00094 -0.00272
I9 -0.00260 -0.00132 0.00036
I10 -0.00252 -0.00158 -0.00016
I11 -0.00079 -0.00040 -0.00077
I12 -0.00614 0.00417 -0.01023
I13 -0.01239 -0.00776 0.01564
I14 -0.00245 0.00069 0.00000
I15 0.00125 0.00099 0.00238
I16 -0.00075 -0.00027 0.00010
I17 0.00030 0.00038 0.00164
I18 -0.00012 0.00027 0.00010
I19 0.00161 0.00028 0.00040
I20 0.00146 0.00093 -0.00285
I21 -0.00246 -0.00164 -0.00014
I22 -0.00253 -0.00144 -0.00038
I23 0.00029 -0.00047 0.00009
I24 -0.00326 0.00087 -0.00074

Fe3 moved by 0.00723 0.01314 0.00000
Fe1 0.00728 -0.00521 0.00704
Fe2 -0.00095 -0.00024 -0.00006
Fe3 -0.03428 -0.05635 0.00964
Fe4 0.00063 0.00097 -0.00021
Ni1 -0.00050 -0.00034 -0.00046
Ni2 -0.00680 0.00475 -0.00389
Ni3 0.00035 0.00020 0.00087
Ni4 0.00693 0.01388 0.00036
Zn1 0.00093 0.00069 -0.00276
Zn2 0.00138 0.00059 0.00212
Zn3 0.00077 0.00023 -0.00246
Zn4 0.00127 0.00091 0.00194
I1 -0.00072 -0.00040 -0.00034
I2 -0.00057 0.00288 -0.00039
I3 0.00160 0.00123 0.00309
I4 0.00030 -0.00009 -0.00037
I5 -0.00058 -0.00015 0.00070
I6 0.00118 -0.00010 0.00076
I7 0.01323 0.00887 -0.01585
I8 0.00163 0.00097 -0.00271
I9 -0.00270 -0.00138 0.00053
I10 -0.00246 -0.00155 -0.00015
I11 -0.00076 -0.00041 -0.00064
I12 0.00069 0.00340 -0.00237
I13 0.01386 0.00855 -0.01605
I14 0.00057 0.00992 0.00986
I15 0.00198 0.00087 0.00295
I16 -0.00077 -0.00026 0.00002
I17 0.00029 0.00040 0.00158
I18 -0.00013 0.00029 0.00015
I19 -0.00018 -0.00075 0.00002
I20 0.00144 0.00083 -0.00283
I21 -0.00251 -0.00169 0.00039
I22 -0.00257 -0.00146 -0.00022
I23 0.00040 -0.00045 0.00027
I24 -0.00025 0.01041 0.00947

Fe3 moved by -0.00723 -0.01314 0.00000
Fe1 -0.01038 0.00479 -0.00752
Fe2 -0.00056 -0.00046 -0.00008
Fe3 0.03590 0.05658 -0.00942
Fe4 0.00030 0.00044 -0.00004
Ni1 -0.00019 0.00036 -0.00029
Ni2 0.00625 -0.00449 0.00432
Ni3 -0.00004 0.00040 0.00124
Ni4 -0.00788 -0.01423 -0.00148
Zn1 0.00146 0.00030 -0.00185
Zn2 0.00110 0.00046 0.00205
Zn3 0.00137 0.00139 -0.00200
Zn4 0.00104 0.00073 0.00225
I1 0.00064 0.00139 0.00014
I2 -0.00116 -0.00313 0.00078
I3 0.00128 0.00048 0.00246
I4 0.00058 0.00014 -0.00052
I5 -0.00060 -0.00014 0.00090
I6 0.00123 -0.00007 0.00035
I7 -0.01305 -0.00941 0.01625
I8 0.00173 0.00095 -0.00276
I9 -0.00263 -0.00125 0.00035
I10 -0.00241 -0.00179 -0.00018
I11 -0.00075 -0.00042 -0.00069
I12 0.00017 -0.00264 -0.00104
I13 -0.01204 -0.00944 0.01628
I14 0.00052 -0.01119 -0.01055
I15 0.00141 0.00093 0.00262
I16 -0.00081 -0.00023 0.00010
I17 0.00029 0.00039 0.00148
I18 -0.00012 0.00027 0.00009
I19 0.00111 0.00101 0.00054
I20 0.00146 0.00093 -0.00283
I21 -0.00241 -0.00172 -0.00015
I22 -0.00264 -0.00127 -0.00040
I23 0.00032 -0.00050 0.00001
I24 -0.00050 -0.00960 -0.01043

Fe3 moved by 0.00068 0.00040 0.01498
Fe1 -0.00068 0.00796 -0.01286
Fe2 -0.00071 -0.00051 0.00071
Fe3 0.00811 0.00339 -0.05834
Fe4 0.00054 0.00076 0.00054
Ni1 -0.00056 0.00011 0.00033
Ni2 -0.00508 -0.00283 -0.00917
Ni3 0.00036 0.00041 0.00174
Ni4 0.00589 -0.00380 -0.01199
Zn1 0.00113 0.00045 -0.00129
Zn2 0.00116 0.00048 0.00310
Zn3 0.00118 0.00089 -0.00133
Zn4 0.00107 0.00077 0.00322
I1 -0.00002 0.00053 0.00276
I2 0.00628 -0.00504 0.01306
I3 0.00140 0.00077 0.00262
I4 0.00041 -0.00003 -0.00084
I5 -0.00059 -0.00019 0.00042
I6 0.00121 -0.00007 0.00015
I7 -0.01187 -0.00753 0.01737
I8 0.00186 0.00104 -0.00318
I9 -0.00247 -0.00120 -0.00007
I10 -0.00267 -0.00182 -0.00076
I11 -0.00078 -0.00041 -0.00092
I12 0.00759 -0.00464 0.01136
I13 -0.01062 -0.00759 0.01666
I14 0.00025 0.00931 0.01268
I15 0.00158 0.00091 0.00263
I16 -0.00082 -0.00026 -0.00017
I17 0.00025 0.00042 0.00112
I18 -0.00013 0.00025 -0.00013
I19 0.00048 0.00016 0.00320
I20 0.00160 0.00099 -0.00329
I21 -0.00227 -0.00159 -0.00049
I22 -0.00279 -0.00147 -0.00098
I23 0.00036 -0.00046 -0.00012
I24 -0.00064 0.00986 0.01226

Fe3 moved by -0.00068 -0.00040 -0.01498
Fe1 -0.00242 -0.00838 0.01238
Fe2 -0.00079 -0.00019 -0.00085
Fe3 -0.00647 -0.00319 0.05853
Fe4 0.00039 0.00066 -0.00080
Ni1 -0.00012 -0.00008 -0.00107
Ni2 0.00453 0.00309 0.00960
Ni3 -0.00005 0.00018 0.00037
Ni4 -0.00684 0.00345 0.01087
Zn1 0.00127 0.00055 -0.00332
Zn2 0.00133 0.00057 0.00107
Zn3 0.00096 0.00073 -0.00312
Zn4 0.00124 0.00087 0.00097
I1 -0.00006 0.00046 -0.00297
I2 -0.00854 0.00514 -0.01301
I3 0.00148 0.00095 0.00293
I4 0.00047 0.00008 -0.00005
I5 -0.00059 -0.00010 0.00118
I6 0.00121 -0.00010 0.00096
I7 0.01163 0.00685 -0.01635
I8 0.00150 0.00088 -0.00228
I9 -0.00287 -0.00143 0.00095
I10 -0.00219 -0.00152 0.00043
I11 -0.00073 -0.00041 -0.00041
I12 -0.00622 0.00506 -0.01444
I13 0.01284 0.00684 -0.01705
I14 0.00077 -0.01033 -0.01300
I15 0.00181 0.00089 0.00294
I16 -0.00076 -0.00023 0.00029
I17 0.00033 0.00038 0.00194
I18 -0.00012 0.00031 0.00038
I19 0.00046 0.00011 -0.00262
I20 0.00130 0.00077 -0.00237
I21 -0.00265 -0.00182 0.00074
I22 -0.00242 -0.00125 0.00035
I23 0.00037 -0.00048 0.00039
I24 -0.00003 -0.00929 -0.01357

Fe4 moved by 0.01500 0.00001 0.00000
Fe1 -0.00190 -0.00024 -0.00013
Fe2 0.01700 -0.00020 -0.00011
Fe3 0.00114 0.00011 0.00017
Fe4 -0.06261 -0.00442 -0.01047
Ni1 -0.00049 0.00941 -0.00710
Ni2 -0.00025 0.00038 0.00053
Ni3 0.00110 -0.00782 0.00530
Ni4 -0.00044 -0.00041 -0.00070
Zn1 0.00132 0.00056 -0.00217
Zn2 0.00132 0.00014 0.00252
Zn3 0.00120 0.00090 -0.00228
Zn4 0.00045 0.00091 0.00231
I1 0.00018 0.00050 -0.00013
I2 -0.00084 -0.00025 -0.00023
I3 0.00139 0.00087 0.00279
I4 -0.00074 -0.00012 -0.00032
I5 0.00237 -0.00112 0.00091
I6 0.01420 0.00686 0.01571
I7 -0.00036 -0.00035 0.00091
I8 0.00212 0.00087 -0.00313
I9 -0.00274 -0.00124 0.00037
I10 -0.00250 -0.00166 -0.00024
I11 0.00628 -0.00461 -0.00961
I12 0.00048 0.00024 -0.00172
I13 0.00134 -0.00013 -0.00033
I14 0.00034 -0.00022 -0.00009
I15 0.00168 0.00085 0.00276
I16 0.01296 0.00716 0.01569
I17 0.00743 -0.00382 -0.00758
I18 -0.00130 0.00012 0.00022
I19 0.00051 0.00013 0.00025
I20 0.00159 0.00110 -0.00292
I21 -0.00237 -0.00179 0.00013
I22 -0.00260 -0.00143 -0.00057
I23 0.00328 -0.00128 0.00010
I24 -0.00051 0.00003 -0.00082

Fe4 moved by -0.01500 -0.00001 0.00000
Fe1 -0.00120 -0.00018 -0.00035
Fe2 -0.01850 -0.00050 -0.00003
Fe3 0.00049 0.00009 0.00004
Fe4 0.06357 0.00582 0.01020
Ni1 -0.00019 -0.00938 0.00636
Ni2 -0.00030 -0.00012 -0.00009
Ni3 -0.00079 0.00842 -0.00320
Ni4 -0.00051 0.00006 -0.00042
Zn1 0.00108 0.00043 -0.00244
Zn2 0.00117 0.00092 0.00165
Zn3 0.00094 0.00072 -0.00217
Zn4 0.00186 0.00073 0.00188
I1 -0.00025 0.00049 -0.00006
I2 -0.00098 0.00008 0.00054
I3 0.00149 0.00084 0.00276
I4 0.00161 0.00018 -0.00057
I5 -0.00353 0.00072 0.00077
I6 -0.01252 -0.00761 -0.01539
I7 -0.00035 -0.00062 0.00032
I8 0.00124 0.00106 -0.00233
I9 -0.00259 -0.00139 0.00051
I10 -0.00236 -0.00168 -0.00008
I11 -0.00839 0.00420 0.00883
I12 0.00045 0.00045 -0.00162
I13 0.00136 -0.00033 -0.00028
I14 0.00066 -0.00026 0.00000
I15 0.00171 0.00095 0.00281
I16 -0.01381 -0.00708 -0.01479
I17 -0.00627 0.00421 0.01010
I18 0.00105 0.00044 0.00003
I19 0.00041 0.00014 0.00031
I20 0.00132 0.00067 -0.00274
I21 -0.00255 -0.00161 0.00012
I22 -0.00261 -0.00129 -0.00005
I23 -0.00258 0.00046 0.00010
I24 -0.00014 0.00001 -0.00074

Fe4 moved by 0.00723 0.01314 0.00000
Fe1 -0.00174 -0.00010 -0.00031
Fe2 0.00806 -0.00531 -0.00733
Fe3 0.00101 0.00035 0.00017
Fe4 -0.03440 -0.05603 -0.00918
Ni1 0.00708 0.01405 -0.00131
Ni2 -0.00009 0.00011 0.00053
Ni3 -0.00637 0.00492 0.00514
Ni4 -0.00061 -0.00045 -0.00049
Zn1 0.00131 0.00058 -0.00214
Zn2 0.00098 0.00072 0.00254
Zn3 0.00121 0.00088 -0.00226
Zn4 0.00086 0.00024 0.00233
I1 0.00008 0.00066 -0.00013
I2 -0.00091 -0.00024 0.00005
I3 0.00138 0.00087 0.00274
I4 -0.00022 -0.00088 -0.00018
I5 -0.00052 0.01039 -0.00956
I6 0.01370 0.00869 0.01629
I7 -0.00030 -0.00051 0.00092
I8 0.00197 0.00093 -0.00290
I9 -0.00263 -0.00141 0.00035
I10 -0.00247 -0.00173 -0.00026
I11 -0.00044 0.00250 -0.00012
I12 0.00040 0.00019 -0.00170
I13 0.00142 -0.00027 -0.00033
I14 0.00040 -0.00014 -0.00035
I15 0.00168 0.00085 0.00279
I16 0.01255 0.00894 0.01632
I17 0.00051 0.00344 0.00223
I18 -0.00080 -0.00061 0.00036
I19 0.00049 0.00013 0.00025
I20 0.00161 0.00126 -0.00315
I21 -0.00248 -0.00159 0.00011
I22 -0.00266 -0.00134 -0.00058
I23 0.00039 0.00987 -0.01001
I24 -0.00043 0.00008 -0.00084

Fe4 moved by -0.00723 -0.01314 0.00000
Fe1 -0.00136 -0.00032 -0.00017
Fe2 -0.00957 0.00461 0.00719
Fe3 0.00062 -0.00015 0.00004
Fe4 0.03533 0.05747 0.00892
Ni1 -0.00777 -0.01403 0.00056
Ni2 -0.00045 0.00015 -0.00010
Ni3 0.00667 -0.00432 -0.00303
Ni4 -0.00034 0.00010 -0.00062
Zn1 0.00109 0.00042 -0.00246
Zn2 0.00151 0.00033 0.00163
Zn3 0.00093 0.00074 -0.00219
Zn4 0.00145 0.00140 0.00186
I1 -0.00015 0.00033 -0.00006
I2 -0.00090 0.00007 0.00026
I3 0.00149 0.00085 0.00281
I4 0.00110 0.00093 -0.00071
I5 -0.00076 -0.00990 0.01056
I6 -0.01217 -0.00929 -0.01602
I7 -0.00041 -0.00045 0.00031
I8 0.00139 0.00099 -0.00257
I9 -0.00270 -0.00122 0.00053
I10 -0.00239 -0.00161 -0.00007
I11 -0.00099 -0.00340 -0.00130
I12 0.00053 0.00050 -0.00164
I13 0.00129 -0.00019 -0.00027
I14 0.00059 -0.00034 0.00026
I15 0.00171 0.00095 0.00278
I16 -0.01325 -0.00901 -0.01537
I17 0.00000 -0.00257 0.00091
I18 0.00054 0.00117 -0.00011
I19 0.00044 0.00013 0.00031
I20 0.00129 0.00050 -0.00251
I21 -0.00244 -0.00182 0.00014
I22 -0.00255 -0.00138 -0.00004
I23 0.00043 -0.01162 0.01090
I24 -0.00022 -0.00004 -0.00072

Fe4 moved by 0.00068 0.00040 0.01498
Fe1 -0.00159 -0.00013 0.00054
Fe2 -0.00001 -0.00879 -0.01317
Fe3 0.00075 0.00005 0.00079
Fe4 -0.01286 -0.00583 -0.05990
Ni1 -0.00624 0.00505 -0.01224
Ni2 -0.00039 0.00009 0.00095
Ni3 0.00459 0.00304 -0.00782
Ni4 -0.00034 -0.00020 0.00017
Zn1 0.00130 0.00055 -0.00116
Zn2 0.00130 0.00056 0.00315
Zn3 0.00117 0.00087 -0.00122
Zn4 0.00098 0.00071 0.00301
I1 -0.00002 0.00053 -0.00048
I2 -0.00091 -0.00011 -0.00006
I3 0.00126 0.00078 0.00232
I4 0.00032 -0.00007 0.00246
I5 -0.00010 -0.00906 0.01308
I6 0.01420 0.00790 0.01914
I7 -0.00032 -0.00050 0.00041
I8 0.00184 0.00094 -0.00292
I9 -0.00248 -0.00121 -0.00023
I10 -0.00264 -0.00179 -0.00068
I11 -0.00769 0.00457 0.01185
I12 0.00055 0.00028 -0.00204
I13 0.00131 -0.00028 -0.00066
I14 0.00048 -0.00024 -0.00025
I15 0.00154 0.00078 0.00234
I16 0.01279 0.00807 0.01892
I17 -0.00598 0.00507 0.01384
I18 -0.00026 0.00019 0.00300
I19 0.00046 0.00016 -0.00009
I20 0.00151 0.00101 -0.00301
I21 -0.00222 -0.00156 -0.00047
I22 -0.00280 -0.00148 -0.00096
I23 0.00081 -0.01010 0.01252
I24 -0.00034 0.00012 -0.00113

Fe4 moved by -0.00068 -0.00040 -0.01498
Fe1 -0.00151 -0.00029 -0.00102
Fe2 -0.00150 0.00809 0.01303
Fe3 0.00088 0.00015 -0.00057
Fe4 0.01380 0.00725 0.05967
Ni1 0.00556 -0.00502 0.01150
Ni2 -0.00016 0.00017 -0.00052
Ni3 -0.00429 -0.00245 0.00992
Ni4 -0.00061 -0.00016 -0.00128
Zn1 0.00110 0.00044 -0.00345
Zn2 0.00118 0.00048 0.00102
Zn3 0.00097 0.00075 -0.00323
Zn4 0.00133 0.00093 0.00118
I1 -0.00005 0.00046 0.00029
I2 -0.00091 -0.00006 0.00037
I3 0.00162 0.00093 0.00323
I4 0.00056 0.00012 -0.00336
I5 -0.00110 0.00922 -0.01167
I6 -0.01248 -0.00850 -0.01841
I7 -0.00039 -0.00047 0.00082
I8 0.00152 0.00098 -0.00255
I9 -0.00285 -0.00142 0.00112
I10 -0.00223 -0.00155 0.00035
I11 0.00581 -0.00518 -0.01299
I12 0.00038 0.00040 -0.00129
I13 0.00139 -0.00018 0.00006
I14 0.00051 -0.00024 0.00017
I15 0.00185 0.00102 0.00323
I16 -0.01368 -0.00814 -0.01843
I17 0.00693 -0.00450 -0.01098
I18 0.00000 0.00037 -0.00274
I19 0.00046 0.00011 0.00065
I20 0.00139 0.00076 -0.00265
I21 -0.00270 -0.00185 0.00072
I22 -0.00241 -0.00124 0.00033
I23 -0.00008 0.00872 -0.01207
I24 -0.00031 -0.00009 -0.00043

Ni1 moved by 0.01500 0.00001 0.00000
Fe1 -0.00151 -0.00001 -0.00009
Fe2 0.00013 -0.00837 0.00454
Fe3 0.00085 -0.00010 -0.00011
Fe4 0.00031 0.00928 -0.00625
Ni1 -0.06515 -0.00008 -0.00098
Ni2 -0.00062 0.00012 0.00018
Ni3 0.01522 0.00032 0.00110
Ni4 -0.00018 -0.00017 -0.00058
Zn1 0.00108 0.00041 -0.00218
Zn2 0.00187 0.00043 0.00194
Zn3 0.00096 0.00076 -0.00228
Zn4 0.00109 0.00123 0.00175
I1 -0.00004 0.00040 -0.00011
I2 -0.00096 -0.00009 0.00019
I3 0.00144 0.00090 0.00277
I4 0.00996 -0.00240 -0.00753
I5 0.00907 0.00203 0.00820
I6 0.00637 -0.00036 0.00098
I7 -0.00046 -0.00046 0.00059
I8 0.00154 0.00078 -0.00267
I9 -0.00274 -0.00122 0.00039
I10 -0.00245 -0.00162 0.00002
I11 -0.00184 -0.00028 -0.00079
I12 0.00065 0.00035 -0.00166
I13 0.00118 -0.00024 -0.00028
I14 0.00057 -0.00015 0.00033
I15 0.00173 0.00088 0.00273
I16 0.00428 -0.00040 0.00052
I17 -0.00077 0.00053 0.00142
I18 0.01052 -0.00296 -0.00786
I19 0.00055 0.00006 -0.00004
I20 0.00116 0.00094 -0.00233
I21 -0.00236 -0.00178 0.00014
I22 -0.00254 -0.00138 -0.00025
I23 0.01143 0.00252 0.00893
I24 -0.00033 0.00011 -0.00075

Ni1 moved by -0.01500 -0.00001 0.00000
Fe1 -0.00159 -0.00042 -0.00039
Fe2 -0.00164 0.00767 -0.00467
Fe3 0.00078 0.00029 0.00032
Fe4 0.00062 -0.00786 0.00600
Ni1 0.06443 0.00009 0.00021
Ni2 0.00008 0.00014 0.00025
Ni3 -0.01492 0.00028 0.00101
Ni4 -0.00077 -0.00018 -0.00054
Zn1 0.00132 0.00059 -0.00243
Zn2 0.00062 0.00062 0.00222
Zn3 0.00118 0.00086 -0.00217
Zn4 0.00122 0.00041 0.00244
I1 -0.00003 0.00059 -0.00009
I2 -0.00086 -0.00008 0.00012
I3 0.00143 0.00082 0.00278
I4 -0.00989 0.00291 0.00730
I5 -0.01103 -0.00277 -0.00724
I6 -0.00394 0.00011 0.00017
I7 -0.00025 -0.00051 0.00064
I8 0.00182 0.00114 -0.00280
I9 -0.00259 -0.00141 0.00049
I10 -0.00242 -0.00173 -0.00035
I11 0.00033 -0.00053 -0.00055
I12 0.00028 0.00034 -0.00168
I13 0.00152 -0.00022 -0.00033
I14 0.00043 -0.00033 -0.00041
I15 0.00166 0.00092 0.00283
I16 -0.00587 -0.00002 -0.00043
I17 0.00135 0.00025 0.00164
I18 -0.00995 0.00305 0.00744
I19 0.00038 0.00021 0.00060
I20 0.00174 0.00082 -0.00333
I21 -0.00255 -0.00163 0.00011
I22 -0.00267 -0.00134 -0.00038
I23 -0.00991 -0.00299 -0.00799
I24 -0.00032 -0.00007 -0.00081

Ni1 moved by 0.00723 0.01314 0.00000
Fe1 -0.00132 -0.00033 -0.00009
Fe2 -0.00750 0.00433 0.00465
Fe3 0.00059 -0.00022 0.00010
Fe4 0.00862 0.01435 0.00071
Ni1 -0.03164 -0.05252 -0.00351
Ni2 -0.00043 0.00028 -0.00006
Ni3 0.00743 -0.00334 -0.00394
Ni4 -0.00035 0.00011 -0.00059
Zn1 0.00110 0.00043 -0.00241
Zn2 0.00155 0.00026 0.00170
Zn3 0.00092 0.00074 -0.00211
Zn4 0.00140 0.00144 0.00193
I1 -0.00014 0.00034 -0.00010
I2 -0.00094 -0.00008 0.00019
I3 0.00148 0.00084 0.00278
I4 0.00289 0.00477 -0.00024
I5 0.00631 0.00673 0.00805
I6 0.00275 0.00869 -0.00678
I7 -0.00039 -0.00033 0.00023
I8 0.00145 0.00092 -0.00266
I9 -0.00269 -0.00120 0.00048
I10 -0.00240 -0.00160 -0.00009
I11 -0.00119 -0.00145 -0.00091
I12 0.00055 0.00053 -0.00166
I13 0.00129 -0.00019 -0.00030
I14 0.00067 -0.00028 0.00032
I15 0.00170 0.00095 0.00275
I16 0.00093 0.00691 -0.00611
I17 -0.00012 -0.00062 0.00131
I18 0.00224 0.00513 0.00032
I19 0.00037 0.00002 0.00032
I20 0.00139 0.00055 -0.00230
I21 -0.00242 -0.00182 0.00008
I22 -0.00256 -0.00140 -0.00010
I23 0.00869 0.00711 0.00877
I24 -0.00023 -0.00005 -0.00074

Ni1 moved by -0.00723 -0.01314 0.00000
Fe1 -0.00178 -0.00010 -0.00039
Fe2 0.00599 -0.00503 -0.00479
Fe3 0.00104 0.00041 0.00011
Fe4 -0.00768 -0.01293 -0.00096
Ni1 0.03093 0.05249 0.00276
Ni2 -0.00011 -0.00001 0.00049
Ni3 -0.00712 0.00393 0.00604
Ni4 -0.00061 -0.00046 -0.00053
Zn1 0.00130 0.00057 -0.00220
Zn2 0.00093 0.00079 0.00247
Zn3 0.00121 0.00088 -0.00234
Zn4 0.00091 0.00020 0.00226
I1 0.00007 0.00065 -0.00010
I2 -0.00088 -0.00010 0.00013
I3 0.00139 0.00087 0.00277
I4 -0.00194 -0.00476 -0.00068
I5 -0.00826 -0.00743 -0.00707
I6 -0.00033 -0.00800 0.00728
I7 -0.00033 -0.00064 0.00101
I8 0.00191 0.00100 -0.00281
I9 -0.00264 -0.00143 0.00040
I10 -0.00246 -0.00174 -0.00024
I11 -0.00032 0.00062 -0.00043
I12 0.00039 0.00016 -0.00168
I13 0.00142 -0.00027 -0.00031
I14 0.00032 -0.00020 -0.00040
I15 0.00169 0.00085 0.00282
I16 -0.00251 -0.00821 0.00680
I17 0.00070 0.00142 0.00176
I18 -0.00256 -0.00452 -0.00004
I19 0.00056 0.00024 0.00024
I20 0.00151 0.00121 -0.00335
I21 -0.00250 -0.00159 0.00016
I22 -0.00265 -0.00132 -0.00052
I23 -0.00718 -0.00764 -0.00785
I24 -0.00042 0.00009 -0.00082

Ni1 moved by 0.00068 0.00040 0.01498
Fe1 -0.00168 -0.00030 0.00050
Fe2 0.00329 0.00186 -0.00878
Fe3 0.00082 -0.00002 0.00080
Fe4 -0.00602 0.00402 -0.01192
Ni1 -0.00390 -0.00487 -0.06093
Ni2 -0.00030 0.00023 0.00086
Ni3 0.00102 -0.00552 -0.00897
Ni4 -0.00043 -0.00014 0.00002
Zn1 0.00135 0.00057 -0.00135
Zn2 0.00120 0.00021 0.00307
Zn3 0.00121 0.00091 -0.00129
Zn4 0.00085 0.00093 0.00308
I1 0.00003 0.00047 -0.00041
I2 -0.00086 -0.00008 -0.00029
I3 0.00128 0.00077 0.00240
I4 -0.00621 0.00433 0.01354
I5 0.00665 0.00388 0.01562
I6 0.00245 -0.00615 0.01396
I7 -0.00032 -0.00049 0.00047
I8 0.00194 0.00111 -0.00310
I9 -0.00254 -0.00114 -0.00011
I10 -0.00264 -0.00175 -0.00074
I11 -0.00077 -0.00041 0.00201
I12 0.00050 0.00034 -0.00205
I13 0.00136 -0.00017 -0.00064
I14 0.00049 -0.00021 -0.00020
I15 0.00153 0.00080 0.00238
I16 0.00049 -0.00617 0.01342
I17 0.00028 0.00040 0.00427
I18 -0.00657 0.00441 0.01394
I19 0.00047 0.00017 0.00012
I20 0.00160 0.00097 -0.00306
I21 -0.00224 -0.00168 -0.00043
I22 -0.00278 -0.00150 -0.00090
I23 0.00883 0.00424 0.01579
I24 -0.00039 0.00001 -0.00110

Ni1 moved by -0.00068 -0.00040 -0.01498
Fe1 -0.00142 -0.00012 -0.00098
Fe2 -0.00479 -0.00256 0.00864
Fe3 0.00081 0.00022 -0.00059
Fe4 0.00695 -0.00260 0.01167
Ni1 0.00319 0.00486 0.06017
Ni2 -0.00024 0.00003 -0.00043
Ni3 -0.00072 0.00612 0.01107
Ni4 -0.00052 -0.00021 -0.00114
Zn1 0.00104 0.00042 -0.00325
Zn2 0.00128 0.00084 0.00109
Zn3 0.00093 0.00071 -0.00316
Zn4 0.00147 0.00071 0.00111
I1 -0.00010 0.00052 0.00022
I2 -0.00096 -0.00009 0.00059
I3 0.00159 0.00095 0.00315
I4 0.00663 -0.00402 -0.01411
I5 -0.00841 -0.00450 -0.01444
I6 -0.00003 0.00646 -0.01317
I7 -0.00039 -0.00048 0.00076
I8 0.00142 0.00081 -0.00236
I9 -0.00279 -0.00149 0.00100
I10 -0.00222 -0.00159 0.00042
I11 -0.00073 -0.00041 -0.00336
I12 0.00043 0.00035 -0.00129
I13 0.00134 -0.00030 0.00003
I14 0.00051 -0.00027 0.00013
I15 0.00186 0.00100 0.00318
I16 -0.00206 0.00521 -0.01298
I17 0.00031 0.00039 -0.00120
I18 0.00678 -0.00410 -0.01402
I19 0.00045 0.00010 0.00045
I20 0.00130 0.00079 -0.00261
I21 -0.00268 -0.00173 0.00067
I22 -0.00243 -0.00122 0.00027
I23 -0.00750 -0.00483 -0.01509
I24 -0.00026 0.00003 -0.00046

Ni2 moved by 0.01500 0.00001 0.00000
Fe1 -0.00169 0.00842 0.00584
Fe2 -0.00073 -0.00053 0.00003
Fe3 0.00175 -0.00786 -0.00453
Fe4 0.00050 0.00090 -0.00025
Ni1 -0.00069 0.00002 -0.00039
Ni2 -0.06641 -0.00231 0.00389
Ni3 0.00045 0.00028 0.00104
Ni4 0.01457 -0.00017 -0.00076
Zn1 0.00053 0.00061 -0.00242
Zn2 0.00135 0.00057 0.00205
Zn3 0.00115 0.00041 -0.00254
Zn4 0.00127 0.00090 0.00224
I1 0.01123 0.00357 -0.00911
I2 0.00423 -0.00022 -0.00032
I3 0.00185 0.00084 0.00310
I4 0.00046 0.00003 -0.00048
I5 -0.00061 -0.00012 0.00066
I6 0.00121 -0.00009 0.00055
I7 -0.00142 -0.00034 0.00076
I8 0.00168 0.00092 -0.00276
I9 -0.00265 -0.00137 0.00063
I10 -0.00252 -0.00160 -0.00015
I11 -0.00083 -0.00039 -0.00067
I12 0.00557 0.00014 -0.00225
I13 0.00027 -0.00011 -0.00015
I14 0.00973 -0.00252 0.00673
I15 0.00178 0.00111 0.00283
I16 -0.00096 -0.00029 0.00009
I17 0.00030 0.00040 0.00154
I18 -0.00015 0.00026 0.00028
I19 0.01254 0.00366 -0.00912
I20 0.00142 0.00090 -0.00288
I21 -0.00251 -0.00168 0.00015
I22 -0.00254 -0.00146 -0.00037
I23 0.00038 -0.00048 0.00020
I24 0.00949 -0.00243 0.00653

Ni2 moved by -0.01500 -0.00001 0.00000
Fe1 -0.00141 -0.00885 -0.00632
Fe2 -0.00078 -0.00018 -0.00016
Fe3 -0.00012 0.00806 0.00475
Fe4 0.00044 0.00052 -0.00001
Ni1 0.00001 0.00000 -0.00036
Ni2 0.06588 0.00257 -0.00347
Ni3 -0.00015 0.00032 0.00106
Ni4 -0.01552 -0.00018 -0.00036
Zn1 0.00187 0.00038 -0.00218
Zn2 0.00113 0.00048 0.00211
Zn3 0.00098 0.00121 -0.00191
Zn4 0.00105 0.00073 0.00195
I1 -0.01214 -0.00309 0.00963
I2 -0.00606 0.00012 0.00067
I3 0.00103 0.00087 0.00245
I4 0.00042 0.00002 -0.00040
I5 -0.00057 -0.00017 0.00094
I6 0.00121 -0.00009 0.00055
I7 0.00071 -0.00062 0.00048
I8 0.00168 0.00100 -0.00271
I9 -0.00268 -0.00126 0.00025
I10 -0.00234 -0.00175 -0.00018
I11 -0.00068 -0.00043 -0.00066
I12 -0.00463 0.00048 -0.00112
I13 0.00244 -0.00036 -0.00046
I14 -0.00951 0.00248 -0.00744
I15 0.00160 0.00069 0.00274
I16 -0.00062 -0.00020 0.00002
I17 0.00028 0.00039 0.00152
I18 -0.00010 0.00031 -0.00003
I19 -0.01079 -0.00290 0.00898
I20 0.00148 0.00086 -0.00278
I21 -0.00241 -0.00172 0.00009
I22 -0.00267 -0.00126 -0.00025
I23 0.00035 -0.00046 0.00008
I24 -0.00938 0.00203 -0.00747

Ni2 moved by 0.00723 0.01314 0.00000
Fe1 0.00654 0.01342 -0.00114
Fe2 -0.00095 -0.00060 -0.00005
Fe3 -0.00587 0.00481 -0.00463
Fe4 0.00070 0.00066 -0.00023
Ni1 -0.00052 0.00017 -0.00030
Ni2 -0.03427 -0.05288 0.00600
Ni3 0.00030 0.00058 0.00104
Ni4 0.00680 -0.00381 0.00437
Zn1 0.00101 -0.00021 -0.00240
Zn2 0.00134 0.00060 0.00208
Zn3 0.00072 0.00113 -0.00252
Zn4 0.00128 0.00088 0.00227
I1 0.00853 0.00814 -0.00898
I2 0.00086 0.00742 0.00655
I3 0.00163 0.00087 0.00275
I4 0.00043 0.00001 -0.00048
I5 -0.00058 -0.00013 0.00081
I6 0.00121 -0.00010 0.00055
I7 -0.00076 -0.00151 0.00087
I8 0.00169 0.00093 -0.00280
I9 -0.00270 -0.00126 0.00062
I10 -0.00241 -0.00180 -0.00016
I11 -0.00077 -0.00039 -0.00062
I12 0.00236 0.00796 0.00485
I13 0.00092 -0.00125 -0.00003
I14 0.00295 0.00450 -0.00028
I15 0.00185 0.00131 0.00316
I16 -0.00090 -0.00056 0.00004
I17 0.00030 0.00037 0.00138
I18 -0.00016 0.00028 0.00027
I19 0.00974 0.00832 -0.00894
I20 0.00142 0.00090 -0.00286
I21 -0.00246 -0.00176 0.00014
I22 -0.00267 -0.00125 -0.00039
I23 0.00038 -0.00051 0.00015
I24 0.00206 0.00479 -0.00110

Ni2 moved by -0.00723 -0.01314 0.00000
Fe1 -0.00964 -0.01385 0.00065
Fe2 -0.00055 -0.00010 -0.00008
Fe3 0.00749 -0.00461 0.00484
Fe4 0.00024 0.00075 -0.00003
Ni1 -0.00016 -0.00015 -0.00045
Ni2 0.03373 0.05318 -0.00556
Ni3 0.00000 0.00002 0.00106
Ni4 -0.00775 0.00345 -0.00549
Zn1 0.00139 0.00120 -0.00220
Zn2 0.00115 0.00045 0.00209
Zn3 0.00141 0.00049 -0.00194
Zn4 0.00103 0.00076 0.00192
I1 -0.00943 -0.00758 0.00947
I2 -0.00268 -0.00843 -0.00682
I3 0.00125 0.00085 0.00280
I4 0.00044 0.00005 -0.00040
I5 -0.00060 -0.00016 0.00080
I6 0.00121 -0.00008 0.00056
I7 0.00006 0.00053 0.00037
I8 0.00167 0.00100 -0.00267
I9 -0.00263 -0.00137 0.00026
I10 -0.00245 -0.00154 -0.00016
I11 -0.00074 -0.00043 -0.00072
I12 -0.00143 -0.00648 -0.00762
I13 0.00178 0.00080 -0.00058
I14 -0.00188 -0.00503 0.00022
I15 0.00153 0.00049 0.00240
I16 -0.00068 0.00007 0.00007
I17 0.00028 0.00043 0.00168
I18 -0.00009 0.00028 -0.00002
I19 -0.00799 -0.00762 0.00883
I20 0.00148 0.00086 -0.00280
I21 -0.00246 -0.00164 0.00010
I22 -0.00253 -0.00147 -0.00024
I23 0.00035 -0.00043 0.00013
I24 -0.00279 -0.00470 -0.00048

Ni2 moved by 0.00068 0.00040 0.01498
Fe1 0.00546 -0.00213 -0.01174
Fe2 -0.00094 -0.00024 0.00066
Fe3 -0.00360 -0.00235 -0.00931
Fe4 0.00079 0.00090 0.00058
Ni1 -0.00040 -0.00028 0.00029
Ni2 0.00033 0.00300 -0.06061
Ni3 0.00019 0.00031 0.00161
Ni4 0.00014 0.00546 -0.01034
Zn1 0.00129 0.00052 -0.00148
Zn2 0.00116 0.00048 0.00310
Zn3 0.00100 0.00079 -0.00132
Zn4 0.00109 0.00078 0.00304
I1 -0.00809 -0.00400 0.01499
I2 -0.00176 0.00610 0.01369
I3 0.00137 0.00086 0.00268
I4 0.00041 0.00001 -0.00061
I5 -0.00062 -0.00014 0.00044
I6 0.00118 -0.00008 0.00030
I7 -0.00043 -0.00053 0.00335
I8 0.00182 0.00106 -0.00314
I9 -0.00249 -0.00121 -0.00012
I10 -0.00261 -0.00178 -0.00076
I11 -0.00078 -0.00038 -0.00088
I12 -0.00043 0.00645 0.01207
I13 0.00129 -0.00027 0.00239
I14 0.00716 -0.00397 0.01381
I15 0.00165 0.00084 0.00273
I16 -0.00086 -0.00026 -0.00039
I17 0.00027 0.00036 0.00115
I18 -0.00010 0.00028 -0.00022
I19 -0.00696 -0.00400 0.01499
I20 0.00161 0.00095 -0.00325
I21 -0.00228 -0.00160 -0.00035
I22 -0.00284 -0.00149 -0.00085
I23 0.00040 -0.00050 -0.00005
I24 0.00659 -0.00394 0.01355

Ni2 moved by -0.00068 -0.00040 -0.01498
Fe1 -0.00855 0.00171 0.01125
Fe2 -0.00057 -0.00046 -0.00080
Fe3 0.00523 0.00255 0.00952
Fe4 0.00015 0.00051 -0.00083
Ni1 -0.00028 0.00030 -0.00103
Ni2 -0.00086 -0.00272 0.06102
Ni3 0.00012 0.00029 0.00050
Ni4 -0.00109 -0.00581 0.00922
Zn1 0.00111 0.00048 -0.00312
Zn2 0.00132 0.00057 0.00107
Zn3 0.00114 0.00082 -0.00313
Zn4 0.00122 0.00086 0.00115
I1 0.00757 0.00472 -0.01490
I2 -0.00006 -0.00684 -0.01376
I3 0.00151 0.00086 0.00287
I4 0.00047 0.00004 -0.00027
I5 -0.00056 -0.00015 0.00116
I6 0.00123 -0.00009 0.00081
I7 -0.00028 -0.00044 -0.00211
I8 0.00154 0.00086 -0.00232
I9 -0.00285 -0.00142 0.00100
I10 -0.00225 -0.00156 0.00043
I11 -0.00073 -0.00045 -0.00046
I12 0.00136 -0.00520 -0.01502
I13 0.00141 -0.00019 -0.00300
I14 -0.00670 0.00379 -0.01428
I15 0.00174 0.00096 0.00284
I16 -0.00071 -0.00023 0.00050
I17 0.00031 0.00043 0.00191
I18 -0.00015 0.00028 0.00047
I19 0.00832 0.00452 -0.01471
I20 0.00130 0.00081 -0.00241
I21 -0.00264 -0.00181 0.00060
I22 -0.00237 -0.00123 0.00023
I23 0.00032 -0.00044 0.00032
I24 -0.00672 0.00367 -0.01472

Ni3 moved by 0.01500 0.00001 0.00000
Fe1 -0.00152 -0.00041 -0.00041
Fe2 -0.00089 0.00830 -0.00613
Fe3 0.00085 0.00030 0.00031
Fe4 0.00141 -0.00725 0.00449
Ni1 0.01473 0.00002 -0.00018
Ni2 0.00003 0.00014 0.00023
Ni3 -0.06642 -0.00217 -0.00260
Ni4 -0.00083 -0.00019 -0.00055
Zn1 0.00131 0.00058 -0.00245
Zn2 0.00058 0.00064 0.00221
Zn3 0.00117 0.00086 -0.00220
Zn4 0.00124 0.00042 0.00241
I1 -0.00004 0.00059 -0.00008
I2 -0.00102 -0.00007 0.00012
I3 0.00144 0.00082 0.00279
I4 0.01255 0.00357 0.00909
I5 0.00927 -0.00263 -0.00656
I6 0.00013 0.00003 0.00040
I7 -0.00042 -0.00049 0.00063
I8 0.00177 0.00117 -0.00278
I9 -0.00260 -0.00142 0.00050
I10 -0.00241 -0.00172 -0.00035
I11 0.00432 -0.00056 -0.00018
I12 0.00031 0.00034 -0.00167
I13 0.00155 -0.00022 -0.00032
I14 0.00058 -0.00032 -0.00040
I15 0.00166 0.00092 0.00284
I16 -0.00188 -0.00010 -0.00008
I17 0.00539 0.00019 0.00210
I18 0.01123 0.00341 0.00921
I19 0.00053 0.00022 0.00062
I20 0.00186 0.00087 -0.00315
I21 -0.00255 -0.00163 0.00011
I22 -0.00266 -0.00134 -0.00034
I23 0.00967 -0.00280 -0.00683
I24 -0.00033 -0.00007 -0.00081

Ni3 moved by -0.01500 -0.00001 0.00000
Fe1 -0.00158 -0.00001 -0.00007
Fe2 -0.00062 -0.00901 0.00599
Fe3 0.00078 -0.00010 -0.00009
Fe4 -0.00048 0.00867 -0.00475
Ni1 -0.01541 0.00001 -0.00056
Ni2 -0.00057 0.00012 0.00019
Ni3 0.06675 0.00276 0.00470
Ni4 -0.00012 -0.00017 -0.00056
Zn1 0.00108 0.00042 -0.00215
Zn2 0.00191 0.00041 0.00196
Zn3 0.00096 0.00076 -0.00225
Zn4 0.00107 0.00122 0.00178
I1 -0.00003 0.00040 -0.00011
I2 -0.00079 -0.00010 0.00019
I3 0.00144 0.00090 0.00276
I4 -0.01084 -0.00301 -0.00927
I5 -0.00968 0.00190 0.00754
I6 0.00229 -0.00022 0.00071
I7 -0.00030 -0.00048 0.00060
I8 0.00159 0.00075 -0.00269
I9 -0.00273 -0.00121 0.00038
I10 -0.00245 -0.00162 0.00002
I11 -0.00585 -0.00020 -0.00119
I12 0.00063 0.00035 -0.00167
I13 0.00116 -0.00024 -0.00029
I14 0.00041 -0.00017 0.00031
I15 0.00172 0.00088 0.00273
I16 0.00030 -0.00038 0.00019
I17 -0.00479 0.00053 0.00099
I18 -0.01232 -0.00336 -0.00967
I19 0.00040 0.00004 -0.00006
I20 0.00104 0.00090 -0.00250
I21 -0.00237 -0.00178 0.00014
I22 -0.00255 -0.00138 -0.00028
I23 -0.00973 0.00231 0.00774
I24 -0.00032 0.00011 -0.00075

Ni3 moved by 0.00723 0.01314 0.00000
Fe1 -0.00178 -0.00053 -0.00019
Fe2 0.00732 0.01329 0.00082
Fe3 0.00104 -0.00003 0.00030
Fe4 -0.00620 0.00541 0.00460
Ni1 0.00695 -0.00363 -0.00529
Ni2 -0.00014 0.00042 0.00023
Ni3 -0.03408 -0.05237 -0.00525
Ni4 -0.00063 -0.00003 -0.00079
Zn1 0.00132 0.00056 -0.00248
Zn2 0.00105 -0.00018 0.00218
Zn3 0.00116 0.00087 -0.00222
Zn4 0.00081 0.00114 0.00238
I1 0.00006 0.00042 -0.00008
I2 -0.00093 0.00007 -0.00028
I3 0.00145 0.00082 0.00285
I4 0.00977 0.00818 0.00893
I5 0.00180 0.00462 0.00113
I6 0.00076 -0.00110 0.00028
I7 -0.00039 -0.00048 0.00062
I8 0.00184 0.00137 -0.00311
I9 -0.00274 -0.00120 0.00052
I10 -0.00247 -0.00162 -0.00034
I11 0.00102 0.00661 -0.00672
I12 0.00040 0.00039 -0.00167
I13 0.00143 -0.00004 -0.00031
I14 0.00039 -0.00036 -0.00002
I15 0.00166 0.00092 0.00281
I16 -0.00120 -0.00129 -0.00020
I17 0.00218 0.00792 -0.00495
I18 0.00854 0.00797 0.00908
I19 0.00063 0.00010 0.00060
I20 0.00164 0.00089 -0.00281
I21 -0.00244 -0.00183 0.00012
I22 -0.00260 -0.00142 -0.00033
I23 0.00280 0.00427 0.00038
I24 -0.00042 -0.00014 -0.00079

Ni3 moved by -0.00723 -0.01314 0.00000
Fe1 -0.00132 0.00011 -0.00029
Fe2 -0.00882 -0.01399 -0.00096
Fe3 0.00059 0.00022 -0.00009
Fe4 0.00713 -0.00399 -0.00486
Ni1 -0.00763 0.00365 0.00454
Ni2 -0.00040 -0.00016 0.00020
Ni3 0.03439 0.05298 0.00736
Ni4 -0.00032 -0.00033 -0.00032
Zn1 0.00108 0.00043 -0.00212
Zn2 0.00143 0.00123 0.00199
Zn3 0.00097 0.00075 -0.00223
Zn4 0.00150 0.00050 0.00181
I1 -0.00013 0.00057 -0.00011
I2 -0.00088 -0.00024 0.00058
I3 0.00143 0.00089 0.00270
I4 -0.00806 -0.00770 -0.00913
I5 -0.00305 -0.00487 0.00050
I6 0.00164 0.00094 0.00083
I7 -0.00032 -0.00049 0.00061
I8 0.00152 0.00055 -0.00235
I9 -0.00260 -0.00143 0.00036
I10 -0.00239 -0.00173 0.00001
I11 -0.00252 -0.00825 0.00596
I12 0.00053 0.00030 -0.00166
I13 0.00127 -0.00042 -0.00029
I14 0.00061 -0.00012 -0.00006
I15 0.00172 0.00088 0.00276
I16 -0.00036 0.00079 0.00031
I17 -0.00160 -0.00633 0.00744
I18 -0.00963 -0.00785 -0.00952
I19 0.00030 0.00017 -0.00005
I20 0.00126 0.00087 -0.00285
I21 -0.00248 -0.00158 0.00012
I22 -0.00260 -0.00130 -0.00029
I23 -0.00201 -0.00525 -0.00014
I24 -0.00023 0.00017 -0.00077

Ni3 moved by 0.00068 0.00040 0.01498
Fe1 -0.00150 -0.00031 0.00046
Fe2 -0.00727 0.00290 -0.01185
Fe3 0.00064 -0.00001 0.00082
Fe4 0.00453 0.00293 -0.00897
Ni1 0.00039 -0.00582 -0.01039
Ni2 -0.00027 0.00013 0.00077
Ni3 -0.00658 -0.00658 -0.06046
Ni4 -0.00046 -0.00005 0.00009
Zn1 0.00129 0.00055 -0.00139
Zn2 0.00110 0.00047 0.00291
Zn3 0.00116 0.00086 -0.00122
Zn4 0.00121 0.00083 0.00302
I1 -0.00010 0.00048 -0.00041
I2 -0.00087 -0.00009 0.00000
I3 0.00130 0.00076 0.00236
I4 0.00969 0.00519 0.01575
I5 -0.00634 0.00372 0.01438
I6 0.00118 -0.00010 0.00321
I7 -0.00030 -0.00048 0.00021
I8 0.00174 0.00106 -0.00281
I9 -0.00243 -0.00118 -0.00009
I10 -0.00261 -0.00178 -0.00074
I11 0.00050 -0.00620 0.01263
I12 0.00048 0.00041 -0.00200
I13 0.00138 -0.00024 -0.00067
I14 0.00051 -0.00021 -0.00022
I15 0.00153 0.00082 0.00239
I16 -0.00081 -0.00025 0.00277
I17 0.00161 -0.00472 0.01453
I18 0.00875 0.00520 0.01601
I19 0.00046 0.00017 0.00014
I20 0.00156 0.00088 -0.00294
I21 -0.00229 -0.00160 -0.00047
I22 -0.00279 -0.00147 -0.00078
I23 -0.00611 0.00373 0.01403
I24 -0.00026 0.00000 -0.00109

Ni3 moved by -0.00068 -0.00040 -0.01498
Fe1 -0.00159 -0.00012 -0.00094
Fe2 0.00576 -0.00360 0.01171
Fe3 0.00099 0.00021 -0.00060
Fe4 -0.00360 -0.00151 0.00871
Ni1 -0.00107 0.00584 0.00964
Ni2 -0.00027 0.00013 -0.00034
Ni3 0.00690 0.00718 0.06258
Ni4 -0.00049 -0.00030 -0.00121
Zn1 0.00111 0.00045 -0.00322
Zn2 0.00138 0.00058 0.00126
Zn3 0.00098 0.00075 -0.00324
Zn4 0.00110 0.00081 0.00117
I1 0.00003 0.00051 0.00022
I2 -0.00094 -0.00008 0.00031
I3 0.00158 0.00096 0.00319
I4 -0.00820 -0.00478 -0.01621
I5 0.00561 -0.00427 -0.01311
I6 0.00124 -0.00008 -0.00209
I7 -0.00040 -0.00049 0.00102
I8 0.00162 0.00086 -0.00266
I9 -0.00290 -0.00145 0.00097
I10 -0.00225 -0.00156 0.00041
I11 -0.00201 0.00490 -0.01364
I12 0.00045 0.00028 -0.00134
I13 0.00133 -0.00022 0.00007
I14 0.00048 -0.00027 0.00014
I15 0.00186 0.00097 0.00318
I16 -0.00077 -0.00024 -0.00266
I17 -0.00103 0.00599 -0.01179
I18 -0.00963 -0.00501 -0.01620
I19 0.00047 0.00010 0.00042
I20 0.00134 0.00088 -0.00272
I21 -0.00263 -0.00181 0.00072
I22 -0.00242 -0.00126 0.00016
I23 0.00639 -0.00441 -0.01344
I24 -0.00039 0.00004 -0.00047

Ni4 moved by 0.01500 0.00001 0.00000
Fe1 -0.00067 -0.00823 -0.00486
Fe2 -0.00072 -0.00016 -0.00014
Fe3 0.00066 0.00865 0.00626
Fe4 0.00050 0.00053 0.00001
Ni1 -0.00004 0.00000 -0.00034
Ni2 0.01477 0.00015 0.00015
Ni3 -0.00020 0.00032 0.00108
Ni4 -0.06490 -0.00030 0.00014
Zn1 0.00183 0.00041 -0.00216
Zn2 0.00112 0.00048 0.00214
Zn3 0.00100 0.00122 -0.00188
Zn4 0.00104 0.00073 0.00197
I1 0.01057 -0.00271 0.00783
I2 -0.00197 0.00005 0.00028
I3 0.00115 0.00092 0.00227
I4 0.00045 0.00001 -0.00041
I5 -0.00061 -0.00017 0.00094
I6 0.00122 -0.00008 0.00055
I7 0.00478 -0.00062 0.00017
I8 0.00168 0.00100 -0.00272
I9 -0.00268 -0.00126 0.00025
I10 -0.00233 -0.00175 -0.00018
I11 -0.00095 -0.00047 -0.00065
I12 -0.00059 0.00048 -0.00156
I13 0.00652 -0.00050 -0.00073
I14 0.01158 0.00276 -0.00875
I15 0.00155 0.00072 0.00272
I16 -0.00087 -0.00022 0.00002
I17 0.00029 0.00040 0.00151
I18 -0.00014 0.00030 -0.00004
I19 0.00991 -0.00222 0.00718
I20 0.00148 0.00087 -0.00278
I21 -0.00240 -0.00172 0.00006
I22 -0.00268 -0.00127 -0.00026
I23 0.00038 -0.00047 0.00007
I24 0.00929 0.00217 -0.00814

Ni4 moved by -0.01500 -0.00001 0.00000
Fe1 -0.00243 0.00781 0.00438
Fe2 -0.00078 -0.00054 0.00000
Fe3 0.00097 -0.00845 -0.00604
Fe4 0.00043 0.00088 -0.00027
Ni1 -0.00064 0.00003 -0.00041
Ni2 -0.01531 0.00011 0.00028
Ni3 0.00050 0.00028 0.00103
Ni4 0.06390 -0.00005 -0.00124
Zn1 0.00057 0.00059 -0.00244
Zn2 0.00136 0.00057 0.00203
Zn3 0.00114 0.00040 -0.00257
Zn4 0.00127 0.00091 0.00222
I1 -0.00982 0.00323 -0.00737
I2 0.00015 -0.00021 0.00004
I3 0.00172 0.00080 0.00328
I4 0.00042 0.00004 -0.00048
I5 -0.00057 -0.00012 0.00067
I6 0.00120 -0.00009 0.00056
I7 -0.00550 -0.00028 0.00110
I8 0.00168 0.00092 -0.00274
I9 -0.00265 -0.00137 0.00063
I10 -0.00253 -0.00160 -0.00015
I11 -0.00056 -0.00036 -0.00069
I12 0.00153 0.00019 -0.00178
I13 -0.00380 -0.00004 0.00009
I14 -0.00979 -0.00277 0.00800
I15 0.00184 0.00108 0.00285
I16 -0.00071 -0.00027 0.00009
I17 0.00029 0.00040 0.00155
I18 -0.00011 0.00026 0.00029
I19 -0.00977 0.00294 -0.00726
I20 0.00142 0.00090 -0.00287
I21 -0.00252 -0.00169 0.00019
I22 -0.00253 -0.00146 -0.00036
I23 0.00034 -0.00047 0.00020
I24 -0.01072 -0.00258 0.00722

Ni4 moved by 0.00723 0.01314 0.00000
Fe1 -0.00831 0.00448 -0.00496
Fe2 -0.00052 -0.00039 -0.00012
Fe3 0.00898 0.01373 -0.00073
Fe4 0.00028 0.00046 -0.00006
Ni1 -0.00019 0.00029 -0.00034
Ni2 0.00699 -0.00349 0.00522
Ni3 -0.00003 0.00046 0.00117
Ni4 -0.03162 -0.05312 0.00209
Zn1 0.00151 0.00023 -0.00192
Zn2 0.00109 0.00047 0.00197
Zn3 0.00131 0.00143 -0.00207
Zn4 0.00106 0.00074 0.00220
I1 0.00234 0.00534 -0.00029
I2 -0.00132 -0.00110 0.00039
I3 0.00138 0.00053 0.00225
I4 0.00045 -0.00002 -0.00046
I5 -0.00062 -0.00015 0.00093
I6 0.00122 -0.00012 0.00038
I7 0.00139 0.00715 0.00712
I8 0.00172 0.00094 -0.00274
I9 -0.00264 -0.00125 0.00037
I10 -0.00239 -0.00179 -0.00012
I11 -0.00088 -0.00074 -0.00070
I12 0.00006 -0.00067 -0.00144
I13 0.00290 0.00868 0.00710
I14 0.00881 0.00739 -0.00856
I15 0.00146 0.00086 0.00271
I16 -0.00081 -0.00022 0.00008
I17 0.00029 0.00039 0.00150
I18 -0.00011 0.00030 0.00011
I19 0.00293 0.00488 0.00007
I20 0.00145 0.00093 -0.00280
I21 -0.00242 -0.00174 -0.00008
I22 -0.00263 -0.00125 -0.00035
I23 0.00035 -0.00049 0.00007
I24 0.00652 0.00687 -0.00798

Ni4 moved by -0.00723 -0.01314 0.00000
Fe1 0.00521 -0.00490 0.00448
Fe2 -0.00098 -0.00031 -0.00002
Fe3 -0.00735 -0.01354 0.00095
Fe4 0.00065 0.00096 -0.00019
Ni1 -0.00049 -0.00026 -0.00041
Ni2 -0.00754 0.00375 -0.00479
Ni3 0.00033 0.00014 0.00093
Ni4 0.03064 0.05273 -0.00319
Zn1 0.00089 0.00076 -0.00269
Zn2 0.00139 0.00058 0.00220
Zn3 0.00082 0.00019 -0.00238
Zn4 0.00125 0.00090 0.00199
I1 -0.00248 -0.00430 0.00007
I2 -0.00049 0.00093 -0.00008
I3 0.00150 0.00118 0.00330
I4 0.00043 0.00007 -0.00043
I5 -0.00056 -0.00014 0.00068
I6 0.00120 -0.00006 0.00073
I7 -0.00209 -0.00896 -0.00648
I8 0.00164 0.00098 -0.00273
I9 -0.00269 -0.00138 0.00052
I10 -0.00248 -0.00155 -0.00021
I11 -0.00063 -0.00008 -0.00063
I12 0.00087 0.00136 -0.00190
I13 -0.00020 -0.00827 -0.00709
I14 -0.00703 -0.00746 0.00784
I15 0.00192 0.00094 0.00286
I16 -0.00076 -0.00027 0.00003
I17 0.00029 0.00041 0.00156
I18 -0.00014 0.00027 0.00014
I19 -0.00193 -0.00466 0.00052
I20 0.00145 0.00084 -0.00286
I21 -0.00250 -0.00166 0.00033
I22 -0.00258 -0.00147 -0.00027
I23 0.00037 -0.00045 0.00021
I24 -0.00794 -0.00724 0.00704

Ni4 moved by 0.00068 0.00040 0.01498
Fe1 -0.00595 -0.00265 -0.00952
Fe2 -0.00047 -0.00018 0.00067
Fe3 0.00779 -0.00188 -0.01140
Fe4 0.00032 0.00085 0.00061
Ni1 -0.00035 -0.00001 0.00021
Ni2 0.00020 0.00575 -0.00956
Ni3 0.00014 0.00003 0.00172
Ni4 -0.00274 0.00081 -0.06083
Zn1 0.00130 0.00079 -0.00127
Zn2 0.00108 0.00041 0.00303
Zn3 0.00139 0.00076 -0.00120
Zn4 0.00098 0.00074 0.00305
I1 0.00762 -0.00376 0.01450
I2 -0.00098 -0.00013 0.00286
I3 0.00126 0.00075 0.00249
I4 0.00047 0.00000 -0.00061
I5 -0.00056 -0.00014 0.00045
I6 0.00119 -0.00012 0.00017
I7 -0.00123 0.00584 0.01423
I8 0.00185 0.00106 -0.00311
I9 -0.00246 -0.00122 -0.00016
I10 -0.00264 -0.00170 -0.00072
I11 -0.00083 -0.00043 -0.00115
I12 0.00040 0.00029 0.00109
I13 0.00052 0.00693 0.01391
I14 -0.00628 -0.00400 0.01423
I15 0.00141 0.00073 0.00241
I16 -0.00081 -0.00021 -0.00014
I17 0.00026 0.00040 0.00126
I18 -0.00016 0.00028 -0.00024
I19 0.00729 -0.00370 0.01423
I20 0.00161 0.00098 -0.00323
I21 -0.00228 -0.00156 -0.00048
I22 -0.00274 -0.00153 -0.00087
I23 0.00032 -0.00049 -0.00006
I24 -0.00695 -0.00368 0.01345

Ni4 moved by -0.00068 -0.00040 -0.01498
Fe1 0.00285 0.00223 0.00904
Fe2 -0.00103 -0.00052 -0.00081
Fe3 -0.00616 0.00208 0.01161
Fe4 0.00061 0.00057 -0.00086
Ni1 -0.00033 0.00003 -0.00096
Ni2 -0.00075 -0.00549 0.00999
Ni3 0.00016 0.00056 0.00039
Ni4 0.00176 -0.00118 0.05972
Zn1 0.00110 0.00021 -0.00333
Zn2 0.00140 0.00064 0.00114
Zn3 0.00075 0.00085 -0.00325
Zn4 0.00133 0.00090 0.00114
I1 -0.00715 0.00445 -0.01431
I2 -0.00084 -0.00005 -0.00254
I3 0.00162 0.00097 0.00307
I4 0.00040 0.00006 -0.00027
I5 -0.00062 -0.00015 0.00116
I6 0.00123 -0.00005 0.00094
I7 0.00052 -0.00738 -0.01338
I8 0.00151 0.00086 -0.00235
I9 -0.00288 -0.00141 0.00104
I10 -0.00222 -0.00164 0.00039
I11 -0.00068 -0.00040 -0.00019
I12 0.00054 0.00039 -0.00444
I13 0.00219 -0.00681 -0.01413
I14 0.00770 0.00377 -0.01460
I15 0.00198 0.00107 0.00316
I16 -0.00077 -0.00028 0.00026
I17 0.00032 0.00039 0.00180
I18 -0.00009 0.00028 0.00049
I19 -0.00690 0.00427 -0.01406
I20 0.00129 0.00079 -0.00242
I21 -0.00264 -0.00184 0.00073
I22 -0.00247 -0.00119 0.00025
I23 0.00040 -0.00045 0.00034
I24 0.00589 0.00348 -0.01472

Zn1 moved by 0.01500 0.00001 0.00000
Fe1 -0.00163 0.00006 0.00012
Fe2 -0.00085 -0.00043 0.00010
Fe3 0.00089 -0.00025 0.00004
Fe4 0.00059 0.00077 -0.00003
Ni1 -0.00046 -0.00003 -0.00021
Ni2 -0.00094 0.00028 0.00033
Ni3 0.00027 0.00037 0.00113
Ni4 0.00015 -0.00017 -0.00048
Zn1 -0.07965 -0.00734 0.00333
Zn2 0.00512 0.00272 -0.00013
Zn3 0.00396 -0.00791 -0.00753
Zn4 0.00503 0.00305 0.01252
I1 0.00002 0.00062 -0.00070
I2 -0.00081 -0.00010 0.00016
I3 0.02716 -0.01294 0.02439
I4 0.00046 0.00002 -0.00045
I5 -0.00059 -0.00014 0.00076
I6 0.00118 -0.00011 0.00036
I7 -0.00042 -0.00051 0.00056
I8 0.00201 -0.00050 -0.00396
I9 0.00264 0.00166 -0.01486
I10 -0.00241 -0.00067 0.00021
I11 -0.00076 -0.00043 -0.00077
I12 0.00050 0.00026 -0.00183
I13 0.00130 -0.00019 -0.00031
I14 0.00049 -0.00016 -0.00032
I15 0.00170 -0.00056 0.00247
I16 -0.00079 -0.00023 0.00000
I17 0.00031 0.00040 0.00151
I18 -0.00012 0.00028 0.00004
I19 0.00046 0.00012 0.00037
I20 0.00071 0.00179 -0.00409
I21 -0.00493 -0.00232 0.00041
I22 0.03932 0.02310 -0.01266
I23 0.00034 -0.00047 0.00004
I24 -0.00023 -0.00003 -0.00051

Zn1 moved by -0.01500 -0.00001 0.00000
Fe1 -0.00147 -0.00048 -0.00060
Fe2 -0.00065 -0.00028 -0.00023
Fe3 0.00074 0.00044 0.00017
Fe4 0.00035 0.00065 -0.00022
Ni1 -0.00022 0.00006 -0.00054
Ni2 0.00039 -0.00002 0.00010
Ni3 0.00004 0.00022 0.00097
Ni4 -0.00110 -0.00018 -0.00063
Zn1 0.08047 0.00510 -0.00662
Zn2 -0.00262 -0.00168 0.00434
Zn3 -0.00188 0.00951 0.00307
Zn4 -0.00270 -0.00139 -0.00832
I1 -0.00009 0.00037 0.00051
I2 -0.00100 -0.00007 0.00015
I3 -0.02540 0.01574 -0.01998
I4 0.00041 0.00003 -0.00044
I5 -0.00059 -0.00015 0.00084
I6 0.00124 -0.00006 0.00075
I7 -0.00029 -0.00046 0.00067
I8 0.00134 0.00241 -0.00151
I9 -0.00777 -0.00431 0.01575
I10 -0.00245 -0.00267 -0.00055
I11 -0.00075 -0.00040 -0.00056
I12 0.00043 0.00043 -0.00151
I13 0.00141 -0.00027 -0.00029
I14 0.00051 -0.00032 0.00024
I15 0.00163 0.00270 0.00330
I16 -0.00079 -0.00026 0.00012
I17 0.00027 0.00039 0.00155
I18 -0.00013 0.00028 0.00020
I19 0.00046 0.00014 0.00019
I20 0.00219 -0.00003 -0.00157
I21 0.00003 -0.00108 -0.00015
I22 -0.04195 -0.02398 0.01162
I23 0.00039 -0.00048 0.00023
I24 -0.00042 0.00007 -0.00105

Zn1 moved by 0.00723 0.01314 0.00000
Fe1 -0.00123 0.00030 -0.00018
Fe2 -0.00084 -0.00042 0.00011
Fe3 0.00051 0.00031 0.00004
Fe4 0.00058 0.00079 -0.00004
Ni1 -0.00048 -0.00004 -0.00023
Ni2 -0.00049 -0.00056 0.00031
Ni3 0.00028 0.00036 0.00113
Ni4 -0.00025 -0.00039 -0.00026
Zn1 -0.04461 -0.06734 0.00341
Zn2 0.00502 0.00285 -0.00015
Zn3 -0.00526 0.00763 -0.00749
Zn4 0.00496 0.00318 0.01248
I1 0.00017 0.00055 -0.00070
I2 -0.00085 -0.00014 -0.00013
I3 -0.00015 0.00171 0.00215
I4 0.00045 0.00004 -0.00045
I5 -0.00058 -0.00013 0.00079
I6 0.00118 -0.00012 0.00036
I7 -0.00040 -0.00054 0.00056
I8 0.00213 -0.00014 -0.00398
I9 0.00253 0.00187 -0.01492
I10 -0.00155 -0.00213 0.00021
I11 -0.00076 -0.00044 -0.00077
I12 0.00046 0.00044 -0.00138
I13 0.00139 -0.00023 -0.00031
I14 0.00053 -0.00015 -0.00003
I15 0.00227 0.03076 0.02467
I16 -0.00078 -0.00025 0.00000
I17 0.00030 0.00040 0.00148
I18 -0.00012 0.00028 0.00004
I19 0.00044 0.00016 0.00037
I20 0.00034 0.00186 -0.00405
I21 -0.00418 -0.00359 0.00042
I22 0.03907 0.02350 -0.01261
I23 0.00035 -0.00046 0.00004
I24 -0.00040 0.00007 -0.00092

Zn1 moved by -0.00723 -0.01314 0.00000
Fe1 -0.00187 -0.00072 -0.00030
Fe2 -0.00067 -0.00029 -0.00025
Fe3 0.00112 -0.00012 0.00018
Fe4 0.00035 0.00063 -0.00022
Ni1 -0.00021 0.00006 -0.00052
Ni2 -0.00005 0.00082 0.00013
Ni3 0.00003 0.00024 0.00098
Ni4 -0.00070 0.00004 -0.00086
Zn1 0.04343 0.06858 -0.00668
Zn2 -0.00254 -0.00179 0.00436
Zn3 0.00736 -0.00606 0.00303
Zn4 -0.00261 -0.00153 -0.00828
I1 -0.00024 0.00044 0.00051
I2 -0.00097 -0.00004 0.00044
I3 0.00328 -0.00021 0.00361
I4 0.00042 0.00001 -0.00044
I5 -0.00060 -0.00016 0.00082
I6 0.00124 -0.00006 0.00075
I7 -0.00031 -0.00043 0.00067
I8 0.00123 0.00206 -0.00149
I9 -0.00779 -0.00432 0.01581
I10 -0.00332 -0.00121 -0.00056
I11 -0.00074 -0.00039 -0.00057
I12 0.00047 0.00025 -0.00196
I13 0.00132 -0.00023 -0.00029
I14 0.00047 -0.00033 -0.00006
I15 0.00152 -0.03052 -0.02027
I16 -0.00079 -0.00024 0.00012
I17 0.00029 0.00040 0.00158
I18 -0.00013 0.00028 0.00020
I19 0.00048 0.00010 0.00019
I20 0.00256 -0.00009 -0.00161
I21 -0.00073 0.00020 -0.00017
I22 -0.04142 -0.02486 0.01157
I23 0.00038 -0.00048 0.00023
I24 -0.00026 -0.00003 -0.00064

Zn1 moved by 0.00068 0.00040 0.01498
Fe1 -0.00129 -0.00029 0.00089
Fe2 -0.00072 -0.00011 0.00099
Fe3 0.00038 -0.00018 0.00114
Fe4 0.00061 0.00082 0.00101
Ni1 -0.00022 -0.00018 0.00058
Ni2 -0.00042 0.00007 0.00105
Ni3 0.00001 0.00018 0.00198
Ni4 -0.00031 0.00018 0.00047
Zn1 0.00354 0.00192 -0.09711
Zn2 -0.00894 -0.00547 -0.00437
Zn3 -0.00428 -0.00239 -0.01310
Zn4 0.00362 0.00228 -0.00360
I1 -0.00006 0.00049 -0.00045
I2 -0.00086 -0.00002 -0.00042
I3 0.02386 -0.01050 0.02319
I4 0.00044 0.00001 -0.00100
I5 -0.00059 -0.00018 0.00030
I6 0.00117 -0.00006 0.00006
I7 -0.00034 -0.00050 0.00019
I8 0.00193 0.00282 -0.00179
I9 -0.01300 -0.00738 0.05985
I10 0.00098 0.00034 0.00360
I11 -0.00078 -0.00041 -0.00120
I12 0.00054 0.00035 -0.00204
I13 0.00139 -0.00025 -0.00092
I14 0.00057 -0.00024 -0.00060
I15 0.00280 0.02611 0.02292
I16 -0.00083 -0.00024 -0.00042
I17 0.00026 0.00041 0.00100
I18 -0.00012 0.00027 -0.00026
I19 0.00039 0.00011 -0.00019
I20 0.00323 0.00017 -0.00192
I21 -0.00273 -0.00185 0.00484
I22 -0.01029 -0.00588 0.00679
I23 0.00036 -0.00049 -0.00034
I24 -0.00030 0.00007 -0.00112

Zn1 moved by -0.00068 -0.00040 -0.01498
Fe1 -0.00181 -0.00013 -0.00137
Fe2 -0.00079 -0.00059 -0.00113
Fe3 0.00126 0.00038 -0.00093
Fe4 0.00032 0.00060 -0.00127
Ni1 -0.00046 0.00020 -0.00133
Ni2 -0.00012 0.00019 -0.00061
Ni3 0.00029 0.00042 0.00012
Ni4 -0.00064 -0.00054 -0.00158
Zn1 0.00119 0.00043 0.08916
Zn2 0.01140 0.00650 0.00852
Zn3 0.00645 0.00402 0.00865
Zn4 -0.00131 -0.00064 0.00780
I1 -0.00001 0.00050 0.00025
I2 -0.00096 -0.00016 0.00073
I3 -0.02173 0.01271 -0.01785
I4 0.00043 0.00004 0.00012
I5 -0.00059 -0.00011 0.00130
I6 0.00124 -0.00012 0.00105
I7 -0.00037 -0.00047 0.00104
I8 0.00143 -0.00090 -0.00367
I9 0.00635 0.00397 -0.05532
I10 -0.00584 -0.00368 -0.00393
I11 -0.00072 -0.00041 -0.00013
I12 0.00040 0.00033 -0.00130
I13 0.00131 -0.00021 0.00032
I14 0.00042 -0.00024 0.00051
I15 0.00066 -0.02519 -0.01755
I16 -0.00074 -0.00025 0.00054
I17 0.00032 0.00039 0.00206
I18 -0.00013 0.00029 0.00051
I19 0.00054 0.00016 0.00075
I20 -0.00033 0.00159 -0.00374
I21 -0.00219 -0.00155 -0.00460
I22 0.00473 0.00295 -0.00730
I23 0.00036 -0.00045 0.00061
I24 -0.00036 -0.00003 -0.00044

Zn2 moved by 0.01500 0.00001 0.00000
Fe1 -0.00165 -0.00025 -0.00043
Fe2 -0.00083 -0.00009 -0.00042
Fe3 0.00094 0.00019 0.00001
Fe4 0.00054 0.00036 -0.00006
Ni1 0.00028 0.00002 -0.00044
Ni2 -0.00016 0.00018 0.00013
Ni3 -0.00051 0.00045 0.00094
Ni4 -0.00059 -0.00028 -0.00071
Zn1 0.00508 0.00269 -0.01273
Zn2 -0.07967 -0.00737 -0.00354
Zn3 0.00495 0.00301 0.00000
Zn4 0.00405 -0.00790 0.00740
I1 -0.00008 0.00048 0.00010
I2 -0.00094 -0.00008 0.00026
I3 0.00175 -0.00060 0.00400
I4 0.00044 0.00002 -0.00053
I5 -0.00049 -0.00020 0.00053
I6 0.00115 -0.00005 0.00056
I7 -0.00034 -0.00048 0.00063
I8 0.00169 -0.00053 -0.00240
I9 0.03929 0.02322 0.01273
I10 0.00289 0.00130 0.01521
I11 -0.00066 -0.00043 -0.00067
I12 0.00047 0.00037 -0.00163
I13 0.00135 -0.00023 -0.00022
I14 0.00050 -0.00026 0.00005
I15 0.00095 0.00184 0.00404
I16 -0.00085 -0.00027 0.00011
I17 0.00033 0.00031 0.00170
I18 -0.00007 0.00040 0.00072
I19 0.00046 0.00014 0.00034
I20 0.02719 -0.01291 -0.02446
I21 -0.00243 -0.00071 -0.00025
I22 -0.00509 -0.00197 -0.00060
I23 0.00035 -0.00039 0.00042
I24 -0.00028 0.00001 -0.00077

Zn2 moved by -0.01500 -0.00001 0.00000
Fe1 -0.00145 -0.00017 -0.00006
Fe2 -0.00067 -0.00062 0.00029
Fe3 0.00069 0.00000 0.00020
Fe4 0.00039 0.00105 -0.00019
Ni1 -0.00097 0.00000 -0.00030
Ni2 -0.00038 0.00008 0.00030
Ni3 0.00082 0.00015 0.00116
Ni4 -0.00036 -0.00007 -0.00041
Zn1 -0.00266 -0.00167 0.00811
Zn2 0.08057 0.00518 0.00640
Zn3 -0.00281 -0.00141 -0.00449
Zn4 -0.00180 0.00953 -0.00321
I1 0.00001 0.00051 -0.00029
I2 -0.00088 -0.00009 0.00005
I3 0.00112 0.00231 0.00155
I4 0.00043 0.00003 -0.00035
I5 -0.00069 -0.00009 0.00107
I6 0.00126 -0.00012 0.00054
I7 -0.00037 -0.00049 0.00061
I8 0.00161 0.00279 -0.00327
I9 -0.04203 -0.02401 -0.01143
I10 -0.00756 -0.00466 -0.01555
I11 -0.00085 -0.00039 -0.00067
I12 0.00046 0.00032 -0.00171
I13 0.00135 -0.00023 -0.00038
I14 0.00050 -0.00022 -0.00013
I15 0.00244 -0.00004 0.00153
I16 -0.00073 -0.00022 0.00000
I17 0.00026 0.00048 0.00137
I18 -0.00017 0.00016 -0.00048
I19 0.00046 0.00012 0.00022
I20 -0.02541 0.01575 0.01995
I21 -0.00248 -0.00270 0.00052
I22 -0.00011 -0.00075 -0.00003
I23 0.00037 -0.00055 -0.00015
I24 -0.00037 0.00002 -0.00079

Zn2 moved by 0.00723 0.01314 0.00000
Fe1 -0.00168 -0.00027 -0.00040
Fe2 -0.00043 0.00016 -0.00013
Fe3 0.00096 0.00016 0.00002
Fe4 0.00016 0.00092 -0.00006
Ni1 -0.00012 -0.00020 -0.00067
Ni2 -0.00018 0.00020 0.00013
Ni3 -0.00007 -0.00039 0.00097
Ni4 -0.00057 -0.00026 -0.00073
Zn1 0.00500 0.00281 -0.01270
Zn2 -0.04464 -0.06734 -0.00357
Zn3 0.00485 0.00314 0.00001
Zn4 -0.00517 0.00764 0.00736
I1 -0.00007 0.00048 0.00009
I2 -0.00093 -0.00008 0.00025
I3 0.00188 -0.00023 0.00403
I4 0.00042 0.00006 -0.00053
I5 -0.00066 -0.00009 0.00094
I6 0.00124 -0.00009 0.00056
I7 -0.00035 -0.00046 0.00062
I8 0.00222 0.03079 -0.02459
I9 0.03907 0.02365 0.01269
I10 0.00277 0.00149 0.01520
I11 -0.00070 -0.00046 -0.00038
I12 0.00048 0.00038 -0.00165
I13 0.00135 -0.00022 -0.00022
I14 0.00049 -0.00027 0.00006
I15 0.00059 0.00190 0.00401
I16 -0.00084 -0.00030 0.00011
I17 0.00028 0.00049 0.00124
I18 0.00008 0.00034 0.00072
I19 0.00048 0.00012 0.00034
I20 -0.00009 0.00170 -0.00222
I21 -0.00157 -0.00217 -0.00026
I22 -0.00433 -0.00324 -0.00061
I23 0.00039 -0.00038 0.00012
I24 -0.00030 0.00001 -0.00075

Zn2 moved by -0.00723 -0.01314 0.00000
Fe1 -0.00142 -0.00016 -0.00008
Fe2 -0.00107 -0.00086 -0.00001
Fe3 0.00067 0.00004 0.00020
Fe4 0.00077 0.00049 -0.00020
Ni1 -0.00056 0.00023 -0.00007
Ni2 -0.00037 0.00006 0.00030
Ni3 0.00037 0.00098 0.00114
Ni4 -0.00038 -0.00009 -0.00039
Zn1 -0.00257 -0.00181 0.00808
Zn2 0.04354 0.06862 0.00640
Zn3 -0.00272 -0.00150 -0.00450
Zn4 0.00744 -0.00605 -0.00317
I1 0.00000 0.00051 -0.00028
I2 -0.00089 -0.00010 0.00007
I3 0.00100 0.00195 0.00152
I4 0.00045 0.00000 -0.00035
I5 -0.00052 -0.00020 0.00067
I6 0.00117 -0.00009 0.00055
I7 -0.00036 -0.00051 0.00061
I8 0.00154 -0.03042 0.02029
I9 -0.04155 -0.02491 -0.01140
I10 -0.00755 -0.00465 -0.01553
I11 -0.00081 -0.00036 -0.00096
I12 0.00045 0.00030 -0.00168
I13 0.00135 -0.00024 -0.00038
I14 0.00051 -0.00021 -0.00014
I15 0.00280 -0.00010 0.00157
I16 -0.00074 -0.00019 0.00000
I17 0.00030 0.00030 0.00182
I18 -0.00032 0.00023 -0.00048
I19 0.00045 0.00014 0.00022
I20 0.00325 -0.00016 -0.00364
I21 -0.00335 -0.00124 0.00052
I22 -0.00087 0.00053 -0.00002
I23 0.00034 -0.00056 0.00015
I24 -0.00035 0.00003 -0.00081

Zn2 moved by 0.00068 0.00040 0.01498
Fe1 -0.00178 -0.00019 0.00080
Fe2 -0.00100 -0.00022 0.00103
Fe3 0.00088 0.00011 0.00112
Fe4 0.00089 0.00099 0.00092
Ni1 -0.00045 -0.00036 0.00062
Ni2 -0.00030 0.00015 0.00123
Ni3 0.00025 0.00032 0.00186
Ni4 -0.00042 -0.00035 0.00038
Zn1 -0.00080 -0.00071 -0.00925
Zn2 -0.00644 -0.00409 -0.08983
Zn3 0.01164 0.00712 -0.00840
Zn4 0.00632 0.00391 -0.00814
I1 -0.00007 0.00052 -0.00053
I2 -0.00088 -0.00010 -0.00034
I3 0.00125 -0.00119 0.00383
I4 0.00052 0.00005 -0.00092
I5 -0.00062 -0.00020 0.00045
I6 0.00116 -0.00007 -0.00007
I7 -0.00033 -0.00048 0.00002
I8 0.00067 -0.02325 0.01620
I9 0.00960 0.00592 0.00884
I10 0.00729 0.00397 0.05748
I11 -0.00080 -0.00048 -0.00125
I12 0.00052 0.00036 -0.00219
I13 0.00135 -0.00024 -0.00069
I14 0.00049 -0.00022 -0.00051
I15 -0.00017 0.00170 0.00387
I16 -0.00081 -0.00023 -0.00038
I17 0.00022 0.00039 0.00115
I18 -0.00008 0.00029 -0.00015
I19 0.00047 0.00016 -0.00015
I20 -0.02016 0.01185 0.01646
I21 -0.00581 -0.00368 0.00384
I22 -0.00260 -0.00134 0.00437
I23 0.00029 -0.00047 -0.00040
I24 -0.00029 0.00005 -0.00128

Zn2 moved by -0.00068 -0.00040 -0.01498
Fe1 -0.00132 -0.00024 -0.00128
Fe2 -0.00052 -0.00048 -0.00117
Fe3 0.00075 0.00009 -0.00090
Fe4 0.00004 0.00043 -0.00117
Ni1 -0.00022 0.00038 -0.00137
Ni2 -0.00025 0.00012 -0.00080
Ni3 0.00005 0.00027 0.00024
Ni4 -0.00053 -0.00001 -0.00150
Zn1 0.00320 0.00170 0.00464
Zn2 0.01115 0.00642 0.09791
Zn3 -0.00954 -0.00552 0.00396
Zn4 -0.00398 -0.00225 0.01233
I1 0.00000 0.00047 0.00034
I2 -0.00094 -0.00008 0.00065
I3 0.00163 0.00291 0.00172
I4 0.00036 0.00001 0.00003
I5 -0.00056 -0.00009 0.00115
I6 0.00125 -0.00011 0.00118
I7 -0.00038 -0.00049 0.00121
I8 0.00271 0.02445 -0.02156
I9 -0.01518 -0.00869 -0.00811
I10 -0.01353 -0.00812 -0.06180
I11 -0.00071 -0.00035 -0.00008
I12 0.00041 0.00033 -0.00115
I13 0.00135 -0.00022 0.00009
I14 0.00051 -0.00026 0.00043
I15 0.00356 0.00010 0.00169
I16 -0.00076 -0.00026 0.00050
I17 0.00036 0.00040 0.00191
I18 -0.00016 0.00027 0.00040
I19 0.00045 0.00011 0.00071
I20 0.02244 -0.00971 -0.02198
I21 0.00090 0.00028 -0.00360
I22 -0.00261 -0.00138 -0.00500
I23 0.00044 -0.00047 0.00067
I24 -0.00037 -0.00001 -0.00028

Zn3 moved by 0.01500 0.00001 0.00000
Fe1 -0.00091 -0.00018 -0.00017
Fe2 -0.00086 -0.00039 0.00011
Fe3 0.00011 0.00015 0.00025
Fe4 0.00060 0.00080 -0.00003
Ni1 -0.00045 -0.00009 -0.00022
Ni2 -0.00019 -0.00031 0.00015
Ni3 0.00026 0.00035 0.00114
Ni4 -0.00054 0.00014 -0.00024
Zn1 0.00409 -0.00832 -0.00757
Zn2 0.00514 0.00272 0.01247
Zn3 -0.08060 -0.00689 0.00340
Zn4 0.00503 0.00302 -0.00014
I1 0.00000 0.00052 -0.00012
I2 -0.00094 0.00000 -0.00013
I3 0.00141 -0.00080 0.00224
I4 0.00044 0.00003 -0.00049
I5 -0.00055 -0.00015 0.00079
I6 0.00120 -0.00008 0.00047
I7 -0.00034 -0.00051 0.00070
I8 0.00094 0.00190 -0.00399
I9 -0.00515 -0.00192 0.00075
I10 0.03956 0.02295 -0.01249
I11 -0.00078 -0.00041 -0.00077
I12 0.00049 0.00035 -0.00138
I13 0.00151 -0.00008 -0.00094
I14 0.00059 -0.00025 -0.00003
I15 0.02818 -0.01300 0.02478
I16 -0.00077 -0.00024 0.00005
I17 0.00030 0.00042 0.00149
I18 -0.00017 0.00026 -0.00007
I19 0.00039 0.00011 0.00023
I20 0.00176 -0.00057 -0.00405
I21 0.00285 0.00133 -0.01533
I22 -0.00258 -0.00037 0.00007
I23 0.00036 -0.00049 0.00004
I24 -0.00039 0.00001 -0.00093

Zn3 moved by -0.01500 -0.00001 0.00000
Fe1 -0.00219 -0.00025 -0.00031
Fe2 -0.00064 -0.00031 -0.00024
Fe3 0.00152 0.00005 -0.00003
Fe4 0.00034 0.00062 -0.00022
Ni1 -0.00023 0.00012 -0.00052
Ni2 -0.00036 0.00057 0.00028
Ni3 0.00005 0.00025 0.00097
Ni4 -0.00041 -0.00049 -0.00087
Zn1 -0.00175 0.00930 0.00297
Zn2 -0.00263 -0.00165 -0.00829
Zn3 0.08122 0.00525 -0.00652
Zn4 -0.00271 -0.00139 0.00436
I1 -0.00007 0.00047 -0.00007
I2 -0.00088 -0.00018 0.00044
I3 0.00139 0.00285 0.00352
I4 0.00044 0.00002 -0.00039
I5 -0.00064 -0.00014 0.00081
I6 0.00121 -0.00009 0.00063
I7 -0.00037 -0.00046 0.00053
I8 0.00242 0.00003 -0.00149
I9 -0.00017 -0.00071 0.00015
I10 -0.04185 -0.02445 0.01175
I11 -0.00073 -0.00042 -0.00057
I12 0.00044 0.00034 -0.00196
I13 0.00120 -0.00038 0.00034
I14 0.00041 -0.00023 -0.00005
I15 -0.02597 0.01590 -0.02038
I16 -0.00081 -0.00025 0.00007
I17 0.00028 0.00037 0.00157
I18 -0.00008 0.00030 0.00031
I19 0.00053 0.00015 0.00033
I20 0.00113 0.00233 -0.00161
I21 -0.00757 -0.00475 0.01558
I22 -0.00263 -0.00236 -0.00071
I23 0.00036 -0.00045 0.00023
I24 -0.00026 0.00003 -0.00063

Zn3 moved by 0.00723 0.01314 0.00000
Fe1 -0.00133 -0.00041 0.00013
Fe2 -0.00088 -0.00040 0.00010
Fe3 0.00055 -0.00051 0.00026
Fe4 0.00061 0.00078 -0.00003
Ni1 -0.00044 -0.00008 -0.00021
Ni2 -0.00059 0.00043 0.00017
Ni3 0.00025 0.00036 0.00114
Ni4 -0.00015 0.00039 -0.00047
Zn1 -0.00505 0.00727 -0.00760
Zn2 0.00507 0.00284 0.01252
Zn3 -0.04503 -0.06654 0.00339
Zn4 0.00496 0.00316 -0.00013
I1 -0.00002 0.00045 -0.00012
I2 -0.00087 0.00000 0.00016
I3 0.00182 0.03017 0.02454
I4 0.00045 0.00002 -0.00049
I5 -0.00056 -0.00015 0.00076
I6 0.00121 -0.00008 0.00047
I7 -0.00036 -0.00047 0.00070
I8 0.00056 0.00197 -0.00396
I9 -0.00441 -0.00319 0.00073
I10 0.03939 0.02342 -0.01255
I11 -0.00077 -0.00040 -0.00077
I12 0.00044 0.00031 -0.00185
I13 0.00148 -0.00023 -0.00094
I14 0.00057 -0.00031 -0.00033
I15 0.00039 0.00159 0.00247
I16 -0.00078 -0.00022 0.00005
I17 0.00031 0.00044 0.00152
I18 -0.00017 0.00026 -0.00007
I19 0.00041 0.00009 0.00023
I20 0.00189 -0.00022 -0.00409
I21 0.00273 0.00153 -0.01529
I22 -0.00172 -0.00182 0.00007
I23 0.00036 -0.00050 0.00004
I24 -0.00030 0.00005 -0.00051

Zn3 moved by -0.00723 -0.01314 0.00000
Fe1 -0.00177 -0.00001 -0.00061
Fe2 -0.00062 -0.00030 -0.00023
Fe3 0.00107 0.00070 -0.00004
Fe4 0.00033 0.00064 -0.00022
Ni1 -0.00024 0.00010 -0.00054
Ni2 0.00004 -0.00017 0.00026
Ni3 0.00006 0.00024 0.00097
Ni4 -0.00080 -0.00075 -0.00064
Zn1 0.00741 -0.00632 0.00300
Zn2 -0.00255 -0.00178 -0.00834
Zn3 0.04356 0.06833 -0.00652
Zn4 -0.00265 -0.00151 0.00436
I1 -0.00005 0.00054 -0.00007
I2 -0.00095 -0.00017 0.00015
I3 0.00146 -0.02997 -0.02014
I4 0.00043 0.00004 -0.00039
I5 -0.00062 -0.00014 0.00084
I6 0.00121 -0.00009 0.00063
I7 -0.00035 -0.00050 0.00053
I8 0.00279 -0.00004 -0.00151
I9 -0.00092 0.00057 0.00016
I10 -0.04139 -0.02537 0.01180
I11 -0.00073 -0.00042 -0.00056
I12 0.00049 0.00037 -0.00149
I13 0.00122 -0.00023 0.00034
I14 0.00042 -0.00017 0.00025
I15 0.00327 -0.00001 0.00331
I16 -0.00080 -0.00027 0.00007
I17 0.00027 0.00036 0.00154
I18 -0.00008 0.00030 0.00031
I19 0.00052 0.00018 0.00033
I20 0.00101 0.00198 -0.00157
I21 -0.00757 -0.00476 0.01555
I22 -0.00349 -0.00090 -0.00071
I23 0.00037 -0.00044 0.00023
I24 -0.00035 -0.00001 -0.00105

Zn3 moved by 0.00068 0.00040 0.01498
Fe1 -0.00148 0.00000 0.00088
Fe2 -0.00053 -0.00038 0.00098
Fe3 0.00058 -0.00007 0.00102
Fe4 0.00042 0.00071 0.00089
Ni1 -0.00041 0.00017 0.00057
Ni2 -0.00059 -0.00003 0.00113
Ni3 0.00019 0.00029 0.00207
Ni4 -0.00012 -0.00016 0.00046
Zn1 -0.00418 -0.00264 -0.01317
Zn2 0.00372 0.00200 -0.00360
Zn3 0.00335 0.00217 -0.09727
Zn4 -0.00899 -0.00522 -0.00438
I1 -0.00005 0.00053 -0.00071
I2 -0.00081 -0.00010 -0.00042
I3 0.00238 0.02607 0.02328
I4 0.00043 -0.00001 -0.00087
I5 -0.00062 -0.00017 0.00030
I6 0.00120 -0.00008 0.00015
I7 -0.00040 -0.00053 0.00013
I8 0.00343 0.00028 -0.00179
I9 -0.00292 -0.00148 0.00517
I10 -0.01012 -0.00625 0.00690
I11 -0.00079 -0.00040 -0.00120
I12 0.00053 0.00036 -0.00204
I13 0.00134 -0.00025 -0.00066
I14 0.00052 -0.00016 -0.00060
I15 0.02441 -0.01031 0.02301
I16 -0.00081 -0.00024 -0.00055
I17 0.00024 0.00038 0.00100
I18 -0.00009 0.00025 -0.00033
I19 0.00044 0.00015 -0.00012
I20 0.00169 0.00278 -0.00192
I21 -0.01284 -0.00789 0.05966
I22 0.00081 0.00066 0.00346
I23 0.00037 -0.00050 -0.00034
I24 -0.00029 0.00005 -0.00112

Zn3 moved by -0.00068 -0.00040 -0.01498
Fe1 -0.00162 -0.00043 -0.00137
Fe2 -0.00098 -0.00032 -0.00112
Fe3 0.00105 0.00026 -0.00081
Fe4 0.00052 0.00071 -0.00114
Ni1 -0.00028 -0.00015 -0.00132
Ni2 0.00005 0.00029 -0.00071
Ni3 0.00012 0.00031 0.00004
Ni4 -0.00083 -0.00019 -0.00158
Zn1 0.00661 0.00365 0.00857
Zn2 -0.00123 -0.00095 0.00777
Zn3 0.00111 0.00084 0.08948
Zn4 0.01127 0.00685 0.00855
I1 -0.00002 0.00046 0.00052
I2 -0.00101 -0.00008 0.00073
I3 0.00058 -0.02525 -0.01795
I4 0.00044 0.00006 -0.00002
I5 -0.00056 -0.00012 0.00130
I6 0.00121 -0.00010 0.00096
I7 -0.00031 -0.00044 0.00110
I8 -0.00007 0.00165 -0.00367
I9 -0.00241 -0.00116 -0.00429
I10 0.00490 0.00270 -0.00711
I11 -0.00072 -0.00043 -0.00013
I12 0.00040 0.00033 -0.00130
I13 0.00137 -0.00021 0.00005
I14 0.00047 -0.00032 0.00051
I15 -0.02177 0.01260 -0.01764
I16 -0.00076 -0.00025 0.00067
I17 0.00035 0.00041 0.00206
I18 -0.00015 0.00031 0.00057
I19 0.00049 0.00012 0.00068
I20 0.00121 -0.00101 -0.00374
I21 0.00659 0.00370 -0.05576
I22 -0.00601 -0.00338 -0.00408
I23 0.00035 -0.00044 0.00061
I24 -0.00037 -0.00002 -0.00044

Zn4 moved by 0.01500 0.00001 0.00000
Fe1 -0.00166 -0.00029 -0.00040
Fe2 -0.00011 -0.00032 -0.00014
Fe3 0.00094 0.00016 0.00002
Fe4 -0.00024 0.00075 -0.00027
Ni1 -0.00041 0.00033 -0.00069
Ni2 -0.00016 0.00021 0.00014
Ni3 0.00023 -0.00014 0.00112
Ni4 -0.00059 -0.00022 -0.00072
Zn1 0.00506 0.00269 -0.00008
Zn2 0.00414 -0.00828 0.00735
Zn3 0.00495 0.00304 -0.01262
Zn4 -0.08045 -0.00687 -0.00352
I1 -0.00003 0.00049 -0.00002
I2 -0.00091 -0.00011 0.00025
I3 0.00070 0.00177 0.00403
I4 0.00037 0.00001 -0.00039
I5 -0.00065 -0.00015 0.00096
I6 0.00136 0.00006 0.00120
I7 -0.00036 -0.00047 0.00068
I8 0.02808 -0.01295 -0.02469
I9 -0.00264 -0.00032 0.00007
I10 -0.00491 -0.00228 -0.00046
I11 -0.00078 -0.00032 -0.00038
I12 0.00048 0.00035 -0.00165
I13 0.00132 -0.00025 -0.00011
I14 0.00047 -0.00024 0.00006
I15 0.00203 -0.00055 0.00400
I16 -0.00077 -0.00027 -0.00002
I17 0.00032 0.00040 0.00124
I18 -0.00009 0.00031 0.00014
I19 0.00049 0.00013 0.00028
I20 0.00142 -0.00074 -0.00231
I21 0.03954 0.02286 0.01245
I22 0.00271 0.00170 0.01510
I23 0.00045 -0.00048 0.00012
I24 -0.00033 0.00003 -0.00074

Zn4 moved by -0.01500 -0.00001 0.00000
Fe1 -0.00144 -0.00013 -0.00008
Fe2 -0.00139 -0.00039 0.00000
Fe3 0.00069 0.00004 0.00020
Fe4 0.00117 0.00066 0.00001
Ni1 -0.00027 -0.00031 -0.00006
Ni2 -0.00038 0.00005 0.00029
Ni3 0.00007 0.00074 0.00099
Ni4 -0.00036 -0.00013 -0.00039
Zn1 -0.00266 -0.00170 -0.00456
Zn2 -0.00171 0.00932 -0.00318
Zn3 -0.00279 -0.00139 0.00815
Zn4 0.08123 0.00526 0.00637
I1 -0.00004 0.00049 -0.00017
I2 -0.00090 -0.00007 0.00006
I3 0.00217 -0.00005 0.00152
I4 0.00051 0.00005 -0.00049
I5 -0.00053 -0.00014 0.00065
I6 0.00105 -0.00024 -0.00010
I7 -0.00035 -0.00050 0.00055
I8 -0.02589 0.01597 0.02039
I9 -0.00269 -0.00231 0.00083
I10 0.00006 -0.00106 0.00013
I11 -0.00072 -0.00050 -0.00096
I12 0.00045 0.00034 -0.00168
I13 0.00138 -0.00021 -0.00049
I14 0.00053 -0.00024 -0.00014
I15 0.00136 0.00235 0.00157
I16 -0.00080 -0.00022 0.00014
I17 0.00027 0.00040 0.00182
I18 -0.00016 0.00025 0.00010
I19 0.00043 0.00014 0.00028
I20 0.00141 0.00284 -0.00356
I21 -0.04187 -0.02442 -0.01179
I22 -0.00773 -0.00444 -0.01573
I23 0.00027 -0.00046 0.00015
I24 -0.00033 0.00001 -0.00082

Zn4 moved by 0.00723 0.01314 0.00000
Fe1 -0.00164 -0.00027 -0.00043
Fe2 -0.00053 -0.00055 -0.00044
Fe3 0.00093 0.00018 0.00001
Fe4 0.00021 0.00010 -0.00028
Ni1 -0.00001 0.00058 -0.00046
Ni2 -0.00015 0.00019 0.00014
Ni3 -0.00016 0.00060 0.00109
Ni4 -0.00061 -0.00023 -0.00071
Zn1 0.00500 0.00285 -0.00009
Zn2 -0.00500 0.00730 0.00737
Zn3 0.00488 0.00315 -0.01265
Zn4 -0.04490 -0.06647 -0.00354
I1 -0.00003 0.00049 -0.00001
I2 -0.00092 -0.00011 0.00026
I3 0.00032 0.00184 0.00400
I4 0.00038 -0.00002 -0.00039
I5 -0.00057 -0.00011 0.00053
I6 0.00134 -0.00009 0.00119
I7 -0.00035 -0.00049 0.00068
I8 0.00033 0.00168 -0.00240
I9 -0.00179 -0.00177 0.00006
I10 -0.00416 -0.00355 -0.00045
I11 -0.00072 -0.00033 -0.00067
I12 0.00047 0.00034 -0.00162
I13 0.00132 -0.00026 -0.00011
I14 0.00048 -0.00023 0.00005
I15 0.00215 -0.00021 0.00404
I16 -0.00080 -0.00023 -0.00002
I17 0.00027 0.00037 0.00172
I18 -0.00011 0.00024 0.00015
I19 0.00048 0.00015 0.00029
I20 0.00185 0.03017 -0.02461
I21 0.03932 0.02330 0.01249
I22 0.00261 0.00191 0.01513
I23 0.00043 -0.00054 0.00043
I24 -0.00031 0.00004 -0.00076

Zn4 moved by -0.00723 -0.01314 0.00000
Fe1 -0.00146 -0.00015 -0.00006
Fe2 -0.00097 -0.00015 0.00030
Fe3 0.00070 0.00001 0.00020
Fe4 0.00073 0.00131 0.00002
Ni1 -0.00067 -0.00056 -0.00029
Ni2 -0.00040 0.00007 0.00029
Ni3 0.00046 0.00000 0.00101
Ni4 -0.00034 -0.00012 -0.00041
Zn1 -0.00261 -0.00184 -0.00456
Zn2 0.00745 -0.00630 -0.00321
Zn3 -0.00271 -0.00153 0.00819
Zn4 0.04361 0.06829 0.00641
I1 -0.00004 0.00050 -0.00018
I2 -0.00090 -0.00006 0.00005
I3 0.00255 -0.00012 0.00155
I4 0.00049 0.00007 -0.00049
I5 -0.00061 -0.00018 0.00107
I6 0.00108 -0.00008 -0.00009
I7 -0.00036 -0.00048 0.00055
I8 0.00330 0.00002 -0.00328
I9 -0.00355 -0.00085 0.00083
I10 -0.00069 0.00023 0.00011
I11 -0.00079 -0.00049 -0.00067
I12 0.00046 0.00034 -0.00171
I13 0.00138 -0.00020 -0.00050
I14 0.00052 -0.00025 -0.00013
I15 0.00124 0.00200 0.00154
I16 -0.00078 -0.00025 0.00014
I17 0.00032 0.00043 0.00135
I18 -0.00014 0.00032 0.00009
I19 0.00045 0.00012 0.00028
I20 0.00146 -0.02992 0.02010
I21 -0.04137 -0.02532 -0.01183
I22 -0.00774 -0.00445 -0.01576
I23 0.00029 -0.00041 -0.00015
I24 -0.00034 0.00000 -0.00080

Zn4 moved by 0.00068 0.00040 0.01498
Fe1 -0.00159 -0.00046 0.00080
Fe2 -0.00077 -0.00057 0.00103
Fe3 0.00069 0.00000 0.00124
Fe4 0.00065 0.00084 0.00077
Ni1 -0.00068 0.00005 0.00061
Ni2 -0.00012 0.00025 0.00114
Ni3 0.00046 0.00045 0.00197
Ni4 -0.00061 0.00001 0.00039
Zn1 0.01182 0.00673 -0.00850
Zn2 0.00645 0.00356 -0.00815
Zn3 -0.00095 -0.00038 -0.00919
Zn4 -0.00654 -0.00375 -0.08990
I1 -0.00004 0.00050 -0.00047
I2 -0.00088 -0.00008 -0.00034
I3 -0.00045 0.00168 0.00383
I4 0.00046 0.00000 -0.00083
I5 -0.00063 -0.00018 0.00045
I6 0.00124 -0.00006 0.00028
I7 -0.00031 -0.00048 0.00017
I8 -0.02013 0.01178 0.01631
I9 -0.00602 -0.00330 0.00418
I10 -0.00242 -0.00168 0.00453
I11 -0.00085 -0.00039 -0.00125
I12 0.00050 0.00034 -0.00219
I13 0.00138 -0.00026 -0.00077
I14 0.00050 -0.00023 -0.00051
I15 0.00150 -0.00112 0.00388
I16 -0.00075 -0.00019 -0.00046
I17 0.00023 0.00038 0.00116
I18 -0.00010 0.00024 -0.00049
I19 0.00046 0.00014 -0.00029
I20 0.00057 -0.02343 0.01656
I21 0.00991 0.00564 0.00855
I22 0.00704 0.00446 0.05718
I23 0.00035 -0.00057 -0.00039
I24 -0.00033 0.00005 -0.00128

Zn4 moved by -0.00068 -0.00040 -0.01498
Fe1 -0.00151 0.00003 -0.00128
Fe2 -0.00073 -0.00014 -0.00116
Fe3 0.00094 0.00020 -0.00102
Fe4 0.00028 0.00057 -0.00102
Ni1 0.00000 -0.00002 -0.00136
Ni2 -0.00043 0.00001 -0.00071
Ni3 -0.00015 0.00015 0.00014
Ni4 -0.00035 -0.00036 -0.00151
Zn1 -0.00945 -0.00576 0.00390
Zn2 -0.00393 -0.00249 0.01232
Zn3 0.00308 0.00199 0.00473
Zn4 0.01106 0.00672 0.09798
I1 -0.00003 0.00049 0.00028
I2 -0.00093 -0.00009 0.00065
I3 0.00333 0.00003 0.00171
I4 0.00042 0.00005 -0.00006
I5 -0.00055 -0.00011 0.00115
I6 0.00118 -0.00012 0.00084
I7 -0.00040 -0.00049 0.00107
I8 0.02287 -0.00949 -0.02166
I9 0.00069 0.00067 -0.00330
I10 -0.00245 -0.00166 -0.00485
I11 -0.00066 -0.00044 -0.00009
I12 0.00043 0.00035 -0.00115
I13 0.00132 -0.00020 0.00017
I14 0.00050 -0.00025 0.00043
I15 0.00190 0.00292 0.00169
I16 -0.00083 -0.00030 0.00058
I17 0.00036 0.00042 0.00191
I18 -0.00014 0.00032 0.00073
I19 0.00046 0.00012 0.00085
I20 0.00236 0.02446 -0.02208
I21 -0.01507 -0.00919 -0.00847
I22 -0.01363 -0.00801 -0.06179
I23 0.00038 -0.00038 0.00066
I24 -0.00033 -0.00002 -0.00028

I1 moved by 0.01500 0.00001 0.00000
Fe1 0.00138 -0.00193 -0.00055
Fe2 -0.00094 -0.00036 -0.00007
Fe3 -0.00036 -0.00003 0.00019
Fe4 0.00068 0.00072 -0.00012
Ni1 -0.00034 -0.00010 -0.00030
Ni2 0.01184 0.00421 -0.00863
Ni3 0.00014 0.00041 0.00099
Ni4 0.00930 -0.00280 0.00611
Zn1 0.00126 0.00069 -0.00234
Zn2 0.00120 0.00051 0.00205
Zn3 0.00111 0.00081 -0.00224
Zn4 0.00117 0.00082 0.00209
I1 -0.05457 0.00048 0.00335
I2 0.00229 -0.00340 -0.00636
I3 0.00122 0.00048 0.00324
I4 0.00046 0.00003 -0.00046
I5 -0.00063 -0.00015 0.00079
I6 0.00122 -0.00007 0.00061
I7 0.00324 0.00301 0.00735
I8 0.00168 0.00096 -0.00272
I9 -0.00261 -0.00134 0.00033
I10 -0.00243 -0.00169 -0.00023
I11 -0.00076 -0.00039 -0.00048
I12 0.00406 0.01000 -0.00078
I13 0.00489 -0.00858 -0.00078
I14 -0.00263 -0.00029 0.00005
I15 0.00253 -0.00008 0.00106
I16 -0.00085 -0.00026 -0.00013
I17 0.00030 0.00037 0.00148
I18 -0.00010 0.00028 0.00014
I19 -0.00025 0.00023 0.00011
I20 0.00145 0.00088 -0.00282
I21 -0.00246 -0.00171 0.00015
I22 -0.00262 -0.00137 -0.00030
I23 0.00039 -0.00048 0.00015
I24 0.01976 0.00015 -0.00092

I1 moved by -0.01500 -0.00001 0.00000
Fe1 -0.00450 0.00158 0.00011
Fe2 -0.00056 -0.00034 -0.00007
Fe3 0.00199 0.00023 0.00003
Fe4 0.00025 0.00069 -0.00014
Ni1 -0.00034 0.00012 -0.00045
Ni2 -0.01154 -0.00344 0.00835
Ni3 0.00016 0.00019 0.00112
Ni4 -0.01108 0.00291 -0.00791
Zn1 0.00115 0.00029 -0.00227
Zn2 0.00129 0.00054 0.00212
Zn3 0.00103 0.00082 -0.00221
Zn4 0.00114 0.00082 0.00210
I1 0.05447 -0.00047 -0.00215
I2 -0.00411 0.00320 0.00661
I3 0.00164 0.00125 0.00228
I4 0.00042 0.00003 -0.00046
I5 -0.00056 -0.00015 0.00080
I6 0.00121 -0.00011 0.00051
I7 -0.00396 -0.00401 -0.00617
I8 0.00168 0.00096 -0.00274
I9 -0.00272 -0.00128 0.00056
I10 -0.00243 -0.00165 -0.00010
I11 -0.00074 -0.00042 -0.00086
I12 -0.00313 -0.00932 -0.00257
I13 -0.00217 0.00812 0.00016
I14 0.00364 -0.00026 -0.00005
I15 0.00085 0.00190 0.00454
I16 -0.00074 -0.00022 0.00024
I17 0.00028 0.00042 0.00158
I18 -0.00016 0.00028 0.00014
I19 0.00119 0.00003 0.00047
I20 0.00145 0.00088 -0.00283
I21 -0.00246 -0.00169 0.00010
I22 -0.00258 -0.00135 -0.00032
I23 0.00034 -0.00046 0.00014
I24 -0.02040 -0.00008 -0.00067

I1 moved by 0.00723 0.01314 0.00000
Fe1 -0.00090 0.01008 0.00798
Fe2 -0.00084 -0.00030 0.00002
Fe3 0.00011 -0.00078 0.00021
Fe4 0.00057 0.00088 -0.00010
Ni1 -0.00042 -0.00016 -0.00035
Ni2 0.00869 0.00845 -0.00835
Ni3 0.00023 0.00024 0.00101
Ni4 0.00185 0.00468 -0.00082
Zn1 0.00133 0.00060 -0.00232
Zn2 0.00121 0.00050 0.00209
Zn3 0.00111 0.00075 -0.00220
Zn4 0.00116 0.00082 0.00210
I1 -0.02632 -0.05061 0.00147
I2 -0.00269 -0.00227 0.00087
I3 0.00108 0.00187 0.00141
I4 0.00045 0.00005 -0.00047
I5 -0.00061 -0.00013 0.00074
I6 0.00124 -0.00010 0.00061
I7 0.00467 0.00085 0.00760
I8 0.00168 0.00097 -0.00274
I9 -0.00265 -0.00129 0.00032
I10 -0.00245 -0.00166 -0.00024
I11 -0.00075 -0.00039 -0.00068
I12 0.01076 0.01875 -0.00175
I13 -0.00433 0.00699 -0.00089
I14 -0.00116 0.00490 -0.00777
I15 0.00132 0.00070 0.00301
I16 -0.00083 -0.00026 -0.00013
I17 0.00027 0.00036 0.00153
I18 -0.00011 0.00030 0.00013
I19 0.00022 -0.00058 0.00018
I20 0.00146 0.00088 -0.00283
I21 -0.00247 -0.00169 0.00014
I22 -0.00262 -0.00138 -0.00031
I23 0.00038 -0.00050 0.00031
I24 0.00938 -0.00154 0.00025

I1 moved by -0.00723 -0.01314 0.00000
Fe1 -0.00213 -0.01132 -0.00908
Fe2 -0.00067 -0.00040 -0.00016
Fe3 0.00153 0.00098 0.00002
Fe4 0.00036 0.00054 -0.00015
Ni1 -0.00026 0.00018 -0.00039
Ni2 -0.00840 -0.00774 0.00809
Ni3 0.00007 0.00036 0.00110
Ni4 -0.00277 -0.00507 -0.00027
Zn1 0.00106 0.00041 -0.00228
Zn2 0.00128 0.00055 0.00207
Zn3 0.00103 0.00086 -0.00225
Zn4 0.00115 0.00082 0.00209
I1 0.02538 0.05191 -0.00027
I2 0.00083 0.00213 -0.00048
I3 0.00181 -0.00017 0.00418
I4 0.00043 0.00000 -0.00045
I5 -0.00057 -0.00017 0.00085
I6 0.00118 -0.00008 0.00050
I7 -0.00542 -0.00180 -0.00644
I8 0.00168 0.00095 -0.00273
I9 -0.00268 -0.00135 0.00056
I10 -0.00241 -0.00168 -0.00008
I11 -0.00074 -0.00042 -0.00064
I12 -0.00976 -0.01802 -0.00164
I13 0.00700 -0.00744 0.00027
I14 0.00213 -0.00537 0.00760
I15 0.00208 0.00108 0.00253
I16 -0.00075 -0.00023 0.00025
I17 0.00030 0.00042 0.00153
I18 -0.00014 0.00025 0.00015
I19 0.00071 0.00083 0.00041
I20 0.00144 0.00089 -0.00283
I21 -0.00245 -0.00172 0.00010
I22 -0.00259 -0.00134 -0.00032
I23 0.00035 -0.00043 -0.00002
I24 -0.01005 0.00159 -0.00181

I1 moved by 0.00068 0.00040 0.01498
Fe1 -0.00142 0.01187 0.01258
Fe2 -0.00078 -0.00039 -0.00042
Fe3 0.00066 -0.00015 0.00300
Fe4 0.00044 0.00069 -0.00051
Ni1 -0.00035 0.00001 -0.00069
Ni2 -0.00877 -0.00473 0.01509
Ni3 0.00017 0.00031 0.00073
Ni4 0.00723 -0.00434 0.01366
Zn1 0.00059 0.00015 -0.00262
Zn2 0.00143 0.00063 0.00163
Zn3 0.00105 0.00079 -0.00284
Zn4 0.00124 0.00087 0.00171
I1 0.00032 -0.00157 -0.06650
I2 -0.00731 0.00327 0.00818
I3 0.00202 -0.00112 0.00530
I4 0.00044 0.00003 -0.00042
I5 -0.00060 -0.00017 0.00097
I6 0.00126 -0.00007 0.00076
I7 0.00695 0.00355 0.00982
I8 0.00160 0.00089 -0.00256
I9 -0.00280 -0.00139 0.00109
I10 -0.00246 -0.00168 -0.00017
I11 -0.00077 -0.00039 -0.00044
I12 0.00162 0.00061 -0.00466
I13 0.00084 -0.00040 -0.00255
I14 0.00048 -0.00880 0.00966
I15 -0.00002 0.00247 0.00570
I16 -0.00077 -0.00022 0.00023
I17 0.00028 0.00040 0.00172
I18 -0.00013 0.00030 0.00027
I19 0.00027 0.00006 -0.00162
I20 0.00135 0.00085 -0.00266
I21 -0.00254 -0.00174 0.00026
I22 -0.00251 -0.00131 -0.00014
I23 0.00038 -0.00050 0.00037
I24 0.00061 0.00122 -0.00390

I1 moved by -0.00068 -0.00040 -0.01498
Fe1 -0.00168 -0.01287 -0.01324
Fe2 -0.00073 -0.00031 0.00028
Fe3 0.00097 0.00035 -0.00276
Fe4 0.00050 0.00073 0.00025
Ni1 -0.00033 0.00001 -0.00006
Ni2 0.00869 0.00526 -0.01491
Ni3 0.00013 0.00029 0.00137
Ni4 -0.00872 0.00429 -0.01511
Zn1 0.00178 0.00084 -0.00199
Zn2 0.00106 0.00042 0.00252
Zn3 0.00109 0.00083 -0.00162
Zn4 0.00108 0.00077 0.00247
I1 -0.00021 0.00261 0.06754
I2 0.00562 -0.00348 -0.00802
I3 0.00088 0.00276 0.00034
I4 0.00045 0.00001 -0.00049
I5 -0.00060 -0.00011 0.00063
I6 0.00118 -0.00011 0.00038
I7 -0.00784 -0.00460 -0.00879
I8 0.00175 0.00103 -0.00289
I9 -0.00253 -0.00124 -0.00018
I10 -0.00240 -0.00166 -0.00016
I11 -0.00075 -0.00042 -0.00090
I12 -0.00066 0.00002 0.00125
I13 0.00187 -0.00010 0.00189
I14 0.00051 0.00852 -0.00998
I15 0.00334 -0.00062 -0.00003
I16 -0.00083 -0.00026 -0.00014
I17 0.00032 0.00037 0.00136
I18 -0.00013 0.00028 0.00002
I19 0.00063 0.00018 0.00223
I20 0.00155 0.00091 -0.00299
I21 -0.00239 -0.00166 -0.00001
I22 -0.00269 -0.00141 -0.00048
I23 0.00036 -0.00045 -0.00008
I24 -0.00126 -0.00116 0.00232

I2 moved by 0.01500 0.00001 0.00000
Fe1 0.01063 0.00624 -0.01152
Fe2 -0.00076 -0.00028 -0.00004
Fe3 0.00875 -0.00397 0.00758
Fe4 0.00054 0.00066 -0.00013
Ni1 -0.00039 0.00000 -0.00032
Ni2 0.00488 -0.00068 -0.00084
Ni3 0.00004 0.00033 0.00109
Ni4 -0.00154 -0.00008 -0.00058
Zn1 0.00129 0.00051 -0.00226
Zn2 0.00121 0.00052 0.00211
Zn3 0.00104 0.00087 -0.00213
Zn4 0.00115 0.00081 0.00212
I1 0.00317 -0.00326 -0.00660
I2 -0.06049 -0.00261 0.00426
I3 0.00140 0.00085 0.00279
I4 0.00132 -0.00046 0.00090
I5 -0.00061 -0.00015 0.00078
I6 0.00122 -0.00009 0.00057
I7 0.02162 -0.00042 0.00036
I8 0.00168 0.00097 -0.00275
I9 -0.00266 -0.00131 0.00039
I10 -0.00239 -0.00169 -0.00018
I11 -0.00084 -0.00042 -0.00069
I12 0.00066 0.00053 -0.00173
I13 -0.00078 -0.00066 0.00021
I14 0.00405 -0.00864 -0.00050
I15 0.00178 0.00079 0.00271
I16 -0.00090 -0.00028 -0.00002
I17 0.00041 0.00039 0.00151
I18 -0.00014 0.00030 0.00015
I19 0.00402 0.00978 0.00091
I20 0.00146 0.00088 -0.00283
I21 -0.00245 -0.00171 0.00012
I22 -0.00262 -0.00133 -0.00033
I23 0.00125 -0.00007 -0.00114
I24 0.00297 0.00367 0.00603

I2 moved by -0.01500 -0.00001 0.00000
Fe1 -0.01443 -0.00722 0.01178
Fe2 -0.00075 -0.00042 -0.00010
Fe3 -0.00651 0.00376 -0.00678
Fe4 0.00040 0.00075 -0.00012
Ni1 -0.00029 0.00002 -0.00042
Ni2 -0.00541 0.00094 0.00128
Ni3 0.00027 0.00027 0.00101
Ni4 0.00058 -0.00029 -0.00054
Zn1 0.00110 0.00049 -0.00234
Zn2 0.00127 0.00053 0.00205
Zn3 0.00110 0.00075 -0.00232
Zn4 0.00116 0.00083 0.00207
I1 -0.00324 0.00429 0.00644
I2 0.05874 0.00325 -0.00534
I3 0.00148 0.00087 0.00276
I4 -0.00044 0.00052 -0.00185
I5 -0.00059 -0.00014 0.00081
I6 0.00121 -0.00009 0.00056
I7 -0.02234 -0.00055 0.00095
I8 0.00167 0.00096 -0.00272
I9 -0.00267 -0.00132 0.00050
I10 -0.00248 -0.00165 -0.00015
I11 -0.00068 -0.00039 -0.00065
I12 0.00026 0.00014 -0.00162
I13 0.00350 0.00023 -0.00091
I14 -0.00305 0.00818 0.00040
I15 0.00161 0.00101 0.00286
I16 -0.00070 -0.00021 0.00011
I17 0.00018 0.00039 0.00156
I18 -0.00012 0.00027 0.00013
I19 -0.00310 -0.00948 -0.00030
I20 0.00144 0.00088 -0.00282
I21 -0.00246 -0.00170 0.00012
I22 -0.00259 -0.00139 -0.00029
I23 -0.00050 -0.00086 0.00140
I24 -0.00363 -0.00359 -0.00751

I2 moved by 0.00723 0.01314 0.00000
Fe1 0.00975 0.00818 -0.01173
Fe2 -0.00063 -0.00041 -0.00007
Fe3 0.00048 0.00346 -0.00086
Fe4 0.00036 0.00061 -0.00014
Ni1 -0.00037 0.00002 -0.00035
Ni2 0.00206 0.00817 0.00548
Ni3 0.00011 0.00046 0.00106
Ni4 -0.00088 -0.00120 -0.00058
Zn1 0.00123 0.00046 -0.00221
Zn2 0.00123 0.00053 0.00209
Zn3 0.00114 0.00088 -0.00219
Zn4 0.00114 0.00080 0.00211
I1 -0.00136 -0.00194 -0.00018
I2 -0.03184 -0.04711 0.00651
I3 0.00142 0.00082 0.00280
I4 0.00033 -0.00009 -0.00053
I5 -0.00059 -0.00017 0.00078
I6 0.00123 -0.00009 0.00057
I7 0.01030 -0.00198 0.00098
I8 0.00168 0.00096 -0.00274
I9 -0.00267 -0.00131 0.00045
I10 -0.00241 -0.00169 -0.00017
I11 -0.00081 -0.00048 -0.00068
I12 0.00075 0.00036 -0.00182
I13 0.00003 0.00370 -0.00576
I14 -0.00513 0.00699 -0.00037
I15 0.00165 0.00102 0.00269
I16 -0.00083 0.00084 0.00152
I17 0.00034 0.00052 0.00152
I18 -0.00015 0.00027 0.00015
I19 0.01054 0.01838 0.00008
I20 0.00145 0.00089 -0.00283
I21 -0.00246 -0.00170 0.00008
I22 -0.00259 -0.00132 -0.00032
I23 0.00128 -0.00015 -0.00114
I24 0.00421 0.00132 0.00579

I2 moved by -0.00723 -0.01314 0.00000
Fe1 -0.01368 -0.00900 0.01202
Fe2 -0.00088 -0.00029 -0.00006
Fe3 0.00112 -0.00322 0.00106
Fe4 0.00058 0.00081 -0.00011
Ni1 -0.00031 0.00000 -0.00040
Ni2 -0.00260 -0.00707 -0.00443
Ni3 0.00019 0.00014 0.00104
Ni4 -0.00008 0.00085 -0.00054
Zn1 0.00117 0.00053 -0.00239
Zn2 0.00125 0.00052 0.00208
Zn3 0.00100 0.00074 -0.00226
Zn4 0.00117 0.00084 0.00208
I1 0.00133 0.00291 -0.00012
I2 0.03073 0.04650 -0.00760
I3 0.00146 0.00090 0.00274
I4 0.00055 0.00013 -0.00038
I5 -0.00060 -0.00012 0.00081
I6 0.00121 -0.00008 0.00055
I7 -0.01100 0.00100 0.00028
I8 0.00167 0.00096 -0.00273
I9 -0.00266 -0.00132 0.00043
I10 -0.00245 -0.00165 -0.00016
I11 -0.00070 -0.00033 -0.00066
I12 0.00019 0.00030 -0.00153
I13 0.00272 -0.00419 0.00519
I14 0.00613 -0.00747 0.00029
I15 0.00174 0.00078 0.00287
I16 -0.00076 -0.00134 -0.00145
I17 0.00024 0.00026 0.00154
I18 -0.00011 0.00030 0.00012
I19 -0.00959 -0.01807 0.00055
I20 0.00145 0.00088 -0.00283
I21 -0.00246 -0.00171 0.00017
I22 -0.00262 -0.00141 -0.00031
I23 -0.00053 -0.00080 0.00140
I24 -0.00486 -0.00129 -0.00729

I2 moved by 0.00068 0.00040 0.01498
Fe1 -0.01556 -0.00918 0.01647
Fe2 -0.00043 -0.00015 -0.00032
Fe3 0.01069 -0.00590 0.01317
Fe4 0.00009 0.00079 -0.00033
Ni1 -0.00031 0.00002 -0.00081
Ni2 -0.00055 0.00853 0.01404
Ni3 0.00011 -0.00016 0.00091
Ni4 -0.00040 0.00000 0.00212
Zn1 0.00121 0.00017 -0.00286
Zn2 0.00134 0.00057 0.00159
Zn3 0.00078 0.00098 -0.00278
Zn4 0.00124 0.00089 0.00160
I1 -0.00654 0.00471 0.00806
I2 0.00111 0.00379 -0.06562
I3 0.00153 0.00091 0.00283
I4 0.00182 -0.00062 0.00154
I5 -0.00063 -0.00014 0.00085
I6 0.00122 -0.00006 0.00064
I7 0.00036 0.00004 -0.00209
I8 0.00159 0.00091 -0.00254
I9 -0.00280 -0.00134 0.00078
I10 -0.00230 -0.00164 0.00012
I11 -0.00079 -0.00042 -0.00079
I12 0.00046 0.00024 -0.00309
I13 0.00180 -0.00673 0.00650
I14 -0.00001 -0.00067 -0.00257
I15 0.00189 0.00101 0.00330
I16 -0.00077 0.00117 0.00188
I17 0.00031 0.00039 0.00201
I18 -0.00009 0.00027 0.00019
I19 0.00171 0.00052 -0.00259
I20 0.00136 0.00083 -0.00263
I21 -0.00255 -0.00181 0.00046
I22 -0.00252 -0.00126 -0.00003
I23 -0.00077 -0.00096 0.00173
I24 0.00635 0.00430 0.00823

I2 moved by -0.00068 -0.00040 -0.01498
Fe1 0.01190 0.00840 -0.01675
Fe2 -0.00109 -0.00056 0.00018
Fe3 -0.00857 0.00582 -0.01274
Fe4 0.00086 0.00062 0.00007
Ni1 -0.00038 0.00000 0.00007
Ni2 0.00000 -0.00768 -0.01327
Ni3 0.00020 0.00077 0.00119
Ni4 -0.00055 -0.00035 -0.00325
Zn1 0.00119 0.00082 -0.00173
Zn2 0.00114 0.00048 0.00259
Zn3 0.00136 0.00064 -0.00165
Zn4 0.00107 0.00075 0.00260
I1 0.00632 -0.00361 -0.00810
I2 -0.00287 -0.00393 0.06481
I3 0.00134 0.00080 0.00271
I4 -0.00099 0.00069 -0.00255
I5 -0.00056 -0.00015 0.00073
I6 0.00122 -0.00013 0.00049
I7 -0.00110 -0.00100 0.00339
I8 0.00176 0.00101 -0.00293
I9 -0.00253 -0.00128 0.00010
I10 -0.00257 -0.00170 -0.00045
I11 -0.00072 -0.00039 -0.00055
I12 0.00047 0.00043 -0.00028
I13 0.00094 0.00610 -0.00699
I14 0.00101 0.00016 0.00249
I15 0.00149 0.00079 0.00226
I16 -0.00083 -0.00172 -0.00188
I17 0.00028 0.00039 0.00105
I18 -0.00017 0.00029 0.00009
I19 -0.00080 -0.00028 0.00320
I20 0.00154 0.00093 -0.00303
I21 -0.00237 -0.00160 -0.00022
I22 -0.00269 -0.00146 -0.00060
I23 0.00156 0.00004 -0.00151
I24 -0.00683 -0.00414 -0.00953

I3 moved by 0.01500 0.00001 0.00000
Fe1 -0.00169 -0.00038 -0.00050
Fe2 -0.00073 -0.00038 -0.00024
Fe3 0.00095 0.00021 0.00006
Fe4 0.00042 0.00067 -0.00030
Ni1 -0.00033 0.00006 -0.00053
Ni2 0.00013 0.00013 0.00013
Ni3 0.00015 0.00031 0.00092
Ni4 -0.00076 -0.00009 -0.00073
Zn1 0.02804 -0.01651 0.02037
Zn2 0.00155 0.00085 0.00187
Zn3 0.00109 0.00092 -0.00138
Zn4 0.00042 -0.00006 0.00024
I1 -0.00024 0.00019 0.00050
I2 -0.00095 -0.00008 0.00025
I3 -0.05182 0.02583 -0.02281
I4 0.00044 0.00003 -0.00036
I5 -0.00059 -0.00014 0.00088
I6 0.00122 -0.00009 0.00066
I7 -0.00033 -0.00044 0.00064
I8 0.00164 0.00093 -0.00256
I9 -0.00199 -0.00280 0.00254
I10 0.00080 0.00349 0.00054
I11 -0.00075 -0.00041 -0.00058
I12 0.00119 0.00108 -0.00024
I13 0.00214 -0.00123 -0.00192
I14 0.00058 -0.00034 0.00015
I15 0.00744 -0.01082 0.00278
I16 -0.00078 -0.00025 0.00013
I17 0.00029 0.00039 0.00162
I18 -0.00012 0.00028 0.00019
I19 0.00046 0.00013 0.00028
I20 0.00142 0.00085 -0.00254
I21 -0.00143 -0.00227 -0.00263
I22 0.01224 0.00037 0.00312
I23 0.00036 -0.00047 0.00022
I24 -0.00043 0.00003 -0.00075

I3 moved by -0.01500 -0.00001 0.00000
Fe1 -0.00141 -0.00004 0.00002
Fe2 -0.00077 -0.00032 0.00011
Fe3 0.00068 -0.00001 0.00016
Fe4 0.00051 0.00074 0.00005
Ni1 -0.00035 -0.00004 -0.00021
Ni2 -0.00068 0.00014 0.00031
Ni3 0.00015 0.00029 0.00119
Ni4 -0.00019 -0.00026 -0.00039
Zn1 -0.02452 0.01634 -0.02377
Zn2 0.00092 0.00019 0.00231
Zn3 0.00107 0.00047 -0.00320
Zn4 0.00189 0.00169 0.00392
I1 0.00018 0.00079 -0.00068
I2 -0.00087 -0.00009 0.00006
I3 0.05348 -0.02269 0.02722
I4 0.00044 0.00002 -0.00052
I5 -0.00059 -0.00015 0.00073
I6 0.00120 -0.00009 0.00045
I7 -0.00038 -0.00053 0.00059
I8 0.00172 0.00099 -0.00291
I9 -0.00335 0.00017 -0.00167
I10 -0.00567 -0.00684 -0.00087
I11 -0.00076 -0.00041 -0.00076
I12 -0.00026 -0.00042 -0.00314
I13 0.00057 0.00076 0.00129
I14 0.00042 -0.00014 -0.00023
I15 -0.00405 0.01264 0.00281
I16 -0.00080 -0.00024 -0.00002
I17 0.00029 0.00041 0.00144
I18 -0.00012 0.00028 0.00005
I19 0.00047 0.00013 0.00028
I20 0.00148 0.00091 -0.00312
I21 -0.00346 -0.00114 0.00286
I22 -0.01738 -0.00310 -0.00360
I23 0.00036 -0.00047 0.00005
I24 -0.00022 0.00001 -0.00081

I3 moved by 0.00723 0.01314 0.00000
Fe1 -0.00177 -0.00024 -0.00051
Fe2 -0.00077 -0.00033 -0.00024
Fe3 0.00107 0.00042 -0.00001
Fe4 0.00046 0.00069 -0.00028
Ni1 -0.00030 0.00000 -0.00053
Ni2 -0.00009 0.00015 0.00017
Ni3 0.00012 0.00029 0.00090
Ni4 -0.00056 -0.00049 -0.00073
Zn1 0.00121 0.00052 -0.00154
Zn2 0.00012 0.00030 0.00024
Zn3 -0.00079 0.03264 0.02056
Zn4 0.00160 0.00094 0.00189
I1 -0.00048 0.00156 -0.00154
I2 -0.00093 -0.00012 0.00024
I3 -0.00233 -0.05792 -0.02313
I4 0.00044 0.00003 -0.00038
I5 -0.00059 -0.00014 0.00088
I6 0.00120 -0.00009 0.00062
I7 -0.00035 -0.00048 0.00062
I8 0.00164 0.00094 -0.00256
I9 -0.00267 -0.00013 -0.00232
I10 0.00614 0.01038 0.00327
I11 -0.00074 -0.00042 -0.00058
I12 0.00139 0.00080 -0.00016
I13 0.00096 -0.00026 0.00035
I14 0.00045 -0.00012 0.00016
I15 -0.00580 0.01162 0.00279
I16 -0.00078 -0.00025 0.00015
I17 0.00029 0.00040 0.00161
I18 -0.00012 0.00029 0.00022
I19 0.00051 0.00013 0.00030
I20 0.00141 0.00087 -0.00254
I21 -0.00344 -0.00039 0.00223
I22 0.00352 -0.00102 0.00038
I23 0.00036 -0.00046 0.00022
I24 -0.00037 -0.00009 -0.00075

I3 moved by -0.00723 -0.01314 0.00000
Fe1 -0.00133 -0.00018 0.00003
Fe2 -0.00074 -0.00037 0.00011
Fe3 0.00056 -0.00023 0.00023
Fe4 0.00048 0.00072 0.00003
Ni1 -0.00038 0.00002 -0.00022
Ni2 -0.00046 0.00012 0.00026
Ni3 0.00018 0.00031 0.00121
Ni4 -0.00039 0.00013 -0.00039
Zn1 0.00100 0.00060 -0.00318
Zn2 0.00236 0.00076 0.00390
Zn3 0.00244 -0.02947 -0.02381
Zn4 0.00071 0.00070 0.00231
I1 0.00040 -0.00056 0.00132
I2 -0.00088 -0.00005 0.00006
I3 0.00587 0.05787 0.02753
I4 0.00044 0.00002 -0.00051
I5 -0.00059 -0.00015 0.00073
I6 0.00121 -0.00009 0.00048
I7 -0.00035 -0.00048 0.00061
I8 0.00172 0.00098 -0.00291
I9 -0.00266 -0.00247 0.00320
I10 -0.01097 -0.01366 -0.00346
I11 -0.00076 -0.00041 -0.00076
I12 -0.00048 -0.00011 -0.00322
I13 0.00173 -0.00018 -0.00093
I14 0.00054 -0.00036 -0.00025
I15 0.00921 -0.00983 0.00279
I16 -0.00079 -0.00024 -0.00003
I17 0.00029 0.00039 0.00144
I18 -0.00013 0.00027 0.00002
I19 0.00041 0.00014 0.00026
I20 0.00149 0.00090 -0.00312
I21 -0.00148 -0.00302 -0.00200
I22 -0.00875 -0.00171 -0.00101
I23 0.00036 -0.00048 0.00005
I24 -0.00028 0.00013 -0.00080

I3 moved by 0.00068 0.00040 0.01498
Fe1 -0.00161 -0.00023 -0.00056
Fe2 -0.00085 -0.00042 -0.00053
Fe3 0.00092 0.00042 -0.00007
Fe4 0.00048 0.00066 -0.00059
Ni1 -0.00034 0.00002 -0.00076
Ni2 0.00006 -0.00007 0.00011
Ni3 0.00017 0.00037 0.00063
Ni4 -0.00098 -0.00050 -0.00083
Zn1 0.02461 -0.01333 0.01837
Zn2 0.00244 0.00128 0.00301
Zn3 0.00033 0.02813 0.01854
Zn4 0.00240 0.00150 0.00303
I1 0.00042 -0.00129 0.00235
I2 -0.00089 -0.00006 0.00022
I3 -0.02567 -0.01555 -0.05857
I4 0.00045 0.00003 -0.00023
I5 -0.00059 -0.00013 0.00100
I6 0.00122 -0.00010 0.00074
I7 -0.00037 -0.00040 0.00071
I8 0.00139 0.00079 -0.00309
I9 -0.00110 -0.00524 0.00712
I10 -0.00151 0.00059 -0.00039
I11 -0.00074 -0.00042 -0.00044
I12 0.00185 0.00134 0.00063
I13 -0.00012 0.00117 0.00240
I14 0.00041 -0.00028 0.00048
I15 0.00165 0.00086 0.00142
I16 -0.00078 -0.00024 0.00029
I17 0.00032 0.00041 0.00178
I18 -0.00013 0.00029 0.00029
I19 0.00052 0.00007 0.00037
I20 0.00127 0.00077 -0.00317
I21 -0.00514 0.00157 0.00682
I22 -0.00016 -0.00164 -0.00054
I23 0.00035 -0.00046 0.00032
I24 -0.00026 0.00006 -0.00088

I3 moved by -0.00068 -0.00040 -0.01498
Fe1 -0.00149 -0.00020 0.00007
Fe2 -0.00066 -0.00028 0.00040
Fe3 0.00071 -0.00023 0.00028
Fe4 0.00045 0.00076 0.00035
Ni1 -0.00034 0.00000 0.00002
Ni2 -0.00062 0.00034 0.00032
Ni3 0.00013 0.00023 0.00148
Ni4 0.00004 0.00016 -0.00029
Zn1 -0.02132 0.01374 -0.02276
Zn2 0.00004 -0.00024 0.00118
Zn3 0.00173 -0.02544 -0.02277
Zn4 -0.00009 0.00014 0.00118
I1 -0.00050 0.00235 -0.00262
I2 -0.00092 -0.00011 0.00009
I3 0.02774 0.01680 0.06366
I4 0.00043 0.00002 -0.00065
I5 -0.00059 -0.00015 0.00060
I6 0.00120 -0.00008 0.00037
I7 -0.00033 -0.00057 0.00052
I8 0.00197 0.00113 -0.00238
I9 -0.00420 0.00252 -0.00607
I10 -0.00335 -0.00392 0.00001
I11 -0.00077 -0.00041 -0.00090
I12 -0.00097 -0.00070 -0.00405
I13 0.00289 -0.00168 -0.00310
I14 0.00059 -0.00020 -0.00058
I15 0.00175 0.00095 0.00418
I16 -0.00080 -0.00025 -0.00018
I17 0.00026 0.00039 0.00127
I18 -0.00012 0.00027 -0.00005
I19 0.00040 0.00020 0.00020
I20 0.00164 0.00099 -0.00249
I21 0.00016 -0.00490 -0.00641
I22 -0.00503 -0.00108 -0.00013
I23 0.00037 -0.00048 -0.00006
I24 -0.00040 -0.00002 -0.00068

I4 moved by 0.01500 0.00001 0.00000
Fe1 -0.00149 -0.00021 -0.00024
Fe2 0.00218 -0.00200 0.00029
Fe3 0.00050 0.00011 0.00009
Fe4 -0.00071 0.00060 -0.00018
Ni1 0.00999 -0.00292 -0.00752
Ni2 -0.00025 0.00011 0.00018
Ni3 0.01142 0.00379 0.00903
Ni4 -0.00047 -0.00017 -0.00052
Zn1 0.00122 0.00050 -0.00230
Zn2 0.00124 0.00050 0.00216
Zn3 0.00107 0.00082 -0.00223
Zn4 0.00108 0.00079 0.00212
I1 -0.00001 0.00050 -0.00011
I2 -0.00002 -0.00070 0.00155
I3 0.00144 0.00086 0.00278
I4 -0.05427 -0.00032 -0.00112
I5 -0.00370 -0.00012 0.00078
I6 0.00480 0.00344 -0.00625
I7 0.00046 0.00003 -0.00051
I8 0.00171 0.00094 -0.00270
I9 -0.00272 -0.00131 0.00045
I10 -0.00243 -0.00167 -0.00016
I11 0.00281 0.00923 -0.00164
I12 0.00043 0.00036 -0.00171
I13 0.00133 -0.00027 -0.00026
I14 0.00039 -0.00030 -0.00012
I15 0.00170 0.00090 0.00278
I16 0.00279 -0.00871 0.00059
I17 0.00350 -0.00280 0.00792
I18 -0.00088 0.00039 0.00030
I19 0.00039 0.00013 0.00027
I20 0.00145 0.00094 -0.00289
I21 -0.00245 -0.00173 0.00012
I22 -0.00260 -0.00136 -0.00034
I23 0.02042 -0.00040 0.00015
I24 -0.00030 0.00003 -0.00077

I4 moved by -0.01500 -0.00001 0.00000
Fe1 -0.00161 -0.00022 -0.00024
Fe2 -0.00367 0.00122 -0.00039
Fe3 0.00112 0.00009 0.00012
Fe4 0.00164 0.00081 -0.00006
Ni1 -0.00986 0.00249 0.00611
Ni2 -0.00029 0.00014 0.00025
Ni3 -0.01196 -0.00370 -0.00763
Ni4 -0.00049 -0.00018 -0.00060
Zn1 0.00117 0.00050 -0.00231
Zn2 0.00124 0.00055 0.00200
Zn3 0.00107 0.00080 -0.00222
Zn4 0.00123 0.00084 0.00207
I1 -0.00006 0.00050 -0.00011
I2 -0.00178 0.00052 -0.00120
I3 0.00144 0.00086 0.00277
I4 0.05520 0.00135 0.00159
I5 0.00250 -0.00011 0.00092
I6 -0.00237 -0.00359 0.00729
I7 -0.00119 -0.00101 0.00179
I8 0.00165 0.00098 -0.00277
I9 -0.00262 -0.00132 0.00044
I10 -0.00243 -0.00167 -0.00017
I11 -0.00431 -0.01004 0.00030
I12 0.00050 0.00031 -0.00163
I13 0.00138 -0.00020 -0.00036
I14 0.00061 -0.00020 0.00000
I15 0.00169 0.00090 0.00279
I16 -0.00437 0.00822 -0.00048
I17 -0.00292 0.00361 -0.00492
I18 0.00061 0.00017 -0.00002
I19 0.00054 0.00013 0.00031
I20 0.00145 0.00082 -0.00277
I21 -0.00247 -0.00167 0.00013
I22 -0.00260 -0.00136 -0.00028
I23 -0.01968 -0.00056 0.00009
I24 -0.00035 0.00001 -0.00078

I4 moved by 0.00723 0.01314 0.00000
Fe1 -0.00153 -0.00018 -0.00024
Fe2 -0.00021 0.01056 -0.00889
Fe3 0.00070 -0.00003 0.00005
Fe4 -0.00023 -0.00018 -0.00021
Ni1 0.00210 0.00477 -0.00005
Ni2 -0.00026 0.00010 0.00018
Ni3 0.00825 0.00823 0.00879
Ni4 -0.00048 -0.00021 -0.00056
Zn1 0.00121 0.00051 -0.00232
Zn2 0.00124 0.00055 0.00214
Zn3 0.00107 0.00080 -0.00226
Zn4 0.00110 0.00077 0.00209
I1 -0.00002 0.00052 -0.00010
I2 -0.00091 -0.00025 0.00024
I3 0.00144 0.00086 0.00278
I4 -0.02622 -0.05099 0.00080
I5 -0.00212 0.00501 0.00842
I6 0.00629 0.00125 -0.00655
I7 0.00036 -0.00011 -0.00036
I8 0.00173 0.00090 -0.00277
I9 -0.00269 -0.00137 0.00046
I10 -0.00242 -0.00167 -0.00014
I11 0.00941 0.01787 -0.00072
I12 0.00046 0.00033 -0.00165
I13 0.00131 -0.00026 -0.00026
I14 0.00043 0.00057 0.00092
I15 0.00170 0.00090 0.00280
I16 -0.00649 0.00706 0.00070
I17 -0.00140 -0.00176 0.00088
I18 -0.00039 -0.00044 0.00026
I19 0.00042 0.00008 0.00027
I20 0.00145 0.00091 -0.00280
I21 -0.00248 -0.00168 0.00013
I22 -0.00260 -0.00136 -0.00033
I23 0.01011 -0.00207 -0.00094
I24 -0.00032 -0.00001 -0.00078

I4 moved by -0.00723 -0.01314 0.00000
Fe1 -0.00158 -0.00024 -0.00024
Fe2 -0.00137 -0.01046 0.00814
Fe3 0.00094 0.00022 0.00016
Fe4 0.00116 0.00159 -0.00003
Ni1 -0.00282 -0.00472 -0.00068
Ni2 -0.00029 0.00016 0.00025
Ni3 -0.00878 -0.00809 -0.00738
Ni4 -0.00047 -0.00014 -0.00055
Zn1 0.00119 0.00048 -0.00229
Zn2 0.00125 0.00050 0.00203
Zn3 0.00106 0.00082 -0.00219
Zn4 0.00121 0.00087 0.00210
I1 -0.00005 0.00047 -0.00012
I2 -0.00091 0.00009 0.00004
I3 0.00144 0.00085 0.00277
I4 0.02798 0.05076 -0.00033
I5 0.00096 -0.00532 -0.00690
I6 -0.00383 -0.00144 0.00757
I7 -0.00108 -0.00086 0.00162
I8 0.00163 0.00102 -0.00270
I9 -0.00265 -0.00126 0.00043
I10 -0.00244 -0.00167 -0.00019
I11 -0.01096 -0.01872 -0.00065
I12 0.00046 0.00034 -0.00168
I13 0.00139 -0.00020 -0.00035
I14 0.00056 -0.00104 -0.00100
I15 0.00169 0.00090 0.00277
I16 0.00494 -0.00756 -0.00060
I17 0.00202 0.00253 0.00225
I18 0.00014 0.00100 0.00002
I19 0.00050 0.00018 0.00032
I20 0.00145 0.00086 -0.00286
I21 -0.00244 -0.00172 0.00011
I22 -0.00261 -0.00136 -0.00029
I23 -0.00936 0.00113 0.00121
I24 -0.00033 0.00004 -0.00075

I4 moved by 0.00068 0.00040 0.01498
Fe1 -0.00153 -0.00011 -0.00049
Fe2 -0.00062 -0.01179 0.01228
Fe3 0.00084 0.00016 -0.00030
Fe4 0.00053 0.00091 0.00278
Ni1 -0.00714 0.00428 0.01333
Ni2 -0.00031 0.00010 0.00004
Ni3 0.00962 0.00573 0.01679
Ni4 -0.00044 -0.00021 -0.00073
Zn1 0.00120 0.00050 -0.00287
Zn2 0.00115 0.00047 0.00161
Zn3 0.00102 0.00078 -0.00265
Zn4 0.00120 0.00085 0.00170
I1 -0.00004 0.00049 -0.00007
I2 0.00052 -0.00096 0.00226
I3 0.00152 0.00088 0.00298
I4 -0.00336 -0.00010 -0.06604
I5 -0.00079 0.00863 0.01085
I6 -0.00555 -0.00383 0.00893
I7 -0.00153 -0.00117 0.00218
I8 0.00167 0.00098 -0.00265
I9 -0.00275 -0.00136 0.00076
I10 -0.00233 -0.00161 0.00007
I11 -0.00104 0.00109 -0.00359
I12 0.00060 0.00025 -0.00149
I13 0.00120 -0.00033 -0.00010
I14 0.00046 0.00108 0.00153
I15 0.00176 0.00096 0.00299
I16 -0.00035 -0.00015 -0.00236
I17 0.00665 -0.00318 0.00975
I18 0.00002 0.00030 -0.00176
I19 0.00045 0.00011 0.00018
I20 0.00145 0.00087 -0.00274
I21 -0.00254 -0.00175 0.00037
I22 -0.00254 -0.00132 -0.00007
I23 0.00132 -0.00175 -0.00291
I24 -0.00034 0.00021 -0.00056

I4 moved by -0.00068 -0.00040 -0.01498
Fe1 -0.00157 -0.00031 0.00000
Fe2 -0.00087 0.01158 -0.01255
Fe3 0.00079 0.00004 0.00050
Fe4 0.00040 0.00050 -0.00301
Ni1 0.00691 -0.00452 -0.01436
Ni2 -0.00024 0.00016 0.00038
Ni3 -0.00994 -0.00550 -0.01507
Ni4 -0.00051 -0.00014 -0.00039
Zn1 0.00120 0.00050 -0.00174
Zn2 0.00133 0.00058 0.00254
Zn3 0.00112 0.00084 -0.00181
Zn4 0.00111 0.00079 0.00248
I1 -0.00004 0.00051 -0.00015
I2 -0.00229 0.00077 -0.00184
I3 0.00136 0.00083 0.00257
I4 0.00437 0.00029 0.06636
I5 -0.00039 -0.00914 -0.00950
I6 0.00812 0.00373 -0.00799
I7 0.00074 0.00018 -0.00085
I8 0.00169 0.00094 -0.00281
I9 -0.00258 -0.00127 0.00013
I10 -0.00253 -0.00173 -0.00039
I11 -0.00049 -0.00186 0.00220
I12 0.00035 0.00041 -0.00187
I13 0.00153 -0.00014 -0.00053
I14 0.00054 -0.00152 -0.00157
I15 0.00163 0.00084 0.00258
I16 -0.00122 -0.00031 0.00243
I17 -0.00621 0.00402 -0.00687
I18 -0.00026 0.00028 0.00207
I19 0.00047 0.00014 0.00041
I20 0.00145 0.00089 -0.00290
I21 -0.00238 -0.00165 -0.00012
I22 -0.00267 -0.00140 -0.00055
I23 -0.00058 0.00080 0.00318
I24 -0.00032 -0.00015 -0.00098

I5 moved by 0.01500 0.00001 0.00000
Fe1 -0.00156 -0.00021 -0.00024
Fe2 -0.00190 -0.00044 -0.00011
Fe3 0.00083 0.00010 0.00011
Fe4 0.00341 -0.00073 0.00025
Ni1 0.01010 0.00302 0.00697
Ni2 -0.00029 0.00015 0.00018
Ni3 0.00924 -0.00194 -0.00498
Ni4 -0.00050 -0.00020 -0.00053
Zn1 0.00120 0.00051 -0.00230
Zn2 0.00134 0.00039 0.00205
Zn3 0.00111 0.00082 -0.00226
Zn4 0.00109 0.00088 0.00205
I1 -0.00008 0.00050 -0.00011
I2 -0.00092 -0.00007 0.00013
I3 0.00144 0.00086 0.00278
I4 -0.00266 -0.00006 -0.00056
I5 -0.05270 -0.00140 0.00104
I6 0.00478 0.00956 -0.00040
I7 -0.00037 -0.00049 0.00067
I8 0.00245 0.00159 -0.00417
I9 -0.00260 -0.00126 0.00047
I10 -0.00246 -0.00166 -0.00020
I11 0.00248 0.00290 -0.00698
I12 0.00047 0.00036 -0.00165
I13 0.00136 -0.00026 -0.00034
I14 0.00066 -0.00024 -0.00005
I15 0.00170 0.00089 0.00280
I16 0.00238 -0.00336 0.00640
I17 0.00389 -0.00810 0.00209
I18 0.02001 0.00033 0.00012
I19 0.00044 0.00013 0.00029
I20 0.00134 0.00089 -0.00290
I21 -0.00243 -0.00169 0.00017
I22 -0.00260 -0.00137 -0.00033
I23 -0.00034 -0.00039 0.00030
I24 -0.00030 0.00002 -0.00077

I5 moved by -0.01500 -0.00001 0.00000
Fe1 -0.00154 -0.00021 -0.00024
Fe2 0.00039 -0.00026 -0.00003
Fe3 0.00080 0.00009 0.00011
Fe4 -0.00249 0.00222 -0.00054
Ni1 -0.01000 -0.00255 -0.00706
Ni2 -0.00025 0.00011 0.00025
Ni3 -0.00971 0.00297 0.00773
Ni4 -0.00045 -0.00015 -0.00059
Zn1 0.00119 0.00048 -0.00230
Zn2 0.00115 0.00066 0.00211
Zn3 0.00102 0.00080 -0.00219
Zn4 0.00122 0.00076 0.00214
I1 0.00000 0.00050 -0.00012
I2 -0.00090 -0.00009 0.00019
I3 0.00144 0.00086 0.00277
I4 0.00354 0.00004 -0.00047
I5 0.05153 0.00021 -0.00078
I6 -0.00234 -0.00973 0.00153
I7 -0.00035 -0.00048 0.00059
I8 0.00092 0.00035 -0.00133
I9 -0.00273 -0.00136 0.00042
I10 -0.00240 -0.00168 -0.00013
I11 -0.00399 -0.00373 0.00569
I12 0.00046 0.00031 -0.00170
I13 0.00136 -0.00021 -0.00029
I14 0.00034 -0.00024 -0.00005
I15 0.00169 0.00091 0.00276
I16 -0.00397 0.00285 -0.00624
I17 -0.00331 0.00888 0.00099
I18 -0.02027 0.00026 0.00021
I19 0.00049 0.00013 0.00030
I20 0.00156 0.00087 -0.00275
I21 -0.00248 -0.00172 0.00007
I22 -0.00260 -0.00135 -0.00029
I23 0.00106 -0.00054 0.00000
I24 -0.00036 0.00002 -0.00077

I5 moved by 0.00723 0.01314 0.00000
Fe1 -0.00155 -0.00021 -0.00027
Fe2 -0.00142 -0.00122 -0.00014
Fe3 0.00082 0.00009 0.00007
Fe4 0.00111 0.01020 -0.00790
Ni1 0.00699 0.00749 0.00675
Ni2 -0.00026 0.00014 0.00020
Ni3 0.00275 0.00494 0.00141
Ni4 -0.00051 -0.00018 -0.00054
Zn1 0.00121 0.00052 -0.00233
Zn2 0.00124 0.00054 0.00202
Zn3 0.00109 0.00081 -0.00227
Zn4 0.00112 0.00089 0.00205
I1 -0.00006 0.00052 -0.00013
I2 -0.00093 -0.00010 0.00015
I3 0.00144 0.00086 0.00279
I4 -0.00107 0.00517 0.00720
I5 -0.02679 -0.04882 0.00251
I6 0.01141 0.01824 0.00050
I7 -0.00036 -0.00050 0.00064
I8 0.00253 0.00123 -0.00402
I9 -0.00265 -0.00132 0.00047
I10 -0.00243 -0.00168 -0.00016
I11 0.00394 0.00072 -0.00725
I12 0.00049 0.00033 -0.00164
I13 0.00135 -0.00027 -0.00030
I14 0.00057 -0.00014 -0.00004
I15 0.00169 0.00090 0.00281
I16 -0.00254 -0.00233 -0.00064
I17 -0.00546 0.00775 0.00224
I18 0.00968 -0.00133 -0.00096
I19 0.00045 0.00011 0.00033
I20 0.00140 0.00077 -0.00290
I21 -0.00241 -0.00166 0.00018
I22 -0.00261 -0.00138 -0.00033
I23 0.00009 -0.00116 0.00027
I24 -0.00032 0.00004 -0.00077

I5 moved by -0.00723 -0.01314 0.00000
Fe1 -0.00155 -0.00022 -0.00021
Fe2 -0.00008 0.00051 -0.00001
Fe3 0.00081 0.00011 0.00014
Fe4 -0.00010 -0.00955 0.00825
Ni1 -0.00690 -0.00703 -0.00686
Ni2 -0.00029 0.00012 0.00023
Ni3 -0.00242 -0.00437 0.00068
Ni4 -0.00044 -0.00017 -0.00057
Zn1 0.00119 0.00048 -0.00227
Zn2 0.00124 0.00051 0.00214
Zn3 0.00105 0.00081 -0.00218
Zn4 0.00119 0.00075 0.00214
I1 -0.00002 0.00048 -0.00009
I2 -0.00089 -0.00006 0.00017
I3 0.00144 0.00085 0.00276
I4 0.00193 -0.00511 -0.00805
I5 0.02482 0.04882 -0.00225
I6 -0.00892 -0.01840 0.00068
I7 -0.00037 -0.00046 0.00062
I8 0.00084 0.00069 -0.00147
I9 -0.00268 -0.00131 0.00041
I10 -0.00243 -0.00167 -0.00017
I11 -0.00548 -0.00152 0.00597
I12 0.00045 0.00034 -0.00171
I13 0.00137 -0.00020 -0.00033
I14 0.00043 -0.00035 -0.00006
I15 0.00169 0.00090 0.00276
I16 0.00090 0.00186 0.00066
I17 0.00601 -0.00696 0.00084
I18 -0.00994 0.00191 0.00125
I19 0.00048 0.00014 0.00026
I20 0.00150 0.00099 -0.00275
I21 -0.00251 -0.00174 0.00007
I22 -0.00260 -0.00135 -0.00030
I23 0.00064 0.00020 0.00003
I24 -0.00034 0.00000 -0.00078

I5 moved by 0.00068 0.00040 0.01498
Fe1 -0.00154 -0.00020 -0.00050
Fe2 -0.00066 -0.00013 0.00286
Fe3 0.00085 -0.00004 -0.00027
Fe4 0.00065 -0.01079 0.01239
Ni1 0.00818 0.00487 0.01479
Ni2 -0.00041 0.00022 -0.00014
Ni3 -0.00674 0.00473 0.01496
Ni4 -0.00034 -0.00011 -0.00091
Zn1 0.00116 0.00050 -0.00279
Zn2 0.00098 0.00082 0.00174
Zn3 0.00106 0.00077 -0.00272
Zn4 0.00130 0.00044 0.00175
I1 -0.00004 0.00044 0.00006
I2 -0.00094 -0.00008 0.00022
I3 0.00151 0.00090 0.00297
I4 0.00021 0.00908 0.00984
I5 -0.00217 0.00046 -0.06109
I6 0.00100 0.00150 -0.00243
I7 -0.00036 -0.00047 0.00068
I8 0.00037 0.00026 -0.00079
I9 -0.00278 -0.00158 0.00060
I10 -0.00231 -0.00165 0.00009
I11 -0.00726 -0.00398 0.00747
I12 0.00051 0.00036 -0.00150
I13 0.00131 -0.00021 -0.00014
I14 0.00050 -0.00027 0.00040
I15 0.00178 0.00095 0.00301
I16 0.00570 -0.00386 0.00837
I17 0.00079 0.00047 -0.00119
I18 0.00091 -0.00101 -0.00303
I19 0.00047 0.00013 0.00035
I20 0.00142 0.00086 -0.00293
I21 -0.00276 -0.00169 0.00031
I22 -0.00253 -0.00126 -0.00005
I23 0.00052 -0.00045 -0.00174
I24 -0.00033 0.00001 -0.00064

I5 moved by -0.00068 -0.00040 -0.01498
Fe1 -0.00156 -0.00023 0.00004
Fe2 -0.00085 -0.00057 -0.00303
Fe3 0.00078 0.00023 0.00049
Fe4 0.00027 0.01171 -0.01250
Ni1 -0.00827 -0.00450 -0.01517
Ni2 -0.00013 0.00005 0.00058
Ni3 0.00660 -0.00388 -0.01257
Ni4 -0.00061 -0.00024 -0.00019
Zn1 0.00124 0.00049 -0.00180
Zn2 0.00151 0.00022 0.00243
Zn3 0.00108 0.00085 -0.00172
Zn4 0.00100 0.00122 0.00244
I1 -0.00004 0.00057 -0.00028
I2 -0.00090 -0.00007 0.00010
I3 0.00136 0.00081 0.00257
I4 0.00066 -0.00881 -0.01051
I5 0.00080 -0.00091 0.06127
I6 0.00145 -0.00171 0.00360
I7 -0.00038 -0.00049 0.00058
I8 0.00303 0.00169 -0.00475
I9 -0.00254 -0.00104 0.00027
I10 -0.00255 -0.00169 -0.00042
I11 0.00560 0.00309 -0.00863
I12 0.00044 0.00030 -0.00186
I13 0.00142 -0.00026 -0.00050
I14 0.00051 -0.00023 -0.00050
I15 0.00161 0.00085 0.00254
I16 -0.00714 0.00330 -0.00809
I17 -0.00021 0.00028 0.00430
I18 -0.00116 0.00159 0.00334
I19 0.00047 0.00012 0.00024
I20 0.00148 0.00089 -0.00272
I21 -0.00215 -0.00172 -0.00007
I22 -0.00268 -0.00146 -0.00058
I23 0.00021 -0.00050 0.00200
I24 -0.00033 0.00004 -0.00091

I6 moved by 0.01500 0.00001 0.00000
Fe1 -0.00156 -0.00020 -0.00028
Fe2 0.00682 -0.00422 -0.00726
Fe3 0.00080 0.00008 0.00011
Fe4 0.01419 0.00842 0.01282
Ni1 0.00480 -0.00105 0.00066
Ni2 -0.00027 0.00013 0.00019
Ni3 -0.00093 0.00040 0.00106
Ni4 -0.00047 -0.00017 -0.00058
Zn1 0.00117 0.00048 -0.00233
Zn2 0.00118 0.00060 0.00204
Zn3 0.00107 0.00081 -0.00223
Zn4 0.00131 0.00088 0.00212
I1 -0.00004 0.00052 -0.00007
I2 -0.00091 -0.00008 0.00016
I3 0.00145 0.00085 0.00278
I4 0.00403 0.00381 -0.00755
I5 0.00297 0.00949 0.00016
I6 -0.05885 -0.00292 -0.00681
I7 -0.00026 -0.00049 0.00064
I8 0.00131 0.00069 -0.00301
I9 -0.00266 -0.00134 0.00054
I10 -0.00242 -0.00169 -0.00018
I11 -0.00290 -0.00078 -0.00124
I12 0.00044 0.00034 -0.00166
I13 0.00139 -0.00023 -0.00031
I14 0.00049 -0.00024 -0.00002
I15 0.00169 0.00091 0.00279
I16 -0.00061 -0.00004 0.00009
I17 0.02248 0.00047 0.00192
I18 0.00339 -0.00813 0.00062
I19 0.00045 0.00012 0.00029
I20 0.00224 0.00002 -0.00132
I21 -0.00247 -0.00170 0.00012
I22 -0.00258 -0.00136 -0.00019
I23 0.00355 -0.00438 0.00674
I24 -0.00032 -0.00001 -0.00079

I6 moved by -0.01500 -0.00001 0.00000
Fe1 -0.00154 -0.00022 -0.00020
Fe2 -0.00896 0.00394 0.00771
Fe3 0.00083 0.00012 0.00011
Fe4 -0.01252 -0.00641 -0.01229
Ni1 -0.00551 0.00109 -0.00140
Ni2 -0.00027 0.00013 0.00024
Ni3 0.00124 0.00020 0.00103
Ni4 -0.00049 -0.00018 -0.00054
Zn1 0.00123 0.00052 -0.00227
Zn2 0.00130 0.00046 0.00213
Zn3 0.00107 0.00081 -0.00222
Zn4 0.00100 0.00075 0.00207
I1 -0.00004 0.00048 -0.00015
I2 -0.00091 -0.00009 0.00016
I3 0.00143 0.00086 0.00277
I4 -0.00315 -0.00380 0.00670
I5 -0.00415 -0.00982 0.00145
I6 0.06121 0.00182 0.00645
I7 -0.00047 -0.00048 0.00062
I8 0.00203 0.00126 -0.00242
I9 -0.00267 -0.00129 0.00035
I10 -0.00244 -0.00165 -0.00014
I11 0.00139 -0.00007 -0.00017
I12 0.00050 0.00033 -0.00169
I13 0.00134 -0.00024 -0.00032
I14 0.00051 -0.00024 -0.00008
I15 0.00169 0.00089 0.00278
I16 -0.00099 -0.00045 0.00000
I17 -0.02189 0.00033 0.00118
I18 -0.00365 0.00868 -0.00032
I19 0.00048 0.00013 0.00030
I20 0.00066 0.00176 -0.00437
I21 -0.00244 -0.00170 0.00012
I22 -0.00263 -0.00136 -0.00043
I23 -0.00282 0.00341 -0.00639
I24 -0.00034 0.00005 -0.00075

I6 moved by 0.00723 0.01314 0.00000
Fe1 -0.00154 -0.00021 -0.00024
Fe2 -0.00126 0.00304 0.00085
Fe3 0.00079 0.00008 0.00012
Fe4 0.01368 0.00999 0.01309
Ni1 0.00193 0.00752 -0.00531
Ni2 -0.00027 0.00012 0.00021
Ni3 -0.00025 -0.00074 0.00107
Ni4 -0.00047 -0.00020 -0.00060
Zn1 0.00116 0.00047 -0.00229
Zn2 0.00125 0.00054 0.00208
Zn3 0.00107 0.00081 -0.00222
Zn4 0.00136 0.00078 0.00213
I1 -0.00002 0.00049 -0.00008
I2 -0.00091 -0.00008 0.00019
I3 0.00144 0.00086 0.00277
I4 0.00524 0.00151 -0.00731
I5 0.00955 0.01816 0.00116
I6 -0.03019 -0.04756 -0.00922
I7 -0.00032 -0.00036 0.00063
I8 0.00120 0.00228 -0.00084
I9 -0.00268 -0.00130 0.00052
I10 -0.00244 -0.00166 -0.00019
I11 -0.00220 0.00352 0.00476
I12 0.00045 0.00035 -0.00170
I13 0.00138 -0.00021 -0.00032
I14 0.00049 -0.00025 -0.00006
I15 0.00169 0.00091 0.00278
I16 -0.00052 -0.00026 0.00018
I17 0.01106 -0.00111 0.00112
I18 -0.00576 0.00748 0.00047
I19 0.00047 0.00012 0.00027
I20 0.00096 0.00089 -0.00336
I21 -0.00247 -0.00171 0.00012
I22 -0.00261 -0.00130 -0.00020
I23 -0.00092 -0.00296 0.00019
I24 -0.00034 -0.00001 -0.00077

I6 moved by -0.00723 -0.01314 0.00000
Fe1 -0.00156 -0.00021 -0.00024
Fe2 -0.00022 -0.00379 -0.00101
Fe3 0.00084 0.00011 0.00010
Fe4 -0.01186 -0.00816 -0.01254
Ni1 -0.00262 -0.00837 0.00520
Ni2 -0.00027 0.00014 0.00022
Ni3 0.00057 0.00133 0.00102
Ni4 -0.00048 -0.00015 -0.00052
Zn1 0.00124 0.00052 -0.00231
Zn2 0.00124 0.00051 0.00209
Zn3 0.00107 0.00080 -0.00223
Zn4 0.00095 0.00087 0.00206
I1 -0.00006 0.00051 -0.00014
I2 -0.00092 -0.00008 0.00013
I3 0.00143 0.00086 0.00278
I4 -0.00439 -0.00145 0.00646
I5 -0.01075 -0.01849 0.00047
I6 0.03179 0.04788 0.00886
I7 -0.00042 -0.00061 0.00063
I8 0.00217 -0.00038 -0.00466
I9 -0.00265 -0.00133 0.00036
I10 -0.00242 -0.00168 -0.00014
I11 0.00065 -0.00431 -0.00606
I12 0.00049 0.00032 -0.00165
I13 0.00135 -0.00026 -0.00032
I14 0.00052 -0.00024 -0.00004
I15 0.00169 0.00089 0.00278
I16 -0.00107 -0.00022 -0.00009
I17 -0.01048 0.00190 0.00197
I18 0.00551 -0.00691 -0.00019
I19 0.00046 0.00013 0.00032
I20 0.00195 0.00085 -0.00227
I21 -0.00245 -0.00169 0.00013
I22 -0.00260 -0.00142 -0.00043
I23 0.00162 0.00206 0.00001
I24 -0.00032 0.00006 -0.00078

I6 moved by 0.00068 0.00040 0.01498
Fe1 -0.00168 -0.00011 -0.00065
Fe2 -0.01051 0.00574 0.01270
Fe3 0.00101 0.00022 -0.00031
Fe4 0.01718 0.01133 0.01863
Ni1 0.00030 -0.00827 0.01340
Ni2 -0.00027 0.00012 -0.00004
Ni3 -0.00005 0.00004 0.00371
Ni4 -0.00048 -0.00037 -0.00094
Zn1 0.00100 0.00038 -0.00278
Zn2 0.00125 0.00053 0.00146
Zn3 0.00099 0.00076 -0.00262
Zn4 0.00180 0.00119 0.00178
I1 0.00001 0.00053 0.00008
I2 -0.00091 -0.00007 0.00024
I3 0.00154 0.00088 0.00295
I4 -0.00613 -0.00418 0.00809
I5 -0.00114 0.00115 -0.00218
I6 -0.00833 -0.00836 -0.06768
I7 -0.00039 -0.00048 0.00109
I8 0.00105 0.00344 0.00047
I9 -0.00264 -0.00130 0.00046
I10 -0.00236 -0.00162 -0.00004
I11 -0.00143 0.00621 0.00640
I12 0.00046 0.00028 -0.00149
I13 0.00135 -0.00023 -0.00017
I14 0.00050 -0.00025 0.00003
I15 0.00177 0.00098 0.00295
I16 -0.00076 -0.00014 -0.00138
I17 0.00149 -0.00033 -0.00130
I18 0.00026 0.00065 -0.00204
I19 0.00046 0.00012 0.00035
I20 0.00304 -0.00073 -0.00006
I21 -0.00255 -0.00176 0.00030
I22 -0.00247 -0.00127 0.00036
I23 0.00701 -0.00512 0.00878
I24 -0.00038 0.00004 -0.00059

I6 moved by -0.00068 -0.00040 -0.01498
Fe1 -0.00142 -0.00031 0.00018
Fe2 0.00857 -0.00621 -0.01269
Fe3 0.00062 -0.00003 0.00053
Fe4 -0.01546 -0.00943 -0.01853
Ni1 -0.00097 0.00778 -0.01388
Ni2 -0.00027 0.00014 0.00048
Ni3 0.00035 0.00055 -0.00162
Ni4 -0.00047 0.00002 -0.00017
Zn1 0.00140 0.00062 -0.00181
Zn2 0.00123 0.00052 0.00271
Zn3 0.00115 0.00086 -0.00182
Zn4 0.00049 0.00044 0.00241
I1 -0.00009 0.00048 -0.00030
I2 -0.00092 -0.00008 0.00009
I3 0.00133 0.00083 0.00259
I4 0.00685 0.00412 -0.00883
I5 -0.00004 -0.00143 0.00380
I6 0.01048 0.00805 0.06765
I7 -0.00035 -0.00048 0.00018
I8 0.00233 -0.00161 -0.00605
I9 -0.00269 -0.00133 0.00042
I10 -0.00251 -0.00172 -0.00029
I11 -0.00010 -0.00685 -0.00758
I12 0.00049 0.00038 -0.00188
I13 0.00139 -0.00024 -0.00048
I14 0.00050 -0.00024 -0.00013
I15 0.00161 0.00082 0.00261
I16 -0.00083 -0.00035 0.00146
I17 -0.00090 0.00112 0.00441
I18 -0.00053 -0.00007 0.00234
I19 0.00047 0.00013 0.00023
I20 -0.00021 0.00255 -0.00570
I21 -0.00237 -0.00165 -0.00006
I22 -0.00275 -0.00145 -0.00101
I23 -0.00611 0.00407 -0.00828
I24 -0.00028 0.00001 -0.00096

I7 moved by 0.01500 0.00001 0.00000
Fe1 0.00634 -0.00432 0.00730
Fe2 -0.00068 -0.00039 -0.00007
Fe3 0.01410 0.00729 -0.01210
Fe4 0.00046 0.00077 -0.00009
Ni1 -0.00044 0.00004 -0.00034
Ni2 -0.00134 0.00025 0.00018
Ni3 0.00009 0.00029 0.00111
Ni4 0.00467 -0.00101 -0.00164
Zn1 0.00113 0.00048 -0.00228
Zn2 0.00126 0.00052 0.00211
Zn3 0.00109 0.00079 -0.00227
Zn4 0.00115 0.00083 0.00214
I1 0.00357 0.00430 0.00707
I2 0.02107 -0.00002 -0.00008
I3 0.00146 0.00084 0.00275
I4 0.00127 0.00039 -0.00166
I5 -0.00061 -0.00013 0.00080
I6 0.00133 -0.00009 0.00054
I7 -0.06123 -0.00400 0.00515
I8 0.00169 0.00096 -0.00274
I9 -0.00266 -0.00131 0.00045
I10 -0.00249 -0.00166 -0.00019
I11 -0.00086 -0.00044 -0.00075
I12 -0.00156 0.00000 -0.00119
I13 0.00155 -0.00002 -0.00036
I14 0.00407 0.00943 0.00057
I15 0.00168 0.00096 0.00283
I16 -0.00087 -0.00025 0.00003
I17 0.00030 0.00039 0.00154
I18 -0.00014 0.00027 0.00012
I19 0.00404 -0.00831 -0.00015
I20 0.00146 0.00088 -0.00285
I21 -0.00245 -0.00169 0.00009
I22 -0.00260 -0.00139 -0.00033
I23 0.00125 -0.00096 0.00151
I24 0.00290 -0.00371 -0.00720

I7 moved by -0.01500 -0.00001 0.00000
Fe1 -0.00883 0.00348 -0.00720
Fe2 -0.00082 -0.00032 -0.00006
Fe3 -0.01320 -0.00769 0.01310
Fe4 0.00047 0.00064 -0.00016
Ni1 -0.00024 -0.00002 -0.00041
Ni2 0.00079 0.00001 0.00024
Ni3 0.00021 0.00030 0.00100
Ni4 -0.00560 0.00066 0.00053
Zn1 0.00126 0.00051 -0.00232
Zn2 0.00122 0.00053 0.00206
Zn3 0.00105 0.00083 -0.00218
Zn4 0.00116 0.00081 0.00205
I1 -0.00364 -0.00326 -0.00723
I2 -0.02289 -0.00015 0.00045
I3 0.00142 0.00087 0.00280
I4 -0.00037 -0.00034 0.00071
I5 -0.00059 -0.00016 0.00079
I6 0.00111 -0.00009 0.00059
I7 0.06061 0.00387 -0.00533
I8 0.00167 0.00096 -0.00272
I9 -0.00267 -0.00132 0.00043
I10 -0.00238 -0.00168 -0.00014
I11 -0.00066 -0.00037 -0.00060
I12 0.00249 0.00069 -0.00223
I13 0.00117 -0.00044 -0.00027
I14 -0.00308 -0.00987 -0.00066
I15 0.00171 0.00083 0.00274
I16 -0.00073 -0.00023 0.00006
I17 0.00029 0.00039 0.00153
I18 -0.00012 0.00030 0.00016
I19 -0.00311 0.00859 0.00076
I20 0.00145 0.00088 -0.00281
I21 -0.00247 -0.00171 0.00015
I22 -0.00261 -0.00133 -0.00030
I23 -0.00052 0.00003 -0.00124
I24 -0.00356 0.00378 0.00572

I7 moved by 0.00723 0.01314 0.00000
Fe1 -0.00190 0.00317 -0.00123
Fe2 -0.00085 -0.00044 -0.00009
Fe3 0.01330 0.00915 -0.01232
Fe4 0.00058 0.00064 -0.00013
Ni1 -0.00037 0.00017 -0.00037
Ni2 -0.00067 -0.00090 0.00018
Ni3 0.00011 0.00030 0.00108
Ni4 0.00185 0.00798 0.00481
Zn1 0.00115 0.00045 -0.00230
Zn2 0.00125 0.00055 0.00210
Zn3 0.00105 0.00082 -0.00228
Zn4 0.00117 0.00081 0.00212
I1 0.00479 0.00195 0.00681
I2 0.00975 -0.00157 0.00054
I3 0.00149 0.00083 0.00283
I4 0.00130 0.00033 -0.00166
I5 -0.00061 -0.00016 0.00081
I6 0.00127 0.00004 0.00055
I7 -0.03278 -0.04835 0.00738
I8 0.00168 0.00096 -0.00274
I9 -0.00266 -0.00131 0.00046
I10 -0.00245 -0.00172 -0.00018
I11 -0.00078 0.00067 0.00078
I12 -0.00085 0.00426 -0.00705
I13 0.00165 -0.00025 -0.00043
I14 0.01058 0.01805 -0.00026
I15 0.00169 0.00094 0.00275
I16 -0.00085 -0.00031 0.00004
I17 0.00031 0.00039 0.00155
I18 -0.00013 0.00026 0.00013
I19 -0.00519 0.00739 0.00000
I20 0.00145 0.00088 -0.00283
I21 -0.00245 -0.00170 0.00010
I22 -0.00263 -0.00134 -0.00032
I23 0.00025 -0.00058 0.00006
I24 -0.00150 -0.00237 -0.00088

I7 moved by -0.00723 -0.01314 0.00000
Fe1 -0.00123 -0.00355 0.00073
Fe2 -0.00065 -0.00026 -0.00005
Fe3 -0.01255 -0.00937 0.01334
Fe4 0.00035 0.00077 -0.00012
Ni1 -0.00031 -0.00015 -0.00038
Ni2 0.00012 0.00116 0.00024
Ni3 0.00019 0.00030 0.00102
Ni4 -0.00280 -0.00749 -0.00531
Zn1 0.00125 0.00055 -0.00230
Zn2 0.00123 0.00050 0.00207
Zn3 0.00109 0.00079 -0.00217
Zn4 0.00114 0.00083 0.00207
I1 -0.00484 -0.00096 -0.00698
I2 -0.01156 0.00140 -0.00020
I3 0.00139 0.00088 0.00271
I4 -0.00040 -0.00028 0.00071
I5 -0.00059 -0.00013 0.00078
I6 0.00117 -0.00022 0.00058
I7 0.03282 0.04696 -0.00756
I8 0.00168 0.00096 -0.00272
I9 -0.00267 -0.00132 0.00042
I10 -0.00241 -0.00162 -0.00015
I11 -0.00073 -0.00150 -0.00216
I12 0.00182 -0.00362 0.00375
I13 0.00108 -0.00023 -0.00020
I14 -0.00956 -0.01847 0.00020
I15 0.00170 0.00086 0.00282
I16 -0.00075 -0.00017 0.00005
I17 0.00029 0.00039 0.00153
I18 -0.00013 0.00031 0.00016
I19 0.00611 -0.00714 0.00061
I20 0.00145 0.00088 -0.00282
I21 -0.00247 -0.00171 0.00014
I22 -0.00258 -0.00138 -0.00031
I23 0.00049 -0.00036 0.00023
I24 0.00088 0.00238 -0.00074

I7 moved by 0.00068 0.00040 0.01498
Fe1 0.00830 -0.00623 0.01285
Fe2 -0.00109 -0.00027 -0.00026
Fe3 -0.01405 -0.00938 0.01724
Fe4 0.00076 0.00089 -0.00035
Ni1 -0.00037 -0.00041 -0.00051
Ni2 -0.00018 0.00032 0.00292
Ni3 0.00016 0.00029 0.00065
Ni4 -0.00072 0.00834 0.01334
Zn1 0.00114 0.00046 -0.00271
Zn2 0.00125 0.00053 0.00149
Zn3 0.00115 0.00086 -0.00271
Zn4 0.00122 0.00086 0.00165
I1 0.00705 0.00501 0.00932
I2 -0.00022 0.00042 -0.00255
I3 0.00146 0.00085 0.00286
I4 -0.00063 -0.00044 0.00102
I5 -0.00056 -0.00015 0.00084
I6 0.00123 -0.00009 0.00102
I7 0.00201 0.00357 -0.06532
I8 0.00161 0.00090 -0.00252
I9 -0.00273 -0.00135 0.00070
I10 -0.00234 -0.00162 0.00016
I11 -0.00072 0.00100 0.00115
I12 0.00090 -0.00596 0.00492
I13 0.00134 -0.00036 -0.00175
I14 0.00170 0.00012 -0.00293
I15 0.00169 0.00093 0.00287
I16 -0.00083 -0.00026 -0.00008
I17 0.00030 0.00043 0.00161
I18 -0.00017 0.00028 0.00019
I19 -0.00003 -0.00031 -0.00221
I20 0.00137 0.00085 -0.00261
I21 -0.00256 -0.00176 0.00036
I22 -0.00252 -0.00131 -0.00005
I23 0.00176 -0.00112 0.00217
I24 -0.00669 0.00412 0.00721

I7 moved by -0.00068 -0.00040 -0.01498
Fe1 -0.01090 0.00553 -0.01311
Fe2 -0.00040 -0.00044 0.00012
Fe3 0.01511 0.00922 -0.01684
Fe4 0.00016 0.00052 0.00010
Ni1 -0.00031 0.00045 -0.00024
Ni2 -0.00037 -0.00005 -0.00251
Ni3 0.00014 0.00030 0.00146
Ni4 -0.00024 -0.00810 -0.01412
Zn1 0.00126 0.00053 -0.00188
Zn2 0.00123 0.00052 0.00268
Zn3 0.00099 0.00076 -0.00173
Zn4 0.00110 0.00078 0.00255
I1 -0.00694 -0.00388 -0.00931
I2 -0.00162 -0.00058 0.00292
I3 0.00141 0.00087 0.00268
I4 0.00156 0.00050 -0.00201
I5 -0.00064 -0.00013 0.00074
I6 0.00121 -0.00009 0.00011
I7 -0.00268 -0.00452 0.06545
I8 0.00175 0.00102 -0.00295
I9 -0.00260 -0.00127 0.00017
I10 -0.00252 -0.00172 -0.00050
I11 -0.00080 -0.00187 -0.00258
I12 0.00005 0.00648 -0.00813
I13 0.00138 -0.00011 0.00110
I14 -0.00072 -0.00062 0.00285
I15 0.00170 0.00087 0.00269
I16 -0.00077 -0.00023 0.00017
I17 0.00030 0.00035 0.00147
I18 -0.00010 0.00029 0.00009
I19 0.00096 0.00054 0.00282
I20 0.00154 0.00091 -0.00305
I21 -0.00235 -0.00164 -0.00012
I22 -0.00269 -0.00141 -0.00058
I23 -0.00108 0.00020 -0.00196
I24 0.00589 -0.00398 -0.00857

I8 moved by 0.01500 0.00001 0.00000
Fe1 -0.00153 -0.00024 -0.00006
Fe2 -0.00106 -0.00027 0.00011
Fe3 0.00077 0.00006 0.00029
Fe4 0.00091 0.00080 0.00000
Ni1 -0.00049 -0.00017 -0.00010
Ni2 -0.00027 0.00014 0.00036
Ni3 0.00024 0.00043 0.00110
Ni4 -0.00047 -0.00013 -0.00039
Zn1 0.00153 0.00083 -0.00208
Zn2 0.00129 0.00081 0.00109
Zn3 0.00033 -0.00006 -0.00040
Zn4 0.02873 -0.01634 -0.02083
I1 -0.00004 0.00050 -0.00017
I2 -0.00090 -0.00008 0.00007
I3 0.00140 0.00083 0.00249
I4 0.00047 0.00007 -0.00046
I5 0.00017 0.00039 -0.00056
I6 0.00085 -0.00045 -0.00008
I7 -0.00035 -0.00049 0.00054
I8 -0.05232 0.02598 0.02306
I9 0.00058 0.00390 -0.00023
I10 -0.00143 -0.00225 0.00261
I11 -0.00067 -0.00051 -0.00087
I12 0.00047 0.00033 -0.00176
I13 0.00136 -0.00023 -0.00041
I14 0.00050 -0.00024 -0.00013
I15 0.00165 0.00087 0.00261
I16 -0.00081 -0.00024 0.00006
I17 0.00017 0.00040 0.00150
I18 0.00072 -0.00062 0.00182
I19 0.00046 0.00013 0.00020
I20 0.00720 -0.01083 -0.00284
I21 0.01246 0.00003 -0.00318
I22 -0.00191 -0.00290 -0.00254
I23 0.00032 -0.00047 0.00004
I24 -0.00033 0.00002 -0.00086

I8 moved by -0.01500 -0.00001 0.00000
Fe1 -0.00157 -0.00018 -0.00042
Fe2 -0.00045 -0.00043 -0.00025
Fe3 0.00086 0.00013 -0.00008
Fe4 0.00002 0.00063 -0.00026
Ni1 -0.00020 0.00019 -0.00065
Ni2 -0.00027 0.00012 0.00007
Ni3 0.00006 0.00016 0.00100
Ni4 -0.00048 -0.00022 -0.00072
Zn1 0.00086 0.00016 -0.00253
Zn2 0.00121 0.00001 0.00320
Zn3 0.00181 0.00167 -0.00402
Zn4 -0.02525 0.01679 0.02380
I1 -0.00003 0.00049 -0.00002
I2 -0.00091 -0.00009 0.00024
I3 0.00148 0.00089 0.00306
I4 0.00040 -0.00002 -0.00043
I5 -0.00136 -0.00070 0.00220
I6 0.00157 0.00026 0.00116
I7 -0.00036 -0.00048 0.00069
I8 0.05443 -0.02260 -0.02736
I9 -0.00593 -0.00654 0.00112
I10 -0.00340 -0.00110 -0.00293
I11 -0.00084 -0.00032 -0.00046
I12 0.00046 0.00035 -0.00158
I13 0.00134 -0.00023 -0.00019
I14 0.00049 -0.00024 0.00005
I15 0.00173 0.00093 0.00297
I16 -0.00077 -0.00025 0.00006
I17 0.00041 0.00039 0.00156
I18 -0.00096 0.00117 -0.00155
I19 0.00046 0.00013 0.00037
I20 -0.00429 0.01261 -0.00284
I21 -0.01732 -0.00344 0.00328
I22 -0.00331 0.00018 0.00194
I23 0.00041 -0.00047 0.00023
I24 -0.00033 0.00002 -0.00070

I8 moved by 0.00723 0.01314 0.00000
Fe1 -0.00157 -0.00019 -0.00006
Fe2 -0.00081 -0.00063 0.00012
Fe3 0.00080 0.00008 0.00026
Fe4 0.00060 0.00077 -0.00008
Ni1 -0.00057 -0.00003 -0.00010
Ni2 -0.00030 0.00012 0.00038
Ni3 0.00038 0.00067 0.00114
Ni4 -0.00044 -0.00019 -0.00040
Zn1 0.00009 0.00026 -0.00048
Zn2 -0.00047 0.03293 -0.02074
Zn3 0.00153 0.00095 -0.00201
Zn4 0.00142 0.00069 0.00109
I1 -0.00003 0.00050 -0.00020
I2 -0.00090 -0.00009 0.00007
I3 0.00140 0.00084 0.00249
I4 0.00043 0.00000 -0.00043
I5 0.00031 0.00010 -0.00050
I6 0.00078 0.00122 0.00246
I7 -0.00035 -0.00048 0.00053
I8 -0.00240 -0.05838 0.02270
I9 0.00596 0.01082 -0.00286
I10 -0.00346 -0.00031 -0.00242
I11 -0.00081 -0.00029 -0.00086
I12 0.00047 0.00035 -0.00176
I13 0.00135 -0.00023 -0.00038
I14 0.00050 -0.00023 -0.00013
I15 0.00165 0.00088 0.00261
I16 -0.00074 -0.00023 0.00003
I17 0.00024 0.00030 0.00150
I18 -0.00059 0.00015 -0.00045
I19 0.00046 0.00014 0.00021
I20 -0.00605 0.01160 -0.00283
I21 0.00374 -0.00137 -0.00055
I22 -0.00263 -0.00020 0.00247
I23 0.00035 -0.00052 0.00004
I24 -0.00032 0.00003 -0.00086

I8 moved by -0.00723 -0.01314 0.00000
Fe1 -0.00153 -0.00023 -0.00042
Fe2 -0.00070 -0.00007 -0.00025
Fe3 0.00082 0.00011 -0.00005
Fe4 0.00033 0.00065 -0.00018
Ni1 -0.00012 0.00005 -0.00065
Ni2 -0.00024 0.00014 0.00005
Ni3 -0.00007 -0.00008 0.00096
Ni4 -0.00051 -0.00016 -0.00072
Zn1 0.00231 0.00074 -0.00410
Zn2 0.00247 -0.03028 0.02368
Zn3 0.00061 0.00067 -0.00245
Zn4 0.00070 0.00107 0.00323
I1 -0.00004 0.00049 0.00001
I2 -0.00092 -0.00009 0.00024
I3 0.00148 0.00088 0.00306
I4 0.00044 0.00005 -0.00045
I5 -0.00151 -0.00038 0.00213
I6 0.00163 -0.00138 -0.00132
I7 -0.00036 -0.00049 0.00070
I8 0.00644 0.05850 -0.02700
I9 -0.01127 -0.01339 0.00360
I10 -0.00140 -0.00304 0.00211
I11 -0.00070 -0.00054 -0.00047
I12 0.00046 0.00034 -0.00158
I13 0.00135 -0.00023 -0.00022
I14 0.00050 -0.00025 0.00005
I15 0.00174 0.00092 0.00296
I16 -0.00084 -0.00026 0.00008
I17 0.00034 0.00049 0.00156
I18 0.00033 0.00043 0.00068
I19 0.00046 0.00013 0.00035
I20 0.00897 -0.00985 -0.00285
I21 -0.00867 -0.00205 0.00080
I22 -0.00257 -0.00250 -0.00308
I23 0.00037 -0.00043 0.00023
I24 -0.00033 0.00001 -0.00070

I8 moved by 0.00068 0.00040 0.01498
Fe1 -0.00146 -0.00015 -0.00067
Fe2 -0.00034 -0.00014 -0.00038
Fe3 0.00080 0.00013 -0.00034
Fe4 0.00008 0.00075 -0.00029
Ni1 -0.00029 0.00005 -0.00073
Ni2 -0.00030 0.00007 -0.00019
Ni3 0.00012 -0.00010 0.00100
Ni4 -0.00047 -0.00018 -0.00093
Zn1 -0.00005 -0.00025 -0.00124
Zn2 0.00164 -0.02387 0.02087
Zn3 -0.00019 0.00008 -0.00116
Zn4 -0.02013 0.01298 0.02098
I1 -0.00002 0.00048 0.00006
I2 -0.00092 -0.00009 0.00035
I3 0.00161 0.00096 0.00240
I4 0.00047 -0.00004 -0.00036
I5 -0.00198 -0.00081 0.00282
I6 0.00088 0.00233 0.00386
I7 -0.00037 -0.00049 0.00083
I8 0.02470 0.01416 -0.06078
I9 -0.00283 -0.00241 -0.00003
I10 0.00022 -0.00490 0.00653
I11 -0.00067 -0.00036 -0.00014
I12 0.00044 0.00033 -0.00143
I13 0.00134 -0.00022 -0.00013
I14 0.00050 -0.00024 0.00015
I15 0.00198 0.00107 0.00240
I16 -0.00083 -0.00019 0.00016
I17 0.00020 0.00034 0.00143
I18 0.00165 -0.00100 0.00310
I19 0.00046 0.00013 0.00048
I20 0.00142 0.00085 -0.00422
I21 -0.00350 -0.00132 -0.00034
I22 -0.00414 0.00251 0.00636
I23 0.00032 -0.00048 0.00017
I24 -0.00033 0.00001 -0.00059

I8 moved by -0.00068 -0.00040 -0.01498
Fe1 -0.00164 -0.00028 0.00019
Fe2 -0.00116 -0.00056 0.00025
Fe3 0.00083 0.00006 0.00054
Fe4 0.00084 0.00068 0.00004
Ni1 -0.00040 -0.00003 -0.00002
Ni2 -0.00025 0.00019 0.00061
Ni3 0.00019 0.00068 0.00111
Ni4 -0.00049 -0.00017 -0.00019
Zn1 0.00244 0.00124 -0.00339
Zn2 0.00082 0.02581 -0.01681
Zn3 0.00232 0.00155 -0.00331
Zn4 0.02321 -0.01180 -0.01690
I1 -0.00005 0.00051 -0.00025
I2 -0.00090 -0.00009 -0.00003
I3 0.00126 0.00075 0.00316
I4 0.00040 0.00009 -0.00052
I5 0.00075 0.00049 -0.00114
I6 0.00152 -0.00241 -0.00264
I7 -0.00034 -0.00048 0.00041
I8 -0.02206 -0.01267 0.05554
I9 -0.00250 -0.00023 0.00096
I10 -0.00514 0.00163 -0.00702
I11 -0.00083 -0.00047 -0.00119
I12 0.00050 0.00035 -0.00191
I13 0.00136 -0.00024 -0.00047
I14 0.00049 -0.00024 -0.00022
I15 0.00141 0.00073 0.00317
I16 -0.00075 -0.00030 -0.00005
I17 0.00038 0.00045 0.00162
I18 -0.00183 0.00152 -0.00275
I19 0.00047 0.00013 0.00008
I20 0.00150 0.00092 -0.00147
I21 -0.00143 -0.00208 0.00063
I22 -0.00103 -0.00532 -0.00715
I23 0.00041 -0.00046 0.00010
I24 -0.00032 0.00003 -0.00096

I9 moved by 0.01500 0.00001 0.00000
Fe1 -0.00151 -0.00021 -0.00005
Fe2 -0.00063 -0.00033 0.00018
Fe3 0.00074 0.00010 0.00031
Fe4 0.00039 0.00079 0.00006
Ni1 -0.00042 0.00003 -0.00025
Ni2 -0.00025 0.00008 0.00040
Ni3 0.00022 0.00018 0.00128
Ni4 -0.00049 -0.00014 -0.00035
Zn1 0.00635 0.00353 -0.01237
Zn2 0.04065 0.02323 0.01180
Zn3 -0.00142 0.00019 -0.00235
Zn4 0.00117 0.00181 -0.00129
I1 0.00002 0.00048 -0.00023
I2 -0.00090 -0.00010 0.00002
I3 0.00213 0.00047 0.00432
I4 0.00039 0.00003 -0.00052
I5 -0.00052 -0.00016 0.00068
I6 0.00122 -0.00011 0.00058
I7 -0.00035 -0.00049 0.00055
I8 0.00493 0.00902 -0.00326
I9 -0.07772 -0.03157 0.00762
I10 0.00258 0.00151 0.00200
I11 -0.00077 -0.00039 -0.00076
I12 0.00046 0.00034 -0.00175
I13 0.00136 -0.00025 -0.00038
I14 0.00050 -0.00023 -0.00013
I15 0.00267 -0.00081 0.00012
I16 -0.00078 -0.00027 -0.00004
I17 0.00029 0.00048 0.00121
I18 -0.00014 0.00027 0.00003
I19 0.00047 0.00014 0.00018
I20 0.01622 -0.00026 -0.00456
I21 0.00067 -0.00877 0.00074
I22 0.00245 0.00185 -0.00292
I23 0.00041 -0.00048 0.00001
I24 -0.00036 0.00003 -0.00090

I9 moved by -0.01500 -0.00001 0.00000
Fe1 -0.00159 -0.00021 -0.00044
Fe2 -0.00087 -0.00038 -0.00032
Fe3 0.00088 0.00010 -0.00010
Fe4 0.00054 0.00063 -0.00032
Ni1 -0.00027 0.00000 -0.00050
Ni2 -0.00029 0.00018 0.00003
Ni3 0.00008 0.00042 0.00082
Ni4 -0.00046 -0.00021 -0.00077
Zn1 -0.00407 -0.00253 0.00765
Zn2 -0.04067 -0.02407 -0.00807
Zn3 0.00356 0.00144 -0.00209
Zn4 0.00113 -0.00017 0.00548
I1 -0.00009 0.00051 0.00004
I2 -0.00092 -0.00008 0.00029
I3 0.00077 0.00123 0.00126
I4 0.00049 0.00002 -0.00036
I5 -0.00066 -0.00013 0.00093
I6 0.00120 -0.00007 0.00053
I7 -0.00036 -0.00048 0.00069
I8 -0.00158 -0.00709 -0.00220
I9 0.07503 0.03081 -0.00628
I10 -0.00750 -0.00490 -0.00238
I11 -0.00074 -0.00044 -0.00057
I12 0.00047 0.00035 -0.00159
I13 0.00134 -0.00021 -0.00023
I14 0.00050 -0.00025 0.00005
I15 0.00070 0.00261 0.00546
I16 -0.00079 -0.00022 0.00015
I17 0.00030 0.00031 0.00185
I18 -0.00010 0.00029 0.00021
I19 0.00046 0.00013 0.00038
I20 -0.01334 0.00203 -0.00096
I21 -0.00558 0.00537 -0.00050
I22 -0.00758 -0.00451 0.00224
I23 0.00031 -0.00047 0.00027
I24 -0.00029 0.00000 -0.00066

I9 moved by 0.00723 0.01314 0.00000
Fe1 -0.00155 -0.00025 -0.00001
Fe2 -0.00076 -0.00041 0.00007
Fe3 0.00079 0.00003 0.00031
Fe4 0.00050 0.00061 0.00005
Ni1 -0.00029 0.00009 -0.00016
Ni2 -0.00031 0.00019 0.00040
Ni3 0.00010 0.00040 0.00128
Ni4 -0.00044 -0.00012 -0.00038
Zn1 0.00630 0.00356 -0.01233
Zn2 0.04009 0.02418 0.01179
Zn3 -0.00066 -0.00108 -0.00236
Zn4 0.00204 0.00035 -0.00129
I1 -0.00004 0.00053 -0.00023
I2 -0.00090 -0.00009 0.00007
I3 0.00046 0.00255 0.00013
I4 0.00042 -0.00003 -0.00052
I5 -0.00051 -0.00018 0.00051
I6 0.00119 -0.00007 0.00058
I7 -0.00035 -0.00049 0.00055
I8 0.00781 0.01443 -0.00434
I9 -0.06533 -0.05259 0.00744
I10 0.00276 0.00118 0.00200
I11 -0.00074 -0.00037 -0.00080
I12 0.00047 0.00031 -0.00180
I13 0.00134 -0.00022 -0.00038
I14 0.00049 -0.00023 -0.00017
I15 0.00166 0.00173 0.00440
I16 -0.00081 -0.00022 -0.00004
I17 0.00030 0.00047 0.00139
I18 -0.00014 0.00027 0.00003
I19 0.00047 0.00014 0.00018
I20 0.01009 -0.00016 -0.00339
I21 -0.00713 0.00446 0.00075
I22 0.00265 0.00151 -0.00291
I23 0.00038 -0.00049 0.00005
I24 -0.00034 0.00002 -0.00085

I9 moved by -0.00723 -0.01314 0.00000
Fe1 -0.00155 -0.00017 -0.00048
Fe2 -0.00075 -0.00029 -0.00022
Fe3 0.00084 0.00016 -0.00010
Fe4 0.00043 0.00080 -0.00031
Ni1 -0.00039 -0.00006 -0.00059
Ni2 -0.00024 0.00008 0.00003
Ni3 0.00021 0.00020 0.00083
Ni4 -0.00052 -0.00024 -0.00074
Zn1 -0.00395 -0.00267 0.00761
Zn2 -0.04047 -0.02442 -0.00805
Zn3 0.00280 0.00270 -0.00208
Zn4 0.00027 0.00128 0.00549
I1 -0.00004 0.00046 0.00004
I2 -0.00092 -0.00008 0.00025
I3 0.00241 -0.00086 0.00544
I4 0.00045 0.00008 -0.00036
I5 -0.00067 -0.00011 0.00110
I6 0.00122 -0.00010 0.00053
I7 -0.00036 -0.00048 0.00069
I8 -0.00446 -0.01252 -0.00099
I9 0.06291 0.05136 -0.00610
I10 -0.00769 -0.00455 -0.00238
I11 -0.00077 -0.00046 -0.00053
I12 0.00047 0.00037 -0.00153
I13 0.00136 -0.00024 -0.00022
I14 0.00051 -0.00025 0.00009
I15 0.00172 0.00010 0.00121
I16 -0.00077 -0.00027 0.00015
I17 0.00028 0.00033 0.00167
I18 -0.00011 0.00030 0.00021
I19 0.00046 0.00013 0.00038
I20 -0.00719 0.00192 -0.00226
I21 0.00221 -0.00786 -0.00051
I22 -0.00777 -0.00420 0.00223
I23 0.00034 -0.00045 0.00022
I24 -0.00032 0.00002 -0.00071

I9 moved by 0.00068 0.00040 0.01498
Fe1 -0.00155 -0.00034 -0.00088
Fe2 -0.00079 -0.00046 -0.00068
Fe3 0.00089 0.00016 -0.00040
Fe4 0.00039 0.00065 -0.00079
Ni1 -0.00039 0.00009 -0.00092
Ni2 -0.00009 0.00023 -0.00035
Ni3 0.00021 0.00036 0.00053
Ni4 -0.00066 -0.00016 -0.00114
Zn1 -0.01308 -0.00802 0.05379
Zn2 0.01580 0.00910 0.01056
Zn3 0.00124 0.00089 0.00248
Zn4 0.00080 0.00060 0.00567
I1 -0.00015 0.00042 0.00054
I2 -0.00096 -0.00005 0.00049
I3 0.00350 -0.00336 0.00927
I4 0.00044 0.00004 -0.00013
I5 -0.00056 -0.00012 0.00096
I6 0.00130 -0.00005 0.00057
I7 -0.00034 -0.00047 0.00088
I8 0.00130 -0.00167 -0.00320
I9 -0.00073 -0.00038 -0.08203
I10 0.00044 0.00003 0.00051
I11 -0.00073 -0.00042 -0.00037
I12 0.00046 0.00038 -0.00140
I13 0.00137 -0.00021 -0.00017
I14 0.00052 -0.00030 0.00028
I15 -0.00103 0.00494 0.00945
I16 -0.00077 -0.00025 0.00033
I17 0.00033 0.00041 0.00172
I18 -0.00013 0.00028 0.00029
I19 0.00045 0.00011 0.00051
I20 -0.00118 0.00187 -0.00325
I21 -0.00187 -0.00137 -0.00304
I22 -0.00449 -0.00247 0.00008
I23 0.00036 -0.00045 0.00040
I24 -0.00029 0.00000 -0.00053

I9 moved by -0.00068 -0.00040 -0.01498
Fe1 -0.00154 -0.00008 0.00040
Fe2 -0.00072 -0.00025 0.00054
Fe3 0.00074 0.00004 0.00061
Fe4 0.00054 0.00077 0.00053
Ni1 -0.00029 -0.00006 0.00017
Ni2 -0.00046 0.00003 0.00077
Ni3 0.00010 0.00024 0.00157
Ni4 -0.00029 -0.00020 0.00002
Zn1 0.01684 0.00982 -0.06203
Zn2 -0.01325 -0.00801 -0.00614
Zn3 0.00090 0.00072 -0.00692
Zn4 0.00150 0.00103 -0.00143
I1 0.00008 0.00057 -0.00073
I2 -0.00085 -0.00013 -0.00018
I3 -0.00069 0.00517 -0.00390
I4 0.00043 0.00001 -0.00075
I5 -0.00062 -0.00016 0.00065
I6 0.00111 -0.00012 0.00054
I7 -0.00037 -0.00050 0.00036
I8 0.00208 0.00364 -0.00232
I9 -0.00603 -0.00309 0.08678
I10 -0.00534 -0.00339 -0.00088
I11 -0.00078 -0.00041 -0.00096
I12 0.00048 0.00030 -0.00193
I13 0.00133 -0.00025 -0.00042
I14 0.00048 -0.00018 -0.00035
I15 0.00447 -0.00325 -0.00406
I16 -0.00081 -0.00024 -0.00021
I17 0.00025 0.00038 0.00135
I18 -0.00011 0.00028 -0.00004
I19 0.00047 0.00015 0.00006
I20 0.00413 -0.00011 -0.00246
I21 -0.00304 -0.00204 0.00327
I22 -0.00074 -0.00027 -0.00073
I23 0.00036 -0.00049 -0.00013
I24 -0.00036 0.00004 -0.00103

I10 moved by 0.01500 0.00001 0.00000
Fe1 -0.00161 -0.00018 -0.00038
Fe2 -0.00071 -0.00035 -0.00026
Fe3 0.00090 0.00002 -0.00013
Fe4 0.00039 0.00071 -0.00033
Ni1 -0.00036 0.00005 -0.00058
Ni2 -0.00037 0.00020 0.00004
Ni3 0.00017 0.00024 0.00088
Ni4 -0.00038 -0.00018 -0.00077
Zn1 0.00122 0.00149 0.00109
Zn2 0.00641 0.00355 0.01222
Zn3 0.04052 0.02357 -0.01202
Zn4 -0.00133 0.00021 0.00223
I1 -0.00004 0.00047 -0.00012
I2 -0.00086 -0.00009 0.00028
I3 0.00467 0.00886 0.00333
I4 0.00044 0.00004 -0.00034
I5 -0.00062 -0.00013 0.00092
I6 0.00121 -0.00011 0.00062
I7 -0.00041 -0.00048 0.00070
I8 0.00265 -0.00076 -0.00006
I9 0.00242 0.00190 0.00305
I10 -0.07764 -0.03195 -0.00728
I11 -0.00074 -0.00043 -0.00053
I12 0.00052 0.00033 -0.00151
I13 0.00133 -0.00023 -0.00021
I14 0.00049 -0.00022 0.00004
I15 0.01655 -0.00021 0.00437
I16 -0.00078 -0.00025 0.00014
I17 0.00028 0.00039 0.00160
I18 -0.00007 0.00027 0.00026
I19 0.00047 0.00011 0.00036
I20 0.00215 0.00048 -0.00439
I21 0.00252 0.00147 -0.00202
I22 0.00053 -0.00841 -0.00094
I23 0.00036 -0.00046 0.00022
I24 -0.00030 0.00006 -0.00047

I10 moved by -0.01500 -0.00001 0.00000
Fe1 -0.00149 -0.00024 -0.00009
Fe2 -0.00080 -0.00035 0.00013
Fe3 0.00073 0.00018 0.00035
Fe4 0.00054 0.00071 0.00008
Ni1 -0.00033 -0.00003 -0.00016
Ni2 -0.00018 0.00006 0.00039
Ni3 0.00013 0.00035 0.00123
Ni4 -0.00057 -0.00018 -0.00034
Zn1 0.00117 -0.00050 -0.00569
Zn2 -0.00404 -0.00249 -0.00793
Zn3 -0.04089 -0.02385 0.00800
Zn4 0.00364 0.00144 0.00195
I1 -0.00003 0.00052 -0.00007
I2 -0.00095 -0.00009 0.00002
I3 -0.00180 -0.00714 0.00221
I4 0.00043 0.00002 -0.00054
I5 -0.00056 -0.00016 0.00068
I6 0.00120 -0.00007 0.00048
I7 -0.00030 -0.00049 0.00052
I8 0.00068 0.00268 -0.00542
I9 -0.00767 -0.00447 -0.00211
I10 0.07540 0.03049 0.00649
I11 -0.00076 -0.00040 -0.00081
I12 0.00041 0.00035 -0.00182
I13 0.00137 -0.00023 -0.00039
I14 0.00050 -0.00026 -0.00013
I15 -0.01318 0.00201 0.00106
I16 -0.00080 -0.00024 -0.00002
I17 0.00030 0.00040 0.00145
I18 -0.00018 0.00029 -0.00002
I19 0.00045 0.00016 0.00020
I20 0.00078 0.00126 -0.00130
I21 -0.00749 -0.00492 0.00232
I22 -0.00573 0.00569 0.00032
I23 0.00037 -0.00048 0.00005
I24 -0.00035 -0.00003 -0.00109

I10 moved by 0.00723 0.01314 0.00000
Fe1 -0.00147 -0.00011 -0.00049
Fe2 -0.00075 -0.00039 -0.00030
Fe3 0.00078 0.00022 -0.00014
Fe4 0.00044 0.00064 -0.00033
Ni1 -0.00030 0.00007 -0.00055
Ni2 -0.00025 0.00000 0.00004
Ni3 0.00012 0.00035 0.00087
Ni4 -0.00050 -0.00026 -0.00069
Zn1 0.00208 0.00003 0.00108
Zn2 0.00634 0.00356 0.01212
Zn3 0.04001 0.02456 -0.01206
Zn4 -0.00057 -0.00107 0.00222
I1 -0.00005 0.00051 -0.00012
I2 -0.00090 -0.00010 0.00024
I3 0.00751 0.01423 0.00449
I4 0.00044 0.00003 -0.00034
I5 -0.00060 -0.00014 0.00088
I6 0.00120 -0.00008 0.00063
I7 -0.00038 -0.00053 0.00071
I8 0.00164 0.00179 -0.00434
I9 0.00262 0.00156 0.00305
I10 -0.06519 -0.05297 -0.00712
I11 -0.00075 -0.00042 -0.00057
I12 0.00051 0.00034 -0.00135
I13 0.00135 -0.00024 -0.00021
I14 0.00052 -0.00020 0.00009
I15 0.01038 -0.00013 0.00331
I16 -0.00078 -0.00025 0.00013
I17 0.00029 0.00036 0.00166
I18 -0.00012 0.00032 0.00025
I19 0.00044 0.00015 0.00037
I20 0.00047 0.00257 -0.00019
I21 0.00273 0.00115 -0.00203
I22 -0.00729 0.00481 -0.00093
I23 0.00035 -0.00046 0.00026
I24 -0.00030 0.00007 -0.00065

I10 moved by -0.00723 -0.01314 0.00000
Fe1 -0.00163 -0.00031 0.00001
Fe2 -0.00075 -0.00031 0.00017
Fe3 0.00085 -0.00002 0.00035
Fe4 0.00050 0.00077 0.00008
Ni1 -0.00038 -0.00005 -0.00019
Ni2 -0.00029 0.00026 0.00040
Ni3 0.00019 0.00024 0.00124
Ni4 -0.00046 -0.00010 -0.00043
Zn1 0.00031 0.00095 -0.00569
Zn2 -0.00391 -0.00262 -0.00784
Zn3 -0.04075 -0.02424 0.00804
Zn4 0.00289 0.00271 0.00196
I1 -0.00002 0.00048 -0.00007
I2 -0.00092 -0.00007 0.00007
I3 -0.00465 -0.01254 0.00092
I4 0.00043 0.00002 -0.00054
I5 -0.00058 -0.00014 0.00073
I6 0.00122 -0.00009 0.00048
I7 -0.00033 -0.00044 0.00052
I8 0.00171 0.00016 -0.00116
I9 -0.00786 -0.00415 -0.00211
I10 0.06325 0.05106 0.00633
I11 -0.00076 -0.00041 -0.00076
I12 0.00043 0.00035 -0.00199
I13 0.00136 -0.00022 -0.00039
I14 0.00047 -0.00028 -0.00017
I15 -0.00699 0.00192 0.00226
I16 -0.00080 -0.00024 -0.00002
I17 0.00029 0.00043 0.00139
I18 -0.00012 0.00024 -0.00001
I19 0.00048 0.00011 0.00019
I20 0.00242 -0.00083 -0.00548
I21 -0.00771 -0.00458 0.00233
I22 0.00209 -0.00753 0.00031
I23 0.00037 -0.00048 0.00001
I24 -0.00035 -0.00004 -0.00092

I10 moved by 0.00068 0.00040 0.01498
Fe1 -0.00144 -0.00019 -0.00087
Fe2 -0.00075 -0.00022 -0.00073
Fe3 0.00081 0.00012 -0.00050
Fe4 0.00038 0.00065 -0.00065
Ni1 -0.00015 -0.00001 -0.00097
Ni2 -0.00026 0.00012 -0.00039
Ni3 -0.00004 0.00020 0.00048
Ni4 -0.00049 -0.00013 -0.00112
Zn1 0.00160 0.00074 0.00162
Zn2 0.01765 0.01021 0.06338
Zn3 -0.00846 -0.00489 0.00481
Zn4 0.00073 0.00058 0.00680
I1 -0.00010 0.00044 -0.00010
I2 -0.00092 -0.00009 0.00045
I3 0.00244 0.00497 0.00255
I4 0.00045 0.00005 -0.00021
I5 -0.00063 -0.00012 0.00106
I6 0.00119 -0.00011 0.00068
I7 -0.00038 -0.00049 0.00095
I8 0.00451 -0.00323 0.00415
I9 -0.00016 0.00016 0.00118
I10 -0.01444 -0.00859 -0.08777
I11 -0.00070 -0.00046 -0.00031
I12 0.00041 0.00031 -0.00143
I13 0.00135 -0.00022 -0.00011
I14 0.00050 -0.00025 0.00024
I15 0.00565 -0.00017 0.00251
I16 -0.00080 -0.00027 0.00033
I17 0.00030 0.00035 0.00181
I18 -0.00001 0.00035 0.00076
I19 0.00047 0.00012 0.00054
I20 -0.00070 0.00528 0.00393
I21 -0.00472 -0.00305 0.00057
I22 -0.00327 -0.00177 -0.00353
I23 0.00034 -0.00040 0.00046
I24 -0.00037 -0.00001 -0.00058

I10 moved by -0.00068 -0.00040 -0.01498
Fe1 -0.00166 -0.00023 0.00039
Fe2 -0.00076 -0.00048 0.00060
Fe3 0.00082 0.00008 0.00072
Fe4 0.00055 0.00077 0.00040
Ni1 -0.00053 0.00003 0.00023
Ni2 -0.00029 0.00014 0.00083
Ni3 0.00034 0.00039 0.00163
Ni4 -0.00047 -0.00023 0.00001
Zn1 0.00078 0.00025 -0.00628
Zn2 -0.01375 -0.00833 -0.05524
Zn3 0.01077 0.00661 -0.00946
Zn4 0.00158 0.00105 -0.00263
I1 0.00003 0.00055 -0.00010
I2 -0.00089 -0.00008 -0.00014
I3 0.00046 -0.00323 0.00305
I4 0.00043 0.00000 -0.00068
I5 -0.00055 -0.00017 0.00054
I6 0.00123 -0.00007 0.00042
I7 -0.00033 -0.00048 0.00028
I8 -0.00110 0.00504 -0.00944
I9 -0.00517 -0.00279 -0.00026
I10 0.00799 0.00432 0.08320
I11 -0.00081 -0.00037 -0.00103
I12 0.00052 0.00038 -0.00192
I13 0.00135 -0.00024 -0.00049
I14 0.00050 -0.00023 -0.00032
I15 -0.00224 0.00197 0.00311
I16 -0.00078 -0.00022 -0.00022
I17 0.00028 0.00044 0.00125
I18 -0.00024 0.00021 -0.00052
I19 0.00046 0.00014 0.00002
I20 0.00354 -0.00342 -0.00941
I21 -0.00021 -0.00036 -0.00029
I22 -0.00193 -0.00095 0.00293
I23 0.00038 -0.00054 -0.00019
I24 -0.00028 0.00005 -0.00099

I11 moved by 0.01500 0.00001 0.00000
Fe1 -0.00159 -0.00018 -0.00028
Fe2 0.01114 0.00596 0.01104
Fe3 0.00085 0.00007 0.00009
Fe4 0.00811 -0.00322 -0.00741
Ni1 -0.00143 0.00010 -0.00034
Ni2 -0.00035 0.00015 0.00020
Ni3 0.00525 -0.00048 0.00209
Ni4 -0.00067 -0.00021 -0.00062
Zn1 0.00120 0.00049 -0.00233
Zn2 0.00134 0.00054 0.00203
Zn3 0.00104 0.00080 -0.00226
Zn4 0.00113 0.00088 0.00200
I1 -0.00005 0.00051 -0.00012
I2 -0.00099 -0.00009 0.00013
I3 0.00144 0.00086 0.00279
I4 0.00400 0.00972 -0.00117
I5 0.00264 0.00347 -0.00593
I6 -0.00093 -0.00052 0.00004
I7 -0.00047 -0.00046 0.00067
I8 0.00176 0.00086 -0.00265
I9 -0.00268 -0.00129 0.00046
I10 -0.00242 -0.00167 -0.00011
I11 -0.05911 -0.00310 -0.00461
I12 0.00050 0.00033 -0.00167
I13 0.00136 -0.00022 -0.00031
I14 0.00123 0.00024 -0.00102
I15 0.00170 0.00090 0.00279
I16 0.02136 -0.00018 0.00029
I17 0.00049 0.00059 0.00158
I18 0.00304 -0.00345 0.00656
I19 0.00117 -0.00031 0.00118
I20 0.00141 0.00087 -0.00284
I21 -0.00242 -0.00172 0.00014
I22 -0.00260 -0.00137 -0.00031
I23 0.00392 -0.00892 0.00065
I24 -0.00038 0.00001 -0.00074

I11 moved by -0.01500 -0.00001 0.00000
Fe1 -0.00151 -0.00025 -0.00020
Fe2 -0.01334 -0.00721 -0.01191
Fe3 0.00078 0.00012 0.00013
Fe4 -0.00657 0.00424 0.00658
Ni1 0.00075 -0.00010 -0.00039
Ni2 -0.00020 0.00011 0.00023
Ni3 -0.00492 0.00106 0.00001
Ni4 -0.00029 -0.00013 -0.00049
Zn1 0.00120 0.00051 -0.00227
Zn2 0.00115 0.00051 0.00213
Zn3 0.00110 0.00082 -0.00219
Zn4 0.00118 0.00076 0.00219
I1 -0.00002 0.00049 -0.00010
I2 -0.00084 -0.00007 0.00019
I3 0.00143 0.00085 0.00276
I4 -0.00312 -0.00963 0.00022
I5 -0.00384 -0.00372 0.00745
I6 0.00336 0.00037 0.00115
I7 -0.00027 -0.00052 0.00058
I8 0.00159 0.00107 -0.00281
I9 -0.00265 -0.00134 0.00042
I10 -0.00244 -0.00168 -0.00022
I11 0.05767 0.00314 0.00469
I12 0.00044 0.00034 -0.00169
I13 0.00138 -0.00024 -0.00033
I14 -0.00024 -0.00073 0.00094
I15 0.00169 0.00090 0.00278
I16 -0.02295 -0.00033 -0.00025
I17 0.00009 0.00020 0.00149
I18 -0.00330 0.00405 -0.00634
I19 -0.00023 0.00055 -0.00056
I20 0.00149 0.00089 -0.00281
I21 -0.00250 -0.00169 0.00010
I22 -0.00261 -0.00135 -0.00031
I23 -0.00318 0.00800 -0.00037
I24 -0.00028 0.00003 -0.00080

I11 moved by 0.00723 0.01314 0.00000
Fe1 -0.00155 -0.00022 -0.00028
Fe2 0.01028 0.00786 0.01125
Fe3 0.00082 0.00010 0.00009
Fe4 0.00013 0.00401 0.00083
Ni1 -0.00075 -0.00104 -0.00034
Ni2 -0.00029 0.00015 0.00023
Ni3 0.00244 0.00785 -0.00381
Ni4 -0.00061 -0.00050 -0.00059
Zn1 0.00118 0.00048 -0.00231
Zn2 0.00127 0.00049 0.00200
Zn3 0.00106 0.00081 -0.00223
Zn4 0.00122 0.00089 0.00206
I1 -0.00003 0.00051 -0.00010
I2 -0.00097 -0.00015 0.00014
I3 0.00144 0.00086 0.00278
I4 0.01059 0.01838 -0.00027
I5 0.00388 0.00110 -0.00568
I6 -0.00011 0.00377 0.00590
I7 -0.00045 0.00065 0.00190
I8 0.00163 0.00108 -0.00264
I9 -0.00265 -0.00127 0.00045
I10 -0.00244 -0.00167 -0.00018
I11 -0.03123 -0.04656 -0.00719
I12 0.00048 0.00036 -0.00168
I13 0.00137 -0.00027 -0.00035
I14 0.00142 0.00026 -0.00119
I15 0.00169 0.00090 0.00278
I16 0.00996 -0.00175 -0.00045
I17 0.00056 0.00040 0.00167
I18 -0.00144 -0.00217 0.00022
I19 0.00034 0.00013 0.00020
I20 0.00143 0.00084 -0.00286
I21 -0.00244 -0.00172 0.00013
I22 -0.00260 -0.00136 -0.00027
I23 -0.00530 0.00679 0.00051
I24 -0.00037 0.00001 -0.00073

I11 moved by -0.00723 -0.01314 0.00000
Fe1 -0.00155 -0.00020 -0.00020
Fe2 -0.01261 -0.00895 -0.01214
Fe3 0.00081 0.00010 0.00012
Fe4 0.00077 -0.00255 -0.00106
Ni1 0.00007 0.00106 -0.00040
Ni2 -0.00026 0.00011 0.00020
Ni3 -0.00213 -0.00644 0.00532
Ni4 -0.00033 0.00014 -0.00052
Zn1 0.00121 0.00052 -0.00229
Zn2 0.00121 0.00056 0.00216
Zn3 0.00108 0.00080 -0.00222
Zn4 0.00109 0.00075 0.00212
I1 -0.00004 0.00049 -0.00012
I2 -0.00086 -0.00001 0.00018
I3 0.00143 0.00086 0.00277
I4 -0.00969 -0.01827 -0.00070
I5 -0.00506 -0.00140 0.00722
I6 0.00257 -0.00397 -0.00483
I7 -0.00029 -0.00159 -0.00061
I8 0.00172 0.00084 -0.00282
I9 -0.00268 -0.00136 0.00044
I10 -0.00242 -0.00167 -0.00015
I11 0.03049 0.04527 0.00724
I12 0.00046 0.00031 -0.00168
I13 0.00136 -0.00020 -0.00028
I14 -0.00043 -0.00076 0.00111
I15 0.00169 0.00090 0.00279
I16 -0.01154 0.00125 0.00053
I17 0.00002 0.00037 0.00140
I18 0.00122 0.00271 0.00013
I19 0.00057 0.00013 0.00037
I20 0.00147 0.00092 -0.00279
I21 -0.00248 -0.00168 0.00012
I22 -0.00261 -0.00136 -0.00036
I23 0.00603 -0.00773 -0.00024
I24 -0.00029 0.00004 -0.00081

I11 moved by 0.00068 0.00040 0.01498
Fe1 -0.00162 -0.00025 -0.00051
Fe2 0.01384 0.00898 0.01764
Fe3 0.00092 0.00007 -0.00016
Fe4 -0.00831 0.00633 0.01229
Ni1 -0.00050 -0.00022 0.00233
Ni2 -0.00028 0.00020 0.00001
Ni3 0.00089 -0.00676 0.01411
Ni4 -0.00047 -0.00024 -0.00105
Zn1 0.00109 0.00044 -0.00283
Zn2 0.00125 0.00085 0.00148
Zn3 0.00097 0.00075 -0.00276
Zn4 0.00145 0.00066 0.00149
I1 0.00015 0.00038 0.00012
I2 -0.00094 -0.00008 0.00004
I3 0.00153 0.00091 0.00300
I4 -0.00012 0.00137 -0.00336
I5 -0.00660 -0.00399 0.00874
I6 0.00058 0.00639 0.00747
I7 -0.00045 0.00131 0.00253
I8 0.00148 0.00085 -0.00218
I9 -0.00276 -0.00142 0.00075
I10 -0.00229 -0.00164 0.00019
I11 -0.00797 -0.00750 -0.06473
I12 0.00047 0.00034 -0.00161
I13 0.00136 -0.00003 -0.00011
I14 -0.00084 -0.00104 0.00161
I15 0.00179 0.00096 0.00298
I16 0.00047 -0.00100 -0.00274
I17 0.00033 0.00050 0.00014
I18 0.00632 -0.00418 0.00849
I19 0.00170 -0.00059 0.00174
I20 0.00135 0.00082 -0.00276
I21 -0.00260 -0.00174 0.00043
I22 -0.00251 -0.00126 0.00004
I23 0.00085 -0.00009 -0.00230
I24 -0.00052 -0.00008 -0.00055

I11 moved by -0.00068 -0.00040 -0.01498
Fe1 -0.00149 -0.00018 0.00003
Fe2 -0.01610 -0.01015 -0.01814
Fe3 0.00071 0.00013 0.00037
Fe4 0.00968 -0.00514 -0.01271
Ni1 -0.00018 0.00024 -0.00306
Ni2 -0.00026 0.00007 0.00042
Ni3 -0.00059 0.00786 -0.01229
Ni4 -0.00049 -0.00011 -0.00008
Zn1 0.00130 0.00056 -0.00178
Zn2 0.00124 0.00020 0.00267
Zn3 0.00117 0.00087 -0.00170
Zn4 0.00086 0.00098 0.00268
I1 -0.00023 0.00062 -0.00033
I2 -0.00090 -0.00008 0.00028
I3 0.00135 0.00081 0.00255
I4 0.00099 -0.00133 0.00241
I5 0.00555 0.00379 -0.00733
I6 0.00187 -0.00673 -0.00651
I7 -0.00029 -0.00220 -0.00119
I8 0.00188 0.00107 -0.00327
I9 -0.00258 -0.00121 0.00014
I10 -0.00257 -0.00170 -0.00051
I11 0.00678 0.00686 0.06461
I12 0.00048 0.00033 -0.00175
I13 0.00138 -0.00043 -0.00053
I14 0.00179 0.00052 -0.00166
I15 0.00160 0.00084 0.00258
I16 -0.00207 0.00051 0.00280
I17 0.00026 0.00028 0.00293
I18 -0.00673 0.00485 -0.00841
I19 -0.00072 0.00081 -0.00109
I20 0.00155 0.00094 -0.00289
I21 -0.00233 -0.00167 -0.00017
I22 -0.00270 -0.00146 -0.00066
I23 -0.00009 -0.00087 0.00256
I24 -0.00015 0.00013 -0.00098

I12 moved by 0.01500 0.00001 0.00000
Fe1 0.01097 0.00655 -0.01193
Fe2 -0.00076 -0.00027 -0.00010
Fe3 0.00741 -0.00320 0.00652
Fe4 0.00048 0.00063 -0.00004
Ni1 -0.00016 0.00000 -0.00035
Ni2 0.00482 -0.00050 -0.00090
Ni3 -0.00001 0.00031 0.00107
Ni4 -0.00154 -0.00005 -0.00058
Zn1 0.00123 0.00047 -0.00223
Zn2 0.00125 0.00054 0.00214
Zn3 0.00109 0.00077 -0.00216
Zn4 0.00117 0.00081 0.00213
I1 0.00356 0.01023 0.00060
I2 -0.00070 0.00012 0.00013
I3 0.00216 0.00153 0.00415
I4 0.00040 0.00005 -0.00033
I5 -0.00059 -0.00013 0.00083
I6 0.00119 -0.00009 0.00055
I7 -0.00239 -0.00090 0.00119
I8 0.00168 0.00097 -0.00276
I9 -0.00267 -0.00131 0.00043
I10 -0.00238 -0.00165 -0.00022
I11 -0.00072 -0.00041 -0.00068
I12 -0.05747 -0.00420 0.00250
I13 0.02353 -0.00015 -0.00054
I14 0.00380 0.00332 0.00662
I15 0.00157 0.00091 0.00287
I16 -0.00081 -0.00023 0.00003
I17 0.00031 0.00039 0.00152
I18 -0.00012 0.00027 0.00009
I19 0.00369 -0.00359 -0.00611
I20 0.00146 0.00088 -0.00285
I21 -0.00247 -0.00170 0.00013
I22 -0.00261 -0.00135 -0.00035
I23 0.00035 -0.00049 -0.00001
I24 0.00327 -0.00852 -0.00134

I12 moved by -0.01500 -0.00001 0.00000
Fe1 -0.01337 -0.00643 0.01072
Fe2 -0.00074 -0.00043 -0.00004
Fe3 -0.00637 0.00378 -0.00686
Fe4 0.00045 0.00079 -0.00022
Ni1 -0.00053 0.00002 -0.00040
Ni2 -0.00538 0.00077 0.00132
Ni3 0.00031 0.00029 0.00103
Ni4 0.00059 -0.00029 -0.00053
Zn1 0.00116 0.00053 -0.00237
Zn2 0.00124 0.00051 0.00202
Zn3 0.00105 0.00085 -0.00229
Zn4 0.00114 0.00082 0.00206
I1 -0.00362 -0.00927 -0.00084
I2 -0.00111 -0.00028 0.00019
I3 0.00072 0.00020 0.00143
I4 0.00048 -0.00001 -0.00059
I5 -0.00060 -0.00016 0.00076
I6 0.00125 -0.00009 0.00058
I7 0.00166 -0.00009 0.00014
I8 0.00167 0.00096 -0.00270
I9 -0.00266 -0.00132 0.00045
I10 -0.00248 -0.00169 -0.00011
I11 -0.00079 -0.00040 -0.00067
I12 0.05831 0.00405 -0.00445
I13 -0.02083 -0.00030 -0.00015
I14 -0.00280 -0.00384 -0.00678
I15 0.00181 0.00089 0.00270
I16 -0.00079 -0.00025 0.00006
I17 0.00028 0.00039 0.00156
I18 -0.00013 0.00030 0.00020
I19 -0.00276 0.00381 0.00664
I20 0.00144 0.00088 -0.00281
I21 -0.00245 -0.00171 0.00012
I22 -0.00260 -0.00137 -0.00027
I23 0.00039 -0.00045 0.00030
I24 -0.00393 0.00854 -0.00021

I12 moved by 0.00723 0.01314 0.00000
Fe1 0.01017 0.00835 -0.01214
Fe2 -0.00067 -0.00040 -0.00013
Fe3 0.00062 0.00336 -0.00089
Fe4 0.00038 0.00056 -0.00013
Ni1 -0.00025 0.00019 -0.00037
Ni2 0.00203 0.00672 0.00430
Ni3 0.00007 0.00035 0.00112
Ni4 -0.00086 -0.00121 -0.00059
Zn1 0.00114 0.00062 -0.00226
Zn2 0.00127 0.00056 0.00212
Zn3 0.00108 0.00076 -0.00218
Zn4 0.00117 0.00081 0.00211
I1 0.01014 0.01889 -0.00030
I2 -0.00064 -0.00004 0.00005
I3 0.00245 0.00127 0.00431
I4 0.00044 0.00002 -0.00046
I5 -0.00057 -0.00016 0.00084
I6 0.00120 -0.00008 0.00051
I7 -0.00165 0.00344 -0.00471
I8 0.00167 0.00097 -0.00276
I9 -0.00267 -0.00134 0.00047
I10 -0.00242 -0.00166 -0.00023
I11 -0.00074 -0.00039 -0.00067
I12 -0.03141 -0.04459 0.00459
I13 0.01210 -0.00173 0.00020
I14 0.00500 0.00101 0.00639
I15 0.00164 0.00081 0.00287
I16 -0.00079 -0.00027 0.00022
I17 0.00030 0.00042 0.00153
I18 -0.00015 0.00025 0.00014
I19 -0.00080 -0.00221 0.00028
I20 0.00145 0.00088 -0.00284
I21 -0.00247 -0.00170 0.00013
I22 -0.00253 -0.00132 -0.00034
I23 0.00033 -0.00050 -0.00002
I24 -0.00603 0.00735 -0.00118

I12 moved by -0.00723 -0.01314 0.00000
Fe1 -0.01244 -0.00838 0.01090
Fe2 -0.00083 -0.00030 -0.00001
Fe3 0.00104 -0.00320 0.00112
Fe4 0.00056 0.00085 -0.00013
Ni1 -0.00043 -0.00017 -0.00037
Ni2 -0.00258 -0.00727 -0.00446
Ni3 0.00023 0.00025 0.00099
Ni4 -0.00009 0.00085 -0.00052
Zn1 0.00125 0.00038 -0.00234
Zn2 0.00122 0.00049 0.00204
Zn3 0.00106 0.00086 -0.00227
Zn4 0.00115 0.00083 0.00208
I1 -0.01023 -0.01797 0.00002
I2 -0.00119 -0.00011 0.00026
I3 0.00044 0.00044 0.00127
I4 0.00044 0.00003 -0.00045
I5 -0.00062 -0.00013 0.00075
I6 0.00124 -0.00010 0.00062
I7 0.00090 -0.00438 0.00591
I8 0.00168 0.00095 -0.00271
I9 -0.00266 -0.00129 0.00041
I10 -0.00245 -0.00168 -0.00010
I11 -0.00077 -0.00043 -0.00068
I12 0.03160 0.04571 -0.00654
I13 -0.00940 0.00128 -0.00083
I14 -0.00401 -0.00149 -0.00652
I15 0.00174 0.00099 0.00270
I16 -0.00081 -0.00021 -0.00012
I17 0.00029 0.00037 0.00154
I18 -0.00011 0.00031 0.00014
I19 0.00168 0.00250 0.00039
I20 0.00145 0.00088 -0.00281
I21 -0.00245 -0.00171 0.00011
I22 -0.00267 -0.00140 -0.00029
I23 0.00041 -0.00044 0.00031
I24 0.00537 -0.00731 -0.00039

I12 moved by 0.00068 0.00040 0.01498
Fe1 -0.01453 -0.00854 0.01607
Fe2 -0.00076 -0.00036 -0.00044
Fe3 0.00960 -0.00539 0.01282
Fe4 0.00042 0.00069 -0.00050
Ni1 -0.00033 0.00002 -0.00075
Ni2 -0.00061 0.00745 0.01351
Ni3 0.00015 0.00029 0.00072
Ni4 -0.00041 -0.00001 0.00221
Zn1 0.00103 0.00093 -0.00267
Zn2 0.00129 0.00052 0.00155
Zn3 0.00137 0.00043 -0.00259
Zn4 0.00118 0.00086 0.00156
I1 0.00129 0.00081 -0.00309
I2 -0.00095 -0.00020 -0.00124
I3 0.00297 0.00185 0.00516
I4 0.00040 0.00005 -0.00027
I5 -0.00057 -0.00012 0.00098
I6 0.00124 -0.00013 0.00076
I7 0.00006 -0.00675 0.00709
I8 0.00159 0.00091 -0.00248
I9 -0.00275 -0.00143 0.00072
I10 -0.00228 -0.00138 0.00007
I11 -0.00075 -0.00041 -0.00060
I12 0.00114 0.00322 -0.06165
I13 0.00200 0.00041 -0.00316
I14 0.00701 0.00390 0.00867
I15 0.00171 0.00092 0.00269
I16 -0.00079 -0.00028 0.00025
I17 0.00031 0.00038 0.00169
I18 -0.00016 0.00031 0.00033
I19 -0.00583 0.00421 0.00812
I20 0.00137 0.00083 -0.00262
I21 -0.00260 -0.00172 0.00041
I22 -0.00228 -0.00137 -0.00011
I23 0.00042 -0.00045 0.00037
I24 -0.00094 -0.00049 -0.00358

I12 moved by -0.00068 -0.00040 -0.01498
Fe1 0.01199 0.00845 -0.01676
Fe2 -0.00075 -0.00034 0.00030
Fe3 -0.00846 0.00585 -0.01283
Fe4 0.00051 0.00072 0.00024
Ni1 -0.00035 0.00000 0.00000
Ni2 0.00007 -0.00777 -0.01342
Ni3 0.00016 0.00030 0.00138
Ni4 -0.00054 -0.00035 -0.00331
Zn1 0.00136 0.00008 -0.00193
Zn2 0.00120 0.00053 0.00260
Zn3 0.00079 0.00117 -0.00186
Zn4 0.00113 0.00078 0.00261
I1 -0.00135 0.00020 0.00284
I2 -0.00087 0.00005 0.00157
I3 -0.00003 -0.00010 0.00048
I4 0.00048 -0.00001 -0.00065
I5 -0.00063 -0.00017 0.00061
I6 0.00121 -0.00005 0.00037
I7 -0.00079 0.00593 -0.00597
I8 0.00177 0.00102 -0.00297
I9 -0.00259 -0.00121 0.00017
I10 -0.00258 -0.00195 -0.00038
I11 -0.00077 -0.00040 -0.00074
I12 -0.00031 -0.00260 0.05958
I13 0.00074 -0.00086 0.00249
I14 -0.00619 -0.00450 -0.00901
I15 0.00167 0.00088 0.00287
I16 -0.00081 -0.00020 -0.00016
I17 0.00028 0.00039 0.00138
I18 -0.00010 0.00026 -0.00004
I19 0.00690 -0.00405 -0.00770
I20 0.00153 0.00093 -0.00303
I21 -0.00232 -0.00169 -0.00016
I22 -0.00292 -0.00135 -0.00050
I23 0.00032 -0.00049 -0.00007
I24 0.00027 0.00055 0.00201

I13 moved by 0.01500 0.00001 0.00000
Fe1 0.00608 -0.00410 0.00696
Fe2 -0.00075 -0.00044 0.00002
Fe3 0.01455 0.00782 -0.01285
Fe4 0.00046 0.00079 -0.00017
Ni1 -0.00051 0.00002 -0.00036
Ni2 -0.00135 0.00024 0.00021
Ni3 0.00034 0.00029 0.00107
Ni4 0.00467 -0.00124 -0.00160
Zn1 0.00114 0.00057 -0.00226
Zn2 0.00124 0.00053 0.00208
Zn3 0.00123 0.00086 -0.00225
Zn4 0.00113 0.00080 0.00212
I1 0.00348 -0.00792 -0.00058
I2 -0.00305 -0.00046 0.00073
I3 0.00222 0.00000 0.00127
I4 0.00042 0.00000 -0.00062
I5 -0.00059 -0.00017 0.00074
I6 0.00124 -0.00009 0.00055
I7 -0.00017 -0.00027 0.00059
I8 0.00169 0.00096 -0.00274
I9 -0.00265 -0.00133 0.00046
I10 -0.00245 -0.00167 -0.00016
I11 -0.00077 -0.00040 -0.00068
I12 0.02265 0.00041 -0.00207
I13 -0.05870 -0.00305 0.00707
I14 0.00369 -0.00413 -0.00662
I15 0.00133 0.00063 0.00306
I16 -0.00076 -0.00025 0.00004
I17 0.00026 0.00039 0.00152
I18 -0.00012 0.00030 0.00018
I19 0.00406 0.00388 0.00736
I20 0.00145 0.00089 -0.00283
I21 -0.00243 -0.00171 0.00000
I22 -0.00259 -0.00138 -0.00040
I23 0.00033 -0.00044 0.00029
I24 0.00324 0.00965 -0.00015

I13 moved by -0.01500 -0.00001 0.00000
Fe1 -0.00982 0.00409 -0.00804
Fe2 -0.00076 -0.00026 -0.00015
Fe3 -0.01219 -0.00703 0.01229
Fe4 0.00047 0.00063 -0.00008
Ni1 -0.00017 0.00000 -0.00039
Ni2 0.00081 0.00004 0.00024
Ni3 -0.00004 0.00030 0.00103
Ni4 -0.00565 0.00090 0.00048
Zn1 0.00125 0.00043 -0.00234
Zn2 0.00124 0.00052 0.00208
Zn3 0.00092 0.00074 -0.00220
Zn4 0.00118 0.00084 0.00206
I1 -0.00356 0.00890 0.00034
I2 0.00123 0.00026 -0.00034
I3 0.00065 0.00173 0.00431
I4 0.00046 0.00005 -0.00031
I5 -0.00060 -0.00013 0.00085
I6 0.00119 -0.00009 0.00058
I7 -0.00055 -0.00070 0.00067
I8 0.00167 0.00097 -0.00272
I9 -0.00268 -0.00130 0.00042
I10 -0.00242 -0.00167 -0.00017
I11 -0.00075 -0.00042 -0.00066
I12 -0.02171 0.00028 -0.00132
I13 0.06135 0.00167 -0.00620
I14 -0.00269 0.00362 0.00645
I15 0.00205 0.00119 0.00248
I16 -0.00083 -0.00024 0.00005
I17 0.00032 0.00039 0.00154
I18 -0.00013 0.00027 0.00010
I19 -0.00313 -0.00366 -0.00684
I20 0.00145 0.00087 -0.00282
I21 -0.00249 -0.00170 0.00024
I22 -0.00261 -0.00134 -0.00022
I23 0.00041 -0.00050 0.00000
I24 -0.00389 -0.00964 -0.00141

I13 moved by 0.00723 0.01314 0.00000
Fe1 -0.00205 0.00320 -0.00116
Fe2 -0.00084 -0.00050 -0.00007
Fe3 0.01404 0.00939 -0.01312
Fe4 0.00055 0.00066 -0.00019
Ni1 -0.00043 0.00006 -0.00031
Ni2 -0.00068 -0.00091 0.00020
Ni3 0.00025 0.00048 0.00105
Ni4 0.00180 0.00746 0.00442
Zn1 0.00121 0.00051 -0.00230
Zn2 0.00125 0.00053 0.00208
Zn3 0.00127 0.00077 -0.00226
Zn4 0.00112 0.00079 0.00208
I1 -0.00566 0.00769 -0.00044
I2 -0.00235 0.00392 -0.00533
I3 0.00095 0.00087 0.00330
I4 0.00040 -0.00001 -0.00062
I5 -0.00062 -0.00018 0.00079
I6 0.00123 -0.00007 0.00056
I7 -0.00009 -0.00048 0.00050
I8 0.00168 0.00096 -0.00272
I9 -0.00268 -0.00131 0.00047
I10 -0.00244 -0.00168 -0.00016
I11 -0.00075 -0.00044 -0.00050
I12 0.01122 -0.00117 -0.00127
I13 -0.03003 -0.04789 0.00956
I14 -0.00077 -0.00269 -0.00009
I15 0.00122 0.00222 0.00090
I16 -0.00079 -0.00022 0.00005
I17 0.00028 0.00040 0.00148
I18 -0.00011 0.00028 0.00019
I19 0.00526 0.00161 0.00713
I20 0.00145 0.00089 -0.00283
I21 -0.00246 -0.00164 0.00001
I22 -0.00262 -0.00135 -0.00039
I23 0.00037 -0.00047 0.00014
I24 0.00982 0.01831 -0.00117

I13 moved by -0.00723 -0.01314 0.00000
Fe1 -0.00101 -0.00367 0.00070
Fe2 -0.00066 -0.00020 -0.00007
Fe3 -0.01153 -0.00878 0.01253
Fe4 0.00038 0.00076 -0.00006
Ni1 -0.00025 -0.00004 -0.00044
Ni2 0.00014 0.00117 0.00024
Ni3 0.00005 0.00012 0.00105
Ni4 -0.00276 -0.00868 -0.00618
Zn1 0.00120 0.00048 -0.00231
Zn2 0.00124 0.00052 0.00209
Zn3 0.00086 0.00086 -0.00219
Zn4 0.00119 0.00085 0.00211
I1 0.00559 -0.00669 0.00021
I2 0.00049 -0.00406 0.00560
I3 0.00194 0.00082 0.00221
I4 0.00048 0.00005 -0.00030
I5 -0.00058 -0.00011 0.00080
I6 0.00121 -0.00011 0.00057
I7 -0.00064 -0.00047 0.00076
I8 0.00167 0.00096 -0.00274
I9 -0.00266 -0.00132 0.00041
I10 -0.00242 -0.00166 -0.00017
I11 -0.00077 -0.00037 -0.00085
I12 -0.01029 0.00185 -0.00210
I13 0.03193 0.04792 -0.00870
I14 0.00173 0.00224 0.00007
I15 0.00218 -0.00044 0.00471
I16 -0.00081 -0.00027 0.00004
I17 0.00031 0.00038 0.00159
I18 -0.00015 0.00029 0.00009
I19 -0.00436 -0.00134 -0.00660
I20 0.00145 0.00087 -0.00283
I21 -0.00245 -0.00177 0.00024
I22 -0.00259 -0.00137 -0.00023
I23 0.00037 -0.00047 0.00015
I24 -0.01048 -0.01831 -0.00042

I13 moved by 0.00068 0.00040 0.01498
Fe1 0.00821 -0.00611 0.01275
Fe2 -0.00078 -0.00035 -0.00045
Fe3 -0.01362 -0.00910 0.01706
Fe4 0.00044 0.00069 -0.00049
Ni1 -0.00032 0.00001 -0.00071
Ni2 -0.00016 0.00033 0.00290
Ni3 0.00015 0.00030 0.00068
Ni4 -0.00066 0.00805 0.01322
Zn1 0.00118 0.00050 -0.00293
Zn2 0.00133 0.00057 0.00168
Zn3 0.00043 0.00043 -0.00255
Zn4 0.00135 0.00094 0.00160
I1 -0.00056 0.00009 -0.00234
I2 -0.00047 -0.00642 0.00683
I3 -0.00019 0.00247 0.00557
I4 0.00049 0.00004 -0.00026
I5 -0.00063 -0.00011 0.00098
I6 0.00123 -0.00009 0.00072
I7 -0.00038 -0.00058 -0.00079
I8 0.00157 0.00093 -0.00255
I9 -0.00274 -0.00136 0.00057
I10 -0.00234 -0.00162 0.00002
I11 -0.00075 -0.00045 -0.00046
I12 0.00129 0.00097 -0.00454
I13 0.00518 0.00499 -0.06655
I14 -0.00585 0.00391 0.00795
I15 0.00229 -0.00161 0.00600
I16 -0.00080 -0.00024 0.00010
I17 0.00032 0.00035 0.00174
I18 -0.00010 0.00031 0.00032
I19 0.00735 0.00451 0.00943
I20 0.00137 0.00080 -0.00264
I21 -0.00260 -0.00179 0.00080
I22 -0.00263 -0.00138 -0.00030
I23 0.00033 -0.00044 0.00035
I24 0.00106 0.00044 -0.00374

I13 moved by -0.00068 -0.00040 -0.01498
Fe1 -0.01181 0.00596 -0.01343
Fe2 -0.00072 -0.00035 0.00030
Fe3 0.01582 0.00965 -0.01703
Fe4 0.00049 0.00073 0.00023
Ni1 -0.00036 0.00001 -0.00004
Ni2 -0.00038 -0.00007 -0.00245
Ni3 0.00016 0.00029 0.00142
Ni4 -0.00029 -0.00901 -0.01467
Zn1 0.00121 0.00050 -0.00169
Zn2 0.00116 0.00048 0.00248
Zn3 0.00169 0.00118 -0.00191
Zn4 0.00097 0.00070 0.00257
I1 0.00048 0.00094 0.00209
I2 -0.00138 0.00642 -0.00665
I3 0.00300 -0.00069 0.00008
I4 0.00040 0.00000 -0.00066
I5 -0.00057 -0.00017 0.00061
I6 0.00121 -0.00009 0.00042
I7 -0.00034 -0.00038 0.00207
I8 0.00178 0.00099 -0.00291
I9 -0.00259 -0.00127 0.00031
I10 -0.00252 -0.00173 -0.00035
I11 -0.00077 -0.00036 -0.00089
I12 -0.00033 -0.00030 0.00114
I13 -0.00245 -0.00542 0.06706
I14 0.00700 -0.00450 -0.00823
I15 0.00111 0.00331 -0.00032
I16 -0.00081 -0.00024 -0.00002
I17 0.00028 0.00043 0.00134
I18 -0.00016 0.00026 -0.00004
I19 -0.00661 -0.00438 -0.00907
I20 0.00153 0.00096 -0.00301
I21 -0.00232 -0.00162 -0.00053
I22 -0.00258 -0.00134 -0.00032
I23 0.00041 -0.00051 -0.00006
I24 -0.00169 -0.00039 0.00217

I14 moved by 0.01500 0.00001 0.00000
Fe1 -0.00270 -0.00032 -0.00017
Fe2 -0.00070 -0.00035 -0.00007
Fe3 0.00376 -0.00152 -0.00026
Fe4 0.00031 0.00069 -0.00014
Ni1 -0.00027 0.00017 -0.00039
Ni2 0.00974 -0.00263 0.00711
Ni3 0.00024 0.00012 0.00107
Ni4 0.00981 0.00275 -0.00780
Zn1 0.00119 0.00053 -0.00222
Zn2 0.00124 0.00051 0.00208
Zn3 0.00116 0.00084 -0.00220
Zn4 0.00113 0.00081 0.00210
I1 -0.00317 0.00039 -0.00004
I2 0.00264 -0.00845 -0.00029
I3 0.00152 0.00076 0.00268
I4 0.00034 0.00001 -0.00049
I5 -0.00044 -0.00015 0.00078
I6 0.00121 -0.00010 0.00056
I7 0.00321 0.00906 0.00143
I8 0.00168 0.00096 -0.00273
I9 -0.00267 -0.00132 0.00046
I10 -0.00244 -0.00164 -0.00017
I11 -0.00002 0.00026 -0.00205
I12 0.00376 0.00367 0.00472
I13 0.00455 -0.00341 -0.00677
I14 -0.05289 -0.00013 0.00068
I15 0.00165 0.00091 0.00283
I16 -0.00010 -0.00076 0.00124
I17 0.00028 0.00040 0.00153
I18 -0.00016 0.00028 0.00014
I19 0.02041 0.00019 0.00026
I20 0.00145 0.00089 -0.00283
I21 -0.00245 -0.00170 0.00008
I22 -0.00255 -0.00137 -0.00031
I23 0.00029 -0.00047 0.00013
I24 -0.00100 0.00009 -0.00096

I14 moved by -0.01500 -0.00001 0.00000
Fe1 -0.00040 -0.00011 -0.00032
Fe2 -0.00081 -0.00035 -0.00006
Fe3 -0.00212 0.00164 0.00044
Fe4 0.00062 0.00073 -0.00012
Ni1 -0.00041 -0.00015 -0.00036
Ni2 -0.00950 0.00245 -0.00602
Ni3 0.00007 0.00047 0.00104
Ni4 -0.01156 -0.00358 0.00736
Zn1 0.00121 0.00046 -0.00238
Zn2 0.00124 0.00054 0.00209
Zn3 0.00098 0.00078 -0.00224
Zn4 0.00118 0.00082 0.00209
I1 0.00310 0.00068 -0.00028
I2 -0.00447 0.00829 0.00062
I3 0.00136 0.00095 0.00286
I4 0.00055 0.00004 -0.00043
I5 -0.00076 -0.00014 0.00081
I6 0.00123 -0.00008 0.00056
I7 -0.00394 -0.01003 -0.00016
I8 0.00167 0.00096 -0.00274
I9 -0.00266 -0.00131 0.00042
I10 -0.00243 -0.00170 -0.00016
I11 -0.00149 -0.00105 0.00068
I12 -0.00282 -0.00298 -0.00802
I13 -0.00183 0.00297 0.00620
I14 0.05389 0.00051 -0.00212
I15 0.00174 0.00088 0.00274
I16 -0.00150 0.00029 -0.00117
I17 0.00031 0.00038 0.00154
I18 -0.00010 0.00029 0.00014
I19 -0.01949 0.00003 0.00038
I20 0.00145 0.00088 -0.00283
I21 -0.00246 -0.00170 0.00016
I22 -0.00266 -0.00135 -0.00031
I23 0.00045 -0.00047 0.00016
I24 0.00035 -0.00006 -0.00057

I14 moved by 0.00723 0.01314 0.00000
Fe1 -0.00223 -0.00107 -0.00016
Fe2 -0.00073 -0.00035 -0.00005
Fe3 0.00143 0.01070 0.00860
Fe4 0.00040 0.00079 -0.00013
Ni1 -0.00023 0.00000 -0.00036
Ni2 0.00216 0.00489 -0.00009
Ni3 0.00013 0.00013 0.00109
Ni4 0.00670 0.00723 -0.00756
Zn1 0.00126 0.00057 -0.00227
Zn2 0.00122 0.00050 0.00210
Zn3 0.00110 0.00076 -0.00214
Zn4 0.00115 0.00082 0.00211
I1 -0.00155 0.00557 -0.00775
I2 -0.00654 0.00716 -0.00040
I3 0.00139 0.00098 0.00270
I4 0.00035 0.00084 0.00063
I5 -0.00052 -0.00004 0.00077
I6 0.00121 -0.00010 0.00055
I7 0.00977 0.01771 0.00062
I8 0.00168 0.00097 -0.00273
I9 -0.00266 -0.00131 0.00039
I10 -0.00242 -0.00162 -0.00017
I11 0.00004 0.00019 -0.00205
I12 0.00520 0.00146 0.00499
I13 -0.00047 -0.00238 0.00037
I14 -0.02511 -0.05085 -0.00103
I15 0.00167 0.00086 0.00281
I16 -0.00083 -0.00029 0.00003
I17 0.00027 0.00039 0.00152
I18 -0.00014 0.00027 0.00015
I19 0.01015 -0.00143 0.00128
I20 0.00146 0.00088 -0.00284
I21 -0.00246 -0.00170 0.00013
I22 -0.00258 -0.00138 -0.00032
I23 0.00032 -0.00052 0.00013
I24 -0.00058 -0.00063 -0.00091

I14 moved by -0.00723 -0.01314 0.00000
Fe1 -0.00087 0.00065 -0.00034
Fe2 -0.00078 -0.00036 -0.00009
Fe3 0.00013 -0.00972 -0.00777
Fe4 0.00053 0.00063 -0.00012
Ni1 -0.00045 0.00001 -0.00039
Ni2 -0.00273 -0.00460 0.00051
Ni3 0.00018 0.00046 0.00101
Ni4 -0.00844 -0.00801 0.00711
Zn1 0.00114 0.00043 -0.00233
Zn2 0.00126 0.00055 0.00207
Zn3 0.00103 0.00086 -0.00231
Zn4 0.00116 0.00081 0.00209
I1 0.00151 -0.00458 0.00760
I2 0.00476 -0.00733 0.00073
I3 0.00148 0.00074 0.00285
I4 0.00054 -0.00080 -0.00157
I5 -0.00067 -0.00025 0.00082
I6 0.00122 -0.00008 0.00057
I7 -0.01056 -0.01872 0.00069
I8 0.00168 0.00096 -0.00273
I9 -0.00267 -0.00132 0.00049
I10 -0.00244 -0.00172 -0.00016
I11 -0.00153 -0.00100 0.00068
I12 -0.00424 -0.00080 -0.00827
I13 0.00324 0.00190 -0.00108
I14 0.02688 0.05008 -0.00039
I15 0.00172 0.00094 0.00275
I16 -0.00076 -0.00020 0.00007
I17 0.00031 0.00039 0.00154
I18 -0.00011 0.00030 0.00013
I19 -0.00921 0.00167 -0.00068
I20 0.00145 0.00088 -0.00282
I21 -0.00245 -0.00171 0.00011
I22 -0.00263 -0.00134 -0.00030
I23 0.00041 -0.00041 0.00016
I24 -0.00007 0.00069 -0.00063

I14 moved by 0.00068 0.00040 0.01498
Fe1 -0.00173 -0.00048 0.00263
Fe2 -0.00076 -0.00036 -0.00047
Fe3 0.00092 0.01229 0.01298
Fe4 0.00041 0.00039 -0.00033
Ni1 0.00003 0.00022 -0.00056
Ni2 0.00744 -0.00413 0.01441
Ni3 -0.00019 0.00050 0.00089
Ni4 -0.00849 -0.00472 0.01404
Zn1 0.00092 0.00067 -0.00284
Zn2 0.00133 0.00059 0.00161
Zn3 0.00108 0.00047 -0.00276
Zn4 0.00125 0.00087 0.00162
I1 -0.00011 -0.00825 0.00982
I2 -0.00142 -0.00022 -0.00236
I3 0.00163 0.00099 0.00328
I4 0.00038 0.00115 0.00106
I5 -0.00060 -0.00013 0.00124
I6 0.00125 -0.00012 0.00065
I7 0.00066 -0.00021 -0.00223
I8 0.00159 0.00091 -0.00254
I9 -0.00275 -0.00141 0.00076
I10 -0.00235 -0.00157 0.00010
I11 -0.00168 -0.00112 0.00091
I12 0.00748 0.00418 0.00727
I13 -0.00519 0.00313 0.00789
I14 -0.00061 -0.00297 -0.06553
I15 0.00179 0.00096 0.00282
I16 0.00006 -0.00084 0.00144
I17 0.00030 0.00036 0.00161
I18 -0.00013 0.00033 0.00020
I19 0.00132 0.00125 -0.00275
I20 0.00137 0.00083 -0.00264
I21 -0.00259 -0.00173 0.00044
I22 -0.00247 -0.00134 -0.00004
I23 0.00035 -0.00050 0.00004
I24 -0.00049 -0.00003 -0.00266

I14 moved by -0.00068 -0.00040 -0.01498
Fe1 -0.00137 0.00005 -0.00313
Fe2 -0.00075 -0.00035 0.00034
Fe3 0.00072 -0.01152 -0.01256
Fe4 0.00052 0.00104 0.00008
Ni1 -0.00072 -0.00021 -0.00019
Ni2 -0.00746 0.00409 -0.01363
Ni3 0.00051 0.00008 0.00122
Ni4 0.00710 0.00411 -0.01490
Zn1 0.00148 0.00032 -0.00175
Zn2 0.00115 0.00046 0.00257
Zn3 0.00106 0.00114 -0.00168
Zn4 0.00106 0.00077 0.00258
I1 0.00004 0.00904 -0.00982
I2 -0.00040 0.00009 0.00272
I3 0.00125 0.00073 0.00226
I4 0.00051 -0.00115 -0.00205
I5 -0.00060 -0.00016 0.00034
I6 0.00119 -0.00006 0.00049
I7 -0.00140 -0.00072 0.00354
I8 0.00177 0.00101 -0.00293
I9 -0.00258 -0.00121 0.00012
I10 -0.00252 -0.00178 -0.00044
I11 0.00019 0.00034 -0.00232
I12 -0.00638 -0.00343 -0.01040
I13 0.00778 -0.00354 -0.00835
I14 0.00149 0.00246 0.06415
I15 0.00160 0.00084 0.00273
I16 -0.00170 0.00038 -0.00142
I17 0.00030 0.00041 0.00146
I18 -0.00013 0.00024 0.00008
I19 -0.00041 -0.00100 0.00337
I20 0.00153 0.00093 -0.00302
I21 -0.00233 -0.00167 -0.00020
I22 -0.00274 -0.00139 -0.00059
I23 0.00039 -0.00045 0.00025
I24 -0.00015 0.00009 0.00110

I15 moved by 0.01500 0.00001 0.00000
Fe1 -0.00186 -0.00013 -0.00042
Fe2 -0.00076 -0.00033 -0.00025
Fe3 0.00125 0.00019 -0.00003
Fe4 0.00045 0.00070 -0.00028
Ni1 -0.00031 0.00000 -0.00054
Ni2 -0.00018 0.00026 0.00016
Ni3 0.00012 0.00028 0.00089
Ni4 -0.00062 -0.00036 -0.00083
Zn1 0.00124 0.00082 -0.00129
Zn2 0.00050 -0.00033 0.00026
Zn3 0.02873 -0.01634 0.02072
Zn4 0.00148 0.00115 0.00187
I1 0.00081 -0.00041 -0.00181
I2 -0.00082 -0.00019 0.00035
I3 0.00719 -0.01086 0.00279
I4 0.00044 0.00003 -0.00038
I5 -0.00059 -0.00014 0.00089
I6 0.00121 -0.00009 0.00063
I7 -0.00037 -0.00048 0.00061
I8 0.00164 0.00093 -0.00245
I9 -0.00167 -0.00189 -0.00234
I10 0.01246 0.00006 0.00314
I11 -0.00075 -0.00042 -0.00057
I12 0.00035 0.00035 -0.00164
I13 0.00100 -0.00059 0.00032
I14 0.00045 -0.00024 0.00005
I15 -0.05239 0.02587 -0.02306
I16 -0.00078 -0.00025 0.00015
I17 0.00030 0.00039 0.00161
I18 -0.00012 0.00029 0.00022
I19 0.00049 0.00018 0.00030
I20 0.00142 0.00085 -0.00264
I21 -0.00176 -0.00324 0.00236
I22 0.00065 0.00386 0.00037
I23 0.00036 -0.00046 0.00022
I24 0.00044 0.00056 0.00060

I15 moved by -0.01500 -0.00001 0.00000
Fe1 -0.00124 -0.00029 -0.00006
Fe2 -0.00074 -0.00037 0.00011
Fe3 0.00037 0.00002 0.00024
Fe4 0.00048 0.00071 0.00003
Ni1 -0.00037 0.00003 -0.00021
Ni2 -0.00036 0.00000 0.00027
Ni3 0.00018 0.00032 0.00121
Ni4 -0.00033 0.00001 -0.00028
Zn1 0.00117 -0.00005 -0.00344
Zn2 0.00199 0.00137 0.00388
Zn3 -0.02542 0.01677 -0.02394
Zn4 0.00082 0.00048 0.00233
I1 -0.00088 0.00139 0.00158
I2 -0.00100 0.00001 -0.00005
I3 -0.00431 0.01259 0.00278
I4 0.00043 0.00002 -0.00051
I5 -0.00059 -0.00014 0.00071
I6 0.00121 -0.00009 0.00048
I7 -0.00034 -0.00049 0.00062
I8 0.00172 0.00099 -0.00302
I9 -0.00364 -0.00074 0.00322
I10 -0.01726 -0.00340 -0.00332
I11 -0.00076 -0.00041 -0.00076
I12 0.00059 0.00033 -0.00170
I13 0.00172 0.00011 -0.00090
I14 0.00054 -0.00024 -0.00014
I15 0.05452 -0.02260 0.02746
I16 -0.00079 -0.00024 -0.00003
I17 0.00028 0.00040 0.00145
I18 -0.00013 0.00027 0.00002
I19 0.00043 0.00009 0.00026
I20 0.00149 0.00092 -0.00302
I21 -0.00317 -0.00016 -0.00213
I22 -0.00587 -0.00659 -0.00100
I23 0.00036 -0.00048 0.00005
I24 -0.00110 -0.00054 -0.00220

I15 moved by 0.00723 0.01314 0.00000
Fe1 -0.00161 -0.00049 -0.00042
Fe2 -0.00073 -0.00038 -0.00025
Fe3 0.00094 0.00016 0.00005
Fe4 0.00041 0.00068 -0.00031
Ni1 -0.00034 0.00006 -0.00054
Ni2 -0.00004 0.00050 0.00012
Ni3 0.00016 0.00030 0.00091
Ni4 -0.00070 -0.00022 -0.00083
Zn1 -0.00047 0.03294 0.02055
Zn2 0.00170 0.00066 0.00187
Zn3 0.00137 0.00066 -0.00120
Zn4 0.00004 0.00058 0.00027
I1 -0.00050 0.00036 0.00048
I2 -0.00096 0.00004 0.00034
I3 -0.00606 0.01158 0.00277
I4 0.00043 0.00003 -0.00036
I5 -0.00060 -0.00014 0.00089
I6 0.00122 -0.00009 0.00066
I7 -0.00030 -0.00048 0.00064
I8 0.00163 0.00094 -0.00245
I9 -0.00369 0.00004 0.00270
I10 0.00376 -0.00133 0.00051
I11 -0.00075 -0.00041 -0.00057
I12 0.00042 0.00025 -0.00164
I13 0.00092 0.00107 -0.00221
I14 0.00049 -0.00028 0.00005
I15 -0.00248 -0.05845 -0.02270
I16 -0.00078 -0.00024 0.00013
I17 0.00029 0.00040 0.00161
I18 -0.00012 0.00028 0.00020
I19 0.00046 0.00011 0.00027
I20 0.00140 0.00087 -0.00265
I21 -0.00249 -0.00055 -0.00266
I22 0.00603 0.01077 0.00299
I23 0.00036 -0.00047 0.00022
I24 0.00058 0.00026 0.00053

I15 moved by -0.00723 -0.01314 0.00000
Fe1 -0.00149 0.00007 -0.00006
Fe2 -0.00077 -0.00033 0.00011
Fe3 0.00068 0.00004 0.00016
Fe4 0.00052 0.00074 0.00006
Ni1 -0.00034 -0.00004 -0.00021
Ni2 -0.00050 -0.00025 0.00031
Ni3 0.00015 0.00030 0.00120
Ni4 -0.00025 -0.00013 -0.00028
Zn1 0.00240 -0.03034 -0.02392
Zn2 0.00078 0.00038 0.00231
Zn3 0.00057 0.00108 -0.00338
Zn4 0.00226 0.00107 0.00389
I1 0.00042 0.00065 -0.00065
I2 -0.00086 -0.00021 -0.00004
I3 0.00896 -0.00987 0.00279
I4 0.00044 0.00002 -0.00053
I5 -0.00058 -0.00015 0.00072
I6 0.00120 -0.00009 0.00045
I7 -0.00040 -0.00049 0.00060
I8 0.00173 0.00098 -0.00302
I9 -0.00165 -0.00269 -0.00184
I10 -0.00863 -0.00201 -0.00084
I11 -0.00076 -0.00041 -0.00076
I12 0.00052 0.00044 -0.00170
I13 0.00177 -0.00152 0.00157
I14 0.00051 -0.00020 -0.00014
I15 0.00654 0.05844 0.02711
I16 -0.00080 -0.00024 -0.00002
I17 0.00029 0.00040 0.00144
I18 -0.00013 0.00028 0.00005
I19 0.00047 0.00016 0.00029
I20 0.00150 0.00089 -0.00301
I21 -0.00242 -0.00284 0.00289
I22 -0.01121 -0.01344 -0.00347
I23 0.00036 -0.00047 0.00005
I24 -0.00125 -0.00022 -0.00213

I15 moved by 0.00068 0.00040 0.01498
Fe1 -0.00197 -0.00043 -0.00058
Fe2 -0.00080 -0.00039 -0.00048
Fe3 0.00122 0.00008 -0.00007
Fe4 0.00044 0.00072 -0.00058
Ni1 -0.00039 0.00000 -0.00078
Ni2 -0.00022 0.00055 0.00014
Ni3 0.00021 0.00030 0.00064
Ni4 -0.00055 -0.00023 -0.00095
Zn1 0.00069 0.02786 0.01807
Zn2 0.00248 0.00121 0.00305
Zn3 0.02491 -0.01288 0.01824
Zn4 0.00235 0.00157 0.00306
I1 -0.00173 0.00167 0.00273
I2 -0.00098 -0.00015 0.00068
I3 0.00138 0.00084 0.00142
I4 0.00043 0.00005 -0.00024
I5 -0.00057 -0.00013 0.00104
I6 0.00121 -0.00009 0.00073
I7 -0.00031 -0.00055 0.00071
I8 0.00150 0.00086 -0.00309
I9 -0.00537 0.00204 0.00729
I10 -0.00013 -0.00192 -0.00043
I11 -0.00074 -0.00042 -0.00046
I12 0.00054 0.00039 -0.00175
I13 0.00162 -0.00249 0.00282
I14 0.00054 -0.00023 0.00001
I15 -0.02571 -0.01491 -0.05874
I16 -0.00076 -0.00026 0.00029
I17 0.00030 0.00040 0.00173
I18 -0.00013 0.00028 0.00028
I19 0.00043 0.00020 0.00036
I20 0.00116 0.00071 -0.00319
I21 -0.00082 -0.00568 0.00695
I22 -0.00171 0.00079 -0.00059
I23 0.00036 -0.00046 0.00033
I24 0.00113 0.00071 0.00134

I15 moved by -0.00068 -0.00040 -0.01498
Fe1 -0.00111 0.00002 0.00010
Fe2 -0.00071 -0.00031 0.00035
Fe3 0.00039 0.00013 0.00028
Fe4 0.00049 0.00069 0.00033
Ni1 -0.00029 0.00003 0.00004
Ni2 -0.00032 -0.00031 0.00028
Ni3 0.00010 0.00030 0.00147
Ni4 -0.00040 -0.00012 -0.00017
Zn1 0.00164 -0.02581 -0.02248
Zn2 0.00000 -0.00016 0.00114
Zn3 -0.02188 0.01393 -0.02249
Zn4 -0.00004 0.00006 0.00115
I1 0.00172 -0.00073 -0.00302
I2 -0.00083 -0.00003 -0.00039
I3 0.00151 0.00088 0.00417
I4 0.00044 0.00000 -0.00065
I5 -0.00061 -0.00016 0.00056
I6 0.00120 -0.00008 0.00037
I7 -0.00040 -0.00042 0.00052
I8 0.00186 0.00107 -0.00238
I9 -0.00003 -0.00459 -0.00624
I10 -0.00472 -0.00142 0.00006
I11 -0.00076 -0.00040 -0.00088
I12 0.00039 0.00030 -0.00157
I13 0.00108 0.00212 -0.00352
I14 0.00046 -0.00025 -0.00009
I15 0.02828 0.01622 0.06389
I16 -0.00081 -0.00024 -0.00017
I17 0.00028 0.00040 0.00132
I18 -0.00012 0.00028 -0.00005
I19 0.00050 0.00007 0.00020
I20 0.00174 0.00105 -0.00248
I21 -0.00406 0.00218 -0.00654
I22 -0.00349 -0.00350 -0.00008
I23 0.00036 -0.00048 -0.00006
I24 -0.00184 -0.00070 -0.00299

I16 moved by 0.01500 0.00001 0.00000
Fe1 -0.00152 -0.00024 -0.00026
Fe2 0.00686 -0.00434 -0.00744
Fe3 0.00078 0.00014 0.00008
Fe4 0.01348 0.00778 0.01194
Ni1 0.00475 -0.00081 0.00068
Ni2 -0.00044 0.00011 0.00015
Ni3 -0.00094 0.00041 0.00108
Ni4 -0.00056 -0.00016 -0.00057
Zn1 0.00119 0.00050 -0.00235
Zn2 0.00118 0.00051 0.00206
Zn3 0.00109 0.00081 -0.00225
Zn4 0.00117 0.00080 0.00213
I1 -0.00009 0.00049 -0.00008
I2 -0.00101 -0.00007 0.00019
I3 0.00145 0.00086 0.00279
I4 0.00402 -0.00846 0.00005
I5 0.00258 -0.00385 0.00715
I6 0.00141 0.00012 0.00060
I7 -0.00044 -0.00049 0.00060
I8 0.00166 0.00103 -0.00277
I9 -0.00266 -0.00134 0.00046
I10 -0.00242 -0.00167 -0.00017
I11 0.02141 -0.00034 -0.00043
I12 0.00046 0.00035 -0.00167
I13 0.00140 -0.00024 -0.00031
I14 0.00121 -0.00068 0.00082
I15 0.00170 0.00091 0.00281
I16 -0.06048 -0.00388 -0.00448
I17 -0.00174 0.00006 0.00103
I18 0.00342 0.00405 -0.00696
I19 0.00114 0.00056 -0.00059
I20 0.00147 0.00087 -0.00281
I21 -0.00251 -0.00170 0.00014
I22 -0.00260 -0.00135 -0.00028
I23 0.00393 0.00923 -0.00056
I24 -0.00034 0.00003 -0.00078

I16 moved by -0.01500 -0.00001 0.00000
Fe1 -0.00159 -0.00018 -0.00022
Fe2 -0.00776 0.00323 0.00673
Fe3 0.00085 0.00005 0.00014
Fe4 -0.01329 -0.00695 -0.01297
Ni1 -0.00541 0.00082 -0.00144
Ni2 -0.00010 0.00017 0.00028
Ni3 0.00124 0.00017 0.00103
Ni4 -0.00039 -0.00019 -0.00054
Zn1 0.00120 0.00049 -0.00226
Zn2 0.00131 0.00054 0.00210
Zn3 0.00105 0.00081 -0.00220
Zn4 0.00114 0.00084 0.00206
I1 0.00001 0.00051 -0.00014
I2 -0.00082 -0.00011 0.00012
I3 0.00143 0.00086 0.00276
I4 -0.00313 0.00854 -0.00098
I5 -0.00378 0.00359 -0.00562
I6 0.00103 -0.00030 0.00054
I7 -0.00030 -0.00047 0.00066
I8 0.00170 0.00090 -0.00269
I9 -0.00267 -0.00129 0.00042
I10 -0.00244 -0.00168 -0.00015
I11 -0.02290 -0.00050 -0.00096
I12 0.00048 0.00032 -0.00169
I13 0.00133 -0.00023 -0.00032
I14 -0.00019 0.00018 -0.00090
I15 0.00169 0.00089 0.00276
I16 0.05898 0.00429 0.00602
I17 0.00232 0.00076 0.00209
I18 -0.00368 -0.00344 0.00717
I19 -0.00022 -0.00032 0.00120
I20 0.00143 0.00089 -0.00285
I21 -0.00240 -0.00171 0.00010
I22 -0.00261 -0.00137 -0.00034
I23 -0.00320 -0.01013 0.00083
I24 -0.00032 0.00001 -0.00076

I16 moved by 0.00723 0.01314 0.00000
Fe1 -0.00155 -0.00022 -0.00025
Fe2 -0.00113 0.00298 0.00090
Fe3 0.00082 0.00009 0.00008
Fe4 0.01272 0.00959 0.01215
Ni1 0.00194 0.00768 -0.00536
Ni2 -0.00039 -0.00018 0.00018
Ni3 -0.00025 -0.00075 0.00109
Ni4 -0.00050 -0.00016 -0.00054
Zn1 0.00121 0.00049 -0.00232
Zn2 0.00119 0.00048 0.00209
Zn3 0.00108 0.00083 -0.00223
Zn4 0.00114 0.00083 0.00216
I1 -0.00008 0.00049 -0.00007
I2 -0.00100 0.00105 0.00144
I3 0.00144 0.00086 0.00279
I4 -0.00526 0.00732 -0.00010
I5 -0.00176 -0.00255 0.00091
I6 0.00149 -0.00012 0.00067
I7 -0.00041 -0.00055 0.00060
I8 0.00168 0.00100 -0.00270
I9 -0.00269 -0.00129 0.00045
I10 -0.00243 -0.00167 -0.00019
I11 0.01000 -0.00191 -0.00118
I12 0.00048 0.00031 -0.00171
I13 0.00138 -0.00021 -0.00032
I14 0.00037 -0.00024 -0.00016
I15 0.00169 0.00090 0.00279
I16 -0.03273 -0.04725 -0.00704
I17 -0.00102 0.00423 0.00680
I18 0.00463 0.00169 -0.00670
I19 0.00131 0.00060 -0.00075
I20 0.00150 0.00085 -0.00289
I21 -0.00248 -0.00175 0.00014
I22 -0.00260 -0.00136 -0.00030
I23 0.01054 0.01791 0.00035
I24 -0.00032 0.00003 -0.00076

I16 moved by -0.00723 -0.01314 0.00000
Fe1 -0.00155 -0.00020 -0.00023
Fe2 -0.00042 -0.00363 -0.00102
Fe3 0.00081 0.00011 0.00014
Fe4 -0.01266 -0.00859 -0.01321
Ni1 -0.00261 -0.00684 0.00401
Ni2 -0.00015 0.00043 0.00025
Ni3 0.00055 0.00135 0.00102
Ni4 -0.00046 -0.00020 -0.00058
Zn1 0.00119 0.00050 -0.00228
Zn2 0.00129 0.00057 0.00207
Zn3 0.00106 0.00079 -0.00222
Zn4 0.00117 0.00080 0.00203
I1 0.00001 0.00052 -0.00015
I2 -0.00084 -0.00119 -0.00108
I3 0.00144 0.00086 0.00276
I4 0.00613 -0.00727 -0.00082
I5 0.00061 0.00222 0.00076
I6 0.00094 -0.00008 0.00046
I7 -0.00032 -0.00041 0.00066
I8 0.00168 0.00092 -0.00276
I9 -0.00265 -0.00133 0.00044
I10 -0.00243 -0.00167 -0.00014
I11 -0.01149 0.00109 -0.00018
I12 0.00046 0.00036 -0.00164
I13 0.00135 -0.00026 -0.00032
I14 0.00062 -0.00024 0.00004
I15 0.00170 0.00090 0.00278
I16 0.03197 0.04632 0.00857
I17 0.00163 -0.00347 -0.00378
I18 -0.00486 -0.00113 0.00692
I19 -0.00040 -0.00035 0.00136
I20 0.00140 0.00091 -0.00276
I21 -0.00244 -0.00165 0.00011
I22 -0.00261 -0.00136 -0.00033
I23 -0.00979 -0.01878 -0.00011
I24 -0.00034 0.00001 -0.00078

I16 moved by 0.00068 0.00040 0.01498
Fe1 -0.00148 -0.00026 -0.00049
Fe2 -0.00952 0.00529 0.01238
Fe3 0.00078 0.00007 -0.00013
Fe4 0.01609 0.01066 0.01819
Ni1 0.00037 -0.00715 0.01275
Ni2 -0.00025 0.00008 -0.00024
Ni3 -0.00003 0.00005 0.00379
Ni4 -0.00051 -0.00013 -0.00076
Zn1 0.00114 0.00046 -0.00278
Zn2 0.00130 0.00056 0.00164
Zn3 0.00106 0.00080 -0.00284
Zn4 0.00108 0.00077 0.00158
I1 -0.00023 0.00039 0.00009
I2 -0.00099 0.00173 0.00208
I3 0.00151 0.00092 0.00300
I4 0.00091 0.00041 -0.00288
I5 0.00571 -0.00450 0.00895
I6 0.00127 0.00005 -0.00085
I7 -0.00039 -0.00048 0.00051
I8 0.00168 0.00094 -0.00263
I9 -0.00276 -0.00137 0.00073
I10 -0.00235 -0.00163 0.00011
I11 0.00051 -0.00115 -0.00346
I12 0.00046 0.00053 -0.00148
I13 0.00137 -0.00023 -0.00026
I14 0.00175 -0.00096 0.00139
I15 0.00178 0.00094 0.00301
I16 -0.00869 -0.00773 -0.06429
I17 -0.00033 0.00667 0.00822
I18 -0.00650 -0.00377 0.00848
I19 -0.00077 -0.00061 0.00181
I20 0.00143 0.00088 -0.00272
I21 -0.00256 -0.00176 0.00047
I22 -0.00249 -0.00129 -0.00005
I23 -0.00016 0.00089 -0.00276
I24 -0.00014 -0.00010 -0.00055

I16 moved by -0.00068 -0.00040 -0.01498
Fe1 -0.00162 -0.00017 0.00001
Fe2 0.00845 -0.00623 -0.01269
Fe3 0.00085 0.00012 0.00034
Fe4 -0.01593 -0.00972 -0.01880
Ni1 -0.00105 0.00767 -0.01378
Ni2 -0.00030 0.00018 0.00066
Ni3 0.00034 0.00054 -0.00167
Ni4 -0.00044 -0.00022 -0.00036
Zn1 0.00126 0.00053 -0.00183
Zn2 0.00119 0.00049 0.00252
Zn3 0.00108 0.00081 -0.00162
Zn4 0.00124 0.00087 0.00260
I1 0.00014 0.00061 -0.00030
I2 -0.00085 -0.00182 -0.00167
I3 0.00137 0.00080 0.00255
I4 -0.00001 -0.00039 0.00194
I5 -0.00706 0.00431 -0.00756
I6 0.00117 -0.00023 0.00199
I7 -0.00035 -0.00048 0.00076
I8 0.00168 0.00099 -0.00283
I9 -0.00257 -0.00126 0.00017
I10 -0.00251 -0.00172 -0.00043
I11 -0.00203 0.00033 0.00208
I12 0.00049 0.00014 -0.00188
I13 0.00137 -0.00024 -0.00038
I14 -0.00069 0.00044 -0.00143
I15 0.00160 0.00086 0.00256
I16 0.00744 0.00742 0.06560
I17 0.00093 -0.00606 -0.00531
I18 0.00640 0.00444 -0.00838
I19 0.00165 0.00083 -0.00116
I20 0.00147 0.00088 -0.00292
I21 -0.00236 -0.00165 -0.00022
I22 -0.00271 -0.00143 -0.00057
I23 0.00088 -0.00183 0.00302
I24 -0.00051 0.00015 -0.00098

I17 moved by 0.01500 0.00001 0.00000
Fe1 -0.00157 -0.00023 -0.00025
Fe2 0.01171 0.00638 0.01159
Fe3 0.00081 0.00011 0.00007
Fe4 0.00703 -0.00258 -0.00654
Ni1 -0.00140 0.00013 -0.00035
Ni2 -0.00026 0.00014 0.00019
Ni3 0.00523 -0.00033 0.00216
Ni4 -0.00048 -0.00017 -0.00059
Zn1 0.00121 0.00050 -0.00233
Zn2 0.00128 0.00050 0.00201
Zn3 0.00108 0.00082 -0.00228
Zn4 0.00118 0.00078 0.00203
I1 -0.00003 0.00048 -0.00013
I2 -0.00080 -0.00009 0.00017
I3 0.00144 0.00086 0.00281
I4 0.00365 -0.00371 0.00596
I5 0.00299 -0.00868 0.00137
I6 0.02339 0.00000 0.00078
I7 -0.00036 -0.00048 0.00063
I8 0.00156 0.00097 -0.00281
I9 -0.00267 -0.00130 0.00048
I10 -0.00244 -0.00167 -0.00015
I11 -0.00055 -0.00021 -0.00064
I12 0.00049 0.00034 -0.00167
I13 0.00133 -0.00023 -0.00030
I14 0.00049 -0.00025 -0.00005
I15 0.00170 0.00090 0.00280
I16 -0.00283 -0.00066 -0.00051
I17 -0.05760 -0.00413 -0.00255
I18 0.00346 0.01000 -0.00059
I19 0.00046 0.00013 0.00032
I20 0.00218 0.00157 -0.00422
I21 -0.00241 -0.00169 0.00018
I22 -0.00261 -0.00135 -0.00032
I23 0.00366 0.00313 -0.00654
I24 -0.00033 0.00004 -0.00073

I17 moved by -0.01500 -0.00001 0.00000
Fe1 -0.00153 -0.00019 -0.00023
Fe2 -0.01252 -0.00654 -0.01099
Fe3 0.00082 0.00009 0.00015
Fe4 -0.00668 0.00439 0.00684
Ni1 0.00072 -0.00010 -0.00041
Ni2 -0.00028 0.00012 0.00024
Ni3 -0.00495 0.00093 -0.00004
Ni4 -0.00048 -0.00018 -0.00053
Zn1 0.00118 0.00050 -0.00227
Zn2 0.00121 0.00055 0.00215
Zn3 0.00106 0.00080 -0.00217
Zn4 0.00113 0.00086 0.00216
I1 -0.00005 0.00053 -0.00009
I2 -0.00103 -0.00007 0.00015
I3 0.00144 0.00086 0.00274
I4 -0.00277 0.00373 -0.00682
I5 -0.00419 0.00837 0.00023
I6 -0.02099 -0.00016 0.00040
I7 -0.00038 -0.00049 0.00063
I8 0.00180 0.00095 -0.00265
I9 -0.00266 -0.00133 0.00040
I10 -0.00243 -0.00167 -0.00018
I11 -0.00095 -0.00061 -0.00071
I12 0.00045 0.00033 -0.00169
I13 0.00140 -0.00024 -0.00034
I14 0.00051 -0.00024 -0.00005
I15 0.00168 0.00090 0.00277
I16 0.00123 0.00014 0.00054
I17 0.05810 0.00410 0.00422
I18 -0.00371 -0.00948 0.00089
I19 0.00047 0.00012 0.00027
I20 0.00072 0.00021 -0.00147
I21 -0.00251 -0.00172 0.00007
I22 -0.00260 -0.00137 -0.00031
I23 -0.00292 -0.00411 0.00689
I24 -0.00033 0.00000 -0.00081

I17 moved by 0.00723 0.01314 0.00000
Fe1 -0.00158 -0.00023 -0.00023
Fe2 0.01090 0.00818 0.01179
Fe3 0.00083 0.00010 0.00011
Fe4 0.00027 0.00394 0.00086
Ni1 -0.00072 -0.00102 -0.00034
Ni2 -0.00027 0.00010 0.00018
Ni3 0.00245 0.00679 -0.00301
Ni4 -0.00048 -0.00019 -0.00057
Zn1 0.00121 0.00050 -0.00231
Zn2 0.00118 0.00065 0.00204
Zn3 0.00110 0.00084 -0.00227
Zn4 0.00117 0.00077 0.00205
I1 -0.00005 0.00047 -0.00011
I2 -0.00086 0.00005 0.00016
I3 0.00143 0.00087 0.00280
I4 -0.00083 -0.00236 -0.00044
I5 -0.00631 0.00719 0.00119
I6 0.01197 -0.00158 0.00006
I7 -0.00036 -0.00048 0.00066
I8 0.00163 0.00087 -0.00282
I9 -0.00260 -0.00128 0.00047
I10 -0.00244 -0.00170 -0.00020
I11 -0.00049 -0.00038 -0.00056
I12 0.00048 0.00036 -0.00168
I13 0.00134 -0.00022 -0.00034
I14 0.00050 -0.00025 -0.00007
I15 0.00170 0.00090 0.00279
I16 -0.00210 0.00360 0.00531
I17 -0.03155 -0.04434 -0.00455
I18 0.01004 0.01868 0.00029
I19 0.00045 0.00012 0.00028
I20 0.00248 0.00130 -0.00438
I21 -0.00244 -0.00169 0.00018
I22 -0.00261 -0.00136 -0.00032
I23 0.00487 0.00078 -0.00631
I24 -0.00031 0.00001 -0.00074

I17 moved by -0.00723 -0.01314 0.00000
Fe1 -0.00152 -0.00020 -0.00025
Fe2 -0.01158 -0.00849 -0.01117
Fe3 0.00080 0.00010 0.00011
Fe4 0.00069 -0.00257 -0.00113
Ni1 0.00005 0.00103 -0.00042
Ni2 -0.00028 0.00016 0.00026
Ni3 -0.00215 -0.00701 0.00570
Ni4 -0.00048 -0.00017 -0.00055
Zn1 0.00119 0.00050 -0.00229
Zn2 0.00130 0.00040 0.00212
Zn3 0.00104 0.00077 -0.00218
Zn4 0.00114 0.00087 0.00214
I1 -0.00002 0.00053 -0.00012
I2 -0.00097 -0.00021 0.00016
I3 0.00145 0.00085 0.00275
I4 0.00167 0.00243 -0.00056
I5 0.00511 -0.00749 0.00041
I6 -0.00955 0.00142 0.00108
I7 -0.00038 -0.00048 0.00061
I8 0.00173 0.00105 -0.00265
I9 -0.00274 -0.00135 0.00042
I10 -0.00242 -0.00164 -0.00013
I11 -0.00103 -0.00042 -0.00077
I12 0.00046 0.00031 -0.00168
I13 0.00139 -0.00025 -0.00030
I14 0.00050 -0.00024 -0.00004
I15 0.00169 0.00090 0.00277
I16 0.00048 -0.00405 -0.00516
I17 0.03140 0.04558 0.00623
I18 -0.01032 -0.01819 0.00004
I19 0.00048 0.00013 0.00031
I20 0.00044 0.00046 -0.00131
I21 -0.00247 -0.00171 0.00006
I22 -0.00260 -0.00137 -0.00030
I23 -0.00414 -0.00171 0.00664
I24 -0.00035 0.00003 -0.00080

I17 moved by 0.00068 0.00040 0.01498
Fe1 -0.00138 -0.00010 -0.00066
Fe2 0.01429 0.00926 0.01790
Fe3 0.00071 0.00021 -0.00030
Fe4 -0.00837 0.00643 0.01245
Ni1 -0.00049 -0.00022 0.00236
Ni2 -0.00026 -0.00005 -0.00016
Ni3 0.00095 -0.00713 0.01442
Ni4 -0.00049 -0.00020 -0.00082
Zn1 0.00118 0.00045 -0.00282
Zn2 0.00140 0.00011 0.00171
Zn3 0.00103 0.00082 -0.00275
Zn4 0.00087 0.00118 0.00172
I1 -0.00009 0.00052 0.00007
I2 -0.00094 -0.00008 0.00065
I3 0.00153 0.00091 0.00302
I4 0.00700 -0.00454 0.00797
I5 -0.00013 0.00032 -0.00194
I6 0.00260 -0.00081 -0.00228
I7 -0.00036 -0.00048 0.00070
I8 0.00164 0.00094 -0.00283
I9 -0.00298 -0.00130 0.00064
I10 -0.00235 -0.00156 0.00011
I11 -0.00070 -0.00027 -0.00208
I12 0.00046 0.00034 -0.00153
I13 0.00135 -0.00029 -0.00012
I14 0.00050 -0.00025 0.00002
I15 0.00178 0.00095 0.00298
I16 -0.00144 0.00626 0.00689
I17 -0.00601 -0.00552 -0.06023
I18 -0.00061 0.00170 -0.00286
I19 0.00046 0.00012 0.00037
I20 0.00007 -0.00002 -0.00068
I21 -0.00261 -0.00198 0.00035
I22 -0.00247 -0.00134 -0.00003
I23 -0.00585 -0.00445 0.00833
I24 -0.00028 0.00004 -0.00058

I17 moved by -0.00068 -0.00040 -0.01498
Fe1 -0.00172 -0.00033 0.00019
Fe2 -0.01504 -0.00950 -0.01768
Fe3 0.00092 -0.00001 0.00052
Fe4 0.00887 -0.00478 -0.01253
Ni1 -0.00019 0.00024 -0.00313
Ni2 -0.00029 0.00031 0.00060
Ni3 -0.00064 0.00722 -0.01204
Ni4 -0.00046 -0.00016 -0.00029
Zn1 0.00122 0.00054 -0.00177
Zn2 0.00108 0.00095 0.00246
Zn3 0.00111 0.00080 -0.00169
Zn4 0.00145 0.00045 0.00247
I1 0.00001 0.00048 -0.00030
I2 -0.00090 -0.00008 -0.00032
I3 0.00135 0.00080 0.00251
I4 -0.00597 0.00448 -0.00869
I5 -0.00108 -0.00059 0.00356
I6 -0.00016 0.00064 0.00345
I7 -0.00038 -0.00049 0.00056
I8 0.00171 0.00098 -0.00263
I9 -0.00235 -0.00133 0.00023
I10 -0.00251 -0.00178 -0.00044
I11 -0.00081 -0.00054 0.00072
I12 0.00049 0.00033 -0.00184
I13 0.00138 -0.00018 -0.00052
I14 0.00050 -0.00024 -0.00013
I15 0.00161 0.00085 0.00258
I16 -0.00017 -0.00659 -0.00664
I17 0.00622 0.00609 0.06196
I18 0.00037 -0.00113 0.00317
I19 0.00047 0.00013 0.00022
I20 0.00289 0.00182 -0.00505
I21 -0.00231 -0.00142 -0.00012
I22 -0.00274 -0.00138 -0.00060
I23 0.00644 0.00341 -0.00786
I24 -0.00038 0.00001 -0.00096

I18 moved by 0.01500 0.00001 0.00000
Fe1 -0.00153 -0.00021 -0.00024
Fe2 0.00219 -0.00208 0.00024
Fe3 0.00081 0.00010 0.00010
Fe4 -0.00071 0.00059 -0.00021
Ni1 0.00948 -0.00265 -0.00710
Ni2 -0.00030 0.00011 0.00024
Ni3 0.01235 0.00445 0.00998
Ni4 -0.00049 -0.00016 -0.00059
Zn1 0.00120 0.00050 -0.00230
Zn2 0.00130 0.00072 0.00212
Zn3 0.00102 0.00079 -0.00219
Zn4 0.00119 0.00082 0.00211
I1 -0.00001 0.00050 -0.00011
I2 -0.00092 -0.00009 0.00020
I3 0.00144 0.00086 0.00277
I4 -0.00029 0.00013 -0.00028
I5 0.01955 -0.00003 0.00093
I6 0.00474 -0.00845 0.00103
I7 -0.00037 -0.00047 0.00059
I8 0.00251 -0.00001 -0.00103
I9 -0.00268 -0.00132 0.00043
I10 -0.00238 -0.00170 -0.00005
I11 0.00241 -0.00369 0.00583
I12 0.00047 0.00031 -0.00170
I13 0.00136 -0.00021 -0.00028
I14 0.00047 -0.00024 -0.00005
I15 0.00170 0.00090 0.00278
I16 0.00275 0.00321 -0.00664
I17 0.00388 0.01006 0.00063
I18 -0.05474 0.00024 -0.00333
I19 0.00062 0.00013 0.00029
I20 0.00123 0.00050 -0.00329
I21 -0.00246 -0.00172 0.00019
I22 -0.00261 -0.00137 -0.00034
I23 -0.00281 -0.00052 0.00004
I24 -0.00037 0.00002 -0.00077

I18 moved by -0.01500 -0.00001 0.00000
Fe1 -0.00157 -0.00022 -0.00024
Fe2 -0.00371 0.00145 -0.00042
Fe3 0.00082 0.00010 0.00011
Fe4 0.00164 0.00083 -0.00006
Ni1 -0.01099 0.00313 0.00704
Ni2 -0.00025 0.00015 0.00019
Ni3 -0.01120 -0.00334 -0.00716
Ni4 -0.00046 -0.00020 -0.00052
Zn1 0.00119 0.00050 -0.00230
Zn2 0.00120 0.00032 0.00205
Zn3 0.00111 0.00083 -0.00226
Zn4 0.00112 0.00083 0.00208
I1 -0.00007 0.00050 -0.00011
I2 -0.00089 -0.00007 0.00011
I3 0.00144 0.00086 0.00278
I4 0.00119 -0.00007 -0.00063
I5 -0.02073 -0.00025 0.00070
I6 -0.00231 0.00827 0.00008
I7 -0.00034 -0.00049 0.00066
I8 0.00084 0.00196 -0.00448
I9 -0.00265 -0.00130 0.00045
I10 -0.00249 -0.00164 -0.00028
I11 -0.00392 0.00284 -0.00710
I12 0.00046 0.00036 -0.00164
I13 0.00135 -0.00026 -0.00034
I14 0.00053 -0.00024 -0.00005
I15 0.00169 0.00090 0.00279
I16 -0.00434 -0.00373 0.00682
I17 -0.00330 -0.00927 0.00244
I18 0.05445 -0.00066 0.00219
I19 0.00031 0.00013 0.00029
I20 0.00166 0.00128 -0.00234
I21 -0.00246 -0.00169 0.00006
I22 -0.00260 -0.00135 -0.00029
I23 0.00356 -0.00048 0.00014
I24 -0.00029 0.00002 -0.00078

I18 moved by 0.00723 0.01314 0.00000
Fe1 -0.00154 -0.00022 -0.00028
Fe2 -0.00012 0.01009 -0.00841
Fe3 0.00082 0.00010 0.00008
Fe4 -0.00024 -0.00016 -0.00022
Ni1 0.00198 0.00487 -0.00011
Ni2 -0.00031 0.00013 0.00023
Ni3 0.00921 0.00868 0.00970
Ni4 -0.00046 -0.00016 -0.00057
Zn1 0.00120 0.00049 -0.00230
Zn2 0.00137 0.00062 0.00211
Zn3 0.00103 0.00079 -0.00223
Zn4 0.00120 0.00076 0.00207
I1 -0.00002 0.00052 -0.00010
I2 -0.00091 -0.00011 0.00017
I3 0.00144 0.00087 0.00278
I4 0.00018 -0.00069 -0.00035
I5 0.00914 -0.00172 -0.00023
I6 -0.00447 0.00714 0.00114
I7 -0.00038 -0.00050 0.00061
I8 0.00131 0.00076 -0.00296
I9 -0.00268 -0.00133 0.00044
I10 -0.00241 -0.00164 -0.00004
I11 -0.00253 -0.00260 -0.00138
I12 0.00045 0.00030 -0.00166
I13 0.00138 -0.00024 -0.00028
I14 0.00048 -0.00026 -0.00002
I15 0.00170 0.00090 0.00279
I16 0.00418 0.00104 -0.00689
I17 0.01057 0.01881 0.00160
I18 -0.02647 -0.05110 -0.00153
I19 0.00053 0.00023 0.00030
I20 0.00110 0.00189 -0.00146
I21 -0.00248 -0.00169 0.00020
I22 -0.00261 -0.00135 -0.00033
I23 -0.00130 0.00472 0.00793
I24 -0.00035 0.00004 -0.00079

I18 moved by -0.00723 -0.01314 0.00000
Fe1 -0.00156 -0.00020 -0.00020
Fe2 -0.00132 -0.01161 0.00890
Fe3 0.00081 0.00009 0.00013
Fe4 0.00117 0.00158 -0.00004
Ni1 -0.00263 -0.00489 -0.00066
Ni2 -0.00024 0.00013 0.00020
Ni3 -0.00807 -0.00763 -0.00690
Ni4 -0.00049 -0.00019 -0.00054
Zn1 0.00120 0.00050 -0.00230
Zn2 0.00111 0.00044 0.00206
Zn3 0.00111 0.00083 -0.00221
Zn4 0.00112 0.00087 0.00212
I1 -0.00005 0.00047 -0.00012
I2 -0.00090 -0.00006 0.00014
I3 0.00144 0.00085 0.00277
I4 0.00070 0.00075 -0.00058
I5 -0.01034 0.00144 0.00184
I6 0.00686 -0.00730 -0.00003
I7 -0.00033 -0.00047 0.00063
I8 0.00207 0.00114 -0.00248
I9 -0.00265 -0.00130 0.00044
I10 -0.00245 -0.00170 -0.00028
I11 0.00099 0.00181 -0.00003
I12 0.00047 0.00037 -0.00167
I13 0.00133 -0.00022 -0.00034
I14 0.00051 -0.00022 -0.00009
I15 0.00169 0.00090 0.00278
I16 -0.00580 -0.00152 0.00709
I17 -0.00993 -0.01798 0.00150
I18 0.02534 0.05197 0.00039
I19 0.00039 0.00003 0.00028
I20 0.00182 -0.00014 -0.00423
I21 -0.00244 -0.00172 0.00004
I22 -0.00259 -0.00138 -0.00029
I23 0.00200 -0.00565 -0.00758
I24 -0.00031 -0.00001 -0.00075

I18 moved by 0.00068 0.00040 0.01498
Fe1 -0.00153 -0.00036 -0.00062
Fe2 -0.00068 -0.01254 0.01247
Fe3 0.00084 0.00012 -0.00015
Fe4 0.00050 0.00090 0.00271
Ni1 -0.00782 0.00461 0.01376
Ni2 -0.00012 0.00021 -0.00013
Ni3 0.01052 0.00626 0.01729
Ni4 -0.00064 -0.00010 -0.00091
Zn1 0.00112 0.00045 -0.00268
Zn2 0.00183 0.00088 0.00178
Zn3 0.00088 0.00070 -0.00266
Zn4 0.00118 0.00084 0.00149
I1 -0.00004 0.00049 0.00001
I2 -0.00091 -0.00007 0.00022
I3 0.00151 0.00093 0.00294
I4 0.00055 0.00004 -0.00239
I5 0.00028 -0.00142 -0.00237
I6 0.00160 -0.00003 -0.00160
I7 -0.00039 -0.00048 0.00069
I8 0.00335 -0.00062 0.00015
I9 -0.00276 -0.00137 0.00061
I10 -0.00229 -0.00160 0.00047
I11 0.00581 -0.00409 0.00785
I12 0.00042 0.00036 -0.00150
I13 0.00141 -0.00020 -0.00015
I14 0.00050 -0.00025 0.00001
I15 0.00179 0.00093 0.00294
I16 -0.00764 -0.00401 0.00857
I17 -0.00001 0.00177 -0.00146
I18 -0.00540 -0.00093 -0.06768
I19 0.00046 0.00011 0.00072
I20 0.00086 0.00282 -0.00034
I21 -0.00243 -0.00169 0.00012
I22 -0.00253 -0.00132 -0.00019
I23 0.00011 0.00868 0.01063
I24 -0.00033 -0.00004 -0.00060

I18 moved by -0.00068 -0.00040 -0.01498
Fe1 -0.00157 -0.00007 0.00015
Fe2 -0.00085 0.01134 -0.01248
Fe3 0.00079 0.00008 0.00037
Fe4 0.00043 0.00052 -0.00299
Ni1 0.00669 -0.00434 -0.01424
Ni2 -0.00043 0.00005 0.00057
Ni3 -0.00958 -0.00530 -0.01480
Ni4 -0.00031 -0.00025 -0.00019
Zn1 0.00128 0.00054 -0.00192
Zn2 0.00063 0.00016 0.00239
Zn3 0.00126 0.00092 -0.00178
Zn4 0.00113 0.00080 0.00271
I1 -0.00004 0.00052 -0.00024
I2 -0.00092 -0.00009 0.00011
I3 0.00137 0.00078 0.00261
I4 0.00031 -0.00001 0.00144
I5 -0.00147 0.00114 0.00399
I6 0.00082 -0.00018 0.00275
I7 -0.00035 -0.00047 0.00058
I8 -0.00006 0.00260 -0.00573
I9 -0.00257 -0.00126 0.00027
I10 -0.00257 -0.00175 -0.00082
I11 -0.00717 0.00322 -0.00901
I12 0.00053 0.00030 -0.00187
I13 0.00133 -0.00027 -0.00050
I14 0.00050 -0.00025 -0.00011
I15 0.00159 0.00087 0.00262
I16 0.00591 0.00345 -0.00829
I17 0.00061 -0.00103 0.00458
I18 0.00506 0.00137 0.06671
I19 0.00047 0.00014 -0.00013
I20 0.00206 -0.00114 -0.00541
I21 -0.00249 -0.00171 0.00012
I22 -0.00268 -0.00140 -0.00044
I23 0.00061 -0.00940 -0.01009
I24 -0.00033 0.00009 -0.00095

I19 moved by 0.01500 0.00001 0.00000
Fe1 0.00140 -0.00180 -0.00061
Fe2 -0.00090 -0.00038 -0.00008
Fe3 -0.00033 -0.00001 0.00017
Fe4 0.00052 0.00071 -0.00013
Ni1 -0.00026 -0.00015 -0.00036
Ni2 0.01097 0.00359 -0.00772
Ni3 0.00021 0.00045 0.00104
Ni4 0.00976 -0.00304 0.00650
Zn1 0.00120 0.00048 -0.00238
Zn2 0.00124 0.00054 0.00209
Zn3 0.00100 0.00078 -0.00224
Zn4 0.00118 0.00082 0.00209
I1 -0.00076 0.00060 -0.00027
I2 0.00266 0.00946 0.00099
I3 0.00144 0.00092 0.00283
I4 0.00036 0.00003 -0.00046
I5 -0.00062 -0.00015 0.00080
I6 0.00119 -0.00008 0.00055
I7 0.00323 -0.00890 0.00018
I8 0.00168 0.00096 -0.00274
I9 -0.00266 -0.00131 0.00043
I10 -0.00242 -0.00170 -0.00016
I11 -0.00005 -0.00092 0.00051
I12 0.00369 -0.00284 -0.00806
I13 0.00495 0.00329 0.00647
I14 0.02045 -0.00018 -0.00006
I15 0.00173 0.00088 0.00275
I16 -0.00011 0.00037 -0.00122
I17 0.00028 0.00038 0.00153
I18 0.00003 0.00028 0.00012
I19 -0.05426 -0.00044 0.00106
I20 0.00145 0.00088 -0.00283
I21 -0.00246 -0.00170 0.00015
I22 -0.00266 -0.00135 -0.00032
I23 0.00026 -0.00049 0.00010
I24 -0.00338 0.00004 -0.00074

I19 moved by -0.01500 -0.00001 0.00000
Fe1 -0.00448 0.00131 0.00009
Fe2 -0.00061 -0.00033 -0.00006
Fe3 0.00196 0.00021 0.00004
Fe4 0.00042 0.00071 -0.00012
Ni1 -0.00042 0.00017 -0.00039
Ni2 -0.01235 -0.00383 0.00886
Ni3 0.00009 0.00014 0.00107
Ni4 -0.00992 0.00224 -0.00696
Zn1 0.00120 0.00052 -0.00222
Zn2 0.00124 0.00051 0.00207
Zn3 0.00114 0.00083 -0.00221
Zn4 0.00113 0.00082 0.00210
I1 0.00067 0.00039 0.00005
I2 -0.00448 -0.00963 -0.00067
I3 0.00144 0.00080 0.00272
I4 0.00052 0.00003 -0.00046
I5 -0.00057 -0.00015 0.00079
I6 0.00123 -0.00010 0.00056
I7 -0.00395 0.00793 0.00107
I8 0.00168 0.00096 -0.00273
I9 -0.00267 -0.00132 0.00045
I10 -0.00244 -0.00164 -0.00017
I11 -0.00146 0.00012 -0.00187
I12 -0.00276 0.00355 0.00478
I13 -0.00223 -0.00372 -0.00702
I14 -0.01945 -0.00032 0.00000
I15 0.00166 0.00092 0.00282
I16 -0.00147 -0.00084 0.00130
I17 0.00030 0.00040 0.00153
I18 -0.00028 0.00028 0.00015
I19 0.05523 0.00159 -0.00184
I20 0.00145 0.00089 -0.00283
I21 -0.00246 -0.00170 0.00009
I22 -0.00255 -0.00137 -0.00031
I23 0.00048 -0.00044 0.00019
I24 0.00272 0.00006 -0.00089

I19 moved by 0.00723 0.01314 0.00000
Fe1 -0.00099 0.01054 0.00842
Fe2 -0.00081 -0.00028 -0.00008
Fe3 0.00013 -0.00077 0.00018
Fe4 0.00049 0.00071 -0.00010
Ni1 -0.00037 -0.00014 -0.00033
Ni2 0.00781 0.00808 -0.00748
Ni3 0.00026 0.00029 0.00107
Ni4 0.00199 0.00458 -0.00088
Zn1 0.00119 0.00052 -0.00236
Zn2 0.00125 0.00052 0.00211
Zn3 0.00102 0.00076 -0.00222
Zn4 0.00116 0.00084 0.00210
I1 -0.00029 -0.00020 -0.00023
I2 0.00921 0.01808 0.00019
I3 0.00144 0.00088 0.00275
I4 0.00040 -0.00002 -0.00047
I5 -0.00061 -0.00017 0.00080
I6 0.00119 -0.00009 0.00054
I7 -0.00601 0.00679 0.00006
I8 0.00168 0.00097 -0.00274
I9 -0.00266 -0.00131 0.00042
I10 -0.00245 -0.00165 -0.00017
I11 -0.00078 -0.00046 -0.00068
I12 -0.00120 -0.00178 -0.00103
I13 0.00640 0.00111 0.00675
I14 0.01020 -0.00180 0.00096
I15 0.00175 0.00084 0.00282
I16 -0.00006 0.00031 -0.00121
I17 0.00028 0.00039 0.00151
I18 -0.00005 0.00038 0.00011
I19 -0.02640 -0.05118 -0.00066
I20 0.00145 0.00088 -0.00285
I21 -0.00246 -0.00170 0.00014
I22 -0.00262 -0.00141 -0.00033
I23 0.00028 0.00035 0.00123
I24 -0.00183 0.00513 -0.00835

I19 moved by -0.00723 -0.01314 0.00000
Fe1 -0.00218 -0.01018 -0.00829
Fe2 -0.00070 -0.00042 -0.00006
Fe3 0.00149 0.00096 0.00002
Fe4 0.00044 0.00071 -0.00015
Ni1 -0.00031 0.00016 -0.00042
Ni2 -0.00918 -0.00827 0.00860
Ni3 0.00004 0.00030 0.00103
Ni4 -0.00297 -0.00490 -0.00026
Zn1 0.00121 0.00047 -0.00224
Zn2 0.00123 0.00053 0.00206
Zn3 0.00112 0.00086 -0.00223
Zn4 0.00115 0.00080 0.00209
I1 0.00022 0.00120 0.00001
I2 -0.01108 -0.01828 0.00017
I3 0.00144 0.00083 0.00280
I4 0.00048 0.00008 -0.00045
I5 -0.00058 -0.00013 0.00079
I6 0.00123 -0.00009 0.00057
I7 0.00533 -0.00777 0.00119
I8 0.00168 0.00096 -0.00273
I9 -0.00267 -0.00132 0.00046
I10 -0.00241 -0.00169 -0.00016
I11 -0.00071 -0.00036 -0.00064
I12 0.00217 0.00244 -0.00239
I13 -0.00366 -0.00159 -0.00729
I14 -0.00918 0.00131 -0.00105
I15 0.00164 0.00095 0.00275
I16 -0.00151 -0.00080 0.00130
I17 0.00029 0.00040 0.00154
I18 -0.00020 0.00018 0.00017
I19 0.02813 0.05119 -0.00010
I20 0.00145 0.00088 -0.00281
I21 -0.00246 -0.00170 0.00010
I22 -0.00258 -0.00131 -0.00030
I23 0.00046 -0.00129 -0.00097
I24 0.00120 -0.00511 0.00688

I19 moved by 0.00068 0.00040 0.01498
Fe1 -0.00146 0.01204 0.01270
Fe2 -0.00079 -0.00064 -0.00026
Fe3 0.00064 -0.00016 0.00302
Fe4 0.00044 0.00070 -0.00049
Ni1 -0.00065 0.00021 -0.00053
Ni2 -0.00891 -0.00479 0.01523
Ni3 0.00049 0.00048 0.00089
Ni4 0.00738 -0.00448 0.01374
Zn1 0.00129 0.00055 -0.00277
Zn2 0.00130 0.00056 0.00166
Zn3 0.00101 0.00078 -0.00262
Zn4 0.00116 0.00082 0.00153
I1 -0.00023 0.00047 -0.00204
I2 0.00009 0.00019 -0.00269
I3 0.00143 0.00088 0.00286
I4 0.00043 0.00000 -0.00057
I5 -0.00060 -0.00010 0.00085
I6 0.00122 -0.00011 0.00063
I7 -0.00087 -0.00059 -0.00187
I8 0.00160 0.00093 -0.00253
I9 -0.00276 -0.00137 0.00067
I10 -0.00235 -0.00162 0.00008
I11 0.00011 -0.00099 0.00071
I12 -0.00591 0.00364 0.00633
I13 0.00880 0.00388 0.00905
I14 0.00134 0.00085 -0.00309
I15 0.00171 0.00087 0.00286
I16 -0.00164 -0.00090 0.00148
I17 0.00033 0.00036 0.00161
I18 -0.00013 0.00030 0.00056
I19 -0.00068 -0.00262 -0.06544
I20 0.00139 0.00082 -0.00262
I21 -0.00252 -0.00174 0.00037
I22 -0.00252 -0.00131 0.00001
I23 0.00031 0.00067 0.00169
I24 -0.00041 -0.00857 0.00899

I19 moved by -0.00068 -0.00040 -0.01498
Fe1 -0.00163 -0.01190 -0.01298
Fe2 -0.00072 -0.00005 0.00012
Fe3 0.00099 0.00036 -0.00283
Fe4 0.00049 0.00072 0.00024
Ni1 -0.00001 -0.00020 -0.00022
Ni2 0.00791 0.00479 -0.01456
Ni3 -0.00020 0.00010 0.00122
Ni4 -0.00780 0.00383 -0.01451
Zn1 0.00111 0.00044 -0.00182
Zn2 0.00118 0.00049 0.00252
Zn3 0.00113 0.00084 -0.00182
Zn4 0.00115 0.00081 0.00267
I1 0.00017 0.00055 0.00180
I2 -0.00194 -0.00032 0.00306
I3 0.00144 0.00083 0.00268
I4 0.00046 0.00004 -0.00035
I5 -0.00059 -0.00019 0.00074
I6 0.00123 -0.00007 0.00050
I7 0.00015 -0.00033 0.00316
I8 0.00176 0.00099 -0.00294
I9 -0.00256 -0.00125 0.00021
I10 -0.00252 -0.00172 -0.00042
I11 -0.00167 0.00021 -0.00213
I12 0.00672 -0.00292 -0.00952
I13 -0.00590 -0.00425 -0.00944
I14 -0.00034 -0.00135 0.00303
I15 0.00167 0.00092 0.00270
I16 0.00007 0.00044 -0.00146
I17 0.00027 0.00042 0.00146
I18 -0.00013 0.00027 -0.00029
I19 0.00148 0.00285 0.06476
I20 0.00152 0.00094 -0.00304
I21 -0.00239 -0.00166 -0.00013
I22 -0.00269 -0.00141 -0.00064
I23 0.00043 -0.00166 -0.00147
I24 -0.00024 0.00842 -0.01031

I20 moved by 0.01500 0.00001 0.00000
Fe1 -0.00156 -0.00019 -0.00007
Fe2 -0.00089 -0.00052 0.00019
Fe3 0.00080 0.00009 0.00026
Fe4 0.00060 0.00082 -0.00008
Ni1 -0.00063 0.00010 -0.00021
Ni2 -0.00030 0.00011 0.00037
Ni3 0.00056 0.00029 0.00114
Ni4 -0.00044 -0.00019 -0.00040
Zn1 0.00047 -0.00037 -0.00045
Zn2 0.02810 -0.01647 -0.02060
Zn3 0.00138 0.00114 -0.00201
Zn4 0.00117 0.00097 0.00123
I1 -0.00003 0.00050 -0.00020
I2 -0.00090 -0.00009 0.00007
I3 0.00141 0.00083 0.00259
I4 0.00043 0.00002 -0.00044
I5 -0.00070 -0.00014 0.00077
I6 0.00200 -0.00110 0.00218
I7 -0.00035 -0.00049 0.00053
I8 0.00743 -0.01076 -0.00273
I9 0.01215 0.00041 -0.00301
I10 -0.00175 -0.00316 -0.00227
I11 -0.00080 -0.00041 -0.00077
I12 0.00048 0.00034 -0.00175
I13 0.00135 -0.00023 -0.00038
I14 0.00050 -0.00023 -0.00012
I15 0.00166 0.00086 0.00250
I16 -0.00077 -0.00020 0.00003
I17 0.00102 0.00115 0.00008
I18 -0.00033 -0.00002 -0.00047
I19 0.00046 0.00013 0.00022
I20 -0.05182 0.02580 0.02283
I21 0.00077 0.00346 -0.00060
I22 -0.00158 -0.00192 0.00244
I23 0.00044 -0.00057 -0.00005
I24 -0.00032 0.00002 -0.00086

I20 moved by -0.01500 -0.00001 0.00000
Fe1 -0.00154 -0.00023 -0.00042
Fe2 -0.00061 -0.00018 -0.00033
Fe3 0.00083 0.00011 -0.00005
Fe4 0.00033 0.00060 -0.00018
Ni1 -0.00006 -0.00007 -0.00054
Ni2 -0.00024 0.00015 0.00006
Ni3 -0.00026 0.00031 0.00096
Ni4 -0.00051 -0.00016 -0.00072
Zn1 0.00193 0.00136 -0.00413
Zn2 -0.02450 0.01635 0.02356
Zn3 0.00075 0.00047 -0.00245
Zn4 0.00116 0.00045 0.00308
I1 -0.00004 0.00049 0.00000
I2 -0.00092 -0.00009 0.00024
I3 0.00147 0.00089 0.00296
I4 0.00044 0.00003 -0.00045
I5 -0.00048 -0.00015 0.00083
I6 0.00042 0.00091 -0.00105
I7 -0.00036 -0.00048 0.00070
I8 -0.00407 0.01271 -0.00276
I9 -0.01741 -0.00304 0.00374
I10 -0.00312 -0.00018 0.00196
I11 -0.00071 -0.00042 -0.00057
I12 0.00046 0.00034 -0.00159
I13 0.00135 -0.00023 -0.00022
I14 0.00050 -0.00025 0.00004
I15 0.00173 0.00094 0.00307
I16 -0.00081 -0.00029 0.00008
I17 -0.00044 -0.00037 0.00302
I18 0.00010 0.00057 0.00070
I19 0.00046 0.00013 0.00035
I20 0.05350 -0.02260 -0.02734
I21 -0.00570 -0.00688 0.00084
I22 -0.00361 -0.00080 -0.00306
I23 0.00028 -0.00038 0.00033
I24 -0.00033 0.00002 -0.00070

I20 moved by 0.00723 0.01314 0.00000
Fe1 -0.00153 -0.00024 -0.00007
Fe2 -0.00097 -0.00038 0.00020
Fe3 0.00076 0.00007 0.00028
Fe4 0.00072 0.00103 -0.00001
Ni1 -0.00043 -0.00030 -0.00021
Ni2 -0.00027 0.00013 0.00035
Ni3 0.00033 0.00031 0.00109
Ni4 -0.00047 -0.00013 -0.00040
Zn1 0.00164 0.00061 -0.00209
Zn2 0.00129 0.00052 0.00131
Zn3 -0.00005 0.00058 -0.00038
Zn4 -0.00068 0.03263 -0.02072
I1 -0.00003 0.00049 -0.00017
I2 -0.00090 -0.00008 0.00007
I3 0.00140 0.00085 0.00259
I4 0.00049 0.00002 -0.00046
I5 -0.00064 -0.00025 0.00078
I6 0.00082 -0.00012 -0.00009
I7 -0.00035 -0.00048 0.00055
I8 -0.00581 0.01168 -0.00274
I9 0.00345 -0.00097 -0.00026
I10 -0.00243 -0.00049 0.00260
I11 -0.00078 -0.00044 -0.00076
I12 0.00047 0.00034 -0.00175
I13 0.00136 -0.00023 -0.00041
I14 0.00050 -0.00024 -0.00012
I15 0.00165 0.00089 0.00250
I16 -0.00079 -0.00024 0.00005
I17 0.00123 0.00085 0.00001
I18 -0.00057 0.00135 0.00157
I19 0.00046 0.00014 0.00020
I20 -0.00238 -0.05784 0.02317
I21 0.00612 0.01035 -0.00333
I22 -0.00358 -0.00005 -0.00242
I23 0.00032 -0.00036 -0.00007
I24 -0.00034 0.00003 -0.00086

I20 moved by -0.00723 -0.01314 0.00000
Fe1 -0.00157 -0.00019 -0.00042
Fe2 -0.00053 -0.00033 -0.00034
Fe3 0.00086 0.00013 -0.00007
Fe4 0.00021 0.00038 -0.00025
Ni1 -0.00025 0.00032 -0.00054
Ni2 -0.00028 0.00013 0.00008
Ni3 -0.00003 0.00029 0.00101
Ni4 -0.00048 -0.00022 -0.00072
Zn1 0.00075 0.00038 -0.00252
Zn2 0.00101 0.00066 0.00298
Zn3 0.00218 0.00105 -0.00405
Zn4 0.00252 -0.02944 0.02370
I1 -0.00004 0.00049 -0.00002
I2 -0.00091 -0.00009 0.00024
I3 0.00148 0.00087 0.00296
I4 0.00039 0.00003 -0.00043
I5 -0.00054 -0.00003 0.00082
I6 0.00159 -0.00004 0.00118
I7 -0.00036 -0.00049 0.00069
I8 0.00919 -0.00976 -0.00274
I9 -0.00880 -0.00166 0.00115
I10 -0.00242 -0.00283 -0.00292
I11 -0.00072 -0.00038 -0.00057
I12 0.00046 0.00034 -0.00159
I13 0.00134 -0.00023 -0.00020
I14 0.00050 -0.00024 0.00004
I15 0.00174 0.00091 0.00307
I16 -0.00079 -0.00025 0.00007
I17 -0.00066 -0.00006 0.00309
I18 0.00031 -0.00077 -0.00130
I19 0.00047 0.00013 0.00036
I20 0.00594 0.05784 -0.02767
I21 -0.01100 -0.01369 0.00343
I22 -0.00163 -0.00268 0.00182
I23 0.00040 -0.00059 0.00034
I24 -0.00032 0.00001 -0.00070

I20 moved by 0.00068 0.00040 0.01498
Fe1 -0.00150 -0.00017 -0.00066
Fe2 -0.00072 -0.00035 -0.00035
Fe3 0.00083 0.00009 -0.00035
Fe4 0.00039 0.00040 -0.00029
Ni1 0.00016 0.00033 -0.00062
Ni2 -0.00032 0.00012 -0.00020
Ni3 -0.00016 0.00051 0.00096
Ni4 -0.00043 -0.00016 -0.00096
Zn1 -0.00007 -0.00022 -0.00127
Zn2 -0.01973 0.01281 0.02120
Zn3 -0.00017 0.00004 -0.00119
Zn4 0.00174 -0.02360 0.02131
I1 -0.00003 0.00049 0.00007
I2 -0.00092 -0.00008 0.00036
I3 0.00172 0.00103 0.00241
I4 0.00038 0.00009 -0.00036
I5 -0.00067 -0.00019 0.00070
I6 0.00278 -0.00161 0.00343
I7 -0.00038 -0.00048 0.00084
I8 0.00163 0.00094 -0.00412
I9 -0.00383 -0.00091 0.00002
I10 -0.00394 0.00215 0.00641
I11 -0.00077 -0.00044 -0.00061
I12 0.00045 0.00034 -0.00147
I13 0.00135 -0.00023 -0.00013
I14 0.00050 -0.00025 0.00015
I15 0.00188 0.00101 0.00240
I16 -0.00077 -0.00033 0.00016
I17 -0.00106 -0.00058 0.00375
I18 -0.00063 0.00218 0.00270
I19 0.00046 0.00012 0.00049
I20 0.02438 0.01482 -0.06086
I21 -0.00267 -0.00292 -0.00030
I22 0.00001 -0.00451 0.00628
I23 0.00046 -0.00043 0.00064
I24 -0.00035 0.00000 -0.00054

I20 moved by -0.00068 -0.00040 -0.01498
Fe1 -0.00160 -0.00025 0.00017
Fe2 -0.00079 -0.00035 0.00021
Fe3 0.00080 0.00011 0.00055
Fe4 0.00055 0.00100 0.00004
Ni1 -0.00082 -0.00030 -0.00012
Ni2 -0.00022 0.00014 0.00062
Ni3 0.00045 0.00010 0.00115
Ni4 -0.00052 -0.00019 -0.00016
Zn1 0.00246 0.00122 -0.00336
Zn2 0.02300 -0.01223 -0.01716
Zn3 0.00231 0.00157 -0.00329
Zn4 0.00054 0.02615 -0.01725
I1 -0.00004 0.00050 -0.00026
I2 -0.00090 -0.00009 -0.00004
I3 0.00115 0.00069 0.00315
I4 0.00049 -0.00004 -0.00052
I5 -0.00051 -0.00010 0.00090
I6 -0.00030 0.00138 -0.00222
I7 -0.00033 -0.00049 0.00040
I8 0.00174 0.00098 -0.00137
I9 -0.00152 -0.00172 0.00091
I10 -0.00089 -0.00558 -0.00691
I11 -0.00074 -0.00038 -0.00073
I12 0.00048 0.00035 -0.00187
I13 0.00135 -0.00023 -0.00047
I14 0.00050 -0.00023 -0.00023
I15 0.00151 0.00079 0.00317
I16 -0.00081 -0.00016 -0.00004
I17 0.00159 0.00134 -0.00061
I18 0.00037 -0.00155 -0.00237
I19 0.00046 0.00015 0.00008
I20 -0.02219 -0.01347 0.05549
I21 -0.00225 -0.00049 0.00059
I22 -0.00528 0.00186 -0.00707
I23 0.00027 -0.00051 -0.00036
I24 -0.00031 0.00004 -0.00101

I21 moved by 0.01500 0.00001 0.00000
Fe1 -0.00159 -0.00021 -0.00001
Fe2 -0.00081 -0.00032 0.00008
Fe3 0.00082 0.00004 0.00030
Fe4 0.00056 0.00063 0.00011
Ni1 -0.00024 0.00001 -0.00016
Ni2 -0.00033 0.00016 0.00040
Ni3 0.00006 0.00037 0.00123
Ni4 -0.00041 -0.00017 -0.00038
Zn1 -0.00128 -0.00010 -0.00244
Zn2 0.00126 0.00152 -0.00131
Zn3 0.00622 0.00383 -0.01234
Zn4 0.04060 0.02354 0.01191
I1 -0.00004 0.00048 -0.00017
I2 -0.00090 -0.00009 0.00006
I3 0.00244 -0.00082 0.00013
I4 0.00045 0.00000 -0.00052
I5 -0.00056 -0.00010 0.00050
I6 0.00119 -0.00009 0.00046
I7 -0.00034 -0.00048 0.00051
I8 0.01656 -0.00015 -0.00434
I9 0.00047 -0.00836 0.00107
I10 0.00262 0.00156 -0.00276
I11 -0.00071 -0.00041 -0.00080
I12 0.00046 0.00034 -0.00180
I13 0.00138 -0.00025 -0.00043
I14 0.00050 -0.00025 -0.00017
I15 0.00241 0.00046 0.00440
I16 -0.00084 -0.00024 -0.00003
I17 0.00034 0.00039 0.00137
I18 -0.00013 0.00026 0.00015
I19 0.00046 0.00014 0.00021
I20 0.00468 0.00888 -0.00340
I21 -0.07767 -0.03193 0.00715
I22 0.00235 0.00180 0.00182
I23 0.00036 -0.00045 0.00005
I24 -0.00033 0.00002 -0.00085

I21 moved by -0.01500 -0.00001 0.00000
Fe1 -0.00151 -0.00022 -0.00048
Fe2 -0.00069 -0.00038 -0.00022
Fe3 0.00081 0.00016 -0.00009
Fe4 0.00038 0.00078 -0.00037
Ni1 -0.00043 0.00001 -0.00059
Ni2 -0.00022 0.00010 0.00003
Ni3 0.00024 0.00023 0.00088
Ni4 -0.00054 -0.00019 -0.00074
Zn1 0.00368 0.00110 -0.00216
Zn2 0.00121 -0.00047 0.00548
Zn3 -0.00420 -0.00220 0.00776
Zn4 -0.04080 -0.02379 -0.00816
I1 -0.00003 0.00050 -0.00002
I2 -0.00091 -0.00009 0.00025
I3 0.00041 0.00254 0.00544
I4 0.00043 0.00006 -0.00036
I5 -0.00062 -0.00019 0.00111
I6 0.00122 -0.00009 0.00064
I7 -0.00036 -0.00049 0.00072
I8 -0.01322 0.00208 -0.00099
I9 -0.00579 0.00573 -0.00020
I10 -0.00740 -0.00484 0.00238
I11 -0.00080 -0.00042 -0.00053
I12 0.00047 0.00035 -0.00153
I13 0.00132 -0.00021 -0.00016
I14 0.00049 -0.00023 0.00009
I15 0.00100 0.00131 0.00121
I16 -0.00073 -0.00025 0.00015
I17 0.00024 0.00041 0.00168
I18 -0.00012 0.00030 0.00010
I19 0.00046 0.00013 0.00035
I20 -0.00179 -0.00712 -0.00226
I21 0.07537 0.03040 -0.00644
I22 -0.00762 -0.00456 -0.00249
I23 0.00037 -0.00049 0.00022
I24 -0.00033 0.00002 -0.00070

I21 moved by 0.00723 0.01314 0.00000
Fe1 -0.00153 -0.00018 -0.00005
Fe2 -0.00068 -0.00025 0.00018
Fe3 0.00076 0.00012 0.00030
Fe4 0.00043 0.00083 0.00012
Ni1 -0.00036 -0.00007 -0.00025
Ni2 -0.00028 0.00008 0.00040
Ni3 0.00017 0.00017 0.00123
Ni4 -0.00046 -0.00020 -0.00035
Zn1 -0.00054 -0.00139 -0.00243
Zn2 0.00212 0.00006 -0.00130
Zn3 0.00622 0.00388 -0.01238
Zn4 0.04004 0.02449 0.01193
I1 -0.00005 0.00051 -0.00017
I2 -0.00091 -0.00008 0.00002
I3 0.00143 0.00165 0.00433
I4 0.00042 0.00004 -0.00053
I5 -0.00057 -0.00009 0.00067
I6 0.00120 -0.00010 0.00046
I7 -0.00034 -0.00048 0.00051
I8 0.01038 -0.00008 -0.00327
I9 -0.00735 0.00486 0.00106
I10 0.00282 0.00122 -0.00277
I11 -0.00075 -0.00042 -0.00076
I12 0.00047 0.00034 -0.00175
I13 0.00136 -0.00018 -0.00044
I14 0.00050 -0.00024 -0.00013
I15 0.00068 0.00257 0.00012
I16 -0.00081 -0.00029 -0.00004
I17 0.00033 0.00039 0.00121
I18 -0.00014 0.00029 0.00015
I19 0.00046 0.00014 0.00022
I20 0.00753 0.01425 -0.00456
I21 -0.06517 -0.05292 0.00732
I22 0.00257 0.00149 0.00183
I23 0.00039 -0.00043 0.00000
I24 -0.00034 0.00001 -0.00091

I21 moved by -0.00723 -0.01314 0.00000
Fe1 -0.00157 -0.00024 -0.00044
Fe2 -0.00083 -0.00045 -0.00032
Fe3 0.00087 0.00008 -0.00009
Fe4 0.00050 0.00059 -0.00037
Ni1 -0.00032 0.00009 -0.00050
Ni2 -0.00026 0.00018 0.00003
Ni3 0.00013 0.00043 0.00087
Ni4 -0.00049 -0.00015 -0.00077
Zn1 0.00294 0.00238 -0.00217
Zn2 0.00036 0.00098 0.00547
Zn3 -0.00413 -0.00237 0.00780
Zn4 -0.04060 -0.02415 -0.00818
I1 -0.00002 0.00048 -0.00002
I2 -0.00091 -0.00010 0.00029
I3 0.00144 0.00010 0.00126
I4 0.00046 0.00001 -0.00036
I5 -0.00061 -0.00020 0.00094
I6 0.00121 -0.00008 0.00065
I7 -0.00037 -0.00049 0.00072
I8 -0.00702 0.00199 -0.00220
I9 0.00202 -0.00748 -0.00019
I10 -0.00759 -0.00452 0.00239
I11 -0.00076 -0.00040 -0.00057
I12 0.00046 0.00034 -0.00159
I13 0.00134 -0.00028 -0.00015
I14 0.00050 -0.00024 0.00005
I15 0.00270 -0.00080 0.00546
I16 -0.00077 -0.00020 0.00015
I17 0.00025 0.00040 0.00185
I18 -0.00011 0.00027 0.00010
I19 0.00046 0.00013 0.00035
I20 -0.00464 -0.01252 -0.00096
I21 0.06317 0.05093 -0.00661
I22 -0.00784 -0.00424 -0.00250
I23 0.00034 -0.00051 0.00027
I24 -0.00032 0.00003 -0.00065

I21 moved by 0.00068 0.00040 0.01498
Fe1 -0.00169 -0.00013 -0.00089
Fe2 -0.00087 -0.00036 -0.00067
Fe3 0.00107 0.00026 -0.00052
Fe4 0.00047 0.00069 -0.00071
Ni1 -0.00032 -0.00005 -0.00091
Ni2 -0.00024 0.00013 -0.00025
Ni3 0.00013 0.00031 0.00047
Ni4 -0.00054 -0.00038 -0.00115
Zn1 0.00135 0.00060 0.00240
Zn2 0.00088 0.00031 0.00564
Zn3 -0.01336 -0.00768 0.05399
Zn4 0.01576 0.00950 0.01060
I1 -0.00001 0.00050 0.00003
I2 -0.00091 -0.00014 0.00049
I3 -0.00125 0.00471 0.00929
I4 0.00043 0.00004 -0.00020
I5 -0.00054 -0.00011 0.00098
I6 0.00120 -0.00010 0.00073
I7 -0.00038 -0.00049 0.00086
I8 -0.00080 0.00190 -0.00319
I9 -0.00209 -0.00096 -0.00272
I10 -0.00430 -0.00278 0.00023
I11 -0.00073 -0.00042 -0.00037
I12 0.00047 0.00035 -0.00139
I13 0.00124 -0.00030 0.00037
I14 0.00046 -0.00021 0.00028
I15 0.00390 -0.00342 0.00942
I16 -0.00077 -0.00024 0.00040
I17 0.00035 0.00044 0.00175
I18 -0.00006 0.00034 0.00012
I19 0.00049 0.00014 0.00053
I20 0.00103 -0.00190 -0.00325
I21 -0.00069 -0.00046 -0.08258
I22 0.00025 0.00033 0.00035
I23 0.00036 -0.00046 0.00040
I24 -0.00031 0.00002 -0.00052

I21 moved by -0.00068 -0.00040 -0.01498
Fe1 -0.00141 -0.00030 0.00040
Fe2 -0.00065 -0.00034 0.00053
Fe3 0.00056 -0.00006 0.00072
Fe4 0.00046 0.00073 0.00045
Ni1 -0.00036 0.00006 0.00016
Ni2 -0.00030 0.00013 0.00068
Ni3 0.00017 0.00029 0.00163
Ni4 -0.00042 0.00003 0.00003
Zn1 0.00104 0.00039 -0.00699
Zn2 0.00159 0.00074 -0.00142
Zn3 0.01686 0.01011 -0.06208
Zn4 -0.01338 -0.00783 -0.00616
I1 -0.00006 0.00049 -0.00022
I2 -0.00091 -0.00003 -0.00017
I3 0.00418 -0.00309 -0.00391
I4 0.00044 0.00001 -0.00068
I5 -0.00064 -0.00018 0.00063
I6 0.00121 -0.00008 0.00037
I7 -0.00032 -0.00048 0.00038
I8 0.00421 0.00002 -0.00233
I9 -0.00324 -0.00167 0.00358
I10 -0.00059 -0.00057 -0.00058
I11 -0.00077 -0.00041 -0.00096
I12 0.00046 0.00034 -0.00195
I13 0.00147 -0.00016 -0.00097
I14 0.00054 -0.00027 -0.00036
I15 -0.00058 0.00531 -0.00403
I16 -0.00081 -0.00025 -0.00028
I17 0.00023 0.00036 0.00132
I18 -0.00019 0.00022 0.00012
I19 0.00043 0.00013 0.00003
I20 0.00190 0.00371 -0.00246
I21 -0.00566 -0.00379 0.08669
I22 -0.00549 -0.00307 -0.00102
I23 0.00036 -0.00048 -0.00013
I24 -0.00035 0.00001 -0.00104

I22 moved by 0.01500 0.00001 0.00000
Fe1 -0.00143 -0.00019 -0.00049
Fe2 -0.00079 -0.00035 -0.00030
Fe3 0.00074 0.00018 -0.00008
Fe4 0.00047 0.00064 -0.00032
Ni1 -0.00028 0.00002 -0.00055
Ni2 -0.00020 0.00001 -0.00002
Ni3 0.00010 0.00033 0.00087
Ni4 -0.00055 -0.00016 -0.00068
Zn1 0.04058 0.02314 -0.01209
Zn2 -0.00125 -0.00008 0.00221
Zn3 0.00109 0.00180 0.00116
Zn4 0.00632 0.00386 0.01216
I1 -0.00006 0.00049 0.00000
I2 -0.00092 -0.00006 0.00024
I3 0.01623 -0.00029 0.00450
I4 0.00044 0.00003 -0.00038
I5 -0.00059 -0.00015 0.00088
I6 0.00124 -0.00011 0.00069
I7 -0.00035 -0.00051 0.00071
I8 0.00239 0.00053 -0.00433
I9 0.00232 0.00185 -0.00172
I10 0.00070 -0.00874 -0.00078
I11 -0.00075 -0.00041 -0.00057
I12 0.00046 0.00042 -0.00135
I13 0.00136 -0.00025 -0.00033
I14 0.00055 -0.00024 0.00009
I15 0.00495 0.00896 0.00331
I16 -0.00078 -0.00024 0.00017
I17 0.00029 0.00039 0.00167
I18 -0.00013 0.00027 0.00019
I19 0.00041 0.00014 0.00036
I20 0.00246 -0.00079 -0.00019
I21 0.00256 0.00152 0.00271
I22 -0.07767 -0.03156 -0.00735
I23 0.00037 -0.00048 0.00026
I24 -0.00026 0.00000 -0.00066

I22 moved by -0.01500 -0.00001 0.00000
Fe1 -0.00167 -0.00024 0.00001
Fe2 -0.00072 -0.00036 0.00017
Fe3 0.00089 0.00002 0.00030
Fe4 0.00047 0.00077 0.00007
Ni1 -0.00041 0.00000 -0.00020
Ni2 -0.00034 0.00025 0.00045
Ni3 0.00021 0.00027 0.00124
Ni4 -0.00040 -0.00019 -0.00043
Zn1 -0.04069 -0.02404 0.00792
Zn2 0.00373 0.00114 0.00195
Zn3 0.00103 -0.00019 -0.00561
Zn4 -0.00412 -0.00221 -0.00785
I1 -0.00002 0.00050 -0.00019
I2 -0.00090 -0.00011 0.00006
I3 -0.01339 0.00201 0.00091
I4 0.00044 0.00002 -0.00051
I5 -0.00059 -0.00014 0.00072
I6 0.00118 -0.00007 0.00041
I7 -0.00036 -0.00046 0.00053
I8 0.00100 0.00137 -0.00117
I9 -0.00771 -0.00453 0.00266
I10 -0.00556 0.00540 0.00046
I11 -0.00076 -0.00041 -0.00076
I12 0.00047 0.00026 -0.00198
I13 0.00134 -0.00021 -0.00028
I14 0.00045 -0.00024 -0.00017
I15 -0.00157 -0.00716 0.00225
I16 -0.00080 -0.00025 -0.00006
I17 0.00030 0.00040 0.00139
I18 -0.00012 0.00029 0.00005
I19 0.00051 0.00013 0.00019
I20 0.00042 0.00255 -0.00548
I21 -0.00741 -0.00487 -0.00241
I22 0.07511 0.03072 0.00626
I23 0.00036 -0.00046 0.00001
I24 -0.00040 0.00004 -0.00091

I22 moved by 0.00723 0.01314 0.00000
Fe1 -0.00156 -0.00027 -0.00038
Fe2 -0.00073 -0.00032 -0.00026
Fe3 0.00084 0.00000 -0.00008
Fe4 0.00041 0.00073 -0.00032
Ni1 -0.00032 -0.00002 -0.00058
Ni2 -0.00033 0.00024 -0.00001
Ni3 0.00014 0.00024 0.00087
Ni4 -0.00043 -0.00010 -0.00077
Zn1 0.03997 0.02406 -0.01206
Zn2 -0.00049 -0.00136 0.00222
Zn3 0.00195 0.00034 0.00117
Zn4 0.00634 0.00393 0.01227
I1 -0.00005 0.00048 -0.00001
I2 -0.00089 -0.00004 0.00028
I3 0.01010 -0.00019 0.00334
I4 0.00044 0.00003 -0.00038
I5 -0.00060 -0.00015 0.00093
I6 0.00122 -0.00004 0.00070
I7 -0.00038 -0.00046 0.00071
I8 0.00066 0.00264 -0.00006
I9 0.00251 0.00153 -0.00172
I10 -0.00710 0.00450 -0.00080
I11 -0.00076 -0.00041 -0.00053
I12 0.00048 0.00041 -0.00153
I13 0.00134 -0.00022 -0.00033
I14 0.00052 -0.00026 0.00004
I15 0.00783 0.01436 0.00439
I16 -0.00078 -0.00025 0.00017
I17 0.00029 0.00040 0.00161
I18 -0.00014 0.00030 0.00019
I19 0.00045 0.00008 0.00036
I20 0.00144 0.00168 -0.00439
I21 0.00277 0.00119 0.00272
I22 -0.06524 -0.05256 -0.00749
I23 0.00036 -0.00047 0.00022
I24 -0.00025 -0.00002 -0.00048

I22 moved by -0.00723 -0.01314 0.00000
Fe1 -0.00154 -0.00015 -0.00009
Fe2 -0.00078 -0.00038 0.00013
Fe3 0.00078 0.00019 0.00029
Fe4 0.00053 0.00069 0.00007
Ni1 -0.00036 0.00004 -0.00016
Ni2 -0.00022 0.00003 0.00045
Ni3 0.00016 0.00035 0.00123
Ni4 -0.00052 -0.00025 -0.00034
Zn1 -0.04044 -0.02435 0.00789
Zn2 0.00298 0.00241 0.00193
Zn3 0.00018 0.00127 -0.00562
Zn4 -0.00407 -0.00240 -0.00795
I1 -0.00002 0.00051 -0.00019
I2 -0.00093 -0.00013 0.00002
I3 -0.00722 0.00190 0.00221
I4 0.00044 0.00002 -0.00051
I5 -0.00058 -0.00014 0.00067
I6 0.00120 -0.00014 0.00041
I7 -0.00033 -0.00050 0.00053
I8 0.00269 -0.00074 -0.00542
I9 -0.00790 -0.00419 0.00265
I10 0.00224 -0.00783 0.00047
I11 -0.00075 -0.00042 -0.00081
I12 0.00046 0.00027 -0.00181
I13 0.00137 -0.00025 -0.00028
I14 0.00048 -0.00022 -0.00013
I15 -0.00445 -0.01258 0.00105
I16 -0.00080 -0.00024 -0.00006
I17 0.00029 0.00040 0.00145
I18 -0.00011 0.00026 0.00005
I19 0.00048 0.00018 0.00020
I20 0.00145 0.00012 -0.00130
I21 -0.00760 -0.00456 -0.00241
I22 0.06293 0.05123 0.00640
I23 0.00036 -0.00047 0.00005
I24 -0.00040 0.00006 -0.00108

I22 moved by 0.00068 0.00040 0.01498
Fe1 -0.00151 -0.00011 -0.00087
Fe2 -0.00062 -0.00044 -0.00074
Fe3 0.00088 0.00016 -0.00057
Fe4 0.00020 0.00054 -0.00077
Ni1 -0.00027 0.00021 -0.00098
Ni2 -0.00033 0.00008 -0.00033
Ni3 0.00012 0.00029 0.00058
Ni4 -0.00043 -0.00024 -0.00113
Zn1 -0.00836 -0.00510 0.00477
Zn2 0.00083 0.00027 0.00679
Zn3 0.00148 0.00105 0.00171
Zn4 0.01760 0.01059 0.06323
I1 -0.00003 0.00049 0.00008
I2 -0.00093 -0.00008 0.00045
I3 0.00552 -0.00026 0.00254
I4 0.00041 0.00002 -0.00019
I5 -0.00061 -0.00015 0.00107
I6 0.00133 -0.00002 0.00124
I7 -0.00037 -0.00048 0.00089
I8 -0.00060 0.00545 0.00413
I9 -0.00493 -0.00265 0.00088
I10 -0.00311 -0.00206 -0.00338
I11 -0.00075 -0.00036 -0.00031
I12 0.00043 0.00034 -0.00146
I13 0.00126 -0.00027 -0.00029
I14 0.00050 -0.00025 0.00024
I15 0.00267 0.00488 0.00250
I16 -0.00076 -0.00024 0.00032
I17 0.00028 0.00039 0.00182
I18 -0.00015 0.00027 0.00025
I19 0.00045 0.00012 0.00060
I20 0.00426 -0.00313 0.00395
I21 0.00000 -0.00024 0.00085
I22 -0.01452 -0.00857 -0.08774
I23 0.00040 -0.00050 0.00046
I24 -0.00034 0.00000 -0.00060

I22 moved by -0.00068 -0.00040 -0.01498
Fe1 -0.00159 -0.00032 0.00039
Fe2 -0.00089 -0.00027 0.00060
Fe3 0.00074 0.00004 0.00079
Fe4 0.00073 0.00087 0.00052
Ni1 -0.00041 -0.00019 0.00023
Ni2 -0.00021 0.00019 0.00077
Ni3 0.00018 0.00030 0.00154
Ni4 -0.00053 -0.00011 0.00001
Zn1 0.01092 0.00620 -0.00958
Zn2 0.00165 0.00078 -0.00263
Zn3 0.00065 0.00056 -0.00621
Zn4 -0.01387 -0.00811 -0.05509
I1 -0.00005 0.00050 -0.00027
I2 -0.00089 -0.00009 -0.00014
I3 -0.00262 0.00198 0.00306
I4 0.00047 0.00003 -0.00069
I5 -0.00057 -0.00014 0.00053
I6 0.00109 -0.00016 -0.00013
I7 -0.00034 -0.00049 0.00034
I8 0.00389 -0.00343 -0.00942
I9 -0.00041 0.00001 0.00003
I10 -0.00175 -0.00128 0.00308
I11 -0.00076 -0.00046 -0.00103
I12 0.00051 0.00034 -0.00189
I13 0.00145 -0.00020 -0.00032
I14 0.00049 -0.00023 -0.00032
I15 0.00074 -0.00306 0.00312
I16 -0.00082 -0.00024 -0.00021
I17 0.00030 0.00040 0.00123
I18 -0.00010 0.00029 -0.00001
I19 0.00047 0.00014 -0.00005
I20 -0.00131 0.00479 -0.00943
I21 -0.00493 -0.00317 -0.00057
I22 0.00773 0.00491 0.08288
I23 0.00032 -0.00044 -0.00019
I24 -0.00031 0.00004 -0.00096

I23 moved by 0.01500 0.00001 0.00000
Fe1 -0.00188 -0.00020 -0.00026
Fe2 -0.00193 -0.00046 -0.00013
Fe3 0.00088 0.00011 0.00010
Fe4 0.00340 -0.00095 0.00024
Ni1 0.00993 0.00296 0.00690
Ni2 -0.00026 0.00014 0.00025
Ni3 0.01025 -0.00252 -0.00591
Ni4 -0.00046 -0.00020 -0.00060
Zn1 0.00117 0.00049 -0.00230
Zn2 0.00123 0.00056 0.00201
Zn3 0.00107 0.00080 -0.00222
Zn4 0.00125 0.00085 0.00207
I1 -0.00001 0.00051 -0.00010
I2 -0.00004 0.00047 -0.00104
I3 0.00144 0.00086 0.00277
I4 0.02049 0.00008 -0.00045
I5 -0.00129 -0.00008 0.00098
I6 0.00440 -0.00328 0.00703
I7 0.00052 -0.00111 0.00204
I8 0.00163 0.00098 -0.00278
I9 -0.00261 -0.00132 0.00044
I10 -0.00243 -0.00168 -0.00018
I11 0.00280 -0.00881 -0.00013
I12 0.00044 0.00030 -0.00162
I13 0.00132 -0.00021 -0.00035
I14 0.00042 -0.00025 -0.00007
I15 0.00169 0.00090 0.00278
I16 0.00277 0.00941 -0.00090
I17 0.00357 0.00373 -0.00490
I18 -0.00331 0.00019 0.00010
I19 0.00036 0.00007 0.00023
I20 0.00153 0.00079 -0.00273
I21 -0.00246 -0.00167 0.00012
I22 -0.00260 -0.00136 -0.00027
I23 -0.05297 -0.00012 -0.00035
I24 -0.00031 0.00002 -0.00077

I23 moved by -0.01500 -0.00001 0.00000
Fe1 -0.00122 -0.00021 -0.00022
Fe2 0.00043 -0.00025 0.00000
Fe3 0.00075 0.00009 0.00011
Fe4 -0.00245 0.00229 -0.00046
Ni1 -0.01142 -0.00341 -0.00832
Ni2 -0.00029 0.00012 0.00018
Ni3 -0.00915 0.00267 0.00735
Ni4 -0.00049 -0.00016 -0.00052
Zn1 0.00122 0.00050 -0.00230
Zn2 0.00125 0.00049 0.00216
Zn3 0.00107 0.00082 -0.00224
Zn4 0.00106 0.00079 0.00211
I1 -0.00006 0.00050 -0.00012
I2 -0.00179 -0.00064 0.00139
I3 0.00144 0.00086 0.00278
I4 -0.01961 -0.00006 -0.00052
I5 0.00011 -0.00023 0.00060
I6 -0.00197 0.00313 -0.00597
I7 -0.00124 0.00013 -0.00075
I8 0.00172 0.00095 -0.00269
I9 -0.00272 -0.00131 0.00045
I10 -0.00243 -0.00166 -0.00015
I11 -0.00431 0.00801 -0.00122
I12 0.00049 0.00037 -0.00172
I13 0.00140 -0.00026 -0.00027
I14 0.00058 -0.00024 -0.00003
I15 0.00170 0.00090 0.00279
I16 -0.00437 -0.00989 0.00098
I17 -0.00299 -0.00293 0.00791
I18 0.00306 0.00045 0.00028
I19 0.00057 0.00016 0.00034
I20 0.00137 0.00097 -0.00292
I21 -0.00246 -0.00173 0.00012
I22 -0.00261 -0.00136 -0.00035
I23 0.05370 0.00013 0.00199
I24 -0.00035 0.00002 -0.00077

I23 moved by 0.00723 0.01314 0.00000
Fe1 -0.00168 -0.00035 -0.00030
Fe2 -0.00145 -0.00123 -0.00015
Fe3 0.00084 0.00013 0.00011
Fe4 0.00107 0.01149 -0.00879
Ni1 0.00682 0.00737 0.00667
Ni2 -0.00027 0.00010 0.00021
Ni3 0.00257 0.00505 0.00137
Ni4 -0.00046 -0.00021 -0.00060
Zn1 0.00119 0.00050 -0.00232
Zn2 0.00131 0.00060 0.00204
Zn3 0.00105 0.00079 -0.00225
Zn4 0.00119 0.00078 0.00200
I1 -0.00003 0.00047 -0.00013
I2 -0.00015 0.00032 -0.00088
I3 0.00144 0.00086 0.00278
I4 0.01019 -0.00159 -0.00153
I5 -0.00086 -0.00081 0.00093
I6 -0.00064 -0.00228 -0.00012
I7 -0.00037 -0.00065 0.00073
I8 0.00166 0.00092 -0.00276
I9 -0.00265 -0.00134 0.00046
I10 -0.00242 -0.00166 -0.00011
I11 -0.00644 0.00686 -0.00003
I12 0.00043 0.00030 -0.00163
I13 0.00137 -0.00024 -0.00030
I14 0.00046 -0.00030 -0.00008
I15 0.00170 0.00090 0.00279
I16 0.00936 0.01807 0.00001
I17 0.00505 0.00150 -0.00517
I18 -0.00167 0.00541 0.00784
I19 0.00039 0.00094 0.00128
I20 0.00140 0.00100 -0.00275
I21 -0.00245 -0.00165 0.00013
I22 -0.00261 -0.00136 -0.00032
I23 -0.02501 -0.05076 0.00160
I24 -0.00032 0.00005 -0.00076

I23 moved by -0.00723 -0.01314 0.00000
Fe1 -0.00141 -0.00008 -0.00018
Fe2 -0.00006 0.00053 0.00003
Fe3 0.00078 0.00007 0.00010
Fe4 -0.00021 -0.00927 0.00792
Ni1 -0.00829 -0.00779 -0.00808
Ni2 -0.00027 0.00016 0.00022
Ni3 -0.00230 -0.00443 0.00075
Ni4 -0.00049 -0.00014 -0.00052
Zn1 0.00121 0.00049 -0.00229
Zn2 0.00118 0.00045 0.00212
Zn3 0.00109 0.00083 -0.00220
Zn4 0.00112 0.00087 0.00218
I1 -0.00004 0.00053 -0.00009
I2 -0.00168 -0.00048 0.00122
I3 0.00144 0.00085 0.00278
I4 -0.00929 0.00162 0.00060
I5 -0.00032 0.00054 0.00066
I6 0.00312 0.00208 0.00132
I7 -0.00037 -0.00030 0.00051
I8 0.00170 0.00100 -0.00271
I9 -0.00269 -0.00129 0.00043
I10 -0.00244 -0.00168 -0.00022
I11 0.00497 -0.00769 -0.00133
I12 0.00050 0.00037 -0.00172
I13 0.00135 -0.00023 -0.00032
I14 0.00054 -0.00018 -0.00002
I15 0.00169 0.00090 0.00277
I16 -0.01102 -0.01859 0.00004
I17 -0.00444 -0.00073 0.00817
I18 0.00144 -0.00486 -0.00764
I19 0.00054 -0.00068 -0.00067
I20 0.00150 0.00076 -0.00291
I21 -0.00247 -0.00175 0.00011
I22 -0.00260 -0.00137 -0.00030
I23 0.02658 0.04950 0.00005
I24 -0.00034 -0.00001 -0.00078

I23 moved by 0.00068 0.00040 0.01498
Fe1 -0.00154 -0.00016 -0.00069
Fe2 -0.00068 -0.00014 0.00280
Fe3 0.00087 0.00022 -0.00015
Fe4 0.00059 -0.01069 0.01217
Ni1 0.00836 0.00498 0.01482
Ni2 -0.00021 0.00011 0.00003
Ni3 -0.00652 0.00453 0.01467
Ni4 -0.00054 -0.00022 -0.00076
Zn1 0.00110 0.00044 -0.00278
Zn2 0.00152 0.00036 0.00153
Zn3 0.00097 0.00075 -0.00270
Zn4 0.00115 0.00115 0.00155
I1 -0.00004 0.00070 0.00011
I2 -0.00216 -0.00082 0.00183
I3 0.00152 0.00091 0.00296
I4 0.00139 -0.00128 -0.00352
I5 -0.00048 -0.00011 -0.00106
I6 0.00773 -0.00372 0.00897
I7 0.00106 -0.00138 0.00275
I8 0.00158 0.00090 -0.00269
I9 -0.00279 -0.00134 0.00072
I10 -0.00235 -0.00157 0.00016
I11 -0.00031 -0.00028 -0.00311
I12 0.00031 0.00024 -0.00145
I13 0.00151 -0.00031 -0.00011
I14 0.00049 -0.00026 -0.00016
I15 0.00178 0.00095 0.00298
I16 -0.00108 0.00127 -0.00288
I17 -0.00609 -0.00312 0.00954
I18 -0.00033 0.00920 0.01037
I19 0.00042 0.00146 0.00190
I20 0.00126 0.00075 -0.00230
I21 -0.00254 -0.00180 0.00040
I22 -0.00248 -0.00133 0.00001
I23 -0.00317 -0.00041 -0.06517
I24 -0.00033 0.00001 -0.00073

I23 moved by -0.00068 -0.00040 -0.01498
Fe1 -0.00156 -0.00027 0.00020
Fe2 -0.00082 -0.00056 -0.00291
Fe3 0.00076 -0.00002 0.00037
Fe4 0.00035 0.01260 -0.01256
Ni1 -0.00965 -0.00532 -0.01595
Ni2 -0.00033 0.00015 0.00040
Ni3 0.00727 -0.00420 -0.01284
Ni4 -0.00042 -0.00013 -0.00036
Zn1 0.00130 0.00055 -0.00183
Zn2 0.00096 0.00069 0.00262
Zn3 0.00116 0.00087 -0.00176
Zn4 0.00116 0.00048 0.00263
I1 -0.00004 0.00032 -0.00032
I2 0.00027 0.00063 -0.00143
I3 0.00136 0.00081 0.00259
I4 -0.00051 0.00132 0.00258
I5 -0.00070 -0.00016 0.00269
I6 -0.00545 0.00360 -0.00803
I7 -0.00175 0.00038 -0.00139
I8 0.00178 0.00102 -0.00276
I9 -0.00254 -0.00129 0.00017
I10 -0.00251 -0.00177 -0.00048
I11 -0.00118 -0.00050 0.00174
I12 0.00064 0.00043 -0.00191
I13 0.00123 -0.00016 -0.00052
I14 0.00052 -0.00024 0.00005
I15 0.00161 0.00085 0.00259
I16 -0.00053 -0.00171 0.00293
I17 0.00681 0.00397 -0.00666
I18 0.00009 -0.00887 -0.01035
I19 0.00051 -0.00115 -0.00124
I20 0.00164 0.00101 -0.00334
I21 -0.00238 -0.00160 -0.00014
I22 -0.00273 -0.00139 -0.00063
I23 0.00403 -0.00039 0.06670
I24 -0.00033 0.00004 -0.00082

I24 moved by 0.01500 0.00001 0.00000
Fe1 -0.00270 -0.00031 -0.00019
Fe2 -0.00055 -0.00034 -0.00007
Fe3 0.00375 -0.00133 -0.00027
Fe4 0.00028 0.00070 -0.00013
Ni1 -0.00035 0.00012 -0.00044
Ni2 0.00877 -0.00207 0.00619
Ni3 0.00015 0.00019 0.00112
Ni4 0.00992 0.00280 -0.00785
Zn1 0.00130 0.00036 -0.00227
Zn2 0.00129 0.00053 0.00212
Zn3 0.00101 0.00087 -0.00219
Zn4 0.00116 0.00084 0.00209
I1 0.02004 0.00055 -0.00010
I2 0.00238 0.00327 0.00650
I3 0.00133 0.00087 0.00285
I4 0.00047 0.00001 -0.00047
I5 -0.00057 -0.00015 0.00080
I6 0.00123 -0.00011 0.00051
I7 0.00287 -0.00364 -0.00575
I8 0.00168 0.00096 -0.00274
I9 -0.00270 -0.00131 0.00048
I10 -0.00241 -0.00166 -0.00021
I11 -0.00081 -0.00043 -0.00085
I12 0.00407 -0.00815 -0.00223
I13 0.00493 0.00941 0.00064
I14 -0.00018 -0.00016 -0.00021
I15 0.00247 0.00153 0.00423
I16 -0.00081 -0.00022 0.00023
I17 0.00029 0.00041 0.00159
I18 -0.00017 0.00028 0.00014
I19 -0.00259 0.00005 0.00038
I20 0.00145 0.00087 -0.00285
I21 -0.00246 -0.00172 0.00014
I22 -0.00253 -0.00131 -0.00034
I23 0.00039 -0.00047 0.00015
I24 -0.05240 -0.00125 -0.00101

I24 moved by -0.01500 -0.00001 0.00000
Fe1 -0.00040 -0.00011 -0.00028
Fe2 -0.00096 -0.00036 -0.00007
Fe3 -0.00213 0.00160 0.00052
Fe4 0.00065 0.00072 -0.00012
Ni1 -0.00033 -0.00010 -0.00031
Ni2 -0.01009 0.00277 -0.00641
Ni3 0.00015 0.00040 0.00098
Ni4 -0.01009 -0.00270 0.00608
Zn1 0.00110 0.00063 -0.00233
Zn2 0.00120 0.00052 0.00204
Zn3 0.00113 0.00075 -0.00227
Zn4 0.00116 0.00081 0.00210
I1 -0.02013 0.00048 -0.00017
I2 -0.00421 -0.00345 -0.00623
I3 0.00155 0.00085 0.00270
I4 0.00042 0.00003 -0.00046
I5 -0.00062 -0.00015 0.00079
I6 0.00121 -0.00007 0.00061
I7 -0.00359 0.00264 0.00695
I8 0.00168 0.00096 -0.00272
I9 -0.00263 -0.00132 0.00041
I10 -0.00246 -0.00168 -0.00011
I11 -0.00070 -0.00038 -0.00049
I12 -0.00313 0.00881 -0.00114
I13 -0.00220 -0.00987 -0.00127
I14 0.00117 -0.00032 0.00009
I15 0.00093 0.00029 0.00137
I16 -0.00079 -0.00026 -0.00014
I17 0.00029 0.00037 0.00148
I18 -0.00009 0.00028 0.00014
I19 0.00351 0.00013 0.00030
I20 0.00145 0.00089 -0.00281
I21 -0.00246 -0.00169 0.00010
I22 -0.00267 -0.00141 -0.00029
I23 0.00035 -0.00047 0.00014
I24 0.05177 0.00040 0.00079

I24 moved by 0.00723 0.01314 0.00000
Fe1 -0.00222 -0.00109 -0.00016
Fe2 -0.00066 -0.00019 -0.00004
Fe3 0.00146 0.00945 0.00777
Fe4 0.00039 0.00076 -0.00004
Ni1 -0.00026 -0.00005 -0.00042
Ni2 0.00233 0.00477 -0.00015
Ni3 0.00007 0.00013 0.00107
Ni4 0.00681 0.00727 -0.00763
Zn1 0.00120 0.00051 -0.00224
Zn2 0.00126 0.00052 0.00213
Zn3 0.00103 0.00088 -0.00218
Zn4 0.00116 0.00084 0.00212
I1 0.00974 -0.00111 0.00098
I2 0.00384 0.00110 0.00678
I3 0.00139 0.00075 0.00285
I4 0.00046 -0.00001 -0.00030
I5 -0.00058 -0.00012 0.00078
I6 0.00120 -0.00012 0.00056
I7 -0.00211 -0.00256 0.00131
I8 0.00168 0.00097 -0.00275
I9 -0.00267 -0.00132 0.00044
I10 -0.00238 -0.00163 -0.00022
I11 -0.00079 -0.00043 -0.00085
I12 -0.00529 0.00770 -0.00238
I13 0.01155 0.01808 -0.00026
I14 0.00024 -0.00091 -0.00017
I15 0.00255 0.00117 0.00408
I16 -0.00079 -0.00023 0.00003
I17 0.00031 0.00038 0.00158
I18 -0.00014 0.00030 0.00008
I19 -0.00104 0.00524 -0.00731
I20 0.00145 0.00088 -0.00286
I21 -0.00246 -0.00172 0.00014
I22 -0.00259 -0.00137 -0.00034
I23 0.00038 -0.00044 0.00013
I24 -0.02652 -0.04842 -0.00255

I24 moved by -0.00723 -0.01314 0.00000
Fe1 -0.00087 0.00066 -0.00031
Fe2 -0.00085 -0.00052 -0.00010
Fe3 0.00023 -0.01002 -0.00815
Fe4 0.00055 0.00066 -0.00021
Ni1 -0.00042 0.00007 -0.00033
Ni2 -0.00285 -0.00453 0.00059
Ni3 0.00023 0.00046 0.00103
Ni4 -0.00700 -0.00719 0.00588
Zn1 0.00120 0.00048 -0.00236
Zn2 0.00123 0.00053 0.00204
Zn3 0.00110 0.00074 -0.00228
Zn4 0.00115 0.00080 0.00206
I1 -0.00983 0.00212 -0.00121
I2 -0.00568 -0.00125 -0.00652
I3 0.00148 0.00097 0.00270
I4 0.00042 0.00006 -0.00062
I5 -0.00061 -0.00017 0.00081
I6 0.00123 -0.00006 0.00056
I7 0.00133 0.00162 0.00002
I8 0.00168 0.00095 -0.00272
I9 -0.00266 -0.00131 0.00044
I10 -0.00248 -0.00171 -0.00011
I11 -0.00071 -0.00039 -0.00048
I12 0.00618 -0.00701 -0.00098
I13 -0.00877 -0.01853 -0.00042
I14 0.00076 0.00041 0.00006
I15 0.00085 0.00062 0.00151
I16 -0.00079 -0.00025 0.00008
I17 0.00027 0.00040 0.00149
I18 -0.00011 0.00026 0.00020
I19 0.00193 -0.00497 0.00782
I20 0.00145 0.00088 -0.00280
I21 -0.00246 -0.00169 0.00011
I22 -0.00262 -0.00135 -0.00028
I23 0.00036 -0.00050 0.00015
I24 0.02509 0.04876 0.00232

I24 moved by 0.00068 0.00040 0.01498
Fe1 -0.00175 -0.00049 0.00274
Fe2 -0.00076 -0.00036 -0.00046
Fe3 0.00084 0.01145 0.01285
Fe4 0.00042 0.00066 -0.00048
Ni1 -0.00030 0.00003 -0.00070
Ni2 0.00683 -0.00385 0.01415
Ni3 0.00012 0.00029 0.00074
Ni4 -0.00740 -0.00408 0.01345
Zn1 0.00148 0.00018 -0.00265
Zn2 0.00125 0.00056 0.00158
Zn3 0.00091 0.00122 -0.00257
Zn4 0.00120 0.00082 0.00159
I1 0.00075 0.00171 -0.00323
I2 0.00601 0.00374 0.00892
I3 0.00146 0.00086 0.00268
I4 0.00045 0.00000 -0.00024
I5 -0.00059 -0.00013 0.00093
I6 0.00120 -0.00008 0.00075
I7 -0.00670 0.00280 0.00846
I8 0.00160 0.00092 -0.00254
I9 -0.00279 -0.00133 0.00070
I10 -0.00212 -0.00168 0.00003
I11 -0.00073 -0.00038 -0.00047
I12 -0.00016 0.00015 -0.00450
I13 0.00242 -0.00016 -0.00327
I14 0.00028 -0.00031 -0.00192
I15 0.00317 0.00169 0.00499
I16 -0.00081 -0.00023 0.00027
I17 0.00034 0.00040 0.00173
I18 -0.00013 0.00026 0.00031
I19 0.00042 -0.00835 0.00983
I20 0.00137 0.00083 -0.00258
I21 -0.00254 -0.00181 0.00039
I22 -0.00248 -0.00108 -0.00014
I23 0.00037 -0.00046 0.00019
I24 -0.00359 -0.00379 -0.06152

I24 moved by -0.00068 -0.00040 -0.01498
Fe1 -0.00135 0.00006 -0.00320
Fe2 -0.00074 -0.00034 0.00032
Fe3 0.00078 -0.01183 -0.01284
Fe4 0.00051 0.00076 0.00021
Ni1 -0.00038 -0.00001 -0.00005
Ni2 -0.00790 0.00441 -0.01407
Ni3 0.00018 0.00031 0.00136
Ni4 0.00688 0.00398 -0.01481
Zn1 0.00093 0.00080 -0.00196
Zn2 0.00123 0.00049 0.00258
Zn3 0.00122 0.00042 -0.00188
Zn4 0.00112 0.00082 0.00259
I1 -0.00081 -0.00069 0.00298
I2 -0.00801 -0.00399 -0.00883
I3 0.00141 0.00085 0.00287
I4 0.00043 0.00005 -0.00067
I5 -0.00060 -0.00015 0.00067
I6 0.00124 -0.00010 0.00039
I7 0.00611 -0.00383 -0.00736
I8 0.00175 0.00101 -0.00292
I9 -0.00254 -0.00130 0.00019
I10 -0.00274 -0.00166 -0.00034
I11 -0.00079 -0.00043 -0.00087
I12 0.00109 0.00048 0.00110
I13 0.00033 -0.00033 0.00259
I14 0.00072 -0.00019 0.00183
I15 0.00028 0.00014 0.00066
I16 -0.00079 -0.00026 -0.00017
I17 0.00026 0.00037 0.00135
I18 -0.00013 0.00031 -0.00003
I19 0.00051 0.00880 -0.00946
I20 0.00153 0.00093 -0.00306
I21 -0.00238 -0.00160 -0.00014
I22 -0.00273 -0.00163 -0.00047
I23 0.00037 -0.00048 0.00010
I24 0.00300 0.00383 0.06138
```

### The modes' shifts

Each relaxed mode's eigenvector was applied to the two cells' dynamical matrices, which gives its frequency in each to first order and keeps the modes paired. The bulk modulus from the two cells is 0.2856/0.02400 = 11.9 GPa. For the highest mode the slope is (210.97 − 209.08)/0.2856 = 6.63 cm⁻¹ per GPa, and its Grüneisen parameter, the modulus times the slope over the frequency, is 11.9 × 6.63/210.0 = 0.38. An error bar is half the difference between the slopes from squeezing and from stretching, so it holds both the noise and the curvature.

| cm⁻¹ | Symmetry | Squeezed | Stretched | Slope (cm⁻¹ per GPa) | Grüneisen parameter | Kinetic energy and motion |
| --- | --- | --- | --- | --- | --- | --- |
| 10.24 | A | 11.07 | 9.50 | 5.49 ± 0.19 | 6.38 | I 80% |
| 13.39 | A | 14.09 | 12.75 | 4.69 ± 0.08 | 4.17 | I 81% |
| 14.29 | A | 15.12 | 13.52 | 5.60 ± 0.08 | 4.66 | I 81% |
| 14.70 | A | 15.41 | 14.03 | 4.81 ± 0.02 | 3.89 | I 81% |
| 25.08 | A | 26.31 | 24.03 | 7.99 ± 0.45 | 3.79 | I 82% |
| 25.42 | A | 27.34 | 23.71 | 12.72 ± 0.43 | 5.95 | I 79%, Zn 15% |
| 32.53 | A | 33.27 | 31.83 | 5.06 ± 0.03 | 1.85 | I 86% |
| 37.66 | A | 38.30 | 37.12 | 4.14 ± 0.26 | 1.31 | I 75%, Zn 25% |
| 41.57 | A | 42.91 | 40.39 | 8.81 ± 0.37 | 2.52 | I 84% |
| 41.66 | A | 41.94 | 41.43 | 1.82 ± 0.17 | 0.52 | I 91% |
| 43.80 | A | 44.47 | 43.21 | 4.42 ± 0.15 | 1.20 | I 98% |
| 43.92 | A | 44.65 | 43.27 | 4.83 ± 0.17 | 1.31 | I 97% |
| 46.27 | A | 46.46 | 46.18 | 1.01 ± 0.36 | 0.26 | I 66%, Zn 34% |
| 46.28 | A | 46.46 | 46.21 | 0.89 ± 0.37 | 0.23 | I 66%, Zn 34% |
| 46.88 | A | 47.61 | 46.23 | 4.84 ± 0.19 | 1.23 | I 79%, Zn 21% |
| 58.89 | A | 59.04 | 58.78 | 0.89 ± 0.16 | 0.18 | I 70%, Zn 30% |
| 58.90 | A | 59.05 | 58.79 | 0.90 ± 0.16 | 0.18 | I 70%, Zn 30% |
| 62.96 | A | 63.40 | 62.55 | 2.98 ± 0.10 | 0.56 | I 88% |
| 63.09 | A | 63.57 | 62.66 | 3.20 ± 0.11 | 0.60 | I 87% |
| 63.93 | A | 64.39 | 63.45 | 3.29 ± 0.19 | 0.61 | I 98% |
| 64.67 | A | 65.04 | 64.31 | 2.57 ± 0.01 | 0.47 | I 96% |
| 64.85 | A | 65.19 | 64.45 | 2.56 ± 0.28 | 0.47 | I 97% |
| 65.03 | A | 65.45 | 64.60 | 2.98 ± 0.11 | 0.55 | I 97% |
| 66.12 | A | 66.29 | 65.95 | 1.19 ± 0.03 | 0.21 | I 85% |
| 66.28 | A | 66.69 | 65.84 | 2.99 ± 0.20 | 0.54 | I 94% |
| 66.72 | A | 67.04 | 66.40 | 2.23 ± 0.07 | 0.40 | I 86% |
| 67.22 | A | 67.58 | 66.85 | 2.56 ± 0.06 | 0.45 | I 88% |
| 67.55 | A | 67.71 | 67.39 | 1.14 ± 0.02 | 0.20 | I 81% |
| 68.08 | A | 68.54 | 67.68 | 3.03 ± 0.11 | 0.53 | I 77% |
| 68.38 | A | 68.76 | 68.03 | 2.53 ± 0.01 | 0.44 | I 81% |
| 68.82 | A | 69.15 | 68.52 | 2.23 ± 0.03 | 0.39 | I 79% |
| 69.20 | A | 69.44 | 68.96 | 1.68 ± 0.03 | 0.29 | I 82% |
| 69.40 | A | 69.74 | 69.05 | 2.41 ± 0.06 | 0.41 | I 79%, Fe 18% |
| 69.66 | A | 70.07 | 69.27 | 2.82 ± 0.04 | 0.48 | I 83% |
| 69.85 | A | 70.27 | 69.45 | 2.86 ± 0.05 | 0.49 | I 84% |
| 70.18 | A | 70.79 | 69.64 | 4.03 ± 0.13 | 0.68 | I 79% |
| 70.29 | A | 70.69 | 69.90 | 2.76 ± 0.06 | 0.47 | I 85% |
| 70.89 | A | 71.28 | 70.49 | 2.77 ± 0.12 | 0.46 | I 86% |
| 71.04 | A | 71.50 | 70.58 | 3.21 ± 0.10 | 0.54 | I 86% |
| 71.82 | A | 72.47 | 71.18 | 4.51 ± 0.09 | 0.75 | I 93% |
| 72.07 | A | 72.70 | 71.44 | 4.42 ± 0.16 | 0.73 | I 92% |
| 72.37 | A | 72.97 | 71.77 | 4.20 ± 0.09 | 0.69 | I 93% |
| 75.93 | A | 76.51 | 75.44 | 3.73 ± 0.18 | 0.58 | I 82%, Zn 18% |
| 78.92 | A | 79.66 | 78.20 | 5.10 ± 0.06 | 0.77 | I 99% |
| 80.24 | A | 81.07 | 79.42 | 5.78 ± 0.09 | 0.86 | I 99% |
| 80.50 | A | 81.17 | 79.79 | 4.82 ± 0.26 | 0.71 | I 99% |
| 81.86 | A | 82.64 | 81.06 | 5.56 ± 0.21 | 0.81 | I 99% |
| 84.72 | A | 85.53 | 83.95 | 5.56 ± 0.02 | 0.78 | I 91% |
| 84.78 | A | 85.62 | 83.99 | 5.69 ± 0.03 | 0.80 | I 91% |
| 85.99 | A | 86.74 | 85.25 | 5.21 ± 0.13 | 0.72 | I 99% |
| 87.62 | A | 88.48 | 86.77 | 6.02 ± 0.10 | 0.82 | I 99% |
| 99.26 | A | 99.56 | 98.99 | 2.03 ± 0.03 | 0.24 | I 76% |
| 99.99 | A | 100.36 | 99.65 | 2.47 ± 0.03 | 0.29 | I 76% |
| 100.59 | A | 100.91 | 100.30 | 2.11 ± 0.03 | 0.25 | I 75%, Fe 18% |
| 101.24 | A | 101.61 | 100.89 | 2.54 ± 0.04 | 0.30 | I 75%, Fe 18% |
| 102.55 | A | 102.87 | 102.25 | 2.15 ± 0.04 | 0.25 | I 77% |
| 103.12 | A | 103.50 | 102.78 | 2.53 ± 0.04 | 0.29 | I 78% |
| 116.27 | A | 116.84 | 115.68 | 4.06 ± 0.18 | 0.42 | I 100% |
| 116.47 | A | 116.95 | 115.98 | 3.39 ± 0.09 | 0.35 | I 100% |
| 116.97 | A | 117.56 | 116.37 | 4.16 ± 0.12 | 0.42 | I 100% |
| 117.20 | A | 118.30 | 116.08 | 7.77 ± 0.27 | 0.79 | I 100% |
| 118.78 | A | 119.51 | 117.97 | 5.38 ± 0.38 | 0.54 | I 99% |
| 120.24 | A | 120.83 | 119.67 | 4.06 ± 0.10 | 0.40 | I 99% |
| 121.04 | A | 121.82 | 120.30 | 5.30 ± 0.02 | 0.52 | I 99% |
| 122.40 | A | 122.99 | 121.82 | 4.10 ± 0.11 | 0.40 | I 98% |
| 122.78 | A | 123.34 | 122.20 | 3.99 ± 0.12 | 0.39 | I 98% |
| 124.37 | A | 125.38 | 123.37 | 7.05 ± 0.18 | 0.67 | Ni 40%, Fe 32%, I 28%; stretches Ni–I |
| 125.60 | A | 126.71 | 124.48 | 7.81 ± 0.19 | 0.74 | Ni 37%, Fe 35%, I 28%; stretches Ni–I |
| 128.51 | A | 129.65 | 127.37 | 7.96 ± 0.20 | 0.74 | Ni 45%, Fe 30%, I 25%; stretches Ni–I |
| 129.66 | A | 130.88 | 128.44 | 8.53 ± 0.21 | 0.78 | Ni 45%, Fe 30%, I 25%; stretches Ni–I |
| 131.10 | A | 131.70 | 130.45 | 4.36 ± 0.29 | 0.40 | I 96% |
| 131.77 | A | 132.37 | 131.14 | 4.28 ± 0.20 | 0.39 | I 85% |
| 131.80 | A | 132.38 | 131.19 | 4.16 ± 0.21 | 0.38 | I 94% |
| 132.01 | A | 132.77 | 131.25 | 5.30 ± 0.16 | 0.48 | I 37%, Fe 34%, Ni 28%; stretches Ni–I |
| 132.36 | A | 133.22 | 131.51 | 5.99 ± 0.16 | 0.54 | Fe 39%, Ni 31%, I 30%; stretches Ni–I |
| 133.26 | A | 134.04 | 132.48 | 5.48 ± 0.14 | 0.49 | Ni 72%, I 25%; stretches Ni–I |
| 133.61 | A | 134.39 | 132.82 | 5.50 ± 0.14 | 0.49 | Ni 61%, I 25%; stretches Ni–I |
| 133.98 | A | 134.98 | 132.99 | 6.96 ± 0.18 | 0.62 | Ni 42%, Fe 35%, I 23%; stretches Ni–I |
| 134.22 | A | 135.29 | 133.16 | 7.48 ± 0.19 | 0.66 | Fe 40%, Ni 35%, I 24%; stretches Ni–I |
| 137.50 | A | 138.61 | 136.39 | 7.79 ± 0.19 | 0.67 | Ni 39%, Fe 32%, I 29%; stretches Ni–I |
| 138.19 | A | 139.35 | 137.03 | 8.10 ± 0.20 | 0.70 | Ni 40%, Fe 31%, I 29%; stretches Ni–I |
| 139.14 | A | 140.38 | 137.91 | 8.63 ± 0.22 | 0.74 | Ni 61%, I 25%; stretches Ni–I |
| 139.75 | A | 141.02 | 138.48 | 8.87 ± 0.23 | 0.76 | Ni 61%, I 26%; stretches Ni–I |
| 141.07 | A | 142.23 | 139.90 | 8.17 ± 0.21 | 0.69 | Fe 55%, I 30%, Ni 15% |
| 141.53 | A | 142.70 | 140.36 | 8.18 ± 0.21 | 0.69 | Fe 54%, I 32% |
| 153.36 | A | 154.44 | 152.17 | 7.94 ± 0.60 | 0.62 | Zn 61%, I 39%; stretches Zn–I |
| 154.01 | A | 155.19 | 152.73 | 8.61 ± 0.61 | 0.67 | Zn 60%, I 40%; stretches Zn–I |
| 167.86 | A | 168.38 | 167.14 | 4.34 ± 0.81 | 0.31 | Zn 58%, I 42%; stretches Zn–I |
| 167.89 | A | 168.41 | 167.16 | 4.37 ± 0.81 | 0.31 | Zn 58%, I 42%; stretches Zn–I |
| 174.27 | A | 174.89 | 173.60 | 4.51 ± 0.30 | 0.31 | Ni 40%, Zn 23%, Fe 21%; stretches Ni–I |
| 175.28 | A | 175.95 | 174.54 | 4.95 ± 0.35 | 0.34 | Zn 49%, I 21%, Ni 20%; stretches Zn–I |
| 175.78 | A | 177.36 | 173.86 | 12.25 ± 1.46 | 0.83 | Zn 58%, I 33%; stretches Zn–I |
| 176.37 | A | 177.16 | 175.51 | 5.78 ± 0.39 | 0.39 | Zn 51%, I 21%, Ni 16%; stretches Zn–I |
| 177.30 | A | 178.02 | 176.56 | 5.11 ± 0.22 | 0.34 | Ni 40%, Zn 23%, Fe 23%; stretches Ni–I |
| 179.87 | A | 180.53 | 179.20 | 4.66 ± 0.16 | 0.31 | Ni 42%, Fe 35%; stretches Ni–I |
| 180.22 | A | 180.87 | 179.53 | 4.67 ± 0.24 | 0.31 | Ni 43%, Fe 28%, I 16%; stretches Ni–I |
| 184.29 | A | 184.87 | 183.64 | 4.33 ± 0.38 | 0.28 | Fe 43%, Zn 24%, I 18% |
| 184.60 | A | 185.25 | 183.87 | 4.84 ± 0.39 | 0.31 | Fe 42%, Zn 23%, I 18% |
| 185.79 | A | 186.50 | 185.03 | 5.14 ± 0.30 | 0.33 | Fe 49%, Ni 22%, I 17% |
| 187.78 | A | 187.21 | 188.31 | -3.84 ± 0.02 | -0.24 | Zn 70%, I 27%; stretches Zn–I |
| 192.45 | A | 193.31 | 191.53 | 6.25 ± 0.34 | 0.39 | Fe 52%, I 19% |
| 194.39 | A | 195.73 | 192.92 | 9.82 ± 0.75 | 0.60 | Zn 71%, I 27%; stretches Zn–I |
| 194.47 | A | 195.81 | 193.00 | 9.84 ± 0.73 | 0.60 | Zn 69%, I 27%; stretches Zn–I |
| 196.74 | A | 197.40 | 196.09 | 4.59 ± 0.10 | 0.28 | Fe 57%, Ni 23%, I 19% |
| 210.02 | A | 210.97 | 209.08 | 6.63 ± 0.11 | 0.38 | Zn 72%, I 23%; stretches Zn–I |

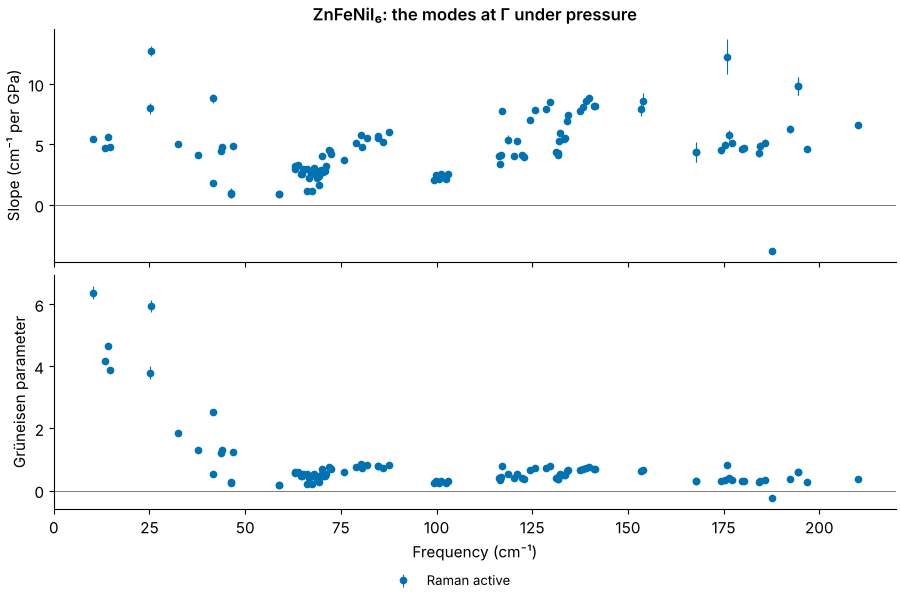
The slope with pressure (top) and the Grüneisen parameter (bottom) of each mode at Γ of ordering F3-15 (P1). An error bar is half the difference between the slopes from squeezing and from stretching.

The error bars are numerical, and rounded up. They leave out the functional's own error, which is usually the larger, and all effects of temperature.

### Ordering F3-7 (Cm)

It stands for 23% of the polymorph at 300 K. Its modes are its own, so what follows isn't averaged with other orderings.

The modes are from r²SCAN+rVV10 with a Hubbard U of 3.44 eV on Fe and 4.02 eV on Ni, in our DFT code. The log of the vibrations tells of the spins and the U.

Pressure shortens bonds and usually raises their frequencies, and a mode that falls instead may point to a coming distortion. The elastic constants and the atoms' shifts under strain, from strained cells, gave the cell and the atoms for a small pressure of each sign. Each of those cells then had its force constants calculated as the relaxed one had, by displacements of 0.015 Å in r²SCAN+rVV10 with a Hubbard U of 3.44 eV on Fe and 4.02 eV on Ni, in our DFT code.

### The squeezed cell

Its vectors, as rows in Å, are:

```
 6.9238  -4.0821  -0.0056
 6.9238   4.0821  -0.0056
-1.2576   0.0000  21.1915
```

It returned this stress in GPa, positive in tension:

```
-0.1461   0.0000   0.0002
 0.0000  -0.1495   0.0000
 0.0002   0.0000  -0.1530
```

So its pressure is +0.1474 GPa from the relaxed cell's 0.0021, at a volume -1.20% from it. The largest force left on an atom is 2.7 meV/Å. Its displaced cells returned these forces in eV/Å, with the shifts in Å:

```
at rest
Fe1 -0.00009 0.00000 0.00067
Fe2 0.00039 0.00046 -0.00025
Fe3 -0.00018 0.00000 -0.00041
Fe4 0.00039 -0.00046 -0.00025
Ni1 0.00095 0.00000 -0.00017
Ni2 -0.00014 0.00027 -0.00002
Ni3 0.00008 0.00000 0.00013
Ni4 -0.00014 -0.00027 -0.00002
Zn1 -0.00077 -0.00020 -0.00064
Zn2 -0.00072 -0.00028 0.00067
Zn3 -0.00077 0.00020 -0.00064
Zn4 -0.00072 0.00028 0.00067
I1 -0.00100 -0.00012 -0.00011
I2 -0.00007 0.00000 0.00046
I3 -0.00184 0.00000 0.00185
I4 0.00007 -0.00048 -0.00054
I5 -0.00001 0.00000 0.00071
I6 -0.00041 0.00003 0.00078
I7 -0.00024 0.00022 0.00006
I8 -0.00113 0.00000 -0.00165
I9 0.00214 -0.00056 -0.00120
I10 0.00252 0.00013 0.00104
I11 0.00035 0.00000 -0.00090
I12 0.00025 0.00000 -0.00047
I13 -0.00100 0.00012 -0.00011
I14 0.00108 0.00000 0.00099
I15 -0.00159 0.00000 0.00147
I16 0.00007 0.00048 -0.00054
I17 0.00017 0.00000 0.00141
I18 -0.00041 -0.00003 0.00078
I19 -0.00024 -0.00022 0.00006
I20 -0.00178 0.00000 -0.00199
I21 0.00214 0.00056 -0.00120
I22 0.00252 -0.00013 0.00104
I23 0.00025 0.00000 -0.00031
I24 -0.00013 0.00000 -0.00135

Fe1 moved by 0.01292 -0.00762 -0.00001
Fe1 -0.05643 0.03239 0.00571
Fe2 0.00007 0.00063 -0.00028
Fe3 0.00014 -0.00014 -0.00041
Fe4 0.00028 -0.00067 -0.00008
Ni1 0.00111 0.00016 -0.00044
Ni2 0.01320 -0.00768 0.00054
Ni3 -0.00333 -0.00742 -0.00399
Ni4 0.00433 0.00766 0.00640
Zn1 -0.00093 -0.00023 -0.00088
Zn2 -0.00020 -0.00069 0.00073
Zn3 -0.00089 0.00022 -0.00066
Zn4 -0.00057 0.00069 0.00096
I1 -0.00108 -0.00022 -0.00007
I2 -0.00006 0.00000 0.00041
I3 -0.00183 0.00004 0.00189
I4 0.00583 -0.01047 0.01047
I5 0.01477 -0.00090 -0.01405
I6 0.00155 -0.00214 0.00087
I7 -0.00029 0.00033 0.00011
I8 -0.00136 -0.00008 -0.00173
I9 0.00215 -0.00041 -0.00107
I10 0.00250 0.00019 0.00090
I11 -0.00063 0.00044 -0.00103
I12 0.00044 -0.00010 -0.00043
I13 -0.00118 0.00022 -0.00010
I14 0.00120 0.00008 0.00064
I15 -0.00158 -0.00004 0.00157
I16 0.00197 -0.00181 -0.00062
I17 -0.00078 0.00045 0.00126
I18 0.00513 -0.00974 0.01143
I19 -0.00022 -0.00037 0.00037
I20 -0.00197 0.00022 -0.00244
I21 0.00221 0.00042 -0.00116
I22 0.00254 -0.00018 0.00103
I23 0.01406 -0.00094 -0.01447
I24 -0.00017 0.00008 -0.00137

Fe1 moved by -0.01292 0.00762 0.00001
Fe1 0.05626 -0.03241 -0.00437
Fe2 0.00070 0.00030 -0.00022
Fe3 -0.00050 0.00014 -0.00041
Fe4 0.00050 -0.00026 -0.00041
Ni1 0.00078 -0.00016 0.00010
Ni2 -0.01348 0.00821 -0.00059
Ni3 0.00350 0.00742 0.00425
Ni4 -0.00461 -0.00819 -0.00645
Zn1 -0.00061 -0.00019 -0.00040
Zn2 -0.00124 0.00013 0.00062
Zn3 -0.00065 0.00019 -0.00063
Zn4 -0.00087 -0.00013 0.00039
I1 -0.00088 0.00000 -0.00017
I2 -0.00008 -0.00001 0.00056
I3 -0.00185 -0.00003 0.00182
I4 -0.00535 0.00875 -0.01092
I5 -0.01387 0.00099 0.01471
I6 -0.00233 0.00231 0.00077
I7 -0.00021 0.00012 0.00003
I8 -0.00090 0.00008 -0.00157
I9 0.00213 -0.00070 -0.00133
I10 0.00253 0.00007 0.00118
I11 0.00133 -0.00045 -0.00077
I12 0.00006 0.00010 -0.00057
I13 -0.00080 0.00001 -0.00013
I14 0.00090 -0.00006 0.00129
I15 -0.00159 0.00004 0.00137
I16 -0.00186 0.00266 -0.00055
I17 0.00112 -0.00044 0.00156
I18 -0.00630 0.01046 -0.01054
I19 -0.00029 -0.00008 -0.00023
I20 -0.00159 -0.00023 -0.00154
I21 0.00207 0.00069 -0.00124
I22 0.00249 -0.00008 0.00104
I23 -0.01447 0.00084 0.01461
I24 -0.00003 -0.00009 -0.00128

Fe1 moved by -0.00089 0.00000 0.01497
Fe1 0.00959 0.00000 -0.05866
Fe2 0.00038 0.00035 0.00057
Fe3 -0.00013 0.00000 0.00033
Fe4 0.00038 -0.00035 0.00057
Ni1 0.00104 0.00000 0.00063
Ni2 0.00248 0.00742 -0.01124
Ni3 -0.00507 0.00000 -0.00806
Ni4 0.00248 -0.00742 -0.01124
Zn1 -0.00094 -0.00019 0.00039
Zn2 -0.00051 0.00008 0.00176
Zn3 -0.00094 0.00019 0.00039
Zn4 -0.00051 -0.00008 0.00176
I1 -0.00104 -0.00002 -0.00049
I2 -0.00010 0.00000 0.00002
I3 -0.00163 0.00000 0.00146
I4 0.00476 -0.00940 0.01183
I5 -0.01390 0.00000 0.01784
I6 0.00417 0.00865 0.01298
I7 -0.00021 0.00021 -0.00013
I8 -0.00144 0.00000 -0.00184
I9 0.00193 -0.00069 -0.00180
I10 0.00275 0.00008 0.00040
I11 0.00052 0.00000 0.00156
I12 0.00021 0.00000 -0.00091
I13 -0.00104 0.00002 -0.00049
I14 0.00104 0.00000 0.00076
I15 -0.00139 0.00000 0.00102
I16 0.00476 0.00940 0.01183
I17 0.00031 0.00000 0.00397
I18 0.00417 -0.00865 0.01298
I19 -0.00021 -0.00021 -0.00013
I20 -0.00197 0.00000 -0.00225
I21 0.00193 0.00069 -0.00180
I22 0.00275 -0.00008 0.00040
I23 -0.01453 0.00000 0.01733
I24 -0.00009 0.00000 -0.00175

Fe1 moved by 0.00089 0.00000 -0.01497
Fe1 -0.00975 0.00000 0.05997
Fe2 0.00039 0.00057 -0.00107
Fe3 -0.00023 0.00000 -0.00115
Fe4 0.00039 -0.00057 -0.00107
Ni1 0.00086 0.00000 -0.00097
Ni2 -0.00276 -0.00689 0.01119
Ni3 0.00524 0.00000 0.00833
Ni4 -0.00276 0.00689 0.01119
Zn1 -0.00060 -0.00022 -0.00167
Zn2 -0.00093 -0.00064 -0.00042
Zn3 -0.00060 0.00022 -0.00167
Zn4 -0.00093 0.00064 -0.00042
I1 -0.00096 -0.00022 0.00027
I2 -0.00004 0.00000 0.00089
I3 -0.00204 0.00000 0.00224
I4 -0.00440 0.00806 -0.01275
I5 0.01465 0.00000 -0.01678
I6 -0.00521 -0.00897 -0.01159
I7 -0.00026 0.00023 0.00025
I8 -0.00082 0.00000 -0.00146
I9 0.00236 -0.00042 -0.00060
I10 0.00228 0.00018 0.00168
I11 0.00018 0.00000 -0.00338
I12 0.00030 0.00000 -0.00003
I13 -0.00096 0.00022 0.00027
I14 0.00111 0.00000 0.00122
I15 -0.00178 0.00000 0.00192
I16 -0.00440 -0.00806 -0.01275
I17 0.00003 0.00000 -0.00114
I18 -0.00521 0.00897 -0.01159
I19 -0.00026 -0.00023 0.00025
I20 -0.00159 0.00000 -0.00174
I21 0.00236 0.00042 -0.00060
I22 0.00228 -0.00018 0.00168
I23 0.01425 0.00000 -0.01757
I24 -0.00017 0.00000 -0.00094

Fe2 moved by 0.01292 -0.00762 -0.00001
Fe1 -0.00041 0.00016 0.00071
Fe2 -0.05782 0.02854 -0.00891
Fe3 0.01544 -0.00905 0.00000
Fe4 -0.00318 -0.00827 0.00419
Ni1 0.00560 0.00816 -0.00660
Ni2 0.00019 0.00010 0.00002
Ni3 -0.00002 -0.00027 0.00008
Ni4 0.00003 -0.00006 0.00014
Zn1 -0.00139 0.00029 -0.00046
Zn2 -0.00056 -0.00030 0.00076
Zn3 -0.00094 -0.00022 -0.00021
Zn4 -0.00055 0.00030 0.00054
I1 0.01455 -0.00042 0.01560
I2 0.00236 -0.00207 0.00045
I3 -0.00145 -0.00032 0.00141
I4 0.00005 -0.00045 -0.00050
I5 -0.00002 0.00003 0.00086
I6 -0.00042 0.00004 0.00076
I7 -0.00124 0.00083 -0.00003
I8 -0.00116 -0.00004 -0.00164
I9 0.00212 -0.00062 -0.00145
I10 0.00248 0.00026 0.00099
I11 0.00037 -0.00002 -0.00094
I12 0.00268 -0.00201 -0.00050
I13 -0.00203 0.00074 -0.00023
I14 0.00572 -0.00860 -0.00954
I15 -0.00136 0.00012 0.00141
I16 -0.00023 0.00069 -0.00057
I17 0.00018 -0.00001 0.00139
I18 -0.00044 -0.00004 0.00058
I19 0.01454 -0.00080 0.01486
I20 -0.00181 0.00005 -0.00194
I21 0.00209 0.00060 -0.00126
I22 0.00255 -0.00028 0.00110
I23 0.00025 -0.00001 -0.00040
I24 0.00382 -0.00703 -0.01063

Fe2 moved by -0.01292 0.00762 0.00001
Fe1 0.00023 -0.00015 0.00064
Fe2 0.05858 -0.02759 0.00844
Fe3 -0.01580 0.00905 -0.00081
Fe4 0.00395 0.00735 -0.00468
Ni1 -0.00371 -0.00816 0.00626
Ni2 -0.00047 0.00043 -0.00007
Ni3 0.00019 0.00026 0.00018
Ni4 -0.00031 -0.00046 -0.00019
Zn1 -0.00015 -0.00069 -0.00082
Zn2 -0.00088 -0.00026 0.00059
Zn3 -0.00060 0.00063 -0.00107
Zn4 -0.00089 0.00025 0.00081
I1 -0.01560 0.00030 -0.01503
I2 -0.00255 0.00196 0.00054
I3 -0.00222 0.00032 0.00229
I4 0.00009 -0.00051 -0.00059
I5 0.00000 -0.00003 0.00057
I6 -0.00041 0.00002 0.00079
I7 0.00076 -0.00040 0.00015
I8 -0.00110 0.00004 -0.00166
I9 0.00216 -0.00049 -0.00095
I10 0.00255 -0.00001 0.00108
I11 0.00033 0.00002 -0.00085
I12 -0.00213 0.00212 -0.00052
I13 0.00004 -0.00050 0.00001
I14 -0.00324 0.00792 0.01090
I15 -0.00182 -0.00012 0.00153
I16 0.00038 0.00027 -0.00053
I17 0.00015 0.00001 0.00143
I18 -0.00038 -0.00002 0.00097
I19 -0.01596 0.00025 -0.01552
I20 -0.00176 -0.00005 -0.00204
I21 0.00219 0.00051 -0.00114
I22 0.00248 0.00003 0.00097
I23 0.00025 0.00001 -0.00022
I24 -0.00438 0.00767 0.00853

Fe2 moved by 0.01292 0.00762 -0.00001
Fe1 -0.00019 0.00020 0.00060
Fe2 -0.06009 -0.03146 -0.00767
Fe3 0.00499 -0.00866 -0.00746
Fe4 -0.00296 0.00697 0.00397
Ni1 0.01451 0.00823 -0.00083
Ni2 0.00017 0.00045 0.00002
Ni3 -0.00024 -0.00023 0.00018
Ni4 -0.00001 -0.00046 0.00014
Zn1 -0.00138 -0.00059 -0.00044
Zn2 -0.00057 -0.00025 0.00077
Zn3 -0.00094 0.00054 -0.00020
Zn4 -0.00055 0.00025 0.00057
I1 0.01522 0.00119 0.01625
I2 0.00637 0.01014 -0.01093
I3 -0.00160 -0.00018 0.00170
I4 0.00008 -0.00049 -0.00050
I5 0.00000 0.00001 0.00069
I6 -0.00041 0.00004 0.00076
I7 -0.00113 -0.00028 0.00013
I8 -0.00116 -0.00004 -0.00161
I9 0.00212 -0.00051 -0.00146
I10 0.00249 0.00000 0.00097
I11 0.00037 -0.00002 -0.00101
I12 0.00615 0.00888 -0.01101
I13 -0.00193 -0.00038 -0.00007
I14 0.00266 0.00214 0.00156
I15 -0.00121 0.00024 0.00113
I16 -0.00015 0.00045 -0.00060
I17 0.00017 -0.00002 0.00154
I18 -0.00045 -0.00003 0.00058
I19 0.01518 0.00121 0.01547
I20 -0.00181 0.00004 -0.00199
I21 0.00209 0.00052 -0.00127
I22 0.00255 0.00001 0.00108
I23 0.00021 -0.00001 -0.00031
I24 0.00145 0.00210 -0.00075

Fe2 moved by -0.01292 -0.00762 0.00001
Fe1 0.00002 -0.00019 0.00074
Fe2 0.06084 0.03236 0.00717
Fe3 -0.00535 0.00866 0.00664
Fe4 0.00373 -0.00790 -0.00447
Ni1 -0.01261 -0.00823 0.00050
Ni2 -0.00045 0.00009 -0.00007
Ni3 0.00041 0.00023 0.00008
Ni4 -0.00027 -0.00008 -0.00019
Zn1 -0.00017 0.00018 -0.00084
Zn2 -0.00087 -0.00030 0.00057
Zn3 -0.00060 -0.00013 -0.00108
Zn4 -0.00089 0.00030 0.00078
I1 -0.01625 -0.00151 -0.01563
I2 -0.00616 -0.00940 0.01116
I3 -0.00207 0.00018 0.00200
I4 0.00006 -0.00047 -0.00060
I5 -0.00001 -0.00001 0.00073
I6 -0.00041 0.00002 0.00080
I7 0.00066 0.00072 0.00000
I8 -0.00110 0.00004 -0.00169
I9 0.00217 -0.00060 -0.00094
I10 0.00255 0.00025 0.00110
I11 0.00033 0.00002 -0.00078
I12 -0.00597 -0.00961 0.01073
I13 -0.00007 0.00060 -0.00015
I14 -0.00051 -0.00203 0.00053
I15 -0.00196 -0.00024 0.00181
I16 0.00029 0.00051 -0.00050
I17 0.00017 0.00002 0.00127
I18 -0.00038 -0.00003 0.00098
I19 -0.01661 -0.00155 -0.01619
I20 -0.00175 -0.00004 -0.00200
I21 0.00219 0.00059 -0.00113
I22 0.00248 -0.00027 0.00099
I23 0.00028 0.00001 -0.00030
I24 -0.00171 -0.00221 -0.00205

Fe2 moved by -0.00089 0.00000 0.01497
Fe1 0.00000 0.00018 0.00150
Fe2 -0.00491 0.00183 -0.06121
Fe3 -0.00559 -0.00627 -0.01355
Fe4 0.00563 -0.00024 -0.00994
Ni1 -0.00298 0.00598 -0.01164
Ni2 -0.00018 0.00026 0.00061
Ni3 0.00027 -0.00022 0.00087
Ni4 -0.00045 -0.00026 0.00068
Zn1 -0.00084 -0.00021 0.00030
Zn2 -0.00065 -0.00027 0.00189
Zn3 -0.00062 0.00021 0.00043
Zn4 -0.00066 0.00027 0.00177
I1 0.01307 0.00017 0.01637
I2 -0.00513 -0.00944 0.01381
I3 -0.00175 -0.00007 0.00173
I4 0.00011 -0.00047 -0.00074
I5 0.00001 -0.00003 0.00030
I6 -0.00039 0.00006 0.00050
I7 -0.00026 0.00024 0.00322
I8 -0.00134 -0.00002 -0.00215
I9 0.00191 -0.00056 -0.00186
I10 0.00275 0.00012 0.00031
I11 0.00033 -0.00005 -0.00112
I12 -0.00496 -0.00977 0.01328
I13 -0.00101 0.00013 0.00298
I14 -0.00295 0.00870 0.01493
I15 -0.00152 0.00005 0.00135
I16 0.00015 0.00052 -0.00098
I17 0.00018 0.00003 0.00103
I18 -0.00042 -0.00005 0.00037
I19 0.01323 0.00003 0.01650
I20 -0.00199 0.00002 -0.00248
I21 0.00190 0.00055 -0.00175
I22 0.00282 -0.00012 0.00040
I23 0.00025 0.00003 -0.00054
I24 -0.00400 0.00865 0.01280

Fe2 moved by 0.00089 0.00000 -0.01497
Fe1 -0.00018 -0.00018 -0.00015
Fe2 0.00568 -0.00089 0.06069
Fe3 0.00523 0.00627 0.01273
Fe4 -0.00486 -0.00068 0.00944
Ni1 0.00488 -0.00598 0.01130
Ni2 -0.00009 0.00027 -0.00066
Ni3 -0.00010 0.00022 -0.00061
Ni4 0.00017 -0.00028 -0.00073
Zn1 -0.00069 -0.00020 -0.00158
Zn2 -0.00079 -0.00028 -0.00054
Zn3 -0.00091 0.00020 -0.00172
Zn4 -0.00078 0.00028 -0.00043
I1 -0.01452 -0.00040 -0.01641
I2 0.00528 0.00995 -0.01314
I3 -0.00192 0.00007 0.00198
I4 0.00003 -0.00048 -0.00034
I5 -0.00002 0.00003 0.00112
I6 -0.00043 0.00001 0.00105
I7 -0.00023 0.00019 -0.00308
I8 -0.00093 0.00002 -0.00115
I9 0.00238 -0.00055 -0.00054
I10 0.00229 0.00013 0.00176
I11 0.00037 0.00005 -0.00068
I12 0.00517 0.00925 -0.01396
I13 -0.00097 0.00010 -0.00321
I14 0.00535 -0.00919 -0.01326
I15 -0.00165 -0.00005 0.00159
I16 -0.00001 0.00044 -0.00012
I17 0.00015 -0.00002 0.00179
I18 -0.00040 -0.00001 0.00118
I19 -0.01425 -0.00048 -0.01656
I20 -0.00157 -0.00002 -0.00150
I21 0.00238 0.00056 -0.00066
I22 0.00222 -0.00013 0.00167
I23 0.00024 -0.00003 -0.00008
I24 0.00351 -0.00817 -0.01518

Fe3 moved by 0.01292 -0.00762 -0.00001
Fe1 0.00023 -0.00014 0.00073
Fe2 0.01601 -0.00859 -0.00079
Fe3 -0.05484 0.03127 -0.00683
Fe4 0.00556 0.00820 -0.00779
Ni1 -0.00238 -0.00746 0.00386
Ni2 -0.00049 0.00049 0.00003
Ni3 0.00023 0.00020 0.00031
Ni4 -0.00026 -0.00053 -0.00007
Zn1 -0.00020 -0.00065 -0.00067
Zn2 -0.00086 -0.00025 0.00077
Zn3 -0.00057 0.00065 -0.00089
Zn4 -0.00088 0.00024 0.00097
I1 0.00356 -0.00894 -0.01024
I2 -0.00108 0.00044 0.00070
I3 -0.00207 0.00026 0.00236
I4 0.00012 -0.00049 -0.00065
I5 -0.00003 -0.00001 0.00051
I6 -0.00040 0.00002 0.00075
I7 0.00146 -0.00233 0.00071
I8 -0.00113 0.00003 -0.00173
I9 0.00213 -0.00049 -0.00107
I10 0.00259 -0.00003 0.00095
I11 0.00010 0.00015 -0.00094
I12 -0.00074 0.00046 -0.00019
I13 0.00074 -0.00227 0.00037
I14 0.01425 -0.00105 0.01531
I15 -0.00181 -0.00009 0.00150
I16 0.00013 0.00045 -0.00056
I17 0.00016 0.00000 0.00139
I18 -0.00040 -0.00001 0.00091
I19 0.00447 -0.00907 -0.01015
I20 -0.00179 -0.00004 -0.00212
I21 0.00216 0.00050 -0.00121
I22 0.00253 0.00004 0.00087
I23 0.00025 0.00002 -0.00025
I24 0.01327 -0.00098 0.01312

Fe3 moved by -0.01292 0.00762 0.00001
Fe1 -0.00041 0.00014 0.00061
Fe2 -0.01523 0.00951 0.00029
Fe3 0.05450 -0.03129 0.00601
Fe4 -0.00478 -0.00913 0.00729
Ni1 0.00427 0.00746 -0.00420
Ni2 0.00021 0.00005 -0.00007
Ni3 -0.00007 -0.00020 -0.00005
Ni4 -0.00001 0.00000 0.00002
Zn1 -0.00134 0.00024 -0.00061
Zn2 -0.00058 -0.00031 0.00057
Zn3 -0.00097 -0.00024 -0.00039
Zn4 -0.00056 0.00031 0.00038
I1 -0.00588 0.00943 0.01063
I2 0.00093 -0.00045 0.00021
I3 -0.00160 -0.00026 0.00135
I4 0.00002 -0.00046 -0.00044
I5 0.00002 0.00001 0.00092
I6 -0.00043 0.00004 0.00081
I7 -0.00196 0.00265 -0.00050
I8 -0.00113 -0.00003 -0.00157
I9 0.00216 -0.00062 -0.00134
I10 0.00244 0.00028 0.00112
I11 0.00060 -0.00015 -0.00086
I12 0.00126 -0.00045 -0.00075
I13 -0.00270 0.00263 -0.00067
I14 -0.01294 0.00096 -0.01409
I15 -0.00136 0.00009 0.00143
I16 0.00001 0.00051 -0.00052
I17 0.00017 0.00000 0.00142
I18 -0.00042 -0.00005 0.00065
I19 -0.00464 0.00794 0.00968
I20 -0.00177 0.00004 -0.00186
I21 0.00213 0.00061 -0.00119
I22 0.00251 -0.00029 0.00120
I23 0.00024 -0.00002 -0.00037
I24 -0.01269 0.00106 -0.01507

Fe3 moved by -0.00089 0.00000 0.01497
Fe1 -0.00011 0.00000 0.00141
Fe2 -0.00419 -0.00626 -0.01334
Fe3 -0.00390 0.00000 -0.05995
Fe4 -0.00419 0.00626 -0.01334
Ni1 0.00645 0.00000 -0.00981
Ni2 -0.00008 0.00047 0.00070
Ni3 -0.00010 0.00000 0.00090
Ni4 -0.00008 -0.00047 0.00070
Zn1 -0.00104 -0.00049 0.00058
Zn2 -0.00052 -0.00025 0.00180
Zn3 -0.00104 0.00049 0.00058
Zn4 -0.00052 0.00025 0.00180
I1 -0.00561 0.00931 0.01371
I2 -0.00001 0.00000 0.00367
I3 -0.00160 0.00000 0.00148
I4 0.00007 -0.00048 -0.00079
I5 -0.00002 0.00000 0.00029
I6 -0.00039 0.00007 0.00036
I7 -0.00439 -0.00845 0.01349
I8 -0.00135 0.00000 -0.00210
I9 0.00188 -0.00052 -0.00192
I10 0.00276 0.00001 0.00038
I11 0.00039 0.00000 -0.00133
I12 0.00036 0.00000 0.00282
I13 -0.00561 -0.00931 0.01371
I14 0.01340 0.00000 0.01783
I15 -0.00124 0.00000 0.00118
I16 0.00007 0.00048 -0.00079
I17 0.00018 0.00000 0.00115
I18 -0.00039 -0.00007 0.00036
I19 -0.00439 0.00845 0.01349
I20 -0.00201 0.00000 -0.00246
I21 0.00188 0.00052 -0.00192
I22 0.00276 -0.00001 0.00038
I23 0.00028 0.00000 -0.00055
I24 0.01228 0.00000 0.01553

Fe3 moved by 0.00089 0.00000 -0.01497
Fe1 -0.00007 0.00000 -0.00007
Fe2 0.00496 0.00718 0.01284
Fe3 0.00355 0.00000 0.05915
Fe4 0.00496 -0.00718 0.01284
Ni1 -0.00456 0.00000 0.00947
Ni2 -0.00019 0.00006 -0.00075
Ni3 0.00026 0.00000 -0.00063
Ni4 -0.00019 -0.00006 -0.00075
Zn1 -0.00051 0.00007 -0.00186
Zn2 -0.00092 -0.00031 -0.00045
Zn3 -0.00051 -0.00007 -0.00186
Zn4 -0.00092 0.00031 -0.00045
I1 0.00335 -0.00906 -0.01367
I2 -0.00014 0.00000 -0.00275
I3 -0.00207 0.00000 0.00223
I4 0.00007 -0.00048 -0.00030
I5 0.00000 0.00000 0.00113
I6 -0.00043 -0.00001 0.00119
I7 0.00417 0.00937 -0.01363
I8 -0.00091 0.00000 -0.00119
I9 0.00240 -0.00059 -0.00049
I10 0.00227 0.00025 0.00169
I11 0.00031 0.00000 -0.00048
I12 0.00016 0.00000 -0.00378
I13 0.00335 0.00906 -0.01367
I14 -0.01179 0.00000 -0.01609
I15 -0.00193 0.00000 0.00176
I16 0.00007 0.00048 -0.00030
I17 0.00016 0.00000 0.00167
I18 -0.00043 0.00001 0.00119
I19 0.00417 -0.00937 -0.01363
I20 -0.00155 0.00000 -0.00152
I21 0.00240 0.00059 -0.00049
I22 0.00227 -0.00025 0.00169
I23 0.00021 0.00000 -0.00006
I24 -0.01200 0.00000 -0.01799

Ni1 moved by 0.01292 -0.00762 -0.00001
Fe1 0.00007 0.00016 0.00076
Fe2 0.00466 0.00797 -0.00642
Fe3 -0.00350 -0.00746 0.00415
Fe4 0.01433 -0.00804 0.00024
Ni1 -0.05413 0.03168 -0.00167
Ni2 -0.00021 0.00003 -0.00014
Ni3 0.00035 -0.00017 0.00011
Ni4 -0.00047 -0.00009 -0.00005
Zn1 -0.00058 0.00022 -0.00104
Zn2 -0.00090 -0.00031 0.00084
Zn3 -0.00018 -0.00024 -0.00079
Zn4 -0.00087 0.00030 0.00061
I1 0.00336 -0.00291 0.00022
I2 0.01051 -0.00276 0.00902
I3 -0.00208 -0.00009 0.00194
I4 0.00006 -0.00043 -0.00053
I5 -0.00001 0.00001 0.00073
I6 -0.00041 0.00006 0.00096
I7 0.00614 -0.00712 -0.00760
I8 -0.00111 -0.00004 -0.00172
I9 0.00220 -0.00061 -0.00113
I10 0.00249 0.00028 0.00095
I11 0.00036 -0.00001 -0.00083
I12 0.01068 -0.00275 0.00790
I13 0.00510 -0.00714 -0.00764
I14 0.00016 0.00061 0.00086
I15 -0.00183 0.00026 0.00210
I16 0.00008 0.00045 -0.00058
I17 0.00014 -0.00002 0.00126
I18 -0.00039 -0.00004 0.00079
I19 0.00408 -0.00302 0.00049
I20 -0.00176 0.00004 -0.00201
I21 0.00216 0.00062 -0.00099
I22 0.00256 -0.00026 0.00105
I23 -0.00001 0.00018 -0.00030
I24 -0.00106 0.00063 -0.00150

Ni1 moved by -0.01292 0.00762 0.00001
Fe1 -0.00025 -0.00016 0.00058
Fe2 -0.00389 -0.00704 0.00592
Fe3 0.00314 0.00746 -0.00497
Fe4 -0.01355 0.00712 -0.00074
Ni1 0.05607 -0.03171 0.00134
Ni2 -0.00007 0.00050 0.00009
Ni3 -0.00019 0.00017 0.00016
Ni4 0.00019 -0.00045 0.00000
Zn1 -0.00096 -0.00063 -0.00023
Zn2 -0.00054 -0.00025 0.00051
Zn3 -0.00137 0.00065 -0.00049
Zn4 -0.00057 0.00025 0.00074
I1 -0.00534 0.00276 -0.00047
I2 -0.01154 0.00274 -0.00879
I3 -0.00159 0.00009 0.00177
I4 0.00008 -0.00053 -0.00056
I5 0.00000 -0.00001 0.00069
I6 -0.00041 -0.00001 0.00060
I7 -0.00617 0.00680 0.00709
I8 -0.00115 0.00004 -0.00158
I9 0.00209 -0.00050 -0.00127
I10 0.00254 -0.00002 0.00112
I11 0.00034 0.00001 -0.00096
I12 -0.00931 0.00277 -0.00818
I13 -0.00755 0.00816 0.00808
I14 0.00203 -0.00062 0.00114
I15 -0.00134 -0.00026 0.00084
I16 0.00007 0.00051 -0.00052
I17 0.00020 0.00002 0.00155
I18 -0.00043 -0.00002 0.00077
I19 -0.00458 0.00251 -0.00033
I20 -0.00181 -0.00004 -0.00198
I21 0.00213 0.00049 -0.00142
I22 0.00247 0.00001 0.00102
I23 0.00050 -0.00018 -0.00032
I24 0.00077 -0.00062 -0.00121

Ni1 moved by -0.00089 0.00000 0.01497
Fe1 -0.00041 0.00000 0.00145
Fe2 -0.00436 0.00561 -0.01177
Fe3 0.00471 0.00000 -0.01008
Fe4 -0.00436 -0.00561 -0.01177
Ni1 0.00297 0.00000 -0.06130
Ni2 -0.00002 0.00003 0.00066
Ni3 0.00011 0.00000 0.00074
Ni4 -0.00002 -0.00003 0.00066
Zn1 -0.00102 0.00001 0.00048
Zn2 -0.00053 -0.00030 0.00170
Zn3 -0.00102 -0.00001 0.00048
Zn4 -0.00053 0.00030 0.00170
I1 -0.00466 -0.00775 0.01477
I2 0.00791 0.00000 0.01521
I3 -0.00147 0.00000 0.00147
I4 0.00006 -0.00052 -0.00071
I5 0.00000 0.00000 0.00045
I6 -0.00038 0.00001 0.00039
I7 -0.00331 0.00695 0.01418
I8 -0.00134 0.00000 -0.00209
I9 0.00190 -0.00059 -0.00186
I10 0.00273 0.00022 0.00045
I11 0.00039 0.00000 -0.00107
I12 0.00784 0.00000 0.01414
I13 -0.00466 0.00775 0.01477
I14 0.00132 0.00000 0.00390
I15 -0.00137 0.00000 0.00116
I16 0.00006 0.00052 -0.00071
I17 0.00014 0.00000 0.00105
I18 -0.00038 -0.00001 0.00039
I19 -0.00331 -0.00695 0.01418
I20 -0.00199 0.00000 -0.00240
I21 0.00190 0.00059 -0.00186
I22 0.00273 -0.00022 0.00045
I23 0.00029 0.00000 -0.00080
I24 0.00008 0.00000 0.00160

Ni1 moved by 0.00089 0.00000 -0.01497
Fe1 0.00023 0.00000 -0.00011
Fe2 0.00513 -0.00468 0.01127
Fe3 -0.00507 0.00000 0.00926
Fe4 0.00513 0.00468 0.01127
Ni1 -0.00103 0.00000 0.06098
Ni2 -0.00026 0.00050 -0.00071
Ni3 0.00005 0.00000 -0.00048
Ni4 -0.00026 -0.00050 -0.00071
Zn1 -0.00052 -0.00041 -0.00176
Zn2 -0.00091 -0.00026 -0.00036
Zn3 -0.00052 0.00041 -0.00176
Zn4 -0.00091 0.00026 -0.00036
I1 0.00234 0.00698 -0.01459
I2 -0.00855 0.00000 -0.01460
I3 -0.00220 0.00000 0.00223
I4 0.00009 -0.00043 -0.00038
I5 -0.00001 0.00000 0.00097
I6 -0.00044 0.00005 0.00117
I7 0.00315 -0.00704 -0.01445
I8 -0.00093 0.00000 -0.00121
I9 0.00238 -0.00053 -0.00054
I10 0.00230 0.00003 0.00162
I11 0.00031 0.00000 -0.00072
I12 -0.00685 0.00000 -0.01478
I13 0.00234 -0.00698 -0.01459
I14 0.00085 0.00000 -0.00190
I15 -0.00180 0.00000 0.00179
I16 0.00009 0.00043 -0.00038
I17 0.00020 0.00000 0.00176
I18 -0.00044 -0.00005 0.00117
I19 0.00315 0.00704 -0.01445
I20 -0.00157 0.00000 -0.00158
I21 0.00238 0.00053 -0.00054
I22 0.00230 -0.00003 0.00162
I23 0.00019 0.00000 0.00018
I24 -0.00035 0.00000 -0.00431

Ni2 moved by 0.01292 -0.00762 -0.00001
Fe1 0.01349 -0.00754 0.00011
Fe2 0.00070 0.00027 -0.00027
Fe3 -0.00056 0.00017 -0.00049
Fe4 0.00054 -0.00024 -0.00050
Ni1 0.00087 -0.00024 0.00005
Ni2 -0.05911 0.02745 0.00838
Ni3 0.00453 0.00682 0.00503
Ni4 -0.00347 -0.00759 -0.00494
Zn1 -0.00060 -0.00020 -0.00047
Zn2 -0.00132 0.00027 0.00054
Zn3 -0.00064 0.00020 -0.00071
Zn4 -0.00086 -0.00019 0.00030
I1 -0.00090 0.00000 -0.00013
I2 -0.00020 0.00006 0.00054
I3 -0.00186 -0.00004 0.00184
I4 0.01280 -0.00275 -0.01029
I5 0.00514 -0.00450 0.00670
I6 -0.00141 0.00059 0.00087
I7 -0.00030 0.00021 0.00009
I8 -0.00094 0.00009 -0.00162
I9 0.00215 -0.00070 -0.00129
I10 0.00251 0.00005 0.00125
I11 0.00477 -0.00286 -0.00104
I12 0.00008 0.00010 -0.00051
I13 -0.00078 -0.00001 -0.00011
I14 0.00100 -0.00016 0.00140
I15 -0.00160 0.00004 0.00141
I16 -0.00093 0.00105 -0.00049
I17 0.00467 -0.00274 0.00122
I18 0.01348 -0.00209 -0.01010
I19 -0.00019 -0.00010 -0.00028
I20 -0.00141 -0.00035 -0.00151
I21 0.00210 0.00069 -0.00117
I22 0.00247 -0.00007 0.00107
I23 0.00585 -0.00562 0.00639
I24 -0.00005 -0.00010 -0.00127

Ni2 moved by -0.01292 0.00762 0.00001
Fe1 -0.01367 0.00754 0.00124
Fe2 0.00007 0.00065 -0.00023
Fe3 0.00020 -0.00017 -0.00033
Fe4 0.00023 -0.00069 0.00000
Ni1 0.00102 0.00024 -0.00039
Ni2 0.05882 -0.02691 -0.00843
Ni3 -0.00437 -0.00682 -0.00477
Ni4 0.00320 0.00706 0.00489
Zn1 -0.00094 -0.00021 -0.00081
Zn2 -0.00012 -0.00082 0.00081
Zn3 -0.00090 0.00021 -0.00057
Zn4 -0.00058 0.00074 0.00105
I1 -0.00107 -0.00022 -0.00010
I2 0.00006 -0.00006 0.00041
I3 -0.00181 0.00004 0.00187
I4 -0.01366 0.00172 0.00993
I5 -0.00553 0.00519 -0.00581
I6 0.00059 -0.00052 0.00070
I7 -0.00018 0.00023 0.00005
I8 -0.00132 -0.00010 -0.00168
I9 0.00214 -0.00041 -0.00111
I10 0.00252 0.00020 0.00082
I11 -0.00412 0.00279 -0.00077
I12 0.00043 -0.00009 -0.00047
I13 -0.00121 0.00024 -0.00013
I14 0.00112 0.00017 0.00053
I15 -0.00157 -0.00005 0.00153
I16 0.00107 -0.00010 -0.00062
I17 -0.00428 0.00281 0.00161
I18 -0.01330 0.00210 0.01092
I19 -0.00030 -0.00035 0.00041
I20 -0.00215 0.00035 -0.00247
I21 0.00219 0.00042 -0.00124
I22 0.00256 -0.00018 0.00100
I23 -0.00497 0.00491 -0.00647
I24 -0.00017 0.00008 -0.00139

Ni2 moved by 0.01292 0.00762 -0.00001
Fe1 0.00414 -0.00752 0.00683
Fe2 0.00071 0.00062 -0.00027
Fe3 -0.00028 0.00022 -0.00026
Fe4 0.00054 -0.00062 -0.00051
Ni1 0.00063 -0.00019 -0.00020
Ni2 -0.06115 -0.03038 0.00619
Ni3 0.01295 0.00761 0.00007
Ni4 -0.00343 0.00697 -0.00482
Zn1 -0.00060 -0.00022 -0.00049
Zn2 -0.00131 -0.00075 0.00051
Zn3 -0.00064 0.00022 -0.00074
Zn4 -0.00086 0.00068 0.00027
I1 -0.00094 -0.00020 -0.00010
I2 -0.00005 0.00012 0.00088
I3 -0.00186 -0.00005 0.00180
I4 0.01284 0.00265 -0.01043
I5 0.00434 0.00263 0.00025
I6 -0.00139 -0.00051 0.00072
I7 -0.00030 0.00019 0.00006
I8 -0.00075 0.00029 -0.00123
I9 0.00216 -0.00041 -0.00127
I10 0.00251 0.00019 0.00126
I11 0.00745 0.00699 0.00663
I12 0.00020 0.00009 -0.00045
I13 -0.00080 0.00022 -0.00008
I14 0.00096 -0.00009 0.00105
I15 -0.00161 0.00004 0.00147
I16 -0.00090 -0.00007 -0.00062
I17 0.00680 0.00581 0.00811
I18 0.01354 0.00303 -0.01027
I19 -0.00019 -0.00027 -0.00032
I20 -0.00158 -0.00015 -0.00189
I21 0.00211 0.00043 -0.00115
I22 0.00247 -0.00018 0.00108
I23 0.00454 0.00273 -0.00075
I24 -0.00024 -0.00010 -0.00132

Ni2 moved by -0.01292 -0.00762 0.00001
Fe1 -0.00432 0.00752 -0.00549
Fe2 0.00007 0.00031 -0.00023
Fe3 -0.00008 -0.00022 -0.00055
Fe4 0.00024 -0.00030 0.00001
Ni1 0.00127 0.00019 -0.00014
Ni2 0.06086 0.03089 -0.00623
Ni3 -0.01279 -0.00761 0.00019
Ni4 0.00315 -0.00750 0.00477
Zn1 -0.00094 -0.00019 -0.00079
Zn2 -0.00013 0.00020 0.00084
Zn3 -0.00090 0.00019 -0.00054
Zn4 -0.00058 -0.00013 0.00107
I1 -0.00105 -0.00004 -0.00011
I2 -0.00009 -0.00012 0.00003
I3 -0.00181 0.00005 0.00191
I4 -0.01374 -0.00359 0.01010
I5 -0.00433 -0.00269 0.00120
I6 0.00056 0.00055 0.00084
I7 -0.00017 0.00025 0.00006
I8 -0.00151 -0.00029 -0.00206
I9 0.00213 -0.00070 -0.00113
I10 0.00253 0.00007 0.00081
I11 -0.00632 -0.00621 -0.00782
I12 0.00030 -0.00009 -0.00050
I13 -0.00119 0.00002 -0.00013
I14 0.00119 0.00009 0.00093
I15 -0.00156 -0.00004 0.00147
I16 0.00104 0.00104 -0.00048
I17 -0.00687 -0.00656 -0.00589
I18 -0.01333 -0.00311 0.01105
I19 -0.00029 -0.00017 0.00043
I20 -0.00198 0.00015 -0.00209
I21 0.00218 0.00068 -0.00125
I22 0.00257 -0.00008 0.00099
I23 -0.00408 -0.00267 0.00009
I24 -0.00001 0.00009 -0.00137

Ni2 moved by -0.00089 0.00000 0.01497
Fe1 0.00334 0.00628 -0.01050
Fe2 0.00042 0.00046 0.00039
Fe3 -0.00016 -0.00011 0.00032
Fe4 0.00057 -0.00047 0.00049
Ni1 0.00088 0.00011 0.00051
Ni2 0.01239 -0.00177 -0.06247
Ni3 0.00213 -0.00544 -0.00933
Ni4 -0.00555 -0.00038 -0.00901
Zn1 -0.00085 -0.00021 0.00022
Zn2 -0.00057 -0.00025 0.00146
Zn3 -0.00084 0.00021 0.00037
Zn4 -0.00081 0.00026 0.00159
I1 -0.00093 -0.00010 -0.00043
I2 -0.00009 0.00004 0.00028
I3 -0.00167 0.00003 0.00147
I4 -0.01184 -0.00077 0.01648
I5 0.00177 -0.00491 0.01343
I6 -0.00037 0.00004 0.00311
I7 -0.00027 0.00019 -0.00035
I8 -0.00123 -0.00006 -0.00168
I9 0.00189 -0.00056 -0.00169
I10 0.00271 0.00012 0.00046
I11 0.00395 0.00643 0.01256
I12 0.00020 -0.00007 -0.00083
I13 -0.00101 0.00010 -0.00048
I14 0.00105 -0.00004 0.00084
I15 -0.00142 -0.00003 0.00107
I16 0.00011 0.00050 0.00181
I17 0.00332 0.00583 0.01459
I18 -0.01184 -0.00036 0.01756
I19 -0.00028 -0.00018 -0.00005
I20 -0.00189 0.00006 -0.00200
I21 0.00195 0.00056 -0.00180
I22 0.00272 -0.00012 0.00058
I23 0.00243 -0.00544 0.01272
I24 -0.00018 0.00007 -0.00170

Ni2 moved by 0.00089 0.00000 -0.01497
Fe1 -0.00352 -0.00628 0.01184
Fe2 0.00036 0.00046 -0.00089
Fe3 -0.00020 0.00010 -0.00114
Fe4 0.00021 -0.00046 -0.00099
Ni1 0.00101 -0.00010 -0.00085
Ni2 -0.01270 0.00230 0.06245
Ni3 -0.00196 0.00544 0.00959
Ni4 0.00527 -0.00015 0.00896
Zn1 -0.00069 -0.00020 -0.00150
Zn2 -0.00087 -0.00030 -0.00011
Zn3 -0.00070 0.00020 -0.00165
Zn4 -0.00062 0.00030 -0.00024
I1 -0.00107 -0.00014 0.00022
I2 -0.00005 -0.00004 0.00063
I3 -0.00201 -0.00003 0.00224
I4 0.01120 -0.00019 -0.01712
I5 -0.00200 0.00531 -0.01231
I6 -0.00045 0.00002 -0.00154
I7 -0.00020 0.00024 0.00047
I8 -0.00104 0.00006 -0.00162
I9 0.00240 -0.00055 -0.00072
I10 0.00232 0.00013 0.00160
I11 -0.00301 -0.00600 -0.01407
I12 0.00031 0.00007 -0.00011
I13 -0.00099 0.00014 0.00026
I14 0.00112 0.00004 0.00115
I15 -0.00175 0.00003 0.00187
I16 0.00003 0.00046 -0.00292
I17 -0.00322 -0.00626 -0.01208
I18 0.01183 0.00031 -0.01648
I19 -0.00019 -0.00025 0.00018
I20 -0.00168 -0.00005 -0.00199
I21 0.00233 0.00055 -0.00060
I22 0.00231 -0.00013 0.00149
I23 -0.00172 0.00504 -0.01305
I24 -0.00009 -0.00007 -0.00099

Ni3 moved by 0.01292 -0.00762 -0.00001
Fe1 -0.00351 -0.00742 -0.00397
Fe2 0.00032 0.00026 0.00002
Fe3 -0.00003 0.00020 -0.00055
Fe4 0.00003 -0.00029 -0.00022
Ni1 0.00122 -0.00017 -0.00013
Ni2 0.00427 0.00701 0.00478
Ni3 -0.05575 0.03283 0.00051
Ni4 0.01277 -0.00780 -0.00026
Zn1 -0.00090 -0.00019 -0.00052
Zn2 -0.00058 0.00013 0.00109
Zn3 -0.00094 0.00019 -0.00078
Zn4 -0.00017 -0.00014 0.00083
I1 -0.00117 -0.00003 -0.00013
I2 0.00005 0.00007 0.00001
I3 -0.00181 -0.00004 0.00191
I4 0.00453 -0.00333 -0.00077
I5 -0.00080 0.00068 0.00091
I6 0.00657 -0.00739 0.00799
I7 -0.00016 0.00008 0.00043
I8 -0.00132 0.00023 -0.00222
I9 0.00219 -0.00068 -0.00124
I10 0.00257 0.00008 0.00097
I11 0.01026 -0.00263 -0.00838
I12 0.00029 0.00010 -0.00050
I13 -0.00106 0.00004 -0.00011
I14 0.00105 0.00002 0.00096
I15 -0.00156 0.00004 0.00146
I16 0.00747 -0.00726 0.00712
I17 0.01034 -0.00266 -0.00602
I18 0.00408 -0.00286 0.00066
I19 -0.00033 -0.00016 0.00004
I20 -0.00201 -0.00009 -0.00209
I21 0.00213 0.00069 -0.00113
I22 0.00252 -0.00007 0.00083
I23 -0.00057 0.00066 -0.00010
I24 0.00001 -0.00011 -0.00137

Ni3 moved by -0.01292 0.00762 0.00001
Fe1 0.00333 0.00742 0.00532
Fe2 0.00045 0.00067 -0.00052
Fe3 -0.00033 -0.00020 -0.00026
Fe4 0.00075 -0.00063 -0.00028
Ni1 0.00068 0.00017 -0.00021
Ni2 -0.00455 -0.00648 -0.00482
Ni3 0.05595 -0.03285 -0.00026
Ni4 -0.01305 0.00727 0.00021
Zn1 -0.00065 -0.00022 -0.00076
Zn2 -0.00086 -0.00068 0.00026
Zn3 -0.00060 0.00022 -0.00050
Zn4 -0.00127 0.00069 0.00051
I1 -0.00083 -0.00020 -0.00008
I2 -0.00019 -0.00007 0.00091
I3 -0.00186 0.00004 0.00180
I4 -0.00442 0.00230 -0.00035
I5 0.00079 -0.00067 0.00052
I6 -0.00787 0.00827 -0.00710
I7 -0.00032 0.00035 -0.00032
I8 -0.00094 -0.00023 -0.00108
I9 0.00210 -0.00043 -0.00116
I10 0.00246 0.00018 0.00110
I11 -0.01047 0.00261 0.00722
I12 0.00021 -0.00010 -0.00045
I13 -0.00093 0.00019 -0.00010
I14 0.00109 -0.00003 0.00101
I15 -0.00162 -0.00004 0.00148
I16 -0.00686 0.00741 -0.00756
I17 -0.00911 0.00267 0.00822
I18 -0.00488 0.00288 0.00092
I19 -0.00015 -0.00028 0.00008
I20 -0.00155 0.00009 -0.00190
I21 0.00216 0.00042 -0.00127
I22 0.00251 -0.00019 0.00124
I23 0.00106 -0.00067 -0.00052
I24 -0.00026 0.00012 -0.00131

Ni3 moved by -0.00089 0.00000 0.01497
Fe1 -0.00464 0.00000 -0.00749
Fe2 0.00040 0.00058 0.00048
Fe3 0.00002 0.00000 0.00038
Fe4 0.00040 -0.00058 0.00048
Ni1 0.00090 0.00000 0.00044
Ni2 0.00206 -0.00509 -0.00948
Ni3 0.00434 0.00000 -0.06187
Ni4 0.00206 0.00509 -0.00948
Zn1 -0.00092 -0.00022 0.00028
Zn2 -0.00054 -0.00057 0.00164
Zn3 -0.00092 0.00022 0.00028
Zn4 -0.00054 0.00057 0.00164
I1 -0.00105 -0.00017 -0.00044
I2 -0.00010 0.00000 0.00028
I3 -0.00165 0.00000 0.00146
I4 0.00353 0.00653 0.01318
I5 0.00007 0.00000 0.00311
I6 0.00297 -0.00673 0.01431
I7 -0.00024 0.00019 -0.00008
I8 -0.00130 0.00000 -0.00182
I9 0.00196 -0.00044 -0.00173
I10 0.00273 0.00017 0.00046
I11 -0.00928 0.00000 0.01401
I12 0.00031 0.00000 -0.00083
I13 -0.00105 0.00017 -0.00044
I14 0.00103 0.00000 0.00053
I15 -0.00141 0.00000 0.00111
I16 0.00353 -0.00653 0.01318
I17 -0.00814 0.00000 0.01549
I18 0.00297 0.00673 0.01431
I19 -0.00024 -0.00019 -0.00008
I20 -0.00209 0.00000 -0.00232
I21 0.00196 0.00044 -0.00173
I22 0.00273 -0.00017 0.00046
I23 0.00033 0.00000 0.00204
I24 -0.00019 0.00000 -0.00176

Ni3 moved by 0.00089 0.00000 -0.01497
Fe1 0.00446 0.00000 0.00883
Fe2 0.00037 0.00035 -0.00098
Fe3 -0.00037 0.00000 -0.00119
Fe4 0.00037 -0.00035 -0.00098
Ni1 0.00099 0.00000 -0.00078
Ni2 -0.00234 0.00563 0.00943
Ni3 -0.00413 0.00000 0.06211
Ni4 -0.00234 -0.00563 0.00943
Zn1 -0.00062 -0.00019 -0.00156
Zn2 -0.00090 0.00002 -0.00030
Zn3 -0.00062 0.00019 -0.00156
Zn4 -0.00090 -0.00002 -0.00030
I1 -0.00095 -0.00006 0.00023
I2 -0.00004 0.00000 0.00064
I3 -0.00202 0.00000 0.00224
I4 -0.00313 -0.00705 -0.01395
I5 -0.00009 0.00000 -0.00167
I6 -0.00405 0.00722 -0.01307
I7 -0.00024 0.00024 0.00021
I8 -0.00096 0.00000 -0.00149
I9 0.00233 -0.00067 -0.00067
I10 0.00231 0.00008 0.00161
I11 0.00929 0.00000 -0.01538
I12 0.00020 0.00000 -0.00012
I13 -0.00095 0.00006 0.00023
I14 0.00112 0.00000 0.00144
I15 -0.00176 0.00000 0.00183
I16 -0.00313 0.00705 -0.01395
I17 0.00913 0.00000 -0.01310
I18 -0.00405 -0.00722 -0.01307
I19 -0.00024 -0.00024 0.00021
I20 -0.00147 0.00000 -0.00166
I21 0.00233 0.00067 -0.00067
I22 0.00231 -0.00008 0.00161
I23 0.00016 0.00000 -0.00267
I24 -0.00007 0.00000 -0.00093

Zn1 moved by 0.01292 -0.00762 -0.00001
Fe1 -0.00022 0.00003 0.00051
Fe2 -0.00026 0.00092 -0.00035
Fe3 0.00047 -0.00031 -0.00046
Fe4 0.00019 -0.00085 -0.00014
Ni1 0.00108 0.00033 -0.00049
Ni2 0.00003 0.00027 -0.00008
Ni3 -0.00008 -0.00004 0.00000
Ni4 -0.00001 -0.00027 -0.00008
Zn1 -0.07480 0.03762 -0.00633
Zn2 0.00389 -0.00031 0.00298
Zn3 -0.00302 -0.00885 0.00452
Zn4 0.00387 0.00020 -0.00956
I1 -0.00073 -0.00003 0.00058
I2 0.00002 -0.00007 0.00052
I3 0.01561 -0.02850 -0.02193
I4 0.00009 -0.00049 -0.00056
I5 0.00000 0.00003 0.00075
I6 -0.00048 0.00004 0.00096
I7 -0.00035 0.00024 0.00012
I8 -0.00156 -0.00138 -0.00046
I9 0.00843 -0.00051 0.01518
I10 0.00311 0.00099 0.00063
I11 0.00034 -0.00002 -0.00081
I12 0.00018 -0.00004 -0.00040
I13 -0.00094 0.00012 -0.00011
I14 0.00100 0.00010 0.00123
I15 -0.00259 -0.00126 0.00184
I16 0.00007 0.00049 -0.00050
I17 0.00021 -0.00004 0.00139
I18 -0.00041 -0.00002 0.00085
I19 -0.00030 -0.00027 -0.00003
I20 -0.00194 0.00116 -0.00081
I21 -0.00009 0.00130 -0.00151
I22 0.04896 -0.00054 0.01440
I23 0.00023 0.00002 -0.00022
I24 0.00001 -0.00005 -0.00163

Zn1 moved by -0.01292 0.00762 0.00001
Fe1 0.00004 -0.00003 0.00083
Fe2 0.00103 0.00001 -0.00015
Fe3 -0.00083 0.00031 -0.00036
Fe4 0.00059 -0.00007 -0.00036
Ni1 0.00081 -0.00033 0.00015
Ni2 -0.00031 0.00026 0.00003
Ni3 0.00024 0.00004 0.00027
Ni4 -0.00027 -0.00026 0.00003
Zn1 0.07620 -0.03588 0.00655
Zn2 -0.00533 -0.00023 -0.00160
Zn3 0.00154 0.00924 -0.00580
Zn4 -0.00535 0.00034 0.01092
I1 -0.00123 -0.00018 -0.00081
I2 -0.00016 0.00006 0.00043
I3 -0.01876 0.02686 0.02442
I4 0.00006 -0.00047 -0.00053
I5 -0.00002 -0.00003 0.00068
I6 -0.00034 0.00002 0.00060
I7 -0.00013 0.00020 0.00001
I8 -0.00070 0.00139 -0.00284
I9 -0.00431 -0.00048 -0.01756
I10 0.00193 -0.00074 0.00142
I11 0.00035 0.00002 -0.00098
I12 0.00033 0.00004 -0.00059
I13 -0.00104 0.00010 -0.00012
I14 0.00111 -0.00009 0.00071
I15 -0.00071 0.00092 0.00132
I16 0.00008 0.00047 -0.00060
I17 0.00014 0.00004 0.00142
I18 -0.00041 -0.00003 0.00071
I19 -0.00020 -0.00018 0.00017
I20 -0.00162 -0.00116 -0.00317
I21 0.00437 -0.00019 -0.00088
I22 -0.04711 0.00001 -0.01289
I23 0.00026 -0.00002 -0.00040
I24 -0.00022 0.00004 -0.00102

Zn1 moved by 0.01292 0.00762 -0.00001
Fe1 -0.00024 0.00003 0.00052
Fe2 -0.00020 0.00004 -0.00035
Fe3 -0.00006 -0.00031 -0.00077
Fe4 0.00024 -0.00008 -0.00014
Ni1 0.00159 0.00035 -0.00024
Ni2 0.00003 0.00025 -0.00009
Ni3 -0.00006 -0.00004 -0.00002
Ni4 -0.00001 -0.00026 -0.00008
Zn1 -0.07437 -0.03731 -0.00628
Zn2 0.00391 -0.00024 0.00296
Zn3 -0.00297 0.00917 0.00456
Zn4 0.00387 0.00030 -0.00962
I1 -0.00088 -0.00021 0.00059
I2 -0.00003 -0.00009 0.00079
I3 -0.00267 0.00101 0.00192
I4 0.00009 -0.00046 -0.00056
I5 0.00002 0.00004 0.00070
I6 -0.00048 0.00004 0.00095
I7 -0.00033 0.00020 0.00010
I8 -0.00130 -0.00115 -0.00046
I9 0.00843 -0.00054 0.01514
I10 0.00311 -0.00075 0.00064
I11 0.00034 -0.00002 -0.00081
I12 0.00029 0.00005 -0.00083
I13 -0.00103 0.00006 -0.00009
I14 0.00113 0.00006 0.00097
I15 0.01517 0.02795 -0.02202
I16 0.00007 0.00046 -0.00050
I17 0.00018 -0.00003 0.00144
I18 -0.00041 -0.00003 0.00084
I19 -0.00027 -0.00021 -0.00005
I20 -0.00220 0.00141 -0.00080
I21 -0.00010 -0.00017 -0.00149
I22 0.04900 0.00040 0.01446
I23 0.00024 0.00002 -0.00022
I24 -0.00013 0.00004 -0.00117

Zn1 moved by -0.01292 -0.00762 0.00001
Fe1 0.00006 -0.00003 0.00082
Fe2 0.00097 0.00088 -0.00015
Fe3 -0.00030 0.00031 -0.00004
Fe4 0.00053 -0.00084 -0.00036
Ni1 0.00030 -0.00035 -0.00010
Ni2 -0.00031 0.00028 0.00004
Ni3 0.00022 0.00004 0.00028
Ni4 -0.00027 -0.00027 0.00003
Zn1 0.07582 0.03481 0.00648
Zn2 -0.00535 -0.00033 -0.00158
Zn3 0.00148 -0.00874 -0.00584
Zn4 -0.00535 0.00027 0.01097
I1 -0.00111 -0.00003 -0.00080
I2 -0.00011 0.00009 0.00013
I3 -0.00115 -0.00066 0.00200
I4 0.00005 -0.00050 -0.00053
I5 -0.00004 -0.00004 0.00072
I6 -0.00035 0.00002 0.00060
I7 -0.00015 0.00023 0.00002
I8 -0.00096 0.00115 -0.00285
I9 -0.00430 -0.00069 -0.01751
I10 0.00193 0.00100 0.00142
I11 0.00037 0.00002 -0.00099
I12 0.00022 -0.00005 -0.00012
I13 -0.00096 0.00017 -0.00013
I14 0.00101 -0.00006 0.00101
I15 -0.01787 -0.02636 0.02377
I16 0.00007 0.00049 -0.00059
I17 0.00015 0.00003 0.00138
I18 -0.00042 -0.00003 0.00071
I19 -0.00021 -0.00023 0.00017
I20 -0.00136 -0.00141 -0.00319
I21 0.00437 0.00127 -0.00090
I22 -0.04716 -0.00038 -0.01295
I23 0.00025 -0.00002 -0.00041
I24 -0.00011 -0.00004 -0.00152

Zn1 moved by -0.00089 0.00000 0.01497
Fe1 -0.00023 0.00021 0.00170
Fe2 0.00065 0.00048 0.00071
Fe3 -0.00037 -0.00020 0.00081
Fe4 0.00090 -0.00047 0.00085
Ni1 0.00060 0.00022 0.00095
Ni2 0.00003 0.00024 0.00085
Ni3 0.00008 -0.00026 0.00106
Ni4 -0.00024 -0.00024 0.00098
Zn1 -0.00448 -0.00018 -0.09523
Zn2 0.01084 -0.00025 -0.00621
Zn3 0.00536 0.00017 -0.01111
Zn4 -0.00369 0.00027 -0.00531
I1 -0.00098 -0.00010 -0.00045
I2 -0.00017 -0.00005 -0.00022
I3 -0.01632 0.02150 0.02146
I4 0.00007 -0.00050 -0.00114
I5 0.00001 0.00003 0.00023
I6 -0.00045 0.00008 0.00030
I7 -0.00021 0.00019 -0.00038
I8 -0.00229 -0.00153 -0.00061
I9 0.01464 -0.00050 0.05809
I10 -0.00132 0.00012 0.00477
I11 0.00034 0.00001 -0.00133
I12 0.00019 0.00000 -0.00082
I13 -0.00103 0.00007 -0.00070
I14 0.00103 0.00005 0.00037
I15 -0.01581 -0.02156 0.02142
I16 0.00010 0.00051 -0.00096
I17 0.00019 -0.00004 0.00095
I18 -0.00041 -0.00003 0.00043
I19 -0.00013 -0.00020 -0.00045
I20 -0.00293 0.00149 -0.00092
I21 0.00251 0.00056 0.00347
I22 0.01352 -0.00009 0.00901
I23 0.00025 -0.00001 -0.00080
I24 -0.00027 0.00000 -0.00175

Zn1 moved by 0.00089 0.00000 -0.01497
Fe1 0.00005 -0.00022 -0.00036
Fe2 0.00013 0.00045 -0.00121
Fe3 0.00001 0.00020 -0.00163
Fe4 -0.00013 -0.00045 -0.00135
Ni1 0.00130 -0.00023 -0.00129
Ni2 -0.00031 0.00029 -0.00090
Ni3 0.00009 0.00026 -0.00080
Ni4 -0.00003 -0.00029 -0.00103
Zn1 0.00022 -0.00025 0.09057
Zn2 -0.01226 -0.00031 0.00754
Zn3 -0.00694 0.00024 0.00983
Zn4 0.00225 0.00028 0.00666
I1 -0.00102 -0.00013 0.00023
I2 0.00003 0.00006 0.00115
I3 0.01305 -0.02228 -0.01792
I4 0.00007 -0.00046 0.00005
I5 -0.00003 -0.00003 0.00120
I6 -0.00038 -0.00002 0.00125
I7 -0.00028 0.00025 0.00051
I8 0.00002 0.00153 -0.00268
I9 -0.00879 -0.00061 -0.05688
I10 0.00635 0.00013 -0.00269
I11 0.00036 -0.00001 -0.00046
I12 0.00031 -0.00001 -0.00013
I13 -0.00096 0.00016 0.00048
I14 0.00112 -0.00006 0.00160
I15 0.01304 0.02236 -0.01867
I16 0.00005 0.00045 -0.00013
I17 0.00015 0.00004 0.00186
I18 -0.00041 -0.00002 0.00112
I19 -0.00035 -0.00024 0.00057
I20 -0.00064 -0.00149 -0.00305
I21 0.00179 0.00055 -0.00587
I22 -0.00810 -0.00016 -0.00679
I23 0.00025 0.00001 0.00018
I24 0.00002 0.00001 -0.00093

Zn2 moved by 0.01292 -0.00762 -0.00001
Fe1 0.00049 -0.00031 0.00070
Fe2 0.00054 0.00044 -0.00018
Fe3 -0.00035 -0.00001 -0.00026
Fe4 0.00056 -0.00043 -0.00019
Ni1 0.00080 0.00002 0.00000
Ni2 -0.00076 0.00078 0.00005
Ni3 0.00018 0.00034 0.00044
Ni4 -0.00030 -0.00070 -0.00013
Zn1 0.00384 -0.00024 0.00959
Zn2 -0.07492 0.03749 0.00650
Zn3 0.00383 0.00017 -0.00295
Zn4 -0.00300 -0.00874 -0.00449
I1 -0.00104 -0.00012 -0.00031
I2 -0.00010 0.00002 0.00034
I3 -0.00226 -0.00140 0.00067
I4 0.00008 -0.00052 -0.00042
I5 0.00006 -0.00008 0.00105
I6 -0.00035 0.00004 0.00078
I7 -0.00020 0.00020 0.00007
I8 -0.00215 -0.00119 -0.00195
I9 0.04876 -0.00103 -0.01467
I10 0.00876 0.00021 -0.01538
I11 0.00042 -0.00007 -0.00087
I12 0.00027 0.00001 -0.00049
I13 -0.00099 0.00011 -0.00018
I14 0.00108 -0.00002 0.00091
I15 -0.00177 0.00113 0.00029
I16 0.00001 0.00050 -0.00059
I17 0.00012 -0.00003 0.00125
I18 -0.00015 0.00000 0.00011
I19 -0.00022 -0.00020 0.00001
I20 0.01560 -0.02848 0.02168
I21 0.00273 0.00143 -0.00080
I22 0.00028 0.00061 0.00135
I23 0.00026 0.00009 -0.00061
I24 -0.00011 -0.00002 -0.00133

Zn2 moved by -0.01292 0.00762 0.00001
Fe1 -0.00067 0.00031 0.00064
Fe2 0.00023 0.00048 -0.00032
Fe3 -0.00001 0.00001 -0.00056
Fe4 0.00022 -0.00049 -0.00031
Ni1 0.00109 -0.00002 -0.00034
Ni2 0.00048 -0.00025 -0.00010
Ni3 -0.00002 -0.00034 -0.00018
Ni4 0.00002 0.00017 0.00008
Zn1 -0.00542 -0.00018 -0.01088
Zn2 0.07643 -0.03590 -0.00667
Zn3 -0.00537 0.00025 0.00163
Zn4 0.00161 0.00928 0.00583
I1 -0.00096 -0.00011 0.00010
I2 -0.00004 -0.00002 0.00057
I3 -0.00140 0.00140 0.00304
I4 0.00006 -0.00044 -0.00067
I5 -0.00008 0.00008 0.00038
I6 -0.00047 0.00002 0.00078
I7 -0.00027 0.00024 0.00005
I8 -0.00025 0.00085 -0.00156
I9 -0.04766 -0.00036 0.01283
I10 -0.00389 0.00017 0.01743
I11 0.00029 0.00007 -0.00093
I12 0.00024 -0.00001 -0.00046
I13 -0.00100 0.00013 -0.00003
I14 0.00107 0.00002 0.00107
I15 -0.00141 -0.00113 0.00266
I16 0.00014 0.00046 -0.00050
I17 0.00022 0.00003 0.00157
I18 -0.00068 -0.00006 0.00143
I19 -0.00026 -0.00023 0.00011
I20 -0.01864 0.02683 -0.02445
I21 0.00156 -0.00031 -0.00158
I22 0.00474 -0.00085 0.00071
I23 0.00023 -0.00009 -0.00001
I24 -0.00015 0.00002 -0.00136

Zn2 moved by 0.01292 0.00762 -0.00001
Fe1 0.00000 -0.00031 0.00104
Fe2 0.00054 0.00048 -0.00018
Fe3 -0.00031 -0.00001 -0.00023
Fe4 0.00056 -0.00048 -0.00018
Ni1 0.00076 0.00002 -0.00003
Ni2 -0.00072 -0.00024 0.00008
Ni3 0.00067 0.00035 0.00018
Ni4 -0.00026 0.00016 -0.00011
Zn1 0.00384 -0.00015 0.00962
Zn2 -0.07454 -0.03741 0.00646
Zn3 0.00386 0.00024 -0.00294
Zn4 -0.00296 0.00922 -0.00452
I1 -0.00104 -0.00013 -0.00032
I2 -0.00009 0.00002 0.00035
I3 -0.00201 -0.00116 0.00068
I4 0.00008 -0.00047 -0.00042
I5 -0.00004 0.00004 0.00052
I6 -0.00041 -0.00003 0.00076
I7 -0.00020 0.00023 0.00007
I8 0.01571 0.02803 0.02185
I9 0.04874 -0.00011 -0.01470
I10 0.00877 0.00015 -0.01542
I11 0.00037 -0.00009 -0.00119
I12 0.00030 0.00002 -0.00044
I13 -0.00100 0.00011 -0.00018
I14 0.00107 -0.00002 0.00089
I15 -0.00203 0.00138 0.00028
I16 0.00001 0.00047 -0.00059
I17 0.00025 0.00009 0.00172
I18 -0.00024 -0.00008 0.00010
I19 -0.00022 -0.00023 0.00001
I20 -0.00266 0.00102 -0.00204
I21 0.00273 -0.00031 -0.00080
I22 0.00027 -0.00086 0.00134
I23 0.00031 0.00007 -0.00030
I24 -0.00013 -0.00001 -0.00138

Zn2 moved by -0.01292 -0.00762 0.00001
Fe1 -0.00018 0.00031 0.00030
Fe2 0.00023 0.00044 -0.00032
Fe3 -0.00005 0.00001 -0.00059
Fe4 0.00022 -0.00044 -0.00032
Ni1 0.00113 -0.00003 -0.00031
Ni2 0.00044 0.00077 -0.00013
Ni3 -0.00050 -0.00035 0.00009
Ni4 -0.00002 -0.00070 0.00006
Zn1 -0.00542 -0.00025 -0.01091
Zn2 0.07609 0.03475 -0.00661
Zn3 -0.00540 0.00015 0.00162
Zn4 0.00157 -0.00865 0.00587
I1 -0.00095 -0.00011 0.00011
I2 -0.00006 -0.00002 0.00056
I3 -0.00166 0.00116 0.00303
I4 0.00006 -0.00049 -0.00067
I5 0.00002 -0.00004 0.00091
I6 -0.00041 0.00009 0.00079
I7 -0.00027 0.00021 0.00005
I8 -0.01749 -0.02642 -0.02396
I9 -0.04765 -0.00072 0.01287
I10 -0.00390 -0.00001 0.01746
I11 0.00033 0.00009 -0.00061
I12 0.00021 -0.00002 -0.00050
I13 -0.00100 0.00012 -0.00003
I14 0.00109 0.00002 0.00109
I15 -0.00113 -0.00139 0.00267
I16 0.00014 0.00049 -0.00050
I17 0.00008 -0.00009 0.00110
I18 -0.00058 0.00002 0.00144
I19 -0.00025 -0.00021 0.00011
I20 -0.00105 -0.00067 -0.00215
I21 0.00156 0.00142 -0.00158
I22 0.00475 0.00060 0.00072
I23 0.00018 -0.00007 -0.00033
I24 -0.00013 0.00001 -0.00131

Zn2 moved by -0.00089 0.00000 0.01497
Fe1 0.00009 0.00025 0.00176
Fe2 0.00048 0.00048 0.00097
Fe3 0.00006 0.00019 0.00072
Fe4 0.00024 -0.00049 0.00084
Ni1 0.00102 -0.00023 0.00085
Ni2 -0.00027 0.00024 0.00074
Ni3 0.00039 -0.00028 0.00111
Ni4 -0.00058 -0.00024 0.00087
Zn1 0.00155 -0.00022 -0.00806
Zn2 0.01077 -0.00036 -0.09114
Zn3 -0.01298 0.00026 -0.00717
Zn4 -0.00659 0.00031 -0.00904
I1 -0.00100 -0.00007 -0.00058
I2 -0.00009 0.00001 -0.00009
I3 -0.00064 0.00168 0.00309
I4 -0.00001 -0.00051 -0.00103
I5 0.00006 0.00001 0.00042
I6 -0.00040 0.00007 0.00024
I7 -0.00025 0.00021 -0.00058
I8 0.01245 0.02046 0.01675
I9 -0.01532 -0.00057 0.00854
I10 -0.00920 0.00002 0.05896
I11 0.00040 0.00007 -0.00140
I12 0.00019 0.00000 -0.00106
I13 -0.00098 0.00011 -0.00050
I14 0.00103 -0.00001 0.00044
I15 -0.00038 -0.00172 0.00267
I16 0.00008 0.00051 -0.00092
I17 0.00023 -0.00002 0.00114
I18 -0.00047 -0.00004 0.00057
I19 -0.00027 -0.00020 -0.00041
I20 0.01193 -0.02030 0.01600
I21 0.00589 0.00056 0.00245
I22 0.00247 -0.00011 0.00567
I23 0.00030 -0.00007 -0.00087
I24 -0.00020 0.00000 -0.00194

Zn2 moved by 0.00089 0.00000 -0.01497
Fe1 -0.00026 -0.00024 -0.00041
Fe2 0.00029 0.00045 -0.00147
Fe3 -0.00042 -0.00019 -0.00153
Fe4 0.00054 -0.00044 -0.00134
Ni1 0.00087 0.00023 -0.00119
Ni2 -0.00001 0.00029 -0.00079
Ni3 -0.00023 0.00027 -0.00084
Ni4 0.00029 -0.00029 -0.00092
Zn1 -0.00309 -0.00019 0.00678
Zn2 -0.01471 -0.00022 0.09653
Zn3 0.01147 0.00015 0.00590
Zn4 0.00511 0.00024 0.01040
I1 -0.00100 -0.00016 0.00037
I2 -0.00005 -0.00001 0.00099
I3 -0.00304 -0.00168 0.00061
I4 0.00015 -0.00045 -0.00007
I5 -0.00007 -0.00001 0.00100
I6 -0.00042 -0.00001 0.00132
I7 -0.00021 0.00023 0.00070
I8 -0.01438 -0.01985 -0.01996
I9 0.01980 -0.00054 -0.01113
I10 0.01587 0.00024 -0.06091
I11 0.00030 -0.00007 -0.00039
I12 0.00032 0.00000 0.00013
I13 -0.00102 0.00013 0.00029
I14 0.00114 0.00001 0.00155
I15 -0.00280 0.00172 0.00027
I16 0.00007 0.00044 -0.00017
I17 0.00011 0.00002 0.00167
I18 -0.00035 -0.00002 0.00100
I19 -0.00020 -0.00024 0.00053
I20 -0.01516 0.01972 -0.01992
I21 -0.00161 0.00055 -0.00486
I22 0.00257 -0.00014 -0.00359
I23 0.00019 0.00007 0.00025
I24 -0.00007 0.00000 -0.00076

I1 moved by 0.01292 -0.00762 -0.00001
Fe1 -0.00021 -0.00002 0.00057
Fe2 0.01506 0.00015 0.01203
Fe3 0.00519 -0.00872 -0.00896
Fe4 -0.00059 0.00002 -0.00033
Ni1 0.00488 -0.00358 0.00075
Ni2 -0.00001 0.00032 0.00001
Ni3 -0.00010 0.00002 0.00009
Ni4 0.00006 -0.00033 0.00000
Zn1 -0.00052 -0.00025 -0.00062
Zn2 -0.00078 -0.00028 0.00065
Zn3 -0.00077 0.00032 -0.00074
Zn4 -0.00072 0.00028 0.00069
I1 -0.05275 0.03056 -0.00607
I2 0.00075 -0.00529 0.00781
I3 -0.00244 -0.00008 0.00137
I4 0.00009 -0.00048 -0.00046
I5 -0.00004 0.00001 0.00075
I6 -0.00039 0.00004 0.00073
I7 0.00528 0.00128 -0.00688
I8 -0.00113 0.00001 -0.00165
I9 0.00217 -0.00058 -0.00104
I10 0.00253 0.00009 0.00113
I11 0.00033 0.00007 -0.00107
I12 0.00826 0.00700 -0.00176
I13 -0.00272 -0.00871 0.00035
I14 -0.00190 0.00220 -0.00007
I15 -0.00137 -0.00144 0.00336
I16 -0.00002 0.00050 -0.00039
I17 0.00015 -0.00001 0.00147
I18 -0.00040 -0.00003 0.00075
I19 -0.00122 -0.00077 0.00059
I20 -0.00178 -0.00001 -0.00199
I21 0.00214 0.00053 -0.00124
I22 0.00250 -0.00010 0.00102
I23 0.00025 0.00000 -0.00036
I24 0.02023 -0.01268 -0.00050

I1 moved by -0.01292 0.00762 0.00001
Fe1 -0.00005 0.00003 0.00076
Fe2 -0.01523 0.00069 -0.01330
Fe3 -0.00521 0.00800 0.00752
Fe4 0.00137 -0.00095 -0.00015
Ni1 -0.00297 0.00356 -0.00113
Ni2 -0.00020 0.00017 -0.00005
Ni3 0.00023 -0.00003 0.00014
Ni4 -0.00028 -0.00015 -0.00003
Zn1 -0.00096 -0.00019 -0.00070
Zn2 -0.00068 -0.00028 0.00070
Zn3 -0.00071 0.00012 -0.00059
Zn4 -0.00074 0.00028 0.00066
I1 0.05185 -0.02984 0.00708
I2 -0.00082 0.00525 -0.00623
I3 -0.00126 0.00006 0.00230
I4 0.00002 -0.00048 -0.00059
I5 0.00002 -0.00001 0.00071
I6 -0.00044 0.00001 0.00080
I7 -0.00602 -0.00071 0.00718
I8 -0.00114 -0.00001 -0.00165
I9 0.00212 -0.00053 -0.00134
I10 0.00252 0.00015 0.00094
I11 0.00037 -0.00007 -0.00073
I12 -0.00789 -0.00690 0.00016
I13 0.00104 0.00888 -0.00084
I14 0.00303 -0.00199 0.00144
I15 -0.00182 0.00141 -0.00033
I16 0.00013 0.00046 -0.00068
I17 0.00018 0.00001 0.00135
I18 -0.00043 -0.00002 0.00078
I19 0.00021 0.00015 -0.00015
I20 -0.00179 0.00001 -0.00200
I21 0.00215 0.00058 -0.00115
I22 0.00254 -0.00014 0.00105
I23 0.00025 0.00000 -0.00032
I24 -0.01940 0.01246 -0.00160

I1 moved by 0.01292 0.00762 -0.00001
Fe1 -0.00035 0.00003 0.00066
Fe2 0.01573 0.00203 0.01237
Fe3 0.00106 0.00331 0.00046
Fe4 -0.00069 -0.00106 -0.00037
Ni1 0.00794 0.00732 -0.00692
Ni2 0.00005 0.00012 0.00002
Ni3 -0.00002 -0.00007 0.00003
Ni4 0.00006 -0.00011 0.00005
Zn1 -0.00049 -0.00044 -0.00059
Zn2 -0.00080 -0.00028 0.00070
Zn3 -0.00077 0.00026 -0.00072
Zn4 -0.00071 0.00028 0.00071
I1 -0.05047 -0.02694 -0.00874
I2 -0.00241 -0.00237 0.00148
I3 -0.00162 0.00180 0.00415
I4 0.00010 -0.00042 -0.00042
I5 -0.00002 0.00001 0.00080
I6 -0.00038 0.00000 0.00074
I7 0.00580 -0.00170 -0.00681
I8 -0.00113 0.00001 -0.00166
I9 0.00218 -0.00048 -0.00102
I10 0.00254 0.00012 0.00111
I11 0.00034 0.00004 -0.00091
I12 0.01849 0.01160 -0.00078
I13 -0.00338 0.00993 0.00043
I14 0.00077 0.00668 0.00582
I15 -0.00213 0.00029 0.00075
I16 -0.00007 0.00053 -0.00043
I17 0.00012 0.00000 0.00141
I18 -0.00041 -0.00001 0.00072
I19 -0.00219 -0.00148 0.00100
I20 -0.00178 -0.00001 -0.00202
I21 0.00213 0.00056 -0.00127
I22 0.00250 -0.00010 0.00102
I23 0.00023 -0.00004 -0.00058
I24 0.00978 -0.00943 -0.00121

I1 moved by -0.01292 -0.00762 0.00001
Fe1 0.00008 -0.00002 0.00067
Fe2 -0.01585 -0.00092 -0.01366
Fe3 -0.00142 -0.00326 -0.00128
Fe4 0.00150 0.00015 -0.00011
Ni1 -0.00557 -0.00649 0.00585
Ni2 -0.00026 0.00036 -0.00005
Ni3 0.00014 0.00006 0.00020
Ni4 -0.00027 -0.00038 -0.00007
Zn1 -0.00098 -0.00003 -0.00073
Zn2 -0.00066 -0.00027 0.00066
Zn3 -0.00071 0.00020 -0.00061
Zn4 -0.00075 0.00027 0.00065
I1 0.04948 0.02579 0.00978
I2 0.00231 0.00226 0.00013
I3 -0.00210 -0.00177 -0.00040
I4 0.00001 -0.00054 -0.00063
I5 0.00000 -0.00001 0.00066
I6 -0.00045 0.00005 0.00079
I7 -0.00660 0.00223 0.00716
I8 -0.00113 -0.00001 -0.00164
I9 0.00211 -0.00062 -0.00136
I10 0.00251 0.00011 0.00096
I11 0.00035 -0.00004 -0.00090
I12 -0.01810 -0.01150 -0.00074
I13 0.00174 -0.00980 -0.00094
I14 0.00032 -0.00657 -0.00452
I15 -0.00106 -0.00026 0.00220
I16 0.00017 0.00044 -0.00064
I17 0.00020 0.00000 0.00141
I18 -0.00042 -0.00005 0.00081
I19 0.00111 0.00091 -0.00056
I20 -0.00178 0.00001 -0.00198
I21 0.00216 0.00054 -0.00112
I22 0.00255 -0.00013 0.00105
I23 0.00026 0.00004 -0.00011
I24 -0.00889 0.00924 -0.00092

I1 moved by -0.00089 0.00000 0.01497
Fe1 -0.00006 -0.00002 0.00029
Fe2 0.01713 0.00103 0.01626
Fe3 -0.00598 0.01068 0.01308
Fe4 0.00041 -0.00061 0.00286
Ni1 -0.00360 -0.00790 0.01426
Ni2 -0.00014 0.00027 -0.00036
Ni3 0.00007 0.00002 -0.00021
Ni4 -0.00013 -0.00027 -0.00040
Zn1 0.00004 -0.00020 -0.00094
Zn2 -0.00096 -0.00028 0.00018
Zn3 -0.00075 0.00020 -0.00124
Zn4 -0.00081 0.00028 0.00027
I1 -0.00615 -0.00257 -0.06879
I2 0.00332 -0.00667 0.00862
I3 -0.00093 0.00299 0.00575
I4 0.00007 -0.00047 -0.00050
I5 0.00000 0.00003 0.00090
I6 -0.00046 0.00002 0.00096
I7 -0.00836 -0.00001 0.00914
I8 -0.00102 0.00003 -0.00146
I9 0.00231 -0.00055 -0.00045
I10 0.00255 0.00013 0.00104
I11 0.00038 -0.00005 -0.00069
I12 -0.00125 0.00025 -0.00358
I13 -0.00040 0.00020 -0.00237
I14 0.00406 0.00543 0.00784
I15 -0.00089 -0.00270 0.00486
I16 0.00002 0.00048 -0.00033
I17 0.00018 -0.00003 0.00159
I18 -0.00042 -0.00002 0.00091
I19 -0.00009 -0.00011 -0.00140
I20 -0.00167 -0.00003 -0.00181
I21 0.00222 0.00056 -0.00108
I22 0.00241 -0.00013 0.00122
I23 0.00027 0.00004 -0.00009
I24 -0.00139 0.00000 -0.00433

I1 moved by 0.00089 0.00000 -0.01497
Fe1 -0.00019 0.00006 0.00103
Fe2 -0.01690 -0.00009 -0.01686
Fe3 0.00591 -0.01119 -0.01411
Fe4 0.00037 -0.00030 -0.00334
Ni1 0.00580 0.00843 -0.01495
Ni2 -0.00006 0.00022 0.00030
Ni3 0.00006 -0.00006 0.00044
Ni4 -0.00012 -0.00022 0.00037
Zn1 -0.00148 -0.00024 -0.00037
Zn2 -0.00050 -0.00027 0.00116
Zn3 -0.00076 0.00024 -0.00010
Zn4 -0.00065 0.00027 0.00108
I1 0.00484 0.00267 0.06921
I2 -0.00351 0.00660 -0.00727
I3 -0.00274 -0.00285 -0.00191
I4 0.00007 -0.00047 -0.00053
I5 -0.00003 -0.00004 0.00056
I6 -0.00036 0.00003 0.00059
I7 0.00820 0.00031 -0.00921
I8 -0.00124 -0.00003 -0.00183
I9 0.00198 -0.00056 -0.00190
I10 0.00250 0.00010 0.00104
I11 0.00032 0.00006 -0.00111
I12 0.00161 -0.00003 0.00203
I13 -0.00170 0.00015 0.00207
I14 -0.00288 -0.00474 -0.00661
I15 -0.00227 0.00257 -0.00176
I16 0.00009 0.00049 -0.00076
I17 0.00014 0.00004 0.00124
I18 -0.00041 -0.00003 0.00061
I19 -0.00116 -0.00073 0.00196
I20 -0.00189 0.00003 -0.00218
I21 0.00206 0.00055 -0.00132
I22 0.00263 -0.00010 0.00086
I23 0.00023 -0.00005 -0.00059
I24 0.00205 -0.00083 0.00215

I2 moved by 0.01292 -0.00762 -0.00001
Fe1 -0.00012 0.00003 0.00064
Fe2 0.00254 -0.00213 0.00030
Fe3 -0.00118 0.00045 -0.00042
Fe4 0.00684 -0.00923 -0.00896
Ni1 0.01242 -0.00275 0.00791
Ni2 -0.00021 0.00035 -0.00007
Ni3 0.00019 0.00004 0.00010
Ni4 -0.00013 -0.00040 -0.00001
Zn1 -0.00062 -0.00025 -0.00070
Zn2 -0.00077 -0.00026 0.00065
Zn3 -0.00074 0.00027 -0.00078
Zn4 -0.00074 0.00026 0.00066
I1 0.00060 -0.00422 0.00615
I2 -0.04778 0.03000 0.00064
I3 -0.00190 0.00006 0.00182
I4 0.00048 -0.00142 -0.00191
I5 -0.00002 0.00000 0.00074
I6 -0.00042 0.00003 0.00078
I7 0.01825 -0.01064 0.00015
I8 -0.00112 0.00000 -0.00164
I9 0.00215 -0.00055 -0.00112
I10 0.00256 0.00008 0.00105
I11 0.00026 0.00004 -0.00088
I12 -0.00025 0.00058 -0.00044
I13 -0.00386 0.00120 -0.00083
I14 -0.00056 -0.00882 0.00092
I15 -0.00157 -0.00016 0.00160
I16 -0.00006 0.00054 -0.00052
I17 0.00030 -0.00007 0.00143
I18 -0.00044 -0.00002 0.00076
I19 0.00733 0.00599 -0.00049
I20 -0.00177 0.00000 -0.00200
I21 0.00214 0.00055 -0.00121
I22 0.00252 -0.00008 0.00105
I23 0.00136 0.00003 0.00118
I24 0.00430 0.00050 -0.00656

I2 moved by -0.01292 0.00762 0.00001
Fe1 -0.00010 0.00000 0.00069
Fe2 -0.00168 0.00315 -0.00082
Fe3 0.00083 -0.00044 -0.00041
Fe4 -0.00644 0.00903 0.00913
Ni1 -0.00963 0.00276 -0.00758
Ni2 -0.00003 0.00016 0.00002
Ni3 -0.00003 -0.00007 0.00015
Ni4 -0.00014 -0.00010 -0.00002
Zn1 -0.00088 -0.00018 -0.00059
Zn2 -0.00068 -0.00029 0.00070
Zn3 -0.00079 0.00015 -0.00053
Zn4 -0.00071 0.00029 0.00069
I1 -0.00211 0.00421 -0.00653
I2 0.04710 -0.03086 -0.00070
I3 -0.00179 -0.00003 0.00188
I4 -0.00034 0.00045 0.00083
I5 -0.00001 0.00000 0.00071
I6 -0.00040 0.00002 0.00076
I7 -0.01850 0.01094 0.00006
I8 -0.00114 0.00000 -0.00166
I9 0.00213 -0.00055 -0.00126
I10 0.00248 0.00017 0.00102
I11 0.00044 -0.00004 -0.00092
I12 0.00069 -0.00042 -0.00082
I13 0.00169 -0.00091 0.00049
I14 0.00224 0.00933 0.00074
I15 -0.00161 0.00014 0.00136
I16 0.00019 0.00043 -0.00057
I17 0.00003 0.00007 0.00139
I18 -0.00040 -0.00004 0.00077
I19 -0.00831 -0.00670 0.00084
I20 -0.00179 0.00000 -0.00199
I21 0.00214 0.00056 -0.00120
I22 0.00251 -0.00016 0.00102
I23 -0.00088 -0.00004 -0.00187
I24 -0.00409 -0.00104 0.00423

I2 moved by -0.00089 0.00000 0.01497
Fe1 -0.00023 0.00000 0.00022
Fe2 -0.00646 -0.01082 0.01324
Fe3 0.00018 0.00000 0.00282
Fe4 -0.00646 0.01082 0.01324
Ni1 0.01077 0.00000 0.01492
Ni2 0.00020 0.00058 -0.00017
Ni3 -0.00047 0.00000 -0.00011
Ni4 0.00020 -0.00058 -0.00017
Zn1 -0.00051 0.00006 -0.00134
Zn2 -0.00086 -0.00026 0.00014
Zn3 -0.00051 -0.00006 -0.00134
Zn4 -0.00086 0.00026 0.00014
I1 0.00375 -0.00621 0.00790
I2 0.00381 0.00000 -0.06325
I3 -0.00202 0.00000 0.00192
I4 -0.00061 0.00076 0.00134
I5 0.00001 0.00000 0.00083
I6 -0.00043 -0.00002 0.00082
I7 -0.00195 0.00013 -0.00259
I8 -0.00102 0.00000 -0.00144
I9 0.00229 -0.00060 -0.00080
I10 0.00239 0.00016 0.00135
I11 0.00037 0.00000 -0.00104
I12 0.00047 0.00000 -0.00269
I13 0.00375 0.00621 0.00790
I14 -0.00018 0.00000 -0.00251
I15 -0.00189 0.00000 0.00214
I16 -0.00061 -0.00076 0.00134
I17 0.00013 0.00000 0.00191
I18 -0.00043 0.00002 0.00082
I19 -0.00195 -0.00013 -0.00259
I20 -0.00166 0.00000 -0.00179
I21 0.00229 0.00060 -0.00080
I22 0.00239 -0.00016 0.00135
I23 0.00159 0.00000 0.00136
I24 -0.00544 0.00000 0.00691

I2 moved by 0.00089 0.00000 -0.01497
Fe1 -0.00006 0.00000 0.00111
Fe2 0.00695 0.01121 -0.01350
Fe3 -0.00054 0.00000 -0.00364
Fe4 0.00695 -0.01121 -0.01350
Ni1 -0.00835 0.00000 -0.01503
Ni2 -0.00040 -0.00011 0.00014
Ni3 0.00061 0.00000 0.00034
Ni4 -0.00040 0.00011 0.00014
Zn1 -0.00095 -0.00052 0.00001
Zn2 -0.00060 -0.00029 0.00123
Zn3 -0.00095 0.00052 0.00001
Zn4 -0.00060 0.00029 0.00123
I1 -0.00510 0.00602 -0.00833
I2 -0.00380 0.00000 0.06404
I3 -0.00170 0.00000 0.00179
I4 0.00075 -0.00178 -0.00248
I5 -0.00004 0.00000 0.00064
I6 -0.00039 0.00007 0.00071
I7 0.00096 0.00053 0.00312
I8 -0.00124 0.00000 -0.00187
I9 0.00200 -0.00051 -0.00158
I10 0.00266 0.00007 0.00072
I11 0.00032 0.00000 -0.00076
I12 -0.00015 0.00000 0.00087
I13 -0.00510 -0.00602 -0.00833
I14 0.00095 0.00000 0.00361
I15 -0.00131 0.00000 0.00085
I16 0.00075 0.00178 -0.00248
I17 0.00019 0.00000 0.00090
I18 -0.00039 -0.00007 0.00071
I19 0.00096 -0.00053 0.00312
I20 -0.00190 0.00000 -0.00222
I21 0.00200 0.00051 -0.00158
I22 0.00266 -0.00007 0.00072
I23 -0.00114 0.00000 -0.00213
I24 0.00643 0.00000 -0.00856

I3 moved by 0.01292 -0.00762 -0.00001
Fe1 -0.00008 0.00004 0.00085
Fe2 0.00084 0.00027 -0.00011
Fe3 -0.00041 0.00026 -0.00022
Fe4 0.00055 -0.00041 -0.00020
Ni1 0.00071 -0.00009 0.00013
Ni2 -0.00014 0.00027 0.00011
Ni3 0.00011 -0.00004 0.00029
Ni4 -0.00019 -0.00027 0.00013
Zn1 0.01510 -0.02885 -0.02287
Zn2 -0.00027 -0.00018 0.00088
Zn3 -0.00040 0.00130 -0.00223
Zn4 -0.00177 -0.00005 0.00249
I1 -0.00161 -0.00029 -0.00086
I2 -0.00011 0.00003 0.00033
I3 -0.03834 0.04869 0.02719
I4 0.00007 -0.00049 -0.00064
I5 0.00000 0.00000 0.00063
I6 -0.00041 0.00003 0.00067
I7 -0.00018 0.00024 0.00005
I8 -0.00120 0.00000 -0.00182
I9 0.00191 -0.00238 -0.00374
I10 0.00855 0.00333 0.00048
I11 0.00035 0.00000 -0.00097
I12 0.00145 0.00020 -0.00218
I13 -0.00071 -0.00147 0.00215
I14 0.00113 -0.00015 0.00077
I15 -0.00263 -0.01312 0.00148
I16 0.00008 0.00048 -0.00061
I17 0.00017 -0.00001 0.00132
I18 -0.00041 -0.00003 0.00071
I19 -0.00024 -0.00020 0.00007
I20 -0.00186 0.00000 -0.00230
I21 0.00259 -0.00043 0.00153
I22 0.01739 -0.00675 -0.00171
I23 0.00024 0.00000 -0.00040
I24 -0.00026 0.00007 -0.00140

I3 moved by -0.01292 0.00762 0.00001
Fe1 -0.00010 -0.00004 0.00050
Fe2 -0.00007 0.00065 -0.00038
Fe3 0.00005 -0.00026 -0.00060
Fe4 0.00022 -0.00051 -0.00030
Ni1 0.00119 0.00009 -0.00047
Ni2 -0.00014 0.00026 -0.00016
Ni3 0.00006 0.00004 -0.00003
Ni4 -0.00009 -0.00026 -0.00018
Zn1 -0.01713 0.03015 0.02287
Zn2 -0.00117 -0.00037 0.00047
Zn3 -0.00102 -0.00067 0.00083
Zn4 0.00034 0.00061 -0.00117
I1 -0.00038 0.00008 0.00067
I2 -0.00003 -0.00003 0.00059
I3 0.03504 -0.05070 -0.02469
I4 0.00007 -0.00047 -0.00046
I5 -0.00001 0.00000 0.00079
I6 -0.00042 0.00003 0.00088
I7 -0.00030 0.00019 0.00007
I8 -0.00106 0.00000 -0.00148
I9 0.00239 0.00126 0.00132
I10 -0.00351 -0.00308 0.00158
I11 0.00035 0.00000 -0.00083
I12 -0.00092 -0.00018 0.00119
I13 -0.00127 0.00173 -0.00240
I14 0.00102 0.00015 0.00120
I15 -0.00055 0.01310 0.00148
I16 0.00007 0.00047 -0.00048
I17 0.00017 0.00001 0.00149
I18 -0.00042 -0.00003 0.00084
I19 -0.00024 -0.00024 0.00005
I20 -0.00171 0.00000 -0.00169
I21 0.00168 0.00156 -0.00395
I22 -0.01239 0.00652 0.00393
I23 0.00025 0.00000 -0.00023
I24 0.00002 -0.00007 -0.00129

I3 moved by -0.00089 0.00000 0.01497
Fe1 -0.00005 0.00000 0.00028
Fe2 0.00003 0.00075 -0.00040
Fe3 0.00041 0.00000 -0.00076
Fe4 0.00003 -0.00075 -0.00040
Ni1 0.00106 0.00000 -0.00056
Ni2 -0.00018 0.00023 -0.00042
Ni3 0.00014 0.00000 -0.00026
Ni4 -0.00018 -0.00023 -0.00042
Zn1 -0.01501 0.02403 0.01918
Zn2 -0.00206 -0.00028 0.00178
Zn3 -0.01501 -0.02403 0.01918
Zn4 -0.00206 0.00028 0.00178
I1 0.00004 0.00248 0.00367
I2 -0.00010 0.00000 0.00053
I3 0.03117 0.00000 -0.06096
I4 0.00006 -0.00045 -0.00034
I5 -0.00001 0.00000 0.00089
I6 -0.00040 0.00002 0.00094
I7 -0.00025 0.00012 0.00014
I8 -0.00078 0.00000 -0.00203
I9 0.00277 0.00395 0.00600
I10 0.00064 -0.00119 0.00050
I11 0.00035 0.00000 -0.00072
I12 -0.00171 0.00000 0.00207
I13 0.00004 -0.00248 0.00367
I14 0.00120 0.00000 0.00161
I15 -0.00152 0.00000 0.00015
I16 0.00006 0.00045 -0.00034
I17 0.00014 0.00000 0.00164
I18 -0.00040 -0.00002 0.00094
I19 -0.00025 -0.00012 0.00014
I20 -0.00159 0.00000 -0.00238
I21 0.00277 -0.00395 0.00600
I22 0.00064 0.00119 0.00050
I23 0.00025 0.00000 -0.00013
I24 -0.00024 0.00000 -0.00144

I3 moved by 0.00089 0.00000 -0.01497
Fe1 -0.00013 0.00000 0.00107
Fe2 0.00076 0.00016 -0.00010
Fe3 -0.00079 0.00000 -0.00005
Fe4 0.00076 -0.00016 -0.00010
Ni1 0.00084 0.00000 0.00023
Ni2 -0.00010 0.00030 0.00038
Ni3 0.00002 0.00000 0.00053
Ni4 -0.00010 -0.00030 0.00038
Zn1 0.01299 -0.02352 -0.02029
Zn2 0.00063 -0.00027 -0.00040
Zn3 0.01299 0.02352 -0.02029
Zn4 0.00063 0.00027 -0.00040
I1 -0.00208 -0.00281 -0.00401
I2 -0.00004 0.00000 0.00039
I3 -0.03387 0.00000 0.06436
I4 0.00008 -0.00050 -0.00076
I5 0.00000 0.00000 0.00053
I6 -0.00042 0.00004 0.00061
I7 -0.00022 0.00031 -0.00002
I8 -0.00148 0.00000 -0.00127
I9 0.00154 -0.00496 -0.00822
I10 0.00438 0.00143 0.00152
I11 0.00035 0.00000 -0.00108
I12 0.00230 0.00000 -0.00312
I13 -0.00208 0.00281 -0.00401
I14 0.00095 0.00000 0.00036
I15 -0.00167 0.00000 0.00282
I16 0.00008 0.00050 -0.00076
I17 0.00020 0.00000 0.00117
I18 -0.00042 -0.00004 0.00061
I19 -0.00022 -0.00031 -0.00002
I20 -0.00198 0.00000 -0.00162
I21 0.00154 0.00496 -0.00822
I22 0.00438 -0.00143 0.00152
I23 0.00024 0.00000 -0.00050
I24 -0.00001 0.00000 -0.00124

I4 moved by 0.01292 -0.00762 -0.00001
Fe1 0.00564 -0.00869 0.00909
Fe2 0.00039 0.00051 -0.00021
Fe3 -0.00013 -0.00001 -0.00041
Fe4 0.00019 -0.00043 -0.00017
Ni1 0.00092 0.00003 -0.00017
Ni2 0.01340 -0.00236 -0.00943
Ni3 0.00456 -0.00277 -0.00020
Ni4 -0.00109 0.00030 -0.00003
Zn1 -0.00073 -0.00024 -0.00065
Zn2 -0.00071 -0.00030 0.00062
Zn3 -0.00075 0.00023 -0.00062
Zn4 -0.00079 0.00030 0.00069
I1 -0.00079 -0.00007 -0.00024
I2 0.00039 -0.00088 -0.00041
I3 -0.00184 0.00001 0.00183
I4 -0.05176 0.02977 -0.00029
I5 -0.00250 0.00073 0.00143
I6 0.00493 0.00155 0.00784
I7 0.00063 0.00035 0.00146
I8 -0.00113 -0.00003 -0.00169
I9 0.00209 -0.00051 -0.00121
I10 0.00253 0.00012 0.00100
I11 0.00800 0.00662 0.00012
I12 0.00018 0.00004 -0.00073
I13 -0.00090 0.00008 -0.00027
I14 0.00055 0.00020 0.00056
I15 -0.00159 -0.00001 0.00149
I16 -0.00151 -0.00910 -0.00084
I17 0.00144 -0.00549 -0.00623
I18 -0.00113 0.00054 0.00103
I19 -0.00046 -0.00026 0.00020
I20 -0.00177 0.00007 -0.00197
I21 0.00213 0.00052 -0.00120
I22 0.00253 -0.00012 0.00105
I23 0.01876 -0.01069 -0.00037
I24 0.00031 -0.00001 -0.00108

I4 moved by -0.01292 0.00762 0.00001
Fe1 -0.00621 0.00944 -0.00839
Fe2 0.00041 0.00042 -0.00028
Fe3 -0.00023 0.00001 -0.00041
Fe4 0.00061 -0.00052 -0.00032
Ni1 0.00097 -0.00003 -0.00019
Ni2 -0.01260 0.00289 0.00864
Ni3 -0.00441 0.00281 0.00044
Ni4 0.00087 -0.00079 0.00000
Zn1 -0.00076 -0.00021 -0.00067
Zn2 -0.00075 -0.00025 0.00073
Zn3 -0.00074 0.00021 -0.00070
Zn4 -0.00066 0.00025 0.00066
I1 -0.00084 -0.00003 -0.00024
I2 -0.00049 0.00090 0.00202
I3 -0.00186 -0.00001 0.00188
I4 0.05109 -0.03138 0.00086
I5 0.00251 -0.00065 0.00012
I6 -0.00582 -0.00153 -0.00623
I7 -0.00144 0.00024 -0.00106
I8 -0.00113 0.00004 -0.00161
I9 0.00219 -0.00059 -0.00118
I10 0.00251 0.00011 0.00107
I11 -0.00730 -0.00669 -0.00194
I12 0.00019 -0.00004 -0.00082
I13 -0.00074 0.00003 -0.00020
I14 0.00070 -0.00018 0.00077
I15 -0.00160 0.00001 0.00150
I16 0.00167 0.01001 -0.00040
I17 -0.00114 0.00551 0.00899
I18 0.00036 -0.00065 0.00035
I19 -0.00036 -0.00033 0.00016
I20 -0.00179 -0.00007 -0.00203
I21 0.00215 0.00059 -0.00118
I22 0.00251 -0.00012 0.00102
I23 -0.01827 0.01058 -0.00036
I24 0.00037 0.00001 -0.00103

I4 moved by 0.01292 0.00762 -0.00001
Fe1 0.00149 0.00277 0.00029
Fe2 0.00039 0.00047 -0.00021
Fe3 -0.00012 0.00003 -0.00041
Fe4 0.00007 -0.00065 -0.00022
Ni1 0.00097 0.00000 -0.00021
Ni2 0.01391 0.00299 -0.00971
Ni3 0.00700 0.00696 0.00655
Ni4 -0.00113 -0.00086 -0.00006
Zn1 -0.00075 -0.00019 -0.00065
Zn2 -0.00072 -0.00025 0.00059
Zn3 -0.00077 0.00019 -0.00063
Zn4 -0.00079 0.00026 0.00066
I1 -0.00096 -0.00010 -0.00011
I2 -0.00021 -0.00001 0.00053
I3 -0.00184 0.00001 0.00186
I4 -0.04997 -0.02750 0.00226
I5 0.00108 0.00451 -0.00567
I6 0.00461 -0.00116 0.00788
I7 0.00098 0.00017 0.00155
I8 -0.00111 -0.00006 -0.00160
I9 0.00210 -0.00059 -0.00121
I10 0.00252 0.00013 0.00102
I11 0.01781 0.01034 -0.00097
I12 0.00027 0.00002 -0.00049
I13 -0.00104 0.00013 -0.00016
I14 0.00162 0.00121 -0.00069
I15 -0.00159 0.00000 0.00146
I16 -0.00127 0.00990 -0.00103
I17 -0.00244 -0.00158 0.00155
I18 -0.00098 -0.00054 0.00061
I19 -0.00033 -0.00027 0.00007
I20 -0.00177 0.00004 -0.00204
I21 0.00214 0.00059 -0.00119
I22 0.00252 -0.00013 0.00107
I23 0.00839 -0.00677 0.00061
I24 -0.00012 -0.00005 -0.00129

I4 moved by -0.01292 -0.00762 0.00001
Fe1 -0.00167 -0.00283 0.00109
Fe2 0.00040 0.00046 -0.00028
Fe3 -0.00024 -0.00003 -0.00041
Fe4 0.00072 -0.00027 -0.00027
Ni1 0.00092 0.00000 -0.00014
Ni2 -0.01311 -0.00249 0.00891
Ni3 -0.00732 -0.00775 -0.00697
Ni4 0.00088 0.00034 0.00002
Zn1 -0.00076 -0.00024 -0.00065
Zn2 -0.00073 -0.00030 0.00076
Zn3 -0.00074 0.00024 -0.00067
Zn4 -0.00066 0.00029 0.00069
I1 -0.00087 -0.00009 -0.00023
I2 0.00010 0.00002 0.00074
I3 -0.00185 -0.00001 0.00185
I4 0.04935 0.02741 -0.00160
I5 -0.00110 -0.00424 0.00706
I6 -0.00557 0.00119 -0.00609
I7 -0.00168 0.00037 -0.00124
I8 -0.00116 0.00007 -0.00170
I9 0.00219 -0.00051 -0.00119
I10 0.00252 0.00012 0.00105
I11 -0.01708 -0.01044 -0.00087
I12 0.00016 -0.00004 -0.00080
I13 -0.00070 0.00000 -0.00021
I14 0.00000 -0.00131 0.00236
I15 -0.00160 0.00001 0.00151
I16 0.00154 -0.00892 -0.00035
I17 0.00273 0.00173 0.00137
I18 0.00027 0.00041 0.00059
I19 -0.00031 -0.00023 0.00016
I20 -0.00179 -0.00003 -0.00195
I21 0.00215 0.00052 -0.00120
I22 0.00252 -0.00012 0.00101
I23 -0.00792 0.00655 -0.00128
I24 0.00041 0.00012 -0.00107

I4 moved by -0.00089 0.00000 0.01497
Fe1 0.00567 -0.01008 0.01304
Fe2 0.00045 0.00048 -0.00044
Fe3 -0.00026 0.00008 -0.00065
Fe4 0.00037 -0.00043 -0.00069
Ni1 0.00094 -0.00004 -0.00034
Ni2 -0.01242 0.00009 0.01651
Ni3 0.00368 0.00702 0.01357
Ni4 -0.00005 -0.00011 0.00235
Zn1 -0.00076 -0.00022 -0.00125
Zn2 -0.00060 -0.00028 0.00020
Zn3 -0.00069 0.00022 -0.00108
Zn4 -0.00077 0.00027 0.00029
I1 -0.00072 -0.00002 -0.00023
I2 -0.00086 0.00141 0.00274
I3 -0.00194 0.00003 0.00206
I4 0.00404 0.00183 -0.06702
I5 -0.00348 -0.00581 0.00891
I6 0.00730 0.00022 0.01029
I7 0.00139 0.00025 0.00218
I8 -0.00113 0.00001 -0.00160
I9 0.00224 -0.00055 -0.00084
I10 0.00240 0.00012 0.00127
I11 0.00012 -0.00189 -0.00381
I12 0.00009 0.00022 -0.00055
I13 -0.00067 0.00009 0.00000
I14 -0.00040 -0.00175 0.00316
I15 -0.00168 -0.00003 0.00170
I16 -0.00013 0.00039 -0.00360
I17 -0.00413 0.00807 0.01141
I18 -0.00021 -0.00032 -0.00200
I19 -0.00049 -0.00035 0.00007
I20 -0.00179 0.00004 -0.00194
I21 0.00223 0.00055 -0.00096
I22 0.00245 -0.00012 0.00127
I23 -0.00051 0.00091 -0.00318
I24 0.00030 -0.00029 -0.00083

I4 moved by 0.00089 0.00000 -0.01497
Fe1 -0.00618 0.01046 -0.01170
Fe2 0.00035 0.00046 -0.00004
Fe3 -0.00011 -0.00008 -0.00017
Fe4 0.00043 -0.00050 0.00019
Ni1 0.00095 0.00004 -0.00001
Ni2 0.01298 0.00041 -0.01695
Ni3 -0.00381 -0.00747 -0.01361
Ni4 -0.00017 -0.00038 -0.00237
Zn1 -0.00073 -0.00022 -0.00008
Zn2 -0.00087 -0.00027 0.00113
Zn3 -0.00079 0.00022 -0.00025
Zn4 -0.00069 0.00028 0.00105
I1 -0.00092 -0.00009 -0.00025
I2 0.00073 -0.00135 -0.00109
I3 -0.00176 -0.00003 0.00165
I4 -0.00425 -0.00256 0.06703
I5 0.00379 0.00594 -0.00759
I6 -0.00823 -0.00005 -0.00897
I7 -0.00214 0.00033 -0.00174
I8 -0.00112 -0.00001 -0.00170
I9 0.00204 -0.00056 -0.00154
I10 0.00264 0.00012 0.00081
I11 0.00063 0.00190 0.00197
I12 0.00028 -0.00021 -0.00098
I13 -0.00097 0.00002 -0.00047
I14 0.00162 0.00168 -0.00169
I15 -0.00151 0.00003 0.00128
I16 0.00017 0.00045 0.00256
I17 0.00451 -0.00828 -0.00880
I18 -0.00057 0.00015 0.00360
I19 -0.00032 -0.00023 0.00029
I20 -0.00177 -0.00004 -0.00205
I21 0.00205 0.00056 -0.00142
I22 0.00259 -0.00012 0.00081
I23 0.00078 -0.00086 0.00240
I24 0.00037 0.00028 -0.00129

I5 moved by 0.01292 -0.00762 -0.00001
Fe1 0.01377 -0.00100 -0.01044
Fe2 0.00038 0.00049 -0.00022
Fe3 -0.00021 -0.00001 -0.00042
Fe4 0.00040 -0.00046 -0.00025
Ni1 0.00094 0.00001 -0.00016
Ni2 0.00555 -0.00467 0.00480
Ni3 -0.00072 0.00067 0.00014
Ni4 0.00405 -0.00318 -0.00075
Zn1 -0.00076 -0.00020 -0.00064
Zn2 -0.00069 -0.00042 0.00073
Zn3 -0.00072 0.00019 -0.00061
Zn4 -0.00072 0.00030 0.00074
I1 -0.00099 -0.00009 -0.00014
I2 -0.00008 0.00000 0.00055
I3 -0.00184 0.00000 0.00185
I4 -0.00223 0.00086 -0.00057
I5 -0.05364 0.02307 0.00466
I6 0.00779 0.00685 0.00149
I7 -0.00027 0.00024 0.00005
I8 0.00032 0.00028 0.00042
I9 0.00222 -0.00055 -0.00122
I10 0.00249 0.00015 0.00107
I11 0.00531 0.00150 0.00646
I12 0.00026 0.00002 -0.00057
I13 -0.00097 0.00008 -0.00010
I14 0.00109 -0.00008 0.00091
I15 -0.00159 -0.00001 0.00145
I16 0.00098 -0.00431 -0.00688
I17 -0.00110 -0.00895 0.00063
I18 0.01829 -0.01107 0.00072
I19 -0.00027 -0.00024 0.00010
I20 -0.00190 0.00008 -0.00191
I21 0.00217 0.00052 -0.00137
I22 0.00251 -0.00013 0.00104
I23 0.00017 0.00008 -0.00028
I24 -0.00001 -0.00001 -0.00129

I5 moved by -0.01292 0.00762 0.00001
Fe1 -0.01489 0.00091 0.01251
Fe2 0.00041 0.00044 -0.00027
Fe3 -0.00016 0.00001 -0.00040
Fe4 0.00039 -0.00047 -0.00024
Ni1 0.00095 -0.00001 -0.00018
Ni2 -0.00539 0.00449 -0.00427
Ni3 0.00086 -0.00068 0.00010
Ni4 -0.00430 0.00266 0.00072
Zn1 -0.00075 -0.00023 -0.00067
Zn2 -0.00076 -0.00013 0.00062
Zn3 -0.00078 0.00024 -0.00069
Zn4 -0.00074 0.00025 0.00061
I1 -0.00079 -0.00007 -0.00024
I2 -0.00004 0.00000 0.00078
I3 -0.00185 0.00000 0.00186
I4 0.00225 -0.00172 -0.00034
I5 0.05405 -0.02214 -0.00463
I6 -0.00869 -0.00678 0.00033
I7 -0.00041 0.00028 0.00023
I8 -0.00261 -0.00028 -0.00377
I9 0.00206 -0.00056 -0.00116
I10 0.00255 0.00010 0.00100
I11 -0.00461 -0.00155 -0.00821
I12 0.00017 -0.00002 -0.00075
I13 -0.00081 0.00007 -0.00028
I14 0.00050 0.00007 0.00068
I15 -0.00159 0.00001 0.00152
I16 -0.00072 0.00531 0.00563
I17 0.00145 0.00904 0.00220
I18 -0.01894 0.01088 0.00061
I19 -0.00041 -0.00028 0.00017
I20 -0.00167 -0.00007 -0.00207
I21 0.00211 0.00059 -0.00103
I22 0.00253 -0.00011 0.00103
I23 0.00030 -0.00026 -0.00036
I24 0.00033 0.00002 -0.00104

I5 moved by -0.00089 0.00000 0.01497
Fe1 -0.01815 0.00000 0.01795
Fe2 0.00046 0.00030 -0.00065
Fe3 -0.00042 0.00000 -0.00084
Fe4 0.00046 -0.00030 -0.00065
Ni1 0.00097 0.00000 -0.00042
Ni2 0.00300 -0.00650 0.01304
Ni3 0.00037 0.00000 0.00252
Ni4 0.00300 0.00650 0.01304
Zn1 -0.00076 -0.00025 -0.00111
Zn2 -0.00064 -0.00078 0.00039
Zn3 -0.00076 0.00025 -0.00111
Zn4 -0.00064 0.00078 0.00039
I1 -0.00095 -0.00007 0.00008
I2 -0.00006 0.00000 0.00054
I3 -0.00192 0.00000 0.00203
I4 -0.00321 -0.00767 0.00783
I5 0.00927 0.00000 -0.06417
I6 -0.00095 -0.00153 -0.00210
I7 -0.00026 0.00022 0.00011
I8 0.00121 0.00000 0.00124
I9 0.00239 -0.00045 -0.00084
I10 0.00240 0.00019 0.00130
I11 0.00857 0.00000 0.00856
I12 0.00020 0.00000 -0.00029
I13 -0.00095 0.00007 0.00008
I14 0.00106 0.00000 0.00151
I15 -0.00168 0.00000 0.00172
I16 -0.00321 0.00767 0.00783
I17 -0.00081 0.00000 -0.00129
I18 -0.00095 0.00153 -0.00210
I19 -0.00026 -0.00022 0.00011
I20 -0.00175 0.00000 -0.00214
I21 0.00239 0.00045 -0.00084
I22 0.00240 -0.00019 0.00130
I23 0.00025 0.00000 -0.00183
I24 -0.00008 0.00000 -0.00118

I5 moved by 0.00089 0.00000 -0.01497
Fe1 0.01710 0.00000 -0.01627
Fe2 0.00032 0.00063 0.00016
Fe3 0.00006 0.00000 0.00003
Fe4 0.00032 -0.00063 0.00016
Ni1 0.00093 0.00000 0.00009
Ni2 -0.00304 0.00660 -0.01283
Ni3 -0.00020 0.00000 -0.00228
Ni4 -0.00304 -0.00660 -0.01283
Zn1 -0.00078 -0.00016 -0.00015
Zn2 -0.00081 0.00024 0.00097
Zn3 -0.00078 0.00016 -0.00015
Zn4 -0.00081 -0.00024 0.00097
I1 -0.00103 -0.00016 -0.00030
I2 -0.00008 0.00000 0.00039
I3 -0.00175 0.00000 0.00168
I4 0.00328 0.00654 -0.00872
I5 -0.00885 0.00000 0.06425
I6 0.00010 0.00158 0.00367
I7 -0.00023 0.00021 0.00000
I8 -0.00356 0.00000 -0.00464
I9 0.00189 -0.00066 -0.00159
I10 0.00264 0.00006 0.00076
I11 -0.00767 0.00000 -0.01016
I12 0.00031 0.00000 -0.00068
I13 -0.00103 0.00016 -0.00030
I14 0.00106 0.00000 0.00045
I15 -0.00149 0.00000 0.00122
I16 0.00328 -0.00654 -0.00872
I17 0.00115 0.00000 0.00414
I18 0.00010 -0.00158 0.00367
I19 -0.00023 -0.00021 0.00000
I20 -0.00181 0.00000 -0.00184
I21 0.00189 0.00066 -0.00159
I22 0.00264 -0.00006 0.00076
I23 0.00027 0.00000 0.00118
I24 -0.00015 0.00000 -0.00151

I6 moved by 0.01292 -0.00762 -0.00001
Fe1 0.00139 -0.00301 0.00030
Fe2 0.00038 0.00047 -0.00024
Fe3 -0.00016 0.00000 -0.00041
Fe4 0.00035 -0.00047 -0.00027
Ni1 0.00094 0.00003 -0.00013
Ni2 -0.00113 0.00083 -0.00006
Ni3 0.00764 -0.00808 0.00748
Ni4 0.01304 -0.00289 -0.00922
Zn1 -0.00084 -0.00020 -0.00070
Zn2 -0.00068 -0.00030 0.00066
Zn3 -0.00076 0.00020 -0.00065
Zn4 -0.00051 0.00041 0.00063
I1 -0.00096 -0.00010 -0.00014
I2 -0.00008 0.00000 0.00049
I3 -0.00183 0.00000 0.00187
I4 0.00513 0.00071 0.00662
I5 0.00817 0.00679 0.00155
I6 -0.04898 0.02910 0.00408
I7 -0.00013 0.00013 0.00007
I8 -0.00166 -0.00017 -0.00117
I9 0.00216 -0.00058 -0.00121
I10 0.00251 0.00011 0.00108
I11 -0.00234 0.00164 -0.00082
I12 0.00022 0.00002 -0.00050
I13 -0.00096 0.00010 -0.00011
I14 0.00102 0.00001 0.00092
I15 -0.00158 0.00000 0.00149
I16 -0.00050 0.00097 -0.00074
I17 0.01770 -0.01035 0.00126
I18 -0.00175 -0.00935 0.00035
I19 -0.00026 -0.00021 0.00010
I20 -0.00137 -0.00171 -0.00433
I21 0.00213 0.00056 -0.00120
I22 0.00256 -0.00018 0.00088
I23 0.00123 -0.00447 -0.00663
I24 -0.00009 -0.00003 -0.00129

I6 moved by -0.01292 0.00762 0.00001
Fe1 -0.00161 0.00292 0.00100
Fe2 0.00040 0.00046 -0.00025
Fe3 -0.00020 0.00000 -0.00040
Fe4 0.00042 -0.00046 -0.00023
Ni1 0.00095 -0.00003 -0.00020
Ni2 0.00085 -0.00030 0.00000
Ni3 -0.00699 0.00727 -0.00653
Ni4 -0.01436 0.00235 0.00995
Zn1 -0.00070 -0.00021 -0.00058
Zn2 -0.00077 -0.00027 0.00068
Zn3 -0.00077 0.00021 -0.00064
Zn4 -0.00093 0.00016 0.00072
I1 -0.00101 -0.00014 -0.00007
I2 -0.00006 0.00000 0.00047
I3 -0.00184 0.00000 0.00184
I4 -0.00496 -0.00165 -0.00764
I5 -0.00820 -0.00679 -0.00010
I6 0.04874 -0.02819 -0.00404
I7 -0.00037 0.00030 0.00005
I8 -0.00060 0.00013 -0.00209
I9 0.00212 -0.00053 -0.00120
I10 0.00253 0.00014 0.00099
I11 0.00307 -0.00157 -0.00109
I12 0.00028 -0.00002 -0.00049
I13 -0.00101 0.00013 -0.00011
I14 0.00107 -0.00001 0.00103
I15 -0.00159 0.00000 0.00146
I16 0.00064 -0.00002 -0.00032
I17 -0.01741 0.01035 0.00160
I18 0.00092 0.00930 0.00121
I19 -0.00024 -0.00023 0.00002
I20 -0.00219 0.00168 0.00030
I21 0.00215 0.00055 -0.00121
I22 0.00247 -0.00007 0.00119
I23 -0.00071 0.00450 0.00605
I24 -0.00010 0.00003 -0.00137

I6 moved by 0.01292 0.00762 -0.00001
Fe1 0.00619 0.00971 0.00988
Fe2 0.00041 0.00047 -0.00021
Fe3 -0.00018 -0.00001 -0.00037
Fe4 0.00037 -0.00046 -0.00024
Ni1 0.00097 0.00000 -0.00016
Ni2 -0.00110 -0.00026 -0.00005
Ni3 0.00445 0.00305 -0.00015
Ni4 0.01251 0.00232 -0.00891
Zn1 -0.00080 -0.00022 -0.00067
Zn2 -0.00071 -0.00036 0.00071
Zn3 -0.00074 0.00022 -0.00066
Zn4 -0.00051 0.00031 0.00064
I1 -0.00079 -0.00006 -0.00029
I2 -0.00006 -0.00002 0.00075
I3 -0.00184 0.00000 0.00186
I4 0.00548 -0.00203 0.00651
I5 0.01865 0.01066 0.00062
I6 -0.05078 -0.03234 0.00152
I7 -0.00029 0.00035 0.00017
I8 -0.00078 0.00144 -0.00358
I9 0.00216 -0.00052 -0.00123
I10 0.00252 0.00014 0.00106
I11 0.00149 0.00553 -0.00852
I12 0.00018 0.00004 -0.00075
I13 -0.00081 0.00007 -0.00024
I14 0.00062 0.00002 0.00067
I15 -0.00159 0.00000 0.00149
I16 -0.00073 -0.00012 -0.00022
I17 0.00780 -0.00664 0.00239
I18 -0.00196 0.00943 0.00065
I19 -0.00045 -0.00030 0.00021
I20 -0.00232 -0.00009 -0.00183
I21 0.00213 0.00054 -0.00120
I22 0.00256 -0.00010 0.00088
I23 -0.00235 -0.00072 0.00032
I24 0.00032 -0.00005 -0.00107

I6 moved by -0.01292 -0.00762 0.00001
Fe1 -0.00610 -0.00897 -0.00790
Fe2 0.00040 0.00046 -0.00027
Fe3 -0.00019 0.00001 -0.00044
Fe4 0.00043 -0.00048 -0.00024
Ni1 0.00092 0.00000 -0.00019
Ni2 0.00087 0.00077 0.00000
Ni3 -0.00433 -0.00301 0.00038
Ni4 -0.01375 -0.00277 0.00964
Zn1 -0.00068 -0.00023 -0.00065
Zn2 -0.00075 -0.00019 0.00065
Zn3 -0.00074 0.00023 -0.00066
Zn4 -0.00095 0.00023 0.00071
I1 -0.00084 -0.00004 -0.00019
I2 -0.00003 0.00002 0.00084
I3 -0.00186 0.00000 0.00185
I4 -0.00528 0.00104 -0.00763
I5 -0.01872 -0.01078 0.00089
I6 0.05071 0.03171 -0.00164
I7 -0.00053 0.00024 0.00020
I8 -0.00149 -0.00141 0.00023
I9 0.00212 -0.00058 -0.00116
I10 0.00252 0.00010 0.00101
I11 -0.00078 -0.00551 0.00678
I12 0.00019 -0.00004 -0.00080
I13 -0.00082 0.00003 -0.00024
I14 0.00061 -0.00002 0.00069
I15 -0.00160 0.00000 0.00149
I16 0.00078 0.00104 -0.00072
I17 -0.00747 0.00657 0.00045
I18 0.00111 -0.00952 0.00104
I19 -0.00038 -0.00029 0.00016
I20 -0.00124 0.00012 -0.00212
I21 0.00215 0.00056 -0.00119
I22 0.00248 -0.00013 0.00119
I23 0.00284 0.00078 -0.00109
I24 0.00038 0.00005 -0.00104

I6 moved by -0.00089 0.00000 0.01497
Fe1 0.00613 0.01077 0.01303
Fe2 0.00038 0.00046 -0.00051
Fe3 -0.00012 0.00015 -0.00082
Fe4 0.00018 -0.00046 -0.00065
Ni1 0.00105 -0.00017 -0.00056
Ni2 -0.00002 0.00010 0.00231
Ni3 0.00410 -0.00761 0.01397
Ni4 -0.01369 -0.00011 0.01713
Zn1 -0.00053 -0.00022 -0.00112
Zn2 -0.00075 -0.00029 0.00013
Zn3 -0.00066 0.00022 -0.00101
Zn4 -0.00150 0.00027 0.00042
I1 -0.00086 -0.00005 -0.00005
I2 -0.00005 -0.00002 0.00083
I3 -0.00195 0.00004 0.00201
I4 0.00781 -0.00062 0.00920
I5 -0.00045 -0.00074 -0.00211
I6 0.00626 -0.00194 -0.06826
I7 -0.00034 0.00028 0.00066
I8 -0.00193 -0.00250 0.00150
I9 0.00214 -0.00055 -0.00114
I10 0.00245 0.00012 0.00113
I11 -0.00398 -0.00845 0.00950
I12 0.00023 0.00006 -0.00056
I13 -0.00086 0.00008 -0.00009
I14 0.00064 0.00004 0.00076
I15 -0.00169 -0.00004 0.00165
I16 0.00036 0.00057 -0.00334
I17 -0.00002 0.00186 -0.00157
I18 -0.00052 -0.00011 -0.00216
I19 -0.00042 -0.00032 0.00022
I20 -0.00279 0.00279 0.00159
I21 0.00222 0.00055 -0.00105
I22 0.00238 -0.00011 0.00171
I23 -0.00355 0.00601 0.00810
I24 0.00035 -0.00010 -0.00088

I6 moved by 0.00089 0.00000 -0.01497
Fe1 -0.00614 -0.01039 -0.01170
Fe2 0.00042 0.00047 0.00004
Fe3 -0.00024 -0.00016 0.00001
Fe4 0.00062 -0.00047 0.00017
Ni1 0.00084 0.00017 0.00021
Ni2 -0.00020 0.00039 -0.00236
Ni3 -0.00370 0.00717 -0.01345
Ni4 0.01266 -0.00039 -0.01675
Zn1 -0.00096 -0.00022 -0.00019
Zn2 -0.00072 -0.00026 0.00121
Zn3 -0.00082 0.00022 -0.00031
Zn4 0.00007 0.00027 0.00093
I1 -0.00079 -0.00006 -0.00043
I2 -0.00005 0.00002 0.00074
I3 -0.00175 -0.00004 0.00170
I4 -0.00760 -0.00021 -0.01003
I5 0.00067 0.00081 0.00367
I6 -0.00681 0.00223 0.06877
I7 -0.00048 0.00031 -0.00029
I8 -0.00029 0.00260 -0.00492
I9 0.00214 -0.00056 -0.00126
I10 0.00259 0.00011 0.00094
I11 0.00463 0.00823 -0.01109
I12 0.00015 -0.00006 -0.00100
I13 -0.00079 0.00002 -0.00039
I14 0.00060 -0.00003 0.00060
I15 -0.00150 0.00004 0.00133
I16 -0.00027 0.00025 0.00221
I17 0.00029 -0.00186 0.00443
I18 -0.00021 -0.00007 0.00366
I19 -0.00040 -0.00027 0.00015
I20 -0.00072 -0.00290 -0.00572
I21 0.00207 0.00056 -0.00134
I22 0.00267 -0.00012 0.00034
I23 0.00369 -0.00589 -0.00864
I24 0.00032 0.00010 -0.00125

I7 moved by 0.01292 -0.00762 -0.00001
Fe1 -0.00020 0.00014 0.00069
Fe2 -0.00052 0.00117 -0.00029
Fe3 0.00118 -0.00303 0.00050
Fe4 0.01661 -0.00184 0.01304
Ni1 0.00719 -0.00605 -0.00581
Ni2 -0.00011 0.00026 -0.00008
Ni3 0.00013 -0.00032 0.00014
Ni4 -0.00010 -0.00015 0.00000
Zn1 -0.00080 -0.00020 -0.00058
Zn2 -0.00071 -0.00029 0.00066
Zn3 -0.00085 0.00017 -0.00060
Zn4 -0.00069 0.00029 0.00066
I1 0.00538 0.00181 -0.00720
I2 0.01817 -0.01149 0.00059
I3 -0.00182 0.00010 0.00189
I4 0.00121 -0.00022 0.00106
I5 -0.00001 0.00000 0.00070
I6 -0.00028 -0.00006 0.00084
I7 -0.05238 0.02450 -0.00828
I8 -0.00113 0.00000 -0.00165
I9 0.00215 -0.00055 -0.00119
I10 0.00249 0.00017 0.00105
I11 0.00019 0.00004 -0.00080
I12 -0.00200 0.00212 -0.00022
I13 -0.00236 0.00115 0.00049
I14 0.00973 0.00906 0.00064
I15 -0.00155 -0.00005 0.00138
I16 -0.00003 0.00057 -0.00063
I17 0.00016 0.00002 0.00140
I18 -0.00044 -0.00001 0.00075
I19 -0.00285 -0.01029 0.00084
I20 -0.00178 -0.00001 -0.00198
I21 0.00214 0.00056 -0.00123
I22 0.00249 -0.00016 0.00104
I23 0.00073 -0.00106 -0.00186
I24 0.00067 -0.00636 0.00402

I7 moved by -0.01292 0.00762 0.00001
Fe1 -0.00007 -0.00014 0.00064
Fe2 0.00132 -0.00020 -0.00020
Fe3 -0.00155 0.00306 -0.00132
Fe4 -0.01487 0.00107 -0.01271
Ni1 -0.00578 0.00684 0.00615
Ni2 -0.00010 0.00023 0.00005
Ni3 0.00000 0.00033 0.00009
Ni4 -0.00011 -0.00034 -0.00003
Zn1 -0.00068 -0.00025 -0.00075
Zn2 -0.00076 -0.00026 0.00069
Zn3 -0.00061 0.00027 -0.00073
Zn4 -0.00077 0.00026 0.00069
I1 -0.00698 -0.00195 0.00673
I2 -0.01830 0.01158 0.00095
I3 -0.00189 -0.00010 0.00182
I4 -0.00112 -0.00076 -0.00215
I5 -0.00001 0.00000 0.00076
I6 -0.00055 0.00011 0.00069
I7 0.05100 -0.02488 0.00717
I8 -0.00113 0.00000 -0.00166
I9 0.00214 -0.00055 -0.00120
I10 0.00256 0.00006 0.00103
I11 0.00050 -0.00005 -0.00100
I12 0.00239 -0.00220 -0.00134
I13 0.00093 -0.00101 -0.00102
I14 -0.00867 -0.00917 0.00076
I15 -0.00164 0.00006 0.00161
I16 0.00015 0.00039 -0.00042
I17 0.00017 -0.00003 0.00142
I18 -0.00038 -0.00004 0.00078
I19 0.00201 0.00972 -0.00044
I20 -0.00178 0.00001 -0.00202
I21 0.00214 0.00055 -0.00115
I22 0.00256 -0.00007 0.00103
I23 -0.00024 0.00104 0.00114
I24 0.00013 0.00639 -0.00609

I7 moved by 0.01292 0.00762 -0.00001
Fe1 -0.00007 0.00012 0.00069
Fe2 -0.00047 0.00002 -0.00029
Fe3 0.00456 0.00759 -0.00805
Fe4 0.01616 -0.00009 0.01276
Ni1 0.00495 0.00329 0.00083
Ni2 -0.00016 0.00023 -0.00008
Ni3 0.00001 -0.00017 0.00010
Ni4 -0.00010 -0.00033 -0.00006
Zn1 -0.00081 -0.00023 -0.00063
Zn2 -0.00071 -0.00026 0.00066
Zn3 -0.00080 0.00023 -0.00060
Zn4 -0.00071 0.00026 0.00064
I1 0.00476 -0.00110 -0.00722
I2 0.00805 -0.00685 -0.00010
I3 -0.00182 -0.00001 0.00179
I4 0.00120 -0.00035 0.00101
I5 0.00000 0.00000 0.00071
I6 -0.00030 0.00009 0.00082
I7 -0.05499 -0.02832 -0.00578
I8 -0.00113 0.00000 -0.00163
I9 0.00215 -0.00055 -0.00120
I10 0.00248 0.00008 0.00105
I11 0.00083 0.00099 -0.00236
I12 0.00108 0.00504 0.00602
I13 -0.00139 0.00041 0.00008
I14 0.02013 0.01221 0.00112
I15 -0.00157 -0.00002 0.00150
I16 -0.00001 0.00047 -0.00057
I17 0.00016 -0.00001 0.00140
I18 -0.00044 -0.00002 0.00077
I19 -0.00215 0.00862 0.00076
I20 -0.00178 0.00000 -0.00199
I21 0.00215 0.00055 -0.00119
I22 0.00250 -0.00009 0.00105
I23 0.00015 -0.00001 -0.00024
I24 -0.00192 -0.00180 -0.00179

I7 moved by -0.01292 -0.00762 0.00001
Fe1 -0.00020 -0.00013 0.00064
Fe2 0.00129 0.00092 -0.00020
Fe3 -0.00524 -0.00827 0.00784
Fe4 -0.01438 -0.00095 -0.01245
Ni1 -0.00309 -0.00330 -0.00115
Ni2 -0.00006 0.00025 0.00005
Ni3 0.00013 0.00018 0.00013
Ni4 -0.00011 -0.00016 0.00002
Zn1 -0.00067 -0.00022 -0.00069
Zn2 -0.00075 -0.00029 0.00070
Zn3 -0.00068 0.00022 -0.00072
Zn4 -0.00075 0.00029 0.00072
I1 -0.00647 0.00099 0.00680
I2 -0.00815 0.00695 0.00175
I3 -0.00189 0.00000 0.00192
I4 -0.00110 -0.00061 -0.00212
I5 -0.00002 0.00000 0.00074
I6 -0.00053 -0.00003 0.00070
I7 0.05348 0.02963 0.00474
I8 -0.00113 0.00000 -0.00167
I9 0.00214 -0.00055 -0.00119
I10 0.00256 0.00015 0.00102
I11 -0.00014 -0.00097 0.00053
I12 -0.00073 -0.00508 -0.00757
I13 -0.00006 -0.00034 -0.00063
I14 -0.01905 -0.01242 0.00023
I15 -0.00162 0.00003 0.00149
I16 0.00013 0.00049 -0.00048
I17 0.00017 0.00001 0.00142
I18 -0.00039 -0.00003 0.00076
I19 0.00137 -0.00914 -0.00039
I20 -0.00178 0.00000 -0.00201
I21 0.00214 0.00055 -0.00119
I22 0.00254 -0.00015 0.00102
I23 0.00035 0.00001 -0.00044
I24 0.00271 0.00200 -0.00032

I7 moved by -0.00089 0.00000 0.01497
Fe1 0.00004 0.00022 0.00048
Fe2 0.00044 0.00061 0.00290
Fe3 -0.00593 -0.01076 0.01318
Fe4 0.01763 -0.00108 0.01656
Ni1 -0.00358 0.00799 0.01423
Ni2 -0.00010 0.00022 -0.00040
Ni3 0.00026 -0.00032 -0.00002
Ni4 -0.00049 -0.00021 -0.00016
Zn1 -0.00068 -0.00024 -0.00112
Zn2 -0.00072 -0.00028 0.00005
Zn3 -0.00083 0.00025 -0.00118
Zn4 -0.00080 0.00028 0.00022
I1 -0.00944 -0.00002 0.00915
I2 -0.00136 0.00004 -0.00195
I3 -0.00187 -0.00001 0.00194
I4 0.00152 -0.00031 0.00137
I5 -0.00002 0.00006 0.00080
I6 -0.00043 0.00001 0.00123
I7 -0.00436 0.00284 -0.06682
I8 -0.00104 0.00002 -0.00142
I9 0.00222 -0.00055 -0.00093
I10 0.00242 0.00011 0.00141
I11 -0.00045 -0.00142 0.00117
I12 0.00352 0.00635 0.00705
I13 -0.00004 -0.00038 -0.00202
I14 -0.00090 -0.00087 -0.00244
I15 -0.00161 0.00001 0.00160
I16 0.00009 0.00047 -0.00063
I17 0.00014 -0.00005 0.00144
I18 -0.00037 -0.00001 0.00081
I19 0.00044 -0.00020 -0.00247
I20 -0.00168 -0.00002 -0.00177
I21 0.00227 0.00055 -0.00092
I22 0.00243 -0.00011 0.00130
I23 -0.00043 0.00131 0.00149
I24 0.00372 -0.00449 0.00590

I7 moved by 0.00089 0.00000 -0.01497
Fe1 -0.00030 -0.00026 0.00085
Fe2 0.00033 0.00032 -0.00342
Fe3 0.00527 0.01025 -0.01377
Fe4 -0.01621 0.00012 -0.01689
Ni1 0.00516 -0.00746 -0.01424
Ni2 -0.00015 0.00028 0.00038
Ni3 -0.00013 0.00038 0.00027
Ni4 0.00030 -0.00028 0.00011
Zn1 -0.00083 -0.00020 -0.00020
Zn2 -0.00073 -0.00028 0.00132
Zn3 -0.00065 0.00020 -0.00011
Zn4 -0.00066 0.00027 0.00115
I1 0.00713 -0.00033 -0.00918
I2 0.00129 0.00019 0.00352
I3 -0.00183 -0.00003 0.00177
I4 -0.00147 -0.00067 -0.00252
I5 -0.00001 -0.00005 0.00066
I6 -0.00041 0.00004 0.00028
I7 0.00316 -0.00203 0.06625
I8 -0.00123 -0.00002 -0.00189
I9 0.00206 -0.00056 -0.00148
I10 0.00262 0.00013 0.00066
I11 0.00118 0.00147 -0.00306
I12 -0.00306 -0.00641 -0.00837
I13 -0.00115 0.00024 0.00135
I14 0.00218 0.00006 0.00388
I15 -0.00158 0.00002 0.00138
I16 0.00005 0.00047 -0.00041
I17 0.00018 0.00005 0.00138
I18 -0.00045 -0.00005 0.00072
I19 -0.00082 -0.00012 0.00268
I20 -0.00188 0.00002 -0.00222
I21 0.00202 0.00056 -0.00146
I22 0.00262 -0.00013 0.00076
I23 0.00096 -0.00137 -0.00225
I24 -0.00300 0.00519 -0.00789

I8 moved by 0.01292 -0.00762 -0.00001
Fe1 -0.00032 -0.00008 0.00039
Fe2 0.00038 0.00046 -0.00042
Fe3 -0.00018 0.00003 -0.00060
Fe4 0.00033 -0.00046 -0.00044
Ni1 0.00097 -0.00004 -0.00035
Ni2 0.00003 0.00033 -0.00007
Ni3 -0.00011 0.00023 -0.00002
Ni4 0.00026 -0.00053 -0.00011
Zn1 -0.00032 -0.00010 -0.00084
Zn2 -0.00057 0.00058 0.00205
Zn3 -0.00182 -0.00014 -0.00247
Zn4 0.01461 -0.02788 0.02279
I1 -0.00100 -0.00012 -0.00003
I2 -0.00006 0.00000 0.00056
I3 -0.00191 0.00000 0.00215
I4 0.00011 -0.00045 -0.00054
I5 0.00147 0.00029 0.00288
I6 -0.00088 0.00000 0.00133
I7 -0.00024 0.00022 0.00013
I8 -0.03726 0.04817 -0.02717
I9 0.00812 0.00261 -0.00063
I10 0.00300 -0.00086 -0.00167
I11 0.00041 -0.00015 -0.00070
I12 0.00026 -0.00001 -0.00037
I13 -0.00099 0.00012 0.00001
I14 0.00109 0.00000 0.00109
I15 -0.00165 0.00000 0.00164
I16 0.00006 0.00048 -0.00055
I17 0.00005 0.00009 0.00142
I18 -0.00012 -0.00156 -0.00121
I19 -0.00024 -0.00022 0.00015
I20 -0.00282 -0.01313 -0.00202
I21 0.01693 -0.00602 0.00165
I22 0.00230 -0.00189 0.00344
I23 0.00021 0.00003 -0.00022
I24 -0.00012 0.00000 -0.00126

I8 moved by -0.01292 0.00762 0.00001
Fe1 0.00014 0.00008 0.00095
Fe2 0.00039 0.00046 -0.00009
Fe3 -0.00018 -0.00003 -0.00022
Fe4 0.00044 -0.00046 -0.00006
Ni1 0.00093 0.00004 0.00001
Ni2 -0.00031 0.00020 0.00002
Ni3 0.00027 -0.00023 0.00029
Ni4 -0.00054 -0.00001 0.00006
Zn1 -0.00121 -0.00031 -0.00045
Zn2 -0.00076 -0.00092 -0.00058
Zn3 0.00028 0.00055 0.00121
Zn4 -0.01650 0.03011 -0.02270
I1 -0.00099 -0.00012 -0.00018
I2 -0.00008 0.00000 0.00036
I3 -0.00177 0.00000 0.00155
I4 0.00003 -0.00051 -0.00055
I5 -0.00146 -0.00028 -0.00141
I6 0.00005 0.00008 0.00019
I7 -0.00024 0.00021 -0.00001
I8 0.03535 -0.05015 0.02506
I9 -0.00382 -0.00372 -0.00176
I10 0.00202 0.00113 0.00376
I11 0.00030 0.00015 -0.00110
I12 0.00025 0.00001 -0.00057
I13 -0.00100 0.00011 -0.00022
I14 0.00107 0.00000 0.00089
I15 -0.00152 0.00000 0.00130
I16 0.00008 0.00048 -0.00053
I17 0.00028 -0.00008 0.00139
I18 -0.00070 0.00152 0.00280
I19 -0.00024 -0.00021 -0.00003
I20 -0.00076 0.01310 -0.00198
I21 -0.01269 0.00716 -0.00419
I22 0.00275 0.00163 -0.00135
I23 0.00028 -0.00003 -0.00041
I24 -0.00014 0.00000 -0.00143

I8 moved by -0.00089 0.00000 0.01497
Fe1 -0.00017 0.00000 0.00050
Fe2 0.00042 0.00049 -0.00074
Fe3 -0.00027 0.00000 -0.00086
Fe4 0.00042 -0.00049 -0.00074
Ni1 0.00087 0.00000 -0.00060
Ni2 0.00010 0.00064 -0.00004
Ni3 -0.00057 0.00000 -0.00006
Ni4 0.00010 -0.00064 -0.00004
Zn1 0.00064 -0.00021 0.00053
Zn2 0.01169 0.02102 0.01894
Zn3 0.00064 0.00021 0.00053
Zn4 0.01169 -0.02102 0.01894
I1 -0.00100 -0.00012 0.00007
I2 -0.00006 0.00000 0.00067
I3 -0.00204 0.00000 0.00145
I4 0.00008 -0.00039 -0.00050
I5 0.00237 0.00000 0.00370
I6 -0.00126 -0.00238 0.00405
I7 -0.00022 0.00023 0.00029
I8 -0.02853 0.00000 -0.06046
I9 0.00267 0.00017 -0.00186
I10 0.00188 0.00441 0.00796
I11 0.00024 0.00000 -0.00035
I12 0.00030 0.00000 -0.00017
I13 -0.00100 0.00012 0.00007
I14 0.00109 0.00000 0.00121
I15 -0.00194 0.00000 0.00108
I16 0.00008 0.00039 -0.00050
I17 0.00025 0.00000 0.00125
I18 -0.00126 0.00238 0.00405
I19 -0.00022 -0.00023 0.00029
I20 -0.00173 0.00000 -0.00336
I21 0.00267 -0.00017 -0.00186
I22 0.00188 -0.00441 0.00796
I23 0.00030 0.00000 -0.00029
I24 -0.00010 0.00000 -0.00112

I8 moved by 0.00089 0.00000 -0.01497
Fe1 -0.00001 0.00000 0.00085
Fe2 0.00036 0.00043 0.00023
Fe3 -0.00009 0.00000 0.00003
Fe4 0.00036 -0.00043 0.00023
Ni1 0.00103 0.00000 0.00026
Ni2 -0.00037 -0.00009 -0.00001
Ni3 0.00072 0.00000 0.00033
Ni4 -0.00037 0.00009 -0.00001
Zn1 -0.00217 -0.00019 -0.00184
Zn2 -0.01357 -0.02232 -0.01767
Zn3 -0.00217 0.00019 -0.00184
Zn4 -0.01357 0.02232 -0.01767
I1 -0.00099 -0.00012 -0.00028
I2 -0.00008 0.00000 0.00025
I3 -0.00164 0.00000 0.00227
I4 0.00006 -0.00057 -0.00060
I5 -0.00230 0.00000 -0.00218
I6 0.00040 0.00236 -0.00238
I7 -0.00025 0.00020 -0.00017
I8 0.02708 0.00000 0.05732
I9 0.00163 -0.00127 -0.00050
I10 0.00317 -0.00425 -0.00607
I11 0.00046 0.00000 -0.00143
I12 0.00020 0.00000 -0.00077
I13 -0.00099 0.00012 -0.00028
I14 0.00107 0.00000 0.00077
I15 -0.00123 0.00000 0.00187
I16 0.00006 0.00057 -0.00060
I17 0.00008 0.00000 0.00156
I18 0.00040 -0.00236 -0.00238
I19 -0.00025 -0.00020 -0.00017
I20 -0.00184 0.00000 -0.00065
I21 0.00163 0.00127 -0.00050
I22 0.00317 0.00425 -0.00607
I23 0.00019 0.00000 -0.00034
I24 -0.00015 0.00000 -0.00156

I9 moved by 0.01292 -0.00762 -0.00001
Fe1 -0.00013 0.00006 0.00055
Fe2 0.00037 0.00040 -0.00045
Fe3 -0.00021 0.00003 -0.00066
Fe4 0.00034 -0.00042 -0.00046
Ni1 0.00101 -0.00003 -0.00036
Ni2 -0.00013 0.00013 -0.00024
Ni3 0.00017 -0.00004 -0.00008
Ni4 -0.00018 -0.00015 -0.00019
Zn1 0.00562 -0.00029 0.00970
Zn2 0.04907 -0.00043 -0.01192
Zn3 -0.00300 0.00094 -0.00046
Zn4 -0.00012 0.00114 0.00394
I1 -0.00098 -0.00016 0.00004
I2 -0.00007 -0.00001 0.00061
I3 -0.00149 -0.00080 0.00015
I4 0.00003 -0.00043 -0.00047
I5 0.00003 -0.00006 0.00088
I6 -0.00039 0.00000 0.00078
I7 -0.00023 0.00022 0.00013
I8 0.00638 0.00577 -0.00112
I9 -0.08331 0.01203 -0.00566
I10 0.00778 0.00029 -0.00076
I11 0.00036 0.00003 -0.00083
I12 0.00025 0.00000 -0.00039
I13 -0.00101 0.00011 -0.00004
I14 0.00109 0.00000 0.00109
I15 -0.00166 -0.00199 0.00424
I16 0.00006 0.00044 -0.00046
I17 0.00024 0.00003 0.00167
I18 -0.00043 -0.00002 0.00084
I19 -0.00023 -0.00022 0.00017
I20 0.01160 -0.00926 -0.00045
I21 0.00128 -0.00733 -0.00183
I22 0.00772 0.00003 0.00343
I23 0.00030 -0.00003 -0.00018
I24 -0.00014 0.00001 -0.00120

I9 moved by -0.01292 0.00762 0.00001
Fe1 -0.00005 -0.00006 0.00079
Fe2 0.00040 0.00052 -0.00005
Fe3 -0.00015 -0.00003 -0.00016
Fe4 0.00044 -0.00051 -0.00004
Ni1 0.00088 0.00003 0.00001
Ni2 -0.00015 0.00040 0.00019
Ni3 -0.00001 0.00005 0.00034
Ni4 -0.00010 -0.00039 0.00014
Zn1 -0.00707 -0.00019 -0.01111
Zn2 -0.04736 0.00023 0.01268
Zn3 0.00145 -0.00054 -0.00082
Zn4 -0.00131 -0.00059 -0.00259
I1 -0.00101 -0.00007 -0.00025
I2 -0.00007 0.00001 0.00031
I3 -0.00219 0.00083 0.00359
I4 0.00012 -0.00052 -0.00062
I5 -0.00005 0.00006 0.00055
I6 -0.00043 0.00006 0.00078
I7 -0.00024 0.00021 -0.00001
I8 -0.00864 -0.00578 -0.00218
I9 0.08438 -0.01343 0.00387
I10 -0.00269 -0.00003 0.00279
I11 0.00034 -0.00003 -0.00097
I12 0.00026 0.00000 -0.00055
I13 -0.00099 0.00013 -0.00018
I14 0.00107 0.00000 0.00089
I15 -0.00149 0.00198 -0.00129
I16 0.00008 0.00051 -0.00062
I17 0.00009 -0.00003 0.00115
I18 -0.00040 -0.00004 0.00071
I19 -0.00024 -0.00022 -0.00005
I20 -0.01517 0.00926 -0.00340
I21 0.00300 0.00845 -0.00057
I22 -0.00278 -0.00030 -0.00141
I23 0.00020 0.00003 -0.00044
I24 -0.00011 -0.00001 -0.00149

I9 moved by 0.01292 0.00762 -0.00001
Fe1 0.00003 0.00004 0.00042
Fe2 0.00036 0.00051 -0.00046
Fe3 -0.00015 0.00002 -0.00062
Fe4 0.00033 -0.00050 -0.00046
Ni1 0.00095 -0.00004 -0.00039
Ni2 -0.00013 0.00042 -0.00025
Ni3 0.00002 -0.00006 0.00002
Ni4 -0.00018 -0.00040 -0.00019
Zn1 0.00565 -0.00013 0.00976
Zn2 0.04905 -0.00015 -0.01194
Zn3 -0.00301 -0.00052 -0.00046
Zn4 -0.00013 -0.00059 0.00394
I1 -0.00096 -0.00007 0.00005
I2 -0.00007 0.00000 0.00056
I3 -0.00196 0.00200 0.00465
I4 0.00003 -0.00051 -0.00047
I5 0.00006 -0.00003 0.00098
I6 -0.00039 0.00005 0.00078
I7 -0.00023 0.00022 0.00013
I8 0.01214 0.00921 0.00002
I9 -0.08325 -0.01303 -0.00588
I10 0.00781 -0.00003 -0.00077
I11 0.00040 0.00003 -0.00078
I12 0.00023 -0.00001 -0.00033
I13 -0.00100 0.00014 -0.00004
I14 0.00108 0.00001 0.00114
I15 -0.00124 0.00074 -0.00015
I16 0.00006 0.00051 -0.00046
I17 0.00022 0.00005 0.00155
I18 -0.00042 -0.00004 0.00085
I19 -0.00023 -0.00022 0.00017
I20 0.00578 -0.00581 -0.00150
I21 0.00127 0.00847 -0.00183
I22 0.00772 -0.00027 0.00344
I23 0.00025 -0.00002 -0.00023
I24 -0.00013 0.00000 -0.00126

I9 moved by -0.01292 -0.00762 0.00001
Fe1 -0.00022 -0.00005 0.00092
Fe2 0.00042 0.00041 -0.00005
Fe3 -0.00021 -0.00002 -0.00021
Fe4 0.00044 -0.00042 -0.00004
Ni1 0.00095 0.00004 0.00005
Ni2 -0.00015 0.00011 0.00020
Ni3 0.00015 0.00006 0.00024
Ni4 -0.00010 -0.00013 0.00014
Zn1 -0.00710 -0.00021 -0.01117
Zn2 -0.04734 -0.00076 0.01270
Zn3 0.00147 0.00093 -0.00081
Zn4 -0.00130 0.00115 -0.00259
I1 -0.00103 -0.00017 -0.00025
I2 -0.00008 0.00000 0.00036
I3 -0.00169 -0.00198 -0.00092
I4 0.00012 -0.00044 -0.00062
I5 -0.00008 0.00003 0.00044
I6 -0.00043 0.00000 0.00078
I7 -0.00024 0.00021 -0.00001
I8 -0.01440 -0.00920 -0.00318
I9 0.08430 0.01219 0.00409
I10 -0.00271 0.00027 0.00280
I11 0.00030 -0.00003 -0.00102
I12 0.00028 0.00001 -0.00062
I13 -0.00099 0.00009 -0.00017
I14 0.00107 -0.00001 0.00084
I15 -0.00194 -0.00077 0.00313
I16 0.00008 0.00045 -0.00063
I17 0.00011 -0.00005 0.00127
I18 -0.00040 -0.00002 0.00071
I19 -0.00025 -0.00021 -0.00005
I20 -0.00934 0.00582 -0.00249
I21 0.00301 -0.00736 -0.00058
I22 -0.00278 0.00003 -0.00142
I23 0.00024 0.00002 -0.00039
I24 -0.00013 0.00000 -0.00143

I9 moved by -0.00089 0.00000 0.01497
Fe1 0.00001 -0.00009 0.00009
Fe2 0.00009 0.00046 -0.00091
Fe3 -0.00011 -0.00015 -0.00111
Fe4 0.00031 -0.00045 -0.00079
Ni1 0.00111 0.00015 -0.00081
Ni2 -0.00023 0.00029 -0.00050
Ni3 0.00010 0.00011 -0.00039
Ni4 -0.00009 -0.00028 -0.00061
Zn1 0.01700 -0.00025 0.05545
Zn2 -0.01996 -0.00031 0.01054
Zn3 -0.00097 0.00019 0.00400
Zn4 -0.00030 0.00028 0.00416
I1 -0.00085 -0.00012 0.00063
I2 -0.00004 -0.00006 0.00084
I3 -0.00171 0.00508 0.00884
I4 0.00006 -0.00047 -0.00020
I5 -0.00013 -0.00014 0.00108
I6 -0.00043 0.00000 0.00083
I7 -0.00027 0.00023 0.00033
I8 0.00014 0.00178 -0.00231
I9 0.00296 -0.00077 -0.08547
I10 -0.00066 0.00013 0.00167
I11 0.00035 0.00000 -0.00067
I12 0.00023 -0.00001 -0.00018
I13 -0.00103 0.00013 0.00000
I14 0.00110 0.00006 0.00135
I15 -0.00138 -0.00487 0.00828
I16 0.00007 0.00046 -0.00031
I17 0.00005 0.00011 0.00171
I18 -0.00041 -0.00002 0.00091
I19 -0.00023 -0.00023 0.00031
I20 -0.00063 -0.00165 -0.00270
I21 0.00147 0.00055 -0.00437
I22 0.00422 -0.00012 0.00138
I23 0.00024 0.00000 -0.00004
I24 -0.00012 0.00001 -0.00104

I9 moved by 0.00089 0.00000 -0.01497
Fe1 -0.00018 0.00009 0.00125
Fe2 0.00068 0.00047 0.00041
Fe3 -0.00025 0.00015 0.00028
Fe4 0.00046 -0.00047 0.00028
Ni1 0.00078 -0.00015 0.00046
Ni2 -0.00005 0.00025 0.00045
Ni3 0.00007 -0.00011 0.00065
Ni4 -0.00019 -0.00025 0.00056
Zn1 -0.02014 -0.00016 -0.06033
Zn2 0.01854 -0.00024 -0.00892
Zn3 -0.00058 0.00022 -0.00527
Zn4 -0.00113 0.00028 -0.00276
I1 -0.00115 -0.00011 -0.00084
I2 -0.00010 0.00006 0.00008
I3 -0.00195 -0.00520 -0.00532
I4 0.00008 -0.00049 -0.00088
I5 0.00011 0.00013 0.00037
I6 -0.00039 0.00005 0.00073
I7 -0.00020 0.00021 -0.00021
I8 -0.00247 -0.00182 -0.00104
I9 0.00292 -0.00033 0.08687
I10 0.00574 0.00013 0.00034
I11 0.00035 0.00000 -0.00113
I12 0.00027 0.00002 -0.00076
I13 -0.00096 0.00011 -0.00021
I14 0.00106 -0.00006 0.00063
I15 -0.00178 0.00499 -0.00552
I16 0.00007 0.00050 -0.00078
I17 0.00028 -0.00011 0.00112
I18 -0.00041 -0.00004 0.00064
I19 -0.00025 -0.00020 -0.00019
I20 -0.00299 0.00169 -0.00134
I21 0.00281 0.00057 0.00194
I22 0.00085 -0.00013 0.00067
I23 0.00025 0.00000 -0.00058
I24 -0.00014 -0.00001 -0.00165

I10 moved by 0.01292 -0.00762 -0.00001
Fe1 -0.00012 0.00004 0.00090
Fe2 0.00035 0.00060 -0.00005
Fe3 -0.00004 -0.00005 -0.00012
Fe4 0.00042 -0.00061 0.00001
Ni1 0.00087 0.00007 -0.00004
Ni2 -0.00014 0.00019 0.00015
Ni3 0.00015 -0.00004 0.00030
Ni4 -0.00018 -0.00021 0.00016
Zn1 -0.00018 0.00066 -0.00392
Zn2 0.00563 -0.00033 -0.00967
Zn3 0.04889 0.00001 0.01185
Zn4 -0.00296 0.00101 0.00050
I1 -0.00100 -0.00014 -0.00009
I2 -0.00003 -0.00003 0.00031
I3 0.00572 0.00579 0.00136
I4 0.00008 -0.00048 -0.00065
I5 -0.00003 0.00003 0.00057
I6 -0.00042 0.00002 0.00071
I7 -0.00029 0.00025 -0.00003
I8 -0.00122 -0.00200 -0.00443
I9 0.00734 -0.00038 -0.00362
I10 -0.08265 0.01267 0.00572
I11 0.00035 -0.00001 -0.00102
I12 0.00030 -0.00005 -0.00064
I13 -0.00100 0.00012 -0.00020
I14 0.00105 0.00002 0.00088
I15 0.01167 -0.00920 -0.00022
I16 0.00008 0.00048 -0.00060
I17 0.00016 -0.00001 0.00134
I18 -0.00038 -0.00006 0.00065
I19 -0.00025 -0.00025 -0.00003
I20 -0.00143 -0.00079 -0.00030
I21 0.00743 0.00071 0.00059
I22 0.00164 -0.00804 0.00166
I23 0.00025 0.00000 -0.00040
I24 -0.00005 0.00001 -0.00163

I10 moved by -0.01292 0.00762 0.00001
Fe1 -0.00006 -0.00004 0.00044
Fe2 0.00042 0.00032 -0.00045
Fe3 -0.00032 0.00005 -0.00069
Fe4 0.00036 -0.00031 -0.00051
Ni1 0.00102 -0.00007 -0.00030
Ni2 -0.00014 0.00034 -0.00019
Ni3 0.00002 0.00004 -0.00003
Ni4 -0.00010 -0.00032 -0.00020
Zn1 -0.00136 -0.00108 0.00264
Zn2 -0.00698 -0.00030 0.01115
Zn3 -0.04729 0.00075 -0.01255
Zn4 0.00151 -0.00046 0.00084
I1 -0.00100 -0.00010 -0.00013
I2 -0.00011 0.00003 0.00060
I3 -0.00939 -0.00581 0.00235
I4 0.00006 -0.00048 -0.00045
I5 0.00002 -0.00003 0.00085
I6 -0.00040 0.00004 0.00084
I7 -0.00019 0.00018 0.00015
I8 -0.00103 0.00198 0.00111
I9 -0.00315 -0.00074 0.00127
I10 0.08445 -0.01268 -0.00426
I11 0.00036 0.00001 -0.00077
I12 0.00021 0.00005 -0.00031
I13 -0.00099 0.00011 -0.00001
I14 0.00111 -0.00002 0.00109
I15 -0.01483 0.00919 0.00303
I16 0.00007 0.00047 -0.00049
I17 0.00018 0.00001 0.00147
I18 -0.00044 0.00000 0.00090
I19 -0.00022 -0.00018 0.00015
I20 -0.00214 0.00083 -0.00372
I21 -0.00308 0.00041 -0.00295
I22 0.00339 0.00779 0.00041
I23 0.00025 0.00000 -0.00023
I24 -0.00020 -0.00001 -0.00106

I10 moved by 0.01292 0.00762 -0.00001
Fe1 -0.00005 0.00003 0.00085
Fe2 0.00036 0.00034 -0.00005
Fe3 -0.00023 -0.00006 -0.00026
Fe4 0.00043 -0.00032 0.00001
Ni1 0.00104 0.00005 0.00007
Ni2 -0.00015 0.00033 0.00014
Ni3 0.00008 -0.00005 0.00034
Ni4 -0.00019 -0.00031 0.00015
Zn1 -0.00018 -0.00107 -0.00392
Zn2 0.00569 -0.00020 -0.00978
Zn3 0.04882 0.00032 0.01181
Zn4 -0.00296 -0.00045 0.00048
I1 -0.00101 -0.00010 -0.00008
I2 -0.00008 -0.00002 0.00036
I3 0.01152 0.00923 0.00031
I4 0.00008 -0.00048 -0.00065
I5 -0.00001 0.00001 0.00064
I6 -0.00042 0.00006 0.00072
I7 -0.00028 0.00017 -0.00003
I8 -0.00078 0.00075 -0.00001
I9 0.00735 -0.00069 -0.00362
I10 -0.08264 -0.01240 0.00590
I11 0.00035 0.00000 -0.00098
I12 0.00032 -0.00002 -0.00077
I13 -0.00102 0.00011 -0.00020
I14 0.00112 0.00003 0.00084
I15 0.00593 -0.00576 0.00094
I16 0.00008 0.00048 -0.00060
I17 0.00014 -0.00003 0.00128
I18 -0.00036 0.00001 0.00065
I19 -0.00025 -0.00018 -0.00003
I20 -0.00192 0.00202 -0.00481
I21 0.00742 0.00039 0.00058
I22 0.00165 0.00777 0.00167
I23 0.00024 0.00001 -0.00044
I24 -0.00009 0.00005 -0.00152

I10 moved by -0.01292 -0.00762 0.00001
Fe1 -0.00013 -0.00003 0.00049
Fe2 0.00042 0.00059 -0.00044
Fe3 -0.00013 0.00007 -0.00055
Fe4 0.00035 -0.00060 -0.00051
Ni1 0.00085 -0.00006 -0.00041
Ni2 -0.00013 0.00020 -0.00019
Ni3 0.00008 0.00005 -0.00007
Ni4 -0.00009 -0.00022 -0.00020
Zn1 -0.00135 0.00067 0.00264
Zn2 -0.00704 -0.00028 0.01126
Zn3 -0.04723 -0.00027 -0.01251
Zn4 0.00151 0.00101 0.00085
I1 -0.00098 -0.00014 -0.00014
I2 -0.00007 0.00002 0.00055
I3 -0.01520 -0.00923 0.00327
I4 0.00006 -0.00047 -0.00044
I5 0.00000 -0.00001 0.00078
I6 -0.00041 0.00000 0.00084
I7 -0.00019 0.00026 0.00015
I8 -0.00150 -0.00079 -0.00333
I9 -0.00315 -0.00041 0.00127
I10 0.08446 0.01294 -0.00444
I11 0.00036 0.00000 -0.00083
I12 0.00019 0.00002 -0.00018
I13 -0.00098 0.00012 -0.00001
I14 0.00104 -0.00003 0.00114
I15 -0.00909 0.00577 0.00200
I16 0.00007 0.00047 -0.00049
I17 0.00020 0.00003 0.00153
I18 -0.00046 -0.00007 0.00090
I19 -0.00023 -0.00025 0.00015
I20 -0.00162 -0.00200 0.00081
I21 -0.00307 0.00071 -0.00294
I22 0.00337 -0.00802 0.00040
I23 0.00025 -0.00001 -0.00018
I24 -0.00017 -0.00005 -0.00117

I10 moved by -0.00089 0.00000 0.01497
Fe1 -0.00017 0.00013 0.00002
Fe2 0.00033 0.00045 -0.00098
Fe3 -0.00032 -0.00007 -0.00108
Fe4 0.00044 -0.00044 -0.00089
Ni1 0.00090 0.00009 -0.00077
Ni2 0.00011 0.00028 -0.00059
Ni3 -0.00008 -0.00013 -0.00046
Ni4 -0.00009 -0.00028 -0.00048
Zn1 -0.00126 -0.00020 0.00326
Zn2 -0.02099 -0.00032 0.06219
Zn3 0.01168 0.00015 0.00725
Zn4 -0.00019 0.00029 0.00533
I1 -0.00089 -0.00014 -0.00011
I2 -0.00005 0.00000 0.00078
I3 -0.00452 -0.00275 0.00132
I4 0.00004 -0.00046 -0.00032
I5 0.00002 -0.00003 0.00099
I6 -0.00037 0.00002 0.00087
I7 -0.00021 0.00022 0.00044
I8 -0.00131 0.00513 0.00549
I9 -0.00027 -0.00056 -0.00047
I10 0.01502 0.00031 -0.08811
I11 0.00035 0.00007 -0.00059
I12 0.00037 0.00009 -0.00007
I13 -0.00102 0.00013 0.00008
I14 0.00111 -0.00001 0.00132
I15 -0.00437 0.00288 0.00100
I16 0.00010 0.00046 -0.00030
I17 0.00020 0.00003 0.00166
I18 -0.00060 -0.00002 0.00146
I19 -0.00023 -0.00023 0.00034
I20 -0.00188 -0.00529 0.00526
I21 0.00460 0.00055 -0.00078
I22 0.00330 -0.00014 -0.00220
I23 0.00024 -0.00006 0.00003
I24 0.00001 -0.00012 -0.00088

I10 moved by 0.00089 0.00000 -0.01497
Fe1 -0.00001 -0.00013 0.00133
Fe2 0.00045 0.00047 0.00049
Fe3 -0.00003 0.00008 0.00027
Fe4 0.00033 -0.00048 0.00040
Ni1 0.00099 -0.00009 0.00044
Ni2 -0.00039 0.00025 0.00054
Ni3 0.00024 0.00013 0.00073
Ni4 -0.00019 -0.00025 0.00044
Zn1 -0.00027 -0.00021 -0.00459
Zn2 0.01788 -0.00025 -0.05686
Zn3 -0.01340 0.00026 -0.00875
Zn4 -0.00124 0.00027 -0.00400
I1 -0.00110 -0.00010 -0.00011
I2 -0.00009 0.00000 0.00013
I3 0.00082 0.00274 0.00244
I4 0.00010 -0.00050 -0.00078
I5 -0.00003 0.00003 0.00043
I6 -0.00045 0.00004 0.00068
I7 -0.00026 0.00021 -0.00032
I8 -0.00094 -0.00501 -0.00860
I9 0.00457 -0.00055 -0.00190
I10 -0.00815 -0.00004 0.08595
I11 0.00036 -0.00007 -0.00121
I12 0.00013 -0.00009 -0.00089
I13 -0.00098 0.00011 -0.00029
I14 0.00105 0.00001 0.00066
I15 0.00117 -0.00286 0.00199
I16 0.00005 0.00049 -0.00079
I17 0.00013 -0.00003 0.00115
I18 -0.00023 -0.00004 0.00009
I19 -0.00024 -0.00020 -0.00022
I20 -0.00167 0.00517 -0.00906
I21 -0.00030 0.00056 -0.00159
I22 0.00173 -0.00011 0.00429
I23 0.00025 0.00006 -0.00066
I24 -0.00027 0.00013 -0.00183

I11 moved by 0.01292 -0.00762 -0.00001
Fe1 -0.00107 0.00044 0.00076
Fe2 0.00042 0.00046 -0.00024
Fe3 -0.00043 0.00014 -0.00039
Fe4 0.00040 -0.00046 -0.00030
Ni1 0.00096 -0.00001 -0.00014
Ni2 0.00442 -0.00236 0.00008
Ni3 0.01091 -0.00262 -0.00761
Ni4 0.00643 -0.00665 0.00622
Zn1 -0.00077 -0.00021 -0.00065
Zn2 -0.00063 -0.00030 0.00069
Zn3 -0.00079 0.00022 -0.00064
Zn4 -0.00072 0.00033 0.00075
I1 -0.00102 -0.00008 -0.00006
I2 -0.00016 0.00004 0.00049
I3 -0.00184 0.00000 0.00186
I4 0.00765 0.00591 0.00052
I5 0.00494 0.00147 0.00798
I6 -0.00328 0.00135 0.00104
I7 -0.00037 0.00030 0.00007
I8 -0.00108 -0.00015 -0.00174
I9 0.00216 -0.00052 -0.00120
I10 0.00252 0.00012 0.00100
I11 -0.04821 0.02670 0.00048
I12 0.00028 -0.00001 -0.00047
I13 -0.00098 0.00012 -0.00011
I14 0.00220 0.00004 0.00235
I15 -0.00159 0.00000 0.00148
I16 0.01760 -0.00971 -0.00058
I17 -0.00067 0.00037 0.00138
I18 0.00086 -0.00520 -0.00703
I19 0.00021 -0.00123 -0.00133
I20 -0.00181 0.00004 -0.00194
I21 0.00219 0.00052 -0.00120
I22 0.00251 -0.00013 0.00107
I23 -0.00106 -0.00890 -0.00119
I24 -0.00016 -0.00001 -0.00139

I11 moved by -0.01292 0.00762 0.00001
Fe1 0.00089 -0.00044 0.00059
Fe2 0.00036 0.00047 -0.00026
Fe3 0.00006 -0.00015 -0.00043
Fe4 0.00039 -0.00047 -0.00020
Ni1 0.00093 0.00001 -0.00020
Ni2 -0.00467 0.00293 -0.00012
Ni3 -0.00982 0.00262 0.00721
Ni4 -0.00714 0.00690 -0.00690
Zn1 -0.00077 -0.00020 -0.00063
Zn2 -0.00081 -0.00025 0.00066
Zn3 -0.00075 0.00019 -0.00064
Zn4 -0.00072 0.00023 0.00059
I1 -0.00096 -0.00015 -0.00015
I2 0.00002 -0.00004 0.00044
I3 -0.00184 0.00000 0.00185
I4 -0.00750 -0.00688 -0.00162
I5 -0.00498 -0.00149 -0.00662
I6 0.00242 -0.00136 0.00059
I7 -0.00011 0.00016 0.00002
I8 -0.00119 0.00015 -0.00156
I9 0.00213 -0.00059 -0.00120
I10 0.00252 0.00013 0.00107
I11 0.04843 -0.02745 -0.00093
I12 0.00023 0.00001 -0.00049
I13 -0.00101 0.00011 -0.00010
I14 -0.00004 -0.00003 -0.00034
I15 -0.00158 0.00000 0.00146
I16 -0.01745 0.01070 -0.00054
I17 0.00101 -0.00036 0.00144
I18 -0.00170 0.00512 0.00849
I19 -0.00070 0.00081 0.00148
I20 -0.00175 -0.00004 -0.00205
I21 0.00210 0.00059 -0.00120
I22 0.00253 -0.00012 0.00101
I23 0.00155 0.00888 0.00056
I24 -0.00008 0.00001 -0.00129

I11 moved by -0.00089 0.00000 0.01497
Fe1 -0.00017 0.00000 0.00315
Fe2 0.00030 0.00039 -0.00048
Fe3 -0.00021 0.00000 -0.00085
Fe4 0.00030 -0.00039 -0.00048
Ni1 0.00102 0.00000 -0.00035
Ni2 0.00347 0.00715 0.01319
Ni3 -0.00932 0.00000 0.01460
Ni4 0.00347 -0.00715 0.01319
Zn1 -0.00067 -0.00020 -0.00108
Zn2 -0.00088 -0.00059 0.00015
Zn3 -0.00067 0.00020 -0.00108
Zn4 -0.00088 0.00059 0.00015
I1 -0.00110 0.00005 0.00010
I2 -0.00005 0.00000 0.00032
I3 -0.00193 0.00000 0.00203
I4 -0.00022 -0.00211 -0.00344
I5 0.00807 0.00000 0.00997
I6 -0.00465 -0.00773 0.01095
I7 -0.00104 -0.00137 0.00222
I8 -0.00091 0.00000 -0.00108
I9 0.00226 -0.00051 -0.00096
I10 0.00240 0.00017 0.00134
I11 0.00433 0.00000 -0.06926
I12 0.00026 0.00000 -0.00043
I13 -0.00110 -0.00005 0.00010
I14 0.00273 0.00000 0.00285
I15 -0.00168 0.00000 0.00164
I16 -0.00022 0.00211 -0.00344
I17 0.00024 0.00000 -0.00075
I18 -0.00465 0.00773 0.01095
I19 -0.00104 0.00137 0.00222
I20 -0.00167 0.00000 -0.00199
I21 0.00226 0.00051 -0.00096
I22 0.00240 -0.00017 0.00134
I23 -0.00052 0.00000 -0.00274
I24 0.00008 0.00000 -0.00110

I11 moved by 0.00089 0.00000 -0.01497
Fe1 -0.00001 0.00000 -0.00177
Fe2 0.00047 0.00053 -0.00003
Fe3 -0.00015 0.00000 0.00001
Fe4 0.00047 -0.00053 -0.00003
Ni1 0.00088 0.00000 0.00000
Ni2 -0.00398 -0.00704 -0.01348
Ni3 0.01016 0.00000 -0.01472
Ni4 -0.00398 0.00704 -0.01348
Zn1 -0.00087 -0.00021 -0.00021
Zn2 -0.00056 0.00003 0.00118
Zn3 -0.00087 0.00021 -0.00021
Zn4 -0.00056 -0.00003 0.00118
I1 -0.00090 -0.00028 -0.00031
I2 -0.00010 0.00000 0.00060
I3 -0.00175 0.00000 0.00168
I4 0.00037 0.00114 0.00233
I5 -0.00829 0.00000 -0.00875
I6 0.00393 0.00799 -0.00964
I7 0.00053 0.00174 -0.00201
I8 -0.00135 0.00000 -0.00221
I9 0.00203 -0.00060 -0.00144
I10 0.00263 0.00008 0.00073
I11 -0.00383 0.00000 0.06880
I12 0.00025 0.00000 -0.00053
I13 -0.00090 0.00028 -0.00031
I14 -0.00051 0.00000 -0.00080
I15 -0.00150 0.00000 0.00131
I16 0.00037 -0.00114 0.00233
I17 0.00009 0.00000 0.00359
I18 0.00393 -0.00799 -0.00964
I19 0.00053 -0.00174 -0.00201
I20 -0.00189 0.00000 -0.00198
I21 0.00203 0.00060 -0.00144
I22 0.00263 -0.00008 0.00073
I23 0.00102 0.00000 0.00208
I24 -0.00032 0.00000 -0.00158

I12 moved by 0.01292 -0.00762 -0.00001
Fe1 0.00009 -0.00010 0.00064
Fe2 0.00250 -0.00212 0.00036
Fe3 -0.00118 0.00045 -0.00038
Fe4 0.00691 -0.00959 -0.00941
Ni1 0.01051 -0.00277 0.00643
Ni2 -0.00030 0.00037 -0.00005
Ni3 0.00012 0.00010 0.00018
Ni4 -0.00019 -0.00036 -0.00011
Zn1 -0.00079 -0.00016 -0.00070
Zn2 -0.00070 -0.00026 0.00062
Zn3 -0.00078 0.00008 -0.00069
Zn4 -0.00068 0.00025 0.00062
I1 0.00712 0.00646 -0.00103
I2 -0.00051 0.00041 0.00076
I3 -0.00066 0.00019 0.00021
I4 0.00007 -0.00045 -0.00072
I5 0.00000 0.00002 0.00067
I6 -0.00045 0.00004 0.00078
I7 -0.00273 0.00126 -0.00046
I8 -0.00113 -0.00001 -0.00161
I9 0.00213 -0.00056 -0.00121
I10 0.00259 0.00012 0.00110
I11 0.00037 -0.00001 -0.00089
I12 -0.04560 0.02937 0.00338
I13 0.01732 -0.01069 -0.00021
I14 0.00513 0.00107 -0.00457
I15 -0.00169 0.00007 0.00136
I16 0.00009 0.00046 -0.00053
I17 0.00019 -0.00001 0.00142
I18 -0.00042 -0.00005 0.00084
I19 0.00089 -0.00450 0.00627
I20 -0.00177 0.00000 -0.00197
I21 0.00213 0.00057 -0.00123
I22 0.00255 -0.00015 0.00119
I23 0.00021 0.00000 -0.00012
I24 -0.00136 -0.00950 -0.00096

I12 moved by -0.01292 0.00762 0.00001
Fe1 -0.00032 0.00012 0.00069
Fe2 -0.00175 0.00298 -0.00079
Fe3 0.00081 -0.00045 -0.00042
Fe4 -0.00578 0.00795 0.00826
Ni1 -0.00950 0.00275 -0.00742
Ni2 0.00007 0.00014 0.00000
Ni3 0.00002 -0.00013 0.00007
Ni4 -0.00007 -0.00015 0.00008
Zn1 -0.00071 -0.00027 -0.00060
Zn2 -0.00076 -0.00029 0.00073
Zn3 -0.00073 0.00036 -0.00062
Zn4 -0.00077 0.00030 0.00073
I1 -0.00858 -0.00644 0.00056
I2 0.00040 -0.00058 0.00057
I3 -0.00305 -0.00017 0.00353
I4 0.00007 -0.00051 -0.00034
I5 -0.00003 -0.00002 0.00078
I6 -0.00038 0.00001 0.00076
I7 0.00238 -0.00086 0.00075
I8 -0.00113 0.00001 -0.00169
I9 0.00215 -0.00055 -0.00117
I10 0.00245 0.00012 0.00097
I11 0.00032 0.00002 -0.00091
I12 0.04661 -0.02850 -0.00339
I13 -0.01948 0.01100 -0.00016
I14 -0.00351 -0.00056 0.00610
I15 -0.00149 -0.00009 0.00160
I16 0.00003 0.00051 -0.00056
I17 0.00014 0.00002 0.00140
I18 -0.00041 0.00000 0.00070
I19 -0.00186 0.00382 -0.00598
I20 -0.00179 0.00000 -0.00202
I21 0.00216 0.00053 -0.00117
I22 0.00249 -0.00009 0.00089
I23 0.00029 0.00000 -0.00054
I24 0.00168 0.00902 -0.00137

I12 moved by -0.00089 0.00000 0.01497
Fe1 -0.00008 0.00000 0.00023
Fe2 -0.00601 -0.01017 0.01316
Fe3 0.00021 0.00000 0.00291
Fe4 -0.00601 0.01017 0.01316
Ni1 0.00932 0.00000 0.01423
Ni2 -0.00010 0.00028 -0.00038
Ni3 0.00004 0.00000 -0.00024
Ni4 -0.00010 -0.00028 -0.00038
Zn1 -0.00089 -0.00069 -0.00101
Zn2 -0.00072 -0.00023 0.00008
Zn3 -0.00089 0.00069 -0.00101
Zn4 -0.00072 0.00023 0.00008
I1 -0.00214 0.00036 -0.00321
I2 0.00036 0.00000 -0.00087
I3 -0.00392 0.00000 0.00449
I4 0.00008 -0.00051 -0.00030
I5 -0.00005 0.00000 0.00092
I6 -0.00040 0.00005 0.00098
I7 0.00371 0.00625 0.00802
I8 -0.00102 0.00000 -0.00134
I9 0.00228 -0.00049 -0.00090
I10 0.00225 -0.00001 0.00144
I11 0.00036 0.00000 -0.00085
I12 0.00704 0.00000 -0.06024
I13 -0.00214 -0.00036 -0.00321
I14 -0.00561 0.00000 0.00821
I15 -0.00161 0.00000 0.00136
I16 0.00008 0.00051 -0.00030
I17 0.00016 0.00000 0.00154
I18 -0.00040 -0.00005 0.00098
I19 0.00371 -0.00625 0.00802
I20 -0.00168 0.00000 -0.00177
I21 0.00228 0.00049 -0.00090
I22 0.00225 0.00001 0.00144
I23 0.00021 0.00000 -0.00009
I24 0.00015 0.00000 -0.00426

I12 moved by 0.00089 0.00000 -0.01497
Fe1 -0.00019 0.00000 0.00109
Fe2 0.00715 0.01166 -0.01387
Fe3 -0.00059 0.00000 -0.00373
Fe4 0.00715 -0.01166 -0.01387
Ni1 -0.00796 0.00000 -0.01483
Ni2 -0.00011 0.00021 0.00034
Ni3 0.00009 0.00000 0.00047
Ni4 -0.00011 -0.00021 0.00034
Zn1 -0.00059 0.00022 -0.00032
Zn2 -0.00074 -0.00031 0.00126
Zn3 -0.00059 -0.00022 -0.00032
Zn4 -0.00074 0.00031 0.00126
I1 0.00061 -0.00043 0.00264
I2 -0.00044 0.00000 0.00259
I3 0.00013 0.00000 -0.00069
I4 0.00003 -0.00045 -0.00076
I5 0.00003 0.00000 0.00053
I6 -0.00042 0.00001 0.00056
I7 -0.00472 -0.00578 -0.00777
I8 -0.00124 0.00000 -0.00195
I9 0.00201 -0.00061 -0.00148
I10 0.00280 0.00024 0.00066
I11 0.00033 0.00000 -0.00095
I12 -0.00676 0.00000 0.05979
I13 0.00061 0.00043 0.00264
I14 0.00675 0.00000 -0.00721
I15 -0.00157 0.00000 0.00163
I16 0.00003 0.00045 -0.00076
I17 0.00016 0.00000 0.00128
I18 -0.00042 -0.00001 0.00056
I19 -0.00472 0.00578 -0.00777
I20 -0.00188 0.00000 -0.00222
I21 0.00201 0.00061 -0.00148
I22 0.00280 -0.00024 0.00066
I23 0.00028 0.00000 -0.00059
I24 0.00082 0.00000 0.00227

I14 moved by 0.01292 -0.00762 -0.00001
Fe1 0.00003 0.00000 0.00065
Fe2 0.00504 -0.00688 -0.00782
Fe3 0.01386 -0.00098 0.01164
Fe4 0.00164 -0.00318 0.00083
Ni1 0.00002 0.00064 -0.00003
Ni2 -0.00017 0.00016 -0.00001
Ni3 0.00006 0.00012 0.00009
Ni4 -0.00025 -0.00024 -0.00011
Zn1 -0.00084 -0.00011 -0.00075
Zn2 -0.00070 -0.00029 0.00064
Zn3 -0.00067 0.00015 -0.00064
Zn4 -0.00075 0.00029 0.00062
I1 -0.00438 -0.00001 0.00003
I2 -0.00126 -0.00886 0.00002
I3 -0.00178 -0.00024 0.00196
I4 -0.00011 -0.00046 -0.00054
I5 0.00011 -0.00007 0.00071
I6 -0.00043 0.00005 0.00076
I7 0.00767 0.00750 -0.00018
I8 -0.00112 0.00000 -0.00164
I9 0.00214 -0.00057 -0.00124
I10 0.00249 0.00018 0.00107
I11 0.00146 0.00001 0.00054
I12 0.00436 0.00056 -0.00562
I13 0.00060 -0.00448 0.00521
I14 -0.04895 0.02581 -0.00345
I15 -0.00162 0.00008 0.00142
I16 0.00076 -0.00067 -0.00225
I17 0.00016 0.00000 0.00143
I18 -0.00041 -0.00004 0.00080
I19 0.02016 -0.01068 -0.00022
I20 -0.00177 0.00000 -0.00197
I21 0.00216 0.00056 -0.00112
I22 0.00255 -0.00018 0.00105
I23 0.00016 0.00004 -0.00025
I24 -0.00021 0.00175 -0.00163

I14 moved by -0.01292 0.00762 0.00001
Fe1 -0.00030 0.00000 0.00068
Fe2 -0.00452 0.00849 0.00797
Fe3 -0.01333 0.00106 -0.01169
Fe4 -0.00087 0.00225 -0.00127
Ni1 0.00188 -0.00062 -0.00033
Ni2 -0.00003 0.00033 -0.00003
Ni3 0.00007 -0.00013 0.00014
Ni4 0.00004 -0.00025 0.00008
Zn1 -0.00063 -0.00034 -0.00057
Zn2 -0.00076 -0.00026 0.00072
Zn3 -0.00081 0.00030 -0.00070
Zn4 -0.00071 0.00026 0.00073
I1 0.00295 -0.00019 -0.00066
I2 0.00115 0.00877 0.00157
I3 -0.00193 0.00024 0.00175
I4 0.00022 -0.00051 -0.00051
I5 -0.00013 0.00007 0.00075
I6 -0.00039 0.00001 0.00078
I7 -0.00847 -0.00692 0.00059
I8 -0.00114 0.00000 -0.00166
I9 0.00215 -0.00054 -0.00114
I10 0.00255 0.00005 0.00100
I11 -0.00079 -0.00002 -0.00238
I12 -0.00397 -0.00053 0.00412
I13 -0.00227 0.00454 -0.00567
I14 0.04955 -0.02633 0.00335
I15 -0.00158 -0.00009 0.00158
I16 -0.00065 0.00161 0.00115
I17 0.00017 0.00000 0.00139
I18 -0.00042 -0.00002 0.00073
I19 -0.02126 0.01019 0.00072
I20 -0.00179 0.00000 -0.00203
I21 0.00213 0.00055 -0.00127
I22 0.00250 -0.00005 0.00102
I23 0.00034 -0.00004 -0.00043
I24 0.00106 -0.00190 -0.00045

I14 moved by -0.00089 0.00000 0.01497
Fe1 -0.00051 0.00000 0.00042
Fe2 -0.00558 0.01145 0.01389
Fe3 0.01627 0.00000 0.01687
Fe4 -0.00558 -0.01145 0.01389
Ni1 0.00085 0.00000 0.00270
Ni2 0.00017 -0.00011 -0.00015
Ni3 0.00005 0.00000 -0.00033
Ni4 0.00017 0.00011 -0.00015
Zn1 -0.00061 -0.00051 -0.00126
Zn2 -0.00083 -0.00029 0.00013
Zn3 -0.00061 0.00051 -0.00126
Zn4 -0.00083 0.00029 0.00013
I1 0.00199 0.00574 0.00690
I2 0.00032 0.00000 -0.00213
I3 -0.00209 0.00000 0.00245
I4 -0.00097 -0.00202 0.00185
I5 -0.00003 0.00000 0.00124
I6 -0.00045 0.00006 0.00083
I7 -0.00129 0.00024 -0.00280
I8 -0.00102 0.00000 -0.00142
I9 0.00228 -0.00051 -0.00083
I10 0.00237 0.00008 0.00135
I11 0.00180 0.00000 0.00088
I12 -0.00654 0.00000 0.00698
I13 0.00199 -0.00574 0.00690
I14 -0.00035 0.00000 -0.06565
I15 -0.00170 0.00000 0.00153
I16 -0.00097 0.00202 0.00185
I17 0.00021 0.00000 0.00145
I18 -0.00045 -0.00006 0.00083
I19 -0.00129 -0.00024 -0.00280
I20 -0.00167 0.00000 -0.00178
I21 0.00228 0.00051 -0.00083
I22 0.00237 -0.00008 0.00135
I23 0.00028 0.00000 -0.00046
I24 -0.00006 0.00000 -0.00256

I14 moved by 0.00089 0.00000 -0.01497
Fe1 0.00025 0.00000 0.00091
Fe2 0.00608 -0.01000 -0.01413
Fe3 -0.01598 0.00000 -0.01747
Fe4 0.00608 0.01000 -0.01413
Ni1 0.00104 0.00000 -0.00307
Ni2 -0.00039 0.00062 0.00012
Ni3 0.00008 0.00000 0.00057
Ni4 -0.00039 -0.00062 0.00012
Zn1 -0.00087 0.00005 -0.00006
Zn2 -0.00063 -0.00026 0.00124
Zn3 -0.00087 -0.00005 -0.00006
Zn4 -0.00063 0.00026 0.00124
I1 -0.00345 -0.00569 -0.00728
I2 -0.00040 0.00000 0.00390
I3 -0.00162 0.00000 0.00125
I4 0.00112 0.00113 -0.00300
I5 0.00000 0.00000 0.00021
I6 -0.00038 -0.00001 0.00070
I7 0.00039 0.00037 0.00326
I8 -0.00125 0.00000 -0.00188
I9 0.00200 -0.00060 -0.00156
I10 0.00268 0.00015 0.00072
I11 -0.00117 0.00000 -0.00275
I12 0.00669 0.00000 -0.00847
I13 -0.00345 0.00569 -0.00728
I14 0.00127 0.00000 0.06583
I15 -0.00149 0.00000 0.00146
I16 0.00112 -0.00113 -0.00300
I17 0.00011 0.00000 0.00137
I18 -0.00038 0.00001 0.00070
I19 0.00039 -0.00037 0.00326
I20 -0.00189 0.00000 -0.00222
I21 0.00200 0.00060 -0.00156
I22 0.00268 -0.00015 0.00072
I23 0.00021 0.00000 -0.00023
I24 0.00103 0.00000 0.00059

I15 moved by 0.01292 -0.00762 -0.00001
Fe1 -0.00009 -0.00004 0.00084
Fe2 0.00058 0.00052 -0.00021
Fe3 -0.00041 -0.00009 -0.00012
Fe4 0.00080 -0.00064 -0.00014
Ni1 0.00070 0.00026 0.00000
Ni2 -0.00019 0.00026 0.00013
Ni3 0.00011 0.00004 0.00029
Ni4 -0.00014 -0.00026 0.00011
Zn1 -0.00060 0.00061 -0.00199
Zn2 -0.00178 -0.00063 0.00252
Zn3 0.01447 -0.02792 -0.02274
Zn4 -0.00029 0.00038 0.00087
I1 -0.00085 -0.00162 0.00182
I2 -0.00004 -0.00014 0.00021
I3 -0.00288 -0.01312 0.00187
I4 0.00008 -0.00049 -0.00061
I5 -0.00001 -0.00001 0.00063
I6 -0.00041 0.00003 0.00072
I7 -0.00023 0.00022 0.00007
I8 -0.00120 0.00000 -0.00196
I9 0.00263 -0.00155 0.00150
I10 0.01729 -0.00644 -0.00187
I11 0.00035 0.00000 -0.00097
I12 0.00015 0.00007 -0.00050
I13 -0.00145 -0.00011 -0.00088
I14 0.00105 0.00002 0.00089
I15 -0.03729 0.04832 0.02698
I16 0.00007 0.00048 -0.00063
I17 0.00017 0.00000 0.00134
I18 -0.00041 -0.00004 0.00068
I19 -0.00019 -0.00019 0.00004
I20 -0.00185 0.00001 -0.00216
I21 0.00192 -0.00119 -0.00356
I22 0.00849 0.00303 0.00046
I23 0.00025 0.00000 -0.00039
I24 0.00118 0.00021 -0.00323

I15 moved by -0.01292 0.00762 0.00001
Fe1 -0.00009 0.00004 0.00050
Fe2 0.00019 0.00040 -0.00029
Fe3 0.00005 0.00009 -0.00069
Fe4 -0.00002 -0.00029 -0.00036
Ni1 0.00119 -0.00026 -0.00034
Ni2 -0.00009 0.00027 -0.00018
Ni3 0.00005 -0.00004 -0.00002
Ni4 -0.00014 -0.00028 -0.00015
Zn1 -0.00083 -0.00080 0.00058
Zn2 0.00034 0.00008 -0.00120
Zn3 -0.01645 0.02999 0.02271
Zn4 -0.00114 0.00017 0.00048
I1 -0.00114 0.00140 -0.00207
I2 -0.00010 0.00014 0.00070
I3 -0.00080 0.01310 0.00186
I4 0.00007 -0.00047 -0.00048
I5 -0.00001 0.00001 0.00080
I6 -0.00042 0.00003 0.00084
I7 -0.00025 0.00022 0.00005
I8 -0.00107 0.00000 -0.00134
I9 0.00163 0.00045 -0.00392
I10 -0.01230 0.00672 0.00408
I11 0.00036 0.00000 -0.00083
I12 0.00036 -0.00007 -0.00045
I13 -0.00055 0.00037 0.00069
I14 0.00111 -0.00002 0.00109
I15 0.03447 -0.05028 -0.02522
I16 0.00007 0.00048 -0.00046
I17 0.00016 0.00000 0.00148
I18 -0.00042 -0.00002 0.00087
I19 -0.00029 -0.00024 0.00007
I20 -0.00171 -0.00001 -0.00183
I21 0.00238 0.00229 0.00114
I22 -0.00345 -0.00328 0.00161
I23 0.00025 0.00000 -0.00023
I24 -0.00141 -0.00019 0.00049

I15 moved by -0.00089 0.00000 0.01497
Fe1 0.00003 0.00000 0.00022
Fe2 0.00014 0.00019 -0.00039
Fe3 -0.00012 0.00000 -0.00072
Fe4 0.00014 -0.00019 -0.00039
Ni1 0.00168 0.00000 -0.00045
Ni2 -0.00018 0.00032 -0.00043
Ni3 0.00007 0.00000 -0.00024
Ni4 -0.00018 -0.00032 -0.00043
Zn1 -0.01465 -0.02445 0.01955
Zn2 -0.00207 -0.00027 0.00173
Zn3 -0.01465 0.02445 0.01955
Zn4 -0.00207 0.00027 0.00173
I1 -0.00035 -0.00256 0.00316
I2 0.00006 0.00000 0.00112
I3 -0.00177 0.00000 0.00053
I4 0.00006 -0.00048 -0.00033
I5 -0.00005 0.00000 0.00097
I6 -0.00041 0.00001 0.00094
I7 -0.00030 0.00032 0.00015
I8 -0.00093 0.00000 -0.00201
I9 0.00280 -0.00496 0.00582
I10 0.00054 0.00154 0.00056
I11 0.00036 0.00000 -0.00073
I12 0.00014 0.00000 -0.00061
I13 -0.00035 0.00256 0.00316
I14 0.00099 0.00000 0.00103
I15 0.03154 0.00000 -0.06114
I16 0.00006 0.00048 -0.00033
I17 0.00017 0.00000 0.00159
I18 -0.00041 -0.00001 0.00094
I19 -0.00030 -0.00032 0.00015
I20 -0.00142 0.00000 -0.00237
I21 0.00280 0.00496 0.00582
I22 0.00054 -0.00154 0.00056
I23 0.00025 0.00000 -0.00011
I24 -0.00217 0.00000 0.00142

I15 moved by 0.00089 0.00000 -0.01497
Fe1 -0.00021 0.00000 0.00113
Fe2 0.00064 0.00075 -0.00011
Fe3 -0.00024 0.00000 -0.00011
Fe4 0.00064 -0.00075 -0.00011
Ni1 0.00019 0.00000 0.00011
Ni2 -0.00010 0.00021 0.00039
Ni3 0.00009 0.00000 0.00051
Ni4 -0.00010 -0.00021 0.00039
Zn1 0.01262 0.02310 -0.02064
Zn2 0.00064 -0.00029 -0.00036
Zn3 0.01262 -0.02310 -0.02064
Zn4 0.00064 0.00029 -0.00036
I1 -0.00166 0.00242 -0.00349
I2 -0.00020 0.00000 -0.00021
I3 -0.00191 0.00000 0.00320
I4 0.00008 -0.00047 -0.00077
I5 0.00003 0.00000 0.00045
I6 -0.00042 0.00004 0.00061
I7 -0.00018 0.00011 -0.00003
I8 -0.00134 0.00000 -0.00129
I9 0.00150 0.00375 -0.00804
I10 0.00448 -0.00128 0.00146
I11 0.00034 0.00000 -0.00106
I12 0.00037 0.00000 -0.00034
I13 -0.00166 -0.00242 -0.00349
I14 0.00114 0.00000 0.00093
I15 -0.03376 0.00000 0.06372
I16 0.00008 0.00047 -0.00077
I17 0.00017 0.00000 0.00122
I18 -0.00042 -0.00004 0.00061
I19 -0.00018 -0.00011 -0.00003
I20 -0.00214 0.00000 -0.00162
I21 0.00150 -0.00375 -0.00804
I22 0.00448 0.00128 0.00146
I23 0.00025 0.00000 -0.00052
I24 0.00203 0.00000 -0.00420

I17 moved by 0.01292 -0.00762 -0.00001
Fe1 -0.00104 0.00045 0.00073
Fe2 0.00041 0.00045 -0.00025
Fe3 -0.00019 0.00000 -0.00040
Fe4 0.00038 -0.00044 -0.00022
Ni1 0.00091 -0.00002 -0.00020
Ni2 0.00450 -0.00223 -0.00002
Ni3 0.00936 -0.00266 -0.00644
Ni4 0.00673 -0.00713 0.00657
Zn1 -0.00073 -0.00023 -0.00060
Zn2 -0.00072 -0.00023 0.00074
Zn3 -0.00077 0.00022 -0.00065
Zn4 -0.00069 0.00011 0.00072
I1 -0.00101 -0.00014 -0.00008
I2 0.00007 -0.00007 0.00045
I3 -0.00184 -0.00002 0.00183
I4 0.00148 -0.00563 -0.00818
I5 -0.00129 -0.00894 -0.00021
I6 0.01716 -0.01032 0.00089
I7 -0.00025 0.00023 0.00007
I8 -0.00125 0.00008 -0.00158
I9 0.00218 -0.00059 -0.00135
I10 0.00251 0.00012 0.00105
I11 -0.00049 0.00036 -0.00088
I12 0.00028 -0.00001 -0.00048
I13 -0.00103 0.00014 -0.00011
I14 0.00106 0.00001 0.00103
I15 -0.00158 0.00000 0.00147
I16 -0.00262 0.00191 -0.00045
I17 -0.04781 0.02610 -0.00071
I18 0.00722 0.00646 0.00191
I19 -0.00025 -0.00021 0.00001
I20 -0.00048 0.00025 -0.00008
I21 0.00223 0.00057 -0.00123
I22 0.00249 -0.00010 0.00107
I23 0.00517 0.00148 0.00696
I24 -0.00011 0.00002 -0.00138

I17 moved by -0.01292 0.00762 0.00001
Fe1 0.00086 -0.00045 0.00060
Fe2 0.00037 0.00047 -0.00025
Fe3 -0.00018 0.00000 -0.00041
Fe4 0.00039 -0.00048 -0.00027
Ni1 0.00098 0.00002 -0.00014
Ni2 -0.00480 0.00273 -0.00004
Ni3 -0.01009 0.00267 0.00734
Ni4 -0.00659 0.00584 -0.00600
Zn1 -0.00081 -0.00018 -0.00067
Zn2 -0.00072 -0.00033 0.00061
Zn3 -0.00078 0.00019 -0.00064
Zn4 -0.00075 0.00045 0.00063
I1 -0.00098 -0.00009 -0.00014
I2 -0.00021 0.00007 0.00048
I3 -0.00183 0.00001 0.00188
I4 -0.00133 0.00471 0.00718
I5 0.00128 0.00896 0.00164
I6 -0.01797 0.01033 0.00070
I7 -0.00024 0.00020 0.00005
I8 -0.00102 -0.00009 -0.00172
I9 0.00210 -0.00053 -0.00106
I10 0.00252 0.00013 0.00102
I11 0.00119 -0.00037 -0.00092
I12 0.00023 0.00001 -0.00048
I13 -0.00096 0.00010 -0.00010
I14 0.00108 -0.00001 0.00094
I15 -0.00159 0.00000 0.00147
I16 0.00279 -0.00090 -0.00073
I17 0.04859 -0.02539 0.00221
I18 -0.00804 -0.00650 -0.00036
I19 -0.00023 -0.00023 0.00010
I20 -0.00310 -0.00027 -0.00395
I21 0.00205 0.00054 -0.00117
I22 0.00255 -0.00015 0.00099
I23 -0.00465 -0.00146 -0.00752
I24 -0.00013 -0.00002 -0.00131

I17 moved by -0.00089 0.00000 0.01497
Fe1 -0.00019 0.00000 0.00319
Fe2 0.00045 0.00061 -0.00062
Fe3 -0.00020 0.00000 -0.00066
Fe4 0.00045 -0.00061 -0.00062
Ni1 0.00078 0.00000 -0.00053
Ni2 0.00354 0.00740 0.01345
Ni3 -0.00914 0.00000 0.01460
Ni4 0.00354 -0.00740 0.01345
Zn1 -0.00076 -0.00016 -0.00108
Zn2 -0.00063 0.00017 0.00041
Zn3 -0.00076 0.00016 -0.00108
Zn4 -0.00063 -0.00017 0.00041
I1 -0.00096 -0.00017 0.00007
I2 -0.00006 0.00000 0.00096
I3 -0.00193 0.00000 0.00208
I4 -0.00428 0.00741 0.00968
I5 -0.00084 0.00000 -0.00198
I6 -0.00082 0.00172 -0.00223
I7 -0.00025 0.00021 0.00009
I8 -0.00111 0.00000 -0.00181
I9 0.00237 -0.00067 -0.00090
I10 0.00241 0.00007 0.00128
I11 0.00037 0.00000 -0.00310
I12 0.00027 0.00000 -0.00034
I13 -0.00096 0.00017 0.00007
I14 0.00110 0.00000 0.00102
I15 -0.00166 0.00000 0.00164
I16 -0.00428 -0.00741 0.00968
I17 0.00187 0.00000 -0.06394
I18 -0.00082 -0.00172 -0.00223
I19 -0.00025 -0.00021 0.00009
I20 0.00035 0.00000 0.00066
I21 0.00237 0.00067 -0.00090
I22 0.00241 -0.00007 0.00128
I23 0.00845 0.00000 0.00908
I24 -0.00017 0.00000 -0.00116

I17 moved by 0.00089 0.00000 -0.01497
Fe1 0.00001 0.00000 -0.00189
Fe2 0.00033 0.00031 0.00014
Fe3 -0.00016 0.00000 -0.00014
Fe4 0.00033 -0.00031 0.00014
Ni1 0.00111 0.00000 0.00020
Ni2 -0.00358 -0.00644 -0.01324
Ni3 0.00865 0.00000 -0.01396
Ni4 -0.00358 0.00644 -0.01324
Zn1 -0.00078 -0.00025 -0.00018
Zn2 -0.00081 -0.00074 0.00094
Zn3 -0.00078 0.00025 -0.00018
Zn4 -0.00081 0.00074 0.00094
I1 -0.00103 -0.00006 -0.00028
I2 -0.00009 0.00000 -0.00005
I3 -0.00174 0.00000 0.00162
I4 0.00432 -0.00817 -0.01052
I5 0.00083 0.00000 0.00344
I6 -0.00001 -0.00166 0.00380
I7 -0.00023 0.00022 0.00002
I8 -0.00115 0.00000 -0.00149
I9 0.00191 -0.00044 -0.00153
I10 0.00263 0.00019 0.00079
I11 0.00033 0.00000 0.00126
I12 0.00024 0.00000 -0.00061
I13 -0.00103 0.00006 -0.00028
I14 0.00105 0.00000 0.00095
I15 -0.00151 0.00000 0.00130
I16 0.00432 0.00817 -0.01052
I17 -0.00127 0.00000 0.06530
I18 -0.00001 0.00166 0.00380
I19 -0.00023 -0.00022 0.00002
I20 -0.00398 0.00000 -0.00473
I21 0.00191 0.00044 -0.00153
I22 0.00263 -0.00019 0.00079
I23 -0.00775 0.00000 -0.00949
I24 -0.00009 0.00000 -0.00154

I20 moved by 0.01292 -0.00762 -0.00001
Fe1 -0.00027 0.00022 0.00050
Fe2 0.00033 0.00046 -0.00045
Fe3 -0.00019 -0.00004 -0.00061
Fe4 0.00038 -0.00045 -0.00042
Ni1 0.00097 0.00004 -0.00035
Ni2 0.00029 0.00002 -0.00012
Ni3 -0.00015 -0.00009 -0.00015
Ni4 0.00000 -0.00022 -0.00008
Zn1 -0.00182 -0.00054 -0.00244
Zn2 0.01510 -0.02886 0.02285
Zn3 -0.00030 0.00030 -0.00085
Zn4 -0.00041 0.00133 0.00225
I1 -0.00099 -0.00013 0.00001
I2 -0.00006 0.00000 0.00056
I3 -0.00191 0.00000 0.00202
I4 0.00005 -0.00046 -0.00056
I5 -0.00012 0.00008 0.00073
I6 0.00005 -0.00157 -0.00151
I7 -0.00024 0.00021 0.00015
I8 -0.00217 -0.01312 -0.00167
I9 0.01705 -0.00720 0.00148
I10 0.00227 -0.00171 0.00359
I11 0.00032 0.00004 -0.00081
I12 0.00026 0.00000 -0.00038
I13 -0.00100 0.00012 -0.00002
I14 0.00109 0.00000 0.00109
I15 -0.00166 0.00001 0.00177
I16 0.00012 0.00050 -0.00054
I17 0.00149 0.00027 0.00338
I18 -0.00100 -0.00001 0.00127
I19 -0.00024 -0.00022 0.00014
I20 -0.03856 0.04852 -0.02711
I21 0.00818 0.00377 -0.00067
I22 0.00296 -0.00110 -0.00169
I23 0.00030 -0.00015 -0.00011
I24 -0.00012 -0.00001 -0.00124

I20 moved by -0.01292 0.00762 0.00001
Fe1 0.00010 -0.00023 0.00084
Fe2 0.00044 0.00047 -0.00005
Fe3 -0.00017 0.00004 -0.00021
Fe4 0.00039 -0.00047 -0.00008
Ni1 0.00092 -0.00004 0.00001
Ni2 -0.00057 0.00051 0.00006
Ni3 0.00032 0.00009 0.00041
Ni4 -0.00028 -0.00031 0.00003
Zn1 0.00028 0.00014 0.00118
Zn2 -0.01703 0.03002 -0.02278
Zn3 -0.00123 0.00011 -0.00044
Zn4 -0.00091 -0.00056 -0.00077
I1 -0.00100 -0.00011 -0.00022
I2 -0.00008 0.00000 0.00036
I3 -0.00176 0.00000 0.00169
I4 0.00009 -0.00050 -0.00052
I5 0.00011 -0.00008 0.00069
I6 -0.00087 0.00165 0.00310
I7 -0.00024 0.00022 -0.00003
I8 -0.00011 0.01311 -0.00165
I9 -0.01279 0.00611 -0.00402
I10 0.00277 0.00196 -0.00151
I11 0.00038 -0.00003 -0.00099
I12 0.00025 0.00000 -0.00056
I13 -0.00099 0.00012 -0.00019
I14 0.00107 0.00000 0.00089
I15 -0.00152 -0.00001 0.00117
I16 0.00002 0.00046 -0.00055
I17 -0.00114 -0.00025 -0.00051
I18 0.00018 -0.00003 0.00025
I19 -0.00024 -0.00021 -0.00002
I20 0.03537 -0.05054 0.02433
I21 -0.00388 -0.00266 -0.00173
I22 0.00205 0.00087 0.00377
I23 0.00020 0.00015 -0.00051
I24 -0.00013 0.00001 -0.00145

I20 moved by -0.00089 0.00000 0.01497
Fe1 -0.00060 0.00000 0.00040
Fe2 0.00042 0.00042 -0.00073
Fe3 -0.00033 0.00000 -0.00088
Fe4 0.00042 -0.00042 -0.00073
Ni1 0.00092 0.00000 -0.00057
Ni2 0.00018 -0.00010 0.00000
Ni3 -0.00001 0.00000 -0.00019
Ni4 0.00018 0.00010 0.00000
Zn1 0.00063 -0.00018 0.00056
Zn2 0.01191 -0.02147 0.01856
Zn3 0.00063 0.00018 0.00056
Zn4 0.01191 0.02147 0.01856
I1 -0.00101 -0.00014 0.00007
I2 -0.00007 0.00000 0.00067
I3 -0.00218 0.00000 0.00144
I4 0.00006 -0.00056 -0.00050
I5 0.00010 0.00000 0.00056
I6 -0.00168 0.00255 0.00448
I7 -0.00022 0.00021 0.00029
I8 -0.00109 0.00000 -0.00301
I9 0.00257 -0.00118 -0.00190
I10 0.00188 -0.00423 0.00807
I11 0.00042 0.00000 -0.00090
I12 0.00028 0.00000 -0.00025
I13 -0.00101 0.00014 0.00007
I14 0.00112 0.00000 0.00121
I15 -0.00178 0.00000 0.00106
I16 0.00006 0.00056 -0.00050
I17 0.00236 0.00000 0.00414
I18 -0.00168 -0.00255 0.00448
I19 -0.00022 -0.00021 0.00029
I20 -0.02867 0.00000 -0.06070
I21 0.00257 0.00118 -0.00190
I22 0.00188 0.00423 0.00807
I23 0.00015 0.00000 0.00027
I24 -0.00009 0.00000 -0.00105

I20 moved by 0.00089 0.00000 -0.01497
Fe1 0.00041 0.00000 0.00095
Fe2 0.00035 0.00051 0.00022
Fe3 -0.00003 0.00000 0.00006
Fe4 0.00035 -0.00051 0.00022
Ni1 0.00097 0.00000 0.00022
Ni2 -0.00045 0.00062 -0.00004
Ni3 0.00018 0.00000 0.00045
Ni4 -0.00045 -0.00062 -0.00004
Zn1 -0.00217 -0.00024 -0.00187
Zn2 -0.01378 0.02165 -0.01728
Zn3 -0.00217 0.00024 -0.00187
Zn4 -0.01378 -0.02165 -0.01728
I1 -0.00099 -0.00010 -0.00028
I2 -0.00007 0.00000 0.00025
I3 -0.00148 0.00000 0.00227
I4 0.00008 -0.00040 -0.00060
I5 -0.00010 0.00000 0.00086
I6 0.00081 -0.00240 -0.00280
I7 -0.00025 0.00022 -0.00016
I8 -0.00119 0.00000 -0.00031
I9 0.00173 0.00006 -0.00045
I10 0.00316 0.00459 -0.00618
I11 0.00029 0.00000 -0.00089
I12 0.00023 0.00000 -0.00069
I13 -0.00099 0.00010 -0.00028
I14 0.00105 0.00000 0.00078
I15 -0.00140 0.00000 0.00188
I16 0.00008 0.00040 -0.00060
I17 -0.00195 0.00000 -0.00124
I18 0.00081 0.00240 -0.00280
I19 -0.00025 -0.00022 -0.00016
I20 0.02593 0.00000 0.05681
I21 0.00173 -0.00006 -0.00045
I22 0.00316 -0.00459 -0.00618
I23 0.00034 0.00000 -0.00087
I24 -0.00018 0.00000 -0.00164

I23 moved by 0.01292 -0.00762 -0.00001
Fe1 0.01460 -0.00081 -0.01129
Fe2 0.00039 0.00044 -0.00025
Fe3 -0.00018 0.00002 -0.00038
Fe4 0.00037 -0.00044 -0.00023
Ni1 0.00069 0.00018 -0.00015
Ni2 0.00530 -0.00431 0.00447
Ni3 -0.00075 0.00067 0.00015
Ni4 0.00399 -0.00330 -0.00067
Zn1 -0.00076 -0.00021 -0.00065
Zn2 -0.00074 -0.00022 0.00076
Zn3 -0.00074 0.00021 -0.00067
Zn4 -0.00064 0.00024 0.00069
I1 -0.00081 -0.00005 -0.00025
I2 0.00109 0.00004 0.00206
I3 -0.00185 0.00000 0.00186
I4 0.01846 -0.01128 -0.00052
I5 -0.00007 0.00026 0.00073
I6 0.00029 -0.00478 -0.00542
I7 0.00009 -0.00072 -0.00104
I8 -0.00117 0.00003 -0.00161
I9 0.00219 -0.00059 -0.00120
I10 0.00251 0.00011 0.00106
I11 -0.00096 -0.00897 -0.00164
I12 0.00014 0.00000 -0.00082
I13 -0.00084 0.00008 -0.00021
I14 0.00052 0.00004 0.00069
I15 -0.00159 0.00001 0.00149
I16 0.00828 0.00718 -0.00011
I17 0.00506 0.00153 0.00864
I18 -0.00274 0.00119 0.00063
I19 -0.00053 -0.00031 0.00026
I20 -0.00173 -0.00015 -0.00208
I21 0.00215 0.00059 -0.00120
I22 0.00252 -0.00012 0.00099
I23 -0.05294 0.02345 0.00693
I24 0.00037 -0.00002 -0.00104

I23 moved by -0.01292 0.00762 0.00001
Fe1 -0.01392 0.00094 0.01188
Fe2 0.00040 0.00049 -0.00023
Fe3 -0.00018 -0.00002 -0.00044
Fe4 0.00042 -0.00049 -0.00026
Ni1 0.00120 -0.00019 -0.00020
Ni2 -0.00595 0.00552 -0.00509
Ni3 0.00089 -0.00067 0.00011
Ni4 -0.00423 0.00280 0.00062
Zn1 -0.00074 -0.00022 -0.00065
Zn2 -0.00072 -0.00033 0.00059
Zn3 -0.00077 0.00022 -0.00064
Zn4 -0.00081 0.00031 0.00065
I1 -0.00097 -0.00011 -0.00012
I2 -0.00118 -0.00003 -0.00071
I3 -0.00184 0.00000 0.00185
I4 -0.01850 0.01042 -0.00036
I5 0.00007 -0.00007 0.00070
I6 -0.00122 0.00478 0.00714
I7 -0.00078 0.00126 0.00135
I8 -0.00110 -0.00003 -0.00169
I9 0.00210 -0.00052 -0.00120
I10 0.00253 0.00013 0.00101
I11 0.00165 0.00889 -0.00018
I12 0.00029 0.00000 -0.00049
I13 -0.00094 0.00008 -0.00016
I14 0.00108 -0.00004 0.00091
I15 -0.00159 0.00000 0.00148
I16 -0.00805 -0.00625 -0.00122
I17 -0.00474 -0.00148 -0.00588
I18 0.00200 -0.00135 0.00075
I19 -0.00015 -0.00020 -0.00001
I20 -0.00183 0.00015 -0.00191
I21 0.00213 0.00052 -0.00119
I22 0.00252 -0.00012 0.00108
I23 0.05302 -0.02440 -0.00616
I24 -0.00007 0.00002 -0.00129

I23 moved by -0.00089 0.00000 0.01497
Fe1 -0.01747 0.00000 0.01774
Fe2 0.00033 0.00055 -0.00048
Fe3 -0.00011 0.00000 -0.00066
Fe4 0.00033 -0.00055 -0.00048
Ni1 0.00098 0.00000 -0.00067
Ni2 0.00290 -0.00619 0.01280
Ni3 0.00038 0.00000 0.00251
Ni4 0.00290 0.00619 0.01280
Zn1 -0.00066 -0.00020 -0.00114
Zn2 -0.00089 0.00003 0.00010
Zn3 -0.00066 0.00020 -0.00114
Zn4 -0.00089 -0.00003 0.00010
I1 -0.00112 -0.00032 0.00011
I2 0.00167 0.00000 0.00229
I3 -0.00194 0.00000 0.00203
I4 -0.00031 0.00104 -0.00333
I5 -0.00001 0.00000 -0.00078
I6 -0.00358 0.00706 0.00908
I7 -0.00110 0.00187 0.00198
I8 -0.00102 0.00000 -0.00162
I9 0.00226 -0.00060 -0.00092
I10 0.00239 0.00008 0.00138
I11 -0.00058 0.00000 -0.00334
I12 0.00049 0.00000 -0.00023
I13 -0.00112 0.00032 0.00011
I14 0.00112 0.00000 0.00084
I15 -0.00168 0.00000 0.00168
I16 -0.00031 -0.00104 -0.00333
I17 0.00813 0.00000 0.01059
I18 -0.00358 -0.00706 0.00908
I19 -0.00110 -0.00187 0.00198
I20 -0.00155 0.00000 -0.00140
I21 0.00226 0.00060 -0.00092
I22 0.00239 -0.00008 0.00138
I23 0.01128 0.00000 -0.06687
I24 -0.00015 0.00000 -0.00128

I23 moved by 0.00089 0.00000 -0.01497
Fe1 0.01817 0.00000 -0.01675
Fe2 0.00044 0.00038 -0.00002
Fe3 -0.00025 0.00000 -0.00016
Fe4 0.00044 -0.00038 -0.00002
Ni1 0.00091 0.00000 0.00032
Ni2 -0.00341 0.00714 -0.01310
Ni3 -0.00022 0.00000 -0.00222
Ni4 -0.00341 -0.00714 -0.01310
Zn1 -0.00088 -0.00021 -0.00016
Zn2 -0.00055 -0.00058 0.00124
Zn3 -0.00088 0.00021 -0.00016
Zn4 -0.00055 0.00058 0.00124
I1 -0.00086 0.00009 -0.00033
I2 -0.00174 0.00000 -0.00127
I3 -0.00174 0.00000 0.00168
I4 0.00047 -0.00201 0.00222
I5 -0.00005 0.00000 0.00223
I6 0.00282 -0.00720 -0.00773
I7 0.00058 -0.00136 -0.00177
I8 -0.00125 0.00000 -0.00167
I9 0.00203 -0.00051 -0.00147
I10 0.00264 0.00017 0.00070
I11 0.00126 0.00000 0.00151
I12 0.00002 0.00000 -0.00074
I13 -0.00086 -0.00009 -0.00033
I14 0.00098 0.00000 0.00110
I15 -0.00149 0.00000 0.00127
I16 0.00047 0.00201 0.00222
I17 -0.00797 0.00000 -0.00798
I18 0.00282 0.00720 -0.00773
I19 0.00058 0.00136 -0.00177
I20 -0.00201 0.00000 -0.00258
I21 0.00203 0.00051 -0.00147
I22 0.00264 -0.00017 0.00070
I23 -0.01113 0.00000 0.06751
I24 -0.00006 0.00000 -0.00138

I24 moved by 0.01292 -0.00762 -0.00001
Fe1 -0.00021 0.00017 0.00069
Fe2 0.00499 -0.00671 -0.00778
Fe3 0.01235 -0.00104 0.01046
Fe4 0.00169 -0.00306 0.00081
Ni1 0.00001 0.00059 -0.00005
Ni2 -0.00001 0.00010 -0.00011
Ni3 0.00018 -0.00023 0.00006
Ni4 -0.00021 -0.00009 0.00002
Zn1 -0.00061 -0.00039 -0.00076
Zn2 -0.00073 -0.00030 0.00063
Zn3 -0.00071 0.00029 -0.00083
Zn4 -0.00073 0.00029 0.00063
I1 0.02041 -0.01064 -0.00095
I2 0.00394 0.00045 -0.00390
I3 -0.00202 0.00017 0.00175
I4 0.00005 -0.00044 -0.00041
I5 0.00000 -0.00002 0.00079
I6 -0.00040 0.00000 0.00084
I7 0.00112 -0.00416 0.00536
I8 -0.00112 0.00000 -0.00163
I9 0.00214 -0.00053 -0.00115
I10 0.00258 0.00006 0.00122
I11 0.00029 0.00001 -0.00073
I12 -0.00116 -0.00891 -0.00137
I13 0.00722 0.00733 -0.00080
I14 -0.00009 0.00204 -0.00003
I15 -0.00032 0.00012 -0.00021
I16 -0.00004 0.00057 -0.00072
I17 0.00017 0.00003 0.00138
I18 -0.00045 0.00000 0.00073
I19 -0.00404 -0.00031 0.00065
I20 -0.00177 -0.00001 -0.00196
I21 0.00214 0.00054 -0.00120
I22 0.00259 -0.00010 0.00110
I23 0.00027 -0.00002 -0.00042
I24 -0.04749 0.02422 -0.00211

I24 moved by -0.01292 0.00762 0.00001
Fe1 -0.00006 -0.00015 0.00064
Fe2 -0.00390 0.00700 0.00670
Fe3 -0.01360 0.00098 -0.01202
Fe4 -0.00086 0.00211 -0.00134
Ni1 0.00186 -0.00062 -0.00029
Ni2 -0.00020 0.00039 0.00007
Ni3 -0.00005 0.00021 0.00018
Ni4 -0.00001 -0.00040 -0.00005
Zn1 -0.00085 -0.00006 -0.00056
Zn2 -0.00073 -0.00025 0.00073
Zn3 -0.00077 0.00017 -0.00050
Zn4 -0.00074 0.00026 0.00073
I1 -0.02167 0.01047 0.00030
I2 -0.00405 -0.00053 0.00543
I3 -0.00170 -0.00016 0.00196
I4 0.00007 -0.00052 -0.00064
I5 -0.00003 0.00002 0.00067
I6 -0.00043 0.00005 0.00070
I7 -0.00182 0.00474 -0.00503
I8 -0.00114 0.00000 -0.00167
I9 0.00215 -0.00058 -0.00123
I10 0.00247 0.00017 0.00085
I11 0.00040 -0.00001 -0.00107
I12 0.00155 0.00903 -0.00018
I13 -0.00895 -0.00718 0.00030
I14 0.00117 -0.00175 0.00136
I15 -0.00289 -0.00015 0.00323
I16 0.00014 0.00040 -0.00035
I17 0.00016 -0.00003 0.00144
I18 -0.00037 -0.00005 0.00080
I19 0.00295 -0.00021 -0.00009
I20 -0.00179 0.00001 -0.00203
I21 0.00215 0.00056 -0.00119
I22 0.00245 -0.00013 0.00097
I23 0.00022 0.00002 -0.00027
I24 0.04883 -0.02382 0.00146

I24 moved by -0.00089 0.00000 0.01497
Fe1 -0.00019 0.00000 0.00025
Fe2 -0.00479 0.01044 0.01354
Fe3 0.01494 0.00000 0.01644
Fe4 -0.00479 -0.01044 0.01354
Ni1 0.00084 0.00000 0.00276
Ni2 -0.00004 0.00021 -0.00036
Ni3 0.00001 0.00000 -0.00031
Ni4 -0.00004 -0.00021 -0.00036
Zn1 -0.00081 0.00026 -0.00108
Zn2 -0.00075 -0.00032 0.00009
Zn3 -0.00081 -0.00026 -0.00108
Zn4 -0.00075 0.00032 0.00009
I1 -0.00163 -0.00016 -0.00339
I2 -0.00663 0.00000 0.00847
I3 -0.00192 0.00000 0.00176
I4 0.00006 -0.00043 -0.00030
I5 -0.00002 0.00000 0.00091
I6 -0.00040 -0.00002 0.00096
I7 0.00216 -0.00521 0.00691
I8 -0.00103 0.00000 -0.00142
I9 0.00228 -0.00061 -0.00087
I10 0.00226 0.00022 0.00150
I11 0.00029 0.00000 -0.00068
I12 0.00064 0.00000 -0.00412
I13 -0.00163 0.00016 -0.00339
I14 0.00004 0.00000 -0.00096
I15 -0.00388 0.00000 0.00436
I16 0.00006 0.00043 -0.00030
I17 0.00012 0.00000 0.00160
I18 -0.00040 0.00002 0.00096
I19 0.00216 0.00521 0.00691
I20 -0.00166 0.00000 -0.00170
I21 0.00228 0.00061 -0.00087
I22 0.00226 -0.00022 0.00150
I23 0.00024 0.00000 -0.00031
I24 0.00152 0.00000 -0.06106

I24 moved by 0.00089 0.00000 -0.01497
Fe1 -0.00008 0.00000 0.00107
Fe2 0.00591 -0.01001 -0.01428
Fe3 -0.01597 0.00000 -0.01748
Fe4 0.00591 0.01001 -0.01428
Ni1 0.00104 0.00000 -0.00311
Ni2 -0.00017 0.00027 0.00033
Ni3 0.00012 0.00000 0.00054
Ni4 -0.00017 -0.00027 0.00033
Zn1 -0.00067 -0.00070 -0.00025
Zn2 -0.00071 -0.00023 0.00125
Zn3 -0.00067 0.00070 -0.00025
Zn4 -0.00071 0.00023 0.00125
I1 0.00006 0.00007 0.00283
I2 0.00673 0.00000 -0.00696
I3 -0.00179 0.00000 0.00195
I4 0.00005 -0.00053 -0.00076
I5 0.00000 0.00000 0.00056
I6 -0.00042 0.00007 0.00058
I7 -0.00312 0.00594 -0.00664
I8 -0.00123 0.00000 -0.00187
I9 0.00201 -0.00049 -0.00151
I10 0.00278 0.00001 0.00059
I11 0.00040 0.00000 -0.00112
I12 -0.00030 0.00000 0.00242
I13 0.00006 -0.00007 0.00283
I14 0.00097 0.00000 0.00219
I15 0.00060 0.00000 -0.00126
I16 0.00005 0.00053 -0.00076
I17 0.00021 0.00000 0.00122
I18 -0.00042 -0.00007 0.00058
I19 -0.00312 -0.00594 -0.00664
I20 -0.00190 0.00000 -0.00229
I21 0.00201 0.00049 -0.00151
I22 0.00278 -0.00001 0.00059
I23 0.00025 0.00000 -0.00037
I24 -0.00048 0.00000 0.06026
```

### The stretched cell

Its vectors, as rows in Å, are:

```
 6.9390  -4.0917  -0.0072
 6.9390   4.0917  -0.0072
-1.2651   0.0000  21.6086
```

It returned this stress in GPa, positive in tension:

```
 0.1403   0.0000  -0.0005
 0.0000   0.1387   0.0000
-0.0005   0.0000   0.1350
```

So its pressure is -0.1401 GPa from the relaxed cell's 0.0021, at a volume +1.20% from it. The largest force left on an atom is 2.6 meV/Å. Its displaced cells returned these forces in eV/Å, with the shifts in Å:

```
at rest
Fe1 -0.00023 0.00000 0.00062
Fe2 0.00048 0.00048 -0.00025
Fe3 -0.00021 0.00000 -0.00039
Fe4 0.00048 -0.00048 -0.00025
Ni1 0.00091 0.00000 -0.00018
Ni2 0.00001 0.00016 -0.00001
Ni3 0.00001 0.00000 0.00006
Ni4 0.00001 -0.00016 -0.00001
Zn1 -0.00071 -0.00029 -0.00087
Zn2 -0.00080 -0.00026 0.00081
Zn3 -0.00071 0.00029 -0.00087
Zn4 -0.00080 0.00026 0.00081
I1 -0.00066 -0.00008 -0.00060
I2 0.00010 0.00000 0.00092
I3 -0.00181 0.00000 0.00178
I4 0.00003 -0.00060 -0.00047
I5 -0.00017 0.00000 0.00065
I6 -0.00045 -0.00007 0.00058
I7 -0.00062 0.00016 0.00056
I8 -0.00106 0.00000 -0.00157
I9 0.00215 -0.00053 -0.00064
I10 0.00254 0.00006 0.00066
I11 0.00030 0.00000 -0.00091
I12 -0.00007 0.00000 -0.00071
I13 -0.00066 0.00008 -0.00060
I14 0.00027 0.00000 0.00030
I15 -0.00155 0.00000 0.00146
I16 0.00003 0.00060 -0.00047
I17 0.00020 0.00000 0.00119
I18 -0.00045 0.00007 0.00058
I19 -0.00062 -0.00016 0.00056
I20 -0.00169 0.00000 -0.00196
I21 0.00215 0.00053 -0.00064
I22 0.00254 -0.00006 0.00066
I23 0.00042 0.00000 -0.00051
I24 0.00068 0.00000 -0.00032

Fe1 moved by 0.01292 -0.00762 -0.00001
Fe1 -0.05591 0.03149 0.00612
Fe2 0.00018 0.00064 -0.00028
Fe3 0.00009 -0.00014 -0.00038
Fe4 0.00038 -0.00068 -0.00009
Ni1 0.00106 0.00015 -0.00043
Ni2 0.01337 -0.00781 0.00055
Ni3 -0.00344 -0.00741 -0.00412
Ni4 0.00449 0.00780 0.00646
Zn1 -0.00085 -0.00030 -0.00107
Zn2 -0.00034 -0.00065 0.00086
Zn3 -0.00082 0.00029 -0.00089
Zn4 -0.00067 0.00064 0.00106
I1 -0.00077 -0.00020 -0.00054
I2 0.00011 0.00001 0.00082
I3 -0.00180 0.00003 0.00181
I4 0.00560 -0.01011 0.01018
I5 0.01441 -0.00094 -0.01397
I6 0.00157 -0.00226 0.00065
I7 -0.00066 0.00025 0.00057
I8 -0.00127 -0.00008 -0.00163
I9 0.00216 -0.00041 -0.00054
I10 0.00253 0.00012 0.00053
I11 -0.00068 0.00044 -0.00104
I12 0.00011 -0.00010 -0.00062
I13 -0.00084 0.00019 -0.00057
I14 0.00045 0.00005 0.00004
I15 -0.00154 -0.00003 0.00155
I16 0.00199 -0.00170 -0.00054
I17 -0.00075 0.00045 0.00104
I18 0.00489 -0.00911 0.01085
I19 -0.00057 -0.00027 0.00081
I20 -0.00189 0.00020 -0.00235
I21 0.00221 0.00042 -0.00060
I22 0.00256 -0.00011 0.00065
I23 0.01407 -0.00098 -0.01451
I24 0.00057 0.00009 -0.00039

Fe1 moved by -0.01292 0.00762 0.00001
Fe1 0.05546 -0.03150 -0.00487
Fe2 0.00078 0.00033 -0.00022
Fe3 -0.00051 0.00014 -0.00039
Fe4 0.00059 -0.00029 -0.00041
Ni1 0.00076 -0.00015 0.00007
Ni2 -0.01336 0.00813 -0.00057
Ni3 0.00345 0.00741 0.00425
Ni4 -0.00447 -0.00812 -0.00648
Zn1 -0.00058 -0.00027 -0.00067
Zn2 -0.00126 0.00012 0.00076
Zn3 -0.00060 0.00028 -0.00085
Zn4 -0.00093 -0.00012 0.00057
I1 -0.00054 0.00003 -0.00067
I2 0.00010 -0.00001 0.00104
I3 -0.00182 -0.00003 0.00174
I4 -0.00521 0.00816 -0.01049
I5 -0.01383 0.00102 0.01451
I6 -0.00244 0.00224 0.00060
I7 -0.00061 0.00008 0.00055
I8 -0.00085 0.00008 -0.00152
I9 0.00214 -0.00066 -0.00073
I10 0.00255 0.00001 0.00079
I11 0.00128 -0.00045 -0.00077
I12 -0.00027 0.00009 -0.00082
I13 -0.00046 -0.00003 -0.00064
I14 0.00007 -0.00006 0.00054
I15 -0.00155 0.00003 0.00138
I16 -0.00198 0.00279 -0.00047
I17 0.00117 -0.00044 0.00133
I18 -0.00614 0.01001 -0.01032
I19 -0.00068 -0.00005 0.00031
I20 -0.00150 -0.00021 -0.00158
I21 0.00208 0.00065 -0.00067
I22 0.00252 -0.00002 0.00067
I23 -0.01414 0.00089 0.01425
I24 0.00080 -0.00008 -0.00023

Fe1 moved by -0.00088 0.00000 0.01497
Fe1 0.00986 0.00000 -0.05770
Fe2 0.00048 0.00038 0.00054
Fe3 -0.00017 0.00000 0.00032
Fe4 0.00048 -0.00038 0.00054
Ni1 0.00099 0.00000 0.00059
Ni2 0.00265 0.00737 -0.01129
Ni3 -0.00522 0.00000 -0.00822
Ni4 0.00265 -0.00737 -0.01129
Zn1 -0.00090 -0.00027 0.00013
Zn2 -0.00058 0.00006 0.00187
Zn3 -0.00090 0.00027 0.00013
Zn4 -0.00058 -0.00006 0.00187
I1 -0.00071 0.00001 -0.00097
I2 0.00007 0.00000 0.00048
I3 -0.00161 0.00000 0.00139
I4 0.00451 -0.00913 0.01177
I5 -0.01385 0.00000 0.01778
I6 0.00390 0.00817 0.01266
I7 -0.00060 0.00015 0.00036
I8 -0.00135 0.00000 -0.00182
I9 0.00193 -0.00064 -0.00123
I10 0.00278 0.00002 0.00004
I11 0.00048 0.00000 0.00160
I12 -0.00012 0.00000 -0.00112
I13 -0.00071 -0.00001 -0.00097
I14 0.00025 0.00000 0.00007
I15 -0.00135 0.00000 0.00103
I16 0.00451 0.00913 0.01177
I17 0.00035 0.00000 0.00379
I18 0.00390 -0.00817 0.01266
I19 -0.00060 -0.00015 0.00036
I20 -0.00188 0.00000 -0.00224
I21 0.00193 0.00064 -0.00123
I22 0.00278 -0.00002 0.00004
I23 -0.01409 0.00000 0.01704
I24 0.00070 0.00000 -0.00070

Fe1 moved by 0.00088 0.00000 -0.01497
Fe1 -0.01032 0.00000 0.05893
Fe2 0.00048 0.00059 -0.00103
Fe3 -0.00026 0.00000 -0.00110
Fe4 0.00048 -0.00059 -0.00103
Ni1 0.00083 0.00000 -0.00095
Ni2 -0.00262 -0.00705 0.01127
Ni3 0.00523 0.00000 0.00835
Ni4 -0.00262 0.00705 0.01127
Zn1 -0.00053 -0.00030 -0.00187
Zn2 -0.00102 -0.00060 -0.00024
Zn3 -0.00053 0.00030 -0.00187
Zn4 -0.00102 0.00060 -0.00024
I1 -0.00061 -0.00017 -0.00024
I2 0.00014 0.00000 0.00138
I3 -0.00201 0.00000 0.00216
I4 -0.00424 0.00755 -0.01253
I5 0.01426 0.00000 -0.01683
I6 -0.00503 -0.00868 -0.01166
I7 -0.00066 0.00018 0.00077
I8 -0.00076 0.00000 -0.00132
I9 0.00237 -0.00042 -0.00004
I10 0.00230 0.00011 0.00128
I11 0.00012 0.00000 -0.00342
I12 -0.00004 0.00000 -0.00032
I13 -0.00061 0.00017 -0.00024
I14 0.00027 0.00000 0.00051
I15 -0.00174 0.00000 0.00190
I16 -0.00424 -0.00755 -0.01253
I17 0.00007 0.00000 -0.00140
I18 -0.00503 0.00868 -0.01166
I19 -0.00066 -0.00018 0.00077
I20 -0.00150 0.00000 -0.00169
I21 0.00237 0.00042 -0.00004
I22 0.00230 -0.00011 0.00128
I23 0.01417 0.00000 -0.01768
I24 0.00068 0.00000 0.00009

Fe2 moved by 0.01292 -0.00762 -0.00001
Fe1 -0.00054 0.00015 0.00066
Fe2 -0.05644 0.02797 -0.00870
Fe3 0.01540 -0.00902 0.00003
Fe4 -0.00310 -0.00828 0.00423
Ni1 0.00556 0.00818 -0.00666
Ni2 0.00032 0.00000 0.00003
Ni3 -0.00009 -0.00025 0.00002
Ni4 0.00017 0.00003 0.00014
Zn1 -0.00127 0.00016 -0.00070
Zn2 -0.00066 -0.00028 0.00088
Zn3 -0.00087 -0.00011 -0.00049
Zn4 -0.00065 0.00028 0.00071
I1 0.01438 -0.00048 0.01462
I2 0.00259 -0.00210 0.00093
I3 -0.00146 -0.00028 0.00140
I4 0.00000 -0.00057 -0.00043
I5 -0.00017 0.00003 0.00079
I6 -0.00046 -0.00006 0.00057
I7 -0.00164 0.00078 0.00048
I8 -0.00109 -0.00003 -0.00157
I9 0.00212 -0.00059 -0.00087
I10 0.00251 0.00018 0.00062
I11 0.00032 -0.00002 -0.00094
I12 0.00240 -0.00203 -0.00078
I13 -0.00168 0.00070 -0.00073
I14 0.00467 -0.00814 -0.00987
I15 -0.00133 0.00011 0.00142
I16 -0.00025 0.00078 -0.00049
I17 0.00022 -0.00001 0.00117
I18 -0.00048 0.00005 0.00040
I19 0.01363 -0.00082 0.01497
I20 -0.00172 0.00004 -0.00193
I21 0.00210 0.00058 -0.00070
I22 0.00257 -0.00019 0.00069
I23 0.00042 -0.00001 -0.00059
I24 0.00451 -0.00675 -0.00930

Fe2 moved by -0.01292 0.00762 0.00001
Fe1 0.00007 -0.00015 0.00058
Fe2 0.05739 -0.02698 0.00823
Fe3 -0.01583 0.00902 -0.00081
Fe4 0.00407 0.00731 -0.00472
Ni1 -0.00375 -0.00818 0.00630
Ni2 -0.00030 0.00032 -0.00006
Ni3 0.00010 0.00025 0.00011
Ni4 -0.00015 -0.00035 -0.00017
Zn1 -0.00016 -0.00073 -0.00104
Zn2 -0.00094 -0.00025 0.00074
Zn3 -0.00056 0.00068 -0.00125
Zn4 -0.00095 0.00025 0.00091
I1 -0.01476 0.00043 -0.01506
I2 -0.00242 0.00199 0.00101
I3 -0.00216 0.00028 0.00215
I4 0.00005 -0.00062 -0.00050
I5 -0.00016 -0.00003 0.00052
I6 -0.00045 -0.00008 0.00060
I7 0.00037 -0.00046 0.00065
I8 -0.00103 0.00003 -0.00158
I9 0.00217 -0.00048 -0.00040
I10 0.00257 -0.00005 0.00070
I11 0.00029 0.00002 -0.00087
I12 -0.00251 0.00214 -0.00073
I13 0.00038 -0.00053 -0.00048
I14 -0.00383 0.00748 0.00984
I15 -0.00177 -0.00011 0.00151
I16 0.00030 0.00041 -0.00044
I17 0.00019 0.00001 0.00121
I18 -0.00043 0.00008 0.00076
I19 -0.01581 0.00039 -0.01462
I20 -0.00167 -0.00004 -0.00200
I21 0.00220 0.00049 -0.00057
I22 0.00251 0.00007 0.00063
I23 0.00042 0.00001 -0.00042
I24 -0.00344 0.00739 0.00927

Fe2 moved by 0.01292 0.00762 -0.00001
Fe1 -0.00033 0.00019 0.00056
Fe2 -0.05871 -0.03086 -0.00739
Fe3 0.00495 -0.00866 -0.00745
Fe4 -0.00288 0.00694 0.00402
Ni1 0.01449 0.00824 -0.00084
Ni2 0.00030 0.00033 0.00003
Ni3 -0.00030 -0.00022 0.00012
Ni4 0.00013 -0.00034 0.00014
Zn1 -0.00125 -0.00063 -0.00068
Zn2 -0.00066 -0.00025 0.00090
Zn3 -0.00086 0.00059 -0.00048
Zn4 -0.00065 0.00024 0.00074
I1 0.01505 0.00128 0.01527
I2 0.00635 0.00975 -0.01010
I3 -0.00158 -0.00016 0.00165
I4 0.00003 -0.00060 -0.00042
I5 -0.00016 0.00000 0.00063
I6 -0.00045 -0.00006 0.00056
I7 -0.00154 -0.00034 0.00063
I8 -0.00109 -0.00003 -0.00155
I9 0.00212 -0.00049 -0.00088
I10 0.00251 -0.00004 0.00061
I11 0.00032 -0.00002 -0.00102
I12 0.00566 0.00860 -0.01100
I13 -0.00158 -0.00043 -0.00057
I14 0.00187 0.00217 0.00082
I15 -0.00122 0.00021 0.00118
I16 -0.00017 0.00058 -0.00052
I17 0.00020 -0.00002 0.00131
I18 -0.00048 0.00007 0.00039
I19 0.01424 0.00128 0.01557
I20 -0.00173 0.00003 -0.00197
I21 0.00210 0.00050 -0.00071
I22 0.00257 0.00005 0.00067
I23 0.00039 -0.00001 -0.00051
I24 0.00237 0.00212 0.00028

Fe2 moved by -0.01292 -0.00762 0.00001
Fe1 -0.00013 -0.00019 0.00068
Fe2 0.05966 0.03181 0.00689
Fe3 -0.00537 0.00866 0.00668
Fe4 0.00385 -0.00792 -0.00452
Ni1 -0.01268 -0.00824 0.00049
Ni2 -0.00028 -0.00001 -0.00006
Ni3 0.00031 0.00022 0.00001
Ni4 -0.00011 0.00002 -0.00017
Zn1 -0.00018 0.00006 -0.00106
Zn2 -0.00094 -0.00028 0.00072
Zn3 -0.00056 -0.00002 -0.00126
Zn4 -0.00095 0.00028 0.00089
I1 -0.01542 -0.00153 -0.01564
I2 -0.00579 -0.00901 0.01129
I3 -0.00204 0.00016 0.00190
I4 0.00002 -0.00059 -0.00051
I5 -0.00017 -0.00001 0.00067
I6 -0.00045 -0.00007 0.00061
I7 0.00026 0.00068 0.00049
I8 -0.00103 0.00003 -0.00160
I9 0.00218 -0.00057 -0.00040
I10 0.00256 0.00017 0.00071
I11 0.00029 0.00002 -0.00080
I12 -0.00615 -0.00933 0.01022
I13 0.00029 0.00057 -0.00064
I14 -0.00137 -0.00210 -0.00014
I15 -0.00188 -0.00021 0.00175
I16 0.00022 0.00062 -0.00041
I17 0.00021 0.00002 0.00107
I18 -0.00042 0.00006 0.00077
I19 -0.01643 -0.00151 -0.01529
I20 -0.00166 -0.00003 -0.00196
I21 0.00220 0.00057 -0.00057
I22 0.00250 -0.00018 0.00065
I23 0.00045 0.00001 -0.00049
I24 -0.00098 -0.00218 -0.00100

Fe2 moved by -0.00088 0.00000 0.01497
Fe1 -0.00015 0.00017 0.00141
Fe2 -0.00468 0.00192 -0.05995
Fe3 -0.00563 -0.00630 -0.01358
Fe4 0.00578 -0.00027 -0.01000
Ni1 -0.00303 0.00604 -0.01173
Ni2 -0.00003 0.00015 0.00059
Ni3 0.00018 -0.00021 0.00077
Ni4 -0.00028 -0.00015 0.00067
Zn1 -0.00081 -0.00029 0.00006
Zn2 -0.00070 -0.00026 0.00198
Zn3 -0.00062 0.00029 0.00017
Zn4 -0.00071 0.00026 0.00189
I1 0.01294 0.00020 0.01570
I2 -0.00476 -0.00909 0.01415
I3 -0.00173 -0.00006 0.00161
I4 0.00006 -0.00059 -0.00067
I5 -0.00015 -0.00003 0.00026
I6 -0.00043 -0.00004 0.00032
I7 -0.00067 0.00019 0.00377
I8 -0.00126 -0.00002 -0.00206
I9 0.00191 -0.00053 -0.00127
I10 0.00277 0.00006 -0.00003
I11 0.00028 -0.00005 -0.00113
I12 -0.00512 -0.00943 0.01285
I13 -0.00066 0.00009 0.00252
I14 -0.00358 0.00830 0.01400
I15 -0.00148 0.00005 0.00130
I16 0.00009 0.00063 -0.00088
I17 0.00022 0.00003 0.00083
I18 -0.00046 0.00005 0.00019
I19 0.01239 0.00006 0.01687
I20 -0.00190 0.00002 -0.00244
I21 0.00191 0.00053 -0.00117
I22 0.00283 -0.00006 0.00004
I23 0.00042 0.00002 -0.00074
I24 -0.00297 0.00831 0.01368

Fe2 moved by 0.00088 0.00000 -0.01497
Fe1 -0.00032 -0.00017 -0.00017
Fe2 0.00565 -0.00094 0.05944
Fe3 0.00520 0.00630 0.01280
Fe4 -0.00481 -0.00070 0.00950
Ni1 0.00484 -0.00604 0.01137
Ni2 0.00006 0.00017 -0.00062
Ni3 -0.00017 0.00021 -0.00064
Ni4 0.00030 -0.00017 -0.00069
Zn1 -0.00061 -0.00028 -0.00180
Zn2 -0.00090 -0.00027 -0.00035
Zn3 -0.00080 0.00028 -0.00191
Zn4 -0.00089 0.00027 -0.00026
I1 -0.01370 -0.00034 -0.01674
I2 0.00525 0.00959 -0.01251
I3 -0.00189 0.00007 0.00195
I4 -0.00001 -0.00060 -0.00026
I5 -0.00018 0.00002 0.00104
I6 -0.00048 -0.00009 0.00084
I7 -0.00062 0.00014 -0.00263
I8 -0.00086 0.00002 -0.00109
I9 0.00238 -0.00053 0.00000
I10 0.00231 0.00006 0.00135
I11 0.00033 0.00005 -0.00068
I12 0.00467 0.00892 -0.01406
I13 -0.00063 0.00006 -0.00375
I14 0.00431 -0.00878 -0.01375
I15 -0.00162 -0.00005 0.00164
I16 -0.00005 0.00056 -0.00005
I17 0.00019 -0.00002 0.00155
I18 -0.00045 0.00008 0.00097
I19 -0.01420 -0.00041 -0.01593
I20 -0.00149 -0.00002 -0.00149
I21 0.00239 0.00053 -0.00010
I22 0.00225 -0.00006 0.00128
I23 0.00042 -0.00003 -0.00028
I24 0.00415 -0.00783 -0.01396

Fe3 moved by 0.01292 -0.00762 -0.00001
Fe1 0.00007 -0.00014 0.00068
Fe2 0.01609 -0.00856 -0.00079
Fe3 -0.05444 0.03031 -0.00741
Fe4 0.00566 0.00819 -0.00781
Ni1 -0.00245 -0.00744 0.00391
Ni2 -0.00032 0.00037 0.00003
Ni3 0.00015 0.00019 0.00023
Ni4 -0.00011 -0.00041 -0.00005
Zn1 -0.00021 -0.00070 -0.00089
Zn2 -0.00093 -0.00024 0.00092
Zn3 -0.00054 0.00069 -0.00108
Zn4 -0.00093 0.00024 0.00107
I1 0.00370 -0.00836 -0.01032
I2 -0.00091 0.00044 0.00117
I3 -0.00204 0.00023 0.00220
I4 0.00007 -0.00061 -0.00056
I5 -0.00019 -0.00001 0.00046
I6 -0.00044 -0.00007 0.00056
I7 0.00114 -0.00238 0.00119
I8 -0.00106 0.00003 -0.00164
I9 0.00214 -0.00048 -0.00051
I10 0.00261 -0.00007 0.00058
I11 0.00009 0.00013 -0.00094
I12 -0.00108 0.00046 -0.00043
I13 0.00115 -0.00232 -0.00011
I14 0.01333 -0.00108 0.01449
I15 -0.00176 -0.00008 0.00148
I16 0.00008 0.00057 -0.00048
I17 0.00020 0.00000 0.00117
I18 -0.00045 0.00008 0.00071
I19 0.00390 -0.00854 -0.00929
I20 -0.00170 -0.00003 -0.00208
I21 0.00216 0.00049 -0.00064
I22 0.00255 0.00008 0.00053
I23 0.00042 0.00002 -0.00045
I24 0.01405 -0.00101 0.01410

Fe3 moved by -0.01292 0.00762 0.00001
Fe1 -0.00053 0.00014 0.00056
Fe2 -0.01512 0.00953 0.00029
Fe3 0.05404 -0.03033 0.00663
Fe4 -0.00469 -0.00916 0.00731
Ni1 0.00426 0.00744 -0.00427
Ni2 0.00035 -0.00005 -0.00006
Ni3 -0.00014 -0.00019 -0.00010
Ni4 0.00013 0.00009 0.00003
Zn1 -0.00122 0.00013 -0.00085
Zn2 -0.00067 -0.00029 0.00071
Zn3 -0.00089 -0.00012 -0.00066
Zn4 -0.00067 0.00029 0.00055
I1 -0.00533 0.00891 0.00970
I2 0.00111 -0.00046 0.00068
I3 -0.00158 -0.00023 0.00135
I4 -0.00002 -0.00059 -0.00036
I5 -0.00015 0.00001 0.00085
I6 -0.00047 -0.00006 0.00060
I7 -0.00242 0.00259 0.00001
I8 -0.00106 -0.00003 -0.00150
I9 0.00216 -0.00059 -0.00076
I10 0.00247 0.00020 0.00073
I11 0.00052 -0.00013 -0.00088
I12 0.00093 -0.00045 -0.00100
I13 -0.00244 0.00259 -0.00118
I14 -0.01366 0.00100 -0.01466
I15 -0.00134 0.00008 0.00145
I16 -0.00003 0.00063 -0.00044
I17 0.00021 0.00000 0.00121
I18 -0.00046 0.00005 0.00046
I19 -0.00485 0.00753 0.00983
I20 -0.00169 0.00003 -0.00185
I21 0.00213 0.00058 -0.00063
I22 0.00253 -0.00021 0.00079
I23 0.00042 -0.00002 -0.00057
I24 -0.01184 0.00109 -0.01399

Fe3 moved by -0.00088 0.00000 0.01497
Fe1 -0.00025 0.00000 0.00132
Fe2 -0.00408 -0.00627 -0.01339
Fe3 -0.00472 0.00000 -0.05889
Fe4 -0.00408 0.00627 -0.01339
Ni1 0.00647 0.00000 -0.00991
Ni2 0.00006 0.00036 0.00069
Ni3 -0.00016 0.00000 0.00080
Ni4 0.00006 -0.00036 0.00069
Zn1 -0.00099 -0.00054 0.00031
Zn2 -0.00058 -0.00024 0.00191
Zn3 -0.00099 0.00054 0.00031
Zn4 -0.00058 0.00024 0.00191
I1 -0.00501 0.00889 0.01301
I2 0.00016 0.00000 0.00421
I3 -0.00157 0.00000 0.00139
I4 0.00002 -0.00060 -0.00071
I5 -0.00017 0.00000 0.00025
I6 -0.00043 -0.00003 0.00018
I7 -0.00457 -0.00807 0.01379
I8 -0.00128 0.00000 -0.00202
I9 0.00188 -0.00050 -0.00133
I10 0.00279 -0.00004 0.00001
I11 0.00034 0.00000 -0.00132
I12 0.00001 0.00000 0.00260
I13 -0.00501 -0.00889 0.01301
I14 0.01242 0.00000 0.01710
I15 -0.00122 0.00000 0.00112
I16 0.00002 0.00060 -0.00071
I17 0.00021 0.00000 0.00094
I18 -0.00043 0.00003 0.00018
I19 -0.00457 0.00807 0.01379
I20 -0.00192 0.00000 -0.00242
I21 0.00188 0.00050 -0.00133
I22 0.00279 0.00004 0.00001
I23 0.00045 0.00000 -0.00075
I24 0.01306 0.00000 0.01665

Fe3 moved by 0.00088 0.00000 -0.01497
Fe1 -0.00022 0.00000 -0.00009
Fe2 0.00505 0.00724 0.01289
Fe3 0.00431 0.00000 0.05812
Fe4 0.00505 -0.00724 0.01289
Ni1 -0.00466 0.00000 0.00955
Ni2 -0.00004 -0.00003 -0.00071
Ni3 0.00017 0.00000 -0.00067
Ni4 -0.00004 0.00003 -0.00071
Zn1 -0.00044 -0.00004 -0.00205
Zn2 -0.00102 -0.00029 -0.00028
Zn3 -0.00044 0.00004 -0.00205
Zn4 -0.00102 0.00029 -0.00028
I1 0.00345 -0.00857 -0.01397
I2 0.00004 0.00000 -0.00231
I3 -0.00205 0.00000 0.00216
I4 0.00003 -0.00060 -0.00022
I5 -0.00016 0.00000 0.00106
I6 -0.00047 -0.00010 0.00098
I7 0.00356 0.00887 -0.01292
I8 -0.00084 0.00000 -0.00112
I9 0.00241 -0.00056 0.00006
I10 0.00229 0.00016 0.00130
I11 0.00027 0.00000 -0.00050
I12 -0.00016 0.00000 -0.00407
I13 0.00345 0.00857 -0.01397
I14 -0.01247 0.00000 -0.01677
I15 -0.00188 0.00000 0.00181
I16 0.00003 0.00060 -0.00022
I17 0.00020 0.00000 0.00144
I18 -0.00047 0.00010 0.00098
I19 0.00356 -0.00887 -0.01292
I20 -0.00147 0.00000 -0.00150
I21 0.00241 0.00056 0.00006
I22 0.00229 -0.00016 0.00130
I23 0.00038 0.00000 -0.00026
I24 -0.01111 0.00000 -0.01701

Ni1 moved by 0.01292 -0.00762 -0.00001
Fe1 -0.00008 0.00015 0.00070
Fe2 0.00476 0.00802 -0.00646
Fe3 -0.00356 -0.00744 0.00423
Fe4 0.01445 -0.00808 0.00025
Ni1 -0.05352 0.03080 -0.00220
Ni2 -0.00006 -0.00006 -0.00013
Ni3 0.00026 -0.00017 0.00004
Ni4 -0.00030 0.00001 -0.00004
Zn1 -0.00055 0.00011 -0.00123
Zn2 -0.00096 -0.00029 0.00094
Zn3 -0.00019 -0.00013 -0.00101
Zn4 -0.00094 0.00029 0.00076
I1 0.00373 -0.00289 -0.00024
I2 0.01044 -0.00279 0.00929
I3 -0.00203 -0.00008 0.00184
I4 0.00002 -0.00055 -0.00045
I5 -0.00017 0.00001 0.00067
I6 -0.00045 -0.00003 0.00075
I7 0.00554 -0.00673 -0.00678
I8 -0.00104 -0.00003 -0.00162
I9 0.00220 -0.00058 -0.00057
I10 0.00251 0.00019 0.00061
I11 0.00031 -0.00001 -0.00085
I12 0.01031 -0.00277 0.00767
I13 0.00520 -0.00665 -0.00776
I14 -0.00061 0.00062 0.00019
I15 -0.00179 0.00024 0.00199
I16 0.00003 0.00058 -0.00050
I17 0.00018 -0.00001 0.00105
I18 -0.00044 0.00006 0.00059
I19 0.00374 -0.00298 0.00098
I20 -0.00167 0.00003 -0.00198
I21 0.00217 0.00059 -0.00043
I22 0.00258 -0.00018 0.00067
I23 0.00020 0.00016 -0.00050
I24 -0.00029 0.00062 -0.00050

Ni1 moved by -0.01292 0.00762 0.00001
Fe1 -0.00038 -0.00015 0.00054
Fe2 -0.00379 -0.00705 0.00596
Fe3 0.00314 0.00744 -0.00500
Fe4 -0.01348 0.00711 -0.00075
Ni1 0.05538 -0.03082 0.00185
Ni2 0.00008 0.00038 0.00010
Ni3 -0.00025 0.00016 0.00009
Ni4 0.00032 -0.00033 0.00002
Zn1 -0.00088 -0.00067 -0.00051
Zn2 -0.00064 -0.00024 0.00068
Zn3 -0.00125 0.00069 -0.00072
Zn4 -0.00066 0.00024 0.00086
I1 -0.00505 0.00280 -0.00099
I2 -0.01113 0.00276 -0.00816
I3 -0.00158 0.00008 0.00171
I4 0.00003 -0.00065 -0.00048
I5 -0.00016 -0.00001 0.00064
I6 -0.00045 -0.00010 0.00041
I7 -0.00633 0.00630 0.00727
I8 -0.00108 0.00003 -0.00152
I9 0.00210 -0.00049 -0.00071
I10 0.00256 -0.00006 0.00071
I11 0.00029 0.00001 -0.00097
I12 -0.00959 0.00279 -0.00840
I13 -0.00699 0.00759 0.00721
I14 0.00123 -0.00062 0.00046
I15 -0.00130 -0.00024 0.00093
I16 0.00002 0.00062 -0.00043
I17 0.00023 0.00001 0.00132
I18 -0.00047 0.00007 0.00057
I19 -0.00499 0.00260 0.00015
I20 -0.00172 -0.00003 -0.00195
I21 0.00213 0.00048 -0.00084
I22 0.00250 0.00005 0.00065
I23 0.00063 -0.00016 -0.00052
I24 0.00156 -0.00062 -0.00019

Ni1 moved by -0.00088 0.00000 0.01497
Fe1 -0.00054 0.00000 0.00137
Fe2 -0.00428 0.00568 -0.01185
Fe3 0.00475 0.00000 -0.01016
Fe4 -0.00428 -0.00568 -0.01185
Ni1 0.00221 0.00000 -0.06025
Ni2 0.00012 -0.00006 0.00065
Ni3 0.00004 0.00000 0.00065
Ni4 0.00012 0.00006 0.00065
Zn1 -0.00097 -0.00010 0.00021
Zn2 -0.00060 -0.00028 0.00182
Zn3 -0.00097 0.00010 0.00021
Zn4 -0.00060 0.00028 0.00182
I1 -0.00406 -0.00729 0.01406
I2 0.00788 0.00000 0.01566
I3 -0.00147 0.00000 0.00139
I4 0.00001 -0.00064 -0.00064
I5 -0.00016 0.00000 0.00040
I6 -0.00042 -0.00008 0.00021
I7 -0.00349 0.00650 0.01448
I8 -0.00126 0.00000 -0.00200
I9 0.00191 -0.00056 -0.00128
I10 0.00276 0.00014 0.00008
I11 0.00034 0.00000 -0.00109
I12 0.00747 0.00000 0.01396
I13 -0.00406 0.00729 0.01406
I14 0.00048 0.00000 0.00324
I15 -0.00133 0.00000 0.00114
I16 0.00001 0.00064 -0.00064
I17 0.00017 0.00000 0.00085
I18 -0.00042 0.00008 0.00021
I19 -0.00349 -0.00650 0.01448
I20 -0.00190 0.00000 -0.00237
I21 0.00191 0.00056 -0.00128
I22 0.00276 -0.00014 0.00008
I23 0.00046 0.00000 -0.00097
I24 0.00091 0.00000 0.00270

Ni1 moved by 0.00088 0.00000 -0.01497
Fe1 0.00006 0.00000 -0.00013
Fe2 0.00525 -0.00471 0.01135
Fe3 -0.00517 0.00000 0.00938
Fe4 0.00525 0.00471 0.01135
Ni1 -0.00036 0.00000 0.05989
Ni2 -0.00010 0.00038 -0.00067
Ni3 -0.00003 0.00000 -0.00053
Ni4 -0.00010 -0.00038 -0.00067
Zn1 -0.00045 -0.00046 -0.00195
Zn2 -0.00100 -0.00025 -0.00019
Zn3 -0.00045 0.00046 -0.00195
Zn4 -0.00100 0.00025 -0.00019
I1 0.00245 0.00661 -0.01488
I2 -0.00817 0.00000 -0.01407
I3 -0.00215 0.00000 0.00216
I4 0.00004 -0.00055 -0.00029
I5 -0.00017 0.00000 0.00090
I6 -0.00048 -0.00005 0.00096
I7 0.00252 -0.00669 -0.01375
I8 -0.00086 0.00000 -0.00114
I9 0.00239 -0.00051 0.00000
I10 0.00232 -0.00002 0.00124
I11 0.00027 0.00000 -0.00072
I12 -0.00715 0.00000 -0.01512
I13 0.00245 -0.00661 -0.01488
I14 0.00001 0.00000 -0.00267
I15 -0.00177 0.00000 0.00180
I16 0.00004 0.00055 -0.00029
I17 0.00024 0.00000 0.00152
I18 -0.00048 0.00005 0.00096
I19 0.00252 0.00669 -0.01375
I20 -0.00149 0.00000 -0.00156
I21 0.00239 0.00051 0.00000
I22 0.00232 0.00002 0.00124
I23 0.00037 0.00000 -0.00004
I24 0.00050 0.00000 -0.00331

Ni2 moved by 0.01292 -0.00762 -0.00001
Fe1 0.01338 -0.00754 0.00003
Fe2 0.00079 0.00031 -0.00026
Fe3 -0.00058 0.00016 -0.00047
Fe4 0.00063 -0.00027 -0.00049
Ni1 0.00083 -0.00023 0.00002
Ni2 -0.05749 0.02675 0.00809
Ni3 0.00443 0.00685 0.00503
Ni4 -0.00337 -0.00748 -0.00500
Zn1 -0.00056 -0.00028 -0.00073
Zn2 -0.00133 0.00024 0.00068
Zn3 -0.00059 0.00029 -0.00093
Zn4 -0.00093 -0.00016 0.00048
I1 -0.00055 0.00004 -0.00064
I2 0.00000 0.00005 0.00105
I3 -0.00184 -0.00003 0.00177
I4 0.01221 -0.00292 -0.00986
I5 0.00481 -0.00418 0.00639
I6 -0.00145 0.00049 0.00068
I7 -0.00071 0.00017 0.00061
I8 -0.00088 0.00009 -0.00156
I9 0.00215 -0.00066 -0.00069
I10 0.00253 -0.00001 0.00086
I11 0.00478 -0.00287 -0.00105
I12 -0.00026 0.00009 -0.00079
I13 -0.00043 -0.00005 -0.00062
I14 0.00013 -0.00014 0.00063
I15 -0.00157 0.00004 0.00142
I16 -0.00098 0.00117 -0.00040
I17 0.00475 -0.00278 0.00102
I18 0.01280 -0.00208 -0.00981
I19 -0.00061 -0.00007 0.00027
I20 -0.00136 -0.00030 -0.00156
I21 0.00211 0.00064 -0.00061
I22 0.00250 -0.00001 0.00070
I23 0.00583 -0.00523 0.00593
I24 0.00082 -0.00009 -0.00020

Ni2 moved by -0.01292 0.00762 0.00001
Fe1 -0.01385 0.00754 0.00120
Fe2 0.00019 0.00067 -0.00023
Fe3 0.00015 -0.00016 -0.00031
Fe4 0.00034 -0.00070 -0.00001
Ni1 0.00098 0.00023 -0.00038
Ni2 0.05750 -0.02642 -0.00812
Ni3 -0.00443 -0.00685 -0.00491
Ni4 0.00340 0.00716 0.00498
Zn1 -0.00086 -0.00029 -0.00101
Zn2 -0.00027 -0.00076 0.00094
Zn3 -0.00083 0.00029 -0.00081
Zn4 -0.00068 0.00069 0.00114
I1 -0.00075 -0.00020 -0.00058
I2 0.00022 -0.00005 0.00084
I3 -0.00178 0.00003 0.00179
I4 -0.01314 0.00166 0.00964
I5 -0.00551 0.00486 -0.00561
I6 0.00054 -0.00062 0.00050
I7 -0.00057 0.00017 0.00053
I8 -0.00124 -0.00009 -0.00159
I9 0.00214 -0.00041 -0.00058
I10 0.00255 0.00013 0.00046
I11 -0.00421 0.00281 -0.00079
I12 0.00009 -0.00009 -0.00067
I13 -0.00086 0.00020 -0.00060
I14 0.00034 0.00013 -0.00008
I15 -0.00153 -0.00004 0.00151
I16 0.00103 0.00002 -0.00054
I17 -0.00430 0.00284 0.00138
I18 -0.01272 0.00227 0.01025
I19 -0.00066 -0.00026 0.00086
I20 -0.00203 0.00030 -0.00236
I21 0.00219 0.00042 -0.00066
I22 0.00258 -0.00011 0.00062
I23 -0.00461 0.00453 -0.00641
I24 0.00060 0.00010 -0.00039

Ni2 moved by 0.01292 0.00762 -0.00001
Fe1 0.00400 -0.00753 0.00682
Fe2 0.00079 0.00063 -0.00027
Fe3 -0.00031 0.00020 -0.00025
Fe4 0.00062 -0.00064 -0.00050
Ni1 0.00060 -0.00018 -0.00021
Ni2 -0.05946 -0.02977 0.00592
Ni3 0.01288 0.00761 0.00001
Ni4 -0.00333 0.00708 -0.00489
Zn1 -0.00056 -0.00030 -0.00076
Zn2 -0.00133 -0.00069 0.00066
Zn3 -0.00059 0.00029 -0.00095
Zn4 -0.00092 0.00064 0.00045
I1 -0.00058 -0.00014 -0.00061
I2 0.00013 0.00010 0.00135
I3 -0.00183 -0.00004 0.00174
I4 0.01225 0.00253 -0.01000
I5 0.00423 0.00266 0.00021
I6 -0.00142 -0.00061 0.00053
I7 -0.00070 0.00014 0.00058
I8 -0.00072 0.00025 -0.00122
I9 0.00216 -0.00041 -0.00067
I10 0.00252 0.00012 0.00087
I11 0.00720 0.00657 0.00633
I12 -0.00013 0.00009 -0.00073
I13 -0.00046 0.00017 -0.00059
I14 0.00012 -0.00007 0.00032
I15 -0.00158 0.00003 0.00147
I16 -0.00095 0.00005 -0.00054
I17 0.00665 0.00547 0.00764
I18 0.01286 0.00314 -0.00997
I19 -0.00061 -0.00022 0.00024
I20 -0.00150 -0.00013 -0.00188
I21 0.00211 0.00043 -0.00059
I22 0.00249 -0.00011 0.00071
I23 0.00475 0.00274 -0.00093
I24 0.00063 -0.00010 -0.00026

Ni2 moved by -0.01292 -0.00762 0.00001
Fe1 -0.00446 0.00754 -0.00558
Fe2 0.00018 0.00034 -0.00022
Fe3 -0.00012 -0.00020 -0.00052
Fe4 0.00035 -0.00033 0.00000
Ni1 0.00121 0.00018 -0.00015
Ni2 0.05947 0.03007 -0.00594
Ni3 -0.01287 -0.00760 0.00011
Ni4 0.00335 -0.00740 0.00486
Zn1 -0.00086 -0.00028 -0.00098
Zn2 -0.00027 0.00016 0.00097
Zn3 -0.00083 0.00028 -0.00079
Zn4 -0.00068 -0.00011 0.00117
I1 -0.00072 -0.00001 -0.00060
I2 0.00008 -0.00010 0.00053
I3 -0.00179 0.00004 0.00182
I4 -0.01322 -0.00372 0.00981
I5 -0.00453 -0.00272 0.00113
I6 0.00052 0.00046 0.00064
I7 -0.00057 0.00019 0.00055
I8 -0.00140 -0.00025 -0.00192
I9 0.00213 -0.00065 -0.00060
I10 0.00256 0.00001 0.00045
I11 -0.00617 -0.00581 -0.00756
I12 -0.00003 -0.00009 -0.00073
I13 -0.00084 -0.00001 -0.00063
I14 0.00038 0.00007 0.00024
I15 -0.00152 -0.00003 0.00146
I16 0.00100 0.00116 -0.00040
I17 -0.00665 -0.00622 -0.00584
I18 -0.01275 -0.00302 0.01039
I19 -0.00065 -0.00011 0.00089
I20 -0.00189 0.00014 -0.00204
I21 0.00218 0.00064 -0.00068
I22 0.00259 -0.00002 0.00061
I23 -0.00395 -0.00269 -0.00011
I24 0.00078 0.00010 -0.00034

Ni2 moved by -0.00088 0.00000 0.01497
Fe1 0.00322 0.00632 -0.01061
Fe2 0.00052 0.00049 0.00036
Fe3 -0.00020 -0.00010 0.00031
Fe4 0.00066 -0.00049 0.00046
Ni1 0.00084 0.00010 0.00047
Ni2 0.01204 -0.00186 -0.06109
Ni3 0.00208 -0.00553 -0.00950
Ni4 -0.00549 -0.00027 -0.00907
Zn1 -0.00081 -0.00029 -0.00002
Zn2 -0.00064 -0.00024 0.00159
Zn3 -0.00081 0.00029 0.00009
Zn4 -0.00085 0.00025 0.00170
I1 -0.00060 -0.00006 -0.00093
I2 0.00008 0.00004 0.00076
I3 -0.00164 0.00002 0.00140
I4 -0.01137 -0.00088 0.01636
I5 0.00147 -0.00463 0.01326
I6 -0.00041 -0.00006 0.00296
I7 -0.00067 0.00015 0.00016
I8 -0.00115 -0.00006 -0.00166
I9 0.00190 -0.00054 -0.00113
I10 0.00274 0.00006 0.00011
I11 0.00373 0.00611 0.01242
I12 -0.00013 -0.00007 -0.00108
I13 -0.00066 0.00005 -0.00097
I14 0.00021 -0.00004 0.00011
I15 -0.00139 -0.00002 0.00108
I16 0.00007 0.00062 0.00194
I17 0.00321 0.00554 0.01425
I18 -0.01129 -0.00023 0.01708
I19 -0.00067 -0.00013 0.00044
I20 -0.00180 0.00005 -0.00202
I21 0.00196 0.00054 -0.00121
I22 0.00274 -0.00006 0.00022
I23 0.00246 -0.00514 0.01238
I24 0.00066 0.00007 -0.00064

Ni2 moved by 0.00088 0.00000 -0.01497
Fe1 -0.00369 -0.00632 0.01185
Fe2 0.00045 0.00048 -0.00086
Fe3 -0.00023 0.00010 -0.00108
Fe4 0.00032 -0.00048 -0.00095
Ni1 0.00097 -0.00009 -0.00083
Ni2 -0.01204 0.00218 0.06109
Ni3 -0.00207 0.00553 0.00963
Ni4 0.00551 -0.00005 0.00905
Zn1 -0.00061 -0.00028 -0.00172
Zn2 -0.00096 -0.00029 0.00003
Zn3 -0.00062 0.00028 -0.00184
Zn4 -0.00075 0.00028 -0.00008
I1 -0.00072 -0.00010 -0.00028
I2 0.00012 -0.00003 0.00110
I3 -0.00197 -0.00002 0.00215
I4 0.01065 -0.00033 -0.01683
I5 -0.00203 0.00502 -0.01224
I6 -0.00050 -0.00008 -0.00179
I7 -0.00058 0.00018 0.00095
I8 -0.00097 0.00005 -0.00149
I9 0.00240 -0.00053 -0.00014
I10 0.00234 0.00007 0.00121
I11 -0.00288 -0.00569 -0.01395
I12 -0.00002 0.00007 -0.00036
I13 -0.00066 0.00011 -0.00024
I14 0.00032 0.00004 0.00047
I15 -0.00171 0.00002 0.00185
I16 -0.00002 0.00058 -0.00288
I17 -0.00304 -0.00596 -0.01217
I18 0.01117 0.00037 -0.01638
I19 -0.00059 -0.00019 0.00069
I20 -0.00159 -0.00005 -0.00191
I21 0.00234 0.00053 -0.00006
I22 0.00233 -0.00007 0.00110
I23 -0.00139 0.00476 -0.01311
I24 0.00070 -0.00008 0.00001

Ni3 moved by 0.01292 -0.00762 -0.00001
Fe1 -0.00368 -0.00741 -0.00408
Fe2 0.00042 0.00029 0.00001
Fe3 -0.00007 0.00019 -0.00052
Fe4 0.00015 -0.00032 -0.00022
Ni1 0.00116 -0.00016 -0.00014
Ni2 0.00440 0.00694 0.00485
Ni3 -0.05495 0.03198 0.00084
Ni4 0.01292 -0.00770 -0.00027
Zn1 -0.00083 -0.00027 -0.00077
Zn2 -0.00068 0.00011 0.00118
Zn3 -0.00087 0.00027 -0.00098
Zn4 -0.00031 -0.00012 0.00097
I1 -0.00081 0.00000 -0.00062
I2 0.00020 0.00006 0.00050
I3 -0.00178 -0.00003 0.00182
I4 0.00452 -0.00348 -0.00070
I5 -0.00096 0.00068 0.00086
I6 0.00632 -0.00701 0.00748
I7 -0.00054 0.00003 0.00088
I8 -0.00126 0.00021 -0.00206
I9 0.00219 -0.00064 -0.00067
I10 0.00259 0.00002 0.00059
I11 0.00992 -0.00266 -0.00821
I12 -0.00003 0.00010 -0.00073
I13 -0.00074 0.00002 -0.00060
I14 0.00027 0.00004 0.00028
I15 -0.00152 0.00003 0.00146
I16 0.00719 -0.00670 0.00687
I17 0.01021 -0.00268 -0.00617
I18 0.00409 -0.00278 0.00044
I19 -0.00071 -0.00011 0.00054
I20 -0.00191 -0.00008 -0.00204
I21 0.00213 0.00065 -0.00060
I22 0.00255 -0.00001 0.00047
I23 -0.00040 0.00066 -0.00030
I24 0.00079 -0.00012 -0.00035

Ni3 moved by -0.01292 0.00762 0.00001
Fe1 0.00321 0.00741 0.00532
Fe2 0.00055 0.00068 -0.00050
Fe3 -0.00035 -0.00019 -0.00025
Fe4 0.00082 -0.00065 -0.00028
Ni1 0.00065 0.00017 -0.00022
Ni2 -0.00438 -0.00662 -0.00488
Ni3 0.05499 -0.03200 -0.00072
Ni4 -0.01290 0.00738 0.00025
Zn1 -0.00060 -0.00030 -0.00097
Zn2 -0.00093 -0.00064 0.00044
Zn3 -0.00056 0.00030 -0.00076
Zn4 -0.00129 0.00065 0.00066
I1 -0.00049 -0.00016 -0.00059
I2 0.00001 -0.00006 0.00136
I3 -0.00183 0.00003 0.00174
I4 -0.00450 0.00221 -0.00026
I5 0.00063 -0.00067 0.00045
I6 -0.00770 0.00768 -0.00696
I7 -0.00072 0.00029 0.00024
I8 -0.00086 -0.00021 -0.00108
I9 0.00211 -0.00043 -0.00060
I10 0.00249 0.00011 0.00073
I11 -0.01022 0.00264 0.00703
I12 -0.00012 -0.00010 -0.00071
I13 -0.00058 0.00014 -0.00061
I14 0.00025 -0.00003 0.00029
I15 -0.00158 -0.00003 0.00147
I16 -0.00669 0.00711 -0.00717
I17 -0.00892 0.00269 0.00793
I18 -0.00496 0.00299 0.00076
I19 -0.00055 -0.00022 0.00059
I20 -0.00148 0.00008 -0.00189
I21 0.00216 0.00042 -0.00068
I22 0.00253 -0.00012 0.00085
I23 0.00123 -0.00068 -0.00072
I24 0.00059 0.00012 -0.00026

Ni3 moved by -0.00088 0.00000 0.01497
Fe1 -0.00486 0.00000 -0.00763
Fe2 0.00050 0.00059 0.00045
Fe3 -0.00003 0.00000 0.00037
Fe4 0.00050 -0.00059 0.00045
Ni1 0.00086 0.00000 0.00040
Ni2 0.00227 -0.00526 -0.00956
Ni3 0.00459 0.00000 -0.06090
Ni4 0.00227 0.00526 -0.00956
Zn1 -0.00088 -0.00030 0.00003
Zn2 -0.00061 -0.00052 0.00175
Zn3 -0.00088 0.00030 0.00003
Zn4 -0.00061 0.00052 0.00175
I1 -0.00070 -0.00013 -0.00093
I2 0.00008 0.00000 0.00074
I3 -0.00163 0.00000 0.00140
I4 0.00328 0.00607 0.01311
I5 -0.00009 0.00000 0.00310
I6 0.00271 -0.00649 0.01397
I7 -0.00063 0.00014 0.00040
I8 -0.00123 0.00000 -0.00177
I9 0.00196 -0.00044 -0.00116
I10 0.00275 0.00010 0.00010
I11 -0.00902 0.00000 0.01390
I12 -0.00003 0.00000 -0.00106
I13 -0.00070 0.00013 -0.00093
I14 0.00022 0.00000 -0.00016
I15 -0.00138 0.00000 0.00110
I16 0.00328 -0.00607 0.01311
I17 -0.00795 0.00000 0.01530
I18 0.00271 0.00649 0.01397
I19 -0.00063 -0.00014 0.00040
I20 -0.00199 0.00000 -0.00231
I21 0.00196 0.00044 -0.00116
I22 0.00275 -0.00010 0.00010
I23 0.00051 0.00000 0.00188
I24 0.00063 0.00000 -0.00071

Ni3 moved by 0.00088 0.00000 -0.01497
Fe1 0.00439 0.00000 0.00887
Fe2 0.00047 0.00038 -0.00095
Fe3 -0.00039 0.00000 -0.00114
Fe4 0.00047 -0.00038 -0.00095
Ni1 0.00095 0.00000 -0.00076
Ni2 -0.00224 0.00558 0.00954
Ni3 -0.00455 0.00000 0.06100
Ni4 -0.00224 -0.00558 0.00954
Zn1 -0.00055 -0.00027 -0.00177
Zn2 -0.00100 0.00000 -0.00013
Zn3 -0.00055 0.00027 -0.00177
Zn4 -0.00100 0.00000 -0.00013
I1 -0.00060 -0.00002 -0.00029
I2 0.00013 0.00000 0.00116
I3 -0.00199 0.00000 0.00216
I4 -0.00298 -0.00684 -0.01373
I5 -0.00025 0.00000 -0.00178
I6 -0.00387 0.00679 -0.01312
I7 -0.00064 0.00019 0.00073
I8 -0.00089 0.00000 -0.00138
I9 0.00234 -0.00062 -0.00011
I10 0.00233 0.00003 0.00122
I11 0.00895 0.00000 -0.01530
I12 -0.00013 0.00000 -0.00041
I13 -0.00060 0.00002 -0.00029
I14 0.00027 0.00000 0.00071
I15 -0.00172 0.00000 0.00183
I16 -0.00298 0.00684 -0.01373
I17 0.00901 0.00000 -0.01333
I18 -0.00387 -0.00679 -0.01312
I19 -0.00064 -0.00019 0.00073
I20 -0.00140 0.00000 -0.00161
I21 0.00234 0.00062 -0.00011
I22 0.00233 -0.00003 0.00122
I23 0.00033 0.00000 -0.00291
I24 0.00078 0.00000 0.00011

Zn1 moved by 0.01292 -0.00762 -0.00001
Fe1 -0.00035 0.00002 0.00045
Fe2 -0.00009 0.00090 -0.00037
Fe3 0.00037 -0.00029 -0.00046
Fe4 0.00031 -0.00084 -0.00018
Ni1 0.00102 0.00030 -0.00049
Ni2 0.00016 0.00017 -0.00009
Ni3 -0.00014 -0.00003 -0.00008
Ni4 0.00013 -0.00016 -0.00009
Zn1 -0.07189 0.03679 -0.00503
Zn2 0.00365 -0.00033 0.00307
Zn3 -0.00265 -0.00881 0.00439
Zn4 0.00363 0.00016 -0.00957
I1 -0.00042 0.00001 0.00000
I2 0.00020 -0.00006 0.00102
I3 0.01439 -0.02707 -0.02143
I4 0.00004 -0.00060 -0.00046
I5 -0.00015 0.00002 0.00070
I6 -0.00051 -0.00006 0.00076
I7 -0.00075 0.00019 0.00065
I8 -0.00151 -0.00140 -0.00035
I9 0.00814 -0.00051 0.01477
I10 0.00307 0.00090 0.00027
I11 0.00030 -0.00002 -0.00082
I12 -0.00015 -0.00003 -0.00067
I13 -0.00059 0.00008 -0.00061
I14 0.00016 0.00009 0.00050
I15 -0.00252 -0.00173 0.00223
I16 0.00002 0.00060 -0.00041
I17 0.00023 -0.00002 0.00120
I18 -0.00045 0.00007 0.00066
I19 -0.00069 -0.00022 0.00052
I20 -0.00185 0.00118 -0.00071
I21 -0.00031 0.00128 -0.00092
I22 0.04797 -0.00054 0.01250
I23 0.00040 0.00002 -0.00041
I24 0.00084 -0.00004 -0.00052

Zn1 moved by -0.01292 0.00762 0.00001
Fe1 -0.00012 -0.00002 0.00079
Fe2 0.00106 0.00007 -0.00012
Fe3 -0.00080 0.00028 -0.00031
Fe4 0.00066 -0.00013 -0.00032
Ni1 0.00079 -0.00030 0.00013
Ni2 -0.00014 0.00016 0.00006
Ni3 0.00015 0.00004 0.00021
Ni4 -0.00011 -0.00016 0.00006
Zn1 0.07343 -0.03533 0.00462
Zn2 -0.00525 -0.00018 -0.00140
Zn3 0.00128 0.00937 -0.00613
Zn4 -0.00527 0.00036 0.01121
I1 -0.00088 -0.00017 -0.00122
I2 0.00002 0.00006 0.00087
I3 -0.01756 0.02552 0.02381
I4 0.00001 -0.00059 -0.00047
I5 -0.00017 -0.00002 0.00061
I6 -0.00040 -0.00007 0.00040
I7 -0.00053 0.00014 0.00049
I8 -0.00060 0.00141 -0.00280
I9 -0.00400 -0.00043 -0.01603
I10 0.00201 -0.00077 0.00103
I11 0.00031 0.00002 -0.00099
I12 -0.00002 0.00003 -0.00080
I13 -0.00070 0.00007 -0.00061
I14 0.00031 -0.00010 0.00005
I15 -0.00069 0.00141 0.00090
I16 0.00003 0.00059 -0.00052
I17 0.00018 0.00002 0.00118
I18 -0.00045 0.00006 0.00051
I19 -0.00057 -0.00011 0.00062
I20 -0.00153 -0.00118 -0.00322
I21 0.00459 -0.00021 -0.00034
I22 -0.04605 0.00013 -0.01160
I23 0.00043 -0.00002 -0.00060
I24 0.00058 0.00005 -0.00006

Zn1 moved by 0.01292 0.00762 -0.00001
Fe1 -0.00036 0.00002 0.00046
Fe2 -0.00003 0.00010 -0.00037
Fe3 -0.00012 -0.00027 -0.00075
Fe4 0.00036 -0.00014 -0.00018
Ni1 0.00149 0.00032 -0.00028
Ni2 0.00016 0.00015 -0.00009
Ni3 -0.00012 -0.00003 -0.00009
Ni4 0.00013 -0.00016 -0.00009
Zn1 -0.07151 -0.03673 -0.00503
Zn2 0.00367 -0.00020 0.00305
Zn3 -0.00260 0.00930 0.00442
Zn4 0.00363 0.00032 -0.00962
I1 -0.00055 -0.00016 0.00001
I2 0.00015 -0.00008 0.00127
I3 -0.00265 0.00154 0.00228
I4 0.00004 -0.00058 -0.00046
I5 -0.00014 0.00002 0.00067
I6 -0.00051 -0.00006 0.00076
I7 -0.00072 0.00016 0.00063
I8 -0.00122 -0.00116 -0.00031
I9 0.00813 -0.00050 0.01472
I10 0.00307 -0.00079 0.00027
I11 0.00029 -0.00002 -0.00082
I12 -0.00006 0.00004 -0.00104
I13 -0.00068 0.00003 -0.00059
I14 0.00029 0.00006 0.00026
I15 0.01407 0.02657 -0.02144
I16 0.00002 0.00058 -0.00041
I17 0.00022 -0.00002 0.00123
I18 -0.00045 0.00007 0.00066
I19 -0.00067 -0.00017 0.00050
I20 -0.00213 0.00142 -0.00074
I21 -0.00031 -0.00020 -0.00091
I22 0.04801 0.00050 0.01255
I23 0.00041 0.00002 -0.00041
I24 0.00072 0.00003 -0.00012

Zn1 moved by -0.01292 -0.00762 0.00001
Fe1 -0.00010 -0.00002 0.00078
Fe2 0.00100 0.00087 -0.00012
Fe3 -0.00031 0.00027 -0.00003
Fe4 0.00061 -0.00083 -0.00032
Ni1 0.00032 -0.00032 -0.00008
Ni2 -0.00014 0.00017 0.00007
Ni3 0.00013 0.00003 0.00022
Ni4 -0.00011 -0.00017 0.00006
Zn1 0.07310 0.03418 0.00459
Zn2 -0.00527 -0.00035 -0.00139
Zn3 0.00123 -0.00871 -0.00617
Zn4 -0.00526 0.00021 0.01125
I1 -0.00076 0.00000 -0.00122
I2 0.00006 0.00009 0.00060
I3 -0.00109 -0.00120 0.00148
I4 0.00001 -0.00062 -0.00047
I5 -0.00019 -0.00002 0.00063
I6 -0.00040 -0.00007 0.00040
I7 -0.00054 0.00017 0.00050
I8 -0.00089 0.00117 -0.00284
I9 -0.00399 -0.00068 -0.01598
I10 0.00202 0.00091 0.00103
I11 0.00032 0.00002 -0.00100
I12 -0.00010 -0.00004 -0.00041
I13 -0.00063 0.00013 -0.00062
I14 0.00023 -0.00007 0.00031
I15 -0.01676 -0.02507 0.02322
I16 0.00003 0.00061 -0.00052
I17 0.00019 0.00002 0.00115
I18 -0.00046 0.00006 0.00051
I19 -0.00059 -0.00016 0.00063
I20 -0.00125 -0.00143 -0.00320
I21 0.00460 0.00126 -0.00035
I22 -0.04610 -0.00036 -0.01165
I23 0.00042 -0.00002 -0.00060
I24 0.00066 -0.00002 -0.00049

Zn1 moved by -0.00088 0.00000 0.01497
Fe1 -0.00035 0.00017 0.00163
Fe2 0.00074 0.00050 0.00071
Fe3 -0.00037 -0.00016 0.00080
Fe4 0.00094 -0.00050 0.00082
Ni1 0.00059 0.00019 0.00090
Ni2 0.00014 0.00014 0.00085
Ni3 0.00001 -0.00021 0.00098
Ni4 -0.00008 -0.00014 0.00095
Zn1 -0.00286 -0.00030 -0.09570
Zn2 0.01095 -0.00024 -0.00569
Zn3 0.00550 0.00025 -0.01180
Zn4 -0.00370 0.00026 -0.00479
I1 -0.00067 -0.00007 -0.00096
I2 0.00001 -0.00005 0.00023
I3 -0.01570 0.02136 0.02214
I4 0.00003 -0.00062 -0.00102
I5 -0.00016 0.00002 0.00019
I6 -0.00047 -0.00003 0.00012
I7 -0.00057 0.00012 0.00010
I8 -0.00223 -0.00149 -0.00067
I9 0.01420 -0.00049 0.05852
I10 -0.00143 0.00006 0.00444
I11 0.00030 0.00001 -0.00134
I12 -0.00012 0.00001 -0.00106
I13 -0.00072 0.00005 -0.00121
I14 0.00028 0.00005 -0.00026
I15 -0.01520 -0.02137 0.02210
I16 0.00006 0.00063 -0.00088
I17 0.00021 -0.00002 0.00075
I18 -0.00046 0.00006 0.00021
I19 -0.00052 -0.00013 0.00004
I20 -0.00285 0.00146 -0.00103
I21 0.00248 0.00054 0.00409
I22 0.01108 -0.00004 0.00764
I23 0.00043 -0.00001 -0.00100
I24 0.00050 -0.00001 -0.00079

Zn1 moved by 0.00088 0.00000 -0.01497
Fe1 -0.00011 -0.00017 -0.00039
Fe2 0.00024 0.00047 -0.00120
Fe3 -0.00006 0.00017 -0.00157
Fe4 0.00002 -0.00047 -0.00131
Ni1 0.00122 -0.00019 -0.00126
Ni2 -0.00012 0.00018 -0.00088
Ni3 0.00000 0.00021 -0.00085
Ni4 0.00010 -0.00018 -0.00098
Zn1 -0.00128 -0.00029 0.09068
Zn2 -0.01252 -0.00029 0.00730
Zn3 -0.00697 0.00032 0.01006
Zn4 0.00210 0.00027 0.00642
I1 -0.00065 -0.00009 -0.00025
I2 0.00020 0.00005 0.00162
I3 0.01248 -0.02217 -0.01879
I4 0.00002 -0.00058 0.00009
I5 -0.00018 -0.00002 0.00112
I6 -0.00044 -0.00011 0.00104
I7 -0.00068 0.00020 0.00102
I8 0.00011 0.00149 -0.00247
I9 -0.00836 -0.00058 -0.05618
I10 0.00651 0.00007 -0.00312
I11 0.00031 -0.00001 -0.00047
I12 -0.00004 -0.00001 -0.00038
I13 -0.00060 0.00011 0.00001
I14 0.00025 -0.00005 0.00085
I15 0.01249 0.02220 -0.01940
I16 0.00000 0.00057 -0.00005
I17 0.00019 0.00002 0.00163
I18 -0.00045 0.00007 0.00095
I19 -0.00074 -0.00019 0.00108
I20 -0.00054 -0.00146 -0.00289
I21 0.00182 0.00053 -0.00536
I22 -0.00559 -0.00009 -0.00620
I23 0.00041 0.00001 -0.00002
I24 0.00087 0.00001 0.00016

Zn2 moved by 0.01292 -0.00762 -0.00001
Fe1 0.00029 -0.00028 0.00067
Fe2 0.00062 0.00047 -0.00016
Fe3 -0.00036 -0.00001 -0.00022
Fe4 0.00063 -0.00046 -0.00016
Ni1 0.00077 0.00001 0.00000
Ni2 -0.00054 0.00063 0.00008
Ni3 0.00009 0.00031 0.00037
Ni4 -0.00013 -0.00056 -0.00008
Zn1 0.00374 -0.00035 0.00950
Zn2 -0.07210 0.03678 0.00512
Zn3 0.00373 0.00022 -0.00313
Zn4 -0.00276 -0.00880 -0.00445
I1 -0.00070 -0.00009 -0.00080
I2 0.00007 0.00002 0.00080
I3 -0.00226 -0.00141 0.00056
I4 0.00003 -0.00064 -0.00037
I5 -0.00011 -0.00006 0.00094
I6 -0.00040 -0.00006 0.00058
I7 -0.00059 0.00014 0.00054
I8 -0.00205 -0.00168 -0.00229
I9 0.04772 -0.00105 -0.01259
I10 0.00848 0.00011 -0.01478
I11 0.00036 -0.00006 -0.00089
I12 -0.00006 0.00000 -0.00073
I13 -0.00066 0.00008 -0.00068
I14 0.00028 -0.00002 0.00022
I15 -0.00173 0.00115 0.00021
I16 -0.00004 0.00062 -0.00052
I17 0.00016 -0.00002 0.00104
I18 -0.00023 0.00011 -0.00002
I19 -0.00060 -0.00014 0.00049
I20 0.01446 -0.02706 0.02115
I21 0.00268 0.00138 -0.00025
I22 0.00008 0.00067 0.00096
I23 0.00044 0.00008 -0.00079
I24 0.00068 -0.00001 -0.00034

Zn2 moved by -0.01292 0.00762 0.00001
Fe1 -0.00076 0.00028 0.00056
Fe2 0.00034 0.00050 -0.00034
Fe3 -0.00007 0.00001 -0.00055
Fe4 0.00034 -0.00051 -0.00033
Ni1 0.00104 -0.00001 -0.00036
Ni2 0.00056 -0.00031 -0.00011
Ni3 -0.00008 -0.00031 -0.00024
Ni4 0.00015 0.00024 0.00005
Zn1 -0.00520 -0.00023 -0.01126
Zn2 0.07348 -0.03528 -0.00483
Zn3 -0.00515 0.00037 0.00135
Zn4 0.00122 0.00932 0.00607
I1 -0.00061 -0.00007 -0.00041
I2 0.00014 -0.00002 0.00107
I3 -0.00135 0.00142 0.00300
I4 0.00002 -0.00056 -0.00056
I5 -0.00022 0.00006 0.00037
I6 -0.00051 -0.00008 0.00059
I7 -0.00067 0.00019 0.00058
I8 -0.00018 0.00136 -0.00106
I9 -0.04659 -0.00028 0.01174
I10 -0.00356 0.00014 0.01608
I11 0.00024 0.00006 -0.00092
I12 -0.00010 0.00000 -0.00071
I13 -0.00065 0.00008 -0.00054
I14 0.00023 0.00002 0.00036
I15 -0.00137 -0.00115 0.00273
I16 0.00009 0.00058 -0.00041
I17 0.00025 0.00002 0.00133
I18 -0.00068 0.00003 0.00118
I19 -0.00066 -0.00019 0.00063
I20 -0.01740 0.02551 -0.02391
I21 0.00162 -0.00031 -0.00101
I22 0.00499 -0.00079 0.00035
I23 0.00040 -0.00008 -0.00022
I24 0.00071 0.00001 -0.00027

Zn2 moved by 0.01292 0.00762 -0.00001
Fe1 -0.00016 -0.00028 0.00098
Fe2 0.00063 0.00050 -0.00015
Fe3 -0.00033 -0.00001 -0.00020
Fe4 0.00063 -0.00050 -0.00016
Ni1 0.00075 0.00002 -0.00002
Ni2 -0.00050 -0.00030 0.00011
Ni3 0.00054 0.00032 0.00013
Ni4 -0.00010 0.00024 -0.00006
Zn1 0.00374 -0.00019 0.00953
Zn2 -0.07176 -0.03674 0.00512
Zn3 0.00375 0.00035 -0.00312
Zn4 -0.00272 0.00927 -0.00447
I1 -0.00070 -0.00009 -0.00080
I2 0.00008 0.00002 0.00081
I3 -0.00198 -0.00118 0.00053
I4 0.00003 -0.00059 -0.00037
I5 -0.00019 0.00003 0.00048
I6 -0.00046 -0.00012 0.00057
I7 -0.00059 0.00017 0.00054
I8 0.01464 0.02664 0.02134
I9 0.04770 -0.00003 -0.01262
I10 0.00849 0.00010 -0.01480
I11 0.00033 -0.00009 -0.00118
I12 -0.00004 0.00001 -0.00071
I13 -0.00066 0.00008 -0.00068
I14 0.00027 -0.00002 0.00020
I15 -0.00202 0.00140 0.00024
I16 -0.00004 0.00059 -0.00052
I17 0.00027 0.00007 0.00145
I18 -0.00032 0.00001 -0.00003
I19 -0.00060 -0.00016 0.00049
I20 -0.00258 0.00154 -0.00245
I21 0.00268 -0.00031 -0.00025
I22 0.00008 -0.00080 0.00095
I23 0.00048 0.00006 -0.00050
I24 0.00066 0.00000 -0.00037

Zn2 moved by -0.01292 -0.00762 0.00001
Fe1 -0.00031 0.00028 0.00025
Fe2 0.00034 0.00047 -0.00034
Fe3 -0.00010 0.00001 -0.00058
Fe4 0.00033 -0.00047 -0.00034
Ni1 0.00107 -0.00002 -0.00034
Ni2 0.00052 0.00062 -0.00014
Ni3 -0.00053 -0.00032 0.00000
Ni4 0.00012 -0.00056 0.00003
Zn1 -0.00520 -0.00037 -0.01128
Zn2 0.07317 0.03422 -0.00481
Zn3 -0.00518 0.00020 0.00134
Zn4 0.00118 -0.00872 0.00610
I1 -0.00061 -0.00006 -0.00041
I2 0.00012 -0.00002 0.00106
I3 -0.00163 0.00118 0.00303
I4 0.00002 -0.00061 -0.00056
I5 -0.00014 -0.00004 0.00083
I6 -0.00045 -0.00001 0.00060
I7 -0.00067 0.00016 0.00058
I8 -0.01634 -0.02513 -0.02334
I9 -0.04657 -0.00076 0.01177
I10 -0.00357 -0.00009 0.01610
I11 0.00028 0.00009 -0.00063
I12 -0.00011 -0.00001 -0.00074
I13 -0.00064 0.00008 -0.00053
I14 0.00024 0.00002 0.00037
I15 -0.00108 -0.00141 0.00269
I16 0.00009 0.00061 -0.00041
I17 0.00014 -0.00007 0.00092
I18 -0.00059 0.00012 0.00119
I19 -0.00065 -0.00017 0.00064
I20 -0.00093 -0.00121 -0.00168
I21 0.00162 0.00137 -0.00101
I22 0.00499 0.00067 0.00036
I23 0.00035 -0.00006 -0.00051
I24 0.00072 0.00000 -0.00024

Zn2 moved by -0.00088 0.00000 0.01497
Fe1 -0.00008 0.00021 0.00167
Fe2 0.00057 0.00050 0.00092
Fe3 0.00001 0.00015 0.00071
Fe4 0.00037 -0.00051 0.00082
Ni1 0.00096 -0.00018 0.00082
Ni2 -0.00012 0.00013 0.00075
Ni3 0.00029 -0.00024 0.00101
Ni4 -0.00038 -0.00013 0.00086
Zn1 0.00156 -0.00030 -0.00792
Zn2 0.00854 -0.00031 -0.09113
Zn3 -0.01307 0.00033 -0.00702
Zn4 -0.00681 0.00029 -0.00936
I1 -0.00066 -0.00004 -0.00106
I2 0.00008 0.00000 0.00041
I3 -0.00060 0.00165 0.00288
I4 -0.00005 -0.00063 -0.00093
I5 -0.00011 0.00001 0.00033
I6 -0.00044 -0.00003 -0.00001
I7 -0.00065 0.00015 -0.00004
I8 0.01204 0.02045 0.01765
I9 -0.01257 -0.00055 0.00790
I10 -0.00867 -0.00002 0.05828
I11 0.00035 0.00006 -0.00139
I12 -0.00013 0.00000 -0.00130
I13 -0.00064 0.00007 -0.00102
I14 0.00020 0.00000 -0.00026
I15 -0.00033 -0.00168 0.00253
I16 0.00003 0.00063 -0.00084
I17 0.00025 -0.00002 0.00089
I18 -0.00050 0.00006 0.00033
I19 -0.00066 -0.00015 0.00010
I20 0.01154 -0.02035 0.01693
I21 0.00604 0.00054 0.00307
I22 0.00256 -0.00005 0.00535
I23 0.00047 -0.00006 -0.00105
I24 0.00064 -0.00001 -0.00087

Zn2 moved by 0.00088 0.00000 -0.01497
Fe1 -0.00039 -0.00021 -0.00043
Fe2 0.00040 0.00047 -0.00141
Fe3 -0.00043 -0.00015 -0.00148
Fe4 0.00060 -0.00046 -0.00131
Ni1 0.00085 0.00018 -0.00117
Ni2 0.00014 0.00019 -0.00078
Ni3 -0.00028 0.00023 -0.00088
Ni4 0.00040 -0.00019 -0.00088
Zn1 -0.00298 -0.00027 0.00617
Zn2 -0.01269 -0.00025 0.09668
Zn3 0.01168 0.00024 0.00529
Zn4 0.00517 0.00023 0.01098
I1 -0.00065 -0.00013 -0.00014
I2 0.00013 0.00000 0.00145
I3 -0.00302 -0.00165 0.00067
I4 0.00009 -0.00057 -0.00001
I5 -0.00021 -0.00001 0.00097
I6 -0.00046 -0.00010 0.00118
I7 -0.00060 0.00017 0.00116
I8 -0.01381 -0.01981 -0.02067
I9 0.01714 -0.00051 -0.00933
I10 0.01536 0.00016 -0.06098
I11 0.00025 -0.00006 -0.00042
I12 -0.00003 0.00000 -0.00014
I13 -0.00067 0.00010 -0.00019
I14 0.00031 0.00000 0.00084
I15 -0.00277 0.00168 0.00039
I16 0.00002 0.00057 -0.00010
I17 0.00016 0.00002 0.00148
I18 -0.00041 0.00008 0.00085
I19 -0.00059 -0.00018 0.00102
I20 -0.01459 0.01973 -0.02074
I21 -0.00175 0.00053 -0.00435
I22 0.00253 -0.00008 -0.00403
I23 0.00036 0.00006 0.00004
I24 0.00074 0.00001 0.00026

I1 moved by 0.01292 -0.00762 -0.00001
Fe1 -0.00028 -0.00003 0.00053
Fe2 0.01463 0.00008 0.01157
Fe3 0.00493 -0.00821 -0.00851
Fe4 -0.00051 0.00001 -0.00033
Ni1 0.00491 -0.00355 0.00076
Ni2 0.00007 0.00024 0.00001
Ni3 -0.00014 0.00003 0.00005
Ni4 0.00015 -0.00026 -0.00001
Zn1 -0.00055 -0.00028 -0.00083
Zn2 -0.00083 -0.00027 0.00078
Zn3 -0.00076 0.00036 -0.00092
Zn4 -0.00079 0.00027 0.00081
I1 -0.05190 0.02944 -0.00589
I2 0.00090 -0.00520 0.00760
I3 -0.00225 -0.00011 0.00135
I4 0.00006 -0.00060 -0.00042
I5 -0.00019 0.00001 0.00066
I6 -0.00043 -0.00005 0.00056
I7 0.00502 0.00114 -0.00647
I8 -0.00105 0.00001 -0.00157
I9 0.00217 -0.00056 -0.00052
I10 0.00253 0.00004 0.00076
I11 0.00029 0.00006 -0.00105
I12 0.00795 0.00683 -0.00142
I13 -0.00254 -0.00853 0.00005
I14 -0.00182 0.00193 -0.00017
I15 -0.00139 -0.00112 0.00290
I16 -0.00003 0.00061 -0.00034
I17 0.00020 -0.00001 0.00124
I18 -0.00044 0.00006 0.00058
I19 -0.00111 -0.00052 0.00077
I20 -0.00169 -0.00001 -0.00195
I21 0.00215 0.00052 -0.00067
I22 0.00252 -0.00005 0.00066
I23 0.00042 0.00000 -0.00049
I24 0.01981 -0.01225 -0.00007

I1 moved by -0.01292 0.00762 0.00001
Fe1 -0.00015 0.00005 0.00071
Fe2 -0.01462 0.00079 -0.01284
Fe3 -0.00502 0.00751 0.00713
Fe4 0.00144 -0.00097 -0.00017
Ni1 -0.00307 0.00352 -0.00113
Ni2 -0.00007 0.00010 -0.00005
Ni3 0.00017 -0.00006 0.00009
Ni4 -0.00017 -0.00008 -0.00001
Zn1 -0.00089 -0.00026 -0.00088
Zn2 -0.00076 -0.00026 0.00084
Zn3 -0.00071 0.00018 -0.00081
Zn4 -0.00080 0.00026 0.00081
I1 0.05126 -0.02873 0.00622
I2 -0.00068 0.00506 -0.00623
I3 -0.00134 0.00011 0.00218
I4 0.00001 -0.00060 -0.00051
I5 -0.00015 -0.00001 0.00065
I6 -0.00048 -0.00009 0.00063
I7 -0.00573 -0.00109 0.00727
I8 -0.00106 -0.00001 -0.00157
I9 0.00213 -0.00051 -0.00076
I10 0.00254 0.00009 0.00056
I11 0.00031 -0.00005 -0.00074
I12 -0.00805 -0.00663 0.00037
I13 0.00070 0.00900 -0.00101
I14 0.00290 -0.00131 0.00123
I15 -0.00170 0.00108 0.00003
I16 0.00009 0.00061 -0.00062
I17 0.00023 0.00002 0.00112
I18 -0.00047 0.00009 0.00059
I19 -0.00029 0.00008 0.00033
I20 -0.00170 0.00001 -0.00197
I21 0.00215 0.00055 -0.00062
I22 0.00255 -0.00008 0.00067
I23 0.00043 0.00000 -0.00050
I24 -0.01898 0.01163 -0.00098

I1 moved by 0.01292 0.00762 -0.00001
Fe1 -0.00041 0.00001 0.00062
Fe2 0.01523 0.00208 0.01188
Fe3 0.00114 0.00326 0.00046
Fe4 -0.00059 -0.00108 -0.00036
Ni1 0.00765 0.00682 -0.00650
Ni2 0.00013 0.00006 0.00002
Ni3 -0.00006 -0.00004 -0.00001
Ni4 0.00015 -0.00005 0.00003
Zn1 -0.00053 -0.00047 -0.00081
Zn2 -0.00085 -0.00027 0.00082
Zn3 -0.00075 0.00031 -0.00089
Zn4 -0.00078 0.00027 0.00083
I1 -0.04971 -0.02607 -0.00840
I2 -0.00228 -0.00222 0.00126
I3 -0.00165 0.00142 0.00359
I4 0.00007 -0.00055 -0.00039
I5 -0.00017 0.00001 0.00071
I6 -0.00042 -0.00009 0.00056
I7 0.00547 -0.00182 -0.00637
I8 -0.00106 0.00001 -0.00158
I9 0.00217 -0.00047 -0.00050
I10 0.00254 0.00007 0.00074
I11 0.00030 0.00003 -0.00090
I12 0.01804 0.01132 -0.00045
I13 -0.00313 0.00983 0.00010
I14 0.00091 0.00626 0.00574
I15 -0.00194 0.00029 0.00081
I16 -0.00007 0.00063 -0.00037
I17 0.00018 0.00000 0.00118
I18 -0.00045 0.00008 0.00055
I19 -0.00196 -0.00118 0.00111
I20 -0.00169 -0.00001 -0.00197
I21 0.00214 0.00054 -0.00070
I22 0.00251 -0.00006 0.00065
I23 0.00040 -0.00003 -0.00069
I24 0.00947 -0.00891 -0.00077

I1 moved by -0.01292 -0.00762 0.00001
Fe1 -0.00001 -0.00001 0.00063
Fe2 -0.01521 -0.00095 -0.01317
Fe3 -0.00155 -0.00321 -0.00124
Fe4 0.00154 0.00014 -0.00014
Ni1 -0.00536 -0.00602 0.00545
Ni2 -0.00014 0.00028 -0.00005
Ni3 0.00009 0.00003 0.00015
Ni4 -0.00017 -0.00030 -0.00006
Zn1 -0.00093 -0.00009 -0.00090
Zn2 -0.00074 -0.00026 0.00080
Zn3 -0.00071 0.00025 -0.00082
Zn4 -0.00081 0.00026 0.00079
I1 0.04868 0.02477 0.00892
I2 0.00246 0.00212 0.00001
I3 -0.00195 -0.00140 -0.00001
I4 0.00000 -0.00065 -0.00056
I5 -0.00015 -0.00001 0.00057
I6 -0.00048 -0.00004 0.00062
I7 -0.00641 0.00196 0.00726
I8 -0.00106 -0.00001 -0.00157
I9 0.00212 -0.00060 -0.00078
I10 0.00253 0.00006 0.00058
I11 0.00030 -0.00003 -0.00090
I12 -0.01808 -0.01123 -0.00038
I13 0.00150 -0.00952 -0.00112
I14 0.00033 -0.00618 -0.00463
I15 -0.00114 -0.00026 0.00206
I16 0.00013 0.00057 -0.00058
I17 0.00025 0.00000 0.00118
I18 -0.00046 0.00005 0.00063
I19 0.00079 0.00102 -0.00016
I20 -0.00169 0.00001 -0.00195
I21 0.00216 0.00053 -0.00059
I22 0.00256 -0.00008 0.00067
I23 0.00043 0.00003 -0.00028
I24 -0.00879 0.00876 -0.00042

I1 moved by -0.00088 0.00000 0.01497
Fe1 -0.00016 -0.00004 0.00026
Fe2 0.01674 0.00103 0.01609
Fe3 -0.00576 0.01026 0.01291
Fe4 0.00051 -0.00064 0.00291
Ni1 -0.00340 -0.00756 0.01406
Ni2 -0.00004 0.00019 -0.00034
Ni3 0.00001 0.00004 -0.00025
Ni4 0.00000 -0.00019 -0.00039
Zn1 -0.00003 -0.00027 -0.00118
Zn2 -0.00103 -0.00027 0.00033
Zn3 -0.00071 0.00026 -0.00147
Zn4 -0.00089 0.00027 0.00039
I1 -0.00604 -0.00276 -0.06667
I2 0.00346 -0.00650 0.00849
I3 -0.00115 0.00243 0.00499
I4 0.00003 -0.00060 -0.00045
I5 -0.00015 0.00004 0.00081
I6 -0.00050 -0.00007 0.00077
I7 -0.00867 0.00003 0.00941
I8 -0.00095 0.00002 -0.00139
I9 0.00232 -0.00053 0.00003
I10 0.00256 0.00008 0.00067
I11 0.00032 -0.00005 -0.00070
I12 -0.00145 0.00014 -0.00335
I13 -0.00002 0.00007 -0.00287
I14 0.00393 0.00485 0.00755
I15 -0.00106 -0.00216 0.00420
I16 0.00000 0.00059 -0.00026
I17 0.00023 -0.00004 0.00135
I18 -0.00045 0.00007 0.00074
I19 0.00007 0.00028 -0.00121
I20 -0.00158 -0.00002 -0.00178
I21 0.00224 0.00054 -0.00050
I22 0.00242 -0.00008 0.00086
I23 0.00043 0.00004 -0.00025
I24 -0.00124 0.00054 -0.00376

I1 moved by 0.00088 0.00000 -0.01497
Fe1 -0.00027 0.00002 0.00098
Fe2 -0.01639 -0.00008 -0.01674
Fe3 0.00563 -0.01077 -0.01390
Fe4 0.00046 -0.00033 -0.00338
Ni1 0.00552 0.00809 -0.01475
Ni2 0.00002 0.00015 0.00030
Ni3 0.00001 -0.00001 0.00038
Ni4 0.00000 -0.00015 0.00034
Zn1 -0.00141 -0.00029 -0.00055
Zn2 -0.00057 -0.00026 0.00128
Zn3 -0.00073 0.00030 -0.00025
Zn4 -0.00071 0.00026 0.00123
I1 0.00412 0.00227 0.06685
I2 -0.00335 0.00681 -0.00724
I3 -0.00242 -0.00236 -0.00133
I4 0.00003 -0.00060 -0.00050
I5 -0.00018 -0.00003 0.00048
I6 -0.00041 -0.00006 0.00040
I7 0.00752 0.00041 -0.00854
I8 -0.00117 -0.00002 -0.00176
I9 0.00198 -0.00054 -0.00131
I10 0.00251 0.00006 0.00066
I11 0.00028 0.00005 -0.00111
I12 0.00132 -0.00027 0.00226
I13 -0.00118 -0.00004 0.00166
I14 -0.00296 -0.00551 -0.00675
I15 -0.00201 0.00210 -0.00119
I16 0.00007 0.00059 -0.00066
I17 0.00019 0.00003 0.00102
I18 -0.00045 0.00006 0.00045
I19 -0.00084 -0.00030 0.00209
I20 -0.00180 0.00002 -0.00214
I21 0.00206 0.00053 -0.00078
I22 0.00266 -0.00006 0.00047
I23 0.00040 -0.00004 -0.00072
I24 0.00207 -0.00001 0.00275

I2 moved by 0.01292 -0.00762 -0.00001
Fe1 -0.00022 0.00001 0.00059
Fe2 0.00262 -0.00215 0.00028
Fe3 -0.00122 0.00045 -0.00040
Fe4 0.00674 -0.00887 -0.00863
Ni1 0.01214 -0.00276 0.00771
Ni2 -0.00009 0.00025 -0.00006
Ni3 0.00011 0.00006 0.00005
Ni4 0.00000 -0.00030 -0.00002
Zn1 -0.00061 -0.00031 -0.00091
Zn2 -0.00083 -0.00025 0.00079
Zn3 -0.00070 0.00033 -0.00097
Zn4 -0.00081 0.00025 0.00080
I1 0.00049 -0.00442 0.00586
I2 -0.04661 0.02942 0.00066
I3 -0.00185 0.00003 0.00175
I4 0.00038 -0.00138 -0.00159
I5 -0.00019 0.00000 0.00068
I6 -0.00047 -0.00007 0.00059
I7 0.01756 -0.01047 0.00060
I8 -0.00105 0.00000 -0.00156
I9 0.00216 -0.00054 -0.00058
I10 0.00257 0.00003 0.00067
I11 0.00022 0.00003 -0.00089
I12 -0.00051 0.00047 -0.00035
I13 -0.00347 0.00111 -0.00127
I14 -0.00085 -0.00910 0.00058
I15 -0.00154 -0.00012 0.00156
I16 -0.00005 0.00065 -0.00044
I17 0.00033 -0.00006 0.00120
I18 -0.00048 0.00008 0.00058
I19 0.00728 0.00620 -0.00022
I20 -0.00169 0.00000 -0.00196
I21 0.00215 0.00053 -0.00064
I22 0.00254 -0.00003 0.00068
I23 0.00135 0.00001 0.00072
I24 0.00461 0.00092 -0.00584

I2 moved by -0.01292 0.00762 0.00001
Fe1 -0.00023 -0.00001 0.00065
Fe2 -0.00163 0.00319 -0.00081
Fe3 0.00080 -0.00045 -0.00038
Fe4 -0.00614 0.00862 0.00879
Ni1 -0.00942 0.00278 -0.00739
Ni2 0.00010 0.00007 0.00003
Ni3 -0.00009 -0.00005 0.00009
Ni4 0.00001 -0.00002 -0.00001
Zn1 -0.00083 -0.00026 -0.00082
Zn2 -0.00076 -0.00028 0.00084
Zn3 -0.00074 0.00024 -0.00076
Zn4 -0.00079 0.00027 0.00083
I1 -0.00193 0.00419 -0.00695
I2 0.04629 -0.03009 -0.00028
I3 -0.00176 -0.00003 0.00180
I4 -0.00032 0.00015 0.00064
I5 -0.00017 0.00000 0.00065
I6 -0.00045 -0.00008 0.00057
I7 -0.01868 0.01077 0.00053
I8 -0.00107 0.00000 -0.00158
I9 0.00214 -0.00053 -0.00070
I10 0.00251 0.00010 0.00065
I11 0.00038 -0.00004 -0.00092
I12 0.00035 -0.00047 -0.00094
I13 0.00207 -0.00098 0.00003
I14 0.00157 0.00905 0.00016
I15 -0.00155 0.00012 0.00136
I16 0.00011 0.00057 -0.00048
I17 0.00009 0.00006 0.00116
I18 -0.00044 0.00007 0.00059
I19 -0.00843 -0.00649 0.00130
I20 -0.00170 0.00000 -0.00197
I21 0.00215 0.00054 -0.00064
I22 0.00254 -0.00010 0.00064
I23 -0.00050 -0.00002 -0.00178
I24 -0.00347 -0.00090 0.00512

I2 moved by -0.00088 0.00000 0.01497
Fe1 -0.00027 0.00000 0.00018
Fe2 -0.00620 -0.01047 0.01309
Fe3 0.00016 0.00000 0.00288
Fe4 -0.00620 0.01047 0.01309
Ni1 0.01058 0.00000 0.01490
Ni2 0.00025 0.00049 -0.00019
Ni3 -0.00046 0.00000 -0.00015
Ni4 0.00025 -0.00049 -0.00019
Zn1 -0.00053 0.00000 -0.00149
Zn2 -0.00093 -0.00026 0.00028
Zn3 -0.00053 0.00000 -0.00149
Zn4 -0.00093 0.00026 0.00028
I1 0.00361 -0.00633 0.00769
I2 0.00371 0.00000 -0.06206
I3 -0.00194 0.00000 0.00185
I4 -0.00051 0.00042 0.00107
I5 -0.00014 0.00000 0.00072
I6 -0.00047 -0.00010 0.00065
I7 -0.00189 -0.00013 -0.00243
I8 -0.00095 0.00000 -0.00136
I9 0.00229 -0.00057 -0.00028
I10 0.00240 0.00011 0.00097
I11 0.00033 0.00000 -0.00103
I12 0.00031 0.00000 -0.00224
I13 0.00361 0.00633 0.00769
I14 0.00017 0.00000 -0.00243
I15 -0.00181 0.00000 0.00201
I16 -0.00051 -0.00042 0.00107
I17 0.00019 0.00000 0.00164
I18 -0.00047 0.00010 0.00065
I19 -0.00189 0.00013 -0.00243
I20 -0.00158 0.00000 -0.00175
I21 0.00229 0.00057 -0.00028
I22 0.00240 -0.00011 0.00097
I23 0.00149 0.00000 0.00094
I24 -0.00581 0.00000 0.00713

I2 moved by 0.00088 0.00000 -0.01497
Fe1 -0.00012 0.00000 0.00108
Fe2 0.00682 0.01088 -0.01340
Fe3 -0.00056 0.00000 -0.00366
Fe4 0.00682 -0.01088 -0.01340
Ni1 -0.00822 0.00000 -0.01501
Ni2 -0.00030 -0.00014 0.00014
Ni3 0.00052 0.00000 0.00030
Ni4 -0.00030 0.00014 0.00014
Zn1 -0.00095 -0.00053 -0.00020
Zn2 -0.00066 -0.00027 0.00135
Zn3 -0.00095 0.00053 -0.00020
Zn4 -0.00066 0.00027 0.00135
I1 -0.00520 0.00584 -0.00841
I2 -0.00348 0.00000 0.06198
I3 -0.00164 0.00000 0.00170
I4 0.00061 -0.00165 -0.00209
I5 -0.00018 0.00000 0.00054
I6 -0.00044 -0.00002 0.00053
I7 0.00100 0.00027 0.00329
I8 -0.00117 0.00000 -0.00179
I9 0.00200 -0.00050 -0.00102
I10 0.00267 0.00003 0.00035
I11 0.00028 0.00000 -0.00077
I12 -0.00031 0.00000 0.00156
I13 -0.00520 -0.00584 -0.00841
I14 0.00139 0.00000 0.00379
I15 -0.00127 0.00000 0.00087
I16 0.00061 0.00165 -0.00209
I17 0.00024 0.00000 0.00071
I18 -0.00044 0.00002 0.00053
I19 0.00100 -0.00027 0.00329
I20 -0.00181 0.00000 -0.00217
I21 0.00200 0.00050 -0.00102
I22 0.00267 -0.00003 0.00035
I23 -0.00071 0.00000 -0.00194
I24 0.00594 0.00000 -0.00826

I3 moved by 0.01292 -0.00762 -0.00001
Fe1 -0.00022 0.00003 0.00079
Fe2 0.00090 0.00032 -0.00012
Fe3 -0.00045 0.00023 -0.00019
Fe4 0.00064 -0.00044 -0.00020
Ni1 0.00068 -0.00008 0.00011
Ni2 0.00001 0.00016 0.00012
Ni3 0.00003 -0.00003 0.00022
Ni4 -0.00004 -0.00016 0.00014
Zn1 0.01401 -0.02754 -0.02264
Zn2 -0.00034 -0.00015 0.00104
Zn3 -0.00040 0.00079 -0.00202
Zn4 -0.00188 -0.00009 0.00261
I1 -0.00117 -0.00030 -0.00130
I2 0.00006 0.00003 0.00078
I3 -0.03516 0.04725 0.02643
I4 0.00003 -0.00060 -0.00055
I5 -0.00016 0.00000 0.00058
I6 -0.00045 -0.00006 0.00048
I7 -0.00057 0.00018 0.00053
I8 -0.00111 -0.00001 -0.00176
I9 0.00197 -0.00222 -0.00289
I10 0.00804 0.00291 -0.00004
I11 0.00030 0.00000 -0.00098
I12 0.00079 0.00014 -0.00192
I13 -0.00046 -0.00116 0.00116
I14 0.00033 -0.00014 0.00012
I15 -0.00259 -0.01311 0.00147
I16 0.00003 0.00060 -0.00053
I17 0.00020 -0.00001 0.00111
I18 -0.00045 0.00007 0.00051
I19 -0.00060 -0.00013 0.00055
I20 -0.00175 -0.00001 -0.00225
I21 0.00270 -0.00046 0.00213
I22 0.01611 -0.00608 -0.00253
I23 0.00042 0.00000 -0.00059
I24 0.00053 0.00007 -0.00039

I3 moved by -0.01292 0.00762 0.00001
Fe1 -0.00025 -0.00003 0.00045
Fe2 0.00007 0.00064 -0.00038
Fe3 0.00002 -0.00023 -0.00058
Fe4 0.00033 -0.00053 -0.00030
Ni1 0.00113 0.00008 -0.00046
Ni2 0.00001 0.00016 -0.00014
Ni3 -0.00002 0.00003 -0.00009
Ni4 0.00006 -0.00016 -0.00016
Zn1 -0.01585 0.02859 0.02212
Zn2 -0.00125 -0.00038 0.00059
Zn3 -0.00092 -0.00001 0.00016
Zn4 0.00028 0.00062 -0.00102
I1 -0.00015 0.00015 0.00011
I2 0.00015 -0.00003 0.00108
I3 0.03187 -0.04915 -0.02405
I4 0.00002 -0.00059 -0.00038
I5 -0.00017 0.00000 0.00073
I6 -0.00046 -0.00007 0.00068
I7 -0.00069 0.00015 0.00060
I8 -0.00101 0.00001 -0.00139
I9 0.00234 0.00114 0.00160
I10 -0.00295 -0.00278 0.00136
I11 0.00030 0.00000 -0.00083
I12 -0.00093 -0.00013 0.00045
I13 -0.00085 0.00133 -0.00240
I14 0.00020 0.00014 0.00046
I15 -0.00052 0.01309 0.00147
I16 0.00002 0.00059 -0.00040
I17 0.00021 0.00001 0.00126
I18 -0.00046 0.00007 0.00065
I19 -0.00065 -0.00019 0.00057
I20 -0.00164 0.00001 -0.00167
I21 0.00158 0.00154 -0.00342
I22 -0.01108 0.00598 0.00399
I23 0.00042 0.00000 -0.00042
I24 0.00084 -0.00007 -0.00023

I3 moved by -0.00088 0.00000 0.01497
Fe1 -0.00020 0.00000 0.00022
Fe2 0.00018 0.00073 -0.00044
Fe3 0.00028 0.00000 -0.00076
Fe4 0.00018 -0.00073 -0.00044
Ni1 0.00099 0.00000 -0.00058
Ni2 -0.00001 0.00013 -0.00040
Ni3 0.00005 0.00000 -0.00032
Ni4 -0.00001 -0.00013 -0.00040
Zn1 -0.01432 0.02377 0.01974
Zn2 -0.00221 -0.00031 0.00178
Zn3 -0.01432 -0.02377 0.01974
Zn4 -0.00221 0.00031 0.00178
I1 0.00016 0.00203 0.00251
I2 0.00008 0.00000 0.00105
I3 0.03013 0.00000 -0.06011
I4 0.00001 -0.00058 -0.00026
I5 -0.00017 0.00000 0.00083
I6 -0.00045 -0.00007 0.00074
I7 -0.00067 0.00009 0.00067
I8 -0.00073 0.00000 -0.00193
I9 0.00277 0.00372 0.00619
I10 0.00061 -0.00137 0.00040
I11 0.00031 0.00000 -0.00073
I12 -0.00151 0.00000 0.00117
I13 0.00016 -0.00203 0.00251
I14 0.00032 0.00000 0.00080
I15 -0.00148 0.00000 0.00010
I16 0.00001 0.00058 -0.00026
I17 0.00018 0.00000 0.00140
I18 -0.00045 0.00007 0.00074
I19 -0.00067 -0.00009 0.00067
I20 -0.00149 0.00000 -0.00232
I21 0.00277 -0.00372 0.00619
I22 0.00061 0.00137 0.00040
I23 0.00042 0.00000 -0.00032
I24 0.00064 0.00000 -0.00035

I3 moved by 0.00088 0.00000 -0.01497
Fe1 -0.00027 0.00000 0.00102
Fe2 0.00080 0.00023 -0.00005
Fe3 -0.00073 0.00000 -0.00002
Fe4 0.00080 -0.00023 -0.00005
Ni1 0.00082 0.00000 0.00023
Ni2 0.00004 0.00019 0.00038
Ni3 -0.00004 0.00000 0.00046
Ni4 0.00004 -0.00019 0.00038
Zn1 0.01241 -0.02339 -0.02127
Zn2 0.00061 -0.00021 -0.00013
Zn3 0.01241 0.02339 -0.02127
Zn4 0.00061 0.00021 -0.00013
I1 -0.00149 -0.00227 -0.00383
I2 0.00013 0.00000 0.00084
I3 -0.03278 0.00000 0.06323
I4 0.00004 -0.00062 -0.00067
I5 -0.00016 0.00000 0.00047
I6 -0.00046 -0.00006 0.00042
I7 -0.00061 0.00024 0.00045
I8 -0.00139 0.00000 -0.00122
I9 0.00154 -0.00469 -0.00729
I10 0.00446 0.00149 0.00087
I11 0.00030 0.00000 -0.00109
I12 0.00141 0.00000 -0.00270
I13 -0.00149 0.00227 -0.00383
I14 0.00016 0.00000 -0.00026
I15 -0.00163 0.00000 0.00287
I16 0.00004 0.00062 -0.00067
I17 0.00022 0.00000 0.00098
I18 -0.00046 0.00006 0.00042
I19 -0.00061 -0.00024 0.00045
I20 -0.00191 0.00000 -0.00161
I21 0.00154 0.00469 -0.00729
I22 0.00446 -0.00149 0.00087
I23 0.00041 0.00000 -0.00069
I24 0.00077 0.00000 -0.00025

I4 moved by 0.01292 -0.00762 -0.00001
Fe1 0.00533 -0.00822 0.00865
Fe2 0.00047 0.00053 -0.00022
Fe3 -0.00017 -0.00001 -0.00038
Fe4 0.00029 -0.00045 -0.00018
Ni1 0.00088 0.00003 -0.00017
Ni2 0.01296 -0.00248 -0.00903
Ni3 0.00454 -0.00280 -0.00025
Ni4 -0.00097 0.00038 -0.00002
Zn1 -0.00071 -0.00029 -0.00085
Zn2 -0.00078 -0.00029 0.00076
Zn3 -0.00072 0.00029 -0.00083
Zn4 -0.00086 0.00028 0.00083
I1 -0.00068 -0.00012 -0.00057
I2 0.00048 -0.00072 -0.00013
I3 -0.00180 0.00000 0.00176
I4 -0.05061 0.02898 0.00005
I5 -0.00270 0.00091 0.00138
I6 0.00474 0.00140 0.00783
I7 0.00028 0.00019 0.00158
I8 -0.00105 -0.00003 -0.00161
I9 0.00210 -0.00050 -0.00065
I10 0.00255 0.00007 0.00063
I11 0.00783 0.00646 0.00012
I12 -0.00008 0.00003 -0.00061
I13 -0.00076 0.00012 -0.00061
I14 0.00032 0.00014 0.00026
I15 -0.00154 -0.00001 0.00145
I16 -0.00139 -0.00878 -0.00100
I17 0.00148 -0.00542 -0.00644
I18 -0.00107 0.00062 0.00059
I19 -0.00063 -0.00011 0.00054
I20 -0.00168 0.00007 -0.00193
I21 0.00214 0.00051 -0.00065
I22 0.00255 -0.00006 0.00067
I23 0.01871 -0.01072 -0.00056
I24 0.00055 0.00000 -0.00040

I4 moved by -0.01292 0.00762 0.00001
Fe1 -0.00608 0.00897 -0.00802
Fe2 0.00048 0.00044 -0.00028
Fe3 -0.00025 0.00001 -0.00039
Fe4 0.00066 -0.00052 -0.00032
Ni1 0.00093 -0.00002 -0.00019
Ni2 -0.01197 0.00285 0.00826
Ni3 -0.00450 0.00283 0.00040
Ni4 0.00097 -0.00072 0.00000
Zn1 -0.00074 -0.00026 -0.00087
Zn2 -0.00081 -0.00024 0.00085
Zn3 -0.00073 0.00026 -0.00089
Zn4 -0.00073 0.00025 0.00079
I1 -0.00082 -0.00012 -0.00049
I2 -0.00027 0.00074 0.00164
I3 -0.00180 0.00000 0.00180
I4 0.04980 -0.03081 0.00086
I5 0.00237 -0.00062 0.00002
I6 -0.00585 -0.00162 -0.00632
I7 -0.00135 0.00006 -0.00056
I8 -0.00107 0.00004 -0.00154
I9 0.00219 -0.00057 -0.00063
I10 0.00252 0.00007 0.00069
I11 -0.00724 -0.00660 -0.00193
I12 -0.00004 -0.00003 -0.00048
I13 -0.00074 0.00012 -0.00046
I14 0.00069 -0.00014 0.00064
I15 -0.00154 0.00001 0.00146
I16 0.00163 0.00998 -0.00035
I17 -0.00107 0.00552 0.00873
I18 0.00033 -0.00055 0.00016
I19 -0.00044 -0.00013 0.00044
I20 -0.00171 -0.00006 -0.00199
I21 0.00216 0.00056 -0.00063
I22 0.00253 -0.00007 0.00065
I23 -0.01784 0.01040 -0.00049
I24 0.00033 0.00000 -0.00054

I4 moved by 0.01292 0.00762 -0.00001
Fe1 0.00145 0.00277 0.00025
Fe2 0.00048 0.00049 -0.00021
Fe3 -0.00016 0.00003 -0.00039
Fe4 0.00020 -0.00065 -0.00022
Ni1 0.00093 0.00000 -0.00021
Ni2 0.01347 0.00291 -0.00929
Ni3 0.00670 0.00654 0.00613
Ni4 -0.00099 -0.00076 -0.00004
Zn1 -0.00070 -0.00027 -0.00087
Zn2 -0.00080 -0.00024 0.00074
Zn3 -0.00072 0.00027 -0.00086
Zn4 -0.00086 0.00025 0.00079
I1 -0.00069 -0.00008 -0.00057
I2 0.00001 -0.00001 0.00086
I3 -0.00180 0.00001 0.00178
I4 -0.04865 -0.02691 0.00220
I5 0.00090 0.00446 -0.00570
I6 0.00457 -0.00126 0.00755
I7 0.00047 0.00010 0.00176
I8 -0.00103 -0.00005 -0.00152
I9 0.00211 -0.00057 -0.00064
I10 0.00254 0.00006 0.00065
I11 0.01751 0.01022 -0.00097
I12 -0.00005 0.00002 -0.00062
I13 -0.00077 0.00012 -0.00061
I14 0.00090 0.00102 -0.00098
I15 -0.00155 0.00000 0.00145
I16 -0.00132 0.00988 -0.00089
I17 -0.00242 -0.00159 0.00134
I18 -0.00104 -0.00041 0.00049
I19 -0.00064 -0.00019 0.00054
I20 -0.00168 0.00003 -0.00200
I21 0.00214 0.00056 -0.00064
I22 0.00254 -0.00007 0.00069
I23 0.00845 -0.00662 0.00039
I24 0.00051 -0.00006 -0.00037

I4 moved by -0.01292 -0.00762 0.00001
Fe1 -0.00187 -0.00284 0.00102
Fe2 0.00048 0.00047 -0.00028
Fe3 -0.00027 -0.00003 -0.00039
Fe4 0.00076 -0.00031 -0.00027
Ni1 0.00089 0.00000 -0.00014
Ni2 -0.01243 -0.00260 0.00851
Ni3 -0.00715 -0.00731 -0.00664
Ni4 0.00100 0.00043 0.00002
Zn1 -0.00074 -0.00030 -0.00086
Zn2 -0.00080 -0.00029 0.00089
Zn3 -0.00072 0.00030 -0.00088
Zn4 -0.00073 0.00028 0.00083
I1 -0.00071 -0.00011 -0.00059
I2 0.00022 -0.00001 0.00082
I3 -0.00181 -0.00001 0.00178
I4 0.04815 0.02650 -0.00173
I5 -0.00126 -0.00444 0.00697
I6 -0.00549 0.00113 -0.00645
I7 -0.00163 0.00019 -0.00066
I8 -0.00109 0.00005 -0.00162
I9 0.00219 -0.00050 -0.00063
I10 0.00253 0.00006 0.00067
I11 -0.01689 -0.01022 -0.00086
I12 -0.00011 -0.00002 -0.00067
I13 -0.00062 0.00006 -0.00055
I14 -0.00016 -0.00103 0.00175
I15 -0.00155 0.00000 0.00147
I16 0.00137 -0.00865 -0.00006
I17 0.00280 0.00164 0.00112
I18 0.00011 0.00055 0.00067
I19 -0.00053 -0.00011 0.00053
I20 -0.00171 -0.00003 -0.00192
I21 0.00215 0.00050 -0.00064
I22 0.00254 -0.00006 0.00063
I23 -0.00760 0.00663 -0.00143
I24 0.00065 0.00006 -0.00039

I4 moved by -0.00088 0.00000 0.01497
Fe1 0.00540 -0.00977 0.01285
Fe2 0.00052 0.00049 -0.00046
Fe3 -0.00028 0.00008 -0.00064
Fe4 0.00044 -0.00045 -0.00068
Ni1 0.00090 -0.00005 -0.00035
Ni2 -0.01185 0.00002 0.01630
Ni3 0.00346 0.00675 0.01337
Ni4 0.00005 -0.00004 0.00240
Zn1 -0.00073 -0.00027 -0.00141
Zn2 -0.00070 -0.00027 0.00034
Zn3 -0.00067 0.00027 -0.00128
Zn4 -0.00085 0.00026 0.00042
I1 -0.00073 -0.00011 -0.00047
I2 -0.00056 0.00115 0.00226
I3 -0.00188 0.00002 0.00198
I4 0.00386 0.00161 -0.06517
I5 -0.00360 -0.00579 0.00875
I6 0.00717 0.00013 0.00995
I7 0.00099 0.00006 0.00214
I8 -0.00105 0.00001 -0.00150
I9 0.00225 -0.00053 -0.00033
I10 0.00242 0.00007 0.00089
I11 0.00009 -0.00188 -0.00382
I12 -0.00012 0.00019 -0.00024
I13 -0.00066 0.00017 -0.00028
I14 -0.00020 -0.00144 0.00262
I15 -0.00162 -0.00002 0.00165
I16 -0.00016 0.00052 -0.00355
I17 -0.00406 0.00807 0.01111
I18 -0.00022 -0.00023 -0.00217
I19 -0.00056 -0.00015 0.00036
I20 -0.00169 0.00004 -0.00188
I21 0.00224 0.00054 -0.00040
I22 0.00246 -0.00007 0.00090
I23 -0.00033 0.00088 -0.00333
I24 0.00026 -0.00024 -0.00034

I4 moved by 0.00088 0.00000 -0.01497
Fe1 -0.00606 0.01013 -0.01159
Fe2 0.00043 0.00048 -0.00005
Fe3 -0.00014 -0.00007 -0.00014
Fe4 0.00050 -0.00052 0.00017
Ni1 0.00092 0.00004 -0.00001
Ni2 0.01260 0.00034 -0.01674
Ni3 -0.00368 -0.00718 -0.01351
Ni4 -0.00007 -0.00031 -0.00242
Zn1 -0.00073 -0.00027 -0.00031
Zn2 -0.00090 -0.00026 0.00126
Zn3 -0.00079 0.00027 -0.00044
Zn4 -0.00075 0.00027 0.00118
I1 -0.00088 -0.00017 -0.00053
I2 0.00072 -0.00110 -0.00090
I3 -0.00171 -0.00002 0.00158
I4 -0.00413 -0.00258 0.06531
I5 0.00361 0.00591 -0.00761
I6 -0.00818 -0.00014 -0.00899
I7 -0.00192 0.00013 -0.00115
I8 -0.00106 -0.00001 -0.00164
I9 0.00205 -0.00054 -0.00096
I10 0.00265 0.00007 0.00044
I11 0.00057 0.00188 0.00197
I12 0.00005 -0.00018 -0.00065
I13 -0.00094 0.00012 -0.00072
I14 0.00145 0.00139 -0.00143
I15 -0.00146 0.00002 0.00125
I16 0.00014 0.00057 0.00262
I17 0.00453 -0.00827 -0.00896
I18 -0.00063 0.00023 0.00341
I19 -0.00042 -0.00005 0.00056
I20 -0.00169 -0.00004 -0.00203
I21 0.00206 0.00054 -0.00088
I22 0.00261 -0.00007 0.00043
I23 0.00093 -0.00082 0.00226
I24 0.00033 0.00023 -0.00077

I5 moved by 0.01292 -0.00762 -0.00001
Fe1 0.01345 -0.00103 -0.01032
Fe2 0.00047 0.00050 -0.00022
Fe3 -0.00024 -0.00001 -0.00040
Fe4 0.00049 -0.00048 -0.00025
Ni1 0.00090 0.00001 -0.00017
Ni2 0.00551 -0.00444 0.00453
Ni3 -0.00079 0.00067 0.00009
Ni4 0.00422 -0.00312 -0.00071
Zn1 -0.00072 -0.00027 -0.00086
Zn2 -0.00077 -0.00038 0.00086
Zn3 -0.00069 0.00027 -0.00084
Zn4 -0.00079 0.00028 0.00087
I1 -0.00074 -0.00008 -0.00057
I2 0.00010 0.00000 0.00085
I3 -0.00180 0.00000 0.00177
I4 -0.00226 0.00073 -0.00053
I5 -0.05263 0.02258 0.00515
I6 0.00764 0.00665 0.00121
I7 -0.00057 0.00015 0.00049
I8 0.00002 0.00021 -0.00002
I9 0.00222 -0.00053 -0.00066
I10 0.00252 0.00008 0.00069
I11 0.00530 0.00151 0.00643
I12 -0.00005 0.00002 -0.00065
I13 -0.00072 0.00008 -0.00054
I14 0.00051 -0.00006 0.00038
I15 -0.00155 -0.00001 0.00144
I16 0.00089 -0.00421 -0.00672
I17 -0.00106 -0.00883 0.00043
I18 0.01793 -0.01078 0.00054
I19 -0.00057 -0.00015 0.00054
I20 -0.00180 0.00007 -0.00189
I21 0.00216 0.00053 -0.00069
I22 0.00254 -0.00007 0.00066
I23 0.00032 0.00013 -0.00047
I24 0.00055 -0.00001 -0.00041

I5 moved by -0.01292 0.00762 0.00001
Fe1 -0.01481 0.00093 0.01230
Fe2 0.00049 0.00047 -0.00027
Fe3 -0.00019 0.00001 -0.00038
Fe4 0.00047 -0.00049 -0.00025
Ni1 0.00091 -0.00001 -0.00018
Ni2 -0.00510 0.00409 -0.00401
Ni3 0.00080 -0.00068 0.00004
Ni4 -0.00422 0.00278 0.00070
Zn1 -0.00072 -0.00029 -0.00087
Zn2 -0.00082 -0.00015 0.00077
Zn3 -0.00074 0.00030 -0.00089
Zn4 -0.00081 0.00025 0.00076
I1 -0.00065 -0.00011 -0.00057
I2 0.00012 0.00000 0.00085
I3 -0.00181 0.00000 0.00178
I4 0.00234 -0.00188 -0.00050
I5 0.05271 -0.02188 -0.00523
I6 -0.00853 -0.00674 -0.00005
I7 -0.00060 0.00014 0.00057
I8 -0.00215 -0.00022 -0.00315
I9 0.00207 -0.00054 -0.00061
I10 0.00256 0.00005 0.00063
I11 -0.00468 -0.00147 -0.00818
I12 -0.00009 -0.00002 -0.00063
I13 -0.00067 0.00011 -0.00061
I14 0.00023 0.00007 0.00036
I15 -0.00155 0.00001 0.00148
I16 -0.00083 0.00544 0.00588
I17 0.00148 0.00883 0.00195
I18 -0.01877 0.01084 0.00069
I19 -0.00061 -0.00014 0.00052
I20 -0.00159 -0.00007 -0.00203
I21 0.00213 0.00053 -0.00060
I22 0.00254 -0.00006 0.00065
I23 0.00049 -0.00011 -0.00054
I24 0.00060 0.00001 -0.00036

I5 moved by -0.00088 0.00000 0.01497
Fe1 -0.01811 0.00000 0.01789
Fe2 0.00055 0.00033 -0.00063
Fe3 -0.00043 0.00000 -0.00080
Fe4 0.00055 -0.00033 -0.00063
Ni1 0.00092 0.00000 -0.00042
Ni2 0.00303 -0.00635 0.01293
Ni3 0.00030 0.00000 0.00250
Ni4 0.00303 0.00635 0.01293
Zn1 -0.00068 -0.00031 -0.00134
Zn2 -0.00074 -0.00071 0.00049
Zn3 -0.00068 0.00031 -0.00134
Zn4 -0.00074 0.00071 0.00049
I1 -0.00060 -0.00003 -0.00044
I2 0.00013 0.00000 0.00103
I3 -0.00190 0.00000 0.00195
I4 -0.00323 -0.00779 0.00784
I5 0.00958 0.00000 -0.06266
I6 -0.00095 -0.00160 -0.00230
I7 -0.00065 0.00017 0.00063
I8 0.00068 0.00000 0.00067
I9 0.00240 -0.00037 -0.00046
I10 0.00243 0.00012 0.00091
I11 0.00848 0.00000 0.00844
I12 -0.00014 0.00000 -0.00056
I13 -0.00060 0.00003 -0.00044
I14 0.00023 0.00000 0.00075
I15 -0.00164 0.00000 0.00169
I16 -0.00323 0.00779 0.00784
I17 -0.00074 0.00000 -0.00148
I18 -0.00095 0.00160 -0.00230
I19 -0.00065 -0.00017 0.00063
I20 -0.00166 0.00000 -0.00209
I21 0.00240 0.00037 -0.00046
I22 0.00243 -0.00012 0.00091
I23 0.00045 0.00000 -0.00205
I24 0.00076 0.00000 -0.00013

I5 moved by 0.00088 0.00000 -0.01497
Fe1 0.01678 0.00000 -0.01631
Fe2 0.00042 0.00064 0.00014
Fe3 0.00001 0.00000 0.00003
Fe4 0.00042 -0.00064 0.00014
Ni1 0.00089 0.00000 0.00007
Ni2 -0.00278 0.00626 -0.01270
Ni3 -0.00028 0.00000 -0.00240
Ni4 -0.00278 -0.00626 -0.01270
Zn1 -0.00075 -0.00026 -0.00039
Zn2 -0.00086 0.00019 0.00114
Zn3 -0.00075 0.00026 -0.00039
Zn4 -0.00086 -0.00019 0.00114
I1 -0.00072 -0.00013 -0.00077
I2 0.00010 0.00000 0.00082
I3 -0.00172 0.00000 0.00160
I4 0.00320 0.00643 -0.00857
I5 -0.00947 0.00000 0.06259
I6 0.00003 0.00147 0.00350
I7 -0.00060 0.00016 0.00049
I8 -0.00287 0.00000 -0.00389
I9 0.00189 -0.00070 -0.00083
I10 0.00266 0.00001 0.00040
I11 -0.00767 0.00000 -0.01005
I12 -0.00003 0.00000 -0.00088
I13 -0.00072 0.00013 -0.00077
I14 0.00031 0.00000 -0.00015
I15 -0.00145 0.00000 0.00123
I16 0.00320 -0.00643 -0.00857
I17 0.00116 0.00000 0.00389
I18 0.00003 -0.00147 0.00350
I19 -0.00060 -0.00016 0.00049
I20 -0.00172 0.00000 -0.00184
I21 0.00189 0.00070 -0.00083
I22 0.00266 -0.00001 0.00040
I23 0.00039 0.00000 0.00102
I24 0.00060 0.00000 -0.00051

I6 moved by 0.01292 -0.00762 -0.00001
Fe1 0.00136 -0.00298 0.00025
Fe2 0.00048 0.00049 -0.00024
Fe3 -0.00020 0.00000 -0.00039
Fe4 0.00045 -0.00049 -0.00026
Ni1 0.00090 0.00003 -0.00014
Ni2 -0.00098 0.00073 -0.00005
Ni3 0.00733 -0.00761 0.00703
Ni4 0.01255 -0.00284 -0.00873
Zn1 -0.00078 -0.00028 -0.00091
Zn2 -0.00076 -0.00028 0.00081
Zn3 -0.00071 0.00028 -0.00087
Zn4 -0.00062 0.00040 0.00078
I1 -0.00066 -0.00007 -0.00062
I2 0.00010 0.00000 0.00088
I3 -0.00180 0.00000 0.00178
I4 0.00508 0.00058 0.00658
I5 0.00788 0.00666 0.00150
I6 -0.04780 0.02805 0.00336
I7 -0.00049 0.00008 0.00055
I8 -0.00146 -0.00018 -0.00115
I9 0.00214 -0.00055 -0.00070
I10 0.00253 0.00005 0.00069
I11 -0.00239 0.00165 -0.00082
I12 -0.00011 0.00002 -0.00067
I13 -0.00066 0.00008 -0.00059
I14 0.00032 0.00001 0.00030
I15 -0.00154 0.00000 0.00147
I16 -0.00055 0.00108 -0.00061
I17 0.01747 -0.01022 0.00105
I18 -0.00178 -0.00910 0.00021
I19 -0.00061 -0.00015 0.00058
I20 -0.00141 -0.00137 -0.00382
I21 0.00213 0.00053 -0.00063
I22 0.00258 -0.00012 0.00053
I23 0.00143 -0.00445 -0.00682
I24 0.00061 -0.00003 -0.00033

I6 moved by -0.01292 0.00762 0.00001
Fe1 -0.00184 0.00290 0.00095
Fe2 0.00049 0.00048 -0.00025
Fe3 -0.00023 0.00000 -0.00039
Fe4 0.00052 -0.00048 -0.00023
Ni1 0.00091 -0.00003 -0.00021
Ni2 0.00099 -0.00041 0.00001
Ni3 -0.00684 0.00682 -0.00623
Ni4 -0.01356 0.00250 0.00946
Zn1 -0.00066 -0.00029 -0.00083
Zn2 -0.00084 -0.00025 0.00082
Zn3 -0.00072 0.00029 -0.00086
Zn4 -0.00097 0.00015 0.00085
I1 -0.00070 -0.00010 -0.00057
I2 0.00013 0.00000 0.00090
I3 -0.00181 0.00000 0.00177
I4 -0.00499 -0.00178 -0.00746
I5 -0.00823 -0.00666 -0.00016
I6 0.04745 -0.02738 -0.00366
I7 -0.00072 0.00024 0.00055
I8 -0.00065 0.00015 -0.00197
I9 0.00215 -0.00051 -0.00058
I10 0.00255 0.00007 0.00063
I11 0.00302 -0.00158 -0.00108
I12 -0.00006 -0.00002 -0.00069
I13 -0.00070 0.00009 -0.00060
I14 0.00032 -0.00001 0.00036
I15 -0.00155 0.00000 0.00145
I16 0.00060 0.00013 -0.00030
I17 -0.01710 0.01022 0.00135
I18 0.00087 0.00926 0.00099
I19 -0.00060 -0.00017 0.00052
I20 -0.00198 0.00134 -0.00015
I21 0.00216 0.00053 -0.00064
I22 0.00250 -0.00002 0.00079
I23 -0.00056 0.00449 0.00584
I24 0.00064 0.00003 -0.00037

I6 moved by 0.01292 0.00762 -0.00001
Fe1 0.00588 0.00923 0.00942
Fe2 0.00048 0.00048 -0.00022
Fe3 -0.00021 -0.00001 -0.00035
Fe4 0.00044 -0.00047 -0.00025
Ni1 0.00093 0.00000 -0.00016
Ni2 -0.00100 -0.00034 -0.00004
Ni3 0.00447 0.00304 -0.00021
Ni4 0.01200 0.00244 -0.00846
Zn1 -0.00078 -0.00027 -0.00085
Zn2 -0.00078 -0.00034 0.00084
Zn3 -0.00074 0.00027 -0.00085
Zn4 -0.00061 0.00029 0.00079
I1 -0.00078 -0.00015 -0.00054
I2 0.00008 -0.00002 0.00059
I3 -0.00179 0.00000 0.00178
I4 0.00544 -0.00215 0.00647
I5 0.01820 0.01046 0.00055
I6 -0.04960 -0.03148 0.00089
I7 -0.00038 0.00014 0.00044
I8 -0.00080 0.00113 -0.00307
I9 0.00214 -0.00051 -0.00072
I10 0.00254 0.00009 0.00068
I11 0.00147 0.00554 -0.00849
I12 -0.00004 0.00004 -0.00042
I13 -0.00080 0.00016 -0.00050
I14 0.00066 0.00002 0.00055
I15 -0.00153 0.00000 0.00144
I16 -0.00077 0.00000 -0.00012
I17 0.00775 -0.00657 0.00216
I18 -0.00198 0.00938 0.00050
I19 -0.00051 -0.00010 0.00048
I20 -0.00213 -0.00003 -0.00179
I21 0.00213 0.00053 -0.00064
I22 0.00257 -0.00005 0.00053
I23 -0.00219 -0.00069 0.00017
I24 0.00025 -0.00004 -0.00058

I6 moved by -0.01292 -0.00762 0.00001
Fe1 -0.00597 -0.00850 -0.00755
Fe2 0.00048 0.00048 -0.00028
Fe3 -0.00022 0.00001 -0.00042
Fe4 0.00051 -0.00049 -0.00025
Ni1 0.00088 0.00000 -0.00020
Ni2 0.00098 0.00069 -0.00001
Ni3 -0.00445 -0.00299 0.00035
Ni4 -0.01301 -0.00273 0.00918
Zn1 -0.00067 -0.00029 -0.00087
Zn2 -0.00081 -0.00018 0.00078
Zn3 -0.00072 0.00029 -0.00087
Zn4 -0.00099 0.00023 0.00084
I1 -0.00070 -0.00008 -0.00054
I2 0.00012 0.00001 0.00090
I3 -0.00181 0.00001 0.00178
I4 -0.00516 0.00088 -0.00770
I5 -0.01859 -0.01078 0.00081
I6 0.04951 0.03071 -0.00159
I7 -0.00069 0.00009 0.00054
I8 -0.00132 -0.00112 -0.00011
I9 0.00215 -0.00056 -0.00056
I10 0.00254 0.00005 0.00064
I11 -0.00085 -0.00545 0.00676
I12 -0.00007 -0.00003 -0.00068
I13 -0.00071 0.00008 -0.00057
I14 0.00034 0.00000 0.00037
I15 -0.00156 0.00000 0.00147
I16 0.00064 0.00116 -0.00045
I17 -0.00732 0.00643 0.00021
I18 0.00094 -0.00922 0.00108
I19 -0.00057 -0.00014 0.00052
I20 -0.00126 0.00005 -0.00210
I21 0.00216 0.00054 -0.00064
I22 0.00251 -0.00008 0.00079
I23 0.00303 0.00094 -0.00126
I24 0.00062 0.00003 -0.00036

I6 moved by -0.00088 0.00000 0.01497
Fe1 0.00582 0.01040 0.01287
Fe2 0.00045 0.00047 -0.00051
Fe3 -0.00015 0.00014 -0.00078
Fe4 0.00026 -0.00047 -0.00065
Ni1 0.00101 -0.00016 -0.00055
Ni2 0.00008 0.00003 0.00236
Ni3 0.00386 -0.00734 0.01378
Ni4 -0.01297 -0.00003 0.01683
Zn1 -0.00052 -0.00027 -0.00129
Zn2 -0.00082 -0.00028 0.00021
Zn3 -0.00064 0.00027 -0.00122
Zn4 -0.00150 0.00026 0.00051
I1 -0.00083 -0.00014 -0.00032
I2 0.00010 -0.00002 0.00070
I3 -0.00189 0.00003 0.00193
I4 0.00770 -0.00072 0.00909
I5 -0.00061 -0.00073 -0.00221
I6 0.00551 -0.00197 -0.06618
I7 -0.00044 0.00009 0.00090
I8 -0.00162 -0.00201 0.00100
I9 0.00212 -0.00053 -0.00064
I10 0.00245 0.00007 0.00078
I11 -0.00401 -0.00841 0.00940
I12 0.00000 0.00006 -0.00025
I13 -0.00083 0.00017 -0.00036
I14 0.00065 0.00003 0.00062
I15 -0.00163 -0.00003 0.00161
I16 0.00032 0.00071 -0.00328
I17 0.00001 0.00185 -0.00181
I18 -0.00055 -0.00002 -0.00236
I19 -0.00050 -0.00012 0.00050
I20 -0.00242 0.00228 0.00099
I21 0.00224 0.00053 -0.00048
I22 0.00239 -0.00006 0.00128
I23 -0.00336 0.00599 0.00787
I24 0.00033 -0.00008 -0.00037

I6 moved by 0.00088 0.00000 -0.01497
Fe1 -0.00599 -0.01002 -0.01162
Fe2 0.00050 0.00049 0.00002
Fe3 -0.00026 -0.00014 0.00001
Fe4 0.00068 -0.00049 0.00015
Ni1 0.00081 0.00015 0.00020
Ni2 -0.00010 0.00032 -0.00241
Ni3 -0.00357 0.00689 -0.01336
Ni4 0.01216 -0.00031 -0.01646
Zn1 -0.00095 -0.00027 -0.00041
Zn2 -0.00078 -0.00025 0.00140
Zn3 -0.00082 0.00027 -0.00049
Zn4 -0.00007 0.00027 0.00110
I1 -0.00076 -0.00014 -0.00069
I2 0.00009 0.00002 0.00060
I3 -0.00170 -0.00003 0.00162
I4 -0.00754 -0.00035 -0.00982
I5 0.00053 0.00079 0.00359
I6 -0.00613 0.00208 0.06629
I7 -0.00056 0.00011 0.00003
I8 -0.00047 0.00210 -0.00424
I9 0.00217 -0.00054 -0.00065
I10 0.00262 0.00006 0.00054
I11 0.00457 0.00820 -0.01099
I12 -0.00008 -0.00006 -0.00068
I13 -0.00077 0.00011 -0.00065
I14 0.00060 -0.00003 0.00045
I15 -0.00144 0.00003 0.00128
I16 -0.00029 0.00035 0.00227
I17 0.00035 -0.00185 0.00421
I18 -0.00027 0.00002 0.00352
I19 -0.00049 -0.00008 0.00042
I20 -0.00093 -0.00237 -0.00503
I21 0.00205 0.00054 -0.00081
I22 0.00269 -0.00007 0.00002
I23 0.00384 -0.00586 -0.00871
I24 0.00031 0.00008 -0.00073

I7 moved by 0.01292 -0.00762 -0.00001
Fe1 -0.00028 0.00012 0.00065
Fe2 -0.00046 0.00118 -0.00032
Fe3 0.00123 -0.00302 0.00049
Fe4 0.01616 -0.00189 0.01261
Ni1 0.00691 -0.00562 -0.00543
Ni2 -0.00002 0.00018 -0.00007
Ni3 0.00007 -0.00027 0.00009
Ni4 0.00000 -0.00008 0.00000
Zn1 -0.00079 -0.00025 -0.00079
Zn2 -0.00077 -0.00028 0.00080
Zn3 -0.00082 0.00023 -0.00079
Zn4 -0.00076 0.00028 0.00079
I1 0.00515 0.00169 -0.00730
I2 0.01808 -0.01122 0.00044
I3 -0.00176 0.00007 0.00180
I4 0.00100 -0.00039 0.00084
I5 -0.00016 0.00000 0.00062
I6 -0.00033 -0.00014 0.00065
I7 -0.05128 0.02363 -0.00784
I8 -0.00106 0.00000 -0.00157
I9 0.00215 -0.00053 -0.00065
I10 0.00251 0.00011 0.00067
I11 0.00018 0.00002 -0.00081
I12 -0.00226 0.00201 0.00008
I13 -0.00213 0.00119 0.00012
I14 0.00962 0.00866 0.00050
I15 -0.00149 -0.00003 0.00135
I16 -0.00004 0.00068 -0.00056
I17 0.00021 0.00002 0.00117
I18 -0.00048 0.00008 0.00058
I19 -0.00274 -0.00991 0.00105
I20 -0.00170 0.00000 -0.00194
I21 0.00214 0.00054 -0.00068
I22 0.00251 -0.00010 0.00067
I23 0.00082 -0.00087 -0.00173
I24 0.00061 -0.00605 0.00451

I7 moved by -0.01292 0.00762 0.00001
Fe1 -0.00014 -0.00013 0.00059
Fe2 0.00140 -0.00019 -0.00019
Fe3 -0.00166 0.00306 -0.00127
Fe4 -0.01428 0.00109 -0.01231
Ni1 -0.00556 0.00639 0.00576
Ni2 0.00000 0.00017 0.00004
Ni3 -0.00004 0.00028 0.00005
Ni4 -0.00001 -0.00026 -0.00003
Zn1 -0.00067 -0.00029 -0.00093
Zn2 -0.00082 -0.00025 0.00082
Zn3 -0.00063 0.00031 -0.00092
Zn4 -0.00083 0.00025 0.00083
I1 -0.00678 -0.00201 0.00633
I2 -0.01793 0.01132 0.00077
I3 -0.00184 -0.00007 0.00175
I4 -0.00095 -0.00082 -0.00181
I5 -0.00016 0.00000 0.00066
I6 -0.00057 0.00001 0.00053
I7 0.04976 -0.02437 0.00729
I8 -0.00106 0.00000 -0.00158
I9 0.00214 -0.00053 -0.00064
I10 0.00257 0.00003 0.00065
I11 0.00042 -0.00003 -0.00098
I12 0.00222 -0.00209 -0.00096
I13 0.00071 -0.00087 -0.00115
I14 -0.00843 -0.00878 0.00068
I15 -0.00159 0.00003 0.00155
I16 0.00011 0.00052 -0.00039
I17 0.00022 -0.00002 0.00119
I18 -0.00043 0.00005 0.00060
I19 0.00179 0.00974 -0.00011
I20 -0.00169 0.00000 -0.00198
I21 0.00215 0.00053 -0.00061
I22 0.00256 -0.00003 0.00065
I23 0.00001 0.00086 0.00073
I24 0.00001 0.00611 -0.00563

I7 moved by 0.01292 0.00762 -0.00001
Fe1 -0.00017 0.00009 0.00064
Fe2 -0.00043 0.00001 -0.00031
Fe3 0.00434 0.00714 -0.00764
Fe4 0.01575 -0.00005 0.01235
Ni1 0.00495 0.00330 0.00082
Ni2 -0.00006 0.00015 -0.00007
Ni3 -0.00004 -0.00012 0.00005
Ni4 0.00002 -0.00023 -0.00006
Zn1 -0.00080 -0.00029 -0.00085
Zn2 -0.00077 -0.00025 0.00079
Zn3 -0.00076 0.00029 -0.00080
Zn4 -0.00078 0.00026 0.00078
I1 0.00443 -0.00134 -0.00731
I2 0.00810 -0.00658 -0.00012
I3 -0.00177 -0.00004 0.00172
I4 0.00098 -0.00050 0.00079
I5 -0.00017 0.00000 0.00065
I6 -0.00036 -0.00003 0.00063
I7 -0.05411 -0.02753 -0.00531
I8 -0.00106 0.00000 -0.00155
I9 0.00215 -0.00053 -0.00066
I10 0.00250 0.00004 0.00068
I11 0.00070 0.00081 -0.00207
I12 0.00080 0.00488 0.00621
I13 -0.00094 0.00027 -0.00038
I14 0.01970 0.01143 0.00087
I15 -0.00152 0.00000 0.00146
I16 -0.00002 0.00060 -0.00049
I17 0.00021 -0.00001 0.00116
I18 -0.00048 0.00009 0.00060
I19 -0.00193 0.00884 0.00097
I20 -0.00169 0.00000 -0.00195
I21 0.00215 0.00053 -0.00063
I22 0.00252 -0.00004 0.00067
I23 0.00036 0.00000 -0.00043
I24 -0.00180 -0.00117 -0.00121

I7 moved by -0.01292 -0.00762 0.00001
Fe1 -0.00028 -0.00008 0.00060
Fe2 0.00140 0.00096 -0.00019
Fe3 -0.00508 -0.00781 0.00746
Fe4 -0.01385 -0.00102 -0.01208
Ni1 -0.00316 -0.00332 -0.00116
Ni2 0.00006 0.00018 0.00003
Ni3 0.00006 0.00011 0.00008
Ni4 -0.00002 -0.00010 0.00003
Zn1 -0.00064 -0.00027 -0.00087
Zn2 -0.00082 -0.00028 0.00084
Zn3 -0.00069 0.00027 -0.00092
Zn4 -0.00081 0.00027 0.00085
I1 -0.00578 0.00123 0.00624
I2 -0.00789 0.00657 0.00171
I3 -0.00184 0.00005 0.00183
I4 -0.00093 -0.00071 -0.00175
I5 -0.00018 0.00000 0.00067
I6 -0.00055 -0.00012 0.00054
I7 0.05257 0.02839 0.00488
I8 -0.00106 0.00000 -0.00159
I9 0.00214 -0.00053 -0.00062
I10 0.00258 0.00009 0.00064
I11 -0.00010 -0.00079 0.00026
I12 -0.00095 -0.00481 -0.00734
I13 -0.00061 0.00002 -0.00070
I14 -0.01884 -0.01132 0.00002
I15 -0.00157 -0.00001 0.00145
I16 0.00008 0.00063 -0.00045
I17 0.00021 0.00001 0.00120
I18 -0.00044 0.00007 0.00057
I19 0.00068 -0.00915 0.00009
I20 -0.00170 0.00000 -0.00197
I21 0.00214 0.00053 -0.00065
I22 0.00255 -0.00009 0.00065
I23 0.00050 0.00000 -0.00059
I24 0.00279 0.00105 0.00028

I7 moved by -0.00088 0.00000 0.01497
Fe1 -0.00006 0.00023 0.00043
Fe2 0.00054 0.00063 0.00294
Fe3 -0.00575 -0.01037 0.01300
Fe4 0.01729 -0.00107 0.01641
Ni1 -0.00341 0.00766 0.01405
Ni2 0.00003 0.00015 -0.00041
Ni3 0.00018 -0.00033 -0.00009
Ni4 -0.00036 -0.00014 -0.00016
Zn1 -0.00064 -0.00029 -0.00131
Zn2 -0.00082 -0.00027 0.00022
Zn3 -0.00080 0.00030 -0.00138
Zn4 -0.00087 0.00027 0.00035
I1 -0.00881 0.00016 0.00850
I2 -0.00120 -0.00022 -0.00198
I3 -0.00183 0.00003 0.00188
I4 0.00125 -0.00044 0.00114
I5 -0.00017 0.00004 0.00071
I6 -0.00046 -0.00007 0.00101
I7 -0.00420 0.00235 -0.06497
I8 -0.00097 0.00001 -0.00135
I9 0.00223 -0.00053 -0.00037
I10 0.00244 0.00006 0.00100
I11 -0.00035 -0.00115 0.00081
I12 0.00328 0.00658 0.00723
I13 -0.00044 -0.00007 -0.00214
I14 -0.00099 -0.00007 -0.00268
I15 -0.00157 -0.00002 0.00158
I16 0.00004 0.00060 -0.00057
I17 0.00019 -0.00004 0.00123
I18 -0.00043 0.00008 0.00064
I19 -0.00011 -0.00030 -0.00201
I20 -0.00160 -0.00001 -0.00175
I21 0.00227 0.00053 -0.00039
I22 0.00244 -0.00006 0.00093
I23 -0.00014 0.00107 0.00102
I24 0.00379 -0.00529 0.00647

I7 moved by 0.00088 0.00000 -0.01497
Fe1 -0.00038 -0.00022 0.00082
Fe2 0.00043 0.00035 -0.00346
Fe3 0.00504 0.00987 -0.01355
Fe4 -0.01575 0.00011 -0.01678
Ni1 0.00492 -0.00715 -0.01406
Ni2 -0.00003 0.00019 0.00037
Ni3 -0.00016 0.00032 0.00023
Ni4 0.00036 -0.00020 0.00014
Zn1 -0.00081 -0.00026 -0.00039
Zn2 -0.00078 -0.00026 0.00141
Zn3 -0.00067 0.00026 -0.00034
Zn4 -0.00071 0.00026 0.00128
I1 0.00738 -0.00022 -0.00944
I2 0.00142 0.00008 0.00346
I3 -0.00177 -0.00001 0.00167
I4 -0.00123 -0.00075 -0.00214
I5 -0.00015 -0.00005 0.00057
I6 -0.00044 -0.00005 0.00015
I7 0.00343 -0.00235 0.06471
I8 -0.00115 -0.00001 -0.00180
I9 0.00206 -0.00054 -0.00092
I10 0.00264 0.00007 0.00032
I11 0.00098 0.00121 -0.00269
I12 -0.00330 -0.00630 -0.00810
I13 -0.00135 0.00050 0.00117
I14 0.00204 0.00057 0.00367
I15 -0.00151 0.00001 0.00133
I16 0.00001 0.00060 -0.00038
I17 0.00023 0.00005 0.00114
I18 -0.00049 0.00005 0.00054
I19 -0.00124 -0.00015 0.00313
I20 -0.00179 0.00001 -0.00218
I21 0.00202 0.00054 -0.00091
I22 0.00264 -0.00007 0.00038
I23 0.00099 -0.00112 -0.00207
I24 -0.00287 0.00467 -0.00728

I8 moved by 0.01292 -0.00762 -0.00001
Fe1 -0.00044 -0.00008 0.00035
Fe2 0.00048 0.00049 -0.00041
Fe3 -0.00022 0.00003 -0.00058
Fe4 0.00044 -0.00048 -0.00043
Ni1 0.00093 -0.00003 -0.00035
Ni2 0.00017 0.00022 -0.00006
Ni3 -0.00020 0.00021 -0.00009
Ni4 0.00037 -0.00038 -0.00010
Zn1 -0.00026 -0.00016 -0.00110
Zn2 -0.00066 0.00005 0.00177
Zn3 -0.00178 -0.00008 -0.00269
Zn4 0.01348 -0.02656 0.02244
I1 -0.00066 -0.00008 -0.00052
I2 0.00011 0.00000 0.00102
I3 -0.00186 -0.00001 0.00206
I4 0.00007 -0.00057 -0.00045
I5 0.00093 0.00022 0.00227
I6 -0.00081 -0.00014 0.00111
I7 -0.00063 0.00016 0.00063
I8 -0.03410 0.04679 -0.02631
I9 0.00760 0.00228 0.00008
I10 0.00311 -0.00093 -0.00209
I11 0.00034 -0.00013 -0.00073
I12 -0.00007 0.00000 -0.00062
I13 -0.00065 0.00008 -0.00050
I14 0.00028 0.00000 0.00039
I15 -0.00159 -0.00001 0.00165
I16 0.00002 0.00060 -0.00046
I17 0.00010 0.00008 0.00120
I18 -0.00025 -0.00114 -0.00094
I19 -0.00063 -0.00017 0.00065
I20 -0.00273 -0.01312 -0.00199
I21 0.01566 -0.00545 0.00264
I22 0.00238 -0.00171 0.00280
I23 0.00039 0.00002 -0.00041
I24 0.00069 0.00000 -0.00023

I8 moved by -0.01292 0.00762 0.00001
Fe1 -0.00002 0.00008 0.00088
Fe2 0.00049 0.00048 -0.00009
Fe3 -0.00021 -0.00003 -0.00020
Fe4 0.00053 -0.00048 -0.00007
Ni1 0.00088 0.00003 -0.00001
Ni2 -0.00015 0.00011 0.00003
Ni3 0.00021 -0.00021 0.00023
Ni4 -0.00035 0.00005 0.00007
Zn1 -0.00115 -0.00041 -0.00065
Zn2 -0.00084 -0.00037 -0.00002
Zn3 0.00036 0.00065 0.00097
Zn4 -0.01546 0.02867 -0.02203
I1 -0.00066 -0.00008 -0.00068
I2 0.00009 0.00000 0.00084
I3 -0.00176 0.00001 0.00149
I4 -0.00002 -0.00063 -0.00048
I5 -0.00124 -0.00021 -0.00092
I6 -0.00010 0.00003 0.00004
I7 -0.00063 0.00016 0.00049
I8 0.03230 -0.04865 0.02432
I9 -0.00329 -0.00335 -0.00135
I10 0.00195 0.00107 0.00341
I11 0.00028 0.00013 -0.00109
I12 -0.00008 0.00000 -0.00081
I13 -0.00067 0.00008 -0.00071
I14 0.00026 0.00000 0.00019
I15 -0.00151 0.00001 0.00128
I16 0.00003 0.00060 -0.00046
I17 0.00030 -0.00007 0.00117
I18 -0.00066 0.00129 0.00214
I19 -0.00063 -0.00016 0.00047
I20 -0.00068 0.01310 -0.00196
I21 -0.01142 0.00655 -0.00406
I22 0.00271 0.00157 -0.00146
I23 0.00045 -0.00002 -0.00060
I24 0.00067 0.00000 -0.00040

I8 moved by -0.00088 0.00000 0.01497
Fe1 -0.00028 0.00000 0.00038
Fe2 0.00050 0.00051 -0.00072
Fe3 -0.00030 0.00000 -0.00083
Fe4 0.00050 -0.00051 -0.00072
Ni1 0.00085 0.00000 -0.00060
Ni2 0.00021 0.00048 -0.00008
Ni3 -0.00056 0.00000 -0.00015
Ni4 0.00021 -0.00048 -0.00008
Zn1 0.00075 -0.00026 0.00017
Zn2 0.01110 0.02095 0.01986
Zn3 0.00075 0.00026 0.00017
Zn4 0.01110 -0.02095 0.01986
I1 -0.00065 -0.00009 -0.00042
I2 0.00012 0.00000 0.00114
I3 -0.00203 0.00000 0.00140
I4 0.00003 -0.00052 -0.00039
I5 0.00161 0.00000 0.00297
I6 -0.00108 -0.00200 0.00325
I7 -0.00062 0.00018 0.00078
I8 -0.02778 0.00000 -0.05944
I9 0.00287 0.00037 -0.00107
I10 0.00190 0.00412 0.00726
I11 0.00021 0.00000 -0.00042
I12 -0.00004 0.00000 -0.00044
I13 -0.00065 0.00009 -0.00042
I14 0.00027 0.00000 0.00051
I15 -0.00189 0.00000 0.00110
I16 0.00003 0.00052 -0.00039
I17 0.00029 0.00000 0.00106
I18 -0.00108 0.00200 0.00325
I19 -0.00062 -0.00018 0.00078
I20 -0.00164 0.00000 -0.00338
I21 0.00287 -0.00037 -0.00107
I22 0.00190 -0.00412 0.00726
I23 0.00046 0.00000 -0.00046
I24 0.00072 0.00000 -0.00009

I8 moved by 0.00088 0.00000 -0.01497
Fe1 -0.00018 0.00000 0.00086
Fe2 0.00047 0.00046 0.00022
Fe3 -0.00013 0.00000 0.00005
Fe4 0.00047 -0.00046 0.00022
Ni1 0.00097 0.00000 0.00024
Ni2 -0.00018 -0.00015 0.00006
Ni3 0.00055 0.00000 0.00029
Ni4 -0.00018 0.00015 0.00006
Zn1 -0.00217 -0.00031 -0.00194
Zn2 -0.01313 -0.02226 -0.01836
Zn3 -0.00217 0.00031 -0.00194
Zn4 -0.01313 0.02226 -0.01836
I1 -0.00064 -0.00007 -0.00079
I2 0.00009 0.00000 0.00075
I3 -0.00160 0.00000 0.00217
I4 0.00002 -0.00068 -0.00053
I5 -0.00188 0.00000 -0.00158
I6 0.00015 0.00180 -0.00199
I7 -0.00065 0.00015 0.00035
I8 0.02649 0.00000 0.05656
I9 0.00144 -0.00142 -0.00016
I10 0.00320 -0.00409 -0.00611
I11 0.00040 0.00000 -0.00138
I12 -0.00012 0.00000 -0.00101
I13 -0.00064 0.00007 -0.00079
I14 0.00022 0.00000 0.00005
I15 -0.00121 0.00000 0.00184
I16 0.00002 0.00068 -0.00053
I17 0.00012 0.00000 0.00132
I18 0.00015 -0.00180 -0.00199
I19 -0.00065 -0.00015 0.00035
I20 -0.00175 0.00000 -0.00058
I21 0.00144 0.00142 -0.00016
I22 0.00320 0.00409 -0.00611
I23 0.00038 0.00000 -0.00055
I24 0.00070 0.00000 -0.00051

I9 moved by 0.01292 -0.00762 -0.00001
Fe1 -0.00027 0.00005 0.00048
Fe2 0.00046 0.00043 -0.00045
Fe3 -0.00024 0.00002 -0.00063
Fe4 0.00044 -0.00044 -0.00046
Ni1 0.00097 -0.00002 -0.00037
Ni2 0.00002 0.00005 -0.00023
Ni3 0.00008 -0.00004 -0.00014
Ni4 -0.00003 -0.00006 -0.00018
Zn1 0.00538 -0.00039 0.00906
Zn2 0.04792 -0.00048 -0.00947
Zn3 -0.00316 0.00103 -0.00073
Zn4 -0.00026 0.00110 0.00420
I1 -0.00065 -0.00012 -0.00045
I2 0.00011 -0.00001 0.00107
I3 -0.00143 -0.00070 0.00021
I4 -0.00002 -0.00056 -0.00038
I5 -0.00012 -0.00005 0.00080
I6 -0.00046 -0.00009 0.00055
I7 -0.00062 0.00017 0.00063
I8 0.00584 0.00526 -0.00101
I9 -0.08127 0.01152 -0.00704
I10 0.00850 0.00027 -0.00154
I11 0.00032 0.00002 -0.00083
I12 -0.00008 0.00000 -0.00063
I13 -0.00067 0.00007 -0.00052
I14 0.00028 0.00000 0.00040
I15 -0.00151 -0.00196 0.00412
I16 0.00002 0.00057 -0.00038
I17 0.00026 0.00005 0.00148
I18 -0.00047 0.00007 0.00066
I19 -0.00062 -0.00016 0.00067
I20 0.01049 -0.00849 -0.00024
I21 0.00124 -0.00722 -0.00127
I22 0.00843 0.00013 0.00319
I23 0.00046 -0.00003 -0.00038
I24 0.00067 0.00001 -0.00018

I9 moved by -0.01292 0.00762 0.00001
Fe1 -0.00020 -0.00005 0.00075
Fe2 0.00051 0.00054 -0.00005
Fe3 -0.00019 -0.00002 -0.00015
Fe4 0.00053 -0.00053 -0.00004
Ni1 0.00084 0.00002 0.00001
Ni2 0.00000 0.00028 0.00020
Ni3 -0.00007 0.00004 0.00027
Ni4 0.00005 -0.00026 0.00015
Zn1 -0.00671 -0.00025 -0.01093
Zn2 -0.04639 0.00030 0.01066
Zn3 0.00173 -0.00046 -0.00101
Zn4 -0.00133 -0.00058 -0.00258
I1 -0.00067 -0.00004 -0.00075
I2 0.00010 0.00001 0.00079
I3 -0.00220 0.00073 0.00338
I4 0.00007 -0.00064 -0.00055
I5 -0.00021 0.00005 0.00051
I6 -0.00045 -0.00005 0.00061
I7 -0.00063 0.00016 0.00049
I8 -0.00795 -0.00527 -0.00213
I9 0.08234 -0.01286 0.00623
I10 -0.00335 -0.00013 0.00281
I11 0.00029 -0.00002 -0.00098
I12 -0.00007 0.00000 -0.00080
I13 -0.00065 0.00009 -0.00068
I14 0.00026 0.00000 0.00020
I15 -0.00157 0.00195 -0.00118
I16 0.00003 0.00063 -0.00055
I17 0.00015 -0.00005 0.00090
I18 -0.00044 0.00006 0.00050
I19 -0.00063 -0.00016 0.00045
I20 -0.01387 0.00848 -0.00355
I21 0.00305 0.00829 -0.00001
I22 -0.00345 -0.00027 -0.00192
I23 0.00038 0.00003 -0.00063
I24 0.00069 -0.00001 -0.00045

I9 moved by 0.01292 0.00762 -0.00001
Fe1 -0.00012 0.00004 0.00038
Fe2 0.00045 0.00053 -0.00046
Fe3 -0.00018 0.00001 -0.00060
Fe4 0.00043 -0.00052 -0.00046
Ni1 0.00091 -0.00003 -0.00040
Ni2 0.00001 0.00029 -0.00023
Ni3 -0.00005 -0.00005 -0.00005
Ni4 -0.00003 -0.00028 -0.00018
Zn1 0.00541 -0.00019 0.00911
Zn2 0.04790 -0.00008 -0.00949
Zn3 -0.00317 -0.00044 -0.00073
Zn4 -0.00027 -0.00057 0.00420
I1 -0.00062 -0.00003 -0.00045
I2 0.00011 -0.00001 0.00104
I3 -0.00181 0.00197 0.00445
I4 -0.00002 -0.00063 -0.00038
I5 -0.00012 -0.00005 0.00096
I6 -0.00046 -0.00005 0.00056
I7 -0.00063 0.00017 0.00064
I8 0.01105 0.00846 0.00028
I9 -0.08122 -0.01250 -0.00723
I10 0.00852 -0.00013 -0.00155
I11 0.00035 0.00003 -0.00079
I12 -0.00009 -0.00001 -0.00059
I13 -0.00066 0.00010 -0.00053
I14 0.00027 0.00001 0.00043
I15 -0.00116 0.00065 -0.00004
I16 0.00002 0.00063 -0.00038
I17 0.00025 0.00005 0.00131
I18 -0.00047 0.00006 0.00066
I19 -0.00062 -0.00017 0.00067
I20 0.00524 -0.00529 -0.00144
I21 0.00123 0.00830 -0.00126
I22 0.00843 -0.00024 0.00319
I23 0.00043 -0.00002 -0.00043
I24 0.00069 0.00000 -0.00022

I9 moved by -0.01292 -0.00762 0.00001
Fe1 -0.00034 -0.00004 0.00085
Fe2 0.00052 0.00044 -0.00004
Fe3 -0.00025 -0.00001 -0.00018
Fe4 0.00054 -0.00045 -0.00004
Ni1 0.00090 0.00003 0.00004
Ni2 0.00001 0.00003 0.00020
Ni3 0.00006 0.00005 0.00018
Ni4 0.00005 -0.00005 0.00015
Zn1 -0.00674 -0.00031 -0.01098
Zn2 -0.04637 -0.00080 0.01068
Zn3 0.00174 0.00102 -0.00100
Zn4 -0.00132 0.00111 -0.00257
I1 -0.00068 -0.00012 -0.00076
I2 0.00010 0.00001 0.00084
I3 -0.00179 -0.00196 -0.00088
I4 0.00007 -0.00057 -0.00055
I5 -0.00021 0.00005 0.00035
I6 -0.00045 -0.00009 0.00061
I7 -0.00064 0.00016 0.00049
I8 -0.01314 -0.00844 -0.00328
I9 0.08228 0.01170 0.00642
I10 -0.00337 0.00024 0.00282
I11 0.00026 -0.00003 -0.00102
I12 -0.00006 0.00001 -0.00086
I13 -0.00065 0.00006 -0.00068
I14 0.00024 -0.00001 0.00014
I15 -0.00194 -0.00068 0.00301
I16 0.00003 0.00057 -0.00055
I17 0.00015 -0.00005 0.00106
I18 -0.00044 0.00007 0.00050
I19 -0.00064 -0.00016 0.00046
I20 -0.00863 0.00529 -0.00248
I21 0.00306 -0.00724 -0.00002
I22 -0.00345 0.00012 -0.00193
I23 0.00041 0.00002 -0.00059
I24 0.00070 0.00000 -0.00038

I9 moved by -0.00088 0.00000 0.01497
Fe1 -0.00016 -0.00006 0.00004
Fe2 0.00021 0.00048 -0.00088
Fe3 -0.00015 -0.00013 -0.00106
Fe4 0.00041 -0.00048 -0.00077
Ni1 0.00106 0.00013 -0.00080
Ni2 -0.00004 0.00018 -0.00050
Ni3 0.00001 0.00008 -0.00045
Ni4 0.00006 -0.00017 -0.00058
Zn1 0.01598 -0.00033 0.05504
Zn2 -0.01813 -0.00029 0.00941
Zn3 -0.00087 0.00027 0.00383
Zn4 -0.00039 0.00026 0.00434
I1 -0.00051 -0.00008 0.00006
I2 0.00015 -0.00006 0.00133
I3 -0.00150 0.00483 0.00841
I4 0.00002 -0.00059 -0.00015
I5 -0.00021 -0.00002 0.00082
I6 -0.00053 -0.00008 0.00058
I7 -0.00067 0.00018 0.00084
I8 0.00062 0.00211 -0.00200
I9 0.00061 -0.00072 -0.08302
I10 -0.00083 0.00006 0.00135
I11 0.00030 0.00000 -0.00067
I12 -0.00010 -0.00001 -0.00047
I13 -0.00066 0.00009 -0.00048
I14 0.00024 0.00006 0.00061
I15 -0.00118 -0.00465 0.00796
I16 0.00002 0.00058 -0.00023
I17 0.00016 0.00001 0.00132
I18 -0.00045 0.00007 0.00074
I19 -0.00064 -0.00018 0.00082
I20 -0.00012 -0.00200 -0.00243
I21 0.00148 0.00052 -0.00381
I22 0.00466 -0.00006 0.00102
I23 0.00041 0.00000 -0.00024
I24 0.00075 0.00000 0.00002

I9 moved by 0.00088 0.00000 -0.01497
Fe1 -0.00031 0.00006 0.00119
Fe2 0.00076 0.00049 0.00038
Fe3 -0.00028 0.00013 0.00028
Fe4 0.00056 -0.00049 0.00027
Ni1 0.00075 -0.00014 0.00043
Ni2 0.00006 0.00014 0.00047
Ni3 0.00001 -0.00007 0.00058
Ni4 -0.00003 -0.00015 0.00054
Zn1 -0.01899 -0.00024 -0.06039
Zn2 0.01647 -0.00023 -0.00753
Zn3 -0.00055 0.00030 -0.00556
Zn4 -0.00120 0.00026 -0.00267
I1 -0.00078 -0.00008 -0.00128
I2 0.00007 0.00006 0.00057
I3 -0.00211 -0.00495 -0.00504
I4 0.00004 -0.00061 -0.00076
I5 -0.00013 0.00001 0.00049
I6 -0.00038 -0.00005 0.00058
I7 -0.00061 0.00016 0.00030
I8 -0.00279 -0.00214 -0.00120
I9 0.00534 -0.00034 0.08557
I10 0.00595 0.00006 -0.00008
I11 0.00031 0.00000 -0.00114
I12 -0.00007 0.00001 -0.00099
I13 -0.00062 0.00007 -0.00074
I14 0.00023 -0.00007 -0.00006
I15 -0.00192 0.00477 -0.00520
I16 0.00003 0.00061 -0.00069
I17 0.00024 -0.00001 0.00106
I18 -0.00046 0.00006 0.00042
I19 -0.00064 -0.00015 0.00032
I20 -0.00332 0.00203 -0.00155
I21 0.00281 0.00054 0.00252
I22 0.00045 -0.00007 0.00027
I23 0.00042 0.00000 -0.00077
I24 0.00068 0.00000 -0.00060

I10 moved by 0.01292 -0.00762 -0.00001
Fe1 -0.00026 0.00003 0.00085
Fe2 0.00046 0.00060 -0.00005
Fe3 -0.00009 -0.00005 -0.00012
Fe4 0.00051 -0.00061 0.00001
Ni1 0.00084 0.00006 -0.00004
Ni2 0.00000 0.00009 0.00016
Ni3 0.00007 -0.00003 0.00023
Ni4 -0.00003 -0.00011 0.00017
Zn1 -0.00018 0.00055 -0.00427
Zn2 0.00525 -0.00034 -0.00913
Zn3 0.04791 0.00004 0.00930
Zn4 -0.00326 0.00100 0.00068
I1 -0.00065 -0.00009 -0.00060
I2 0.00014 -0.00003 0.00081
I3 0.00513 0.00527 0.00124
I4 0.00003 -0.00060 -0.00057
I5 -0.00018 0.00002 0.00052
I6 -0.00046 -0.00007 0.00051
I7 -0.00068 0.00020 0.00048
I8 -0.00103 -0.00197 -0.00423
I9 0.00803 -0.00033 -0.00319
I10 -0.08067 0.01208 0.00733
I11 0.00030 -0.00001 -0.00102
I12 -0.00004 -0.00004 -0.00088
I13 -0.00066 0.00008 -0.00072
I14 0.00021 0.00002 0.00016
I15 0.01054 -0.00845 -0.00041
I16 0.00003 0.00060 -0.00053
I17 0.00020 -0.00001 0.00112
I18 -0.00043 0.00004 0.00045
I19 -0.00065 -0.00020 0.00048
I20 -0.00131 -0.00070 -0.00040
I21 0.00813 0.00073 0.00156
I22 0.00162 -0.00783 0.00129
I23 0.00041 0.00000 -0.00059
I24 0.00076 0.00004 -0.00061

I10 moved by -0.01292 0.00762 0.00001
Fe1 -0.00021 -0.00003 0.00039
Fe2 0.00052 0.00037 -0.00044
Fe3 -0.00034 0.00005 -0.00066
Fe4 0.00046 -0.00036 -0.00050
Ni1 0.00097 -0.00006 -0.00032
Ni2 0.00002 0.00023 -0.00018
Ni3 -0.00006 0.00003 -0.00010
Ni4 0.00005 -0.00021 -0.00019
Zn1 -0.00123 -0.00113 0.00252
Zn2 -0.00676 -0.00026 0.01088
Zn3 -0.04621 0.00088 -0.01061
Zn4 0.00165 -0.00048 0.00094
I1 -0.00065 -0.00007 -0.00062
I2 0.00007 0.00003 0.00106
I3 -0.00874 -0.00528 0.00231
I4 0.00002 -0.00060 -0.00036
I5 -0.00015 -0.00002 0.00078
I6 -0.00045 -0.00006 0.00065
I7 -0.00058 0.00013 0.00065
I8 -0.00107 0.00195 0.00107
I9 -0.00384 -0.00075 0.00197
I10 0.08251 -0.01222 -0.00647
I11 0.00031 0.00001 -0.00079
I12 -0.00012 0.00004 -0.00057
I13 -0.00065 0.00008 -0.00050
I14 0.00029 -0.00003 0.00040
I15 -0.01362 0.00843 0.00320
I16 0.00002 0.00059 -0.00040
I17 0.00021 0.00001 0.00126
I18 -0.00048 0.00010 0.00071
I19 -0.00061 -0.00013 0.00065
I20 -0.00209 0.00073 -0.00356
I21 -0.00376 0.00035 -0.00278
I22 0.00345 0.00771 0.00004
I23 0.00042 0.00000 -0.00042
I24 0.00063 -0.00003 0.00000

I10 moved by 0.01292 0.00762 -0.00001
Fe1 -0.00020 0.00002 0.00081
Fe2 0.00046 0.00038 -0.00005
Fe3 -0.00025 -0.00005 -0.00023
Fe4 0.00052 -0.00037 0.00001
Ni1 0.00098 0.00005 0.00005
Ni2 -0.00001 0.00021 0.00016
Ni3 0.00001 -0.00004 0.00027
Ni4 -0.00003 -0.00020 0.00016
Zn1 -0.00019 -0.00113 -0.00427
Zn2 0.00530 -0.00016 -0.00922
Zn3 0.04785 0.00046 0.00927
Zn4 -0.00326 -0.00047 0.00067
I1 -0.00066 -0.00006 -0.00059
I2 0.00010 -0.00002 0.00085
I3 0.01036 0.00847 0.00003
I4 0.00003 -0.00060 -0.00057
I5 -0.00017 0.00001 0.00058
I6 -0.00046 -0.00004 0.00052
I7 -0.00067 0.00013 0.00047
I8 -0.00066 0.00066 -0.00005
I9 0.00804 -0.00070 -0.00319
I10 -0.08065 -0.01194 0.00747
I11 0.00030 0.00000 -0.00098
I12 -0.00004 -0.00004 -0.00105
I13 -0.00067 0.00007 -0.00071
I14 0.00027 0.00003 0.00013
I15 0.00534 -0.00525 0.00089
I16 0.00003 0.00060 -0.00053
I17 0.00018 -0.00002 0.00107
I18 -0.00041 0.00010 0.00045
I19 -0.00065 -0.00014 0.00047
I20 -0.00171 0.00198 -0.00466
I21 0.00811 0.00034 0.00155
I22 0.00163 0.00769 0.00130
I23 0.00041 0.00001 -0.00063
I24 0.00075 0.00004 -0.00044

I10 moved by -0.01292 -0.00762 0.00001
Fe1 -0.00027 -0.00002 0.00044
Fe2 0.00051 0.00059 -0.00044
Fe3 -0.00017 0.00006 -0.00055
Fe4 0.00045 -0.00060 -0.00050
Ni1 0.00083 -0.00005 -0.00041
Ni2 0.00003 0.00011 -0.00018
Ni3 0.00000 0.00004 -0.00014
Ni4 0.00006 -0.00012 -0.00018
Zn1 -0.00123 0.00056 0.00253
Zn2 -0.00681 -0.00030 0.01097
Zn3 -0.04615 -0.00024 -0.01058
Zn4 0.00165 0.00100 0.00095
I1 -0.00064 -0.00010 -0.00063
I2 0.00011 0.00002 0.00103
I3 -0.01397 -0.00846 0.00339
I4 0.00002 -0.00059 -0.00036
I5 -0.00016 -0.00001 0.00073
I6 -0.00045 -0.00009 0.00065
I7 -0.00059 0.00020 0.00065
I8 -0.00146 -0.00069 -0.00314
I9 -0.00384 -0.00035 0.00197
I10 0.08252 0.01234 -0.00661
I11 0.00031 0.00000 -0.00083
I12 -0.00011 0.00004 -0.00040
I13 -0.00064 0.00008 -0.00050
I14 0.00024 -0.00003 0.00044
I15 -0.00844 0.00526 0.00203
I16 0.00002 0.00059 -0.00040
I17 0.00022 0.00002 0.00131
I18 -0.00050 0.00003 0.00071
I19 -0.00062 -0.00019 0.00065
I20 -0.00166 -0.00197 0.00072
I21 -0.00375 0.00072 -0.00277
I22 0.00344 -0.00782 0.00002
I23 0.00042 -0.00001 -0.00038
I24 0.00064 -0.00004 -0.00017

I10 moved by -0.00088 0.00000 0.01497
Fe1 -0.00031 0.00012 -0.00002
Fe2 0.00043 0.00047 -0.00095
Fe3 -0.00033 -0.00005 -0.00105
Fe4 0.00051 -0.00047 -0.00089
Ni1 0.00088 0.00006 -0.00078
Ni2 0.00025 0.00017 -0.00056
Ni3 -0.00015 -0.00012 -0.00051
Ni4 0.00006 -0.00017 -0.00046
Zn1 -0.00118 -0.00028 0.00309
Zn2 -0.01988 -0.00029 0.06207
Zn3 0.00999 0.00024 0.00610
Zn4 -0.00028 0.00027 0.00552
I1 -0.00055 -0.00010 -0.00059
I2 0.00012 0.00001 0.00125
I3 -0.00476 -0.00299 0.00151
I4 0.00000 -0.00058 -0.00024
I5 -0.00014 -0.00002 0.00092
I6 -0.00042 -0.00008 0.00071
I7 -0.00061 0.00017 0.00090
I8 -0.00142 0.00490 0.00522
I9 -0.00078 -0.00054 0.00013
I10 0.01701 0.00020 -0.08690
I11 0.00030 0.00006 -0.00061
I12 -0.00003 -0.00001 -0.00048
I13 -0.00066 0.00009 -0.00040
I14 0.00028 -0.00001 0.00061
I15 -0.00459 0.00309 0.00125
I16 0.00005 0.00058 -0.00023
I17 0.00023 0.00002 0.00143
I18 -0.00061 0.00007 0.00122
I19 -0.00062 -0.00017 0.00084
I20 -0.00199 -0.00504 0.00493
I21 0.00472 0.00053 -0.00022
I22 0.00333 -0.00008 -0.00258
I23 0.00040 -0.00006 -0.00018
I24 0.00076 -0.00001 -0.00005

I10 moved by 0.00088 0.00000 -0.01497
Fe1 -0.00015 -0.00012 0.00126
Fe2 0.00054 0.00050 0.00046
Fe3 -0.00009 0.00005 0.00028
Fe4 0.00046 -0.00050 0.00039
Ni1 0.00093 -0.00006 0.00042
Ni2 -0.00023 0.00015 0.00054
Ni3 0.00016 0.00012 0.00064
Ni4 -0.00004 -0.00015 0.00044
Zn1 -0.00023 -0.00029 -0.00488
Zn2 0.01664 -0.00024 -0.05646
Zn3 -0.01162 0.00033 -0.00803
Zn4 -0.00131 0.00025 -0.00391
I1 -0.00077 -0.00007 -0.00061
I2 0.00009 -0.00001 0.00060
I3 0.00112 0.00298 0.00209
I4 0.00005 -0.00062 -0.00070
I5 -0.00018 0.00002 0.00039
I6 -0.00048 -0.00006 0.00046
I7 -0.00064 0.00015 0.00021
I8 -0.00069 -0.00478 -0.00819
I9 0.00508 -0.00053 -0.00136
I10 -0.01009 -0.00007 0.08396
I11 0.00031 -0.00006 -0.00121
I12 -0.00013 0.00000 -0.00095
I13 -0.00065 0.00007 -0.00080
I14 0.00024 0.00001 -0.00003
I15 0.00147 -0.00309 0.00173
I16 0.00000 0.00061 -0.00071
I17 0.00018 -0.00002 0.00094
I18 -0.00030 0.00006 -0.00005
I19 -0.00063 -0.00015 0.00028
I20 -0.00139 0.00492 -0.00868
I21 -0.00041 0.00054 -0.00102
I22 0.00175 -0.00005 0.00392
I23 0.00043 0.00006 -0.00084
I24 0.00061 0.00001 -0.00059

I11 moved by 0.01292 -0.00762 -0.00001
Fe1 -0.00122 0.00045 0.00071
Fe2 0.00051 0.00048 -0.00024
Fe3 -0.00043 0.00013 -0.00037
Fe4 0.00049 -0.00048 -0.00029
Ni1 0.00092 -0.00001 -0.00015
Ni2 0.00462 -0.00248 0.00010
Ni3 0.01054 -0.00265 -0.00744
Ni4 0.00638 -0.00615 0.00591
Zn1 -0.00072 -0.00029 -0.00088
Zn2 -0.00071 -0.00028 0.00083
Zn3 -0.00074 0.00029 -0.00087
Zn4 -0.00080 0.00031 0.00088
I1 -0.00071 -0.00005 -0.00055
I2 0.00003 0.00004 0.00090
I3 -0.00181 0.00000 0.00178
I4 0.00748 0.00570 0.00062
I5 0.00480 0.00148 0.00789
I6 -0.00332 0.00126 0.00088
I7 -0.00070 0.00022 0.00056
I8 -0.00103 -0.00013 -0.00165
I9 0.00216 -0.00050 -0.00064
I10 0.00254 0.00006 0.00062
I11 -0.04729 0.02602 0.00057
I12 -0.00006 -0.00001 -0.00067
I13 -0.00067 0.00009 -0.00060
I14 0.00126 0.00002 0.00144
I15 -0.00155 0.00000 0.00147
I16 0.01733 -0.00944 -0.00054
I17 -0.00063 0.00038 0.00117
I18 0.00084 -0.00514 -0.00722
I19 -0.00022 -0.00098 -0.00059
I20 -0.00172 0.00003 -0.00192
I21 0.00219 0.00050 -0.00063
I22 0.00253 -0.00007 0.00068
I23 -0.00086 -0.00878 -0.00138
I24 0.00058 0.00000 -0.00040

I11 moved by -0.01292 0.00762 0.00001
Fe1 0.00075 -0.00045 0.00054
Fe2 0.00046 0.00049 -0.00026
Fe3 0.00000 -0.00014 -0.00041
Fe4 0.00048 -0.00049 -0.00021
Ni1 0.00090 0.00001 -0.00021
Ni2 -0.00458 0.00284 -0.00011
Ni3 -0.00961 0.00265 0.00692
Ni4 -0.00679 0.00659 -0.00655
Zn1 -0.00072 -0.00028 -0.00086
Zn2 -0.00089 -0.00025 0.00080
Zn3 -0.00069 0.00028 -0.00087
Zn4 -0.00080 0.00022 0.00074
I1 -0.00064 -0.00011 -0.00064
I2 0.00019 -0.00003 0.00089
I3 -0.00181 0.00000 0.00178
I4 -0.00742 -0.00694 -0.00156
I5 -0.00517 -0.00150 -0.00663
I6 0.00238 -0.00148 0.00039
I7 -0.00052 0.00012 0.00053
I8 -0.00109 0.00012 -0.00149
I9 0.00213 -0.00056 -0.00064
I10 0.00254 0.00007 0.00070
I11 0.04743 -0.02676 -0.00103
I12 -0.00011 0.00001 -0.00071
I13 -0.00068 0.00008 -0.00059
I14 -0.00063 -0.00001 -0.00077
I15 -0.00155 0.00000 0.00146
I16 -0.01726 0.01069 -0.00044
I17 0.00105 -0.00037 0.00118
I18 -0.00176 0.00526 0.00831
I19 -0.00100 0.00068 0.00172
I20 -0.00166 -0.00003 -0.00201
I21 0.00211 0.00056 -0.00064
I22 0.00255 -0.00006 0.00064
I23 0.00171 0.00875 0.00033
I24 0.00070 0.00001 -0.00028

I11 moved by -0.00088 0.00000 0.01497
Fe1 -0.00032 0.00000 0.00314
Fe2 0.00040 0.00041 -0.00048
Fe3 -0.00024 0.00000 -0.00081
Fe4 0.00040 -0.00041 -0.00048
Ni1 0.00098 0.00000 -0.00036
Ni2 0.00348 0.00678 0.01307
Ni3 -0.00915 0.00000 0.01445
Ni4 0.00348 -0.00678 0.01307
Zn1 -0.00061 -0.00028 -0.00130
Zn2 -0.00095 -0.00055 0.00031
Zn3 -0.00061 0.00028 -0.00130
Zn4 -0.00095 0.00055 0.00031
I1 -0.00076 0.00007 -0.00040
I2 0.00014 0.00000 0.00079
I3 -0.00190 0.00000 0.00195
I4 -0.00025 -0.00223 -0.00338
I5 0.00787 0.00000 0.00980
I6 -0.00468 -0.00782 0.01067
I7 -0.00127 -0.00113 0.00235
I8 -0.00085 0.00000 -0.00107
I9 0.00226 -0.00049 -0.00039
I10 0.00243 0.00010 0.00096
I11 0.00427 0.00000 -0.06752
I12 -0.00008 0.00000 -0.00065
I13 -0.00076 -0.00007 -0.00040
I14 0.00162 0.00000 0.00185
I15 -0.00164 0.00000 0.00163
I16 -0.00025 0.00223 -0.00338
I17 0.00030 0.00000 -0.00099
I18 -0.00468 0.00782 0.01067
I19 -0.00127 0.00113 0.00235
I20 -0.00159 0.00000 -0.00195
I21 0.00226 0.00049 -0.00039
I22 0.00243 -0.00010 0.00096
I23 -0.00033 0.00000 -0.00293
I24 0.00085 0.00000 -0.00010

I11 moved by 0.00088 0.00000 -0.01497
Fe1 -0.00015 0.00000 -0.00186
Fe2 0.00057 0.00055 -0.00002
Fe3 -0.00019 0.00000 0.00002
Fe4 0.00057 -0.00055 -0.00002
Ni1 0.00084 0.00000 0.00000
Ni2 -0.00369 -0.00687 -0.01333
Ni3 0.00983 0.00000 -0.01469
Ni4 -0.00369 0.00687 -0.01333
Zn1 -0.00082 -0.00029 -0.00045
Zn2 -0.00065 0.00002 0.00130
Zn3 -0.00082 0.00029 -0.00045
Zn4 -0.00065 -0.00002 0.00130
I1 -0.00059 -0.00022 -0.00079
I2 0.00009 0.00000 0.00102
I3 -0.00172 0.00000 0.00161
I4 0.00031 0.00101 0.00242
I5 -0.00842 0.00000 -0.00870
I6 0.00388 0.00787 -0.00974
I7 0.00002 0.00140 -0.00116
I8 -0.00127 0.00000 -0.00207
I9 0.00204 -0.00057 -0.00088
I10 0.00265 0.00002 0.00037
I11 -0.00389 0.00000 0.06707
I12 -0.00009 0.00000 -0.00074
I13 -0.00059 0.00022 -0.00079
I14 -0.00098 0.00000 -0.00116
I15 -0.00146 0.00000 0.00130
I16 0.00031 -0.00101 0.00242
I17 0.00012 0.00000 0.00339
I18 0.00388 -0.00787 -0.00974
I19 0.00002 -0.00140 -0.00116
I20 -0.00180 0.00000 -0.00197
I21 0.00204 0.00057 -0.00088
I22 0.00265 -0.00002 0.00037
I23 0.00118 0.00000 0.00188
I24 0.00046 0.00000 -0.00056

I12 moved by 0.01292 -0.00762 -0.00001
Fe1 -0.00005 -0.00010 0.00060
Fe2 0.00262 -0.00214 0.00033
Fe3 -0.00122 0.00046 -0.00037
Fe4 0.00686 -0.00930 -0.00911
Ni1 0.01042 -0.00278 0.00638
Ni2 -0.00016 0.00026 -0.00003
Ni3 0.00005 0.00010 0.00011
Ni4 -0.00005 -0.00026 -0.00010
Zn1 -0.00074 -0.00025 -0.00091
Zn2 -0.00078 -0.00025 0.00076
Zn3 -0.00073 0.00018 -0.00090
Zn4 -0.00077 0.00025 0.00077
I1 0.00715 0.00630 -0.00143
I2 -0.00031 0.00048 0.00105
I3 -0.00096 0.00012 0.00058
I4 0.00003 -0.00058 -0.00063
I5 -0.00017 0.00002 0.00062
I6 -0.00049 -0.00006 0.00059
I7 -0.00318 0.00122 -0.00004
I8 -0.00106 0.00000 -0.00154
I9 0.00214 -0.00054 -0.00065
I10 0.00260 0.00006 0.00071
I11 0.00032 -0.00001 -0.00090
I12 -0.04507 0.02887 0.00267
I13 0.01745 -0.01058 -0.00061
I14 0.00456 0.00090 -0.00507
I15 -0.00163 0.00006 0.00136
I16 0.00006 0.00059 -0.00045
I17 0.00023 -0.00001 0.00119
I18 -0.00046 0.00005 0.00064
I19 0.00068 -0.00436 0.00670
I20 -0.00169 0.00000 -0.00194
I21 0.00214 0.00055 -0.00065
I22 0.00256 -0.00006 0.00071
I23 0.00039 0.00000 -0.00033
I24 -0.00075 -0.00918 -0.00012

I12 moved by -0.01292 0.00762 0.00001
Fe1 -0.00041 0.00009 0.00064
Fe2 -0.00169 0.00304 -0.00080
Fe3 0.00079 -0.00046 -0.00040
Fe4 -0.00554 0.00763 0.00797
Ni1 -0.00948 0.00278 -0.00738
Ni2 0.00017 0.00006 0.00000
Ni3 -0.00003 -0.00010 0.00002
Ni4 0.00006 -0.00007 0.00007
Zn1 -0.00070 -0.00032 -0.00082
Zn2 -0.00082 -0.00028 0.00086
Zn3 -0.00070 0.00039 -0.00083
Zn4 -0.00083 0.00028 0.00085
I1 -0.00859 -0.00651 0.00027
I2 0.00054 -0.00046 0.00067
I3 -0.00267 -0.00014 0.00300
I4 0.00003 -0.00063 -0.00031
I5 -0.00019 -0.00002 0.00070
I6 -0.00042 -0.00009 0.00058
I7 0.00196 -0.00084 0.00121
I8 -0.00106 0.00000 -0.00161
I9 0.00215 -0.00053 -0.00063
I10 0.00247 0.00007 0.00061
I11 0.00028 0.00001 -0.00091
I12 0.04548 -0.02820 -0.00266
I13 -0.01884 0.01073 -0.00062
I14 -0.00384 -0.00097 0.00573
I15 -0.00146 -0.00006 0.00156
I16 0.00000 0.00062 -0.00048
I17 0.00019 0.00001 0.00117
I18 -0.00045 0.00009 0.00052
I19 -0.00179 0.00412 -0.00570
I20 -0.00170 0.00000 -0.00198
I21 0.00216 0.00052 -0.00062
I22 0.00252 -0.00007 0.00062
I23 0.00046 0.00000 -0.00069
I24 0.00195 0.00928 -0.00064

I12 moved by -0.00088 0.00000 0.01497
Fe1 -0.00014 0.00000 0.00022
Fe2 -0.00578 -0.00985 0.01302
Fe3 0.00018 0.00000 0.00297
Fe4 -0.00578 0.00985 0.01302
Ni1 0.00929 0.00000 0.01433
Ni2 -0.00002 0.00021 -0.00036
Ni3 0.00000 0.00000 -0.00026
Ni4 -0.00002 -0.00021 -0.00036
Zn1 -0.00087 -0.00067 -0.00123
Zn2 -0.00081 -0.00024 0.00023
Zn3 -0.00087 0.00067 -0.00123
Zn4 -0.00081 0.00024 0.00023
I1 -0.00225 0.00019 -0.00339
I2 0.00047 0.00000 -0.00136
I3 -0.00327 0.00000 0.00377
I4 0.00006 -0.00062 -0.00026
I5 -0.00020 0.00000 0.00081
I6 -0.00044 -0.00004 0.00080
I7 0.00373 0.00599 0.00818
I8 -0.00095 0.00000 -0.00129
I9 0.00227 -0.00049 -0.00037
I10 0.00226 -0.00010 0.00088
I11 0.00031 0.00000 -0.00084
I12 0.00601 0.00000 -0.05827
I13 -0.00225 -0.00019 -0.00339
I14 -0.00522 0.00000 0.00825
I15 -0.00155 0.00000 0.00134
I16 0.00006 0.00062 -0.00026
I17 0.00022 0.00000 0.00131
I18 -0.00044 0.00004 0.00080
I19 0.00373 -0.00599 0.00818
I20 -0.00159 0.00000 -0.00173
I21 0.00227 0.00049 -0.00037
I22 0.00226 0.00010 0.00088
I23 0.00039 0.00000 -0.00023
I24 -0.00027 0.00000 -0.00399

I12 moved by 0.00088 0.00000 -0.01497
Fe1 -0.00026 0.00000 0.00103
Fe2 0.00705 0.01135 -0.01375
Fe3 -0.00061 0.00000 -0.00374
Fe4 0.00705 -0.01135 -0.01375
Ni1 -0.00799 0.00000 -0.01492
Ni2 -0.00001 0.00014 0.00032
Ni3 0.00004 0.00000 0.00041
Ni4 -0.00001 -0.00014 0.00032
Zn1 -0.00061 0.00011 -0.00048
Zn2 -0.00078 -0.00029 0.00138
Zn3 -0.00061 -0.00011 -0.00048
Zn4 -0.00078 0.00029 0.00138
I1 0.00058 -0.00051 0.00245
I2 -0.00032 0.00000 0.00245
I3 -0.00038 0.00000 -0.00014
I4 0.00001 -0.00057 -0.00068
I5 -0.00012 0.00000 0.00045
I6 -0.00046 -0.00008 0.00039
I7 -0.00474 -0.00600 -0.00752
I8 -0.00117 0.00000 -0.00185
I9 0.00202 -0.00058 -0.00092
I10 0.00281 0.00024 0.00045
I11 0.00030 0.00000 -0.00096
I12 -0.00608 0.00000 0.05878
I13 0.00058 0.00051 0.00245
I14 0.00688 0.00000 -0.00718
I15 -0.00152 0.00000 0.00154
I16 0.00001 0.00057 -0.00068
I17 0.00021 0.00000 0.00106
I18 -0.00046 0.00008 0.00039
I19 -0.00474 0.00600 -0.00752
I20 -0.00179 0.00000 -0.00218
I21 0.00202 0.00058 -0.00092
I22 0.00281 -0.00024 0.00045
I23 0.00044 0.00000 -0.00071
I24 0.00066 0.00000 0.00269

I14 moved by 0.01292 -0.00762 -0.00001
Fe1 -0.00008 0.00001 0.00061
Fe2 0.00493 -0.00643 -0.00744
Fe3 0.01372 -0.00101 0.01152
Fe4 0.00177 -0.00322 0.00081
Ni1 -0.00001 0.00064 -0.00004
Ni2 -0.00006 0.00010 -0.00002
Ni3 0.00001 0.00009 0.00004
Ni4 -0.00013 -0.00016 -0.00010
Zn1 -0.00081 -0.00017 -0.00094
Zn2 -0.00078 -0.00028 0.00077
Zn3 -0.00067 0.00021 -0.00085
Zn4 -0.00081 0.00028 0.00076
I1 -0.00411 -0.00003 -0.00038
I2 -0.00111 -0.00883 -0.00010
I3 -0.00175 -0.00019 0.00187
I4 -0.00009 -0.00059 -0.00047
I5 -0.00006 -0.00006 0.00063
I6 -0.00047 -0.00005 0.00059
I7 0.00763 0.00713 0.00005
I8 -0.00105 0.00000 -0.00156
I9 0.00215 -0.00055 -0.00068
I10 0.00251 0.00012 0.00069
I11 0.00122 0.00000 0.00027
I12 0.00413 0.00067 -0.00529
I13 0.00043 -0.00431 0.00495
I14 -0.04806 0.02538 -0.00386
I15 -0.00155 0.00006 0.00139
I16 0.00061 -0.00034 -0.00188
I17 0.00021 0.00000 0.00120
I18 -0.00045 0.00006 0.00062
I19 0.01958 -0.01041 0.00019
I20 -0.00169 0.00000 -0.00193
I21 0.00216 0.00054 -0.00058
I22 0.00256 -0.00012 0.00068
I23 0.00033 0.00003 -0.00041
I24 -0.00021 0.00143 -0.00110

I14 moved by -0.01292 0.00762 0.00001
Fe1 -0.00035 0.00000 0.00064
Fe2 -0.00426 0.00805 0.00755
Fe3 -0.01325 0.00109 -0.01153
Fe4 -0.00085 0.00227 -0.00127
Ni1 0.00184 -0.00062 -0.00032
Ni2 0.00005 0.00025 -0.00002
Ni3 0.00002 -0.00010 0.00010
Ni4 0.00011 -0.00018 0.00007
Zn1 -0.00065 -0.00037 -0.00078
Zn2 -0.00081 -0.00025 0.00085
Zn3 -0.00080 0.00034 -0.00087
Zn4 -0.00077 0.00025 0.00086
I1 0.00273 -0.00032 -0.00077
I2 0.00127 0.00872 0.00135
I3 -0.00184 0.00020 0.00168
I4 0.00016 -0.00061 -0.00046
I5 -0.00026 0.00006 0.00065
I6 -0.00044 -0.00008 0.00060
I7 -0.00851 -0.00698 0.00088
I8 -0.00107 0.00000 -0.00159
I9 0.00215 -0.00052 -0.00061
I10 0.00256 0.00002 0.00063
I11 -0.00063 -0.00001 -0.00210
I12 -0.00418 -0.00061 0.00447
I13 -0.00216 0.00461 -0.00590
I14 0.04877 -0.02580 0.00355
I15 -0.00153 -0.00007 0.00151
I16 -0.00056 0.00153 0.00090
I17 0.00022 0.00000 0.00116
I18 -0.00046 0.00007 0.00056
I19 -0.02084 0.01027 0.00087
I20 -0.00170 0.00000 -0.00199
I21 0.00213 0.00053 -0.00071
I22 0.00251 -0.00001 0.00064
I23 0.00050 -0.00004 -0.00057
I24 0.00089 -0.00168 -0.00002

I14 moved by -0.00088 0.00000 0.01497
Fe1 -0.00055 0.00000 0.00037
Fe2 -0.00528 0.01104 0.01364
Fe3 0.01610 0.00000 0.01687
Fe4 -0.00528 -0.01104 0.01364
Ni1 0.00080 0.00000 0.00275
Ni2 0.00025 -0.00015 -0.00017
Ni3 -0.00001 0.00000 -0.00037
Ni4 0.00025 0.00015 -0.00017
Zn1 -0.00060 -0.00054 -0.00143
Zn2 -0.00090 -0.00028 0.00027
Zn3 -0.00060 0.00054 -0.00143
Zn4 -0.00090 0.00028 0.00027
I1 0.00197 0.00562 0.00658
I2 0.00044 0.00000 -0.00237
I3 -0.00202 0.00000 0.00231
I4 -0.00082 -0.00187 0.00151
I5 -0.00018 0.00000 0.00111
I6 -0.00049 -0.00004 0.00066
I7 -0.00133 0.00004 -0.00255
I8 -0.00095 0.00000 -0.00135
I9 0.00229 -0.00050 -0.00030
I10 0.00239 0.00003 0.00097
I11 0.00149 0.00000 0.00057
I12 -0.00672 0.00000 0.00730
I13 0.00197 -0.00562 0.00658
I14 -0.00065 0.00000 -0.06378
I15 -0.00164 0.00000 0.00150
I16 -0.00082 0.00187 0.00151
I17 0.00026 0.00000 0.00123
I18 -0.00049 0.00004 0.00066
I19 -0.00133 -0.00004 -0.00255
I20 -0.00158 0.00000 -0.00174
I21 0.00229 0.00050 -0.00030
I22 0.00239 -0.00003 0.00097
I23 0.00046 0.00000 -0.00059
I24 -0.00021 0.00000 -0.00217

I14 moved by 0.00088 0.00000 -0.01497
Fe1 0.00015 0.00000 0.00088
Fe2 0.00592 -0.00957 -0.01391
Fe3 -0.01587 0.00000 -0.01743
Fe4 0.00592 0.00957 -0.01391
Ni1 0.00101 0.00000 -0.00311
Ni2 -0.00028 0.00051 0.00013
Ni3 0.00004 0.00000 0.00052
Ni4 -0.00028 -0.00051 0.00013
Zn1 -0.00086 -0.00001 -0.00027
Zn2 -0.00069 -0.00025 0.00136
Zn3 -0.00086 0.00001 -0.00027
Zn4 -0.00069 0.00025 0.00136
I1 -0.00348 -0.00578 -0.00740
I2 -0.00029 0.00000 0.00367
I3 -0.00158 0.00000 0.00124
I4 0.00092 0.00073 -0.00254
I5 -0.00014 0.00000 0.00015
I6 -0.00042 -0.00009 0.00051
I7 0.00035 0.00014 0.00348
I8 -0.00117 0.00000 -0.00180
I9 0.00201 -0.00057 -0.00100
I10 0.00268 0.00010 0.00034
I11 -0.00093 0.00000 -0.00243
I12 0.00650 0.00000 -0.00799
I13 -0.00348 0.00578 -0.00740
I14 0.00186 0.00000 0.06386
I15 -0.00144 0.00000 0.00139
I16 0.00092 -0.00073 -0.00254
I17 0.00016 0.00000 0.00114
I18 -0.00042 0.00009 0.00051
I19 0.00035 -0.00014 0.00348
I20 -0.00181 0.00000 -0.00218
I21 0.00201 0.00057 -0.00100
I22 0.00268 -0.00010 0.00034
I23 0.00037 0.00000 -0.00037
I24 0.00081 0.00000 0.00103

I15 moved by 0.01292 -0.00762 -0.00001
Fe1 -0.00023 -0.00003 0.00079
Fe2 0.00067 0.00054 -0.00020
Fe3 -0.00042 -0.00008 -0.00011
Fe4 0.00086 -0.00063 -0.00014
Ni1 0.00066 0.00024 0.00000
Ni2 -0.00003 0.00015 0.00013
Ni3 0.00003 0.00003 0.00022
Ni4 0.00001 -0.00015 0.00012
Zn1 -0.00055 0.00000 -0.00181
Zn2 -0.00188 -0.00063 0.00264
Zn3 0.01348 -0.02650 -0.02248
Zn4 -0.00036 0.00039 0.00104
I1 -0.00055 -0.00125 0.00088
I2 0.00010 -0.00012 0.00069
I3 -0.00285 -0.01311 0.00179
I4 0.00003 -0.00060 -0.00053
I5 -0.00017 -0.00001 0.00057
I6 -0.00045 -0.00006 0.00052
I7 -0.00060 0.00015 0.00055
I8 -0.00110 -0.00001 -0.00186
I9 0.00273 -0.00153 0.00211
I10 0.01603 -0.00591 -0.00266
I11 0.00030 0.00000 -0.00098
I12 -0.00016 0.00006 -0.00073
I13 -0.00101 -0.00015 -0.00130
I14 0.00025 0.00003 0.00021
I15 -0.03426 0.04689 0.02619
I16 0.00003 0.00060 -0.00055
I17 0.00020 0.00000 0.00112
I18 -0.00045 0.00006 0.00049
I19 -0.00058 -0.00014 0.00053
I20 -0.00174 0.00000 -0.00214
I21 0.00198 -0.00109 -0.00274
I22 0.00799 0.00274 -0.00006
I23 0.00042 0.00000 -0.00059
I24 0.00161 0.00014 -0.00169

I15 moved by -0.01292 0.00762 0.00001
Fe1 -0.00024 0.00003 0.00045
Fe2 0.00030 0.00044 -0.00029
Fe3 0.00000 0.00008 -0.00066
Fe4 0.00011 -0.00034 -0.00035
Ni1 0.00115 -0.00024 -0.00036
Ni2 0.00005 0.00017 -0.00016
Ni3 -0.00003 -0.00003 -0.00008
Ni4 0.00001 -0.00017 -0.00014
Zn1 -0.00078 -0.00036 -0.00006
Zn2 0.00027 0.00011 -0.00104
Zn3 -0.01528 0.02864 0.02194
Zn4 -0.00123 0.00014 0.00060
I1 -0.00075 0.00111 -0.00212
I2 0.00010 0.00012 0.00118
I3 -0.00078 0.01309 0.00178
I4 0.00002 -0.00059 -0.00041
I5 -0.00016 0.00001 0.00073
I6 -0.00046 -0.00007 0.00065
I7 -0.00066 0.00018 0.00058
I8 -0.00102 0.00001 -0.00128
I9 0.00155 0.00048 -0.00339
I10 -0.01101 0.00608 0.00412
I11 0.00030 0.00000 -0.00083
I12 0.00000 -0.00006 -0.00071
I13 -0.00031 0.00032 0.00010
I14 0.00025 -0.00003 0.00036
I15 0.03148 -0.04874 -0.02442
I16 0.00002 0.00060 -0.00039
I17 0.00020 0.00000 0.00125
I18 -0.00046 0.00007 0.00068
I19 -0.00069 -0.00019 0.00060
I20 -0.00165 0.00000 -0.00178
I21 0.00232 0.00215 0.00145
I22 -0.00290 -0.00287 0.00138
I23 0.00042 0.00000 -0.00043
I24 -0.00020 -0.00013 0.00105

I15 moved by -0.00088 0.00000 0.01497
Fe1 -0.00014 0.00000 0.00018
Fe2 0.00027 0.00025 -0.00044
Fe3 -0.00018 0.00000 -0.00075
Fe4 0.00027 -0.00025 -0.00044
Ni1 0.00153 0.00000 -0.00049
Ni2 -0.00001 0.00021 -0.00041
Ni3 -0.00001 0.00000 -0.00030
Ni4 -0.00001 -0.00021 -0.00041
Zn1 -0.01397 -0.02431 0.02004
Zn2 -0.00221 -0.00022 0.00174
Zn3 -0.01397 0.02431 0.02004
Zn4 -0.00221 0.00022 0.00174
I1 -0.00016 -0.00203 0.00204
I2 0.00023 0.00000 0.00156
I3 -0.00175 0.00000 0.00041
I4 0.00001 -0.00060 -0.00026
I5 -0.00018 0.00000 0.00088
I6 -0.00045 -0.00008 0.00075
I7 -0.00071 0.00027 0.00069
I8 -0.00085 0.00000 -0.00192
I9 0.00280 -0.00470 0.00604
I10 0.00051 0.00158 0.00046
I11 0.00031 0.00000 -0.00074
I12 -0.00020 0.00000 -0.00086
I13 -0.00016 0.00203 0.00204
I14 0.00013 0.00000 0.00031
I15 0.03041 0.00000 -0.06017
I16 0.00001 0.00060 -0.00026
I17 0.00020 0.00000 0.00137
I18 -0.00045 0.00008 0.00075
I19 -0.00071 -0.00027 0.00069
I20 -0.00136 0.00000 -0.00232
I21 0.00280 0.00470 0.00604
I22 0.00051 -0.00158 0.00046
I23 0.00041 0.00000 -0.00030
I24 -0.00072 0.00000 0.00184

I15 moved by 0.00088 0.00000 -0.01497
Fe1 -0.00033 0.00000 0.00107
Fe2 0.00070 0.00073 -0.00006
Fe3 -0.00024 0.00000 -0.00002
Fe4 0.00070 -0.00073 -0.00006
Ni1 0.00026 0.00000 0.00013
Ni2 0.00004 0.00011 0.00039
Ni3 0.00002 0.00000 0.00044
Ni4 0.00004 -0.00011 0.00039
Zn1 0.01207 0.02276 -0.02155
Zn2 0.00062 -0.00031 -0.00009
Zn3 0.01207 -0.02276 -0.02155
Zn4 0.00062 0.00031 -0.00009
I1 -0.00114 0.00195 -0.00336
I2 -0.00002 0.00000 0.00034
I3 -0.00188 0.00000 0.00318
I4 0.00004 -0.00060 -0.00067
I5 -0.00014 0.00000 0.00042
I6 -0.00046 -0.00005 0.00041
I7 -0.00058 0.00007 0.00044
I8 -0.00128 0.00000 -0.00124
I9 0.00151 0.00355 -0.00714
I10 0.00455 -0.00145 0.00082
I11 0.00030 0.00000 -0.00108
I12 0.00003 0.00000 -0.00062
I13 -0.00114 -0.00195 -0.00336
I14 0.00032 0.00000 0.00023
I15 -0.03257 0.00000 0.06262
I16 0.00004 0.00060 -0.00067
I17 0.00021 0.00000 0.00101
I18 -0.00046 0.00005 0.00041
I19 -0.00058 -0.00007 0.00044
I20 -0.00203 0.00000 -0.00161
I21 0.00151 -0.00355 -0.00714
I22 0.00455 0.00145 0.00082
I23 0.00042 0.00000 -0.00071
I24 0.00224 0.00000 -0.00250

I17 moved by 0.01292 -0.00762 -0.00001
Fe1 -0.00119 0.00045 0.00068
Fe2 0.00050 0.00048 -0.00025
Fe3 -0.00022 0.00000 -0.00038
Fe4 0.00048 -0.00046 -0.00022
Ni1 0.00088 -0.00001 -0.00021
Ni2 0.00469 -0.00237 0.00002
Ni3 0.00912 -0.00269 -0.00639
Ni4 0.00670 -0.00667 0.00628
Zn1 -0.00068 -0.00030 -0.00084
Zn2 -0.00080 -0.00022 0.00087
Zn3 -0.00071 0.00029 -0.00087
Zn4 -0.00077 0.00013 0.00085
I1 -0.00068 -0.00010 -0.00057
I2 0.00023 -0.00006 0.00090
I3 -0.00181 -0.00001 0.00176
I4 0.00143 -0.00579 -0.00812
I5 -0.00143 -0.00881 -0.00022
I6 0.01687 -0.01026 0.00065
I7 -0.00063 0.00018 0.00057
I8 -0.00116 0.00007 -0.00151
I9 0.00217 -0.00053 -0.00068
I10 0.00254 0.00006 0.00067
I11 -0.00054 0.00036 -0.00085
I12 -0.00006 -0.00001 -0.00070
I13 -0.00070 0.00010 -0.00061
I14 0.00028 0.00000 0.00035
I15 -0.00155 0.00000 0.00146
I16 -0.00269 0.00204 -0.00034
I17 -0.04674 0.02564 -0.00039
I18 0.00704 0.00646 0.00172
I19 -0.00063 -0.00015 0.00052
I20 -0.00073 0.00019 -0.00053
I21 0.00223 0.00054 -0.00066
I22 0.00252 -0.00005 0.00069
I23 0.00537 0.00148 0.00673
I24 0.00067 0.00002 -0.00036

I17 moved by -0.01292 0.00762 0.00001
Fe1 0.00073 -0.00045 0.00054
Fe2 0.00047 0.00049 -0.00025
Fe3 -0.00021 0.00000 -0.00039
Fe4 0.00049 -0.00050 -0.00027
Ni1 0.00094 0.00001 -0.00015
Ni2 -0.00469 0.00267 -0.00005
Ni3 -0.01000 0.00269 0.00715
Ni4 -0.00626 0.00559 -0.00570
Zn1 -0.00074 -0.00027 -0.00089
Zn2 -0.00080 -0.00031 0.00076
Zn3 -0.00072 0.00028 -0.00087
Zn4 -0.00082 0.00040 0.00078
I1 -0.00065 -0.00006 -0.00064
I2 -0.00001 0.00006 0.00093
I3 -0.00181 0.00001 0.00179
I4 -0.00136 0.00461 0.00726
I5 0.00110 0.00883 0.00156
I6 -0.01777 0.01006 0.00057
I7 -0.00061 0.00015 0.00056
I8 -0.00096 -0.00008 -0.00164
I9 0.00213 -0.00054 -0.00060
I10 0.00255 0.00007 0.00065
I11 0.00113 -0.00038 -0.00093
I12 -0.00010 0.00001 -0.00071
I13 -0.00064 0.00006 -0.00060
I14 0.00029 0.00000 0.00027
I15 -0.00155 0.00000 0.00147
I16 0.00277 -0.00077 -0.00069
I17 0.04759 -0.02494 0.00143
I18 -0.00795 -0.00630 -0.00055
I19 -0.00061 -0.00017 0.00060
I20 -0.00267 -0.00020 -0.00343
I21 0.00207 0.00053 -0.00061
I22 0.00256 -0.00008 0.00063
I23 -0.00451 -0.00146 -0.00769
I24 0.00066 -0.00002 -0.00029

I17 moved by -0.00088 0.00000 0.01497
Fe1 -0.00033 0.00000 0.00318
Fe2 0.00054 0.00063 -0.00060
Fe3 -0.00023 0.00000 -0.00063
Fe4 0.00054 -0.00063 -0.00060
Ni1 0.00075 0.00000 -0.00052
Ni2 0.00356 0.00704 0.01334
Ni3 -0.00912 0.00000 0.01454
Ni4 0.00356 -0.00704 0.01334
Zn1 -0.00069 -0.00026 -0.00131
Zn2 -0.00073 0.00012 0.00052
Zn3 -0.00069 0.00026 -0.00131
Zn4 -0.00073 -0.00012 0.00052
I1 -0.00063 -0.00013 -0.00044
I2 0.00013 0.00000 0.00138
I3 -0.00190 0.00000 0.00198
I4 -0.00430 0.00728 0.00969
I5 -0.00097 0.00000 -0.00200
I6 -0.00082 0.00159 -0.00242
I7 -0.00063 0.00016 0.00060
I8 -0.00103 0.00000 -0.00170
I9 0.00238 -0.00069 -0.00050
I10 0.00244 0.00002 0.00089
I11 0.00034 0.00000 -0.00311
I12 -0.00008 0.00000 -0.00059
I13 -0.00063 0.00013 -0.00044
I14 0.00029 0.00000 0.00034
I15 -0.00163 0.00000 0.00163
I16 -0.00430 -0.00728 0.00969
I17 0.00243 0.00000 -0.06276
I18 -0.00082 -0.00159 -0.00242
I19 -0.00063 -0.00016 0.00060
I20 -0.00013 0.00000 0.00007
I21 0.00238 0.00069 -0.00050
I22 0.00244 -0.00002 0.00089
I23 0.00860 0.00000 0.00878
I24 0.00064 0.00000 -0.00014

I17 moved by 0.00088 0.00000 -0.01497
Fe1 -0.00013 0.00000 -0.00198
Fe2 0.00043 0.00034 0.00012
Fe3 -0.00019 0.00000 -0.00013
Fe4 0.00043 -0.00034 0.00012
Ni1 0.00106 0.00000 0.00017
Ni2 -0.00331 -0.00630 -0.01312
Ni3 0.00848 0.00000 -0.01404
Ni4 -0.00331 0.00630 -0.01312
Zn1 -0.00074 -0.00031 -0.00042
Zn2 -0.00087 -0.00067 0.00111
Zn3 -0.00074 0.00031 -0.00042
Zn4 -0.00087 0.00067 0.00111
I1 -0.00069 -0.00003 -0.00078
I2 0.00010 0.00000 0.00047
I3 -0.00172 0.00000 0.00157
I4 0.00425 -0.00830 -0.01040
I5 0.00064 0.00000 0.00336
I6 -0.00009 -0.00175 0.00363
I7 -0.00062 0.00016 0.00052
I8 -0.00108 0.00000 -0.00144
I9 0.00191 -0.00037 -0.00079
I10 0.00265 0.00011 0.00042
I11 0.00025 0.00000 0.00129
I12 -0.00010 0.00000 -0.00085
I13 -0.00069 0.00003 -0.00078
I14 0.00024 0.00000 0.00024
I15 -0.00147 0.00000 0.00129
I16 0.00425 0.00830 -0.01040
I17 -0.00175 0.00000 0.06363
I18 -0.00009 0.00175 0.00363
I19 -0.00062 -0.00016 0.00052
I20 -0.00332 0.00000 -0.00407
I21 0.00191 0.00037 -0.00079
I22 0.00265 -0.00011 0.00042
I23 -0.00756 0.00000 -0.00960
I24 0.00073 0.00000 -0.00049

I20 moved by 0.01292 -0.00762 -0.00001
Fe1 -0.00042 0.00020 0.00044
Fe2 0.00044 0.00048 -0.00044
Fe3 -0.00022 -0.00003 -0.00058
Fe4 0.00048 -0.00048 -0.00042
Ni1 0.00093 0.00003 -0.00036
Ni2 0.00040 -0.00005 -0.00011
Ni3 -0.00021 -0.00008 -0.00020
Ni4 0.00015 -0.00012 -0.00007
Zn1 -0.00178 -0.00064 -0.00266
Zn2 0.01390 -0.02748 0.02253
Zn3 -0.00024 0.00040 -0.00110
Zn4 -0.00054 0.00073 0.00194
I1 -0.00065 -0.00009 -0.00050
I2 0.00011 0.00000 0.00103
I3 -0.00186 -0.00001 0.00196
I4 0.00001 -0.00058 -0.00047
I5 -0.00027 0.00007 0.00067
I6 -0.00012 -0.00133 -0.00120
I7 -0.00063 0.00016 0.00065
I8 -0.00209 -0.01311 -0.00159
I9 0.01575 -0.00656 0.00249
I10 0.00236 -0.00164 0.00293
I11 0.00028 0.00003 -0.00082
I12 -0.00007 0.00000 -0.00063
I13 -0.00066 0.00008 -0.00052
I14 0.00028 0.00000 0.00039
I15 -0.00160 0.00000 0.00175
I16 0.00007 0.00062 -0.00045
I17 0.00118 0.00020 0.00264
I18 -0.00093 0.00003 0.00107
I19 -0.00063 -0.00017 0.00064
I20 -0.03526 0.04713 -0.02643
I21 0.00765 0.00338 0.00004
I22 0.00308 -0.00105 -0.00210
I23 0.00045 -0.00013 -0.00032
I24 0.00069 0.00000 -0.00021

I20 moved by -0.01292 0.00762 0.00001
Fe1 -0.00004 -0.00021 0.00079
Fe2 0.00053 0.00049 -0.00006
Fe3 -0.00021 0.00003 -0.00020
Fe4 0.00049 -0.00049 -0.00008
Ni1 0.00088 -0.00003 0.00000
Ni2 -0.00038 0.00036 0.00008
Ni3 0.00022 0.00008 0.00033
Ni4 -0.00013 -0.00020 0.00004
Zn1 0.00036 0.00008 0.00094
Zn2 -0.01591 0.02857 -0.02213
Zn3 -0.00117 0.00017 -0.00065
Zn4 -0.00095 0.00000 -0.00020
I1 -0.00066 -0.00007 -0.00072
I2 0.00009 0.00000 0.00085
I3 -0.00176 0.00001 0.00160
I4 0.00004 -0.00062 -0.00045
I5 -0.00006 -0.00007 0.00063
I6 -0.00079 0.00121 0.00240
I7 -0.00063 0.00017 0.00048
I8 -0.00004 0.01310 -0.00157
I9 -0.01150 0.00553 -0.00391
I10 0.00273 0.00176 -0.00159
I11 0.00033 -0.00003 -0.00099
I12 -0.00008 0.00000 -0.00082
I13 -0.00065 0.00007 -0.00069
I14 0.00024 0.00000 0.00018
I15 -0.00150 0.00001 0.00118
I16 -0.00002 0.00058 -0.00048
I17 -0.00075 -0.00019 -0.00023
I18 0.00003 0.00012 0.00007
I19 -0.00063 -0.00016 0.00049
I20 0.03221 -0.04903 0.02367
I21 -0.00334 -0.00231 -0.00131
I22 0.00198 0.00094 0.00343
I23 0.00039 0.00013 -0.00069
I24 0.00070 0.00000 -0.00040

I20 moved by -0.00088 0.00000 0.01497
Fe1 -0.00067 0.00000 0.00033
Fe2 0.00051 0.00045 -0.00071
Fe3 -0.00034 0.00000 -0.00085
Fe4 0.00051 -0.00045 -0.00071
Ni1 0.00089 0.00000 -0.00057
Ni2 0.00027 -0.00016 -0.00005
Ni3 -0.00007 0.00000 -0.00027
Ni4 0.00027 0.00016 -0.00005
Zn1 0.00075 -0.00030 0.00020
Zn2 0.01132 -0.02143 0.01955
Zn3 0.00075 0.00030 0.00020
Zn4 0.01132 0.02143 0.01955
I1 -0.00066 -0.00010 -0.00042
I2 0.00011 0.00000 0.00114
I3 -0.00214 0.00000 0.00139
I4 0.00002 -0.00066 -0.00039
I5 -0.00007 0.00000 0.00053
I6 -0.00144 0.00197 0.00363
I7 -0.00061 0.00016 0.00077
I8 -0.00101 0.00000 -0.00299
I9 0.00277 -0.00135 -0.00111
I10 0.00190 -0.00406 0.00736
I11 0.00036 0.00000 -0.00090
I12 -0.00006 0.00000 -0.00049
I13 -0.00066 0.00010 -0.00042
I14 0.00029 0.00000 0.00051
I15 -0.00176 0.00000 0.00109
I16 0.00002 0.00066 -0.00039
I17 0.00185 0.00000 0.00330
I18 -0.00144 -0.00197 0.00363
I19 -0.00061 -0.00016 0.00077
I20 -0.02807 0.00000 -0.05981
I21 0.00277 0.00135 -0.00111
I22 0.00190 0.00406 0.00736
I23 0.00033 0.00000 0.00000
I24 0.00072 0.00000 -0.00005

I20 moved by 0.00088 0.00000 -0.01497
Fe1 0.00019 0.00000 0.00091
Fe2 0.00046 0.00052 0.00021
Fe3 -0.00008 0.00000 0.00006
Fe4 0.00046 -0.00052 0.00021
Ni1 0.00092 0.00000 0.00021
Ni2 -0.00025 0.00046 0.00003
Ni3 0.00008 0.00000 0.00040
Ni4 -0.00025 -0.00046 0.00003
Zn1 -0.00217 -0.00028 -0.00196
Zn2 -0.01335 0.02167 -0.01803
Zn3 -0.00217 0.00028 -0.00196
Zn4 -0.01335 -0.02167 -0.01803
I1 -0.00064 -0.00006 -0.00078
I2 0.00010 0.00000 0.00075
I3 -0.00148 0.00000 0.00217
I4 0.00003 -0.00053 -0.00053
I5 -0.00026 0.00000 0.00078
I6 0.00049 -0.00203 -0.00237
I7 -0.00066 0.00017 0.00036
I8 -0.00111 0.00000 -0.00019
I9 0.00154 0.00028 -0.00012
I10 0.00319 0.00428 -0.00621
I11 0.00025 0.00000 -0.00092
I12 -0.00011 0.00000 -0.00096
I13 -0.00064 0.00006 -0.00078
I14 0.00020 0.00000 0.00005
I15 -0.00135 0.00000 0.00185
I16 0.00003 0.00053 -0.00053
I17 -0.00138 0.00000 -0.00084
I18 0.00049 0.00203 -0.00237
I19 -0.00066 -0.00017 0.00036
I20 0.02552 0.00000 0.05611
I21 0.00154 -0.00028 -0.00012
I22 0.00319 -0.00428 -0.00621
I23 0.00051 0.00000 -0.00101
I24 0.00069 0.00000 -0.00055

I23 moved by 0.01292 -0.00762 -0.00001
Fe1 0.01432 -0.00088 -0.01114
Fe2 0.00047 0.00046 -0.00026
Fe3 -0.00021 0.00002 -0.00036
Fe4 0.00046 -0.00046 -0.00024
Ni1 0.00069 0.00015 -0.00015
Ni2 0.00523 -0.00402 0.00419
Ni3 -0.00080 0.00067 0.00010
Ni4 0.00415 -0.00322 -0.00065
Zn1 -0.00074 -0.00028 -0.00086
Zn2 -0.00080 -0.00022 0.00089
Zn3 -0.00072 0.00028 -0.00087
Zn4 -0.00071 0.00024 0.00083
I1 -0.00068 -0.00009 -0.00058
I2 0.00104 0.00002 0.00187
I3 -0.00181 0.00000 0.00178
I4 0.01825 -0.01128 -0.00065
I5 -0.00025 0.00011 0.00068
I6 0.00033 -0.00489 -0.00579
I7 -0.00018 -0.00068 -0.00048
I8 -0.00109 0.00002 -0.00154
I9 0.00219 -0.00056 -0.00064
I10 0.00253 0.00006 0.00068
I11 -0.00099 -0.00878 -0.00163
I12 -0.00011 0.00000 -0.00068
I13 -0.00070 0.00012 -0.00054
I14 0.00026 0.00004 0.00039
I15 -0.00155 0.00000 0.00146
I16 0.00805 0.00721 0.00014
I17 0.00514 0.00147 0.00840
I18 -0.00286 0.00134 0.00064
I19 -0.00068 -0.00016 0.00059
I20 -0.00167 -0.00013 -0.00204
I21 0.00216 0.00056 -0.00064
I22 0.00254 -0.00007 0.00062
I23 -0.05188 0.02297 0.00685
I24 0.00062 -0.00002 -0.00038

I23 moved by -0.01292 0.00762 0.00001
Fe1 -0.01388 0.00098 0.01164
Fe2 0.00049 0.00051 -0.00023
Fe3 -0.00022 -0.00002 -0.00042
Fe4 0.00050 -0.00051 -0.00026
Ni1 0.00112 -0.00017 -0.00021
Ni2 -0.00562 0.00504 -0.00478
Ni3 0.00082 -0.00067 0.00005
Ni4 -0.00414 0.00291 0.00061
Zn1 -0.00070 -0.00029 -0.00087
Zn2 -0.00080 -0.00031 0.00074
Zn3 -0.00072 0.00029 -0.00086
Zn4 -0.00088 0.00029 0.00079
I1 -0.00070 -0.00010 -0.00057
I2 -0.00081 -0.00002 -0.00014
I3 -0.00181 0.00000 0.00177
I4 -0.01825 0.01015 -0.00033
I5 -0.00007 -0.00012 0.00064
I6 -0.00125 0.00472 0.00688
I7 -0.00101 0.00099 0.00157
I8 -0.00103 -0.00003 -0.00161
I9 0.00211 -0.00050 -0.00064
I10 0.00254 0.00007 0.00064
I11 0.00159 0.00877 -0.00019
I12 -0.00003 0.00000 -0.00061
I13 -0.00068 0.00007 -0.00061
I14 0.00046 -0.00004 0.00034
I15 -0.00155 0.00000 0.00146
I16 -0.00800 -0.00605 -0.00108
I17 -0.00475 -0.00150 -0.00609
I18 0.00194 -0.00126 0.00060
I19 -0.00050 -0.00011 0.00046
I20 -0.00172 0.00013 -0.00189
I21 0.00214 0.00051 -0.00064
I22 0.00254 -0.00006 0.00070
I23 0.05231 -0.02371 -0.00646
I24 0.00055 0.00002 -0.00039

I23 moved by -0.00088 0.00000 0.01497
Fe1 -0.01739 0.00000 0.01761
Fe2 0.00043 0.00057 -0.00048
Fe3 -0.00014 0.00000 -0.00064
Fe4 0.00043 -0.00057 -0.00048
Ni1 0.00094 0.00000 -0.00065
Ni2 0.00291 -0.00604 0.01268
Ni3 0.00031 0.00000 0.00249
Ni4 0.00291 0.00604 0.01268
Zn1 -0.00060 -0.00028 -0.00135
Zn2 -0.00097 0.00001 0.00026
Zn3 -0.00060 0.00028 -0.00135
Zn4 -0.00097 -0.00001 0.00026
I1 -0.00080 -0.00028 -0.00037
I2 0.00153 0.00000 0.00238
I3 -0.00191 0.00000 0.00196
I4 -0.00035 0.00092 -0.00327
I5 -0.00012 0.00000 -0.00088
I6 -0.00361 0.00698 0.00880
I7 -0.00130 0.00150 0.00213
I8 -0.00095 0.00000 -0.00152
I9 0.00227 -0.00057 -0.00036
I10 0.00241 0.00003 0.00099
I11 -0.00060 0.00000 -0.00334
I12 0.00014 0.00000 -0.00042
I13 -0.00080 0.00028 -0.00037
I14 0.00041 0.00000 0.00023
I15 -0.00164 0.00000 0.00166
I16 -0.00035 -0.00092 -0.00327
I17 0.00814 0.00000 0.01027
I18 -0.00361 -0.00698 0.00880
I19 -0.00130 -0.00150 0.00213
I20 -0.00148 0.00000 -0.00144
I21 0.00227 0.00057 -0.00036
I22 0.00241 -0.00003 0.00099
I23 0.01141 0.00000 -0.06544
I24 0.00057 0.00000 -0.00031

I23 moved by 0.00088 0.00000 -0.01497
Fe1 0.01780 0.00000 -0.01672
Fe2 0.00054 0.00041 -0.00002
Fe3 -0.00028 0.00000 -0.00015
Fe4 0.00054 -0.00041 -0.00002
Ni1 0.00088 0.00000 0.00028
Ni2 -0.00313 0.00678 -0.01295
Ni3 -0.00030 0.00000 -0.00234
Ni4 -0.00313 -0.00678 -0.01295
Zn1 -0.00082 -0.00029 -0.00040
Zn2 -0.00064 -0.00054 0.00135
Zn3 -0.00082 0.00029 -0.00040
Zn4 -0.00064 0.00054 0.00135
I1 -0.00052 0.00011 -0.00084
I2 -0.00125 0.00000 -0.00045
I3 -0.00172 0.00000 0.00160
I4 0.00041 -0.00210 0.00231
I5 -0.00021 0.00000 0.00218
I6 0.00278 -0.00727 -0.00783
I7 0.00002 -0.00112 -0.00094
I8 -0.00117 0.00000 -0.00162
I9 0.00203 -0.00049 -0.00090
I10 0.00266 0.00010 0.00034
I11 0.00120 0.00000 0.00150
I12 -0.00030 0.00000 -0.00101
I13 -0.00052 -0.00011 -0.00084
I14 0.00011 0.00000 0.00035
I15 -0.00146 0.00000 0.00127
I16 0.00041 0.00210 0.00231
I17 -0.00793 0.00000 -0.00810
I18 0.00278 0.00727 -0.00783
I19 0.00002 0.00112 -0.00094
I20 -0.00191 0.00000 -0.00248
I21 0.00203 0.00049 -0.00090
I22 0.00266 -0.00010 0.00034
I23 -0.01096 0.00000 0.06572
I24 0.00081 0.00000 -0.00031

I24 moved by 0.01292 -0.00762 -0.00001
Fe1 -0.00027 0.00014 0.00065
Fe2 0.00491 -0.00638 -0.00749
Fe3 0.01230 -0.00108 0.01040
Fe4 0.00182 -0.00313 0.00079
Ni1 -0.00001 0.00060 -0.00005
Ni2 0.00007 0.00004 -0.00010
Ni3 0.00013 -0.00019 0.00002
Ni4 -0.00011 -0.00003 0.00001
Zn1 -0.00063 -0.00039 -0.00094
Zn2 -0.00080 -0.00028 0.00077
Zn3 -0.00071 0.00031 -0.00099
Zn4 -0.00079 0.00027 0.00076
I1 0.01981 -0.01063 -0.00100
I2 0.00410 0.00058 -0.00410
I3 -0.00194 0.00013 0.00168
I4 0.00002 -0.00057 -0.00038
I5 -0.00015 -0.00002 0.00069
I6 -0.00044 -0.00009 0.00065
I7 0.00085 -0.00429 0.00566
I8 -0.00105 0.00000 -0.00155
I9 0.00215 -0.00052 -0.00060
I10 0.00257 0.00006 0.00072
I11 0.00026 0.00001 -0.00075
I12 -0.00133 -0.00888 -0.00102
I13 0.00727 0.00724 -0.00106
I14 0.00005 0.00167 -0.00007
I15 -0.00063 0.00009 0.00022
I16 -0.00004 0.00067 -0.00063
I17 0.00022 0.00003 0.00115
I18 -0.00049 0.00009 0.00056
I19 -0.00386 -0.00002 0.00074
I20 -0.00169 -0.00001 -0.00193
I21 0.00214 0.00053 -0.00064
I22 0.00260 -0.00006 0.00072
I23 0.00044 -0.00002 -0.00055
I24 -0.04676 0.02415 -0.00232

I24 moved by -0.01292 0.00762 0.00001
Fe1 -0.00015 -0.00013 0.00060
Fe2 -0.00368 0.00671 0.00640
Fe3 -0.01361 0.00101 -0.01192
Fe4 -0.00085 0.00215 -0.00134
Ni1 0.00181 -0.00062 -0.00029
Ni2 -0.00008 0.00030 0.00006
Ni3 -0.00010 0.00018 0.00013
Ni4 0.00009 -0.00031 -0.00004
Zn1 -0.00082 -0.00015 -0.00077
Zn2 -0.00079 -0.00025 0.00085
Zn3 -0.00076 0.00024 -0.00073
Zn4 -0.00080 0.00026 0.00086
I1 -0.02114 0.01026 -0.00011
I2 -0.00394 -0.00064 0.00527
I3 -0.00166 -0.00012 0.00187
I4 0.00004 -0.00063 -0.00056
I5 -0.00018 0.00002 0.00059
I6 -0.00046 -0.00004 0.00053
I7 -0.00171 0.00448 -0.00479
I8 -0.00107 0.00000 -0.00159
I9 0.00215 -0.00055 -0.00068
I10 0.00250 0.00008 0.00060
I11 0.00034 0.00000 -0.00105
I12 0.00129 0.00898 0.00017
I13 -0.00897 -0.00691 0.00006
I14 0.00118 -0.00145 0.00122
I15 -0.00247 -0.00011 0.00271
I16 0.00010 0.00054 -0.00032
I17 0.00021 -0.00003 0.00121
I18 -0.00042 0.00004 0.00062
I19 0.00269 -0.00008 0.00032
I20 -0.00170 0.00000 -0.00199
I21 0.00215 0.00054 -0.00065
I22 0.00247 -0.00008 0.00060
I23 0.00039 0.00002 -0.00043
I24 0.04791 -0.02370 0.00260

I24 moved by -0.00088 0.00000 0.01497
Fe1 -0.00026 0.00000 0.00023
Fe2 -0.00457 0.01010 0.01333
Fe3 0.01487 0.00000 0.01652
Fe4 -0.00457 -0.01010 0.01333
Ni1 0.00080 0.00000 0.00282
Ni2 0.00005 0.00015 -0.00035
Ni3 -0.00004 0.00000 -0.00033
Ni4 0.00005 -0.00015 -0.00035
Zn1 -0.00078 0.00015 -0.00129
Zn2 -0.00084 -0.00029 0.00023
Zn3 -0.00078 -0.00015 -0.00129
Zn4 -0.00084 0.00029 0.00023
I1 -0.00165 -0.00025 -0.00361
I2 -0.00649 0.00000 0.00818
I3 -0.00186 0.00000 0.00171
I4 0.00004 -0.00054 -0.00025
I5 -0.00016 0.00000 0.00080
I6 -0.00044 -0.00010 0.00078
I7 0.00211 -0.00543 0.00710
I8 -0.00096 0.00000 -0.00135
I9 0.00228 -0.00058 -0.00034
I10 0.00226 0.00023 0.00092
I11 0.00025 0.00000 -0.00069
I12 0.00044 0.00000 -0.00373
I13 -0.00165 0.00025 -0.00361
I14 0.00017 0.00000 -0.00105
I15 -0.00321 0.00000 0.00363
I16 0.00004 0.00054 -0.00025
I17 0.00017 0.00000 0.00137
I18 -0.00044 0.00010 0.00078
I19 0.00211 0.00543 0.00710
I20 -0.00158 0.00000 -0.00169
I21 0.00228 0.00058 -0.00034
I22 0.00226 -0.00023 0.00092
I23 0.00041 0.00000 -0.00043
I24 0.00051 0.00000 -0.05899

I24 moved by 0.00088 0.00000 -0.01497
Fe1 -0.00016 0.00000 0.00101
Fe2 0.00582 -0.00964 -0.01408
Fe3 -0.01595 0.00000 -0.01752
Fe4 0.00582 0.00964 -0.01408
Ni1 0.00102 0.00000 -0.00316
Ni2 -0.00007 0.00020 0.00031
Ni3 0.00007 0.00000 0.00047
Ni4 -0.00007 -0.00020 0.00031
Zn1 -0.00069 -0.00069 -0.00042
Zn2 -0.00075 -0.00024 0.00137
Zn3 -0.00069 0.00069 -0.00042
Zn4 -0.00075 0.00024 0.00137
I1 0.00006 -0.00006 0.00261
I2 0.00683 0.00000 -0.00708
I3 -0.00173 0.00000 0.00184
I4 0.00003 -0.00065 -0.00067
I5 -0.00017 0.00000 0.00049
I6 -0.00047 -0.00002 0.00039
I7 -0.00318 0.00574 -0.00636
I8 -0.00116 0.00000 -0.00180
I9 0.00202 -0.00049 -0.00094
I10 0.00280 -0.00010 0.00042
I11 0.00036 0.00000 -0.00112
I12 -0.00048 0.00000 0.00278
I13 0.00006 0.00006 0.00261
I14 0.00104 0.00000 0.00216
I15 0.00006 0.00000 -0.00065
I16 0.00003 0.00065 -0.00067
I17 0.00024 0.00000 0.00102
I18 -0.00047 0.00002 0.00039
I19 -0.00318 -0.00574 -0.00636
I20 -0.00181 0.00000 -0.00222
I21 0.00202 0.00049 -0.00094
I22 0.00280 0.00010 0.00042
I23 0.00044 0.00000 -0.00054
I24 0.00025 0.00000 0.05909
```

### The modes' shifts

Each relaxed mode's eigenvector was applied to the two cells' dynamical matrices, which gives its frequency in each to first order and keeps the modes paired. The bulk modulus from the two cells is 0.2875/0.02400 = 12.0 GPa. For the highest mode the slope is (210.99 − 209.13)/0.2875 = 6.50 cm⁻¹ per GPa, and its Grüneisen parameter, the modulus times the slope over the frequency, is 12.0 × 6.50/210.1 = 0.37. An error bar is half the difference between the slopes from squeezing and from stretching, so it holds both the noise and the curvature.

| cm⁻¹ | Symmetry | Squeezed | Stretched | Slope (cm⁻¹ per GPa) | Grüneisen parameter | Kinetic energy and motion |
| --- | --- | --- | --- | --- | --- | --- |
| 10.06 | A′ | 10.87 | 9.33 | 5.38 ± 0.14 | 6.41 | I 80% |
| 13.45 | A′ | 14.14 | 12.80 | 4.66 ± 0.03 | 4.15 | I 81% |
| 14.24 | A″ | 15.06 | 13.49 | 5.47 ± 0.11 | 4.60 | I 81% |
| 14.70 | A″ | 15.48 | 14.02 | 5.06 ± 0.20 | 4.12 | I 81% |
| 25.15 | A′ | 26.40 | 24.08 | 8.09 ± 0.42 | 3.86 | I 82% |
| 25.45 | A′ | 27.34 | 23.72 | 12.60 ± 0.25 | 5.93 | I 79% |
| 32.53 | A″ | 33.27 | 31.84 | 4.97 ± 0.03 | 1.83 | I 86% |
| 37.62 | A″ | 38.25 | 37.09 | 4.02 ± 0.26 | 1.28 | I 75%, Zn 25% |
| 41.55 | A′ | 42.52 | 40.71 | 6.30 ± 0.29 | 1.82 | I 86% |
| 41.66 | A′ | 42.32 | 41.08 | 4.32 ± 0.22 | 1.24 | I 88% |
| 43.69 | A′ | 44.37 | 43.07 | 4.50 ± 0.13 | 1.23 | I 98% |
| 44.09 | A′ | 44.83 | 43.42 | 4.87 ± 0.14 | 1.32 | I 98% |
| 46.19 | A″ | 46.37 | 46.10 | 0.91 ± 0.26 | 0.24 | I 66%, Zn 34% |
| 46.28 | A″ | 46.47 | 46.20 | 0.95 ± 0.33 | 0.25 | I 66%, Zn 34% |
| 46.84 | A″ | 47.57 | 46.21 | 4.71 ± 0.20 | 1.20 | I 79%, Zn 21% |
| 53.21 | A″ | 52.33 | 53.67 | -4.65 ± 1.36 | -1.05 | I 99% |
| 58.87 | A″ | 59.02 | 58.76 | 0.90 ± 0.14 | 0.18 | I 70%, Zn 30% |
| 58.90 | A″ | 59.05 | 58.80 | 0.89 ± 0.13 | 0.18 | I 70%, Zn 30% |
| 61.96 | A″ | 62.10 | 61.45 | 2.27 ± 1.36 | 0.44 | I 99% |
| 63.06 | A′ | 63.52 | 62.67 | 2.98 ± 0.15 | 0.57 | I 87% |
| 63.26 | A′ | 63.76 | 62.83 | 3.24 ± 0.15 | 0.61 | I 86% |
| 63.60 | A′ | 64.01 | 63.42 | 2.06 ± 0.71 | 0.39 | I 93% |
| 64.68 | A′ | 64.86 | 64.46 | 1.39 ± 0.20 | 0.26 | I 81% |
| 65.12 | A″ | 65.21 | 64.88 | 1.14 ± 0.52 | 0.21 | I 82% |
| 65.40 | A′ | 65.49 | 64.95 | 1.86 ± 1.28 | 0.34 | I 96% |
| 65.56 | A″ | 65.90 | 64.94 | 3.34 ± 1.10 | 0.61 | I 96% |
| 66.79 | A″ | 67.09 | 66.45 | 2.25 ± 0.23 | 0.40 | I 77%, Fe 22% |
| 67.06 | A′ | 67.40 | 66.69 | 2.45 ± 0.19 | 0.44 | I 87% |
| 67.36 | A″ | 67.83 | 66.83 | 3.47 ± 0.33 | 0.62 | I 94% |
| 67.45 | A′ | 67.92 | 67.02 | 3.12 ± 0.03 | 0.55 | I 82% |
| 67.92 | A′ | 68.41 | 67.50 | 3.16 ± 0.19 | 0.56 | I 88% |
| 68.16 | A″ | 68.32 | 67.96 | 1.24 ± 0.16 | 0.22 | I 79%, Fe 20% |
| 69.18 | A′ | 69.74 | 68.70 | 3.61 ± 0.19 | 0.63 | I 78% |
| 69.37 | A′ | 69.69 | 69.00 | 2.41 ± 0.23 | 0.42 | I 80% |
| 69.90 | A″ | 70.07 | 69.74 | 1.15 ± 0.03 | 0.20 | I 84%, Ni 15% |
| 70.33 | A′ | 71.03 | 69.68 | 4.71 ± 0.02 | 0.80 | I 94% |
| 70.66 | A″ | 70.86 | 69.78 | 3.74 ± 2.45 | 0.63 | I 97% |
| 71.68 | A″ | 72.06 | 71.28 | 2.71 ± 0.14 | 0.45 | I 82% |
| 71.84 | A′ | 72.25 | 71.46 | 2.74 ± 0.07 | 0.46 | I 77% |
| 73.19 | A″ | 73.58 | 72.50 | 3.76 ± 1.16 | 0.61 | I 94% |
| 73.31 | A′ | 73.80 | 72.87 | 3.23 ± 0.11 | 0.53 | I 81%, Ni 16% |
| 73.96 | A″ | 74.25 | 73.63 | 2.15 ± 0.25 | 0.35 | I 84% |
| 75.89 | A′ | 76.45 | 75.40 | 3.64 ± 0.14 | 0.58 | I 82%, Zn 18% |
| 78.16 | A′ | 78.93 | 77.38 | 5.37 ± 0.16 | 0.82 | I 98% |
| 79.16 | A″ | 80.46 | 78.79 | 5.83 ± 3.10 | 0.88 | I 99% |
| 80.24 | A′ | 81.28 | 79.43 | 6.42 ± 0.61 | 0.96 | I 99% |
| 82.80 | A″ | 83.69 | 82.01 | 5.83 ± 0.20 | 0.84 | I 99% |
| 84.16 | A′ | 84.82 | 83.40 | 4.93 ± 0.47 | 0.70 | I 99% |
| 84.83 | A′ | 85.64 | 84.06 | 5.50 ± 0.04 | 0.78 | I 91% |
| 85.02 | A′ | 85.84 | 84.22 | 5.60 ± 0.08 | 0.79 | I 92% |
| 86.63 | A′ | 87.26 | 85.57 | 5.88 ± 1.67 | 0.81 | I 99% |
| 94.46 | A′ | 94.78 | 94.16 | 2.15 ± 0.01 | 0.27 | I 73%, Fe 24% |
| 97.56 | A′ | 97.87 | 97.28 | 2.02 ± 0.03 | 0.25 | I 72%, Fe 17% |
| 98.09 | A″ | 98.41 | 97.77 | 2.23 ± 0.01 | 0.27 | I 75%, Fe 23% |
| 103.18 | A′ | 103.56 | 102.83 | 2.54 ± 0.03 | 0.29 | I 78% |
| 105.95 | A″ | 106.27 | 105.64 | 2.18 ± 0.01 | 0.25 | I 83% |
| 106.80 | A′ | 107.18 | 106.46 | 2.48 ± 0.05 | 0.28 | I 78% |
| 114.44 | A′ | 114.70 | 113.68 | 3.57 ± 1.81 | 0.37 | I 100% |
| 116.96 | A″ | 117.08 | 116.10 | 3.39 ± 2.68 | 0.35 | I 96% |
| 117.05 | A′ | 118.02 | 116.08 | 6.75 ± 0.15 | 0.69 | I 100% |
| 117.59 | A′ | 118.44 | 116.81 | 5.69 ± 0.08 | 0.58 | I 100% |
| 118.51 | A′ | 119.15 | 117.93 | 4.24 ± 0.07 | 0.43 | I 100% |
| 118.52 | A″ | 119.55 | 117.46 | 7.29 ± 0.31 | 0.74 | Ni 76%, I 24%; stretches Ni–I |
| 120.37 | A′ | 121.08 | 119.81 | 4.42 ± 0.40 | 0.44 | I 99% |
| 120.99 | A″ | 121.45 | 120.36 | 3.79 ± 0.71 | 0.38 | I 99% |
| 121.03 | A′ | 121.96 | 120.15 | 6.28 ± 0.01 | 0.62 | I 100% |
| 123.30 | A′ | 123.85 | 122.77 | 3.75 ± 0.07 | 0.36 | I 100% |
| 127.72 | A″ | 128.80 | 126.63 | 7.54 ± 0.21 | 0.71 | Ni 79%, I 20%; stretches Ni–I |
| 128.15 | A″ | 129.19 | 127.12 | 7.20 ± 0.15 | 0.67 | Fe 73%, I 26% |
| 128.57 | A′ | 129.50 | 127.65 | 6.45 ± 0.17 | 0.60 | Fe 71%, I 23% |
| 130.91 | A′ | 131.72 | 130.10 | 5.64 ± 0.18 | 0.52 | Ni 71%, I 22%; stretches Ni–I |
| 131.16 | A′ | 131.77 | 130.51 | 4.39 ± 0.30 | 0.40 | I 95% |
| 131.76 | A″ | 132.33 | 131.17 | 4.04 ± 0.21 | 0.37 | I 95% |
| 131.82 | A″ | 132.39 | 131.22 | 4.06 ± 0.24 | 0.37 | I 95% |
| 132.06 | A′ | 132.84 | 131.27 | 5.46 ± 0.19 | 0.50 | Ni 45%, Fe 29%, I 26%; stretches Ni–I |
| 133.35 | A″ | 134.67 | 132.02 | 9.19 ± 0.24 | 0.83 | Ni 55%, Fe 24%, I 21%; stretches Ni–I |
| 134.49 | A′ | 135.30 | 133.68 | 5.64 ± 0.15 | 0.50 | Ni 54%, I 31%; stretches Ni–I |
| 134.78 | A′ | 135.78 | 133.78 | 6.99 ± 0.17 | 0.62 | Ni 38%, I 34%, Fe 28%; stretches Ni–I |
| 135.20 | A′ | 136.37 | 134.02 | 8.16 ± 0.22 | 0.72 | I 34%, Ni 33%, Fe 33%; stretches Ni–I |
| 137.04 | A″ | 138.26 | 135.82 | 8.48 ± 0.23 | 0.74 | Ni 64%, I 20%, Fe 16%; stretches Ni–I |
| 138.20 | A″ | 139.11 | 137.28 | 6.38 ± 0.19 | 0.55 | Fe 63%, I 31% |
| 140.56 | A″ | 141.89 | 139.23 | 9.23 ± 0.26 | 0.79 | Fe 63%, I 27% |
| 140.81 | A′ | 142.04 | 139.57 | 8.60 ± 0.24 | 0.73 | Ni 63%, I 25%; stretches Ni–I |
| 141.97 | A′ | 143.05 | 140.88 | 7.55 ± 0.24 | 0.64 | Fe 43%, I 37%, Ni 21% |
| 142.25 | A″ | 143.59 | 140.91 | 9.34 ± 0.24 | 0.79 | Ni 42%, Fe 35%, I 23%; stretches Ni–I |
| 153.53 | A″ | 154.60 | 152.34 | 7.87 ± 0.60 | 0.61 | Zn 61%, I 39%; stretches Zn–I |
| 154.17 | A″ | 155.35 | 152.89 | 8.54 ± 0.61 | 0.66 | Zn 60%, I 40%; stretches Zn–I |
| 168.07 | A″ | 168.60 | 167.33 | 4.44 ± 0.82 | 0.32 | Zn 58%, I 42%; stretches Zn–I |
| 168.17 | A″ | 168.72 | 167.42 | 4.51 ± 0.79 | 0.32 | Zn 58%, I 42%; stretches Zn–I |
| 172.37 | A′ | 172.90 | 171.83 | 3.73 ± 0.15 | 0.26 | Ni 77%; stretches Ni–I |
| 175.54 | A′ | 176.87 | 173.95 | 10.16 ± 1.17 | 0.69 | Zn 64%, I 31%; stretches Zn–I |
| 176.05 | A′ | 177.01 | 174.93 | 7.24 ± 0.69 | 0.49 | Zn 62%, I 26%; stretches Zn–I |
| 176.21 | A′ | 177.06 | 175.27 | 6.24 ± 0.52 | 0.42 | Zn 54%, I 23%; stretches Zn–I |
| 178.37 | A′ | 179.01 | 177.67 | 4.68 ± 0.34 | 0.31 | Ni 35%, Fe 29%, Zn 19%; stretches Ni–I |
| 179.20 | A′ | 179.77 | 178.63 | 3.96 ± 0.16 | 0.27 | Fe 51%, Ni 28%; stretches Ni–I |
| 181.57 | A″ | 182.50 | 180.64 | 6.49 ± 0.19 | 0.43 | Ni 60%, Fe 28%; stretches Ni–I |
| 182.87 | A′ | 183.36 | 182.23 | 3.95 ± 0.63 | 0.26 | Zn 42%, Fe 24%, I 22%; stretches Zn–I |
| 185.11 | A′ | 185.57 | 184.64 | 3.25 ± 0.15 | 0.21 | Fe 67%, I 15% |
| 187.88 | A′ | 187.32 | 188.39 | -3.69 ± 0.09 | -0.24 | Zn 70%, I 27%; stretches Zn–I |
| 188.72 | A′ | 189.51 | 187.83 | 5.86 ± 0.51 | 0.37 | Ni 35%, Zn 24%, I 21%; stretches Ni–I |
| 188.75 | A″ | 189.68 | 187.82 | 6.47 ± 0.18 | 0.41 | Fe 68%, Ni 17% |
| 194.34 | A″ | 195.67 | 192.86 | 9.76 ± 0.75 | 0.60 | Zn 72%, I 27%; stretches Zn–I |
| 194.46 | A″ | 195.81 | 192.97 | 9.90 ± 0.75 | 0.61 | Zn 72%, I 27%; stretches Zn–I |
| 197.37 | A′ | 198.01 | 196.73 | 4.43 ± 0.14 | 0.27 | Fe 61%, I 19%, Ni 16% |
| 210.05 | A′ | 210.99 | 209.13 | 6.50 ± 0.12 | 0.37 | Zn 71%, I 23%; stretches Zn–I |

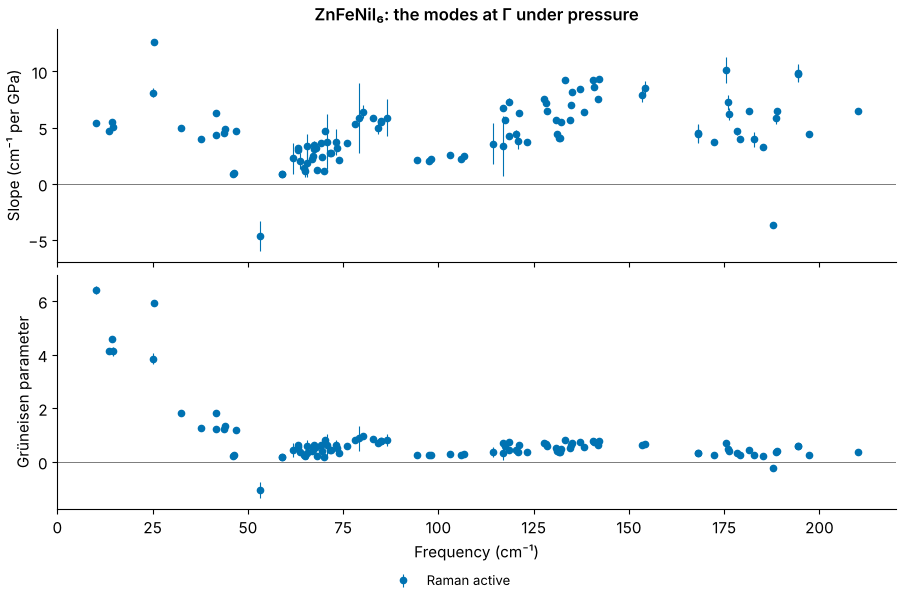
The slope with pressure (top) and the Grüneisen parameter (bottom) of each mode at Γ of ordering F3-7 (Cm). An error bar is half the difference between the slopes from squeezing and from stretching.

The error bars are numerical, and rounded up. They leave out the functional's own error, which is usually the larger, and all effects of temperature.

```
Our DFT code, r²SCAN+rVV10+U with spin, the forces in the squeezed cell: 36 atoms (P1 at rest), 4×4×2 k-points, 500 eV, 32 s (median of 217 runs) on one NVIDIA GB200 GPU
Our DFT code, r²SCAN+rVV10+U with spin, the forces in the stretched cell: 36 atoms (P1 at rest), 4×4×2 k-points, 500 eV, 42 s (median of 217 runs) on one NVIDIA GB200 GPU
```

## Photoelasticity: polymorph F3 of ZnFeNiI6

### Ordering F3-15 (P1)

It stands for 76% of the polymorph at 300 K. Its modes are its own, so what follows isn't averaged with other orderings.

The modes are from r²SCAN+rVV10 with a Hubbard U of 3.44 eV on Fe and 4.02 eV on Ni, and the response to a field from HSE06, in our DFT code. The log of the vibrations tells of the spins and the U.

A strain changes the refractive indices. The photoelastic tensor p is the slope of the inverse of ε∞ against the strain.

The relaxed cell was strained in each of the six ways, in both senses, with the atoms held at their fractional places. The stress in GPa, positive in tension, and the forces in eV/Å are from r²SCAN+rVV10 with a Hubbard U of 3.44 eV on Fe and 4.02 eV on Ni on a mesh of 5×5×2 k-points. ε∞ is from HSE06 on a mesh of 2×2×1. Shears are engineering strains, and tensors are listed as xx, yy, zz, yz, xz and xy. Our DFT code returned:

```
strain xx +1%
stress 0.6564 0.2457 0.1927 -0.0022 0.0002 0.0372
ε∞ 4.811489 4.760565 3.873612 0.001132 0.000564 0.036789
Fe1 -0.00050 -0.00058 -0.00049
Fe2 0.00032 -0.00061 -0.00018
Fe3 0.00000 0.00024 -0.00016
Fe4 -0.00032 0.00089 -0.00022
Ni1 0.00115 0.00019 0.00044
Ni2 -0.00086 -0.00033 0.00068
Ni3 -0.00056 0.00041 0.00075
Ni4 0.00112 -0.00059 -0.00126
Zn1 0.01858 0.04503 -0.02350
Zn2 0.01873 0.04513 0.02313
Zn3 0.01740 0.04562 -0.02390
Zn4 0.01754 0.04553 0.02378
I1 0.00063 0.00280 -0.03219
I2 -0.00759 0.00042 0.04223
I3 0.05039 -0.01525 0.03610
I4 -0.00115 -0.00179 -0.03170
I5 -0.00009 0.00022 0.03013
I6 0.00807 0.00455 0.04518
I7 -0.00827 -0.00119 0.04381
I8 0.05116 -0.01579 -0.03659
I9 -0.06938 -0.03295 -0.01859
I10 -0.06809 -0.03326 0.01892
I11 -0.00765 -0.00292 -0.04288
I12 0.00811 0.00295 -0.04260
I13 0.00811 0.00447 -0.04479
I14 0.00004 0.00205 0.03038
I15 0.05136 -0.01582 0.03665
I16 -0.00887 -0.00385 -0.04335
I17 0.00804 0.00291 0.04259
I18 0.00058 0.00261 0.03221
I19 -0.00118 0.00148 0.03182
I20 0.05044 -0.01517 -0.03616
I21 -0.06817 -0.03335 -0.01915
I22 -0.06921 -0.03297 0.01904
I23 0.00001 -0.00146 -0.03002
I24 0.00010 0.00039 -0.03011

strain xx -1%
stress -0.7073 -0.2581 -0.2100 0.0028 0.0003 -0.0404
ε∞ 4.854030 4.812150 3.916326 -0.000513 0.000607 0.031201
Fe1 -0.00262 0.00021 0.00018
Fe2 -0.00182 -0.00001 -0.00004
Fe3 0.00165 -0.00010 0.00051
Fe4 0.00129 0.00047 -0.00007
Ni1 -0.00185 -0.00014 -0.00130
Ni2 0.00035 0.00055 -0.00009
Ni3 0.00088 0.00014 0.00124
Ni4 -0.00210 0.00027 0.00029
Zn1 -0.02223 -0.05157 0.02347
Zn2 -0.02217 -0.05158 -0.02342
Zn3 -0.02099 -0.05175 0.02405
Zn4 -0.02103 -0.05165 -0.02418
I1 -0.00126 -0.00456 0.03571
I2 0.00624 0.00149 -0.04509
I3 -0.05195 0.01777 -0.03807
I4 0.00205 0.00422 0.03410
I5 -0.00062 -0.00257 -0.03289
I6 -0.00671 -0.00722 -0.04775
I7 0.00791 0.00232 -0.04572
I8 -0.05236 0.01870 0.03871
I9 0.07452 0.03713 0.02043
I10 0.07366 0.03679 -0.02056
I11 0.00653 0.00424 0.04456
I12 -0.00711 -0.00416 0.04374
I13 -0.00648 -0.00742 0.04784
I14 0.00097 -0.00017 -0.03374
I15 -0.05256 0.01861 -0.03872
I16 0.00771 0.00558 0.04650
I17 -0.00735 -0.00404 -0.04401
I18 -0.00140 -0.00480 -0.03571
I19 0.00204 0.00110 -0.03449
I20 -0.05195 0.01776 0.03800
I21 0.07371 0.03682 0.02069
I22 0.07457 0.03711 -0.02068
I23 0.00070 0.00288 0.03358
I24 -0.00023 -0.00240 0.03293

strain yy +1%
stress 0.2458 0.6212 0.1968 0.0026 0.0001 -0.0102
ε∞ 4.806852 4.763757 3.873995 -0.000540 0.000526 0.030083
Fe1 -0.00127 0.00100 0.00002
Fe2 -0.00052 0.00014 -0.00030
Fe3 0.00048 -0.00002 -0.00014
Fe4 0.00011 -0.00020 0.00021
Ni1 -0.00013 0.00128 -0.00100
Ni2 -0.00032 -0.00051 -0.00021
Ni3 0.00006 -0.00019 0.00110
Ni4 -0.00022 0.00100 -0.00035
Zn1 0.00371 -0.03179 -0.04626
Zn2 0.00392 -0.03172 0.04594
Zn3 0.00413 -0.03071 -0.04608
Zn4 0.00415 -0.03056 0.04595
I1 0.00213 0.00632 -0.03797
I2 -0.00426 -0.00134 0.03444
I3 0.01820 0.05442 0.05575
I4 -0.00141 -0.00649 -0.03934
I5 0.00128 0.00727 0.04042
I6 0.00528 -0.00334 0.03336
I7 -0.00430 -0.00137 0.03514
I8 0.01855 0.05579 -0.05481
I9 -0.02257 -0.02037 -0.00697
I10 -0.02332 -0.02095 0.00709
I11 -0.00416 0.00136 -0.03442
I12 0.00437 -0.00125 -0.03660
I13 0.00540 -0.00389 -0.03325
I14 -0.00134 -0.01002 0.03839
I15 0.01865 0.05587 0.05484
I16 -0.00475 0.00172 -0.03393
I17 0.00422 -0.00078 0.03637
I18 0.00205 0.00574 0.03827
I19 -0.00141 -0.00950 0.03878
I20 0.01825 0.05441 -0.05575
I21 -0.02296 -0.02137 -0.00691
I22 -0.02203 -0.02073 0.00697
I23 -0.00149 -0.00700 -0.03866
I24 0.00156 0.00779 -0.04010

strain yy -1%
stress -0.2584 -0.6668 -0.2151 -0.0022 0.0004 0.0132
ε∞ 4.856393 4.811494 3.915799 0.001248 0.000645 0.038174
Fe1 -0.00178 -0.00144 -0.00035
Fe2 -0.00091 -0.00087 0.00004
Fe3 0.00115 0.00031 0.00046
Fe4 0.00083 0.00167 -0.00055
Ni1 -0.00050 -0.00135 0.00023
Ni2 -0.00025 0.00087 0.00087
Ni3 0.00020 0.00084 0.00089
Ni4 -0.00070 -0.00140 -0.00067
Zn1 -0.00457 0.03738 0.04776
Zn2 -0.00460 0.03739 -0.04776
Zn3 -0.00518 0.03655 0.04763
Zn4 -0.00504 0.03639 -0.04774
I1 -0.00277 -0.00307 0.04179
I2 0.00328 -0.00191 -0.03699
I3 -0.01719 -0.05993 -0.05962
I4 0.00235 0.00390 0.04200
I5 -0.00219 -0.00477 -0.04357
I6 -0.00422 0.00604 -0.03552
I7 0.00426 -0.00279 -0.03671
I8 -0.01711 -0.06116 0.05874
I9 0.02235 0.02046 0.00800
I10 0.02375 0.02043 -0.00791
I11 0.00338 -0.00527 0.03581
I12 -0.00375 0.00534 0.03754
I13 -0.00411 0.00634 0.03589
I14 0.00250 0.00715 -0.04208
I15 -0.01720 -0.06137 -0.05870
I16 0.00387 -0.00532 0.03674
I17 -0.00387 0.00492 -0.03760
I18 -0.00289 -0.00288 -0.04207
I19 0.00235 0.00723 -0.04174
I20 -0.01719 -0.05985 0.05949
I21 0.02330 0.02083 0.00764
I22 0.02198 0.02081 -0.00781
I23 0.00233 0.00347 0.04255
I24 -0.00188 -0.00496 0.04330

strain zz +1%
stress 0.1971 0.1973 0.6020 0.0003 0.0002 -0.0008
ε∞ 4.800210 4.752796 3.860185 0.000258 0.000554 0.034372
Fe1 -0.00157 -0.00042 0.00002
Fe2 -0.00071 -0.00037 0.00034
Fe3 0.00082 0.00017 0.00114
Fe4 0.00051 0.00092 -0.00041
Ni1 -0.00035 0.00016 0.00014
Ni2 -0.00022 0.00002 0.00131
Ni3 0.00017 0.00017 0.00034
Ni4 -0.00053 -0.00005 -0.00077
Zn1 -0.03336 -0.01946 0.04611
Zn2 -0.03337 -0.01932 -0.04619
Zn3 -0.03335 -0.02002 0.04620
Zn4 -0.03333 -0.02022 -0.04593
I1 -0.00277 -0.00266 -0.08665
I2 -0.00517 -0.00543 0.08338
I3 0.01828 0.01023 0.05107
I4 -0.00099 0.00087 -0.08583
I5 0.00468 0.00082 0.09255
I6 0.00154 0.00223 0.08313
I7 -0.00546 -0.00623 0.08277
I8 0.01940 0.01215 -0.04954
I9 0.01484 0.00870 -0.13891
I10 0.01527 0.00830 0.13887
I11 -0.00531 -0.00578 -0.08547
I12 0.00868 0.00848 -0.09029
I13 0.00168 0.00230 -0.08307
I14 -0.00028 0.00135 0.08722
I15 0.01949 0.01206 0.04952
I16 -0.00569 -0.00577 -0.08371
I17 0.00849 0.00827 0.09005
I18 -0.00272 -0.00257 0.08632
I19 -0.00106 0.00127 0.08668
I20 0.01842 0.01025 -0.05135
I21 0.01502 0.00892 -0.13911
I22 0.01479 0.00938 0.13901
I23 -0.00084 0.00053 -0.08619
I24 0.00500 0.00075 -0.09276

strain zz -1%
stress -0.2060 -0.2140 -0.6415 0.0002 0.0003 0.0023
ε∞ 4.867248 4.817487 3.930382 0.000254 0.000513 0.033310
Fe1 -0.00146 0.00003 -0.00037
Fe2 -0.00071 -0.00031 -0.00062
Fe3 0.00076 0.00001 -0.00095
Fe4 0.00036 0.00046 0.00016
Ni1 -0.00025 -0.00010 -0.00107
Ni2 -0.00035 0.00022 -0.00089
Ni3 0.00008 0.00039 0.00171
Ni4 -0.00035 -0.00026 -0.00024
Zn1 0.03815 0.02195 -0.05955
Zn2 0.03838 0.02189 0.05930
Zn3 0.03803 0.02306 -0.05954
Zn4 0.03815 0.02328 0.05897
I1 0.00259 0.00331 0.08988
I2 0.00361 0.00525 -0.08597
I3 -0.01833 -0.01028 -0.05049
I4 0.00182 -0.00062 0.08777
I5 -0.00575 -0.00117 -0.09571
I6 0.00051 -0.00249 -0.08534
I7 0.00487 0.00524 -0.08424
I8 -0.01916 -0.01199 0.04897
I9 -0.01969 -0.01104 0.15319
I10 -0.01957 -0.01131 -0.15290
I11 0.00402 0.00498 0.08710
I12 -0.00779 -0.00777 0.09187
I13 0.00064 -0.00283 0.08579
I14 0.00124 -0.00160 -0.09041
I15 -0.01923 -0.01202 -0.04889
I16 0.00430 0.00535 0.08663
I17 -0.00792 -0.00748 -0.09187
I18 0.00236 0.00278 -0.08947
I19 0.00187 -0.00082 -0.08899
I20 -0.01842 -0.01024 0.05067
I21 -0.01935 -0.01203 0.15303
I22 -0.01942 -0.01180 -0.15304
I23 0.00153 -0.00128 0.08949
I24 -0.00551 -0.00073 0.09602

strain yz +2%
stress -0.0105 -0.0139 -0.0232 0.3701 -0.0046 0.0011
ε∞ 4.835371 4.783051 3.895803 0.012071 0.001004 0.033240
Fe1 -0.00167 0.00115 0.00234
Fe2 -0.00062 0.00001 0.00198
Fe3 0.00050 0.00067 0.00199
Fe4 0.00059 0.00195 0.00142
Ni1 0.00042 -0.00084 0.00314
Ni2 0.00017 0.00074 0.00063
Ni3 -0.00024 0.00032 0.00203
Ni4 -0.00104 0.00127 0.00237
Zn1 0.03457 -0.07317 -0.04901
Zn2 -0.03233 0.08063 -0.04977
Zn3 0.03505 -0.07269 -0.05009
Zn4 -0.03310 0.08068 -0.05196
I1 -0.00577 -0.05983 0.00089
I2 0.00245 0.05324 -0.01330
I3 -0.03115 0.10075 0.02262
I4 -0.00031 -0.06587 0.00132
I5 -0.00484 0.06873 0.00045
I6 0.00958 0.05125 -0.00521
I7 0.00591 0.05145 -0.01284
I8 0.02981 -0.10803 0.02998
I9 -0.02264 -0.02488 0.02647
I10 0.02154 0.02451 0.02090
I11 -0.00288 -0.05483 -0.00419
I12 -0.00038 -0.05534 0.01617
I13 -0.00806 -0.05005 0.00372
I14 -0.00142 0.06199 -0.00643
I15 -0.03024 0.09941 0.02563
I16 -0.00588 -0.05346 -0.00322
I17 0.00075 0.05736 0.00740
I18 0.00504 0.06369 -0.00787
I19 0.00068 0.06133 -0.00633
I20 0.03022 -0.10940 0.02729
I21 -0.02215 -0.02476 0.02735
I22 0.02151 0.02517 0.02247
I23 0.00166 -0.06729 0.00178
I24 0.00422 -0.06585 0.00987

strain yz -2%
stress -0.0005 -0.0235 -0.0234 -0.3707 0.0052 0.0021
ε∞ 4.832049 4.786507 3.895666 -0.011219 0.000210 0.033513
Fe1 -0.00135 -0.00172 -0.00255
Fe2 -0.00080 -0.00078 -0.00227
Fe3 0.00107 -0.00053 -0.00174
Fe4 0.00028 -0.00053 -0.00160
Ni1 -0.00102 0.00077 -0.00389
Ni2 -0.00074 -0.00044 -0.00005
Ni3 0.00049 0.00033 0.00000
Ni4 0.00015 -0.00174 -0.00342
Zn1 -0.03232 0.08066 0.04995
Zn2 0.03478 -0.07306 0.04842
Zn3 -0.03308 0.08075 0.05123
Zn4 0.03524 -0.07260 0.05047
I1 0.00500 0.06293 0.00836
I2 -0.00379 -0.05356 0.00381
I3 0.03025 -0.10942 -0.02727
I4 0.00136 0.06355 0.00718
I5 0.00381 -0.06696 -0.01022
I6 -0.00810 -0.04959 -0.00317
I7 -0.00629 -0.05277 0.00447
I8 -0.03033 0.09945 -0.02549
I9 0.02134 0.02515 -0.02093
I10 -0.02225 -0.02483 -0.02616
I11 0.00188 0.05227 0.01231
I12 0.00118 0.05753 -0.00785
I13 0.00985 0.05145 0.00520
I14 0.00258 -0.06332 -0.00307
I15 0.02975 -0.10813 -0.03001
I16 0.00477 0.05112 0.01261
I17 -0.00032 -0.05509 -0.01594
I18 -0.00597 -0.06099 -0.00135
I19 0.00028 -0.06208 -0.00237
I20 -0.03108 0.10076 -0.02271
I21 0.02139 0.02437 -0.02213
I22 -0.02258 -0.02494 -0.02778
I23 -0.00071 0.06404 0.00801
I24 -0.00471 0.06794 -0.00003

strain xz +2%
stress -0.0138 -0.0093 -0.0231 -0.0041 0.3682 -0.0049
ε∞ 4.831416 4.784954 3.894542 -0.000291 0.013127 0.034524
Fe1 -0.00045 -0.00054 0.00449
Fe2 -0.00105 0.00017 0.00414
Fe3 0.00053 0.00014 0.00227
Fe4 0.00153 0.00074 0.00188
Ni1 0.00035 0.00025 0.00425
Ni2 0.00155 0.00026 0.00205
Ni3 0.00025 -0.00008 0.00263
Ni4 0.00070 -0.00052 0.00457
Zn1 -0.03633 0.03170 -0.08718
Zn2 0.04153 -0.03558 -0.08303
Zn3 -0.03745 0.03246 -0.08705
Zn4 0.04258 -0.03574 -0.08224
I1 -0.05789 -0.00431 -0.00455
I2 0.06573 0.00456 -0.01668
I3 0.06838 -0.02821 0.04368
I4 -0.05443 0.00116 0.00220
I5 0.05274 -0.00574 0.00336
I6 0.07289 0.00919 -0.00595
I7 0.06789 0.00688 -0.01689
I8 -0.07348 0.03268 0.04520
I9 -0.04870 -0.02215 0.04512
I10 0.04866 0.02137 0.03786
I11 -0.06866 -0.00229 -0.00823
I12 -0.06750 -0.00187 0.02163
I13 -0.07104 -0.01275 0.00418
I14 0.05290 -0.00270 -0.00749
I15 0.06947 -0.02692 0.04534
I16 -0.07036 -0.00466 -0.00720
I17 0.06767 0.00001 0.01346
I18 0.05770 0.00246 -0.01467
I19 0.05445 0.00023 -0.00736
I20 -0.07297 0.03377 0.04388
I21 -0.04900 -0.02256 0.04475
I22 0.04829 0.02169 0.03678
I23 -0.05297 0.00293 0.00209
I24 -0.05350 0.00396 0.01271

strain xz -2%
stress -0.0136 -0.0089 -0.0229 0.0058 -0.3676 0.0055
ε∞ 4.832979 4.785943 3.895692 -0.000255 -0.013524 0.032269
Fe1 -0.00282 0.00022 -0.00467
Fe2 -0.00060 -0.00083 -0.00445
Fe3 0.00113 0.00006 -0.00197
Fe4 -0.00055 0.00058 -0.00210
Ni1 -0.00112 -0.00020 -0.00527
Ni2 -0.00201 0.00001 -0.00154
Ni3 0.00015 0.00064 -0.00057
Ni4 -0.00177 0.00025 -0.00537
Zn1 0.04158 -0.03546 0.08237
Zn2 -0.03603 0.03191 0.08745
Zn3 0.04273 -0.03569 0.08229
Zn4 -0.03718 0.03252 0.08668
I1 0.05765 0.00275 0.01498
I2 -0.06636 -0.00335 0.00712
I3 -0.07286 0.03374 -0.04373
I4 0.05538 0.00126 0.00651
I5 -0.05390 0.00379 -0.01262
I6 -0.07173 -0.01270 -0.00401
I7 -0.06747 -0.00635 0.00820
I8 0.06930 -0.02690 -0.04503
I9 0.04785 0.02158 -0.03718
I10 -0.04898 -0.02256 -0.04561
I11 0.06827 0.00447 0.01688
I12 0.06731 0.00001 -0.01352
I13 0.07250 0.00895 0.00625
I14 -0.05181 0.00304 -0.00242
I15 -0.07364 0.03259 -0.04541
I16 0.06994 0.00735 0.01740
I17 -0.06821 -0.00178 -0.02188
I18 -0.05814 -0.00452 0.00433
I19 -0.05353 0.00095 -0.00200
I20 0.06851 -0.02816 -0.04392
I21 0.04863 0.02128 -0.03704
I22 -0.04891 -0.02231 -0.04450
I23 0.05379 -0.00164 0.00768
I24 0.05291 -0.00549 -0.00331

strain xy +2%
stress 0.0713 -0.0512 -0.0109 -0.0002 -0.0050 0.4525
ε∞ 4.845469 4.774979 3.892352 0.000446 0.002374 0.027127
Fe1 -0.00215 0.00050 -0.00131
Fe2 -0.00104 0.00046 0.00119
Fe3 0.00115 -0.00056 0.00119
Fe4 0.00091 0.00009 -0.00095
Ni1 0.00070 0.00149 0.00130
Ni2 -0.00154 -0.00063 0.00087
Ni3 0.00017 -0.00026 0.00016
Ni4 -0.00081 0.00098 -0.00247
Zn1 0.10133 0.01690 0.04284
Zn2 0.10148 0.01720 -0.04312
Zn3 0.10238 0.01822 0.04353
Zn4 0.10225 0.01800 -0.04365
I1 0.01325 -0.00275 -0.00645
I2 0.00978 -0.00082 -0.00089
I3 -0.03771 0.03178 -0.03777
I4 -0.01274 0.00255 -0.00330
I5 0.00965 -0.00357 -0.00260
I6 -0.00008 0.00057 0.00521
I7 0.00742 -0.00209 0.00245
I8 -0.03886 0.03241 0.03738
I9 -0.06936 -0.04884 -0.02127
I10 -0.06949 -0.05118 0.02159
I11 0.00369 -0.00219 0.00076
I12 -0.00443 0.00307 0.00368
I13 0.00030 0.00049 -0.00496
I14 -0.00343 0.00286 0.00088
I15 -0.03885 0.03252 -0.03727
I16 0.00093 -0.00290 -0.00133
I17 -0.00482 0.00306 -0.00395
I18 0.01309 -0.00303 0.00651
I19 -0.00621 0.00273 0.00280
I20 -0.03761 0.03191 0.03761
I21 -0.06974 -0.05031 -0.02139
I22 -0.06939 -0.04789 0.02125
I23 -0.01033 0.00260 -0.00121
I24 0.01009 -0.00334 0.00268

strain xy -2%
stress -0.0868 -0.0032 -0.0056 0.0008 0.0055 -0.4676
ε∞ 4.827791 4.792735 3.896403 0.000364 -0.001059 0.021827
Fe1 -0.00089 -0.00100 0.00090
Fe2 -0.00042 -0.00116 -0.00125
Fe3 0.00043 0.00068 -0.00068
Fe4 -0.00007 0.00126 0.00058
Ni1 -0.00147 -0.00126 -0.00217
Ni2 0.00105 0.00073 -0.00030
Ni3 0.00020 0.00087 0.00185
Ni4 -0.00028 -0.00134 0.00150
Zn1 -0.10582 -0.02427 -0.04073
Zn2 -0.10581 -0.02452 0.04064
Zn3 -0.10709 -0.02504 -0.04120
Zn4 -0.10680 -0.02477 0.04106
I1 -0.01187 0.00005 0.00802
I2 -0.00653 0.00355 -0.00479
I3 0.03417 -0.02868 0.03500
I4 0.01168 0.00077 0.00393
I5 -0.00843 0.00059 0.00160
I6 -0.00285 -0.00446 -0.01020
I7 -0.00336 0.00459 -0.00686
I8 0.03573 -0.02899 -0.03435
I9 0.07735 0.05321 0.02423
I10 0.07812 0.05494 -0.02434
I11 -0.00008 0.00397 0.00368
I12 0.00055 -0.00487 0.00006
I13 -0.00287 -0.00463 0.01040
I14 0.00262 -0.00022 -0.00231
I15 0.03573 -0.02924 0.03433
I16 0.00242 0.00565 0.00697
I17 0.00055 -0.00481 -0.00008
I18 -0.01191 -0.00013 -0.00812
I19 0.00497 0.00070 -0.00368
I20 0.03410 -0.02876 -0.03497
I21 0.07826 0.05403 0.02414
I22 0.07754 0.05224 -0.02406
I23 0.00935 -0.00039 0.00289
I24 -0.00827 0.00075 -0.00167
```

For the strain xx, ε∞ xx has the slope (4.811489 − 4.854030)/0.02 = -2.1270. The slope of the inverse is −ε∞⁻¹ (slope) ε∞⁻¹. Here and for the indices, ε∞ is the unstrained one of the permittivity's run, from a mesh of 3×3×1, whose xx, yy, zz, yz, xz and xy are 4.9744, 4.9230, 3.8875, -0.0026, -0.0042, 0.0407. With the light's pairs xx, yy, zz, yz, xz and xy as rows and the strains as columns, and averaged over the symmetry, p with the atoms held is:

```
 0.086   0.100   0.136  -0.003   0.002  -0.018
 0.107   0.098   0.134   0.004   0.001   0.018
 0.141   0.138   0.232   0.000   0.002   0.007
-0.004   0.005   0.000  -0.030   0.000   0.000
 0.000   0.001   0.000  -0.001  -0.034  -0.004
-0.013   0.015  -0.004   0.000  -0.002  -0.005
```

The strain's forces shift the atoms by the inverse of the force constants times those forces, and the Raman tensors turn the shifts into a further change of ε∞, 4π/V times their product. That adds:

```
 0.029   0.027   0.053  -0.003   0.002   0.001
 0.030   0.024   0.044   0.003  -0.001   0.006
 0.140   0.131   0.225   0.000   0.000   0.009
 0.001  -0.001   0.000   0.022  -0.002   0.000
 0.000   0.000   0.000  -0.002   0.024   0.001
-0.002   0.004   0.013   0.001  -0.001  -0.003
```

So the whole tensor is:

```
 0.115   0.126   0.189  -0.006   0.003  -0.017
 0.137   0.123   0.178   0.006   0.000   0.025
 0.281   0.269   0.457   0.000   0.002   0.016
-0.003   0.004   0.000  -0.008  -0.001   0.000
 0.001   0.001   0.000  -0.002  -0.010  -0.003
-0.015   0.019   0.009   0.001  -0.004  -0.008
```

The strain zz was repeated from a mesh of 3×3×1, which returned these values of ε∞ for its two senses:

```
4.935731 4.882920 3.854680 -0.000900 -0.001370 0.041674
5.004588 4.949627 3.924415 -0.000991 -0.001539 0.041083
```

Its largest entry is p₃₃ = 0.457. The tests of the frequencies move the ions' part by up to 0.0003, and an error of 7% in every Raman tensor, half of the largest change that the finer mesh made in a tensor's square, by up to 0.0149. That repeat moves its column by up to 0.0041. In quadrature, and rounded up, that is ±0.016. The cutoff and the size of the strains weren't tested.

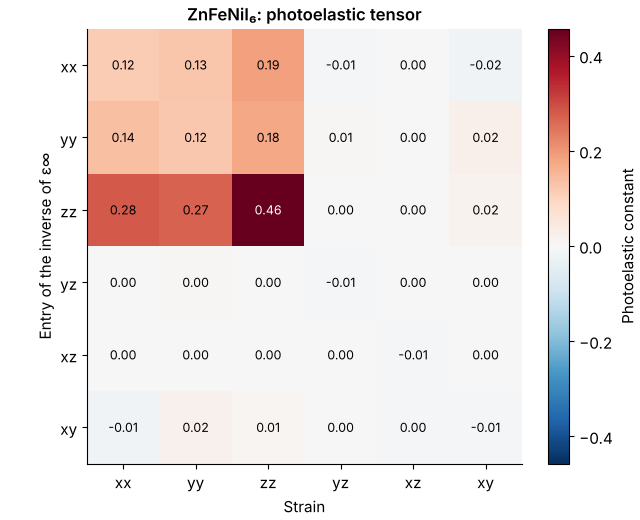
The photoelastic constants of ordering F3-15 (P1), with the atoms free: the change of each entry of the inverse of ε∞ for each strain.

The same stresses and forces give the elastic constants in GPa, with the atoms free:

```
53.1  18.1   6.6  -0.4   0.0   1.6
18.1  52.4   6.5   0.4  -0.1  -1.8
 6.6   6.5  13.1   0.0   0.0   0.1
-0.4   0.4   0.0   5.4  -0.9   0.0
 0.0  -0.1   0.0  -0.9   4.3  -0.3
 1.6  -1.8   0.1   0.0  -0.3  18.7
```

Their inverse gives the strains for a pressure of 1 GPa as -0.7582, -0.8031, -6.8429, -0.0180, -0.0390, 0.0107%. Through p, ε∞ then changes by 0.36687, 0.34391 and 0.53763 along x, y and z, and over 2n that is 0.08225, 0.07750 and 0.13634 in the index for each GPa.

Sound bends light in proportion to n⁶p²/ρv³. The density ρ is 5155 kg/m³, and the speed v of a compression along each axis, taken as √(C/ρ) with that axis's own constant, is 3208, 3189 and 1595 m/s. With the light's polarisation as rows and the sound's direction as columns, the figures in 10⁻¹⁵ s³/kg are:

```
  9.59   11.77  209.72
 13.10   10.74  179.92
 27.30   25.50  586.36
```

That leaves out the coupling to shear waves along an axis of low symmetry.

The error bars are numerical, and rounded up. They leave out the functional's own error, which is usually the larger, and all effects of temperature.

```
Our DFT code, r²SCAN+rVV10+U with spin, the stress and forces of a strained cell: 36 atoms (P1 at rest), 5×5×2 k-points, 500 eV, 161 s (median of 12 runs) on one NVIDIA GB200 GPU
Our DFT code, HSE06 with spin, ε∞ of a strained cell: 36 atoms (P1 at rest), 2×2×1 k-points, 429 eV, 38 s (median of 12 runs) on one NVIDIA H100 GPU
Our DFT code, HSE06 with spin, ε∞ of a strained cell, from a finer mesh: 36 atoms (P1 at rest), 3×3×1 k-points, 429 eV, 66 s (median of 2 runs) on one NVIDIA H100 GPU
```
